# Simulated properties of LaYb2Ge3F19, polymorph F2 (part 2 of 3)

The nominal charges in LaYb2Ge3F19 are La +3, Yb +2, Ge +4 and F -1. A structure search gave the polymorphs and their orderings their names. “The learned potential” is the interatomic potential of that search. PET-MAD and PET-OMat are open learned potentials, and are named wherever they're used. Our DFT code, like VASP, is a plane-wave DFT code. These logs supplement a report on the compound, whose other calculations supply the inputs that aren't derived here.

F2-1, one ordering of polymorph F2, as partly relaxed in r²SCAN+rVV10 with no U, in fractional coordinates:
P1; a 7.853, b 7.901, c 11.624, α 88.4, β 72.3, γ 79.6
La 0.152 0.104 0.871
La 0.015 0.637 0.251
Yb 0.595 0.994 0.535
Yb 0.766 0.491 0.859
Yb 0.579 0.493 0.549
Yb 0.647 0.010 0.216
Ge 0.572 0.523 0.209
Ge 0.093 0.834 0.541
Ge 0.676 0.014 0.861
Ge 0.122 0.104 0.228
Ge 0.244 0.576 0.881
Ge 0.113 0.373 0.558
F 0.649 0.578 0.051
F 0.158 0.691 0.406
F 0.540 0.752 0.246
F 0.830 0.540 0.434
F 0.162 0.882 0.181
F 0.335 0.038 0.674
F 0.804 0.487 0.206
F 0.061 0.603 0.625
F 0.652 0.045 0.713
F 0.851 0.838 0.549
F 0.920 0.999 0.803
F 0.508 0.481 0.369
F 0.190 0.804 0.913
F 0.718 0.489 0.684
F 0.875 0.818 0.127
F 0.880 0.130 0.241
F 0.022 0.590 0.861
F 0.716 0.781 0.840
F 0.440 0.013 0.917
F 0.151 0.165 0.073
F 0.764 0.874 0.355
F 0.103 0.324 0.270
F 0.899 0.303 0.957
F 0.601 0.295 0.173
F 0.462 0.569 0.905
F 0.366 0.075 0.200
F 0.701 0.227 0.514
F 0.019 0.314 0.725
F 0.496 0.759 0.526
F 0.152 0.532 0.037
F 0.079 0.044 0.381
F 0.646 0.248 0.872
F 0.343 0.357 0.582
F 0.478 0.095 0.397
F 0.349 0.545 0.199
F 0.691 0.004 0.012
F 0.299 0.349 0.843
F 0.348 0.614 0.724
La has 8 or 9 F at 2.28–2.64 Å; Yb has 7 or 8 F at 2.11–2.36 Å; Ge has 3 or 6 F at 1.77–2.06 Å.
By those neighbours, no two La share an anion; the Yb polyhedra share corners and edges with one another and form chains; the Ge polyhedra share corners with one another and form isolated groups. All the bonds between cations and anions together form a three-dimensional network.

A calculation below may use another cell or other axes, or relax the structure again.

## Vibrations at the zone centre, in DFT: polymorph F2 of LaYb2Ge3F19

The state of this polymorph that was run is F2-1.

### The relaxed cell

A calculation with spin can converge on a state that isn't the lowest. With a U, here 3.33 eV on Yb, several fillings of a partly filled shell can each be self-consistent too. So a single point in r²SCAN+rVV10+U came before the relaxation, on a coarse k-mesh and with scf.lower_state_search set to standard. At that setting our DFT code can try other magnetic orders of the same cell and keep a lower one. It doesn't always try any, and no setting proves that a state is the lowest.

That run ended at an energy of -124361.9612 eV, with a net moment of 4.00 μB in its cell. The magnetic atoms kept the relative signs that they started with. The relaxed cell has a net moment of 4.00 μB, with parallel moments on 4 Yb. The table has each atom that was given a starting moment or ended either run with at least 0.3 μB. These moments needn't add up to the cell's.

| Atom | Start (μB) | After the single point (μB) | Relaxed (μB) |
|---|---:|---:|---:|
| Yb1 | 0.91 | 0.98 | 0.98 |
| Yb2 | 0.91 | 0.99 | 0.99 |
| Yb3 | 0.91 | 0.98 | 0.98 |
| Yb4 | 0.91 | 0.99 | 0.99 |

Frequencies are curvatures of the energy at its minimum, and a low one moves a lot with a small error in the structure. So the cell and the atoms were relaxed again with the settings that give the forces: r²SCAN+rVV10 with a Hubbard U of 3.33 eV on Yb in our DFT code, with projector-augmented waves up to 500 eV and a mesh of 4×4×3 k-points through Γ. All the runs here are without spin–orbit coupling. Our DFT code's steps follow, between which the energy can also shift slightly as the basis follows the cell. The aim was forces under 0.004 eV/Å and stresses under 0.01 GPa.

| Step | Energy above the lowest (meV/atom) | Largest force component (eV/Å) | Pressure (GPa) |
| --- | --- | --- | --- |
| 1 | 0.244 | 0.1216 | -0.083 |
| 2 | 0.141 | 0.0632 | -0.204 |
| 3 | 0.064 | 0.0397 | -0.047 |
| 4 | 0.035 | 0.0243 | 0.012 |
| 5 | 0.032 | 0.0155 | -0.003 |
| 6 | 0.031 | 0.0087 | 0.004 |
| 7 | 0.030 | 0.0031 | 0.002 |
| 8 | 0.000 | 0.0052 | 0.001 |
| 9 | 0.000 | 0.0019 | -0.005 |
| 10 | 0.000 | 0.0020 | -0.005 |

The volume went from 13.507 to 13.540 Å³ per atom. The total energy at rest is -2487.2395 eV per atom, which compares only with runs of the same build and settings and the same U. The space group is P1 and the point group 1. The gap on this mesh is 1.76 eV. The primitive cell that it returned, averaged over that symmetry, has these vectors, as rows in Å. They fix the Cartesian axes x, y and z of every tensor below:

```
 7.8620  -0.0070   0.0003
 1.4261   7.7756   0.0014
 3.5434  -0.3311  11.0729
```

| Atom | Fractional coordinates in the primitive cell | Moment (μB) |
| --- | --- | --- |
| F1 | 0.64705 0.57479 0.05047 | 0.00 |
| F2 | 0.15731 0.69603 0.40477 | 0.00 |
| F3 | 0.53940 0.75273 0.24432 | 0.00 |
| F4 | 0.83123 0.54029 0.43383 | 0.00 |
| F5 | 0.16233 0.88335 0.17845 | 0.00 |
| F6 | 0.33609 0.03901 0.67450 | 0.00 |
| F7 | 0.80257 0.48974 0.20524 | 0.00 |
| F8 | 0.06165 0.59801 0.62076 | 0.00 |
| F9 | 0.65366 0.04453 0.71307 | 0.00 |
| F10 | 0.84911 0.83573 0.55046 | 0.00 |
| F11 | 0.91893 0.99972 0.80356 | 0.00 |
| F12 | 0.50820 0.48499 0.36999 | 0.00 |
| F13 | 0.18887 0.80336 0.91330 | 0.00 |
| F14 | 0.71670 0.48797 0.68515 | 0.00 |
| F15 | 0.87414 0.81841 0.12783 | 0.00 |
| F16 | 0.88142 0.12913 0.23790 | 0.00 |
| F17 | 0.02347 0.58844 0.85952 | 0.00 |
| F18 | 0.71723 0.78144 0.84015 | 0.00 |
| F19 | 0.44075 0.01151 0.91618 | 0.00 |
| F20 | 0.15370 0.16724 0.07313 | 0.00 |
| F21 | 0.76401 0.87466 0.35500 | 0.00 |
| F22 | 0.10061 0.32393 0.27017 | 0.00 |
| F23 | 0.89915 0.30352 0.95640 | 0.00 |
| F24 | 0.60008 0.29572 0.17598 | 0.00 |
| F25 | 0.46153 0.56946 0.90418 | 0.00 |
| F26 | 0.36516 0.07628 0.20140 | 0.00 |
| F27 | 0.70123 0.22847 0.51316 | 0.01 |
| F28 | 0.01962 0.31266 0.72517 | 0.00 |
| F29 | 0.49793 0.75992 0.52710 | 0.01 |
| F30 | 0.15188 0.53083 0.03560 | 0.00 |
| F31 | 0.07587 0.04362 0.38011 | 0.00 |
| F32 | 0.64583 0.24688 0.87262 | 0.00 |
| F33 | 0.34483 0.35802 0.58319 | 0.00 |
| F34 | 0.47790 0.09528 0.39837 | 0.00 |
| F35 | 0.34831 0.54465 0.20074 | 0.00 |
| F36 | 0.68984 0.00418 0.01213 | 0.00 |
| F37 | 0.30011 0.34937 0.84135 | 0.00 |
| F38 | 0.34781 0.61585 0.72425 | 0.00 |
| Ge1 | 0.57144 0.52383 0.20934 | 0.00 |
| Ge2 | 0.09010 0.83071 0.54287 | 0.00 |
| Ge3 | 0.67651 0.01422 0.86112 | 0.00 |
| Ge4 | 0.12180 0.10470 0.22732 | 0.00 |
| Ge5 | 0.24421 0.57592 0.88085 | 0.00 |
| Ge6 | 0.11796 0.36610 0.55753 | 0.00 |
| La1 | 0.15234 0.10326 0.87131 | 0.00 |
| La2 | 0.01556 0.63819 0.25048 | 0.00 |
| Yb1 | 0.59604 0.99516 0.53563 | 0.98 |
| Yb2 | 0.76605 0.49030 0.85947 | 0.99 |
| Yb3 | 0.58077 0.49407 0.54954 | 0.98 |
| Yb4 | 0.64659 0.01022 0.21665 | 0.99 |

The spins are collinear and parallel, with 4.0 μB in the cell: parallel moments on 4 Yb; the lowest order of the magnetic calculations needs a larger cell.

The U is the same as in the magnetic calculations, where it is matched to HSE06. A U belongs to its program's projectors, so this one is our DFT code's alone.

### Displaced cells and force constants

Each atom that symmetry doesn't relate to an earlier one was moved by 0.015 Å, in as many directions as its site's symmetry needs, and in both senses unless symmetry turns one into the other. That takes 300 cells, where there would be 300 without symmetry. Our DFT code returned these energies in eV (at zero smearing) and forces along x, y and z in eV/Å, with the shifts in Å:

```
at rest; energy -124361.973887
F1 0.00001 -0.00011 0.00103
F2 0.00022 0.00007 0.00042
F3 -0.00019 0.00030 0.00020
F4 -0.00042 0.00051 -0.00073
F5 0.00007 0.00041 0.00068
F6 0.00017 0.00005 0.00026
F7 0.00006 0.00026 -0.00039
F8 -0.00022 0.00030 0.00064
F9 0.00083 0.00066 0.00054
F10 -0.00006 -0.00113 -0.00005
F11 0.00002 -0.00044 0.00060
F12 0.00029 0.00009 -0.00103
F13 0.00019 -0.00057 -0.00050
F14 -0.00036 0.00001 -0.00037
F15 0.00016 -0.00041 0.00029
F16 0.00023 -0.00025 -0.00028
F17 0.00040 -0.00035 0.00009
F18 0.00031 0.00017 0.00001
F19 0.00082 -0.00016 -0.00079
F20 0.00026 -0.00024 0.00102
F21 0.00005 -0.00017 -0.00058
F22 -0.00041 -0.00090 0.00026
F23 0.00048 -0.00071 -0.00040
F24 0.00008 0.00017 0.00094
F25 -0.00039 -0.00047 0.00008
F26 0.00002 -0.00031 -0.00008
F27 -0.00069 -0.00085 -0.00005
F28 -0.00022 0.00059 0.00112
F29 0.00008 0.00020 -0.00009
F30 0.00065 0.00017 -0.00127
F31 -0.00025 0.00025 -0.00125
F32 0.00010 -0.00033 0.00004
F33 -0.00001 0.00023 -0.00009
F34 0.00035 -0.00028 0.00077
F35 0.00078 0.00051 0.00006
F36 0.00022 0.00013 -0.00147
F37 -0.00005 0.00049 -0.00064
F38 0.00002 -0.00025 0.00047
Ge1 -0.00008 -0.00100 -0.00033
Ge2 0.00004 -0.00007 -0.00056
Ge3 -0.00135 0.00045 0.00108
Ge4 0.00025 0.00074 -0.00056
Ge5 -0.00041 0.00112 0.00148
Ge6 0.00043 -0.00114 -0.00128
La1 -0.00025 -0.00018 0.00001
La2 -0.00025 -0.00073 0.00029
Yb1 -0.00103 0.00200 0.00078
Yb2 -0.00082 0.00011 -0.00044
Yb3 0.00098 0.00005 0.00034
Yb4 -0.00107 0.00097 -0.00029

F1 moved by 0.01500 -0.00001 0.00000; energy -124361.973368
F1 -0.06932 0.00717 0.00728
F2 0.00039 -0.00060 -0.00071
F3 -0.00552 0.00029 0.00120
F4 -0.00012 0.00070 -0.00023
F5 0.00069 -0.00027 0.00046
F6 0.00035 -0.00002 -0.00019
F7 0.01716 -0.00675 0.02321
F8 -0.00015 0.00045 0.00032
F9 0.00078 0.00084 0.00055
F10 0.00016 -0.00113 -0.00012
F11 -0.00028 -0.00041 0.00044
F12 -0.00167 0.00018 -0.00175
F13 0.00118 -0.00150 -0.00045
F14 -0.00172 0.00016 -0.00212
F15 0.00179 0.00141 0.00213
F16 0.00042 -0.00048 -0.00016
F17 0.00402 -0.00020 -0.00184
F18 -0.00069 0.00105 -0.00049
F19 0.00086 -0.00022 -0.00056
F20 0.00081 -0.00049 0.00163
F21 -0.00001 -0.00013 -0.00040
F22 0.00072 -0.00065 0.00029
F23 0.00410 -0.01047 -0.00625
F24 -0.00343 0.00510 -0.00163
F25 0.01382 -0.00087 0.01193
F26 0.00006 -0.00022 -0.00016
F27 -0.00072 -0.00097 -0.00010
F28 -0.00023 0.00088 0.00043
F29 -0.00010 0.00016 -0.00008
F30 0.00253 0.00019 -0.00137
F31 -0.00015 0.00018 -0.00146
F32 -0.00048 0.00033 0.00061
F33 0.00007 0.00025 -0.00008
F34 0.00019 -0.00009 0.00061
F35 0.02308 0.00290 -0.02324
F36 -0.00014 0.00056 -0.00138
F37 0.00121 0.00133 -0.00049
F38 0.00104 -0.00040 0.00154
Ge1 0.02622 0.00125 -0.00667
Ge2 -0.00007 0.00015 0.00038
Ge3 -0.00014 -0.00097 0.00103
Ge4 -0.00130 0.00174 -0.00076
Ge5 -0.01013 0.00148 0.00080
Ge6 0.00023 -0.00119 -0.00044
La1 -0.00275 0.00179 0.00110
La2 -0.01147 -0.00095 -0.00036
Yb1 -0.00092 0.00196 0.00091
Yb2 0.00687 -0.00174 -0.00214
Yb3 0.00192 -0.00009 0.00013
Yb4 0.00083 -0.00170 -0.00136

F1 moved by -0.01500 0.00001 0.00000; energy -124361.973365
F1 0.06979 -0.00757 -0.00505
F2 0.00004 0.00075 0.00156
F3 0.00510 0.00018 -0.00096
F4 -0.00075 0.00036 -0.00118
F5 -0.00055 0.00109 0.00091
F6 0.00004 0.00016 0.00069
F7 -0.01675 0.00702 -0.02338
F8 -0.00029 0.00015 0.00094
F9 0.00091 0.00051 0.00055
F10 -0.00031 -0.00111 0.00004
F11 0.00032 -0.00047 0.00077
F12 0.00224 -0.00002 -0.00029
F13 -0.00081 0.00039 -0.00054
F14 0.00109 -0.00015 0.00146
F15 -0.00141 -0.00221 -0.00152
F16 0.00002 -0.00001 -0.00039
F17 -0.00311 -0.00047 0.00197
F18 0.00132 -0.00080 0.00055
F19 0.00079 -0.00009 -0.00103
F20 -0.00028 0.00001 0.00042
F21 0.00008 -0.00016 -0.00071
F22 -0.00155 -0.00115 0.00023
F23 -0.00295 0.00899 0.00518
F24 0.00362 -0.00463 0.00343
F25 -0.01512 -0.00003 -0.01218
F26 -0.00002 -0.00039 0.00000
F27 -0.00059 -0.00081 -0.00010
F28 -0.00019 0.00030 0.00176
F29 0.00015 0.00017 -0.00011
F30 -0.00122 0.00015 -0.00114
F31 -0.00036 0.00031 -0.00105
F32 0.00075 -0.00103 -0.00053
F33 -0.00008 0.00019 -0.00005
F34 0.00047 -0.00041 0.00087
F35 -0.02203 -0.00199 0.02409
F36 0.00057 -0.00029 -0.00155
F37 -0.00130 -0.00039 -0.00080
F38 -0.00098 -0.00007 -0.00063
Ge1 -0.02614 -0.00288 0.00478
Ge2 0.00015 -0.00029 -0.00148
Ge3 -0.00256 0.00189 0.00113
Ge4 0.00180 -0.00027 -0.00037
Ge5 0.00923 0.00076 0.00217
Ge6 0.00063 -0.00109 -0.00209
La1 0.00224 -0.00214 -0.00109
La2 0.01100 -0.00053 0.00089
Yb1 -0.00108 0.00191 0.00060
Yb2 -0.00903 0.00231 0.00184
Yb3 0.00006 0.00019 0.00058
Yb4 -0.00293 0.00363 0.00083

F1 moved by 0.00271 0.01475 0.00000; energy -124361.973346
F1 -0.00552 -0.07245 0.02407
F2 0.00004 -0.00028 0.00017
F3 0.00094 0.00885 0.02099
F4 -0.00047 0.00032 -0.00080
F5 -0.00010 0.00089 0.00110
F6 -0.00005 0.00023 0.00067
F7 -0.00582 -0.00482 -0.00490
F8 -0.00029 -0.00008 0.00054
F9 0.00079 0.00140 0.00026
F10 -0.00002 -0.00112 -0.00012
F11 0.00080 0.00045 0.00047
F12 -0.00010 -0.00132 -0.00239
F13 0.00036 -0.00029 -0.00077
F14 0.00078 0.00005 0.00077
F15 0.00265 0.00117 0.00247
F16 -0.00039 0.00052 -0.00035
F17 0.00155 -0.00123 -0.00082
F18 0.00038 0.00329 -0.00494
F19 0.00004 0.00083 -0.00110
F20 -0.00003 0.00016 0.00078
F21 0.00046 0.00015 -0.00015
F22 -0.00037 -0.00064 0.00021
F23 -0.00802 0.00904 0.00718
F24 0.00159 0.02077 -0.01358
F25 0.00153 -0.00333 0.00163
F26 0.00011 0.00094 -0.00004
F27 -0.00062 -0.00064 -0.00017
F28 -0.00025 0.00066 0.00154
F29 0.00014 -0.00005 0.00014
F30 0.00095 -0.00025 -0.00100
F31 -0.00036 0.00052 -0.00130
F32 0.00075 0.00203 0.00101
F33 -0.00007 0.00021 -0.00013
F34 0.00041 0.00061 0.00062
F35 0.00762 -0.00462 -0.00654
F36 0.00079 0.00244 -0.00167
F37 -0.00013 -0.00013 -0.00064
F38 0.00031 -0.00039 0.00032
Ge1 0.00807 0.03829 -0.04442
Ge2 0.00007 0.00011 -0.00049
Ge3 -0.00198 -0.00686 0.00285
Ge4 0.00105 -0.00142 -0.00061
Ge5 -0.00203 0.00245 0.00174
Ge6 0.00057 -0.00085 -0.00138
La1 0.00196 -0.00327 -0.00114
La2 -0.00221 0.00243 -0.00095
Yb1 -0.00087 0.00125 0.00071
Yb2 -0.00315 0.01494 0.02146
Yb3 0.00080 0.00067 0.00046
Yb4 -0.00264 -0.01163 -0.00175

F1 moved by -0.00271 -0.01475 0.00000; energy -124361.973354
F1 0.00521 0.07140 -0.02265
F2 0.00039 0.00042 0.00066
F3 -0.00135 -0.00828 -0.02022
F4 -0.00038 0.00072 -0.00065
F5 0.00023 -0.00008 0.00027
F6 0.00043 -0.00010 -0.00018
F7 0.00577 0.00544 0.00392
F8 -0.00015 0.00068 0.00072
F9 0.00088 -0.00007 0.00082
F10 -0.00011 -0.00112 0.00003
F11 -0.00075 -0.00132 0.00073
F12 0.00068 0.00149 0.00034
F13 0.00001 -0.00086 -0.00022
F14 -0.00144 -0.00002 -0.00148
F15 -0.00225 -0.00199 -0.00184
F16 0.00087 -0.00100 -0.00021
F17 -0.00072 0.00052 0.00100
F18 0.00025 -0.00297 0.00487
F19 0.00158 -0.00114 -0.00049
F20 0.00055 -0.00063 0.00127
F21 -0.00036 -0.00047 -0.00096
F22 -0.00046 -0.00113 0.00031
F23 0.00931 -0.01061 -0.00828
F24 -0.00150 -0.02104 0.01597
F25 -0.00230 0.00242 -0.00140
F26 -0.00010 -0.00155 -0.00011
F27 -0.00070 -0.00108 0.00000
F28 -0.00018 0.00053 0.00065
F29 -0.00007 0.00039 -0.00033
F30 0.00035 0.00059 -0.00152
F31 -0.00014 -0.00003 -0.00121
F32 -0.00052 -0.00274 -0.00096
F33 0.00005 0.00025 -0.00002
F34 0.00027 -0.00114 0.00091
F35 -0.00594 0.00573 0.00657
F36 -0.00035 -0.00214 -0.00129
F37 0.00004 0.00111 -0.00064
F38 -0.00025 -0.00009 0.00063
Ge1 -0.00812 -0.03948 0.04403
Ge2 0.00001 -0.00023 -0.00060
Ge3 -0.00071 0.00775 -0.00062
Ge4 -0.00053 0.00286 -0.00054
Ge5 0.00115 -0.00020 0.00121
Ge6 0.00028 -0.00144 -0.00116
La1 -0.00248 0.00290 0.00117
La2 0.00172 -0.00382 0.00152
Yb1 -0.00116 0.00266 0.00085
Yb2 0.00134 -0.01412 -0.02224
Yb3 0.00118 -0.00058 0.00027
Yb4 0.00049 0.01361 0.00111

F1 moved by 0.00457 -0.00043 0.01428; energy -124361.971742
F1 -0.01491 0.02879 -0.29813
F2 0.00102 0.00212 0.00580
F3 0.00321 0.02841 0.02826
F4 -0.00111 -0.00051 0.00498
F5 0.00033 0.00219 -0.00047
F6 -0.00085 0.00062 0.00345
F7 0.03945 -0.00994 0.02844
F8 -0.00101 -0.00129 0.00313
F9 0.00256 0.00023 0.00448
F10 -0.00046 -0.00123 0.00158
F11 -0.00156 -0.00052 0.00113
F12 0.00083 -0.00194 0.00938
F13 0.00097 -0.00271 -0.00185
F14 0.00917 -0.00087 0.01402
F15 0.00196 0.00143 -0.00314
F16 0.00266 -0.00104 -0.00063
F17 -0.00782 -0.00105 0.00035
F18 -0.00039 -0.01265 0.00564
F19 0.00214 -0.00083 -0.00196
F20 -0.00073 0.00016 -0.00474
F21 0.00109 0.00129 0.00263
F22 -0.00001 -0.00347 0.00041
F23 -0.00817 0.01085 -0.00347
F24 -0.00299 -0.02175 0.00580
F25 0.02652 -0.00188 0.01036
F26 -0.00237 0.00034 -0.00095
F27 -0.00029 -0.00053 0.00209
F28 -0.00515 0.00442 0.01042
F29 0.00038 -0.00022 0.00257
F30 0.00205 0.00047 -0.00996
F31 -0.00005 -0.00048 0.00115
F32 0.00269 0.00747 -0.00010
F33 -0.00112 0.00011 0.00160
F34 0.00083 -0.00011 0.00471
F35 -0.02548 -0.00054 0.01075
F36 -0.00150 -0.00016 -0.00886
F37 0.00098 0.00246 -0.00078
F38 0.00040 -0.00075 0.00524
Ge1 -0.00090 -0.03093 0.14669
Ge2 0.00070 0.00027 -0.00765
Ge3 -0.00072 0.00430 0.00446
Ge4 0.00043 0.00165 0.00275
Ge5 -0.00734 0.00144 0.00651
Ge6 0.00219 -0.00074 -0.01029
La1 0.00288 -0.00336 0.00194
La2 -0.00529 -0.00692 -0.00063
Yb1 -0.00230 0.00115 -0.00921
Yb2 -0.00489 0.00720 0.04275
Yb3 -0.00243 0.00095 -0.01530
Yb4 -0.00564 -0.00189 0.00464

F1 moved by -0.00457 0.00043 -0.01428; energy -124361.971767
F1 0.01604 -0.02321 0.28828
F2 -0.00060 -0.00199 -0.00501
F3 -0.00361 -0.02699 -0.02711
F4 0.00026 0.00157 -0.00645
F5 -0.00019 -0.00139 0.00182
F6 0.00124 -0.00049 -0.00295
F7 -0.03814 0.01000 -0.02847
F8 0.00058 0.00192 -0.00189
F9 -0.00090 0.00112 -0.00340
F10 0.00032 -0.00101 -0.00167
F11 0.00163 -0.00036 0.00009
F12 -0.00029 0.00210 -0.01150
F13 -0.00061 0.00162 0.00089
F14 -0.01003 0.00094 -0.01495
F15 -0.00167 -0.00228 0.00368
F16 -0.00222 0.00055 0.00006
F17 0.00876 0.00038 -0.00012
F18 0.00105 0.01321 -0.00571
F19 -0.00052 0.00051 0.00041
F20 0.00125 -0.00064 0.00681
F21 -0.00099 -0.00160 -0.00377
F22 -0.00080 0.00168 0.00010
F23 0.00929 -0.01212 0.00277
F24 0.00307 0.02201 -0.00405
F25 -0.02820 0.00099 -0.01048
F26 0.00241 -0.00096 0.00078
F27 -0.00103 -0.00125 -0.00231
F28 0.00487 -0.00337 -0.00839
F29 -0.00032 0.00056 -0.00277
F30 -0.00076 -0.00013 0.00752
F31 -0.00046 0.00098 -0.00370
F32 -0.00248 -0.00831 0.00022
F33 0.00112 0.00034 -0.00174
F34 -0.00017 -0.00038 -0.00325
F35 0.02693 0.00155 -0.01085
F36 0.00194 0.00040 0.00602
F37 -0.00108 -0.00153 -0.00049
F38 -0.00036 0.00029 -0.00432
Ge1 -0.00105 0.02426 -0.13056
Ge2 -0.00062 -0.00042 0.00661
Ge3 -0.00199 -0.00338 -0.00246
Ge4 0.00007 -0.00015 -0.00384
Ge5 0.00653 0.00078 -0.00369
Ge6 -0.00137 -0.00155 0.00787
La1 -0.00339 0.00302 -0.00202
La2 0.00470 0.00542 0.00130
Yb1 0.00030 0.00273 0.01078
Yb2 0.00355 -0.00839 -0.04913
Yb3 0.00447 -0.00086 0.01613
Yb4 0.00349 0.00381 -0.00508

F2 moved by 0.01500 -0.00001 0.00000; energy -124361.973476
F1 0.00018 -0.00032 0.00180
F2 -0.05485 -0.00136 -0.01170
F3 0.00240 0.00024 -0.00221
F4 0.00828 0.00461 -0.00604
F5 -0.00179 -0.00334 0.00141
F6 0.00164 0.00047 0.00075
F7 0.00673 0.00178 -0.00049
F8 -0.00440 -0.00340 0.00003
F9 0.00034 0.00035 0.00013
F10 -0.00120 -0.01418 -0.01865
F11 -0.00099 0.00052 0.00358
F12 0.00591 -0.00368 -0.00448
F13 0.00026 -0.00121 0.00032
F14 -0.00062 0.00012 -0.00076
F15 0.00379 -0.00496 0.00224
F16 0.00026 -0.00044 -0.00046
F17 0.00104 -0.00053 0.00096
F18 -0.00005 -0.00020 0.00045
F19 0.00070 -0.00014 -0.00040
F20 0.00047 -0.00031 0.00243
F21 0.00317 -0.00317 -0.00242
F22 -0.00062 0.00294 0.00023
F23 0.00053 -0.00045 0.00021
F24 0.00036 0.00022 0.00064
F25 -0.00092 -0.00048 0.00064
F26 -0.00068 -0.00001 -0.00028
F27 -0.00043 -0.00055 -0.00049
F28 -0.00021 0.00078 0.00125
F29 0.00189 0.00019 0.00008
F30 -0.00014 0.00069 0.00408
F31 -0.00247 0.00012 -0.00444
F32 -0.00012 0.00011 0.00039
F33 0.00019 -0.00018 -0.00005
F34 0.00127 -0.00061 -0.00028
F35 -0.00356 -0.00087 -0.00382
F36 0.00047 -0.00004 0.00009
F37 0.00006 0.00102 0.00011
F38 0.00036 -0.00067 0.00111
Ge1 -0.00346 0.00152 0.00543
Ge2 0.02897 0.01310 0.01573
Ge3 0.00108 0.00008 -0.00172
Ge4 0.00179 0.00044 0.00074
Ge5 -0.00050 0.00204 -0.00330
Ge6 0.00271 0.00039 -0.00013
La1 -0.00167 -0.00105 -0.00376
La2 0.01876 0.00435 0.01691
Yb1 -0.00431 0.00310 0.00369
Yb2 -0.00030 -0.00002 -0.00218
Yb3 -0.00558 0.00062 0.00219
Yb4 -0.00474 0.00235 0.00046

F2 moved by -0.01500 0.00001 0.00000; energy -124361.973464
F1 -0.00017 0.00011 0.00022
F2 0.05652 0.00237 0.01452
F3 -0.00274 0.00037 0.00256
F4 -0.00935 -0.00374 0.00470
F5 0.00197 0.00422 -0.00003
F6 -0.00135 -0.00038 -0.00024
F7 -0.00668 -0.00128 -0.00031
F8 0.00398 0.00417 0.00106
F9 0.00133 0.00098 0.00096
F10 0.00090 0.01215 0.01896
F11 0.00107 -0.00141 -0.00243
F12 -0.00519 0.00372 0.00239
F13 0.00011 0.00009 -0.00134
F14 -0.00008 -0.00009 0.00002
F15 -0.00352 0.00423 -0.00169
F16 0.00022 -0.00006 -0.00009
F17 -0.00026 -0.00017 -0.00080
F18 0.00068 0.00054 -0.00044
F19 0.00093 -0.00017 -0.00120
F20 0.00005 -0.00017 -0.00042
F21 -0.00311 0.00288 0.00132
F22 -0.00020 -0.00482 0.00030
F23 0.00042 -0.00097 -0.00102
F24 -0.00022 0.00010 0.00123
F25 0.00016 -0.00045 -0.00049
F26 0.00071 -0.00060 0.00013
F27 -0.00094 -0.00116 0.00040
F28 -0.00022 0.00041 0.00095
F29 -0.00173 0.00024 -0.00020
F30 0.00146 -0.00035 -0.00675
F31 0.00198 0.00026 0.00203
F32 0.00032 -0.00077 -0.00032
F33 -0.00026 0.00064 -0.00011
F34 -0.00060 0.00007 0.00187
F35 0.00514 0.00190 0.00396
F36 -0.00003 0.00031 -0.00306
F37 -0.00017 -0.00006 -0.00141
F38 -0.00034 0.00020 -0.00017
Ge1 0.00337 -0.00350 -0.00603
Ge2 -0.02902 -0.01380 -0.01769
Ge3 -0.00382 0.00083 0.00396
Ge4 -0.00130 0.00107 -0.00195
Ge5 -0.00031 0.00019 0.00637
Ge6 -0.00182 -0.00274 -0.00246
La1 0.00119 0.00070 0.00388
La2 -0.02014 -0.00615 -0.01757
Yb1 0.00226 0.00088 -0.00222
Yb2 -0.00137 0.00023 0.00136
Yb3 0.00757 -0.00048 -0.00163
Yb4 0.00262 -0.00048 -0.00109

F2 moved by 0.00271 0.01475 0.00000; energy -124361.973215
F1 -0.00062 -0.00037 0.00351
F2 -0.01185 -0.08944 -0.08867
F3 -0.00024 -0.00202 -0.00045
F4 0.00659 0.00243 -0.00493
F5 -0.00163 -0.00236 -0.00143
F6 0.00207 0.00161 0.00150
F7 0.00255 0.00125 0.00027
F8 -0.00201 -0.00925 -0.01381
F9 0.00017 0.00129 0.00165
F10 -0.01505 -0.00199 0.00058
F11 -0.00143 0.00139 0.00529
F12 -0.00369 0.00155 -0.00117
F13 0.00034 -0.00159 0.00034
F14 -0.00043 -0.00028 -0.00122
F15 0.00284 -0.00477 0.00214
F16 -0.00097 0.00017 -0.00102
F17 0.00052 -0.00086 0.00065
F18 -0.00015 -0.00111 0.00095
F19 0.00060 -0.00012 -0.00009
F20 0.00055 0.00008 0.00234
F21 0.00045 -0.00244 -0.00365
F22 0.00028 0.00494 0.00011
F23 0.00017 0.00018 0.00008
F24 -0.00023 0.00243 0.00149
F25 -0.00041 -0.00063 0.00079
F26 0.00075 0.00008 -0.00074
F27 -0.00081 0.00149 -0.00053
F28 -0.00017 0.00133 -0.00390
F29 0.00132 -0.00229 -0.00122
F30 0.00034 0.00041 0.00255
F31 -0.00159 0.01527 -0.00835
F32 0.00007 0.00107 0.00068
F33 -0.00131 0.00003 -0.00062
F34 0.00042 0.00055 -0.00114
F35 -0.00511 0.00337 0.00996
F36 0.00044 0.00004 0.00077
F37 0.00004 0.00114 -0.00010
F38 0.00061 -0.00137 0.00088
Ge1 0.00530 -0.00046 -0.00427
Ge2 0.02292 0.08013 0.08843
Ge3 0.00180 -0.00054 -0.00450
Ge4 0.00064 -0.00429 0.00688
Ge5 -0.00066 0.00281 -0.00297
Ge6 0.00187 -0.00423 0.00782
La1 -0.00151 -0.00322 -0.00451
La2 -0.00232 0.00608 -0.00004
Yb1 0.00186 -0.00103 0.00497
Yb2 -0.00106 0.00064 -0.00197
Yb3 -0.00011 0.00099 0.00581
Yb4 -0.00214 0.00190 0.00085

F2 moved by -0.00271 -0.01475 0.00000; energy -124361.973222
F1 0.00064 0.00016 -0.00144
F2 0.01206 0.08744 0.08511
F3 -0.00015 0.00262 0.00087
F4 -0.00753 -0.00141 0.00349
F5 0.00176 0.00314 0.00279
F6 -0.00173 -0.00152 -0.00100
F7 -0.00240 -0.00072 -0.00106
F8 0.00156 0.00991 0.01512
F9 0.00149 0.00003 -0.00058
F10 0.01499 -0.00036 -0.00073
F11 0.00148 -0.00227 -0.00409
F12 0.00431 -0.00136 -0.00090
F13 0.00003 0.00045 -0.00133
F14 -0.00030 0.00033 0.00048
F15 -0.00254 0.00398 -0.00156
F16 0.00142 -0.00068 0.00046
F17 0.00027 0.00016 -0.00046
F18 0.00077 0.00145 -0.00093
F19 0.00103 -0.00020 -0.00149
F20 -0.00003 -0.00057 -0.00031
F21 -0.00033 0.00208 0.00251
F22 -0.00112 -0.00675 0.00038
F23 0.00079 -0.00160 -0.00087
F24 0.00038 -0.00210 0.00039
F25 -0.00036 -0.00030 -0.00063
F26 -0.00070 -0.00071 0.00057
F27 -0.00058 -0.00321 0.00042
F28 -0.00027 -0.00014 0.00627
F29 -0.00118 0.00270 0.00104
F30 0.00096 -0.00006 -0.00508
F31 0.00100 -0.01424 0.00572
F32 0.00013 -0.00173 -0.00059
F33 0.00134 0.00045 0.00045
F34 0.00028 -0.00111 0.00269
F35 0.00675 -0.00231 -0.00997
F36 0.00000 0.00023 -0.00369
F37 -0.00013 -0.00016 -0.00118
F38 -0.00057 0.00089 0.00007
Ge1 -0.00548 -0.00159 0.00360
Ge2 -0.02255 -0.07866 -0.08482
Ge3 -0.00450 0.00145 0.00668
Ge4 -0.00013 0.00588 -0.00793
Ge5 -0.00017 -0.00057 0.00592
Ge6 -0.00108 0.00193 -0.01059
La1 0.00099 0.00288 0.00453
La2 0.00185 -0.00761 0.00064
Yb1 -0.00394 0.00508 -0.00341
Yb2 -0.00057 -0.00045 0.00106
Yb3 0.00208 -0.00092 -0.00513
Yb4 -0.00001 0.00006 -0.00149

F2 moved by 0.00457 -0.00043 0.01428; energy -124361.972437
F1 -0.00099 -0.00021 0.00693
F2 -0.02864 -0.08287 -0.19823
F3 -0.00198 -0.00117 0.00013
F4 0.00581 0.00371 -0.01116
F5 -0.00060 -0.00962 0.00462
F6 0.00322 0.00138 0.00267
F7 0.00885 0.00331 0.00015
F8 -0.00386 -0.01772 0.02440
F9 -0.00011 0.00134 0.00251
F10 -0.02268 0.00107 -0.00288
F11 -0.00197 0.00157 0.00726
F12 -0.00032 0.00053 -0.00731
F13 0.00053 -0.00178 0.00174
F14 -0.00169 -0.00028 -0.00044
F15 0.00533 -0.00777 0.00395
F16 0.00046 -0.00065 -0.00101
F17 0.00200 -0.00078 0.00291
F18 -0.00050 -0.00065 0.00207
F19 0.00033 -0.00017 0.00095
F20 0.00113 -0.00097 0.00545
F21 0.00343 -0.00491 -0.00710
F22 -0.00011 0.00579 -0.00026
F23 0.00030 0.00001 0.00180
F24 -0.00034 0.00297 0.00127
F25 -0.00102 -0.00051 0.00202
F26 -0.00099 -0.00062 -0.00037
F27 -0.00063 0.00083 -0.00163
F28 -0.00046 0.00042 0.00231
F29 0.00197 -0.00171 -0.00193
F30 -0.00010 0.00072 0.00819
F31 -0.00176 -0.00189 -0.01107
F32 -0.00027 0.00090 0.00156
F33 0.00277 0.00001 -0.00077
F34 0.00097 -0.00038 -0.00447
F35 -0.01079 0.00990 0.01504
F36 0.00080 -0.00018 0.00335
F37 0.00029 0.00147 0.00121
F38 0.00103 -0.00126 0.00245
Ge1 0.00734 -0.00410 -0.00067
Ge2 0.03288 0.08515 0.13873
Ge3 0.00323 -0.00079 -0.00965
Ge4 0.00070 0.00549 0.00243
Ge5 -0.00206 0.00289 -0.01067
Ge6 0.00054 0.00554 0.00550
La1 -0.00335 -0.00224 -0.01131
La2 0.00513 0.00337 0.01784
Yb1 0.00142 -0.00065 0.01083
Yb2 0.00125 0.00010 -0.00960
Yb3 -0.00314 0.00068 0.00850
Yb4 -0.00334 0.00472 0.00175

F2 moved by -0.00457 0.00043 -0.01428; energy -124361.972459
F1 0.00102 0.00000 -0.00491
F2 0.03029 0.07689 0.19098
F3 0.00157 0.00179 0.00033
F4 -0.00664 -0.00271 0.00988
F5 0.00076 0.01069 -0.00339
F6 -0.00288 -0.00129 -0.00220
F7 -0.00897 -0.00287 -0.00093
F8 0.00326 0.01793 -0.02207
F9 0.00176 -0.00002 -0.00146
F10 0.02257 -0.00340 0.00267
F11 0.00203 -0.00246 -0.00608
F12 0.00081 -0.00031 0.00536
F13 -0.00015 0.00066 -0.00276
F14 0.00096 0.00032 -0.00034
F15 -0.00513 0.00712 -0.00343
F16 0.00000 0.00016 0.00048
F17 -0.00121 0.00007 -0.00274
F18 0.00112 0.00099 -0.00207
F19 0.00130 -0.00015 -0.00255
F20 -0.00061 0.00050 -0.00345
F21 -0.00338 0.00463 0.00606
F22 -0.00071 -0.00772 0.00080
F23 0.00066 -0.00143 -0.00263
F24 0.00049 -0.00267 0.00062
F25 0.00026 -0.00043 -0.00188
F26 0.00105 0.00000 0.00023
F27 -0.00075 -0.00253 0.00153
F28 0.00003 0.00075 -0.00017
F29 -0.00187 0.00210 0.00176
F30 0.00143 -0.00039 -0.01087
F31 0.00129 0.00221 0.00871
F32 0.00047 -0.00156 -0.00149
F33 -0.00282 0.00045 0.00059
F34 -0.00029 -0.00017 0.00607
F35 0.01272 -0.00922 -0.01537
F36 -0.00037 0.00045 -0.00631
F37 -0.00039 -0.00051 -0.00252
F38 -0.00099 0.00078 -0.00155
Ge1 -0.00747 0.00205 -0.00021
Ge2 -0.03218 -0.07780 -0.13049
Ge3 -0.00594 0.00170 0.01190
Ge4 -0.00024 -0.00403 -0.00376
Ge5 0.00122 -0.00065 0.01379
Ge6 0.00031 -0.00792 -0.00788
La1 0.00285 0.00188 0.01144
La2 -0.00725 -0.00528 -0.01894
Yb1 -0.00349 0.00469 -0.00933
Yb2 -0.00289 0.00012 0.00879
Yb3 0.00516 -0.00062 -0.00780
Yb4 0.00128 -0.00283 -0.00246

F3 moved by 0.01500 -0.00001 0.00000; energy -124361.973312
F1 -0.00528 0.00210 0.00649
F2 0.00276 -0.00045 -0.00225
F3 -0.07666 -0.03291 0.00329
F4 -0.00019 -0.00002 0.00009
F5 0.00282 -0.00103 0.00070
F6 -0.00030 0.00015 0.00070
F7 0.00704 -0.01547 -0.00376
F8 -0.00012 0.00060 0.00038
F9 0.00101 0.00066 0.00090
F10 0.00161 -0.00154 0.00031
F11 0.00013 -0.00044 0.00024
F12 -0.00566 0.00517 -0.00638
F13 0.00056 -0.00095 -0.00077
F14 -0.00027 0.00002 -0.00012
F15 0.01573 0.00225 -0.00700
F16 0.00365 0.00016 -0.00013
F17 0.00030 -0.00049 -0.00002
F18 0.00015 -0.00038 -0.00001
F19 0.00052 -0.00024 -0.00070
F20 0.00084 -0.00039 0.00107
F21 0.00928 0.00403 0.00606
F22 0.00102 -0.00058 0.00023
F23 0.00014 -0.00019 -0.00067
F24 -0.00190 0.00637 0.00089
F25 0.00009 -0.00048 0.00047
F26 -0.00096 -0.00377 0.00034
F27 -0.00060 -0.00011 0.00014
F28 -0.00030 0.00076 0.00083
F29 -0.00060 -0.00059 0.00054
F30 0.00167 -0.00016 -0.00126
F31 0.00050 -0.00018 -0.00121
F32 0.00010 0.00027 -0.00001
F33 -0.00011 0.00049 -0.00026
F34 -0.00060 0.00092 0.00310
F35 0.02387 0.01922 0.00494
F36 -0.00079 0.00043 -0.00362
F37 0.00010 0.00066 -0.00061
F38 0.00006 -0.00033 0.00057
Ge1 0.03067 0.00068 -0.00038
Ge2 -0.00118 0.00125 0.00203
Ge3 -0.00044 0.00039 0.00216
Ge4 -0.00453 0.00310 -0.00050
Ge5 -0.00163 0.00168 0.00135
Ge6 0.00031 -0.00166 -0.00087
La1 -0.00074 -0.00063 0.00044
La2 -0.01822 0.00423 -0.00051
Yb1 -0.00083 0.00089 -0.00337
Yb2 -0.00021 -0.00049 -0.00194
Yb3 0.00284 0.00063 0.00067
Yb4 0.01439 0.00636 -0.00259

F3 moved by -0.01500 0.00001 0.00000; energy -124361.973320
F1 0.00534 -0.00215 -0.00415
F2 -0.00238 0.00058 0.00316
F3 0.07575 0.03223 -0.00277
F4 -0.00066 0.00102 -0.00153
F5 -0.00272 0.00188 0.00066
F6 0.00063 -0.00005 -0.00018
F7 -0.00694 0.01566 0.00288
F8 -0.00032 -0.00001 0.00089
F9 0.00065 0.00067 0.00019
F10 -0.00172 -0.00072 -0.00040
F11 -0.00009 -0.00044 0.00097
F12 0.00628 -0.00480 0.00418
F13 -0.00019 -0.00019 -0.00024
F14 -0.00044 0.00001 -0.00062
F15 -0.01495 -0.00295 0.00727
F16 -0.00318 -0.00063 -0.00042
F17 0.00049 -0.00021 0.00021
F18 0.00047 0.00069 0.00004
F19 0.00111 -0.00007 -0.00088
F20 -0.00032 -0.00008 0.00096
F21 -0.00893 -0.00420 -0.00702
F22 -0.00185 -0.00122 0.00029
F23 0.00081 -0.00119 -0.00014
F24 0.00206 -0.00594 0.00100
F25 -0.00084 -0.00045 -0.00030
F26 0.00101 0.00317 -0.00051
F27 -0.00078 -0.00156 -0.00024
F28 -0.00014 0.00044 0.00140
F29 0.00075 0.00096 -0.00072
F30 -0.00036 0.00050 -0.00130
F31 -0.00100 0.00067 -0.00129
F32 0.00010 -0.00091 0.00009
F33 0.00010 -0.00002 0.00008
F34 0.00129 -0.00147 -0.00155
F35 -0.02282 -0.01880 -0.00500
F36 0.00122 -0.00016 0.00067
F37 -0.00019 0.00031 -0.00067
F38 -0.00002 -0.00016 0.00038
Ge1 -0.03068 -0.00191 -0.00007
Ge2 0.00124 -0.00139 -0.00317
Ge3 -0.00226 0.00051 0.00001
Ge4 0.00502 -0.00167 -0.00062
Ge5 0.00080 0.00057 0.00163
Ge6 0.00053 -0.00062 -0.00170
La1 0.00023 0.00025 -0.00041
La2 0.01774 -0.00559 0.00108
Yb1 -0.00120 0.00309 0.00488
Yb2 -0.00144 0.00069 0.00098
Yb3 -0.00084 -0.00053 0.00006
Yb4 -0.01636 -0.00379 0.00194

F3 moved by 0.00271 0.01475 0.00000; energy -124361.971994
F1 -0.00083 0.00889 0.03074
F2 0.00064 -0.00233 -0.00167
F3 -0.04589 -0.24595 -0.03267
F4 -0.00185 -0.00041 -0.00137
F5 -0.00109 -0.00278 0.00056
F6 -0.00046 0.00040 0.00134
F7 -0.02372 0.01525 0.00348
F8 -0.00028 -0.00068 0.00086
F9 0.00123 0.00084 0.00106
F10 0.00115 -0.00191 0.00052
F11 0.00051 -0.00030 -0.00016
F12 -0.00129 0.02774 -0.02869
F13 0.00048 -0.00204 -0.00092
F14 -0.00057 0.00005 -0.00018
F15 0.01332 -0.00772 -0.00433
F16 0.00873 0.00271 0.00037
F17 -0.00021 -0.00074 0.00038
F18 0.00010 -0.00241 -0.00013
F19 0.00003 -0.00005 -0.00157
F20 -0.00074 0.00108 -0.00129
F21 0.01068 -0.00174 0.00602
F22 -0.00070 0.00467 0.00061
F23 -0.00069 0.00196 0.00015
F24 0.00017 0.02035 0.00181
F25 0.00110 -0.00077 0.00099
F26 -0.01258 0.01266 -0.00169
F27 -0.00044 0.00225 0.00002
F28 -0.00061 0.00116 0.00129
F29 -0.00041 -0.00358 0.00084
F30 0.00118 -0.00053 -0.00005
F31 -0.00076 0.00028 0.00056
F32 0.00061 0.00224 -0.00028
F33 0.00122 0.00155 -0.00125
F34 0.00210 0.00526 0.00958
F35 0.03207 0.01541 0.00536
F36 -0.00064 0.00138 -0.00883
F37 0.00019 0.00147 -0.00048
F38 0.00029 -0.00065 0.00049
Ge1 0.01787 0.13045 0.02020
Ge2 0.00008 0.00325 -0.00068
Ge3 -0.00012 -0.00012 0.00652
Ge4 0.00687 -0.00564 -0.00070
Ge5 -0.00160 0.00265 0.00020
Ge6 -0.00077 -0.00205 -0.00112
La1 0.00050 -0.00250 0.00097
La2 -0.00534 0.01526 0.00207
Yb1 -0.00358 0.00084 -0.00770
Yb2 -0.00055 -0.00183 -0.00825
Yb3 0.00592 0.00125 0.00827
Yb4 -0.00132 0.00539 -0.00127

F3 moved by -0.00271 -0.01475 0.00000; energy -124361.971904
F1 0.00096 -0.00899 -0.02889
F2 -0.00016 0.00247 0.00246
F3 0.04614 0.26326 0.03788
F4 0.00097 0.00148 -0.00006
F5 0.00125 0.00352 0.00079
F6 0.00084 -0.00026 -0.00083
F7 0.02428 -0.01485 -0.00434
F8 -0.00016 0.00130 0.00041
F9 0.00046 0.00050 0.00004
F10 -0.00128 -0.00034 -0.00060
F11 -0.00046 -0.00059 0.00135
F12 0.00188 -0.02828 0.02753
F13 -0.00011 0.00090 -0.00007
F14 -0.00010 0.00000 -0.00050
F15 -0.01296 0.00663 0.00489
F16 -0.00802 -0.00318 -0.00090
F17 0.00106 0.00005 -0.00020
F18 0.00054 0.00264 0.00018
F19 0.00159 -0.00027 -0.00002
F20 0.00125 -0.00156 0.00328
F21 -0.01049 0.00130 -0.00704
F22 -0.00013 -0.00641 -0.00007
F23 0.00181 -0.00326 -0.00113
F24 -0.00003 -0.01971 0.00006
F25 -0.00199 -0.00015 -0.00080
F26 0.01227 -0.01296 0.00146
F27 -0.00086 -0.00400 -0.00020
F28 0.00019 0.00001 0.00090
F29 0.00042 0.00389 -0.00108
F30 0.00013 0.00088 -0.00248
F31 0.00026 0.00018 -0.00303
F32 -0.00035 -0.00293 0.00035
F33 -0.00124 -0.00110 0.00114
F34 -0.00141 -0.00569 -0.00786
F35 -0.03125 -0.01458 -0.00541
F36 0.00105 -0.00112 0.00576
F37 -0.00027 -0.00050 -0.00081
F38 -0.00023 0.00018 0.00045
Ge1 -0.02008 -0.15187 -0.02552
Ge2 -0.00002 -0.00334 -0.00037
Ge3 -0.00254 0.00107 -0.00430
Ge4 -0.00634 0.00720 -0.00044
Ge5 0.00070 -0.00042 0.00276
Ge6 0.00164 -0.00026 -0.00144
La1 -0.00101 0.00214 -0.00094
La2 0.00492 -0.01675 -0.00153
Yb1 0.00153 0.00314 0.00912
Yb2 -0.00144 0.00214 0.00730
Yb3 -0.00397 -0.00125 -0.00757
Yb4 0.00078 -0.00026 0.00029

F3 moved by 0.00457 -0.00043 0.01428; energy -124361.973374
F1 -0.00054 0.01971 0.02935
F2 -0.00128 -0.00024 0.00025
F3 -0.01959 -0.03668 -0.06688
F4 0.00087 0.00013 -0.00124
F5 0.00094 -0.00043 -0.00033
F6 -0.00056 0.00048 0.00226
F7 -0.00100 -0.00163 -0.00619
F8 -0.00039 -0.00016 0.00116
F9 0.00148 0.00060 0.00235
F10 0.00017 -0.00126 0.00048
F11 -0.00035 -0.00041 0.00138
F12 -0.00255 -0.01799 0.00538
F13 0.00031 -0.00083 -0.00013
F14 0.00116 -0.00009 0.00225
F15 -0.00381 -0.00148 -0.00172
F16 0.00082 -0.00009 -0.00098
F17 -0.00053 -0.00038 0.00068
F18 0.00027 -0.00082 0.00100
F19 0.00112 -0.00043 -0.00026
F20 0.00042 -0.00024 0.00063
F21 0.00870 0.00373 0.00179
F22 0.00008 -0.00064 -0.00035
F23 -0.00071 0.00081 0.00021
F24 -0.00051 0.00312 -0.00080
F25 0.00132 -0.00055 0.00109
F26 0.00070 -0.00272 -0.00166
F27 -0.00016 -0.00086 0.00038
F28 -0.00071 0.00076 0.00300
F29 0.00124 -0.00007 0.00329
F30 0.00098 0.00015 -0.00151
F31 -0.00017 0.00070 -0.00249
F32 0.00034 0.00034 0.00065
F33 -0.00087 0.00002 0.00066
F34 0.00096 0.00167 0.00093
F35 0.01228 0.00949 -0.00286
F36 -0.00038 -0.00083 -0.00094
F37 0.00005 0.00072 -0.00015
F38 -0.00028 -0.00036 0.00247
Ge1 0.01256 0.02698 0.03604
Ge2 0.00103 -0.00008 -0.00204
Ge3 -0.00148 0.00138 -0.00245
Ge4 -0.00136 0.00117 0.00286
Ge5 -0.00120 0.00117 -0.00111
Ge6 0.00148 -0.00089 -0.00295
La1 0.00022 -0.00063 -0.00231
La2 -0.00618 0.00149 0.00667
Yb1 -0.00262 -0.00059 -0.00418
Yb2 -0.00045 -0.00218 -0.00961
Yb3 -0.00139 0.00254 -0.00533
Yb4 -0.00039 -0.00359 0.01125

F3 moved by -0.00457 0.00043 -0.01428; energy -124361.973372
F1 0.00061 -0.02060 -0.02811
F2 0.00170 0.00038 0.00057
F3 0.01927 0.03807 0.06698
F4 -0.00169 0.00088 -0.00023
F5 -0.00081 0.00125 0.00169
F6 0.00090 -0.00037 -0.00174
F7 0.00097 0.00230 0.00542
F8 -0.00005 0.00076 0.00011
F9 0.00018 0.00073 -0.00126
F10 -0.00029 -0.00099 -0.00057
F11 0.00041 -0.00047 -0.00017
F12 0.00303 0.01788 -0.00744
F13 0.00006 -0.00031 -0.00086
F14 -0.00188 0.00012 -0.00301
F15 0.00407 0.00065 0.00236
F16 -0.00036 -0.00040 0.00042
F17 0.00134 -0.00032 -0.00048
F18 0.00036 0.00116 -0.00098
F19 0.00051 0.00012 -0.00132
F20 0.00010 -0.00023 0.00143
F21 -0.00839 -0.00398 -0.00289
F22 -0.00092 -0.00115 0.00086
F23 0.00169 -0.00222 -0.00102
F24 0.00067 -0.00275 0.00270
F25 -0.00212 -0.00038 -0.00092
F26 -0.00066 0.00210 0.00151
F27 -0.00120 -0.00083 -0.00050
F28 0.00027 0.00042 -0.00078
F29 -0.00108 0.00044 -0.00338
F30 0.00032 0.00019 -0.00101
F31 -0.00034 -0.00021 -0.00003
F32 -0.00014 -0.00100 -0.00056
F33 0.00085 0.00044 -0.00084
F34 -0.00025 -0.00218 0.00060
F35 -0.01075 -0.00853 0.00307
F36 0.00083 0.00111 -0.00199
F37 -0.00015 0.00025 -0.00112
F38 0.00032 -0.00013 -0.00151
Ge1 -0.01257 -0.02880 -0.03608
Ge2 -0.00095 -0.00005 0.00093
Ge3 -0.00122 -0.00048 0.00462
Ge4 0.00187 0.00028 -0.00398
Ge5 0.00038 0.00108 0.00404
Ge6 -0.00063 -0.00138 0.00039
La1 -0.00073 0.00026 0.00231
La2 0.00570 -0.00289 -0.00603
Yb1 0.00056 0.00452 0.00571
Yb2 -0.00123 0.00241 0.00875
Yb3 0.00336 -0.00240 0.00604
Yb4 -0.00194 0.00524 -0.01172

F4 moved by 0.01500 -0.00001 0.00000; energy -124361.973076
F1 0.00034 -0.00022 0.00023
F2 0.00912 0.00571 0.00429
F3 0.00005 -0.00117 0.00143
F4 -0.10711 -0.02044 0.07073
F5 0.00186 0.00487 0.00019
F6 0.00148 -0.00082 -0.00129
F7 -0.00419 -0.00069 0.00470
F8 0.00073 -0.00059 0.00175
F9 0.00008 0.00133 -0.00050
F10 -0.00106 0.00434 0.00297
F11 -0.00035 -0.00037 0.00067
F12 0.01057 0.00049 0.00875
F13 0.00047 -0.00128 -0.00209
F14 -0.00850 0.00011 -0.00617
F15 -0.00438 0.00380 -0.00134
F16 -0.00175 0.00002 0.00015
F17 0.00099 -0.00022 -0.00072
F18 0.00004 -0.00018 -0.00032
F19 0.00102 -0.00016 -0.00139
F20 -0.00044 -0.00028 -0.00147
F21 -0.00415 0.00139 0.00274
F22 0.00066 -0.01009 -0.00490
F23 0.00013 -0.00032 -0.00061
F24 0.00049 0.00098 0.00189
F25 -0.00037 -0.00037 -0.00135
F26 0.00214 -0.00096 -0.00034
F27 -0.00018 0.01115 -0.00053
F28 -0.00088 0.00090 0.00551
F29 0.00617 -0.01466 -0.00405
F30 0.00107 -0.00083 -0.00740
F31 -0.00056 -0.00011 -0.00002
F32 0.00000 0.00019 -0.00046
F33 0.02011 0.00639 0.00179
F34 0.00136 -0.00015 0.00272
F35 0.00645 -0.00062 0.00027
F36 -0.00014 0.00038 -0.00242
F37 0.00056 0.00103 -0.00208
F38 0.00363 -0.00270 -0.00869
Ge1 -0.00483 0.00075 -0.01051
Ge2 -0.00421 -0.00386 -0.00666
Ge3 -0.00036 -0.00009 0.00320
Ge4 0.00195 0.00308 0.00069
Ge5 -0.00276 -0.00012 0.01177
Ge6 -0.01071 -0.00098 -0.00947
La1 -0.00115 0.00023 0.00281
La2 0.01419 0.00067 -0.00561
Yb1 0.00225 0.00192 -0.00064
Yb2 0.00183 -0.00045 0.00256
Yb3 0.06789 0.01359 -0.04799
Yb4 0.00043 -0.00059 -0.00280

F4 moved by -0.01500 0.00001 0.00000; energy -124361.973067
F1 -0.00028 -0.00007 0.00185
F2 -0.00850 -0.00541 -0.00347
F3 -0.00042 0.00174 -0.00104
F4 0.11071 0.02260 -0.07619
F5 -0.00174 -0.00407 0.00118
F6 -0.00111 0.00092 0.00180
F7 0.00441 0.00120 -0.00545
F8 -0.00116 0.00122 -0.00047
F9 0.00159 -0.00002 0.00157
F10 0.00081 -0.00661 -0.00308
F11 0.00039 -0.00051 0.00054
F12 -0.01025 -0.00035 -0.01096
F13 -0.00010 0.00015 0.00112
F14 0.00791 -0.00005 0.00534
F15 0.00487 -0.00483 0.00181
F16 0.00221 -0.00050 -0.00072
F17 -0.00021 -0.00049 0.00091
F18 0.00059 0.00044 0.00037
F19 0.00062 -0.00016 -0.00019
F20 0.00096 -0.00019 0.00353
F21 0.00413 -0.00169 -0.00394
F22 -0.00154 0.00827 0.00538
F23 0.00093 -0.00106 -0.00032
F24 -0.00032 -0.00065 0.00002
F25 -0.00047 -0.00057 0.00153
F26 -0.00214 0.00035 0.00022
F27 -0.00107 -0.01296 0.00035
F28 0.00044 0.00027 -0.00327
F29 -0.00613 0.01530 0.00394
F30 0.00024 0.00117 0.00489
F31 0.00004 0.00061 -0.00250
F32 0.00023 -0.00093 0.00051
F33 -0.02021 -0.00598 -0.00197
F34 -0.00059 -0.00047 -0.00145
F35 -0.00491 0.00165 -0.00017
F36 0.00052 -0.00010 -0.00061
F37 -0.00065 -0.00008 0.00082
F38 -0.00363 0.00229 0.00978
Ge1 0.00453 -0.00277 0.00996
Ge2 0.00437 0.00366 0.00552
Ge3 -0.00233 0.00103 -0.00105
Ge4 -0.00139 -0.00165 -0.00185
Ge5 0.00191 0.00237 -0.00892
Ge6 0.01163 -0.00133 0.00688
La1 0.00065 -0.00058 -0.00284
La2 -0.01440 -0.00188 0.00553
Yb1 -0.00441 0.00216 0.00233
Yb2 -0.00361 0.00092 -0.00330
Yb3 -0.07049 -0.01498 0.05333
Yb4 -0.00260 0.00265 0.00277

F4 moved by 0.00271 0.01475 0.00000; energy -124361.973435
F1 0.00026 -0.00036 -0.00024
F2 0.00595 0.00224 0.00316
F3 -0.00067 -0.00082 0.00018
F4 -0.04121 -0.05447 0.03671
F5 0.00147 0.00439 0.00052
F6 0.00014 0.00073 0.00024
F7 -0.00240 -0.00241 0.00164
F8 0.00015 -0.00334 0.00093
F9 0.00055 0.00161 0.00033
F10 0.00479 0.00759 0.00523
F11 -0.00002 -0.00017 0.00057
F12 0.00422 -0.00168 0.00410
F13 0.00036 -0.00079 -0.00154
F14 -0.00334 -0.00143 -0.00669
F15 -0.00234 0.00252 -0.00160
F16 0.00079 0.00132 0.00013
F17 0.00030 -0.00047 -0.00068
F18 0.00018 -0.00025 -0.00018
F19 0.00079 -0.00005 -0.00111
F20 0.00023 0.00029 0.00069
F21 -0.00407 0.01376 -0.00307
F22 -0.00371 0.00025 0.00576
F23 0.00030 -0.00038 -0.00101
F24 0.00026 0.00040 0.00135
F25 -0.00001 -0.00055 -0.00098
F26 -0.00035 0.00042 0.00013
F27 0.00636 0.01381 -0.00417
F28 -0.00003 0.00074 -0.00080
F29 -0.00547 -0.00140 0.00410
F30 0.00092 -0.00089 -0.00675
F31 -0.00017 0.00159 -0.00058
F32 0.00020 0.00030 -0.00039
F33 0.00270 0.00207 -0.00045
F34 -0.00016 0.00153 0.00240
F35 0.00477 -0.00082 0.00017
F36 -0.00017 0.00041 -0.00260
F37 0.00018 0.00042 -0.00174
F38 0.00194 -0.00201 -0.00488
Ge1 -0.00165 0.00209 -0.00412
Ge2 -0.00467 -0.00113 -0.00437
Ge3 -0.00089 -0.00042 0.00251
Ge4 0.00022 -0.00508 -0.00285
Ge5 -0.00165 0.00080 0.00828
Ge6 -0.00003 0.00286 0.00079
La1 -0.00029 -0.00112 0.00180
La2 0.00804 0.01242 -0.01181
Yb1 -0.00030 -0.01009 -0.00388
Yb2 0.00032 0.00088 0.00345
Yb3 0.02530 0.01840 -0.01932
Yb4 0.00193 -0.00371 0.00064

F4 moved by -0.00271 -0.01475 0.00000; energy -124361.973425
F1 -0.00019 0.00013 0.00233
F2 -0.00544 -0.00209 -0.00231
F3 0.00028 0.00139 0.00023
F4 0.04047 0.05478 -0.03813
F5 -0.00134 -0.00359 0.00084
F6 0.00022 -0.00060 0.00028
F7 0.00254 0.00294 -0.00238
F8 -0.00059 0.00393 0.00035
F9 0.00112 -0.00028 0.00079
F10 -0.00477 -0.00958 -0.00512
F11 0.00006 -0.00071 0.00064
F12 -0.00364 0.00187 -0.00611
F13 0.00001 -0.00035 0.00054
F14 0.00265 0.00151 0.00589
F15 0.00267 -0.00334 0.00217
F16 -0.00031 -0.00180 -0.00070
F17 0.00052 -0.00023 0.00086
F18 0.00045 0.00052 0.00022
F19 0.00084 -0.00026 -0.00047
F20 0.00029 -0.00076 0.00135
F21 0.00407 -0.01368 0.00178
F22 0.00296 -0.00207 -0.00532
F23 0.00075 -0.00096 0.00010
F24 -0.00011 -0.00005 0.00054
F25 -0.00083 -0.00038 0.00114
F26 0.00038 -0.00103 -0.00029
F27 -0.00791 -0.01584 0.00418
F28 -0.00040 0.00045 0.00297
F29 0.00548 0.00169 -0.00427
F30 0.00039 0.00123 0.00418
F31 -0.00032 -0.00110 -0.00193
F32 0.00004 -0.00097 0.00048
F33 -0.00263 -0.00159 0.00032
F34 0.00081 -0.00204 -0.00087
F35 -0.00318 0.00183 -0.00004
F36 0.00061 -0.00014 -0.00034
F37 -0.00027 0.00055 0.00046
F38 -0.00188 0.00153 0.00584
Ge1 0.00145 -0.00408 0.00342
Ge2 0.00471 0.00102 0.00325
Ge3 -0.00181 0.00134 -0.00036
Ge4 0.00027 0.00654 0.00175
Ge5 0.00078 0.00144 -0.00529
Ge6 0.00090 -0.00515 -0.00332
La1 -0.00021 0.00075 -0.00178
La2 -0.00837 -0.01388 0.01200
Yb1 -0.00164 0.01405 0.00535
Yb2 -0.00216 -0.00060 -0.00430
Yb3 -0.02366 -0.01799 0.02028
Yb4 -0.00404 0.00563 -0.00118

F4 moved by 0.00457 -0.00043 0.01428; energy -124361.973296
F1 0.00059 -0.00030 0.00639
F2 -0.00234 -0.00141 -0.00741
F3 0.00066 -0.00090 -0.00018
F4 0.03677 0.01863 -0.09296
F5 -0.00288 -0.00685 0.00084
F6 -0.00003 -0.00008 0.00183
F7 0.01146 0.00207 0.01055
F8 0.00103 0.00216 0.00034
F9 0.00105 0.00048 0.00208
F10 0.00364 0.00520 0.00043
F11 0.00025 -0.00055 0.00150
F12 0.00354 0.00148 -0.00744
F13 -0.00004 -0.00047 0.00136
F14 0.00171 -0.00286 0.01783
F15 0.00410 -0.00538 0.00289
F16 0.00041 -0.00016 -0.00066
F17 0.00125 -0.00021 0.00188
F18 0.00054 0.00105 0.00139
F19 0.00042 -0.00018 0.00037
F20 0.00087 -0.00036 0.00446
F21 0.00282 -0.00902 -0.00518
F22 -0.00373 0.00869 0.00304
F23 0.00112 -0.00115 0.00161
F24 0.00080 0.00178 0.00115
F25 -0.00159 -0.00024 0.00243
F26 -0.00112 -0.00001 -0.00023
F27 -0.00288 -0.00862 -0.00244
F28 -0.00030 0.00015 0.00457
F29 -0.00253 0.00640 -0.00314
F30 0.00013 0.00120 0.00690
F31 -0.00077 0.00136 -0.00569
F32 -0.00003 -0.00141 0.00143
F33 -0.00380 -0.00283 0.00093
F34 0.00073 -0.00108 -0.00349
F35 -0.00418 0.00175 0.00008
F36 0.00099 -0.00020 0.00145
F37 -0.00038 0.00058 0.00133
F38 -0.00158 0.00088 0.00588
Ge1 -0.00819 -0.00105 -0.00078
Ge2 -0.00266 -0.00165 0.00531
Ge3 -0.00184 0.00088 -0.00462
Ge4 0.00114 -0.00116 0.00160
Ge5 0.00139 0.00167 -0.01043
Ge6 -0.00232 -0.00112 -0.00292
La1 -0.00058 0.00039 -0.00658
La2 -0.00808 -0.00812 0.03338
Yb1 0.00000 0.00215 0.00751
Yb2 -0.00430 -0.00014 -0.01289
Yb3 -0.01709 -0.00590 0.03290
Yb4 -0.00418 0.00446 0.00138

F4 moved by -0.00457 0.00043 -0.01428; energy -124361.973313
F1 -0.00051 0.00004 -0.00435
F2 0.00277 0.00156 0.00832
F3 -0.00106 0.00147 0.00058
F4 -0.03788 -0.01810 0.09332
F5 0.00306 0.00780 0.00052
F6 0.00042 0.00020 -0.00136
F7 -0.01164 -0.00163 -0.01177
F8 -0.00144 -0.00156 0.00093
F9 0.00062 0.00086 -0.00101
F10 -0.00380 -0.00737 -0.00053
F11 -0.00021 -0.00033 -0.00031
F12 -0.00297 -0.00134 0.00552
F13 0.00042 -0.00065 -0.00238
F14 -0.00243 0.00279 -0.01812
F15 -0.00360 0.00438 -0.00248
F16 0.00006 -0.00031 0.00010
F17 -0.00040 -0.00048 -0.00172
F18 0.00009 -0.00080 -0.00134
F19 0.00121 -0.00014 -0.00197
F20 -0.00035 -0.00011 -0.00244
F21 -0.00292 0.00893 0.00406
F22 0.00294 -0.01057 -0.00249
F23 0.00004 -0.00019 -0.00263
F24 -0.00065 -0.00145 0.00078
F25 0.00067 -0.00067 -0.00226
F26 0.00113 -0.00060 0.00012
F27 0.00156 0.00691 0.00220
F28 -0.00010 0.00102 -0.00244
F29 0.00273 -0.00614 0.00283
F30 0.00118 -0.00088 -0.00949
F31 0.00026 -0.00087 0.00323
F32 0.00029 0.00066 -0.00136
F33 0.00387 0.00331 -0.00101
F34 -0.00001 0.00052 0.00478
F35 0.00583 -0.00076 0.00006
F36 -0.00062 0.00049 -0.00453
F37 0.00030 0.00037 -0.00263
F38 0.00168 -0.00137 -0.00502
Ge1 0.00811 -0.00095 0.00001
Ge2 0.00277 0.00150 -0.00642
Ge3 -0.00084 0.00005 0.00683
Ge4 -0.00060 0.00257 -0.00281
Ge5 -0.00230 0.00057 0.01353
Ge6 0.00314 -0.00117 0.00043
La1 0.00006 -0.00074 0.00665
La2 0.00869 0.00747 -0.03468
Yb1 -0.00202 0.00178 -0.00595
Yb2 0.00227 0.00058 0.01208
Yb3 0.01813 0.00580 -0.03208
Yb4 0.00207 -0.00245 -0.00134

F5 moved by 0.01500 -0.00001 0.00000; energy -124361.973251
F1 0.00063 -0.00039 0.00109
F2 -0.00166 -0.00129 0.00029
F3 0.00259 -0.00141 0.00019
F4 0.00137 0.00159 -0.00436
F5 -0.08488 -0.04510 0.00086
F6 0.00041 0.00000 -0.00009
F7 0.00397 0.00061 0.00012
F8 -0.00032 0.00004 0.00081
F9 0.00079 0.00071 -0.00005
F10 -0.00075 -0.00126 -0.00030
F11 0.00016 -0.00049 0.00057
F12 0.00087 -0.00014 -0.00077
F13 -0.00022 -0.00075 0.00032
F14 -0.00056 0.00006 -0.00080
F15 0.01997 0.00064 0.00293
F16 0.00975 -0.01499 -0.00521
F17 0.00068 -0.00025 0.00039
F18 0.00053 -0.00017 -0.00016
F19 0.00124 0.00015 -0.00181
F20 -0.00603 0.00160 -0.00138
F21 0.00297 -0.00187 -0.00290
F22 -0.00236 0.00518 0.00089
F23 0.00041 -0.00057 -0.00025
F24 0.00192 0.00086 0.00121
F25 -0.00094 -0.00053 0.00002
F26 0.03443 0.02463 0.00483
F27 -0.00071 -0.00063 -0.00033
F28 -0.00020 0.00063 0.00113
F29 0.00052 0.00006 -0.00028
F30 0.00014 0.00086 0.00103
F31 -0.00595 0.00283 0.00617
F32 0.00033 -0.00008 -0.00012
F33 0.00031 0.00032 -0.00008
F34 0.00207 -0.00065 0.00137
F35 -0.00057 -0.00188 0.00067
F36 0.00154 -0.00027 -0.00145
F37 -0.00011 0.00098 -0.00050
F38 0.00001 -0.00021 0.00038
Ge1 -0.00465 0.00162 -0.00063
Ge2 0.00076 0.00113 -0.00146
Ge3 -0.00305 0.00047 0.00249
Ge4 0.02737 0.00221 -0.00117
Ge5 0.00076 0.00075 -0.00005
Ge6 0.00042 -0.00137 -0.00142
La1 0.00135 0.00016 0.00048
La2 0.01750 0.01733 -0.00689
Yb1 -0.00193 0.00281 0.00262
Yb2 -0.00138 0.00009 -0.00019
Yb3 -0.00038 -0.00022 0.00154
Yb4 -0.01910 0.00617 0.00021

F5 moved by -0.01500 0.00001 0.00000; energy -124361.973247
F1 -0.00062 0.00017 0.00096
F2 0.00210 0.00146 0.00057
F3 -0.00294 0.00198 0.00023
F4 -0.00222 -0.00059 0.00295
F5 0.08548 0.04714 0.00063
F6 -0.00008 0.00010 0.00062
F7 -0.00385 -0.00010 -0.00091
F8 -0.00011 0.00058 0.00045
F9 0.00087 0.00062 0.00114
F10 0.00065 -0.00100 0.00021
F11 -0.00010 -0.00039 0.00063
F12 -0.00030 0.00031 -0.00127
F13 0.00060 -0.00038 -0.00131
F14 -0.00016 -0.00003 0.00005
F15 -0.02043 -0.00159 -0.00252
F16 -0.00934 0.01484 0.00477
F17 0.00012 -0.00045 -0.00021
F18 0.00009 0.00051 0.00018
F19 0.00037 -0.00046 0.00022
F20 0.00656 -0.00232 0.00359
F21 -0.00290 0.00154 0.00180
F22 0.00151 -0.00708 -0.00038
F23 0.00055 -0.00086 -0.00054
F24 -0.00175 -0.00052 0.00067
F25 0.00017 -0.00041 0.00013
F26 -0.03353 -0.02434 -0.00484
F27 -0.00066 -0.00107 0.00023
F28 -0.00024 0.00056 0.00110
F29 -0.00037 0.00034 0.00011
F30 0.00116 -0.00053 -0.00361
F31 0.00535 -0.00247 -0.00893
F32 -0.00013 -0.00057 0.00020
F33 -0.00033 0.00014 -0.00009
F34 -0.00137 0.00010 0.00020
F35 0.00214 0.00287 -0.00055
F36 -0.00111 0.00054 -0.00150
F37 0.00000 -0.00003 -0.00078
F38 0.00002 -0.00028 0.00056
Ge1 0.00449 -0.00358 -0.00003
Ge2 -0.00070 -0.00132 0.00036
Ge3 0.00036 0.00042 -0.00029
Ge4 -0.02705 -0.00176 -0.00033
Ge5 -0.00158 0.00150 0.00303
Ge6 0.00044 -0.00090 -0.00115
La1 -0.00189 -0.00054 -0.00054
La2 -0.01810 -0.01947 0.00771
Yb1 -0.00013 0.00117 -0.00109
Yb2 -0.00027 0.00013 -0.00068
Yb3 0.00235 0.00034 -0.00087
Yb4 0.01688 -0.00432 -0.00088

F5 moved by 0.00271 0.01475 0.00000; energy -124361.971635
F1 -0.00054 0.00046 0.00311
F2 -0.00379 -0.00221 -0.00891
F3 -0.00113 -0.00287 -0.00030
F4 0.00425 0.00386 -0.01014
F5 -0.06132 -0.29767 -0.05481
F6 0.00082 -0.00028 -0.00105
F7 0.00811 0.00376 0.00134
F8 -0.00045 0.00012 0.00056
F9 0.00088 0.00057 0.00009
F10 -0.00011 -0.00204 -0.00042
F11 -0.00052 -0.00080 0.00041
F12 -0.00012 0.00104 -0.00238
F13 0.00055 -0.00282 0.00169
F14 -0.00072 0.00031 -0.00090
F15 0.01455 -0.00905 0.00259
F16 -0.02270 0.01091 0.00590
F17 0.00120 0.00002 0.00080
F18 0.00039 -0.00097 0.00001
F19 0.00223 -0.00100 -0.00197
F20 -0.00406 0.03201 -0.02736
F21 0.00340 -0.00667 -0.00290
F22 -0.00012 0.01569 0.00290
F23 -0.00126 0.00137 -0.00126
F24 -0.00011 0.00641 0.00107
F25 -0.00106 0.00004 0.00106
F26 0.04147 0.01607 0.00440
F27 -0.00118 0.00053 0.00072
F28 -0.00044 0.00105 0.00074
F29 0.00038 -0.00074 -0.00052
F30 0.00124 0.00334 0.00505
F31 0.00145 0.00349 0.02556
F32 0.00031 0.00041 -0.00020
F33 0.00069 0.00072 -0.00012
F34 0.00179 -0.00111 0.00239
F35 -0.00866 0.00923 -0.00083
F36 0.00117 -0.00074 -0.00212
F37 0.00048 0.00314 -0.00051
F38 0.00016 -0.00006 0.00069
Ge1 0.00466 -0.00686 -0.00009
Ge2 0.00089 0.00713 0.00165
Ge3 -0.00273 0.00163 0.00262
Ge4 0.01960 0.17928 0.04891
Ge5 -0.00110 -0.00169 -0.00487
Ge6 0.00009 -0.00285 -0.00135
La1 0.00313 0.00341 0.00978
La2 0.00880 0.01909 -0.00490
Yb1 -0.00137 0.00484 0.00120
Yb2 0.00025 -0.00229 -0.00150
Yb3 -0.00121 -0.00228 0.00286
Yb4 -0.00821 0.01506 0.00129

F5 moved by -0.00271 -0.01475 0.00000; energy -124361.971714
F1 0.00056 -0.00065 -0.00108
F2 0.00432 0.00243 0.00987
F3 0.00073 0.00354 0.00070
F4 -0.00520 -0.00292 0.00893
F5 0.06070 0.28002 0.04841
F6 -0.00049 0.00038 0.00157
F7 -0.00819 -0.00328 -0.00218
F8 0.00002 0.00049 0.00071
F9 0.00078 0.00075 0.00102
F10 0.00001 -0.00020 0.00032
F11 0.00056 -0.00008 0.00080
F12 0.00069 -0.00086 0.00035
F13 -0.00016 0.00175 -0.00264
F14 0.00001 -0.00028 0.00017
F15 -0.01428 0.00850 -0.00208
F16 0.02288 -0.01138 -0.00637
F17 -0.00042 -0.00071 -0.00062
F18 0.00023 0.00133 0.00002
F19 -0.00062 0.00067 0.00042
F20 0.00444 -0.03158 0.02854
F21 -0.00331 0.00643 0.00177
F22 -0.00071 -0.01774 -0.00239
F23 0.00220 -0.00280 0.00045
F24 0.00027 -0.00614 0.00080
F25 0.00031 -0.00096 -0.00091
F26 -0.04045 -0.01645 -0.00447
F27 -0.00019 -0.00225 -0.00083
F28 0.00000 0.00014 0.00151
F29 -0.00023 0.00116 0.00035
F30 0.00006 -0.00303 -0.00776
F31 -0.00199 -0.00325 -0.02795
F32 -0.00012 -0.00107 0.00028
F33 -0.00072 -0.00026 -0.00005
F34 -0.00111 0.00056 -0.00085
F35 0.01049 -0.00845 0.00097
F36 -0.00075 0.00100 -0.00081
F37 -0.00057 -0.00218 -0.00079
F38 -0.00013 -0.00042 0.00028
Ge1 -0.00482 0.00478 -0.00055
Ge2 -0.00083 -0.00734 -0.00274
Ge3 0.00007 -0.00072 -0.00050
Ge4 -0.01732 -0.15771 -0.04285
Ge5 0.00026 0.00383 0.00792
Ge6 0.00077 0.00059 -0.00123
La1 -0.00366 -0.00366 -0.00981
La2 -0.01077 -0.02286 0.00646
Yb1 -0.00068 -0.00087 0.00037
Yb2 -0.00188 0.00248 0.00061
Yb3 0.00322 0.00240 -0.00224
Yb4 0.00604 -0.01312 -0.00190

F5 moved by 0.00457 -0.00043 0.01428; energy -124361.973295
F1 0.00000 0.00023 -0.00006
F2 0.00044 -0.00250 0.00442
F3 0.00072 -0.00024 -0.00080
F4 -0.00046 0.00068 -0.00130
F5 -0.02445 -0.05625 -0.07744
F6 -0.00036 0.00033 0.00263
F7 -0.00094 0.00010 -0.00117
F8 -0.00059 -0.00123 0.00183
F9 0.00100 0.00063 0.00233
F10 -0.00138 -0.00110 0.00061
F11 0.00049 -0.00031 0.00150
F12 0.00040 0.00007 -0.00157
F13 0.00129 0.00144 0.00349
F14 -0.00023 0.00008 0.00085
F15 0.01179 0.00165 -0.00236
F16 -0.00154 -0.00038 -0.00568
F17 0.00136 0.00001 0.00078
F18 0.00006 0.00037 0.00056
F19 -0.00089 -0.00050 0.00046
F20 -0.00105 -0.02020 0.00592
F21 -0.00129 -0.00036 -0.00137
F22 -0.00063 0.00082 -0.00171
F23 0.00141 -0.00148 -0.00006
F24 0.00029 0.00059 0.00044
F25 -0.00116 0.00011 0.00067
F26 0.01208 0.00812 -0.00534
F27 -0.00132 -0.00030 0.00053
F28 -0.00016 0.00011 0.00339
F29 0.00026 -0.00005 0.00031
F30 0.00104 0.00085 -0.00179
F31 0.00280 0.01880 0.02813
F32 -0.00014 -0.00045 0.00041
F33 0.00081 0.00023 0.00042
F34 0.00104 -0.00031 0.00039
F35 0.00084 -0.00001 -0.00133
F36 0.00023 -0.00017 -0.00206
F37 -0.00018 0.00015 0.00006
F38 -0.00027 0.00004 0.00255
Ge1 -0.00021 -0.00130 0.00295
Ge2 0.00002 0.00282 -0.00617
Ge3 0.00060 0.00075 -0.00153
Ge4 0.01278 0.05628 0.04903
Ge5 -0.00106 -0.00233 -0.00277
Ge6 -0.00046 -0.00083 -0.00393
La1 -0.00270 0.00287 -0.00832
La2 -0.00555 -0.01320 0.01314
Yb1 0.00049 0.00176 -0.00176
Yb2 -0.00062 -0.00018 -0.00254
Yb3 0.00119 -0.00039 -0.00147
Yb4 -0.00577 0.00418 0.00472

F5 moved by -0.00457 0.00043 -0.01428; energy -124361.973274
F1 0.00002 -0.00045 0.00215
F2 0.00000 0.00256 -0.00346
F3 -0.00109 0.00085 0.00121
F4 -0.00036 0.00033 -0.00019
F5 0.02470 0.05550 0.07902
F6 0.00070 -0.00022 -0.00212
F7 0.00108 0.00042 0.00039
F8 0.00015 0.00182 -0.00055
F9 0.00066 0.00070 -0.00125
F10 0.00126 -0.00115 -0.00070
F11 -0.00044 -0.00057 -0.00029
F12 0.00017 0.00010 -0.00050
F13 -0.00096 -0.00264 -0.00462
F14 -0.00049 -0.00004 -0.00161
F15 -0.01165 -0.00249 0.00303
F16 0.00216 -0.00025 0.00507
F17 -0.00058 -0.00072 -0.00059
F18 0.00057 -0.00003 -0.00053
F19 0.00254 0.00020 -0.00206
F20 0.00165 0.02001 -0.00375
F21 0.00139 0.00001 0.00020
F22 -0.00021 -0.00262 0.00222
F23 -0.00046 0.00006 -0.00073
F24 -0.00013 -0.00028 0.00144
F25 0.00040 -0.00106 -0.00051
F26 -0.01212 -0.00874 0.00503
F27 -0.00006 -0.00140 -0.00064
F28 -0.00028 0.00108 -0.00116
F29 -0.00011 0.00044 -0.00049
F30 0.00025 -0.00053 -0.00074
F31 -0.00325 -0.01763 -0.02966
F32 0.00034 -0.00020 -0.00032
F33 -0.00082 0.00023 -0.00059
F34 -0.00035 -0.00023 0.00114
F35 0.00072 0.00104 0.00145
F36 0.00021 0.00044 -0.00085
F37 0.00009 0.00082 -0.00134
F38 0.00031 -0.00054 -0.00163
Ge1 0.00005 -0.00067 -0.00362
Ge2 0.00005 -0.00294 0.00504
Ge3 -0.00332 0.00014 0.00369
Ge4 -0.01250 -0.05403 -0.05099
Ge5 0.00025 0.00466 0.00575
Ge6 0.00131 -0.00144 0.00136
La1 0.00220 -0.00332 0.00836
La2 0.00515 0.01196 -0.01288
Yb1 -0.00253 0.00223 0.00336
Yb2 -0.00103 0.00040 0.00164
Yb3 0.00075 0.00049 0.00219
Yb4 0.00362 -0.00231 -0.00538

F6 moved by 0.01500 -0.00001 0.00000; energy -124361.973269
F1 0.00019 -0.00043 -0.00014
F2 0.00172 0.00171 0.00318
F3 -0.00067 -0.00032 -0.00045
F4 0.00086 0.00025 -0.00135
F5 0.00032 0.00103 0.00006
F6 -0.08325 0.01209 0.06308
F7 0.00017 0.00008 -0.00094
F8 0.00001 0.00024 0.00035
F9 0.02450 -0.00017 0.01245
F10 0.01172 -0.00429 0.00045
F11 0.00904 0.00011 0.00035
F12 -0.00024 0.00015 -0.00201
F13 -0.00036 0.00405 -0.00121
F14 0.00156 -0.00017 0.00149
F15 0.00077 -0.00083 -0.00144
F16 0.00182 0.00016 -0.00143
F17 0.00049 -0.00044 0.00001
F18 0.00140 -0.00135 0.00109
F19 -0.00286 0.00045 0.00192
F20 -0.00235 -0.00028 -0.00648
F21 0.00141 -0.00509 -0.01139
F22 -0.00037 -0.00155 -0.00035
F23 0.00480 -0.00478 -0.00157
F24 0.00012 0.00055 0.00034
F25 -0.00113 -0.00033 0.00024
F26 -0.00144 0.00007 -0.00064
F27 0.00226 0.00646 -0.00090
F28 0.00454 -0.00657 0.00227
F29 -0.00488 -0.00694 -0.00166
F30 0.00060 0.00029 -0.00245
F31 0.00043 -0.00016 -0.00083
F32 0.00176 0.00121 0.00128
F33 -0.00547 0.00188 -0.00019
F34 -0.00375 0.00138 -0.00398
F35 0.00056 0.00051 -0.00016
F36 0.00062 0.00027 -0.00277
F37 -0.00238 -0.00137 0.00043
F38 -0.00120 0.00027 0.00258
Ge1 0.00037 -0.00070 0.00223
Ge2 -0.00733 -0.00147 -0.00296
Ge3 -0.01143 0.00189 -0.00985
Ge4 -0.00008 -0.00059 0.00383
Ge5 0.00140 -0.00099 0.00082
Ge6 0.00209 0.00345 -0.00644
La1 0.01085 -0.00101 -0.00830
La2 -0.00299 0.00149 0.00311
Yb1 0.04907 -0.00228 -0.03556
Yb2 -0.00524 0.00350 -0.00075
Yb3 0.00194 -0.00140 -0.00151
Yb4 0.00003 -0.00005 0.00618

F6 moved by -0.01500 0.00001 0.00000; energy -124361.973278
F1 -0.00013 0.00015 0.00219
F2 -0.00129 -0.00160 -0.00237
F3 0.00027 0.00087 0.00083
F4 -0.00173 0.00079 -0.00006
F5 -0.00018 -0.00021 0.00129
F6 0.08064 -0.01146 -0.05963
F7 -0.00005 0.00044 0.00015
F8 -0.00045 0.00033 0.00094
F9 -0.02204 0.00146 -0.01111
F10 -0.01180 0.00200 -0.00058
F11 -0.00899 -0.00098 0.00093
F12 0.00081 0.00001 -0.00002
F13 0.00075 -0.00514 0.00020
F14 -0.00224 0.00021 -0.00220
F15 -0.00033 -0.00011 0.00192
F16 -0.00135 -0.00065 0.00085
F17 0.00035 -0.00027 0.00017
F18 -0.00078 0.00158 -0.00103
F19 0.00442 -0.00076 -0.00348
F20 0.00286 -0.00020 0.00848
F21 -0.00138 0.00484 0.01004
F22 -0.00046 -0.00024 0.00087
F23 -0.00363 0.00333 0.00062
F24 0.00003 -0.00021 0.00156
F25 0.00024 -0.00060 -0.00007
F26 0.00144 -0.00067 0.00049
F27 -0.00352 -0.00810 0.00074
F28 -0.00501 0.00787 -0.00004
F29 0.00483 0.00735 0.00156
F30 0.00071 0.00004 -0.00011
F31 -0.00093 0.00065 -0.00169
F32 -0.00152 -0.00191 -0.00119
F33 0.00548 -0.00156 0.00012
F34 0.00442 -0.00203 0.00536
F35 0.00101 0.00050 0.00027
F36 -0.00022 0.00000 -0.00024
F37 0.00227 0.00227 -0.00174
F38 0.00125 -0.00074 -0.00162
Ge1 -0.00052 -0.00130 -0.00285
Ge2 0.00735 0.00135 0.00184
Ge3 0.00882 -0.00095 0.01186
Ge4 0.00059 0.00205 -0.00488
Ge5 -0.00229 0.00324 0.00219
Ge6 -0.00135 -0.00572 0.00389
La1 -0.01132 0.00076 0.00845
La2 0.00248 -0.00291 -0.00251
Yb1 -0.04884 0.00579 0.03392
Yb2 0.00335 -0.00306 -0.00006
Yb3 0.00011 0.00144 0.00215
Yb4 -0.00212 0.00202 -0.00633

F6 moved by 0.00271 0.01475 0.00000; energy -124361.973616
F1 -0.00003 -0.00004 0.00141
F2 0.00091 0.00186 0.00220
F3 -0.00018 0.00047 0.00049
F4 -0.00104 0.00130 -0.00068
F5 0.00007 0.00021 0.00086
F6 -0.00281 -0.03640 -0.01382
F7 0.00013 0.00039 -0.00028
F8 0.00003 0.00440 0.00078
F9 0.00391 -0.00274 0.00122
F10 0.00251 -0.00107 0.00023
F11 0.00046 -0.00121 -0.00005
F12 0.00060 0.00069 -0.00118
F13 0.00070 -0.00083 -0.00214
F14 -0.00114 0.00088 -0.00075
F15 0.00040 -0.00077 0.00026
F16 0.00021 -0.00037 -0.00009
F17 0.00072 0.00057 0.00004
F18 0.00013 0.00003 -0.00016
F19 0.00097 -0.00119 -0.00105
F20 0.00082 -0.00002 0.00215
F21 0.00000 -0.00008 -0.00105
F22 -0.00050 -0.00094 0.00031
F23 0.00064 -0.00028 -0.00024
F24 0.00007 0.00019 0.00108
F25 -0.00052 0.00031 -0.00014
F26 0.00004 -0.00045 0.00012
F27 -0.00023 -0.00231 -0.00124
F28 -0.00436 0.00424 0.00209
F29 -0.00308 0.01246 0.00943
F30 0.00067 0.00082 -0.00056
F31 -0.00016 -0.00048 -0.00033
F32 0.00020 -0.00081 0.00010
F33 -0.00050 0.01543 -0.00719
F34 0.00091 -0.00158 0.00021
F35 0.00072 0.00065 0.00019
F36 0.00012 -0.00001 -0.00164
F37 0.00078 0.00560 0.00176
F38 0.00068 0.00314 -0.00090
Ge1 -0.00007 -0.00167 -0.00086
Ge2 -0.00262 -0.00313 -0.00157
Ge3 -0.00172 0.00250 0.00084
Ge4 0.00017 0.00163 -0.00198
Ge5 -0.00177 -0.00621 0.00346
Ge6 0.00629 -0.00548 0.00156
La1 -0.00419 0.00761 0.00901
La2 -0.00035 -0.00134 -0.00074
Yb1 0.00323 0.01344 -0.00110
Yb2 0.00053 -0.00188 -0.00109
Yb3 -0.00132 -0.00919 0.00130
Yb4 -0.00101 0.00168 -0.00029

F6 moved by -0.00271 -0.01475 0.00000; energy -124361.973613
F1 0.00008 -0.00025 0.00064
F2 -0.00048 -0.00172 -0.00137
F3 -0.00021 0.00009 -0.00011
F4 0.00021 -0.00025 -0.00076
F5 0.00007 0.00062 0.00050
F6 0.00365 0.03647 0.01480
F7 -0.00001 0.00013 -0.00051
F8 -0.00047 -0.00378 0.00049
F9 -0.00233 0.00403 -0.00017
F10 -0.00273 -0.00115 -0.00035
F11 -0.00041 0.00034 0.00126
F12 -0.00003 -0.00053 -0.00088
F13 -0.00034 -0.00028 0.00118
F14 0.00048 -0.00085 0.00002
F15 0.00012 -0.00029 0.00019
F16 0.00026 -0.00011 -0.00050
F17 0.00006 -0.00128 0.00014
F18 0.00050 0.00024 0.00021
F19 0.00064 0.00088 -0.00054
F20 -0.00032 -0.00045 -0.00018
F21 -0.00009 0.00000 -0.00013
F22 -0.00034 -0.00085 0.00020
F23 0.00049 -0.00117 -0.00071
F24 0.00009 0.00013 0.00083
F25 -0.00033 -0.00125 0.00032
F26 -0.00004 -0.00017 -0.00024
F27 -0.00110 0.00052 0.00109
F28 0.00385 -0.00303 0.00013
F29 0.00329 -0.01233 -0.00994
F30 0.00064 -0.00048 -0.00196
F31 -0.00035 0.00098 -0.00219
F32 0.00003 0.00005 -0.00004
F33 0.00049 -0.01446 0.00678
F34 -0.00015 0.00096 0.00109
F35 0.00085 0.00037 -0.00007
F36 0.00025 0.00029 -0.00143
F37 -0.00087 -0.00458 -0.00297
F38 -0.00063 -0.00367 0.00187
Ge1 -0.00010 -0.00034 0.00025
Ge2 0.00275 0.00298 0.00047
Ge3 -0.00095 -0.00157 0.00136
Ge4 0.00036 -0.00016 0.00088
Ge5 0.00092 0.00845 -0.00057
Ge6 -0.00538 0.00321 -0.00409
La1 0.00383 -0.00817 -0.00957
La2 -0.00013 -0.00013 0.00125
Yb1 -0.00584 -0.00952 0.00319
Yb2 -0.00236 0.00239 0.00033
Yb3 0.00323 0.00932 -0.00057
Yb4 -0.00111 0.00036 0.00035

F6 moved by 0.00457 -0.00043 0.01428; energy -124361.973158
F1 -0.00034 0.00028 0.00402
F2 0.00114 0.00166 0.00356
F3 0.00008 0.00108 0.00189
F4 -0.00148 0.00066 0.00116
F5 -0.00019 -0.00060 0.00294
F6 0.03335 -0.02004 -0.11428
F7 -0.00008 0.00064 0.00108
F8 0.00020 0.00200 -0.00173
F9 0.00702 0.00058 -0.00724
F10 -0.00386 0.00238 -0.00204
F11 -0.00606 -0.00203 -0.00180
F12 0.00057 -0.00003 0.00187
F13 -0.00029 -0.01053 0.00037
F14 -0.00206 0.00013 -0.00502
F15 -0.00052 -0.00034 0.00336
F16 -0.00150 -0.00074 0.00215
F17 -0.00089 -0.00013 -0.00102
F18 0.00070 -0.00152 -0.00097
F19 0.01012 -0.00123 0.00086
F20 0.00447 -0.00025 0.01397
F21 -0.00090 0.00315 0.00773
F22 -0.00011 0.00003 0.00253
F23 -0.00966 0.01182 0.00116
F24 -0.00007 -0.00011 0.00276
F25 0.00095 -0.00071 -0.00029
F26 0.00183 -0.00082 0.00214
F27 -0.00353 -0.00688 -0.00078
F28 -0.00079 0.00286 -0.00796
F29 -0.00105 0.01517 0.00381
F30 0.00041 0.00031 0.00243
F31 -0.00013 -0.00068 0.00189
F32 0.00033 0.00041 -0.00076
F33 0.00066 -0.00828 0.00035
F34 -0.00004 -0.00180 0.01276
F35 0.00086 0.00063 0.00142
F36 0.00125 -0.00024 0.00217
F37 0.00320 0.00982 -0.00073
F38 0.00110 -0.00049 -0.00581
Ge1 0.00014 -0.00166 -0.00824
Ge2 -0.00070 -0.00267 -0.00099
Ge3 -0.00597 0.00148 0.00421
Ge4 -0.00055 0.00308 -0.01419
Ge5 -0.00066 0.00161 0.00473
Ge6 -0.00467 0.00255 0.00451
La1 -0.01535 0.00151 0.06252
La2 0.00079 -0.00235 -0.00862
Yb1 -0.01203 0.00406 0.03015
Yb2 0.00157 -0.00331 0.00576
Yb3 0.00322 -0.00148 0.00569
Yb4 -0.00046 0.00099 -0.01350

F6 moved by -0.00457 0.00043 -0.01428; energy -124361.973162
F1 0.00041 -0.00053 -0.00194
F2 -0.00070 -0.00150 -0.00268
F3 -0.00048 -0.00052 -0.00149
F4 0.00060 0.00039 -0.00255
F5 0.00033 0.00141 -0.00156
F6 -0.03281 0.01969 0.11198
F7 0.00019 -0.00012 -0.00185
F8 -0.00063 -0.00140 0.00300
F9 -0.00545 0.00076 0.00817
F10 0.00379 -0.00468 0.00198
F11 0.00602 0.00113 0.00294
F12 0.00001 0.00019 -0.00385
F13 0.00067 0.00925 -0.00138
F14 0.00137 -0.00010 0.00428
F15 0.00098 -0.00063 -0.00284
F16 0.00195 0.00025 -0.00270
F17 0.00172 -0.00056 0.00118
F18 -0.00006 0.00178 0.00100
F19 -0.00831 0.00089 -0.00241
F20 -0.00389 -0.00022 -0.01181
F21 0.00088 -0.00333 -0.00881
F22 -0.00072 -0.00180 -0.00198
F23 0.01060 -0.01291 -0.00210
F24 0.00023 0.00046 -0.00084
F25 -0.00183 -0.00022 0.00044
F26 -0.00180 0.00020 -0.00226
F27 0.00224 0.00510 0.00065
F28 0.00042 -0.00174 0.01005
F29 0.00115 -0.01489 -0.00398
F30 0.00090 0.00003 -0.00496
F31 -0.00038 0.00116 -0.00436
F32 -0.00008 -0.00114 0.00081
F33 -0.00060 0.00872 -0.00040
F34 0.00083 0.00126 -0.01153
F35 0.00071 0.00039 -0.00129
F36 -0.00086 0.00051 -0.00520
F37 -0.00322 -0.00874 -0.00059
F38 -0.00103 0.00004 0.00668
Ge1 -0.00029 -0.00036 0.00754
Ge2 0.00074 0.00250 -0.00015
Ge3 0.00330 -0.00055 -0.00182
Ge4 0.00106 -0.00159 0.01293
Ge5 -0.00025 0.00064 -0.00164
Ge6 0.00543 -0.00482 -0.00710
La1 0.01322 -0.00112 -0.05865
La2 -0.00128 0.00089 0.00907
Yb1 0.01131 -0.00039 -0.02977
Yb2 -0.00347 0.00364 -0.00648
Yb3 -0.00121 0.00155 -0.00505
Yb4 -0.00168 0.00104 0.01330

F7 moved by 0.01500 -0.00001 0.00000; energy -124361.971306
F1 0.01688 -0.00898 0.03576
F2 0.00699 0.00137 0.00776
F3 0.00682 -0.02526 -0.00379
F4 -0.00481 -0.00125 0.01278
F5 0.00401 0.00808 -0.00144
F6 0.00028 0.00011 0.00009
F7 -0.34052 0.01115 -0.00991
F8 -0.00020 -0.00055 0.00111
F9 0.00106 0.00069 0.00120
F10 -0.00021 -0.00062 0.00059
F11 -0.00086 -0.00035 0.00109
F12 0.01595 0.00135 -0.03357
F13 0.00052 0.00032 -0.00151
F14 -0.00022 -0.00013 0.00099
F15 -0.00740 0.01045 -0.00242
F16 -0.00453 -0.00133 -0.00031
F17 -0.00200 -0.00044 -0.00068
F18 0.00019 -0.00107 0.00101
F19 0.00193 -0.00041 -0.00084
F20 0.00033 -0.00110 -0.00121
F21 -0.00507 0.00468 0.00141
F22 0.00848 -0.01257 0.00241
F23 -0.00231 0.00094 0.00017
F24 0.02582 0.03350 0.00506
F25 0.00428 -0.00068 0.00028
F26 0.00628 -0.00154 -0.00076
F27 -0.00170 -0.00043 0.00003
F28 -0.00084 0.00097 0.00213
F29 -0.00116 -0.00057 -0.00070
F30 0.00535 0.00100 -0.01214
F31 0.00033 -0.00064 0.00006
F32 0.00043 0.00056 0.00063
F33 0.00156 0.00093 -0.00140
F34 -0.00040 0.00091 -0.00077
F35 0.01682 -0.00304 -0.00112
F36 -0.00013 0.00084 -0.00044
F37 0.00020 -0.00018 -0.00174
F38 0.00036 -0.00036 0.00028
Ge1 0.20479 -0.02767 -0.00636
Ge2 -0.00129 -0.00057 -0.00327
Ge3 -0.00185 0.00076 -0.00106
Ge4 -0.00397 0.00704 0.00010
Ge5 -0.00336 0.00008 0.00937
Ge6 -0.00262 -0.00068 -0.00224
La1 0.00112 -0.00070 0.00203
La2 0.02980 0.01399 0.00844
Yb1 0.00152 0.00039 -0.00006
Yb2 0.00128 -0.00265 -0.01105
Yb3 0.01140 0.00097 0.00366
Yb4 0.01068 -0.00730 0.00035

F7 moved by -0.01500 0.00001 0.00000; energy -124361.971188
F1 -0.01700 0.00903 -0.03435
F2 -0.00643 -0.00119 -0.00674
F3 -0.00714 0.02614 0.00427
F4 0.00379 0.00220 -0.01412
F5 -0.00381 -0.00705 0.00274
F6 0.00006 0.00000 0.00044
F7 0.36382 -0.01611 0.00765
F8 -0.00024 0.00113 0.00017
F9 0.00061 0.00064 -0.00010
F10 0.00008 -0.00162 -0.00067
F11 0.00091 -0.00052 0.00012
F12 -0.01552 -0.00122 0.03217
F13 -0.00016 -0.00143 0.00051
F14 -0.00050 0.00016 -0.00173
F15 0.00753 -0.01123 0.00294
F16 0.00490 0.00095 -0.00026
F17 0.00276 -0.00026 0.00087
F18 0.00043 0.00140 -0.00099
F19 -0.00029 0.00010 -0.00074
F20 0.00016 0.00063 0.00321
F21 0.00509 -0.00496 -0.00253
F22 -0.00904 0.01042 -0.00179
F23 0.00325 -0.00232 -0.00088
F24 -0.02627 -0.03411 -0.00336
F25 -0.00500 -0.00026 -0.00012
F26 -0.00619 0.00091 0.00059
F27 0.00033 -0.00125 -0.00015
F28 0.00039 0.00022 0.00013
F29 0.00132 0.00095 0.00052
F30 -0.00397 -0.00064 0.00934
F31 -0.00085 0.00113 -0.00256
F32 -0.00022 -0.00120 -0.00054
F33 -0.00156 -0.00046 0.00123
F34 0.00110 -0.00144 0.00231
F35 -0.01502 0.00402 0.00123
F36 0.00057 -0.00058 -0.00249
F37 -0.00030 0.00114 0.00045
F38 -0.00032 -0.00014 0.00067
Ge1 -0.23039 0.02998 0.00642
Ge2 0.00136 0.00040 0.00209
Ge3 -0.00087 0.00014 0.00321
Ge4 0.00462 -0.00559 -0.00119
Ge5 0.00255 0.00215 -0.00633
Ge6 0.00345 -0.00158 -0.00036
La1 -0.00158 0.00029 -0.00204
La2 -0.02757 -0.01384 -0.00710
Yb1 -0.00355 0.00358 0.00162
Yb2 -0.00296 0.00287 0.01006
Yb3 -0.00944 -0.00085 -0.00288
Yb4 -0.01286 0.00927 -0.00098

F7 moved by 0.00271 0.01475 0.00000; energy -124361.973240
F1 -0.00362 -0.00567 -0.00075
F2 0.00296 0.00102 0.00449
F3 -0.01441 0.01359 0.00290
F4 -0.00215 -0.00234 0.00384
F5 0.00114 0.00524 0.00012
F6 0.00001 0.00022 0.00068
F7 -0.05131 -0.07862 -0.00676
F8 -0.00025 -0.00036 0.00083
F9 0.00091 0.00080 0.00082
F10 -0.00025 -0.00092 0.00027
F11 0.00000 -0.00019 0.00082
F12 0.00621 -0.00551 -0.01145
F13 0.00034 -0.00016 -0.00094
F14 -0.00044 -0.00011 -0.00013
F15 0.00061 0.01243 -0.00249
F16 -0.00204 0.00783 -0.00076
F17 -0.00014 -0.00064 -0.00010
F18 0.00027 0.00010 0.00012
F19 0.00076 0.00002 -0.00073
F20 -0.00035 0.00063 0.00117
F21 -0.00112 0.00321 0.00098
F22 -0.00330 -0.00287 -0.00063
F23 0.00017 -0.00014 0.00239
F24 0.02797 0.02306 0.00491
F25 0.00026 -0.00062 -0.00011
F26 0.00103 0.00130 -0.00049
F27 -0.00073 -0.00049 -0.00057
F28 -0.00030 0.00050 0.00162
F29 -0.00014 -0.00025 0.00018
F30 0.00165 -0.00065 -0.00455
F31 -0.00060 0.00103 -0.00169
F32 0.00028 0.00000 0.00036
F33 0.00038 0.00036 -0.00042
F34 0.00029 0.00112 0.00039
F35 0.00628 -0.00304 -0.00062
F36 0.00003 0.00116 -0.00143
F37 -0.00015 -0.00008 -0.00086
F38 0.00007 -0.00037 0.00041
Ge1 -0.00803 0.02662 0.00084
Ge2 -0.00015 -0.00084 -0.00225
Ge3 -0.00141 -0.00048 0.00051
Ge4 0.00421 -0.00445 -0.00014
Ge5 -0.00080 0.00168 0.00350
Ge6 -0.00030 -0.00055 -0.00140
La1 0.00066 -0.00208 -0.00133
La2 0.03424 0.02222 0.00849
Yb1 -0.00056 -0.00001 -0.00024
Yb2 -0.00139 0.00181 -0.00220
Yb3 0.00375 0.00190 0.00210
Yb4 -0.00053 -0.01645 0.00029

F7 moved by -0.00271 -0.01475 0.00000; energy -124361.973233
F1 0.00382 0.00535 0.00309
F2 -0.00248 -0.00086 -0.00358
F3 0.01367 -0.01285 -0.00243
F4 0.00126 0.00330 -0.00528
F5 -0.00098 -0.00440 0.00123
F6 0.00033 -0.00012 -0.00016
F7 0.04906 0.07944 0.00584
F8 -0.00019 0.00095 0.00045
F9 0.00075 0.00052 0.00028
F10 0.00014 -0.00134 -0.00036
F11 0.00005 -0.00069 0.00039
F12 -0.00547 0.00579 0.00919
F13 0.00003 -0.00098 -0.00006
F14 -0.00028 0.00014 -0.00061
F15 -0.00024 -0.01284 0.00293
F16 0.00255 -0.00861 0.00024
F17 0.00092 -0.00007 0.00029
F18 0.00035 0.00021 -0.00009
F19 0.00087 -0.00033 -0.00085
F20 0.00088 -0.00110 0.00084
F21 0.00119 -0.00353 -0.00210
F22 0.00249 0.00104 0.00116
F23 0.00076 -0.00126 -0.00320
F24 -0.02864 -0.02313 -0.00318
F25 -0.00099 -0.00031 0.00028
F26 -0.00098 -0.00192 0.00033
F27 -0.00066 -0.00119 0.00047
F28 -0.00015 0.00069 0.00063
F29 0.00029 0.00062 -0.00036
F30 -0.00035 0.00098 0.00196
F31 0.00010 -0.00054 -0.00080
F32 -0.00008 -0.00064 -0.00028
F33 -0.00038 0.00012 0.00023
F34 0.00040 -0.00166 0.00117
F35 -0.00457 0.00404 0.00073
F36 0.00040 -0.00090 -0.00152
F37 0.00005 0.00105 -0.00043
F38 -0.00003 -0.00012 0.00054
Ge1 0.00926 -0.02900 -0.00155
Ge2 0.00022 0.00071 0.00111
Ge3 -0.00128 0.00139 0.00166
Ge4 -0.00376 0.00590 -0.00099
Ge5 -0.00004 0.00057 -0.00051
Ge6 0.00113 -0.00172 -0.00118
La1 -0.00117 0.00170 0.00138
La2 -0.03326 -0.02336 -0.00757
Yb1 -0.00147 0.00400 0.00178
Yb2 -0.00023 -0.00166 0.00120
Yb3 -0.00174 -0.00180 -0.00136
Yb4 -0.00152 0.01839 -0.00095

F7 moved by 0.00457 -0.00043 0.01428; energy -124361.973157
F1 0.02700 -0.01083 0.03258
F2 0.00214 0.00110 0.00314
F3 -0.00072 -0.00380 -0.00579
F4 0.00323 0.00113 0.01321
F5 0.00176 0.00426 -0.00085
F6 -0.00031 0.00027 0.00183
F7 -0.11552 0.00192 -0.06486
F8 -0.00026 0.00004 0.00138
F9 0.00137 0.00058 0.00215
F10 0.00003 -0.00066 0.00050
F11 -0.00030 -0.00032 0.00135
F12 -0.01580 -0.00044 0.00637
F13 0.00024 -0.00076 -0.00046
F14 0.00121 -0.00013 0.00316
F15 -0.00396 -0.00093 -0.00238
F16 -0.00134 -0.00149 -0.00164
F17 -0.00113 -0.00051 0.00072
F18 0.00029 -0.00128 0.00113
F19 0.00116 -0.00030 -0.00060
F20 -0.00018 0.00017 -0.00098
F21 -0.00178 0.00247 -0.00058
F22 0.00387 -0.00631 -0.00015
F23 -0.00083 0.00213 0.00303
F24 0.01281 0.01542 -0.00312
F25 0.00230 -0.00064 0.00129
F26 0.00243 -0.00053 -0.00086
F27 -0.00103 -0.00190 0.00058
F28 -0.00082 0.00072 0.00406
F29 -0.00030 0.00120 0.00055
F30 -0.00076 -0.00045 -0.00331
F31 -0.00002 -0.00001 -0.00131
F32 0.00059 0.00073 0.00073
F33 -0.00039 -0.00015 0.00061
F34 0.00001 -0.00018 -0.00048
F35 0.00738 -0.00101 -0.00273
F36 0.00016 0.00028 -0.00143
F37 -0.00004 0.00062 -0.00030
F38 -0.00031 -0.00021 0.00253
Ge1 0.05514 -0.00795 0.02429
Ge2 -0.00049 -0.00087 -0.00263
Ge3 -0.00186 0.00095 -0.00148
Ge4 -0.00088 0.00264 0.00312
Ge5 -0.00080 0.00140 -0.00002
Ge6 0.00011 -0.00055 -0.00421
La1 0.00153 -0.00190 -0.00205
La2 0.02009 0.00878 0.01208
Yb1 -0.00002 0.00112 -0.00135
Yb2 -0.00123 -0.00210 -0.01342
Yb3 0.00421 0.00090 -0.00770
Yb4 0.00199 -0.00262 0.00425

F7 moved by -0.00457 0.00043 -0.01428; energy -124361.973169
F1 -0.02804 0.01111 -0.03147
F2 -0.00170 -0.00095 -0.00229
F3 0.00047 0.00417 0.00619
F4 -0.00387 -0.00007 -0.01415
F5 -0.00160 -0.00338 0.00220
F6 0.00064 -0.00016 -0.00132
F7 0.11633 -0.00192 0.06368
F8 -0.00018 0.00056 -0.00011
F9 0.00029 0.00075 -0.00107
F10 -0.00014 -0.00159 -0.00060
F11 0.00034 -0.00055 -0.00014
F12 0.01614 0.00062 -0.00851
F13 0.00012 -0.00037 -0.00053
F14 -0.00194 0.00016 -0.00391
F15 0.00423 0.00013 0.00298
F16 0.00177 0.00101 0.00107
F17 0.00193 -0.00019 -0.00053
F18 0.00034 0.00163 -0.00111
F19 0.00047 -0.00001 -0.00098
F20 0.00070 -0.00064 0.00301
F21 0.00186 -0.00279 -0.00058
F22 -0.00460 0.00441 0.00067
F23 0.00177 -0.00359 -0.00389
F24 -0.01264 -0.01512 0.00514
F25 -0.00309 -0.00030 -0.00113
F26 -0.00235 -0.00010 0.00070
F27 -0.00036 0.00020 -0.00069
F28 0.00039 0.00047 -0.00183
F29 0.00044 -0.00080 -0.00073
F30 0.00207 0.00079 0.00076
F31 -0.00048 0.00050 -0.00120
F32 -0.00040 -0.00138 -0.00064
F33 0.00039 0.00062 -0.00080
F34 0.00068 -0.00036 0.00201
F35 -0.00573 0.00201 0.00287
F36 0.00029 -0.00001 -0.00147
F37 -0.00006 0.00035 -0.00098
F38 0.00035 -0.00028 -0.00158
Ge1 -0.05572 0.00597 -0.02403
Ge2 0.00054 0.00072 0.00152
Ge3 -0.00084 -0.00006 0.00362
Ge4 0.00139 -0.00114 -0.00424
Ge5 -0.00001 0.00084 0.00298
Ge6 0.00071 -0.00173 0.00163
La1 -0.00205 0.00154 0.00207
La2 -0.02017 -0.01002 -0.01165
Yb1 -0.00200 0.00286 0.00293
Yb2 -0.00041 0.00232 0.01258
Yb3 -0.00213 -0.00078 0.00842
Yb4 -0.00410 0.00456 -0.00489

F8 moved by 0.01500 -0.00001 0.00000; energy -124361.973572
F1 0.00010 -0.00027 0.00013
F2 -0.00398 -0.00099 -0.00190
F3 -0.00010 0.00019 -0.00003
F4 0.00051 0.00072 0.00026
F5 -0.00004 0.00020 0.00033
F6 0.00041 0.00026 0.00060
F7 0.00007 0.00022 -0.00044
F8 -0.04191 0.00646 -0.00429
F9 0.00092 0.00045 0.00070
F10 0.00109 -0.01722 0.00570
F11 -0.00051 -0.00026 0.00133
F12 0.00047 -0.00006 -0.00140
F13 0.00018 -0.00021 -0.00015
F14 0.00883 0.00317 -0.00145
F15 0.00027 -0.00065 0.00009
F16 -0.00027 -0.00012 -0.00054
F17 -0.00187 -0.00082 0.00233
F18 0.00058 -0.00155 -0.00106
F19 0.00121 -0.00031 -0.00089
F20 0.00024 -0.00015 0.00084
F21 -0.00010 0.00004 -0.00048
F22 -0.00012 -0.00016 0.00055
F23 0.00003 -0.00020 -0.00089
F24 0.00006 0.00013 0.00085
F25 0.00096 -0.00078 0.00026
F26 0.00037 -0.00019 -0.00025
F27 0.00003 -0.00081 -0.00002
F28 -0.00174 0.00468 -0.00108
F29 0.00087 0.00027 -0.00008
F30 0.00069 0.00014 -0.00130
F31 -0.00089 0.00280 -0.00500
F32 0.00032 0.00024 -0.00018
F33 0.00363 -0.01835 -0.00624
F34 0.00006 0.00012 0.00063
F35 0.00088 0.00039 -0.00012
F36 -0.00001 0.00009 -0.00193
F37 -0.00016 -0.00004 -0.00034
F38 0.00566 -0.00073 0.00449
Ge1 -0.00030 -0.00080 0.00079
Ge2 0.01753 0.01095 -0.00121
Ge3 -0.00091 0.00149 0.00119
Ge4 0.00010 -0.00059 0.00111
Ge5 -0.00076 0.00191 -0.00215
Ge6 0.01908 0.00832 0.00337
La1 0.00047 -0.00122 -0.00010
La2 0.00093 0.00018 -0.00024
Yb1 -0.00296 0.00292 0.00085
Yb2 -0.00162 -0.00127 0.00702
Yb3 -0.00722 0.00049 -0.00023
Yb4 -0.00104 0.00094 0.00055

F8 moved by -0.01500 0.00001 0.00000; energy -124361.973578
F1 -0.00006 -0.00003 0.00190
F2 0.00440 0.00109 0.00291
F3 -0.00030 0.00038 0.00042
F4 -0.00137 0.00030 -0.00175
F5 0.00018 0.00063 0.00105
F6 -0.00007 -0.00015 -0.00011
F7 0.00004 0.00030 -0.00035
F8 0.04150 -0.00613 0.00485
F9 0.00075 0.00086 0.00037
F10 -0.00139 0.01531 -0.00596
F11 0.00056 -0.00062 -0.00014
F12 0.00010 0.00023 -0.00067
F13 0.00019 -0.00091 -0.00083
F14 -0.00982 -0.00328 0.00076
F15 0.00027 -0.00045 0.00034
F16 0.00074 -0.00036 -0.00005
F17 0.00261 0.00010 -0.00218
F18 0.00004 0.00184 0.00113
F19 0.00042 0.00000 -0.00069
F20 0.00029 -0.00033 0.00121
F21 0.00001 -0.00015 -0.00082
F22 -0.00070 -0.00164 -0.00001
F23 0.00101 -0.00123 -0.00005
F24 0.00009 0.00019 0.00107
F25 -0.00178 -0.00017 -0.00008
F26 -0.00038 -0.00042 0.00015
F27 -0.00137 -0.00093 -0.00010
F28 0.00137 -0.00352 0.00315
F29 -0.00073 0.00016 -0.00013
F30 0.00062 0.00019 -0.00123
F31 0.00040 -0.00231 0.00255
F32 -0.00010 -0.00099 0.00023
F33 -0.00340 0.01830 0.00600
F34 0.00068 -0.00073 0.00064
F35 0.00069 0.00063 0.00024
F36 0.00038 0.00020 -0.00113
F37 0.00006 0.00100 -0.00094
F38 -0.00539 0.00025 -0.00337
Ge1 0.00015 -0.00122 -0.00142
Ge2 -0.01756 -0.01145 0.00032
Ge3 -0.00181 -0.00056 0.00097
Ge4 0.00042 0.00207 -0.00231
Ge5 -0.00005 0.00034 0.00504
Ge6 -0.01808 -0.00970 -0.00544
La1 -0.00097 0.00084 0.00015
La2 -0.00148 -0.00163 0.00073
Yb1 0.00090 0.00109 0.00078
Yb2 -0.00013 0.00188 -0.00774
Yb3 0.00918 -0.00036 0.00100
Yb4 -0.00106 0.00111 -0.00047

F8 moved by 0.00271 0.01475 0.00000; energy -124361.972883
F1 0.00018 -0.00053 -0.00086
F2 -0.00430 -0.00916 -0.01747
F3 0.00013 -0.00077 -0.00044
F4 -0.00113 -0.00293 0.00159
F5 -0.00022 0.00022 -0.00089
F6 0.00019 0.00419 0.00224
F7 -0.00076 -0.00025 -0.00042
F8 -0.00158 -0.13510 -0.00119
F9 0.00034 0.00213 0.00246
F10 -0.02348 0.00883 -0.00389
F11 0.00055 0.00163 0.00273
F12 0.00024 -0.00153 0.00114
F13 0.00027 -0.00050 -0.00058
F14 0.00555 -0.00132 -0.00146
F15 -0.00028 -0.00008 -0.00033
F16 -0.00145 0.00056 -0.00121
F17 -0.00089 -0.00335 -0.00047
F18 -0.00041 -0.00075 0.00147
F19 -0.00005 0.00030 -0.00058
F20 0.00002 0.00034 -0.00016
F21 -0.00172 0.00054 -0.00212
F22 0.00112 0.00179 0.00213
F23 0.00032 -0.00003 -0.00249
F24 0.00004 0.00039 0.00100
F25 0.00044 -0.00101 -0.00026
F26 0.00130 0.00043 -0.00077
F27 -0.00108 0.00289 0.00076
F28 0.00416 0.02130 -0.02059
F29 0.00251 -0.00326 0.00054
F30 0.00073 -0.00016 -0.00269
F31 -0.00218 0.01188 -0.01535
F32 0.00087 0.00180 -0.00022
F33 -0.02540 0.00388 0.00089
F34 -0.00199 0.00411 0.00180
F35 0.00178 -0.00058 -0.00066
F36 0.00012 0.00051 -0.00146
F37 -0.00067 -0.00032 -0.00182
F38 0.00172 -0.00277 0.00112
Ge1 -0.00096 0.00171 -0.00021
Ge2 0.01698 0.02675 0.01060
Ge3 -0.00047 -0.00320 -0.00194
Ge4 -0.00081 -0.00625 0.00575
Ge5 0.00001 0.00449 0.00256
Ge6 0.01619 0.07034 0.02862
La1 0.00226 -0.00760 0.00345
La2 0.00451 0.00483 0.00442
Yb1 0.00779 -0.01034 0.00078
Yb2 -0.00530 0.00703 0.00838
Yb3 0.00506 0.01022 -0.00362
Yb4 -0.00024 -0.00130 -0.00032

F8 moved by -0.00271 -0.01475 0.00000; energy -124361.972844
F1 -0.00015 0.00031 0.00288
F2 0.00468 0.00900 0.01836
F3 -0.00051 0.00134 0.00084
F4 0.00031 0.00393 -0.00301
F5 0.00035 0.00057 0.00223
F6 0.00018 -0.00409 -0.00168
F7 0.00088 0.00077 -0.00037
F8 0.00137 0.14210 0.00755
F9 0.00132 -0.00081 -0.00134
F10 0.02297 -0.01093 0.00368
F11 -0.00052 -0.00253 -0.00151
F12 0.00034 0.00171 -0.00318
F13 0.00009 -0.00069 -0.00043
F14 -0.00623 0.00142 0.00074
F15 0.00060 -0.00074 0.00090
F16 0.00187 -0.00105 0.00063
F17 0.00159 0.00266 0.00047
F18 0.00104 0.00100 -0.00147
F19 0.00169 -0.00062 -0.00101
F20 0.00050 -0.00082 0.00217
F21 0.00183 -0.00091 0.00095
F22 -0.00195 -0.00353 -0.00162
F23 0.00062 -0.00133 0.00169
F24 0.00011 -0.00003 0.00087
F25 -0.00122 0.00008 0.00040
F26 -0.00124 -0.00104 0.00059
F27 -0.00030 -0.00454 -0.00086
F28 -0.00475 -0.02109 0.02340
F29 -0.00236 0.00359 -0.00069
F30 0.00056 0.00051 0.00010
F31 0.00162 -0.01130 0.01266
F32 -0.00067 -0.00242 0.00031
F33 0.02572 -0.00347 -0.00111
F34 0.00272 -0.00465 -0.00029
F35 -0.00021 0.00160 0.00077
F36 0.00031 -0.00025 -0.00149
F37 0.00057 0.00135 0.00053
F38 -0.00175 0.00227 -0.00020
Ge1 0.00079 -0.00371 -0.00042
Ge2 -0.01612 -0.02270 -0.01324
Ge3 -0.00221 0.00416 0.00409
Ge4 0.00134 0.00769 -0.00674
Ge5 -0.00071 -0.00226 0.00054
Ge6 -0.01594 -0.08194 -0.03502
La1 -0.00281 0.00724 -0.00349
La2 -0.00500 -0.00626 -0.00385
Yb1 -0.00984 0.01434 0.00074
Yb2 0.00353 -0.00701 -0.00905
Yb3 -0.00309 -0.01018 0.00420
Yb4 -0.00193 0.00325 -0.00024

F8 moved by 0.00457 -0.00043 0.01428; energy -124361.973229
F1 -0.00027 -0.00016 0.00344
F2 -0.00139 -0.01363 0.02264
F3 -0.00041 0.00057 0.00077
F4 0.00095 0.00075 -0.00111
F5 0.00022 0.00026 0.00175
F6 -0.00004 0.00019 -0.00198
F7 0.00054 0.00037 0.00020
F8 -0.01777 0.00268 -0.08701
F9 0.00031 0.00087 -0.00119
F10 0.00564 -0.00929 0.00060
F11 0.00017 -0.00022 -0.00015
F12 -0.00012 0.00011 -0.00106
F13 0.00081 0.00105 0.00023
F14 -0.00283 -0.00115 -0.00318
F15 0.00036 -0.00044 0.00143
F16 0.00065 -0.00029 0.00029
F17 0.00608 -0.00200 0.01477
F18 -0.00076 0.00291 0.00137
F19 0.00061 0.00016 -0.00065
F20 0.00057 -0.00045 0.00273
F21 0.00035 -0.00014 -0.00025
F22 -0.00007 -0.00094 0.00135
F23 0.00073 -0.00182 0.00008
F24 -0.00003 0.00003 0.00148
F25 -0.00015 -0.00059 0.00074
F26 -0.00035 -0.00025 0.00064
F27 -0.00003 -0.00149 -0.00061
F28 -0.00223 -0.01718 -0.00483
F29 0.00034 0.00107 -0.00085
F30 0.00125 -0.00003 0.00181
F31 0.00030 0.00062 0.00029
F32 -0.00022 -0.00125 0.00003
F33 -0.00311 -0.00693 -0.00553
F34 -0.00097 0.00048 0.00160
F35 0.00010 0.00082 0.00105
F36 0.00050 0.00031 -0.00001
F37 0.00031 -0.00124 -0.00047
F38 0.00556 -0.00062 0.00151
Ge1 0.00094 -0.00108 -0.00356
Ge2 0.00034 -0.01636 0.02244
Ge3 -0.00088 -0.00222 0.00110
Ge4 -0.00050 0.00125 -0.00517
Ge5 -0.00745 0.00217 -0.00424
Ge6 0.01336 0.05497 0.04393
La1 -0.00097 0.00060 0.00038
La2 -0.00338 -0.00132 -0.00494
Yb1 -0.00159 0.00155 0.00316
Yb2 0.00588 0.00510 -0.00764
Yb3 -0.00065 0.00163 0.00577
Yb4 -0.00068 0.00058 -0.00315

F8 moved by -0.00457 0.00043 -0.01428; energy -124361.973215
F1 0.00028 -0.00006 -0.00135
F2 0.00196 0.01433 -0.02286
F3 0.00003 0.00003 -0.00036
F4 -0.00180 0.00025 -0.00035
F5 -0.00008 0.00059 -0.00038
F6 0.00038 -0.00008 0.00245
F7 -0.00042 0.00015 -0.00098
F8 0.01667 -0.00239 0.08815
F9 0.00134 0.00046 0.00225
F10 -0.00580 0.00720 -0.00067
F11 -0.00012 -0.00064 0.00134
F12 0.00069 0.00006 -0.00097
F13 -0.00042 -0.00215 -0.00122
F14 0.00213 0.00118 0.00238
F15 -0.00005 -0.00036 -0.00082
F16 -0.00018 -0.00020 -0.00083
F17 -0.00508 0.00124 -0.01390
F18 0.00135 -0.00253 -0.00133
F19 0.00102 -0.00047 -0.00093
F20 -0.00004 -0.00003 -0.00066
F21 -0.00024 -0.00020 -0.00088
F22 -0.00075 -0.00086 -0.00080
F23 0.00023 0.00039 -0.00087
F24 0.00019 0.00030 0.00041
F25 -0.00062 -0.00034 -0.00057
F26 0.00038 -0.00035 -0.00079
F27 -0.00134 -0.00020 0.00050
F28 0.00172 0.01815 0.00711
F29 -0.00020 -0.00067 0.00067
F30 0.00007 0.00037 -0.00431
F31 -0.00078 -0.00014 -0.00271
F32 0.00041 0.00059 0.00005
F33 0.00298 0.00749 0.00532
F34 0.00164 -0.00102 -0.00003
F35 0.00147 0.00018 -0.00092
F36 -0.00006 -0.00004 -0.00290
F37 -0.00040 0.00218 -0.00082
F38 -0.00536 0.00012 -0.00056
Ge1 -0.00110 -0.00090 0.00285
Ge2 -0.00010 0.01677 -0.02352
Ge3 -0.00181 0.00308 0.00108
Ge4 0.00100 0.00021 0.00394
Ge5 0.00647 0.00009 0.00715
Ge6 -0.01232 -0.05815 -0.04606
La1 0.00045 -0.00096 -0.00033
La2 0.00291 -0.00011 0.00549
Yb1 -0.00046 0.00242 -0.00158
Yb2 -0.00739 -0.00482 0.00668
Yb3 0.00263 -0.00149 -0.00505
Yb4 -0.00147 0.00134 0.00247

F9 moved by 0.01500 -0.00001 0.00000; energy -124361.973173
F1 -0.00004 -0.00015 0.00286
F2 -0.00029 -0.00051 -0.00043
F3 -0.00001 0.00065 0.00083
F4 -0.00117 0.00036 -0.00026
F5 0.00003 0.00047 0.00087
F6 0.02300 -0.00103 -0.00075
F7 0.00028 0.00030 0.00010
F8 -0.00014 -0.00021 0.00005
F9 -0.09612 0.01192 -0.08907
F10 -0.00425 -0.00537 -0.00716
F11 0.03533 -0.00413 0.01620
F12 0.00054 -0.00004 -0.00003
F13 0.00102 -0.00068 -0.00060
F14 -0.00193 0.00047 -0.00278
F15 0.00035 -0.00043 0.00146
F16 -0.00003 -0.00033 0.00022
F17 0.00227 -0.00077 0.00007
F18 -0.00251 -0.01111 0.00499
F19 -0.00066 0.00212 -0.01842
F20 0.00048 -0.00047 0.00150
F21 -0.00138 0.00174 0.00331
F22 -0.00047 -0.00088 0.00044
F23 0.00253 -0.00109 -0.00004
F24 0.00013 0.00001 0.00176
F25 -0.00222 0.00017 -0.00012
F26 0.00008 -0.00033 0.00040
F27 -0.00381 -0.00520 0.00204
F28 0.00127 0.00099 -0.00113
F29 0.00180 0.00378 0.00040
F30 0.00063 0.00005 -0.00080
F31 -0.00047 0.00042 -0.00129
F32 0.00186 0.01585 0.01428
F33 0.00189 -0.00075 0.00025
F34 0.00331 -0.00243 0.00579
F35 0.00061 0.00056 0.00045
F36 -0.00024 -0.00031 0.00312
F37 0.00034 -0.00072 -0.00178
F38 0.00050 -0.00012 -0.00103
Ge1 -0.00033 -0.00108 -0.00351
Ge2 -0.00030 0.00118 0.00230
Ge3 0.04702 -0.00813 0.05702
Ge4 0.00052 0.00082 -0.00157
Ge5 -0.00093 0.00228 0.00316
Ge6 -0.00218 -0.00034 0.00062
La1 -0.01446 -0.00006 0.00622
La2 0.00063 -0.00138 -0.00142
Yb1 0.00977 0.00375 0.00602
Yb2 -0.00304 -0.00169 0.00040
Yb3 0.00223 0.00092 0.00143
Yb4 -0.00141 0.00091 -0.00639

F9 moved by -0.01500 0.00001 0.00000; energy -124361.973145
F1 0.00008 -0.00007 -0.00081
F2 0.00070 0.00065 0.00126
F3 -0.00037 -0.00006 -0.00044
F4 0.00034 0.00066 -0.00119
F5 0.00011 0.00035 0.00048
F6 -0.02349 0.00115 0.00116
F7 -0.00017 0.00022 -0.00089
F8 -0.00031 0.00082 0.00122
F9 0.09817 -0.01010 0.08838
F10 0.00399 0.00318 0.00715
F11 -0.03418 0.00306 -0.01441
F12 0.00003 0.00021 -0.00202
F13 -0.00063 -0.00048 -0.00038
F14 0.00124 -0.00044 0.00207
F15 -0.00002 -0.00038 -0.00090
F16 0.00050 -0.00016 -0.00079
F17 -0.00148 0.00007 0.00012
F18 0.00300 0.01157 -0.00504
F19 0.00258 -0.00245 0.01687
F20 0.00006 -0.00001 0.00053
F21 0.00150 -0.00209 -0.00450
F22 -0.00035 -0.00092 0.00007
F23 -0.00157 -0.00027 -0.00080
F24 0.00002 0.00033 0.00011
F25 0.00144 -0.00110 0.00029
F26 -0.00005 -0.00029 -0.00057
F27 0.00252 0.00349 -0.00212
F28 -0.00172 0.00022 0.00337
F29 -0.00170 -0.00348 -0.00057
F30 0.00068 0.00030 -0.00175
F31 -0.00004 0.00007 -0.00123
F32 -0.00187 -0.01651 -0.01418
F33 -0.00192 0.00122 -0.00042
F34 -0.00265 0.00189 -0.00432
F35 0.00096 0.00046 -0.00033
F36 0.00063 0.00058 -0.00611
F37 -0.00042 0.00171 0.00051
F38 -0.00046 -0.00038 0.00199
Ge1 0.00018 -0.00092 0.00290
Ge2 0.00045 -0.00131 -0.00339
Ge3 -0.04980 0.00869 -0.05262
Ge4 -0.00002 0.00065 0.00049
Ge5 0.00007 -0.00002 -0.00023
Ge6 0.00305 -0.00196 -0.00318
La1 0.01383 -0.00034 -0.00638
La2 -0.00113 -0.00007 0.00202
Yb1 -0.01213 0.00013 -0.00526
Yb2 0.00137 0.00190 -0.00130
Yb3 -0.00030 -0.00080 -0.00076
Yb4 -0.00072 0.00103 0.00589

F9 moved by 0.00271 0.01475 0.00000; energy -124361.973410
F1 0.00018 0.00058 0.00088
F2 -0.00018 0.00066 0.00110
F3 -0.00016 0.00052 0.00025
F4 0.00010 0.00131 -0.00103
F5 0.00011 0.00032 0.00066
F6 0.00361 -0.00335 0.00016
F7 0.00012 0.00040 -0.00040
F8 -0.00040 0.00172 0.00085
F9 -0.00605 -0.06470 -0.00055
F10 -0.00907 0.00685 0.01533
F11 0.00154 -0.00565 0.00134
F12 0.00012 0.00037 -0.00131
F13 0.00035 -0.00037 -0.00052
F14 0.00032 0.00242 -0.00043
F15 0.00015 -0.00043 0.00034
F16 0.00029 -0.00042 -0.00035
F17 -0.00037 0.00043 0.00005
F18 -0.00680 0.02043 -0.01526
F19 0.00349 -0.00612 -0.00905
F20 0.00050 -0.00054 0.00091
F21 0.00017 -0.00008 0.00007
F22 -0.00040 -0.00096 0.00021
F23 0.00184 -0.00070 -0.00039
F24 0.00012 0.00018 0.00118
F25 -0.00032 0.00097 0.00006
F26 0.00006 -0.00042 -0.00002
F27 -0.00289 0.00238 -0.00922
F28 0.00041 0.00087 0.00055
F29 0.00043 0.00135 0.00046
F30 0.00054 0.00049 -0.00091
F31 -0.00018 -0.00015 -0.00105
F32 0.01297 0.01906 0.02640
F33 -0.00071 0.00041 -0.00025
F34 0.00151 -0.00130 0.00240
F35 0.00072 0.00066 0.00014
F36 -0.00027 -0.00167 -0.00140
F37 -0.00113 0.00181 0.00018
F38 -0.00001 0.00053 0.00037
Ge1 -0.00011 -0.00184 -0.00029
Ge2 0.00411 0.00009 -0.00088
Ge3 -0.00386 0.03018 -0.01994
Ge4 -0.00002 0.00129 -0.00050
Ge5 0.00032 -0.00201 0.00126
Ge6 0.00016 -0.00241 -0.00065
La1 -0.00197 0.00293 0.00009
La2 -0.00040 -0.00154 -0.00044
Yb1 0.00514 0.01237 0.00920
Yb2 -0.00476 -0.01240 -0.00036
Yb3 0.00163 -0.00607 0.00187
Yb4 -0.00093 0.00153 -0.00114

F9 moved by -0.00271 -0.01475 0.00000; energy -124361.973389
F1 -0.00013 -0.00081 0.00120
F2 0.00062 -0.00051 -0.00025
F3 -0.00022 0.00007 0.00015
F4 -0.00093 -0.00028 -0.00043
F5 0.00003 0.00050 0.00070
F6 -0.00321 0.00351 0.00038
F7 -0.00001 0.00012 -0.00039
F8 -0.00004 -0.00111 0.00042
F9 0.00748 0.06525 0.00241
F10 0.00911 -0.00919 -0.01577
F11 -0.00171 0.00478 -0.00024
F12 0.00045 -0.00020 -0.00074
F13 0.00002 -0.00074 -0.00047
F14 -0.00101 -0.00236 -0.00028
F15 0.00017 -0.00038 0.00023
F16 0.00018 -0.00007 -0.00021
F17 0.00120 -0.00112 0.00014
F18 0.00766 -0.02058 0.01577
F19 -0.00175 0.00591 0.00731
F20 0.00003 0.00006 0.00111
F21 -0.00007 -0.00024 -0.00119
F22 -0.00042 -0.00084 0.00030
F23 -0.00080 -0.00069 -0.00048
F24 0.00003 0.00015 0.00070
F25 -0.00051 -0.00189 0.00011
F26 -0.00003 -0.00019 -0.00015
F27 0.00151 -0.00406 0.00887
F28 -0.00083 0.00030 0.00167
F29 -0.00033 -0.00101 -0.00063
F30 0.00076 -0.00015 -0.00163
F31 -0.00032 0.00064 -0.00147
F32 -0.01249 -0.01944 -0.02560
F33 0.00068 0.00005 0.00009
F34 -0.00085 0.00079 -0.00089
F35 0.00085 0.00035 -0.00002
F36 0.00069 0.00194 -0.00158
F37 0.00102 -0.00084 -0.00144
F38 0.00005 -0.00101 0.00059
Ge1 -0.00004 -0.00017 -0.00036
Ge2 -0.00404 -0.00024 -0.00025
Ge3 0.00073 -0.02865 0.02087
Ge4 0.00052 0.00018 -0.00059
Ge5 -0.00116 0.00423 0.00167
Ge6 0.00069 0.00013 -0.00191
La1 0.00146 -0.00324 -0.00008
La2 -0.00010 0.00007 0.00103
Yb1 -0.00702 -0.00825 -0.00759
Yb2 0.00295 0.01266 -0.00057
Yb3 0.00035 0.00614 -0.00115
Yb4 -0.00121 0.00041 0.00059

F9 moved by 0.00457 -0.00043 0.01428; energy -124361.971284
F1 0.00000 -0.00042 0.00552
F2 -0.00032 0.00103 0.00230
F3 0.00019 0.00082 0.00210
F4 -0.00165 0.00040 0.00129
F5 -0.00051 0.00009 0.00269
F6 0.01845 -0.00156 -0.01122
F7 0.00074 0.00042 0.00117
F8 -0.00002 0.00191 -0.00126
F9 -0.11715 0.02233 -0.33095
F10 -0.01678 0.01676 0.01482
F11 0.03166 -0.00323 0.00594
F12 0.00100 -0.00036 0.00215
F13 -0.00011 -0.00236 -0.00104
F14 -0.00358 -0.00009 -0.00719
F15 0.00068 -0.00080 0.00345
F16 -0.00066 -0.00044 0.00190
F17 0.00310 -0.00091 -0.00051
F18 0.00406 -0.02716 0.00784
F19 -0.02668 -0.00427 0.03052
F20 -0.00053 0.00006 0.00571
F21 -0.00160 0.00289 0.00800
F22 -0.00056 -0.00046 0.00180
F23 0.00339 -0.00052 0.00034
F24 0.00031 0.00009 0.00314
F25 -0.00351 0.00036 -0.00058
F26 0.00014 -0.00033 0.00240
F27 -0.00108 -0.01795 0.01339
F28 0.00131 0.00138 -0.00492
F29 0.00339 0.00700 -0.00019
F30 0.00027 0.00023 0.00120
F31 -0.00086 -0.00031 0.00154
F32 0.01677 0.03609 0.02425
F33 0.00280 -0.00096 -0.00057
F34 0.00636 -0.00476 0.01214
F35 0.00027 0.00070 0.00160
F36 0.00372 -0.00069 0.00845
F37 -0.00027 0.00163 -0.00226
F38 0.00104 -0.00007 -0.00467
Ge1 -0.00072 -0.00105 -0.00985
Ge2 0.00879 -0.00249 0.00075
Ge3 0.07414 -0.02986 0.19841
Ge4 0.00193 0.00131 -0.01081
Ge5 0.00065 0.00182 0.00564
Ge6 -0.00189 -0.00092 0.00330
La1 -0.00233 -0.00336 0.01141
La2 0.00120 -0.00226 -0.00846
Yb1 0.00318 0.00496 0.01498
Yb2 -0.00625 -0.00140 0.00532
Yb3 0.00055 0.00565 0.00501
Yb4 -0.00298 0.00109 -0.01601

F9 moved by -0.00457 0.00043 -0.01428; energy -124361.971360
F1 0.00005 0.00011 -0.00354
F2 0.00077 -0.00087 -0.00142
F3 -0.00060 -0.00028 -0.00172
F4 0.00081 0.00064 -0.00272
F5 0.00065 0.00074 -0.00134
F6 -0.01819 0.00165 0.01208
F7 -0.00064 0.00010 -0.00197
F8 -0.00041 -0.00131 0.00255
F9 0.11185 -0.01658 0.31359
F10 0.01699 -0.01943 -0.01509
F11 -0.03116 0.00228 -0.00481
F12 -0.00043 0.00053 -0.00420
F13 0.00049 0.00123 0.00004
F14 0.00293 0.00010 0.00648
F15 -0.00021 -0.00021 -0.00301
F16 0.00113 -0.00004 -0.00250
F17 -0.00231 0.00020 0.00068
F18 -0.00344 0.02707 -0.00782
F19 0.02758 0.00382 -0.03147
F20 0.00105 -0.00053 -0.00370
F21 0.00164 -0.00311 -0.00940
F22 -0.00027 -0.00133 -0.00129
F23 -0.00233 -0.00088 -0.00131
F24 -0.00016 0.00025 -0.00126
F25 0.00265 -0.00130 0.00074
F26 -0.00016 -0.00028 -0.00255
F27 -0.00020 0.01675 -0.01386
F28 -0.00174 -0.00024 0.00712
F29 -0.00333 -0.00681 0.00001
F30 0.00105 0.00011 -0.00379
F31 0.00036 0.00079 -0.00405
F32 -0.01622 -0.03586 -0.02369
F33 -0.00283 0.00142 0.00044
F34 -0.00577 0.00423 -0.01102
F35 0.00131 0.00032 -0.00149
F36 -0.00337 0.00097 -0.01160
F37 0.00021 -0.00070 0.00096
F38 -0.00099 -0.00042 0.00566
Ge1 0.00057 -0.00096 0.00930
Ge2 -0.00872 0.00231 -0.00197
Ge3 -0.06782 0.02663 -0.17466
Ge4 -0.00142 0.00016 0.00974
Ge5 -0.00152 0.00046 -0.00265
Ge6 0.00276 -0.00137 -0.00590
La1 0.00174 0.00299 -0.01134
La2 -0.00174 0.00085 0.00906
Yb1 -0.00739 -0.00152 -0.01699
Yb2 0.00448 0.00194 -0.00593
Yb3 0.00141 -0.00556 -0.00447
Yb4 0.00090 0.00093 0.01609

F10 moved by 0.01500 -0.00001 0.00000; energy -124361.972178
F1 0.00027 -0.00012 0.00055
F2 -0.00079 -0.01512 -0.02366
F3 0.00147 0.00122 -0.00006
F4 -0.00131 0.00556 0.00363
F5 -0.00064 0.00048 -0.00047
F6 0.01190 0.00060 -0.00741
F7 -0.00008 0.00009 -0.00026
F8 0.00105 -0.02371 0.00561
F9 -0.00316 -0.00789 -0.01619
F10 -0.23011 0.04647 0.00241
F11 -0.00392 0.00045 0.00261
F12 0.00209 -0.00075 -0.00079
F13 0.00059 -0.00015 -0.00014
F14 -0.00196 0.00169 -0.00206
F15 -0.00084 0.00097 0.00149
F16 -0.00279 -0.00066 -0.00009
F17 0.00047 -0.00060 0.00113
F18 -0.00096 0.00149 -0.00120
F19 0.00232 -0.00011 -0.00243
F20 0.00009 -0.00023 0.00053
F21 0.00676 -0.00129 0.02096
F22 -0.00086 0.00019 -0.00039
F23 0.00027 -0.00081 -0.00019
F24 0.00024 -0.00122 0.00098
F25 0.00037 -0.00055 0.00004
F26 0.00233 -0.00034 -0.00068
F27 -0.00304 -0.00967 0.00049
F28 -0.00073 -0.00045 0.00394
F29 0.02069 0.00632 0.00159
F30 0.00079 0.00011 -0.00136
F31 -0.00272 0.00487 -0.00877
F32 -0.00116 -0.00187 -0.00112
F33 0.00499 -0.00157 -0.00016
F34 0.00847 -0.00323 0.01226
F35 0.00185 -0.00025 -0.00140
F36 -0.00004 0.00010 -0.00090
F37 0.00034 -0.00040 -0.00064
F38 0.00213 -0.00131 0.00103
Ge1 -0.00331 0.00047 0.00131
Ge2 0.16815 0.01298 0.00415
Ge3 0.00600 -0.00036 0.00921
Ge4 0.00273 -0.00148 0.00527
Ge5 -0.00266 0.00226 -0.00046
Ge6 -0.00055 0.00728 -0.00060
La1 -0.00370 0.00000 -0.00064
La2 0.01135 -0.00338 0.00040
Yb1 0.01803 -0.01706 -0.00182
Yb2 0.00279 -0.00069 -0.00048
Yb3 -0.00867 -0.00052 0.00145
Yb4 -0.00454 0.00217 -0.00665

F10 moved by -0.01500 0.00001 0.00000; energy -124361.972245
F1 -0.00020 -0.00012 0.00151
F2 0.00131 0.01504 0.02413
F3 -0.00185 -0.00065 0.00045
F4 0.00057 -0.00447 -0.00506
F5 0.00077 0.00034 0.00185
F6 -0.01162 -0.00045 0.00811
F7 0.00022 0.00043 -0.00052
F8 -0.00142 0.02402 -0.00421
F9 0.00509 0.00913 0.01720
F10 0.21706 -0.05055 -0.00070
F11 0.00393 -0.00135 -0.00143
F12 -0.00152 0.00091 -0.00125
F13 -0.00022 -0.00098 -0.00084
F14 0.00131 -0.00163 0.00137
F15 0.00120 -0.00182 -0.00092
F16 0.00328 0.00016 -0.00046
F17 0.00034 -0.00009 -0.00095
F18 0.00160 -0.00121 0.00119
F19 -0.00065 -0.00021 0.00083
F20 0.00044 -0.00025 0.00151
F21 -0.00653 0.00097 -0.02235
F22 0.00003 -0.00198 0.00092
F23 0.00080 -0.00052 -0.00075
F24 -0.00009 0.00156 0.00089
F25 -0.00122 -0.00037 0.00014
F26 -0.00234 -0.00027 0.00052
F27 0.00185 0.00800 -0.00068
F28 0.00030 0.00163 -0.00174
F29 -0.02087 -0.00618 -0.00181
F30 0.00052 0.00023 -0.00117
F31 0.00217 -0.00441 0.00632
F32 0.00141 0.00116 0.00120
F33 -0.00506 0.00205 0.00001
F34 -0.00791 0.00278 -0.01103
F35 -0.00029 0.00126 0.00151
F36 0.00047 0.00016 -0.00208
F37 -0.00042 0.00137 -0.00063
F38 -0.00208 0.00081 -0.00005
Ge1 0.00316 -0.00247 -0.00191
Ge2 -0.15161 -0.01346 -0.00599
Ge3 -0.00871 0.00136 -0.00688
Ge4 -0.00220 0.00299 -0.00649
Ge5 0.00180 -0.00001 0.00337
Ge6 0.00151 -0.00965 -0.00194
La1 0.00323 -0.00038 0.00056
La2 -0.01186 0.00186 0.00001
Yb1 -0.02383 0.02375 0.00311
Yb2 -0.00471 0.00096 -0.00035
Yb3 0.01050 0.00072 -0.00075
Yb4 0.00236 -0.00018 0.00622

F10 moved by 0.00271 0.01475 0.00000; energy -124361.973392
F1 0.00006 -0.00011 0.00084
F2 -0.01289 -0.00102 0.00262
F3 -0.00030 -0.00024 0.00013
F4 0.00472 0.00887 0.00493
F5 -0.00019 -0.00047 0.00052
F6 -0.00079 0.00075 0.00349
F7 0.00052 0.00035 -0.00005
F8 -0.01581 0.00868 -0.00142
F9 -0.00420 0.00797 0.01802
F10 0.00806 -0.06738 -0.01134
F11 0.00006 -0.00061 0.00078
F12 0.00050 0.00026 -0.00081
F13 0.00018 -0.00113 -0.00043
F14 0.00054 0.00252 -0.00183
F15 0.00054 -0.00100 0.00036
F16 0.00011 -0.00021 -0.00054
F17 -0.00006 -0.00038 -0.00017
F18 0.00032 -0.00158 -0.00103
F19 0.00050 -0.00057 0.00012
F20 0.00029 -0.00014 0.00121
F21 0.00017 -0.00434 -0.00140
F22 -0.00047 0.00045 0.00044
F23 0.00016 -0.00003 -0.00050
F24 0.00012 0.00071 0.00091
F25 -0.00003 -0.00045 -0.00007
F26 0.00020 -0.00024 -0.00049
F27 -0.00180 0.00521 -0.00025
F28 -0.00033 0.00131 0.00033
F29 0.00505 -0.00264 0.00041
F30 0.00062 0.00024 -0.00097
F31 0.00172 0.00177 -0.00453
F32 0.00071 0.00106 0.00048
F33 -0.00138 0.00118 -0.00006
F34 -0.00019 0.00074 -0.00256
F35 0.00047 0.00068 0.00030
F36 0.00024 -0.00004 -0.00149
F37 -0.00004 0.00109 -0.00055
F38 0.00038 -0.00065 0.00032
Ge1 -0.00020 -0.00118 -0.00063
Ge2 0.05226 0.01881 0.00043
Ge3 -0.00331 0.00349 -0.00245
Ge4 0.00062 -0.00030 0.00173
Ge5 -0.00031 0.00124 0.00151
Ge6 0.00164 -0.00644 -0.00201
La1 0.00053 -0.00127 -0.00161
La2 0.00015 0.00009 -0.00534
Yb1 -0.03162 0.02974 -0.00162
Yb2 -0.00062 -0.00164 0.00238
Yb3 -0.00526 -0.00491 0.00085
Yb4 -0.00164 0.00178 0.00106

F10 moved by -0.00271 -0.01475 0.00000; energy -124361.973419
F1 -0.00003 -0.00011 0.00124
F2 0.01339 0.00130 -0.00177
F3 -0.00009 0.00084 0.00028
F4 -0.00572 -0.00814 -0.00662
F5 0.00032 0.00129 0.00085
F6 0.00110 -0.00065 -0.00298
F7 -0.00041 0.00017 -0.00075
F8 0.01572 -0.00834 0.00284
F9 0.00570 -0.00655 -0.01656
F10 -0.00669 0.06604 0.01097
F11 0.00000 -0.00027 0.00041
F12 0.00006 -0.00008 -0.00125
F13 0.00019 0.00000 -0.00056
F14 -0.00126 -0.00254 0.00114
F15 -0.00021 0.00019 0.00022
F16 0.00035 -0.00029 -0.00002
F17 0.00087 -0.00032 0.00036
F18 0.00031 0.00191 0.00107
F19 0.00112 0.00026 -0.00170
F20 0.00023 -0.00033 0.00083
F21 0.00000 0.00398 0.00037
F22 -0.00036 -0.00226 0.00008
F23 0.00084 -0.00137 -0.00033
F24 0.00003 -0.00038 0.00097
F25 -0.00078 -0.00048 0.00024
F26 -0.00016 -0.00037 0.00033
F27 0.00036 -0.00681 0.00012
F28 -0.00010 -0.00014 0.00189
F29 -0.00500 0.00305 -0.00060
F30 0.00068 0.00011 -0.00157
F31 -0.00215 -0.00126 0.00195
F32 -0.00049 -0.00173 -0.00039
F33 0.00136 -0.00072 -0.00010
F34 0.00087 -0.00128 0.00408
F35 0.00110 0.00034 -0.00017
F36 0.00020 0.00031 -0.00144
F37 -0.00006 -0.00012 -0.00073
F38 -0.00034 0.00017 0.00064
Ge1 0.00006 -0.00084 -0.00003
Ge2 -0.05291 -0.01958 -0.00156
Ge3 0.00057 -0.00256 0.00462
Ge4 -0.00011 0.00179 -0.00286
Ge5 -0.00052 0.00100 0.00145
Ge6 -0.00081 0.00420 -0.00054
La1 -0.00103 0.00093 0.00165
La2 -0.00070 -0.00159 0.00595
Yb1 0.02877 -0.02581 0.00310
Yb2 -0.00111 0.00189 -0.00330
Yb3 0.00734 0.00499 -0.00017
Yb4 -0.00051 0.00017 -0.00164

F10 moved by 0.00457 -0.00043 0.01428; energy -124361.973343
F1 0.00002 -0.00018 0.00254
F2 -0.01758 -0.00069 -0.00395
F3 0.00066 0.00107 0.00055
F4 0.00199 0.00625 0.00015
F5 -0.00038 0.00014 0.00105
F6 0.00434 0.00038 -0.00437
F7 0.00060 0.00040 0.00000
F8 0.00626 -0.01210 0.00091
F9 -0.00722 0.01429 0.01255
F10 -0.06750 0.00459 -0.05435
F11 0.00055 -0.00011 0.00121
F12 0.00062 0.00005 -0.00146
F13 0.00023 -0.00054 -0.00005
F14 -0.00165 -0.00072 -0.00136
F15 0.00005 -0.00006 0.00206
F16 -0.00102 -0.00083 0.00035
F17 0.00101 -0.00051 0.00074
F18 0.00009 0.00004 0.00235
F19 0.00005 -0.00008 0.00015
F20 0.00029 -0.00038 0.00232
F21 0.01615 -0.00484 0.02324
F22 -0.00064 -0.00061 0.00033
F23 0.00075 -0.00087 0.00017
F24 0.00015 -0.00054 0.00126
F25 -0.00071 -0.00050 0.00043
F26 0.00048 -0.00041 0.00023
F27 -0.00114 -0.00455 -0.00118
F28 -0.00014 0.00023 0.00121
F29 0.00697 0.00226 -0.00087
F30 0.00056 0.00022 0.00021
F31 -0.00428 -0.00021 -0.00153
F32 0.00036 0.00032 0.00078
F33 0.00199 -0.00061 -0.00049
F34 0.00282 -0.00118 0.00242
F35 0.00054 0.00058 0.00021
F36 0.00071 0.00021 0.00085
F37 -0.00008 0.00045 -0.00038
F38 0.00062 -0.00062 0.00042
Ge1 -0.00090 -0.00109 -0.00152
Ge2 0.05059 0.00473 0.01746
Ge3 -0.00191 -0.00126 -0.00529
Ge4 0.00160 0.00142 -0.00233
Ge5 -0.00083 0.00143 -0.00072
Ge6 0.00034 0.00297 0.00144
La1 -0.00107 -0.00044 -0.00138
La2 0.00334 -0.00530 -0.00538
Yb1 0.00952 -0.00854 0.01249
Yb2 -0.00053 0.00149 -0.00289
Yb3 -0.00198 0.00068 0.00487
Yb4 -0.00466 0.00355 -0.00545

F10 moved by -0.00457 0.00043 -0.01428; energy -124361.973337
F1 0.00002 -0.00005 -0.00047
F2 0.01811 0.00074 0.00484
F3 -0.00106 -0.00050 -0.00015
F4 -0.00288 -0.00533 -0.00158
F5 0.00053 0.00068 0.00031
F6 -0.00402 -0.00028 0.00490
F7 -0.00049 0.00012 -0.00079
F8 -0.00651 0.01252 0.00031
F9 0.00865 -0.01262 -0.01129
F10 0.06838 -0.00718 0.05529
F11 -0.00047 -0.00076 -0.00001
F12 -0.00005 0.00012 -0.00057
F13 0.00014 -0.00060 -0.00095
F14 0.00094 0.00076 0.00062
F15 0.00028 -0.00076 -0.00150
F16 0.00150 0.00035 -0.00091
F17 -0.00019 -0.00019 -0.00056
F18 0.00053 0.00027 -0.00225
F19 0.00158 -0.00023 -0.00174
F20 0.00023 -0.00009 -0.00029
F21 -0.01678 0.00476 -0.02534
F22 -0.00018 -0.00118 0.00019
F23 0.00027 -0.00050 -0.00104
F24 0.00000 0.00089 0.00063
F25 -0.00011 -0.00043 -0.00027
F26 -0.00045 -0.00020 -0.00039
F27 -0.00019 0.00283 0.00105
F28 -0.00029 0.00095 0.00100
F29 -0.00693 -0.00190 0.00071
F30 0.00075 0.00012 -0.00276
F31 0.00382 0.00075 -0.00101
F32 -0.00014 -0.00100 -0.00070
F33 -0.00201 0.00106 0.00033
F34 -0.00213 0.00063 -0.00082
F35 0.00103 0.00044 -0.00008
F36 -0.00027 0.00006 -0.00380
F37 -0.00002 0.00052 -0.00091
F38 -0.00058 0.00014 0.00051
Ge1 0.00077 -0.00090 0.00086
Ge2 -0.05059 -0.00492 -0.01904
Ge3 -0.00077 0.00213 0.00747
Ge4 -0.00111 0.00005 0.00121
Ge5 -0.00001 0.00081 0.00371
Ge6 0.00052 -0.00526 -0.00401
La1 0.00057 0.00008 0.00144
La2 -0.00389 0.00390 0.00598
Yb1 -0.01176 0.01269 -0.01084
Yb2 -0.00124 -0.00122 0.00203
Yb3 0.00397 -0.00061 -0.00419
Yb4 0.00257 -0.00167 0.00489

F11 moved by 0.01500 -0.00001 0.00000; energy -124361.971893
F1 -0.00029 0.00074 -0.00052
F2 -0.00079 -0.00119 -0.00134
F3 -0.00008 0.00077 -0.00022
F4 -0.00078 0.00053 -0.00037
F5 0.00020 -0.00017 0.00112
F6 0.00925 -0.00117 -0.00913
F7 -0.00082 0.00040 -0.00044
F8 -0.00075 0.00096 0.00098
F9 0.03511 -0.00395 0.02194
F10 -0.00397 -0.00038 0.00177
F11 -0.26325 -0.00754 0.06080
F12 0.00041 0.00005 -0.00137
F13 0.00483 -0.01086 0.00185
F14 -0.00012 0.00012 0.00135
F15 -0.00177 0.00069 0.00043
F16 -0.00139 -0.00048 0.00027
F17 -0.00331 -0.00071 0.00009
F18 0.02100 0.03548 -0.00641
F19 0.01714 -0.00293 -0.00309
F20 0.00275 -0.00051 0.00892
F21 -0.00054 0.00033 -0.00041
F22 -0.00018 -0.00041 0.00078
F23 -0.00775 0.00848 0.00183
F24 -0.00027 -0.00061 0.00040
F25 0.00513 -0.00181 -0.00008
F26 0.00247 -0.00086 -0.00060
F27 -0.00036 -0.00217 0.00136
F28 -0.00192 0.00842 -0.00318
F29 0.00114 0.00025 -0.00037
F30 0.00099 -0.00025 -0.00005
F31 -0.00046 0.00064 -0.00193
F32 0.00801 -0.02638 -0.00808
F33 0.00113 0.00050 -0.00061
F34 0.00138 -0.00085 0.00023
F35 0.00163 0.00033 -0.00028
F36 0.00118 0.00005 -0.02693
F37 0.00466 0.00794 -0.00138
F38 0.00136 -0.00089 -0.00094
Ge1 0.00026 -0.00119 0.00156
Ge2 0.00606 0.00121 0.00039
Ge3 0.14973 -0.00724 -0.04400
Ge4 -0.00148 0.00204 -0.00407
Ge5 -0.00517 0.00647 0.00096
Ge6 0.00047 -0.00292 0.00204
La1 0.01775 0.00420 0.00569
La2 0.00082 -0.00123 -0.00044
Yb1 -0.00995 0.00094 -0.00518
Yb2 0.01089 -0.00747 0.00075
Yb3 -0.00171 0.00175 -0.00007
Yb4 0.00136 0.00090 0.00595

F11 moved by -0.01500 0.00001 0.00000; energy -124361.971808
F1 0.00031 -0.00094 0.00259
F2 0.00127 0.00139 0.00227
F3 -0.00030 -0.00017 0.00062
F4 -0.00004 0.00048 -0.00108
F5 -0.00007 0.00097 0.00026
F6 -0.00877 0.00125 0.00940
F7 0.00094 0.00013 -0.00034
F8 0.00032 -0.00031 0.00029
F9 -0.03440 0.00549 -0.02154
F10 0.00389 -0.00189 -0.00186
F11 0.28015 0.00481 -0.06805
F12 0.00016 0.00014 -0.00068
F13 -0.00440 0.00947 -0.00277
F14 -0.00059 -0.00009 -0.00210
F15 0.00206 -0.00148 0.00015
F16 0.00183 -0.00002 -0.00080
F17 0.00403 0.00004 0.00008
F18 -0.02067 -0.03596 0.00658
F19 -0.01524 0.00256 0.00151
F20 -0.00218 0.00002 -0.00666
F21 0.00065 -0.00069 -0.00076
F22 -0.00064 -0.00137 -0.00023
F23 0.00850 -0.00978 -0.00261
F24 0.00042 0.00093 0.00147
F25 -0.00585 0.00087 0.00024
F26 -0.00239 0.00024 0.00044
F27 -0.00100 0.00049 -0.00148
F28 0.00137 -0.00720 0.00538
F29 -0.00101 0.00012 0.00018
F30 0.00031 0.00060 -0.00246
F31 -0.00003 -0.00017 -0.00054
F32 -0.00778 0.02607 0.00827
F33 -0.00117 -0.00002 0.00042
F34 -0.00070 0.00031 0.00128
F35 -0.00006 0.00068 0.00041
F36 -0.00050 0.00021 0.02397
F37 -0.00468 -0.00676 0.00008
F38 -0.00132 0.00041 0.00185
Ge1 -0.00041 -0.00081 -0.00223
Ge2 -0.00603 -0.00143 -0.00161
Ge3 -0.17106 0.00933 0.05414
Ge4 0.00195 -0.00052 0.00279
Ge5 0.00439 -0.00422 0.00201
Ge6 0.00042 0.00062 -0.00461
La1 -0.01583 -0.00375 -0.00486
La2 -0.00132 -0.00024 0.00098
Yb1 0.00783 0.00310 0.00689
Yb2 -0.01252 0.00771 -0.00159
Yb3 0.00364 -0.00165 0.00078
Yb4 -0.00348 0.00104 -0.00647

F11 moved by 0.00271 0.01475 0.00000; energy -124361.973302
F1 -0.00002 0.00092 0.00069
F2 0.00098 0.00150 0.00192
F3 -0.00017 0.00053 0.00016
F4 -0.00041 0.00076 -0.00079
F5 0.00004 -0.00005 0.00090
F6 0.00235 -0.00105 -0.00326
F7 -0.00002 0.00052 -0.00030
F8 -0.00013 0.00248 0.00091
F9 0.00369 -0.00475 0.00268
F10 0.00011 -0.00132 0.00033
F11 -0.05545 -0.06875 0.00247
F12 0.00028 0.00024 -0.00107
F13 -0.00197 -0.00219 -0.00112
F14 -0.00051 0.00144 -0.00049
F15 -0.00018 -0.00032 -0.00016
F16 -0.00011 -0.00048 0.00006
F17 -0.00085 0.00224 -0.00028
F18 0.02781 0.02834 -0.00684
F19 0.00631 -0.00326 -0.00112
F20 0.00115 -0.00050 0.00426
F21 0.00007 -0.00025 -0.00060
F22 -0.00038 -0.00075 0.00054
F23 0.00029 0.00587 0.00224
F24 0.00000 0.00011 0.00115
F25 0.00049 0.00113 -0.00006
F26 0.00064 -0.00060 -0.00001
F27 -0.00070 -0.00115 0.00002
F28 0.00318 0.01098 -0.00544
F29 -0.00012 0.00026 -0.00016
F30 0.00058 0.00068 -0.00123
F31 -0.00008 -0.00034 -0.00042
F32 -0.01421 0.01264 0.00700
F33 0.00076 0.00059 -0.00037
F34 0.00047 -0.00055 0.00057
F35 0.00082 0.00067 0.00013
F36 0.00110 -0.00552 -0.00829
F37 0.00070 0.00402 -0.00071
F38 -0.00011 0.00034 0.00038
Ge1 0.00009 -0.00203 -0.00034
Ge2 -0.00018 -0.00129 -0.00241
Ge3 0.01267 0.02760 -0.00110
Ge4 -0.00024 0.00200 -0.00296
Ge5 0.00132 -0.00307 0.00178
Ge6 -0.00032 -0.00386 0.00260
La1 0.01396 0.01099 0.00586
La2 -0.00033 -0.00155 -0.00009
Yb1 -0.00312 0.00319 0.00068
Yb2 -0.00021 -0.01737 0.00058
Yb3 0.00069 -0.00093 0.00058
Yb4 -0.00070 0.00187 0.00112

F11 moved by -0.00271 -0.01475 0.00000; energy -124361.973316
F1 0.00003 -0.00113 0.00139
F2 -0.00055 -0.00135 -0.00108
F3 -0.00021 0.00007 0.00024
F4 -0.00042 0.00025 -0.00067
F5 0.00009 0.00087 0.00047
F6 -0.00197 0.00114 0.00374
F7 0.00014 0.00000 -0.00048
F8 -0.00030 -0.00185 0.00034
F9 -0.00178 0.00608 -0.00146
F10 -0.00024 -0.00093 -0.00042
F11 0.05476 0.06780 -0.00123
F12 0.00029 -0.00006 -0.00099
F13 0.00235 0.00104 0.00013
F14 -0.00022 -0.00142 -0.00026
F15 0.00048 -0.00047 0.00074
F16 0.00056 -0.00001 -0.00062
F17 0.00166 -0.00297 0.00048
F18 -0.02814 -0.02868 0.00710
F19 -0.00458 0.00295 -0.00047
F20 -0.00062 0.00002 -0.00219
F21 0.00003 -0.00010 -0.00056
F22 -0.00045 -0.00105 -0.00002
F23 0.00068 -0.00715 -0.00293
F24 0.00015 0.00021 0.00072
F25 -0.00126 -0.00208 0.00022
F26 -0.00058 -0.00002 -0.00016
F27 -0.00067 -0.00056 -0.00012
F28 -0.00347 -0.00943 0.00747
F29 0.00028 0.00014 -0.00002
F30 0.00073 -0.00033 -0.00130
F31 -0.00042 0.00083 -0.00209
F32 0.01405 -0.01319 -0.00676
F33 -0.00075 -0.00012 0.00019
F34 0.00023 -0.00001 0.00097
F35 0.00074 0.00035 0.00000
F36 -0.00054 0.00584 0.00506
F37 -0.00079 -0.00305 -0.00058
F38 0.00015 -0.00083 0.00056
Ge1 -0.00024 0.00003 -0.00033
Ge2 0.00026 0.00115 0.00134
Ge3 -0.01447 -0.02653 0.00288
Ge4 0.00073 -0.00052 0.00182
Ge5 -0.00218 0.00532 0.00117
Ge6 0.00116 0.00158 -0.00511
La1 -0.01406 -0.01141 -0.00571
La2 -0.00016 0.00007 0.00067
Yb1 0.00103 0.00079 0.00084
Yb2 -0.00135 0.01762 -0.00149
Yb3 0.00126 0.00104 0.00013
Yb4 -0.00143 0.00006 -0.00166

F11 moved by 0.00457 -0.00043 0.01428; energy -124361.973383
F1 -0.00024 0.00004 0.00111
F2 0.00272 0.00362 0.00565
F3 -0.00050 -0.00023 0.00093
F4 -0.00047 0.00046 0.00027
F5 0.00008 0.00006 0.00170
F6 0.00263 -0.00087 -0.00483
F7 0.00025 0.00042 0.00019
F8 0.00031 0.00234 -0.00017
F9 0.02583 -0.00251 0.00788
F10 0.00063 -0.00106 0.00050
F11 -0.02192 -0.00999 -0.06458
F12 0.00030 0.00011 0.00039
F13 0.00286 -0.00551 -0.00047
F14 -0.00044 -0.00015 -0.00154
F15 0.00098 -0.00169 0.00220
F16 0.00085 -0.00024 0.00079
F17 -0.00048 -0.00051 -0.00089
F18 0.00192 0.00515 -0.00752
F19 0.00430 -0.00113 -0.00315
F20 0.00112 -0.00032 0.00397
F21 0.00045 -0.00025 0.00153
F22 -0.00034 -0.00065 0.00121
F23 -0.00076 0.00546 0.00012
F24 0.00005 0.00128 0.00177
F25 0.00075 -0.00066 -0.00032
F26 -0.00106 -0.00015 0.00123
F27 -0.00036 -0.00187 0.00087
F28 -0.00245 -0.00183 -0.00095
F29 -0.00047 0.00081 -0.00008
F30 0.00072 0.00002 -0.00052
F31 0.00014 -0.00107 0.00180
F32 -0.00208 -0.00018 -0.00545
F33 -0.00057 0.00028 -0.00033
F34 0.00044 -0.00043 0.00326
F35 0.00041 0.00073 0.00071
F36 -0.01546 -0.00012 0.02366
F37 0.00164 0.00421 -0.00150
F38 0.00042 -0.00016 -0.00174
Ge1 0.00055 -0.00167 -0.00316
Ge2 -0.00258 -0.00385 -0.00340
Ge3 -0.01238 0.00170 0.04039
Ge4 0.00016 0.00148 -0.00627
Ge5 -0.00114 0.00295 0.00429
Ge6 0.00130 -0.00166 -0.00136
La1 0.01944 0.00680 0.01470
La2 -0.00192 -0.00033 -0.00446
Yb1 -0.00558 0.00213 -0.00450
Yb2 0.00113 -0.00250 0.00492
Yb3 0.00051 0.00049 0.00040
Yb4 -0.00167 0.00105 -0.00925

F11 moved by -0.00457 0.00043 -0.01428; energy -124361.973365
F1 0.00025 -0.00024 0.00092
F2 -0.00233 -0.00353 -0.00488
F3 0.00012 0.00082 -0.00054
F4 -0.00037 0.00055 -0.00172
F5 0.00005 0.00076 -0.00035
F6 -0.00228 0.00097 0.00532
F7 -0.00014 0.00010 -0.00098
F8 -0.00076 -0.00177 0.00146
F9 -0.02467 0.00392 -0.00679
F10 -0.00076 -0.00119 -0.00059
F11 0.02069 0.00877 0.06619
F12 0.00027 0.00007 -0.00245
F13 -0.00243 0.00429 -0.00052
F14 -0.00026 0.00018 0.00082
F15 -0.00068 0.00088 -0.00162
F16 -0.00040 -0.00025 -0.00134
F17 0.00124 -0.00019 0.00108
F18 -0.00106 -0.00452 0.00753
F19 -0.00258 0.00080 0.00156
F20 -0.00059 -0.00016 -0.00193
F21 -0.00035 -0.00010 -0.00269
F22 -0.00049 -0.00114 -0.00069
F23 0.00166 -0.00675 -0.00090
F24 0.00010 -0.00094 0.00010
F25 -0.00146 -0.00028 0.00048
F26 0.00110 -0.00046 -0.00139
F27 -0.00102 0.00018 -0.00097
F28 0.00199 0.00302 0.00324
F29 0.00065 -0.00043 -0.00009
F30 0.00059 0.00032 -0.00204
F31 -0.00065 0.00158 -0.00433
F32 0.00242 -0.00073 0.00544
F33 0.00056 0.00018 0.00017
F34 0.00026 -0.00012 -0.00172
F35 0.00116 0.00028 -0.00059
F36 0.01540 0.00038 -0.02607
F37 -0.00171 -0.00318 0.00022
F38 -0.00038 -0.00033 0.00270
Ge1 -0.00071 -0.00033 0.00255
Ge2 0.00273 0.00375 0.00228
Ge3 0.01051 -0.00088 -0.03896
Ge4 0.00034 -0.00001 0.00516
Ge5 0.00030 -0.00068 -0.00133
Ge6 -0.00045 -0.00061 -0.00124
La1 -0.01912 -0.00688 -0.01475
La2 0.00144 -0.00112 0.00507
Yb1 0.00352 0.00185 0.00605
Yb2 -0.00268 0.00267 -0.00580
Yb3 0.00143 -0.00038 0.00026
Yb4 -0.00048 0.00088 0.00866

F12 moved by 0.01500 -0.00001 0.00000; energy -124361.973377
F1 -0.00193 -0.00015 0.00229
F2 0.00569 -0.00494 -0.00209
F3 -0.00620 -0.00039 -0.00074
F4 0.01015 0.00265 -0.00052
F5 0.00066 -0.00011 0.00060
F6 -0.00035 0.00047 0.00073
F7 0.01590 0.00333 -0.02240
F8 -0.00003 0.00023 0.00015
F9 0.00109 0.00045 0.00121
F10 0.00174 -0.00122 -0.00027
F11 0.00014 -0.00047 0.00058
F12 -0.06836 -0.00253 -0.00786
F13 0.00020 -0.00039 -0.00017
F14 0.00437 -0.00034 0.00369
F15 -0.00006 0.00030 0.00031
F16 0.00044 -0.00073 -0.00071
F17 0.00025 -0.00039 0.00022
F18 0.00041 0.00031 0.00028
F19 0.00081 -0.00017 -0.00053
F20 0.00060 -0.00040 0.00129
F21 -0.00003 0.00036 -0.00136
F22 0.00098 -0.00098 0.00010
F23 0.00036 -0.00090 -0.00043
F24 -0.00446 0.00546 0.00583
F25 -0.00025 -0.00048 0.00074
F26 0.00042 -0.00012 -0.00007
F27 -0.00018 -0.00541 0.00170
F28 -0.00008 0.00062 -0.00040
F29 -0.00046 0.00491 0.00180
F30 0.00151 0.00018 -0.00089
F31 0.00017 -0.00011 -0.00139
F32 0.00011 -0.00048 0.00041
F33 -0.00248 0.00129 -0.00360
F34 -0.00073 0.00111 -0.00038
F35 0.01644 -0.00562 0.01676
F36 0.00028 0.00029 -0.00091
F37 -0.00016 0.00029 -0.00042
F38 -0.00108 0.00009 0.00243
Ge1 0.03153 0.00151 -0.00964
Ge2 -0.00101 0.00213 0.00286
Ge3 -0.00178 0.00048 -0.00022
Ge4 -0.00224 0.00182 -0.00044
Ge5 -0.00043 0.00141 -0.00074
Ge6 -0.00135 -0.00156 0.00205
La1 -0.00001 -0.00030 -0.00038
La2 -0.01410 -0.00276 0.00302
Yb1 0.00000 0.00172 0.00095
Yb2 -0.00162 0.00033 -0.00283
Yb3 0.01382 0.00061 0.00896
Yb4 0.00134 -0.00142 0.00045

F12 moved by -0.01500 0.00001 0.00000; energy -124361.973370
F1 0.00198 -0.00008 -0.00014
F2 -0.00541 0.00524 0.00296
F3 0.00575 0.00069 0.00130
F4 -0.01069 -0.00155 -0.00088
F5 -0.00052 0.00094 0.00076
F6 0.00071 -0.00035 -0.00022
F7 -0.01557 -0.00279 0.02104
F8 -0.00040 0.00039 0.00113
F9 0.00058 0.00087 -0.00011
F10 -0.00188 -0.00101 0.00018
F11 -0.00010 -0.00041 0.00063
F12 0.06874 0.00277 0.00439
F13 0.00017 -0.00074 -0.00081
F14 -0.00502 0.00037 -0.00439
F15 0.00035 -0.00110 0.00028
F16 -0.00001 0.00024 0.00015
F17 0.00056 -0.00031 -0.00002
F18 0.00022 0.00001 -0.00024
F19 0.00083 -0.00014 -0.00105
F20 -0.00008 -0.00008 0.00076
F21 0.00011 -0.00068 0.00020
F22 -0.00181 -0.00083 0.00040
F23 0.00064 -0.00048 -0.00041
F24 0.00468 -0.00497 -0.00377
F25 -0.00056 -0.00045 -0.00056
F26 -0.00035 -0.00050 -0.00010
F27 -0.00116 0.00365 -0.00183
F28 -0.00035 0.00056 0.00266
F29 0.00053 -0.00452 -0.00198
F30 -0.00021 0.00016 -0.00165
F31 -0.00068 0.00061 -0.00114
F32 0.00011 -0.00021 -0.00031
F33 0.00248 -0.00084 0.00346
F34 0.00142 -0.00166 0.00187
F35 -0.01508 0.00677 -0.01706
F36 0.00016 -0.00002 -0.00199
F37 0.00007 0.00068 -0.00086
F38 0.00111 -0.00057 -0.00144
Ge1 -0.03191 -0.00374 0.01007
Ge2 0.00108 -0.00230 -0.00398
Ge3 -0.00093 0.00043 0.00234
Ge4 0.00275 -0.00033 -0.00065
Ge5 -0.00041 0.00084 0.00365
Ge6 0.00219 -0.00072 -0.00467
La1 -0.00049 -0.00006 0.00037
La2 0.01366 0.00127 -0.00233
Yb1 -0.00201 0.00223 0.00064
Yb2 -0.00016 -0.00007 0.00187
Yb3 -0.01167 -0.00057 -0.00750
Yb4 -0.00343 0.00335 -0.00101

F12 moved by 0.00271 0.01475 0.00000; energy -124361.973372
F1 -0.00025 -0.00154 -0.00089
F2 -0.00244 0.00127 0.00162
F3 0.00369 0.02770 -0.01963
F4 0.00186 -0.00095 0.00060
F5 -0.00005 0.00130 0.00075
F6 0.00014 0.00072 0.00023
F7 0.00407 -0.00512 -0.00537
F8 -0.00033 -0.00131 0.00057
F9 0.00076 0.00093 0.00026
F10 -0.00054 -0.00083 0.00015
F11 0.00000 -0.00029 0.00064
F12 -0.01459 -0.06730 0.03760
F13 0.00019 -0.00042 -0.00063
F14 -0.00020 0.00007 -0.00054
F15 0.00079 0.00047 -0.00001
F16 -0.00053 0.00047 0.00004
F17 0.00032 -0.00048 -0.00008
F18 0.00033 0.00031 -0.00007
F19 0.00084 -0.00003 -0.00089
F20 0.00014 -0.00017 0.00104
F21 0.00034 0.00127 -0.00008
F22 -0.00021 -0.00136 0.00050
F23 0.00029 -0.00092 -0.00028
F24 0.00097 0.00889 0.01865
F25 -0.00036 -0.00057 -0.00007
F26 0.00005 0.00101 -0.00001
F27 -0.00213 0.00140 -0.00269
F28 -0.00005 0.00067 -0.00014
F29 0.00376 0.00562 0.00602
F30 0.00075 0.00009 -0.00190
F31 -0.00039 0.00075 -0.00120
F32 0.00010 -0.00024 0.00008
F33 0.00254 0.00138 -0.00641
F34 0.00054 0.00483 0.00057
F35 -0.00113 -0.00357 -0.00087
F36 0.00034 0.00076 -0.00147
F37 -0.00010 0.00021 -0.00092
F38 -0.00007 -0.00056 0.00045
Ge1 0.00541 0.03298 -0.03227
Ge2 0.00101 -0.00059 -0.00239
Ge3 -0.00137 -0.00025 0.00136
Ge4 0.00124 -0.00078 -0.00113
Ge5 -0.00034 0.00157 0.00228
Ge6 -0.00252 0.00023 0.00065
La1 -0.00005 -0.00085 0.00041
La2 -0.00225 -0.00024 0.00058
Yb1 -0.00172 -0.00454 0.00168
Yb2 -0.00099 0.00113 0.00051
Yb3 0.00589 0.00910 0.00423
Yb4 -0.00373 -0.01221 -0.00155

F12 moved by -0.00271 -0.01475 0.00000; energy -124361.973366
F1 0.00027 0.00131 0.00300
F2 0.00283 -0.00113 -0.00079
F3 -0.00402 -0.02632 0.01934
F4 -0.00271 0.00197 -0.00205
F5 0.00018 -0.00050 0.00061
F6 0.00020 -0.00061 0.00030
F7 -0.00412 0.00554 0.00472
F8 -0.00011 0.00191 0.00070
F9 0.00091 0.00040 0.00084
F10 0.00043 -0.00142 -0.00024
F11 0.00004 -0.00059 0.00057
F12 0.01550 0.06775 -0.03944
F13 0.00018 -0.00073 -0.00036
F14 -0.00054 -0.00002 -0.00024
F15 -0.00045 -0.00130 0.00059
F16 0.00101 -0.00096 -0.00061
F17 0.00049 -0.00022 0.00028
F18 0.00030 0.00001 0.00010
F19 0.00079 -0.00028 -0.00069
F20 0.00038 -0.00031 0.00100
F21 -0.00022 -0.00163 -0.00107
F22 -0.00062 -0.00041 0.00001
F23 0.00068 -0.00047 -0.00054
F24 -0.00083 -0.00858 -0.01713
F25 -0.00044 -0.00036 0.00024
F26 -0.00003 -0.00161 -0.00015
F27 0.00083 -0.00312 0.00262
F28 -0.00039 0.00051 0.00238
F29 -0.00358 -0.00513 -0.00606
F30 0.00056 0.00025 -0.00063
F31 -0.00012 -0.00026 -0.00132
F32 0.00011 -0.00041 0.00000
F33 -0.00258 -0.00092 0.00637
F34 0.00013 -0.00551 0.00098
F35 0.00281 0.00453 0.00110
F36 0.00009 -0.00049 -0.00147
F37 0.00001 0.00077 -0.00036
F38 0.00011 0.00007 0.00051
Ge1 -0.00570 -0.03571 0.03206
Ge2 -0.00093 0.00046 0.00129
Ge3 -0.00133 0.00115 0.00080
Ge4 -0.00072 0.00224 0.00002
Ge5 -0.00050 0.00068 0.00065
Ge6 0.00340 -0.00252 -0.00324
La1 -0.00045 0.00048 -0.00041
La2 0.00175 -0.00116 0.00004
Yb1 -0.00036 0.00854 -0.00016
Yb2 -0.00071 -0.00091 -0.00141
Yb3 -0.00409 -0.00913 -0.00375
Yb4 0.00155 0.01413 0.00100

F12 moved by 0.00457 -0.00043 0.01428; energy -124361.971954
F1 -0.00126 -0.00128 0.01215
F2 -0.00122 -0.00111 -0.00570
F3 -0.00716 -0.02681 0.00774
F4 0.01221 0.00445 -0.01019
F5 0.00049 -0.00114 0.00000
F6 -0.00093 0.00019 0.00358
F7 -0.02638 -0.00291 0.01042
F8 -0.00051 0.00249 0.00061
F9 0.00186 0.00014 0.00362
F10 0.00075 -0.00099 -0.00064
F11 -0.00027 -0.00043 0.00212
F12 -0.02730 0.03779 -0.25763
F13 0.00009 -0.00033 0.00142
F14 0.01237 -0.00069 0.01324
F15 -0.00155 -0.00108 0.00076
F16 -0.00201 0.00019 -0.00194
F17 -0.00014 -0.00035 0.00207
F18 0.00053 0.00042 0.00186
F19 0.00108 -0.00028 0.00074
F20 0.00081 -0.00014 0.00318
F21 -0.00022 -0.00080 -0.00627
F22 0.00014 0.00031 -0.00164
F23 -0.00033 -0.00030 0.00281
F24 0.00093 0.02627 0.02309
F25 0.00036 -0.00054 0.00290
F26 0.00277 -0.00070 -0.00103
F27 0.00206 -0.01124 0.00096
F28 -0.00071 0.00003 0.00471
F29 0.00368 0.01437 0.00349
F30 0.00080 -0.00018 0.00299
F31 -0.00022 0.00108 -0.00558
F32 0.00021 -0.00065 0.00206
F33 -0.01238 -0.00836 0.01300
F34 -0.00066 -0.00148 -0.00627
F35 0.02835 -0.00798 0.01776
F36 0.00098 0.00058 0.00270
F37 -0.00029 0.00032 0.00168
F38 -0.00231 0.00078 0.00779
Ge1 0.01380 -0.02327 0.14532
Ge2 0.00138 -0.00205 0.00357
Ge3 -0.00266 0.00075 -0.00780
Ge4 -0.00142 0.00068 0.00421
Ge5 0.00012 0.00170 -0.01162
Ge6 0.00929 -0.00024 -0.00186
La1 0.00089 -0.00057 -0.00842
La2 -0.00416 0.00284 0.01495
Yb1 -0.00173 0.00309 0.00431
Yb2 -0.00272 -0.00035 -0.01609
Yb3 -0.00159 -0.00066 0.01327
Yb4 0.00419 -0.00156 0.00761

F12 moved by -0.00457 0.00043 -0.01428; energy -124361.971908
F1 0.00133 0.00105 -0.00996
F2 0.00174 0.00117 0.00648
F3 0.00686 0.02763 -0.00722
F4 -0.01291 -0.00337 0.00855
F5 -0.00036 0.00197 0.00137
F6 0.00129 -0.00007 -0.00306
F7 0.02670 0.00339 -0.01107
F8 0.00007 -0.00186 0.00064
F9 -0.00019 0.00119 -0.00253
F10 -0.00085 -0.00125 0.00054
F11 0.00031 -0.00045 -0.00091
F12 0.02586 -0.04135 0.27137
F13 0.00028 -0.00079 -0.00239
F14 -0.01274 0.00071 -0.01366
F15 0.00186 0.00025 -0.00017
F16 0.00245 -0.00067 0.00139
F17 0.00095 -0.00035 -0.00187
F18 0.00011 -0.00012 -0.00180
F19 0.00056 -0.00004 -0.00231
F20 -0.00029 -0.00033 -0.00111
F21 0.00030 0.00049 0.00512
F22 -0.00097 -0.00210 0.00217
F23 0.00139 -0.00106 -0.00368
F24 -0.00078 -0.02662 -0.02174
F25 -0.00120 -0.00038 -0.00270
F26 -0.00272 0.00008 0.00088
F27 -0.00333 0.00929 -0.00115
F28 0.00029 0.00115 -0.00253
F29 -0.00358 -0.01372 -0.00369
F30 0.00049 0.00052 -0.00549
F31 -0.00028 -0.00059 0.00305
F32 0.00003 -0.00005 -0.00196
F33 0.01201 0.00853 -0.01279
F34 0.00132 0.00102 0.00771
F35 -0.02756 0.00922 -0.01814
F36 -0.00054 -0.00032 -0.00560
F37 0.00019 0.00063 -0.00294
F38 0.00231 -0.00124 -0.00674
Ge1 -0.01351 0.02539 -0.16476
Ge2 -0.00131 0.00194 -0.00455
Ge3 -0.00005 0.00018 0.00991
Ge4 0.00194 0.00077 -0.00535
Ge5 -0.00095 0.00054 0.01444
Ge6 -0.00837 -0.00205 -0.00055
La1 -0.00138 0.00021 0.00838
La2 0.00375 -0.00429 -0.01436
Yb1 -0.00027 0.00082 -0.00265
Yb2 0.00081 0.00064 0.01506
Yb3 0.00525 0.00076 -0.00934
Yb4 -0.00630 0.00352 -0.00825

F13 moved by 0.01500 -0.00001 0.00000; energy -124361.973478
F1 0.00100 -0.00011 0.00154
F2 0.00029 0.00022 0.00076
F3 0.00018 0.00052 0.00022
F4 -0.00013 0.00063 -0.00106
F5 -0.00034 0.00084 0.00201
F6 -0.00039 0.00068 -0.00004
F7 0.00040 0.00036 -0.00044
F8 -0.00023 0.00039 0.00128
F9 0.00165 0.00067 -0.00004
F10 0.00035 -0.00121 -0.00014
F11 0.00460 -0.00343 0.00179
F12 0.00030 0.00009 -0.00113
F13 -0.05481 -0.00536 -0.00001
F14 0.00027 -0.00025 -0.00091
F15 0.00185 -0.00054 -0.00434
F16 -0.00018 -0.00031 -0.00033
F17 0.02103 0.02184 0.00721
F18 0.00226 0.00002 -0.00014
F19 0.00831 0.00496 -0.00152
F20 -0.00012 0.00011 0.00108
F21 0.00007 -0.00031 -0.00115
F22 -0.00046 -0.00072 0.00031
F23 0.00050 0.00012 -0.00009
F24 0.00020 -0.00014 0.00100
F25 0.01801 -0.02242 -0.00219
F26 0.00035 -0.00026 0.00011
F27 -0.00067 -0.00095 -0.00017
F28 -0.00002 0.00111 0.00157
F29 0.00004 0.00035 -0.00039
F30 -0.00431 0.00300 -0.00337
F31 -0.00022 0.00024 -0.00088
F32 0.00131 -0.00106 -0.00036
F33 -0.00052 0.00010 -0.00020
F34 0.00034 -0.00030 0.00047
F35 0.00075 0.00043 0.00036
F36 0.00172 -0.00021 -0.00107
F37 -0.00241 -0.00047 -0.00052
F38 -0.00481 -0.00349 -0.00422
Ge1 -0.00113 -0.00087 -0.00098
Ge2 -0.00031 0.00004 -0.00143
Ge3 -0.01082 0.00159 0.00275
Ge4 0.00078 -0.00024 -0.00151
Ge5 0.02490 0.00334 0.00206
Ge6 0.00062 -0.00150 -0.00192
La1 0.00442 -0.00121 -0.00014
La2 0.00140 -0.00122 0.00121
Yb1 -0.00125 0.00184 0.00187
Yb2 -0.01299 0.00028 0.00047
Yb3 0.00081 0.00048 0.00176
Yb4 -0.00257 0.00229 0.00082

F13 moved by -0.01500 0.00001 0.00000; energy -124361.973472
F1 -0.00099 -0.00010 0.00053
F2 0.00014 -0.00007 0.00008
F3 -0.00057 0.00006 0.00019
F4 -0.00070 0.00038 -0.00040
F5 0.00047 -0.00002 -0.00064
F6 0.00072 -0.00058 0.00055
F7 -0.00027 0.00017 -0.00035
F8 -0.00021 0.00021 -0.00001
F9 0.00000 0.00065 0.00111
F10 -0.00047 -0.00105 0.00004
F11 -0.00464 0.00265 -0.00064
F12 0.00028 0.00009 -0.00092
F13 0.05520 0.00384 -0.00131
F14 -0.00101 0.00029 0.00014
F15 -0.00155 -0.00028 0.00502
F16 0.00065 -0.00018 -0.00022
F17 -0.02066 -0.02319 -0.00725
F18 -0.00164 0.00030 0.00016
F19 -0.00648 -0.00509 -0.00006
F20 0.00065 -0.00057 0.00095
F21 0.00004 -0.00005 0.00000
F22 -0.00037 -0.00107 0.00020
F23 0.00047 -0.00154 -0.00071
F24 -0.00005 0.00048 0.00088
F25 -0.01844 0.02089 0.00232
F26 -0.00032 -0.00035 -0.00026
F27 -0.00070 -0.00074 0.00007
F28 -0.00042 0.00007 0.00066
F29 0.00012 0.00003 0.00022
F30 0.00567 -0.00249 0.00069
F31 -0.00028 0.00025 -0.00163
F32 -0.00110 0.00043 0.00044
F33 0.00051 0.00037 0.00004
F34 0.00035 -0.00025 0.00108
F35 0.00081 0.00059 -0.00024
F36 -0.00127 0.00048 -0.00184
F37 0.00230 0.00147 -0.00076
F38 0.00475 0.00314 0.00536
Ge1 0.00098 -0.00112 0.00030
Ge2 0.00037 -0.00018 0.00032
Ge3 0.00811 -0.00070 -0.00057
Ge4 -0.00027 0.00170 0.00038
Ge5 -0.02570 0.00056 0.00125
Ge6 0.00022 -0.00078 -0.00064
La1 -0.00495 0.00021 0.00030
La2 -0.00191 -0.00020 -0.00059
Yb1 -0.00078 0.00215 -0.00030
Yb2 0.01135 -0.00007 -0.00136
Yb3 0.00119 -0.00041 -0.00112
Yb4 0.00042 -0.00037 -0.00148

F13 moved by 0.00271 0.01475 0.00000; energy -124361.971592
F1 -0.00076 0.00036 -0.00080
F2 -0.00042 -0.00080 -0.00061
F3 -0.00049 -0.00106 0.00001
F4 -0.00107 0.00044 -0.00049
F5 -0.00020 -0.00181 0.00299
F6 0.00465 -0.00098 -0.01164
F7 0.00098 0.00054 -0.00087
F8 0.00013 0.00036 0.00230
F9 0.00088 0.00086 -0.00139
F10 0.00042 -0.00178 -0.00018
F11 -0.00920 -0.00082 -0.00104
F12 0.00046 0.00021 -0.00086
F13 -0.01461 -0.30506 -0.03155
F14 -0.00182 0.00086 0.00092
F15 0.00063 -0.00414 0.00111
F16 -0.00049 -0.00014 0.00071
F17 0.03669 0.02288 0.00942
F18 0.00070 -0.00617 -0.00022
F19 0.01541 0.00232 -0.00168
F20 0.00304 0.00221 0.00952
F21 0.00050 -0.00139 -0.00107
F22 -0.00010 0.00166 0.00071
F23 -0.00952 0.01267 0.00275
F24 -0.00008 0.00194 0.00121
F25 -0.02754 0.01638 0.00295
F26 0.00080 -0.00029 0.00069
F27 -0.00050 0.00123 -0.00008
F28 -0.00295 0.00646 -0.00244
F29 -0.00054 -0.00284 0.00074
F30 0.00429 0.02746 -0.02811
F31 -0.00019 0.00034 -0.00072
F32 0.00063 0.00550 0.00004
F33 0.00147 0.00217 0.00041
F34 0.00031 -0.00007 0.00044
F35 -0.00043 0.00058 -0.00088
F36 0.00065 -0.00017 0.00044
F37 0.00754 0.02144 0.00122
F38 -0.00723 0.01165 0.02893
Ge1 0.00061 -0.00202 0.00128
Ge2 0.00005 0.00261 -0.00022
Ge3 -0.00355 0.00175 0.00264
Ge4 -0.00096 -0.00070 -0.00768
Ge5 0.00319 0.15757 0.02630
Ge6 -0.00048 -0.00401 -0.00020
La1 -0.00079 0.03503 -0.00979
La2 -0.00081 0.00448 0.00856
Yb1 -0.00358 0.00368 0.00573
Yb2 0.00116 -0.01019 -0.00052
Yb3 0.00392 -0.00316 -0.00641
Yb4 -0.00077 0.00197 -0.00258

F13 moved by -0.00271 -0.01475 0.00000; energy -124361.971519
F1 0.00077 -0.00055 0.00288
F2 0.00084 0.00095 0.00144
F3 0.00012 0.00166 0.00039
F4 0.00023 0.00058 -0.00096
F5 0.00032 0.00255 -0.00168
F6 -0.00420 0.00100 0.01187
F7 -0.00086 0.00000 0.00008
F8 -0.00056 0.00027 -0.00102
F9 0.00078 0.00045 0.00246
F10 -0.00053 -0.00047 0.00009
F11 0.00913 -0.00016 0.00223
F12 0.00011 -0.00003 -0.00120
F13 0.01480 0.32209 0.03628
F14 0.00107 -0.00080 -0.00167
F15 -0.00023 0.00331 -0.00066
F16 0.00093 -0.00037 -0.00125
F17 -0.03671 -0.02389 -0.00950
F18 -0.00009 0.00646 0.00025
F19 -0.01346 -0.00266 0.00010
F20 -0.00245 -0.00269 -0.00726
F21 -0.00039 0.00103 -0.00010
F22 -0.00072 -0.00344 -0.00017
F23 0.01023 -0.01383 -0.00346
F24 0.00023 -0.00160 0.00068
F25 0.02711 -0.01727 -0.00278
F26 -0.00075 -0.00034 -0.00084
F27 -0.00087 -0.00291 -0.00003
F28 0.00244 -0.00516 0.00453
F29 0.00068 0.00320 -0.00090
F30 -0.00306 -0.02778 0.02637
F31 -0.00031 0.00014 -0.00180
F32 -0.00043 -0.00613 0.00005
F33 -0.00146 -0.00168 -0.00057
F34 0.00039 -0.00048 0.00108
F35 0.00199 0.00045 0.00099
F36 -0.00019 0.00041 -0.00334
F37 -0.00746 -0.02011 -0.00251
F38 0.00733 -0.01192 -0.02819
Ge1 -0.00075 -0.00003 -0.00193
Ge2 0.00002 -0.00274 -0.00090
Ge3 0.00080 -0.00074 -0.00049
Ge4 0.00146 0.00231 0.00644
Ge5 -0.00356 -0.17733 -0.02831
Ge6 0.00132 0.00168 -0.00229
La1 0.00015 -0.03116 0.00891
La2 0.00032 -0.00605 -0.00788
Yb1 0.00149 0.00036 -0.00410
Yb2 -0.00266 0.01019 -0.00037
Yb3 -0.00193 0.00320 0.00702
Yb4 -0.00142 0.00004 0.00199

F13 moved by 0.00457 -0.00043 0.01428; energy -124361.973420
F1 0.00038 -0.00039 -0.00016
F2 0.00105 0.00081 0.00257
F3 -0.00032 0.00004 0.00065
F4 -0.00183 -0.00018 0.00148
F5 0.00074 0.00259 0.00495
F6 -0.00079 -0.00119 0.00154
F7 -0.00083 0.00003 -0.00006
F8 0.00009 0.00020 0.00141
F9 0.00098 0.00065 -0.00008
F10 0.00039 -0.00113 0.00028
F11 0.00389 -0.00236 0.00032
F12 0.00059 -0.00010 0.00074
F13 -0.01590 -0.02580 -0.06081
F14 -0.00115 0.00026 -0.00091
F15 -0.00363 0.00029 0.00461
F16 -0.00016 0.00018 0.00028
F17 0.01328 0.01223 -0.00163
F18 0.00106 -0.00009 -0.00070
F19 0.00317 0.00162 -0.00278
F20 -0.00014 0.00042 -0.00032
F21 -0.00036 0.00030 0.00125
F22 -0.00037 -0.00124 0.00091
F23 0.00190 -0.00123 -0.00178
F24 0.00016 0.00023 0.00098
F25 0.00596 -0.00742 -0.00604
F26 0.00063 -0.00004 0.00023
F27 -0.00090 -0.00029 0.00045
F28 -0.00004 0.00081 0.00137
F29 -0.00042 -0.00050 0.00119
F30 -0.00331 -0.01795 0.00516
F31 0.00001 0.00002 0.00094
F32 0.00075 -0.00039 -0.00064
F33 0.00084 0.00085 0.00079
F34 0.00038 -0.00020 0.00239
F35 0.00188 0.00017 0.00064
F36 0.00022 0.00032 -0.00300
F37 -0.00112 0.00049 -0.00249
F38 -0.00727 0.01885 0.02167
Ge1 -0.00063 -0.00028 -0.00171
Ge2 -0.00123 0.00014 -0.00363
Ge3 -0.00531 0.00072 0.00542
Ge4 -0.00042 -0.00254 -0.00404
Ge5 0.00740 0.03896 0.03837
Ge6 -0.00064 -0.00162 -0.00285
La1 0.00104 -0.01757 0.00894
La2 0.00074 0.00136 -0.00808
Yb1 0.00038 0.00241 -0.00235
Yb2 -0.00578 0.00026 0.00247
Yb3 0.00432 -0.00195 -0.00555
Yb4 0.00034 -0.00071 -0.00236

F13 moved by -0.00457 0.00043 -0.01428; energy -124361.973436
F1 -0.00036 0.00018 0.00220
F2 -0.00062 -0.00066 -0.00172
F3 -0.00007 0.00055 -0.00025
F4 0.00101 0.00120 -0.00294
F5 -0.00057 -0.00171 -0.00346
F6 0.00114 0.00132 -0.00104
F7 0.00094 0.00049 -0.00073
F8 -0.00053 0.00040 -0.00013
F9 0.00068 0.00067 0.00118
F10 -0.00051 -0.00112 -0.00037
F11 -0.00391 0.00152 0.00089
F12 -0.00002 0.00028 -0.00280
F13 0.01614 0.02483 0.05906
F14 0.00044 -0.00023 0.00018
F15 0.00387 -0.00109 -0.00396
F16 0.00061 -0.00066 -0.00083
F17 -0.01253 -0.01302 0.00194
F18 -0.00044 0.00040 0.00072
F19 -0.00154 -0.00193 0.00117
F20 0.00066 -0.00088 0.00235
F21 0.00046 -0.00066 -0.00240
F22 -0.00046 -0.00055 -0.00039
F23 -0.00095 -0.00017 0.00097
F24 -0.00001 0.00011 0.00090
F25 -0.00689 0.00660 0.00615
F26 -0.00058 -0.00056 -0.00039
F27 -0.00048 -0.00141 -0.00055
F28 -0.00040 0.00039 0.00089
F29 0.00057 0.00089 -0.00136
F30 0.00453 0.01802 -0.00776
F31 -0.00052 0.00048 -0.00343
F32 -0.00055 -0.00023 0.00073
F33 -0.00086 -0.00038 -0.00096
F34 0.00032 -0.00034 -0.00084
F35 -0.00030 0.00084 -0.00052
F36 0.00022 -0.00005 0.00006
F37 0.00102 0.00051 0.00123
F38 0.00752 -0.01988 -0.02124
Ge1 0.00047 -0.00171 0.00107
Ge2 0.00132 -0.00027 0.00251
Ge3 0.00262 0.00019 -0.00326
Ge4 0.00091 0.00395 0.00289
Ge5 -0.00801 -0.03592 -0.03459
Ge6 0.00150 -0.00066 0.00026
La1 -0.00148 0.01688 -0.00861
La2 -0.00122 -0.00276 0.00866
Yb1 -0.00243 0.00159 0.00390
Yb2 0.00416 -0.00008 -0.00337
Yb3 -0.00238 0.00205 0.00623
Yb4 -0.00248 0.00263 0.00173

F14 moved by 0.01500 -0.00001 0.00000; energy -124361.973115
F1 -0.00122 0.00119 0.01174
F2 -0.00006 0.00005 -0.00089
F3 -0.00011 0.00004 0.00176
F4 -0.00864 -0.00094 0.00419
F5 -0.00014 0.00006 0.00088
F6 0.00208 -0.00111 -0.00219
F7 0.00022 0.00015 0.00122
F8 0.00922 0.00465 -0.00491
F9 -0.00074 0.00164 -0.00231
F10 -0.00174 0.00009 -0.00083
F11 0.00022 -0.00064 0.00044
F12 0.00488 -0.00061 0.01050
F13 0.00084 -0.00211 -0.00155
F14 -0.10249 0.00882 -0.07395
F15 0.00050 -0.00060 0.00111
F16 -0.00020 -0.00018 0.00033
F17 0.00795 0.00095 0.00004
F18 -0.00003 0.00705 0.00156
F19 -0.00001 0.00014 -0.00083
F20 0.00058 -0.00037 0.00218
F21 -0.00032 -0.00034 0.00060
F22 -0.00076 -0.00041 0.00039
F23 0.00544 -0.00735 0.00088
F24 0.00011 0.00048 0.00251
F25 -0.00380 -0.00092 -0.00633
F26 0.00014 -0.00036 0.00023
F27 -0.00059 0.00861 0.00303
F28 0.01622 -0.00995 0.00004
F29 0.00093 -0.00855 0.00120
F30 0.00121 0.00017 -0.00066
F31 -0.00075 0.00040 -0.00159
F32 -0.00309 -0.00295 -0.00036
F33 0.01344 0.00323 0.00040
F34 0.00137 -0.00041 0.00173
F35 0.00079 0.00030 0.00129
F36 0.00047 0.00032 0.00013
F37 0.00216 0.00222 -0.00213
F38 0.01442 -0.00522 -0.00907
Ge1 -0.00012 0.00103 -0.01221
Ge2 -0.00108 -0.00366 0.00247
Ge3 0.00101 -0.00228 0.00236
Ge4 0.00095 0.00078 -0.00184
Ge5 -0.00851 0.00081 0.01214
Ge6 -0.01276 0.00189 0.00793
La1 -0.00572 0.00389 0.00047
La2 0.00159 -0.00010 -0.00276
Yb1 -0.00067 0.00150 0.00205
Yb2 0.02053 0.00047 0.01866
Yb3 0.04783 -0.00302 0.03344
Yb4 -0.00156 0.00114 -0.00349

F14 moved by -0.01500 0.00001 0.00000; energy -124361.973114
F1 0.00136 -0.00145 -0.00960
F2 0.00048 0.00010 0.00173
F3 -0.00028 0.00056 -0.00137
F4 0.00786 0.00200 -0.00548
F5 0.00027 0.00075 0.00048
F6 -0.00169 0.00124 0.00269
F7 -0.00008 0.00037 -0.00202
F8 -0.00940 -0.00390 0.00605
F9 0.00244 -0.00028 0.00344
F10 0.00153 -0.00234 0.00078
F11 -0.00022 -0.00024 0.00078
F12 -0.00438 0.00078 -0.01271
F13 -0.00045 0.00098 0.00058
F14 0.10397 -0.00908 0.07529
F15 -0.00011 -0.00028 -0.00058
F16 0.00066 -0.00031 -0.00090
F17 -0.00712 -0.00162 0.00016
F18 0.00063 -0.00686 -0.00152
F19 0.00168 -0.00046 -0.00076
F20 -0.00006 -0.00011 -0.00015
F21 0.00038 0.00005 -0.00175
F22 -0.00007 -0.00138 0.00013
F23 -0.00424 0.00604 -0.00197
F24 0.00005 -0.00016 -0.00064
F25 0.00296 0.00001 0.00650
F26 -0.00012 -0.00025 -0.00038
F27 -0.00070 -0.01048 -0.00320
F28 -0.01622 0.01076 0.00227
F29 -0.00078 0.00900 -0.00138
F30 0.00011 0.00017 -0.00188
F31 0.00024 0.00009 -0.00093
F32 0.00336 0.00233 0.00036
F33 -0.01347 -0.00278 -0.00051
F34 -0.00070 -0.00008 -0.00028
F35 0.00076 0.00072 -0.00119
F36 -0.00006 -0.00004 -0.00314
F37 -0.00223 -0.00126 0.00086
F38 -0.01476 0.00496 0.01021
Ge1 -0.00002 -0.00306 0.01169
Ge2 0.00123 0.00346 -0.00356
Ge3 -0.00369 0.00318 -0.00017
Ge4 -0.00043 0.00070 0.00073
Ge5 0.00746 0.00146 -0.00930
Ge6 0.01368 -0.00415 -0.01042
La1 0.00520 -0.00422 -0.00050
La2 -0.00208 -0.00136 0.00332
Yb1 -0.00137 0.00236 -0.00060
Yb2 -0.02217 -0.00007 -0.01798
Yb3 -0.04882 0.00330 -0.03634
Yb4 -0.00058 0.00085 0.00313

F14 moved by 0.00271 0.01475 0.00000; energy -124361.973660
F1 -0.00006 0.00014 0.00191
F2 0.00027 -0.00026 -0.00017
F3 -0.00018 0.00027 0.00037
F4 -0.00187 -0.00125 -0.00279
F5 0.00008 0.00063 0.00077
F6 0.00034 0.00076 0.00002
F7 -0.00008 0.00014 -0.00022
F8 0.00466 -0.00089 -0.00263
F9 0.00100 0.00315 -0.00014
F10 0.00129 0.00135 -0.00142
F11 0.00019 0.00094 0.00041
F12 0.00080 0.00004 0.00053
F13 0.00004 0.00000 -0.00034
F14 -0.01027 -0.02896 -0.00954
F15 0.00011 -0.00026 0.00043
F16 0.00013 -0.00011 -0.00006
F17 0.00086 -0.00092 0.00039
F18 0.00249 0.00745 0.00428
F19 0.00080 0.00107 -0.00085
F20 0.00029 -0.00022 0.00110
F21 -0.00017 0.00027 -0.00057
F22 -0.00037 -0.00098 0.00043
F23 0.00228 -0.00344 -0.00003
F24 0.00005 0.00006 0.00114
F25 -0.00282 -0.00245 0.00218
F26 0.00005 -0.00024 -0.00001
F27 0.00375 0.00399 0.00530
F28 -0.00698 0.00156 0.00010
F29 -0.00139 -0.00089 -0.00186
F30 0.00050 -0.00006 -0.00100
F31 -0.00038 0.00067 -0.00139
F32 0.00022 0.00542 -0.00618
F33 -0.00012 -0.00042 -0.00002
F34 0.00057 0.00025 0.00108
F35 0.00089 0.00036 0.00026
F36 0.00029 0.00139 -0.00135
F37 0.00053 -0.00064 -0.00141
F38 -0.00262 -0.00193 0.00098
Ge1 0.00000 -0.00017 -0.00213
Ge2 -0.00218 -0.00187 0.00097
Ge3 -0.00195 -0.01127 0.00195
Ge4 0.00041 0.00030 -0.00104
Ge5 0.00039 0.00395 0.00111
Ge6 0.00183 0.00408 -0.00105
La1 -0.00030 -0.00167 0.00134
La2 -0.00021 -0.00048 0.00049
Yb1 -0.00200 -0.00547 0.00162
Yb2 0.00141 0.01281 0.00328
Yb3 0.00847 0.01342 0.00460
Yb4 -0.00104 0.00036 -0.00085

F14 moved by -0.00271 -0.01475 0.00000; energy -124361.973662
F1 0.00014 -0.00041 0.00009
F2 0.00015 0.00040 0.00100
F3 -0.00022 0.00028 0.00001
F4 0.00098 0.00227 0.00143
F5 0.00005 0.00018 0.00060
F6 0.00003 -0.00062 0.00049
F7 0.00018 0.00038 -0.00057
F8 -0.00504 0.00148 0.00387
F9 0.00068 -0.00182 0.00125
F10 -0.00140 -0.00355 0.00129
F11 -0.00012 -0.00182 0.00080
F12 -0.00021 0.00012 -0.00249
F13 0.00034 -0.00115 -0.00066
F14 0.00923 0.02911 0.00887
F15 0.00044 -0.00083 0.00001
F16 0.00032 -0.00037 -0.00053
F17 -0.00006 0.00020 -0.00022
F18 -0.00177 -0.00710 -0.00408
F19 0.00081 -0.00139 -0.00073
F20 0.00023 -0.00026 0.00094
F21 0.00008 -0.00041 -0.00068
F22 -0.00047 -0.00080 0.00010
F23 -0.00113 0.00220 -0.00093
F24 0.00012 0.00030 0.00079
F25 0.00196 0.00147 -0.00206
F26 -0.00004 -0.00038 -0.00011
F27 -0.00520 -0.00580 -0.00562
F28 0.00660 -0.00035 0.00207
F29 0.00148 0.00122 0.00167
F30 0.00081 0.00040 -0.00154
F31 -0.00013 -0.00018 -0.00112
F32 0.00006 -0.00624 0.00642
F33 0.00014 0.00090 -0.00013
F34 0.00014 -0.00080 0.00017
F35 0.00069 0.00066 -0.00014
F36 0.00009 -0.00110 -0.00170
F37 -0.00062 0.00162 0.00013
F38 0.00272 0.00141 -0.00005
Ge1 -0.00016 -0.00184 0.00148
Ge2 0.00223 0.00174 -0.00206
Ge3 -0.00076 0.01218 0.00016
Ge4 0.00012 0.00116 -0.00009
Ge5 -0.00131 -0.00171 0.00188
Ge6 -0.00099 -0.00636 -0.00149
La1 -0.00019 0.00129 -0.00134
La2 -0.00028 -0.00095 0.00000
Yb1 0.00004 0.00936 -0.00003
Yb2 -0.00371 -0.01246 -0.00468
Yb3 -0.00598 -0.01332 -0.00348
Yb4 -0.00108 0.00169 0.00097

F14 moved by 0.00457 -0.00043 0.01428; energy -124361.972430
F1 -0.00209 0.00174 0.01957
F2 -0.00024 -0.00067 0.00011
F3 0.00007 0.00035 0.00326
F4 -0.00831 -0.00496 0.02018
F5 -0.00040 -0.00014 0.00209
F6 0.00253 -0.00100 -0.00573
F7 0.00144 0.00022 0.00323
F8 0.00142 0.00077 -0.00342
F9 -0.00196 0.00126 -0.00644
F10 -0.00226 -0.00199 -0.00073
F11 0.00173 -0.00095 -0.00118
F12 0.00555 -0.00094 0.01467
F13 -0.00010 0.00030 -0.00119
F14 -0.10239 0.00768 -0.17121
F15 0.00095 -0.00087 0.00286
F16 0.00001 -0.00011 0.00142
F17 0.01076 0.00153 -0.00097
F18 0.00146 0.01212 0.00126
F19 -0.00095 0.00003 -0.00087
F20 0.00091 -0.00071 0.00456
F21 0.00006 -0.00092 0.00206
F22 -0.00071 0.00037 0.00203
F23 0.01009 -0.01417 0.00235
F24 0.00019 0.00025 0.00407
F25 -0.01639 0.00388 0.00953
F26 -0.00027 -0.00024 0.00128
F27 0.00233 0.01351 0.00387
F28 0.01161 -0.00583 -0.00962
F29 0.00174 -0.01117 0.00059
F30 -0.00031 0.00017 0.00332
F31 -0.00063 0.00037 0.00027
F32 -0.00364 -0.01419 0.00405
F33 0.00937 0.00380 -0.00329
F34 0.00107 0.00023 0.00344
F35 -0.00010 0.00033 0.00309
F36 0.00125 -0.00042 0.00287
F37 -0.00004 0.00015 -0.00240
F38 0.00535 -0.00176 -0.01237
Ge1 -0.00090 0.00217 -0.02263
Ge2 0.00083 -0.00031 0.00214
Ge3 0.00050 0.00154 0.00548
Ge4 0.00098 0.00016 -0.00773
Ge5 0.00312 -0.00054 0.00996
Ge6 -0.00198 -0.00148 0.01147
La1 -0.00562 0.00468 0.00479
La2 0.00328 0.00172 -0.01313
Yb1 -0.00215 0.00155 0.00561
Yb2 0.02989 0.00399 0.06418
Yb3 0.04500 -0.00263 0.05227
Yb4 -0.00205 0.00115 -0.00902

F14 moved by -0.00457 0.00043 -0.01428; energy -124361.972450
F1 0.00214 -0.00195 -0.01717
F2 0.00068 0.00084 0.00080
F3 -0.00046 0.00027 -0.00286
F4 0.00759 0.00612 -0.02197
F5 0.00054 0.00098 -0.00072
F6 -0.00214 0.00113 0.00621
F7 -0.00128 0.00030 -0.00400
F8 -0.00199 -0.00021 0.00474
F9 0.00364 0.00010 0.00749
F10 0.00209 -0.00030 0.00068
F11 -0.00169 0.00007 0.00235
F12 -0.00504 0.00111 -0.01685
F13 0.00048 -0.00141 0.00018
F14 0.10340 -0.00784 0.16835
F15 -0.00041 -0.00018 -0.00240
F16 0.00046 -0.00038 -0.00199
F17 -0.00971 -0.00218 0.00109
F18 -0.00084 -0.01174 -0.00126
F19 0.00259 -0.00035 -0.00074
F20 -0.00037 0.00023 -0.00252
F21 -0.00013 0.00078 -0.00325
F22 -0.00011 -0.00217 -0.00149
F23 -0.00870 0.01252 -0.00335
F24 -0.00004 0.00004 -0.00214
F25 0.01519 -0.00471 -0.00922
F26 0.00026 -0.00038 -0.00139
F27 -0.00366 -0.01545 -0.00404
F28 -0.01205 0.00698 0.01162
F29 -0.00161 0.01168 -0.00072
F30 0.00162 0.00016 -0.00586
F31 0.00012 0.00011 -0.00273
F32 0.00382 0.01330 -0.00397
F33 -0.00963 -0.00343 0.00319
F34 -0.00037 -0.00078 -0.00212
F35 0.00162 0.00070 -0.00295
F36 -0.00089 0.00071 -0.00597
F37 0.00000 0.00081 0.00106
F38 -0.00508 0.00123 0.01325
Ge1 0.00078 -0.00417 0.02190
Ge2 -0.00068 0.00022 -0.00334
Ge3 -0.00314 -0.00064 -0.00314
Ge4 -0.00046 0.00133 0.00654
Ge5 -0.00420 0.00282 -0.00671
Ge6 0.00321 -0.00092 -0.01410
La1 0.00502 -0.00497 -0.00463
La2 -0.00384 -0.00321 0.01359
Yb1 0.00006 0.00237 -0.00420
Yb2 -0.02789 -0.00355 -0.05765
Yb3 -0.04883 0.00310 -0.05665
Yb4 -0.00008 0.00090 0.00903

F15 moved by 0.01500 -0.00001 0.00000; energy -124361.973172
F1 0.00162 0.00203 0.00244
F2 0.00389 0.00218 0.00489
F3 0.01482 0.01056 -0.00861
F4 -0.00503 -0.00113 0.00495
F5 0.02068 0.01154 0.00705
F6 0.00072 0.00001 -0.00076
F7 -0.00742 0.00204 -0.00222
F8 -0.00033 -0.00011 0.00085
F9 0.00100 0.00062 0.00098
F10 -0.00123 -0.00053 0.00007
F11 -0.00183 -0.00042 0.00204
F12 0.00011 0.00075 -0.00263
F13 0.00191 -0.00041 -0.00506
F14 -0.00003 -0.00012 0.00033
F15 -0.09561 0.05225 0.00331
F16 -0.00587 0.00313 0.00154
F17 -0.00185 -0.00043 -0.00046
F18 0.00070 0.00124 0.00119
F19 0.00399 -0.00027 -0.00034
F20 0.00067 0.00066 0.00002
F21 -0.01168 0.00656 -0.00280
F22 -0.00030 -0.00734 -0.00035
F23 -0.00078 -0.00036 -0.00007
F24 -0.00034 -0.00740 0.00224
F25 0.00205 -0.00092 -0.00039
F26 0.01035 -0.00132 0.00015
F27 -0.00139 -0.00173 -0.00018
F28 -0.00053 0.00056 0.00159
F29 -0.00010 0.00112 -0.00057
F30 0.00318 -0.00485 -0.00809
F31 0.00036 0.00060 0.00049
F32 0.00019 -0.00249 0.00126
F33 0.00042 -0.00017 -0.00036
F34 0.00132 -0.00107 -0.01329
F35 0.00867 -0.00043 -0.00047
F36 0.01018 -0.01094 0.01422
F37 0.00002 -0.00050 -0.00157
F38 0.00025 -0.00051 -0.00033
Ge1 -0.00406 -0.00833 0.00143
Ge2 -0.00019 -0.00123 -0.00307
Ge3 -0.00472 0.00120 -0.00854
Ge4 -0.00541 -0.00695 -0.00323
Ge5 -0.00137 0.00342 0.00903
Ge6 -0.00065 -0.00026 -0.00181
La1 0.00086 -0.00224 0.00290
La2 0.02277 -0.01181 0.00902
Yb1 0.00177 0.00042 0.00386
Yb2 -0.00074 -0.00031 -0.00319
Yb3 0.00327 0.00057 0.00015
Yb4 0.03568 -0.02688 -0.00760

F15 moved by -0.01500 0.00001 0.00000; energy -124361.973160
F1 -0.00153 -0.00233 -0.00041
F2 -0.00345 -0.00202 -0.00400
F3 -0.01567 -0.01025 0.00929
F4 0.00410 0.00218 -0.00627
F5 -0.01975 -0.01042 -0.00544
F6 -0.00035 0.00012 0.00123
F7 0.00756 -0.00151 0.00140
F8 -0.00011 0.00071 0.00042
F9 0.00067 0.00073 0.00014
F10 0.00103 -0.00169 -0.00016
F11 0.00189 -0.00046 -0.00083
F12 0.00047 -0.00061 0.00063
F13 -0.00153 -0.00071 0.00401
F14 -0.00060 0.00012 -0.00100
F15 0.09686 -0.05516 -0.00468
F16 0.00640 -0.00360 -0.00215
F17 0.00269 -0.00025 0.00064
F18 -0.00005 -0.00100 -0.00113
F19 -0.00234 -0.00004 -0.00124
F20 -0.00015 -0.00113 0.00198
F21 0.01147 -0.00668 0.00101
F22 -0.00053 0.00550 0.00087
F23 0.00196 -0.00097 -0.00093
F24 0.00048 0.00787 -0.00030
F25 -0.00297 0.00000 0.00056
F26 -0.01021 0.00073 -0.00022
F27 0.00002 -0.00006 0.00001
F28 0.00012 0.00061 0.00058
F29 0.00025 -0.00075 0.00038
F30 -0.00187 0.00510 0.00547
F31 -0.00087 -0.00011 -0.00296
F32 0.00008 0.00177 -0.00118
F33 -0.00041 0.00063 0.00023
F34 -0.00037 0.00027 0.01445
F35 -0.00712 0.00143 0.00059
F36 -0.00988 0.01146 -0.01767
F37 -0.00010 0.00145 0.00028
F38 -0.00019 0.00004 0.00128
Ge1 0.00381 0.00646 -0.00202
Ge2 0.00030 0.00108 0.00192
Ge3 0.00201 -0.00026 0.01067
Ge4 0.00595 0.00833 0.00210
Ge5 0.00051 -0.00121 -0.00603
Ge6 0.00148 -0.00202 -0.00073
La1 -0.00133 0.00192 -0.00290
La2 -0.02268 0.00953 -0.00783
Yb1 -0.00375 0.00345 -0.00226
Yb2 -0.00134 0.00073 0.00234
Yb3 -0.00132 -0.00050 0.00047
Yb4 -0.03959 0.03151 0.00934

F15 moved by 0.00271 0.01475 0.00000; energy -124361.973290
F1 0.00211 0.00152 0.00270
F2 -0.00363 -0.00311 -0.00517
F3 0.00514 -0.00539 -0.00334
F4 0.00289 0.00233 -0.00615
F5 0.00479 -0.00666 0.00323
F6 -0.00005 0.00000 0.00036
F7 0.00930 0.01109 -0.00434
F8 -0.00020 0.00053 0.00065
F9 0.00087 0.00065 0.00032
F10 0.00120 -0.00187 0.00001
F11 0.00069 -0.00057 -0.00075
F12 0.00091 0.00094 -0.00227
F13 0.00033 -0.00426 -0.00058
F14 -0.00040 0.00018 -0.00058
F15 0.03649 -0.08734 -0.01449
F16 0.01085 0.01027 0.00735
F17 0.00100 -0.00014 0.00157
F18 0.00022 -0.00212 -0.00050
F19 -0.00094 -0.00021 -0.00165
F20 0.00102 0.00107 -0.00005
F21 0.00527 -0.01121 0.00642
F22 0.00039 0.00698 0.00116
F23 0.00048 0.00168 -0.00084
F24 0.00077 0.00947 0.00038
F25 -0.00156 -0.00058 0.00100
F26 -0.00906 0.00138 -0.00073
F27 -0.00024 0.00061 0.00040
F28 -0.00024 0.00107 0.00072
F29 -0.00018 -0.00134 -0.00002
F30 -0.00449 0.00510 0.00683
F31 0.00037 -0.00025 0.00034
F32 0.00035 0.00201 -0.00081
F33 -0.00012 0.00086 0.00003
F34 -0.00002 0.00075 0.01460
F35 -0.00420 0.00202 0.00067
F36 -0.01098 0.00457 -0.01433
F37 0.00015 0.00259 0.00038
F38 -0.00009 -0.00043 0.00074
Ge1 -0.00871 -0.00804 0.00176
Ge2 -0.00014 0.00249 0.00160
Ge3 0.00096 0.00102 0.00913
Ge4 -0.00621 -0.00290 -0.00324
Ge5 0.00231 0.00280 -0.00664
Ge6 0.00113 -0.00239 -0.00095
La1 -0.00211 -0.00250 0.00399
La2 -0.00626 0.01982 -0.00526
Yb1 -0.00302 0.00388 -0.00298
Yb2 -0.00213 -0.00209 -0.00272
Yb3 -0.00073 -0.00130 0.00221
Yb4 -0.02427 0.04694 0.00980

F15 moved by -0.00271 -0.01475 0.00000; energy -124361.973309
F1 -0.00205 -0.00179 -0.00066
F2 0.00410 0.00329 0.00608
F3 -0.00556 0.00594 0.00368
F4 -0.00378 -0.00127 0.00479
F5 -0.00466 0.00740 -0.00189
F6 0.00043 0.00013 0.00011
F7 -0.00938 -0.01095 0.00372
F8 -0.00025 0.00008 0.00062
F9 0.00081 0.00070 0.00080
F10 -0.00139 -0.00036 -0.00010
F11 -0.00064 -0.00032 0.00196
F12 -0.00036 -0.00078 0.00027
F13 0.00001 0.00315 -0.00037
F14 -0.00023 -0.00018 -0.00009
F15 -0.03429 0.08517 0.01312
F16 -0.01013 -0.01042 -0.00769
F17 -0.00015 -0.00054 -0.00140
F18 0.00043 0.00236 0.00057
F19 0.00259 -0.00011 0.00007
F20 -0.00048 -0.00156 0.00205
F21 -0.00543 0.01097 -0.00815
F22 -0.00120 -0.00874 -0.00063
F23 0.00069 -0.00299 -0.00018
F24 -0.00065 -0.00917 0.00159
F25 0.00064 -0.00034 -0.00082
F26 0.00896 -0.00195 0.00063
F27 -0.00114 -0.00240 -0.00057
F28 -0.00017 0.00009 0.00145
F29 0.00032 0.00170 -0.00016
F30 0.00593 -0.00486 -0.00950
F31 -0.00087 0.00071 -0.00283
F32 -0.00008 -0.00275 0.00090
F33 0.00013 -0.00040 -0.00016
F34 0.00099 -0.00151 -0.01334
F35 0.00579 -0.00100 -0.00056
F36 0.01128 -0.00441 0.01112
F37 -0.00023 -0.00164 -0.00167
F38 0.00015 -0.00003 0.00022
Ge1 0.00866 0.00599 -0.00239
Ge2 0.00025 -0.00265 -0.00272
Ge3 -0.00367 -0.00008 -0.00703
Ge4 0.00659 0.00451 0.00213
Ge5 -0.00320 -0.00065 0.00965
Ge6 -0.00030 0.00010 -0.00159
La1 0.00161 0.00220 -0.00394
La2 0.00634 -0.02185 0.00630
Yb1 0.00104 0.00001 0.00455
Yb2 0.00009 0.00249 0.00188
Yb3 0.00267 0.00135 -0.00160
Yb4 0.01979 -0.04264 -0.00820

F15 moved by 0.00457 -0.00043 0.01428; energy -124361.973067
F1 0.00218 0.00228 -0.00245
F2 0.00335 0.00226 0.00509
F3 -0.00232 0.00059 -0.00240
F4 -0.00351 -0.00162 0.00424
F5 0.00884 0.00583 -0.00099
F6 -0.00122 0.00043 0.00354
F7 -0.00511 -0.00164 -0.00281
F8 -0.00030 -0.00043 0.00183
F9 0.00201 0.00050 0.00351
F10 0.00073 -0.00106 0.00144
F11 -0.00046 -0.00089 0.00295
F12 0.00022 -0.00003 -0.00107
F13 -0.00370 0.00124 0.00384
F14 0.00054 -0.00002 0.00216
F15 -0.02670 0.00435 -0.10701
F16 0.00052 0.00356 -0.00106
F17 -0.00036 0.00125 0.00169
F18 0.00111 0.00098 0.00167
F19 0.00303 -0.00051 0.00000
F20 -0.00070 -0.00001 -0.00303
F21 -0.00438 0.00934 0.03192
F22 -0.00060 -0.00683 -0.00089
F23 0.00033 -0.00116 -0.00030
F24 0.00028 0.00010 -0.00057
F25 -0.00052 -0.00003 0.00023
F26 0.00015 -0.00048 -0.00147
F27 -0.00071 -0.00046 0.00073
F28 -0.00039 0.00028 0.00401
F29 -0.00082 -0.00035 0.00125
F30 -0.00148 0.00271 -0.00617
F31 0.00031 0.00018 -0.00050
F32 0.00022 -0.00244 0.00144
F33 -0.00006 0.00017 0.00054
F34 -0.00001 0.00012 -0.00116
F35 0.00627 -0.00039 -0.00178
F36 0.01595 -0.01381 0.01110
F37 -0.00038 0.00040 -0.00039
F38 -0.00079 0.00023 0.00333
Ge1 -0.00158 -0.00267 0.00706
Ge2 -0.00114 -0.00068 -0.00491
Ge3 -0.00642 0.00293 -0.01065
Ge4 -0.00095 -0.00093 0.00454
Ge5 0.00350 -0.00476 -0.00150
Ge6 -0.00005 -0.00069 -0.00466
La1 0.00334 0.00447 -0.00432
La2 0.02782 -0.02691 0.04018
Yb1 0.00147 -0.00116 -0.00771
Yb2 -0.00269 -0.00173 -0.00416
Yb3 0.00312 0.00084 -0.00477
Yb4 -0.01794 0.02663 0.03841

F15 moved by -0.00457 0.00043 -0.01428; energy -124361.973067
F1 -0.00214 -0.00253 0.00458
F2 -0.00289 -0.00210 -0.00421
F3 0.00207 0.00013 0.00272
F4 0.00262 0.00263 -0.00564
F5 -0.00860 -0.00493 0.00229
F6 0.00158 -0.00031 -0.00304
F7 0.00516 0.00219 0.00198
F8 -0.00014 0.00103 -0.00056
F9 -0.00035 0.00083 -0.00243
F10 -0.00087 -0.00118 -0.00153
F11 0.00050 0.00002 -0.00175
F12 0.00035 0.00020 -0.00099
F13 0.00416 -0.00239 -0.00490
F14 -0.00123 0.00005 -0.00288
F15 0.02615 -0.00425 0.10583
F16 -0.00015 -0.00405 0.00044
F17 0.00120 -0.00197 -0.00154
F18 -0.00049 -0.00068 -0.00163
F19 -0.00141 0.00020 -0.00159
F20 0.00122 -0.00048 0.00510
F21 0.00426 -0.00930 -0.03189
F22 -0.00024 0.00490 0.00140
F23 0.00072 -0.00021 -0.00058
F24 -0.00012 0.00014 0.00247
F25 -0.00032 -0.00089 -0.00005
F26 -0.00002 -0.00017 0.00133
F27 -0.00062 -0.00127 -0.00090
F28 -0.00003 0.00090 -0.00181
F29 0.00089 0.00071 -0.00144
F30 0.00278 -0.00237 0.00364
F31 -0.00082 0.00031 -0.00204
F32 0.00001 0.00177 -0.00136
F33 0.00005 0.00028 -0.00070
F34 0.00069 -0.00065 0.00244
F35 -0.00459 0.00140 0.00189
F36 -0.01595 0.01453 -0.01422
F37 0.00030 0.00057 -0.00089
F38 0.00084 -0.00071 -0.00240
Ge1 0.00134 0.00060 -0.00775
Ge2 0.00122 0.00052 0.00380
Ge3 0.00375 -0.00204 0.01283
Ge4 0.00153 0.00248 -0.00563
Ge5 -0.00440 0.00704 0.00446
Ge6 0.00089 -0.00158 0.00212
La1 -0.00388 -0.00488 0.00432
La2 -0.02664 0.02343 -0.03825
Yb1 -0.00343 0.00504 0.00928
Yb2 0.00087 0.00204 0.00327
Yb3 -0.00112 -0.00072 0.00549
Yb4 0.01527 -0.02428 -0.03908

F16 moved by 0.01500 -0.00001 0.00000; energy -124361.971922
F1 0.00025 -0.00080 0.00351
F2 0.00023 -0.00114 0.00062
F3 0.00324 0.00802 -0.00004
F4 -0.00241 0.00143 0.00013
F5 0.00961 -0.02471 -0.00513
F6 0.00178 -0.00025 -0.00207
F7 -0.00461 -0.00127 -0.00055
F8 -0.00073 -0.00130 0.00119
F9 0.00057 0.00078 -0.00031
F10 -0.00311 -0.00068 -0.00038
F11 -0.00158 -0.00049 0.00177
F12 0.00052 -0.00075 -0.00343
F13 -0.00023 -0.00121 -0.00078
F14 -0.00077 0.00000 -0.00046
F15 -0.00593 0.01157 0.00296
F16 -0.26527 0.00632 0.02019
F17 -0.00044 -0.00025 0.00024
F18 0.00066 0.00029 0.00063
F19 0.00407 -0.00087 -0.00180
F20 0.01679 0.00477 -0.03833
F21 -0.00237 0.01479 -0.01035
F22 0.02068 0.02321 0.00415
F23 -0.00162 0.00008 0.00104
F24 0.01425 -0.01764 0.00533
F25 0.00056 -0.00061 0.00002
F26 0.02060 -0.00485 -0.00142
F27 -0.00221 -0.00171 -0.00182
F28 -0.00058 0.00070 0.00210
F29 0.00083 0.00106 -0.00118
F30 0.00028 0.00112 -0.00175
F31 0.02077 -0.01257 0.02365
F32 0.00046 -0.00079 0.00061
F33 0.00205 0.00002 -0.00043
F34 0.00494 0.00030 -0.00811
F35 0.00677 -0.00135 -0.00023
F36 0.00273 0.00019 0.00543
F37 0.00021 0.00145 -0.00131
F38 0.00035 -0.00025 -0.00008
Ge1 -0.00366 0.00807 -0.00042
Ge2 0.00139 0.00486 -0.00446
Ge3 -0.00489 0.00080 -0.00327
Ge4 0.14262 -0.01046 -0.00467
Ge5 -0.00031 0.00024 0.00273
Ge6 -0.00208 -0.00100 -0.00267
La1 0.00541 0.00092 0.00726
La2 0.01320 -0.00805 0.00024
Yb1 0.00107 0.00034 0.01079
Yb2 -0.00071 0.00002 -0.00308
Yb3 0.00222 0.00069 0.00321
Yb4 0.00440 0.00092 0.00077

F16 moved by -0.01500 0.00001 0.00000; energy -124361.971998
F1 -0.00014 0.00055 -0.00145
F2 0.00019 0.00129 0.00022
F3 -0.00368 -0.00772 0.00046
F4 0.00153 -0.00040 -0.00156
F5 -0.00946 0.02513 0.00636
F6 -0.00138 0.00039 0.00259
F7 0.00482 0.00168 -0.00023
F8 0.00029 0.00190 0.00008
F9 0.00111 0.00057 0.00141
F10 0.00295 -0.00155 0.00030
F11 0.00164 -0.00039 -0.00057
F12 0.00008 0.00089 0.00146
F13 0.00061 0.00008 -0.00020
F14 0.00009 0.00003 -0.00025
F15 0.00650 -0.01239 -0.00240
F16 0.24920 -0.00354 -0.01872
F17 0.00130 -0.00044 -0.00006
F18 -0.00003 -0.00004 -0.00059
F19 -0.00246 0.00055 0.00021
F20 -0.01618 -0.00510 0.03957
F21 0.00272 -0.01507 0.00927
F22 -0.02106 -0.02434 -0.00349
F23 0.00277 -0.00142 -0.00198
F24 -0.01452 0.01847 -0.00363
F25 -0.00146 -0.00031 0.00015
F26 -0.02088 0.00432 0.00126
F27 0.00095 -0.00006 0.00156
F28 0.00016 0.00047 0.00009
F29 -0.00077 -0.00075 0.00100
F30 0.00102 -0.00078 -0.00077
F31 -0.02099 0.01277 -0.02552
F32 -0.00020 0.00009 -0.00053
F33 -0.00205 0.00043 0.00030
F34 -0.00435 -0.00084 0.00984
F35 -0.00525 0.00239 0.00035
F36 -0.00231 0.00008 -0.00849
F37 -0.00030 -0.00048 0.00002
F38 -0.00029 -0.00023 0.00103
Ge1 0.00335 -0.01006 -0.00023
Ge2 -0.00128 -0.00498 0.00334
Ge3 0.00223 0.00012 0.00552
Ge4 -0.12251 0.00976 0.00223
Ge5 -0.00057 0.00199 0.00023
Ge6 0.00294 -0.00129 0.00012
La1 -0.00589 -0.00129 -0.00734
La2 -0.01362 0.00651 0.00032
Yb1 -0.00321 0.00352 -0.00929
Yb2 -0.00130 0.00034 0.00223
Yb3 -0.00028 -0.00055 -0.00248
Yb4 -0.01000 -0.00032 -0.00171

F16 moved by 0.00271 0.01475 0.00000; energy -124361.973221
F1 -0.00019 0.00057 0.00075
F2 0.00003 0.00032 0.00012
F3 0.00081 0.00456 0.00028
F4 -0.00050 0.00218 -0.00053
F5 -0.01273 0.00973 0.00463
F6 0.00084 -0.00021 -0.00080
F7 -0.00193 0.00857 -0.00113
F8 -0.00020 0.00081 0.00067
F9 0.00070 0.00052 0.00021
F10 -0.00100 -0.00093 -0.00059
F11 -0.00049 -0.00064 0.00089
F12 -0.00016 0.00074 -0.00084
F13 0.00005 -0.00056 -0.00009
F14 -0.00036 0.00013 -0.00026
F15 0.00229 0.01142 0.00387
F16 -0.04036 -0.08255 0.01076
F17 0.00036 -0.00006 0.00014
F18 0.00044 0.00043 0.00020
F19 0.00194 -0.00061 -0.00105
F20 0.00873 -0.00491 -0.01471
F21 0.00781 0.01760 -0.01510
F22 0.01991 0.01376 0.00334
F23 -0.00006 -0.00051 -0.00108
F24 -0.00480 -0.00067 -0.00019
F25 -0.00036 -0.00030 0.00009
F26 0.00625 -0.00373 -0.00028
F27 -0.00159 -0.00182 0.00126
F28 -0.00028 0.00064 0.00140
F29 0.00055 0.00127 -0.00083
F30 0.00064 0.00113 -0.00133
F31 -0.00252 -0.00523 -0.00124
F32 0.00006 -0.00085 0.00012
F33 0.00034 0.00018 -0.00004
F34 0.00133 -0.00160 -0.00203
F35 0.00127 0.00173 -0.00013
F36 0.00111 -0.00030 0.00117
F37 0.00006 0.00090 -0.00084
F38 0.00002 -0.00005 0.00047
Ge1 0.00340 -0.00624 -0.00007
Ge2 0.00061 0.00007 -0.00044
Ge3 -0.00244 0.00116 -0.00049
Ge4 -0.00198 0.03028 0.00218
Ge5 -0.00038 -0.00033 0.00147
Ge6 -0.00029 -0.00152 -0.00210
La1 0.00098 0.00201 0.00293
La2 0.00126 -0.01735 0.00230
Yb1 -0.00090 0.00467 0.00580
Yb2 -0.00046 -0.00076 -0.00031
Yb3 0.00153 -0.00181 -0.00080
Yb4 0.01067 0.01814 0.00225

F16 moved by -0.00271 -0.01475 0.00000; energy -124361.973222
F1 0.00020 -0.00079 0.00130
F2 0.00040 -0.00016 0.00074
F3 -0.00121 -0.00398 0.00012
F4 -0.00032 -0.00117 -0.00091
F5 0.01316 -0.00896 -0.00337
F6 -0.00051 0.00032 0.00133
F7 0.00200 -0.00775 0.00030
F8 -0.00024 -0.00019 0.00059
F9 0.00096 0.00081 0.00089
F10 0.00090 -0.00132 0.00050
F11 0.00055 -0.00024 0.00031
F12 0.00072 -0.00057 -0.00120
F13 0.00032 -0.00057 -0.00090
F14 -0.00035 -0.00010 -0.00048
F15 -0.00206 -0.01255 -0.00346
F16 0.04289 0.08266 -0.01149
F17 0.00044 -0.00064 0.00004
F18 0.00018 -0.00010 -0.00018
F19 -0.00033 0.00031 -0.00053
F20 -0.00831 0.00426 0.01685
F21 -0.00803 -0.01855 0.01453
F22 -0.02021 -0.01531 -0.00272
F23 0.00104 -0.00091 0.00027
F24 0.00493 0.00098 0.00206
F25 -0.00042 -0.00063 0.00007
F26 -0.00635 0.00314 0.00013
F27 0.00023 0.00011 -0.00138
F28 -0.00015 0.00054 0.00083
F29 -0.00042 -0.00089 0.00067
F30 0.00067 -0.00079 -0.00122
F31 0.00182 0.00582 -0.00143
F32 0.00014 0.00019 -0.00004
F33 -0.00037 0.00029 -0.00012
F34 -0.00065 0.00107 0.00361
F35 0.00029 -0.00071 0.00025
F36 -0.00068 0.00057 -0.00413
F37 -0.00016 0.00006 -0.00044
F38 0.00002 -0.00045 0.00048
Ge1 -0.00349 0.00427 -0.00058
Ge2 -0.00055 -0.00027 -0.00065
Ge3 -0.00024 -0.00027 0.00268
Ge4 0.00171 -0.02862 -0.00326
Ge5 -0.00045 0.00258 0.00150
Ge6 0.00115 -0.00076 -0.00048
La1 -0.00151 -0.00239 -0.00298
La2 -0.00187 0.01586 -0.00172
Yb1 -0.00116 -0.00073 -0.00429
Yb2 -0.00120 0.00099 -0.00057
Yb3 0.00043 0.00193 0.00145
Yb4 -0.01390 -0.01645 -0.00300

F16 moved by 0.00457 -0.00043 0.01428; energy -124361.973336
F1 0.00021 -0.00047 0.00141
F2 0.00005 -0.00100 -0.00022
F3 0.00097 0.00313 -0.00063
F4 -0.00064 0.00109 -0.00096
F5 -0.00141 -0.00067 -0.00484
F6 -0.00041 0.00038 0.00235
F7 -0.00136 -0.00092 -0.00178
F8 -0.00060 -0.00106 0.00140
F9 0.00124 0.00054 0.00232
F10 -0.00081 -0.00128 0.00041
F11 0.00005 -0.00021 0.00186
F12 -0.00004 0.00019 -0.00330
F13 0.00002 0.00019 0.00000
F14 0.00013 0.00011 0.00111
F15 0.00033 0.00941 -0.00027
F16 -0.05997 0.01110 -0.05762
F17 0.00028 -0.00041 0.00064
F18 0.00038 0.00042 0.00080
F19 0.00058 0.00008 0.00007
F20 -0.01909 -0.00348 0.01260
F21 -0.00714 -0.00926 -0.00002
F22 0.00970 0.00956 -0.00266
F23 0.00083 -0.00185 0.00164
F24 0.00765 -0.00837 0.00065
F25 -0.00034 -0.00050 0.00042
F26 0.00630 -0.00168 -0.00251
F27 -0.00229 0.00036 0.00351
F28 -0.00029 0.00014 0.00347
F29 -0.00011 0.00010 0.00003
F30 0.00041 0.00010 -0.00167
F31 0.02462 -0.01118 0.01601
F32 0.00024 -0.00062 0.00080
F33 0.00050 0.00025 0.00024
F34 0.00016 -0.00073 -0.00307
F35 0.00300 -0.00013 -0.00066
F36 0.00151 0.00039 0.00104
F37 -0.00026 -0.00009 -0.00009
F38 -0.00017 -0.00025 0.00184
Ge1 -0.00102 0.00270 0.00353
Ge2 0.00007 0.00424 -0.00378
Ge3 -0.00213 0.00039 -0.00394
Ge4 0.02923 -0.00074 0.02941
Ge5 -0.00009 0.00106 -0.00057
Ge6 -0.00067 -0.00112 -0.00371
La1 0.00068 -0.00098 -0.00758
La2 0.00325 -0.00397 0.00699
Yb1 0.00277 0.00313 -0.00207
Yb2 -0.00171 0.00119 -0.00389
Yb3 0.00228 -0.00205 -0.00114
Yb4 0.00310 0.00275 0.01241

F16 moved by -0.00457 0.00043 -0.01428; energy -124361.973343
F1 -0.00015 0.00020 0.00064
F2 0.00038 0.00114 0.00105
F3 -0.00138 -0.00261 0.00101
F4 -0.00022 -0.00004 -0.00047
F5 0.00142 0.00169 0.00625
F6 0.00080 -0.00026 -0.00183
F7 0.00150 0.00142 0.00101
F8 0.00015 0.00166 -0.00014
F9 0.00043 0.00078 -0.00123
F10 0.00066 -0.00097 -0.00052
F11 0.00000 -0.00067 -0.00066
F12 0.00061 -0.00003 0.00128
F13 0.00036 -0.00133 -0.00099
F14 -0.00080 -0.00008 -0.00183
F15 0.00020 -0.01061 0.00074
F16 0.05986 -0.01145 0.05698
F17 0.00054 -0.00030 -0.00047
F18 0.00025 -0.00017 -0.00075
F19 0.00103 -0.00039 -0.00165
F20 0.01996 0.00307 -0.01053
F21 0.00703 0.00906 -0.00127
F22 -0.01052 -0.01129 0.00309
F23 0.00029 0.00051 -0.00264
F24 -0.00764 0.00886 0.00130
F25 -0.00055 -0.00043 -0.00025
F26 -0.00637 0.00108 0.00238
F27 0.00094 -0.00208 -0.00358
F28 -0.00013 0.00102 -0.00131
F29 0.00020 0.00026 -0.00023
F30 0.00090 0.00023 -0.00086
F31 -0.02437 0.01133 -0.01805
F32 0.00000 -0.00012 -0.00074
F33 -0.00050 0.00020 -0.00038
F34 0.00059 0.00014 0.00436
F35 -0.00146 0.00117 0.00078
F36 -0.00116 -0.00011 -0.00413
F37 0.00017 0.00105 -0.00119
F38 0.00023 -0.00023 -0.00089
Ge1 0.00086 -0.00474 -0.00418
Ge2 0.00002 -0.00434 0.00266
Ge3 -0.00053 0.00055 0.00613
Ge4 -0.02849 0.00225 -0.03100
Ge5 -0.00080 0.00118 0.00352
Ge6 0.00151 -0.00117 0.00117
La1 -0.00124 0.00062 0.00758
La2 -0.00380 0.00249 -0.00647
Yb1 -0.00482 0.00085 0.00365
Yb2 -0.00018 -0.00075 0.00312
Yb3 -0.00031 0.00213 0.00183
Yb4 -0.00548 -0.00079 -0.01232

F17 moved by 0.01500 -0.00001 0.00000; energy -124361.971728
F1 0.00356 0.00040 -0.00867
F2 0.00087 0.00008 0.00191
F3 -0.00028 -0.00033 -0.00076
F4 0.00017 0.00032 -0.00008
F5 0.00035 0.00118 0.00164
F6 0.00026 0.00040 -0.00113
F7 -0.00229 0.00016 -0.00123
F8 -0.00241 -0.00055 0.00723
F9 0.00270 -0.00047 0.00272
F10 0.00000 -0.00161 0.00055
F11 -0.00360 -0.00106 0.00085
F12 0.00013 0.00003 -0.00154
F13 0.02118 0.03329 0.00750
F14 0.00704 -0.00085 0.00785
F15 -0.00208 0.00056 0.00021
F16 -0.00063 -0.00013 -0.00013
F17 -0.29158 -0.00126 -0.03388
F18 0.01305 -0.01775 0.00101
F19 0.00636 -0.00160 -0.00170
F20 -0.00003 -0.00066 0.00200
F21 -0.00035 0.00040 -0.00046
F22 -0.00036 -0.00159 0.00105
F23 -0.00435 0.01558 -0.00438
F24 0.00033 0.00075 -0.00005
F25 0.01910 -0.00401 -0.00027
F26 0.00104 -0.00050 -0.00006
F27 -0.00020 -0.00148 0.00008
F28 -0.00227 0.00862 0.00938
F29 0.00072 0.00144 -0.00191
F30 0.01365 -0.00468 0.02909
F31 -0.00009 0.00008 -0.00037
F32 0.00437 0.00761 -0.00017
F33 -0.00341 -0.00042 -0.00148
F34 0.00019 -0.00011 0.00050
F35 0.00399 0.00030 -0.00017
F36 0.00000 -0.00030 -0.00368
F37 0.01298 -0.02862 -0.00313
F38 0.02603 0.00012 -0.02461
Ge1 -0.00152 -0.00207 0.00737
Ge2 0.00169 0.00193 -0.00265
Ge3 -0.00552 0.00870 0.00179
Ge4 -0.00010 0.00082 -0.00306
Ge5 0.16634 -0.00687 0.02018
Ge6 0.00420 -0.00235 -0.00616
La1 0.01270 -0.00876 0.00005
La2 0.00155 -0.00246 -0.00760
Yb1 -0.00335 0.00128 0.00079
Yb2 0.00577 0.00175 -0.00203
Yb3 -0.00581 0.00423 0.00590
Yb4 -0.00008 0.00045 0.00172

F17 moved by -0.01500 0.00001 0.00000; energy -124361.971805
F1 -0.00350 -0.00065 0.01098
F2 -0.00043 0.00007 -0.00105
F3 -0.00009 0.00093 0.00118
F4 -0.00102 0.00074 -0.00137
F5 -0.00022 -0.00036 -0.00028
F6 0.00011 -0.00026 0.00163
F7 0.00245 0.00036 0.00045
F8 0.00205 0.00116 -0.00585
F9 -0.00104 0.00182 -0.00167
F10 -0.00012 -0.00063 -0.00064
F11 0.00373 0.00014 0.00034
F12 0.00044 0.00013 -0.00049
F13 -0.02053 -0.03366 -0.00825
F14 -0.00779 0.00089 -0.00874
F15 0.00243 -0.00141 0.00032
F16 0.00110 -0.00036 -0.00043
F17 0.27447 0.00282 0.03092
F18 -0.01276 0.01857 -0.00101
F19 -0.00479 0.00129 0.00014
F20 0.00055 0.00019 0.00004
F21 0.00045 -0.00071 -0.00065
F22 -0.00047 -0.00020 -0.00052
F23 0.00570 -0.01700 0.00347
F24 -0.00018 -0.00043 0.00194
F25 -0.02028 0.00317 0.00049
F26 -0.00102 -0.00011 -0.00010
F27 -0.00112 -0.00029 -0.00027
F28 0.00199 -0.00745 -0.00721
F29 -0.00067 -0.00109 0.00172
F30 -0.01239 0.00490 -0.03116
F31 -0.00042 0.00040 -0.00212
F32 -0.00419 -0.00859 0.00027
F33 0.00338 0.00087 0.00137
F34 0.00047 -0.00040 0.00101
F35 -0.00245 0.00072 0.00030
F36 0.00047 0.00055 0.00079
F37 -0.01296 0.02904 0.00178
F38 -0.02549 -0.00050 0.02488
Ge1 0.00136 0.00008 -0.00812
Ge2 -0.00163 -0.00202 0.00150
Ge3 0.00271 -0.00777 0.00036
Ge4 0.00062 0.00065 0.00193
Ge5 -0.14580 0.00775 -0.01412
Ge6 -0.00339 0.00001 0.00358
La1 -0.01317 0.00834 -0.00001
La2 -0.00204 0.00098 0.00823
Yb1 0.00136 0.00261 0.00074
Yb2 -0.01163 -0.00273 0.00111
Yb3 0.00785 -0.00412 -0.00513
Yb4 -0.00210 0.00153 -0.00227

F17 moved by 0.00271 0.01475 0.00000; energy -124361.973265
F1 0.00080 -0.00092 -0.00151
F2 0.00015 -0.00041 0.00029
F3 -0.00035 -0.00019 0.00003
F4 -0.00019 0.00035 -0.00052
F5 0.00021 0.00089 0.00122
F6 0.00013 0.00107 0.00027
F7 -0.00044 -0.00003 -0.00069
F8 -0.00106 -0.00278 0.00023
F9 0.00076 0.00131 0.00052
F10 -0.00031 -0.00120 -0.00002
F11 -0.00101 0.00214 0.00068
F12 0.00022 -0.00005 -0.00109
F13 0.02654 0.02509 0.00761
F14 0.00215 -0.00090 0.00262
F15 -0.00030 -0.00004 0.00198
F16 0.00017 0.00005 -0.00032
F17 -0.05201 -0.07462 -0.00278
F18 -0.00483 0.00056 -0.00053
F19 0.00157 0.00111 -0.00104
F20 0.00000 0.00036 0.00055
F21 -0.00001 -0.00002 -0.00031
F22 -0.00037 -0.00095 0.00038
F23 0.00494 0.01561 -0.00591
F24 0.00023 0.00043 0.00048
F25 0.00544 -0.00352 -0.00020
F26 0.00002 -0.00014 -0.00007
F27 -0.00055 -0.00083 0.00003
F28 0.00293 0.00937 0.01138
F29 0.00031 0.00037 -0.00060
F30 -0.00103 -0.00548 -0.00082
F31 -0.00025 0.00047 -0.00122
F32 0.00106 0.00325 0.00010
F33 -0.00116 -0.00022 0.00002
F34 0.00022 -0.00002 0.00088
F35 0.00138 0.00033 -0.00010
F36 0.00014 0.00099 -0.00140
F37 -0.01472 0.01044 0.00040
F38 0.00940 -0.00477 -0.00824
Ge1 -0.00040 -0.00037 0.00164
Ge2 0.00078 0.00054 0.00053
Ge3 0.00002 -0.00492 0.00093
Ge4 0.00023 -0.00050 -0.00063
Ge5 0.00842 0.02851 0.00176
Ge6 0.00154 0.00074 -0.00546
La1 0.00181 -0.01870 0.00045
La2 -0.00037 0.00059 -0.00144
Yb1 -0.00118 0.00092 0.00077
Yb2 0.01024 0.01422 -0.00156
Yb3 -0.00081 0.00226 0.00155
Yb4 -0.00043 -0.00046 -0.00083

F17 moved by -0.00271 -0.01475 0.00000; energy -124361.973270
F1 -0.00072 0.00067 0.00361
F2 0.00027 0.00055 0.00055
F3 -0.00004 0.00077 0.00037
F4 -0.00067 0.00071 -0.00092
F5 -0.00008 -0.00008 0.00015
F6 0.00027 -0.00094 0.00023
F7 0.00058 0.00055 -0.00010
F8 0.00064 0.00338 0.00111
F9 0.00091 0.00003 0.00058
F10 0.00016 -0.00105 -0.00006
F11 0.00104 -0.00299 0.00053
F12 0.00035 0.00021 -0.00092
F13 -0.02534 -0.02566 -0.00830
F14 -0.00287 0.00096 -0.00336
F15 0.00066 -0.00082 -0.00141
F16 0.00029 -0.00054 -0.00023
F17 0.05413 0.07429 0.00293
F18 0.00544 -0.00033 0.00059
F19 0.00007 -0.00142 -0.00054
F20 0.00053 -0.00083 0.00149
F21 0.00010 -0.00029 -0.00080
F22 -0.00046 -0.00083 0.00014
F23 -0.00404 -0.01743 0.00523
F24 -0.00008 -0.00009 0.00141
F25 -0.00645 0.00260 0.00038
F26 0.00000 -0.00047 -0.00008
F27 -0.00076 -0.00094 -0.00023
F28 -0.00348 -0.00848 -0.00953
F29 -0.00026 -0.00005 0.00042
F30 0.00216 0.00586 -0.00197
F31 -0.00026 0.00002 -0.00129
F32 -0.00081 -0.00398 -0.00001
F33 0.00118 0.00068 -0.00014
F34 0.00044 -0.00049 0.00062
F35 0.00017 0.00069 0.00022
F36 0.00029 -0.00073 -0.00153
F37 0.01498 -0.00950 -0.00170
F38 -0.00944 0.00421 0.00924
Ge1 0.00025 -0.00165 -0.00230
Ge2 -0.00069 -0.00066 -0.00163
Ge3 -0.00266 0.00587 0.00124
Ge4 0.00028 0.00196 -0.00050
Ge5 -0.01008 -0.02632 0.00105
Ge6 -0.00072 -0.00307 0.00296
La1 -0.00242 0.01831 -0.00041
La2 -0.00013 -0.00202 0.00207
Yb1 -0.00083 0.00296 0.00073
Yb2 -0.01299 -0.01390 0.00069
Yb3 0.00282 -0.00219 -0.00089
Yb4 -0.00171 0.00243 0.00030

F17 moved by 0.00457 -0.00043 0.01428; energy -124361.973093
F1 -0.00075 -0.00047 -0.00116
F2 0.00126 0.00048 0.00344
F3 -0.00032 0.00042 0.00053
F4 -0.00104 -0.00015 0.00151
F5 0.00044 0.00128 0.00157
F6 0.00013 0.00010 -0.00125
F7 -0.00141 0.00019 0.00021
F8 0.00122 -0.00072 0.01596
F9 0.00139 0.00025 0.00063
F10 0.00094 -0.00171 0.00046
F11 -0.00107 -0.00107 -0.00032
F12 0.00035 -0.00012 0.00075
F13 0.01283 0.01705 -0.00210
F14 0.00174 0.00011 0.00109
F15 -0.00102 0.00139 0.00204
F16 0.00010 -0.00020 0.00028
F17 -0.11820 0.00412 -0.07370
F18 0.00564 -0.00691 -0.00169
F19 0.00313 -0.00064 -0.00164
F20 0.00018 -0.00088 0.00135
F21 -0.00033 0.00048 0.00094
F22 -0.00031 -0.00179 0.00135
F23 -0.00419 -0.00276 -0.00237
F24 0.00007 -0.00006 0.00104
F25 0.00747 -0.00174 -0.00216
F26 0.00034 -0.00040 0.00027
F27 -0.00061 -0.00057 0.00035
F28 0.00184 0.00971 0.00657
F29 -0.00011 -0.00008 0.00021
F30 0.02476 -0.00606 0.02925
F31 0.00007 -0.00032 0.00078
F32 0.00149 0.00244 -0.00061
F33 -0.00181 0.00055 0.00006
F34 0.00013 -0.00004 0.00204
F35 0.00249 0.00040 0.00095
F36 -0.00024 0.00007 -0.00317
F37 0.00245 -0.00640 -0.00680
F38 -0.00830 -0.00092 -0.00014
Ge1 0.00014 -0.00091 -0.00173
Ge2 0.00000 0.00362 -0.00486
Ge3 -0.00290 0.00375 0.00455
Ge4 -0.00028 0.00121 -0.00409
Ge5 0.06854 -0.00357 0.03735
Ge6 0.00110 -0.00473 -0.00660
La1 0.00345 -0.00351 0.00557
La2 -0.00026 -0.00245 -0.01075
Yb1 -0.00165 0.00206 -0.00061
Yb2 -0.00020 -0.00052 0.00866
Yb3 0.00107 0.00020 -0.00215
Yb4 0.00020 -0.00024 -0.00190

F17 moved by -0.00457 0.00043 -0.01428; energy -124361.973089
F1 0.00080 0.00026 0.00322
F2 -0.00083 -0.00032 -0.00261
F3 -0.00006 0.00018 -0.00013
F4 0.00018 0.00117 -0.00295
F5 -0.00030 -0.00044 -0.00021
F6 0.00023 0.00001 0.00177
F7 0.00151 0.00033 -0.00101
F8 -0.00175 0.00135 -0.01535
F9 0.00027 0.00108 0.00046
F10 -0.00109 -0.00053 -0.00055
F11 0.00113 0.00019 0.00153
F12 0.00022 0.00029 -0.00278
F13 -0.01238 -0.01802 0.00099
F14 -0.00247 -0.00009 -0.00181
F15 0.00133 -0.00218 -0.00146
F16 0.00036 -0.00030 -0.00084
F17 0.11559 -0.00463 0.07435
F18 -0.00506 0.00729 0.00178
F19 -0.00152 0.00033 0.00005
F20 0.00034 0.00040 0.00067
F21 0.00042 -0.00080 -0.00206
F22 -0.00052 -0.00002 -0.00083
F23 0.00522 0.00142 0.00147
F24 0.00008 0.00039 0.00084
F25 -0.00833 0.00082 0.00230
F26 -0.00030 -0.00022 -0.00043
F27 -0.00074 -0.00113 -0.00049
F28 -0.00232 -0.00874 -0.00440
F29 0.00021 0.00044 -0.00038
F30 -0.02254 0.00610 -0.03074
F31 -0.00058 0.00081 -0.00329
F32 -0.00129 -0.00313 0.00069
F33 0.00182 -0.00009 -0.00021
F34 0.00056 -0.00050 -0.00051
F35 -0.00090 0.00062 -0.00083
F36 0.00068 0.00019 0.00024
F37 -0.00268 0.00751 0.00546
F38 0.00828 0.00045 0.00123
Ge1 -0.00031 -0.00109 0.00110
Ge2 0.00007 -0.00382 0.00376
Ge3 0.00021 -0.00286 -0.00240
Ge4 0.00079 0.00027 0.00299
Ge5 -0.06650 0.00570 -0.03508
Ge6 -0.00027 0.00251 0.00405
La1 -0.00399 0.00310 -0.00556
La2 -0.00021 0.00096 0.01127
Yb1 -0.00038 0.00189 0.00214
Yb2 -0.00158 0.00081 -0.00954
Yb3 0.00093 -0.00013 0.00278
Yb4 -0.00235 0.00217 0.00130

F18 moved by 0.01500 -0.00001 0.00000; energy -124361.973381
F1 -0.00096 0.00013 0.00060
F2 -0.00015 -0.00033 -0.00032
F3 -0.00035 0.00011 0.00020
F4 -0.00070 0.00043 -0.00040
F5 0.00029 0.00045 0.00034
F6 0.00128 -0.00033 0.00029
F7 -0.00006 0.00024 -0.00039
F8 0.00005 -0.00048 -0.00059
F9 -0.00187 -0.00623 0.00521
F10 -0.00135 -0.00088 0.00015
F11 0.02107 0.02451 -0.00385
F12 0.00038 0.00008 -0.00083
F13 0.00213 -0.00051 -0.00034
F14 -0.00060 0.00219 0.00100
F15 0.00054 -0.00059 0.00100
F16 0.00057 -0.00017 -0.00032
F17 0.01349 -0.00806 0.00137
F18 -0.06791 -0.00736 0.00385
F19 0.01516 -0.02165 -0.00880
F20 0.00090 -0.00048 0.00031
F21 0.00006 -0.00013 -0.00015
F22 -0.00043 -0.00096 0.00011
F23 0.00020 -0.00008 -0.00082
F24 0.00005 0.00059 0.00105
F25 0.00760 0.00549 -0.00187
F26 -0.00041 -0.00026 -0.00022
F27 -0.00063 -0.00100 0.00035
F28 -0.00030 0.00108 0.00076
F29 0.00044 0.00019 0.00025
F30 0.00199 0.00002 -0.00108
F31 -0.00036 0.00042 -0.00167
F32 -0.00197 -0.00040 0.00008
F33 0.00063 0.00016 -0.00005
F34 0.00051 -0.00031 0.00123
F35 0.00072 0.00055 -0.00010
F36 -0.00175 0.00559 0.00534
F37 0.00161 -0.00023 -0.00060
F38 0.00157 -0.00013 0.00032
Ge1 0.00030 -0.00122 -0.00007
Ge2 0.00079 -0.00014 0.00159
Ge3 0.02653 0.00687 0.00285
Ge4 0.00004 0.00078 0.00077
Ge5 -0.01240 0.00135 0.00067
Ge6 0.00033 -0.00044 -0.00052
La1 -0.01087 0.00039 -0.00218
La2 -0.00061 -0.00043 0.00018
Yb1 -0.00182 0.00231 -0.00195
Yb2 0.00724 -0.00165 0.00079
Yb3 -0.00007 -0.00021 -0.00110
Yb4 -0.00085 0.00073 -0.00246

F18 moved by -0.01500 0.00001 0.00000; energy -124361.973372
F1 0.00099 -0.00033 0.00143
F2 0.00058 0.00048 0.00116
F3 -0.00003 0.00049 0.00020
F4 -0.00014 0.00059 -0.00105
F5 -0.00015 0.00037 0.00102
F6 -0.00091 0.00044 0.00021
F7 0.00018 0.00028 -0.00040
F8 -0.00049 0.00108 0.00185
F9 0.00364 0.00750 -0.00407
F10 0.00122 -0.00137 -0.00023
F11 -0.02059 -0.02468 0.00490
F12 0.00019 0.00009 -0.00122
F13 -0.00176 -0.00061 -0.00066
F14 -0.00011 -0.00216 -0.00174
F15 -0.00022 -0.00022 -0.00042
F16 -0.00011 -0.00032 -0.00024
F17 -0.01236 0.00708 -0.00115
F18 0.06841 0.00791 -0.00373
F19 -0.01371 0.02184 0.00746
F20 -0.00038 0.00000 0.00174
F21 0.00003 -0.00019 -0.00100
F22 -0.00040 -0.00083 0.00041
F23 0.00081 -0.00127 -0.00001
F24 0.00010 -0.00026 0.00082
F25 -0.00857 -0.00662 0.00210
F26 0.00045 -0.00035 0.00006
F27 -0.00072 -0.00071 -0.00047
F28 -0.00014 0.00010 0.00145
F29 -0.00031 0.00019 -0.00043
F30 -0.00069 0.00032 -0.00144
F31 -0.00015 0.00007 -0.00084
F32 0.00220 -0.00030 0.00001
F33 -0.00064 0.00029 -0.00011
F34 0.00019 -0.00024 0.00028
F35 0.00086 0.00046 0.00023
F36 0.00211 -0.00536 -0.00833
F37 -0.00170 0.00117 -0.00069
F38 -0.00152 -0.00036 0.00061
Ge1 -0.00045 -0.00077 -0.00057
Ge2 -0.00070 -0.00001 -0.00269
Ge3 -0.02946 -0.00719 -0.00088
Ge4 0.00047 0.00070 -0.00190
Ge5 0.01156 0.00089 0.00228
Ge6 0.00052 -0.00183 -0.00204
La1 0.01036 -0.00077 0.00219
La2 0.00012 -0.00104 0.00038
Yb1 -0.00025 0.00164 0.00348
Yb2 -0.00901 0.00229 -0.00174
Yb3 0.00203 0.00032 0.00180
Yb4 -0.00129 0.00120 0.00194

F18 moved by 0.00271 0.01475 0.00000; energy -124361.971765
F1 0.00072 0.00289 -0.01255
F2 -0.00021 -0.00119 -0.00046
F3 -0.00074 -0.00216 -0.00072
F4 -0.00079 0.00018 0.00036
F5 -0.00022 -0.00067 0.00090
F6 -0.00105 0.00015 -0.00101
F7 -0.00117 0.00043 -0.00150
F8 -0.00180 -0.00038 0.00374
F9 -0.01096 0.02216 -0.02272
F10 0.00103 -0.00307 -0.00059
F11 0.03946 0.02631 -0.00592
F12 0.00045 0.00021 -0.00076
F13 0.00040 -0.00684 -0.00086
F14 0.00632 0.00641 0.01002
F15 0.00135 -0.00291 0.00082
F16 0.00046 0.00000 0.00000
F17 -0.01510 0.00202 -0.00118
F18 -0.02017 -0.28704 -0.01604
F19 -0.02710 0.01837 0.00843
F20 -0.00068 0.00072 0.00324
F21 0.00064 -0.00130 -0.00094
F22 -0.00037 0.00029 0.00066
F23 -0.00852 0.01171 -0.00434
F24 0.00043 0.00385 0.00072
F25 0.01552 0.00435 -0.00257
F26 -0.00103 -0.00006 0.00095
F27 -0.00051 0.00253 -0.00117
F28 -0.00294 0.00522 0.00418
F29 -0.00010 -0.00215 0.00026
F30 0.00116 0.00033 -0.00422
F31 -0.00027 0.00030 -0.00102
F32 0.00657 0.01950 0.00038
F33 -0.00072 0.00110 -0.00005
F34 -0.00036 0.00047 0.00093
F35 0.00200 0.00059 -0.00109
F36 0.00809 0.01250 0.02347
F37 0.00055 0.00679 -0.00002
F38 0.00032 -0.00073 0.00231
Ge1 -0.00047 -0.00318 0.00805
Ge2 0.00015 0.00463 0.00003
Ge3 0.00705 0.15143 0.01746
Ge4 0.00124 0.00024 -0.00280
Ge5 -0.00214 0.00248 0.00198
Ge6 0.00178 -0.00350 -0.00400
La1 0.00201 -0.01024 -0.00285
La2 -0.00039 0.00158 0.00139
Yb1 0.00287 0.00496 0.00893
Yb2 0.00215 0.01064 0.00338
Yb3 -0.00241 -0.00183 -0.00525
Yb4 -0.00247 0.00193 -0.00799

F18 moved by -0.00271 -0.01475 0.00000; energy -124361.971840
F1 -0.00069 -0.00313 0.01479
F2 0.00065 0.00137 0.00134
F3 0.00036 0.00277 0.00113
F4 -0.00004 0.00086 -0.00181
F5 0.00037 0.00149 0.00046
F6 0.00143 -0.00006 0.00149
F7 0.00130 0.00010 0.00072
F8 0.00136 0.00106 -0.00246
F9 0.01231 -0.02047 0.02323
F10 -0.00118 0.00081 0.00056
F11 -0.03838 -0.02671 0.00686
F12 0.00012 -0.00003 -0.00128
F13 -0.00002 0.00572 -0.00013
F14 -0.00718 -0.00645 -0.01103
F15 -0.00104 0.00211 -0.00027
F16 0.00001 -0.00050 -0.00055
F17 0.01601 -0.00263 0.00137
F18 0.01993 0.27119 0.01304
F19 0.02833 -0.01873 -0.00982
F20 0.00122 -0.00121 -0.00118
F21 -0.00053 0.00097 -0.00019
F22 -0.00046 -0.00210 -0.00014
F23 0.00985 -0.01331 0.00356
F24 -0.00028 -0.00352 0.00117
F25 -0.01672 -0.00533 0.00281
F26 0.00107 -0.00056 -0.00112
F27 -0.00084 -0.00429 0.00101
F28 0.00259 -0.00409 -0.00214
F29 0.00022 0.00254 -0.00043
F30 0.00013 0.00002 0.00170
F31 -0.00023 0.00018 -0.00148
F32 -0.00649 -0.02054 -0.00031
F33 0.00072 -0.00064 -0.00010
F34 0.00104 -0.00100 0.00060
F35 -0.00044 0.00043 0.00122
F36 -0.00756 -0.01220 -0.02600
F37 -0.00064 -0.00583 -0.00127
F38 -0.00027 0.00027 -0.00138
Ge1 0.00032 0.00115 -0.00874
Ge2 0.00000 -0.00479 -0.00121
Ge3 -0.00909 -0.13010 -0.01243
Ge4 -0.00074 0.00126 0.00167
Ge5 0.00136 -0.00034 0.00100
Ge6 -0.00096 0.00116 0.00152
La1 -0.00269 0.01006 0.00288
La2 -0.00011 -0.00308 -0.00082
Yb1 -0.00493 -0.00094 -0.00744
Yb2 -0.00389 -0.01485 -0.00383
Yb3 0.00443 0.00188 0.00600
Yb4 0.00033 0.00005 0.00744

F18 moved by 0.00457 -0.00043 0.01428; energy -124361.973510
F1 -0.00080 -0.00485 0.00706
F2 0.00054 0.00082 0.00218
F3 -0.00024 0.00016 0.00122
F4 -0.00082 0.00036 0.00082
F5 -0.00001 0.00049 0.00116
F6 0.00156 -0.00043 -0.00100
F7 0.00101 0.00018 0.00046
F8 -0.00113 0.00169 0.00190
F9 0.00505 -0.01775 0.00844
F10 -0.00163 -0.00179 0.00264
F11 -0.00094 0.00072 -0.00627
F12 0.00056 -0.00005 0.00078
F13 0.00064 -0.00057 -0.00111
F14 0.00088 0.00423 0.00067
F15 0.00139 -0.00116 0.00175
F16 0.00092 -0.00015 0.00028
F17 0.00583 -0.00348 -0.00157
F18 -0.01655 -0.00875 -0.04789
F19 -0.00444 0.00332 -0.00599
F20 0.00016 -0.00020 0.00087
F21 0.00045 -0.00012 0.00155
F22 -0.00046 -0.00084 0.00072
F23 0.00050 -0.00033 -0.00145
F24 0.00010 0.00034 0.00192
F25 -0.00086 -0.00011 -0.00181
F26 -0.00114 -0.00002 0.00074
F27 -0.00050 -0.00151 0.00108
F28 -0.00011 0.00074 -0.00032
F29 0.00047 0.00047 0.00053
F30 0.00098 0.00009 -0.00142
F31 -0.00027 -0.00023 0.00031
F32 -0.00065 -0.00022 -0.00196
F33 0.00004 0.00029 -0.00003
F34 0.00066 -0.00035 0.00317
F35 -0.00024 0.00061 0.00085
F36 0.00578 0.01615 0.01340
F37 0.00040 0.00005 -0.00128
F38 0.00093 0.00001 -0.00113
Ge1 0.00023 -0.00023 -0.00618
Ge2 0.00320 0.00009 -0.00363
Ge3 0.00872 0.01637 0.03362
Ge4 0.00082 0.00051 -0.00282
Ge5 -0.00364 0.00112 0.00440
Ge6 0.00072 -0.00266 -0.00151
La1 -0.00167 -0.00003 0.00376
La2 -0.00098 -0.00029 -0.00318
Yb1 -0.00493 0.00312 -0.00569
Yb2 0.00273 -0.00628 0.01048
Yb3 -0.00098 -0.00008 -0.00236
Yb4 -0.00225 0.00057 -0.00818

F18 moved by -0.00457 0.00043 -0.01428; energy -124361.973504
F1 0.00079 0.00450 -0.00487
F2 -0.00011 -0.00067 -0.00133
F3 -0.00014 0.00043 -0.00081
F4 -0.00002 0.00066 -0.00227
F5 0.00015 0.00034 0.00019
F6 -0.00121 0.00055 0.00153
F7 -0.00089 0.00034 -0.00124
F8 0.00071 -0.00111 -0.00064
F9 -0.00343 0.01951 -0.00744
F10 0.00152 -0.00043 -0.00280
F11 0.00077 -0.00179 0.00750
F12 0.00001 0.00022 -0.00283
F13 -0.00027 -0.00056 0.00011
F14 -0.00163 -0.00425 -0.00143
F15 -0.00106 0.00035 -0.00117
F16 -0.00045 -0.00034 -0.00084
F17 -0.00503 0.00274 0.00171
F18 0.01735 0.00939 0.04841
F19 0.00622 -0.00381 0.00431
F20 0.00037 -0.00028 0.00114
F21 -0.00035 -0.00021 -0.00268
F22 -0.00037 -0.00096 -0.00021
F23 0.00054 -0.00102 0.00060
F24 0.00005 -0.00001 -0.00003
F25 0.00008 -0.00080 0.00196
F26 0.00117 -0.00059 -0.00090
F27 -0.00085 -0.00021 -0.00121
F28 -0.00033 0.00041 0.00254
F29 -0.00036 -0.00010 -0.00071
F30 0.00033 0.00025 -0.00114
F31 -0.00024 0.00073 -0.00283
F32 0.00089 -0.00050 0.00203
F33 -0.00005 0.00016 -0.00012
F34 0.00003 -0.00019 -0.00163
F35 0.00180 0.00041 -0.00072
F36 -0.00521 -0.01542 -0.01599
F37 -0.00049 0.00091 0.00000
F38 -0.00089 -0.00050 0.00210
Ge1 -0.00038 -0.00177 0.00551
Ge2 -0.00316 -0.00024 0.00253
Ge3 -0.01157 -0.01646 -0.03193
Ge4 -0.00032 0.00095 0.00173
Ge5 0.00279 0.00113 -0.00146
Ge6 0.00013 0.00039 -0.00107
La1 0.00116 -0.00031 -0.00374
La2 0.00047 -0.00116 0.00377
Yb1 0.00292 0.00080 0.00723
Yb2 -0.00451 0.00692 -0.01148
Yb3 0.00296 0.00020 0.00305
Yb4 0.00010 0.00136 0.00756

F19 moved by 0.01500 -0.00001 0.00000; energy -124361.971416
F1 0.00003 -0.00088 0.00240
F2 0.00010 -0.00012 -0.00006
F3 -0.00049 -0.00044 0.00059
F4 -0.00022 0.00045 -0.00120
F5 0.00051 0.00177 -0.00122
F6 -0.00341 0.00087 0.01100
F7 0.00117 0.00000 -0.00039
F8 0.00017 -0.00065 0.00026
F9 -0.00093 0.00363 -0.02729
F10 0.00141 -0.00170 -0.00133
F11 0.01607 0.00209 -0.00090
F12 0.00028 0.00012 -0.00075
F13 0.00749 0.01255 0.00000
F14 -0.00122 0.00017 -0.00196
F15 0.00336 -0.00284 0.00154
F16 0.00350 0.00030 -0.00154
F17 0.00596 -0.00061 0.00074
F18 0.01475 -0.03091 -0.01124
F19 -0.33378 0.01260 0.09374
F20 0.00605 -0.00668 -0.01799
F21 0.00076 -0.00055 -0.00030
F22 -0.00093 -0.00202 -0.00128
F23 0.01088 -0.01051 -0.00361
F24 0.00038 0.00156 0.00169
F25 -0.00538 0.00114 0.00036
F26 -0.00394 0.00051 0.00002
F27 -0.00114 0.00014 -0.00117
F28 0.00279 -0.00252 0.00375
F29 -0.00037 0.00031 0.00044
F30 0.00079 0.00029 -0.00286
F31 -0.00037 0.00045 -0.00213
F32 0.01708 0.02398 -0.00525
F33 -0.00011 -0.00015 0.00059
F34 -0.00035 0.00026 0.00192
F35 -0.00035 0.00076 0.00010
F36 0.03827 -0.00032 0.02615
F37 -0.00256 -0.00769 0.00008
F38 -0.00076 0.00020 0.00269
Ge1 -0.00016 -0.00099 -0.00177
Ge2 -0.00224 0.00015 0.00045
Ge3 0.21265 0.00439 -0.06641
Ge4 0.00250 -0.00133 0.01059
Ge5 -0.00008 -0.00312 0.00027
Ge6 -0.00038 0.00023 -0.00254
La1 0.01542 -0.00137 0.00373
La2 -0.00198 0.00016 0.00221
Yb1 0.00671 0.00237 0.00221
Yb2 -0.00808 0.00476 -0.00285
Yb3 0.00324 -0.00123 0.00010
Yb4 -0.00308 0.00040 -0.01157

F19 moved by -0.01500 0.00001 0.00000; energy -124361.971489
F1 -0.00003 0.00070 -0.00033
F2 0.00033 0.00027 0.00090
F3 0.00010 0.00104 -0.00019
F4 -0.00062 0.00057 -0.00025
F5 -0.00035 -0.00096 0.00258
F6 0.00387 -0.00081 -0.01074
F7 -0.00106 0.00052 -0.00039
F8 -0.00061 0.00127 0.00101
F9 0.00230 -0.00230 0.02847
F10 -0.00156 -0.00053 0.00126
F11 -0.01633 -0.00304 0.00208
F12 0.00029 0.00006 -0.00131
F13 -0.00730 -0.01410 -0.00100
F14 0.00048 -0.00013 0.00121
F15 -0.00305 0.00202 -0.00093
F16 -0.00304 -0.00080 0.00100
F17 -0.00520 -0.00009 -0.00056
F18 -0.01411 0.03076 0.01105
F19 0.31589 -0.01423 -0.08631
F20 -0.00552 0.00639 0.02049
F21 -0.00065 0.00020 -0.00084
F22 0.00012 0.00023 0.00182
F23 -0.01011 0.00933 0.00290
F24 -0.00024 -0.00121 0.00019
F25 0.00466 -0.00206 -0.00019
F26 0.00400 -0.00114 -0.00023
F27 -0.00022 -0.00185 0.00108
F28 -0.00328 0.00380 -0.00163
F29 0.00053 0.00008 -0.00062
F30 0.00053 0.00004 0.00034
F31 -0.00013 0.00004 -0.00038
F32 -0.01680 -0.02426 0.00526
F33 0.00011 0.00062 -0.00076
F34 0.00105 -0.00081 -0.00037
F35 0.00192 0.00026 0.00002
F36 -0.03674 0.00052 -0.02820
F37 0.00259 0.00875 -0.00136
F38 0.00081 -0.00070 -0.00177
Ge1 0.00004 -0.00103 0.00113
Ge2 0.00236 -0.00031 -0.00156
Ge3 -0.19342 -0.00292 0.05936
Ge4 -0.00212 0.00288 -0.01175
Ge5 -0.00086 0.00548 0.00271
Ge6 0.00123 -0.00254 0.00003
La1 -0.01872 0.00183 -0.00432
La2 0.00146 -0.00162 -0.00164
Yb1 -0.00889 0.00162 -0.00073
Yb2 0.00659 -0.00470 0.00198
Yb3 -0.00131 0.00134 0.00058
Yb4 0.00102 0.00153 0.01090

F19 moved by 0.00271 0.01475 0.00000; energy -124361.973437
F1 -0.00005 0.00075 0.00063
F2 0.00021 0.00008 0.00033
F3 -0.00033 0.00030 0.00002
F4 -0.00038 0.00060 -0.00083
F5 0.00044 -0.00023 -0.00014
F6 0.00011 -0.00094 0.00089
F7 0.00001 0.00043 -0.00046
F8 -0.00030 0.00061 0.00095
F9 0.00273 -0.00529 -0.00946
F10 0.00025 -0.00165 -0.00023
F11 0.00023 -0.00259 0.00013
F12 0.00027 0.00022 -0.00109
F13 0.00637 0.00338 -0.00011
F14 -0.00022 0.00122 -0.00054
F15 0.00060 -0.00084 0.00019
F16 0.00012 -0.00048 -0.00004
F17 -0.00003 0.00112 0.00021
F18 -0.01826 0.01701 0.00910
F19 -0.04447 -0.05268 0.01840
F20 -0.00390 -0.00051 0.00600
F21 0.00015 -0.00036 -0.00070
F22 -0.00037 -0.00071 0.00042
F23 0.00183 -0.00064 -0.00060
F24 0.00019 0.00061 0.00118
F25 -0.00013 0.00210 0.00033
F26 -0.00015 -0.00077 0.00003
F27 -0.00077 -0.00059 -0.00034
F28 0.00014 0.00071 0.00084
F29 0.00002 0.00013 0.00009
F30 0.00077 0.00122 -0.00138
F31 -0.00025 0.00009 -0.00139
F32 0.02055 0.01828 -0.00561
F33 -0.00011 0.00035 -0.00021
F34 0.00021 -0.00025 0.00072
F35 0.00078 0.00080 -0.00007
F36 0.00342 -0.00578 0.00124
F37 -0.00225 0.00717 -0.00133
F38 0.00019 0.00096 0.00086
Ge1 0.00002 -0.00237 0.00034
Ge2 -0.00011 0.00024 -0.00072
Ge3 0.04612 0.02647 -0.01581
Ge4 -0.00010 0.00289 -0.00103
Ge5 -0.00183 -0.00846 0.00009
Ge6 0.00043 -0.00161 -0.00103
La1 -0.00886 0.00848 -0.00147
La2 -0.00067 -0.00144 0.00091
Yb1 0.00038 0.00314 0.00154
Yb2 -0.00314 -0.01200 -0.00012
Yb3 0.00111 -0.00110 0.00035
Yb4 -0.00097 0.00191 -0.00107

F19 moved by -0.00271 -0.01475 0.00000; energy -124361.973433
F1 0.00007 -0.00096 0.00144
F2 0.00022 0.00007 0.00053
F3 -0.00005 0.00031 0.00039
F4 -0.00045 0.00041 -0.00062
F5 -0.00031 0.00106 0.00152
F6 0.00023 0.00104 -0.00038
F7 0.00011 0.00009 -0.00032
F8 -0.00014 -0.00001 0.00031
F9 -0.00116 0.00650 0.01075
F10 -0.00038 -0.00059 0.00014
F11 -0.00021 0.00171 0.00109
F12 0.00030 -0.00004 -0.00097
F13 -0.00619 -0.00460 -0.00088
F14 -0.00050 -0.00119 -0.00022
F15 -0.00030 0.00005 0.00039
F16 0.00034 -0.00001 -0.00051
F17 0.00080 -0.00183 -0.00002
F18 0.01928 -0.01681 -0.00927
F19 0.04629 0.05329 -0.02012
F20 0.00439 0.00000 -0.00395
F21 -0.00004 0.00001 -0.00045
F22 -0.00045 -0.00109 0.00010
F23 -0.00086 -0.00081 -0.00020
F24 -0.00003 -0.00029 0.00070
F25 -0.00064 -0.00306 -0.00018
F26 0.00020 0.00015 -0.00019
F27 -0.00060 -0.00112 0.00025
F28 -0.00058 0.00047 0.00139
F29 0.00014 0.00027 -0.00026
F30 0.00053 -0.00088 -0.00115
F31 -0.00026 0.00040 -0.00111
F32 -0.01974 -0.01845 0.00552
F33 0.00009 0.00011 0.00003
F34 0.00049 -0.00030 0.00082
F35 0.00079 0.00021 0.00020
F36 -0.00318 0.00600 -0.00429
F37 0.00207 -0.00603 0.00000
F38 -0.00015 -0.00145 0.00006
Ge1 -0.00019 0.00038 -0.00101
Ge2 0.00019 -0.00039 -0.00040
Ge3 -0.04974 -0.02642 0.01831
Ge4 0.00061 -0.00144 -0.00011
Ge5 0.00105 0.01072 0.00287
Ge6 0.00042 -0.00066 -0.00154
La1 0.00870 -0.00908 0.00161
La2 0.00018 -0.00002 -0.00035
Yb1 -0.00247 0.00084 -0.00003
Yb2 0.00146 0.01218 -0.00076
Yb3 0.00085 0.00122 0.00036
Yb4 -0.00118 0.00002 0.00049

F19 moved by 0.00457 -0.00043 0.01428; energy -124361.973332
F1 0.00024 -0.00070 0.00019
F2 0.00056 0.00062 0.00192
F3 -0.00019 -0.00070 0.00081
F4 -0.00092 0.00028 0.00048
F5 -0.00078 -0.00013 0.00166
F6 0.00159 -0.00037 0.00435
F7 0.00036 0.00024 -0.00018
F8 -0.00019 0.00022 0.00069
F9 -0.01623 -0.00303 0.02809
F10 -0.00115 -0.00013 0.00103
F11 0.00281 0.00050 -0.00149
F12 0.00053 -0.00005 0.00050
F13 0.00160 0.00269 -0.00212
F14 -0.00066 -0.00003 -0.00090
F15 0.00158 -0.00207 0.00130
F16 0.00029 -0.00015 0.00049
F17 0.00125 -0.00055 -0.00028
F18 -0.00249 0.00050 -0.00603
F19 -0.01225 0.00831 -0.07317
F20 -0.00809 0.00403 0.00416
F21 0.00022 -0.00008 0.00158
F22 -0.00057 -0.00016 0.00095
F23 0.00372 -0.00427 -0.00282
F24 0.00042 0.00147 0.00152
F25 -0.00148 -0.00045 -0.00068
F26 -0.00102 0.00025 0.00272
F27 -0.00071 -0.00204 0.00124
F28 0.00051 -0.00042 0.00191
F29 0.00031 0.00104 0.00066
F30 0.00064 0.00029 -0.00286
F31 -0.00043 -0.00020 0.00064
F32 0.00167 0.00322 -0.00532
F33 0.00032 -0.00016 0.00041
F34 0.00086 -0.00038 0.00387
F35 0.00056 0.00056 0.00039
F36 0.03051 -0.00019 0.01017
F37 -0.00045 -0.00372 -0.00154
F38 -0.00002 -0.00014 0.00036
Ge1 -0.00058 -0.00080 -0.00204
Ge2 0.00074 -0.00058 -0.00249
Ge3 -0.01819 -0.00235 0.03975
Ge4 0.00334 -0.00029 -0.00547
Ge5 0.00025 0.00142 0.00484
Ge6 -0.00012 -0.00068 -0.00267
La1 0.01970 -0.00467 0.01282
La2 -0.00011 0.00016 -0.00191
Yb1 -0.00263 0.00097 -0.00857
Yb2 -0.00259 0.00093 0.00198
Yb3 0.00132 0.00059 -0.00153
Yb4 -0.00405 0.00122 -0.00940

F19 moved by -0.00457 0.00043 -0.01428; energy -124361.973349
F1 -0.00023 0.00050 0.00185
F2 -0.00013 -0.00048 -0.00107
F3 -0.00019 0.00129 -0.00040
F4 0.00009 0.00073 -0.00193
F5 0.00091 0.00095 -0.00029
F6 -0.00130 0.00049 -0.00395
F7 -0.00024 0.00028 -0.00061
F8 -0.00025 0.00038 0.00059
F9 0.01849 0.00448 -0.02767
F10 0.00104 -0.00213 -0.00112
F11 -0.00284 -0.00138 0.00270
F12 0.00004 0.00023 -0.00256
F13 -0.00123 -0.00387 0.00114
F14 -0.00005 0.00006 0.00018
F15 -0.00127 0.00126 -0.00072
F16 0.00017 -0.00035 -0.00104
F17 -0.00048 -0.00015 0.00046
F18 0.00295 0.00007 0.00615
F19 0.01507 -0.00897 0.07081
F20 0.00849 -0.00442 -0.00208
F21 -0.00012 -0.00028 -0.00273
F22 -0.00026 -0.00163 -0.00042
F23 -0.00284 0.00292 0.00203
F24 -0.00027 -0.00112 0.00036
F25 0.00074 -0.00049 0.00084
F26 0.00106 -0.00085 -0.00281
F27 -0.00067 0.00035 -0.00133
F28 -0.00097 0.00162 0.00033
F29 -0.00015 -0.00065 -0.00083
F30 0.00067 0.00005 0.00031
F31 -0.00008 0.00069 -0.00314
F32 -0.00167 -0.00406 0.00543
F33 -0.00033 0.00063 -0.00058
F34 -0.00016 -0.00017 -0.00232
F35 0.00101 0.00046 -0.00027
F36 -0.02936 0.00044 -0.01299
F37 0.00037 0.00474 0.00027
F38 0.00006 -0.00035 0.00059
Ge1 0.00042 -0.00120 0.00140
Ge2 -0.00066 0.00045 0.00136
Ge3 0.01412 0.00317 -0.03661
Ge4 -0.00280 0.00175 0.00432
Ge5 -0.00109 0.00084 -0.00187
Ge6 0.00098 -0.00161 0.00009
La1 -0.02073 0.00442 -0.01260
La2 -0.00039 -0.00161 0.00248
Yb1 0.00054 0.00303 0.01013
Yb2 0.00101 -0.00077 -0.00284
Yb3 0.00062 -0.00049 0.00220
Yb4 0.00188 0.00071 0.00877

F20 moved by 0.01500 -0.00001 0.00000; energy -124361.973374
F1 0.00056 -0.00050 -0.00018
F2 0.00042 0.00033 0.00127
F3 0.00038 -0.00083 0.00015
F4 -0.00110 0.00060 0.00013
F5 -0.00623 -0.00264 0.00112
F6 -0.00243 0.00110 0.00549
F7 0.00016 -0.00038 -0.00090
F8 -0.00024 0.00006 0.00095
F9 0.00104 0.00086 -0.00036
F10 -0.00023 -0.00107 0.00004
F11 0.00249 0.00001 0.00072
F12 0.00063 -0.00009 -0.00057
F13 -0.00020 0.00227 -0.00070
F14 -0.00003 -0.00001 0.00019
F15 0.00059 0.00029 -0.00082
F16 0.01660 0.00535 -0.02556
F17 0.00011 -0.00056 0.00010
F18 0.00095 -0.00092 -0.00034
F19 0.00664 -0.00550 -0.01163
F20 -0.06864 0.00827 -0.02284
F21 0.00037 0.00072 -0.00037
F22 -0.00387 0.00661 0.01036
F23 0.00812 -0.00685 0.00477
F24 0.00156 0.00046 0.00078
F25 -0.00048 -0.00034 -0.00030
F26 0.02586 -0.01157 0.01804
F27 -0.00077 -0.00100 -0.00016
F28 0.00030 -0.00048 0.00342
F29 0.00011 0.00042 0.00024
F30 -0.00006 0.00144 -0.00291
F31 -0.00205 -0.00048 0.00046
F32 0.00134 0.00043 -0.00030
F33 0.00014 0.00009 0.00022
F34 0.00174 -0.00033 0.00218
F35 0.00159 0.00068 0.00007
F36 0.00163 0.00019 -0.00243
F37 -0.00155 -0.00099 -0.00135
F38 -0.00019 -0.00011 0.00093
Ge1 -0.00281 0.00009 0.00051
Ge2 -0.00010 0.00014 -0.00202
Ge3 -0.00693 0.00043 0.00410
Ge4 0.02765 0.00043 0.00723
Ge5 0.00086 -0.00034 0.00311
Ge6 0.00006 -0.00090 -0.00354
La1 0.01098 0.00205 0.01313
La2 0.00245 -0.00356 0.00055
Yb1 -0.00036 0.00168 -0.00066
Yb2 -0.00383 0.00294 -0.00151
Yb3 0.00131 0.00024 -0.00070
Yb4 -0.01454 0.00127 -0.00009

F20 moved by -0.01500 0.00001 0.00000; energy -124361.973366
F1 -0.00054 0.00030 0.00227
F2 0.00000 -0.00019 -0.00045
F3 -0.00077 0.00142 0.00026
F4 0.00029 0.00041 -0.00161
F5 0.00637 0.00374 0.00008
F6 0.00278 -0.00101 -0.00503
F7 -0.00001 0.00090 0.00012
F8 -0.00020 0.00055 0.00031
F9 0.00062 0.00046 0.00143
F10 0.00012 -0.00119 -0.00013
F11 -0.00245 -0.00089 0.00048
F12 -0.00006 0.00027 -0.00149
F13 0.00057 -0.00344 -0.00028
F14 -0.00069 0.00005 -0.00095
F15 -0.00025 -0.00112 0.00142
F16 -0.01634 -0.00595 0.02567
F17 0.00069 -0.00013 0.00009
F18 -0.00033 0.00125 0.00036
F19 -0.00493 0.00504 0.00981
F20 0.06921 -0.00883 0.02543
F21 -0.00025 -0.00109 -0.00079
F22 0.00292 -0.00849 -0.00996
F23 -0.00737 0.00560 -0.00574
F24 -0.00140 -0.00012 0.00111
F25 -0.00030 -0.00058 0.00046
F26 -0.02523 0.01063 -0.01760
F27 -0.00060 -0.00069 0.00005
F28 -0.00074 0.00168 -0.00121
F29 0.00005 -0.00003 -0.00041
F30 0.00135 -0.00111 0.00040
F31 0.00153 0.00099 -0.00301
F32 -0.00115 -0.00108 0.00038
F33 -0.00017 0.00037 -0.00039
F34 -0.00104 -0.00022 -0.00063
F35 -0.00005 0.00035 0.00006
F36 -0.00119 0.00008 -0.00049
F37 0.00146 0.00197 0.00007
F38 0.00023 -0.00038 0.00001
Ge1 0.00266 -0.00210 -0.00119
Ge2 0.00018 -0.00028 0.00093
Ge3 0.00423 0.00048 -0.00192
Ge4 -0.02745 0.00139 -0.00935
Ge5 -0.00169 0.00258 -0.00017
Ge6 0.00080 -0.00137 0.00100
La1 -0.01133 -0.00239 -0.01318
La2 -0.00300 0.00210 0.00003
Yb1 -0.00170 0.00232 0.00226
Yb2 0.00221 -0.00277 0.00064
Yb3 0.00063 -0.00014 0.00142
Yb4 0.01232 0.00068 -0.00056

F20 moved by 0.00271 0.01475 0.00000; energy -124361.973301
F1 -0.00014 0.00026 0.00132
F2 0.00018 0.00046 -0.00014
F3 -0.00023 0.00145 0.00028
F4 -0.00058 0.00105 -0.00067
F5 0.00092 0.03077 -0.01933
F6 -0.00035 0.00046 0.00122
F7 -0.00079 0.00117 0.00024
F8 -0.00014 0.00082 0.00046
F9 0.00064 0.00044 0.00075
F10 -0.00008 -0.00102 -0.00018
F11 0.00021 -0.00057 0.00062
F12 0.00019 0.00015 -0.00079
F13 0.00045 0.00234 0.00009
F14 -0.00043 0.00005 -0.00071
F15 0.00110 0.00089 0.00009
F16 0.00812 -0.00462 -0.01004
F17 -0.00008 0.00029 -0.00042
F18 0.00019 0.00099 0.00010
F19 -0.00456 -0.00016 0.00372
F20 -0.00408 -0.07869 0.04760
F21 0.00031 0.00027 -0.00104
F22 0.00324 0.00616 0.02147
F23 -0.00226 -0.00117 -0.00324
F24 0.00025 -0.00075 0.00133
F25 0.00031 0.00015 -0.00028
F26 -0.00415 -0.00403 -0.00198
F27 -0.00075 -0.00129 -0.00028
F28 0.00016 -0.00006 0.00142
F29 0.00011 0.00059 -0.00019
F30 0.00175 0.00796 -0.00339
F31 -0.00087 -0.00130 -0.00301
F32 -0.00003 -0.00133 -0.00025
F33 0.00015 0.00018 -0.00021
F34 0.00049 -0.00045 0.00028
F35 0.00102 0.00161 0.00025
F36 0.00032 -0.00018 -0.00102
F37 -0.00031 0.00097 -0.00319
F38 0.00009 0.00031 0.00017
Ge1 0.00095 -0.00244 -0.00122
Ge2 0.00010 -0.00049 0.00025
Ge3 -0.00052 0.00194 0.00092
Ge4 0.00033 0.04639 -0.05486
Ge5 -0.00131 -0.00516 0.00561
Ge6 0.00016 -0.00133 -0.00165
La1 0.00702 0.00796 0.01744
La2 -0.00341 -0.01334 0.00005
Yb1 -0.00103 0.00209 0.00151
Yb2 -0.00030 -0.00104 0.00060
Yb3 0.00111 -0.00002 0.00071
Yb4 -0.00347 0.00124 -0.00040

F20 moved by -0.00271 -0.01475 0.00000; energy -124361.973310
F1 0.00015 -0.00047 0.00076
F2 0.00025 -0.00031 0.00100
F3 -0.00015 -0.00083 0.00013
F4 -0.00025 -0.00005 -0.00078
F5 -0.00072 -0.03097 0.02141
F6 0.00068 -0.00036 -0.00069
F7 0.00089 -0.00064 -0.00102
F8 -0.00030 -0.00022 0.00081
F9 0.00102 0.00088 0.00033
F10 -0.00004 -0.00123 0.00009
F11 -0.00016 -0.00031 0.00058
F12 0.00038 0.00002 -0.00126
F13 -0.00008 -0.00347 -0.00111
F14 -0.00029 -0.00002 -0.00004
F15 -0.00081 -0.00167 0.00051
F16 -0.00751 0.00429 0.00939
F17 0.00086 -0.00099 0.00060
F18 0.00043 -0.00064 -0.00007
F19 0.00621 -0.00011 -0.00531
F20 0.00412 0.07757 -0.04690
F21 -0.00021 -0.00060 -0.00011
F22 -0.00404 -0.00805 -0.02066
F23 0.00320 -0.00027 0.00244
F24 -0.00010 0.00106 0.00056
F25 -0.00106 -0.00108 0.00043
F26 0.00401 0.00352 0.00172
F27 -0.00063 -0.00041 0.00016
F28 -0.00060 0.00125 0.00081
F29 0.00005 -0.00019 0.00001
F30 -0.00041 -0.00734 0.00076
F31 0.00036 0.00181 0.00047
F32 0.00023 0.00067 0.00033
F33 -0.00017 0.00028 0.00004
F34 0.00020 -0.00010 0.00125
F35 0.00056 -0.00060 -0.00012
F36 0.00012 0.00045 -0.00189
F37 0.00021 0.00000 0.00185
F38 -0.00005 -0.00080 0.00076
Ge1 -0.00111 0.00046 0.00054
Ge2 -0.00003 0.00033 -0.00136
Ge3 -0.00217 -0.00103 0.00123
Ge4 0.00043 -0.04409 0.05429
Ge5 0.00048 0.00738 -0.00256
Ge6 0.00070 -0.00094 -0.00090
La1 -0.00740 -0.00801 -0.01726
La2 0.00295 0.01191 0.00044
Yb1 -0.00101 0.00190 0.00008
Yb2 -0.00134 0.00124 -0.00148
Yb3 0.00084 0.00013 0.00000
Yb4 0.00133 0.00063 -0.00025

F20 moved by 0.00457 -0.00043 0.01428; energy -124361.971675
F1 0.00075 -0.00058 -0.00528
F2 0.00163 0.00117 0.00472
F3 0.00004 -0.00231 -0.00030
F4 -0.00300 0.00064 0.00372
F5 -0.00432 -0.02809 0.00610
F6 -0.00765 0.00277 0.01692
F7 -0.00197 0.00057 -0.00188
F8 -0.00041 -0.00087 0.00245
F9 0.00136 0.00054 0.00481
F10 -0.00058 -0.00084 0.00144
F11 0.00809 0.00144 0.00127
F12 0.00065 0.00001 0.00115
F13 0.00013 0.00823 -0.00166
F14 0.00084 -0.00012 0.00298
F15 -0.00061 -0.00110 -0.00385
F16 -0.03213 -0.00685 0.01518
F17 0.00126 -0.00106 0.00014
F18 -0.00017 0.00206 0.00006
F19 -0.01543 0.00634 0.00503
F20 -0.04442 0.05825 -0.29795
F21 -0.00114 -0.00097 0.00297
F22 0.00724 0.02889 0.03447
F23 0.01444 -0.01256 0.00143
F24 0.00048 0.00261 -0.00095
F25 -0.00173 -0.00061 -0.00073
F26 0.03460 -0.01268 0.01316
F27 -0.00152 -0.00092 0.00251
F28 0.00166 -0.00352 0.00986
F29 -0.00020 0.00080 0.00191
F30 0.00036 -0.00190 -0.00875
F31 0.00013 -0.00372 0.00763
F32 0.00018 -0.00081 -0.00008
F33 0.00066 -0.00023 0.00183
F34 0.00156 -0.00074 0.00579
F35 0.00317 0.00046 -0.00099
F36 -0.00085 0.00061 -0.00914
F37 -0.00354 -0.00936 0.00216
F38 -0.00094 -0.00054 0.00412
Ge1 -0.00167 -0.00142 0.00505
Ge2 -0.00079 0.00128 -0.00825
Ge3 0.00289 -0.00083 0.00342
Ge4 0.02671 -0.04359 0.17013
Ge5 0.00094 0.00457 0.00429
Ge6 -0.00137 -0.00042 -0.01103
La1 0.01279 0.00604 0.02833
La2 0.00510 -0.00403 0.00326
Yb1 0.00248 0.00159 -0.01320
Yb2 -0.00492 0.00563 -0.00169
Yb3 0.00322 -0.00056 -0.00863
Yb4 -0.00400 0.00670 0.00604

F20 moved by -0.00457 0.00043 -0.01428; energy -124361.971724
F1 -0.00075 0.00037 0.00743
F2 -0.00122 -0.00104 -0.00394
F3 -0.00042 0.00291 0.00070
F4 0.00219 0.00038 -0.00523
F5 0.00441 0.02887 -0.00500
F6 0.00818 -0.00273 -0.01676
F7 0.00213 -0.00008 0.00108
F8 -0.00003 0.00150 -0.00120
F9 0.00029 0.00078 -0.00373
F10 0.00046 -0.00142 -0.00155
F11 -0.00827 -0.00236 -0.00006
F12 -0.00008 0.00017 -0.00326
F13 0.00025 -0.00959 0.00073
F14 -0.00157 0.00015 -0.00375
F15 0.00096 0.00031 0.00445
F16 0.03230 0.00635 -0.01587
F17 -0.00046 0.00036 0.00007
F18 0.00078 -0.00174 -0.00002
F19 0.01729 -0.00674 -0.00651
F20 0.04398 -0.05167 0.28353
F21 0.00127 0.00062 -0.00419
F22 -0.00787 -0.02980 -0.03300
F23 -0.01383 0.01144 -0.00216
F24 -0.00032 -0.00229 0.00283
F25 0.00097 -0.00032 0.00092
F26 -0.03385 0.01179 -0.01312
F27 0.00016 -0.00077 -0.00265
F28 -0.00215 0.00480 -0.00773
F29 0.00035 -0.00043 -0.00211
F30 0.00094 0.00213 0.00638
F31 -0.00067 0.00424 -0.01028
F32 -0.00001 0.00017 0.00019
F33 -0.00067 0.00071 -0.00203
F34 -0.00087 0.00020 -0.00432
F35 -0.00163 0.00056 0.00110
F36 0.00129 -0.00035 0.00631
F37 0.00356 0.01058 -0.00348
F38 0.00099 0.00006 -0.00320
Ge1 0.00149 -0.00055 -0.00572
Ge2 0.00088 -0.00142 0.00724
Ge3 -0.00545 0.00172 -0.00142
Ge4 -0.02428 0.03827 -0.15165
Ge5 -0.00179 -0.00232 -0.00156
Ge6 0.00223 -0.00189 0.00856
La1 -0.01471 -0.00723 -0.03198
La2 -0.00563 0.00250 -0.00253
Yb1 -0.00461 0.00242 0.01497
Yb2 0.00335 -0.00551 0.00075
Yb3 -0.00129 0.00067 0.00943
Yb4 0.00174 -0.00482 -0.00666

F21 moved by 0.01500 -0.00001 0.00000; energy -124361.973300
F1 0.00002 0.00030 0.00217
F2 0.00338 -0.00013 0.00298
F3 0.00882 0.00934 0.00665
F4 -0.00468 -0.00287 0.00346
F5 0.00304 0.00329 -0.00167
F6 0.00165 -0.00006 -0.00116
F7 -0.00502 0.00003 -0.00072
F8 -0.00018 -0.00153 0.00090
F9 -0.00059 0.00106 -0.00070
F10 0.00664 -0.00228 0.01534
F11 -0.00063 -0.00032 0.00126
F12 0.00020 0.00035 -0.00131
F13 0.00019 -0.00013 -0.00087
F14 -0.00066 -0.00014 -0.00018
F15 -0.01133 0.00709 0.00050
F16 -0.00249 0.00824 -0.00637
F17 0.00004 -0.00032 -0.00015
F18 0.00035 0.00075 0.00050
F19 0.00157 -0.00021 -0.00083
F20 0.00056 -0.00003 -0.00032
F21 -0.07812 0.03514 0.00387
F22 0.00024 -0.00475 0.00014
F23 0.00026 -0.00073 -0.00047
F24 -0.00062 -0.00511 0.00053
F25 0.00011 -0.00049 -0.00017
F26 0.00687 -0.00118 -0.00089
F27 -0.00271 -0.00136 0.00062
F28 -0.00023 0.00045 0.00133
F29 0.00477 0.00712 -0.00957
F30 0.00080 0.00012 -0.00539
F31 0.00460 0.00295 -0.00169
F32 0.00007 -0.00097 0.00023
F33 0.00105 -0.00034 -0.00034
F34 0.01705 -0.02233 -0.00499
F35 0.00677 -0.00006 -0.00017
F36 0.00158 0.00025 0.00471
F37 0.00000 0.00008 -0.00114
F38 0.00032 -0.00002 -0.00032
Ge1 -0.00077 -0.00528 -0.00223
Ge2 -0.00688 0.00024 -0.00443
Ge3 -0.00186 0.00029 -0.00107
Ge4 -0.00742 -0.00330 0.00477
Ge5 -0.00099 0.00069 0.00428
Ge6 -0.00154 0.00077 -0.00127
La1 -0.00025 0.00014 0.00175
La2 0.01136 -0.00624 -0.00120
Yb1 0.01764 -0.00581 -0.00538
Yb2 -0.00071 0.00040 -0.00126
Yb3 0.00486 -0.00264 0.00007
Yb4 0.02291 -0.01047 0.00019

F21 moved by -0.01500 0.00001 0.00000; energy -124361.973296
F1 0.00009 -0.00057 -0.00012
F2 -0.00290 0.00028 -0.00206
F3 -0.00949 -0.00899 -0.00643
F4 0.00374 0.00397 -0.00481
F5 -0.00283 -0.00242 0.00298
F6 -0.00118 0.00018 0.00154
F7 0.00512 0.00048 -0.00006
F8 -0.00027 0.00213 0.00038
F9 0.00224 0.00029 0.00179
F10 -0.00686 0.00002 -0.01514
F11 0.00066 -0.00056 -0.00006
F12 0.00038 -0.00020 -0.00069
F13 0.00018 -0.00099 -0.00013
F14 0.00001 0.00015 -0.00050
F15 0.01181 -0.00804 0.00047
F16 0.00288 -0.00868 0.00586
F17 0.00081 -0.00037 0.00032
F18 0.00029 -0.00050 -0.00044
F19 0.00008 -0.00011 -0.00076
F20 -0.00004 -0.00044 0.00234
F21 0.07913 -0.03644 -0.00443
F22 -0.00106 0.00290 0.00038
F23 0.00092 -0.00060 -0.00054
F24 0.00076 0.00551 0.00135
F25 -0.00103 -0.00043 0.00035
F26 -0.00677 0.00060 0.00071
F27 0.00131 -0.00047 -0.00080
F28 -0.00017 0.00071 0.00084
F29 -0.00464 -0.00681 0.00956
F30 0.00051 0.00022 0.00280
F31 -0.00499 -0.00238 -0.00080
F32 0.00019 0.00023 -0.00015
F33 -0.00103 0.00080 0.00022
F34 -0.01648 0.02229 0.00675
F35 -0.00520 0.00107 0.00028
F36 -0.00108 -0.00005 -0.00765
F37 -0.00008 0.00087 -0.00016
F38 -0.00026 -0.00045 0.00126
Ge1 0.00059 0.00338 0.00159
Ge2 0.00699 -0.00040 0.00324
Ge3 -0.00082 0.00063 0.00325
Ge4 0.00791 0.00470 -0.00586
Ge5 0.00009 0.00155 -0.00126
Ge6 0.00238 -0.00305 -0.00128
La1 -0.00027 -0.00048 -0.00168
La2 -0.01160 0.00436 0.00143
Yb1 -0.01951 0.00973 0.00711
Yb2 -0.00133 0.00002 0.00044
Yb3 -0.00294 0.00269 0.00058
Yb4 -0.02623 0.01366 -0.00202

F21 moved by 0.00271 0.01475 0.00000; energy -124361.973268
F1 0.00005 0.00028 0.00275
F2 -0.00217 -0.00165 -0.00310
F3 0.00542 -0.00039 0.00393
F4 0.00044 0.01317 -0.00910
F5 -0.00109 -0.00530 0.00046
F6 -0.00442 0.00084 0.00502
F7 0.00384 0.00271 0.00084
F8 -0.00023 0.00071 0.00072
F9 0.00251 0.00042 0.00283
F10 -0.00003 -0.00530 -0.00221
F11 0.00044 -0.00057 0.00046
F12 0.00078 0.00150 -0.00182
F13 0.00006 -0.00165 -0.00009
F14 -0.00058 0.00044 -0.00101
F15 0.00382 -0.01035 0.00754
F16 0.01463 0.01697 -0.01557
F17 0.00091 -0.00030 0.00052
F18 0.00035 -0.00090 0.00009
F19 0.00057 -0.00027 -0.00061
F20 0.00121 0.00007 -0.00036
F21 0.02175 -0.08808 -0.00410
F22 0.00044 0.00596 0.00046
F23 0.00035 0.00022 -0.00047
F24 0.00005 0.00446 0.00088
F25 -0.00092 -0.00041 0.00045
F26 -0.00400 0.00018 0.00005
F27 0.00055 0.00556 0.00204
F28 -0.00033 0.00088 0.00099
F29 0.00408 -0.00109 -0.00756
F30 0.00051 0.00054 0.00329
F31 0.00233 0.00044 -0.00128
F32 0.00034 0.00055 0.00018
F33 -0.00032 0.00133 -0.00004
F34 -0.01946 0.01085 0.00492
F35 -0.00403 0.00208 0.00053
F36 -0.00021 -0.00024 -0.00494
F37 0.00009 0.00162 -0.00013
F38 0.00022 -0.00020 0.00008
Ge1 -0.00224 -0.00747 -0.00206
Ge2 -0.00012 0.00284 0.00113
Ge3 -0.00164 0.00096 0.00057
Ge4 -0.00748 0.00051 0.00219
Ge5 -0.00015 0.00126 -0.00126
Ge6 0.00185 -0.00298 -0.00110
La1 0.00036 -0.00054 -0.00147
La2 -0.00266 0.01215 0.00317
Yb1 -0.00355 0.02080 0.01007
Yb2 -0.00098 -0.00078 -0.00131
Yb3 -0.00332 -0.00753 0.00518
Yb4 -0.00803 0.02573 -0.00173

F21 moved by -0.00271 -0.01475 0.00000; energy -124361.973271
F1 0.00006 -0.00052 -0.00066
F2 0.00263 0.00184 0.00401
F3 -0.00588 0.00101 -0.00357
F4 -0.00127 -0.01252 0.00798
F5 0.00123 0.00616 0.00092
F6 0.00484 -0.00069 -0.00457
F7 -0.00379 -0.00221 -0.00164
F8 -0.00021 -0.00008 0.00054
F9 -0.00084 0.00092 -0.00175
F10 -0.00029 0.00312 0.00196
F11 -0.00040 -0.00031 0.00074
F12 -0.00022 -0.00133 -0.00019
F13 0.00031 0.00054 -0.00091
F14 -0.00004 -0.00044 0.00040
F15 -0.00325 0.00938 -0.00693
F16 -0.01381 -0.01690 0.01445
F17 -0.00004 -0.00038 -0.00035
F18 0.00031 0.00114 -0.00003
F19 0.00107 -0.00004 -0.00099
F20 -0.00067 -0.00055 0.00237
F21 -0.02173 0.08797 0.00358
F22 -0.00127 -0.00778 0.00007
F23 0.00086 -0.00148 -0.00055
F24 0.00010 -0.00420 0.00104
F25 -0.00002 -0.00050 -0.00027
F26 0.00401 -0.00079 -0.00016
F27 -0.00194 -0.00734 -0.00219
F28 -0.00008 0.00028 0.00118
F29 -0.00399 0.00152 0.00744
F30 0.00080 -0.00021 -0.00588
F31 -0.00282 0.00003 -0.00119
F32 -0.00005 -0.00128 -0.00009
F33 0.00034 -0.00086 -0.00008
F34 0.01983 -0.01141 -0.00362
F35 0.00569 -0.00107 -0.00042
F36 0.00058 0.00053 0.00185
F37 -0.00017 -0.00068 -0.00116
F38 -0.00015 -0.00026 0.00086
Ge1 0.00211 0.00546 0.00142
Ge2 0.00028 -0.00302 -0.00225
Ge3 -0.00104 -0.00003 0.00162
Ge4 0.00797 0.00106 -0.00337
Ge5 -0.00077 0.00097 0.00429
Ge6 -0.00103 0.00069 -0.00144
La1 -0.00087 0.00021 0.00152
La2 0.00276 -0.01431 -0.00316
Yb1 0.00134 -0.01692 -0.00795
Yb2 -0.00115 0.00112 0.00041
Yb3 0.00532 0.00755 -0.00462
Yb4 0.00537 -0.02337 0.00137

F21 moved by 0.00457 -0.00043 0.01428; energy -124361.972759
F1 0.00019 0.00037 0.00454
F2 -0.00055 -0.00263 -0.00486
F3 0.00866 0.00831 0.00271
F4 0.00138 -0.00382 -0.00503
F5 -0.00125 -0.00042 -0.00018
F6 -0.00950 0.00153 0.01136
F7 0.00030 0.00128 -0.00111
F8 0.00002 -0.00183 0.00092
F9 0.00412 0.00074 0.00762
F10 0.02308 -0.00612 0.02283
F11 -0.00004 -0.00045 0.00289
F12 -0.00050 0.00075 -0.00657
F13 -0.00036 -0.00080 0.00139
F14 0.00071 -0.00026 0.00198
F15 -0.00505 0.00922 0.03256
F16 -0.01037 -0.01073 0.00172
F17 0.00039 -0.00012 0.00150
F18 0.00073 -0.00007 0.00216
F19 0.00133 -0.00035 0.00128
F20 0.00052 -0.00067 0.00419
F21 -0.01988 0.00722 -0.15076
F22 -0.00055 0.00015 -0.00121
F23 0.00009 -0.00032 0.00125
F24 -0.00029 -0.00596 -0.00006
F25 -0.00045 -0.00042 0.00136
F26 0.00760 -0.00164 -0.00214
F27 0.00128 0.00617 -0.00083
F28 -0.00057 0.00076 0.00251
F29 -0.00948 -0.00934 0.00541
F30 0.00008 0.00065 0.00149
F31 0.00149 0.00292 -0.00734
F32 0.00050 -0.00031 0.00186
F33 -0.00112 0.00069 -0.00041
F34 -0.00290 0.00011 -0.01324
F35 0.00065 0.00088 -0.00039
F36 0.00278 -0.00030 0.00849
F37 -0.00013 0.00105 0.00070
F38 -0.00064 -0.00057 0.00356
Ge1 -0.00189 -0.00472 0.00300
Ge2 -0.00949 0.00240 0.00295
Ge3 -0.00478 0.00139 -0.01245
Ge4 0.00216 0.00102 0.00637
Ge5 0.00072 0.00040 -0.00614
Ge6 0.00119 -0.00025 -0.00067
La1 0.00166 -0.00093 -0.01039
La2 0.00229 -0.00065 0.02132
Yb1 0.00262 0.01150 0.03654
Yb2 -0.00187 -0.00011 -0.00727
Yb3 0.00253 0.00253 0.00136
Yb4 0.01257 -0.00829 0.03320

F21 moved by -0.00457 0.00043 -0.01428; energy -124361.972773
F1 -0.00010 -0.00064 -0.00244
F2 0.00093 0.00274 0.00562
F3 -0.00924 -0.00790 -0.00234
F4 -0.00224 0.00495 0.00352
F5 0.00135 0.00120 0.00159
F6 0.00970 -0.00139 -0.01072
F7 -0.00012 -0.00075 0.00036
F8 -0.00045 0.00241 0.00033
F9 -0.00242 0.00061 -0.00645
F10 -0.02246 0.00368 -0.02198
F11 0.00010 -0.00043 -0.00169
F12 0.00108 -0.00059 0.00455
F13 0.00075 -0.00035 -0.00239
F14 -0.00135 0.00026 -0.00267
F15 0.00601 -0.01088 -0.03322
F16 0.01094 0.01029 -0.00216
F17 0.00046 -0.00058 -0.00132
F18 -0.00009 0.00029 -0.00210
F19 0.00030 0.00003 -0.00285
F20 0.00000 0.00019 -0.00211
F21 0.02211 -0.01013 0.14957
F22 -0.00029 -0.00187 0.00174
F23 0.00108 -0.00099 -0.00225
F24 0.00045 0.00646 0.00202
F25 -0.00048 -0.00051 -0.00117
F26 -0.00775 0.00106 0.00206
F27 -0.00260 -0.00783 0.00061
F28 0.00016 0.00042 -0.00037
F29 0.00946 0.00957 -0.00562
F30 0.00124 -0.00033 -0.00393
F31 -0.00204 -0.00245 0.00482
F32 -0.00023 -0.00040 -0.00178
F33 0.00111 -0.00021 0.00027
F34 0.00404 -0.00108 0.01434
F35 0.00084 0.00015 0.00052
F36 -0.00238 0.00054 -0.01162
F37 0.00005 -0.00008 -0.00197
F38 0.00070 0.00009 -0.00262
Ge1 0.00171 0.00272 -0.00370
Ge2 0.00951 -0.00251 -0.00392
Ge3 0.00209 -0.00048 0.01456
Ge4 -0.00151 0.00051 -0.00760
Ge5 -0.00163 0.00187 0.00908
Ge6 -0.00032 -0.00203 -0.00180
La1 -0.00216 0.00053 0.01033
La2 -0.00256 -0.00109 -0.02109
Yb1 -0.00547 -0.00608 -0.03187
Yb2 -0.00017 0.00053 0.00642
Yb3 -0.00065 -0.00252 -0.00060
Yb4 -0.01743 0.01295 -0.03592

F22 moved by 0.01500 -0.00001 0.00000; energy -124361.973424
F1 0.00115 -0.00027 0.00106
F2 0.00000 0.00083 0.00083
F3 0.00124 -0.00026 0.00025
F4 0.00069 -0.00306 -0.00468
F5 -0.00187 0.00107 0.00110
F6 0.00021 -0.00004 0.00056
F7 0.00870 -0.00420 0.00109
F8 0.00008 0.00182 0.00095
F9 0.00077 0.00068 0.00041
F10 -0.00050 -0.00110 -0.00015
F11 0.00025 -0.00044 0.00061
F12 0.00169 0.00004 -0.00089
F13 0.00014 -0.00025 -0.00043
F14 -0.00070 0.00013 -0.00057
F15 0.00035 0.00031 0.00007
F16 0.02082 0.01606 0.00409
F17 0.00046 -0.00032 0.00019
F18 0.00029 0.00022 -0.00003
F19 0.00029 -0.00002 -0.00078
F20 -0.00307 0.00412 0.01023
F21 0.00067 0.00059 -0.00093
F22 -0.06148 -0.02896 -0.01047
F23 0.00090 -0.00105 0.00021
F24 0.00218 -0.00011 0.00098
F25 -0.00055 -0.00041 -0.00004
F26 0.01285 -0.02118 -0.00766
F27 -0.00023 -0.00077 -0.00077
F28 -0.00016 0.00033 0.00340
F29 0.00037 0.00004 -0.00014
F30 0.00012 0.00027 -0.00137
F31 -0.00609 0.00348 -0.00323
F32 0.00015 -0.00038 -0.00006
F33 0.00141 0.00045 -0.00001
F34 0.00174 -0.00078 0.00113
F35 0.00775 0.00614 -0.00200
F36 0.00067 0.00008 -0.00187
F37 -0.00017 0.00025 -0.00055
F38 0.00006 -0.00022 0.00043
Ge1 -0.01075 -0.00038 -0.00014
Ge2 0.00033 -0.00123 -0.00048
Ge3 -0.00124 0.00059 0.00169
Ge4 0.03240 0.03520 0.01005
Ge5 -0.00008 0.00093 0.00157
Ge6 -0.00066 -0.00244 -0.00352
La1 -0.00068 -0.00031 -0.00255
La2 0.00654 -0.00889 0.00088
Yb1 -0.00223 0.00198 0.00139
Yb2 -0.00104 0.00010 -0.00085
Yb3 -0.00085 0.00030 0.00189
Yb4 -0.01290 0.00109 -0.00091

F22 moved by -0.01500 0.00001 0.00000; energy -124361.973440
F1 -0.00113 0.00006 0.00097
F2 0.00043 -0.00067 0.00002
F3 -0.00162 0.00088 0.00016
F4 -0.00151 0.00413 0.00327
F5 0.00201 -0.00022 0.00027
F6 0.00011 0.00014 -0.00003
F7 -0.00883 0.00489 -0.00195
F8 -0.00051 -0.00119 0.00032
F9 0.00089 0.00064 0.00068
F10 0.00039 -0.00115 0.00005
F11 -0.00020 -0.00043 0.00060
F12 -0.00111 0.00014 -0.00115
F13 0.00023 -0.00088 -0.00056
F14 -0.00002 -0.00009 -0.00017
F15 -0.00002 -0.00113 0.00052
F16 -0.02089 -0.01706 -0.00478
F17 0.00034 -0.00038 0.00000
F18 0.00033 0.00012 0.00005
F19 0.00133 -0.00029 -0.00080
F20 0.00373 -0.00450 -0.00802
F21 -0.00055 -0.00096 -0.00022
F22 0.06003 0.02678 0.01102
F23 0.00006 -0.00037 -0.00101
F24 -0.00203 0.00043 0.00089
F25 -0.00023 -0.00053 0.00020
F26 -0.01275 0.02015 0.00733
F27 -0.00114 -0.00092 0.00067
F28 -0.00027 0.00086 -0.00114
F29 -0.00021 0.00035 -0.00003
F30 0.00119 0.00007 -0.00117
F31 0.00562 -0.00277 0.00060
F32 0.00005 -0.00027 0.00014
F33 -0.00142 0.00002 -0.00016
F34 -0.00104 0.00022 0.00043
F35 -0.00603 -0.00493 0.00205
F36 -0.00023 0.00019 -0.00107
F37 0.00007 0.00072 -0.00073
F38 -0.00003 -0.00027 0.00053
Ge1 0.01057 -0.00163 -0.00051
Ge2 -0.00026 0.00104 -0.00062
Ge3 -0.00145 0.00031 0.00048
Ge4 -0.03104 -0.03280 -0.01089
Ge5 -0.00074 0.00131 0.00138
Ge6 0.00150 0.00015 0.00090
La1 0.00015 -0.00006 0.00251
La2 -0.00690 0.00710 -0.00027
Yb1 0.00017 0.00203 0.00016
Yb2 -0.00060 0.00010 -0.00003
Yb3 0.00280 -0.00021 -0.00122
Yb4 0.01077 0.00087 0.00030

F22 moved by 0.00271 0.01475 0.00000; energy -124361.971585
F1 0.00045 0.00006 -0.00171
F2 0.00405 0.00538 0.00648
F3 0.00039 0.00569 0.00053
F4 -0.00933 0.00261 0.01160
F5 0.00583 0.01628 0.00104
F6 -0.00048 0.00011 0.00149
F7 -0.00970 -0.00051 -0.00204
F8 0.00055 0.00305 0.00049
F9 0.00084 0.00060 0.00097
F10 0.00092 0.00004 -0.00006
F11 0.00054 -0.00037 0.00071
F12 0.00047 -0.00039 0.00026
F13 0.00035 0.00202 -0.00083
F14 0.00004 -0.00013 0.00075
F15 -0.00626 0.00891 -0.00356
F16 0.02718 0.01296 0.00408
F17 -0.00028 -0.00029 -0.00059
F18 0.00025 0.00139 0.00012
F19 -0.00040 0.00027 0.00034
F20 0.00711 0.00640 0.03071
F21 -0.00361 0.00756 0.00191
F22 -0.03706 -0.30093 -0.05913
F23 0.00177 -0.00271 0.00006
F24 0.00044 -0.00573 0.00061
F25 0.00024 -0.00040 -0.00057
F26 -0.02663 0.01946 0.00887
F27 -0.00023 -0.00312 -0.00083
F28 -0.00005 0.00007 0.00343
F29 -0.00064 0.00187 0.00040
F30 0.00093 0.00044 -0.00900
F31 0.00185 0.03727 -0.02737
F32 -0.00014 -0.00136 0.00025
F33 0.00027 -0.00006 0.00014
F34 -0.00086 -0.00007 -0.00097
F35 0.01487 0.00477 -0.00294
F36 -0.00057 0.00056 -0.00030
F37 -0.00046 -0.00170 -0.00101
F38 -0.00029 0.00000 0.00088
Ge1 -0.00329 0.00043 0.00051
Ge2 -0.00080 -0.00975 0.00114
Ge3 -0.00038 0.00022 -0.00079
Ge4 0.03139 0.18154 0.04008
Ge5 -0.00077 0.00026 0.00653
Ge6 -0.00088 -0.00093 -0.00418
La1 -0.00268 -0.00035 -0.00726
La2 -0.00018 0.01314 0.00229
Yb1 -0.00153 -0.00014 0.00090
Yb2 -0.00130 0.00127 0.00003
Yb3 0.00507 0.00225 -0.00423
Yb4 0.00300 -0.00796 -0.00025

F22 moved by -0.00271 -0.01475 0.00000; energy -124361.971511
F1 -0.00043 -0.00028 0.00374
F2 -0.00352 -0.00518 -0.00549
F3 -0.00077 -0.00508 -0.00013
F4 0.00832 -0.00171 -0.01281
F5 -0.00556 -0.01517 0.00027
F6 0.00080 0.00000 -0.00095
F7 0.00975 0.00090 0.00124
F8 -0.00101 -0.00254 0.00077
F9 0.00082 0.00073 0.00013
F10 -0.00105 -0.00229 -0.00001
F11 -0.00049 -0.00050 0.00050
F12 0.00011 0.00055 -0.00230
F13 0.00002 -0.00313 -0.00017
F14 -0.00075 0.00015 -0.00149
F15 0.00640 -0.00953 0.00402
F16 -0.02716 -0.01351 -0.00470
F17 0.00107 -0.00042 0.00077
F18 0.00037 -0.00104 -0.00010
F19 0.00201 -0.00057 -0.00191
F20 -0.00654 -0.00663 -0.02880
F21 0.00359 -0.00776 -0.00297
F22 0.04033 0.31926 0.06658
F23 -0.00080 0.00128 -0.00085
F24 -0.00030 0.00602 0.00127
F25 -0.00100 -0.00054 0.00072
F26 0.02713 -0.02018 -0.00921
F27 -0.00113 0.00143 0.00071
F28 -0.00039 0.00112 -0.00125
F29 0.00079 -0.00148 -0.00056
F30 0.00038 -0.00013 0.00632
F31 -0.00238 -0.03770 0.02574
F32 0.00033 0.00072 -0.00016
F33 -0.00034 0.00051 -0.00032
F34 0.00152 -0.00044 0.00252
F35 -0.01294 -0.00370 0.00296
F36 0.00099 -0.00028 -0.00264
F37 0.00036 0.00264 -0.00028
F38 0.00032 -0.00050 0.00007
Ge1 0.00306 -0.00233 -0.00118
Ge2 0.00085 0.00962 -0.00239
Ge3 -0.00230 0.00066 0.00295
Ge4 -0.03482 -0.20258 -0.04835
Ge5 -0.00006 0.00200 -0.00352
Ge6 0.00179 -0.00125 0.00168
La1 0.00214 -0.00006 0.00720
La2 -0.00057 -0.01175 -0.00184
Yb1 -0.00049 0.00405 0.00061
Yb2 -0.00035 -0.00103 -0.00090
Yb3 -0.00308 -0.00208 0.00489
Yb4 -0.00502 0.00971 -0.00040

F22 moved by 0.00457 -0.00043 0.01428; energy -124361.973302
F1 0.00038 -0.00021 0.00128
F2 0.00001 0.00004 -0.00016
F3 0.00021 0.00031 -0.00038
F4 -0.00475 0.00563 0.00221
F5 -0.00009 0.00262 -0.00127
F6 -0.00038 0.00017 0.00275
F7 0.00502 -0.00234 -0.00096
F8 0.00012 0.00249 0.00178
F9 0.00099 0.00059 0.00198
F10 -0.00085 -0.00086 0.00020
F11 0.00056 -0.00027 0.00140
F12 0.00057 0.00035 -0.00289
F13 0.00022 -0.00013 0.00018
F14 -0.00036 0.00020 0.00126
F15 -0.00021 0.00056 -0.00058
F16 0.00957 0.00677 -0.00296
F17 0.00118 -0.00037 0.00099
F18 0.00016 0.00056 0.00052
F19 -0.00078 0.00030 0.00035
F20 0.00859 0.01916 0.03366
F21 0.00025 0.00005 -0.00219
F22 -0.02832 -0.05877 -0.07482
F23 0.00180 -0.00185 0.00090
F24 0.00068 -0.00031 0.00039
F25 -0.00113 -0.00046 0.00070
F26 -0.00384 0.00184 -0.00512
F27 -0.00141 -0.00141 0.00017
F28 -0.00019 -0.00025 0.00714
F29 -0.00002 0.00074 0.00005
F30 0.00042 -0.00164 0.00120
F31 -0.00358 -0.01854 0.00313
F32 -0.00013 -0.00051 0.00062
F33 0.00324 0.00054 0.00061
F34 0.00115 -0.00088 -0.00061
F35 0.00097 0.00085 -0.00174
F36 0.00013 0.00023 -0.00125
F37 -0.00026 -0.00022 0.00047
F38 -0.00023 -0.00018 0.00215
Ge1 -0.00367 -0.00081 0.00286
Ge2 -0.00004 0.00078 -0.00212
Ge3 -0.00005 0.00018 -0.00168
Ge4 0.01938 0.05655 0.04341
Ge5 -0.00016 0.00200 -0.00325
Ge6 -0.00297 -0.00347 -0.00657
La1 -0.00319 -0.00088 -0.00981
La2 0.00286 -0.01124 0.00898
Yb1 -0.00032 0.00241 0.00027
Yb2 -0.00086 0.00019 -0.00407
Yb3 0.00283 -0.00068 -0.00156
Yb4 -0.00351 0.00015 0.00237

F22 moved by -0.00457 0.00043 -0.01428; energy -124361.973299
F1 -0.00036 0.00000 0.00081
F2 0.00042 0.00012 0.00099
F3 -0.00059 0.00030 0.00078
F4 0.00384 -0.00453 -0.00365
F5 0.00023 -0.00178 0.00266
F6 0.00072 -0.00008 -0.00225
F7 -0.00497 0.00290 0.00018
F8 -0.00054 -0.00182 -0.00050
F9 0.00067 0.00073 -0.00089
F10 0.00073 -0.00139 -0.00030
F11 -0.00052 -0.00062 -0.00019
F12 0.00000 -0.00017 0.00081
F13 0.00015 -0.00101 -0.00117
F14 -0.00036 -0.00016 -0.00200
F15 0.00054 -0.00137 0.00118
F16 -0.00907 -0.00725 0.00249
F17 -0.00039 -0.00033 -0.00080
F18 0.00046 -0.00023 -0.00050
F19 0.00243 -0.00061 -0.00193
F20 -0.00829 -0.02036 -0.03267
F21 -0.00015 -0.00039 0.00100
F22 0.02767 0.05842 0.07506
F23 -0.00086 0.00044 -0.00169
F24 -0.00052 0.00062 0.00149
F25 0.00036 -0.00048 -0.00053
F26 0.00370 -0.00227 0.00504
F27 0.00002 -0.00029 -0.00028
F28 -0.00026 0.00143 -0.00481
F29 0.00018 -0.00034 -0.00022
F30 0.00088 0.00202 -0.00380
F31 0.00299 0.01887 -0.00573
F32 0.00033 -0.00015 -0.00053
F33 -0.00319 -0.00006 -0.00078
F34 -0.00044 0.00031 0.00212
F35 0.00057 0.00015 0.00186
F36 0.00031 0.00004 -0.00165
F37 0.00017 0.00120 -0.00175
F38 0.00026 -0.00031 -0.00120
Ge1 0.00351 -0.00119 -0.00350
Ge2 0.00012 -0.00097 0.00105
Ge3 -0.00265 0.00073 0.00381
Ge4 -0.01859 -0.05570 -0.04363
Ge5 -0.00067 0.00024 0.00620
Ge6 0.00378 0.00114 0.00398
La1 0.00269 0.00053 0.00985
La2 -0.00327 0.00949 -0.00822
Yb1 -0.00175 0.00161 0.00134
Yb2 -0.00077 0.00001 0.00315
Yb3 -0.00087 0.00077 0.00226
Yb4 0.00139 0.00176 -0.00295

F23 moved by 0.01500 -0.00001 0.00000; energy -124361.973140
F1 0.00358 -0.00949 -0.00950
F2 0.00027 -0.00026 0.00020
F3 -0.00052 -0.00092 -0.00099
F4 -0.00080 0.00037 -0.00001
F5 -0.00001 -0.00134 0.00164
F6 0.00440 -0.00065 -0.01178
F7 -0.00272 0.00046 -0.00089
F8 -0.00075 0.00024 0.00107
F9 0.00288 0.00161 0.00295
F10 -0.00034 -0.00143 0.00029
F11 -0.00811 0.00086 0.00197
F12 0.00015 -0.00008 -0.00189
F13 0.00018 -0.01068 0.00071
F14 0.00455 0.00086 0.00801
F15 -0.00122 -0.00026 0.00054
F16 -0.00197 -0.00040 0.00067
F17 -0.00468 0.00511 -0.00308
F18 0.00004 -0.00915 -0.00015
F19 0.01132 -0.00072 -0.00072
F20 0.00809 -0.00450 0.01338
F21 -0.00028 -0.00036 -0.00097
F22 0.00001 0.00033 0.00156
F23 -0.10024 0.06523 0.00076
F24 0.00133 0.00089 -0.00383
F25 0.00834 -0.00201 -0.00020
F26 0.00278 -0.00085 0.00037
F27 -0.00022 -0.00003 0.00021
F28 -0.00694 0.00393 0.00058
F29 0.00018 -0.00099 -0.00051
F30 0.00243 0.00161 -0.00001
F31 -0.00017 0.00011 -0.00080
F32 0.02540 0.01278 0.01095
F33 -0.00024 0.00081 -0.00070
F34 0.00042 -0.00008 -0.00019
F35 0.00328 0.00003 -0.00088
F36 0.00161 0.00280 -0.00263
F37 0.00647 0.00760 -0.00239
F38 0.00127 -0.00035 -0.00084
Ge1 0.00041 0.00059 0.00978
Ge2 0.00097 0.00074 -0.00054
Ge3 -0.00704 -0.00916 -0.00181
Ge4 -0.00136 0.00310 -0.00936
Ge5 -0.00777 -0.00144 0.00325
Ge6 0.00179 -0.00218 -0.00148
La1 0.03422 -0.03543 -0.01739
La2 0.00025 -0.00063 -0.00158
Yb1 -0.00460 0.00248 0.00321
Yb2 0.02515 -0.01916 0.01132
Yb3 -0.00218 0.00060 -0.00100
Yb4 0.00042 -0.00064 0.00267

F23 moved by -0.01500 0.00001 0.00000; energy -124361.973120
F1 -0.00345 0.00939 0.01169
F2 0.00016 0.00040 0.00064
F3 0.00015 0.00150 0.00139
F4 -0.00005 0.00068 -0.00142
F5 0.00013 0.00215 -0.00027
F6 -0.00398 0.00079 0.01218
F7 0.00284 0.00004 0.00007
F8 0.00031 0.00035 0.00020
F9 -0.00121 -0.00029 -0.00187
F10 0.00019 -0.00081 -0.00037
F11 0.00815 -0.00172 -0.00075
F12 0.00042 0.00023 -0.00015
F13 0.00017 0.00943 -0.00167
F14 -0.00524 -0.00082 -0.00867
F15 0.00153 -0.00055 0.00003
F16 0.00240 -0.00008 -0.00124
F17 0.00542 -0.00585 0.00327
F18 0.00063 0.00945 0.00024
F19 -0.00969 0.00039 -0.00086
F20 -0.00740 0.00391 -0.01112
F21 0.00038 0.00004 -0.00014
F22 -0.00084 -0.00212 -0.00103
F23 0.10187 -0.06593 0.00057
F24 -0.00117 -0.00056 0.00575
F25 -0.00923 0.00109 0.00037
F26 -0.00273 0.00024 -0.00052
F27 -0.00109 -0.00171 -0.00039
F28 0.00648 -0.00279 0.00187
F29 -0.00011 0.00131 0.00032
F30 -0.00112 -0.00125 -0.00249
F31 -0.00033 0.00038 -0.00172
F32 -0.02598 -0.01381 -0.01131
F33 0.00021 -0.00036 0.00056
F34 0.00024 -0.00042 0.00170
F35 -0.00169 0.00098 0.00100
F36 -0.00115 -0.00256 -0.00026
F37 -0.00645 -0.00655 0.00105
F38 -0.00122 -0.00013 0.00177
Ge1 -0.00063 -0.00254 -0.01039
Ge2 -0.00088 -0.00087 -0.00056
Ge3 0.00423 0.01017 0.00393
Ge4 0.00191 -0.00164 0.00817
Ge5 0.00697 0.00365 -0.00031
Ge6 -0.00091 -0.00008 -0.00110
La1 -0.03362 0.03315 0.01628
La2 -0.00071 -0.00082 0.00215
Yb1 0.00257 0.00141 -0.00166
Yb2 -0.02805 0.02110 -0.01345
Yb3 0.00414 -0.00050 0.00171
Yb4 -0.00261 0.00255 -0.00321

F23 moved by 0.00271 0.01475 0.00000; energy -124361.973192
F1 -0.00914 0.00993 0.01444
F2 0.00048 0.00086 0.00108
F3 0.00025 0.00258 0.00147
F4 -0.00014 0.00072 -0.00117
F5 0.00021 0.00217 0.00008
F6 -0.00305 0.00110 0.01212
F7 0.00115 0.00055 0.00197
F8 0.00019 0.00084 -0.00057
F9 0.00080 0.00091 0.00130
F10 -0.00028 -0.00048 -0.00010
F11 0.00752 0.00462 0.00436
F12 0.00006 -0.00013 -0.00073
F13 0.00102 0.01071 -0.00072
F14 -0.00607 -0.00133 -0.01072
F15 0.00041 0.00166 -0.00030
F16 0.00058 -0.00020 -0.00158
F17 0.01558 0.01433 -0.00759
F18 0.00098 0.01077 0.00059
F19 -0.00702 0.00162 -0.00132
F20 -0.00446 -0.00030 -0.00719
F21 -0.00025 0.00081 -0.00036
F22 -0.00068 -0.00261 -0.00064
F23 0.04709 -0.10291 0.00388
F24 0.00033 -0.00361 0.00051
F25 -0.00831 0.00054 0.00066
F26 -0.00080 -0.00005 -0.00079
F27 -0.00104 -0.00236 -0.00023
F28 0.00229 -0.00633 -0.00270
F29 0.00006 0.00188 0.00008
F30 0.00233 0.00109 -0.00010
F31 -0.00038 0.00033 -0.00175
F32 0.00610 -0.00849 0.00338
F33 0.00027 -0.00056 0.00022
F34 0.00049 -0.00054 0.00073
F35 -0.00077 0.00029 0.00129
F36 0.00379 0.00340 -0.00233
F37 -0.00133 -0.00832 -0.00150
F38 0.00052 0.00026 -0.00034
Ge1 0.00222 0.00202 -0.01094
Ge2 -0.00058 -0.00233 -0.00090
Ge3 -0.00659 -0.00501 -0.00267
Ge4 0.00174 -0.00017 0.00551
Ge5 -0.00868 -0.00224 0.00248
Ge6 -0.00084 0.00014 -0.00014
La1 -0.02189 0.03494 0.01355
La2 -0.00125 -0.00304 -0.00116
Yb1 0.00156 0.00104 -0.00257
Yb2 -0.01526 0.04182 -0.01556
Yb3 0.00344 0.00016 0.00287
Yb4 -0.00264 -0.00109 0.00408

F23 moved by -0.00271 -0.01475 0.00000; energy -124361.973215
F1 0.00907 -0.01010 -0.01211
F2 -0.00006 -0.00072 -0.00024
F3 -0.00064 -0.00202 -0.00108
F4 -0.00072 0.00035 -0.00021
F5 -0.00007 -0.00133 0.00130
F6 0.00342 -0.00098 -0.01175
F7 -0.00103 -0.00006 -0.00276
F8 -0.00063 -0.00026 0.00182
F9 0.00087 0.00045 -0.00020
F10 0.00010 -0.00175 0.00003
F11 -0.00757 -0.00561 -0.00327
F12 0.00050 0.00029 -0.00133
F13 -0.00063 -0.01181 -0.00028
F14 0.00552 0.00120 0.00994
F15 0.00015 -0.00275 0.00075
F16 -0.00012 -0.00028 0.00100
F17 -0.01438 -0.01453 0.00749
F18 -0.00040 -0.01055 -0.00056
F19 0.00872 -0.00194 -0.00024
F20 0.00497 -0.00012 0.00924
F21 0.00015 -0.00096 -0.00090
F22 -0.00016 0.00083 0.00116
F23 -0.04560 0.10003 -0.00261
F24 -0.00014 0.00395 0.00136
F25 0.00733 -0.00141 -0.00042
F26 0.00081 -0.00057 0.00067
F27 -0.00035 0.00059 0.00005
F28 -0.00271 0.00747 0.00521
F29 0.00011 -0.00153 -0.00027
F30 -0.00101 -0.00077 -0.00239
F31 -0.00014 0.00016 -0.00076
F32 -0.00581 0.00789 -0.00328
F33 -0.00028 0.00105 -0.00035
F34 0.00022 0.00003 0.00051
F35 0.00235 0.00072 -0.00117
F36 -0.00352 -0.00317 -0.00073
F37 0.00124 0.00928 0.00023
F38 -0.00045 -0.00073 0.00127
Ge1 -0.00241 -0.00393 0.01033
Ge2 0.00068 0.00219 -0.00018
Ge3 0.00391 0.00582 0.00482
Ge4 -0.00119 0.00161 -0.00663
Ge5 0.00774 0.00460 0.00045
Ge6 0.00170 -0.00238 -0.00242
La1 0.02279 -0.03625 -0.01438
La2 0.00075 0.00162 0.00165
Yb1 -0.00354 0.00281 0.00416
Yb2 0.01146 -0.03943 0.01325
Yb3 -0.00148 -0.00010 -0.00220
Yb4 0.00051 0.00309 -0.00396

F23 moved by 0.00457 -0.00043 0.01428; energy -124361.973105
F1 -0.00444 0.00531 -0.00399
F2 0.00081 0.00032 0.00239
F3 -0.00056 0.00051 0.00050
F4 -0.00074 -0.00002 0.00169
F5 0.00018 -0.00104 0.00125
F6 0.00054 0.00027 -0.00178
F7 -0.00035 0.00297 0.00281
F8 -0.00073 -0.00167 0.00135
F9 0.00184 0.00095 0.00196
F10 0.00010 -0.00134 0.00059
F11 -0.00053 0.00194 0.00080
F12 0.00023 0.00015 0.00196
F13 0.00045 -0.00106 -0.00154
F14 0.00235 0.00098 0.00466
F15 0.00024 -0.00094 0.00028
F16 0.00099 -0.00122 0.00174
F17 -0.00568 -0.00413 -0.00164
F18 0.00007 -0.00691 -0.00089
F19 0.00114 0.00000 -0.00219
F20 0.00791 -0.00527 0.00514
F21 -0.00010 -0.00016 0.00100
F22 0.00031 -0.00015 0.00180
F23 -0.03070 0.02456 -0.09845
F24 -0.00336 0.00128 0.00556
F25 0.00547 -0.00146 -0.00186
F26 0.00076 -0.00078 0.00065
F27 -0.00052 -0.00040 0.00095
F28 -0.00515 -0.00140 0.03080
F29 0.00006 -0.00023 0.00054
F30 0.00268 0.00196 -0.00410
F31 0.00026 -0.00043 0.00099
F32 0.01537 0.00635 0.00197
F33 -0.00188 0.00017 0.00029
F34 0.00024 -0.00020 0.00273
F35 0.00022 0.00105 0.00036
F36 -0.00222 -0.00070 -0.00588
F37 0.00076 0.00125 -0.00219
F38 0.00016 -0.00036 0.00050
Ge1 0.00455 -0.00693 -0.00457
Ge2 0.00012 0.00106 -0.00330
Ge3 -0.00229 -0.00261 0.00691
Ge4 -0.00342 0.00347 -0.00834
Ge5 -0.00235 -0.00063 0.00770
Ge6 0.00265 0.00082 -0.00861
La1 -0.01722 0.02102 0.02656
La2 -0.00239 -0.00177 -0.00371
Yb1 -0.00167 0.00174 -0.00269
Yb2 0.03457 -0.04177 0.04715
Yb3 -0.00029 0.00070 -0.00460
Yb4 0.00156 0.00475 -0.00330

F23 moved by -0.00457 0.00043 -0.01428; energy -124361.973100
F1 0.00426 -0.00554 0.00588
F2 -0.00038 -0.00016 -0.00153
F3 0.00017 0.00007 -0.00012
F4 -0.00013 0.00109 -0.00308
F5 -0.00005 0.00185 0.00011
F6 -0.00021 -0.00013 0.00242
F7 0.00046 -0.00237 -0.00350
F8 0.00030 0.00231 -0.00007
F9 -0.00017 0.00039 -0.00083
F10 -0.00027 -0.00088 -0.00066
F11 0.00065 -0.00283 0.00040
F12 0.00033 0.00001 -0.00399
F13 -0.00009 0.00000 0.00051
F14 -0.00334 -0.00060 -0.00552
F15 0.00021 -0.00002 0.00020
F16 -0.00051 0.00071 -0.00228
F17 0.00628 0.00315 0.00180
F18 0.00072 0.00715 0.00106
F19 0.00041 -0.00031 0.00059
F20 -0.00718 0.00466 -0.00309
F21 0.00010 -0.00007 -0.00216
F22 -0.00114 -0.00164 -0.00128
F23 0.03411 -0.02846 0.09934
F24 0.00342 -0.00094 -0.00357
F25 -0.00649 0.00035 0.00193
F26 -0.00073 0.00016 -0.00079
F27 -0.00084 -0.00140 -0.00112
F28 0.00485 0.00253 -0.02986
F29 0.00005 0.00060 -0.00072
F30 -0.00136 -0.00160 0.00151
F31 -0.00077 0.00091 -0.00349
F32 -0.01524 -0.00746 -0.00191
F33 0.00192 0.00029 -0.00040
F34 0.00044 -0.00031 -0.00134
F35 0.00133 -0.00002 -0.00023
F36 0.00264 0.00099 0.00284
F37 -0.00090 -0.00036 0.00091
F38 -0.00013 -0.00010 0.00049
Ge1 -0.00468 0.00486 0.00392
Ge2 -0.00004 -0.00123 0.00217
Ge3 -0.00042 0.00349 -0.00474
Ge4 0.00390 -0.00196 0.00720
Ge5 0.00158 0.00283 -0.00472
Ge6 -0.00184 -0.00316 0.00608
La1 0.01682 -0.02128 -0.02606
La2 0.00187 0.00028 0.00426
Yb1 -0.00027 0.00210 0.00414
Yb2 -0.03825 0.04539 -0.04905
Yb3 0.00227 -0.00064 0.00525
Yb4 -0.00367 -0.00270 0.00311

F24 moved by 0.01500 -0.00001 0.00000; energy -124361.973307
F1 -0.00353 0.00205 -0.00089
F2 0.00051 -0.00029 -0.00011
F3 -0.00218 0.00071 0.00023
F4 -0.00002 0.00062 -0.00008
F5 0.00190 -0.00013 0.00029
F6 0.00021 0.00003 0.00009
F7 0.02645 0.02463 0.00543
F8 -0.00024 0.00026 0.00052
F9 0.00088 0.00069 0.00077
F10 0.00011 -0.00111 -0.00003
F11 -0.00032 -0.00045 0.00069
F12 -0.00432 0.00178 0.00128
F13 0.00031 -0.00075 -0.00045
F14 -0.00033 -0.00002 -0.00025
F15 -0.00033 0.00051 0.00068
F16 0.01480 -0.00797 0.00299
F17 0.00065 -0.00024 0.00001
F18 0.00028 0.00053 0.00006
F19 0.00112 -0.00010 -0.00053
F20 0.00174 -0.00033 0.00095
F21 -0.00054 -0.00009 -0.00069
F22 0.00169 -0.00090 0.00022
F23 0.00173 -0.00068 -0.00440
F24 -0.07744 -0.02098 -0.00630
F25 -0.00040 -0.00059 0.00034
F26 0.00957 0.00694 -0.00170
F27 -0.00083 -0.00106 0.00030
F28 -0.00022 0.00064 0.00047
F29 0.00003 0.00046 -0.00001
F30 0.00147 0.00012 -0.00131
F31 0.00119 0.00001 -0.00110
F32 -0.00028 -0.00030 0.00062
F33 -0.00025 0.00010 -0.00001
F34 -0.00089 0.00070 -0.00053
F35 0.01636 -0.02463 -0.00394
F36 -0.00054 0.00106 -0.00059
F37 0.00021 0.00055 -0.00059
F38 0.00004 -0.00024 0.00062
Ge1 0.02862 0.01853 0.00471
Ge2 -0.00005 0.00009 -0.00018
Ge3 -0.00102 -0.00041 -0.00028
Ge4 -0.01216 0.00163 0.00067
Ge5 -0.00149 0.00134 0.00103
Ge6 0.00046 -0.00100 -0.00060
La1 -0.00163 0.00090 0.00099
La2 -0.01051 -0.00173 0.00030
Yb1 -0.00041 0.00200 0.00060
Yb2 0.00094 -0.00010 0.00041
Yb3 0.00121 -0.00013 -0.00102
Yb4 0.00743 -0.00263 0.00028

F24 moved by -0.01500 0.00001 0.00000; energy -124361.973305
F1 0.00352 -0.00235 0.00303
F2 -0.00007 0.00043 0.00097
F3 0.00179 -0.00014 0.00017
F4 -0.00083 0.00039 -0.00136
F5 -0.00177 0.00093 0.00106
F6 0.00012 0.00007 0.00043
F7 -0.02562 -0.02334 -0.00605
F8 -0.00020 0.00033 0.00075
F9 0.00078 0.00063 0.00031
F10 -0.00023 -0.00114 -0.00007
F11 0.00037 -0.00043 0.00052
F12 0.00483 -0.00171 -0.00351
F13 0.00006 -0.00039 -0.00054
F14 -0.00039 0.00005 -0.00049
F15 0.00064 -0.00133 -0.00011
F16 -0.01395 0.00720 -0.00341
F17 0.00014 -0.00046 0.00018
F18 0.00034 -0.00021 -0.00004
F19 0.00051 -0.00021 -0.00106
F20 -0.00122 -0.00014 0.00107
F21 0.00063 -0.00025 -0.00047
F22 -0.00252 -0.00089 0.00030
F23 -0.00077 -0.00072 0.00353
F24 0.07763 0.02134 0.00829
F25 -0.00036 -0.00034 -0.00018
F26 -0.00976 -0.00781 0.00158
F27 -0.00056 -0.00062 -0.00041
F28 -0.00022 0.00055 0.00176
F29 0.00013 -0.00007 -0.00017
F30 -0.00017 0.00023 -0.00124
F31 -0.00169 0.00047 -0.00138
F32 0.00049 -0.00035 -0.00054
F33 0.00024 0.00037 -0.00016
F34 0.00160 -0.00125 0.00205
F35 -0.01498 0.02624 0.00414
F36 0.00099 -0.00080 -0.00234
F37 -0.00031 0.00043 -0.00070
F38 0.00000 -0.00025 0.00032
Ge1 -0.02934 -0.02151 -0.00562
Ge2 0.00011 -0.00022 -0.00094
Ge3 -0.00169 0.00133 0.00246
Ge4 0.01269 -0.00016 -0.00180
Ge5 0.00066 0.00090 0.00195
Ge6 0.00038 -0.00128 -0.00198
La1 0.00113 -0.00126 -0.00095
La2 0.01001 0.00025 0.00026
Yb1 -0.00163 0.00200 0.00097
Yb2 -0.00259 0.00029 -0.00133
Yb3 0.00078 0.00022 0.00174
Yb4 -0.00968 0.00494 -0.00099

F24 moved by 0.00271 0.01475 0.00000; energy -124361.971736
F1 0.00425 0.02055 -0.02318
F2 0.00034 0.00225 0.00329
F3 0.00549 0.01915 0.00183
F4 0.00043 0.00062 0.00083
F5 0.00108 0.00647 0.00102
F6 0.00057 0.00003 -0.00018
F7 0.03845 0.02168 0.00635
F8 -0.00025 0.00050 0.00049
F9 0.00069 0.00073 0.00056
F10 -0.00140 -0.00033 -0.00030
F11 -0.00079 -0.00035 0.00200
F12 0.00458 0.00812 0.02547
F13 -0.00009 0.00122 -0.00028
F14 -0.00003 -0.00016 -0.00032
F15 -0.00742 0.01056 0.00303
F16 -0.01490 0.00091 -0.00282
F17 0.00105 -0.00018 -0.00034
F18 0.00073 0.00379 0.00018
F19 0.00222 0.00006 0.00016
F20 0.00082 -0.00120 0.00341
F21 -0.00507 0.00512 -0.00501
F22 -0.00029 -0.00672 -0.00032
F23 0.00148 -0.00456 -0.00034
F24 -0.03612 -0.28818 -0.03498
F25 -0.00206 -0.00043 -0.00101
F26 0.01892 0.00555 -0.00250
F27 -0.00091 -0.00342 -0.00063
F28 0.00015 -0.00009 0.00104
F29 0.00085 0.00308 0.00014
F30 0.00034 0.00043 -0.00301
F31 -0.00039 0.00119 -0.00401
F32 -0.00038 -0.00315 0.00113
F33 -0.00085 -0.00101 0.00056
F34 0.00053 0.00195 -0.01051
F35 -0.03249 0.02695 0.00578
F36 0.00312 0.00601 0.01098
F37 -0.00032 -0.00096 -0.00084
F38 -0.00025 0.00001 0.00052
Ge1 0.01883 0.15702 0.02656
Ge2 0.00061 -0.00305 -0.00169
Ge3 -0.00407 -0.00088 -0.00814
Ge4 -0.00238 0.00326 0.00044
Ge5 0.00070 0.00028 0.00324
Ge6 0.00104 0.00022 -0.00117
La1 -0.00004 0.00112 -0.00230
La2 0.00233 -0.01261 -0.00185
Yb1 0.00103 0.00002 0.00658
Yb2 -0.00157 0.00502 0.00924
Yb3 -0.00239 0.00136 -0.00594
Yb4 0.00380 0.01199 -0.00318

F24 moved by -0.00271 -0.01475 0.00000; energy -124361.971813
F1 -0.00409 -0.02030 0.02463
F2 0.00010 -0.00212 -0.00244
F3 -0.00600 -0.01885 -0.00143
F4 -0.00132 0.00042 -0.00224
F5 -0.00096 -0.00566 0.00034
F6 -0.00019 0.00012 0.00071
F7 -0.03749 -0.02095 -0.00700
F8 -0.00020 0.00009 0.00078
F9 0.00099 0.00062 0.00055
F10 0.00126 -0.00192 0.00024
F11 0.00085 -0.00052 -0.00080
F12 -0.00405 -0.00809 -0.02723
F13 0.00047 -0.00236 -0.00072
F14 -0.00065 0.00020 -0.00037
F15 0.00796 -0.01157 -0.00256
F16 0.01539 -0.00125 0.00226
F17 -0.00020 -0.00052 0.00052
F18 -0.00010 -0.00356 -0.00014
F19 -0.00061 -0.00036 -0.00175
F20 -0.00031 0.00075 -0.00141
F21 0.00530 -0.00547 0.00407
F22 -0.00053 0.00495 0.00084
F23 -0.00040 0.00325 -0.00052
F24 0.03398 0.27232 0.03143
F25 0.00116 -0.00050 0.00120
F26 -0.01938 -0.00625 0.00240
F27 -0.00039 0.00168 0.00042
F28 -0.00057 0.00125 0.00115
F29 -0.00082 -0.00279 -0.00032
F30 0.00098 -0.00011 0.00046
F31 -0.00013 -0.00070 0.00152
F32 0.00065 0.00249 -0.00102
F33 0.00084 0.00146 -0.00069
F34 0.00011 -0.00239 0.01220
F35 0.03338 -0.02571 -0.00558
F36 -0.00275 -0.00586 -0.01424
F37 0.00023 0.00192 -0.00044
F38 0.00031 -0.00049 0.00042
Ge1 -0.01662 -0.13878 -0.02255
Ge2 -0.00053 0.00293 0.00057
Ge3 0.00142 0.00171 0.01040
Ge4 0.00299 -0.00190 -0.00155
Ge5 -0.00162 0.00200 -0.00028
Ge6 -0.00019 -0.00251 -0.00136
La1 -0.00043 -0.00155 0.00229
La2 -0.00294 0.01131 0.00239
Yb1 -0.00305 0.00382 -0.00518
Yb2 -0.00044 -0.00454 -0.01017
Yb3 0.00440 -0.00125 0.00669
Yb4 -0.00582 -0.01446 0.00354

F24 moved by 0.00457 -0.00043 0.01428; energy -124361.973399
F1 -0.00357 -0.01376 0.00641
F2 0.00002 0.00048 0.00059
F3 -0.00102 0.00074 -0.00156
F4 0.00059 0.00078 -0.00066
F5 0.00087 0.00015 -0.00002
F6 -0.00040 0.00027 0.00222
F7 0.01102 0.01025 -0.00419
F8 -0.00035 0.00037 0.00118
F9 0.00163 0.00076 0.00258
F10 0.00006 -0.00118 0.00027
F11 -0.00057 -0.00015 0.00160
F12 0.00334 0.01715 0.02072
F13 0.00029 -0.00043 -0.00046
F14 0.00115 -0.00007 0.00232
F15 0.00098 -0.00073 -0.00143
F16 0.00945 -0.00454 -0.00099
F17 -0.00047 -0.00059 0.00047
F18 0.00040 -0.00008 0.00096
F19 0.00158 -0.00005 -0.00039
F20 0.00055 0.00016 -0.00089
F21 0.00003 -0.00048 -0.00113
F22 0.00028 -0.00105 -0.00031
F23 -0.00363 -0.00015 0.00432
F24 -0.02992 -0.02922 -0.06064
F25 0.00100 -0.00086 0.00073
F26 0.00187 0.00139 -0.00262
F27 -0.00025 -0.00141 0.00089
F28 -0.00063 0.00042 0.00370
F29 0.00040 0.00097 0.00083
F30 0.00107 -0.00008 -0.00241
F31 0.00032 0.00009 -0.00135
F32 0.00033 0.00065 0.00189
F33 -0.00103 -0.00011 0.00093
F34 -0.00022 -0.00458 0.00451
F35 0.00390 -0.00470 -0.00751
F36 0.00066 0.00424 0.00094
F37 0.00004 0.00027 -0.00024
F38 -0.00023 -0.00024 0.00222
Ge1 0.01303 0.03518 0.03776
Ge2 0.00034 -0.00034 -0.00171
Ge3 -0.00259 -0.00143 -0.00404
Ge4 -0.00478 0.00076 0.00295
Ge5 -0.00132 0.00179 0.00009
Ge6 0.00183 -0.00111 -0.00388
La1 0.00160 -0.00183 -0.00234
La2 -0.00387 -0.00119 0.00261
Yb1 -0.00241 0.00302 -0.00313
Yb2 -0.00024 0.00198 -0.00866
Yb3 -0.00259 -0.00023 -0.00699
Yb4 0.00147 -0.01127 0.01385

F24 moved by -0.00457 0.00043 -0.01428; energy -124361.973368
F1 0.00369 0.01375 -0.00431
F2 0.00040 -0.00034 0.00023
F3 0.00064 -0.00017 0.00194
F4 -0.00142 0.00026 -0.00081
F5 -0.00073 0.00066 0.00139
F6 0.00077 -0.00015 -0.00172
F7 -0.01095 -0.00974 0.00327
F8 -0.00009 0.00023 0.00008
F9 0.00003 0.00056 -0.00150
F10 -0.00019 -0.00107 -0.00036
F11 0.00062 -0.00074 -0.00040
F12 -0.00274 -0.01642 -0.02214
F13 0.00008 -0.00071 -0.00053
F14 -0.00185 0.00011 -0.00305
F15 -0.00063 -0.00010 0.00201
F16 -0.00888 0.00397 0.00040
F17 0.00130 -0.00010 -0.00028
F18 0.00022 0.00038 -0.00093
F19 0.00004 -0.00027 -0.00120
F20 -0.00002 -0.00064 0.00294
F21 0.00005 0.00015 -0.00001
F22 -0.00111 -0.00073 0.00083
F23 0.00475 -0.00122 -0.00527
F24 0.03005 0.02942 0.06314
F25 -0.00182 -0.00006 -0.00056
F26 -0.00180 -0.00198 0.00248
F27 -0.00108 -0.00030 -0.00104
F28 0.00020 0.00076 -0.00149
F29 -0.00029 -0.00060 -0.00101
F30 0.00023 0.00042 -0.00010
F31 -0.00083 0.00040 -0.00117
F32 -0.00011 -0.00134 -0.00185
F33 0.00101 0.00057 -0.00109
F34 0.00087 0.00394 -0.00292
F35 -0.00214 0.00551 0.00765
F36 -0.00023 -0.00407 -0.00393
F37 -0.00013 0.00071 -0.00104
F38 0.00028 -0.00024 -0.00127
Ge1 -0.01347 -0.03744 -0.03919
Ge2 -0.00025 0.00020 0.00062
Ge3 -0.00009 0.00239 0.00624
Ge4 0.00529 0.00071 -0.00409
Ge5 0.00047 0.00045 0.00285
Ge6 -0.00096 -0.00118 0.00133
La1 -0.00212 0.00148 0.00235
La2 0.00336 -0.00024 -0.00201
Yb1 0.00036 0.00094 0.00469
Yb2 -0.00156 -0.00178 0.00779
Yb3 0.00453 0.00033 0.00768
Yb4 -0.00371 0.01332 -0.01466

F25 moved by 0.01500 -0.00001 0.00000; energy -124361.971550
F1 0.01475 -0.00084 0.02550
F2 -0.00033 0.00014 -0.00009
F3 0.00027 0.00180 0.00191
F4 -0.00040 0.00091 -0.00192
F5 -0.00048 -0.00020 0.00000
F6 -0.00049 0.00008 0.00191
F7 0.00471 0.00004 0.00097
F8 0.00119 0.00090 0.00046
F9 -0.00100 0.00111 -0.00211
F10 0.00072 -0.00088 -0.00061
F11 0.00551 -0.00056 0.00001
F12 0.00044 0.00009 -0.00024
F13 0.01831 -0.03138 -0.00048
F14 -0.00373 -0.00187 -0.01589
F15 0.00264 -0.00194 -0.00066
F16 0.00123 -0.00040 -0.00047
F17 0.02029 0.00215 0.00218
F18 0.00848 0.01521 -0.00266
F19 -0.00422 0.00100 -0.00031
F20 0.00018 0.00047 -0.00035
F21 0.00065 -0.00076 -0.00073
F22 -0.00057 -0.00024 -0.00045
F23 0.00940 -0.01039 0.00264
F24 0.00005 -0.00147 0.00238
F25 -0.30832 0.01856 -0.02313
F26 -0.00126 -0.00005 0.00006
F27 -0.00124 -0.00080 -0.00042
F28 0.00465 -0.00305 -0.00415
F29 -0.00099 -0.00056 0.00136
F30 0.02962 0.00427 -0.03262
F31 -0.00033 0.00024 -0.00157
F32 -0.00195 -0.01422 -0.00114
F33 0.00212 0.00099 0.00150
F34 0.00037 -0.00037 0.00121
F35 -0.00309 0.00081 0.00124
F36 0.00115 -0.00001 0.00101
F37 0.01960 0.02618 0.00751
F38 0.01013 -0.00358 0.03219
Ge1 -0.00001 0.00147 -0.01405
Ge2 -0.00178 -0.00012 -0.00035
Ge3 -0.00005 -0.00240 0.00114
Ge4 0.00112 0.00026 0.00158
Ge5 0.15934 -0.00421 0.01867
Ge6 -0.00324 -0.00179 0.00076
La1 -0.00867 0.00518 0.00005
La2 -0.00091 0.00091 0.00979
Yb1 0.00139 0.00257 0.00102
Yb2 0.01803 -0.00179 -0.00844
Yb3 0.00993 -0.00351 -0.00214
Yb4 -0.00320 0.00204 -0.00211

F25 moved by -0.01500 0.00001 0.00000; energy -124361.971473
F1 -0.01428 0.00057 -0.02271
F2 0.00075 0.00000 0.00092
F3 -0.00067 -0.00121 -0.00151
F4 -0.00046 0.00012 0.00048
F5 0.00062 0.00100 0.00134
F6 0.00086 0.00001 -0.00141
F7 -0.00456 0.00047 -0.00172
F8 -0.00161 -0.00027 0.00081
F9 0.00266 0.00022 0.00320
F10 -0.00087 -0.00137 0.00051
F11 -0.00546 -0.00031 0.00120
F12 0.00013 0.00008 -0.00179
F13 -0.01813 0.03090 -0.00047
F14 0.00289 0.00185 0.01510
F15 -0.00212 0.00091 0.00111
F16 -0.00076 -0.00009 -0.00010
F17 -0.01917 -0.00276 -0.00198
F18 -0.00771 -0.01459 0.00262
F19 0.00582 -0.00134 -0.00126
F20 0.00036 -0.00095 0.00238
F21 -0.00072 0.00060 -0.00051
F22 -0.00026 -0.00155 0.00097
F23 -0.00816 0.00880 -0.00353
F24 0.00009 0.00179 -0.00046
F25 0.32567 -0.01932 0.02731
F26 0.00127 -0.00057 -0.00019
F27 -0.00011 -0.00093 0.00029
F28 -0.00497 0.00412 0.00618
F29 0.00111 0.00094 -0.00153
F30 -0.02893 -0.00413 0.03098
F31 -0.00018 0.00024 -0.00094
F32 0.00204 0.01350 0.00123
F33 -0.00207 -0.00053 -0.00165
F34 0.00038 -0.00022 0.00009
F35 0.00461 0.00022 -0.00116
F36 -0.00078 0.00031 -0.00406
F37 -0.01985 -0.02573 -0.00899
F38 -0.00998 0.00319 -0.03169
Ge1 -0.00001 -0.00346 0.01332
Ge2 0.00187 -0.00003 -0.00074
Ge3 -0.00253 0.00323 0.00098
Ge4 -0.00061 0.00124 -0.00268
Ge5 -0.18268 0.00733 -0.01927
Ge6 0.00404 -0.00051 -0.00325
La1 0.00801 -0.00541 -0.00002
La2 0.00035 -0.00239 -0.00926
Yb1 -0.00343 0.00142 0.00054
Yb2 -0.01557 0.00102 0.00649
Yb3 -0.00795 0.00358 0.00272
Yb4 0.00108 -0.00001 0.00211

F25 moved by 0.00271 0.01475 0.00000; energy -124361.973404
F1 0.00217 -0.00305 0.00393
F2 0.00010 -0.00007 0.00029
F3 -0.00012 0.00025 0.00042
F4 -0.00033 0.00049 -0.00075
F5 -0.00009 0.00081 0.00120
F6 0.00020 0.00083 0.00027
F7 0.00070 0.00010 -0.00026
F8 -0.00026 -0.00009 0.00056
F9 0.00112 0.00206 0.00074
F10 -0.00001 -0.00105 -0.00015
F11 -0.00029 0.00138 0.00077
F12 0.00030 -0.00002 -0.00096
F13 -0.01801 0.01463 -0.00030
F14 -0.00154 -0.00212 0.00136
F15 0.00016 -0.00073 0.00072
F16 0.00027 -0.00008 -0.00029
F17 0.00043 -0.00235 0.00022
F18 0.00784 0.00665 -0.00193
F19 0.00148 0.00236 -0.00113
F20 0.00036 0.00048 0.00061
F21 0.00012 -0.00022 -0.00053
F22 -0.00038 -0.00071 0.00013
F23 0.00059 -0.00100 -0.00009
F24 -0.00005 -0.00006 0.00083
F25 -0.03916 -0.05790 -0.00849
F26 -0.00001 -0.00002 -0.00008
F27 -0.00065 -0.00075 0.00005
F28 0.00023 0.00043 0.00122
F29 0.00003 0.00009 -0.00021
F30 0.00909 -0.00471 -0.00904
F31 -0.00024 0.00039 -0.00117
F32 -0.00405 0.01448 0.00215
F33 0.00012 -0.00001 0.00026
F34 0.00033 -0.00017 0.00083
F35 0.00038 0.00015 0.00011
F36 0.00035 0.00142 -0.00170
F37 0.02160 0.01725 0.00628
F38 -0.00312 -0.00606 -0.00276
Ge1 0.00009 0.00038 -0.00156
Ge2 -0.00002 0.00005 -0.00031
Ge3 -0.00347 -0.01170 0.00096
Ge4 0.00019 -0.00078 -0.00045
Ge5 0.03331 0.02637 0.00542
Ge6 0.00022 -0.00083 -0.00172
La1 -0.00233 -0.01074 0.00137
La2 -0.00002 0.00075 0.00134
Yb1 -0.00106 0.00112 0.00095
Yb2 -0.00624 0.01065 0.00146
Yb3 0.00082 0.00133 0.00002
Yb4 -0.00112 0.00030 -0.00058

F25 moved by -0.00271 -0.01475 0.00000; energy -124361.973422
F1 -0.00216 0.00278 -0.00188
F2 0.00033 0.00022 0.00055
F3 -0.00026 0.00033 -0.00002
F4 -0.00053 0.00054 -0.00068
F5 0.00023 0.00000 0.00016
F6 0.00017 -0.00071 0.00022
F7 -0.00057 0.00042 -0.00053
F8 -0.00017 0.00069 0.00072
F9 0.00053 -0.00073 0.00032
F10 -0.00013 -0.00120 0.00007
F11 0.00036 -0.00227 0.00043
F12 0.00028 0.00018 -0.00107
F13 0.01799 -0.01561 -0.00068
F14 0.00081 0.00219 -0.00204
F15 0.00017 -0.00010 -0.00014
F16 0.00019 -0.00041 -0.00026
F17 0.00042 0.00165 -0.00003
F18 -0.00699 -0.00625 0.00191
F19 0.00015 -0.00265 -0.00046
F20 0.00016 -0.00096 0.00144
F21 -0.00003 -0.00010 -0.00058
F22 -0.00045 -0.00107 0.00039
F23 0.00045 -0.00033 -0.00080
F24 0.00021 0.00040 0.00106
F25 0.03800 0.05670 0.00852
F26 0.00004 -0.00059 -0.00008
F27 -0.00068 -0.00096 -0.00021
F28 -0.00066 0.00076 0.00098
F29 0.00005 0.00024 0.00004
F30 -0.00771 0.00515 0.00646
F31 -0.00026 0.00010 -0.00134
F32 0.00448 -0.01561 -0.00214
F33 -0.00012 0.00048 -0.00041
F34 0.00035 -0.00036 0.00070
F35 0.00119 0.00087 0.00001
F36 0.00009 -0.00116 -0.00121
F37 -0.02233 -0.01669 -0.00781
F38 0.00331 0.00551 0.00392
Ge1 -0.00025 -0.00238 0.00090
Ge2 0.00010 -0.00018 -0.00080
Ge3 0.00076 0.01261 0.00122
Ge4 0.00033 0.00224 -0.00069
Ge5 -0.03308 -0.02358 -0.00226
Ge6 0.00063 -0.00146 -0.00083
La1 0.00186 0.01037 -0.00136
La2 -0.00047 -0.00219 -0.00074
Yb1 -0.00097 0.00281 0.00061
Yb2 0.00408 -0.01012 -0.00219
Yb3 0.00118 -0.00126 0.00062
Yb4 -0.00103 0.00165 -0.00002

F25 moved by 0.00457 -0.00043 0.01428; energy -124361.973024
F1 0.01622 -0.00096 0.01529
F2 0.00059 0.00069 0.00208
F3 0.00031 0.00153 0.00162
F4 -0.00179 -0.00012 0.00167
F5 -0.00015 0.00118 0.00110
F6 0.00013 -0.00020 0.00035
F7 0.00168 -0.00003 0.00117
F8 0.00037 0.00015 0.00117
F9 0.00006 0.00076 -0.00088
F10 0.00013 -0.00120 0.00013
F11 0.00157 -0.00064 0.00006
F12 0.00095 -0.00018 0.00182
F13 0.00426 -0.00752 -0.00578
F14 -0.00744 0.00269 0.00608
F15 0.00073 -0.00024 0.00013
F16 0.00048 -0.00027 -0.00002
F17 0.00610 0.00020 -0.00139
F18 0.00070 0.00223 -0.00207
F19 -0.00050 0.00033 -0.00148
F20 -0.00013 -0.00032 -0.00012
F21 -0.00023 0.00027 0.00058
F22 -0.00059 -0.00129 0.00068
F23 0.00303 -0.00297 -0.00125
F24 0.00033 -0.00146 0.00196
F25 -0.11961 0.00303 -0.08230
F26 -0.00038 -0.00023 0.00032
F27 -0.00077 0.00016 0.00052
F28 0.00115 -0.00036 -0.00087
F29 -0.00063 -0.00129 0.00169
F30 -0.01213 -0.00096 -0.00015
F31 -0.00019 -0.00006 0.00005
F32 -0.00054 -0.00355 -0.00241
F33 0.00149 0.00121 0.00106
F34 0.00053 -0.00034 0.00198
F35 0.00032 0.00043 0.00261
F36 0.00029 0.00018 -0.00211
F37 0.01186 0.01367 -0.00153
F38 0.02261 -0.00551 0.03171
Ge1 -0.00228 0.00101 -0.01119
Ge2 -0.00092 0.00042 -0.00262
Ge3 -0.00117 0.00051 0.00418
Ge4 0.00083 0.00037 -0.00181
Ge5 0.08052 -0.00270 0.04032
Ge6 -0.00088 -0.00203 -0.00188
La1 -0.00303 0.00057 0.00350
La2 0.00126 -0.00152 -0.00416
Yb1 -0.00007 0.00272 -0.00115
Yb2 -0.00698 0.00331 0.01218
Yb3 0.00382 -0.00280 -0.00928
Yb4 -0.00190 0.00110 -0.00156

F25 moved by -0.00457 0.00043 -0.01428; energy -124361.973021
F1 -0.01554 0.00065 -0.01286
F2 -0.00016 -0.00054 -0.00123
F3 -0.00070 -0.00096 -0.00123
F4 0.00095 0.00116 -0.00311
F5 0.00029 -0.00035 0.00027
F6 0.00024 0.00032 0.00017
F7 -0.00153 0.00054 -0.00195
F8 -0.00082 0.00045 0.00010
F9 0.00161 0.00055 0.00198
F10 -0.00027 -0.00105 -0.00024
F11 -0.00154 -0.00024 0.00115
F12 -0.00038 0.00035 -0.00386
F13 -0.00378 0.00630 0.00486
F14 0.00691 -0.00271 -0.00699
F15 -0.00018 -0.00087 0.00028
F16 -0.00002 -0.00021 -0.00057
F17 -0.00533 -0.00093 0.00158
F18 -0.00012 -0.00203 0.00212
F19 0.00213 -0.00065 -0.00011
F20 0.00065 -0.00016 0.00214
F21 0.00014 -0.00038 -0.00186
F22 -0.00025 -0.00050 -0.00016
F23 -0.00197 0.00160 0.00027
F24 -0.00017 0.00177 -0.00004
F25 0.12244 -0.00430 0.08227
F26 0.00037 -0.00038 -0.00043
F27 -0.00056 -0.00189 -0.00065
F28 -0.00156 0.00150 0.00305
F29 0.00075 0.00169 -0.00190
F30 0.01344 0.00128 -0.00254
F31 -0.00032 0.00055 -0.00256
F32 0.00074 0.00288 0.00244
F33 -0.00150 -0.00077 -0.00122
F34 0.00024 -0.00028 -0.00072
F35 0.00124 0.00058 -0.00245
F36 0.00007 0.00010 -0.00099
F37 -0.01204 -0.01288 0.00032
F38 -0.02355 0.00533 -0.03203
Ge1 0.00209 -0.00300 0.01049
Ge2 0.00102 -0.00057 0.00151
Ge3 -0.00152 0.00043 -0.00200
Ge4 -0.00029 0.00110 0.00069
Ge5 -0.08448 0.00504 -0.03647
Ge6 0.00173 -0.00024 -0.00067
La1 0.00251 -0.00091 -0.00349
La2 -0.00174 0.00008 0.00471
Yb1 -0.00203 0.00127 0.00274
Yb2 0.00493 -0.00263 -0.01255
Yb3 -0.00191 0.00292 0.01000
Yb4 -0.00022 0.00095 0.00170

F26 moved by 0.01500 -0.00001 0.00000; energy -124361.971670
F1 0.00009 -0.00003 -0.00149
F2 -0.00047 0.00094 -0.00040
F3 -0.00120 -0.01217 0.00083
F4 0.00169 -0.00024 -0.00260
F5 0.03374 0.03533 0.00348
F6 -0.00123 0.00040 0.00262
F7 0.00631 0.00013 0.00013
F8 0.00017 0.00151 0.00016
F9 0.00091 0.00071 0.00068
F10 0.00227 -0.00137 -0.00030
F11 0.00246 -0.00027 -0.00132
F12 0.00067 0.00004 0.00177
F13 0.00053 0.00016 0.00005
F14 -0.00020 0.00003 -0.00067
F15 0.01069 -0.01171 -0.00338
F16 0.02116 0.00243 -0.00012
F17 0.00146 -0.00052 0.00008
F18 -0.00012 -0.00086 -0.00108
F19 -0.00316 0.00039 -0.00057
F20 0.02560 -0.00892 0.02821
F21 0.00683 -0.00542 0.00520
F22 0.01243 -0.03040 -0.00861
F23 0.00334 -0.00198 -0.00064
F24 0.00988 0.01810 0.00027
F25 -0.00174 -0.00025 0.00013
F26 -0.29344 0.02394 0.01879
F27 0.00118 -0.00035 -0.00013
F28 0.00023 0.00042 0.00044
F29 -0.00028 -0.00094 0.00078
F30 0.00080 -0.00060 -0.00010
F31 0.01290 0.00625 -0.02499
F32 0.00010 0.00099 -0.00102
F33 -0.00152 0.00055 0.00029
F34 0.00734 -0.00010 0.01842
F35 -0.00497 0.00195 0.00027
F36 0.00339 -0.00114 -0.01678
F37 -0.00046 -0.00028 -0.00003
F38 -0.00022 -0.00023 0.00086
Ge1 0.00088 -0.00400 -0.00093
Ge2 0.00023 -0.00396 0.00342
Ge3 0.00297 -0.00015 0.01083
Ge4 0.13251 -0.01339 -0.02058
Ge5 -0.00017 0.00162 -0.00032
Ge6 0.00280 -0.00153 -0.00028
La1 -0.00412 -0.00183 -0.00911
La2 -0.01138 0.00275 0.00066
Yb1 -0.00614 0.00318 -0.00590
Yb2 -0.00213 0.00094 0.00201
Yb3 -0.00100 0.00049 -0.00079
Yb4 0.02841 -0.00062 0.00174

F26 moved by -0.01500 0.00001 0.00000; energy -124361.971593
F1 0.00000 -0.00022 0.00356
F2 0.00091 -0.00079 0.00124
F3 0.00069 0.01271 -0.00043
F4 -0.00256 0.00129 0.00120
F5 -0.03425 -0.03549 -0.00229
F6 0.00162 -0.00025 -0.00210
F7 -0.00617 0.00039 -0.00091
F8 -0.00061 -0.00092 0.00110
F9 0.00078 0.00064 0.00045
F10 -0.00240 -0.00087 0.00023
F11 -0.00240 -0.00061 0.00251
F12 -0.00011 0.00011 -0.00376
F13 -0.00014 -0.00129 -0.00105
F14 -0.00046 0.00001 -0.00001
F15 -0.01017 0.01058 0.00381
F16 -0.02041 -0.00283 -0.00043
F17 -0.00060 -0.00017 0.00009
F18 0.00075 0.00111 0.00114
F19 0.00478 -0.00071 -0.00096
F20 -0.02552 0.00875 -0.02687
F21 -0.00664 0.00502 -0.00610
F22 -0.01318 0.02901 0.00930
F23 -0.00217 0.00067 -0.00037
F24 -0.00954 -0.01732 0.00158
F25 0.00082 -0.00067 0.00005
F26 0.30872 -0.02590 -0.02269
F27 -0.00247 -0.00141 -0.00007
F28 -0.00064 0.00075 0.00171
F29 0.00030 0.00124 -0.00096
F30 0.00052 0.00092 -0.00244
F31 -0.01339 -0.00585 0.02288
F32 0.00016 -0.00171 0.00111
F33 0.00150 -0.00010 -0.00040
F34 -0.00673 -0.00036 -0.01661
F35 0.00651 -0.00093 -0.00016
F36 -0.00298 0.00138 0.01353
F37 0.00039 0.00124 -0.00126
F38 0.00028 -0.00024 0.00008
Ge1 -0.00093 0.00190 0.00027
Ge2 -0.00017 0.00382 -0.00449
Ge3 -0.00554 0.00106 -0.00867
Ge4 -0.15233 0.01763 0.02307
Ge5 -0.00075 0.00064 0.00329
Ge6 -0.00192 -0.00075 -0.00222
La1 0.00356 0.00148 0.00913
La2 0.01072 -0.00403 -0.00015
Yb1 0.00413 0.00066 0.00728
Yb2 0.00008 -0.00056 -0.00286
Yb3 0.00299 -0.00040 0.00147
Yb4 -0.02501 0.00136 -0.00184

F26 moved by 0.00271 0.01475 0.00000; energy -124361.973392
F1 0.00010 0.00114 0.00124
F2 0.00039 0.00057 -0.00012
F3 -0.00370 0.01136 -0.00066
F4 -0.00068 0.00121 -0.00053
F5 0.02985 0.01844 0.00250
F6 0.00027 -0.00010 0.00003
F7 0.00000 0.00207 -0.00009
F8 -0.00003 0.00124 0.00059
F9 0.00082 0.00056 0.00054
F10 0.00033 -0.00110 -0.00019
F11 -0.00008 -0.00060 0.00058
F12 0.00055 0.00135 -0.00094
F13 0.00029 -0.00042 -0.00015
F14 -0.00039 0.00010 -0.00035
F15 0.00111 -0.00069 -0.00017
F16 -0.00052 -0.00239 -0.00032
F17 0.00039 -0.00018 0.00007
F18 0.00028 0.00023 0.00010
F19 0.00091 -0.00066 -0.00047
F20 -0.00599 -0.00364 -0.00317
F21 0.00030 -0.00043 -0.00071
F22 -0.01864 0.01743 0.00807
F23 0.00044 -0.00059 -0.00073
F24 0.00923 0.00802 0.00036
F25 -0.00036 -0.00019 0.00009
F26 -0.02985 -0.06137 0.00025
F27 -0.00061 -0.00111 -0.00004
F28 -0.00024 0.00062 0.00148
F29 -0.00009 0.00035 -0.00028
F30 0.00066 0.00082 -0.00142
F31 0.00407 -0.00350 -0.00687
F32 0.00015 -0.00067 -0.00017
F33 0.00021 0.00032 -0.00005
F34 0.00180 -0.00284 0.00260
F35 0.00118 0.00259 0.00013
F36 -0.00031 -0.00127 -0.00066
F37 -0.00005 0.00068 -0.00075
F38 0.00000 -0.00010 0.00050
Ge1 -0.00189 -0.01261 -0.00210
Ge2 -0.00020 -0.00090 0.00095
Ge3 -0.00125 0.00167 0.00083
Ge4 0.01831 0.02573 -0.00358
Ge5 -0.00050 -0.00012 0.00159
Ge6 0.00016 -0.00182 -0.00227
La1 -0.00020 0.00115 0.00084
La2 -0.00227 -0.01132 0.00251
Yb1 -0.00160 0.00275 0.00107
Yb2 -0.00079 -0.00081 -0.00033
Yb3 0.00119 -0.00042 0.00011
Yb4 -0.00272 0.00942 0.00007

F26 moved by -0.00271 -0.01475 0.00000; energy -124361.973401
F1 -0.00008 -0.00135 0.00079
F2 0.00005 -0.00041 0.00099
F3 0.00346 -0.01103 0.00111
F4 -0.00015 -0.00020 -0.00091
F5 -0.03060 -0.01802 -0.00125
F6 0.00006 0.00020 0.00049
F7 0.00015 -0.00155 -0.00070
F8 -0.00040 -0.00063 0.00068
F9 0.00084 0.00076 0.00055
F10 -0.00044 -0.00115 0.00009
F11 0.00013 -0.00028 0.00062
F12 0.00003 -0.00118 -0.00109
F13 0.00008 -0.00071 -0.00085
F14 -0.00033 -0.00007 -0.00040
F15 -0.00079 -0.00012 0.00075
F16 0.00101 0.00189 -0.00023
F17 0.00040 -0.00052 0.00012
F18 0.00034 0.00010 -0.00008
F19 0.00071 0.00035 -0.00111
F20 0.00663 0.00308 0.00531
F21 -0.00020 0.00011 -0.00045
F22 0.01736 -0.01895 -0.00734
F23 0.00052 -0.00083 -0.00007
F24 -0.00878 -0.00752 0.00148
F25 -0.00042 -0.00074 0.00007
F26 0.02984 0.06070 -0.00021
F27 -0.00077 -0.00059 -0.00006
F28 -0.00020 0.00057 0.00075
F29 0.00026 0.00005 0.00011
F30 0.00065 -0.00048 -0.00114
F31 -0.00450 0.00407 0.00429
F32 0.00005 0.00002 0.00025
F33 -0.00023 0.00014 -0.00012
F34 -0.00114 0.00226 -0.00110
F35 0.00038 -0.00157 0.00000
F36 0.00073 0.00154 -0.00226
F37 -0.00005 0.00029 -0.00053
F38 0.00004 -0.00039 0.00045
Ge1 0.00172 0.01061 0.00145
Ge2 0.00028 0.00072 -0.00206
Ge3 -0.00145 -0.00077 0.00134
Ge4 -0.01654 -0.02414 0.00223
Ge5 -0.00032 0.00236 0.00138
Ge6 0.00069 -0.00046 -0.00031
La1 -0.00032 -0.00153 -0.00085
La2 0.00179 0.00986 -0.00196
Yb1 -0.00045 0.00125 0.00050
Yb2 -0.00087 0.00103 -0.00053
Yb3 0.00076 0.00052 0.00056
Yb4 0.00008 -0.00732 -0.00073

F26 moved by 0.00457 -0.00043 0.01428; energy -124361.973359
F1 -0.00005 -0.00007 -0.00058
F2 -0.00020 -0.00027 -0.00007
F3 0.00000 -0.00553 -0.00135
F4 0.00001 0.00050 -0.00139
F5 0.01437 0.01430 -0.00496
F6 -0.00081 0.00042 0.00339
F7 0.00136 -0.00011 -0.00083
F8 -0.00031 0.00004 0.00125
F9 0.00131 0.00066 0.00292
F10 0.00008 -0.00149 0.00036
F11 0.00028 -0.00022 0.00148
F12 0.00041 0.00011 -0.00113
F13 0.00046 0.00036 -0.00006
F14 -0.00002 0.00003 0.00079
F15 0.00322 -0.00408 -0.00216
F16 0.00540 0.00067 -0.00228
F17 0.00075 -0.00041 0.00044
F18 0.00005 0.00087 0.00056
F19 -0.00030 0.00011 0.00196
F20 0.02494 -0.00764 0.01704
F21 0.00172 -0.00170 -0.00045
F22 -0.00298 -0.00067 -0.00527
F23 0.00179 -0.00188 0.00009
F24 0.00124 0.00330 -0.00136
F25 -0.00067 -0.00043 0.00040
F26 -0.07309 0.00584 -0.05051
F27 -0.00024 -0.00001 0.00064
F28 -0.00016 0.00008 0.00314
F29 0.00006 -0.00066 0.00052
F30 0.00084 -0.00042 -0.00156
F31 -0.01303 -0.00162 0.00567
F32 -0.00033 -0.00078 0.00068
F33 -0.00002 0.00051 0.00051
F34 0.01257 -0.00084 0.01449
F35 -0.00059 0.00073 -0.00062
F36 -0.00431 0.00111 0.00011
F37 -0.00018 -0.00049 0.00005
F38 -0.00018 -0.00029 0.00185
Ge1 0.00068 -0.00016 0.00298
Ge2 0.00032 0.00171 -0.00229
Ge3 0.00140 -0.00009 -0.00393
Ge4 0.01981 -0.00257 0.02522
Ge5 -0.00079 0.00163 -0.00061
Ge6 0.00075 -0.00176 -0.00380
La1 -0.00349 -0.00081 -0.00855
La2 -0.00329 -0.00099 0.00399
Yb1 -0.00355 0.00345 -0.00517
Yb2 -0.00075 0.00074 -0.00179
Yb3 0.00038 -0.00030 -0.00149
Yb4 0.01517 -0.00088 0.01168

F26 moved by -0.00457 0.00043 -0.01428; energy -124361.973362
F1 0.00009 -0.00016 0.00267
F2 0.00063 0.00042 0.00091
F3 -0.00040 0.00610 0.00172
F4 -0.00083 0.00052 -0.00007
F5 -0.01416 -0.01349 0.00647
F6 0.00117 -0.00030 -0.00288
F7 -0.00122 0.00063 0.00004
F8 -0.00012 0.00057 0.00001
F9 0.00036 0.00067 -0.00184
F10 -0.00019 -0.00076 -0.00046
F11 -0.00024 -0.00066 -0.00028
F12 0.00016 0.00007 -0.00092
F13 -0.00009 -0.00151 -0.00093
F14 -0.00068 0.00000 -0.00152
F15 -0.00286 0.00321 0.00272
F16 -0.00486 -0.00116 0.00174
F17 0.00007 -0.00029 -0.00025
F18 0.00058 -0.00057 -0.00053
F19 0.00193 -0.00043 -0.00360
F20 -0.02517 0.00745 -0.01538
F21 -0.00160 0.00137 -0.00069
F22 0.00231 -0.00134 0.00572
F23 -0.00078 0.00052 -0.00095
F24 -0.00112 -0.00297 0.00323
F25 -0.00015 -0.00049 -0.00023
F26 0.07226 -0.00634 0.05038
F27 -0.00108 -0.00168 -0.00078
F28 -0.00028 0.00111 -0.00093
F29 0.00004 0.00101 -0.00070
F30 0.00047 0.00077 -0.00097
F31 0.01234 0.00211 -0.00817
F32 0.00055 0.00010 -0.00060
F33 -0.00001 -0.00005 -0.00066
F34 -0.01144 0.00032 -0.01249
F35 0.00214 0.00029 0.00075
F36 0.00480 -0.00086 -0.00306
F37 0.00009 0.00147 -0.00133
F38 0.00022 -0.00019 -0.00090
Ge1 -0.00082 -0.00185 -0.00364
Ge2 -0.00024 -0.00187 0.00121
Ge3 -0.00414 0.00101 0.00611
Ge4 -0.01857 0.00397 -0.02624
Ge5 -0.00006 0.00060 0.00356
Ge6 0.00012 -0.00053 0.00126
La1 0.00301 0.00046 0.00860
La2 0.00275 -0.00044 -0.00341
Yb1 0.00146 0.00052 0.00669
Yb2 -0.00102 -0.00049 0.00091
Yb3 0.00158 0.00039 0.00221
Yb4 -0.01698 0.00276 -0.01248

F27 moved by 0.01500 -0.00001 0.00000; energy -124361.973305
F1 -0.00003 -0.00006 0.00146
F2 0.00048 -0.00010 0.00039
F3 -0.00010 0.00048 0.00072
F4 -0.00003 0.00770 -0.00294
F5 0.00004 -0.00009 0.00000
F6 0.00307 0.00000 -0.00367
F7 -0.00097 0.00041 -0.00042
F8 0.00046 -0.00022 0.00110
F9 -0.00236 -0.00098 0.00100
F10 -0.00254 -0.00182 0.00025
F11 0.00034 -0.00052 0.00084
F12 0.00080 -0.00152 0.00164
F13 0.00020 -0.00040 -0.00073
F14 -0.00029 0.00454 0.00291
F15 -0.00050 0.00013 0.00047
F16 -0.00136 -0.00087 -0.00148
F17 0.00088 -0.00032 0.00001
F18 0.00035 0.00032 0.00018
F19 0.00035 -0.00016 -0.00067
F20 0.00017 -0.00028 0.00016
F21 -0.00201 0.00143 0.00214
F22 0.00005 -0.00052 -0.00063
F23 0.00097 -0.00112 -0.00045
F24 -0.00006 -0.00007 0.00141
F25 -0.00099 -0.00034 0.00015
F26 0.00184 -0.00055 -0.00023
F27 -0.07697 -0.02494 0.01532
F28 0.00075 0.00052 0.00092
F29 0.00614 0.00714 0.00116
F30 0.00066 0.00016 -0.00167
F31 0.00304 -0.00201 -0.00491
F32 0.00000 -0.00071 0.00036
F33 0.02175 -0.00783 -0.00289
F34 0.00776 0.00366 0.00846
F35 0.00160 0.00039 0.00024
F36 0.00035 0.00008 -0.00089
F37 -0.00012 0.00026 -0.00110
F38 -0.00003 -0.00020 -0.00028
Ge1 0.00038 -0.00084 -0.00279
Ge2 -0.00177 0.00250 -0.00154
Ge3 -0.00105 0.00111 0.00000
Ge4 -0.00141 0.00141 0.00528
Ge5 -0.00027 0.00122 0.00283
Ge6 -0.01138 -0.00199 -0.00421
La1 -0.00147 0.00036 0.00275
La2 -0.00010 -0.00270 0.00228
Yb1 0.03597 0.05204 -0.00780
Yb2 -0.00220 -0.00016 -0.00270
Yb3 0.01903 -0.03478 -0.00728
Yb4 0.00059 0.00026 -0.00517

F27 moved by -0.01500 0.00001 0.00000; energy -124361.973324
F1 0.00011 -0.00018 0.00063
F2 -0.00005 0.00024 0.00045
F3 -0.00028 0.00009 -0.00032
F4 -0.00090 -0.00661 0.00152
F5 0.00009 0.00090 0.00135
F6 -0.00270 0.00011 0.00418
F7 0.00108 0.00011 -0.00037
F8 -0.00091 0.00086 0.00018
F9 0.00399 0.00239 0.00000
F10 0.00237 -0.00041 -0.00032
F11 -0.00031 -0.00037 0.00037
F12 -0.00021 0.00169 -0.00365
F13 0.00017 -0.00074 -0.00027
F14 -0.00043 -0.00449 -0.00359
F15 0.00083 -0.00096 0.00010
F16 0.00180 0.00039 0.00094
F17 -0.00003 -0.00036 0.00017
F18 0.00027 -0.00003 -0.00015
F19 0.00129 -0.00016 -0.00093
F20 0.00034 -0.00020 0.00187
F21 0.00209 -0.00173 -0.00326
F22 -0.00088 -0.00127 0.00114
F23 0.00010 -0.00025 -0.00049
F24 0.00021 0.00041 0.00048
F25 0.00012 -0.00057 0.00003
F26 -0.00180 -0.00006 0.00006
F27 0.07602 0.02533 -0.01566
F28 -0.00118 0.00066 0.00132
F29 -0.00603 -0.00698 -0.00131
F30 0.00065 0.00018 -0.00086
F31 -0.00349 0.00244 0.00231
F32 0.00023 0.00003 -0.00027
F33 -0.02217 0.00859 0.00293
F34 -0.00726 -0.00428 -0.00711
F35 -0.00002 0.00063 -0.00011
F36 0.00008 0.00019 -0.00206
F37 0.00004 0.00071 -0.00019
F38 0.00010 -0.00028 0.00118
Ge1 -0.00055 -0.00115 0.00211
Ge2 0.00186 -0.00260 0.00043
Ge3 -0.00162 -0.00018 0.00219
Ge4 0.00196 0.00006 -0.00634
Ge5 -0.00062 0.00103 0.00017
Ge6 0.01220 -0.00034 0.00161
La1 0.00095 -0.00072 -0.00275
La2 -0.00037 0.00123 -0.00171
Yb1 -0.03820 -0.05042 0.00962
Yb2 0.00032 0.00044 0.00180
Yb3 -0.01652 0.03489 0.00791
Yb4 -0.00277 0.00169 0.00465

F27 moved by 0.00271 0.01475 0.00000; energy -124361.972279
F1 -0.00005 0.00008 0.00149
F2 0.00057 0.00234 0.00212
F3 0.00053 0.00328 0.00011
F4 0.01165 0.01460 -0.01262
F5 0.00029 0.00169 0.00111
F6 0.00782 -0.00261 -0.00896
F7 0.00028 0.00055 -0.00160
F8 -0.00001 0.00389 0.00012
F9 -0.00397 0.00441 -0.01575
F10 -0.00912 0.00631 -0.00080
F11 -0.00123 -0.00050 -0.00001
F12 -0.00411 0.00286 -0.00966
F13 0.00009 0.00157 0.00014
F14 0.00913 0.00402 0.01233
F15 -0.00049 0.00099 0.00085
F16 -0.00087 -0.00115 0.00102
F17 -0.00012 -0.00020 0.00056
F18 0.00019 0.00357 -0.00045
F19 0.00171 -0.00007 -0.00232
F20 0.00010 -0.00066 0.00083
F21 -0.00100 0.00687 0.00724
F22 -0.00027 -0.00313 -0.00056
F23 0.00148 -0.00239 -0.00030
F24 -0.00015 -0.00238 0.00050
F25 -0.00050 -0.00036 0.00116
F26 0.00082 -0.00071 0.00064
F27 -0.03596 -0.21057 -0.00300
F28 0.00035 -0.00066 0.00247
F29 0.00963 0.04841 -0.00254
F30 0.00054 0.00017 -0.00117
F31 -0.00227 -0.00023 0.00097
F32 -0.00078 -0.00367 -0.00039
F33 -0.00986 -0.00440 0.00152
F34 0.00952 -0.00122 0.01030
F35 0.00008 0.00081 -0.00051
F36 0.00016 0.00007 -0.00124
F37 -0.00066 -0.00157 -0.00007
F38 -0.00318 0.00134 0.00760
Ge1 0.00101 -0.00265 0.00608
Ge2 0.00590 -0.00587 -0.00102
Ge3 0.00211 0.00023 0.00875
Ge4 0.00102 0.00399 -0.00266
Ge5 0.00105 0.00109 -0.00367
Ge6 0.00050 -0.00042 -0.00224
La1 -0.00203 0.00264 0.00379
La2 -0.00187 -0.00817 0.00442
Yb1 0.03105 0.06741 -0.01205
Yb2 -0.00388 0.00063 -0.00656
Yb3 -0.01301 0.06916 0.02142
Yb4 -0.00216 0.00059 -0.00744

F27 moved by -0.00271 -0.01475 0.00000; energy -124361.972305
F1 0.00012 -0.00037 0.00057
F2 -0.00013 -0.00220 -0.00129
F3 -0.00093 -0.00274 0.00025
F4 -0.01224 -0.01330 0.01096
F5 -0.00015 -0.00083 0.00027
F6 -0.00756 0.00287 0.00964
F7 -0.00017 -0.00006 0.00081
F8 -0.00042 -0.00336 0.00112
F9 0.00571 -0.00299 0.01696
F10 0.00914 -0.00866 0.00074
F11 0.00126 -0.00037 0.00120
F12 0.00466 -0.00276 0.00759
F13 0.00029 -0.00268 -0.00112
F14 -0.00967 -0.00400 -0.01287
F15 0.00106 -0.00210 -0.00046
F16 0.00133 0.00071 -0.00154
F17 0.00091 -0.00051 -0.00038
F18 0.00044 -0.00331 0.00051
F19 -0.00007 -0.00024 0.00073
F20 0.00043 0.00018 0.00124
F21 0.00091 -0.00700 -0.00866
F22 -0.00058 0.00131 0.00110
F23 -0.00037 0.00104 -0.00067
F24 0.00032 0.00271 0.00144
F25 -0.00037 -0.00058 -0.00098
F26 -0.00084 0.00010 -0.00073
F27 0.04154 0.20824 -0.00027
F28 -0.00077 0.00182 -0.00035
F29 -0.00971 -0.04808 0.00217
F30 0.00077 0.00016 -0.00137
F31 0.00171 0.00078 -0.00343
F32 0.00103 0.00292 0.00044
F33 0.01003 0.00465 -0.00170
F34 -0.00884 0.00085 -0.00924
F35 0.00149 0.00020 0.00063
F36 0.00019 0.00022 -0.00187
F37 0.00058 0.00250 -0.00122
F38 0.00316 -0.00182 -0.00648
Ge1 -0.00117 0.00071 -0.00672
Ge2 -0.00583 0.00569 -0.00006
Ge3 -0.00479 0.00065 -0.00653
Ge4 -0.00038 -0.00256 0.00137
Ge5 -0.00191 0.00121 0.00654
Ge6 0.00032 -0.00179 -0.00024
La1 0.00155 -0.00305 -0.00385
La2 0.00131 0.00675 -0.00384
Yb1 -0.03806 -0.07129 0.01490
Yb2 0.00196 -0.00010 0.00580
Yb3 0.01276 -0.06092 -0.01887
Yb4 0.00000 0.00135 0.00771

F27 moved by 0.00457 -0.00043 0.01428; energy -124361.973643
F1 0.00002 -0.00020 0.00334
F2 -0.00013 -0.00043 -0.00109
F3 -0.00001 0.00034 0.00075
F4 -0.00108 -0.00163 -0.00334
F5 -0.00021 0.00101 0.00116
F6 0.00007 -0.00091 -0.00121
F7 -0.00018 -0.00022 0.00023
F8 0.00003 0.00080 0.00024
F9 0.00193 -0.00926 0.01409
F10 -0.00004 -0.00183 -0.00124
F11 0.00151 -0.00064 0.00117
F12 0.00222 -0.00335 0.00049
F13 0.00008 -0.00058 -0.00005
F14 0.00241 0.00612 0.00347
F15 -0.00010 0.00019 0.00117
F16 -0.00182 0.00114 0.00336
F17 0.00075 -0.00025 0.00042
F18 0.00073 -0.00106 0.00108
F19 -0.00043 -0.00025 0.00092
F20 0.00014 -0.00043 0.00336
F21 0.00011 0.00203 -0.00079
F22 -0.00096 -0.00133 0.00044
F23 0.00094 -0.00097 0.00046
F24 0.00038 -0.00040 0.00195
F25 -0.00096 -0.00023 0.00077
F26 0.00053 -0.00036 0.00058
F27 -0.00881 -0.00652 -0.03141
F28 0.00044 0.00071 0.00013
F29 0.00041 0.00449 0.00022
F30 0.00044 0.00022 0.00034
F31 -0.00192 0.00146 -0.00200
F32 0.00060 -0.00006 0.00135
F33 -0.00045 -0.00005 -0.00301
F34 0.00800 0.00498 0.00307
F35 0.00126 0.00028 0.00055
F36 0.00085 0.00000 0.00104
F37 -0.00055 0.00088 0.00007
F38 -0.00016 0.00017 0.00026
Ge1 -0.00117 0.00095 -0.00511
Ge2 -0.00067 0.00004 0.00229
Ge3 -0.00438 0.00214 -0.00755
Ge4 0.00412 -0.00006 -0.00371
Ge5 0.00045 0.00021 -0.00098
Ge6 -0.00150 -0.00120 0.00094
La1 0.00025 -0.00007 -0.00245
La2 0.00106 -0.00093 -0.00035
Yb1 0.00091 0.00149 0.01260
Yb2 -0.00337 -0.00024 -0.00518
Yb3 0.00118 0.00567 0.01384
Yb4 -0.00293 -0.00189 -0.00671

F27 moved by -0.00457 0.00043 -0.01428; energy -124361.973651
F1 0.00005 -0.00007 -0.00129
F2 0.00056 0.00058 0.00195
F3 -0.00039 0.00021 -0.00036
F4 0.00019 0.00266 0.00199
F5 0.00035 -0.00020 0.00021
F6 0.00034 0.00102 0.00165
F7 0.00030 0.00075 -0.00101
F8 -0.00047 -0.00019 0.00102
F9 -0.00026 0.01026 -0.01263
F10 -0.00015 -0.00039 0.00114
F11 -0.00145 -0.00024 0.00003
F12 -0.00170 0.00359 -0.00252
F13 0.00029 -0.00056 -0.00095
F14 -0.00304 -0.00593 -0.00414
F15 0.00064 -0.00126 -0.00074
F16 0.00233 -0.00166 -0.00404
F17 0.00009 -0.00045 -0.00025
F18 -0.00009 0.00129 -0.00102
F19 0.00205 -0.00007 -0.00249
F20 0.00039 -0.00004 -0.00134
F21 -0.00021 -0.00218 -0.00039
F22 0.00013 -0.00044 0.00009
F23 0.00018 -0.00038 -0.00144
F24 -0.00022 0.00075 -0.00003
F25 0.00006 -0.00069 -0.00061
F26 -0.00053 -0.00026 -0.00069
F27 0.00688 0.00507 0.03143
F28 -0.00085 0.00046 0.00201
F29 -0.00022 -0.00412 -0.00035
F30 0.00087 0.00011 -0.00288
F31 0.00141 -0.00099 -0.00046
F32 -0.00035 -0.00067 -0.00128
F33 0.00060 0.00047 0.00285
F34 -0.00746 -0.00567 -0.00182
F35 0.00030 0.00074 -0.00043
F36 -0.00047 0.00028 -0.00411
F37 0.00046 0.00009 -0.00136
F38 0.00023 -0.00064 0.00064
Ge1 0.00102 -0.00298 0.00448
Ge2 0.00076 -0.00018 -0.00341
Ge3 0.00166 -0.00119 0.00967
Ge4 -0.00365 0.00155 0.00257
Ge5 -0.00133 0.00202 0.00399
Ge6 0.00228 -0.00110 -0.00347
La1 -0.00076 -0.00028 0.00252
La2 -0.00156 -0.00053 0.00081
Yb1 -0.00248 0.00321 -0.01125
Yb2 0.00144 0.00069 0.00440
Yb3 0.00096 -0.00640 -0.01353
Yb4 0.00083 0.00396 0.00683

F28 moved by 0.01500 -0.00001 0.00000; energy -124361.973445
F1 -0.00003 -0.00021 -0.00422
F2 0.00022 0.00010 0.00018
F3 -0.00029 -0.00012 -0.00030
F4 -0.00105 0.00082 -0.00061
F5 0.00009 0.00018 0.00074
F6 0.00500 -0.00507 -0.00210
F7 -0.00056 0.00030 -0.00082
F8 -0.00181 0.00499 -0.00078
F9 0.00232 0.00100 0.00166
F10 -0.00056 -0.00116 0.00018
F11 -0.00161 0.00321 -0.00110
F12 0.00041 0.00024 -0.00158
F13 0.00038 -0.00337 -0.00046
F14 0.01557 -0.00963 0.00645
F15 0.00005 -0.00066 0.00007
F16 -0.00014 -0.00024 -0.00028
F17 -0.00180 0.00326 0.00304
F18 0.00023 -0.00268 0.00009
F19 0.00385 -0.00036 -0.00099
F20 0.00079 0.00006 0.00289
F21 -0.00016 -0.00007 -0.00108
F22 -0.00036 -0.00072 0.00031
F23 -0.00615 0.00316 -0.00341
F24 0.00008 0.00052 0.00056
F25 0.00437 -0.00091 -0.00006
F26 0.00041 -0.00041 -0.00010
F27 0.00031 -0.00049 0.00032
F28 -0.05880 0.00878 0.01603
F29 0.00026 -0.00054 -0.00026
F30 0.00092 0.00038 -0.00061
F31 -0.00028 0.00023 -0.00148
F32 0.00412 0.00333 -0.00287
F33 0.00778 0.00422 -0.01575
F34 0.00031 -0.00040 -0.00016
F35 0.00140 0.00047 -0.00033
F36 0.00003 0.00045 -0.00268
F37 0.00543 0.00354 0.00293
F38 0.00137 0.00001 0.00032
Ge1 -0.00017 -0.00155 0.00298
Ge2 0.00053 -0.00125 -0.00025
Ge3 -0.00445 -0.00261 0.00229
Ge4 0.00004 0.00108 -0.00127
Ge5 -0.00466 -0.00223 -0.00082
Ge6 0.01932 -0.00377 0.00216
La1 0.00781 -0.00247 -0.00165
La2 -0.00007 -0.00067 0.00048
Yb1 -0.00427 0.00321 0.00245
Yb2 0.01092 -0.00200 0.00154
Yb3 -0.00638 -0.00106 -0.00322
Yb4 -0.00072 0.00108 0.00155

F28 moved by -0.01500 0.00001 0.00000; energy -124361.973450
F1 0.00006 -0.00010 0.00633
F2 0.00021 0.00001 0.00069
F3 -0.00011 0.00069 0.00071
F4 0.00027 0.00019 -0.00084
F5 0.00005 0.00065 0.00064
F6 -0.00456 0.00505 0.00253
F7 0.00068 0.00022 0.00005
F8 0.00131 -0.00460 0.00205
F9 -0.00066 0.00030 -0.00061
F10 0.00048 -0.00111 -0.00030
F11 0.00169 -0.00413 0.00229
F12 0.00014 -0.00006 -0.00047
F13 -0.00002 0.00220 -0.00054
F14 -0.01674 0.01003 -0.00739
F15 0.00049 -0.00044 0.00038
F16 0.00061 -0.00024 -0.00030
F17 0.00252 -0.00397 -0.00288
F18 0.00040 0.00297 -0.00005
F19 -0.00222 0.00003 -0.00059
F20 -0.00025 -0.00053 -0.00080
F21 0.00008 -0.00005 -0.00021
F22 -0.00046 -0.00106 0.00026
F23 0.00721 -0.00457 0.00238
F24 0.00007 -0.00020 0.00137
F25 -0.00521 -0.00002 0.00022
F26 -0.00042 -0.00021 0.00001
F27 -0.00166 -0.00124 -0.00045
F28 0.05861 -0.00802 -0.01469
F29 -0.00013 0.00094 0.00005
F30 0.00038 -0.00004 -0.00191
F31 -0.00022 0.00027 -0.00099
F32 -0.00401 -0.00414 0.00301
F33 -0.00743 -0.00361 0.01507
F34 0.00043 -0.00020 0.00144
F35 0.00015 0.00055 0.00047
F36 0.00035 -0.00018 -0.00036
F37 -0.00535 -0.00251 -0.00409
F38 -0.00134 -0.00049 0.00061
Ge1 0.00002 -0.00046 -0.00369
Ge2 -0.00046 0.00119 -0.00086
Ge3 0.00173 0.00363 -0.00014
Ge4 0.00047 0.00036 0.00003
Ge5 0.00388 0.00439 0.00377
Ge6 -0.01847 0.00138 -0.00404
La1 -0.00822 0.00193 0.00184
La2 -0.00048 -0.00074 -0.00006
Yb1 0.00217 0.00084 -0.00076
Yb2 -0.01302 0.00300 -0.00169
Yb3 0.00838 0.00114 0.00404
Yb4 -0.00139 0.00096 -0.00152

F28 moved by 0.00271 0.01475 0.00000; energy -124361.973360
F1 0.00026 -0.00011 0.00402
F2 0.00039 0.00075 0.00014
F3 -0.00005 0.00077 0.00026
F4 -0.00021 0.00064 -0.00125
F5 0.00011 0.00082 0.00020
F6 -0.00598 0.00405 0.00459
F7 0.00032 0.00011 -0.00045
F8 0.00365 0.02206 -0.01892
F9 0.00147 0.00094 0.00144
F10 -0.00118 -0.00022 -0.00003
F11 0.00730 0.00884 -0.00431
F12 0.00034 0.00018 -0.00171
F13 0.00074 0.00463 -0.00027
F14 -0.00771 0.00107 -0.00244
F15 0.00008 0.00009 -0.00001
F16 0.00028 -0.00021 -0.00075
F17 0.00800 0.00787 0.00799
F18 0.00077 0.00420 0.00018
F19 -0.00172 0.00049 -0.00087
F20 -0.00070 -0.00064 -0.00258
F21 -0.00008 0.00013 -0.00042
F22 -0.00065 -0.00133 -0.00051
F23 0.00259 -0.00738 -0.00418
F24 0.00012 -0.00044 0.00066
F25 -0.00307 -0.00007 0.00025
F26 -0.00006 -0.00027 -0.00056
F27 -0.00058 -0.00198 0.00012
F28 -0.00256 -0.07167 0.03008
F29 0.00016 0.00145 0.00014
F30 0.00097 0.00000 -0.00071
F31 -0.00065 0.00029 -0.00251
F32 0.00130 -0.00256 -0.00126
F33 0.00438 -0.00025 -0.00294
F34 0.00099 -0.00085 0.00070
F35 0.00061 0.00048 0.00003
F36 0.00032 0.00042 -0.00327
F37 0.00002 -0.00339 0.00004
F38 0.00034 0.00016 0.00097
Ge1 -0.00024 -0.00033 -0.00052
Ge2 -0.00085 -0.00725 0.00089
Ge3 -0.00670 -0.00240 0.00355
Ge4 0.00073 0.00039 0.00297
Ge5 -0.00493 0.00058 -0.00061
Ge6 0.00337 0.01869 -0.01394
La1 0.00314 0.00480 0.00289
La2 0.00008 -0.00133 0.00123
Yb1 0.00072 0.00146 -0.00319
Yb2 -0.00504 0.01578 0.00170
Yb3 0.00071 -0.00023 0.00188
Yb4 -0.00127 0.00076 0.00128

F28 moved by -0.00271 -0.01475 0.00000; energy -124361.973346
F1 -0.00024 -0.00011 -0.00192
F2 0.00002 -0.00067 0.00065
F3 -0.00033 -0.00018 0.00015
F4 -0.00059 0.00035 -0.00018
F5 0.00003 0.00000 0.00117
F6 0.00648 -0.00401 -0.00417
F7 -0.00020 0.00041 -0.00032
F8 -0.00392 -0.02058 0.01949
F9 0.00017 0.00039 -0.00038
F10 0.00104 -0.00203 -0.00007
F11 -0.00749 -0.01008 0.00571
F12 0.00023 -0.00002 -0.00032
F13 -0.00036 -0.00580 -0.00072
F14 0.00695 -0.00107 0.00166
F15 0.00024 -0.00091 0.00062
F16 0.00019 -0.00027 0.00020
F17 -0.00702 -0.00834 -0.00755
F18 -0.00017 -0.00393 -0.00014
F19 0.00339 -0.00081 -0.00071
F20 0.00124 0.00017 0.00469
F21 0.00018 -0.00047 -0.00072
F22 -0.00015 -0.00044 0.00107
F23 -0.00160 0.00609 0.00324
F24 0.00004 0.00078 0.00123
F25 0.00226 -0.00086 -0.00010
F26 0.00010 -0.00034 0.00042
F27 -0.00077 0.00031 -0.00025
F28 0.00221 0.07241 -0.02816
F29 -0.00003 -0.00110 -0.00032
F30 0.00034 0.00033 -0.00180
F31 0.00015 0.00023 0.00000
F32 -0.00109 0.00192 0.00135
F33 -0.00453 0.00067 0.00271
F34 -0.00032 0.00034 0.00084
F35 0.00095 0.00053 0.00011
F36 0.00012 -0.00016 0.00039
F37 -0.00012 0.00437 -0.00135
F38 -0.00029 -0.00066 -0.00006
Ge1 0.00009 -0.00166 -0.00020
Ge2 0.00096 0.00711 -0.00190
Ge3 0.00410 0.00328 -0.00142
Ge4 -0.00024 0.00104 -0.00418
Ge5 0.00405 0.00173 0.00359
Ge6 -0.00247 -0.02118 0.01143
La1 -0.00353 -0.00544 -0.00270
La2 -0.00058 -0.00008 -0.00072
Yb1 -0.00277 0.00248 0.00483
Yb2 0.00291 -0.01530 -0.00209
Yb3 0.00128 0.00037 -0.00115
Yb4 -0.00086 0.00116 -0.00195

F28 moved by 0.00457 -0.00043 0.01428; energy -124361.972873
F1 -0.00067 0.00042 0.00886
F2 0.00035 -0.00484 0.00141
F3 -0.00049 0.00040 0.00203
F4 0.00352 -0.00198 0.00143
F5 0.00008 -0.00005 0.00297
F6 0.00292 -0.00083 -0.00995
F7 0.00081 0.00059 0.00212
F8 -0.00281 -0.01969 -0.00511
F9 -0.00085 0.00062 -0.00449
F10 0.00251 -0.00241 -0.00076
F11 -0.00478 -0.00504 -0.00078
F12 -0.00112 -0.00082 0.00288
F13 0.00066 -0.00508 -0.00050
F14 0.00376 -0.00379 -0.00844
F15 0.00057 -0.00089 0.00300
F16 0.00107 -0.00015 0.00185
F17 0.00740 0.00925 0.00402
F18 -0.00005 0.00228 -0.00120
F19 0.00442 -0.00097 -0.00091
F20 0.00266 -0.00024 0.00979
F21 0.00025 -0.00034 0.00065
F22 0.00176 0.00103 0.00562
F23 -0.00234 -0.00290 0.02992
F24 -0.00054 0.00036 0.00361
F25 -0.00378 0.00040 -0.00028
F26 -0.00045 0.00012 0.00215
F27 -0.00056 0.00072 -0.00079
F28 -0.00443 0.02968 -0.13997
F29 -0.00007 -0.00114 -0.00121
F30 0.00090 0.00043 0.00390
F31 0.00107 0.00118 0.00238
F32 -0.00325 -0.00331 0.00018
F33 -0.01909 0.00034 -0.00884
F34 -0.00257 0.00260 0.00305
F35 -0.00056 0.00032 0.00251
F36 0.00050 -0.00054 0.00225
F37 0.00595 0.00446 0.00027
F38 0.00142 -0.00043 -0.00623
Ge1 0.00249 -0.00047 -0.01387
Ge2 -0.00015 0.00755 0.00120
Ge3 0.00197 0.00346 0.00363
Ge4 -0.00269 -0.00146 -0.01500
Ge5 -0.00672 -0.00241 0.00347
Ge6 0.00902 -0.01159 0.10473
La1 -0.00882 0.00901 0.00674
La2 -0.00349 0.00295 -0.01236
Yb1 -0.00151 0.00024 0.00774
Yb2 0.01170 -0.01108 0.00937
Yb3 0.00367 0.00373 0.00623
Yb4 0.00035 0.00032 -0.00930

F28 moved by -0.00457 0.00043 -0.01428; energy -124361.972821
F1 0.00069 -0.00065 -0.00691
F2 0.00009 0.00507 -0.00053
F3 0.00011 0.00019 -0.00163
F4 -0.00440 0.00301 -0.00283
F5 0.00005 0.00087 -0.00161
F6 -0.00262 0.00101 0.01042
F7 -0.00070 -0.00006 -0.00291
F8 0.00238 0.02039 0.00657
F9 0.00254 0.00071 0.00558
F10 -0.00265 0.00016 0.00069
F11 0.00482 0.00422 0.00190
F12 0.00172 0.00100 -0.00491
F13 -0.00029 0.00385 -0.00050
F14 -0.00440 0.00382 0.00781
F15 -0.00025 0.00008 -0.00243
F16 -0.00062 -0.00035 -0.00240
F17 -0.00660 -0.00981 -0.00383
F18 0.00070 -0.00201 0.00124
F19 -0.00272 0.00065 -0.00070
F20 -0.00213 -0.00023 -0.00774
F21 -0.00015 0.00002 -0.00176
F22 -0.00261 -0.00284 -0.00512
F23 0.00319 0.00153 -0.02967
F24 0.00069 -0.00002 -0.00173
F25 0.00297 -0.00135 0.00043
F26 0.00049 -0.00074 -0.00231
F27 -0.00076 -0.00243 0.00067
F28 0.00239 -0.03077 0.14770
F29 0.00017 0.00150 0.00103
F30 0.00041 -0.00008 -0.00646
F31 -0.00158 -0.00071 -0.00486
F32 0.00353 0.00264 -0.00017
F33 0.01922 0.00009 0.00890
F34 0.00328 -0.00316 -0.00151
F35 0.00214 0.00070 -0.00240
F36 -0.00006 0.00080 -0.00523
F37 -0.00593 -0.00343 -0.00154
F38 -0.00137 -0.00005 0.00716
Ge1 -0.00266 -0.00157 0.01328
Ge2 0.00024 -0.00771 -0.00239
Ge3 -0.00475 -0.00259 -0.00135
Ge4 0.00321 0.00298 0.01387
Ge5 0.00589 0.00466 -0.00044
Ge6 -0.00676 0.01145 -0.11570
La1 0.00875 -0.00994 -0.00595
La2 0.00303 -0.00445 0.01296
Yb1 -0.00054 0.00370 -0.00628
Yb2 -0.01382 0.01185 -0.00944
Yb3 -0.00177 -0.00362 -0.00566
Yb4 -0.00250 0.00164 0.00873

F29 moved by 0.01500 -0.00001 0.00000; energy -124361.973424
F1 -0.00009 0.00001 0.00145
F2 0.00200 0.00100 0.00187
F3 -0.00087 -0.00001 0.00163
F4 0.00575 -0.00626 -0.00572
F5 0.00051 0.00063 0.00074
F6 -0.00466 -0.00238 0.00054
F7 -0.00118 0.00027 -0.00038
F8 0.00059 0.00261 0.00072
F9 0.00258 0.00075 0.00353
F10 0.02069 0.00025 0.00062
F11 0.00109 -0.00083 -0.00032
F12 -0.00019 0.00389 0.00307
F13 0.00015 -0.00117 -0.00101
F14 0.00045 -0.00159 0.00108
F15 -0.00005 -0.00059 -0.00056
F16 0.00102 0.00010 -0.00069
F17 0.00112 -0.00019 -0.00030
F18 0.00070 -0.00012 0.00035
F19 0.00037 -0.00014 -0.00041
F20 0.00029 -0.00022 0.00072
F21 0.00479 0.00318 -0.01197
F22 -0.00013 -0.00167 0.00004
F23 0.00070 -0.00072 -0.00051
F24 0.00003 0.00102 0.00135
F25 -0.00150 -0.00028 -0.00029
F26 -0.00026 -0.00044 0.00002
F27 0.00543 0.00791 -0.00141
F28 0.00001 0.00063 0.00090
F29 -0.06196 -0.02286 0.00937
F30 0.00070 0.00015 -0.00186
F31 0.00063 -0.00095 0.00077
F32 0.00038 -0.00010 0.00039
F33 -0.00152 0.00173 0.00003
F34 -0.00356 -0.00054 -0.00120
F35 0.00157 0.00052 0.00045
F36 0.00025 0.00015 -0.00175
F37 0.00004 0.00157 -0.00090
F38 -0.00048 0.00345 -0.00774
Ge1 0.00088 -0.00210 -0.00416
Ge2 -0.01505 -0.00343 -0.00343
Ge3 -0.00343 0.00072 -0.00077
Ge4 -0.00106 0.00151 -0.00110
Ge5 -0.00053 0.00032 0.00489
Ge6 -0.00094 -0.00268 -0.00168
La1 0.00045 0.00010 0.00049
La2 -0.00415 0.00016 0.00376
Yb1 0.03290 0.04508 0.00549
Yb2 -0.00215 0.00021 -0.00171
Yb3 0.01568 -0.02917 0.00381
Yb4 0.00202 0.00049 0.00177

F29 moved by -0.01500 0.00001 0.00000; energy -124361.973425
F1 0.00015 -0.00025 0.00063
F2 -0.00161 -0.00089 -0.00107
F3 0.00049 0.00058 -0.00122
F4 -0.00659 0.00713 0.00425
F5 -0.00037 0.00018 0.00061
F6 0.00506 0.00242 -0.00007
F7 0.00129 0.00025 -0.00040
F8 -0.00104 -0.00208 0.00055
F9 -0.00092 0.00060 -0.00243
F10 -0.02090 -0.00245 -0.00071
F11 -0.00105 -0.00004 0.00156
F12 0.00082 -0.00374 -0.00507
F13 0.00023 0.00002 0.00001
F14 -0.00120 0.00161 -0.00184
F15 0.00038 -0.00023 0.00113
F16 -0.00057 -0.00059 0.00013
F17 -0.00027 -0.00051 0.00048
F18 -0.00008 0.00040 -0.00030
F19 0.00126 -0.00018 -0.00118
F20 0.00023 -0.00025 0.00131
F21 -0.00468 -0.00341 0.01065
F22 -0.00070 -0.00011 0.00048
F23 0.00038 -0.00062 -0.00040
F24 0.00012 -0.00068 0.00054
F25 0.00063 -0.00064 0.00045
F26 0.00030 -0.00018 -0.00019
F27 -0.00676 -0.00940 0.00129
F28 -0.00043 0.00055 0.00131
F29 0.06160 0.02066 -0.00931
F30 0.00061 0.00019 -0.00069
F31 -0.00114 0.00147 -0.00334
F32 -0.00014 -0.00059 -0.00030
F33 0.00157 -0.00126 -0.00017
F34 0.00422 0.00000 0.00271
F35 0.00002 0.00049 -0.00033
F36 0.00018 0.00012 -0.00119
F37 -0.00013 -0.00059 -0.00039
F38 0.00064 -0.00392 0.00862
Ge1 -0.00105 0.00010 0.00347
Ge2 0.01531 0.00341 0.00240
Ge3 0.00077 0.00019 0.00290
Ge4 0.00158 -0.00006 0.00002
Ge5 -0.00036 0.00192 -0.00187
Ge6 0.00178 0.00045 -0.00087
La1 -0.00099 -0.00046 -0.00047
La2 0.00371 -0.00160 -0.00317
Yb1 -0.03431 -0.03898 -0.00379
Yb2 0.00029 0.00010 0.00084
Yb3 -0.01418 0.02939 -0.00324
Yb4 -0.00416 0.00147 -0.00235

F29 moved by 0.00271 0.01475 0.00000; energy -124361.972211
F1 0.00001 -0.00037 0.00069
F2 0.00053 -0.00223 -0.00134
F3 -0.00109 -0.00336 0.00035
F4 -0.01399 0.00058 0.00954
F5 0.00001 -0.00048 0.00046
F6 -0.00779 0.01337 0.01878
F7 -0.00091 -0.00003 0.00087
F8 -0.00002 -0.00266 0.00143
F9 0.00476 0.00116 0.00715
F10 0.00991 -0.00492 0.00013
F11 0.00029 -0.00047 0.00105
F12 0.00479 0.00526 0.01276
F13 0.00033 -0.00373 -0.00145
F14 -0.00873 0.00031 -0.00905
F15 0.00112 -0.00223 -0.00084
F16 0.00127 0.00073 -0.00072
F17 0.00178 -0.00034 -0.00066
F18 0.00039 -0.00232 0.00032
F19 0.00085 -0.00025 0.00012
F20 0.00049 0.00011 0.00154
F21 0.00769 -0.00207 -0.01471
F22 -0.00052 0.00067 0.00088
F23 -0.00053 0.00120 -0.00055
F24 0.00033 0.00321 0.00185
F25 -0.00140 -0.00038 -0.00129
F26 -0.00114 0.00001 -0.00054
F27 0.00751 0.04767 0.00318
F28 -0.00089 0.00198 -0.00006
F29 -0.03602 -0.22073 0.01333
F30 0.00081 0.00015 -0.00164
F31 -0.00012 0.00070 -0.00148
F32 0.00071 0.00209 0.00028
F33 0.00795 0.00571 -0.00076
F34 -0.00198 0.00804 -0.00990
F35 0.00188 0.00011 0.00079
F36 0.00007 0.00023 -0.00210
F37 0.00089 0.00398 -0.00131
F38 0.00540 0.00201 -0.01799
Ge1 -0.00065 0.00105 -0.00945
Ge2 -0.00478 0.00648 0.00090
Ge3 -0.00337 0.00064 -0.00345
Ge4 0.00018 -0.00109 -0.00011
Ge5 -0.00240 0.00059 0.00987
Ge6 -0.00174 -0.00364 -0.00087
La1 0.00202 -0.00345 -0.00708
La2 -0.00007 0.00611 -0.00233
Yb1 0.03177 0.05938 0.00866
Yb2 0.00138 -0.00046 0.00396
Yb3 -0.00659 0.08132 -0.01844
Yb4 -0.00038 0.00034 0.00924

F29 moved by -0.00271 -0.01475 0.00000; energy -124361.972200
F1 0.00005 0.00009 0.00139
F2 -0.00007 0.00242 0.00221
F3 0.00070 0.00395 0.00011
F4 0.01326 0.00068 -0.01111
F5 0.00013 0.00129 0.00090
F6 0.00800 -0.01309 -0.01783
F7 0.00103 0.00057 -0.00166
F8 -0.00041 0.00337 -0.00015
F9 -0.00301 0.00011 -0.00593
F10 -0.00984 0.00257 -0.00023
F11 -0.00022 -0.00043 0.00014
F12 -0.00430 -0.00513 -0.01504
F13 0.00004 0.00258 0.00045
F14 0.00821 -0.00017 0.00848
F15 -0.00064 0.00121 0.00131
F16 -0.00080 -0.00123 0.00014
F17 -0.00095 -0.00035 0.00082
F18 0.00024 0.00255 -0.00027
F19 0.00077 -0.00007 -0.00169
F20 0.00004 -0.00059 0.00050
F21 -0.00772 0.00176 0.01342
F22 -0.00031 -0.00246 -0.00036
F23 0.00163 -0.00257 -0.00042
F24 -0.00018 -0.00287 0.00005
F25 0.00050 -0.00055 0.00146
F26 0.00113 -0.00064 0.00041
F27 -0.00865 -0.04939 -0.00353
F28 0.00048 -0.00082 0.00224
F29 0.02949 0.22350 -0.01543
F30 0.00050 0.00019 -0.00089
F31 -0.00037 -0.00025 -0.00099
F32 -0.00046 -0.00284 -0.00020
F33 -0.00814 -0.00530 0.00062
F34 0.00261 -0.00858 0.01099
F35 -0.00031 0.00093 -0.00067
F36 0.00031 0.00005 -0.00093
F37 -0.00098 -0.00297 0.00003
F38 -0.00537 -0.00237 0.01904
Ge1 0.00048 -0.00321 0.00882
Ge2 0.00456 -0.00672 -0.00205
Ge3 0.00064 0.00036 0.00554
Ge4 0.00032 0.00259 -0.00103
Ge5 0.00152 0.00159 -0.00683
Ge6 0.00266 0.00129 -0.00168
La1 -0.00251 0.00313 0.00707
La2 -0.00042 -0.00761 0.00281
Yb1 -0.02916 -0.04841 -0.00664
Yb2 -0.00327 0.00092 -0.00475
Yb3 0.01050 -0.09087 0.02063
Yb4 -0.00172 0.00181 -0.00929

F29 moved by 0.00457 -0.00043 0.01428; energy -124361.973561
F1 0.00001 0.00015 0.00383
F2 0.00088 -0.00068 -0.00098
F3 0.00023 0.00111 0.00375
F4 -0.00194 0.00320 -0.00411
F5 0.00002 0.00012 0.00116
F6 -0.00260 0.00870 0.00448
F7 -0.00086 0.00064 0.00041
F8 0.00006 0.00172 -0.00012
F9 0.00176 0.00114 0.00102
F10 0.00770 -0.00039 -0.00114
F11 0.00009 -0.00058 0.00039
F12 0.00177 0.00658 0.00298
F13 -0.00012 0.00020 0.00076
F14 0.00139 -0.00243 0.00050
F15 -0.00033 -0.00032 0.00153
F16 -0.00058 -0.00070 0.00006
F17 -0.00114 -0.00048 0.00084
F18 0.00076 0.00040 0.00064
F19 0.00118 -0.00007 -0.00012
F20 0.00057 -0.00040 0.00282
F21 -0.00778 -0.00460 0.00457
F22 -0.00038 -0.00071 0.00034
F23 0.00023 -0.00051 0.00028
F24 0.00013 0.00055 0.00194
F25 0.00064 -0.00078 0.00136
F26 0.00078 -0.00069 0.00030
F27 0.00214 -0.00204 -0.00074
F28 -0.00025 0.00080 -0.00001
F29 -0.00888 0.01209 -0.04239
F30 0.00041 0.00017 0.00078
F31 -0.00012 0.00000 -0.00151
F32 0.00032 -0.00060 0.00055
F33 -0.00170 0.00034 -0.00113
F34 -0.00199 -0.00391 -0.00009
F35 0.00171 0.00065 0.00078
F36 0.00068 0.00006 0.00040
F37 -0.00045 -0.00100 0.00032
F38 -0.00672 -0.00866 0.01666
Ge1 -0.00095 -0.00395 -0.00779
Ge2 -0.00640 -0.00067 0.00239
Ge3 -0.00321 0.00022 -0.00190
Ge4 -0.00001 0.00160 -0.00212
Ge5 0.00128 0.00225 -0.00672
Ge6 0.00075 -0.00167 0.00127
La1 0.00154 -0.00147 -0.00399
La2 0.00136 -0.00243 -0.00179
Yb1 0.01245 0.01807 0.01310
Yb2 -0.00239 0.00082 -0.00355
Yb3 0.00838 -0.02594 0.01505
Yb4 -0.00039 0.00407 -0.00510

F29 moved by -0.00457 0.00043 -0.01428; energy -124361.973559
F1 0.00005 -0.00039 -0.00177
F2 -0.00048 0.00083 0.00184
F3 -0.00062 -0.00054 -0.00345
F4 0.00102 -0.00213 0.00277
F5 0.00012 0.00071 0.00020
F6 0.00294 -0.00843 -0.00398
F7 0.00100 -0.00012 -0.00120
F8 -0.00050 -0.00113 0.00138
F9 -0.00009 0.00021 0.00006
F10 -0.00785 -0.00184 0.00105
F11 -0.00004 -0.00030 0.00082
F12 -0.00124 -0.00658 -0.00506
F13 0.00049 -0.00132 -0.00175
F14 -0.00209 0.00243 -0.00125
F15 0.00066 -0.00049 -0.00095
F16 0.00105 0.00021 -0.00061
F17 0.00195 -0.00022 -0.00065
F18 -0.00013 -0.00012 -0.00059
F19 0.00045 -0.00024 -0.00147
F20 -0.00005 -0.00008 -0.00078
F21 0.00803 0.00434 -0.00569
F22 -0.00045 -0.00108 0.00019
F23 0.00086 -0.00084 -0.00121
F24 0.00002 -0.00022 -0.00006
F25 -0.00149 -0.00014 -0.00119
F26 -0.00076 0.00009 -0.00046
F27 -0.00350 0.00030 0.00064
F28 -0.00017 0.00037 0.00219
F29 0.00971 -0.01166 0.04280
F30 0.00090 0.00018 -0.00332
F31 -0.00039 0.00049 -0.00099
F32 -0.00007 -0.00010 -0.00047
F33 0.00172 0.00011 0.00099
F34 0.00269 0.00346 0.00165
F35 -0.00015 0.00036 -0.00067
F36 -0.00025 0.00020 -0.00335
F37 0.00036 0.00195 -0.00160
F38 0.00656 0.00789 -0.01533
Ge1 0.00081 0.00201 0.00719
Ge2 0.00656 0.00050 -0.00355
Ge3 0.00051 0.00069 0.00408
Ge4 0.00054 -0.00014 0.00098
Ge5 -0.00215 0.00000 0.00966
Ge6 0.00010 -0.00061 -0.00381
La1 -0.00204 0.00112 0.00402
La2 -0.00185 0.00098 0.00232
Yb1 -0.01481 -0.01448 -0.01196
Yb2 0.00050 -0.00050 0.00270
Yb3 -0.00662 0.02644 -0.01490
Yb4 -0.00180 -0.00216 0.00452

F30 moved by 0.01500 -0.00001 0.00000; energy -124361.973420
F1 0.00188 -0.00015 0.00190
F2 -0.00059 -0.00009 -0.00012
F3 0.00082 0.00065 0.00023
F4 0.00000 0.00070 -0.00141
F5 -0.00044 0.00110 0.00128
F6 0.00010 0.00007 0.00003
F7 0.00467 0.00042 -0.00331
F8 -0.00019 0.00038 0.00125
F9 0.00081 0.00055 0.00014
F10 0.00008 -0.00118 -0.00019
F11 0.00037 -0.00058 0.00056
F12 0.00115 0.00003 -0.00113
F13 -0.00483 0.00395 -0.00280
F14 0.00019 -0.00025 -0.00158
F15 0.00262 -0.00605 -0.00288
F16 -0.00013 -0.00019 -0.00041
F17 0.01336 -0.00430 0.02042
F18 0.00165 0.00045 -0.00007
F19 0.00094 -0.00006 -0.00085
F20 -0.00044 0.00098 0.00096
F21 0.00026 -0.00038 -0.00120
F22 -0.00095 -0.00052 0.00020
F23 0.00224 0.00063 0.00117
F24 0.00089 -0.00031 0.00110
F25 0.02928 0.00280 -0.02302
F26 0.00015 -0.00033 0.00007
F27 -0.00069 -0.00097 -0.00028
F28 0.00005 0.00087 0.00130
F29 0.00012 0.00035 -0.00035
F30 -0.06300 -0.00516 0.03527
F31 -0.00032 0.00035 -0.00120
F32 0.00072 -0.00143 -0.00010
F33 -0.00033 0.00021 -0.00025
F34 0.00040 -0.00035 0.00035
F35 0.00619 0.00045 0.00483
F36 0.00081 -0.00014 -0.00067
F37 -0.00592 -0.00219 -0.00326
F38 -0.00166 -0.00005 -0.00098
Ge1 -0.00808 -0.00036 -0.00110
Ge2 0.00005 0.00028 -0.00046
Ge3 -0.00292 0.00147 0.00088
Ge4 0.00140 -0.00045 -0.00055
Ge5 0.02976 0.00779 -0.02552
Ge6 0.00053 -0.00148 -0.00144
La1 0.00192 -0.00283 -0.00155
La2 0.00494 -0.00103 0.00095
Yb1 -0.00113 0.00210 0.00187
Yb2 -0.01460 0.00147 -0.00072
Yb3 0.00095 0.00012 0.00216
Yb4 -0.00307 0.00264 0.00045

F30 moved by -0.01500 0.00001 0.00000; energy -124361.973399
F1 -0.00187 -0.00007 0.00015
F2 0.00102 0.00024 0.00098
F3 -0.00121 -0.00004 0.00017
F4 -0.00083 0.00032 -0.00005
F5 0.00058 -0.00027 0.00009
F6 0.00022 0.00003 0.00051
F7 -0.00465 0.00009 0.00262
F8 -0.00025 0.00022 0.00002
F9 0.00086 0.00077 0.00095
F10 -0.00019 -0.00107 0.00010
F11 -0.00031 -0.00030 0.00064
F12 -0.00057 0.00015 -0.00090
F13 0.00515 -0.00530 0.00193
F14 -0.00091 0.00027 0.00082
F15 -0.00230 0.00532 0.00350
F16 0.00060 -0.00030 -0.00014
F17 -0.01267 0.00372 -0.02069
F18 -0.00102 -0.00011 0.00009
F19 0.00068 -0.00025 -0.00074
F20 0.00097 -0.00145 0.00105
F21 -0.00016 0.00004 0.00005
F22 0.00012 -0.00128 0.00032
F23 -0.00130 -0.00210 -0.00201
F24 -0.00074 0.00064 0.00078
F25 -0.02928 -0.00357 0.02241
F26 -0.00012 -0.00028 -0.00023
F27 -0.00070 -0.00072 0.00018
F28 -0.00048 0.00032 0.00093
F29 0.00004 0.00005 0.00018
F30 0.06450 0.00567 -0.03810
F31 -0.00018 0.00014 -0.00131
F32 -0.00053 0.00077 0.00018
F33 0.00032 0.00025 0.00009
F34 0.00030 -0.00021 0.00120
F35 -0.00449 0.00057 -0.00457
F36 -0.00038 0.00041 -0.00227
F37 0.00580 0.00329 0.00214
F38 0.00168 -0.00044 0.00196
Ge1 0.00794 -0.00164 0.00042
Ge2 0.00002 -0.00043 -0.00067
Ge3 0.00023 -0.00058 0.00130
Ge4 -0.00089 0.00193 -0.00057
Ge5 -0.03131 -0.00587 0.02973
Ge6 0.00031 -0.00079 -0.00114
La1 -0.00248 0.00251 0.00161
La2 -0.00544 -0.00057 -0.00073
Yb1 -0.00092 0.00191 -0.00032
Yb2 0.01291 -0.00124 -0.00012
Yb3 0.00101 -0.00002 -0.00151
Yb4 0.00092 -0.00071 -0.00105

F30 moved by 0.00271 0.01475 0.00000; energy -124361.973321
F1 0.00036 -0.00053 0.00147
F2 0.00058 0.00018 0.00074
F3 -0.00033 -0.00029 0.00027
F4 -0.00133 -0.00034 0.00052
F5 0.00067 0.00360 0.00139
F6 0.00028 0.00069 0.00033
F7 0.00170 -0.00066 -0.00186
F8 -0.00023 -0.00002 0.00054
F9 0.00070 0.00099 0.00058
F10 -0.00010 -0.00106 0.00000
F11 -0.00034 0.00012 0.00059
F12 0.00045 -0.00001 -0.00141
F13 0.00204 0.02779 -0.01990
F14 -0.00026 -0.00026 -0.00059
F15 -0.00426 0.00440 0.00409
F16 0.00109 0.00055 -0.00064
F17 -0.00188 -0.00590 -0.00101
F18 0.00040 0.00039 -0.00003
F19 0.00097 0.00089 -0.00070
F20 0.00138 0.00726 -0.00122
F21 -0.00003 0.00020 -0.00020
F22 -0.00041 -0.00057 -0.00164
F23 0.00218 0.00022 0.00128
F24 0.00017 0.00037 0.00073
F25 0.00895 -0.00563 -0.00662
F26 -0.00069 0.00048 -0.00041
F27 -0.00070 -0.00086 -0.00003
F28 0.00004 0.00045 0.00135
F29 0.00007 0.00021 -0.00013
F30 -0.01613 -0.07397 0.05124
F31 -0.00019 0.00084 -0.00133
F32 -0.00015 -0.00007 0.00027
F33 0.00009 0.00005 0.00027
F34 0.00023 -0.00009 0.00094
F35 0.00157 -0.00069 0.00050
F36 -0.00005 0.00057 -0.00161
F37 -0.00142 0.00964 0.01907
F38 -0.00001 -0.00205 -0.00094
Ge1 -0.00167 0.00051 -0.00014
Ge2 0.00008 -0.00017 -0.00057
Ge3 -0.00050 -0.00162 0.00105
Ge4 -0.00008 -0.00528 0.00312
Ge5 0.01288 0.04155 -0.05687
Ge6 0.00014 -0.00075 -0.00146
La1 -0.00335 -0.01403 -0.00220
La2 -0.00033 0.00929 0.01302
Yb1 -0.00100 0.00135 0.00050
Yb2 -0.00349 0.00291 -0.00153
Yb3 0.00151 0.00089 0.00036
Yb4 0.00041 -0.00152 -0.00119

F30 moved by -0.00271 -0.01475 0.00000; energy -124361.973308
F1 -0.00035 0.00033 0.00057
F2 -0.00015 -0.00004 0.00011
F3 -0.00005 0.00088 0.00014
F4 0.00050 0.00135 -0.00196
F5 -0.00053 -0.00278 0.00000
F6 0.00006 -0.00059 0.00017
F7 -0.00159 0.00120 0.00108
F8 -0.00021 0.00061 0.00074
F9 0.00096 0.00034 0.00051
F10 -0.00002 -0.00119 -0.00009
F11 0.00037 -0.00100 0.00062
F12 0.00012 0.00019 -0.00064
F13 -0.00162 -0.02813 0.01825
F14 -0.00046 0.00030 -0.00014
F15 0.00447 -0.00512 -0.00343
F16 -0.00064 -0.00105 0.00009
F17 0.00285 0.00515 0.00139
F18 0.00022 -0.00008 0.00005
F19 0.00067 -0.00120 -0.00090
F20 -0.00089 -0.00802 0.00333
F21 0.00014 -0.00056 -0.00095
F22 -0.00041 -0.00123 0.00220
F23 -0.00128 -0.00162 -0.00211
F24 -0.00002 -0.00002 0.00115
F25 -0.00984 0.00460 0.00685
F26 0.00075 -0.00110 0.00025
F27 -0.00068 -0.00083 -0.00007
F28 -0.00048 0.00076 0.00090
F29 0.00009 0.00018 -0.00004
F30 0.01765 0.07519 -0.05320
F31 -0.00031 -0.00035 -0.00116
F32 0.00035 -0.00056 -0.00018
F33 -0.00010 0.00041 -0.00043
F34 0.00047 -0.00046 0.00061
F35 -0.00002 0.00170 -0.00039
F36 0.00048 -0.00031 -0.00133
F37 0.00142 -0.00863 -0.02067
F38 0.00004 0.00154 0.00192
Ge1 0.00153 -0.00252 -0.00050
Ge2 -0.00001 0.00005 -0.00056
Ge3 -0.00221 0.00254 0.00113
Ge4 0.00057 0.00678 -0.00433
Ge5 -0.01387 -0.04038 0.05974
Ge6 0.00071 -0.00154 -0.00113
La1 0.00285 0.01363 0.00231
La2 -0.00021 -0.01097 -0.01244
Yb1 -0.00105 0.00265 0.00106
Yb2 0.00185 -0.00278 0.00066
Yb3 0.00045 -0.00079 0.00029
Yb4 -0.00255 0.00345 0.00055

F30 moved by 0.00457 -0.00043 0.01428; energy -124361.971835
F1 0.00047 0.00017 -0.00746
F2 0.00516 0.00279 0.00827
F3 0.00015 0.00160 -0.00002
F4 -0.00617 -0.00368 0.00905
F5 0.00213 0.00639 -0.00025
F6 -0.00097 0.00092 0.00429
F7 -0.00883 -0.00096 -0.00011
F8 -0.00024 -0.00102 0.00387
F9 0.00128 0.00088 0.00279
F10 -0.00012 -0.00083 0.00144
F11 0.00130 -0.00067 0.00099
F12 0.00092 -0.00062 0.00307
F13 -0.00333 -0.02589 0.00570
F14 0.00036 0.00012 0.00370
F15 -0.00534 0.00670 -0.00349
F16 -0.00037 -0.00022 -0.00058
F17 0.03266 -0.00601 0.02675
F18 0.00088 -0.00266 -0.00029
F19 -0.00068 0.00001 -0.00190
F20 -0.00157 -0.00175 -0.00611
F21 -0.00389 0.00500 0.00332
F22 -0.00068 -0.00829 0.00264
F23 0.00218 0.00063 -0.00307
F24 0.00029 -0.00167 -0.00021
F25 -0.02193 -0.00129 0.00422
F26 0.00121 -0.00068 -0.00070
F27 -0.00106 -0.00072 0.00161
F28 0.00048 0.00109 0.00619
F29 -0.00049 -0.00003 0.00206
F30 0.01477 0.04216 -0.28716
F31 0.00018 -0.00076 0.00170
F32 -0.00004 0.00186 -0.00049
F33 0.00052 0.00018 0.00217
F34 0.00020 0.00005 0.00326
F35 0.01426 -0.00047 0.00392
F36 -0.00088 0.00041 -0.00622
F37 -0.00134 0.02543 0.02358
F38 -0.00266 -0.00121 0.00847
Ge1 -0.00279 -0.00077 0.00418
Ge2 -0.00103 -0.00011 -0.00851
Ge3 -0.00041 0.00099 0.00415
Ge4 0.00040 0.00313 0.00151
Ge5 -0.01362 -0.03451 0.18862
Ge6 -0.00128 -0.00128 -0.00867
La1 -0.00434 -0.00216 0.00483
La2 0.00303 0.00313 0.01556
Yb1 0.00073 0.00040 -0.00837
Yb2 -0.00572 -0.00456 0.00219
Yb3 0.00489 0.00043 -0.01219
Yb4 0.00138 -0.00170 0.00171

F30 moved by -0.00457 0.00043 -0.01428; energy -124361.971785
F1 -0.00043 -0.00038 0.00943
F2 -0.00463 -0.00260 -0.00730
F3 -0.00052 -0.00099 0.00040
F4 0.00523 0.00460 -0.01032
F5 -0.00195 -0.00544 0.00155
F6 0.00129 -0.00082 -0.00372
F7 0.00882 0.00144 -0.00075
F8 -0.00019 0.00160 -0.00258
F9 0.00039 0.00044 -0.00166
F10 -0.00001 -0.00141 -0.00151
F11 -0.00124 -0.00020 0.00024
F12 -0.00033 0.00078 -0.00510
F13 0.00378 0.02485 -0.00654
F14 -0.00107 -0.00008 -0.00437
F15 0.00563 -0.00750 0.00389
F16 0.00083 -0.00027 0.00000
F17 -0.03289 0.00559 -0.02741
F18 -0.00028 0.00298 0.00032
F19 0.00229 -0.00033 0.00032
F20 0.00208 0.00137 0.00802
F21 0.00389 -0.00522 -0.00442
F22 -0.00015 0.00629 -0.00206
F23 -0.00118 -0.00201 0.00227
F24 -0.00014 0.00198 0.00206
F25 0.02099 0.00036 -0.00375
F26 -0.00116 0.00006 0.00051
F27 -0.00031 -0.00098 -0.00171
F28 -0.00092 0.00009 -0.00389
F29 0.00062 0.00041 -0.00221
F30 -0.01679 -0.04726 0.30238
F31 -0.00068 0.00125 -0.00419
F32 0.00024 -0.00249 0.00059
F33 -0.00053 0.00028 -0.00232
F34 0.00049 -0.00059 -0.00171
F35 -0.01233 0.00146 -0.00369
F36 0.00131 -0.00014 0.00325
F37 0.00141 -0.02510 -0.02539
F38 0.00269 0.00072 -0.00739
Ge1 0.00257 -0.00122 -0.00469
Ge2 0.00109 -0.00006 0.00731
Ge3 -0.00227 -0.00010 -0.00202
Ge4 0.00012 -0.00165 -0.00246
Ge5 0.01689 0.04177 -0.20480
Ge6 0.00211 -0.00098 0.00603
La1 0.00382 0.00180 -0.00492
La2 -0.00364 -0.00393 -0.01283
Yb1 -0.00275 0.00355 0.00982
Yb2 0.00420 0.00477 -0.00318
Yb3 -0.00287 -0.00032 0.01273
Yb4 -0.00351 0.00360 -0.00225

F31 moved by 0.01500 -0.00001 0.00000; energy -124361.973524
F1 0.00011 -0.00024 0.00121
F2 -0.00203 -0.00084 -0.00051
F3 0.00055 -0.00037 0.00003
F4 -0.00071 0.00064 -0.00119
F5 -0.00553 0.00327 0.00584
F6 0.00084 0.00003 0.00018
F7 0.00066 -0.00021 -0.00036
F8 -0.00087 -0.00154 0.00136
F9 0.00062 0.00077 -0.00001
F10 -0.00252 0.00127 -0.00342
F11 -0.00019 -0.00022 0.00110
F12 0.00071 -0.00013 -0.00115
F13 0.00021 -0.00051 -0.00022
F14 -0.00085 -0.00002 -0.00061
F15 0.00083 0.00006 0.00069
F16 0.02092 -0.00616 0.01833
F17 0.00057 -0.00038 0.00038
F18 0.00020 0.00016 0.00003
F19 0.00069 -0.00013 -0.00093
F20 -0.00152 -0.00054 0.00203
F21 0.00475 0.00155 -0.00026
F22 -0.00629 0.00216 -0.00114
F23 0.00056 -0.00084 0.00011
F24 0.00151 -0.00023 0.00107
F25 -0.00046 -0.00044 0.00018
F26 0.01321 0.00168 -0.01775
F27 0.00254 -0.00343 -0.00289
F28 -0.00025 0.00020 0.00251
F29 0.00097 0.00015 -0.00022
F30 0.00059 0.00025 -0.00079
F31 -0.04812 0.00553 -0.01517
F32 0.00006 -0.00026 0.00001
F33 0.00170 0.00010 0.00002
F34 0.00435 -0.00063 0.00087
F35 0.00054 0.00054 -0.00006
F36 0.00080 0.00005 -0.00158
F37 -0.00003 0.00046 -0.00050
F38 0.00024 -0.00036 0.00059
Ge1 -0.00146 0.00050 -0.00007
Ge2 0.00722 0.00064 0.00216
Ge3 -0.00082 0.00031 0.00152
Ge4 0.02930 -0.00208 0.00923
Ge5 -0.00059 0.00109 0.00052
Ge6 -0.00039 -0.00081 -0.00278
La1 -0.00045 -0.00023 -0.00166
La2 0.00094 -0.00521 -0.00020
Yb1 -0.00704 0.00129 0.00392
Yb2 -0.00053 0.00012 -0.00119
Yb3 -0.00041 0.00205 0.00155
Yb4 -0.01513 0.00091 -0.00080

F31 moved by -0.01500 0.00001 0.00000; energy -124361.973531
F1 -0.00010 0.00002 0.00085
F2 0.00243 0.00101 0.00131
F3 -0.00094 0.00095 0.00037
F4 -0.00011 0.00037 -0.00029
F5 0.00577 -0.00229 -0.00427
F6 -0.00051 0.00007 0.00036
F7 -0.00052 0.00073 -0.00043
F8 0.00043 0.00212 -0.00008
F9 0.00105 0.00055 0.00112
F10 0.00238 -0.00357 0.00337
F11 0.00024 -0.00065 0.00011
F12 -0.00014 0.00031 -0.00092
F13 0.00016 -0.00063 -0.00076
F14 0.00014 0.00005 -0.00013
F15 -0.00048 -0.00089 -0.00011
F16 -0.02085 0.00590 -0.01942
F17 0.00024 -0.00033 -0.00019
F18 0.00042 0.00017 0.00000
F19 0.00093 -0.00018 -0.00065
F20 0.00206 0.00005 0.00006
F21 -0.00476 -0.00196 -0.00095
F22 0.00542 -0.00422 0.00179
F23 0.00040 -0.00057 -0.00091
F24 -0.00136 0.00058 0.00080
F25 -0.00032 -0.00049 -0.00002
F26 -0.01306 -0.00222 0.01719
F27 -0.00399 0.00181 0.00286
F28 -0.00019 0.00099 -0.00027
F29 -0.00081 0.00023 0.00006
F30 0.00072 0.00010 -0.00174
F31 0.04776 -0.00491 0.01161
F32 0.00014 -0.00039 0.00008
F33 -0.00172 0.00037 -0.00019
F34 -0.00359 0.00008 0.00065
F35 0.00100 0.00048 0.00018
F36 -0.00036 0.00022 -0.00136
F37 -0.00007 0.00051 -0.00077
F38 -0.00021 -0.00013 0.00037
Ge1 0.00132 -0.00250 -0.00057
Ge2 -0.00717 -0.00061 -0.00335
Ge3 -0.00187 0.00059 0.00062
Ge4 -0.02852 0.00307 -0.00874
Ge5 -0.00024 0.00115 0.00240
Ge6 0.00124 -0.00147 0.00020
La1 -0.00007 -0.00014 0.00164
La2 -0.00151 0.00380 0.00084
Yb1 0.00501 0.00273 -0.00241
Yb2 -0.00112 0.00009 0.00029
Yb3 0.00236 -0.00197 -0.00087
Yb4 0.01300 0.00103 0.00028

F31 moved by 0.00271 0.01475 0.00000; energy -124361.973274
F1 -0.00004 0.00016 0.00034
F2 -0.00020 0.01435 -0.00136
F3 -0.00047 0.00032 0.00077
F4 -0.00083 0.00193 0.00049
F5 0.00169 0.00392 0.01956
F6 -0.00011 -0.00061 -0.00060
F7 -0.00071 0.00112 -0.00035
F8 0.00218 0.01105 0.00070
F9 0.00097 0.00026 -0.00019
F10 0.00402 -0.00004 -0.00255
F11 0.00038 -0.00106 -0.00081
F12 0.00001 0.00061 -0.00007
F13 0.00019 -0.00046 -0.00067
F14 -0.00029 0.00040 -0.00031
F15 0.00067 -0.00091 0.00015
F16 -0.00835 -0.00462 -0.00453
F17 0.00027 -0.00010 -0.00038
F18 0.00046 0.00020 -0.00053
F19 0.00099 -0.00035 -0.00134
F20 -0.00078 -0.00173 -0.00269
F21 0.00345 -0.00010 0.00137
F22 0.00167 0.03713 -0.01960
F23 0.00036 -0.00063 -0.00095
F24 0.00011 0.00106 0.00091
F25 -0.00040 -0.00031 -0.00021
F26 0.00825 -0.00487 -0.00715
F27 -0.00229 -0.00143 0.00138
F28 -0.00024 0.00055 0.00237
F29 -0.00094 0.00089 0.00004
F30 0.00074 0.00076 -0.00224
F31 -0.00383 -0.08256 0.06466
F32 0.00015 -0.00058 -0.00035
F33 0.00134 0.00058 0.00047
F34 0.00138 -0.00129 0.00241
F35 0.00133 0.00176 0.00038
F36 0.00033 -0.00004 -0.00289
F37 -0.00003 0.00068 -0.00096
F38 -0.00022 0.00024 -0.00007
Ge1 0.00080 -0.00363 -0.00128
Ge2 -0.00137 -0.00683 0.00609
Ge3 -0.00217 0.00121 0.00405
Ge4 0.00274 0.04475 -0.04995
Ge5 -0.00030 -0.00003 0.00359
Ge6 -0.00135 -0.00530 -0.00548
La1 0.00038 0.00131 0.00312
La2 -0.00433 -0.01564 -0.00357
Yb1 -0.00385 0.00593 0.00015
Yb2 -0.00089 -0.00071 0.00095
Yb3 0.00216 -0.00260 -0.00112
Yb4 -0.00299 0.00522 -0.00177

F31 moved by -0.00271 -0.01475 0.00000; energy -124361.973267
F1 0.00005 -0.00037 0.00173
F2 0.00071 -0.01484 0.00230
F3 0.00009 0.00030 -0.00038
F4 -0.00001 -0.00093 -0.00196
F5 -0.00149 -0.00287 -0.01839
F6 0.00045 0.00072 0.00113
F7 0.00082 -0.00060 -0.00045
F8 -0.00264 -0.01055 0.00060
F9 0.00069 0.00107 0.00129
F10 -0.00423 -0.00226 0.00255
F11 -0.00033 0.00019 0.00204
F12 0.00057 -0.00044 -0.00201
F13 0.00019 -0.00068 -0.00031
F14 -0.00043 -0.00037 -0.00042
F15 -0.00036 0.00013 0.00044
F16 0.00904 0.00403 0.00413
F17 0.00053 -0.00060 0.00058
F18 0.00016 0.00014 0.00056
F19 0.00063 0.00003 -0.00023
F20 0.00131 0.00122 0.00479
F21 -0.00342 -0.00023 -0.00256
F22 -0.00244 -0.03787 0.01939
F23 0.00059 -0.00079 0.00017
F24 0.00005 -0.00077 0.00097
F25 -0.00037 -0.00062 0.00038
F26 -0.00837 0.00418 0.00709
F27 0.00092 -0.00028 -0.00150
F28 -0.00020 0.00063 -0.00010
F29 0.00111 -0.00049 -0.00022
F30 0.00056 -0.00042 -0.00030
F31 0.00335 0.08336 -0.06593
F32 0.00005 -0.00007 0.00045
F33 -0.00133 -0.00012 -0.00064
F34 -0.00069 0.00075 -0.00091
F35 0.00026 -0.00075 -0.00028
F36 0.00010 0.00030 0.00000
F37 -0.00007 0.00028 -0.00031
F38 0.00026 -0.00073 0.00103
Ge1 -0.00098 0.00165 0.00065
Ge2 0.00145 0.00682 -0.00731
Ge3 -0.00051 -0.00031 -0.00196
Ge4 -0.00244 -0.04390 0.04796
Ge5 -0.00053 0.00227 -0.00067
Ge6 0.00221 0.00311 0.00291
La1 -0.00091 -0.00168 -0.00318
La2 0.00388 0.01410 0.00430
Yb1 0.00184 -0.00200 0.00147
Yb2 -0.00075 0.00092 -0.00189
Yb3 -0.00021 0.00273 0.00182
Yb4 0.00084 -0.00337 0.00117

F31 moved by 0.00457 -0.00043 0.01428; energy -124361.971870
F1 -0.00015 -0.00017 0.00361
F2 -0.00359 -0.00683 -0.00901
F3 0.00008 0.00184 -0.00106
F4 0.00070 0.00094 -0.00574
F5 0.00545 0.02535 0.02859
F6 0.00081 0.00088 0.00328
F7 0.00152 -0.00057 -0.00085
F8 -0.00415 -0.01364 0.00314
F9 0.00073 0.00092 0.00320
F10 -0.00819 -0.00224 0.00095
F11 -0.00072 0.00058 0.00412
F12 0.00031 0.00009 -0.00538
F13 0.00055 -0.00010 0.00168
F14 -0.00083 -0.00008 0.00115
F15 0.00190 0.00109 0.00074
F16 0.02994 -0.00606 0.01494
F17 0.00129 -0.00049 0.00197
F18 -0.00013 0.00046 0.00175
F19 -0.00006 -0.00013 0.00135
F20 0.00140 -0.00228 0.00985
F21 0.00111 0.00038 -0.00642
F22 -0.00409 -0.02628 0.00472
F23 0.00094 -0.00132 0.00186
F24 0.00065 -0.00269 0.00077
F25 -0.00070 -0.00033 0.00152
F26 -0.01883 -0.00080 0.00890
F27 -0.00305 0.00110 -0.00060
F28 -0.00046 -0.00071 0.00517
F29 0.00236 -0.00043 -0.00105
F30 0.00068 0.00008 0.00185
F31 -0.02725 0.06622 -0.26684
F32 -0.00024 -0.00028 0.00150
F33 0.00367 -0.00015 0.00037
F34 0.00207 -0.00023 -0.00529
F35 -0.00072 0.00047 -0.00104
F36 0.00030 0.00020 0.00279
F37 -0.00004 0.00016 0.00089
F38 0.00041 -0.00079 0.00330
Ge1 -0.00036 0.00099 0.00345
Ge2 0.00804 0.02155 -0.00200
Ge3 0.00105 -0.00024 -0.00865
Ge4 0.01875 -0.05338 0.20103
Ge5 -0.00143 0.00121 -0.00741
Ge6 -0.00197 0.00284 -0.00299
La1 -0.00280 -0.00060 -0.01230
La2 -0.00282 -0.00327 0.01203
Yb1 0.00298 0.00034 0.00533
Yb2 0.00012 0.00044 -0.00802
Yb3 -0.00060 0.00019 0.00363
Yb4 -0.00464 -0.00425 0.00521

F31 moved by -0.00457 0.00043 -0.01428; energy -124361.971800
F1 0.00016 -0.00004 -0.00151
F2 0.00394 0.00705 0.00963
F3 -0.00047 -0.00123 0.00147
F4 -0.00151 0.00007 0.00424
F5 -0.00538 -0.02534 -0.02809
F6 -0.00045 -0.00077 -0.00276
F7 -0.00138 0.00109 0.00007
F8 0.00361 0.01391 -0.00183
F9 0.00092 0.00041 -0.00211
F10 0.00792 -0.00004 -0.00105
F11 0.00075 -0.00144 -0.00288
F12 0.00026 0.00009 0.00330
F13 -0.00018 -0.00104 -0.00266
F14 0.00010 0.00011 -0.00190
F15 -0.00159 -0.00189 -0.00013
F16 -0.03031 0.00583 -0.01583
F17 -0.00049 -0.00022 -0.00176
F18 0.00074 -0.00012 -0.00171
F19 0.00169 -0.00018 -0.00292
F20 -0.00085 0.00180 -0.00771
F21 -0.00094 -0.00071 0.00526
F22 0.00336 0.02461 -0.00401
F23 0.00001 -0.00010 -0.00264
F24 -0.00051 0.00302 0.00111
F25 -0.00006 -0.00061 -0.00135
F26 0.01906 0.00019 -0.00902
F27 0.00170 -0.00281 0.00043
F28 0.00002 0.00188 -0.00294
F29 -0.00216 0.00083 0.00086
F30 0.00062 0.00025 -0.00436
F31 0.02758 -0.07312 0.28663
F32 0.00043 -0.00036 -0.00140
F33 -0.00364 0.00060 -0.00054
F34 -0.00138 -0.00032 0.00679
F35 0.00228 0.00054 0.00116
F36 0.00013 0.00007 -0.00567
F37 -0.00005 0.00081 -0.00216
F38 -0.00036 0.00029 -0.00233
Ge1 0.00020 -0.00300 -0.00412
Ge2 -0.00773 -0.02126 0.00108
Ge3 -0.00372 0.00112 0.01074
Ge4 -0.01856 0.06244 -0.22355
Ge5 0.00059 0.00106 0.01030
Ge6 0.00282 -0.00501 0.00048
La1 0.00226 0.00020 0.01224
La2 0.00231 0.00180 -0.01152
Yb1 -0.00507 0.00359 -0.00362
Yb2 -0.00174 -0.00022 0.00708
Yb3 0.00251 -0.00003 -0.00287
Yb4 0.00257 0.00620 -0.00589

F32 moved by 0.01500 -0.00001 0.00000; energy -124361.973225
F1 -0.00057 0.00064 0.00399
F2 -0.00001 0.00009 0.00011
F3 -0.00019 0.00078 0.00047
F4 -0.00054 0.00062 -0.00084
F5 0.00030 0.00059 0.00036
F6 0.00184 -0.00016 -0.00006
F7 0.00038 0.00039 0.00003
F8 -0.00002 0.00105 0.00026
F9 0.00280 0.01325 0.01763
F10 -0.00136 -0.00028 0.00067
F11 0.00793 -0.01642 -0.00482
F12 0.00029 0.00008 -0.00091
F13 0.00139 -0.00025 -0.00019
F14 -0.00350 0.00064 -0.00322
F15 0.00022 -0.00020 0.00038
F16 0.00056 -0.00034 -0.00027
F17 0.00469 -0.00016 0.00018
F18 -0.00174 0.00721 0.00010
F19 0.01761 0.01696 -0.00389
F20 0.00151 -0.00060 0.00071
F21 -0.00002 0.00007 -0.00015
F22 -0.00036 -0.00115 0.00000
F23 0.02667 0.00060 0.00746
F24 -0.00031 -0.00029 0.00128
F25 -0.00240 -0.00444 -0.00008
F26 -0.00001 -0.00025 -0.00053
F27 -0.00077 -0.00178 0.00043
F28 0.00388 0.00106 -0.00380
F29 0.00029 0.00071 0.00004
F30 0.00128 -0.00019 -0.00162
F31 -0.00029 0.00030 -0.00159
F32 -0.08879 -0.02884 -0.01113
F33 0.00126 0.00012 0.00012
F34 0.00070 -0.00055 0.00119
F35 0.00022 0.00051 0.00012
F36 -0.00526 -0.00356 0.00052
F37 0.00817 -0.00344 -0.00047
F38 0.00025 -0.00062 0.00083
Ge1 0.00088 -0.00100 -0.00253
Ge2 0.00112 -0.00052 0.00016
Ge3 0.02753 -0.00503 -0.00101
Ge4 -0.00074 0.00102 0.00089
Ge5 -0.00463 0.00540 0.00183
Ge6 -0.00086 -0.00177 0.00162
La1 -0.01683 0.00479 0.00054
La2 -0.00068 -0.00113 0.00055
Yb1 -0.00321 0.00137 -0.00330
Yb2 0.01999 0.01305 -0.00173
Yb3 0.00174 0.00069 0.00016
Yb4 -0.00038 0.00097 -0.00050

F32 moved by -0.01500 0.00001 0.00000; energy -124361.973224
F1 0.00059 -0.00083 -0.00187
F2 0.00043 0.00007 0.00074
F3 -0.00019 -0.00018 -0.00007
F4 -0.00030 0.00041 -0.00061
F5 -0.00016 0.00023 0.00100
F6 -0.00146 0.00027 0.00055
F7 -0.00026 0.00014 -0.00081
F8 -0.00042 -0.00044 0.00100
F9 -0.00092 -0.01191 -0.01653
F10 0.00121 -0.00196 -0.00074
F11 -0.00789 0.01523 0.00592
F12 0.00028 0.00008 -0.00112
F13 -0.00102 -0.00088 -0.00080
F14 0.00273 -0.00060 0.00252
F15 0.00009 -0.00059 0.00019
F16 -0.00010 -0.00015 -0.00029
F17 -0.00387 -0.00054 0.00000
F18 0.00241 -0.00678 -0.00004
F19 -0.01626 -0.01774 0.00242
F20 -0.00098 0.00011 0.00134
F21 0.00012 -0.00039 -0.00098
F22 -0.00046 -0.00064 0.00053
F23 -0.02465 -0.00173 -0.00788
F24 0.00046 0.00060 0.00060
F25 0.00157 0.00351 0.00024
F26 0.00006 -0.00037 0.00037
F27 -0.00057 0.00005 -0.00057
F28 -0.00423 0.00012 0.00587
F29 -0.00018 -0.00034 -0.00022
F30 0.00003 0.00054 -0.00090
F31 -0.00022 0.00019 -0.00092
F32 0.08818 0.02616 0.01107
F33 -0.00127 0.00034 -0.00028
F34 -0.00001 0.00002 0.00033
F35 0.00135 0.00051 0.00000
F36 0.00561 0.00401 -0.00365
F37 -0.00856 0.00454 -0.00085
F38 -0.00019 0.00014 0.00010
Ge1 -0.00103 -0.00099 0.00184
Ge2 -0.00103 0.00037 -0.00127
Ge3 -0.03026 0.00689 0.00324
Ge4 0.00124 0.00047 -0.00204
Ge5 0.00372 -0.00323 0.00112
Ge6 0.00172 -0.00052 -0.00413
La1 0.01636 -0.00503 -0.00047
La2 0.00019 -0.00035 0.00001
Yb1 0.00115 0.00256 0.00479
Yb2 -0.02143 -0.01173 0.00072
Yb3 0.00020 -0.00058 0.00053
Yb4 -0.00176 0.00098 0.00000

F32 moved by 0.00271 0.01475 0.00000; energy -124361.971766
F1 0.00059 0.00229 0.00966
F2 0.00061 0.00140 0.00154
F3 0.00039 0.00287 0.00084
F4 0.00008 0.00108 -0.00199
F5 0.00035 0.00115 0.00044
F6 0.00204 -0.00065 0.00047
F7 0.00099 0.00044 0.00051
F8 0.00047 0.00242 -0.00055
F9 0.01698 0.01922 0.03577
F10 -0.00179 0.00071 0.00130
F11 -0.02414 0.01433 0.00861
F12 0.00015 0.00018 -0.00126
F13 -0.00032 0.00548 -0.00011
F14 -0.00362 0.00648 -0.01423
F15 -0.00196 0.00245 -0.00110
F16 -0.00014 -0.00070 -0.00039
F17 0.00930 0.00183 0.00054
F18 -0.00010 0.02159 0.00077
F19 0.02726 0.01681 -0.00469
F20 0.00123 -0.00143 0.00019
F21 -0.00051 0.00088 -0.00019
F22 -0.00046 -0.00198 0.00002
F23 0.01822 -0.01107 0.00375
F24 0.00002 -0.00275 0.00193
F25 -0.01466 0.01665 0.00173
F26 0.00134 -0.00088 -0.00106
F27 -0.00105 -0.00425 0.00033
F28 0.00424 -0.00227 -0.00412
F29 0.00032 0.00272 -0.00033
F30 -0.00032 0.00053 0.00130
F31 -0.00019 -0.00001 -0.00130
F32 -0.04342 -0.27655 -0.01663
F33 0.00060 -0.00038 -0.00029
F34 0.00123 -0.00127 0.00066
F35 -0.00003 0.00075 0.00120
F36 -0.00924 0.02162 -0.03095
F37 -0.00271 -0.00395 -0.00106
F38 -0.00075 0.00082 -0.00155
Ge1 -0.00050 -0.00131 -0.00763
Ge2 0.00098 -0.00355 -0.00183
Ge3 0.01468 0.14340 0.00774
Ge4 -0.00098 0.00215 0.00067
Ge5 0.00747 -0.00388 0.00167
Ge6 -0.00128 -0.00108 0.00259
La1 -0.00658 0.01362 0.00293
La2 0.00030 -0.00382 -0.00083
Yb1 -0.00563 0.00137 -0.00764
Yb2 0.00553 0.01409 -0.00285
Yb3 0.00457 0.00011 0.00677
Yb4 0.00047 0.00232 0.00861

F32 moved by -0.00271 -0.01475 0.00000; energy -124361.971688
F1 -0.00052 -0.00255 -0.00741
F2 -0.00018 -0.00124 -0.00069
F3 -0.00078 -0.00227 -0.00043
F4 -0.00094 -0.00003 0.00055
F5 -0.00021 -0.00031 0.00092
F6 -0.00165 0.00080 0.00005
F7 -0.00087 0.00007 -0.00129
F8 -0.00090 -0.00182 0.00180
F9 -0.01557 -0.01799 -0.03543
F10 0.00164 -0.00294 -0.00137
F11 0.02457 -0.01525 -0.00757
F12 0.00041 -0.00003 -0.00077
F13 0.00068 -0.00655 -0.00088
F14 0.00286 -0.00639 0.01322
F15 0.00228 -0.00325 0.00168
F16 0.00061 0.00021 -0.00018
F17 -0.00820 -0.00253 -0.00034
F18 0.00073 -0.02106 -0.00072
F19 -0.02634 -0.01748 0.00329
F20 -0.00070 0.00096 0.00184
F21 0.00061 -0.00119 -0.00091
F22 -0.00036 0.00017 0.00050
F23 -0.01715 0.00945 -0.00469
F24 0.00012 0.00306 -0.00007
F25 0.01334 -0.01706 -0.00147
F26 -0.00130 0.00027 0.00089
F27 -0.00026 0.00249 -0.00050
F28 -0.00465 0.00335 0.00627
F29 -0.00026 -0.00237 0.00015
F30 0.00162 -0.00022 -0.00380
F31 -0.00031 0.00050 -0.00121
F32 0.04319 0.29378 0.01877
F33 -0.00061 0.00082 0.00016
F34 -0.00057 0.00076 0.00086
F35 0.00159 0.00026 -0.00107
F36 0.00996 -0.02168 0.02868
F37 0.00274 0.00479 -0.00023
F38 0.00081 -0.00131 0.00246
Ge1 0.00037 -0.00062 0.00691
Ge2 -0.00090 0.00338 0.00073
Ge3 -0.01875 -0.16375 -0.00721
Ge4 0.00147 -0.00070 -0.00177
Ge5 -0.00833 0.00629 0.00130
Ge6 0.00213 -0.00118 -0.00511
La1 0.00612 -0.01407 -0.00291
La2 -0.00081 0.00235 0.00139
Yb1 0.00360 0.00249 0.00910
Yb2 -0.00518 -0.01006 0.00172
Yb3 -0.00256 0.00003 -0.00606
Yb4 -0.00260 -0.00042 -0.00915

F32 moved by 0.00457 -0.00043 0.01428; energy -124361.973353
F1 0.00036 0.00091 0.00137
F2 0.00048 0.00059 0.00173
F3 -0.00026 0.00007 0.00088
F4 -0.00095 0.00020 0.00081
F5 -0.00002 0.00024 0.00099
F6 0.00182 -0.00012 -0.00101
F7 0.00069 0.00050 0.00022
F8 -0.00035 0.00024 0.00059
F9 0.01434 0.02627 0.02477
F10 -0.00151 -0.00029 0.00124
F11 -0.00467 0.00240 -0.00397
F12 0.00063 0.00006 0.00092
F13 0.00020 -0.00057 -0.00097
F14 -0.00156 -0.00594 0.00301
F15 0.00142 -0.00148 0.00135
F16 0.00089 -0.00028 0.00033
F17 0.00126 -0.00027 -0.00046
F18 -0.00028 0.00205 -0.00197
F19 0.00035 0.00031 -0.00556
F20 0.00030 -0.00054 0.00090
F21 0.00021 -0.00003 0.00131
F22 -0.00049 -0.00073 0.00079
F23 0.01874 0.00125 0.00039
F24 0.00052 0.00106 0.00275
F25 -0.00176 0.00009 -0.00199
F26 -0.00105 -0.00029 0.00077
F27 -0.00039 -0.00149 0.00127
F28 -0.00187 0.00006 0.00081
F29 0.00044 0.00046 0.00037
F30 0.00074 0.00029 -0.00195
F31 -0.00030 -0.00011 0.00009
F32 -0.03660 -0.01586 -0.06372
F33 0.00025 0.00009 0.00014
F34 0.00085 -0.00050 0.00333
F35 0.00021 0.00089 0.00065
F36 0.00403 -0.02220 0.01214
F37 0.00333 -0.00100 -0.00208
F38 0.00041 -0.00047 -0.00062
Ge1 -0.00047 -0.00285 -0.00446
Ge2 0.00129 -0.00061 -0.00208
Ge3 0.00700 0.00826 0.03049
Ge4 0.00095 0.00101 -0.00293
Ge5 -0.00071 0.00229 0.00520
Ge6 0.00085 -0.00095 -0.00228
La1 -0.00401 0.00239 0.00632
La2 -0.00051 -0.00064 -0.00249
Yb1 -0.00508 0.00113 -0.00654
Yb2 0.00348 0.00028 0.00997
Yb3 -0.00094 0.00176 -0.00309
Yb4 -0.00226 0.00207 -0.00775

F32 moved by -0.00457 0.00043 -0.01428; energy -124361.973350
F1 -0.00031 -0.00109 0.00071
F2 -0.00005 -0.00044 -0.00088
F3 -0.00013 0.00052 -0.00047
F4 0.00011 0.00083 -0.00225
F5 0.00016 0.00058 0.00037
F6 -0.00147 0.00024 0.00154
F7 -0.00057 0.00002 -0.00101
F8 -0.00009 0.00036 0.00068
F9 -0.01303 -0.02581 -0.02434
F10 0.00139 -0.00196 -0.00134
F11 0.00457 -0.00311 0.00526
F12 -0.00006 0.00012 -0.00296
F13 0.00018 -0.00055 -0.00002
F14 0.00088 0.00612 -0.00380
F15 -0.00108 0.00066 -0.00078
F16 -0.00042 -0.00021 -0.00089
F17 -0.00044 -0.00042 0.00065
F18 0.00092 -0.00171 0.00202
F19 0.00140 -0.00053 0.00397
F20 0.00023 0.00005 0.00112
F21 -0.00012 -0.00029 -0.00244
F22 -0.00034 -0.00107 -0.00027
F23 -0.01731 -0.00255 -0.00124
F24 -0.00036 -0.00072 -0.00084
F25 0.00094 -0.00104 0.00215
F26 0.00108 -0.00032 -0.00093
F27 -0.00096 -0.00021 -0.00140
F28 0.00144 0.00111 0.00143
F29 -0.00033 -0.00009 -0.00054
F30 0.00056 0.00006 -0.00060
F31 -0.00021 0.00060 -0.00260
F32 0.03692 0.01523 0.06391
F33 -0.00027 0.00037 -0.00030
F34 -0.00016 -0.00005 -0.00182
F35 0.00136 0.00013 -0.00052
F36 -0.00352 0.02188 -0.01487
F37 -0.00347 0.00198 0.00082
F38 -0.00036 -0.00002 0.00157
Ge1 0.00031 0.00083 0.00379
Ge2 -0.00123 0.00046 0.00096
Ge3 -0.00962 -0.00612 -0.02805
Ge4 -0.00044 0.00047 0.00181
Ge5 -0.00013 -0.00008 -0.00224
Ge6 0.00000 -0.00133 -0.00029
La1 0.00351 -0.00269 -0.00628
La2 0.00002 -0.00083 0.00306
Yb1 0.00307 0.00282 0.00810
Yb2 -0.00556 -0.00041 -0.01093
Yb3 0.00291 -0.00168 0.00378
Yb4 0.00011 -0.00011 0.00720

F33 moved by 0.01500 -0.00001 0.00000; energy -124361.972414
F1 0.00010 -0.00019 -0.00016
F2 0.00046 -0.00132 0.00325
F3 -0.00030 0.00156 -0.00063
F4 0.01986 -0.00047 -0.01141
F5 0.00039 0.00107 0.00145
F6 -0.00530 0.00065 0.00265
F7 0.00160 0.00035 -0.00130
F8 0.00321 -0.02613 -0.00444
F9 0.00273 -0.00040 0.00288
F10 0.00496 -0.00343 0.00038
F11 0.00118 0.00011 -0.00034
F12 -0.00226 0.00311 -0.01287
F13 -0.00033 0.00102 0.00060
F14 0.01310 -0.00258 0.00534
F15 0.00055 -0.00059 0.00010
F16 0.00228 -0.00026 -0.00042
F17 -0.00297 -0.00091 -0.00075
F18 0.00095 -0.00068 -0.00017
F19 0.00070 -0.00024 -0.00042
F20 0.00041 -0.00011 0.00166
F21 0.00109 -0.00069 -0.00207
F22 0.00100 -0.00085 0.00317
F23 0.00029 -0.00038 -0.00233
F24 -0.00017 -0.00064 -0.00007
F25 0.00166 -0.00072 0.00097
F26 -0.00148 0.00019 0.00042
F27 0.02155 -0.01521 -0.00822
F28 0.00721 0.00370 -0.02118
F29 -0.00155 0.00873 -0.00113
F30 0.00033 0.00032 -0.00062
F31 0.00147 0.00128 0.00206
F32 0.00137 0.00005 -0.00007
F33 -0.19501 -0.01612 -0.00302
F34 -0.00267 -0.00117 -0.00178
F35 -0.00102 0.00073 -0.00015
F36 0.00027 0.00013 -0.00211
F37 -0.00225 -0.00029 0.00280
F38 -0.00146 0.00711 0.01178
Ge1 0.00143 -0.00221 0.00705
Ge2 0.00017 0.00678 -0.00474
Ge3 -0.00489 0.00111 0.00025
Ge4 -0.00197 -0.00111 -0.00562
Ge5 0.00397 0.00010 -0.00681
Ge6 0.12031 0.00751 0.03372
La1 0.00612 -0.00344 0.00111
La2 -0.00456 0.00093 -0.00162
Yb1 -0.00282 0.01556 0.00213
Yb2 -0.00789 0.00465 0.00562
Yb3 0.01878 0.01239 0.00282
Yb4 -0.00059 0.00096 0.00224

F33 moved by -0.01500 0.00001 0.00000; energy -124361.972365
F1 -0.00006 -0.00004 0.00225
F2 0.00000 0.00147 -0.00240
F3 -0.00009 -0.00097 0.00104
F4 -0.02046 0.00153 0.00969
F5 -0.00025 -0.00024 -0.00009
F6 0.00566 -0.00031 -0.00224
F7 -0.00152 0.00016 0.00051
F8 -0.00379 0.02714 0.00578
F9 -0.00108 0.00172 -0.00177
F10 -0.00507 0.00120 -0.00047
F11 -0.00112 -0.00100 0.00155
F12 0.00270 -0.00300 0.01094
F13 0.00070 -0.00215 -0.00160
F14 -0.01371 0.00262 -0.00592
F15 -0.00025 -0.00020 0.00048
F16 -0.00182 -0.00023 -0.00014
F17 0.00381 0.00021 0.00093
F18 -0.00032 0.00100 0.00021
F19 0.00091 -0.00007 -0.00117
F20 0.00010 -0.00037 0.00035
F21 -0.00101 0.00038 0.00095
F22 -0.00182 -0.00096 -0.00267
F23 0.00074 -0.00102 0.00148
F24 0.00032 0.00098 0.00196
F25 -0.00251 -0.00020 -0.00080
F26 0.00154 -0.00081 -0.00058
F27 -0.02238 0.01303 0.00780
F28 -0.00799 -0.00259 0.02373
F29 0.00156 -0.00816 0.00094
F30 0.00098 0.00001 -0.00195
F31 -0.00196 -0.00081 -0.00458
F32 -0.00116 -0.00073 0.00017
F33 0.20478 0.01353 0.00575
F34 0.00330 0.00078 0.00345
F35 0.00260 0.00029 0.00028
F36 0.00017 0.00013 -0.00081
F37 0.00212 0.00124 -0.00416
F38 0.00136 -0.00760 -0.01082
Ge1 -0.00157 0.00024 -0.00777
Ge2 -0.00015 -0.00687 0.00364
Ge3 0.00220 -0.00019 0.00189
Ge4 0.00246 0.00260 0.00455
Ge5 -0.00477 0.00221 0.00986
Ge6 -0.13331 -0.00930 -0.03865
La1 -0.00670 0.00304 -0.00095
La2 0.00403 -0.00244 0.00231
Yb1 0.00110 -0.01179 -0.00064
Yb2 0.00609 -0.00443 -0.00662
Yb3 -0.01281 -0.00997 -0.00278
Yb4 -0.00152 0.00094 -0.00291

F33 moved by 0.00271 0.01475 0.00000; energy -124361.973346
F1 0.00008 -0.00016 0.00069
F2 -0.00015 -0.00031 0.00083
F3 0.00004 0.00180 -0.00021
F4 0.00937 0.00107 -0.00781
F5 0.00022 0.00100 0.00081
F6 0.00089 0.01452 -0.00802
F7 0.00103 0.00027 -0.00118
F8 -0.01776 0.00252 -0.00171
F9 0.00022 0.00084 0.00006
F10 -0.00093 -0.00026 -0.00022
F11 0.00049 -0.00003 0.00041
F12 0.00089 0.00157 -0.01225
F13 -0.00004 0.00168 0.00045
F14 0.00504 -0.00166 0.00345
F15 -0.00010 0.00020 0.00033
F16 0.00041 -0.00027 -0.00021
F17 -0.00084 -0.00079 0.00046
F18 0.00037 0.00086 0.00010
F19 0.00042 0.00002 -0.00101
F20 0.00015 -0.00024 0.00070
F21 -0.00036 0.00098 -0.00018
F22 0.00005 -0.00121 0.00104
F23 0.00107 -0.00152 -0.00108
F24 -0.00010 -0.00118 0.00041
F25 0.00071 -0.00090 0.00103
F26 0.00005 -0.00018 0.00020
F27 -0.00478 -0.00646 0.00070
F28 0.00499 0.00002 -0.00416
F29 0.00124 0.00697 -0.00048
F30 0.00057 0.00002 -0.00120
F31 -0.00007 0.00082 -0.00098
F32 0.00024 -0.00086 -0.00011
F33 -0.05184 -0.06438 0.00108
F34 -0.00075 0.00476 0.00780
F35 -0.00002 0.00057 -0.00029
F36 0.00025 0.00019 -0.00145
F37 -0.00100 -0.00233 -0.00077
F38 0.00373 0.00892 0.01493
Ge1 0.00063 -0.00152 0.00483
Ge2 0.00088 -0.00337 0.00007
Ge3 -0.00133 -0.00026 0.00193
Ge4 -0.00034 -0.00005 -0.00148
Ge5 0.00141 0.00327 -0.00593
Ge6 0.01959 0.01853 0.00736
La1 -0.00058 -0.00103 0.00579
La2 -0.00138 -0.00103 0.00074
Yb1 0.00581 -0.00888 -0.00232
Yb2 -0.00306 0.00281 0.00002
Yb3 0.02500 0.02480 -0.00080
Yb4 -0.00041 -0.00016 -0.00240

F33 moved by -0.00271 -0.01475 0.00000; energy -124361.973344
F1 -0.00001 -0.00014 0.00135
F2 0.00057 0.00046 0.00002
F3 -0.00044 -0.00124 0.00059
F4 -0.01007 0.00001 0.00633
F5 -0.00008 -0.00018 0.00057
F6 -0.00056 -0.01493 0.00887
F7 -0.00090 0.00025 0.00039
F8 0.01702 -0.00183 0.00310
F9 0.00147 0.00049 0.00104
F10 0.00081 -0.00199 0.00012
F11 -0.00044 -0.00085 0.00079
F12 -0.00032 -0.00144 0.01010
F13 0.00041 -0.00280 -0.00143
F14 -0.00561 0.00165 -0.00412
F15 0.00065 -0.00129 0.00010
F16 0.00008 -0.00021 -0.00037
F17 0.00162 0.00007 -0.00030
F18 0.00026 -0.00063 -0.00005
F19 0.00121 -0.00033 -0.00058
F20 0.00037 -0.00023 0.00134
F21 0.00028 -0.00109 -0.00108
F22 -0.00088 -0.00058 -0.00049
F23 0.00003 0.00015 0.00008
F24 0.00026 0.00152 0.00151
F25 -0.00156 -0.00005 -0.00085
F26 -0.00007 -0.00043 -0.00031
F27 0.00338 0.00468 -0.00085
F28 -0.00544 0.00121 0.00619
F29 -0.00106 -0.00654 0.00024
F30 0.00074 0.00031 -0.00134
F31 -0.00043 -0.00031 -0.00149
F32 0.00000 0.00011 0.00016
F33 0.04947 0.06426 -0.00141
F34 0.00150 -0.00544 -0.00677
F35 0.00158 0.00045 0.00041
F36 0.00011 0.00010 -0.00164
F37 0.00090 0.00328 -0.00055
F38 -0.00354 -0.00912 -0.01354
Ge1 -0.00078 -0.00049 -0.00543
Ge2 -0.00077 0.00323 -0.00119
Ge3 -0.00138 0.00119 0.00024
Ge4 0.00086 0.00150 0.00029
Ge5 -0.00223 -0.00095 0.00884
Ge6 -0.01826 -0.02070 -0.00974
La1 0.00012 0.00059 -0.00581
La2 0.00085 -0.00040 -0.00024
Yb1 -0.00798 0.01280 0.00393
Yb2 0.00114 -0.00224 -0.00069
Yb3 -0.02116 -0.02407 0.00111
Yb4 -0.00171 0.00220 0.00258

F33 moved by 0.00457 -0.00043 0.01428; energy -124361.973360
F1 0.00005 -0.00019 0.00236
F2 0.00032 -0.00088 0.00058
F3 -0.00040 -0.00048 0.00072
F4 0.00728 -0.00048 -0.00336
F5 0.00016 0.00056 0.00142
F6 -0.00170 -0.00697 0.00145
F7 -0.00073 0.00020 0.00045
F8 -0.00440 -0.00604 -0.00439
F9 0.00177 0.00011 0.00067
F10 0.00143 -0.00183 -0.00029
F11 -0.00012 -0.00046 0.00022
F12 -0.00382 -0.00453 0.00928
F13 -0.00008 0.00036 0.00076
F14 0.00405 -0.00075 -0.00210
F15 0.00005 -0.00038 0.00094
F16 0.00052 -0.00014 0.00010
F17 -0.00196 -0.00017 0.00040
F18 0.00054 -0.00012 -0.00001
F19 0.00144 -0.00042 -0.00039
F20 0.00061 -0.00037 0.00308
F21 0.00010 -0.00028 -0.00129
F22 0.00008 -0.00065 0.00184
F23 -0.00013 -0.00016 -0.00051
F24 0.00008 0.00055 0.00165
F25 0.00169 -0.00047 0.00100
F26 -0.00013 -0.00018 0.00055
F27 0.00345 -0.00303 -0.00459
F28 -0.01269 0.00153 -0.00983
F29 -0.00038 0.00190 -0.00154
F30 0.00039 0.00059 0.00126
F31 0.00038 0.00107 0.00021
F32 0.00070 -0.00047 0.00016
F33 -0.06345 -0.00052 -0.05356
F34 -0.00119 0.00421 0.00321
F35 0.00111 0.00034 0.00080
F36 0.00052 0.00007 -0.00043
F37 -0.00003 0.00090 0.00761
F38 0.00380 0.01042 0.00954
Ge1 -0.00010 -0.00031 -0.00530
Ge2 -0.00001 0.00151 0.00018
Ge3 -0.00326 0.00128 -0.00008
Ge4 -0.00067 -0.00005 -0.00487
Ge5 0.00062 -0.00297 -0.00832
Ge6 0.07626 0.00288 0.03730
La1 0.00423 0.00123 -0.00436
La2 -0.00119 0.00054 -0.00262
Yb1 -0.00305 0.00632 0.00773
Yb2 -0.00199 0.00085 0.00128
Yb3 -0.00987 -0.00437 0.01325
Yb4 -0.00024 0.00025 -0.00218

F33 moved by -0.00457 0.00043 -0.01428; energy -124361.973363
F1 0.00003 -0.00005 -0.00026
F2 0.00011 0.00101 0.00027
F3 0.00001 0.00107 -0.00032
F4 -0.00815 0.00153 0.00201
F5 -0.00003 0.00026 -0.00005
F6 0.00206 0.00704 -0.00101
F7 0.00086 0.00032 -0.00124
F8 0.00408 0.00654 0.00564
F9 -0.00009 0.00122 0.00042
F10 -0.00157 -0.00041 0.00020
F11 0.00017 -0.00042 0.00099
F12 0.00453 0.00484 -0.01159
F13 0.00046 -0.00149 -0.00173
F14 -0.00474 0.00081 0.00133
F15 0.00030 -0.00045 -0.00036
F16 -0.00005 -0.00035 -0.00065
F17 0.00278 -0.00051 -0.00021
F18 0.00010 0.00039 0.00005
F19 0.00020 0.00010 -0.00120
F20 -0.00008 -0.00011 -0.00102
F21 0.00000 -0.00003 0.00019
F22 -0.00090 -0.00113 -0.00129
F23 0.00123 -0.00117 -0.00042
F24 0.00008 -0.00022 0.00024
F25 -0.00254 -0.00044 -0.00082
F26 0.00015 -0.00043 -0.00070
F27 -0.00486 0.00131 0.00439
F28 0.01225 -0.00038 0.01213
F29 0.00045 -0.00158 0.00133
F30 0.00091 -0.00024 -0.00376
F31 -0.00088 -0.00058 -0.00271
F32 -0.00044 -0.00024 -0.00007
F33 0.06560 0.00101 0.05269
F34 0.00188 -0.00484 -0.00177
F35 0.00046 0.00068 -0.00067
F36 -0.00008 0.00020 -0.00250
F37 -0.00002 0.00008 -0.00857
F38 -0.00364 -0.01058 -0.00846
Ge1 -0.00004 -0.00168 0.00462
Ge2 0.00011 -0.00159 -0.00128
Ge3 0.00055 -0.00033 0.00224
Ge4 0.00117 0.00150 0.00370
Ge5 -0.00149 0.00512 0.01119
Ge6 -0.07759 -0.00517 -0.03937
La1 -0.00470 -0.00153 0.00434
La2 0.00069 -0.00198 0.00313
Yb1 0.00105 -0.00247 -0.00614
Yb2 0.00005 -0.00053 -0.00214
Yb3 0.01154 0.00421 -0.01237
Yb4 -0.00190 0.00170 0.00160

F34 moved by 0.01500 -0.00001 0.00000; energy -124361.973179
F1 -0.00011 -0.00003 0.00163
F2 0.00115 -0.00004 0.00076
F3 -0.00112 0.00226 0.00120
F4 0.00057 -0.00015 -0.00064
F5 0.00178 0.00156 0.00089
F6 -0.00392 0.00134 0.00117
F7 -0.00071 0.00034 -0.00050
F8 -0.00056 -0.00203 -0.00069
F9 0.00382 0.00130 0.00602
F10 0.00810 -0.00317 -0.00013
F11 0.00106 -0.00050 0.00037
F12 -0.00079 0.00047 -0.00170
F13 0.00018 -0.00060 -0.00046
F14 0.00069 0.00007 0.00010
F15 0.00050 -0.00041 -0.00021
F16 0.00485 -0.00008 -0.00203
F17 0.00028 -0.00043 -0.00008
F18 0.00048 -0.00061 0.00029
F19 0.00012 -0.00016 -0.00004
F20 0.00165 -0.00034 0.00184
F21 0.01738 -0.02374 -0.01008
F22 0.00097 -0.00235 0.00060
F23 0.00064 -0.00057 -0.00060
F24 -0.00116 0.00056 0.00080
F25 -0.00042 -0.00047 0.00020
F26 0.00702 -0.00011 0.01020
F27 0.00695 0.00712 0.00597
F28 -0.00030 0.00126 -0.00191
F29 -0.00388 -0.00144 -0.00138
F30 0.00071 0.00004 -0.00144
F31 0.00368 0.00057 -0.00073
F32 0.00048 0.00050 0.00049
F33 -0.00297 -0.00036 -0.00076
F34 -0.09501 0.05142 -0.02436
F35 0.00116 0.00035 0.00022
F36 -0.00053 0.00048 -0.00347
F37 -0.00020 0.00055 -0.00061
F38 -0.00034 -0.00032 0.00072
Ge1 0.00172 -0.00217 -0.00076
Ge2 -0.00608 -0.00144 0.00028
Ge3 -0.00245 0.00094 -0.00186
Ge4 -0.01246 0.00158 -0.00345
Ge5 -0.00008 0.00124 0.00136
Ge6 0.00097 0.00289 0.00480
La1 0.00026 -0.00099 -0.00051
La2 -0.00440 0.00328 0.00227
Yb1 0.04690 -0.02337 0.04347
Yb2 -0.00196 0.00056 -0.00037
Yb3 0.00333 -0.00345 -0.00074
Yb4 0.02209 -0.01136 -0.02618

F34 moved by -0.01500 0.00001 0.00000; energy -124361.973175
F1 0.00018 -0.00022 0.00047
F2 -0.00073 0.00017 0.00006
F3 0.00076 -0.00163 -0.00079
F4 -0.00144 0.00120 -0.00080
F5 -0.00166 -0.00075 0.00046
F6 0.00430 -0.00119 -0.00067
F7 0.00080 0.00018 -0.00029
F8 0.00013 0.00265 0.00198
F9 -0.00213 0.00004 -0.00489
F10 -0.00829 0.00095 0.00004
F11 -0.00103 -0.00038 0.00085
F12 0.00136 -0.00033 -0.00033
F13 0.00020 -0.00053 -0.00053
F14 -0.00138 -0.00003 -0.00080
F15 -0.00025 -0.00031 0.00079
F16 -0.00441 -0.00042 0.00142
F17 0.00056 -0.00026 0.00027
F18 0.00016 0.00088 -0.00023
F19 0.00152 -0.00015 -0.00154
F20 -0.00113 -0.00013 0.00019
F21 -0.01701 0.02285 0.00875
F22 -0.00181 0.00057 -0.00010
F23 0.00045 -0.00077 -0.00032
F24 0.00131 -0.00030 0.00112
F25 -0.00044 -0.00045 -0.00002
F26 -0.00701 -0.00052 -0.01059
F27 -0.00809 -0.00872 -0.00599
F28 -0.00012 -0.00010 0.00415
F29 0.00392 0.00181 0.00115
F30 0.00060 0.00030 -0.00109
F31 -0.00426 -0.00008 -0.00183
F32 -0.00024 -0.00120 -0.00040
F33 0.00301 0.00078 0.00059
F34 0.09447 -0.04997 0.02390
F35 0.00044 0.00066 -0.00010
F36 0.00099 -0.00021 0.00060
F37 0.00012 0.00042 -0.00067
F38 0.00040 -0.00016 0.00023
Ge1 -0.00188 0.00019 0.00011
Ge2 0.00620 0.00134 -0.00138
Ge3 -0.00026 -0.00001 0.00394
Ge4 0.01302 -0.00011 0.00242
Ge5 -0.00080 0.00099 0.00158
Ge6 -0.00018 -0.00522 -0.00742
La1 -0.00077 0.00063 0.00049
La2 0.00394 -0.00477 -0.00164
Yb1 -0.04770 0.02588 -0.03932
Yb2 0.00006 -0.00024 -0.00056
Yb3 -0.00130 0.00352 0.00146
Yb4 -0.02457 0.01313 0.02528

F34 moved by 0.00271 0.01475 0.00000; energy -124361.973498
F1 0.00019 0.00073 0.00126
F2 0.00003 0.00096 0.00053
F3 0.00085 0.00591 0.00213
F4 -0.00012 0.00218 -0.00154
F5 0.00001 -0.00014 0.00077
F6 0.00114 -0.00124 -0.00188
F7 0.00110 0.00146 -0.00066
F8 0.00017 0.00422 0.00115
F9 -0.00079 0.00023 -0.00245
F10 -0.00171 0.00018 0.00012
F11 -0.00037 -0.00063 0.00058
F12 0.00148 0.00514 -0.00273
F13 0.00017 -0.00037 -0.00040
F14 -0.00030 0.00055 0.00030
F15 -0.00004 0.00033 0.00071
F16 0.00164 -0.00164 -0.00122
F17 0.00055 -0.00015 0.00025
F18 0.00032 0.00074 0.00003
F19 0.00122 -0.00024 -0.00092
F20 0.00047 -0.00042 0.00071
F21 -0.01899 0.01105 0.00555
F22 -0.00065 -0.00090 -0.00013
F23 0.00077 -0.00092 -0.00053
F24 0.00082 0.00225 -0.00383
F25 -0.00057 -0.00035 0.00015
F26 0.00146 -0.00285 0.00112
F27 0.00455 -0.00124 0.00510
F28 -0.00029 0.00013 0.00354
F29 -0.00083 0.00816 -0.00369
F30 0.00059 0.00034 -0.00093
F31 0.00011 -0.00065 -0.00102
F32 -0.00007 -0.00117 -0.00004
F33 -0.00152 0.00544 0.00503
F34 0.03266 -0.05894 -0.00441
F35 0.00013 0.00169 -0.00022
F36 0.00104 0.00000 0.00067
F37 -0.00002 0.00047 -0.00036
F38 0.00020 0.00042 0.00061
Ge1 -0.00153 -0.01077 0.00329
Ge2 -0.00044 -0.00231 0.00015
Ge3 -0.00116 0.00087 0.00139
Ge4 -0.00100 0.00339 -0.00032
Ge5 -0.00054 0.00044 0.00090
Ge6 0.00436 -0.00415 -0.00536
La1 -0.00066 0.00122 0.00022
La2 0.00177 -0.00525 -0.00091
Yb1 -0.01499 0.02600 -0.01886
Yb2 -0.00069 -0.00054 -0.00119
Yb3 -0.00220 -0.00956 -0.00188
Yb4 -0.00831 0.01992 0.01921

F34 moved by -0.00271 -0.01475 0.00000; energy -124361.973508
F1 -0.00008 -0.00100 0.00082
F2 0.00038 -0.00080 0.00032
F3 -0.00123 -0.00536 -0.00179
F4 -0.00074 -0.00110 0.00012
F5 0.00013 0.00097 0.00059
F6 -0.00073 0.00139 0.00235
F7 -0.00096 -0.00093 -0.00014
F8 -0.00061 -0.00358 0.00011
F9 0.00247 0.00110 0.00355
F10 0.00145 -0.00238 -0.00017
F11 0.00041 -0.00025 0.00064
F12 -0.00088 -0.00486 0.00068
F13 0.00021 -0.00075 -0.00058
F14 -0.00035 -0.00052 -0.00097
F15 0.00033 -0.00110 -0.00013
F16 -0.00120 0.00114 0.00066
F17 0.00031 -0.00053 -0.00007
F18 0.00033 -0.00049 0.00004
F19 0.00042 -0.00008 -0.00067
F20 0.00005 -0.00006 0.00134
F21 0.01938 -0.01136 -0.00672
F22 -0.00018 -0.00091 0.00064
F23 0.00043 -0.00038 -0.00049
F24 -0.00066 -0.00192 0.00562
F25 -0.00037 -0.00056 0.00004
F26 -0.00136 0.00224 -0.00123
F27 -0.00575 -0.00061 -0.00526
F28 -0.00012 0.00103 -0.00134
F29 0.00091 -0.00796 0.00361
F30 0.00071 0.00000 -0.00160
F31 -0.00061 0.00115 -0.00150
F32 0.00035 0.00043 0.00013
F33 0.00149 -0.00491 -0.00500
F34 -0.03264 0.05761 0.00568
F35 0.00143 -0.00067 0.00033
F36 -0.00059 0.00026 -0.00356
F37 -0.00006 0.00048 -0.00092
F38 -0.00014 -0.00089 0.00034
Ge1 0.00138 0.00874 -0.00383
Ge2 0.00058 0.00215 -0.00125
Ge3 -0.00152 0.00007 0.00075
Ge4 0.00149 -0.00190 -0.00079
Ge5 -0.00037 0.00180 0.00204
Ge6 -0.00346 0.00184 0.00279
La1 0.00015 -0.00155 -0.00022
La2 -0.00224 0.00374 0.00149
Yb1 0.01316 -0.02172 0.02039
Yb2 -0.00140 0.00094 0.00031
Yb3 0.00411 0.00964 0.00252
Yb4 0.00622 -0.01761 -0.01968

F34 moved by 0.00457 -0.00043 0.01428; energy -124361.972677
F1 -0.00011 -0.00023 0.00527
F2 -0.00051 -0.00169 -0.00453
F3 0.00173 0.00881 0.00041
F4 0.00177 0.00144 -0.00552
F5 0.00116 0.00222 0.00017
F6 -0.00558 0.00100 0.01432
F7 -0.00166 0.00016 -0.00124
F8 -0.00021 0.00040 0.00101
F9 0.00669 0.00160 0.01244
F10 0.01392 -0.00714 -0.00206
F11 -0.00020 -0.00056 0.00323
F12 -0.00119 0.00000 -0.00789
F13 -0.00012 -0.00087 0.00127
F14 0.00098 0.00015 0.00219
F15 -0.01257 0.01510 0.00384
F16 -0.00702 -0.00133 -0.00144
F17 0.00015 -0.00020 0.00142
F18 0.00084 -0.00003 0.00242
F19 0.00173 -0.00043 0.00221
F20 0.00202 -0.00098 0.00594
F21 0.00009 -0.00336 -0.01561
F22 0.00042 -0.00316 -0.00116
F23 -0.00030 -0.00024 0.00183
F24 -0.00168 -0.01060 0.00427
F25 -0.00008 -0.00048 0.00150
F26 0.01875 -0.00131 0.01060
F27 0.00903 0.00997 0.00180
F28 -0.00088 0.00086 0.00256
F29 -0.00310 -0.01035 -0.00093
F30 0.00020 0.00044 0.00138
F31 0.00115 0.00202 -0.00719
F32 0.00069 -0.00029 0.00264
F33 -0.00340 0.00739 0.00313
F34 -0.05614 0.01892 -0.15216
F35 0.00271 -0.00032 -0.00048
F36 0.00443 -0.00075 0.01367
F37 -0.00008 0.00114 0.00104
F38 -0.00053 -0.00030 0.00363
Ge1 0.00077 0.00201 0.00299
Ge2 -0.00405 0.00072 0.00501
Ge3 -0.00612 0.00200 -0.01701
Ge4 -0.00889 0.00211 0.00351
Ge5 0.00022 0.00065 -0.00640
Ge6 0.00578 -0.00275 0.00015
La1 0.00226 -0.00168 -0.01348
La2 0.00147 -0.00323 0.00992
Yb1 0.04019 -0.02647 0.07047
Yb2 -0.00162 -0.00010 -0.00818
Yb3 -0.00051 -0.00322 0.00362
Yb4 -0.00261 0.00294 0.04539

F34 moved by -0.00457 0.00043 -0.01428; energy -124361.972662
F1 0.00020 -0.00004 -0.00317
F2 0.00096 0.00182 0.00537
F3 -0.00222 -0.00837 0.00005
F4 -0.00263 -0.00040 0.00413
F5 -0.00102 -0.00140 0.00121
F6 0.00584 -0.00086 -0.01365
F7 0.00176 0.00035 0.00047
F8 -0.00023 0.00014 0.00023
F9 -0.00495 -0.00021 -0.01120
F10 -0.01370 0.00477 0.00196
F11 0.00026 -0.00032 -0.00203
F12 0.00173 0.00008 0.00590
F13 0.00050 -0.00027 -0.00226
F14 -0.00161 -0.00015 -0.00287
F15 0.01320 -0.01624 -0.00299
F16 0.00753 0.00091 0.00097
F17 0.00070 -0.00049 -0.00125
F18 -0.00019 0.00025 -0.00235
F19 -0.00009 0.00011 -0.00377
F20 -0.00150 0.00051 -0.00389
F21 -0.00018 0.00317 0.01457
F22 -0.00123 0.00137 0.00171
F23 0.00146 -0.00106 -0.00284
F24 0.00182 0.01107 -0.00244
F25 -0.00084 -0.00044 -0.00132
F26 -0.01915 0.00075 -0.01114
F27 -0.01028 -0.01156 -0.00203
F28 0.00046 0.00032 -0.00048
F29 0.00313 0.01060 0.00068
F30 0.00111 -0.00010 -0.00390
F31 -0.00161 -0.00152 0.00472
F32 -0.00040 -0.00043 -0.00255
F33 0.00336 -0.00680 -0.00323
F34 0.05137 -0.01535 0.15381
F35 -0.00114 0.00133 0.00061
F36 -0.00386 0.00090 -0.01650
F37 0.00000 -0.00017 -0.00232
F38 0.00059 -0.00017 -0.00269
Ge1 -0.00089 -0.00391 -0.00377
Ge2 0.00397 -0.00087 -0.00607
Ge3 0.00338 -0.00107 0.01908
Ge4 0.00934 -0.00065 -0.00478
Ge5 -0.00112 0.00160 0.00938
Ge6 -0.00496 0.00057 -0.00249
La1 -0.00273 0.00129 0.01345
La2 -0.00200 0.00183 -0.00944
Yb1 -0.03764 0.02710 -0.06391
Yb2 -0.00045 0.00053 0.00734
Yb3 0.00252 0.00333 -0.00289
Yb4 0.00144 -0.00183 -0.05147

F35 moved by 0.01500 -0.00001 0.00000; energy -124361.971200
F1 0.02274 0.00273 -0.03402
F2 -0.00405 -0.00520 -0.01074
F3 0.02331 0.02849 0.00573
F4 0.00522 0.00347 -0.00762
F5 -0.00124 -0.00904 0.00088
F6 -0.00006 0.00003 0.00041
F7 0.01584 0.00282 0.00146
F8 -0.00013 0.00130 -0.00009
F9 0.00066 0.00063 0.00006
F10 0.00102 -0.00164 -0.00066
F11 0.00086 -0.00055 -0.00006
F12 0.01606 -0.00486 0.02333
F13 0.00016 -0.00179 0.00062
F14 -0.00034 0.00011 -0.00127
F15 0.00804 -0.00691 0.00320
F16 0.00623 -0.00085 0.00013
F17 0.00361 -0.00033 0.00084
F18 0.00024 0.00143 -0.00100
F19 -0.00032 0.00005 -0.00065
F20 0.00108 -0.00016 0.00327
F21 0.00593 -0.00610 -0.00275
F22 0.00643 0.01180 -0.00132
F23 0.00295 -0.00273 -0.00181
F24 0.01573 -0.03649 -0.00203
F25 -0.00422 -0.00017 0.00086
F26 -0.00570 0.00115 0.00036
F27 0.00012 -0.00170 0.00016
F28 0.00040 0.00031 -0.00050
F29 0.00084 0.00116 0.00068
F30 0.00594 -0.00001 0.01082
F31 -0.00047 0.00082 -0.00273
F32 -0.00047 -0.00104 -0.00040
F33 -0.00182 -0.00026 0.00083
F34 0.00069 -0.00100 0.00260
F35 -0.36340 0.03988 0.00153
F36 0.00010 -0.00028 -0.00292
F37 -0.00001 0.00140 0.00057
F38 -0.00032 -0.00011 0.00111
Ge1 0.24695 -0.02321 0.01268
Ge2 0.00104 0.00136 0.00380
Ge3 -0.00038 -0.00021 0.00331
Ge4 -0.00002 -0.00187 -0.00150
Ge5 0.00022 0.00244 -0.00805
Ge6 0.00282 -0.00184 0.00061
La1 -0.00237 0.00102 -0.00095
La2 0.00843 -0.00401 -0.00404
Yb1 -0.00324 0.00334 0.00085
Yb2 -0.00044 0.00251 0.01071
Yb3 -0.00583 -0.00061 -0.00481
Yb4 -0.00884 0.00470 -0.00148

F35 moved by -0.01500 0.00001 0.00000; energy -124361.971301
F1 -0.02238 -0.00281 0.03530
F2 0.00466 0.00526 0.01149
F3 -0.02339 -0.02730 -0.00517
F4 -0.00615 -0.00254 0.00634
F5 0.00149 0.00995 0.00045
F6 0.00039 0.00007 0.00011
F7 -0.01601 -0.00237 -0.00229
F8 -0.00031 -0.00070 0.00135
F9 0.00101 0.00069 0.00104
F10 -0.00111 -0.00061 0.00057
F11 -0.00082 -0.00032 0.00127
F12 -0.01545 0.00493 -0.02502
F13 0.00022 0.00066 -0.00162
F14 -0.00038 -0.00008 0.00055
F15 -0.00786 0.00626 -0.00271
F16 -0.00579 0.00036 -0.00069
F17 -0.00284 -0.00038 -0.00067
F18 0.00038 -0.00109 0.00103
F19 0.00196 -0.00036 -0.00093
F20 -0.00055 -0.00032 -0.00126
F21 -0.00593 0.00593 0.00170
F22 -0.00736 -0.01394 0.00190
F23 -0.00201 0.00132 0.00101
F24 -0.01558 0.03626 0.00381
F25 0.00350 -0.00077 -0.00066
F26 0.00577 -0.00176 -0.00053
F27 -0.00150 0.00000 -0.00027
F28 -0.00085 0.00088 0.00274
F29 -0.00071 -0.00078 -0.00085
F30 -0.00474 0.00034 -0.01370
F31 -0.00002 -0.00035 0.00024
F32 0.00066 0.00041 0.00050
F33 0.00180 0.00072 -0.00100
F34 -0.00003 0.00048 -0.00105
F35 0.33999 -0.03653 -0.00319
F36 0.00033 0.00056 -0.00002
F37 -0.00008 -0.00044 -0.00186
F38 0.00036 -0.00038 -0.00015
Ge1 -0.21988 0.01826 -0.01164
Ge2 -0.00098 -0.00147 -0.00488
Ge3 -0.00231 0.00109 -0.00117
Ge4 0.00044 0.00340 0.00042
Ge5 -0.00116 -0.00020 0.01108
Ge6 -0.00199 -0.00044 -0.00316
La1 0.00186 -0.00139 0.00098
La2 -0.01147 0.00335 0.00527
Yb1 0.00123 0.00062 0.00064
Yb2 -0.00115 -0.00230 -0.01167
Yb3 0.00789 0.00073 0.00547
Yb4 0.00684 -0.00293 0.00087

F35 moved by 0.00271 0.01475 0.00000; energy -124361.973436
F1 0.00642 -0.00526 -0.00718
F2 -0.00195 0.00220 0.00886
F3 0.02305 0.01706 0.00494
F4 -0.00051 -0.00008 -0.00037
F5 -0.00256 0.00807 0.00120
F6 0.00013 0.00019 0.00041
F7 -0.00056 -0.00217 -0.00059
F8 -0.00032 -0.00059 0.00084
F9 0.00085 0.00080 0.00064
F10 -0.00061 -0.00092 0.00016
F11 0.00000 -0.00027 0.00077
F12 -0.00303 -0.00370 -0.00376
F13 0.00010 -0.00071 -0.00062
F14 -0.00058 -0.00007 -0.00067
F15 0.00065 0.00013 0.00026
F16 -0.00054 0.00120 -0.00024
F17 0.00077 -0.00049 0.00018
F18 0.00034 0.00046 -0.00008
F19 0.00085 0.00013 -0.00079
F20 0.00057 0.00085 0.00135
F21 0.00060 0.00040 -0.00035
F22 0.00618 0.00460 -0.00128
F23 0.00045 -0.00119 0.00005
F24 -0.02179 0.02433 0.00401
F25 -0.00078 -0.00082 0.00003
F26 0.00040 0.00178 -0.00018
F27 -0.00066 -0.00068 -0.00020
F28 -0.00015 0.00053 0.00065
F29 0.00023 -0.00005 0.00018
F30 0.00156 -0.00104 -0.00008
F31 -0.00026 0.00160 -0.00152
F32 0.00000 -0.00021 0.00036
F33 -0.00011 0.00017 -0.00017
F34 0.00026 0.00081 0.00038
F35 -0.02468 -0.05723 -0.00824
F36 0.00040 0.00087 -0.00113
F37 -0.00002 0.00038 -0.00051
F38 0.00003 -0.00036 0.00045
Ge1 0.02612 0.02091 0.00044
Ge2 0.00004 -0.00104 -0.00241
Ge3 -0.00153 -0.00073 0.00055
Ge4 -0.00115 -0.00874 -0.00195
Ge5 -0.00021 0.00227 0.00075
Ge6 0.00048 -0.00042 -0.00014
La1 -0.00019 -0.00100 -0.00045
La2 -0.00561 0.00628 0.00154
Yb1 -0.00080 0.00095 0.00059
Yb2 -0.00057 0.00171 0.00093
Yb3 0.00142 0.00082 0.00092
Yb4 -0.00274 -0.01173 0.00145

F35 moved by -0.00271 -0.01475 0.00000; energy -124361.973413
F1 -0.00650 0.00496 0.00935
F2 0.00235 -0.00209 -0.00793
F3 -0.02279 -0.01614 -0.00437
F4 -0.00033 0.00109 -0.00108
F5 0.00259 -0.00705 0.00016
F6 0.00020 -0.00009 0.00010
F7 0.00065 0.00270 -0.00020
F8 -0.00012 0.00119 0.00043
F9 0.00082 0.00052 0.00045
F10 0.00049 -0.00134 -0.00025
F11 0.00004 -0.00061 0.00043
F12 0.00347 0.00393 0.00156
F13 0.00027 -0.00043 -0.00038
F14 -0.00015 0.00011 -0.00008
F15 -0.00033 -0.00094 0.00032
F16 0.00098 -0.00170 -0.00031
F17 0.00002 -0.00021 0.00001
F18 0.00028 -0.00014 0.00011
F19 0.00078 -0.00045 -0.00080
F20 -0.00005 -0.00132 0.00067
F21 -0.00049 -0.00076 -0.00080
F22 -0.00721 -0.00652 0.00187
F23 0.00049 -0.00021 -0.00085
F24 0.02254 -0.02437 -0.00223
F25 0.00003 -0.00011 0.00012
F26 -0.00035 -0.00240 0.00002
F27 -0.00072 -0.00101 0.00010
F28 -0.00029 0.00067 0.00159
F29 -0.00008 0.00043 -0.00035
F30 -0.00025 0.00139 -0.00248
F31 -0.00024 -0.00111 -0.00096
F32 0.00020 -0.00043 -0.00028
F33 0.00011 0.00030 -0.00001
F34 0.00044 -0.00135 0.00118
F35 0.02712 0.05874 0.00842
F36 0.00004 -0.00060 -0.00180
F37 -0.00008 0.00059 -0.00078
F38 0.00001 -0.00013 0.00049
Ge1 -0.02813 -0.02315 -0.00122
Ge2 0.00003 0.00091 0.00129
Ge3 -0.00117 0.00164 0.00163
Ge4 0.00167 0.01021 0.00081
Ge5 -0.00062 -0.00002 0.00223
Ge6 0.00036 -0.00186 -0.00244
La1 -0.00031 0.00063 0.00049
La2 0.00544 -0.00793 -0.00107
Yb1 -0.00124 0.00304 0.00096
Yb2 -0.00107 -0.00154 -0.00187
Yb3 0.00057 -0.00072 -0.00019
Yb4 0.00058 0.01365 -0.00207

F35 moved by 0.00457 -0.00043 0.01428; energy -124361.973236
F1 -0.01564 -0.00131 0.00853
F2 -0.00485 0.00884 0.01362
F3 0.01113 0.01284 -0.00265
F4 0.00156 0.00152 -0.00296
F5 0.00031 -0.00372 -0.00086
F6 -0.00011 0.00021 0.00172
F7 0.00388 0.00069 -0.00227
F8 -0.00036 -0.00003 0.00143
F9 0.00115 0.00065 0.00182
F10 -0.00110 -0.00080 0.00036
F11 -0.00004 -0.00036 0.00115
F12 0.02171 -0.00533 0.01953
F13 0.00046 -0.00189 0.00031
F14 0.00086 0.00001 0.00200
F15 0.00210 -0.00176 -0.00044
F16 0.00183 -0.00061 -0.00079
F17 0.00115 -0.00045 0.00128
F18 0.00013 -0.00055 0.00051
F19 0.00050 -0.00024 -0.00044
F20 0.00051 -0.00007 0.00068
F21 0.00166 -0.00155 -0.00165
F22 -0.00038 0.00044 -0.00145
F23 0.00035 0.00003 -0.00025
F24 0.00163 -0.00549 -0.00624
F25 -0.00042 -0.00052 0.00245
F26 -0.00156 0.00011 -0.00069
F27 -0.00028 -0.00169 0.00044
F28 -0.00041 0.00054 0.00320
F29 0.00070 0.00115 0.00077
F30 0.00664 -0.00023 0.00477
F31 -0.00044 0.00073 -0.00276
F32 -0.00001 0.00053 0.00050
F33 -0.00078 -0.00022 0.00099
F34 0.00061 -0.00084 0.00074
F35 -0.10616 0.00550 -0.05732
F36 -0.00011 -0.00001 -0.00237
F37 0.00030 0.00147 0.00050
F38 -0.00019 -0.00025 0.00278
Ge1 0.08907 -0.01038 0.02938
Ge2 0.00035 -0.00204 -0.00364
Ge3 -0.00054 0.00035 -0.00024
Ge4 0.00024 0.00150 0.00303
Ge5 -0.00256 0.00227 -0.00671
Ge6 0.00174 -0.00052 -0.00376
La1 -0.00103 -0.00022 -0.00230
La2 -0.00563 0.00051 0.00840
Yb1 -0.00155 0.00207 -0.00058
Yb2 0.00072 -0.00134 -0.00586
Yb3 -0.00376 -0.00015 -0.00711
Yb4 -0.00338 0.00064 0.00243

F35 moved by -0.00457 0.00043 -0.01428; energy -124361.973228
F1 0.01580 0.00112 -0.00635
F2 0.00512 -0.00843 -0.01240
F3 -0.01150 -0.01217 0.00295
F4 -0.00238 -0.00050 0.00149
F5 -0.00016 0.00455 0.00225
F6 0.00044 -0.00011 -0.00121
F7 -0.00379 -0.00016 0.00147
F8 -0.00008 0.00063 -0.00016
F9 0.00052 0.00067 -0.00073
F10 0.00098 -0.00145 -0.00045
F11 0.00009 -0.00052 0.00006
F12 -0.02044 0.00530 -0.02095
F13 -0.00010 0.00077 -0.00131
F14 -0.00155 0.00002 -0.00274
F15 -0.00178 0.00094 0.00103
F16 -0.00139 0.00012 0.00023
F17 -0.00038 -0.00025 -0.00110
F18 0.00049 0.00088 -0.00048
F19 0.00114 -0.00008 -0.00115
F20 0.00001 -0.00041 0.00138
F21 -0.00157 0.00122 0.00047
F22 -0.00042 -0.00221 0.00197
F23 0.00059 -0.00144 -0.00054
F24 -0.00166 0.00605 0.00808
F25 -0.00033 -0.00041 -0.00235
F26 0.00161 -0.00072 0.00053
F27 -0.00110 -0.00001 -0.00054
F28 -0.00004 0.00065 -0.00097
F29 -0.00053 -0.00074 -0.00095
F30 -0.00556 0.00058 -0.00748
F31 -0.00007 -0.00024 0.00025
F32 0.00021 -0.00118 -0.00041
F33 0.00075 0.00068 -0.00116
F34 0.00008 0.00028 0.00077
F35 0.10552 -0.00454 0.05819
F36 0.00055 0.00027 -0.00055
F37 -0.00040 -0.00051 -0.00179
F38 0.00023 -0.00024 -0.00184
Ge1 -0.08760 0.00818 -0.03138
Ge2 -0.00029 0.00189 0.00253
Ge3 -0.00217 0.00056 0.00238
Ge4 0.00027 -0.00003 -0.00417
Ge5 0.00176 -0.00004 0.00975
Ge6 -0.00088 -0.00175 0.00119
La1 0.00053 -0.00015 0.00231
La2 0.00543 -0.00209 -0.00800
Yb1 -0.00050 0.00194 0.00216
Yb2 -0.00239 0.00155 0.00492
Yb3 0.00567 0.00025 0.00774
Yb4 0.00125 0.00127 -0.00301

F36 moved by 0.01500 -0.00001 0.00000; energy -124361.973225
F1 -0.00033 0.00053 -0.00064
F2 0.00047 0.00025 0.00097
F3 -0.00120 -0.00038 -0.00014
F4 -0.00079 0.00018 0.00020
F5 0.00140 0.00115 0.00029
F6 0.00062 -0.00006 0.00118
F7 -0.00030 0.00013 -0.00036
F8 -0.00038 0.00023 0.00098
F9 0.00041 0.00026 0.00438
F10 -0.00032 -0.00106 0.00056
F11 0.00079 0.00024 -0.01593
F12 0.00034 0.00020 -0.00024
F13 0.00168 -0.00044 -0.00098
F14 -0.00008 0.00004 0.00065
F15 0.01094 -0.01456 0.01336
F16 0.00275 0.00020 0.00036
F17 0.00016 -0.00038 -0.00032
F18 -0.00157 0.00846 0.00666
F19 0.03770 -0.00364 0.01819
F20 0.00168 -0.00039 -0.00055
F21 0.00077 -0.00049 0.00130
F22 0.00004 -0.00178 0.00000
F23 0.00188 0.00284 -0.00333
F24 -0.00070 0.00327 0.00174
F25 0.00054 -0.00051 -0.00006
F26 0.00317 -0.00140 -0.00586
F27 -0.00054 -0.00085 0.00056
F28 -0.00034 0.00072 0.00145
F29 0.00010 0.00008 0.00038
F30 0.00125 -0.00021 -0.00262
F31 0.00033 0.00026 -0.00135
F32 -0.00529 -0.00918 0.00556
F33 0.00005 0.00025 0.00022
F34 -0.00040 0.00068 0.00463
F35 0.00068 0.00071 -0.00024
F36 -0.08849 0.01663 -0.08783
F37 0.00063 -0.00037 -0.00074
F38 0.00023 -0.00036 0.00086
Ge1 0.00105 -0.00285 0.00059
Ge2 0.00058 0.00016 -0.00111
Ge3 0.04814 -0.00251 0.05892
Ge4 -0.00525 0.00090 0.00150
Ge5 -0.00298 0.00240 0.00279
Ge6 0.00050 -0.00130 -0.00204
La1 -0.01557 0.00103 0.00278
La2 -0.00338 0.00218 -0.00166
Yb1 -0.00206 0.00197 -0.00361
Yb2 0.00327 -0.00253 0.00164
Yb3 0.00065 0.00022 -0.00174
Yb4 0.00718 -0.00093 -0.00133

F36 moved by -0.01500 0.00001 0.00000; energy -124361.973217
F1 0.00038 -0.00075 0.00271
F2 -0.00003 -0.00010 -0.00011
F3 0.00081 0.00098 0.00053
F4 -0.00006 0.00085 -0.00163
F5 -0.00126 -0.00032 0.00108
F6 -0.00025 0.00017 -0.00070
F7 0.00040 0.00039 -0.00043
F8 -0.00007 0.00037 0.00029
F9 0.00128 0.00107 -0.00327
F10 0.00019 -0.00119 -0.00064
F11 -0.00089 -0.00113 0.01697
F12 0.00023 -0.00003 -0.00180
F13 -0.00131 -0.00073 -0.00002
F14 -0.00061 -0.00001 -0.00136
F15 -0.01041 0.01335 -0.01248
F16 -0.00228 -0.00069 -0.00091
F17 0.00064 -0.00031 0.00050
F18 0.00228 -0.00813 -0.00658
F19 -0.03732 0.00340 -0.02050
F20 -0.00115 -0.00008 0.00261
F21 -0.00071 0.00022 -0.00245
F22 -0.00087 -0.00002 0.00053
F23 -0.00085 -0.00410 0.00242
F24 0.00083 -0.00295 0.00013
F25 -0.00134 -0.00043 0.00023
F26 -0.00317 0.00081 0.00581
F27 -0.00080 -0.00086 -0.00070
F28 -0.00010 0.00046 0.00076
F29 0.00000 0.00028 -0.00057
F30 0.00006 0.00055 0.00008
F31 -0.00083 0.00023 -0.00115
F32 0.00559 0.00838 -0.00537
F33 -0.00006 0.00020 -0.00037
F34 0.00109 -0.00122 -0.00313
F35 0.00091 0.00030 0.00036
F36 0.08931 -0.01619 0.08705
F37 -0.00071 0.00135 -0.00055
F38 -0.00018 -0.00013 0.00008
Ge1 -0.00120 0.00084 -0.00123
Ge2 -0.00050 -0.00030 -0.00001
Ge3 -0.05021 0.00357 -0.05850
Ge4 0.00572 0.00058 -0.00266
Ge5 0.00211 -0.00014 0.00019
Ge6 0.00036 -0.00098 -0.00053
La1 0.01507 -0.00145 -0.00264
La2 0.00287 -0.00362 0.00220
Yb1 0.00000 0.00198 0.00516
Yb2 -0.00499 0.00278 -0.00249
Yb3 0.00131 -0.00012 0.00242
Yb4 -0.00929 0.00286 0.00066

F36 moved by 0.00271 0.01475 0.00000; energy -124361.973494
F1 0.00036 0.00221 0.00037
F2 0.00009 0.00005 0.00026
F3 -0.00008 0.00136 -0.00091
F4 -0.00024 0.00068 -0.00097
F5 -0.00009 -0.00025 0.00040
F6 0.00037 -0.00015 0.00001
F7 0.00070 0.00114 -0.00043
F8 -0.00031 0.00068 0.00091
F9 0.00032 -0.00114 0.00049
F10 -0.00013 -0.00128 0.00014
F11 0.00003 -0.00600 -0.00267
F12 0.00045 0.00071 -0.00044
F13 0.00012 -0.00076 -0.00029
F14 -0.00013 0.00124 -0.00079
F15 -0.00911 0.00390 -0.00815
F16 0.00074 -0.00061 0.00005
F17 -0.00006 0.00058 0.00012
F18 0.00530 0.01293 0.01592
F19 0.00726 -0.00658 0.00238
F20 0.00057 -0.00059 0.00119
F21 0.00058 -0.00074 -0.00058
F22 -0.00039 -0.00063 0.00034
F23 0.00341 0.00274 -0.00260
F24 0.00087 0.00654 0.00531
F25 -0.00037 0.00085 0.00017
F26 -0.00066 -0.00169 0.00024
F27 -0.00072 -0.00093 -0.00005
F28 0.00006 0.00085 0.00040
F29 0.00010 0.00026 -0.00007
F30 0.00049 0.00059 -0.00113
F31 -0.00023 0.00009 -0.00118
F32 -0.00470 0.02064 -0.02018
F33 0.00000 0.00029 -0.00010
F34 0.00056 -0.00029 0.00081
F35 0.00034 0.00136 0.00002
F36 0.00001 -0.05360 0.01002
F37 -0.00037 0.00108 -0.00059
F38 -0.00006 -0.00001 0.00059
Ge1 -0.00104 -0.00772 0.00035
Ge2 0.00039 0.00017 -0.00069
Ge3 0.00336 0.02608 -0.00271
Ge4 -0.00015 0.00192 -0.00070
Ge5 0.00059 -0.00083 0.00116
Ge6 0.00035 -0.00167 -0.00096
La1 -0.00482 0.00273 0.00170
La2 0.00067 -0.00249 0.00150
Yb1 -0.00122 0.00258 0.00061
Yb2 -0.00327 -0.01321 0.00056
Yb3 0.00088 -0.00052 0.00042
Yb4 -0.00082 0.00745 -0.00026

F36 moved by -0.00271 -0.01475 0.00000; energy -124361.973490
F1 -0.00035 -0.00245 0.00170
F2 0.00034 0.00011 0.00060
F3 -0.00030 -0.00077 0.00134
F4 -0.00059 0.00033 -0.00048
F5 0.00023 0.00108 0.00096
F6 -0.00004 0.00025 0.00052
F7 -0.00057 -0.00062 -0.00035
F8 -0.00013 -0.00008 0.00036
F9 0.00135 0.00246 0.00063
F10 0.00002 -0.00097 -0.00024
F11 -0.00009 0.00508 0.00406
F12 0.00013 -0.00053 -0.00160
F13 0.00026 -0.00036 -0.00071
F14 -0.00059 -0.00121 0.00004
F15 0.00959 -0.00473 0.00883
F16 -0.00026 0.00012 -0.00061
F17 0.00087 -0.00128 0.00007
F18 -0.00480 -0.01279 -0.01632
F19 -0.00544 0.00632 -0.00387
F20 -0.00004 0.00011 0.00083
F21 -0.00049 0.00040 -0.00057
F22 -0.00044 -0.00117 0.00018
F23 -0.00237 -0.00408 0.00174
F24 -0.00070 -0.00608 -0.00331
F25 -0.00042 -0.00178 -0.00001
F26 0.00072 0.00106 -0.00043
F27 -0.00066 -0.00077 -0.00004
F28 -0.00050 0.00033 0.00183
F29 0.00006 0.00014 -0.00009
F30 0.00081 -0.00025 -0.00142
F31 -0.00027 0.00040 -0.00132
F32 0.00467 -0.02084 0.01969
F33 -0.00002 0.00017 -0.00007
F34 0.00015 -0.00027 0.00071
F35 0.00121 -0.00034 0.00011
F36 -0.00008 0.05369 -0.01364
F37 0.00027 -0.00013 -0.00070
F38 0.00010 -0.00047 0.00036
Ge1 0.00089 0.00571 -0.00104
Ge2 -0.00032 -0.00033 -0.00044
Ge3 -0.00548 -0.02542 0.00647
Ge4 0.00064 -0.00045 -0.00042
Ge5 -0.00142 0.00306 0.00181
Ge6 0.00050 -0.00060 -0.00161
La1 0.00429 -0.00303 -0.00165
La2 -0.00118 0.00103 -0.00094
Yb1 -0.00083 0.00142 0.00094
Yb2 0.00161 0.01344 -0.00140
Yb3 0.00107 0.00062 0.00025
Yb4 -0.00140 -0.00553 -0.00075

F36 moved by 0.00457 -0.00043 0.01428; energy -124361.971423
F1 0.00002 -0.00017 -0.00696
F2 0.00180 0.00199 0.00497
F3 -0.00256 -0.00664 0.00128
F4 -0.00146 -0.00056 0.00277
F5 0.00052 0.00000 -0.00013
F6 -0.00090 0.00023 0.00470
F7 0.00092 0.00007 -0.00072
F8 -0.00058 0.00033 0.00231
F9 0.00516 -0.00011 0.01041
F10 0.00050 -0.00123 0.00239
F11 -0.02370 -0.00210 0.02796
F12 0.00079 -0.00001 0.00314
F13 0.00100 0.00124 -0.00220
F14 0.00133 -0.00019 0.00389
F15 0.01892 -0.01995 0.01264
F16 0.00760 0.00124 0.00061
F17 -0.00177 0.00007 -0.00102
F18 0.00607 0.02482 0.01483
F19 0.03784 -0.00314 0.00839
F20 -0.00024 0.00032 -0.00691
F21 0.00648 -0.00555 0.00824
F22 -0.00061 -0.00002 0.00051
F23 -0.00022 -0.00022 -0.00530
F24 0.00056 0.01298 0.00320
F25 0.00217 -0.00118 -0.00120
F26 -0.01340 0.00292 0.00407
F27 -0.00006 -0.00056 0.00247
F28 -0.00130 -0.00098 0.00528
F29 -0.00022 -0.00040 0.00206
F30 0.00155 -0.00017 -0.00664
F31 -0.00014 -0.00110 0.00288
F32 0.00055 -0.03264 0.01427
F33 -0.00061 0.00042 0.00130
F34 -0.00220 0.00275 0.01841
F35 -0.00058 0.00110 -0.00050
F36 -0.10632 0.03252 -0.30534
F37 0.00061 -0.00160 -0.00122
F38 -0.00011 -0.00020 0.00228
Ge1 0.00100 -0.00329 0.00271
Ge2 -0.00014 -0.00071 -0.00804
Ge3 0.06230 -0.01026 0.17953
Ge4 0.00256 -0.00136 0.00197
Ge5 -0.00267 0.00158 0.00660
Ge6 0.00146 -0.00161 -0.00752
La1 -0.00232 0.00500 0.00822
La2 -0.00583 0.00561 -0.00285
Yb1 -0.00501 0.00216 -0.01693
Yb2 0.00603 -0.00075 0.00650
Yb3 -0.00030 0.00052 -0.00875
Yb4 0.00554 -0.00119 0.01149

F36 moved by -0.00457 0.00043 -0.01428; energy -124361.971363
F1 0.00009 -0.00006 0.00895
F2 -0.00136 -0.00184 -0.00410
F3 0.00209 0.00706 -0.00088
F4 0.00059 0.00160 -0.00413
F5 -0.00036 0.00082 0.00146
F6 0.00124 -0.00008 -0.00413
F7 -0.00080 0.00044 -0.00009
F8 0.00014 0.00028 -0.00102
F9 -0.00343 0.00146 -0.00917
F10 -0.00063 -0.00101 -0.00243
F11 0.02435 0.00122 -0.02725
F12 -0.00023 0.00017 -0.00516
F13 -0.00064 -0.00235 0.00122
F14 -0.00194 0.00019 -0.00451
F15 -0.01811 0.01860 -0.01181
F16 -0.00697 -0.00168 -0.00116
F17 0.00260 -0.00075 0.00121
F18 -0.00553 -0.02509 -0.01500
F19 -0.03683 0.00283 -0.00992
F20 0.00076 -0.00079 0.00885
F21 -0.00612 0.00496 -0.00924
F22 -0.00021 -0.00178 0.00000
F23 0.00134 -0.00118 0.00433
F24 -0.00044 -0.01244 -0.00137
F25 -0.00308 0.00027 0.00139
F26 0.01328 -0.00347 -0.00429
F27 -0.00129 -0.00119 -0.00262
F28 0.00088 0.00213 -0.00305
F29 0.00034 0.00073 -0.00221
F30 -0.00024 0.00051 0.00406
F31 -0.00035 0.00158 -0.00537
F32 -0.00031 0.03252 -0.01428
F33 0.00061 0.00006 -0.00141
F34 0.00289 -0.00326 -0.01636
F35 0.00215 -0.00008 0.00060
F36 0.11442 -0.03386 0.32129
F37 -0.00069 0.00254 -0.00006
F38 0.00016 -0.00027 -0.00128
Ge1 -0.00112 0.00132 -0.00319
Ge2 0.00022 0.00058 0.00688
Ge3 -0.07363 0.01306 -0.20012
Ge4 -0.00220 0.00283 -0.00298
Ge5 0.00178 0.00064 -0.00364
Ge6 -0.00060 -0.00069 0.00492
La1 0.00195 -0.00533 -0.00831
La2 0.00525 -0.00697 0.00347
Yb1 0.00299 0.00168 0.01819
Yb2 -0.00810 0.00121 -0.00743
Yb3 0.00225 -0.00045 0.00931
Yb4 -0.00715 0.00336 -0.00819

F37 moved by 0.01500 -0.00001 0.00000; energy -124361.973304
F1 0.00127 -0.00042 0.00171
F2 0.00033 0.00014 0.00074
F3 -0.00005 0.00050 0.00027
F4 0.00019 0.00063 -0.00128
F5 0.00001 0.00095 0.00057
F6 -0.00214 0.00130 0.00436
F7 0.00032 0.00012 -0.00046
F8 -0.00033 -0.00030 0.00103
F9 0.00121 -0.00051 0.00013
F10 0.00032 -0.00119 -0.00021
F11 0.00468 -0.00054 0.00086
F12 0.00017 0.00006 -0.00124
F13 -0.00216 0.00738 -0.00062
F14 0.00184 0.00021 -0.00111
F15 0.00023 -0.00024 -0.00008
F16 0.00049 -0.00018 -0.00059
F17 0.01330 -0.01761 -0.00186
F18 0.00196 0.00046 -0.00005
F19 -0.00174 -0.00189 -0.00044
F20 -0.00123 -0.00022 -0.00220
F21 0.00009 -0.00004 -0.00068
F22 -0.00053 -0.00129 0.00006
F23 0.00686 -0.00318 -0.00165
F24 0.00034 -0.00016 0.00094
F25 0.01950 0.01850 0.00698
F26 -0.00041 -0.00023 -0.00008
F27 -0.00077 -0.00146 -0.00058
F28 0.00508 -0.00031 0.00554
F29 0.00015 0.00111 -0.00050
F30 -0.00519 -0.00030 -0.00102
F31 -0.00023 0.00026 -0.00126
F32 0.00861 -0.00469 0.00083
F33 -0.00218 -0.00033 0.00060
F34 0.00019 -0.00022 0.00077
F35 0.00081 0.00053 0.00042
F36 0.00089 -0.00032 -0.00100
F37 -0.07774 -0.02309 0.00531
F38 -0.00484 0.00898 -0.00555
Ge1 -0.00109 -0.00066 -0.00093
Ge2 -0.00022 0.00006 -0.00097
Ge3 -0.00548 0.00616 0.00097
Ge4 0.00098 0.00021 0.00107
Ge5 0.02860 -0.01696 -0.00473
Ge6 0.00081 -0.00013 -0.00444
La1 0.02562 0.02548 -0.00558
La2 0.00006 -0.00111 0.00012
Yb1 0.00046 0.00199 0.00086
Yb2 -0.01803 0.00208 -0.00053
Yb3 0.00069 -0.00044 0.00556
Yb4 -0.00168 0.00092 -0.00011

F37 moved by -0.01500 0.00001 0.00000; energy -124361.973305
F1 -0.00125 0.00021 0.00037
F2 0.00010 0.00001 0.00010
F3 -0.00033 0.00009 0.00014
F4 -0.00102 0.00038 -0.00019
F5 0.00012 -0.00013 0.00079
F6 0.00250 -0.00121 -0.00392
F7 -0.00018 0.00041 -0.00032
F8 -0.00010 0.00091 0.00025
F9 0.00045 0.00182 0.00094
F10 -0.00043 -0.00107 0.00011
F11 -0.00465 -0.00035 0.00033
F12 0.00040 0.00012 -0.00081
F13 0.00253 -0.00870 -0.00037
F14 -0.00256 -0.00015 0.00034
F15 0.00010 -0.00059 0.00067
F16 -0.00002 -0.00031 0.00003
F17 -0.01266 0.01736 0.00210
F18 -0.00134 -0.00013 0.00007
F19 0.00339 0.00156 -0.00113
F20 0.00177 -0.00024 0.00428
F21 0.00002 -0.00032 -0.00047
F22 -0.00029 -0.00050 0.00046
F23 -0.00603 0.00181 0.00090
F24 -0.00018 0.00050 0.00095
F25 -0.01994 -0.01891 -0.00659
F26 0.00044 -0.00038 -0.00008
F27 -0.00061 -0.00023 0.00047
F28 -0.00568 0.00152 -0.00344
F29 -0.00001 -0.00074 0.00034
F30 0.00653 0.00045 -0.00182
F31 -0.00027 0.00023 -0.00125
F32 -0.00812 0.00392 -0.00071
F33 0.00219 0.00080 -0.00074
F34 0.00051 -0.00033 0.00077
F35 0.00074 0.00049 -0.00030
F36 -0.00045 0.00057 -0.00190
F37 0.07769 0.02606 -0.00662
F38 0.00473 -0.00967 0.00665
Ge1 0.00094 -0.00135 0.00026
Ge2 0.00028 -0.00019 -0.00014
Ge3 0.00280 -0.00519 0.00119
Ge4 -0.00047 0.00126 -0.00221
Ge5 -0.02921 0.01814 0.00738
Ge6 0.00001 -0.00217 0.00190
La1 -0.02653 -0.02701 0.00577
La2 -0.00056 -0.00032 0.00054
Yb1 -0.00250 0.00202 0.00073
Yb2 0.01636 -0.00198 -0.00036
Yb3 0.00132 0.00049 -0.00490
Yb4 -0.00048 0.00102 -0.00054

F37 moved by 0.00271 0.01475 0.00000; energy -124361.971656
F1 0.00108 -0.00093 0.00293
F2 0.00076 0.00063 0.00134
F3 0.00001 0.00128 0.00043
F4 0.00024 0.00036 -0.00088
F5 0.00055 0.00307 0.00024
F6 -0.00201 0.00565 0.01118
F7 -0.00054 -0.00021 -0.00008
F8 -0.00075 -0.00057 -0.00091
F9 -0.00029 0.00200 0.00209
F10 -0.00086 -0.00038 0.00018
F11 0.00798 0.00174 0.00220
F12 0.00007 -0.00016 -0.00117
F13 -0.00116 0.02166 0.00040
F14 0.00174 -0.00141 -0.00143
F15 -0.00076 0.00187 0.00050
F16 0.00122 0.00001 -0.00121
F17 -0.02576 0.01165 0.00208
F18 -0.00007 0.00662 -0.00004
F19 -0.00761 0.00752 -0.00224
F20 -0.00143 0.00053 -0.00929
F21 -0.00036 0.00108 0.00013
F22 -0.00067 -0.00308 -0.00049
F23 0.00854 -0.01110 -0.00229
F24 0.00018 -0.00134 0.00065
F25 0.02907 0.01533 0.00734
F26 -0.00080 0.00004 -0.00084
F27 -0.00094 -0.00293 0.00029
F28 0.00373 -0.00395 0.00490
F29 0.00118 0.00363 -0.00194
F30 -0.00313 0.00963 0.02614
F31 -0.00027 0.00045 -0.00157
F32 -0.00237 -0.00469 -0.00021
F33 -0.00112 -0.00253 0.00069
F34 0.00038 -0.00029 0.00140
F35 0.00169 0.00024 0.00084
F36 -0.00051 0.00082 -0.00324
F37 -0.03762 -0.29922 -0.04211
F38 0.00803 0.03227 -0.02919
Ge1 -0.00077 0.00054 -0.00196
Ge2 0.00074 -0.00227 -0.00053
Ge3 0.00412 -0.00566 0.00159
Ge4 0.00090 -0.00094 0.00620
Ge5 0.00757 0.17176 0.03772
Ge6 0.00030 0.00254 -0.00364
La1 0.01733 0.02503 -0.00444
La2 0.00022 -0.00295 -0.00598
Yb1 0.00115 -0.00187 -0.00538
Yb2 -0.00631 0.01302 0.00026
Yb3 -0.00205 0.00630 0.00852
Yb4 -0.00065 -0.00082 0.00084

F37 moved by -0.00271 -0.01475 0.00000; energy -124361.971730
F1 -0.00106 0.00072 -0.00086
F2 -0.00034 -0.00050 -0.00051
F3 -0.00039 -0.00070 -0.00003
F4 -0.00107 0.00065 -0.00057
F5 -0.00042 -0.00227 0.00114
F6 0.00240 -0.00564 -0.01096
F7 0.00067 0.00073 -0.00071
F8 0.00031 0.00114 0.00220
F9 0.00196 -0.00066 -0.00103
F10 0.00075 -0.00188 -0.00028
F11 -0.00816 -0.00264 -0.00104
F12 0.00050 0.00034 -0.00087
F13 0.00155 -0.02313 -0.00138
F14 -0.00248 0.00141 0.00069
F15 0.00109 -0.00272 0.00008
F16 -0.00077 -0.00050 0.00067
F17 0.02624 -0.01238 -0.00188
F18 0.00070 -0.00635 0.00005
F19 0.00948 -0.00803 0.00073
F20 0.00202 -0.00098 0.01150
F21 0.00045 -0.00143 -0.00130
F22 -0.00016 0.00131 0.00102
F23 -0.00771 0.00993 0.00153
F24 -0.00003 0.00168 0.00124
F25 -0.02913 -0.01599 -0.00693
F26 0.00084 -0.00065 0.00069
F27 -0.00045 0.00127 -0.00037
F28 -0.00415 0.00523 -0.00270
F29 -0.00100 -0.00327 0.00175
F30 0.00436 -0.00949 -0.02851
F31 -0.00023 0.00004 -0.00093
F32 0.00246 0.00416 0.00029
F33 0.00117 0.00300 -0.00074
F34 0.00032 -0.00026 0.00013
F35 -0.00013 0.00078 -0.00073
F36 0.00094 -0.00054 0.00033
F37 0.03928 0.28186 0.03508
F38 -0.00781 -0.03189 0.02914
Ge1 0.00062 -0.00254 0.00130
Ge2 -0.00065 0.00217 -0.00057
Ge3 -0.00683 0.00642 0.00059
Ge4 -0.00041 0.00241 -0.00740
Ge5 -0.00849 -0.14912 -0.02903
Ge6 0.00047 -0.00483 0.00103
La1 -0.01992 -0.02813 0.00500
La2 -0.00073 0.00154 0.00661
Yb1 -0.00327 0.00584 0.00703
Yb2 0.00466 -0.01279 -0.00108
Yb3 0.00404 -0.00609 -0.00795
Yb4 -0.00149 0.00275 -0.00146

F37 moved by 0.00457 -0.00043 0.01428; energy -124361.973385
F1 0.00051 -0.00020 0.00099
F2 0.00096 0.00047 0.00215
F3 -0.00012 0.00049 0.00070
F4 -0.00163 -0.00026 0.00150
F5 0.00017 0.00061 0.00132
F6 0.00053 0.00235 0.00088
F7 -0.00089 0.00021 0.00025
F8 0.00005 -0.00105 0.00086
F9 -0.00010 0.00124 -0.00085
F10 0.00008 -0.00108 0.00017
F11 0.00055 -0.00047 0.00001
F12 0.00047 -0.00022 0.00114
F13 -0.00039 0.00306 -0.00242
F14 -0.00117 -0.00036 -0.00185
F15 -0.00066 0.00071 0.00073
F16 -0.00035 -0.00031 0.00041
F17 0.00292 -0.00473 -0.00590
F18 0.00089 0.00066 -0.00064
F19 0.00095 -0.00169 -0.00179
F20 -0.00085 -0.00260 0.00331
F21 -0.00041 0.00042 0.00086
F22 -0.00036 -0.00133 0.00129
F23 0.00061 -0.00171 -0.00177
F24 0.00020 -0.00009 0.00132
F25 0.01280 0.01032 -0.00134
F26 0.00050 -0.00051 0.00044
F27 -0.00113 -0.00034 0.00065
F28 0.00461 0.00050 0.00223
F29 -0.00018 -0.00022 0.00086
F30 -0.00370 0.01977 0.02428
F31 -0.00012 -0.00010 0.00022
F32 0.00296 -0.00196 -0.00124
F33 0.00263 -0.00056 0.00697
F34 0.00033 0.00001 0.00240
F35 0.00193 0.00044 0.00092
F36 0.00036 0.00004 -0.00185
F37 -0.01746 -0.03748 -0.06516
F38 -0.00514 -0.01908 0.00539
Ge1 -0.00059 -0.00084 -0.00319
Ge2 -0.00054 0.00057 -0.00240
Ge3 -0.00216 0.00129 0.00493
Ge4 0.00010 0.00162 -0.00481
Ge5 0.00741 0.03263 0.03821
Ge6 -0.00346 -0.00032 -0.00446
La1 -0.00028 -0.00218 0.00679
La2 0.00061 -0.00233 -0.00779
Yb1 0.00053 0.00058 -0.00215
Yb2 -0.00639 0.00182 0.00480
Yb3 0.00526 0.00153 -0.00510
Yb4 -0.00081 0.00065 -0.00227

F37 moved by -0.00457 0.00043 -0.01428; energy -124361.973402
F1 -0.00049 0.00000 0.00105
F2 -0.00053 -0.00032 -0.00130
F3 -0.00026 0.00010 -0.00030
F4 0.00080 0.00127 -0.00296
F5 -0.00003 0.00021 0.00004
F6 -0.00022 -0.00230 -0.00037
F7 0.00100 0.00031 -0.00104
F8 -0.00049 0.00166 0.00043
F9 0.00178 0.00007 0.00195
F10 -0.00019 -0.00117 -0.00026
F11 -0.00048 -0.00041 0.00121
F12 0.00011 0.00040 -0.00320
F13 0.00075 -0.00421 0.00140
F14 0.00045 0.00041 0.00112
F15 0.00097 -0.00152 -0.00015
F16 0.00081 -0.00018 -0.00096
F17 -0.00195 0.00391 0.00612
F18 -0.00026 -0.00035 0.00067
F19 0.00068 0.00136 0.00020
F20 0.00134 0.00206 -0.00121
F21 0.00052 -0.00077 -0.00201
F22 -0.00047 -0.00047 -0.00077
F23 0.00035 0.00030 0.00097
F24 -0.00005 0.00043 0.00055
F25 -0.01347 -0.01112 0.00142
F26 -0.00046 -0.00011 -0.00060
F27 -0.00024 -0.00135 -0.00075
F28 -0.00518 0.00069 -0.00001
F29 0.00033 0.00061 -0.00102
F30 0.00483 -0.01885 -0.02618
F31 -0.00039 0.00058 -0.00273
F32 -0.00273 0.00131 0.00131
F33 -0.00272 0.00106 -0.00742
F34 0.00037 -0.00056 -0.00086
F35 -0.00035 0.00058 -0.00080
F36 0.00008 0.00022 -0.00109
F37 0.01718 0.03771 0.06437
F38 0.00526 0.01885 -0.00437
Ge1 0.00044 -0.00116 0.00257
Ge2 0.00061 -0.00072 0.00128
Ge3 -0.00055 -0.00037 -0.00278
Ge4 0.00040 -0.00014 0.00368
Ge5 -0.00840 -0.03076 -0.03598
Ge6 0.00437 -0.00197 0.00189
La1 0.00014 0.00228 -0.00691
La2 -0.00110 0.00086 0.00836
Yb1 -0.00258 0.00344 0.00372
Yb2 0.00471 -0.00167 -0.00572
Yb3 -0.00332 -0.00150 0.00577
Yb4 -0.00135 0.00129 0.00166

F38 moved by 0.01500 -0.00001 0.00000; energy -124361.973343
F1 0.00101 -0.00001 0.00111
F2 0.00056 0.00061 0.00139
F3 -0.00015 0.00055 -0.00012
F4 0.00322 0.00179 -0.00358
F5 0.00006 0.00056 0.00038
F6 -0.00105 0.00095 0.00182
F7 0.00040 0.00025 -0.00085
F8 0.00521 0.00104 0.00457
F9 0.00131 0.00055 0.00146
F10 0.00204 -0.00114 -0.00009
F11 0.00137 -0.00082 0.00059
F12 -0.00082 0.00020 -0.00311
F13 -0.00455 -0.00718 -0.00702
F14 0.01444 -0.00547 0.00025
F15 0.00037 -0.00055 -0.00064
F16 0.00056 -0.00031 -0.00060
F17 0.02585 0.00445 -0.01643
F18 0.00185 0.00019 0.00048
F19 0.00002 0.00016 -0.00057
F20 0.00005 -0.00013 0.00007
F21 0.00035 -0.00003 -0.00135
F22 -0.00037 -0.00122 -0.00003
F23 0.00174 -0.00045 -0.00063
F24 0.00010 -0.00012 0.00065
F25 0.00965 -0.00561 0.02116
F26 -0.00024 -0.00028 -0.00021
F27 -0.00074 -0.00408 -0.00034
F28 0.00114 0.00066 0.00216
F29 -0.00053 0.00578 -0.00673
F30 -0.00101 0.00046 -0.00356
F31 -0.00003 -0.00004 -0.00094
F32 0.00031 -0.00118 0.00035
F33 -0.00139 0.00417 0.00439
F34 -0.00002 -0.00004 0.00031
F35 0.00044 0.00058 -0.00005
F36 0.00042 0.00001 -0.00167
F37 -0.00476 0.00952 -0.00436
F38 -0.07270 -0.00464 0.03848
Ge1 -0.00025 -0.00109 0.00151
Ge2 -0.00160 0.00141 -0.00312
Ge3 -0.00309 0.00113 0.00010
Ge4 0.00027 0.00094 0.00056
Ge5 0.03297 0.00337 -0.02091
Ge6 -0.00176 -0.00336 -0.00358
La1 -0.00001 -0.00027 -0.00077
La2 -0.00109 -0.00133 0.00319
Yb1 -0.00125 -0.00015 0.00088
Yb2 -0.01581 -0.00016 -0.00486
Yb3 0.00882 -0.00079 -0.00091
Yb4 -0.00132 0.00110 0.00119

F38 moved by -0.01500 0.00001 0.00000; energy -124361.973345
F1 -0.00097 -0.00030 0.00091
F2 -0.00013 -0.00047 -0.00055
F3 -0.00024 0.00001 0.00050
F4 -0.00406 -0.00074 0.00213
F5 0.00008 0.00026 0.00097
F6 0.00141 -0.00083 -0.00128
F7 -0.00029 0.00027 0.00006
F8 -0.00584 -0.00046 -0.00342
F9 0.00036 0.00077 -0.00036
F10 -0.00217 -0.00110 -0.00002
F11 -0.00131 -0.00006 0.00062
F12 0.00137 -0.00003 0.00104
F13 0.00502 0.00588 0.00586
F14 -0.01466 0.00528 -0.00105
F15 0.00017 -0.00055 0.00106
F16 -0.00010 -0.00018 0.00000
F17 -0.02569 -0.00528 0.01718
F18 -0.00123 0.00007 -0.00042
F19 0.00159 -0.00047 -0.00101
F20 0.00047 -0.00035 0.00194
F21 -0.00045 -0.00007 0.00007
F22 -0.00046 -0.00058 0.00054
F23 -0.00067 -0.00099 -0.00032
F24 0.00006 0.00045 0.00126
F25 -0.01051 0.00460 -0.02057
F26 0.00023 -0.00034 0.00010
F27 -0.00060 0.00231 0.00022
F28 -0.00154 0.00048 0.00003
F29 0.00059 -0.00534 0.00649
F30 0.00234 -0.00012 0.00096
F31 -0.00048 0.00053 -0.00158
F32 -0.00010 0.00042 -0.00030
F33 0.00146 -0.00372 -0.00453
F34 0.00079 -0.00057 0.00094
F35 0.00112 0.00044 0.00016
F36 -0.00006 0.00027 -0.00141
F37 0.00483 -0.00828 0.00293
F38 0.07230 0.00435 -0.03700
Ge1 0.00009 -0.00093 -0.00209
Ge2 0.00167 -0.00157 0.00202
Ge3 0.00041 -0.00020 0.00204
Ge4 0.00027 0.00054 -0.00165
Ge5 -0.03333 -0.00097 0.02334
Ge6 0.00255 0.00112 0.00104
La1 -0.00056 -0.00007 0.00077
La2 0.00057 -0.00013 -0.00263
Yb1 -0.00083 0.00413 0.00071
Yb2 0.01411 0.00074 0.00411
Yb3 -0.00675 0.00078 0.00125
Yb4 -0.00080 0.00095 -0.00105

F38 moved by 0.00271 0.01475 0.00000; energy -124361.973254
F1 0.00004 -0.00022 0.00055
F2 -0.00015 -0.00089 -0.00035
F3 -0.00027 -0.00006 0.00003
F4 -0.00222 -0.00059 0.00063
F5 0.00010 0.00061 0.00092
F6 0.00046 0.00357 0.00019
F7 0.00001 0.00016 -0.00041
F8 0.00030 -0.00199 0.00106
F9 0.00105 0.00139 0.00087
F10 -0.00073 -0.00135 -0.00012
F11 -0.00038 0.00019 0.00091
F12 0.00042 -0.00028 -0.00047
F13 -0.00398 0.01064 0.01996
F14 -0.00277 -0.00169 -0.00017
F15 -0.00006 -0.00059 0.00069
F16 0.00028 -0.00006 -0.00035
F17 0.00541 -0.00398 -0.00391
F18 0.00071 -0.00037 0.00031
F19 0.00112 0.00102 -0.00075
F20 0.00036 0.00031 0.00052
F21 0.00031 -0.00014 -0.00112
F22 -0.00038 -0.00070 0.00028
F23 0.00062 -0.00010 -0.00056
F24 0.00008 0.00037 0.00089
F25 -0.00202 -0.00652 -0.00093
F26 -0.00002 -0.00016 -0.00015
F27 -0.00063 0.00017 0.00032
F28 0.00027 0.00098 0.00104
F29 0.00358 0.00272 -0.01103
F30 0.00054 -0.00160 -0.00281
F31 -0.00032 0.00070 -0.00171
F32 -0.00022 0.00066 0.00002
F33 0.00690 0.00852 0.00932
F34 0.00020 0.00043 0.00064
F35 0.00086 0.00038 -0.00001
F36 0.00014 0.00036 -0.00143
F37 0.00819 0.03199 -0.02253
F38 -0.01746 -0.08245 0.04707
Ge1 -0.00014 -0.00047 -0.00017
Ge2 0.00216 0.00161 0.00078
Ge3 -0.00103 -0.00191 0.00047
Ge4 0.00019 -0.00034 -0.00006
Ge5 0.01185 0.04050 -0.04430
Ge6 -0.00319 -0.00037 -0.00212
La1 -0.00344 -0.01431 -0.00094
La2 -0.00008 0.00057 0.00012
Yb1 -0.00315 -0.00304 0.00241
Yb2 -0.00217 0.00134 -0.00006
Yb3 -0.00047 0.01466 0.00655
Yb4 -0.00083 0.00035 -0.00010

F38 moved by -0.00271 -0.01475 0.00000; energy -124361.973262
F1 -0.00001 -0.00001 0.00150
F2 0.00058 0.00102 0.00119
F3 -0.00011 0.00064 0.00036
F4 0.00138 0.00162 -0.00204
F5 0.00004 0.00021 0.00044
F6 -0.00010 -0.00338 0.00030
F7 0.00011 0.00037 -0.00038
F8 -0.00072 0.00260 0.00023
F9 0.00063 -0.00006 0.00022
F10 0.00060 -0.00091 0.00002
F11 0.00041 -0.00107 0.00030
F12 0.00015 0.00044 -0.00158
F13 0.00426 -0.01177 -0.02057
F14 0.00204 0.00176 -0.00054
F15 0.00040 -0.00024 -0.00012
F16 0.00018 -0.00044 -0.00021
F17 -0.00448 0.00335 0.00403
F18 -0.00007 0.00066 -0.00027
F19 0.00052 -0.00134 -0.00083
F20 0.00016 -0.00079 0.00153
F21 -0.00021 -0.00019 -0.00003
F22 -0.00044 -0.00109 0.00024
F23 0.00037 -0.00125 -0.00029
F24 0.00007 -0.00002 0.00099
F25 0.00103 0.00566 0.00090
F26 0.00006 -0.00046 -0.00001
F27 -0.00072 -0.00189 -0.00045
F28 -0.00071 0.00022 0.00119
F29 -0.00339 -0.00232 0.01060
F30 0.00077 0.00196 0.00023
F31 -0.00018 -0.00021 -0.00081
F32 0.00044 -0.00131 0.00007
F33 -0.00708 -0.00827 -0.00977
F34 0.00049 -0.00098 0.00086
F35 0.00071 0.00064 0.00013
F36 0.00029 -0.00010 -0.00151
F37 -0.00848 -0.03201 0.02207
F38 0.01767 0.08180 -0.04631
Ge1 -0.00001 -0.00154 -0.00045
Ge2 -0.00205 -0.00172 -0.00188
Ge3 -0.00169 0.00282 0.00168
Ge4 0.00032 0.00181 -0.00106
Ge5 -0.01253 -0.03729 0.04725
Ge6 0.00406 -0.00193 -0.00046
La1 0.00298 0.01394 0.00089
La2 -0.00041 -0.00202 0.00048
Yb1 0.00106 0.00697 -0.00080
Yb2 0.00046 -0.00113 -0.00085
Yb3 0.00250 -0.01439 -0.00602
Yb4 -0.00132 0.00159 -0.00045

F38 moved by 0.00457 -0.00043 0.01428; energy -124361.971968
F1 0.00139 -0.00042 0.00551
F2 0.00094 0.00056 0.00256
F3 -0.00009 0.00039 0.00206
F4 -0.00801 -0.00261 0.00645
F5 -0.00002 0.00067 0.00270
F6 0.00179 -0.00148 -0.00618
F7 -0.00002 0.00023 0.00157
F8 0.00515 0.00054 0.00170
F9 -0.00046 0.00076 -0.00388
F10 0.00111 -0.00137 -0.00027
F11 -0.00087 -0.00042 -0.00120
F12 0.00177 -0.00024 0.00498
F13 -0.00582 0.02590 0.02093
F14 -0.00508 0.00062 -0.00988
F15 -0.00047 -0.00014 0.00308
F16 -0.00020 -0.00018 0.00116
F17 -0.01528 -0.00285 0.00164
F18 0.00064 0.00197 -0.00137
F19 0.00268 -0.00009 -0.00153
F20 0.00063 -0.00058 0.00424
F21 -0.00067 -0.00033 0.00250
F22 -0.00045 -0.00060 0.00187
F23 -0.00033 -0.00116 -0.00015
F24 0.00023 0.00009 0.00255
F25 0.03375 -0.01086 0.02901
F26 0.00031 -0.00035 0.00114
F27 -0.00136 0.00501 0.00007
F28 0.00005 0.00113 -0.00520
F29 -0.00790 -0.01446 0.01593
F30 -0.00127 -0.00082 0.00639
F31 -0.00007 -0.00041 0.00163
F32 0.00053 -0.00263 -0.00113
F33 0.01006 0.01284 0.00688
F34 0.00047 -0.00013 0.00364
F35 0.00127 0.00040 0.00214
F36 0.00065 0.00013 0.00006
F37 -0.00764 -0.02494 0.00473
F38 0.01563 0.04142 -0.27571
Ge1 -0.00109 -0.00008 -0.01171
Ge2 -0.00342 0.00205 -0.00292
Ge3 -0.00267 0.00039 0.00567
Ge4 0.00015 0.00041 -0.00826
Ge5 -0.02014 -0.02926 0.18020
Ge6 -0.00627 -0.00395 0.00137
La1 0.00314 -0.00316 0.00743
La2 0.00135 -0.00006 -0.01170
Yb1 0.00163 0.00625 0.00297
Yb2 -0.00604 0.00461 0.00981
Yb3 0.01106 -0.00344 0.00360
Yb4 -0.00076 0.00063 -0.00709

F38 moved by -0.00457 0.00043 -0.01428; energy -124361.972024
F1 -0.00131 0.00019 -0.00345
F2 -0.00051 -0.00040 -0.00171
F3 -0.00030 0.00020 -0.00167
F4 0.00725 0.00370 -0.00796
F5 0.00016 0.00016 -0.00135
F6 -0.00143 0.00158 0.00673
F7 0.00014 0.00029 -0.00237
F8 -0.00573 0.00004 -0.00043
F9 0.00213 0.00057 0.00498
F10 -0.00126 -0.00087 0.00019
F11 0.00092 -0.00046 0.00241
F12 -0.00120 0.00041 -0.00704
F13 0.00599 -0.02636 -0.02144
F14 0.00424 -0.00052 0.00925
F15 0.00080 -0.00069 -0.00253
F16 0.00066 -0.00031 -0.00173
F17 0.01614 0.00219 -0.00162
F18 -0.00001 -0.00169 0.00140
F19 -0.00105 -0.00022 -0.00007
F20 -0.00011 0.00011 -0.00223
F21 0.00077 0.00003 -0.00363
F22 -0.00038 -0.00120 -0.00136
F23 0.00139 -0.00019 -0.00075
F24 -0.00008 0.00024 -0.00067
F25 -0.03338 0.00959 -0.02774
F26 -0.00028 -0.00026 -0.00130
F27 0.00004 -0.00682 -0.00021
F28 -0.00048 0.00005 0.00743
F29 0.00828 0.01523 -0.01656
F30 0.00257 0.00116 -0.00899
F31 -0.00043 0.00090 -0.00414
F32 -0.00030 0.00193 0.00121
F33 -0.01022 -0.01271 -0.00711
F34 0.00022 -0.00041 -0.00214
F35 0.00030 0.00061 -0.00202
F36 -0.00022 0.00014 -0.00303
F37 0.00748 0.02568 -0.00616
F38 -0.01256 -0.03789 0.26100
Ge1 0.00094 -0.00193 0.01111
Ge2 0.00353 -0.00220 0.00179
Ge3 -0.00002 0.00054 -0.00349
Ge4 0.00036 0.00106 0.00717
Ge5 0.01496 0.02776 -0.16120
Ge6 0.00717 0.00167 -0.00399
La1 -0.00369 0.00277 -0.00736
La2 -0.00186 -0.00141 0.01232
Yb1 -0.00368 -0.00235 -0.00152
Yb2 0.00409 -0.00433 -0.01059
Yb3 -0.00864 0.00310 -0.00406
Yb4 -0.00139 0.00132 0.00660

Ge1 moved by 0.01500 -0.00001 0.00000; energy -124361.969088
F1 0.02606 0.00306 -0.00632
F2 -0.00319 0.00613 0.00941
F3 0.03031 0.01315 0.00380
F4 -0.00510 -0.00021 -0.00785
F5 -0.00449 0.00605 0.00217
F6 0.00061 -0.00001 0.00035
F7 0.23017 -0.05054 -0.01349
F8 -0.00045 -0.00054 0.00174
F9 0.00058 0.00067 -0.00006
F10 -0.00328 -0.00067 0.00012
F11 0.00037 -0.00033 0.00116
F12 0.03201 0.00006 0.00236
F13 -0.00087 0.00031 -0.00070
F14 -0.00042 0.00011 -0.00128
F15 -0.00369 -0.00865 -0.00026
F16 -0.00325 0.00393 -0.00002
F17 -0.00103 -0.00043 0.00080
F18 0.00069 -0.00029 0.00019
F19 0.00070 -0.00002 -0.00128
F20 -0.00247 0.00132 0.00029
F21 -0.00066 -0.00224 -0.00234
F22 -0.01106 -0.00214 -0.00013
F23 0.00103 0.00156 0.00440
F24 0.02927 0.01337 0.00609
F25 -0.00042 -0.00029 -0.00219
F26 0.00087 -0.00227 0.00036
F27 -0.00021 0.00019 -0.00133
F28 -0.00030 0.00044 0.00383
F29 0.00105 -0.00054 -0.00132
F30 -0.00736 0.00000 -0.00149
F31 -0.00165 0.00141 -0.00108
F32 0.00105 -0.00096 -0.00069
F33 0.00147 0.00066 -0.00056
F34 0.00214 -0.00209 0.00095
F35 0.22081 -0.01324 0.01707
F36 0.00134 -0.00105 -0.00081
F37 -0.00107 -0.00003 -0.00086
F38 -0.00015 -0.00028 -0.00052
Ge1 -0.63980 0.01471 -0.01203
Ge2 0.00101 -0.00385 -0.00756
Ge3 -0.00287 0.00208 0.00144
Ge4 0.01483 -0.00705 -0.00019
Ge5 0.00737 0.00055 0.00441
Ge6 0.00055 -0.00030 -0.00475
La1 0.00306 -0.00306 -0.00286
La2 0.11141 0.00921 0.00175
Yb1 -0.00165 0.00283 0.00369
Yb2 -0.00773 0.00052 -0.00436
Yb3 -0.00470 -0.00113 0.01033
Yb4 -0.01088 0.01990 -0.00036

Ge1 moved by -0.01500 0.00001 0.00000; energy -124361.969081
F1 -0.02627 -0.00372 0.00993
F2 0.00364 -0.00608 -0.00871
F3 -0.03105 -0.01386 -0.00371
F4 0.00427 0.00121 0.00630
F5 0.00465 -0.00528 -0.00082
F6 -0.00028 0.00011 0.00018
F7 -0.20499 0.04690 0.01200
F8 0.00001 0.00115 -0.00048
F9 0.00108 0.00065 0.00115
F10 0.00319 -0.00159 -0.00023
F11 -0.00030 -0.00055 0.00004
F12 -0.03141 0.00046 -0.00611
F13 0.00124 -0.00146 -0.00027
F14 -0.00029 -0.00008 0.00053
F15 0.00404 0.00768 0.00082
F16 0.00379 -0.00437 -0.00054
F17 0.00187 -0.00027 -0.00060
F18 -0.00006 0.00065 -0.00018
F19 0.00090 -0.00028 -0.00030
F20 0.00299 -0.00178 0.00177
F21 0.00081 0.00187 0.00118
F22 0.01027 0.00041 0.00066
F23 0.00000 -0.00299 -0.00519
F24 -0.02868 -0.01169 -0.00389
F25 -0.00042 -0.00064 0.00238
F26 -0.00092 0.00171 -0.00052
F27 -0.00114 -0.00189 0.00123
F28 -0.00012 0.00074 -0.00163
F29 -0.00087 0.00096 0.00117
F30 0.00866 0.00032 -0.00098
F31 0.00113 -0.00091 -0.00145
F32 -0.00086 0.00030 0.00077
F33 -0.00153 -0.00021 0.00042
F34 -0.00144 0.00153 0.00062
F35 -0.24604 0.01722 -0.01851
F36 -0.00091 0.00131 -0.00216
F37 0.00097 0.00101 -0.00040
F38 0.00019 -0.00021 0.00149
Ge1 0.64152 -0.01546 0.01377
Ge2 -0.00091 0.00374 0.00652
Ge3 0.00018 -0.00120 0.00076
Ge4 -0.01426 0.00842 -0.00093
Ge5 -0.00820 0.00172 -0.00159
Ge6 0.00035 -0.00198 0.00221
La1 -0.00359 0.00269 0.00284
La2 -0.11177 -0.01057 -0.00113
Yb1 -0.00044 0.00118 -0.00214
Yb2 0.00605 -0.00025 0.00368
Yb3 0.00648 0.00123 -0.00972
Yb4 0.00852 -0.01786 -0.00021

Ge1 moved by 0.00271 0.01475 0.00000; energy -124361.970236
F1 0.00674 0.03868 -0.02831
F2 0.00208 0.00131 -0.00189
F3 0.00783 0.15325 0.03580
F4 0.00048 0.00315 -0.00252
F5 0.00182 -0.00483 -0.00038
F6 0.00055 -0.00068 -0.00053
F7 0.00984 0.02463 0.00019
F8 -0.00004 0.00282 0.00075
F9 0.00071 -0.00015 0.00038
F10 0.00079 -0.00147 -0.00059
F11 -0.00011 -0.00141 0.00005
F12 0.00868 0.03424 -0.02554
F13 0.00012 -0.00141 0.00014
F14 0.00166 0.00049 0.00209
F15 -0.00788 -0.00762 0.00065
F16 0.00849 -0.00638 0.00056
F17 -0.00091 0.00047 0.00068
F18 0.00016 -0.00202 0.00085
F19 0.00082 -0.00151 -0.00071
F20 0.00085 -0.00162 0.00006
F21 -0.00441 -0.00622 -0.00357
F22 -0.00171 0.00009 0.00022
F23 0.00211 0.00234 -0.00605
F24 0.02404 0.13679 0.03518
F25 0.00200 0.00051 0.00099
F26 -0.00266 -0.01175 0.00146
F27 -0.00046 -0.00238 0.00163
F28 -0.00076 0.00132 0.00236
F29 -0.00084 0.00242 -0.00297
F30 -0.00016 0.00154 -0.00126
F31 0.00098 -0.00245 0.00027
F32 0.00026 -0.00082 -0.00199
F33 -0.00095 0.00000 0.00092
F34 -0.00050 -0.01008 0.00385
F35 0.02362 0.02358 0.00102
F36 -0.00140 -0.00647 -0.00334
F37 0.00011 0.00186 -0.00058
F38 -0.00010 0.00030 0.00129
Ge1 -0.10113 -0.47556 0.00538
Ge2 -0.00154 0.00040 0.00352
Ge3 0.00012 0.00794 0.00321
Ge4 -0.00630 0.01410 -0.00119
Ge5 -0.00022 -0.00180 0.00067
Ge6 0.00240 -0.00297 -0.00443
La1 -0.00262 0.00413 0.00303
La2 0.01641 -0.01284 0.00216
Yb1 -0.00094 0.01024 0.00289
Yb2 -0.00096 -0.01241 -0.00896
Yb3 -0.00540 -0.00742 -0.00662
Yb4 0.01833 0.11567 -0.01082

Ge1 moved by -0.00271 -0.01475 0.00000; energy -124361.970263
F1 -0.00683 -0.03954 0.03049
F2 -0.00163 -0.00111 0.00277
F3 -0.00609 -0.13352 -0.03089
F4 -0.00128 -0.00213 0.00110
F5 -0.00164 0.00571 0.00174
F6 -0.00020 0.00078 0.00103
F7 -0.01201 -0.02382 -0.00090
F8 -0.00040 -0.00221 0.00051
F9 0.00095 0.00148 0.00071
F10 -0.00092 -0.00076 0.00049
F11 0.00015 0.00054 0.00117
F12 -0.00799 -0.03343 0.02267
F13 0.00025 0.00030 -0.00112
F14 -0.00237 -0.00046 -0.00284
F15 0.00804 0.00682 -0.00007
F16 -0.00812 0.00592 -0.00112
F17 0.00173 -0.00117 -0.00050
F18 0.00047 0.00240 -0.00082
F19 0.00082 0.00120 -0.00085
F20 -0.00032 0.00112 0.00201
F21 0.00447 0.00589 0.00240
F22 0.00091 -0.00198 0.00029
F23 -0.00115 -0.00381 0.00528
F24 -0.02612 -0.15637 -0.03777
F25 -0.00283 -0.00143 -0.00085
F26 0.00278 0.01114 -0.00163
F27 -0.00091 0.00063 -0.00176
F28 0.00033 -0.00015 -0.00013
F29 0.00098 -0.00197 0.00277
F30 0.00146 -0.00119 -0.00131
F31 -0.00148 0.00295 -0.00281
F32 -0.00006 0.00013 0.00209
F33 0.00091 0.00044 -0.00107
F34 0.00118 0.00960 -0.00240
F35 -0.01979 -0.02246 -0.00076
F36 0.00183 0.00672 0.00047
F37 -0.00021 -0.00091 -0.00070
F38 0.00013 -0.00078 -0.00034
Ge1 0.10126 0.47407 -0.00556
Ge2 0.00161 -0.00060 -0.00462
Ge3 -0.00284 -0.00705 -0.00115
Ge4 0.00674 -0.01254 0.00008
Ge5 -0.00059 0.00403 0.00232
Ge6 -0.00153 0.00073 0.00187
La1 0.00211 -0.00448 -0.00305
La2 -0.01682 0.01108 -0.00159
Yb1 -0.00106 -0.00627 -0.00125
Yb2 -0.00072 0.01272 0.00824
Yb3 0.00728 0.00752 0.00715
Yb4 -0.02046 -0.11377 0.01021

Ge1 moved by 0.00457 -0.00043 0.01428; energy -124361.969939
F1 0.00329 -0.03983 0.13029
F2 0.00459 -0.00288 0.00122
F3 0.00890 0.02218 0.03688
F4 -0.01170 -0.00166 -0.00018
F5 -0.00168 0.00260 0.00455
F6 0.00272 -0.00093 -0.00839
F7 0.06092 -0.01321 0.02136
F8 0.00074 -0.00012 -0.00256
F9 -0.00230 0.00129 -0.00820
F10 0.00044 -0.00154 -0.00167
F11 0.00193 -0.00071 -0.00266
F12 0.00027 -0.03244 0.16743
F13 -0.00074 0.00139 -0.00173
F14 -0.01182 0.00037 -0.01928
F15 0.00091 -0.00111 0.00700
F16 -0.00114 0.00147 0.00368
F17 0.00738 0.00018 -0.00346
F18 0.00066 0.00816 -0.00564
F19 -0.00060 0.00083 -0.00220
F20 0.00020 -0.00072 0.00588
F21 -0.00194 -0.00196 0.00288
F22 -0.00351 -0.00055 0.00330
F23 0.01016 -0.01206 -0.00638
F24 0.01339 0.02297 0.03934
F25 -0.01345 0.00077 -0.00725
F26 -0.00021 -0.00220 0.00345
F27 -0.00285 0.00614 -0.00437
F28 0.00294 -0.00020 -0.01267
F29 -0.00328 -0.00833 -0.00700
F30 -0.00251 0.00039 0.00328
F31 -0.00048 -0.00030 0.00246
F32 -0.00170 -0.00710 -0.00377
F33 0.00755 0.00404 -0.00736
F34 0.00052 0.00300 0.00431
F35 0.08321 -0.00609 0.03278
F36 0.00147 0.00047 0.00137
F37 -0.00092 -0.00118 -0.00346
F38 0.00171 -0.00045 -0.01184
Ge1 -0.20759 0.02478 -0.48607
Ge2 -0.00301 0.00388 0.00636
Ge3 -0.00096 -0.00203 0.01255
Ge4 0.00516 -0.00251 -0.01448
Ge5 0.00683 -0.00007 0.01459
Ge6 -0.00919 -0.00305 0.01271
La1 -0.00485 0.00409 0.01045
La2 0.03651 0.00418 -0.02398
Yb1 0.00185 0.00238 0.01186
Yb2 -0.00493 0.01400 0.07009
Yb3 0.02809 -0.00186 0.05921
Yb4 -0.00095 0.01557 -0.02467

Ge1 moved by -0.00457 0.00043 -0.01428; energy -124361.969958
F1 -0.00149 0.04408 -0.14469
F2 -0.00409 0.00302 -0.00029
F3 -0.00945 -0.02214 -0.03706
F4 0.01073 0.00265 -0.00125
F5 0.00182 -0.00176 -0.00320
F6 -0.00236 0.00103 0.00890
F7 -0.06090 0.01380 -0.02307
F8 -0.00118 0.00072 0.00384
F9 0.00396 0.00004 0.00929
F10 -0.00056 -0.00071 0.00159
F11 -0.00189 -0.00016 0.00386
F12 -0.00003 0.02863 -0.15095
F13 0.00112 -0.00254 0.00073
F14 0.01113 -0.00035 0.01857
F15 -0.00056 0.00034 -0.00646
F16 0.00166 -0.00197 -0.00421
F17 -0.00659 -0.00087 0.00365
F18 -0.00005 -0.00786 0.00567
F19 0.00223 -0.00114 0.00061
F20 0.00031 0.00025 -0.00391
F21 0.00206 0.00160 -0.00392
F22 0.00267 -0.00128 -0.00276
F23 -0.00926 0.01072 0.00556
F24 -0.01300 -0.02201 -0.03683
F25 0.01275 -0.00171 0.00750
F26 0.00017 0.00161 -0.00362
F27 0.00150 -0.00779 0.00423
F28 -0.00337 0.00139 0.01491
F29 0.00337 0.00864 0.00678
F30 0.00385 -0.00005 -0.00591
F31 -0.00002 0.00078 -0.00492
F32 0.00190 0.00650 0.00387
F33 -0.00755 -0.00360 0.00721
F34 0.00018 -0.00351 -0.00266
F35 -0.08305 0.00727 -0.03146
F36 -0.00106 -0.00021 -0.00439
F37 0.00085 0.00217 0.00217
F38 -0.00165 -0.00004 0.01277
Ge1 0.20746 -0.02753 0.48318
Ge2 0.00308 -0.00400 -0.00752
Ge3 -0.00172 0.00292 -0.01033
Ge4 -0.00463 0.00400 0.01335
Ge5 -0.00781 0.00232 -0.01158
Ge6 0.01003 0.00077 -0.01530
La1 0.00436 -0.00447 -0.01038
La2 -0.03696 -0.00572 0.02438
Yb1 -0.00388 0.00160 -0.01038
Yb2 0.00332 -0.01369 -0.07134
Yb3 -0.02608 0.00189 -0.05818
Yb4 -0.00129 -0.01362 0.02397

Ge2 moved by 0.01500 -0.00001 0.00000; energy -124361.972131
F1 -0.00008 -0.00006 0.00177
F2 0.02931 0.01806 0.02615
F3 -0.00139 0.00058 0.00165
F4 -0.00474 -0.00343 -0.00226
F5 0.00079 0.00114 0.00042
F6 -0.00713 -0.00137 0.00175
F7 -0.00128 0.00032 -0.00050
F8 0.01737 0.01378 -0.00438
F9 0.00042 0.00485 0.00991
F10 0.15142 0.02295 0.00295
F11 0.00608 -0.00176 -0.00412
F12 -0.00074 0.00127 0.00080
F13 -0.00015 -0.00049 -0.00174
F14 -0.00153 -0.00199 0.00071
F15 -0.00017 -0.00047 -0.00085
F16 0.00152 0.00010 -0.00067
F17 0.00209 0.00010 -0.00046
F18 0.00104 0.00010 0.00310
F19 -0.00148 0.00011 0.00067
F20 0.00012 -0.00015 0.00017
F21 -0.00681 0.00092 -0.00816
F22 -0.00012 -0.00175 0.00004
F23 0.00144 -0.00151 -0.00067
F24 0.00000 0.00076 0.00130
F25 -0.00225 -0.00018 -0.00036
F26 0.00026 -0.00059 0.00013
F27 -0.00249 0.00541 -0.00004
F28 0.00027 -0.00044 0.00076
F29 -0.01523 -0.00174 -0.00212
F30 0.00067 0.00022 -0.00240
F31 0.00694 -0.00245 0.00452
F32 0.00118 0.00042 0.00104
F33 0.00022 0.00104 -0.00016
F34 -0.00578 0.00024 -0.00132
F35 0.00183 0.00031 0.00005
F36 0.00075 0.00039 -0.00176
F37 -0.00029 0.00124 -0.00115
F38 -0.00159 0.00222 -0.00264
Ge1 0.00084 -0.00278 -0.00392
Ge2 -0.23164 -0.04408 -0.03575
Ge3 -0.00858 -0.00250 -0.00895
Ge4 -0.00199 0.00040 0.00087
Ge5 0.00020 -0.00154 0.00753
Ge6 -0.00227 0.00593 -0.00030
La1 0.00219 0.00256 0.00622
La2 -0.00252 0.00511 0.01251
Yb1 0.05467 -0.01463 0.00350
Yb2 -0.00318 0.00326 -0.00345
Yb3 0.01800 -0.00955 -0.00113
Yb4 0.00385 -0.00032 0.00073

Ge2 moved by -0.01500 0.00001 0.00000; energy -124361.972047
F1 0.00012 -0.00016 0.00030
F2 -0.02869 -0.01739 -0.02455
F3 0.00103 0.00004 -0.00122
F4 0.00384 0.00452 0.00091
F5 -0.00067 -0.00033 0.00088
F6 0.00750 0.00139 -0.00137
F7 0.00137 0.00020 -0.00027
F8 -0.01772 -0.01337 0.00554
F9 0.00117 -0.00357 -0.00896
F10 -0.16840 -0.02538 -0.00256
F11 -0.00601 0.00091 0.00541
F12 0.00136 -0.00109 -0.00277
F13 0.00053 -0.00064 0.00072
F14 0.00075 0.00207 -0.00150
F15 0.00047 -0.00032 0.00143
F16 -0.00115 -0.00059 0.00011
F17 -0.00123 -0.00080 0.00067
F18 -0.00045 0.00022 -0.00309
F19 0.00311 -0.00042 -0.00228
F20 0.00040 -0.00033 0.00183
F21 0.00692 -0.00126 0.00719
F22 -0.00071 0.00002 0.00045
F23 -0.00043 0.00011 -0.00017
F24 0.00016 -0.00044 0.00059
F25 0.00143 -0.00074 0.00050
F26 -0.00014 -0.00003 -0.00031
F27 0.00108 -0.00716 -0.00008
F28 -0.00071 0.00156 0.00156
F29 0.01517 0.00219 0.00191
F30 0.00064 0.00013 -0.00017
F31 -0.00744 0.00304 -0.00724
F32 -0.00098 -0.00109 -0.00096
F33 -0.00008 -0.00059 0.00001
F34 0.00647 -0.00083 0.00294
F35 -0.00020 0.00068 0.00003
F36 -0.00033 -0.00013 -0.00116
F37 0.00021 -0.00026 -0.00014
F38 0.00167 -0.00266 0.00348
Ge1 -0.00109 0.00077 0.00322
Ge2 0.24825 0.04335 0.03347
Ge3 0.00605 0.00341 0.01118
Ge4 0.00254 0.00100 -0.00178
Ge5 -0.00113 0.00376 -0.00445
Ge6 0.00305 -0.00788 -0.00224
La1 -0.00280 -0.00286 -0.00607
La2 0.00236 -0.00661 -0.01193
Yb1 -0.05680 0.01903 -0.00198
Yb2 0.00156 -0.00305 0.00255
Yb3 -0.01602 0.00926 0.00183
Yb4 -0.00603 0.00230 -0.00145

Ge2 moved by 0.00271 0.01475 0.00000; energy -124361.972545
F1 0.00021 0.00003 0.00144
F2 0.01847 0.07927 0.08475
F3 0.00089 0.00340 0.00011
F4 -0.00486 -0.00063 -0.00146
F5 0.00142 0.00760 0.00345
F6 -0.00257 -0.00298 -0.00176
F7 -0.00066 -0.00042 -0.00110
F8 0.01340 0.02302 -0.01927
F9 0.00199 0.00138 -0.00060
F10 0.04197 0.02029 0.00177
F11 0.00243 -0.00212 -0.00465
F12 0.00228 -0.00063 -0.00350
F13 0.00023 0.00211 -0.00046
F14 -0.00404 -0.00153 0.00063
F15 -0.00100 0.00233 -0.00011
F16 0.00535 -0.00090 0.00253
F17 0.00262 -0.00004 0.00321
F18 0.00038 0.00487 0.00091
F19 0.00062 0.00017 -0.00112
F20 0.00044 -0.00067 0.00219
F21 -0.00092 0.00292 0.00051
F22 -0.00148 -0.01057 0.00122
F23 0.00143 -0.00326 0.00041
F24 0.00021 -0.00275 0.00059
F25 -0.00076 -0.00030 0.00054
F26 -0.00380 -0.00046 0.00305
F27 0.00152 -0.00592 -0.00093
F28 -0.00133 -0.00655 0.00906
F29 -0.00597 0.00707 0.00024
F30 0.00100 0.00000 -0.00163
F31 0.00168 -0.00720 0.02169
F32 -0.00014 -0.00357 -0.00029
F33 0.00666 -0.00415 -0.00079
F34 -0.00216 -0.00214 0.00155
F35 0.00236 -0.00076 -0.00247
F36 0.00054 0.00039 -0.00227
F37 0.00002 -0.00163 -0.00017
F38 0.00119 0.00156 0.00171
Ge1 -0.00365 -0.00011 0.00434
Ge2 -0.08587 -0.16503 -0.09903
Ge3 -0.00708 -0.00155 0.00676
Ge4 -0.00153 0.00844 -0.02778
Ge5 -0.00399 -0.00062 -0.00187
Ge6 0.00495 0.05351 0.00880
La1 0.00110 0.00632 0.00441
La2 0.01190 -0.00154 0.01674
Yb1 0.00205 0.00187 0.00026
Yb2 0.00394 0.00334 -0.00975
Yb3 -0.00176 -0.00033 0.00101
Yb4 0.00033 -0.00151 -0.00285

Ge2 moved by -0.00271 -0.01475 0.00000; energy -124361.972512
F1 -0.00017 -0.00034 0.00055
F2 -0.01860 -0.08106 -0.08878
F3 -0.00128 -0.00284 0.00026
F4 0.00406 0.00161 0.00005
F5 -0.00127 -0.00669 -0.00205
F6 0.00285 0.00313 0.00228
F7 0.00076 0.00093 0.00032
F8 -0.01503 -0.02728 0.02253
F9 -0.00032 -0.00002 0.00175
F10 -0.04170 -0.02204 -0.00188
F11 -0.00235 0.00127 0.00583
F12 -0.00171 0.00078 0.00146
F13 0.00014 -0.00324 -0.00053
F14 0.00341 0.00154 -0.00142
F15 0.00154 -0.00342 0.00052
F16 -0.00482 0.00042 -0.00309
F17 -0.00188 -0.00070 -0.00306
F18 0.00024 -0.00464 -0.00084
F19 0.00100 -0.00048 -0.00046
F20 0.00008 0.00019 -0.00014
F21 0.00078 -0.00300 -0.00188
F22 0.00065 0.00872 -0.00066
F23 -0.00041 0.00184 -0.00135
F24 -0.00005 0.00306 0.00133
F25 -0.00006 -0.00066 -0.00037
F26 0.00375 -0.00015 -0.00312
F27 -0.00282 0.00424 0.00081
F28 0.00091 0.00770 -0.00698
F29 0.00621 -0.00666 -0.00043
F30 0.00031 0.00033 -0.00094
F31 -0.00214 0.00766 -0.02386
F32 0.00037 0.00285 0.00034
F33 -0.00679 0.00461 0.00062
F34 0.00285 0.00158 -0.00030
F35 -0.00077 0.00176 0.00256
F36 -0.00018 -0.00010 -0.00080
F37 -0.00012 0.00258 -0.00112
F38 -0.00114 -0.00210 -0.00072
Ge1 0.00346 -0.00185 -0.00494
Ge2 0.08695 0.17176 0.10064
Ge3 0.00436 0.00244 -0.00468
Ge4 0.00204 -0.00692 0.02628
Ge5 0.00318 0.00290 0.00482
Ge6 -0.00408 -0.05631 -0.01128
La1 -0.00159 -0.00675 -0.00435
La2 -0.01233 0.00021 -0.01615
Yb1 -0.00385 0.00178 0.00138
Yb2 -0.00572 -0.00274 0.00920
Yb3 0.00369 0.00064 -0.00034
Yb4 -0.00241 0.00349 0.00298

Ge2 moved by 0.00457 -0.00043 0.01428; energy -124361.972300
F1 0.00085 -0.00020 -0.00618
F2 0.02417 0.08037 0.13303
F3 0.00187 -0.00031 -0.00165
F4 -0.00740 -0.00332 0.00640
F5 -0.00060 0.00270 -0.00472
F6 -0.00433 -0.00087 0.00113
F7 -0.00287 -0.00085 -0.00171
F8 0.00405 0.01516 0.02335
F9 0.00340 0.00115 0.00402
F10 0.05280 0.00583 0.01774
F11 0.00281 -0.00280 -0.00392
F12 0.00316 -0.00190 0.00253
F13 -0.00076 -0.00014 -0.00368
F14 0.00223 0.00038 0.00182
F15 -0.00227 0.00202 -0.00357
F16 -0.00322 0.00066 -0.00249
F17 -0.00112 0.00120 -0.00381
F18 0.00260 0.00025 -0.00277
F19 0.00106 -0.00042 -0.00256
F20 -0.00119 0.00084 -0.00654
F21 -0.00568 0.00239 0.00165
F22 -0.00022 0.00081 -0.00139
F23 0.00076 -0.00121 -0.00322
F24 0.00041 -0.00072 -0.00026
F25 -0.00077 -0.00018 -0.00218
F26 0.00395 0.00037 -0.00304
F27 -0.00222 0.00097 0.00311
F28 0.00025 0.00174 0.00255
F29 -0.00727 0.00132 0.00321
F30 0.00074 0.00017 -0.00955
F31 0.00444 0.00572 -0.00252
F32 0.00114 -0.00138 -0.00141
F33 -0.00412 0.00194 0.00196
F34 -0.00068 0.00046 0.00534
F35 0.00518 -0.00206 -0.00436
F36 -0.00014 0.00018 -0.00884
F37 -0.00052 0.00087 -0.00252
F38 -0.00299 0.00221 -0.00202
Ge1 -0.00637 0.00358 0.00770
Ge2 -0.10393 -0.09540 -0.18981
Ge3 -0.01258 0.00481 0.01320
Ge4 0.00204 -0.01173 0.02494
Ge5 0.00391 -0.00266 0.01710
Ge6 -0.00134 -0.01695 -0.02239
La1 0.00587 0.00390 0.01439
La2 0.02456 0.00999 0.02723
Yb1 0.01667 -0.00166 -0.01406
Yb2 -0.00530 -0.00198 0.00970
Yb3 0.00913 -0.00356 -0.01485
Yb4 -0.00013 -0.00171 0.00389

Ge2 moved by -0.00457 0.00043 -0.01428; energy -124361.972270
F1 -0.00082 -0.00001 0.00824
F2 -0.02469 -0.08794 -0.14154
F3 -0.00227 0.00091 0.00204
F4 0.00659 0.00433 -0.00793
F5 0.00075 -0.00192 0.00610
F6 0.00461 0.00097 -0.00055
F7 0.00301 0.00138 0.00091
F8 -0.00457 -0.01520 -0.02190
F9 -0.00171 0.00020 -0.00281
F10 -0.05341 -0.00808 -0.01726
F11 -0.00271 0.00190 0.00513
F12 -0.00259 0.00208 -0.00462
F13 0.00112 -0.00099 0.00267
F14 -0.00296 -0.00037 -0.00251
F15 0.00259 -0.00281 0.00416
F16 0.00367 -0.00116 0.00193
F17 0.00195 -0.00185 0.00400
F18 -0.00194 0.00011 0.00280
F19 0.00056 0.00010 0.00099
F20 0.00171 -0.00132 0.00857
F21 0.00585 -0.00277 -0.00285
F22 -0.00060 -0.00260 0.00190
F23 0.00019 -0.00023 0.00241
F24 -0.00026 0.00106 0.00213
F25 -0.00003 -0.00073 0.00235
F26 -0.00392 -0.00100 0.00287
F27 0.00088 -0.00264 -0.00324
F28 -0.00069 -0.00063 -0.00020
F29 0.00734 -0.00095 -0.00334
F30 0.00056 0.00018 0.00701
F31 -0.00517 -0.00500 -0.00045
F32 -0.00093 0.00072 0.00151
F33 0.00415 -0.00151 -0.00212
F34 0.00138 -0.00098 -0.00387
F35 -0.00362 0.00308 0.00446
F36 0.00059 0.00008 0.00589
F37 0.00042 0.00011 0.00124
F38 0.00298 -0.00266 0.00298
Ge1 0.00623 -0.00560 -0.00829
Ge2 0.10572 0.10330 0.19794
Ge3 0.00966 -0.00386 -0.01108
Ge4 -0.00155 0.01337 -0.02624
Ge5 -0.00470 0.00484 -0.01411
Ge6 0.00220 0.01491 0.01980
La1 -0.00629 -0.00417 -0.01434
La2 -0.02522 -0.01163 -0.02676
Yb1 -0.01846 0.00546 0.01565
Yb2 0.00361 0.00215 -0.01072
Yb3 -0.00716 0.00369 0.01551
Yb4 -0.00204 0.00365 -0.00447

Ge3 moved by 0.01500 -0.00001 0.00000; energy -124361.969359
F1 0.00122 -0.00098 0.00130
F2 0.00267 0.00283 0.00454
F3 0.00072 0.00135 -0.00020
F4 0.00058 0.00079 -0.00156
F5 -0.00164 -0.00069 0.00325
F6 -0.00996 0.00151 -0.00128
F7 -0.00042 0.00028 -0.00077
F8 0.00024 0.00111 0.00101
F9 0.04940 -0.01045 0.05832
F10 0.00731 -0.00446 -0.00311
F11 0.16955 -0.01660 -0.06711
F12 -0.00014 0.00015 -0.00225
F13 -0.00929 -0.00101 -0.00164
F14 0.00199 -0.00100 0.00073
F15 -0.00323 0.00262 -0.00388
F16 -0.00332 -0.00071 0.00000
F17 -0.00369 0.00178 -0.00016
F18 0.02838 0.00390 0.00189
F19 0.19315 0.01115 -0.07801
F20 -0.00532 0.00163 0.00722
F21 -0.00041 -0.00043 -0.00399
F22 -0.00031 0.00006 0.00161
F23 -0.00514 -0.00512 0.00026
F24 0.00041 -0.00268 -0.00056
F25 0.00080 -0.00280 -0.00020
F26 0.00424 -0.00098 0.00145
F27 -0.00040 0.00262 -0.00324
F28 -0.00331 -0.00436 0.00550
F29 -0.00204 -0.00147 -0.00141
F30 -0.00092 0.00133 0.00023
F31 0.00027 -0.00070 0.00105
F32 0.02889 0.01043 -0.00021
F33 -0.00356 0.00090 -0.00092
F34 -0.00077 0.00016 -0.00379
F35 0.00174 0.00015 0.00060
F36 0.04910 -0.00447 0.05468
F37 -0.00418 0.00676 0.00002
F38 -0.00174 0.00042 -0.00032
Ge1 -0.00161 0.00078 0.00060
Ge2 -0.00732 -0.00454 -0.01003
Ge3 -0.60208 0.00191 -0.00299
Ge4 0.00308 0.00049 -0.01216
Ge5 0.01177 -0.00608 0.00091
Ge6 0.00367 -0.00058 -0.00582
La1 0.11168 -0.00329 0.01418
La2 0.00209 -0.00217 0.00012
Yb1 0.00808 0.00475 0.02457
Yb2 -0.00972 0.01579 -0.00188
Yb3 0.00152 -0.00195 0.00319
Yb4 -0.00204 0.00184 0.02025

Ge3 moved by -0.01500 0.00001 0.00000; energy -124361.969382
F1 -0.00120 0.00075 0.00081
F2 -0.00223 -0.00267 -0.00368
F3 -0.00110 -0.00077 0.00061
F4 -0.00140 0.00022 0.00010
F5 0.00178 0.00152 -0.00191
F6 0.01031 -0.00142 0.00191
F7 0.00056 0.00024 -0.00002
F8 -0.00066 -0.00051 0.00026
F9 -0.04741 0.01204 -0.05895
F10 -0.00738 0.00219 0.00298
F11 -0.15124 0.01461 0.06061
F12 0.00071 0.00003 0.00020
F13 0.00965 -0.00005 0.00065
F14 -0.00273 0.00105 -0.00151
F15 0.00359 -0.00345 0.00444
F16 0.00381 0.00022 -0.00057
F17 0.00456 -0.00246 0.00035
F18 -0.02760 -0.00198 -0.00165
F19 -0.21295 -0.01194 0.08530
F20 0.00585 -0.00209 -0.00523
F21 0.00053 0.00006 0.00284
F22 -0.00052 -0.00186 -0.00110
F23 0.00614 0.00356 -0.00107
F24 -0.00025 0.00304 0.00245
F25 -0.00167 0.00192 0.00037
F26 -0.00425 0.00038 -0.00161
F27 -0.00098 -0.00429 0.00310
F28 0.00288 0.00549 -0.00324
F29 0.00217 0.00186 0.00125
F30 0.00222 -0.00099 -0.00280
F31 -0.00077 0.00119 -0.00356
F32 -0.02893 -0.01265 0.00016
F33 0.00354 -0.00044 0.00077
F34 0.00144 -0.00070 0.00536
F35 -0.00019 0.00087 -0.00048
F36 -0.04924 0.00465 -0.05623
F37 0.00409 -0.00590 -0.00131
F38 0.00176 -0.00089 0.00130
Ge1 0.00145 -0.00278 -0.00129
Ge2 0.00731 0.00440 0.00892
Ge3 0.60285 0.00039 0.00430
Ge4 -0.00256 0.00098 0.01112
Ge5 -0.01254 0.00826 0.00206
Ge6 -0.00283 -0.00168 0.00321
La1 -0.11213 0.00302 -0.01413
La2 -0.00261 0.00071 0.00049
Yb1 -0.00998 -0.00074 -0.02301
Yb2 0.00785 -0.01547 0.00094
Yb3 0.00049 0.00201 -0.00251
Yb4 -0.00017 0.00009 -0.02100

Ge3 moved by 0.00271 0.01475 0.00000; energy -124361.970261
F1 -0.00118 -0.00728 0.00527
F2 0.00028 -0.00037 -0.00004
F3 -0.00009 -0.00011 0.00109
F4 -0.00078 -0.00022 -0.00028
F5 -0.00021 0.00137 0.00148
F6 -0.00027 0.00209 0.00061
F7 0.00026 -0.00073 -0.00007
F8 0.00084 -0.00342 -0.00245
F9 0.00165 0.02928 -0.01352
F10 0.00043 0.00143 -0.00198
F11 0.02002 0.02520 -0.00580
F12 0.00023 -0.00061 -0.00097
F13 -0.00038 0.00033 -0.00076
F14 -0.00265 -0.01139 0.00155
F15 0.00032 0.00048 0.00188
F16 -0.00007 0.00032 -0.00040
F17 0.00775 -0.00683 0.00066
F18 0.01209 0.13018 0.01789
F19 0.04161 0.02806 -0.01895
F20 -0.00077 0.00160 0.00090
F21 -0.00023 0.00035 -0.00017
F22 -0.00026 -0.00096 0.00017
F23 -0.01009 -0.00506 -0.00046
F24 -0.00072 -0.00146 -0.00108
F25 -0.00292 -0.01252 0.00059
F26 0.00018 0.00091 -0.00013
F27 0.00003 -0.00054 0.00087
F28 -0.00389 -0.00257 0.00596
F29 -0.00008 -0.00006 -0.00066
F30 0.00138 -0.00189 -0.00084
F31 -0.00029 0.00086 -0.00147
F32 0.00035 0.16691 0.01471
F33 -0.00001 -0.00047 0.00037
F34 0.00061 0.00011 0.00134
F35 0.00033 -0.00062 0.00022
F36 0.00577 0.02570 -0.00271
F37 0.00483 -0.00541 -0.00165
F38 0.00038 -0.00262 -0.00003
Ge1 0.00127 0.00651 -0.00295
Ge2 -0.00418 -0.00227 0.00312
Ge3 -0.10984 -0.47222 0.01149
Ge4 0.00036 -0.00233 -0.00034
Ge5 -0.00727 0.01707 0.00126
Ge6 0.00167 0.00427 -0.00470
La1 0.02011 -0.01607 0.00174
La2 -0.00063 0.00162 -0.00038
Yb1 -0.00143 -0.00434 0.00003
Yb2 0.02620 0.11622 -0.00748
Yb3 0.00057 0.00611 -0.00150
Yb4 -0.00123 -0.00464 -0.00140

Ge3 moved by -0.00271 -0.01475 0.00000; energy -124361.970260
F1 0.00121 0.00708 -0.00331
F2 0.00014 0.00049 0.00087
F3 -0.00030 0.00066 -0.00070
F4 -0.00006 0.00123 -0.00115
F5 0.00035 -0.00057 -0.00012
F6 0.00060 -0.00197 -0.00014
F7 -0.00016 0.00125 -0.00073
F8 -0.00129 0.00401 0.00375
F9 0.00065 -0.02852 0.01632
F10 -0.00055 -0.00373 0.00189
F11 -0.02152 -0.02629 0.00760
F12 0.00034 0.00078 -0.00108
F13 0.00077 -0.00157 -0.00024
F14 0.00196 0.01140 -0.00224
F15 0.00003 -0.00135 -0.00129
F16 0.00054 -0.00081 -0.00015
F17 -0.00700 0.00615 -0.00047
F18 -0.01209 -0.14990 -0.02060
F19 -0.03873 -0.02767 0.01690
F20 0.00129 -0.00205 0.00118
F21 0.00035 -0.00071 -0.00096
F22 -0.00057 -0.00082 0.00035
F23 0.01092 0.00368 -0.00042
F24 0.00087 0.00185 0.00294
F25 0.00219 0.01163 -0.00042
F26 -0.00017 -0.00151 -0.00001
F27 -0.00138 -0.00110 -0.00102
F28 0.00340 0.00376 -0.00371
F29 0.00020 0.00038 0.00050
F30 -0.00006 0.00222 -0.00173
F31 -0.00021 -0.00037 -0.00103
F32 0.00134 -0.14660 -0.01306
F33 -0.00002 0.00095 -0.00053
F34 0.00006 -0.00062 0.00020
F35 0.00126 0.00164 -0.00011
F36 -0.00607 -0.02525 -0.00214
F37 -0.00484 0.00644 0.00037
F38 -0.00032 0.00212 0.00100
Ge1 -0.00142 -0.00852 0.00244
Ge2 0.00427 0.00222 -0.00421
Ge3 0.10673 0.47204 -0.00798
Ge4 0.00017 0.00378 -0.00082
Ge5 0.00634 -0.01473 0.00171
Ge6 -0.00080 -0.00657 0.00209
La1 -0.02052 0.01544 -0.00177
La2 0.00013 -0.00304 0.00098
Yb1 -0.00053 0.00834 0.00168
Yb2 -0.02787 -0.11582 0.00662
Yb3 0.00136 -0.00603 0.00211
Yb4 -0.00095 0.00657 0.00062

Ge3 moved by 0.00457 -0.00043 0.01428; energy -124361.969535
F1 0.00040 0.00145 0.00453
F2 -0.00173 -0.00397 -0.00835
F3 0.00111 0.00567 -0.00368
F4 0.00192 0.00166 -0.00732
F5 0.00088 0.00131 -0.00153
F6 -0.01321 0.00205 0.00617
F7 -0.00214 0.00011 -0.00242
F8 -0.00001 -0.00226 0.00071
F9 0.06365 -0.03109 0.17739
F10 0.00983 -0.00705 -0.00991
F11 0.00164 0.00065 0.03626
F12 -0.00107 0.00061 -0.00985
F13 -0.00116 0.00046 0.00303
F14 0.00168 0.00066 0.00380
F15 -0.01000 0.00995 -0.00967
F16 -0.00507 -0.00117 -0.00392
F17 -0.00039 0.00020 0.00324
F18 0.01049 0.01174 0.03286
F19 0.00382 -0.00291 0.03108
F20 0.00143 -0.00039 0.00448
F21 -0.00218 -0.00025 -0.01453
F22 0.00019 -0.00251 -0.00229
F23 -0.00363 -0.00512 0.00630
F24 -0.00112 -0.00944 -0.00444
F25 0.00005 -0.00099 0.00304
F26 0.01062 -0.00251 -0.00765
F27 -0.00163 0.00777 -0.00909
F28 0.00012 0.00134 0.00442
F29 -0.00233 -0.00434 -0.00308
F30 -0.00006 0.00058 0.00236
F31 0.00034 0.00276 -0.01027
F32 0.00700 0.00544 0.02957
F33 -0.00186 0.00140 -0.00123
F34 -0.00271 0.00055 -0.01788
F35 0.00323 -0.00048 -0.00180
F36 0.07546 -0.01764 0.19845
F37 -0.00157 0.00312 0.00349
F38 -0.00145 -0.00038 0.00508
Ge1 -0.00027 0.00140 0.01144
Ge2 -0.01164 0.00587 0.01183
Ge3 -0.18868 0.02356 -0.54967
Ge4 -0.00678 0.00248 0.01212
Ge5 0.00251 -0.00312 -0.01277
Ge6 0.00099 -0.00067 0.00115
La1 0.01977 -0.00178 -0.03164
La2 0.00386 -0.00511 0.01588
Yb1 0.02939 0.00728 0.05932
Yb2 -0.00422 0.00909 -0.02214
Yb3 0.00367 -0.00633 0.00856
Yb4 0.01085 0.00033 0.06856

Ge3 moved by -0.00457 0.00043 -0.01428; energy -124361.969521
F1 -0.00035 -0.00172 -0.00240
F2 0.00216 0.00412 0.00919
F3 -0.00150 -0.00507 0.00406
F4 -0.00276 -0.00062 0.00588
F5 -0.00074 -0.00049 0.00291
F6 0.01369 -0.00200 -0.00564
F7 0.00225 0.00041 0.00164
F8 -0.00043 0.00290 0.00052
F9 -0.07090 0.03641 -0.19772
F10 -0.01001 0.00482 0.00986
F11 -0.00323 -0.00142 -0.03420
F12 0.00163 -0.00045 0.00780
F13 0.00151 -0.00163 -0.00401
F14 -0.00239 -0.00064 -0.00465
F15 0.01041 -0.01090 0.01010
F16 0.00550 0.00068 0.00335
F17 0.00123 -0.00093 -0.00305
F18 -0.00973 -0.01018 -0.03241
F19 -0.00007 0.00268 -0.03369
F20 -0.00090 -0.00009 -0.00235
F21 0.00217 0.00008 0.01329
F22 -0.00101 0.00072 0.00283
F23 0.00468 0.00367 -0.00713
F24 0.00126 0.00970 0.00631
F25 -0.00096 0.00007 -0.00287
F26 -0.01053 0.00188 0.00746
F27 0.00031 -0.00950 0.00903
F28 -0.00051 -0.00015 -0.00234
F29 0.00247 0.00474 0.00284
F30 0.00136 -0.00024 -0.00484
F31 -0.00084 -0.00228 0.00777
F32 -0.00692 -0.00780 -0.02978
F33 0.00188 -0.00096 0.00107
F34 0.00347 -0.00125 0.01924
F35 -0.00166 0.00150 0.00193
F36 -0.06662 0.01613 -0.17899
F37 0.00147 -0.00214 -0.00479
F38 0.00151 -0.00010 -0.00418
Ge1 0.00011 -0.00337 -0.01213
Ge2 0.01182 -0.00606 -0.01293
Ge3 0.18602 -0.02471 0.55076
Ge4 0.00723 -0.00098 -0.01333
Ge5 -0.00333 0.00537 0.01573
Ge6 -0.00018 -0.00161 -0.00362
La1 -0.02027 0.00134 0.03165
La2 -0.00433 0.00362 -0.01538
Yb1 -0.03172 -0.00309 -0.05796
Yb2 0.00232 -0.00859 0.02138
Yb3 -0.00171 0.00645 -0.00781
Yb4 -0.01284 0.00165 -0.06843

Ge4 moved by 0.01500 -0.00001 0.00000; energy -124361.970378
F1 -0.00153 0.00089 0.00172
F2 0.00177 0.00017 0.00044
F3 -0.00498 0.00795 0.00025
F4 0.00122 0.00020 -0.00031
F5 0.02750 0.01485 0.00589
F6 -0.00013 0.00000 -0.00050
F7 -0.00427 0.00507 -0.00007
F8 -0.00040 -0.00077 -0.00012
F9 0.00110 0.00032 0.00220
F10 0.00239 -0.00122 0.00057
F11 -0.00171 -0.00062 0.00106
F12 -0.00221 0.00153 -0.00196
F13 0.00070 -0.00190 -0.00141
F14 0.00036 0.00004 0.00014
F15 -0.00558 -0.00588 0.00058
F16 0.12316 -0.02543 -0.01248
F17 0.00001 -0.00032 -0.00036
F18 0.00010 0.00114 0.00074
F19 0.00316 -0.00095 0.00167
F20 0.02802 -0.00565 0.01959
F21 -0.00760 -0.00647 0.00359
F22 0.03091 0.02609 0.01064
F23 -0.00111 0.00108 -0.00378
F24 -0.01236 -0.00027 -0.00036
F25 0.00044 -0.00071 0.00037
F26 0.15247 -0.01012 -0.02743
F27 -0.00235 0.00012 0.00458
F28 -0.00043 0.00110 -0.00194
F29 -0.00127 0.00038 0.00002
F30 0.00180 -0.00036 -0.00153
F31 0.02851 -0.00216 0.00805
F32 -0.00088 -0.00148 0.00102
F33 -0.00219 0.00003 -0.00034
F34 -0.01236 0.00077 -0.00475
F35 0.00060 -0.00089 0.00007
F36 -0.00533 0.00075 0.00286
F37 0.00069 0.00103 -0.00103
F38 0.00004 -0.00031 0.00035
Ge1 0.01442 -0.01027 -0.00009
Ge2 -0.00223 -0.00141 0.00196
Ge3 0.00146 0.00008 -0.00724
Ge4 -0.46859 -0.01301 -0.01665
Ge5 -0.00224 0.00240 0.00240
Ge6 0.00187 0.00075 0.00352
La1 -0.00281 0.00121 0.01242
La2 -0.01038 0.02119 -0.00338
Yb1 0.00697 0.00332 -0.00592
Yb2 0.00160 -0.00093 0.00056
Yb3 0.00319 -0.00357 -0.00261
Yb4 0.11848 0.00224 0.00702

Ge4 moved by -0.01500 0.00001 0.00000; energy -124361.970372
F1 0.00157 -0.00120 0.00033
F2 -0.00132 -0.00005 0.00044
F3 0.00457 -0.00732 0.00014
F4 -0.00212 0.00084 -0.00109
F5 -0.02694 -0.01236 -0.00396
F6 0.00053 0.00009 0.00096
F7 0.00432 -0.00462 -0.00072
F8 -0.00005 0.00134 0.00140
F9 0.00056 0.00099 -0.00114
F10 -0.00256 -0.00104 -0.00068
F11 0.00172 -0.00026 0.00016
F12 0.00278 -0.00138 -0.00012
F13 -0.00034 0.00074 0.00040
F14 -0.00105 -0.00002 -0.00092
F15 0.00607 0.00491 -0.00015
F16 -0.14206 0.02697 0.01319
F17 0.00075 -0.00040 0.00054
F18 0.00052 -0.00088 -0.00068
F19 -0.00146 0.00063 -0.00325
F20 -0.02708 0.00464 -0.01609
F21 0.00756 0.00645 -0.00491
F22 -0.03251 -0.02914 -0.01051
F23 0.00210 -0.00247 0.00287
F24 0.01248 0.00054 0.00227
F25 -0.00125 -0.00024 -0.00021
F26 -0.13252 0.00675 0.02383
F27 0.00099 -0.00186 -0.00474
F28 0.00001 0.00006 0.00412
F29 0.00140 0.00003 -0.00023
F30 -0.00049 0.00071 -0.00105
F31 -0.02930 0.00327 -0.01264
F32 0.00109 0.00073 -0.00096
F33 0.00223 0.00042 0.00018
F34 0.01303 -0.00135 0.00594
F35 0.00105 0.00187 0.00005
F36 0.00570 -0.00046 -0.00587
F37 -0.00077 -0.00004 -0.00027
F38 0.00001 -0.00018 0.00059
Ge1 -0.01465 0.00836 -0.00055
Ge2 0.00230 0.00138 -0.00320
Ge3 -0.00418 0.00086 0.00932
Ge4 0.46864 0.01459 0.01827
Ge5 0.00137 -0.00016 0.00062
Ge6 -0.00108 -0.00302 -0.00608
La1 0.00241 -0.00156 -0.01224
La2 0.01015 -0.02276 0.00387
Yb1 -0.00904 0.00067 0.00769
Yb2 -0.00333 0.00148 -0.00125
Yb3 -0.00119 0.00369 0.00335
Yb4 -0.12064 -0.00025 -0.00705

Ge4 moved by 0.00271 0.01475 0.00000; energy -124361.969516
F1 0.00071 -0.00223 0.00173
F2 0.00017 -0.00494 0.00523
F3 0.00127 -0.00522 -0.00028
F4 0.00222 -0.00580 -0.00353
F5 0.00619 0.16117 0.05957
F6 -0.00118 0.00117 0.00297
F7 0.00555 -0.00519 -0.00056
F8 -0.00158 -0.00663 0.00125
F9 0.00097 0.00114 0.00142
F10 -0.00181 -0.00179 0.00146
F11 0.00097 0.00056 0.00108
F12 0.00089 -0.00135 -0.00164
F13 -0.00067 -0.00216 -0.00373
F14 -0.00020 -0.00041 -0.00091
F15 -0.00838 -0.00366 0.00095
F16 0.01489 0.02628 -0.00008
F17 0.00042 -0.00158 0.00044
F18 0.00031 -0.00017 -0.00012
F19 -0.00082 0.00224 -0.00067
F20 0.00472 0.04378 -0.03647
F21 -0.00516 -0.00096 0.00174
F22 0.04087 0.20105 0.05854
F23 0.00249 -0.00168 0.00103
F24 -0.00129 0.00256 0.00051
F25 -0.00071 -0.00193 -0.00013
F26 0.00966 0.02593 -0.00225
F27 -0.00033 0.00250 -0.00015
F28 0.00009 0.00031 -0.00186
F29 0.00061 -0.00176 0.00052
F30 -0.00032 -0.00576 0.00140
F31 0.00257 0.04498 -0.05682
F32 0.00019 0.00087 0.00046
F33 -0.00224 -0.00024 -0.00036
F34 -0.00111 0.00239 0.00112
F35 -0.00190 -0.00875 0.00142
F36 -0.00060 0.00139 -0.00284
F37 -0.00043 -0.00097 0.00032
F38 0.00022 -0.00137 0.00002
Ge1 -0.00502 0.01200 -0.00079
Ge2 -0.00065 0.00750 -0.01271
Ge3 -0.00109 -0.00263 0.00139
Ge4 -0.09934 -0.57583 0.00207
Ge5 0.00139 0.01051 0.00027
Ge6 0.00427 0.00328 0.00565
La1 -0.00305 -0.01102 -0.00806
La2 0.02428 0.10884 -0.01711
Yb1 0.00316 -0.00170 -0.00490
Yb2 -0.00234 0.00368 -0.00058
Yb3 -0.00236 0.00216 0.00377
Yb4 0.01356 -0.01056 0.00020

Ge4 moved by -0.00271 -0.01475 0.00000; energy -124361.969507
F1 -0.00070 0.00202 0.00037
F2 0.00024 0.00508 -0.00451
F3 -0.00169 0.00574 0.00068
F4 -0.00303 0.00679 0.00203
F5 -0.00787 -0.18002 -0.06514
F6 0.00153 -0.00108 -0.00248
F7 -0.00532 0.00568 -0.00023
F8 0.00113 0.00720 0.00002
F9 0.00070 0.00018 -0.00034
F10 0.00169 -0.00048 -0.00156
F11 -0.00093 -0.00144 0.00012
F12 -0.00033 0.00154 -0.00044
F13 0.00105 0.00098 0.00277
F14 -0.00052 0.00045 0.00016
F15 0.00882 0.00280 -0.00038
F16 -0.01305 -0.02681 -0.00058
F17 0.00039 0.00089 -0.00024
F18 0.00031 0.00048 0.00014
F19 0.00247 -0.00257 -0.00093
F20 -0.00436 -0.04500 0.03842
F21 0.00535 0.00053 -0.00292
F22 -0.03791 -0.18078 -0.05111
F23 -0.00157 0.00031 -0.00183
F24 0.00142 -0.00211 0.00137
F25 -0.00007 0.00100 0.00031
F26 -0.01123 -0.02651 0.00235
F27 -0.00106 -0.00415 0.00006
F28 -0.00053 0.00089 0.00406
F29 -0.00045 0.00214 -0.00070
F30 0.00162 0.00606 -0.00386
F31 -0.00287 -0.04363 0.05453
F32 0.00001 -0.00150 -0.00037
F33 0.00221 0.00070 0.00018
F34 0.00183 -0.00294 0.00047
F35 0.00338 0.00975 -0.00129
F36 0.00105 -0.00114 -0.00013
F37 0.00035 0.00199 -0.00159
F38 -0.00018 0.00088 0.00094
Ge1 0.00492 -0.01407 0.00013
Ge2 0.00074 -0.00747 0.01164
Ge3 -0.00162 0.00354 0.00081
Ge4 0.09802 0.57474 -0.00357
Ge5 -0.00221 -0.00827 0.00258
Ge6 -0.00340 -0.00557 -0.00821
La1 0.00259 0.01069 0.00825
La2 -0.02488 -0.11040 0.01776
Yb1 -0.00520 0.00575 0.00646
Yb2 0.00071 -0.00351 -0.00033
Yb3 0.00430 -0.00209 -0.00304
Yb4 -0.01581 0.01275 -0.00082

Ge4 moved by 0.00457 -0.00043 0.01428; energy -124361.969468
F1 -0.00067 0.00029 0.00456
F2 0.00200 0.00719 0.00319
F3 -0.00165 0.00265 0.00364
F4 0.00121 -0.00187 0.00127
F5 0.00804 0.04393 0.05224
F6 0.00424 -0.00213 -0.01499
F7 -0.00083 0.00222 0.00319
F8 0.00139 0.00586 -0.00453
F9 -0.00007 0.00078 -0.00892
F10 0.00634 0.00006 -0.00341
F11 -0.00379 -0.00223 -0.00400
F12 -0.00041 0.00000 0.00346
F13 -0.00053 -0.00758 -0.00405
F14 -0.00135 -0.00021 -0.00695
F15 -0.00385 -0.00417 0.00616
F16 0.03769 -0.00592 0.02730
F17 -0.00209 0.00008 -0.00283
F18 0.00150 -0.00189 -0.00253
F19 0.01217 -0.00286 -0.00837
F20 0.01559 -0.05423 0.15488
F21 0.00285 -0.00038 0.00609
F22 0.01815 0.04311 0.04308
F23 -0.00841 0.00726 -0.00633
F24 -0.00255 0.00073 0.00370
F25 0.00191 -0.00074 -0.00173
F26 0.02246 -0.00261 0.02440
F27 0.00432 -0.00360 -0.00361
F28 -0.00091 0.00434 -0.01387
F29 -0.00087 0.00085 -0.00142
F30 0.00105 0.00376 0.00063
F31 0.01729 -0.05472 0.22226
F32 0.00118 0.00024 -0.00245
F33 -0.00549 0.00021 -0.00289
F34 -0.00639 0.00073 0.00412
F35 -0.00010 -0.00082 0.00388
F36 0.00052 -0.00022 0.00165
F37 0.00175 0.00698 -0.00534
F38 0.00106 0.00006 -0.00758
Ge1 0.00491 -0.00494 -0.01429
Ge2 0.00059 -0.02708 0.02499
Ge3 -0.01152 0.00266 0.01486
Ge4 -0.15736 0.01974 -0.56799
Ge5 -0.00059 -0.00117 0.01515
Ge6 0.00774 0.00090 0.01721
La1 0.01850 0.00560 0.06574
La2 -0.00349 0.01634 -0.03217
Yb1 -0.00958 0.00102 0.01239
Yb2 0.00131 -0.00400 0.01204
Yb3 -0.00138 0.00374 0.00779
Yb4 0.02816 0.00204 -0.01965

Ge4 moved by -0.00457 0.00043 -0.01428; energy -124361.969489
F1 0.00071 -0.00059 -0.00261
F2 -0.00154 -0.00703 -0.00231
F3 0.00126 -0.00213 -0.00323
F4 -0.00209 0.00288 -0.00261
F5 -0.00770 -0.04344 -0.05014
F6 -0.00389 0.00225 0.01552
F7 0.00091 -0.00170 -0.00400
F8 -0.00185 -0.00536 0.00579
F9 0.00174 0.00054 0.01001
F10 -0.00648 -0.00232 0.00332
F11 0.00385 0.00136 0.00520
F12 0.00098 0.00016 -0.00545
F13 0.00091 0.00648 0.00306
F14 0.00068 0.00023 0.00617
F15 0.00439 0.00309 -0.00581
F16 -0.03695 0.00537 -0.02749
F17 0.00287 -0.00080 0.00300
F18 -0.00089 0.00215 0.00257
F19 -0.01063 0.00256 0.00685
F20 -0.01693 0.06031 -0.17185
F21 -0.00296 0.00026 -0.00728
F22 -0.01926 -0.04474 -0.04341
F23 0.00948 -0.00872 0.00543
F24 0.00272 -0.00036 -0.00180
F25 -0.00275 -0.00020 0.00188
F26 -0.02360 0.00211 -0.02462
F27 -0.00562 0.00185 0.00349
F28 0.00049 -0.00319 0.01602
F29 0.00100 -0.00045 0.00123
F30 0.00026 -0.00346 -0.00324
F31 -0.01745 0.04769 -0.20353
F32 -0.00097 -0.00098 0.00249
F33 0.00545 0.00024 0.00273
F34 0.00708 -0.00133 -0.00277
F35 0.00172 0.00184 -0.00376
F36 -0.00016 0.00050 -0.00481
F37 -0.00184 -0.00603 0.00406
F38 -0.00102 -0.00054 0.00854
Ge1 -0.00510 0.00291 0.01367
Ge2 -0.00050 0.02700 -0.02611
Ge3 0.00892 -0.00173 -0.01266
Ge4 0.16039 -0.01728 0.56468
Ge5 -0.00025 0.00340 -0.01214
Ge6 -0.00686 -0.00313 -0.01970
La1 -0.01909 -0.00594 -0.06607
La2 0.00309 -0.01779 0.03262
Yb1 0.00749 0.00295 -0.01085
Yb2 -0.00304 0.00460 -0.01264
Yb3 0.00337 -0.00361 -0.00716
Yb4 -0.03030 0.00011 0.01972

Ge5 moved by 0.01500 -0.00001 0.00000; energy -124361.970001
F1 -0.00961 -0.00003 -0.00319
F2 0.00013 -0.00015 -0.00127
F3 -0.00142 -0.00068 -0.00029
F4 -0.00278 -0.00029 0.00194
F5 0.00125 -0.00049 -0.00040
F6 0.00206 -0.00164 -0.00065
F7 -0.00293 0.00041 0.00013
F8 -0.00056 0.00074 -0.00651
F9 0.00035 0.00149 0.00187
F10 -0.00230 -0.00061 0.00024
F11 -0.00480 0.00220 0.00145
F12 0.00027 0.00016 -0.00045
F13 0.02548 -0.00288 -0.00080
F14 -0.00827 0.00230 0.00620
F15 -0.00053 0.00220 0.00464
F16 0.00034 -0.00022 0.00003
F17 0.14592 -0.01894 0.01911
F18 -0.01167 0.00045 0.00052
F19 0.00126 -0.00171 -0.00026
F20 0.00154 -0.00138 0.00203
F21 -0.00074 0.00050 0.00067
F22 -0.00009 -0.00132 0.00042
F23 -0.00676 -0.00760 -0.00054
F24 -0.00099 0.00154 0.00041
F25 0.18160 0.00146 0.03395
F26 0.00029 -0.00046 -0.00051
F27 -0.00048 0.00060 0.00086
F28 -0.00446 -0.00320 -0.00430
F29 -0.00003 -0.00176 0.00166
F30 0.03155 0.00834 -0.02752
F31 -0.00043 0.00039 -0.00224
F32 -0.00404 0.00843 0.00131
F33 0.00435 0.00126 -0.00035
F34 0.00078 -0.00049 0.00102
F35 0.00151 0.00059 -0.00245
F36 -0.00241 0.00164 -0.00315
F37 0.02888 0.00413 -0.00130
F38 0.03287 0.00591 -0.02774
Ge1 0.00771 -0.00226 0.00494
Ge2 0.00073 -0.00383 0.00363
Ge3 0.01078 -0.00863 0.00000
Ge4 -0.00152 0.00290 -0.00015
Ge5 -0.51822 -0.00317 0.01845
Ge6 0.00092 0.00241 0.00633
La1 -0.01056 0.01512 0.00183
La2 -0.00499 -0.00100 -0.00662
Yb1 -0.00103 0.00334 -0.00189
Yb2 0.11852 -0.00096 -0.00478
Yb3 -0.00012 -0.00324 -0.01505
Yb4 0.00267 -0.00158 -0.00124

Ge5 moved by -0.01500 0.00001 0.00000; energy -124361.970021
F1 0.00970 -0.00026 0.00519
F2 0.00032 0.00030 0.00213
F3 0.00102 0.00123 0.00066
F4 0.00193 0.00133 -0.00337
F5 -0.00110 0.00132 0.00178
F6 -0.00166 0.00175 0.00110
F7 0.00300 0.00010 -0.00094
F8 0.00012 -0.00013 0.00786
F9 0.00134 -0.00019 -0.00076
F10 0.00217 -0.00165 -0.00034
F11 0.00477 -0.00311 -0.00025
F12 0.00030 0.00001 -0.00159
F13 -0.02511 -0.00019 -0.00065
F14 0.00760 -0.00227 -0.00679
F15 0.00103 -0.00332 -0.00425
F16 0.00009 -0.00026 -0.00061
F17 -0.16622 0.01947 -0.02197
F18 0.01228 -0.00030 -0.00046
F19 0.00046 0.00135 -0.00132
F20 -0.00101 0.00089 0.00005
F21 0.00062 -0.00058 -0.00195
F22 -0.00074 -0.00048 0.00012
F23 0.00789 0.00640 -0.00047
F24 0.00115 -0.00120 0.00149
F25 -0.16040 -0.00333 -0.03038
F26 -0.00027 -0.00016 0.00040
F27 -0.00082 -0.00235 -0.00100
F28 0.00405 0.00440 0.00650
F29 0.00013 0.00216 -0.00188
F30 -0.02953 -0.00758 0.02334
F31 -0.00008 0.00009 -0.00025
F32 0.00427 -0.00910 -0.00124
F33 -0.00442 -0.00083 0.00016
F34 -0.00002 -0.00011 0.00022
F35 0.00011 0.00043 0.00254
F36 0.00276 -0.00136 0.00004
F37 -0.02898 -0.00132 0.00050
F38 -0.03343 -0.00666 0.02974
Ge1 -0.00785 0.00022 -0.00542
Ge2 -0.00061 0.00372 -0.00477
Ge3 -0.01352 0.00966 0.00215
Ge4 0.00204 -0.00141 -0.00103
Ge5 0.51617 0.00500 -0.01531
Ge6 -0.00001 -0.00474 -0.00892
La1 0.01029 -0.01565 -0.00181
La2 0.00452 -0.00049 0.00696
Yb1 -0.00110 0.00065 0.00349
Yb2 -0.12041 0.00151 0.00406
Yb3 0.00192 0.00339 0.01580
Yb4 -0.00476 0.00364 0.00144

Ge5 moved by 0.00271 0.01475 0.00000; energy -124361.969768
F1 -0.00137 0.00109 0.00052
F2 0.00111 0.00156 0.00171
F3 0.00013 0.00154 0.00002
F4 -0.00207 0.00028 0.00070
F5 -0.00009 -0.00243 -0.00311
F6 -0.00156 -0.00721 0.00108
F7 -0.00150 0.00102 0.00035
F8 0.00049 0.00362 0.00024
F9 0.00187 -0.00252 0.00103
F10 0.00064 -0.00112 -0.00004
F11 0.00443 -0.00513 0.00080
F12 0.00056 0.00049 -0.00039
F13 0.00602 0.17708 0.04518
F14 -0.00211 0.00332 -0.00079
F15 0.00245 0.00122 -0.00584
F16 -0.00060 -0.00153 -0.00009
F17 0.02204 0.02498 0.00224
F18 -0.00163 0.00158 0.00009
F19 -0.00340 -0.00926 0.00071
F20 -0.00095 -0.00643 0.00499
F21 -0.00063 0.00034 -0.00104
F22 -0.00055 -0.00182 0.00122
F23 -0.00321 -0.00492 -0.00154
F24 0.00011 -0.00051 0.00147
F25 0.02401 0.02579 0.00435
F26 0.00051 -0.00167 0.00021
F27 -0.00053 -0.00069 -0.00087
F28 -0.00420 -0.00011 -0.00252
F29 -0.00075 -0.00048 0.00162
F30 0.01303 0.04182 -0.04632
F31 -0.00032 -0.00088 -0.00138
F32 0.00357 -0.00474 -0.00007
F33 -0.00024 0.00269 -0.00390
F34 0.00060 -0.00106 0.00010
F35 0.00222 0.00143 0.00043
F36 0.00093 -0.00175 -0.00183
F37 -0.01195 0.15463 0.03966
F38 0.00807 0.03900 -0.03335
Ge1 0.00074 -0.00404 -0.00052
Ge2 -0.00244 -0.00207 -0.00287
Ge3 -0.00614 0.01600 -0.00074
Ge4 0.00123 0.01030 -0.00293
Ge5 -0.09789 -0.54200 0.01099
Ge6 0.00361 -0.00338 0.00431
La1 0.02863 0.11705 -0.01030
La2 0.00014 -0.01157 -0.00418
Yb1 0.00038 0.00761 0.00086
Yb2 0.01691 -0.01109 -0.00027
Yb3 0.00289 -0.01106 -0.00301
Yb4 -0.00318 0.00501 0.00302

Ge5 moved by -0.00271 -0.01475 0.00000; energy -124361.969744
F1 0.00142 -0.00140 0.00156
F2 -0.00067 -0.00140 -0.00084
F3 -0.00051 -0.00095 0.00037
F4 0.00124 0.00076 -0.00215
F5 0.00023 0.00328 0.00442
F6 0.00192 0.00730 -0.00053
F7 0.00160 -0.00051 -0.00112
F8 -0.00094 -0.00301 0.00099
F9 -0.00021 0.00385 0.00008
F10 -0.00078 -0.00112 -0.00006
F11 -0.00435 0.00424 0.00041
F12 0.00001 -0.00032 -0.00164
F13 -0.00610 -0.15684 -0.04137
F14 0.00144 -0.00330 -0.00003
F15 -0.00193 -0.00225 0.00624
F16 0.00108 0.00105 -0.00052
F17 -0.01983 -0.02552 -0.00187
F18 0.00223 -0.00123 -0.00003
F19 0.00494 0.00891 -0.00227
F20 0.00148 0.00599 -0.00305
F21 0.00054 -0.00045 -0.00021
F22 -0.00029 -0.00001 -0.00071
F23 0.00437 0.00347 0.00061
F24 0.00005 0.00080 0.00044
F25 -0.02624 -0.02709 -0.00442
F26 -0.00052 0.00105 -0.00034
F27 -0.00080 -0.00108 0.00074
F28 0.00383 0.00123 0.00470
F29 0.00087 0.00092 -0.00183
F30 -0.01150 -0.04051 0.04339
F31 -0.00019 0.00136 -0.00114
F32 -0.00342 0.00392 0.00012
F33 0.00023 -0.00228 0.00378
F34 0.00015 0.00047 0.00119
F35 -0.00063 -0.00041 -0.00029
F36 -0.00057 0.00204 -0.00126
F37 0.01188 -0.17358 -0.04645
F38 -0.00822 -0.04027 0.03485
Ge1 -0.00091 0.00204 -0.00015
Ge2 0.00253 0.00187 0.00176
Ge3 0.00355 -0.01513 0.00288
Ge4 -0.00069 -0.00880 0.00192
Ge5 0.09748 0.54271 -0.00736
Ge6 -0.00279 0.00115 -0.00688
La1 -0.02929 -0.11745 0.01028
La2 -0.00064 0.01002 0.00458
Yb1 -0.00243 -0.00366 0.00065
Yb2 -0.01871 0.01188 -0.00037
Yb3 -0.00094 0.01124 0.00383
Yb4 0.00106 -0.00298 -0.00294

Ge5 moved by 0.00457 -0.00043 0.01428; energy -124361.969611
F1 -0.00362 0.00028 0.00513
F2 -0.00444 -0.00350 -0.01100
F3 -0.00072 -0.00125 -0.00250
F4 0.00876 0.00504 -0.01491
F5 -0.00103 -0.00574 -0.00353
F6 0.00015 0.00179 0.00337
F7 0.00667 0.00086 -0.00412
F8 -0.00374 0.00195 -0.00610
F9 0.00226 0.00052 0.00453
F10 -0.00256 -0.00061 -0.00158
F11 -0.00210 0.00090 0.00383
F12 -0.00182 0.00127 -0.01320
F13 0.00818 0.01992 0.03502
F14 0.00744 -0.00161 0.00658
F15 0.00679 -0.00851 -0.00359
F16 0.00149 -0.00044 -0.00261
F17 0.06302 -0.00962 0.03764
F18 -0.00412 0.00089 0.00334
F19 -0.00008 -0.00151 0.00303
F20 0.00227 0.00326 0.00379
F21 0.00272 -0.00332 -0.00855
F22 -0.00021 0.00385 -0.00433
F23 -0.00003 -0.00210 0.00535
F24 -0.00070 0.00241 -0.00043
F25 0.07127 -0.00012 0.04219
F26 -0.00163 0.00010 -0.00176
F27 0.00062 -0.00558 -0.00279
F28 -0.00360 -0.00217 0.00211
F29 0.00330 0.00710 -0.00860
F30 -0.01865 -0.05267 0.20511
F31 -0.00119 0.00254 -0.01006
F32 -0.00096 0.00262 0.00406
F33 -0.00657 -0.00517 -0.00738
F34 0.00033 -0.00082 -0.00667
F35 -0.00819 0.00146 -0.00604
F36 0.00066 0.00011 0.00298
F37 0.00359 0.03024 0.03814
F38 -0.00903 -0.03815 0.16077
Ge1 0.00523 -0.00263 0.01338
Ge2 0.00599 -0.00542 0.01446
Ge3 0.00199 -0.00294 -0.01328
Ge4 0.00050 -0.00013 0.01296
Ge5 -0.14163 0.02252 -0.55488
Ge6 0.01070 0.00516 0.00936
La1 0.00120 0.01239 -0.02688
La2 -0.00741 0.00910 0.05904
Yb1 -0.00554 -0.00068 0.01118
Yb2 0.04284 0.00036 -0.02597
Yb3 -0.02437 0.01358 0.04511
Yb4 -0.00399 0.00444 0.00830

Ge5 moved by -0.00457 0.00043 -0.01428; energy -124361.969588
F1 0.00361 -0.00049 -0.00295
F2 0.00488 0.00364 0.01184
F3 0.00033 0.00184 0.00291
F4 -0.00959 -0.00402 0.01345
F5 0.00117 0.00650 0.00487
F6 0.00021 -0.00170 -0.00297
F7 -0.00654 -0.00034 0.00334
F8 0.00337 -0.00135 0.00744
F9 -0.00061 0.00081 -0.00350
F10 0.00249 -0.00165 0.00148
F11 0.00212 -0.00179 -0.00266
F12 0.00238 -0.00110 0.01116
F13 -0.00796 -0.02223 -0.03673
F14 -0.00819 0.00165 -0.00743
F15 -0.00644 0.00768 0.00419
F16 -0.00102 -0.00005 0.00207
F17 -0.06487 0.00901 -0.03681
F18 0.00474 -0.00051 -0.00333
F19 0.00176 0.00119 -0.00460
F20 -0.00171 -0.00372 -0.00166
F21 -0.00260 0.00295 0.00742
F22 -0.00060 -0.00564 0.00485
F23 0.00095 0.00068 -0.00612
F24 0.00084 -0.00206 0.00232
F25 -0.06911 -0.00092 -0.04272
F26 0.00166 -0.00072 0.00161
F27 -0.00198 0.00389 0.00266
F28 0.00319 0.00339 0.00001
F29 -0.00317 -0.00671 0.00840
F30 0.01600 0.04818 -0.18891
F31 0.00069 -0.00206 0.00757
F32 0.00116 -0.00331 -0.00397
F33 0.00659 0.00569 0.00730
F34 0.00034 0.00029 0.00824
F35 0.00967 -0.00044 0.00610
F36 -0.00020 0.00015 -0.00584
F37 -0.00354 -0.02857 -0.03869
F38 0.01325 0.04128 -0.17587
Ge1 -0.00526 0.00062 -0.01410
Ge2 -0.00595 0.00535 -0.01559
Ge3 -0.00472 0.00385 0.01545
Ge4 -0.00001 0.00163 -0.01414
Ge5 0.14016 -0.01861 0.55510
Ge6 -0.00996 -0.00754 -0.01194
La1 -0.00161 -0.01279 0.02696
La2 0.00679 -0.01057 -0.05825
Yb1 0.00350 0.00465 -0.00955
Yb2 -0.04451 -0.00006 0.02515
Yb3 0.02648 -0.01347 -0.04453
Yb4 0.00184 -0.00251 -0.00903

Ge6 moved by 0.01500 -0.00001 0.00000; energy -124361.972422
F1 -0.00018 0.00007 0.00298
F2 0.00245 0.00119 -0.00021
F3 -0.00030 -0.00092 0.00131
F4 -0.01161 0.00205 0.00013
F5 0.00005 0.00007 -0.00025
F6 0.00196 0.00570 -0.00547
F7 -0.00298 0.00009 0.00027
F8 0.01835 0.01305 0.00835
F9 -0.00179 0.00088 -0.00109
F10 -0.00116 0.00033 0.00022
F11 0.00002 -0.00120 0.00150
F12 -0.00146 -0.00262 0.00881
F13 0.00039 -0.00153 -0.00172
F14 -0.01354 0.00382 0.00110
F15 -0.00086 0.00046 0.00016
F16 -0.00229 -0.00052 -0.00061
F17 0.00423 0.00011 -0.00036
F18 0.00020 0.00158 0.00040
F19 0.00002 0.00000 -0.00111
F20 -0.00011 -0.00044 -0.00075
F21 -0.00195 0.00169 0.00088
F22 -0.00150 -0.00204 -0.00296
F23 0.00182 -0.00225 0.00149
F24 0.00012 0.00079 0.00242
F25 -0.00404 0.00000 -0.00012
F26 0.00238 -0.00101 -0.00053
F27 -0.01246 0.00145 0.00181
F28 0.01873 0.00010 0.00329
F29 -0.00126 -0.00183 0.00061
F30 0.00076 -0.00014 -0.00309
F31 -0.00109 -0.00138 -0.00358
F32 -0.00121 -0.00183 0.00085
F33 0.13383 -0.00393 0.04158
F34 0.00098 0.00356 0.00630
F35 0.00320 0.00013 0.00065
F36 0.00029 0.00004 -0.00044
F37 0.00037 0.00034 -0.00491
F38 -0.00213 -0.00356 -0.00604
Ge1 -0.00001 0.00099 -0.01046
Ge2 -0.00261 0.00476 -0.00129
Ge3 0.00195 0.00109 0.00069
Ge4 0.00176 0.00434 0.00673
Ge5 -0.00001 0.00432 0.01232
Ge6 -0.19832 -0.02284 -0.04605
La1 -0.00887 0.00157 0.00648
La2 0.00091 -0.00584 0.00775
Yb1 0.01283 -0.01251 -0.00219
Yb2 -0.00010 -0.00492 -0.01604
Yb3 0.06405 0.01712 -0.00470
Yb4 0.00019 -0.00037 -0.00515

Ge6 moved by -0.01500 0.00001 0.00000; energy -124361.972483
F1 0.00021 -0.00029 -0.00088
F2 -0.00207 -0.00099 0.00095
F3 -0.00008 0.00149 -0.00090
F4 0.01076 -0.00112 -0.00145
F5 0.00007 0.00075 0.00161
F6 -0.00151 -0.00556 0.00591
F7 0.00310 0.00043 -0.00103
F8 -0.01883 -0.01265 -0.00740
F9 0.00343 0.00047 0.00213
F10 0.00089 -0.00254 -0.00033
F11 -0.00003 0.00031 -0.00027
F12 0.00209 0.00276 -0.01070
F13 -0.00001 0.00036 0.00072
F14 0.01284 -0.00387 -0.00209
F15 0.00118 -0.00127 0.00043
F16 0.00274 0.00003 0.00007
F17 -0.00335 -0.00079 0.00060
F18 0.00040 -0.00125 -0.00037
F19 0.00163 -0.00031 -0.00048
F20 0.00063 -0.00003 0.00281
F21 0.00205 -0.00204 -0.00201
F22 0.00065 0.00028 0.00351
F23 -0.00087 0.00084 -0.00224
F24 0.00004 -0.00044 -0.00052
F25 0.00324 -0.00093 0.00025
F26 -0.00234 0.00040 0.00037
F27 0.01113 -0.00304 -0.00190
F28 -0.01908 0.00113 -0.00125
F29 0.00143 0.00213 -0.00078
F30 0.00055 0.00048 0.00056
F31 0.00055 0.00193 0.00103
F32 0.00138 0.00118 -0.00077
F33 -0.11976 0.00407 -0.03887
F34 -0.00018 -0.00412 -0.00475
F35 -0.00161 0.00089 -0.00054
F36 0.00014 0.00022 -0.00248
F37 -0.00043 0.00065 0.00358
F38 0.00220 0.00301 0.00686
Ge1 -0.00021 -0.00297 0.00968
Ge2 0.00272 -0.00528 0.00039
Ge3 -0.00456 -0.00022 0.00149
Ge4 -0.00120 -0.00290 -0.00786
Ge5 -0.00096 -0.00204 -0.00925
Ge6 0.18450 0.02135 0.04120
La1 0.00816 -0.00182 -0.00655
La2 -0.00125 0.00444 -0.00725
Yb1 -0.01485 0.01628 0.00375
Yb2 -0.00122 0.00501 0.01516
Yb3 -0.06195 -0.01674 0.00534
Yb4 -0.00236 0.00231 0.00451

Ge6 moved by 0.00271 0.01475 0.00000; energy -124361.972650
F1 -0.00006 0.00014 0.00178
F2 0.00220 -0.00300 0.00674
F3 -0.00073 -0.00074 0.00078
F4 -0.00229 0.00481 -0.00054
F5 -0.00016 -0.00132 0.00087
F6 0.00497 -0.00412 0.00138
F7 -0.00004 0.00073 0.00020
F8 0.01243 0.08179 0.06224
F9 0.00116 -0.00073 0.00017
F10 0.00813 -0.00774 0.00139
F11 -0.00172 -0.00300 0.00068
F12 -0.00043 0.00107 0.00182
F13 -0.00014 -0.00352 -0.00119
F14 0.00024 0.00541 -0.00119
F15 0.00103 -0.00192 0.00026
F16 -0.00007 -0.00070 -0.00040
F17 -0.00010 0.00185 -0.00332
F18 0.00098 -0.00211 -0.00177
F19 0.00204 -0.00087 -0.00083
F20 0.00043 -0.00052 0.00138
F21 0.00139 -0.00182 -0.00017
F22 -0.00189 -0.00074 -0.00227
F23 -0.00023 0.00046 0.00227
F24 0.00023 0.00160 0.00127
F25 -0.00174 0.00004 -0.00066
F26 0.00001 -0.00105 -0.00063
F27 -0.00356 0.00033 0.00048
F28 0.00065 0.02099 -0.00888
F29 -0.00175 -0.00231 -0.00008
F30 0.00034 0.00057 -0.00163
F31 -0.00008 -0.00435 0.00221
F32 -0.00074 -0.00056 0.00055
F33 0.03097 0.01753 0.00918
F34 0.00448 -0.00335 -0.00158
F35 0.00053 0.00129 0.00105
F36 0.00000 -0.00037 -0.00185
F37 0.00104 0.00397 -0.00076
F38 -0.00259 0.00038 -0.00286
Ge1 0.00076 -0.00269 -0.00439
Ge2 0.00640 0.05478 -0.01782
Ge3 -0.00022 0.00597 0.00151
Ge4 0.00241 0.00552 0.00227
Ge5 0.00318 -0.00126 0.00879
Ge6 -0.05602 -0.15817 -0.04615
La1 -0.00501 0.00616 -0.01006
La2 -0.00424 -0.00375 -0.00537
Yb1 -0.01066 0.01152 0.00103
Yb2 0.00023 -0.01413 0.00246
Yb3 0.01087 -0.00625 -0.00140
Yb4 -0.00262 0.00414 0.00308

Ge6 moved by -0.00271 -0.01475 0.00000; energy -124361.972730
F1 0.00010 -0.00044 0.00026
F2 -0.00169 0.00332 -0.00578
F3 0.00034 0.00133 -0.00039
F4 0.00140 -0.00372 -0.00097
F5 0.00031 0.00216 0.00052
F6 -0.00467 0.00420 -0.00096
F7 0.00017 -0.00021 -0.00099
F8 -0.01215 -0.07185 -0.05637
F9 0.00051 0.00203 0.00089
F10 -0.00811 0.00544 -0.00148
F11 0.00176 0.00208 0.00048
F12 0.00103 -0.00085 -0.00393
F13 0.00050 0.00238 0.00019
F14 -0.00094 -0.00534 0.00044
F15 -0.00050 0.00082 0.00018
F16 0.00055 0.00021 -0.00018
F17 0.00088 -0.00252 0.00347
F18 -0.00035 0.00237 0.00180
F19 -0.00039 0.00054 -0.00076
F20 0.00010 0.00003 0.00068
F21 -0.00147 0.00170 -0.00108
F22 0.00105 -0.00111 0.00281
F23 0.00127 -0.00190 -0.00315
F24 -0.00007 -0.00129 0.00064
F25 0.00089 -0.00097 0.00082
F26 -0.00003 0.00043 0.00055
F27 0.00230 -0.00215 -0.00063
F28 -0.00117 -0.01958 0.01123
F29 0.00183 0.00276 -0.00011
F30 0.00097 -0.00022 -0.00090
F31 -0.00042 0.00478 -0.00462
F32 0.00093 -0.00023 -0.00050
F33 -0.03132 -0.01720 -0.00940
F34 -0.00376 0.00271 0.00286
F35 0.00103 -0.00026 -0.00093
F36 0.00037 0.00065 -0.00123
F37 -0.00112 -0.00297 -0.00049
F38 0.00260 -0.00081 0.00380
Ge1 -0.00092 0.00062 0.00381
Ge2 -0.00633 -0.05435 0.01658
Ge3 -0.00249 -0.00495 0.00071
Ge4 -0.00189 -0.00396 -0.00356
Ge5 -0.00400 0.00341 -0.00581
Ge6 0.05674 0.14592 0.03904
La1 0.00444 -0.00633 0.01008
La2 0.00368 0.00219 0.00585
Yb1 0.00853 -0.00736 0.00058
Yb2 -0.00191 0.01449 -0.00320
Yb3 -0.00906 0.00608 0.00216
Yb4 0.00050 -0.00207 -0.00300

Ge6 moved by 0.00457 -0.00043 0.01428; energy -124361.972119
F1 0.00072 -0.00038 -0.00777
F2 0.00194 0.00912 0.00657
F3 0.00017 0.00000 -0.00128
F4 -0.01150 0.00426 0.00038
F5 -0.00005 0.00032 -0.00221
F6 -0.00433 0.00555 0.00601
F7 -0.00177 0.00025 -0.00284
F8 0.00937 0.03270 0.04591
F9 0.00182 0.00103 0.00411
F10 -0.00002 -0.00131 0.00246
F11 0.00326 0.00256 -0.00009
F12 0.00296 0.00052 0.00023
F13 -0.00036 0.00034 -0.00218
F14 0.00420 -0.00030 0.01013
F15 -0.00048 0.00002 -0.00311
F16 -0.00186 -0.00084 -0.00246
F17 -0.00310 -0.00355 -0.00392
F18 0.00099 -0.00220 -0.00031
F19 -0.00070 0.00038 -0.00185
F20 -0.00201 -0.00025 -0.00863
F21 -0.00078 0.00083 0.00028
F22 -0.00280 -0.00367 -0.00531
F23 0.00081 -0.00005 -0.00718
F24 0.00074 0.00028 -0.00140
F25 0.00040 -0.00115 -0.00121
F26 0.00161 -0.00161 -0.00301
F27 -0.00697 -0.00069 0.00355
F28 0.00789 -0.01407 0.11550
F29 -0.00069 0.00012 0.00278
F30 0.00055 -0.00008 -0.00913
F31 -0.00193 -0.00388 -0.00349
F32 0.00248 0.00235 -0.00153
F33 0.07422 0.00050 0.03936
F34 0.00628 -0.00406 0.00155
F35 0.00331 0.00114 -0.00281
F36 -0.00055 0.00059 -0.00723
F37 -0.00299 -0.00137 -0.00422
F38 -0.00277 -0.00169 0.00197
Ge1 -0.00338 -0.00279 0.01172
Ge2 0.00001 0.00938 -0.02125
Ge3 -0.00467 -0.00197 0.00458
Ge4 0.00521 0.00748 0.01873
Ge5 0.00692 0.00628 0.01305
Ge6 -0.09934 -0.03665 -0.21754
La1 0.00987 -0.01645 0.02036
La2 0.00456 -0.00977 0.01740
Yb1 0.00272 0.00003 -0.01494
Yb2 -0.02052 0.01587 0.02192
Yb3 0.02348 0.00358 -0.02096
Yb4 -0.00294 0.00328 0.00931

Ge6 moved by -0.00457 0.00043 -0.01428; energy -124361.972197
F1 -0.00068 0.00008 0.00980
F2 -0.00159 -0.00914 -0.00591
F3 -0.00056 0.00056 0.00166
F4 0.01087 -0.00331 -0.00190
F5 0.00019 0.00050 0.00358
F6 0.00469 -0.00545 -0.00537
F7 0.00192 0.00026 0.00205
F8 -0.00985 -0.03079 -0.04466
F9 -0.00015 0.00028 -0.00298
F10 -0.00019 -0.00092 -0.00260
F11 -0.00319 -0.00342 0.00132
F12 -0.00240 -0.00035 -0.00237
F13 0.00072 -0.00148 0.00119
F14 -0.00494 0.00033 -0.01078
F15 0.00104 -0.00115 0.00354
F16 0.00235 0.00038 0.00187
F17 0.00387 0.00279 0.00408
F18 -0.00038 0.00246 0.00038
F19 0.00231 -0.00070 0.00029
F20 0.00255 -0.00020 0.01070
F21 0.00069 -0.00099 -0.00162
F22 0.00201 0.00196 0.00590
F23 0.00021 -0.00139 0.00627
F24 -0.00059 0.00005 0.00331
F25 -0.00123 0.00021 0.00140
F26 -0.00165 0.00102 0.00290
F27 0.00569 -0.00106 -0.00372
F28 -0.00957 0.01319 -0.10418
F29 0.00084 0.00030 -0.00299
F30 0.00075 0.00041 0.00660
F31 0.00143 0.00449 0.00092
F32 -0.00227 -0.00306 0.00159
F33 -0.07129 0.00005 -0.03973
F34 -0.00554 0.00346 -0.00038
F35 -0.00178 -0.00014 0.00294
F36 0.00091 -0.00030 0.00418
F37 0.00286 0.00233 0.00292
F38 0.00279 0.00119 -0.00094
Ge1 0.00325 0.00079 -0.01229
Ge2 0.00016 -0.00972 0.02051
Ge3 0.00197 0.00289 -0.00252
Ge4 -0.00474 -0.00623 -0.01997
Ge5 -0.00766 -0.00396 -0.01013
Ge6 0.09890 0.03532 0.20571
La1 -0.01034 0.01590 -0.02032
La2 -0.00511 0.00852 -0.01699
Yb1 -0.00486 0.00407 0.01661
Yb2 0.01859 -0.01523 -0.02258
Yb3 -0.02180 -0.00361 0.02186
Yb4 0.00082 -0.00123 -0.00915

La1 moved by 0.01500 -0.00001 0.00000; energy -124361.972311
F1 -0.00249 0.00262 0.00519
F2 -0.00121 -0.00093 -0.00239
F3 -0.00068 0.00116 0.00087
F4 -0.00132 0.00063 -0.00077
F5 0.00170 0.00354 -0.00230
F6 0.01124 -0.00614 -0.01879
F7 0.00139 0.00094 0.00107
F8 0.00050 0.00277 -0.00026
F9 -0.01331 0.00153 0.00309
F10 -0.00353 0.00030 0.00026
F11 0.01536 0.01016 0.01523
F12 0.00053 0.00025 0.00008
F13 0.00487 -0.00201 -0.00073
F14 -0.00581 0.00096 -0.00416
F15 0.00122 -0.00248 0.00366
F16 0.00584 -0.00002 -0.00106
F17 0.01325 -0.00057 -0.00015
F18 -0.01031 0.00459 0.00206
F19 0.01955 -0.01284 0.01514
F20 0.01143 0.00505 0.01236
F21 0.00005 0.00046 0.00144
F22 -0.00082 -0.00326 -0.00274
F23 0.03374 -0.02852 -0.02936
F24 -0.00131 0.00061 0.00333
F25 -0.00863 -0.00109 -0.00017
F26 -0.00376 0.00045 -0.00226
F27 -0.00189 -0.00245 0.00083
F28 0.00765 0.00267 -0.01074
F29 0.00081 0.00235 0.00162
F30 0.00285 -0.00340 -0.00634
F31 -0.00044 0.00093 -0.00382
F32 -0.01652 -0.00383 0.00131
F33 0.00640 -0.00128 0.00250
F34 0.00087 -0.00080 0.00319
F35 -0.00131 0.00095 -0.00007
F36 -0.01508 -0.00166 0.00103
F37 0.02638 0.01540 -0.00889
F38 0.00031 -0.00357 0.00383
Ge1 0.00326 -0.00401 -0.00628
Ge2 0.00255 0.00082 0.00503
Ge3 0.11061 0.00044 -0.01375
Ge4 -0.00242 -0.00161 0.01983
Ge5 -0.01087 0.03264 0.00725
Ge6 -0.00806 -0.00441 0.01198
La1 -0.20988 0.02318 0.00810
La2 -0.00337 -0.00015 0.00257
Yb1 0.00663 -0.00077 -0.01420
Yb2 0.02628 -0.03122 0.00853
Yb3 0.00418 0.00003 -0.00308
Yb4 0.00356 0.00159 -0.00906

La1 moved by -0.01500 0.00001 0.00000; energy -124361.972315
F1 0.00250 -0.00281 -0.00316
F2 0.00165 0.00109 0.00326
F3 0.00029 -0.00056 -0.00048
F4 0.00048 0.00038 -0.00068
F5 -0.00154 -0.00276 0.00369
F6 -0.01094 0.00610 0.01863
F7 -0.00131 -0.00042 -0.00187
F8 -0.00095 -0.00213 0.00154
F9 0.01498 -0.00017 -0.00174
F10 0.00339 -0.00255 -0.00032
F11 -0.01823 -0.01217 -0.01521
F12 0.00004 -0.00007 -0.00215
F13 -0.00449 0.00072 -0.00033
F14 0.00511 -0.00094 0.00347
F15 -0.00098 0.00171 -0.00308
F16 -0.00546 -0.00048 0.00053
F17 -0.01262 -0.00016 0.00032
F18 0.01091 -0.00409 -0.00202
F19 -0.01458 0.01132 -0.01573
F20 -0.01088 -0.00551 -0.00965
F21 0.00004 -0.00082 -0.00261
F22 0.00001 0.00150 0.00331
F23 -0.03412 0.02937 0.02989
F24 0.00146 -0.00030 -0.00149
F25 0.00806 0.00009 0.00034
F26 0.00390 -0.00108 0.00207
F27 0.00053 0.00075 -0.00091
F28 -0.00840 -0.00117 0.01277
F29 -0.00064 -0.00200 -0.00182
F30 -0.00155 0.00369 0.00386
F31 -0.00006 -0.00044 0.00133
F32 0.01669 0.00301 -0.00121
F33 -0.00642 0.00177 -0.00269
F34 -0.00017 0.00025 -0.00169
F35 0.00291 0.00006 0.00019
F36 0.01558 0.00199 -0.00416
F37 -0.02575 -0.01285 0.00737
F38 -0.00024 0.00303 -0.00298
Ge1 -0.00340 0.00202 0.00571
Ge2 -0.00242 -0.00099 -0.00619
Ge3 -0.11322 0.00015 0.01580
Ge4 0.00280 0.00316 -0.02118
Ge5 0.00996 -0.02985 -0.00421
Ge6 0.00897 0.00209 -0.01454
La1 0.20995 -0.02548 -0.00868
La2 0.00288 -0.00132 -0.00203
Yb1 -0.00900 0.00477 0.01577
Yb2 -0.02782 0.03165 -0.00946
Yb3 -0.00230 0.00013 0.00375
Yb4 -0.00563 0.00032 0.00866

La1 moved by 0.00271 0.01475 0.00000; energy -124361.972275
F1 0.00149 -0.00304 -0.00224
F2 -0.00091 -0.00301 -0.00204
F3 -0.00071 -0.00180 -0.00007
F4 -0.00019 -0.00047 -0.00030
F5 0.00070 0.00438 0.00331
F6 0.00132 0.00702 -0.00120
F7 -0.00017 -0.00141 -0.00181
F8 -0.00110 -0.00649 0.00141
F9 -0.00156 0.00388 -0.00227
F10 -0.00049 -0.00201 -0.00035
F11 0.00655 0.01201 0.00935
F12 0.00021 -0.00053 -0.00121
F13 0.00042 0.03005 -0.01654
F14 0.00263 -0.00200 0.00259
F15 -0.00165 -0.00280 0.00628
F16 0.00232 0.00178 -0.00152
F17 -0.00560 -0.01736 -0.00116
F18 -0.00102 -0.00941 0.00004
F19 0.00239 0.00674 -0.00197
F20 0.00447 0.00819 0.00952
F21 0.00035 -0.00052 -0.00110
F22 -0.00061 -0.00141 -0.00096
F23 -0.02809 0.03645 0.02866
F24 0.00089 0.00141 -0.00064
F25 0.00321 -0.01204 -0.00121
F26 -0.00227 0.00146 -0.00054
F27 -0.00036 0.00163 0.00011
F28 -0.00112 0.00672 0.00943
F29 0.00046 -0.00282 -0.00131
F30 -0.00161 -0.01383 -0.00388
F31 -0.00033 0.00187 -0.00207
F32 0.00196 0.01208 0.00173
F33 -0.00202 -0.00024 0.00286
F34 -0.00037 0.00119 -0.00006
F35 0.00158 -0.00044 -0.00042
F36 -0.00129 0.00244 0.00405
F37 0.03192 0.02653 -0.01240
F38 -0.00009 -0.01489 -0.00226
Ge1 -0.00230 0.00326 0.00409
Ge2 0.00315 0.00617 0.00395
Ge3 0.01557 -0.01466 -0.00265
Ge4 0.00111 -0.01073 0.00819
Ge5 0.01312 0.12104 0.01405
Ge6 0.00054 0.00416 -0.01597
La1 -0.01425 -0.21570 -0.02552
La2 -0.00020 0.00811 -0.00105
Yb1 -0.00590 -0.00174 0.00911
Yb2 -0.02489 0.02936 -0.00721
Yb3 0.00173 0.00620 -0.00185
Yb4 0.00099 -0.00479 -0.00493

La1 moved by -0.00271 -0.01475 0.00000; energy -124361.972280
F1 -0.00147 0.00285 0.00428
F2 0.00133 0.00314 0.00287
F3 0.00033 0.00237 0.00046
F4 -0.00066 0.00149 -0.00116
F5 -0.00059 -0.00369 -0.00198
F6 -0.00094 -0.00689 0.00178
F7 0.00031 0.00195 0.00100
F8 0.00068 0.00710 -0.00009
F9 0.00326 -0.00254 0.00332
F10 0.00041 -0.00027 0.00026
F11 -0.00732 -0.01298 -0.00840
F12 0.00036 0.00071 -0.00084
F13 0.00008 -0.03591 0.01675
F14 -0.00339 0.00206 -0.00330
F15 0.00201 0.00196 -0.00579
F16 -0.00191 -0.00230 0.00101
F17 0.00660 0.01665 0.00138
F18 0.00168 0.00954 -0.00002
F19 -0.00064 -0.00704 0.00032
F20 -0.00394 -0.00888 -0.00720
F21 -0.00022 0.00011 -0.00008
F22 -0.00021 -0.00030 0.00152
F23 0.02707 -0.03664 -0.02840
F24 -0.00074 -0.00103 0.00252
F25 -0.00416 0.01119 0.00138
F26 0.00237 -0.00210 0.00041
F27 -0.00099 -0.00326 -0.00023
F28 0.00031 -0.00500 -0.00762
F29 -0.00034 0.00310 0.00115
F30 0.00288 0.01414 0.00114
F31 -0.00018 -0.00139 -0.00043
F32 -0.00175 -0.01260 -0.00164
F33 0.00204 0.00076 -0.00297
F34 0.00105 -0.00171 0.00158
F35 -0.00003 0.00147 0.00052
F36 0.00179 -0.00221 -0.00691
F37 -0.02921 -0.02226 0.01039
F38 0.00004 0.01451 0.00340
Ge1 0.00215 -0.00530 -0.00469
Ge2 -0.00309 -0.00624 -0.00507
Ge3 -0.01858 0.01566 0.00484
Ge4 -0.00065 0.01234 -0.00963
Ge5 -0.01360 -0.11918 -0.01111
Ge6 0.00026 -0.00654 0.01338
La1 0.01402 0.21559 0.02438
La2 -0.00029 -0.00957 0.00185
Yb1 0.00367 0.00579 -0.00730
Yb2 0.02309 -0.02931 0.00631
Yb3 0.00030 -0.00615 0.00237
Yb4 -0.00317 0.00681 0.00427

La1 moved by 0.00457 -0.00043 0.01428; energy -124361.972383
F1 0.00025 -0.00057 0.00405
F2 -0.00382 -0.00385 -0.01070
F3 0.00007 0.00146 -0.00199
F4 0.00199 0.00184 -0.00819
F5 0.00105 0.01074 -0.00859
F6 -0.00355 0.00793 0.05582
F7 0.00243 -0.00115 -0.00261
F8 -0.00008 0.00464 0.00079
F9 0.00247 -0.00020 0.01071
F10 -0.00166 -0.00214 -0.00126
F11 0.00945 0.00714 0.01825
F12 0.00000 0.00061 -0.00893
F13 0.00139 -0.01104 0.00837
F14 -0.00164 0.00156 0.00287
F15 0.00340 0.00226 -0.00400
F16 0.00893 0.00137 -0.01032
F17 0.00455 0.00048 0.00559
F18 -0.00502 -0.00069 0.00500
F19 0.01030 -0.00640 0.01543
F20 0.01698 0.01619 0.03285
F21 0.00162 -0.00158 -0.01092
F22 -0.00296 -0.00820 -0.00991
F23 -0.00428 0.00586 0.02122
F24 0.00055 -0.00214 -0.00092
F25 -0.00306 0.00099 0.00357
F26 -0.00988 0.00230 -0.00644
F27 0.00156 0.00177 -0.00301
F28 0.00038 0.00436 0.00371
F29 0.00072 -0.00594 -0.00393
F30 -0.00011 -0.00247 0.00264
F31 -0.00188 0.00375 -0.01371
F32 -0.00461 0.00088 0.00655
F33 0.00301 0.00517 -0.00385
F34 0.00010 -0.00022 -0.01185
F35 -0.00083 0.00039 -0.00197
F36 -0.00197 0.00065 0.00669
F37 0.00168 0.00056 0.00566
F38 -0.00060 -0.00158 0.00910
Ge1 -0.00169 0.00137 0.00901
Ge2 0.00654 0.00315 0.01365
Ge3 0.04635 0.00022 -0.03932
Ge4 0.01126 -0.00979 0.06784
Ge5 -0.00236 -0.00291 -0.02491
Ge6 0.00393 -0.01311 0.02127
La1 -0.05808 -0.01216 -0.19248
La2 -0.00133 -0.00210 0.01932
Yb1 -0.02438 0.00710 0.03428
Yb2 0.00302 -0.00393 -0.02633
Yb3 -0.00413 -0.00080 0.00673
Yb4 -0.00605 -0.00181 0.01514

La1 moved by -0.00457 0.00043 -0.01428; energy -124361.972383
F1 -0.00023 0.00030 -0.00188
F2 0.00427 0.00402 0.01156
F3 -0.00046 -0.00086 0.00241
F4 -0.00281 -0.00080 0.00673
F5 -0.00090 -0.00976 0.00985
F6 0.00564 -0.00878 -0.05957
F7 -0.00228 0.00166 0.00185
F8 -0.00035 -0.00403 0.00042
F9 -0.00089 0.00151 -0.00979
F10 0.00160 -0.00012 0.00112
F11 -0.01058 -0.00841 -0.01718
F12 0.00056 -0.00045 0.00690
F13 -0.00106 0.00969 -0.00960
F14 0.00094 -0.00155 -0.00376
F15 -0.00286 -0.00328 0.00452
F16 -0.00835 -0.00184 0.00964
F17 -0.00385 -0.00118 -0.00546
F18 0.00563 0.00093 -0.00497
F19 -0.00782 0.00586 -0.01704
F20 -0.01480 -0.01561 -0.02666
F21 -0.00167 0.00146 0.00967
F22 0.00212 0.00635 0.01040
F23 0.00505 -0.00695 -0.02246
F24 -0.00040 0.00243 0.00288
F25 0.00231 -0.00193 -0.00339
F26 0.00976 -0.00289 0.00628
F27 -0.00291 -0.00351 0.00287
F28 -0.00134 -0.00247 -0.00240
F29 -0.00061 0.00639 0.00370
F30 0.00140 0.00274 -0.00494
F31 0.00137 -0.00325 0.01117
F32 0.00480 -0.00166 -0.00654
F33 -0.00305 -0.00478 0.00370
F34 0.00063 -0.00040 0.01318
F35 0.00236 0.00063 0.00212
F36 0.00234 -0.00039 -0.00961
F37 -0.00192 0.00037 -0.00689
F38 0.00069 0.00113 -0.00838
Ge1 0.00155 -0.00339 -0.00983
Ge2 -0.00654 -0.00337 -0.01473
Ge3 -0.04897 0.00075 0.04158
Ge4 -0.01054 0.01113 -0.06807
Ge5 0.00143 0.00516 0.02780
Ge6 -0.00315 0.01100 -0.02388
La1 0.05520 0.01163 0.19352
La2 0.00076 0.00062 -0.01890
Yb1 0.02251 -0.00310 -0.03276
Yb2 -0.00457 0.00428 0.02597
Yb3 0.00612 0.00091 -0.00587
Yb4 0.00392 0.00379 -0.01531

La2 moved by 0.01500 -0.00001 0.00000; energy -124361.972180
F1 -0.01121 -0.00003 -0.00050
F2 0.02029 -0.00552 0.00114
F3 -0.01817 -0.00171 -0.00033
F4 0.01372 0.00602 -0.01344
F5 0.01805 0.00755 -0.01064
F6 -0.00257 0.00045 0.00222
F7 0.02712 0.02817 0.01193
F8 0.00100 0.00492 -0.00293
F9 0.00171 0.00035 0.00180
F10 0.01158 -0.00282 0.00000
F11 0.00109 -0.00073 -0.00152
F12 -0.01362 0.00064 -0.00081
F13 0.00185 -0.00142 -0.00004
F14 0.00149 -0.00031 0.00280
F15 0.02252 -0.01046 0.02073
F16 0.01362 -0.00109 -0.00089
F17 0.00217 -0.00078 -0.00053
F18 -0.00007 0.00009 -0.00064
F19 -0.00090 -0.00028 -0.00010
F20 0.00298 -0.00396 0.00563
F21 0.01119 -0.00456 -0.00165
F22 0.00629 -0.00204 0.00127
F23 0.00092 -0.00180 -0.00283
F24 -0.01021 0.00482 0.00057
F25 -0.00097 -0.00010 0.00189
F26 -0.01094 -0.00037 0.00027
F27 -0.00055 -0.00249 0.00122
F28 -0.00001 0.00090 -0.00236
F29 -0.00389 0.00108 0.00285
F30 0.00587 -0.00082 0.00045
F31 0.00098 -0.00419 -0.00444
F32 -0.00035 0.00034 -0.00007
F33 -0.00431 -0.00011 0.00028
F34 -0.00384 0.00256 0.00387
F35 0.01221 -0.00744 -0.00954
F36 -0.00291 0.00165 -0.00633
F37 0.00026 0.00089 0.00014
F38 -0.00081 0.00007 0.00243
Ge1 0.11159 -0.00477 0.00235
Ge2 -0.00242 0.01276 0.02687
Ge3 0.00099 -0.00036 0.00459
Ge4 -0.01003 0.02769 0.00007
Ge5 -0.00522 0.00238 -0.00425
Ge6 0.00147 -0.00536 0.00333
La1 -0.00336 0.00042 -0.00004
La2 -0.22740 -0.01224 -0.00661
Yb1 -0.00013 -0.00320 -0.01450
Yb2 0.00134 0.00022 0.00198
Yb3 0.01575 0.00473 -0.01543
Yb4 0.02583 -0.02974 -0.00030

La2 moved by -0.01500 0.00001 0.00000; energy -124361.972188
F1 0.01122 -0.00015 0.00277
F2 -0.01860 0.00586 0.00093
F3 0.01780 0.00213 0.00077
F4 -0.01488 -0.00539 0.01295
F5 -0.01753 -0.00577 0.01158
F6 0.00290 -0.00034 -0.00172
F7 -0.03029 -0.02992 -0.01374
F8 -0.00143 -0.00429 0.00418
F9 -0.00004 0.00097 -0.00070
F10 -0.01162 0.00057 -0.00008
F11 -0.00105 -0.00015 0.00272
F12 0.01414 -0.00039 -0.00142
F13 -0.00146 0.00034 -0.00099
F14 -0.00220 0.00034 -0.00350
F15 -0.02315 0.01107 -0.02124
F16 -0.01325 0.00062 0.00033
F17 -0.00145 0.00009 0.00069
F18 0.00068 0.00023 0.00067
F19 0.00255 -0.00004 -0.00149
F20 -0.00248 0.00347 -0.00367
F21 -0.01154 0.00511 0.00104
F22 -0.00716 0.00005 -0.00081
F23 -0.00001 0.00042 0.00206
F24 0.01031 -0.00435 0.00132
F25 0.00032 -0.00082 -0.00172
F26 0.01113 -0.00031 -0.00045
F27 -0.00083 0.00078 -0.00134
F28 -0.00044 0.00030 0.00460
F29 0.00397 -0.00070 -0.00306
F30 -0.00450 0.00122 -0.00317
F31 -0.00146 0.00459 0.00199
F32 0.00055 -0.00097 0.00017
F33 0.00430 0.00058 -0.00047
F34 0.00448 -0.00307 -0.00233
F35 -0.00770 0.00747 0.00890
F36 0.00334 -0.00138 0.00343
F37 -0.00036 0.00003 -0.00148
F38 0.00086 -0.00056 -0.00149
Ge1 -0.11158 0.00234 -0.00318
Ge2 0.00244 -0.01274 -0.02773
Ge3 -0.00370 0.00127 -0.00247
Ge4 0.01049 -0.02586 -0.00113
Ge5 0.00429 -0.00020 0.00755
Ge6 -0.00069 0.00307 -0.00591
La1 0.00289 -0.00081 0.00011
La2 0.22692 0.01099 0.00779
Yb1 -0.00183 0.00716 0.01601
Yb2 -0.00299 -0.00006 -0.00308
Yb3 -0.01354 -0.00464 0.01623
Yb4 -0.02778 0.03182 -0.00041

La2 moved by 0.00271 0.01475 0.00000; energy -124361.972244
F1 -0.00220 0.00307 -0.00551
F2 0.00905 0.00498 0.00366
F3 0.00143 0.01512 0.00127
F4 0.00321 0.01434 -0.01072
F5 0.02243 0.02063 -0.02035
F6 0.00183 -0.00087 -0.00177
F7 0.01806 0.02546 0.00764
F8 0.00089 0.00649 -0.00076
F9 0.00035 -0.00008 -0.00064
F10 -0.00057 -0.00009 -0.00394
F11 -0.00027 -0.00120 0.00077
F12 -0.00417 0.00099 0.00338
F13 -0.00001 0.00468 0.00204
F14 0.00059 0.00007 0.00258
F15 -0.00680 0.02098 -0.01829
F16 -0.00442 -0.01569 -0.00188
F17 -0.00099 0.00119 -0.00120
F18 0.00055 0.00244 0.00032
F19 0.00136 -0.00104 -0.00004
F20 -0.00203 -0.01300 -0.00087
F21 -0.00349 0.01362 0.00191
F22 -0.00683 0.01112 -0.00715
F23 0.00067 -0.00327 -0.00198
F24 -0.00274 -0.01088 0.00034
F25 0.00115 0.00077 -0.00092
F26 0.00128 -0.01149 -0.00169
F27 -0.00259 -0.00826 0.00034
F28 -0.00015 0.00001 0.00427
F29 0.00023 0.00706 -0.00135
F30 0.00139 0.01019 0.00286
F31 -0.00453 -0.01461 -0.00355
F32 -0.00036 -0.00323 0.00015
F33 0.00085 -0.00046 0.00072
F34 0.00353 -0.00494 -0.00262
F35 -0.00090 0.00693 0.00113
F36 0.00249 -0.00186 0.00325
F37 -0.00039 -0.00166 -0.00210
F38 -0.00072 0.00121 0.00175
Ge1 0.02950 -0.01530 0.00177
Ge2 0.00537 0.00017 0.01359
Ge3 -0.00232 0.00289 -0.00229
Ge4 0.02025 0.11116 0.01332
Ge5 -0.00155 -0.00943 0.01047
Ge6 -0.00442 -0.00389 -0.00832
La1 -0.00026 0.00866 -0.00143
La2 -0.05216 -0.21246 0.01899
Yb1 -0.00684 0.01050 0.01735
Yb2 -0.00061 -0.00127 0.00122
Yb3 0.01429 -0.00019 -0.01402
Yb4 -0.02846 0.03046 -0.00168

La2 moved by -0.00271 -0.01475 0.00000; energy -124361.972267
F1 0.00227 -0.00329 0.00751
F2 -0.00830 -0.00476 -0.00236
F3 -0.00178 -0.01443 -0.00087
F4 -0.00450 -0.01354 0.01020
F5 -0.02026 -0.01709 0.02023
F6 -0.00150 0.00098 0.00231
F7 -0.01968 -0.02558 -0.00888
F8 -0.00133 -0.00594 0.00203
F9 0.00132 0.00141 0.00174
F10 0.00041 -0.00212 0.00383
F11 0.00033 0.00034 0.00045
F12 0.00479 -0.00085 -0.00541
F13 0.00039 -0.00572 -0.00302
F14 -0.00129 -0.00006 -0.00329
F15 0.00612 -0.02087 0.01798
F16 0.00507 0.01520 0.00134
F17 0.00174 -0.00189 0.00136
F18 0.00007 -0.00208 -0.00029
F19 0.00023 0.00073 -0.00151
F20 0.00257 0.01257 0.00313
F21 0.00266 -0.01293 -0.00239
F22 0.00647 -0.01630 0.00805
F23 0.00032 0.00182 0.00120
F24 0.00293 0.01102 0.00154
F25 -0.00188 -0.00170 0.00106
F26 -0.00140 0.01093 0.00155
F27 0.00124 0.00652 -0.00049
F28 -0.00028 0.00116 -0.00206
F29 -0.00008 -0.00663 0.00119
F30 -0.00005 -0.00978 -0.00582
F31 0.00392 0.01509 0.00085
F32 0.00056 0.00256 -0.00006
F33 -0.00091 0.00090 -0.00090
F34 -0.00286 0.00441 0.00412
F35 0.00272 -0.00591 -0.00099
F36 -0.00208 0.00215 -0.00617
F37 0.00028 0.00254 0.00079
F38 0.00075 -0.00170 -0.00079
Ge1 -0.03019 0.01346 -0.00242
Ge2 -0.00528 -0.00058 -0.01480
Ge3 -0.00034 -0.00200 0.00440
Ge4 -0.01946 -0.10982 -0.01459
Ge5 0.00070 0.01161 -0.00728
Ge6 0.00530 0.00172 0.00580
La1 -0.00029 -0.00903 0.00126
La2 0.05302 0.21071 -0.01740
Yb1 0.00475 -0.00658 -0.01571
Yb2 -0.00107 0.00155 -0.00210
Yb3 -0.01225 0.00041 0.01466
Yb4 0.02615 -0.02867 0.00101

La2 moved by 0.00457 -0.00043 0.01428; energy -124361.972312
F1 -0.00393 -0.00126 -0.00019
F2 0.02358 -0.00494 0.01435
F3 -0.00654 0.00118 0.00665
F4 -0.00212 -0.00920 0.03198
F5 -0.00197 -0.00215 0.01300
F6 0.00197 -0.00121 -0.00884
F7 0.01530 0.01469 0.01308
F8 -0.00030 0.00565 -0.00538
F9 -0.00051 0.00018 -0.00731
F10 0.00374 -0.00724 -0.00586
F11 -0.00031 -0.00076 -0.00463
F12 -0.00133 0.00000 0.01288
F13 0.00156 0.00676 -0.00880
F14 -0.00266 0.00065 -0.01191
F15 0.01532 -0.01128 0.04265
F16 0.00445 0.00189 0.00641
F17 -0.00650 -0.00083 -0.00864
F18 0.00010 0.00114 -0.00361
F19 0.00210 0.00010 -0.00338
F20 0.00140 -0.00122 0.00521
F21 0.00160 0.00169 0.02028
F22 0.00238 0.00022 0.00925
F23 -0.00111 -0.00197 -0.00462
F24 -0.00300 -0.00021 0.00307
F25 0.00833 -0.00103 -0.00662
F26 -0.00300 0.00210 0.00371
F27 0.00134 0.00255 -0.00079
F28 0.00015 0.00160 -0.01281
F29 0.00212 -0.00283 -0.00231
F30 0.00316 0.01128 0.01215
F31 -0.00024 -0.00447 0.00976
F32 0.00025 -0.00116 -0.00290
F33 -0.00327 0.00092 -0.00223
F34 0.00080 -0.00075 0.01006
F35 -0.00042 0.00009 0.00688
F36 -0.00265 0.00217 -0.00628
F37 -0.00014 -0.00537 -0.00854
F38 0.00250 -0.00086 -0.01184
Ge1 0.03488 -0.00015 -0.02408
Ge2 0.01091 0.01778 0.03135
Ge3 -0.00079 -0.00048 0.01801
Ge4 -0.00693 -0.01040 -0.03261
Ge5 -0.00821 -0.00123 0.05974
Ge6 0.00807 -0.00912 0.01512
La1 0.00098 -0.00204 0.01846
La2 -0.07512 0.02038 -0.19625
Yb1 -0.01058 0.01182 0.00712
Yb2 0.00165 0.00331 0.02014
Yb3 -0.02221 -0.00659 0.02185
Yb4 0.01525 -0.01941 -0.03273

La2 moved by -0.00457 0.00043 -0.01428; energy -124361.972304
F1 0.00406 0.00102 0.00203
F2 -0.02081 0.00554 -0.01162
F3 0.00619 -0.00056 -0.00627
F4 -0.00006 0.00920 -0.03120
F5 0.00213 0.00322 -0.01149
F6 -0.00163 0.00133 0.00938
F7 -0.01618 -0.01466 -0.01376
F8 -0.00015 -0.00500 0.00665
F9 0.00220 0.00113 0.00838
F10 -0.00383 0.00486 0.00568
F11 0.00037 -0.00013 0.00581
F12 0.00191 0.00015 -0.01472
F13 -0.00121 -0.00798 0.00787
F14 0.00202 -0.00061 0.01117
F15 -0.01654 0.01232 -0.04388
F16 -0.00407 -0.00237 -0.00701
F17 0.00735 0.00015 0.00887
F18 0.00054 -0.00091 0.00364
F19 -0.00047 -0.00042 0.00177
F20 -0.00092 0.00081 -0.00341
F21 -0.00196 -0.00155 -0.02143
F22 -0.00328 -0.00215 -0.00879
F23 0.00222 0.00062 0.00363
F24 0.00317 0.00044 -0.00118
F25 -0.00927 0.00011 0.00681
F26 0.00312 -0.00272 -0.00384
F27 -0.00266 -0.00427 0.00068
F28 -0.00056 -0.00043 0.01494
F29 -0.00203 0.00317 0.00215
F30 -0.00162 -0.01189 -0.01733
F31 -0.00025 0.00483 -0.01201
F32 -0.00001 0.00045 0.00294
F33 0.00319 -0.00048 0.00209
F34 -0.00010 0.00018 -0.00869
F35 0.00217 0.00094 -0.00671
F36 0.00303 -0.00190 0.00314
F37 0.00005 0.00635 0.00726
F38 -0.00247 0.00039 0.01281
Ge1 -0.03530 -0.00191 0.02348
Ge2 -0.01058 -0.01758 -0.03211
Ge3 -0.00193 0.00144 -0.01574
Ge4 0.00745 0.01183 0.03146
Ge5 0.00752 0.00342 -0.05731
Ge6 -0.00715 0.00673 -0.01764
La1 -0.00145 0.00171 -0.01834
La2 0.07625 -0.02230 0.19666
Yb1 0.00847 -0.00781 -0.00582
Yb2 -0.00358 -0.00288 -0.02081
Yb3 0.02405 0.00662 -0.02122
Yb4 -0.01738 0.02152 0.03301

Yb1 moved by 0.01500 -0.00001 0.00000; energy -124361.971952
F1 0.00013 0.00001 -0.00035
F2 -0.00307 0.00370 0.00427
F3 -0.00003 -0.00235 -0.00162
F4 0.00291 0.00062 -0.00068
F5 -0.00082 0.00024 0.00257
F6 0.04777 -0.00403 -0.02629
F7 0.00260 0.00026 -0.00016
F8 -0.00212 0.00974 0.00091
F9 0.01195 0.00504 0.00325
F10 0.02256 -0.03708 0.00381
F11 -0.00884 -0.00094 -0.00139
F12 0.00128 -0.00077 -0.00213
F13 -0.00005 -0.00310 0.00096
F14 0.00005 -0.00108 -0.00163
F15 0.00313 -0.00322 0.00174
F16 0.00242 -0.00050 0.00302
F17 -0.00194 -0.00009 0.00016
F18 -0.00045 0.00422 -0.00374
F19 0.00860 -0.00015 -0.00493
F20 0.00093 -0.00037 0.00454
F21 0.01848 -0.00594 -0.00272
F22 -0.00162 -0.00122 0.00140
F23 -0.00300 0.00262 0.00000
F24 0.00071 0.00216 -0.00063
F25 0.00195 -0.00095 0.00035
F26 -0.00517 0.00004 -0.00102
F27 0.03643 0.02837 -0.00953
F28 -0.00341 0.00295 0.00165
F29 0.03349 0.02375 0.00420
F30 0.00056 0.00021 0.00059
F31 -0.00632 -0.00159 0.00498
F32 -0.00203 -0.00463 -0.00366
F33 -0.00206 0.00763 -0.00137
F34 0.04678 -0.02255 0.02438
F35 -0.00146 0.00115 0.00025
F36 -0.00087 0.00015 -0.00548
F37 0.00144 0.00246 0.00057
F38 -0.00021 -0.00232 0.00326
Ge1 -0.00067 -0.00087 0.00288
Ge2 0.05615 -0.00745 -0.00015
Ge3 0.00760 -0.00160 0.03029
Ge4 0.00830 0.00356 -0.01219
Ge5 -0.00038 0.00256 -0.00319
Ge6 0.01434 -0.01346 -0.00204
La1 0.00760 -0.00648 -0.02726
La2 0.00047 -0.00674 -0.01032
Yb1 -0.25729 -0.02381 -0.00645
Yb2 0.00298 -0.00236 0.00353
Yb3 -0.02138 0.04347 0.00286
Yb4 -0.01845 0.01076 0.02251

Yb1 moved by -0.01500 0.00001 0.00000; energy -124361.971984
F1 -0.00003 -0.00027 0.00242
F2 0.00354 -0.00345 -0.00327
F3 -0.00040 0.00290 0.00200
F4 -0.00372 0.00045 -0.00069
F5 0.00098 0.00061 -0.00118
F6 -0.05000 0.00479 0.03024
F7 -0.00248 0.00026 -0.00063
F8 0.00170 -0.00900 0.00032
F9 -0.00982 -0.00359 -0.00116
F10 -0.01889 0.03172 -0.00339
F11 0.00894 0.00004 0.00254
F12 -0.00074 0.00094 0.00009
F13 0.00042 0.00198 -0.00197
F14 -0.00064 0.00109 0.00099
F15 -0.00251 0.00206 -0.00139
F16 -0.00187 0.00003 -0.00359
F17 0.00278 -0.00059 -0.00001
F18 0.00111 -0.00400 0.00378
F19 -0.00699 -0.00017 0.00335
F20 -0.00041 -0.00010 -0.00250
F21 -0.01857 0.00559 0.00110
F22 0.00079 -0.00061 -0.00086
F23 0.00418 -0.00392 -0.00102
F24 -0.00054 -0.00178 0.00255
F25 -0.00287 0.00003 -0.00017
F26 0.00511 -0.00066 0.00092
F27 -0.03729 -0.02809 0.00911
F28 0.00300 -0.00179 0.00047
F29 -0.03405 -0.02556 -0.00449
F30 0.00076 0.00013 -0.00313
F31 0.00575 0.00201 -0.00728
F32 0.00232 0.00394 0.00374
F33 0.00191 -0.00718 0.00124
F34 -0.04764 0.02341 -0.02573
F35 0.00302 -0.00013 -0.00012
F36 0.00123 0.00014 0.00233
F37 -0.00153 -0.00150 -0.00186
F38 0.00025 0.00186 -0.00231
Ge1 0.00056 -0.00116 -0.00351
Ge2 -0.05562 0.00701 -0.00101
Ge3 -0.01035 0.00256 -0.02804
Ge4 -0.00782 -0.00203 0.01083
Ge5 -0.00050 -0.00033 0.00621
Ge6 -0.01343 0.01118 -0.00046
La1 -0.00808 0.00614 0.02742
La2 -0.00118 0.00539 0.01076
Yb1 0.25494 0.02908 0.00597
Yb2 -0.00508 0.00275 -0.00434
Yb3 0.02331 -0.04348 -0.00225
Yb4 0.01648 -0.00874 -0.02203

Yb1 moved by 0.00271 0.01475 0.00000; energy -124361.971824
F1 -0.00006 -0.00075 -0.00011
F2 0.00072 -0.00258 -0.00214
F3 -0.00126 -0.00118 -0.00244
F4 -0.00001 -0.01151 -0.00077
F5 0.00071 0.00308 0.00061
F6 0.00513 0.01146 -0.00075
F7 -0.00106 -0.00146 -0.00078
F8 0.00032 -0.01058 -0.00041
F9 0.00470 0.01120 0.00410
F10 -0.01564 0.02393 -0.00313
F11 -0.00262 0.00088 0.00079
F12 0.00023 -0.00660 -0.00006
F13 -0.00001 0.00062 0.00028
F14 -0.00094 -0.00731 -0.00123
F15 -0.00081 0.00130 -0.00213
F16 -0.00094 0.00272 0.00207
F17 -0.00076 -0.00132 0.00033
F18 0.00060 0.00362 0.00060
F19 0.00259 0.00093 -0.00269
F20 0.00007 -0.00011 0.00135
F21 -0.00416 0.01898 0.01093
F22 -0.00067 -0.00302 0.00084
F23 0.00057 -0.00081 -0.00059
F24 0.00019 -0.00134 0.00171
F25 0.00055 -0.00159 0.00058
F26 0.00030 0.00029 0.00090
F27 0.05928 0.06829 -0.01741
F28 0.00032 0.00025 -0.00113
F29 0.04504 0.04748 0.00534
F30 0.00073 -0.00049 -0.00261
F31 -0.00205 0.00403 -0.00148
F32 -0.00072 -0.00166 -0.00132
F33 0.01330 -0.01185 -0.00048
F34 -0.01527 0.02365 -0.01394
F35 0.00172 -0.00067 -0.00029
F36 -0.00001 0.00073 -0.00188
F37 0.00023 -0.00299 -0.00202
F38 -0.00208 -0.00524 0.00586
Ge1 0.00061 0.00716 0.00053
Ge2 -0.00663 0.00177 0.00121
Ge3 0.00299 -0.00678 0.01051
Ge4 0.00300 -0.00276 -0.00416
Ge5 0.00084 0.00673 -0.00230
Ge6 -0.01134 0.00865 0.00137
La1 -0.00155 -0.00462 0.00097
La2 -0.00517 0.00778 0.01040
Yb1 -0.07448 -0.26812 0.00701
Yb2 -0.00088 0.00493 0.00056
Yb3 0.00095 0.11153 0.00124
Yb4 0.00339 -0.01667 -0.00381

Yb1 moved by -0.00271 -0.01475 0.00000; energy -124361.971776
F1 0.00002 0.00055 0.00216
F2 -0.00030 0.00267 0.00294
F3 0.00086 0.00168 0.00287
F4 -0.00101 0.01260 -0.00048
F5 -0.00058 -0.00227 0.00077
F6 -0.00453 -0.01119 0.00120
F7 0.00117 0.00197 0.00003
F8 -0.00075 0.01110 0.00169
F9 -0.00288 -0.01000 -0.00275
F10 0.01660 -0.02631 0.00313
F11 0.00271 -0.00176 0.00043
F12 0.00039 0.00673 -0.00180
F13 0.00038 -0.00185 -0.00129
F14 -0.00001 0.00754 0.00032
F15 0.00129 -0.00231 0.00262
F16 0.00141 -0.00317 -0.00261
F17 0.00152 0.00052 -0.00021
F18 0.00011 -0.00354 -0.00048
F19 -0.00098 -0.00126 0.00116
F20 0.00047 -0.00036 0.00075
F21 0.00433 -0.01920 -0.01260
F22 -0.00017 0.00127 -0.00028
F23 0.00067 -0.00022 -0.00022
F24 -0.00002 0.00175 0.00022
F25 -0.00145 0.00058 -0.00048
F26 -0.00033 -0.00089 -0.00104
F27 -0.05538 -0.06217 0.01611
F28 -0.00079 0.00093 0.00314
F29 -0.04979 -0.05416 -0.00596
F30 0.00058 0.00083 0.00008
F31 0.00152 -0.00351 -0.00100
F32 0.00111 0.00095 0.00143
F33 -0.01290 0.01217 0.00032
F34 0.01581 -0.02455 0.01511
F35 -0.00014 0.00168 0.00044
F36 0.00041 -0.00045 -0.00112
F37 -0.00028 0.00402 0.00071
F38 0.00220 0.00478 -0.00508
Ge1 -0.00081 -0.00915 -0.00140
Ge2 0.00653 -0.00178 -0.00228
Ge3 -0.00578 0.00772 -0.00857
Ge4 -0.00243 0.00417 0.00296
Ge5 -0.00177 -0.00450 0.00542
Ge6 0.01202 -0.01100 -0.00388
La1 0.00114 0.00413 -0.00126
La2 0.00471 -0.00907 -0.01001
Yb1 0.07062 0.27162 -0.00336
Yb2 -0.00095 -0.00460 -0.00122
Yb3 0.00098 -0.11140 -0.00045
Yb4 -0.00554 0.01868 0.00387

Yb1 moved by 0.00457 -0.00043 0.01428; energy -124361.971855
F1 0.00021 -0.00016 -0.00939
F2 0.00199 0.00477 0.01089
F3 -0.00402 -0.00784 -0.00419
F4 -0.00079 -0.00330 0.00630
F5 0.00154 0.00036 -0.00187
F6 -0.01863 0.00245 0.03290
F7 0.00006 -0.00052 -0.00223
F8 -0.00081 0.00350 0.00313
F9 0.01063 0.00914 0.01751
F10 0.00495 -0.01462 0.01345
F11 -0.00846 0.00035 -0.00342
F12 0.00073 0.00086 0.00202
F13 0.00116 0.00319 -0.00337
F14 0.00105 0.00048 0.00387
F15 0.00356 -0.00494 -0.00858
F16 0.01042 0.00271 -0.00515
F17 -0.00026 -0.00023 -0.00126
F18 -0.00253 0.00974 -0.00655
F19 0.00461 0.00031 -0.01185
F20 -0.00091 0.00067 -0.01150
F21 0.00080 0.00644 0.03351
F22 -0.00020 -0.00090 -0.00015
F23 0.00175 -0.00334 -0.00456
F24 0.00010 0.00650 -0.00324
F25 0.00054 -0.00046 -0.00188
F26 -0.00781 0.00120 -0.00429
F27 0.00061 -0.00590 0.01193
F28 0.00027 -0.00283 0.00777
F29 0.01370 0.01310 0.01252
F30 0.00167 -0.00026 -0.01009
F31 0.00095 -0.00160 0.00407
F32 -0.00439 -0.00907 -0.00739
F33 0.00027 -0.00037 0.00596
F34 0.05248 -0.03278 0.06060
F35 0.00018 0.00054 -0.00129
F36 -0.00429 0.00073 -0.01852
F37 0.00047 -0.00483 -0.00335
F38 0.00012 0.00079 0.00349
Ge1 0.00249 0.00029 0.01097
Ge2 0.02003 -0.00335 -0.01617
Ge3 0.02416 -0.00495 0.06138
Ge4 -0.00382 -0.00260 0.00963
Ge5 -0.00306 0.00196 0.01128
Ge6 0.00228 -0.00451 -0.01646
La1 -0.01209 0.00855 0.02978
La2 -0.01432 0.01577 0.00849
Yb1 -0.08319 0.00685 -0.25772
Yb2 0.00322 -0.00026 0.00795
Yb3 -0.00333 0.00841 -0.02294
Yb4 0.00592 -0.00001 0.06799

Yb1 moved by -0.00457 0.00043 -0.01428; energy -124361.971823
F1 -0.00014 -0.00008 0.01148
F2 -0.00157 -0.00466 -0.01015
F3 0.00368 0.00854 0.00460
F4 -0.00001 0.00437 -0.00786
F5 -0.00140 0.00047 0.00321
F6 0.01746 -0.00201 -0.03110
F7 0.00003 0.00105 0.00142
F8 0.00038 -0.00295 -0.00184
F9 -0.00667 -0.00714 -0.01261
F10 -0.00420 0.01190 -0.01359
F11 0.00840 -0.00123 0.00463
F12 -0.00019 -0.00070 -0.00417
F13 -0.00078 -0.00431 0.00240
F14 -0.00168 -0.00045 -0.00446
F15 -0.00327 0.00417 0.00914
F16 -0.01009 -0.00323 0.00461
F17 0.00108 -0.00046 0.00147
F18 0.00312 -0.00937 0.00656
F19 -0.00293 -0.00064 0.01018
F20 0.00144 -0.00115 0.01356
F21 0.00022 -0.00826 -0.03795
F22 -0.00063 -0.00091 0.00064
F23 -0.00069 0.00200 0.00365
F24 0.00006 -0.00624 0.00513
F25 -0.00138 -0.00046 0.00208
F26 0.00793 -0.00184 0.00413
F27 -0.00244 0.00341 -0.01185
F28 -0.00072 0.00400 -0.00551
F29 -0.01329 -0.01248 -0.01243
F30 -0.00036 0.00060 0.00756
F31 -0.00144 0.00211 -0.00669
F32 0.00459 0.00832 0.00745
F33 -0.00039 0.00086 -0.00611
F34 -0.05656 0.03551 -0.06433
F35 0.00142 0.00047 0.00139
F36 0.00472 -0.00046 0.01562
F37 -0.00054 0.00577 0.00208
F38 -0.00008 -0.00127 -0.00243
Ge1 -0.00265 -0.00233 -0.01152
Ge2 -0.02013 0.00324 0.01511
Ge3 -0.02647 0.00586 -0.05865
Ge4 0.00436 0.00409 -0.01063
Ge5 0.00217 0.00030 -0.00845
Ge6 -0.00133 0.00224 0.01392
La1 0.01150 -0.00890 -0.02995
La2 0.01391 -0.01735 -0.00780
Yb1 0.08355 -0.00468 0.26266
Yb2 -0.00508 0.00055 -0.00893
Yb3 0.00529 -0.00829 0.02358
Yb4 -0.00816 0.00199 -0.06929

Yb2 moved by 0.01500 -0.00001 0.00000; energy -124361.972268
F1 0.00786 -0.00394 -0.00620
F2 0.00075 -0.00027 0.00242
F3 0.00043 0.00065 0.00042
F4 0.00227 0.00130 -0.00500
F5 -0.00048 0.00159 0.00109
F6 -0.00410 0.00234 0.00431
F7 0.00221 -0.00072 -0.00152
F8 -0.00090 -0.00405 0.00776
F9 -0.00139 -0.00278 -0.00455
F10 0.00367 -0.00152 -0.00090
F11 0.01182 -0.00198 -0.00120
F12 -0.00046 0.00004 -0.00263
F13 -0.01199 0.00351 -0.00171
F14 0.02075 -0.00109 0.02213
F15 0.00064 -0.00180 -0.00188
F16 0.00054 0.00009 -0.00116
F17 0.01099 0.01041 -0.00175
F18 0.00856 0.00163 0.00143
F19 -0.00662 -0.00113 -0.00034
F20 -0.00275 0.00085 -0.00235
F21 0.00022 -0.00001 -0.00165
F22 -0.00064 -0.00134 0.00026
F23 0.02771 -0.01999 0.02916
F24 0.00185 -0.00076 0.00111
F25 0.01410 -0.00831 -0.01131
F26 -0.00112 -0.00007 0.00047
F27 -0.00198 -0.00361 -0.00230
F28 0.01196 -0.00610 0.00997
F29 -0.00113 0.00279 -0.00111
F30 -0.01311 -0.00004 -0.00220
F31 0.00004 0.00012 -0.00037
F32 0.02059 0.00031 -0.00180
F33 -0.00695 -0.00062 0.00111
F34 -0.00063 0.00027 0.00031
F35 0.00106 0.00069 0.00161
F36 0.00429 -0.00306 0.00448
F37 -0.01722 -0.00187 -0.00104
F38 -0.01500 0.00119 0.00010
Ge1 -0.00700 0.00018 -0.00261
Ge2 -0.00231 0.00525 -0.00435
Ge3 -0.01013 0.02933 0.00135
Ge4 0.00276 -0.00127 0.00086
Ge5 0.11913 -0.00256 0.00902
Ge6 0.00091 -0.00016 -0.02204
La1 0.02674 -0.02961 -0.00547
La2 0.00191 -0.00089 0.00234
Yb1 0.00308 0.00113 0.00385
Yb2 -0.21520 0.03489 -0.03776
Yb3 0.01848 -0.00051 0.01949
Yb4 -0.00421 0.00148 0.00016

Yb2 moved by -0.01500 0.00001 0.00000; energy -124361.972296
F1 -0.00777 0.00357 0.00823
F2 -0.00032 0.00042 -0.00157
F3 -0.00081 -0.00001 0.00003
F4 -0.00313 -0.00024 0.00359
F5 0.00062 -0.00078 0.00026
F6 0.00444 -0.00222 -0.00380
F7 -0.00197 0.00123 0.00077
F8 0.00051 0.00466 -0.00641
F9 0.00300 0.00417 0.00556
F10 -0.00381 -0.00070 0.00080
F11 -0.01163 0.00112 0.00239
F12 0.00103 0.00013 0.00061
F13 0.01237 -0.00475 0.00071
F14 -0.02196 0.00126 -0.02443
F15 -0.00006 0.00070 0.00230
F16 -0.00005 -0.00058 0.00058
F17 -0.00608 -0.00976 0.00191
F18 -0.00788 -0.00126 -0.00129
F19 0.00807 0.00085 -0.00121
F20 0.00328 -0.00131 0.00435
F21 -0.00029 -0.00017 0.00040
F22 -0.00019 -0.00045 0.00025
F23 -0.02556 0.01703 -0.02877
F24 -0.00170 0.00104 0.00085
F25 -0.01978 0.00874 0.01264
F26 0.00111 -0.00055 -0.00059
F27 0.00057 0.00185 0.00215
F28 -0.01184 0.00662 -0.00851
F29 0.00129 -0.00243 0.00096
F30 0.01440 0.00034 -0.00048
F31 -0.00055 0.00037 -0.00213
F32 -0.02101 -0.00261 0.00197
F33 0.00701 0.00111 -0.00120
F34 0.00134 -0.00079 0.00099
F35 0.00037 0.00033 -0.00147
F36 -0.00388 0.00337 -0.00746
F37 0.01718 0.00299 -0.00023
F38 0.01506 -0.00169 0.00099
Ge1 0.00689 -0.00209 0.00152
Ge2 0.00236 -0.00536 0.00322
Ge3 0.00745 -0.02876 0.00079
Ge4 -0.00222 0.00275 -0.00195
Ge5 -0.12006 0.00507 -0.00595
Ge6 -0.00019 -0.00219 0.01945
La1 -0.02737 0.02910 0.00552
La2 -0.00245 -0.00055 -0.00170
Yb1 -0.00500 0.00275 -0.00230
Yb2 0.21363 -0.03341 0.03679
Yb3 -0.01641 0.00053 -0.01899
Yb4 0.00202 0.00057 -0.00015

Yb2 moved by 0.00271 0.01475 0.00000; energy -124361.972364
F1 -0.00051 0.01375 0.00884
F2 0.00018 0.00059 0.00081
F3 -0.00066 -0.00149 -0.00202
F4 -0.00049 0.00153 -0.00164
F5 -0.00005 -0.00176 0.00039
F6 0.00258 -0.00234 -0.00364
F7 -0.00228 0.00233 -0.00195
F8 -0.00204 0.00693 0.00782
F9 -0.00131 -0.01220 -0.00168
F10 -0.00023 -0.00280 0.00143
F11 -0.00544 -0.01687 -0.00044
F12 0.00034 0.00107 -0.00188
F13 -0.00188 -0.00997 -0.00087
F14 0.00388 0.01244 0.00814
F15 -0.00033 -0.00277 -0.00193
F16 0.00012 -0.00104 0.00050
F17 0.00471 0.01527 -0.00127
F18 -0.00026 0.01586 -0.00575
F19 0.00419 -0.01334 -0.00170
F20 0.00252 -0.00170 0.00520
F21 0.00031 -0.00107 -0.00113
F22 -0.00046 0.00017 0.00038
F23 -0.01337 0.03917 -0.03182
F24 0.00020 0.00477 0.00309
F25 0.00124 0.00857 0.00153
F26 0.00057 -0.00132 0.00037
F27 -0.00117 -0.00109 -0.00081
F28 -0.00037 0.01519 -0.00808
F29 -0.00016 -0.00013 0.00034
F30 -0.00053 0.00274 -0.00654
F31 -0.00019 -0.00060 -0.00081
F32 0.01472 0.00772 -0.00354
F33 0.00323 0.00187 -0.00052
F34 0.00055 -0.00098 0.00024
F35 0.00320 0.00174 -0.00187
F36 -0.00167 -0.01333 -0.00101
F37 -0.00114 0.01254 0.00084
F38 -0.00301 0.00132 0.00514
Ge1 -0.00098 -0.01348 0.01318
Ge2 0.00274 0.00348 -0.00431
Ge3 0.01237 0.11923 0.00854
Ge4 -0.00065 0.00424 -0.00400
Ge5 0.01994 -0.01100 0.00311
Ge6 -0.00446 -0.01456 0.01214
La1 -0.02619 0.02960 0.00550
La2 0.00030 -0.00223 0.00389
Yb1 -0.00281 0.00702 0.00177
Yb2 -0.00693 -0.20529 -0.00423
Yb3 0.00233 -0.00586 0.00095
Yb4 -0.00066 0.00812 -0.00073

Yb2 moved by -0.00271 -0.01475 0.00000; energy -124361.972359
F1 0.00058 -0.01426 -0.00671
F2 0.00025 -0.00041 0.00006
F3 0.00029 0.00215 0.00245
F4 -0.00035 -0.00044 0.00016
F5 0.00019 0.00259 0.00097
F6 -0.00217 0.00248 0.00417
F7 0.00244 -0.00181 0.00120
F8 0.00161 -0.00622 -0.00654
F9 0.00307 0.01355 0.00289
F10 0.00004 0.00058 -0.00147
F11 0.00536 0.01600 0.00168
F12 0.00021 -0.00092 -0.00016
F13 0.00222 0.00904 -0.00010
F14 -0.00446 -0.01229 -0.00871
F15 0.00065 0.00197 0.00246
F16 0.00033 0.00054 -0.00107
F17 -0.00268 -0.01573 0.00145
F18 0.00079 -0.01064 0.00535
F19 -0.00246 0.01295 0.00011
F20 -0.00198 0.00121 -0.00319
F21 -0.00022 0.00080 0.00003
F22 -0.00037 -0.00198 0.00013
F23 0.01663 -0.04259 0.03258
F24 -0.00006 -0.00453 -0.00123
F25 -0.00224 -0.00955 -0.00140
F26 -0.00052 0.00071 -0.00055
F27 -0.00013 -0.00076 0.00061
F28 0.00039 -0.01440 0.00983
F29 0.00019 0.00051 -0.00054
F30 0.00178 -0.00241 0.00410
F31 -0.00032 0.00108 -0.00171
F32 -0.01703 -0.01239 0.00401
F33 -0.00323 -0.00144 0.00040
F34 0.00012 0.00046 0.00124
F35 -0.00168 -0.00073 0.00202
F36 0.00208 0.01358 -0.00209
F37 0.00105 -0.01172 -0.00213
F38 0.00303 -0.00176 -0.00426
Ge1 0.00084 0.01155 -0.01405
Ge2 -0.00261 -0.00369 0.00314
Ge3 -0.01536 -0.11806 -0.00634
Ge4 0.00113 -0.00274 0.00291
Ge5 -0.02051 0.01322 -0.00014
Ge6 0.00524 0.01230 -0.01459
La1 0.02584 -0.02986 -0.00545
La2 -0.00078 0.00069 -0.00334
Yb1 0.00073 -0.00316 -0.00042
Yb2 0.00372 0.20675 0.00186
Yb3 -0.00018 0.00596 -0.00006
Yb4 -0.00146 -0.00616 0.00040

Yb2 moved by 0.00457 -0.00043 0.01428; energy -124361.971843
F1 0.00018 0.02057 0.04865
F2 -0.00131 -0.00122 -0.00769
F3 -0.00138 -0.00683 -0.00866
F4 0.00327 0.00395 -0.01525
F5 0.00013 -0.00023 -0.00136
F6 -0.00156 0.00013 0.00782
F7 -0.00932 0.00009 -0.01054
F8 0.00649 0.00596 -0.00649
F9 0.00099 -0.00009 0.00443
F10 0.00102 0.00155 -0.00271
F11 0.00496 0.00033 0.00509
F12 -0.00217 0.00138 -0.01631
F13 -0.00268 0.00074 0.00179
F14 0.02161 0.00011 0.05820
F15 -0.00238 -0.00246 -0.00322
F16 -0.00221 0.00047 -0.00330
F17 0.00148 0.00142 0.00898
F18 0.00414 0.00334 0.01141
F19 -0.00390 0.00063 0.00255
F20 -0.00175 0.00133 -0.00095
F21 -0.00065 -0.00075 -0.00743
F22 -0.00087 -0.00054 -0.00321
F23 0.02224 -0.02521 0.05401
F24 0.00148 0.00904 -0.00733
F25 -0.00231 -0.00047 0.01078
F26 0.00197 -0.00053 -0.00201
F27 -0.00315 -0.00736 -0.00498
F28 0.00512 -0.00055 0.01268
F29 -0.00155 0.00533 -0.00305
F30 -0.00390 -0.00098 0.00145
F31 -0.00087 0.00173 -0.00828
F32 0.00508 -0.00230 0.01017
F33 0.00358 -0.00073 0.00012
F34 0.00011 -0.00081 -0.00711
F35 0.01150 -0.00007 -0.00823
F36 0.00352 0.00009 0.00684
F37 -0.00542 0.00003 0.00449
F38 -0.00867 0.00130 0.01167
Ge1 -0.00616 -0.00796 0.07079
Ge2 -0.00360 -0.00704 0.00927
Ge3 -0.00582 -0.00040 -0.02068
Ge4 0.00182 -0.00024 0.01214
Ge5 0.03179 0.00097 -0.02041
Ge6 -0.01405 0.00477 0.01901
La1 0.01740 -0.01821 -0.03117
La2 0.00288 0.00044 0.02059
Yb1 0.00403 0.00168 0.00900
Yb2 -0.10188 0.02113 -0.25258
Yb3 0.03113 -0.00423 0.03885
Yb4 -0.00033 0.00068 0.01219

Yb2 moved by -0.00457 0.00043 -0.01428; energy -124361.971860
F1 -0.00071 -0.01910 -0.04059
F2 0.00173 0.00134 0.00851
F3 0.00100 0.00740 0.00906
F4 -0.00416 -0.00291 0.01393
F5 0.00000 0.00104 0.00275
F6 0.00195 -0.00003 -0.00743
F7 0.00940 0.00041 0.00968
F8 -0.00704 -0.00536 0.00781
F9 0.00061 0.00147 -0.00353
F10 -0.00119 -0.00383 0.00263
F11 -0.00481 -0.00120 -0.00393
F12 0.00275 -0.00122 0.01428
F13 0.00305 -0.00179 -0.00276
F14 -0.02627 -0.00005 -0.06631
F15 0.00278 0.00149 0.00377
F16 0.00265 -0.00095 0.00275
F17 -0.00029 -0.00210 -0.00887
F18 -0.00348 -0.00300 -0.01132
F19 0.00544 -0.00093 -0.00411
F20 0.00228 -0.00181 0.00309
F21 0.00067 0.00048 0.00625
F22 0.00004 -0.00123 0.00375
F23 -0.01886 0.02076 -0.05332
F24 -0.00130 -0.00862 0.00916
F25 0.00136 -0.00052 -0.01073
F26 -0.00195 -0.00008 0.00189
F27 0.00184 0.00566 0.00484
F28 -0.00514 0.00135 -0.01119
F29 0.00170 -0.00503 0.00283
F30 0.00514 0.00129 -0.00377
F31 0.00036 -0.00124 0.00578
F32 -0.00465 0.00167 -0.01011
F33 -0.00357 0.00122 -0.00029
F34 0.00056 0.00031 0.00851
F35 -0.00989 0.00108 0.00833
F36 -0.00305 0.00017 -0.00963
F37 0.00534 0.00087 -0.00581
F38 0.00885 -0.00178 -0.01096
Ge1 0.00585 0.00600 -0.07081
Ge2 0.00374 0.00696 -0.01033
Ge3 0.00314 0.00127 0.02283
Ge4 -0.00128 0.00170 -0.01339
Ge5 -0.03264 0.00130 0.02344
Ge6 0.01509 -0.00723 -0.02144
La1 -0.01795 0.01786 0.03112
La2 -0.00330 -0.00185 -0.02014
Yb1 -0.00604 0.00222 -0.00732
Yb2 0.10173 -0.01909 0.25220
Yb3 -0.02965 0.00434 -0.03851
Yb4 -0.00182 0.00130 -0.01258

Yb3 moved by 0.01500 -0.00001 0.00000; energy -124361.972032
F1 0.00097 -0.00048 -0.00288
F2 -0.00634 0.00014 -0.00181
F3 0.00164 0.00500 -0.00276
F4 0.07122 0.01344 -0.04336
F5 -0.00129 -0.00158 0.00129
F6 0.00107 -0.00237 0.00222
F7 0.01049 0.00114 -0.00037
F8 -0.00839 0.00589 0.00171
F9 0.00211 0.00108 -0.00028
F10 -0.00964 -0.00583 -0.00023
F11 -0.00265 -0.00024 0.00098
F12 0.01279 0.00281 -0.00906
F13 -0.00001 0.00246 0.00319
F14 0.04959 -0.00166 0.03534
F15 0.00249 -0.00259 0.00170
F16 0.00150 0.00009 0.00069
F17 -0.00645 -0.00094 0.00233
F18 -0.00074 -0.00314 -0.00182
F19 0.00309 -0.00044 -0.00116
F20 0.00060 -0.00016 0.00329
F21 0.00395 -0.00527 -0.00033
F22 -0.00223 0.00358 0.00294
F23 -0.00263 0.00241 -0.00072
F24 0.00028 -0.00334 -0.00298
F25 0.00855 -0.00229 0.00018
F26 -0.00199 0.00028 -0.00005
F27 0.01686 -0.01708 -0.00609
F28 -0.00760 0.00167 0.00629
F29 0.01517 -0.01151 0.00275
F30 0.00062 0.00071 0.00283
F31 -0.00163 0.00171 -0.00238
F32 0.00089 0.00316 -0.00213
F33 0.01372 0.01954 -0.01530
F34 0.00262 -0.00384 -0.00171
F35 -0.00610 0.00220 -0.00265
F36 -0.00011 0.00010 -0.00273
F37 -0.00038 -0.00258 0.00387
F38 0.00765 -0.00311 0.00854
Ge1 -0.00566 -0.00642 0.02978
Ge2 0.01707 -0.00585 0.00237
Ge3 -0.00086 -0.00003 0.00372
Ge4 0.00241 -0.00307 -0.00389
Ge5 -0.00140 0.00329 -0.02490
Ge6 0.06320 -0.00265 0.00233
La1 0.00301 -0.00009 -0.00640
La2 0.01439 0.01012 -0.02846
Yb1 -0.02339 0.00586 0.00350
Yb2 0.01645 -0.00184 0.02585
Yb3 -0.24885 -0.00237 0.01471
Yb4 -0.00605 0.00409 0.00205

Yb3 moved by -0.01500 0.00001 0.00000; energy -124361.972015
F1 -0.00100 0.00024 0.00489
F2 0.00680 -0.00004 0.00270
F3 -0.00204 -0.00441 0.00313
F4 -0.06716 -0.01096 0.03721
F5 0.00144 0.00241 0.00008
F6 -0.00076 0.00259 -0.00167
F7 -0.01035 -0.00062 -0.00040
F8 0.00801 -0.00538 -0.00043
F9 -0.00040 0.00023 0.00143
F10 0.00955 0.00347 0.00016
F11 0.00271 -0.00064 0.00022
F12 -0.01272 -0.00264 0.00616
F13 0.00037 -0.00356 -0.00415
F14 -0.04723 0.00157 -0.03228
F15 -0.00211 0.00171 -0.00117
F16 -0.00100 -0.00058 -0.00126
F17 0.00712 0.00015 -0.00218
F18 0.00142 0.00335 0.00190
F19 -0.00146 0.00012 -0.00042
F20 -0.00008 -0.00031 -0.00125
F21 -0.00385 0.00497 -0.00086
F22 0.00141 -0.00536 -0.00238
F23 0.00377 -0.00365 -0.00014
F24 -0.00013 0.00366 0.00485
F25 -0.00936 0.00129 -0.00004
F26 0.00200 -0.00089 -0.00009
F27 -0.01870 0.01565 0.00605
F28 0.00717 -0.00051 -0.00430
F29 -0.01475 0.01146 -0.00282
F30 0.00069 -0.00037 -0.00538
F31 0.00115 -0.00122 -0.00009
F32 -0.00058 -0.00395 0.00219
F33 -0.01789 -0.02157 0.01608
F34 -0.00200 0.00337 0.00315
F35 0.00761 -0.00117 0.00277
F36 0.00053 0.00017 -0.00025
F37 0.00026 0.00350 -0.00516
F38 -0.00793 0.00283 -0.00698
Ge1 0.00552 0.00441 -0.03038
Ge2 -0.01695 0.00592 -0.00351
Ge3 -0.00188 0.00099 -0.00157
Ge4 -0.00194 0.00451 0.00271
Ge5 0.00063 -0.00101 0.02774
Ge6 -0.06279 0.00019 -0.00481
La1 -0.00347 -0.00033 0.00645
La2 -0.01491 -0.01150 0.02884
Yb1 0.02132 -0.00206 -0.00198
Yb2 -0.01822 0.00231 -0.02635
Yb3 0.24826 0.00380 -0.01396
Yb4 0.00392 -0.00214 -0.00243

Yb3 moved by 0.00271 0.01475 0.00000; energy -124361.971546
F1 0.00009 0.00047 0.00136
F2 -0.00041 0.00099 0.00057
F3 0.00072 0.00235 0.00208
F4 0.02644 0.01819 -0.01839
F5 -0.00045 -0.00222 0.00036
F6 -0.00100 -0.00941 -0.00087
F7 0.00284 0.00211 0.00022
F8 -0.00126 0.01147 0.00259
F9 0.00186 -0.00549 0.00564
F10 -0.00252 -0.00679 0.00064
F11 0.00120 -0.00169 0.00054
F12 0.00328 0.00961 -0.00293
F13 0.00059 -0.00324 -0.00213
F14 0.00534 0.01361 0.00413
F15 0.00115 -0.00226 0.00112
F16 0.00105 -0.00217 -0.00250
F17 0.00329 0.00103 -0.00059
F18 -0.00014 -0.00221 -0.00044
F19 -0.00003 -0.00114 0.00006
F20 0.00051 -0.00034 0.00073
F21 -0.00196 -0.00809 0.00277
F22 -0.00049 0.00199 -0.00003
F23 0.00054 -0.00014 -0.00002
F24 -0.00006 0.00082 0.00004
F25 -0.00232 0.00116 -0.00164
F26 0.00009 -0.00075 -0.00057
F27 -0.03065 0.06345 0.01728
F28 -0.00260 0.00066 0.00619
F29 -0.02705 0.09438 -0.01536
F30 0.00072 0.00109 -0.00014
F31 0.00147 -0.00253 -0.00204
F32 0.00087 0.00017 0.00122
F33 0.01278 0.02591 -0.00994
F34 -0.00264 -0.00986 -0.00222
F35 -0.00111 0.00170 -0.00040
F36 0.00031 -0.00047 -0.00128
F37 -0.00056 0.00617 0.00206
F38 0.00054 0.01390 -0.00061
Ge1 -0.00222 -0.00927 0.00340
Ge2 -0.00611 -0.00001 -0.00079
Ge3 -0.00316 0.00679 -0.00414
Ge4 -0.00290 0.00286 0.00381
Ge5 -0.00384 -0.00902 0.01134
Ge6 0.02832 -0.01057 -0.00253
La1 0.00026 0.00606 -0.00175
La2 0.00697 -0.00003 -0.01318
Yb1 0.03786 0.10620 -0.00075
Yb2 0.00154 -0.00601 -0.00034
Yb3 -0.04601 -0.30946 0.01617
Yb4 -0.00111 0.01003 0.00124

Yb3 moved by -0.00271 -0.01475 0.00000; energy -124361.971539
F1 -0.00016 -0.00068 0.00068
F2 0.00087 -0.00076 0.00034
F3 -0.00108 -0.00166 -0.00166
F4 -0.02667 -0.01737 0.01630
F5 0.00059 0.00308 0.00102
F6 0.00150 0.00951 0.00120
F7 -0.00272 -0.00158 -0.00104
F8 0.00085 -0.01080 -0.00136
F9 -0.00026 0.00688 -0.00473
F10 0.00217 0.00457 -0.00070
F11 -0.00117 0.00081 0.00064
F12 -0.00261 -0.00940 0.00104
F13 -0.00023 0.00220 0.00118
F14 -0.00629 -0.01345 -0.00502
F15 -0.00074 0.00137 -0.00058
F16 -0.00061 0.00167 0.00197
F17 -0.00263 -0.00186 0.00074
F18 0.00085 0.00249 0.00054
F19 0.00167 0.00082 -0.00168
F20 0.00002 -0.00015 0.00132
F21 0.00190 0.00791 -0.00377
F22 -0.00034 -0.00385 0.00054
F23 0.00077 -0.00105 -0.00078
F24 0.00021 -0.00057 0.00185
F25 0.00143 -0.00219 0.00182
F26 -0.00006 0.00013 0.00045
F27 0.03140 -0.07330 -0.01926
F28 0.00220 0.00040 -0.00415
F29 0.02512 -0.08425 0.01397
F30 0.00058 -0.00075 -0.00238
F31 -0.00199 0.00300 -0.00041
F32 -0.00053 -0.00113 -0.00117
F33 -0.01485 -0.02629 0.01029
F34 0.00339 0.00937 0.00378
F35 0.00264 -0.00068 0.00052
F36 0.00010 0.00075 -0.00169
F37 0.00046 -0.00532 -0.00336
F38 -0.00072 -0.01431 0.00210
Ge1 0.00207 0.00718 -0.00390
Ge2 0.00625 -0.00030 -0.00035
Ge3 0.00055 -0.00586 0.00650
Ge4 0.00346 -0.00133 -0.00505
Ge5 0.00308 0.01130 -0.00867
Ge6 -0.02776 0.00837 0.00001
La1 -0.00083 -0.00634 0.00192
La2 -0.00751 -0.00164 0.01381
Yb1 -0.03986 -0.10239 0.00225
Yb2 -0.00350 0.00655 -0.00061
Yb3 0.05005 0.30892 -0.01277
Yb4 -0.00105 -0.00804 -0.00172

Yb3 moved by 0.00457 -0.00043 0.01428; energy -124361.972325
F1 0.00012 -0.00013 -0.01581
F2 0.00004 0.00503 0.00741
F3 0.00065 0.00925 -0.00631
F4 -0.02741 -0.00645 0.03492
F5 0.00082 0.00213 -0.00127
F6 -0.00125 0.00079 0.00691
F7 0.00626 0.00157 -0.00940
F8 -0.00335 -0.00191 0.00643
F9 0.00226 0.00225 0.00464
F10 -0.00192 -0.00211 0.00410
F11 -0.00126 -0.00005 0.00095
F12 0.01099 0.00308 0.00389
F13 0.00149 -0.00633 -0.00584
F14 0.05073 -0.00322 0.05626
F15 0.00069 0.00085 -0.00433
F16 0.00328 -0.00166 -0.00232
F17 0.00347 -0.00035 -0.00333
F18 -0.00140 -0.00603 -0.00295
F19 0.00132 -0.00018 -0.00271
F20 -0.00065 0.00032 -0.00697
F21 0.00109 0.00327 0.00058
F22 0.00050 -0.00428 -0.00145
F23 -0.00173 0.00298 -0.00500
F24 -0.00117 -0.00679 -0.00732
F25 0.00011 -0.00095 -0.00877
F26 -0.00167 -0.00014 -0.00158
F27 -0.00152 0.01317 0.01435
F28 -0.00594 0.00303 0.00977
F29 0.00888 -0.02563 0.01479
F30 0.00240 0.00002 -0.01308
F31 0.00042 -0.00085 0.00121
F32 0.00016 0.00700 -0.00387
F33 0.00707 0.00440 0.00737
F34 0.00008 -0.00303 0.00358
F35 -0.00614 0.00242 -0.00658
F36 -0.00188 0.00059 -0.01023
F37 0.00490 0.00646 -0.00616
F38 0.00105 0.00495 0.00785
Ge1 0.00770 -0.01082 0.06396
Ge2 0.00409 -0.00097 -0.01431
Ge3 0.00157 -0.00214 0.00925
Ge4 -0.00181 0.00332 0.00686
Ge5 -0.01548 0.00148 0.04262
Ge6 0.01456 -0.00219 -0.02009
La1 -0.00251 -0.00178 0.00529
La2 -0.01099 -0.00852 0.01794
Yb1 -0.00662 0.00059 -0.02237
Yb2 0.02280 -0.00320 0.04046
Yb3 -0.06321 0.01907 -0.19980
Yb4 -0.00159 0.00172 0.01045

Yb3 moved by -0.00457 0.00043 -0.01428; energy -124361.972332
F1 -0.00004 -0.00014 0.01790
F2 0.00043 -0.00491 -0.00662
F3 -0.00105 -0.00880 0.00673
F4 0.02758 0.00774 -0.03635
F5 -0.00067 -0.00131 0.00262
F6 0.00159 -0.00065 -0.00626
F7 -0.00625 -0.00108 0.00869
F8 0.00287 0.00257 -0.00512
F9 -0.00054 -0.00091 -0.00343
F10 0.00183 -0.00016 -0.00418
F11 0.00129 -0.00082 0.00029
F12 -0.01257 -0.00293 -0.00931
F13 -0.00110 0.00519 0.00487
F14 -0.04556 0.00292 -0.05185
F15 -0.00019 -0.00189 0.00476
F16 -0.00284 0.00120 0.00172
F17 -0.00265 -0.00035 0.00352
F18 0.00202 0.00622 0.00300
F19 0.00032 -0.00013 0.00114
F20 0.00117 -0.00079 0.00899
F21 -0.00116 -0.00343 -0.00191
F22 -0.00134 0.00249 0.00194
F23 0.00283 -0.00428 0.00403
F24 0.00134 0.00717 0.00927
F25 -0.00094 0.00001 0.00889
F26 0.00169 -0.00048 0.00143
F27 0.00007 -0.01437 -0.01407
F28 0.00544 -0.00185 -0.00747
F29 -0.00849 0.02564 -0.01442
F30 -0.00107 0.00030 0.01052
F31 -0.00092 0.00134 -0.00378
F32 0.00009 -0.00763 0.00393
F33 -0.00716 -0.00390 -0.00735
F34 0.00061 0.00247 -0.00242
F35 0.00776 -0.00141 0.00670
F36 0.00225 -0.00030 0.00717
F37 -0.00491 -0.00547 0.00485
F38 -0.00166 -0.00488 -0.00565
Ge1 -0.00806 0.00892 -0.06525
Ge2 -0.00399 0.00084 0.01325
Ge3 -0.00426 0.00303 -0.00718
Ge4 0.00234 -0.00185 -0.00787
Ge5 0.01433 0.00087 -0.03954
Ge6 -0.01339 -0.00012 0.01751
La1 0.00200 0.00139 -0.00540
La2 0.01051 0.00708 -0.01718
Yb1 0.00457 0.00342 0.02393
Yb2 -0.02444 0.00356 -0.04106
Yb3 0.06082 -0.01982 0.19634
Yb4 -0.00049 0.00030 -0.01032

Yb4 moved by 0.01500 -0.00001 0.00000; energy -124361.972192
F1 0.00195 -0.00205 -0.00443
F2 -0.00347 -0.00033 -0.00087
F3 0.01484 -0.00421 -0.00390
F4 0.00111 0.00329 -0.00440
F5 -0.01791 -0.00351 0.00139
F6 0.00125 -0.00009 0.00059
F7 0.01189 -0.00137 -0.00101
F8 -0.00023 0.00117 0.00107
F9 0.00050 0.00087 -0.00134
F10 -0.00350 -0.00107 -0.00273
F11 0.00247 -0.00052 -0.00082
F12 0.00268 -0.00304 0.00371
F13 -0.00131 0.00005 0.00149
F14 -0.00082 0.00013 -0.00120
F15 0.03859 -0.03111 -0.03086
F16 0.00917 0.01169 0.00238
F17 0.00146 0.00013 0.00112
F18 0.00053 -0.00137 -0.00133
F19 -0.00128 0.00033 -0.00322
F20 -0.01320 -0.00022 0.00233
F21 0.02501 -0.01200 0.00756
F22 -0.01225 0.00533 0.00166
F23 0.00215 -0.00253 0.00168
F24 0.00856 0.00340 0.00110
F25 -0.00261 -0.00011 -0.00011
F26 0.02371 -0.00588 0.00776
F27 0.00107 -0.00232 -0.00264
F28 0.00012 0.00031 0.00246
F29 0.00309 0.00024 -0.00035
F30 -0.00134 0.00204 0.00201
F31 -0.01432 0.00088 -0.00058
F32 0.00083 0.00109 -0.00140
F33 0.00045 0.00081 0.00069
F34 0.02367 -0.01192 -0.00907
F35 -0.00715 0.00028 0.00012
F36 0.00842 -0.00113 0.00237
F37 -0.00064 0.00101 -0.00014
F38 -0.00021 0.00006 0.00089
Ge1 -0.00981 0.02033 0.00364
Ge2 0.00497 0.00041 -0.00106
Ge3 -0.00218 0.00049 0.01391
Ge4 0.11984 -0.00611 -0.00831
Ge5 0.00323 -0.00174 -0.00288
Ge6 0.00173 -0.00299 -0.00371
La1 0.00431 0.00111 -0.00677
La2 0.02654 -0.03351 0.00790
Yb1 -0.01858 0.00970 0.01386
Yb2 -0.00419 0.00119 0.00140
Yb3 -0.00402 0.00093 0.00139
Yb4 -0.22509 0.06184 0.00865

Yb4 moved by -0.01500 0.00001 0.00000; energy -124361.972223
F1 -0.00182 0.00182 0.00646
F2 0.00389 0.00049 0.00167
F3 -0.01568 0.00389 0.00441
F4 -0.00196 -0.00223 0.00296
F5 0.01810 0.00445 -0.00003
F6 -0.00087 0.00025 -0.00003
F7 -0.01163 0.00188 0.00023
F8 -0.00021 -0.00054 0.00018
F9 0.00120 0.00049 0.00246
F10 0.00339 -0.00117 0.00266
F11 -0.00236 -0.00036 0.00197
F12 -0.00210 0.00320 -0.00562
F13 0.00169 -0.00115 -0.00246
F14 0.00017 -0.00010 0.00053
F15 -0.03687 0.02783 0.02991
F16 -0.00487 -0.01056 -0.00250
F17 -0.00056 -0.00081 -0.00094
F18 0.00009 0.00155 0.00137
F19 0.00281 -0.00064 0.00167
F20 0.01374 -0.00029 -0.00017
F21 -0.02397 0.01077 -0.00743
F22 0.01148 -0.00722 -0.00116
F23 -0.00087 0.00122 -0.00273
F24 -0.00840 -0.00295 0.00085
F25 0.00163 -0.00080 0.00031
F26 -0.02943 0.00671 -0.00840
F27 -0.00230 0.00052 0.00239
F28 -0.00051 0.00084 -0.00032
F29 -0.00308 0.00003 0.00018
F30 0.00265 -0.00171 -0.00451
F31 0.01384 -0.00038 -0.00208
F32 -0.00055 -0.00177 0.00146
F33 -0.00048 -0.00036 -0.00079
F34 -0.02285 0.01146 0.01085
F35 0.00853 0.00079 0.00000
F36 -0.00800 0.00142 -0.00552
F37 0.00056 -0.00007 -0.00113
F38 0.00027 -0.00052 0.00006
Ge1 0.00964 -0.02263 -0.00432
Ge2 -0.00489 -0.00061 0.00007
Ge3 -0.00029 0.00043 -0.01152
Ge4 -0.11962 0.00795 0.00730
Ge5 -0.00416 0.00397 0.00579
Ge6 -0.00082 0.00069 0.00122
La1 -0.00490 -0.00146 0.00658
La2 -0.02717 0.03185 -0.00731
Yb1 0.01636 -0.00583 -0.01260
Yb2 0.00202 -0.00076 -0.00223
Yb3 0.00595 -0.00082 -0.00072
Yb4 0.22318 -0.05876 -0.00905

Yb4 moved by 0.00271 0.01475 0.00000; energy -124361.972422
F1 -0.00223 -0.01260 -0.00232
F2 0.00095 0.00064 0.00365
F3 0.00659 -0.00034 -0.00639
F4 -0.00173 -0.00335 0.00261
F5 0.00197 0.01276 0.00291
F6 -0.00066 0.00086 0.00067
F7 -0.00607 -0.01596 -0.00208
F8 -0.00037 -0.00179 0.00030
F9 0.00073 0.00130 0.00038
F10 0.00047 -0.00052 0.00184
F11 0.00041 0.00047 0.00046
F12 -0.00165 -0.01325 -0.00249
F13 0.00122 0.00025 -0.00227
F14 -0.00027 -0.00062 -0.00038
F15 -0.02141 0.04434 0.03126
F16 0.00273 0.01918 0.00230
F17 0.00007 -0.00161 -0.00083
F18 0.00012 0.00079 -0.00054
F19 -0.00014 0.00098 -0.00078
F20 -0.00193 0.00004 0.00705
F21 -0.00642 0.02408 -0.00482
F22 -0.00248 -0.00851 -0.00059
F23 -0.00071 -0.00279 0.00421
F24 -0.00225 0.01697 -0.01059
F25 0.00022 -0.00127 -0.00028
F26 0.00374 0.00714 0.00004
F27 -0.00107 -0.00142 -0.00334
F28 -0.00015 0.00034 0.00065
F29 0.00009 -0.00055 0.00321
F30 0.00194 -0.00229 -0.00402
F31 -0.00288 0.00465 -0.00633
F32 0.00027 0.00132 0.00094
F33 0.00009 -0.00079 -0.00072
F34 -0.00751 0.01854 0.00673
F35 0.00316 -0.01295 -0.00186
F36 -0.00020 0.00674 -0.00166
F37 -0.00020 -0.00118 -0.00092
F38 0.00012 -0.00083 0.00012
Ge1 0.01671 0.11431 0.01286
Ge2 -0.00036 -0.00214 -0.00305
Ge3 -0.00062 -0.00530 0.00235
Ge4 0.02333 -0.01246 -0.00170
Ge5 -0.00242 0.00504 0.00526
Ge6 -0.00066 0.00179 0.00107
La1 0.00122 -0.00590 -0.00451
La2 -0.02552 0.02857 -0.00874
Yb1 0.00533 -0.01608 -0.00166
Yb2 -0.00120 0.00745 -0.00045
Yb3 0.00319 0.00866 0.00065
Yb4 0.01646 -0.20273 -0.01819

Yb4 moved by -0.00271 -0.01475 0.00000; energy -124361.972399
F1 0.00237 0.01239 0.00457
F2 -0.00051 -0.00054 -0.00287
F3 -0.00882 -0.00257 0.00731
F4 0.00081 0.00441 -0.00405
F5 -0.00188 -0.01207 -0.00156
F6 0.00103 -0.00071 -0.00012
F7 0.00603 0.01646 0.00129
F8 -0.00007 0.00239 0.00097
F9 0.00097 0.00006 0.00075
F10 -0.00058 -0.00174 -0.00189
F11 -0.00033 -0.00134 0.00070
F12 0.00221 0.01335 0.00033
F13 -0.00084 -0.00142 0.00128
F14 -0.00038 0.00064 -0.00028
F15 0.02392 -0.04704 -0.03230
F16 -0.00084 -0.01914 -0.00270
F17 0.00078 0.00092 0.00102
F18 0.00051 -0.00065 0.00059
F19 0.00171 -0.00129 -0.00083
F20 0.00239 -0.00048 -0.00511
F21 0.00710 -0.02470 0.00424
F22 0.00164 0.00691 0.00114
F23 0.00188 0.00154 -0.00515
F24 0.00218 -0.01190 0.01148
F25 -0.00114 0.00035 0.00049
F26 -0.00380 -0.00771 -0.00016
F27 -0.00022 -0.00030 0.00312
F28 -0.00026 0.00083 0.00153
F29 -0.00008 0.00079 -0.00343
F30 -0.00063 0.00262 0.00152
F31 0.00234 -0.00418 0.00388
F32 0.00004 -0.00195 -0.00086
F33 -0.00008 0.00126 0.00060
F34 0.00822 -0.01919 -0.00524
F35 -0.00148 0.01391 0.00196
F36 0.00065 -0.00647 -0.00119
F37 0.00012 0.00217 -0.00036
F38 -0.00005 0.00036 0.00082
Ge1 -0.01708 -0.11614 -0.01350
Ge2 0.00042 0.00208 0.00199
Ge3 -0.00199 0.00620 0.00007
Ge4 -0.02242 0.01386 0.00055
Ge5 0.00150 -0.00277 -0.00234
Ge6 0.00151 -0.00411 -0.00360
La1 -0.00168 0.00546 0.00451
La2 0.02524 -0.02991 0.00938
Yb1 -0.00742 0.01998 0.00283
Yb2 -0.00093 -0.00704 -0.00062
Yb3 -0.00117 -0.00860 0.00018
Yb4 -0.02089 0.20500 0.01905

Yb4 moved by 0.00457 -0.00043 0.01428; energy -124361.972091
F1 -0.00039 -0.00158 0.00440
F2 -0.00018 0.00103 0.00206
F3 0.00189 -0.00176 0.01075
F4 -0.00236 0.00294 0.00073
F5 -0.00497 0.00034 0.00594
F6 0.00642 -0.00170 -0.01507
F7 0.00446 0.00062 0.00396
F8 -0.00008 0.00059 -0.00212
F9 -0.00518 0.00094 -0.01410
F10 -0.00757 0.00136 -0.00431
F11 0.00678 -0.00020 -0.01075
F12 0.00182 -0.00187 0.00840
F13 0.00083 -0.00274 -0.00245
F14 -0.00366 0.00004 -0.00841
F15 0.00356 0.00045 0.03098
F16 0.00418 0.00528 0.01174
F17 0.00259 -0.00107 -0.00189
F18 -0.00174 -0.00745 -0.00786
F19 -0.01049 0.00121 -0.00718
F20 -0.00361 -0.00034 0.00729
F21 0.01144 -0.00571 0.03821
F22 -0.00471 0.00159 0.00366
F23 0.00387 0.00193 -0.00408
F24 0.00355 -0.00212 0.01643
F25 -0.00273 -0.00030 -0.00148
F26 0.00916 -0.00242 0.01498
F27 -0.00494 -0.00832 -0.00596
F28 0.00104 0.00185 -0.00790
F29 0.00308 0.00882 -0.00556
F30 0.00089 -0.00035 0.00129
F31 -0.00513 -0.00115 0.00508
F32 0.00007 0.00868 -0.00755
F33 0.00261 -0.00221 -0.00263
F34 -0.01562 0.01787 0.05827
F35 -0.00301 0.00279 0.00328
F36 0.00019 0.00041 0.00968
F37 -0.00003 0.00170 -0.00254
F38 0.00139 -0.00023 -0.00684
Ge1 -0.00375 -0.00769 -0.02424
Ge2 0.00280 -0.00260 0.00301
Ge3 0.01798 -0.00407 0.06654
Ge4 0.04329 -0.00164 -0.02463
Ge5 -0.00100 0.00307 0.00993
Ge6 -0.00387 0.00171 0.00838
La1 -0.00730 -0.00256 0.01596
La2 0.00841 -0.01263 -0.03178
Yb1 0.01454 -0.00274 0.06794
Yb2 -0.00198 -0.00014 0.01272
Yb3 0.00153 0.00112 0.01061
Yb4 -0.06406 0.00921 -0.23294

Yb4 moved by -0.00457 0.00043 -0.01428; energy -124361.972183
F1 0.00050 0.00134 -0.00259
F2 0.00067 -0.00085 -0.00110
F3 -0.00264 0.00195 -0.01007
F4 0.00145 -0.00200 -0.00199
F5 0.00531 0.00054 -0.00466
F6 -0.00609 0.00184 0.01571
F7 -0.00437 -0.00019 -0.00481
F8 -0.00038 -0.00006 0.00341
F9 0.00690 0.00042 0.01538
F10 0.00755 -0.00360 0.00441
F11 -0.00690 -0.00066 0.01211
F12 -0.00129 0.00187 -0.01036
F13 -0.00047 0.00163 0.00149
F14 0.00307 -0.00005 0.00783
F15 -0.00436 0.00034 -0.02655
F16 -0.00295 -0.00527 -0.01194
F17 -0.00177 0.00039 0.00208
F18 0.00239 0.00786 0.00803
F19 0.01245 -0.00155 0.00572
F20 0.00416 -0.00011 -0.00548
F21 -0.00614 0.00053 -0.03556
F22 0.00405 -0.00347 -0.00313
F23 -0.00276 -0.00330 0.00307
F24 -0.00377 0.00267 -0.01506
F25 0.00184 -0.00063 0.00165
F26 -0.00960 0.00251 -0.01546
F27 0.00356 0.00655 0.00578
F28 -0.00147 -0.00071 0.01012
F29 -0.00300 -0.00848 0.00545
F30 0.00038 0.00076 -0.00392
F31 0.00479 0.00166 -0.00756
F32 0.00018 -0.00969 0.00777
F33 -0.00263 0.00269 0.00252
F34 0.01660 -0.01893 -0.04819
F35 0.00455 -0.00188 -0.00320
F36 0.00134 -0.00123 -0.01435
F37 -0.00004 -0.00077 0.00126
F38 -0.00134 -0.00024 0.00786
Ge1 0.00384 0.00647 0.02381
Ge2 -0.00282 0.00245 -0.00429
Ge3 -0.02096 0.00497 -0.06571
Ge4 -0.04401 0.00316 0.02362
Ge5 0.00011 -0.00086 -0.00701
Ge6 0.00474 -0.00395 -0.01096
La1 0.00683 0.00227 -0.01597
La2 -0.00912 0.01146 0.03289
Yb1 -0.01631 0.00621 -0.06634
Yb2 -0.00002 0.00062 -0.01356
Yb3 0.00049 -0.00095 -0.01019
Yb4 0.05747 -0.00372 0.21801
```

The force constants are Φ(iα, jβ) = −ΔF(jβ)/Δu(iα), with the forces at rest taken off. In the first cell the force on F1 changes by -0.06934 eV/Å along its shift, so its spring that way is 0.06934/0.015 = 4.623 eV/Å² from this one sense. The two senses are averaged, and symmetry supplies the other atoms.

An exact Φ is symmetric, and each row sums to zero over the atoms, since moving the whole crystal costs nothing. The raw one is asymmetric by 0.0057 eV/Å² in root mean square and 0.2 at most, and its sums miss zero by up to 0.0018. Both faults were taken out. That repair, weighted by the masses and applied to a mode's eigenvector, measures the mode's noise, which is taken as no less than the root-mean-square asymmetry divided by the mode's mean mass, weighted by the squared displacements. For the lowest mode its size is 0.000592 eV/Å²/amu, which is worth 521.47 × √0.000592 = 12.7 cm⁻¹. A mode whose frequency is under its own noise can't be told from zero.

Each site's own block of Φ gives the springs that hold it when all other atoms stand still, and the frequencies at which it would rattle alone:

| Site | Atoms | Principal springs (eV/Å²) | Lone frequencies (cm⁻¹) |
| --- | --- | --- | --- |
| F1 | 1 | 4.19 5.26 20.77 | 245 274 545 |
| F2 | 1 | 2.78 3.76 16.66 | 199 232 488 |
| F3 | 1 | 3.91 5.17 17.68 | 237 272 503 |
| F4 | 1 | 2.72 2.96 13.06 | 197 206 432 |
| F5 | 1 | 4.15 5.64 20.48 | 244 284 541 |
| F6 | 1 | 2.16 2.95 12.25 | 176 206 419 |
| F7 | 1 | 4.21 5.57 23.54 | 245 282 580 |
| F8 | 1 | 2.72 6.06 9.51 | 197 295 369 |
| F9 | 1 | 4.04 4.75 22.87 | 241 261 572 |
| F10 | 1 | 3.29 4.74 15.88 | 217 260 477 |
| F11 | 1 | 3.82 5.33 19.48 | 234 276 528 |
| F12 | 1 | 3.93 4.66 18.83 | 237 258 519 |
| F13 | 1 | 3.64 3.99 21.51 | 228 239 555 |
| F14 | 1 | 1.97 3.40 13.88 | 168 221 446 |
| F15 | 1 | 2.83 7.31 10.34 | 201 324 385 |
| F16 | 1 | 4.09 5.84 17.29 | 242 289 497 |
| F17 | 1 | 4.12 5.07 19.19 | 243 269 524 |
| F18 | 1 | 3.35 4.60 18.91 | 219 256 520 |
| F19 | 1 | 3.53 5.01 23.82 | 225 268 584 |
| F20 | 1 | 4.30 4.71 20.73 | 248 260 545 |
| F21 | 1 | 3.34 8.22 10.69 | 219 343 391 |
| F22 | 1 | 3.69 4.25 21.92 | 230 247 560 |
| F23 | 1 | 2.80 6.92 11.61 | 200 315 408 |
| F24 | 1 | 3.86 5.08 19.20 | 235 270 524 |
| F25 | 1 | 3.89 5.19 21.39 | 236 273 553 |
| F26 | 1 | 3.84 4.29 20.36 | 235 248 540 |
| F27 | 1 | 2.11 5.21 14.20 | 174 273 451 |
| F28 | 1 | 3.25 5.01 10.99 | 216 268 397 |
| F29 | 1 | 2.85 4.16 15.06 | 202 244 464 |
| F30 | 1 | 3.90 4.43 22.24 | 236 252 564 |
| F31 | 1 | 3.14 4.25 20.45 | 212 247 541 |
| F32 | 1 | 3.97 5.85 19.33 | 238 289 526 |
| F33 | 1 | 3.56 4.13 13.44 | 226 243 439 |
| F34 | 1 | 1.83 8.19 11.06 | 162 342 398 |
| F35 | 1 | 3.52 4.65 23.78 | 224 258 583 |
| F36 | 1 | 3.30 4.13 22.35 | 217 243 566 |
| F37 | 1 | 3.87 5.41 20.03 | 235 278 535 |
| F38 | 1 | 4.38 5.05 20.43 | 250 269 541 |
| Ge1 | 1 | 32.12 33.71 42.89 | 347 355 401 |
| Ge2 | 1 | 5.46 13.40 21.05 | 143 224 281 |
| Ge3 | 1 | 31.93 38.47 40.20 | 346 380 388 |
| Ge4 | 1 | 30.95 38.81 39.57 | 340 381 385 |
| Ge5 | 1 | 34.20 36.64 39.56 | 358 370 385 |
| Ge6 | 1 | 8.93 10.46 17.36 | 183 198 255 |
| La1 | 1 | 12.22 13.34 17.09 | 155 162 183 |
| La2 | 1 | 12.26 15.00 15.64 | 155 171 175 |
| Yb1 | 1 | 15.54 18.21 19.36 | 156 169 174 |
| Yb2 | 1 | 11.52 15.15 18.87 | 135 154 172 |
| Yb3 | 1 | 13.75 16.85 21.04 | 147 163 182 |
| Yb4 | 1 | 10.68 15.52 19.32 | 130 156 174 |

### The modes

Dividing Φ by the square roots of the two masses gives the dynamical matrix, whose eigenvalues are the squared frequencies. Three are the crystal's rigid translations, which leaves 147 optical modes. The matrix was first split by the point group's representations, so that each mode has a label however close two frequencies lie. By symmetry the optical modes are 147A, allowed in both Raman and infrared spectra.

For the highest mode the eigenvalue is 1.6628 eV/Å²/amu, and 521.47 × √1.6628 = 672.4 cm⁻¹. These are transverse frequencies, without the field of a long polar wave. The number of atoms that take part is the inverse of the sum of the squares of their shares of the kinetic energy.

| Mode | cm⁻¹ | THz | Symmetry | Allowed in | Atoms taking part | Kinetic energy and motion |
| --- | --- | --- | --- | --- | --- | --- |
| 1 | 36.7 | 1.10 | A | Raman and infrared | 18.3 | F 36%, Yb 26%, Ge 23% |
| 2 | 42.8 | 1.28 | A | Raman and infrared | 11.7 | Ge 41%, F 33%, Yb 16% |
| 3 | 44.7 | 1.34 | A | Raman and infrared | 12.5 | F 44%, Ge 28%, Yb 22% |
| 4 | 52.0 | 1.56 | A | Raman and infrared | 10.7 | Yb 46%, F 38% |
| 5 | 57.9 | 1.74 | A | Raman and infrared | 16.6 | F 41%, Yb 24%, Ge 20% |
| 6 | 59.1 | 1.77 | A | Raman and infrared | 14.4 | Yb 36%, F 36%, Ge 26% |
| 7 | 62.5 | 1.87 | A | Raman and infrared | 18.1 | F 49%, Ge 26%, Yb 19% |
| 8 | 65.9 | 1.98 | A | Raman and infrared | 12.0 | Yb 41%, F 29%, Ge 22% |
| 9 | 71.9 | 2.16 | A | Raman and infrared | 18.5 | F 75% |
| 10 | 72.3 | 2.17 | A | Raman and infrared | 11.4 | F 40%, Yb 32%, Ge 15% |
| 11 | 76.0 | 2.28 | A | Raman and infrared | 18.6 | F 53%, Ge 25% |
| 12 | 77.9 | 2.33 | A | Raman and infrared | 22.2 | F 60%, La 18% |
| 13 | 80.4 | 2.41 | A | Raman and infrared | 14.4 | F 41%, Ge 22%, Yb 20% |
| 14 | 84.5 | 2.53 | A | Raman and infrared | 14.2 | F 41%, Yb 22%, La 19% |
| 15 | 90.5 | 2.71 | A | Raman and infrared | 26.2 | F 77% |
| 16 | 95.0 | 2.85 | A | Raman and infrared | 22.2 | F 67%, Ge 21% |
| 17 | 97.8 | 2.93 | A | Raman and infrared | 18.8 | F 50%, Yb 24%, Ge 21% |
| 18 | 100.6 | 3.02 | A | Raman and infrared | 24.3 | F 44%, Ge 24%, Yb 19% |
| 19 | 102.7 | 3.08 | A | Raman and infrared | 25.2 | F 75%; turns GeF₆ groups |
| 20 | 105.0 | 3.15 | A | Raman and infrared | 17.9 | F 71%, Yb 18% |
| 21 | 107.9 | 3.24 | A | Raman and infrared | 25.4 | F 62%, Yb 16% |
| 22 | 111.2 | 3.33 | A | Raman and infrared | 28.2 | F 65%, Yb 21% |
| 23 | 113.2 | 3.39 | A | Raman and infrared | 30.0 | F 66% |
| 24 | 117.1 | 3.51 | A | Raman and infrared | 19.1 | F 59%, Ge 19%, Yb 19% |
| 25 | 117.9 | 3.53 | A | Raman and infrared | 25.1 | F 56%, Yb 20% |
| 26 | 118.3 | 3.55 | A | Raman and infrared | 22.8 | F 55%, Ge 22% |
| 27 | 122.1 | 3.66 | A | Raman and infrared | 18.4 | F 50%, Yb 29% |
| 28 | 124.6 | 3.74 | A | Raman and infrared | 29.4 | F 62%, Ge 20% |
| 29 | 129.9 | 3.90 | A | Raman and infrared | 24.7 | F 67%, Yb 18% |
| 30 | 132.9 | 3.98 | A | Raman and infrared | 23.9 | F 71% |
| 31 | 137.1 | 4.11 | A | Raman and infrared | 13.3 | F 54%, Ge 22%, Yb 21% |
| 32 | 138.2 | 4.14 | A | Raman and infrared | 26.4 | F 57%, Ge 16%, Yb 16% |
| 33 | 140.5 | 4.21 | A | Raman and infrared | 26.7 | F 56%, Yb 21% |
| 34 | 143.4 | 4.30 | A | Raman and infrared | 27.4 | F 64%, La 15% |
| 35 | 143.9 | 4.31 | A | Raman and infrared | 28.5 | F 75% |
| 36 | 145.4 | 4.36 | A | Raman and infrared | 30.7 | F 59%, Yb 22% |
| 37 | 145.8 | 4.37 | A | Raman and infrared | 28.8 | F 67%, Ge 16% |
| 38 | 149.8 | 4.49 | A | Raman and infrared | 21.5 | F 74% |
| 39 | 150.8 | 4.52 | A | Raman and infrared | 19.6 | F 62%, Yb 25% |
| 40 | 154.5 | 4.63 | A | Raman and infrared | 26.5 | F 64%, Yb 19% |
| 41 | 156.0 | 4.68 | A | Raman and infrared | 22.9 | F 63%, Yb 23% |
| 42 | 158.9 | 4.76 | A | Raman and infrared | 26.4 | F 67%, Yb 17% |
| 43 | 162.4 | 4.87 | A | Raman and infrared | 28.3 | F 74% |
| 44 | 164.0 | 4.92 | A | Raman and infrared | 18.0 | F 68% |
| 45 | 165.0 | 4.95 | A | Raman and infrared | 22.3 | F 75% |
| 46 | 166.7 | 5.00 | A | Raman and infrared | 14.4 | F 62%, Yb 20% |
| 47 | 169.5 | 5.08 | A | Raman and infrared | 17.8 | F 65%, La 20% |
| 48 | 171.6 | 5.15 | A | Raman and infrared | 26.2 | F 69% |
| 49 | 175.7 | 5.27 | A | Raman and infrared | 18.2 | F 83% |
| 50 | 177.9 | 5.33 | A | Raman and infrared | 23.2 | F 66%, Yb 16% |
| 51 | 184.2 | 5.52 | A | Raman and infrared | 13.1 | F 86% |
| 52 | 186.1 | 5.58 | A | Raman and infrared | 17.7 | F 79% |
| 53 | 189.3 | 5.68 | A | Raman and infrared | 21.7 | F 81% |
| 54 | 191.3 | 5.74 | A | Raman and infrared | 9.6 | F 85% |
| 55 | 194.4 | 5.83 | A | Raman and infrared | 20.4 | F 80% |
| 56 | 200.1 | 6.00 | A | Raman and infrared | 22.1 | F 73% |
| 57 | 204.1 | 6.12 | A | Raman and infrared | 12.1 | F 78% |
| 58 | 208.4 | 6.25 | A | Raman and infrared | 21.1 | F 78% |
| 59 | 213.0 | 6.39 | A | Raman and infrared | 15.3 | F 94%; bends GeF₆ groups |
| 60 | 214.7 | 6.44 | A | Raman and infrared | 16.6 | F 81% |
| 61 | 218.2 | 6.54 | A | Raman and infrared | 16.3 | F 95%; bends GeF₆ groups |
| 62 | 219.3 | 6.57 | A | Raman and infrared | 17.2 | F 86% |
| 63 | 222.8 | 6.68 | A | Raman and infrared | 17.6 | F 95%; bends GeF₆ groups |
| 64 | 224.3 | 6.73 | A | Raman and infrared | 24.3 | F 84% |
| 65 | 228.0 | 6.83 | A | Raman and infrared | 25.4 | F 89%; bends GeF₆ groups |
| 66 | 229.6 | 6.88 | A | Raman and infrared | 18.8 | F 87%; bends GeF₆ groups |
| 67 | 231.0 | 6.93 | A | Raman and infrared | 21.8 | F 92% |
| 68 | 232.2 | 6.96 | A | Raman and infrared | 26.9 | F 89%; bends GeF₆ groups |
| 69 | 238.0 | 7.13 | A | Raman and infrared | 26.7 | F 89%; bends GeF₆ groups |
| 70 | 243.3 | 7.29 | A | Raman and infrared | 24.1 | F 91% |
| 71 | 246.4 | 7.39 | A | Raman and infrared | 17.4 | F 94% |
| 72 | 247.7 | 7.42 | A | Raman and infrared | 11.6 | F 95%; bends GeF₆ groups |
| 73 | 254.0 | 7.61 | A | Raman and infrared | 18.3 | F 89% |
| 74 | 256.3 | 7.68 | A | Raman and infrared | 17.6 | F 94%; bends GeF₆ groups |
| 75 | 259.5 | 7.78 | A | Raman and infrared | 22.2 | F 89% |
| 76 | 262.0 | 7.85 | A | Raman and infrared | 13.2 | F 93% |
| 77 | 273.6 | 8.20 | A | Raman and infrared | 11.8 | F 89% |
| 78 | 287.3 | 8.61 | A | Raman and infrared | 6.2 | F 79%, Yb 16% |
| 79 | 292.9 | 8.78 | A | Raman and infrared | 15.1 | F 83% |
| 80 | 293.9 | 8.81 | A | Raman and infrared | 12.4 | F 86% |
| 81 | 296.7 | 8.90 | A | Raman and infrared | 17.9 | F 83% |
| 82 | 300.3 | 9.00 | A | Raman and infrared | 25.9 | F 88% |
| 83 | 306.9 | 9.20 | A | Raman and infrared | 22.6 | F 91%; bends GeF₆ groups |
| 84 | 310.0 | 9.29 | A | Raman and infrared | 23.1 | F 92%; bends GeF₆ groups |
| 85 | 310.9 | 9.32 | A | Raman and infrared | 15.2 | F 90%; bends GeF₆ groups |
| 86 | 314.9 | 9.44 | A | Raman and infrared | 15.9 | F 96%; bends GeF₆ groups |
| 87 | 316.3 | 9.48 | A | Raman and infrared | 19.5 | F 88%; bends GeF₆ groups |
| 88 | 318.7 | 9.55 | A | Raman and infrared | 17.8 | F 91%; bends GeF₆ groups |
| 89 | 319.9 | 9.59 | A | Raman and infrared | 25.4 | F 89%; bends GeF₆ groups |
| 90 | 322.4 | 9.66 | A | Raman and infrared | 18.4 | F 90%; bends GeF₆ groups |
| 91 | 325.4 | 9.75 | A | Raman and infrared | 15.9 | F 90%; bends GeF₆ groups |
| 92 | 328.0 | 9.83 | A | Raman and infrared | 19.0 | F 88%; bends GeF₆ groups |
| 93 | 328.9 | 9.86 | A | Raman and infrared | 18.3 | F 91%; bends GeF₆ groups |
| 94 | 331.9 | 9.95 | A | Raman and infrared | 20.9 | F 87%; bends GeF₆ groups |
| 95 | 333.3 | 9.99 | A | Raman and infrared | 23.0 | F 76%, Ge 21%; bends GeF₆ groups |
| 96 | 336.7 | 10.09 | A | Raman and infrared | 18.7 | F 68%, Ge 30%; bends GeF₆ groups |
| 97 | 340.8 | 10.22 | A | Raman and infrared | 21.5 | F 72%, Ge 26%; bends GeF₆ groups |
| 98 | 343.9 | 10.31 | A | Raman and infrared | 18.2 | F 72%, Ge 26%; bends GeF₆ groups |
| 99 | 346.9 | 10.40 | A | Raman and infrared | 16.0 | F 70%, Ge 27%; bends GeF₆ groups |
| 100 | 348.8 | 10.46 | A | Raman and infrared | 23.6 | F 79%, Ge 19%; bends GeF₆ groups |
| 101 | 350.3 | 10.50 | A | Raman and infrared | 19.2 | F 67%, Ge 30%; bends GeF₆ groups |
| 102 | 352.5 | 10.57 | A | Raman and infrared | 20.8 | F 78%, Ge 20%; bends GeF₆ groups |
| 103 | 356.4 | 10.68 | A | Raman and infrared | 17.3 | F 68%, Ge 26%; bends GeF₆ groups |
| 104 | 360.3 | 10.80 | A | Raman and infrared | 16.7 | F 74%, Ge 23%; bends GeF₆ groups |
| 105 | 363.1 | 10.89 | A | Raman and infrared | 12.8 | F 84%; stretches Yb–F |
| 106 | 365.9 | 10.97 | A | Raman and infrared | 20.0 | F 78%, Ge 19%; bends GeF₆ groups |
| 107 | 369.7 | 11.08 | A | Raman and infrared | 8.3 | F 77%, Ge 20% |
| 108 | 374.2 | 11.22 | A | Raman and infrared | 26.5 | F 73%, Ge 22%; bends GeF₆ groups |
| 109 | 382.6 | 11.47 | A | Raman and infrared | 23.9 | F 76%, Ge 20%; bends GeF₆ groups |
| 110 | 387.2 | 11.61 | A | Raman and infrared | 28.6 | F 70%, Ge 24%; bends GeF₆ groups |
| 111 | 391.5 | 11.74 | A | Raman and infrared | 6.1 | F 95%; stretches Yb–F |
| 112 | 395.6 | 11.86 | A | Raman and infrared | 9.6 | F 92%; stretches Yb–F |
| 113 | 399.8 | 11.99 | A | Raman and infrared | 9.9 | F 93%; stretches Yb–F |
| 114 | 412.0 | 12.35 | A | Raman and infrared | 8.6 | F 93%; stretches Yb–F |
| 115 | 416.3 | 12.48 | A | Raman and infrared | 10.1 | F 95%; stretches Yb–F |
| 116 | 418.7 | 12.55 | A | Raman and infrared | 7.6 | F 93%; stretches Yb–F |
| 117 | 422.8 | 12.68 | A | Raman and infrared | 12.2 | F 93%; stretches Yb–F |
| 118 | 427.3 | 12.81 | A | Raman and infrared | 8.7 | F 97%; stretches Yb–F |
| 119 | 451.5 | 13.54 | A | Raman and infrared | 13.7 | F 97%; stretches Ge–F out of phase |
| 120 | 459.2 | 13.77 | A | Raman and infrared | 16.9 | F 96%; stretches Ge–F out of phase |
| 121 | 465.2 | 13.95 | A | Raman and infrared | 7.8 | F 99%; stretches Ge–F out of phase |
| 122 | 475.5 | 14.26 | A | Raman and infrared | 10.4 | F 93%; stretches Ge–F out of phase |
| 123 | 482.8 | 14.47 | A | Raman and infrared | 13.7 | F 98%; stretches Ge–F out of phase |
| 124 | 488.3 | 14.64 | A | Raman and infrared | 15.2 | F 99%; stretches Ge–F out of phase |
| 125 | 496.4 | 14.88 | A | Raman and infrared | 6.7 | F 89%; stretches Ge–F |
| 126 | 514.5 | 15.42 | A | Raman and infrared | 15.8 | F 93%; stretches Ge–F |
| 127 | 526.4 | 15.78 | A | Raman and infrared | 18.4 | F 93%; stretches Ge–F |
| 128 | 528.7 | 15.85 | A | Raman and infrared | 16.0 | F 93%; stretches Ge–F |
| 129 | 549.7 | 16.48 | A | Raman and infrared | 14.9 | F 92%; stretches Ge–F out of phase |
| 130 | 552.2 | 16.55 | A | Raman and infrared | 13.7 | F 90%; stretches Ge–F out of phase |
| 131 | 560.1 | 16.79 | A | Raman and infrared | 6.9 | F 81%, Ge 19%; stretches Ge–F out of phase |
| 132 | 561.6 | 16.84 | A | Raman and infrared | 7.7 | F 83%, Ge 17%; stretches Ge–F out of phase |
| 133 | 567.6 | 17.02 | A | Raman and infrared | 12.3 | F 89%; stretches Ge–F out of phase |
| 134 | 574.0 | 17.21 | A | Raman and infrared | 14.6 | F 87%; stretches Ge–F |
| 135 | 584.7 | 17.53 | A | Raman and infrared | 8.0 | F 80%, Ge 20%; stretches Ge–F out of phase |
| 136 | 594.2 | 17.81 | A | Raman and infrared | 4.2 | F 78%, Ge 22%; stretches Ge–F out of phase |
| 137 | 606.7 | 18.19 | A | Raman and infrared | 11.7 | F 83%, Ge 17%; stretches Ge–F out of phase |
| 138 | 613.0 | 18.38 | A | Raman and infrared | 5.2 | F 75%, Ge 25%; stretches Ge–F out of phase |
| 139 | 614.8 | 18.43 | A | Raman and infrared | 14.3 | F 78%, Ge 22%; stretches Ge–F out of phase |
| 140 | 630.1 | 18.89 | A | Raman and infrared | 11.8 | F 79%, Ge 21%; stretches Ge–F out of phase |
| 141 | 635.2 | 19.04 | A | Raman and infrared | 9.3 | F 79%, Ge 20%; stretches Ge–F out of phase |
| 142 | 645.1 | 19.34 | A | Raman and infrared | 8.4 | F 78%, Ge 22%; stretches Ge–F out of phase |
| 143 | 650.6 | 19.51 | A | Raman and infrared | 3.7 | F 76%, Ge 24%; stretches Ge–F out of phase |
| 144 | 652.7 | 19.57 | A | Raman and infrared | 9.1 | F 97%; stretches Ge–F |
| 145 | 658.6 | 19.74 | A | Raman and infrared | 9.3 | F 98%; stretches Ge–F symmetrically |
| 146 | 666.5 | 19.98 | A | Raman and infrared | 10.1 | F 97%; stretches Ge–F |
| 147 | 672.4 | 20.16 | A | Raman and infrared | 7.9 | F 97%; stretches Ge–F |

The eigenvectors of the lowest and highest modes follow, weighted by mass and of unit length, with one partner of any degenerate set:

| Atom | 37 cm⁻¹ (A) | 43 cm⁻¹ (A) | 45 cm⁻¹ (A) | 667 cm⁻¹ (A) | 672 cm⁻¹ (A) |
| --- | --- | --- | --- | --- | --- |
| F1 | -0.043 -0.054 0.058 | -0.040 0.034 -0.042 | -0.005 -0.035 -0.026 | -0.014 -0.040 0.321 | 0.002 0.016 -0.145 |
| F2 | -0.037 -0.002 -0.045 | -0.070 -0.077 0.062 | 0.037 -0.141 0.133 | 0.016 0.016 0.038 | -0.011 -0.021 -0.039 |
| F3 | -0.067 -0.088 0.068 | 0.033 -0.016 -0.009 | 0.035 -0.041 -0.049 | -0.043 -0.195 -0.040 | 0.019 0.081 0.017 |
| F4 | 0.007 -0.029 0.025 | -0.041 -0.034 -0.056 | -0.057 0.010 0.027 | -0.032 -0.011 0.039 | 0.017 0.007 -0.023 |
| F5 | -0.095 -0.068 -0.050 | 0.000 0.006 0.015 | 0.064 -0.082 0.074 | 0.030 0.106 0.014 | -0.017 -0.064 -0.009 |
| F6 | 0.043 -0.017 -0.017 | 0.052 -0.029 0.072 | 0.013 0.119 -0.042 | 0.013 -0.003 -0.009 | 0.002 0.005 0.017 |
| F7 | -0.063 -0.103 0.061 | 0.004 -0.008 -0.087 | 0.053 -0.033 -0.068 | -0.337 0.000 -0.021 | 0.147 -0.001 0.009 |
| F8 | 0.094 0.039 -0.033 | -0.125 -0.142 0.022 | -0.217 0.084 0.204 | 0.003 -0.001 -0.003 | -0.003 -0.011 0.002 |
| F9 | 0.055 0.065 -0.015 | 0.123 0.122 -0.018 | 0.014 -0.020 -0.021 | -0.090 0.019 -0.256 | -0.117 0.024 -0.337 |
| F10 | 0.022 -0.007 0.022 | -0.110 -0.162 0.116 | -0.016 0.063 -0.080 | -0.018 0.016 0.009 | -0.035 0.017 0.007 |
| F11 | 0.046 0.066 -0.012 | 0.060 0.048 0.081 | 0.030 -0.008 -0.032 | 0.086 0.004 -0.017 | 0.166 0.014 -0.032 |
| F12 | -0.060 -0.070 0.057 | 0.010 -0.033 -0.054 | 0.080 -0.030 -0.039 | -0.010 0.026 -0.165 | 0.003 -0.009 0.056 |
| F13 | 0.010 0.079 0.034 | 0.008 0.061 -0.055 | 0.028 0.022 0.070 | 0.006 -0.089 -0.010 | 0.009 0.188 0.022 |
| F14 | 0.029 0.057 0.026 | -0.039 -0.055 -0.039 | -0.067 0.003 0.003 | -0.017 0.002 -0.021 | 0.015 -0.001 0.023 |
| F15 | -0.135 -0.153 0.010 | 0.010 0.022 -0.001 | 0.079 -0.050 -0.002 | -0.019 0.017 -0.013 | -0.001 0.004 0.002 |
| F16 | -0.074 -0.078 -0.084 | 0.006 0.023 -0.005 | 0.050 -0.074 0.073 | 0.058 0.005 0.000 | -0.053 -0.004 0.007 |
| F17 | 0.028 0.079 -0.012 | 0.015 0.055 -0.053 | 0.014 0.016 0.098 | 0.084 0.002 0.014 | -0.120 -0.009 -0.017 |
| F18 | 0.041 0.070 0.020 | 0.023 0.065 -0.058 | 0.016 -0.005 -0.029 | 0.004 -0.117 -0.015 | 0.003 -0.260 -0.018 |
| F19 | 0.046 0.087 -0.019 | 0.022 0.053 -0.047 | 0.034 0.011 -0.008 | -0.298 0.008 0.110 | -0.510 0.020 0.179 |
| F20 | -0.005 -0.035 -0.018 | 0.065 0.025 0.052 | -0.016 -0.091 0.024 | 0.018 -0.021 0.049 | -0.005 0.018 -0.139 |
| F21 | 0.002 -0.041 -0.006 | 0.054 0.012 0.016 | -0.038 -0.062 -0.012 | -0.012 0.019 0.027 | -0.002 0.000 -0.007 |
| F22 | -0.069 -0.092 0.005 | 0.023 -0.009 0.062 | 0.025 -0.061 0.024 | -0.014 -0.158 -0.029 | 0.008 0.092 0.023 |
| F23 | 0.062 0.078 -0.011 | 0.050 0.124 0.007 | 0.025 -0.007 -0.018 | 0.010 -0.012 0.003 | 0.006 -0.003 -0.010 |
| F24 | -0.072 -0.080 0.040 | -0.011 -0.001 -0.046 | 0.065 -0.049 -0.040 | 0.022 0.272 0.036 | -0.009 -0.116 -0.014 |
| F25 | 0.026 0.097 0.005 | 0.020 0.096 -0.092 | 0.020 0.019 -0.018 | -0.140 0.008 -0.011 | 0.177 -0.019 0.011 |
| F26 | -0.070 -0.117 0.024 | 0.011 -0.021 0.080 | 0.036 -0.034 -0.033 | -0.108 0.013 0.010 | 0.074 -0.010 -0.005 |
| F27 | 0.006 0.012 -0.023 | -0.043 -0.025 -0.051 | -0.086 0.063 0.054 | -0.005 -0.012 0.007 | -0.004 -0.023 0.007 |
| F28 | 0.023 0.065 -0.004 | -0.011 -0.067 0.010 | -0.050 0.012 0.008 | 0.007 -0.004 -0.008 | 0.000 -0.001 0.018 |
| F29 | 0.025 -0.005 -0.028 | -0.035 -0.014 -0.061 | -0.081 0.059 0.007 | 0.001 0.004 0.001 | 0.007 0.014 -0.001 |
| F30 | 0.013 0.020 -0.019 | 0.038 0.058 -0.059 | 0.079 -0.033 0.037 | 0.030 0.037 -0.221 | -0.031 -0.041 0.205 |
| F31 | -0.123 -0.081 -0.020 | -0.039 -0.035 0.043 | 0.088 -0.062 0.032 | -0.002 0.028 -0.069 | -0.003 -0.002 -0.005 |
| F32 | 0.050 0.073 -0.002 | 0.042 0.059 0.074 | 0.026 -0.010 -0.013 | 0.028 0.134 0.015 | 0.055 0.258 0.021 |
| F33 | 0.045 -0.015 0.071 | -0.042 -0.025 -0.032 | -0.160 0.199 -0.060 | 0.015 0.000 0.005 | -0.004 -0.003 -0.001 |
| F34 | -0.013 -0.048 0.005 | 0.001 -0.036 0.038 | 0.032 0.028 -0.068 | 0.007 -0.001 0.019 | 0.007 -0.007 -0.008 |
| F35 | -0.060 -0.090 0.031 | 0.002 0.018 -0.005 | 0.040 -0.066 0.041 | 0.458 -0.064 -0.014 | -0.174 0.025 0.007 |
| F36 | 0.045 0.066 -0.007 | -0.030 0.004 0.030 | 0.054 -0.040 -0.035 | 0.048 -0.014 0.106 | 0.110 -0.026 0.268 |
| F37 | 0.047 0.087 -0.028 | 0.036 0.061 -0.049 | 0.010 0.035 -0.017 | 0.010 0.069 0.018 | -0.023 -0.122 -0.020 |
| F38 | 0.032 0.101 0.004 | -0.029 0.042 -0.074 | -0.044 0.075 0.036 | -0.002 0.000 0.016 | 0.012 0.007 -0.067 |
| Ge1 | -0.119 -0.174 0.103 | 0.008 -0.005 -0.097 | 0.095 -0.098 -0.062 | -0.055 -0.005 -0.053 | 0.011 0.003 0.028 |
| Ge2 | 0.044 0.094 -0.170 | -0.200 -0.337 0.251 | -0.037 0.004 0.123 | 0.000 -0.007 -0.009 | 0.012 0.013 0.015 |
| Ge3 | 0.096 0.148 -0.022 | 0.079 0.127 0.017 | 0.057 -0.014 -0.054 | 0.110 -0.015 0.020 | 0.148 -0.010 -0.033 |
| Ge4 | -0.149 -0.157 -0.053 | 0.019 -0.015 0.113 | 0.089 -0.131 0.049 | 0.017 0.015 0.012 | 0.000 -0.024 0.050 |
| Ge5 | 0.056 0.169 -0.004 | 0.035 0.131 -0.121 | 0.030 0.051 0.084 | 0.002 -0.013 0.088 | -0.009 -0.004 -0.066 |
| Ge6 | 0.112 0.090 -0.002 | -0.089 -0.323 -0.015 | -0.337 0.286 0.050 | -0.010 0.001 0.002 | 0.003 0.004 -0.003 |
| La1 | 0.127 0.222 -0.119 | 0.102 0.225 0.179 | 0.085 0.042 -0.048 | -0.009 -0.001 -0.001 | 0.006 -0.012 0.000 |
| La2 | -0.154 -0.231 -0.016 | -0.014 -0.027 -0.072 | 0.100 -0.163 0.133 | 0.004 0.014 0.009 | 0.001 -0.008 -0.005 |
| Yb1 | 0.117 -0.014 -0.045 | 0.002 -0.118 0.124 | -0.066 0.089 -0.140 | 0.006 0.000 0.003 | 0.010 0.001 0.013 |
| Yb2 | 0.112 0.244 0.080 | 0.053 0.200 -0.174 | 0.044 0.005 -0.084 | 0.000 -0.005 -0.020 | -0.011 0.010 0.006 |
| Yb3 | 0.046 0.021 0.126 | -0.102 -0.066 -0.170 | -0.274 0.190 0.074 | 0.016 0.000 0.004 | -0.010 0.002 0.003 |
| Yb4 | -0.214 -0.311 0.018 | 0.049 0.015 0.099 | 0.127 -0.169 -0.126 | 0.009 -0.011 -0.012 | -0.008 0.005 -0.012 |

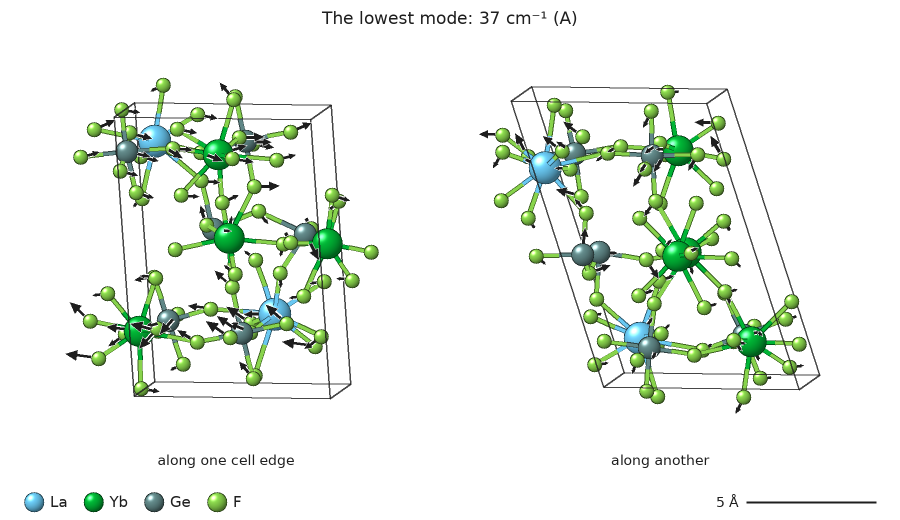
The lowest mode of polymorph F2 of LaYb2Ge3F19, at 37 cm⁻¹ (A). Its kinetic energy and motion: F 36%, Yb 26%, Ge 23%. The arrows give the atoms' displacements, much enlarged and seen along two edges of the cell. Those under 15% of the largest are left out.

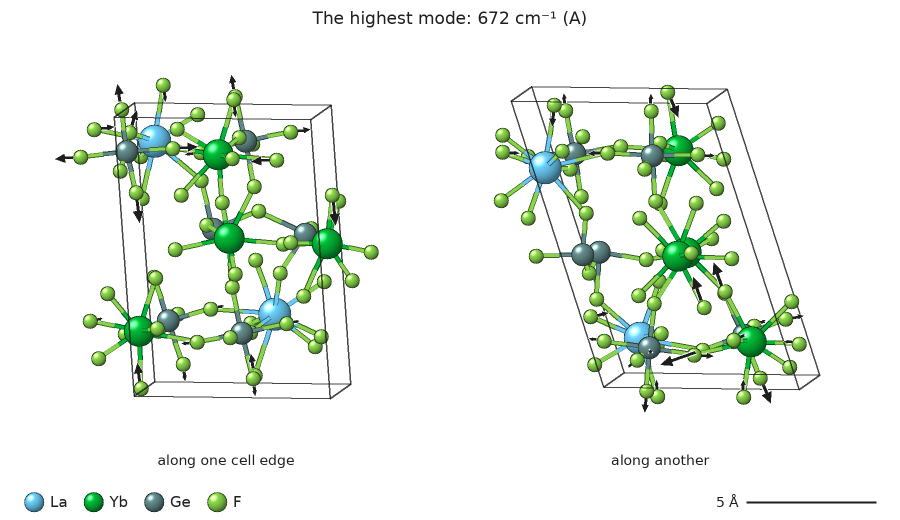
The highest mode of polymorph F2 of LaYb2Ge3F19, at 672 cm⁻¹ (A). Its kinetic energy and motion: F 97%; stretches Ge–F. The arrows give the atoms' displacements, much enlarged and seen along two edges of the cell. Those under 15% of the largest are left out.

### Convergence and error bars

To test the settings, a mode was frozen in, by 0.03 Å for the atom that moves most, in both senses. The table has its normal coordinate Q in Å √amu, and the returned forces projected on it, in eV/(Å √amu). The frequency is 521.47 times the root of (F₋ − F₊)/2Q.

| Mode | k-mesh | Cutoff (eV) | Q | F₊ | F₋ | cm⁻¹ |
| --- | --- | --- | --- | --- | --- | --- |
| 122 cm⁻¹ (A) | 4×4×3 | 500 | 0.63723 | -0.034585 | 0.035101 | 121.94 |
| 122 cm⁻¹ (A) | 6×6×4 | 500 | 0.63723 | -0.034585 | 0.035099 | 121.94 |
| 122 cm⁻¹ (A) | 4×4×3 | 650 | 0.63723 | -0.034484 | 0.035268 | 122.00 |
| 672 cm⁻¹ (A) | 4×4×3 | 500 | 0.24187 | -0.385893 | 0.419504 | 672.87 |
| 672 cm⁻¹ (A) | 6×6×4 | 500 | 0.24187 | -0.385890 | 0.419508 | 672.87 |
| 672 cm⁻¹ (A) | 4×4×3 | 650 | 0.24187 | -0.387534 | 0.416934 | 672.48 |

So the mode at 122 cm⁻¹ (A) moves by 0.00 for the finer mesh, 0.06 for the higher cutoff, 0.12 for freezing the mode in place of single atoms and 1.07 for the noise in the force constants, which add in quadrature to ±1.1 cm⁻¹.

So the mode at 672 cm⁻¹ (A) moves by 0.00 for the finer mesh, 0.39 for the higher cutoff, 0.44 for freezing the mode in place of single atoms and 0.16 for the noise in the force constants, which add in quadrature to ±0.7 cm⁻¹.

The error bars are numerical, and rounded up. They leave out the functional's own error, which is usually the larger, and all effects of temperature.

### Against the learned potential

The search for structures calculated the same modes in its learned interatomic potential, which is neither PET-MAD nor PET-OMat, and returned the frequencies in the last column.

| Place | DFT (cm⁻¹) | Potential (cm⁻¹) |
| --- | --- | --- |
| 1 | 37 | 35 |
| 2 | 43 | 42 |
| 3 | 45 | 46 |
| 4 | 52 | 53 |
| 5 | 58 | 58 |
| 6 | 59 | 59 |
| 7 | 63 | 64 |
| 8 | 66 | 67 |
| 9 | 72 | 72 |
| 10 | 72 | 75 |
| 11 | 76 | 77 |
| 12 | 78 | 81 |
| 13 | 80 | 82 |
| 14 | 85 | 86 |
| 15 | 91 | 88 |
| 16 | 95 | 95 |
| 17 | 98 | 98 |
| 18 | 101 | 101 |
| 19 | 103 | 105 |
| 20 | 105 | 106 |
| 21 | 108 | 109 |
| 22 | 111 | 112 |
| 23 | 113 | 113 |
| 24 | 117 | 115 |
| 25 | 118 | 118 |
| 26 | 118 | 119 |
| 27 | 122 | 121 |
| 28 | 125 | 126 |
| 29 | 130 | 129 |
| 30 | 133 | 133 |
| 31 | 137 | 138 |
| 32 | 138 | 140 |
| 33 | 141 | 141 |
| 34 | 143 | 143 |
| 35 | 144 | 146 |
| 36 | 145 | 147 |
| 37 | 146 | 148 |
| 38 | 150 | 150 |
| 39 | 151 | 151 |
| 40 | 155 | 155 |
| 41 | 156 | 159 |
| 42 | 159 | 161 |
| 43 | 162 | 162 |
| 44 | 164 | 165 |
| 45 | 165 | 166 |
| 46 | 167 | 168 |
| 47 | 170 | 172 |
| 48 | 172 | 176 |
| 49 | 176 | 178 |
| 50 | 178 | 179 |
| 51 | 184 | 185 |
| 52 | 186 | 186 |
| 53 | 189 | 190 |
| 54 | 191 | 192 |
| 55 | 194 | 197 |
| 56 | 200 | 202 |
| 57 | 204 | 205 |
| 58 | 208 | 206 |
| 59 | 213 | 213 |
| 60 | 215 | 218 |
| 61 | 218 | 222 |
| 62 | 219 | 223 |
| 63 | 223 | 227 |
| 64 | 224 | 227 |
| 65 | 228 | 230 |
| 66 | 230 | 232 |
| 67 | 231 | 233 |
| 68 | 232 | 236 |
| 69 | 238 | 241 |
| 70 | 243 | 245 |
| 71 | 246 | 248 |
| 72 | 248 | 251 |
| 73 | 254 | 255 |
| 74 | 256 | 260 |
| 75 | 259 | 261 |
| 76 | 262 | 265 |
| 77 | 274 | 277 |
| 78 | 287 | 287 |
| 79 | 293 | 292 |
| 80 | 294 | 294 |
| 81 | 297 | 301 |
| 82 | 300 | 305 |
| 83 | 307 | 314 |
| 84 | 310 | 317 |
| 85 | 311 | 318 |
| 86 | 315 | 323 |
| 87 | 316 | 326 |
| 88 | 319 | 327 |
| 89 | 320 | 330 |
| 90 | 322 | 331 |
| 91 | 325 | 333 |
| 92 | 328 | 336 |
| 93 | 329 | 337 |
| 94 | 332 | 341 |
| 95 | 333 | 343 |
| 96 | 337 | 347 |
| 97 | 341 | 349 |
| 98 | 344 | 355 |
| 99 | 347 | 356 |
| 100 | 349 | 358 |
| 101 | 350 | 360 |
| 102 | 352 | 362 |
| 103 | 356 | 365 |
| 104 | 360 | 369 |
| 105 | 363 | 372 |
| 106 | 366 | 374 |
| 107 | 370 | 379 |
| 108 | 374 | 385 |
| 109 | 383 | 390 |
| 110 | 387 | 394 |
| 111 | 391 | 398 |
| 112 | 396 | 400 |
| 113 | 400 | 405 |
| 114 | 412 | 415 |
| 115 | 416 | 421 |
| 116 | 419 | 426 |
| 117 | 423 | 430 |
| 118 | 427 | 434 |
| 119 | 451 | 456 |
| 120 | 459 | 465 |
| 121 | 465 | 470 |
| 122 | 476 | 488 |
| 123 | 483 | 494 |
| 124 | 488 | 499 |
| 125 | 496 | 508 |
| 126 | 514 | 523 |
| 127 | 526 | 536 |
| 128 | 529 | 544 |
| 129 | 550 | 560 |
| 130 | 552 | 563 |
| 131 | 560 | 572 |
| 132 | 562 | 574 |
| 133 | 568 | 578 |
| 134 | 574 | 589 |
| 135 | 585 | 599 |
| 136 | 594 | 613 |
| 137 | 607 | 623 |
| 138 | 613 | 630 |
| 139 | 615 | 633 |
| 140 | 630 | 649 |
| 141 | 635 | 651 |
| 142 | 645 | 663 |
| 143 | 651 | 670 |
| 144 | 653 | 673 |
| 145 | 659 | 680 |
| 146 | 667 | 689 |
| 147 | 672 | 694 |

Paired in order of frequency, the learned potential's 147 optical modes differ from DFT's by 8 cm⁻¹ in root mean square, and by 22 at most. Above 100 cm⁻¹ the potential is 1.5% higher at the median. Its lowest is 35 cm⁻¹ and its highest 694. Each method is on its own relaxed cell.

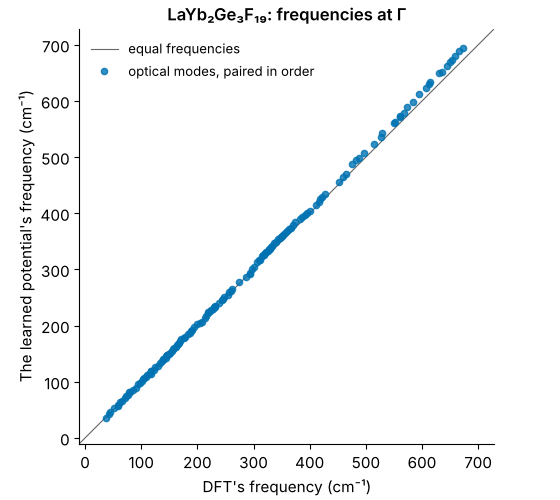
The optical frequencies at Γ of polymorph F2 of LaYb2Ge3F19, in the learned potential against DFT, paired in order of frequency and not by symmetry. An imaginary frequency is drawn as negative.

```
Our DFT code, r²SCAN+rVV10+U with spin, the search for a lower electronic state: 50 atoms (P1 at rest), 3×2×2 k-points, 500 eV, 80 s on one NVIDIA GB200 GPU
Our DFT code, r²SCAN+rVV10+U with spin, a relaxation of the cell and the atoms: 50 atoms (P1 at rest), 4×4×3 k-points, 500 eV, 5.0 min on one NVIDIA GB200 GPU
Our DFT code, r²SCAN+rVV10+U with spin, the forces and stress at rest: 50 atoms (P1 at rest), 4×4×3 k-points, 500 eV, 26 s on one NVIDIA GB200 GPU
Our DFT code, r²SCAN+rVV10+U with spin, the forces of a displaced cell: 50 atoms (P1 at rest), 4×4×3 k-points, 500 eV, 27 s (median of 300 runs) on one NVIDIA GB200 GPU
Our DFT code, r²SCAN+rVV10+U with spin, the forces of a frozen mode: 50 atoms (P1 at rest), 4×4×3 k-points, 500 eV, 92 s (median of 4 runs) on one NVIDIA GB200 GPU
Our DFT code, r²SCAN+rVV10+U with spin, the forces of a frozen mode: 50 atoms (P1 at rest), 6×6×4 k-points, 500 eV, 3.8 min (median of 4 runs) on one NVIDIA GB200 GPU
Our DFT code, r²SCAN+rVV10+U with spin, the forces of a frozen mode: 50 atoms (P1 at rest), 4×4×3 k-points, 650 eV, 122 s (median of 4 runs) on one NVIDIA GB200 GPU
```

### Limits

Only Γ was calculated, so these modes say nothing of distortions that enlarge the cell. They are harmonic, at 0 K.

## Permittivity and Born charges: polymorph F2 of LaYb2Ge3F19

The state of this polymorph that was run is F2-1.

### The electrons' response

A steady field polarises the electrons while the nuclei stay where they are. Density-functional perturbation theory gives that response, local fields included, here in HSE06 in our DFT code, starting from a mesh of 2×2×2 k-points. The cell is the one that was relaxed for the vibrations, in r²SCAN+rVV10 with a Hubbard U of 3.33 eV on Yb, and the axes are its Cartesian ones. The gap in this run is 3.77 eV.

It printed the following, with the sites numbered from 0 in the order F1, F2, F3, F4, F5, F6, F7, F8, F9, F10, F11, F12, F13, F14, F15, F16, F17, F18, F19, F20, F21, F22, F23, F24, F25, F26, F27, F28, F29, F30, F31, F32, F33, F34, F35, F36, F37, F38, Ge1, Ge2, Ge3, Ge4, Ge5, Ge6, La1, La2, Yb1, Yb2, Yb3, Yb4.

```
  ε∞ (high-frequency dielectric tensor):
        2.278202    -0.019420     0.005365
       -0.019429     2.298155    -0.011162
        0.005336    -0.011162     2.259778
  Born effective charges Z* (e; rows j = field, columns β = displacement):
    site 0:
        -0.68057    0.00974    0.04236
         0.00003   -0.69997   -0.08119
         0.09691   -0.01758   -2.12975
    site 1:
        -0.77628   -0.12393   -0.34296
        -0.22241   -1.00333   -0.53568
        -0.51748   -0.57164   -1.65289
    site 2:
        -0.84039   -0.33957    0.00501
        -0.30449   -1.70008   -0.08307
        -0.00168   -0.09467   -0.70155
    site 3:
        -1.43583   -0.17572    0.56689
        -0.17672   -0.86000    0.37516
         0.57646    0.36731   -1.55115
    site 4:
        -0.85083   -0.39849    0.04274
        -0.30167   -1.60726    0.02006
         0.05691    0.07040   -0.76600
    site 5:
        -1.19346    0.12064    0.59651
         0.17043   -0.82039   -0.31125
         0.57714   -0.22971   -1.88032
    site 6:
        -1.72803   -0.17891   -0.09943
        -0.27028   -0.78190   -0.06181
        -0.15694   -0.05825   -0.71046
    site 7:
        -0.45303   -0.02386   -0.00834
        -0.40218   -2.72384   -0.14442
         0.08040    0.29725   -0.68141
    site 8:
        -0.95878    0.03880   -0.43086
         0.02940   -0.68784   -0.01695
        -0.44729    0.02388   -1.59689
    site 9:
        -2.33933    0.25911   -0.07280
         0.49787   -0.68771   -0.00905
         0.06225   -0.03546   -0.52940
    site 10:
        -1.72627   -0.14735    0.05117
        -0.19842   -0.76638   -0.11270
         0.11818   -0.08210   -0.89017
    site 11:
        -0.83085   -0.00490   -0.17974
         0.00228   -0.70317    0.12270
        -0.20789    0.13134   -1.70388
    site 12:
        -0.65925   -0.01536    0.00491
         0.00870   -2.14185   -0.02589
         0.01547    0.02703   -0.71876
    site 13:
        -1.42542    0.09093   -0.61830
         0.07933   -0.66345    0.07775
        -0.61334    0.01465   -1.65466
    site 14:
        -1.15983    0.53920   -0.03319
         0.52624   -1.36517    0.05959
        -0.05368    0.06127   -1.06938
    site 15:
        -1.78914   -0.14167   -0.02421
        -0.13595   -0.77114    0.00344
         0.02886    0.03101   -0.70095
    site 16:
        -1.82117   -0.14256   -0.08805
        -0.19283   -0.73661   -0.02064
        -0.15355   -0.01910   -0.71603
    site 17:
        -0.69600    0.00973    0.01587
        -0.01832   -2.04194   -0.04384
        -0.00488   -0.02622   -0.69251
    site 18:
        -1.83863    0.15314    0.08690
         0.22367   -0.69514    0.01728
         0.07877    0.02274   -0.73749
    site 19:
        -0.73981   -0.00165   -0.23306
         0.01110   -0.72300    0.15429
        -0.34530    0.11741   -2.06060
    site 20:
        -1.00284    0.38040    0.02865
         0.38840   -1.17021   -0.18389
         0.02644   -0.18476   -1.47964
    site 21:
        -0.69946    0.00308   -0.05255
        -0.07646   -2.00907   -0.13429
        -0.08220   -0.16297   -0.79834
    site 22:
        -1.27621    0.70004    0.04668
         0.64928   -1.47586    0.04045
         0.05063   -0.01718   -0.97408
    site 23:
        -0.69392   -0.02054   -0.01857
        -0.05367   -1.98866   -0.03073
         0.00134   -0.02903   -0.72342
    site 24:
        -1.95085    0.18079    0.03168
         0.24349   -0.71148   -0.03709
         0.03506   -0.01464   -0.71363
    site 25:
        -2.08406    0.25422    0.07530
         0.23021   -0.72966    0.01035
         0.05040    0.00879   -0.69298
    site 26:
        -0.92059   -0.19743    0.03751
        -0.20895   -2.10894   -0.08660
         0.02402   -0.05038   -0.69465
    site 27:
        -0.74412    0.18509    0.24702
         0.16404   -0.87084    0.45636
         0.13859    0.21791   -2.08382
    site 28:
        -1.09806   -0.20293    0.01868
        -0.20259   -2.00867    0.04880
         0.04355    0.04249   -0.69454
    site 29:
        -0.68335   -0.01691    0.13613
        -0.00176   -0.72289   -0.08640
         0.12369   -0.03371   -1.92275
    site 30:
        -0.69694   -0.00798   -0.12649
         0.02748   -1.03466    0.50924
        -0.12279    0.38823   -1.50250
    site 31:
        -0.86515   -0.35444   -0.00922
        -0.32974   -1.75107    0.00775
         0.00921    0.00961   -0.66106
    site 32:
        -2.40777   -0.26347   -0.17562
        -0.05079   -0.67969    0.00433
         0.01332    0.02545   -0.55610
    site 33:
        -0.98881    0.20987   -0.12761
         0.20971   -0.89837   -0.07530
        -0.08176   -0.02908   -1.72265
    site 34:
        -1.93822    0.23907    0.08214
         0.29379   -0.72610   -0.05747
         0.15934   -0.04047   -0.72818
    site 35:
        -0.79850   -0.01095   -0.31534
         0.02238   -0.66835    0.11691
        -0.34565    0.06751   -1.96714
    site 36:
        -0.86249   -0.37045    0.01497
        -0.33058   -1.74472   -0.08199
         0.01650   -0.08507   -0.71960
    site 37:
        -0.83836    0.03802    0.25965
         0.04155   -0.73670   -0.00581
         0.26429   -0.02750   -1.58584
    site 38:
         3.90745   -0.00751    0.04134
         0.08402    3.89266    0.20725
        -0.08111   -0.11342    4.05758
    site 39:
         2.49822    0.15519    0.19846
         0.06101    2.69576   -0.18626
         0.09521   -0.09331    2.28827
    site 40:
         3.96707    0.09921    0.00530
         0.01267    3.96499    0.07649
         0.14317   -0.09212    3.88756
    site 41:
         4.01354    0.04856    0.04535
         0.07745    3.93634   -0.02992
         0.06734   -0.21892    3.91947
    site 42:
         3.96353    0.15450    0.01985
        -0.02117    3.91401    0.26952
        -0.05497   -0.10788    3.92714
    site 43:
         2.58020   -0.09427    0.14879
         0.01649    2.41435    0.23814
         0.05660   -0.04337    2.37403
    site 44:
         4.00905   -0.24392   -0.01292
        -0.23537    4.16711    0.02952
         0.15339    0.12548    4.02492
    site 45:
         4.11378   -0.01649   -0.05223
        -0.01169    4.12676   -0.28039
         0.11582   -0.03693    4.03451
    site 46:
         3.72980   -0.11670    0.01441
         0.11504    3.78506    0.20472
        -0.02902    0.17144    3.72203
    site 47:
         3.98529   -0.25843    0.17390
        -0.09251    3.75852   -0.21086
         0.05184    0.23707    3.84699
    site 48:
         3.91543    0.22052   -0.13812
        -0.08260    3.75217   -0.07168
        -0.08526    0.00173    3.53372
    site 49:
         3.80925   -0.21344    0.12143
        -0.26487    3.80834   -0.04495
         0.05370    0.05547    3.74891
  Z* charge neutrality: 1.746e-4 e pre-enforcement
```

The principal values of the electronic permittivity ε∞ are 2.257, 2.266 and 2.313, with a mean of 2.279. Their square roots, 1.502, 1.505 and 1.521, are the refractive indices well below the gap and above the vibrations.

The log of the vibrations tells of the spins and the U.

With spin, this code has no perturbation theory for an electric field in r²SCAN, so that is in the hybrid HSE06, without a U, on the same structure and in the same spin order.

### Born charges

A Born charge Z*(αβ) is the dipole along α that appears for each Å that the atom moves along β, which is also the force along β in a field along α. The charges have to sum to zero over the cell. Our DFT code's raw ones missed that by 0.00017 e, which it took off itself. The printed tensors come to the following in e, for one atom of each site:

| Site | Atoms | Mean | Principal values of the symmetric part |
| --- | --- | --- | --- |
| F1 | 1 | -1.170 | -2.13 -0.70 -0.68 |
| F2 | 1 | -1.144 | -2.13 -0.72 -0.58 |
| F3 | 1 | -1.081 | -1.81 -0.75 -0.68 |
| F4 | 1 | -1.282 | -2.19 -0.97 -0.69 |
| F5 | 1 | -1.075 | -1.75 -0.78 -0.70 |
| F6 | 1 | -1.298 | -2.28 -0.86 -0.76 |
| F7 | 1 | -1.073 | -1.80 -0.75 -0.68 |
| F8 | 1 | -1.286 | -2.75 -0.68 -0.43 |
| F9 | 1 | -1.081 | -1.82 -0.75 -0.67 |
| F10 | 1 | -1.185 | -2.42 -0.61 -0.52 |
| F11 | 1 | -1.128 | -1.76 -0.94 -0.68 |
| F12 | 1 | -1.079 | -1.76 -0.80 -0.68 |
| F13 | 1 | -1.173 | -2.14 -0.72 -0.66 |
| F14 | 1 | -1.248 | -2.17 -0.92 -0.65 |
| F15 | 1 | -1.198 | -1.81 -1.06 -0.72 |
| F16 | 1 | -1.087 | -1.81 -0.76 -0.70 |
| F17 | 1 | -1.091 | -1.86 -0.71 -0.70 |
| F18 | 1 | -1.143 | -2.04 -0.70 -0.69 |
| F19 | 1 | -1.090 | -1.87 -0.75 -0.65 |
| F20 | 1 | -1.174 | -2.13 -0.72 -0.67 |
| F21 | 1 | -1.218 | -1.65 -1.33 -0.68 |
| F22 | 1 | -1.169 | -2.03 -0.81 -0.66 |
| F23 | 1 | -1.242 | -2.06 -0.98 -0.69 |
| F24 | 1 | -1.135 | -1.99 -0.72 -0.69 |
| F25 | 1 | -1.125 | -1.99 -0.72 -0.67 |
| F26 | 1 | -1.169 | -2.13 -0.71 -0.67 |
| F27 | 1 | -1.241 | -2.15 -0.90 -0.68 |
| F28 | 1 | -1.233 | -2.19 -0.97 -0.54 |
| F29 | 1 | -1.267 | -2.05 -1.06 -0.69 |
| F30 | 1 | -1.110 | -1.94 -0.72 -0.67 |
| F31 | 1 | -1.078 | -1.79 -0.79 -0.66 |
| F32 | 1 | -1.092 | -1.87 -0.75 -0.66 |
| F33 | 1 | -1.215 | -2.43 -0.67 -0.55 |
| F34 | 1 | -1.203 | -1.74 -1.15 -0.72 |
| F35 | 1 | -1.131 | -2.01 -0.72 -0.66 |
| F36 | 1 | -1.145 | -2.06 -0.72 -0.66 |
| F37 | 1 | -1.109 | -1.87 -0.77 -0.68 |
| F38 | 1 | -1.054 | -1.67 -0.78 -0.71 |
| Ge1 | 1 | 3.953 | 3.85 3.94 4.07 |
| Ge2 | 1 | 2.494 | 2.16 2.57 2.76 |
| Ge3 | 1 | 3.940 | 3.83 3.95 4.04 |
| Ge4 | 1 | 3.956 | 3.77 4.04 4.06 |
| Ge5 | 1 | 3.935 | 3.81 3.96 4.03 |
| Ge6 | 1 | 2.456 | 2.26 2.49 2.62 |
| La1 | 1 | 4.067 | 3.79 4.07 4.34 |
| La2 | 1 | 4.092 | 3.91 4.11 4.25 |
| Yb1 | 1 | 3.746 | 3.56 3.73 3.94 |
| Yb2 | 1 | 3.864 | 3.64 3.84 4.11 |
| Yb3 | 1 | 3.734 | 3.50 3.73 3.97 |
| Yb4 | 1 | 3.789 | 3.55 3.76 4.06 |

The mean Born charges are -1.16 on F (nominally -1), +3.46 on Ge (nominally +4), +4.08 on La (nominally +3) and +3.78 on Yb (nominally +2). A Born charge differs from the ion's own charge because electrons shift along the bonds as their lengths change. The nominal charges are only those assumed for the formula, and needn't be the ions' own.

### The lattice's part

In a slow field the ions move too, along the modes that were calculated for the vibrations at Γ. A mode with the mass-weighted eigenvector e has the dipole p(α) = Σ Z*(αβ) e(β)/√m, summed over the atoms, and adds 4π(e²/4πε₀) p(α) p(β)/(V ω²) to the permittivity, where e²/4πε₀ = 14.400 eV Å.

For the mode that adds most, at 122 cm⁻¹ (A), |p|² is 0.11037 e²/amu, ω² is 0.05479 eV/Å²/amu and V is 677.01 Å³. So it adds 4π × 14.400 × 0.11037/(677.01 × 0.05479) = 0.538 to the trace, or 0.179 to the mean. All the real modes that carry a dipole follow.

| cm⁻¹ | Symmetry | Dipole p (e/√amu) | Δε xx | yy | zz | yz | xz | xy | Mean |
| --- | --- | --- | --- | --- | --- | --- | --- | --- | --- |
| 36.7 | A | 0.0243 0.0554 -0.0345 | 0.032 | 0.166 | 0.064 | -0.103 | -0.045 | 0.073 | 0.087 |
| 42.8 | A | 0.0133 -0.0463 0.0539 | 0.007 | 0.085 | 0.115 | -0.099 | 0.028 | -0.024 | 0.069 |
| 44.7 | A | -0.0193 0.0249 -0.0435 | 0.014 | 0.023 | 0.069 | -0.039 | 0.031 | -0.018 | 0.035 |
| 52.0 | A | -0.0284 0.0282 -0.0383 | 0.022 | 0.021 | 0.039 | -0.029 | 0.029 | -0.022 | 0.027 |
| 57.9 | A | -0.0318 0.0109 -0.0154 | 0.022 | 0.003 | 0.005 | -0.004 | 0.011 | -0.008 | 0.010 |
| 59.1 | A | 0.0082 0.0189 0.0763 | 0.001 | 0.007 | 0.121 | 0.030 | 0.013 | 0.003 | 0.043 |
| 62.5 | A | -0.0404 0.0763 0.0217 | 0.030 | 0.108 | 0.009 | 0.031 | -0.016 | -0.057 | 0.049 |
| 65.9 | A | -0.0176 0.0396 0.0039 | 0.005 | 0.026 | 0.000 | 0.003 | -0.001 | -0.012 | 0.011 |
| 71.9 | A | -0.0921 0.0467 0.0022 | 0.119 | 0.031 | 0.000 | 0.001 | -0.003 | -0.061 | 0.050 |
| 72.3 | A | -0.0424 0.0245 0.0548 | 0.025 | 0.008 | 0.042 | 0.019 | -0.032 | -0.014 | 0.025 |
| 76.0 | A | -0.0340 -0.0171 0.0921 | 0.015 | 0.004 | 0.107 | -0.020 | -0.039 | 0.007 | 0.042 |
| 77.9 | A | -0.0260 0.0054 0.0078 | 0.008 | 0.000 | 0.001 | 0.001 | -0.002 | -0.002 | 0.003 |
| 80.4 | A | -0.0424 0.0526 0.0302 | 0.020 | 0.031 | 0.010 | 0.018 | -0.014 | -0.025 | 0.021 |
| 84.5 | A | -0.0313 -0.0389 0.1174 | 0.010 | 0.015 | 0.140 | -0.046 | -0.037 | 0.012 | 0.055 |
| 90.5 | A | -0.1150 0.0570 0.0693 | 0.117 | 0.029 | 0.043 | 0.035 | -0.071 | -0.058 | 0.063 |
| 95.0 | A | 0.0371 0.0915 0.0419 | 0.011 | 0.067 | 0.014 | 0.031 | 0.013 | 0.027 | 0.031 |
| 97.8 | A | 0.0617 -0.0112 -0.1185 | 0.029 | 0.001 | 0.107 | 0.010 | -0.056 | -0.005 | 0.046 |
| 100.6 | A | 0.0222 0.2113 -0.0968 | 0.004 | 0.320 | 0.067 | -0.147 | -0.015 | 0.034 | 0.130 |
| 102.7 | A | 0.0212 -0.0275 0.1085 | 0.003 | 0.005 | 0.081 | -0.021 | 0.016 | -0.004 | 0.030 |
| 105.0 | A | -0.2154 0.0808 0.1394 | 0.306 | 0.043 | 0.128 | 0.074 | -0.198 | -0.115 | 0.159 |
| 107.9 | A | 0.1141 -0.0733 0.1129 | 0.081 | 0.034 | 0.080 | -0.052 | 0.080 | -0.052 | 0.065 |
| 111.2 | A | -0.0770 -0.0999 0.1758 | 0.035 | 0.059 | 0.182 | -0.103 | -0.080 | 0.045 | 0.092 |
| 113.2 | A | 0.1048 -0.0955 0.0116 | 0.062 | 0.052 | 0.001 | -0.006 | 0.007 | -0.057 | 0.038 |
| 117.1 | A | -0.0592 0.0715 0.1088 | 0.019 | 0.027 | 0.063 | 0.041 | -0.034 | -0.022 | 0.036 |
| 117.9 | A | -0.1207 -0.0425 -0.0939 | 0.076 | 0.009 | 0.046 | 0.021 | 0.059 | 0.027 | 0.044 |
| 118.3 | A | -0.1115 0.1258 0.0396 | 0.064 | 0.082 | 0.008 | 0.026 | -0.023 | -0.073 | 0.052 |
| 122.1 | A | 0.0333 0.2079 -0.2570 | 0.005 | 0.211 | 0.322 | -0.261 | -0.042 | 0.034 | 0.179 |
| 124.6 | A | -0.0504 -0.1002 0.0032 | 0.012 | 0.047 | 0.000 | -0.001 | -0.001 | 0.024 | 0.020 |
| 129.9 | A | -0.0257 -0.0215 0.1248 | 0.003 | 0.002 | 0.067 | -0.012 | -0.014 | 0.002 | 0.024 |
| 132.9 | A | -0.1085 0.0709 -0.0188 | 0.048 | 0.021 | 0.001 | -0.005 | 0.008 | -0.032 | 0.024 |
| 137.1 | A | -0.0727 0.0421 0.1458 | 0.020 | 0.007 | 0.082 | 0.024 | -0.041 | -0.012 | 0.037 |
| 138.2 | A | -0.0127 0.0759 0.1276 | 0.001 | 0.022 | 0.062 | 0.037 | -0.006 | -0.004 | 0.028 |
| 140.5 | A | 0.1948 -0.0600 0.1405 | 0.140 | 0.013 | 0.073 | -0.031 | 0.101 | -0.043 | 0.075 |
| 143.4 | A | 0.0424 -0.0530 0.0035 | 0.006 | 0.010 | 0.000 | -0.001 | 0.001 | -0.008 | 0.005 |
| 143.9 | A | -0.0190 -0.0099 0.1308 | 0.001 | 0.000 | 0.060 | -0.005 | -0.009 | 0.001 | 0.021 |
| 145.4 | A | 0.0025 0.3338 -0.0157 | 0.000 | 0.383 | 0.001 | -0.018 | 0.000 | 0.003 | 0.128 |
| 145.8 | A | 0.3232 -0.1643 0.1286 | 0.357 | 0.092 | 0.057 | -0.072 | 0.142 | -0.181 | 0.169 |
| 149.8 | A | 0.1108 0.0550 -0.2276 | 0.040 | 0.010 | 0.168 | -0.041 | -0.082 | 0.020 | 0.072 |
| 150.8 | A | -0.1616 -0.2329 0.1166 | 0.083 | 0.173 | 0.043 | -0.087 | -0.060 | 0.120 | 0.100 |
| 154.5 | A | 0.0794 0.0240 0.0701 | 0.019 | 0.002 | 0.015 | 0.005 | 0.017 | 0.006 | 0.012 |
| 156.0 | A | -0.0655 0.0191 -0.0227 | 0.013 | 0.001 | 0.002 | -0.001 | 0.004 | -0.004 | 0.005 |
| 158.9 | A | -0.2043 -0.2519 -0.1888 | 0.120 | 0.183 | 0.103 | 0.137 | 0.111 | 0.148 | 0.135 |
| 162.4 | A | 0.1962 0.0969 0.0445 | 0.106 | 0.026 | 0.005 | 0.012 | 0.024 | 0.052 | 0.046 |
| 164.0 | A | -0.1584 0.3977 0.0216 | 0.068 | 0.427 | 0.001 | 0.023 | -0.009 | -0.170 | 0.165 |
| 165.0 | A | -0.1419 0.0575 0.1940 | 0.054 | 0.009 | 0.100 | 0.030 | -0.073 | -0.022 | 0.054 |
| 166.7 | A | -0.2278 -0.1764 -0.0825 | 0.136 | 0.081 | 0.018 | 0.038 | 0.049 | 0.105 | 0.078 |
| 169.5 | A | 0.0818 -0.2973 0.2622 | 0.017 | 0.223 | 0.174 | -0.197 | 0.054 | -0.061 | 0.138 |
| 171.6 | A | 0.2815 0.1140 -0.0855 | 0.195 | 0.032 | 0.018 | -0.024 | -0.059 | 0.079 | 0.082 |
| 175.7 | A | 0.0633 0.2662 -0.0346 | 0.009 | 0.167 | 0.003 | -0.022 | -0.005 | 0.040 | 0.060 |
| 177.9 | A | -0.0984 -0.1822 0.0085 | 0.022 | 0.076 | 0.000 | -0.004 | -0.002 | 0.041 | 0.033 |
| 184.2 | A | 0.1622 0.0545 0.1906 | 0.056 | 0.006 | 0.078 | 0.022 | 0.066 | 0.019 | 0.047 |
| 186.1 | A | -0.0925 -0.0641 -0.0192 | 0.018 | 0.009 | 0.001 | 0.003 | 0.004 | 0.012 | 0.009 |
| 189.3 | A | 0.0518 -0.0678 0.3764 | 0.005 | 0.009 | 0.287 | -0.052 | 0.040 | -0.007 | 0.101 |
| 191.3 | A | -0.0806 0.2436 -0.0041 | 0.013 | 0.118 | 0.000 | -0.002 | 0.001 | -0.039 | 0.044 |
| 194.4 | A | -0.1960 -0.2537 -0.0245 | 0.074 | 0.124 | 0.001 | 0.012 | 0.009 | 0.096 | 0.066 |
| 200.1 | A | 0.3208 0.3241 -0.0123 | 0.187 | 0.191 | 0.000 | -0.007 | -0.007 | 0.189 | 0.126 |
| 204.1 | A | 0.0103 -0.0974 -0.1012 | 0.000 | 0.017 | 0.018 | 0.017 | -0.002 | -0.002 | 0.012 |
| 208.4 | A | -0.1873 -0.0169 0.1806 | 0.059 | 0.000 | 0.055 | -0.005 | -0.057 | 0.005 | 0.038 |
| 213.0 | A | 0.2709 -0.0127 0.0917 | 0.118 | 0.000 | 0.013 | -0.002 | 0.040 | -0.006 | 0.044 |
| 214.7 | A | 0.1376 0.0790 0.0404 | 0.030 | 0.010 | 0.003 | 0.005 | 0.009 | 0.017 | 0.014 |
| 218.2 | A | 0.0165 -0.0844 0.0426 | 0.000 | 0.011 | 0.003 | -0.005 | 0.001 | -0.002 | 0.005 |
| 219.3 | A | 0.0032 0.0892 0.0062 | 0.000 | 0.012 | 0.000 | 0.001 | 0.000 | 0.000 | 0.004 |
| 222.8 | A | 0.2901 0.0349 0.1272 | 0.123 | 0.002 | 0.024 | 0.006 | 0.054 | 0.015 | 0.050 |
| 224.3 | A | 0.0374 -0.2296 -0.2315 | 0.002 | 0.076 | 0.077 | 0.077 | -0.013 | -0.012 | 0.052 |
| 228.0 | A | 0.0382 0.0961 -0.0379 | 0.002 | 0.013 | 0.002 | -0.005 | -0.002 | 0.005 | 0.006 |
| 229.6 | A | 0.0661 -0.1881 0.0407 | 0.006 | 0.049 | 0.002 | -0.011 | 0.004 | -0.017 | 0.019 |
| 231.0 | A | -0.3606 0.0418 -0.2247 | 0.177 | 0.002 | 0.069 | -0.013 | 0.110 | -0.021 | 0.083 |
| 232.2 | A | -0.1247 -0.0501 0.0505 | 0.021 | 0.003 | 0.003 | -0.003 | -0.008 | 0.008 | 0.009 |
| 238.0 | A | -0.0580 -0.1386 -0.1039 | 0.004 | 0.025 | 0.014 | 0.018 | 0.008 | 0.010 | 0.014 |
| 243.3 | A | -0.1534 0.1823 -0.1791 | 0.029 | 0.041 | 0.039 | -0.040 | 0.034 | -0.034 | 0.036 |
| 246.4 | A | 0.1256 0.2029 -0.1632 | 0.019 | 0.049 | 0.032 | -0.040 | -0.025 | 0.031 | 0.033 |
| 247.7 | A | -0.1402 0.0949 0.0068 | 0.023 | 0.011 | 0.000 | 0.001 | -0.001 | -0.016 | 0.011 |
| 254.0 | A | 0.0397 0.0715 0.1940 | 0.002 | 0.006 | 0.042 | 0.016 | 0.009 | 0.003 | 0.017 |
| 256.3 | A | -0.2594 -0.0142 -0.1421 | 0.074 | 0.000 | 0.022 | 0.002 | 0.041 | 0.004 | 0.032 |
| 259.5 | A | 0.0776 -0.0818 0.2569 | 0.006 | 0.007 | 0.071 | -0.023 | 0.022 | -0.007 | 0.028 |
| 262.0 | A | 0.0301 0.0349 -0.1104 | 0.001 | 0.001 | 0.013 | -0.004 | -0.004 | 0.001 | 0.005 |
| 273.6 | A | 0.2163 -0.1306 -0.1225 | 0.045 | 0.017 | 0.015 | 0.016 | -0.026 | -0.027 | 0.026 |
| 287.3 | A | -0.3687 0.0773 0.2301 | 0.120 | 0.005 | 0.047 | 0.016 | -0.075 | -0.025 | 0.057 |
| 292.9 | A | 0.0651 0.1445 0.1116 | 0.004 | 0.018 | 0.011 | 0.014 | 0.006 | 0.008 | 0.011 |
| 293.9 | A | -0.1902 0.0265 0.0037 | 0.030 | 0.001 | 0.000 | 0.000 | -0.001 | -0.004 | 0.010 |
| 296.7 | A | 0.0908 0.0121 -0.4303 | 0.007 | 0.000 | 0.153 | -0.004 | -0.032 | 0.001 | 0.053 |
| 300.3 | A | 0.2935 -0.1998 0.1500 | 0.069 | 0.032 | 0.018 | -0.024 | 0.035 | -0.047 | 0.040 |
| 306.9 | A | -0.1162 -0.0076 -0.1301 | 0.010 | 0.000 | 0.013 | 0.001 | 0.012 | 0.001 | 0.008 |
| 310.0 | A | -0.1083 0.2240 0.1359 | 0.009 | 0.038 | 0.014 | 0.023 | -0.011 | -0.018 | 0.020 |
| 310.9 | A | 0.2097 0.0436 -0.0649 | 0.033 | 0.001 | 0.003 | -0.002 | -0.010 | 0.007 | 0.013 |
| 314.9 | A | 0.0785 -0.0049 -0.1184 | 0.005 | 0.000 | 0.010 | 0.000 | -0.007 | 0.000 | 0.005 |
| 316.3 | A | 0.0759 -0.2008 0.3007 | 0.004 | 0.029 | 0.066 | -0.044 | 0.017 | -0.011 | 0.033 |
| 318.7 | A | 0.0925 -0.0993 0.0719 | 0.006 | 0.007 | 0.004 | -0.005 | 0.005 | -0.007 | 0.006 |
| 319.9 | A | -0.0535 -0.2401 0.2075 | 0.002 | 0.041 | 0.031 | -0.035 | -0.008 | 0.009 | 0.025 |
| 322.4 | A | -0.0047 0.0109 -0.0338 | 0.000 | 0.000 | 0.001 | 0.000 | 0.000 | 0.000 | 0.000 |
| 325.4 | A | 0.0868 0.1592 0.1973 | 0.005 | 0.017 | 0.027 | 0.022 | 0.012 | 0.009 | 0.016 |
| 328.0 | A | -0.2388 0.2389 0.1852 | 0.039 | 0.039 | 0.023 | 0.030 | -0.030 | -0.039 | 0.033 |
| 328.9 | A | 0.1252 -0.2876 0.1069 | 0.011 | 0.056 | 0.008 | -0.021 | 0.009 | -0.024 | 0.025 |
| 331.9 | A | 0.1545 -0.0068 -0.1089 | 0.016 | 0.000 | 0.008 | 0.000 | -0.011 | -0.001 | 0.008 |
| 333.3 | A | -0.3631 0.4348 0.1475 | 0.086 | 0.124 | 0.014 | 0.042 | -0.035 | -0.103 | 0.075 |
| 336.7 | A | -0.2059 -0.3787 0.1504 | 0.027 | 0.092 | 0.015 | -0.037 | -0.020 | 0.050 | 0.045 |
| 340.8 | A | -0.2555 -0.1741 -0.4411 | 0.041 | 0.019 | 0.122 | 0.048 | 0.071 | 0.028 | 0.061 |
| 343.9 | A | 0.2205 -0.1507 -0.2745 | 0.030 | 0.014 | 0.046 | 0.025 | -0.037 | -0.020 | 0.030 |
| 346.9 | A | 0.0298 -0.0880 0.0393 | 0.001 | 0.005 | 0.001 | -0.002 | 0.001 | -0.002 | 0.002 |
| 348.8 | A | -0.0612 0.1437 0.0956 | 0.002 | 0.012 | 0.005 | 0.008 | -0.003 | -0.005 | 0.007 |
| 350.3 | A | 0.1640 -0.0086 -0.1726 | 0.016 | 0.000 | 0.018 | 0.001 | -0.017 | -0.001 | 0.011 |
| 352.5 | A | -0.1186 0.0981 -0.1336 | 0.008 | 0.006 | 0.010 | -0.008 | 0.009 | -0.007 | 0.008 |
| 356.4 | A | -0.0558 -0.0806 -0.2413 | 0.002 | 0.004 | 0.033 | 0.011 | 0.008 | 0.003 | 0.013 |
| 360.3 | A | 0.0478 -0.0958 0.0155 | 0.001 | 0.005 | 0.000 | -0.001 | 0.000 | -0.003 | 0.002 |
| 363.1 | A | -0.1017 0.1875 0.2898 | 0.006 | 0.019 | 0.046 | 0.030 | -0.016 | -0.011 | 0.024 |
| 365.9 | A | -0.1292 0.0963 0.1882 | 0.009 | 0.005 | 0.019 | 0.010 | -0.013 | -0.007 | 0.011 |
| 369.7 | A | 0.2245 -0.4000 0.0037 | 0.027 | 0.085 | 0.000 | -0.001 | 0.000 | -0.048 | 0.037 |
| 374.2 | A | 0.0930 -0.1703 -0.0387 | 0.004 | 0.015 | 0.001 | 0.003 | -0.002 | -0.008 | 0.007 |
| 382.6 | A | -0.0971 0.1298 -0.1482 | 0.005 | 0.008 | 0.011 | -0.010 | 0.007 | -0.006 | 0.008 |
| 387.2 | A | 0.0744 -0.1332 0.0881 | 0.003 | 0.009 | 0.004 | -0.006 | 0.003 | -0.005 | 0.005 |
| 391.5 | A | -0.0709 0.0746 -0.3338 | 0.002 | 0.003 | 0.053 | -0.012 | 0.011 | -0.003 | 0.019 |
| 395.6 | A | 0.0749 -0.3535 0.1681 | 0.003 | 0.058 | 0.013 | -0.028 | 0.006 | -0.012 | 0.025 |
| 399.8 | A | -0.2688 0.0064 0.0792 | 0.033 | 0.000 | 0.003 | 0.000 | -0.010 | -0.001 | 0.012 |
| 412.0 | A | -0.3134 -0.0472 -0.1804 | 0.042 | 0.001 | 0.014 | 0.004 | 0.024 | 0.006 | 0.019 |
| 416.3 | A | 0.3987 -0.3063 -0.2708 | 0.067 | 0.039 | 0.031 | 0.035 | -0.045 | -0.051 | 0.046 |
| 418.7 | A | 0.0631 0.4001 -0.0538 | 0.002 | 0.066 | 0.001 | -0.009 | -0.001 | 0.010 | 0.023 |
| 422.8 | A | -0.2417 -0.4413 0.4066 | 0.024 | 0.079 | 0.067 | -0.073 | -0.040 | 0.043 | 0.057 |
| 427.3 | A | 0.2088 0.1552 0.2174 | 0.017 | 0.010 | 0.019 | 0.013 | 0.018 | 0.013 | 0.015 |
| 451.5 | A | -0.0317 -0.0787 0.2557 | 0.000 | 0.002 | 0.023 | -0.007 | -0.003 | 0.001 | 0.009 |
| 459.2 | A | 0.0074 0.0757 -0.2727 | 0.000 | 0.002 | 0.026 | -0.007 | -0.001 | 0.000 | 0.009 |
| 465.2 | A | 0.0647 -0.0264 0.0778 | 0.001 | 0.000 | 0.002 | -0.001 | 0.002 | -0.001 | 0.001 |
| 475.5 | A | 0.3743 -0.1734 -0.3340 | 0.045 | 0.010 | 0.036 | 0.019 | -0.040 | -0.021 | 0.030 |
| 482.8 | A | -0.0683 0.1279 0.0703 | 0.001 | 0.005 | 0.002 | 0.003 | -0.001 | -0.003 | 0.003 |
| 488.3 | A | 0.1494 0.1035 -0.0670 | 0.007 | 0.003 | 0.001 | -0.002 | -0.003 | 0.005 | 0.004 |
| 496.4 | A | 0.3883 0.2337 0.2127 | 0.044 | 0.016 | 0.013 | 0.015 | 0.024 | 0.027 | 0.025 |
| 514.5 | A | 0.1314 0.0781 0.3250 | 0.005 | 0.002 | 0.029 | 0.007 | 0.012 | 0.003 | 0.012 |
| 526.4 | A | 0.1550 0.0919 0.2362 | 0.006 | 0.002 | 0.015 | 0.006 | 0.010 | 0.004 | 0.008 |
| 528.7 | A | -0.0319 -0.1627 0.3119 | 0.000 | 0.007 | 0.025 | -0.013 | -0.003 | 0.001 | 0.011 |
| 549.7 | A | 0.5433 0.1303 -0.2022 | 0.071 | 0.004 | 0.010 | -0.006 | -0.026 | 0.017 | 0.028 |
| 552.2 | A | -0.2993 0.2337 0.0304 | 0.021 | 0.013 | 0.000 | 0.002 | -0.002 | -0.017 | 0.012 |
| 560.1 | A | 0.1927 0.8238 0.1462 | 0.009 | 0.157 | 0.005 | 0.028 | 0.007 | 0.037 | 0.057 |
| 561.6 | A | 0.4108 -0.2903 0.0148 | 0.039 | 0.019 | 0.000 | -0.001 | 0.001 | -0.027 | 0.019 |
| 567.6 | A | -0.0428 -0.3148 -0.1770 | 0.000 | 0.022 | 0.007 | 0.013 | 0.002 | 0.003 | 0.010 |
| 574.0 | A | 0.3698 0.0391 0.5175 | 0.030 | 0.000 | 0.059 | 0.004 | 0.042 | 0.003 | 0.030 |
| 584.7 | A | 0.4929 0.3418 0.0046 | 0.052 | 0.025 | 0.000 | 0.000 | 0.000 | 0.036 | 0.026 |
| 594.2 | A | -0.0776 0.6980 -0.0123 | 0.001 | 0.100 | 0.000 | -0.002 | 0.000 | -0.011 | 0.034 |
| 606.7 | A | -0.1134 -0.1333 0.0937 | 0.003 | 0.004 | 0.002 | -0.002 | -0.002 | 0.003 | 0.003 |
| 613.0 | A | 0.1695 0.5620 -0.2694 | 0.006 | 0.061 | 0.014 | -0.029 | -0.009 | 0.018 | 0.027 |
| 614.8 | A | 0.2941 -0.1712 -0.7493 | 0.017 | 0.006 | 0.108 | 0.025 | -0.042 | -0.010 | 0.043 |
| 630.1 | A | 0.4571 -0.0387 0.5714 | 0.038 | 0.000 | 0.060 | -0.004 | 0.048 | -0.003 | 0.033 |
| 635.2 | A | 0.3251 -0.0470 -0.0033 | 0.019 | 0.000 | 0.000 | 0.000 | 0.000 | -0.003 | 0.006 |
| 645.1 | A | -0.0937 0.0578 -0.4351 | 0.002 | 0.001 | 0.033 | -0.004 | 0.007 | -0.001 | 0.012 |
| 650.6 | A | -0.7138 0.0101 0.0336 | 0.087 | 0.000 | 0.000 | 0.000 | -0.004 | -0.001 | 0.029 |
| 652.7 | A | -0.0372 0.0319 0.1114 | 0.000 | 0.000 | 0.002 | 0.001 | -0.001 | 0.000 | 0.001 |
| 658.6 | A | 0.1768 0.0303 0.1182 | 0.005 | 0.000 | 0.002 | 0.001 | 0.004 | 0.001 | 0.003 |
| 666.5 | A | 0.1427 -0.0160 0.0672 | 0.003 | 0.000 | 0.001 | 0.000 | 0.002 | 0.000 | 0.001 |
| 672.4 | A | 0.2200 -0.0547 0.0221 | 0.008 | 0.000 | 0.000 | 0.000 | 0.001 | -0.002 | 0.003 |

With ε∞, the static permittivity is:

```
 7.337  -0.276  -0.109
-0.276   8.008  -0.773
-0.109  -0.773   7.518
```

Its principal values are 6.83, 7.44 and 8.59, with a mean of 7.62, of which the lattice gives 70%. It is the value at fixed cell shape, harmonic and at 0 K.

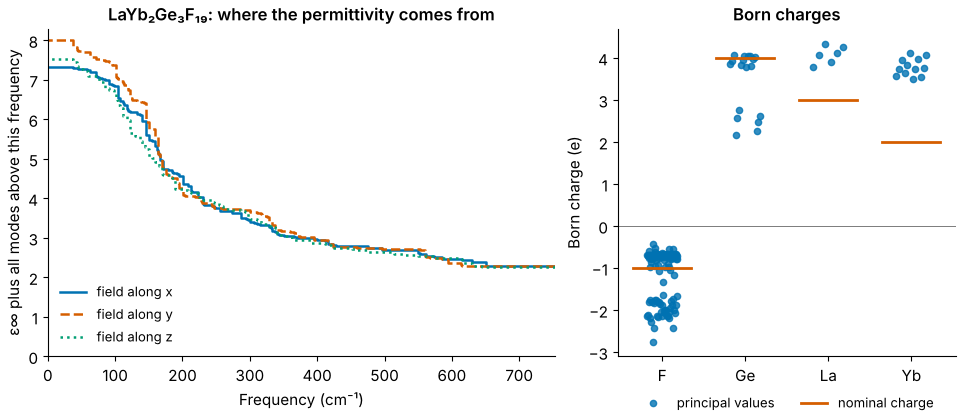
Left: the diagonal entries of the permittivity of polymorph F2 of LaYb2Ge3F19, as ε∞ plus what each real polar mode adds, summed from the highest mode down, so that they reach the static values at zero frequency. Right: the three principal values of the Born charge of each site, by element.

### Longitudinal modes

A long longitudinal wave of polarisation carries its own field, which stiffens it. For a wave along the unit vector q, the dynamical matrix gains 4π(e²/4πε₀) (q·p)(q·p)′/(V q·ε∞·q) between any two polar modes. The table has the polar modes' frequencies in cm⁻¹, in order, without that field and for waves along each axis. A row needn't be one mode throughout, since the field mixes them.

| No field | q along x | q along y | q along z |
| --- | --- | --- | --- |
| 36.7 | 36.7 | 37.0 | 36.8 |
| 42.8 | 42.8 | 43.0 | 43.1 |
| 44.7 | 44.7 | 44.8 | 44.9 |
| 52.0 | 52.1 | 52.1 | 52.1 |
| 57.9 | 58.0 | 57.9 | 57.9 |
| 59.1 | 59.1 | 59.1 | 59.5 |
| 62.5 | 62.6 | 62.9 | 62.6 |
| 65.9 | 65.9 | 66.0 | 65.9 |
| 71.9 | 72.2 | 72.0 | 71.9 |
| 72.3 | 72.7 | 72.4 | 72.5 |
| 76.0 | 76.1 | 76.0 | 76.5 |
| 77.9 | 77.9 | 77.9 | 77.9 |
| 80.4 | 80.5 | 80.5 | 80.4 |
| 84.5 | 84.6 | 84.6 | 85.2 |
| 90.5 | 91.1 | 90.6 | 90.7 |
| 95.0 | 95.1 | 95.3 | 95.1 |
| 97.8 | 97.9 | 97.8 | 98.3 |
| 100.6 | 100.6 | 102.1 | 100.9 |
| 102.7 | 102.7 | 102.8 | 103.1 |
| 105.0 | 106.3 | 105.3 | 105.7 |
| 107.9 | 108.7 | 108.1 | 108.4 |
| 111.2 | 111.5 | 111.5 | 112.5 |
| 113.2 | 113.7 | 113.5 | 113.2 |
| 117.1 | 117.2 | 117.2 | 117.3 |
| 117.9 | 118.1 | 117.9 | 118.2 |
| 118.3 | 119.4 | 118.8 | 118.5 |
| 122.1 | 122.1 | 123.4 | 124.6 |
| 124.6 | 124.7 | 125.3 | 125.0 |
| 129.9 | 130.0 | 130.0 | 130.7 |
| 132.9 | 133.2 | 133.0 | 132.9 |
| 137.1 | 137.2 | 137.1 | 137.5 |
| 138.2 | 138.2 | 138.3 | 138.8 |
| 140.5 | 141.2 | 140.6 | 141.3 |
| 143.4 | 143.4 | 143.4 | 143.4 |
| 143.9 | 143.9 | 143.9 | 144.4 |
| 145.4 | 145.4 | 145.7 | 145.4 |
| 145.8 | 148.1 | 147.8 | 146.4 |
| 149.8 | 150.1 | 149.9 | 150.5 |
| 150.8 | 152.1 | 152.5 | 152.7 |
| 154.5 | 154.7 | 154.5 | 154.8 |
| 156.0 | 156.1 | 156.0 | 156.0 |
| 158.9 | 159.8 | 159.9 | 160.2 |
| 162.4 | 163.0 | 162.4 | 162.4 |
| 164.0 | 164.5 | 165.0 | 164.1 |
| 165.0 | 165.5 | 166.0 | 166.0 |
| 166.7 | 168.4 | 167.8 | 167.0 |
| 169.5 | 169.8 | 171.3 | 171.4 |
| 171.6 | 175.3 | 173.4 | 173.9 |
| 175.7 | 176.6 | 177.3 | 175.9 |
| 177.9 | 179.0 | 183.0 | 177.9 |
| 184.2 | 185.1 | 184.6 | 185.0 |
| 186.1 | 186.7 | 186.3 | 186.1 |
| 189.3 | 189.4 | 189.4 | 191.3 |
| 191.3 | 191.5 | 192.6 | 194.3 |
| 194.4 | 195.4 | 196.9 | 196.8 |
| 200.1 | 203.5 | 203.8 | 200.1 |
| 204.1 | 204.2 | 208.4 | 204.6 |
| 208.4 | 209.4 | 210.7 | 210.0 |
| 213.0 | 214.2 | 213.0 | 213.5 |
| 214.7 | 216.7 | 215.3 | 214.8 |
| 218.2 | 218.2 | 218.5 | 218.3 |
| 219.3 | 219.3 | 219.8 | 219.3 |
| 222.8 | 224.3 | 222.9 | 223.1 |
| 224.3 | 225.4 | 226.4 | 226.3 |
| 228.0 | 228.0 | 228.3 | 228.0 |
| 229.6 | 229.6 | 230.9 | 229.6 |
| 231.0 | 232.1 | 231.9 | 232.1 |
| 232.2 | 237.5 | 233.5 | 233.6 |
| 238.0 | 239.1 | 239.1 | 238.5 |
| 243.3 | 244.4 | 244.4 | 244.2 |
| 246.4 | 246.9 | 247.4 | 247.5 |
| 247.7 | 249.6 | 251.3 | 247.7 |
| 254.0 | 254.0 | 254.7 | 254.8 |
| 256.3 | 259.0 | 256.3 | 256.9 |
| 259.5 | 261.0 | 260.0 | 261.4 |
| 262.0 | 262.2 | 262.1 | 264.1 |
| 273.6 | 275.3 | 274.4 | 274.2 |
| 287.3 | 290.5 | 287.5 | 288.3 |
| 292.9 | 293.0 | 293.4 | 293.1 |
| 293.9 | 295.2 | 293.9 | 293.9 |
| 296.7 | 297.0 | 296.7 | 299.6 |
| 300.3 | 303.7 | 301.2 | 302.6 |
| 306.9 | 307.4 | 306.9 | 307.4 |
| 310.0 | 310.2 | 310.8 | 310.4 |
| 310.9 | 313.0 | 311.1 | 311.1 |
| 314.9 | 315.3 | 314.9 | 315.1 |
| 316.3 | 316.6 | 316.9 | 317.9 |
| 318.7 | 319.0 | 318.8 | 318.9 |
| 319.9 | 320.0 | 321.0 | 321.6 |
| 322.4 | 322.4 | 322.4 | 322.4 |
| 325.4 | 325.5 | 325.6 | 326.2 |
| 328.0 | 328.6 | 328.3 | 328.6 |
| 328.9 | 329.5 | 330.1 | 329.7 |
| 331.9 | 332.1 | 331.9 | 332.2 |
| 333.3 | 335.6 | 335.1 | 333.8 |
| 336.7 | 338.6 | 340.2 | 337.0 |
| 340.8 | 342.7 | 343.2 | 342.9 |
| 343.9 | 346.9 | 346.3 | 346.9 |
| 346.9 | 348.0 | 347.8 | 348.0 |
| 348.8 | 349.1 | 350.3 | 349.3 |
| 350.3 | 351.8 | 351.2 | 351.7 |
| 352.5 | 355.6 | 353.7 | 353.8 |
| 356.4 | 357.3 | 356.8 | 359.2 |
| 360.3 | 360.5 | 360.5 | 360.3 |
| 363.1 | 363.6 | 364.0 | 365.1 |
| 365.9 | 366.6 | 366.1 | 369.7 |
| 369.7 | 372.6 | 373.3 | 372.6 |
| 374.2 | 375.4 | 378.4 | 374.5 |
| 382.6 | 383.1 | 383.5 | 383.4 |
| 387.2 | 387.5 | 387.9 | 387.4 |
| 391.5 | 391.7 | 391.6 | 394.3 |
| 395.6 | 395.8 | 399.8 | 398.4 |
| 399.8 | 401.8 | 400.3 | 400.6 |
| 412.0 | 413.3 | 412.0 | 412.7 |
| 416.3 | 418.6 | 417.0 | 417.9 |
| 418.7 | 420.7 | 420.7 | 418.8 |
| 422.8 | 425.6 | 426.9 | 426.2 |
| 427.3 | 434.8 | 443.3 | 435.3 |
| 451.5 | 451.5 | 452.1 | 453.6 |
| 459.2 | 459.2 | 459.5 | 462.6 |
| 465.2 | 465.3 | 465.2 | 465.6 |
| 475.5 | 479.2 | 476.6 | 480.3 |
| 482.8 | 483.0 | 483.4 | 483.3 |
| 488.3 | 488.9 | 488.7 | 488.5 |
| 496.4 | 501.5 | 498.2 | 498.1 |
| 514.5 | 515.0 | 514.6 | 517.3 |
| 526.4 | 527.0 | 526.6 | 527.1 |
| 528.7 | 528.7 | 529.2 | 533.5 |
| 549.7 | 551.4 | 549.8 | 550.8 |
| 552.2 | 555.6 | 552.6 | 552.2 |
| 560.1 | 560.4 | 561.4 | 560.6 |
| 561.6 | 566.6 | 566.4 | 561.6 |
| 567.6 | 567.8 | 573.9 | 568.1 |
| 574.0 | 577.4 | 575.7 | 581.0 |
| 584.7 | 593.3 | 586.6 | 584.7 |
| 594.2 | 595.8 | 604.9 | 594.2 |
| 606.7 | 607.0 | 607.5 | 606.8 |
| 613.0 | 613.4 | 614.6 | 613.2 |
| 614.8 | 617.3 | 630.1 | 623.5 |
| 630.1 | 632.8 | 635.0 | 635.2 |
| 635.2 | 638.7 | 644.8 | 640.2 |
| 645.1 | 645.2 | 650.6 | 650.6 |
| 650.6 | 652.7 | 652.4 | 652.3 |
| 652.7 | 658.1 | 657.5 | 658.0 |
| 658.6 | 665.7 | 660.0 | 666.1 |
| 666.5 | 670.5 | 666.6 | 672.3 |
| 672.4 | 694.0 | 672.9 | 679.2 |

The Lyddane–Sachs–Teller relation checks the bookkeeping: the product of the squared frequencies with the field, over that without it, has to equal ε(0)/ε∞ along q. Along x the product is 3.221, and 7.337/2.278 = 3.221. Along y the product is 3.485, and 8.008/2.298 = 3.485. Along z the product is 3.327, and 7.518/2.260 = 3.327.

Over all directions the highest polar vibration reaches 695 cm⁻¹, against 672 without the field.

### Error bars

The response was calculated again on the same structure on a mesh of 3×3×2, to see how much rests on the k-points. That run printed:

```
  ε∞ (high-frequency dielectric tensor):
        2.279992    -0.018656     0.005334
       -0.018666     2.300052    -0.011277
        0.005305    -0.011276     2.259933
  Born effective charges Z* (e; rows j = field, columns β = displacement):
    site 0:
        -0.68060    0.00976    0.04235
         0.00001   -0.69997   -0.08121
         0.09691   -0.01757   -2.12981
    site 1:
        -0.77638   -0.12393   -0.34305
        -0.22252   -1.00340   -0.53577
        -0.51745   -0.57158   -1.65280
    site 2:
        -0.84031   -0.33966    0.00499
        -0.30440   -1.70011   -0.08310
        -0.00168   -0.09464   -0.70154
    site 3:
        -1.43588   -0.17570    0.56719
        -0.17675   -0.85999    0.37532
         0.57645    0.36732   -1.55118
    site 4:
        -0.85076   -0.39863    0.04276
        -0.30162   -1.60736    0.02007
         0.05689    0.07041   -0.76600
    site 5:
        -1.19353    0.12062    0.59650
         0.17036   -0.82037   -0.31131
         0.57711   -0.22970   -1.88033
    site 6:
        -1.72795   -0.17878   -0.09942
        -0.27021   -0.78178   -0.06180
        -0.15694   -0.05825   -0.71046
    site 7:
        -0.45311   -0.02382   -0.00843
        -0.40216   -2.72378   -0.14457
         0.08037    0.29720   -0.68136
    site 8:
        -0.95883    0.03883   -0.43093
         0.02935   -0.68784   -0.01699
        -0.44728    0.02389   -1.59690
    site 9:
        -2.33917    0.25913   -0.07281
         0.49787   -0.68770   -0.00905
         0.06227   -0.03549   -0.52941
    site 10:
        -1.72638   -0.14732    0.05116
        -0.19848   -0.76633   -0.11276
         0.11818   -0.08212   -0.89017
    site 11:
        -0.83082   -0.00494   -0.17967
         0.00230   -0.70322    0.12277
        -0.20789    0.13134   -1.70388
    site 12:
        -0.65926   -0.01547    0.00485
         0.00871   -2.14191   -0.02598
         0.01548    0.02706   -0.71875
    site 13:
        -1.42546    0.09097   -0.61837
         0.07930   -0.66343    0.07773
        -0.61332    0.01464   -1.65467
    site 14:
        -1.15976    0.53923   -0.03320
         0.52631   -1.36519    0.05964
        -0.05368    0.06127   -1.06942
    site 15:
        -1.78917   -0.14160   -0.02423
        -0.13599   -0.77108    0.00342
         0.02884    0.03099   -0.70093
    site 16:
        -1.82125   -0.14247   -0.08808
        -0.19291   -0.73655   -0.02068
        -0.15354   -0.01910   -0.71602
    site 17:
        -0.69598    0.00964    0.01591
        -0.01831   -2.04202   -0.04383
        -0.00489   -0.02619   -0.69250
    site 18:
        -1.83864    0.15315    0.08701
         0.22359   -0.69516    0.01726
         0.07878    0.02274   -0.73747
    site 19:
        -0.73978   -0.00168   -0.23300
         0.01113   -0.72304    0.15436
        -0.34532    0.11742   -2.06068
    site 20:
        -1.00280    0.38045    0.02864
         0.38845   -1.17026   -0.18395
         0.02641   -0.18475   -1.47964
    site 21:
        -0.69951    0.00308   -0.05255
        -0.07649   -2.00904   -0.13433
        -0.08223   -0.16292   -0.79835
    site 22:
        -1.27619    0.70014    0.04670
         0.64935   -1.47586    0.04045
         0.05063   -0.01718   -0.97409
    site 23:
        -0.69394   -0.02070   -0.01860
        -0.05369   -1.98881   -0.03079
         0.00133   -0.02903   -0.72341
    site 24:
        -1.95093    0.18080    0.03161
         0.24342   -0.71149   -0.03714
         0.03508   -0.01464   -0.71361
    site 25:
        -2.08425    0.25426    0.07529
         0.23008   -0.72964    0.01030
         0.05046    0.00877   -0.69298
    site 26:
        -0.92053   -0.19740    0.03746
        -0.20896   -2.10899   -0.08667
         0.02402   -0.05038   -0.69466
    site 27:
        -0.74410    0.18512    0.24708
         0.16410   -0.87095    0.45648
         0.13859    0.21787   -2.08389
    site 28:
        -1.09812   -0.20297    0.01866
        -0.20257   -2.00871    0.04882
         0.04353    0.04250   -0.69456
    site 29:
        -0.68338   -0.01693    0.13620
        -0.00178   -0.72292   -0.08630
         0.12370   -0.03370   -1.92280
    site 30:
        -0.69694   -0.00801   -0.12643
         0.02749   -1.03469    0.50930
        -0.12276    0.38816   -1.50232
    site 31:
        -0.86508   -0.35455   -0.00925
        -0.32966   -1.75112    0.00772
         0.00919    0.00962   -0.66105
    site 32:
        -2.40748   -0.26335   -0.17559
        -0.05069   -0.67963    0.00437
         0.01327    0.02542   -0.55609
    site 33:
        -0.98881    0.20985   -0.12773
         0.20971   -0.89839   -0.07526
        -0.08176   -0.02908   -1.72267
    site 34:
        -1.93835    0.23912    0.08206
         0.29366   -0.72609   -0.05751
         0.15933   -0.04047   -0.72817
    site 35:
        -0.79855   -0.01100   -0.31540
         0.02239   -0.66836    0.11696
        -0.34567    0.06751   -1.96720
    site 36:
        -0.86242   -0.37051    0.01494
        -0.33053   -1.74476   -0.08202
         0.01649   -0.08508   -0.71959
    site 37:
        -0.83837    0.03802    0.25972
         0.04157   -0.73671   -0.00575
         0.26429   -0.02750   -1.58587
    site 38:
         3.90747   -0.00752    0.04142
         0.08403    3.89273    0.20732
        -0.08111   -0.11347    4.05762
    site 39:
         2.49835    0.15510    0.19853
         0.06106    2.69573   -0.18622
         0.09519   -0.09335    2.28821
    site 40:
         3.96715    0.09932    0.00521
         0.01269    3.96510    0.07651
         0.14320   -0.09215    3.88758
    site 41:
         4.01369    0.04859    0.04533
         0.07752    3.93637   -0.02984
         0.06735   -0.21890    3.91941
    site 42:
         3.96360    0.15463    0.01997
        -0.02117    3.91415    0.26962
        -0.05499   -0.10791    3.92719
    site 43:
         2.58013   -0.09427    0.14887
         0.01645    2.41450    0.23826
         0.05664   -0.04326    2.37395
    site 44:
         4.00902   -0.24394   -0.01292
        -0.23543    4.16714    0.02960
         0.15340    0.12548    4.02495
    site 45:
         4.11375   -0.01651   -0.05240
        -0.01167    4.12675   -0.28051
         0.11586   -0.03699    4.03457
    site 46:
         3.72982   -0.11662    0.01454
         0.11519    3.78506    0.20475
        -0.02904    0.17144    3.72204
    site 47:
         3.98537   -0.25855    0.17391
        -0.09246    3.75851   -0.21091
         0.05184    0.23709    3.84702
    site 48:
         3.91526    0.22037   -0.13832
        -0.08273    3.75220   -0.07177
        -0.08524    0.00178    3.53373
    site 49:
         3.80921   -0.21338    0.12156
        -0.26491    3.80840   -0.04500
         0.05371    0.05547    3.74897
  Z* charge neutrality: 2.535e-4 e pre-enforcement
```

Its mean ε∞ is 2.2800, and its Born charges differ from the first run's by at most 0.001 e.

The mean of ε∞ is 2.28 ± 0.01. Worked out again, it changes by 0.001 with the field's response from the other k-mesh.

The mean static permittivity is 7.62 ± 0.09. Worked out again, it changes by 0.086 with every frequency raised by 0.11%, as the tests moved the first frozen mode, with its noise added in quadrature; by 0.001 with the field's response from the other k-mesh. In quadrature those give 0.086.

The error bars are numerical, and rounded up. They leave out the functional's own error, which is usually the larger, and all effects of temperature.

```
Our DFT code, HSE06 with spin, ε∞ and the Born charges: 50 atoms (P1 at rest), 2×2×2 k-points, 500 eV, 12.7 min on one NVIDIA GB200 GPU
Our DFT code, HSE06 with spin, ε∞ and the Born charges on the finer mesh: 50 atoms (P1 at rest), 3×3×2 k-points, 500 eV, 19.8 min on one NVIDIA GB200 GPU
```

### Limits

The static value is harmonic, at 0 K and fixed cell shape, and leaves out any conduction by ions or electrons.

## Infrared spectrum and reflectivity: polymorph F2 of LaYb2Ge3F19

The state of this polymorph that was run is F2-1.

### The lines

A vibration absorbs infrared light if it moves charge. Its dipole p is the sum over the atoms of the Born charge times the mass-weighted eigenvector over the root of the mass. The modes are from r²SCAN+rVV10 with a Hubbard U of 3.33 eV on Yb and the Born charges from HSE06, both in our DFT code. A line's strength, averaged over directions, is 974.88 |p|² in km/mol of cells, with p in e/√amu. For the strongest, at 560 cm⁻¹ (A), that is 974.88 × 0.73723 = 718.7 km/mol, or 359.4 for each of the cell's 2 formula units.

The log of the vibrations tells of the spins and the U.

| cm⁻¹ | µm | Symmetry | Strength (km/mol per formula unit) | Share of all (%) | Share along x, y, z (%) | Kinetic energy and motion |
| --- | --- | --- | --- | --- | --- | --- |
| 36.7 | 272.7 | A | 2.36 | 0.0 | 12 63 25 | F 36%, Yb 26%, Ge 23% |
| 42.8 | 233.6 | A | 2.55 | 0.0 | 3 41 56 | Ge 41%, F 33%, Yb 16% |
| 44.7 | 223.8 | A | 1.41 | 0.0 | 13 21 66 | F 44%, Ge 28%, Yb 22% |
| 52.0 | 192.3 | A | 1.49 | 0.0 | 26 26 48 | Yb 46%, F 38% |
| 57.9 | 172.7 | A | 0.667 | 0.0 | 74 9 17 | F 41%, Yb 24%, Ge 20% |
| 59.1 | 169.3 | A | 3.05 | 0.0 | 1 6 93 | Yb 36%, F 36%, Ge 26% |
| 62.5 | 160.0 | A | 3.86 | 0.1 | 21 73 6 | F 49%, Ge 26%, Yb 19% |
| 65.9 | 151.8 | A | 0.924 | 0.0 | 16 83 1 | Yb 41%, F 29%, Ge 22% |
| 71.9 | 139.1 | A | 5.21 | 0.1 | 80 20 0 | F 75% |
| 72.3 | 138.2 | A | 2.63 | 0.0 | 33 11 55 | F 40%, Yb 32%, Ge 15% |
| 76.0 | 131.6 | A | 4.84 | 0.1 | 12 3 85 | F 53%, Ge 25% |
| 77.9 | 128.4 | A | 0.374 | 0.0 | 88 4 8 | F 60%, La 18% |
| 80.4 | 124.4 | A | 2.67 | 0.0 | 33 51 17 | F 41%, Ge 22%, Yb 20% |
| 84.5 | 118.3 | A | 7.94 | 0.1 | 6 9 85 | F 41%, Yb 22%, La 19% |
| 90.5 | 110.5 | A | 10.4 | 0.1 | 62 15 23 | F 77% |
| 95.0 | 105.3 | A | 5.61 | 0.1 | 12 73 15 | F 67%, Ge 21% |
| 97.8 | 102.2 | A | 8.76 | 0.1 | 21 1 78 | F 50%, Yb 24%, Ge 21% |
| 100.6 | 99.4 | A | 26.6 | 0.4 | 1 82 17 | F 44%, Ge 24%, Yb 19% |
| 102.7 | 97.4 | A | 6.33 | 0.1 | 3 6 91 | F 75%; turns GeF₆ groups |
| 105.0 | 95.3 | A | 35.3 | 0.5 | 64 9 27 | F 71%, Yb 18% |
| 107.9 | 92.7 | A | 15.2 | 0.2 | 42 17 41 | F 62%, Yb 16% |
| 111.2 | 89.9 | A | 22.8 | 0.3 | 13 21 66 | F 65%, Yb 21% |
| 113.2 | 88.3 | A | 9.86 | 0.1 | 54 45 1 | F 66% |
| 117.1 | 85.4 | A | 9.98 | 0.1 | 17 25 58 | F 59%, Ge 19%, Yb 19% |
| 117.9 | 84.8 | A | 12.3 | 0.2 | 58 7 35 | F 56%, Yb 20% |
| 118.3 | 84.5 | A | 14.5 | 0.2 | 42 53 5 | F 55%, Ge 22% |
| 122.1 | 81.9 | A | 53.8 | 0.7 | 1 39 60 | F 50%, Yb 29% |
| 124.6 | 80.2 | A | 6.14 | 0.1 | 20 80 0 | F 62%, Ge 20% |
| 129.9 | 77.0 | A | 8.13 | 0.1 | 4 3 93 | F 67%, Yb 18% |
| 132.9 | 75.3 | A | 8.37 | 0.1 | 69 29 2 | F 71% |
| 137.1 | 73.0 | A | 13.8 | 0.2 | 19 6 75 | F 54%, Ge 22%, Yb 21% |
| 138.2 | 72.4 | A | 10.8 | 0.1 | 1 26 73 | F 57%, Ge 16%, Yb 16% |
| 140.5 | 71.2 | A | 29.9 | 0.4 | 62 6 32 | F 56%, Yb 21% |
| 143.4 | 69.7 | A | 2.25 | 0.0 | 39 61 0 | F 64%, La 15% |
| 143.9 | 69.5 | A | 8.56 | 0.1 | 2 1 97 | F 75% |
| 145.4 | 68.8 | A | 54.5 | 0.7 | 0 100 0 | F 59%, Yb 22% |
| 145.8 | 68.6 | A | 72.1 | 1.0 | 71 18 11 | F 67%, Ge 16% |
| 149.8 | 66.7 | A | 32.7 | 0.4 | 18 5 77 | F 74% |
| 150.8 | 66.3 | A | 45.8 | 0.6 | 28 58 14 | F 62%, Yb 25% |
| 154.5 | 64.7 | A | 5.75 | 0.1 | 53 5 42 | F 64%, Yb 19% |
| 156.0 | 64.1 | A | 2.52 | 0.0 | 83 7 10 | F 63%, Yb 23% |
| 158.9 | 62.9 | A | 68.7 | 0.9 | 30 45 25 | F 67%, Yb 17% |
| 162.4 | 61.6 | A | 24.3 | 0.3 | 77 19 4 | F 74% |
| 164.0 | 61.0 | A | 89.5 | 1.2 | 14 86 0 | F 68% |
| 165.0 | 60.6 | A | 29.8 | 0.4 | 33 5 62 | F 75% |
| 166.7 | 60.0 | A | 43.8 | 0.6 | 58 35 8 | F 62%, Yb 20% |
| 169.5 | 59.0 | A | 79.9 | 1.1 | 4 54 42 | F 65%, La 20% |
| 171.6 | 58.3 | A | 48.5 | 0.7 | 80 13 7 | F 69% |
| 175.7 | 56.9 | A | 37.1 | 0.5 | 5 93 2 | F 83% |
| 177.9 | 56.2 | A | 20.9 | 0.3 | 23 77 0 | F 66%, Yb 16% |
| 184.2 | 54.3 | A | 32.0 | 0.4 | 40 5 55 | F 86% |
| 186.1 | 53.7 | A | 6.35 | 0.1 | 66 31 3 | F 79% |
| 189.3 | 52.8 | A | 72.6 | 1.0 | 2 3 95 | F 81% |
| 191.3 | 52.3 | A | 32.1 | 0.4 | 10 90 0 | F 85% |
| 194.4 | 51.4 | A | 50.4 | 0.7 | 37 62 1 | F 80% |
| 200.1 | 50.0 | A | 101 | 1.4 | 49 50 0 | F 73% |
| 204.1 | 49.0 | A | 9.66 | 0.1 | 1 48 52 | F 78% |
| 208.4 | 48.0 | A | 33.1 | 0.4 | 52 0 48 | F 78% |
| 213.0 | 47.0 | A | 40.0 | 0.5 | 90 0 10 | F 94%; bends GeF₆ groups |
| 214.7 | 46.6 | A | 13.1 | 0.2 | 71 23 6 | F 81% |
| 218.2 | 45.8 | A | 4.49 | 0.1 | 3 77 20 | F 95%; bends GeF₆ groups |
| 219.3 | 45.6 | A | 3.90 | 0.1 | 0 99 0 | F 86% |
| 222.8 | 44.9 | A | 49.5 | 0.7 | 83 1 16 | F 95%; bends GeF₆ groups |
| 224.3 | 44.6 | A | 52.5 | 0.7 | 1 49 50 | F 84% |
| 228.0 | 43.9 | A | 5.92 | 0.1 | 12 76 12 | F 89%; bends GeF₆ groups |
| 229.6 | 43.6 | A | 20.2 | 0.3 | 11 85 4 | F 87%; bends GeF₆ groups |
| 231.0 | 43.3 | A | 88.9 | 1.2 | 71 1 28 | F 92% |
| 232.2 | 43.1 | A | 10.0 | 0.1 | 75 12 12 | F 89%; bends GeF₆ groups |
| 238.0 | 42.0 | A | 16.3 | 0.2 | 10 58 32 | F 89%; bends GeF₆ groups |
| 243.3 | 41.1 | A | 43.3 | 0.6 | 27 37 36 | F 91% |
| 246.4 | 40.6 | A | 40.7 | 0.6 | 19 49 32 | F 94% |
| 247.7 | 40.4 | A | 14.0 | 0.2 | 68 31 0 | F 95%; bends GeF₆ groups |
| 254.0 | 39.4 | A | 21.6 | 0.3 | 4 12 85 | F 89% |
| 256.3 | 39.0 | A | 42.7 | 0.6 | 77 0 23 | F 94%; bends GeF₆ groups |
| 259.5 | 38.5 | A | 38.3 | 0.5 | 8 8 84 | F 89% |
| 262.0 | 38.2 | A | 6.97 | 0.1 | 6 9 85 | F 93% |
| 273.6 | 36.5 | A | 38.4 | 0.5 | 59 22 19 | F 89% |
| 287.3 | 34.8 | A | 95.0 | 1.3 | 70 3 27 | F 79%, Yb 16% |
| 292.9 | 34.1 | A | 18.3 | 0.2 | 11 56 33 | F 83% |
| 293.9 | 34.0 | A | 18.0 | 0.2 | 98 2 0 | F 86% |
| 296.7 | 33.7 | A | 94.4 | 1.3 | 4 0 96 | F 83% |
| 300.3 | 33.3 | A | 72.4 | 1.0 | 58 27 15 | F 88% |
| 306.9 | 32.6 | A | 14.9 | 0.2 | 44 0 56 | F 91%; bends GeF₆ groups |
| 310.0 | 32.3 | A | 39.2 | 0.5 | 15 62 23 | F 92%; bends GeF₆ groups |
| 310.9 | 32.2 | A | 24.4 | 0.3 | 88 4 8 | F 90%; bends GeF₆ groups |
| 314.9 | 31.8 | A | 9.85 | 0.1 | 30 0 69 | F 96%; bends GeF₆ groups |
| 316.3 | 31.6 | A | 66.5 | 0.9 | 4 30 66 | F 88%; bends GeF₆ groups |
| 318.7 | 31.4 | A | 11.5 | 0.2 | 36 42 22 | F 91%; bends GeF₆ groups |
| 319.9 | 31.3 | A | 50.5 | 0.7 | 3 56 42 | F 89%; bends GeF₆ groups |
| 322.4 | 31.0 | A | 0.626 | 0.0 | 2 9 89 | F 90%; bends GeF₆ groups |
| 325.4 | 30.7 | A | 35.0 | 0.5 | 10 35 54 | F 90%; bends GeF₆ groups |
| 328.0 | 30.5 | A | 72.3 | 1.0 | 38 38 23 | F 88%; bends GeF₆ groups |
| 328.9 | 30.4 | A | 53.5 | 0.7 | 14 75 10 | F 91%; bends GeF₆ groups |
| 331.9 | 30.1 | A | 17.4 | 0.2 | 67 0 33 | F 87%; bends GeF₆ groups |
| 333.3 | 30.0 | A | 167 | 2.3 | 38 55 6 | F 76%, Ge 21%; bends GeF₆ groups |
| 336.7 | 29.7 | A | 102 | 1.4 | 20 69 11 | F 68%, Ge 30%; bends GeF₆ groups |
| 340.8 | 29.3 | A | 141 | 1.9 | 22 10 67 | F 72%, Ge 26%; bends GeF₆ groups |
| 343.9 | 29.1 | A | 71.5 | 1.0 | 33 15 51 | F 72%, Ge 26%; bends GeF₆ groups |
| 346.9 | 28.8 | A | 4.96 | 0.1 | 9 76 15 | F 70%, Ge 27%; bends GeF₆ groups |
| 348.8 | 28.7 | A | 16.3 | 0.2 | 11 62 27 | F 79%, Ge 19%; bends GeF₆ groups |
| 350.3 | 28.5 | A | 27.7 | 0.4 | 47 0 52 | F 67%, Ge 30%; bends GeF₆ groups |
| 352.5 | 28.4 | A | 20.2 | 0.3 | 34 23 43 | F 78%, Ge 20%; bends GeF₆ groups |
| 356.4 | 28.1 | A | 33.1 | 0.4 | 5 10 86 | F 68%, Ge 26%; bends GeF₆ groups |
| 360.3 | 27.8 | A | 5.70 | 0.1 | 20 78 2 | F 74%, Ge 23%; bends GeF₆ groups |
| 363.1 | 27.5 | A | 63.1 | 0.9 | 8 27 65 | F 84%; stretches Yb–F |
| 365.9 | 27.3 | A | 29.9 | 0.4 | 27 15 58 | F 78%, Ge 19%; bends GeF₆ groups |
| 369.7 | 27.0 | A | 103 | 1.4 | 24 76 0 | F 77%, Ge 20% |
| 374.2 | 26.7 | A | 19.1 | 0.3 | 22 74 4 | F 73%, Ge 22%; bends GeF₆ groups |
| 382.6 | 26.1 | A | 23.5 | 0.3 | 20 35 46 | F 76%, Ge 20%; bends GeF₆ groups |
| 387.2 | 25.8 | A | 15.1 | 0.2 | 18 57 25 | F 70%, Ge 24%; bends GeF₆ groups |
| 391.5 | 25.5 | A | 59.5 | 0.8 | 4 5 91 | F 95%; stretches Yb–F |
| 395.6 | 25.3 | A | 77.4 | 1.0 | 4 79 18 | F 92%; stretches Yb–F |
| 399.8 | 25.0 | A | 38.3 | 0.5 | 92 0 8 | F 93%; stretches Yb–F |
| 412.0 | 24.3 | A | 64.8 | 0.9 | 74 2 24 | F 93%; stretches Yb–F |
| 416.3 | 24.0 | A | 159 | 2.1 | 49 29 22 | F 95%; stretches Yb–F |
| 418.7 | 23.9 | A | 81.4 | 1.1 | 2 96 2 | F 93%; stretches Yb–F |
| 422.8 | 23.7 | A | 204 | 2.8 | 14 47 40 | F 93%; stretches Yb–F |
| 427.3 | 23.4 | A | 56.0 | 0.8 | 38 21 41 | F 97%; stretches Yb–F |
| 451.5 | 22.1 | A | 35.4 | 0.5 | 1 9 90 | F 97%; stretches Ge–F out of phase |
| 459.2 | 21.8 | A | 39.1 | 0.5 | 0 7 93 | F 96%; stretches Ge–F out of phase |
| 465.2 | 21.5 | A | 5.33 | 0.1 | 38 6 55 | F 99%; stretches Ge–F out of phase |
| 475.5 | 21.0 | A | 137 | 1.9 | 50 11 40 | F 93%; stretches Ge–F out of phase |
| 482.8 | 20.7 | A | 12.7 | 0.2 | 18 63 19 | F 98%; stretches Ge–F out of phase |
| 488.3 | 20.5 | A | 18.3 | 0.2 | 59 29 12 | F 99%; stretches Ge–F out of phase |
| 496.4 | 20.1 | A | 122 | 1.7 | 60 22 18 | F 89%; stretches Ge–F |
| 514.5 | 19.4 | A | 62.9 | 0.8 | 13 5 82 | F 93%; stretches Ge–F |
| 526.4 | 19.0 | A | 43.0 | 0.6 | 27 10 63 | F 93%; stretches Ge–F |
| 528.7 | 18.9 | A | 60.8 | 0.8 | 1 21 78 | F 93%; stretches Ge–F |
| 549.7 | 18.2 | A | 172 | 2.3 | 84 5 12 | F 92%; stretches Ge–F out of phase |
| 552.2 | 18.1 | A | 70.7 | 1.0 | 62 38 1 | F 90%; stretches Ge–F out of phase |
| 560.1 | 17.9 | A | 359 | 4.9 | 5 92 3 | F 81%, Ge 19%; stretches Ge–F out of phase |
| 561.6 | 17.8 | A | 123 | 1.7 | 67 33 0 | F 83%, Ge 17%; stretches Ge–F out of phase |
| 567.6 | 17.6 | A | 64.5 | 0.9 | 1 75 24 | F 89%; stretches Ge–F out of phase |
| 574.0 | 17.4 | A | 198 | 2.7 | 34 0 66 | F 87%; stretches Ge–F |
| 584.7 | 17.1 | A | 175 | 2.4 | 68 32 0 | F 80%, Ge 20%; stretches Ge–F out of phase |
| 594.2 | 16.8 | A | 240 | 3.2 | 1 99 0 | F 78%, Ge 22%; stretches Ge–F out of phase |
| 606.7 | 16.5 | A | 19.2 | 0.3 | 33 45 22 | F 83%, Ge 17%; stretches Ge–F out of phase |
| 613.0 | 16.3 | A | 203 | 2.7 | 7 76 17 | F 75%, Ge 25%; stretches Ge–F out of phase |
| 614.8 | 16.3 | A | 330 | 4.5 | 13 4 83 | F 78%, Ge 22%; stretches Ge–F out of phase |
| 630.1 | 15.9 | A | 262 | 3.5 | 39 0 61 | F 79%, Ge 21%; stretches Ge–F out of phase |
| 635.2 | 15.7 | A | 52.6 | 0.7 | 98 2 0 | F 79%, Ge 20%; stretches Ge–F out of phase |
| 645.1 | 15.5 | A | 98.2 | 1.3 | 4 2 94 | F 78%, Ge 22%; stretches Ge–F out of phase |
| 650.6 | 15.4 | A | 249 | 3.4 | 100 0 0 | F 76%, Ge 24%; stretches Ge–F out of phase |
| 652.7 | 15.3 | A | 7.22 | 0.1 | 9 7 84 | F 97%; stretches Ge–F |
| 658.6 | 15.2 | A | 22.5 | 0.3 | 68 2 30 | F 98%; stretches Ge–F symmetrically |
| 666.5 | 15.0 | A | 12.3 | 0.2 | 81 1 18 | F 97%; stretches Ge–F |
| 672.4 | 14.9 | A | 25.3 | 0.3 | 93 6 1 | F 97%; stretches Ge–F |

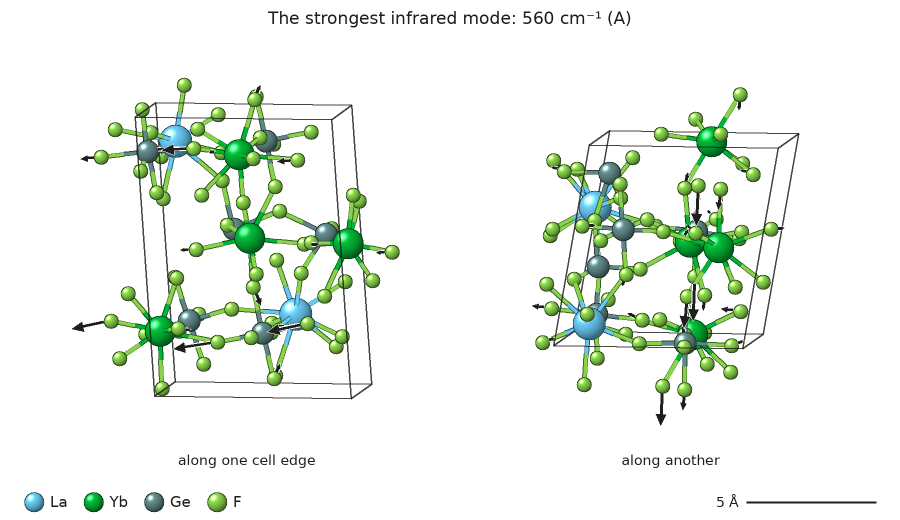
The strongest infrared mode of polymorph F2 of LaYb2Ge3F19, at 560 cm⁻¹ (A). Its kinetic energy and motion: F 81%, Ge 19%; stretches Ge–F out of phase. The arrows give the atoms' displacements, much enlarged and seen along two edges of the cell. Those under 15% of the largest are left out.

### The spectrum

A line's oscillator tensor is S(αβ) = 4π(e²/4πε₀) p(α) p(β)/V, with e²/4πε₀ = 14.400 eV Å and V = 677.01 Å³, times 521.47² to put it in cm⁻². With ε∞, from the permittivity's run, in the last row:

| cm⁻¹ | S xx | yy | zz | yz | xz | xy |
| --- | --- | --- | --- | --- | --- | --- |
| 36.7 | 43 | 223 | 86 | -139 | -61 | 98 |
| 42.8 | 13 | 156 | 211 | -181 | 52 | -45 |
| 44.7 | 27 | 45 | 138 | -79 | 61 | -35 |
| 52.0 | 58 | 58 | 106 | -79 | 79 | -58 |
| 57.9 | 74 | 9 | 17 | -12 | 36 | -25 |
| 59.1 | 5 | 26 | 424 | 105 | 45 | 11 |
| 62.5 | 119 | 423 | 34 | 120 | -64 | -224 |
| 65.9 | 22 | 114 | 1 | 11 | -5 | -51 |
| 71.9 | 617 | 159 | 0 | 7 | -15 | -313 |
| 72.3 | 131 | 44 | 218 | 98 | -169 | -76 |
| 76.0 | 84 | 21 | 617 | -115 | -228 | 42 |
| 77.9 | 49 | 2 | 4 | 3 | -15 | -10 |
| 80.4 | 131 | 201 | 66 | 116 | -93 | -162 |
| 84.5 | 71 | 110 | 1002 | -332 | -267 | 89 |
| 90.5 | 962 | 236 | 349 | 287 | -579 | -477 |
| 95.0 | 100 | 608 | 128 | 279 | 113 | 247 |
| 97.8 | 277 | 9 | 1020 | 97 | -532 | -50 |
| 100.6 | 36 | 3245 | 682 | -1487 | -156 | 340 |
| 102.7 | 33 | 55 | 856 | -217 | 167 | -42 |
| 105.0 | 3373 | 475 | 1412 | 819 | -2183 | -1266 |
| 107.9 | 947 | 390 | 927 | -602 | 937 | -608 |
| 111.2 | 431 | 726 | 2246 | -1277 | -984 | 560 |
| 113.2 | 798 | 662 | 10 | -80 | 88 | -727 |
| 117.1 | 255 | 372 | 861 | 566 | -469 | -308 |
| 117.9 | 1059 | 131 | 641 | 290 | 824 | 373 |
| 118.3 | 903 | 1149 | 114 | 362 | -321 | -1019 |
| 122.1 | 80 | 3141 | 4800 | -3883 | -621 | 503 |
| 124.6 | 185 | 730 | 1 | -23 | -12 | 367 |
| 129.9 | 48 | 33 | 1131 | -195 | -233 | 40 |
| 132.9 | 856 | 366 | 26 | -97 | 149 | -559 |
| 137.1 | 384 | 129 | 1546 | 446 | -771 | -222 |
| 138.2 | 12 | 419 | 1184 | 704 | -118 | -70 |
| 140.5 | 2757 | 262 | 1435 | -613 | 1989 | -850 |
| 143.4 | 131 | 204 | 1 | -13 | 11 | -163 |
| 143.9 | 26 | 7 | 1243 | -95 | -181 | 14 |
| 145.4 | 0 | 8101 | 18 | -381 | -3 | 61 |
| 145.8 | 7591 | 1961 | 1203 | -1536 | 3022 | -3859 |
| 149.8 | 892 | 220 | 3764 | -909 | -1832 | 443 |
| 150.8 | 1898 | 3942 | 987 | -1973 | -1369 | 2735 |
| 154.5 | 458 | 42 | 357 | 122 | 405 | 139 |
| 156.0 | 312 | 26 | 37 | -31 | 108 | -91 |
| 158.9 | 3033 | 4614 | 2591 | 3457 | 2803 | 3741 |
| 162.4 | 2798 | 683 | 144 | 313 | 634 | 1382 |
| 164.0 | 1825 | 11494 | 34 | 624 | -249 | -4580 |
| 165.0 | 1463 | 240 | 2736 | 811 | -2001 | -593 |
| 166.7 | 3772 | 2261 | 495 | 1058 | 1366 | 2921 |
| 169.5 | 486 | 6423 | 4997 | -5666 | 1559 | -1767 |
| 171.6 | 5760 | 944 | 531 | -708 | -1749 | 2332 |
| 175.7 | 291 | 5151 | 87 | -669 | -159 | 1224 |
| 177.9 | 703 | 2414 | 5 | -112 | -61 | 1303 |
| 184.2 | 1913 | 216 | 2639 | 754 | 2247 | 642 |
| 186.1 | 623 | 298 | 27 | 89 | 129 | 431 |
| 189.3 | 195 | 334 | 10300 | -1854 | 1418 | -255 |
| 191.3 | 472 | 4313 | 1 | -73 | 24 | -1427 |
| 194.4 | 2791 | 4677 | 44 | 452 | 349 | 3613 |
| 200.1 | 7480 | 7634 | 11 | -290 | -287 | 7557 |
| 204.1 | 8 | 689 | 744 | 716 | -76 | -73 |
| 208.4 | 2550 | 21 | 2370 | -221 | -2458 | 229 |
| 213.0 | 5334 | 12 | 611 | -85 | 1805 | -251 |
| 214.7 | 1377 | 453 | 119 | 232 | 405 | 790 |
| 218.2 | 20 | 517 | 132 | -261 | 51 | -101 |
| 219.3 | 1 | 578 | 3 | 40 | 1 | 21 |
| 222.8 | 6115 | 88 | 1177 | 322 | 2682 | 735 |
| 224.3 | 102 | 3831 | 3895 | 3863 | -630 | -625 |
| 228.0 | 106 | 672 | 104 | -265 | -105 | 267 |
| 229.6 | 317 | 2571 | 120 | -556 | 195 | -903 |
| 231.0 | 9451 | 127 | 3671 | -683 | 5890 | -1095 |
| 232.2 | 1130 | 183 | 186 | -184 | -458 | 454 |
| 238.0 | 245 | 1396 | 784 | 1046 | 438 | 584 |
| 243.3 | 1711 | 2414 | 2331 | -2372 | 1997 | -2032 |
| 246.4 | 1147 | 2991 | 1936 | -2406 | -1490 | 1852 |
| 247.7 | 1429 | 655 | 3 | 47 | -69 | -967 |
| 254.0 | 115 | 371 | 2734 | 1007 | 560 | 206 |
| 256.3 | 4890 | 15 | 1467 | 147 | 2678 | 269 |
| 259.5 | 437 | 486 | 4795 | -1526 | 1448 | -461 |
| 262.0 | 66 | 88 | 886 | -280 | -242 | 76 |
| 273.6 | 3401 | 1239 | 1091 | 1163 | -1927 | -2053 |
| 287.3 | 9878 | 435 | 3847 | 1293 | -6164 | -2072 |
| 292.9 | 308 | 1518 | 905 | 1172 | 528 | 683 |
| 293.9 | 2631 | 51 | 1 | 7 | -50 | -366 |
| 296.7 | 600 | 11 | 13460 | -377 | -2841 | 80 |
| 300.3 | 6260 | 2902 | 1635 | -2178 | 3199 | -4262 |
| 306.9 | 981 | 4 | 1230 | 72 | 1099 | 64 |
| 310.0 | 853 | 3646 | 1342 | 2212 | -1070 | -1763 |
| 310.9 | 3195 | 138 | 306 | -205 | -989 | 664 |
| 314.9 | 447 | 2 | 1019 | 42 | -675 | -28 |
| 316.3 | 418 | 2929 | 6571 | -4387 | 1658 | -1107 |
| 318.7 | 622 | 717 | 376 | -519 | 483 | -668 |
| 319.9 | 208 | 4189 | 3130 | -3621 | -808 | 934 |
| 322.4 | 2 | 9 | 83 | -27 | 11 | -4 |
| 325.4 | 548 | 1842 | 2831 | 2284 | 1245 | 1004 |
| 328.0 | 4146 | 4149 | 2492 | 3215 | -3214 | -4147 |
| 328.9 | 1139 | 6012 | 831 | -2236 | 973 | -2616 |
| 331.9 | 1735 | 3 | 863 | 54 | -1223 | -76 |
| 333.3 | 9582 | 13739 | 1580 | 4660 | -3891 | -11474 |
| 336.7 | 3080 | 10422 | 1644 | -4139 | -2250 | 5666 |
| 340.8 | 4743 | 2204 | 14144 | 5583 | 8191 | 3233 |
| 343.9 | 3533 | 1650 | 5476 | 3006 | -4399 | -2414 |
| 346.9 | 65 | 563 | 112 | -251 | 85 | -191 |
| 348.8 | 272 | 1501 | 664 | 999 | -425 | -639 |
| 350.3 | 1955 | 5 | 2164 | 108 | -2057 | -103 |
| 352.5 | 1022 | 700 | 1297 | -953 | 1151 | -846 |
| 356.4 | 226 | 473 | 4233 | 1414 | 979 | 327 |
| 360.3 | 166 | 667 | 18 | -108 | 54 | -333 |
| 363.1 | 752 | 2556 | 6104 | 3950 | -2142 | -1386 |
| 365.9 | 1212 | 674 | 2575 | 1318 | -1767 | -904 |
| 369.7 | 3663 | 11626 | 1 | -109 | 61 | -6525 |
| 374.2 | 629 | 2108 | 109 | 478 | -261 | -1152 |
| 382.6 | 686 | 1224 | 1596 | -1398 | 1046 | -916 |
| 387.2 | 402 | 1289 | 564 | -853 | 476 | -720 |
| 391.5 | 365 | 404 | 8099 | -1809 | 1719 | -384 |
| 395.6 | 408 | 9083 | 2053 | -4318 | 915 | -1925 |
| 399.8 | 5252 | 3 | 456 | 37 | -1547 | -125 |
| 412.0 | 7140 | 162 | 2366 | 618 | 4110 | 1074 |
| 416.3 | 11556 | 6817 | 5332 | 6029 | -7849 | -8875 |
| 418.7 | 290 | 11633 | 210 | -1565 | -247 | 1836 |
| 422.8 | 4244 | 14156 | 12015 | -13042 | -7141 | 7751 |
| 427.3 | 3169 | 1751 | 3434 | 2452 | 3299 | 2356 |
| 451.5 | 73 | 451 | 4751 | -1463 | -590 | 182 |
| 459.2 | 4 | 417 | 5407 | -1501 | -147 | 41 |
| 465.2 | 305 | 51 | 440 | -149 | 366 | -124 |
| 475.5 | 10185 | 2185 | 8109 | 4209 | -9088 | -4717 |
| 482.8 | 339 | 1188 | 359 | 653 | -349 | -635 |
| 488.3 | 1622 | 778 | 326 | -504 | -727 | 1123 |
| 496.4 | 10958 | 3969 | 3288 | 3613 | 6002 | 6595 |
| 514.5 | 1255 | 444 | 7676 | 1845 | 3104 | 746 |
| 526.4 | 1747 | 614 | 4056 | 1578 | 2662 | 1036 |
| 528.7 | 74 | 1925 | 7071 | -3689 | -724 | 378 |
| 549.7 | 21451 | 1233 | 2972 | -1915 | -7984 | 5144 |
| 552.2 | 6510 | 3969 | 67 | 516 | -661 | -5083 |
| 560.1 | 2700 | 49329 | 1554 | 8756 | 2048 | 11540 |
| 561.6 | 12263 | 6127 | 16 | -313 | 443 | -8668 |
| 567.6 | 133 | 7205 | 2276 | 4050 | 550 | 979 |
| 574.0 | 9939 | 111 | 19464 | 1469 | 13909 | 1050 |
| 584.7 | 17660 | 8490 | 2 | 115 | 166 | 12245 |
| 594.2 | 438 | 35409 | 11 | -624 | 69 | -3937 |
| 606.7 | 934 | 1292 | 639 | -908 | -772 | 1098 |
| 613.0 | 2088 | 22960 | 5274 | -11004 | -3318 | 6923 |
| 614.8 | 6288 | 2130 | 40804 | 9322 | -16018 | -3660 |
| 630.1 | 15189 | 109 | 23731 | -1608 | 18985 | -1286 |
| 635.2 | 7683 | 161 | 1 | 11 | -77 | -1111 |
| 645.1 | 638 | 243 | 13757 | -1828 | 2963 | -394 |
| 650.6 | 37030 | 7 | 82 | 25 | -1745 | -526 |
| 652.7 | 100 | 74 | 902 | 258 | -301 | -86 |
| 658.6 | 2273 | 67 | 1015 | 260 | 1518 | 389 |
| 666.5 | 1480 | 19 | 329 | -78 | 697 | -166 |
| 672.4 | 3517 | 218 | 36 | -88 | 354 | -875 |
| ε∞ | 2.278 | 2.298 | 2.260 | -0.011 | 0.005 | -0.019 |

Each line is a damped oscillator, which adds S/(ω₀² − ω² − iγω) to ε∞. A harmonic calculation gives no γ, so for drawing and tabulating the curves it is set to 3 cm⁻¹ plus 2% of ω₀, which is a setting and not a result. The peaks' heights rest on that, and their areas don't. With the complex index N = √ε, the reflectivity at normal incidence is |(N − 1)/(N + 1)|² and the absorption coefficient is 4πω Im N, with ω in cm⁻¹. Where a line is strong enough for its longitudinal frequency to lie well above it compared with the damping, the real part of the permittivity along its polarisation is negative over much of the range between the two, so light of that polarisation is strongly reflected there (a reststrahlen band), with a peak reflectivity that depends on the assumed damping. The permittivity has off-diagonal entries, which mix the polarisations, so these curves from its diagonal are approximate.

| cm⁻¹ | ε xx (real, imaginary) | ε yy (real, imaginary) | ε zz (real, imaginary) | Reflectivity along x, y, z (%) | Mean absorption (cm⁻¹) |
| --- | --- | --- | --- | --- | --- |
| 8 | 7.35, 0.01 | 8.04, 0.02 | 7.54, 0.02 | 21.3 22.9 21.7 | 0.275 |
| 16 | 7.41, 0.02 | 8.13, 0.04 | 7.63, 0.04 | 21.4 23.1 21.9 | 1.22 |
| 24 | 7.51, 0.04 | 8.33, 0.08 | 7.81, 0.07 | 21.6 23.6 22.4 | 3.52 |
| 32 | 7.71, 0.10 | 8.87, 0.32 | 8.23, 0.21 | 22.1 24.7 23.3 | 14.4 |
| 40 | 7.71, 0.20 | 8.15, 0.82 | 8.53, 0.79 | 22.1 23.3 24.1 | 52.5 |
| 48 | 7.94, 0.23 | 7.98, 0.40 | 7.53, 0.63 | 22.7 22.8 21.8 | 45.4 |
| 56 | 8.29, 0.43 | 8.69, 0.44 | 8.47, 0.90 | 23.5 24.4 24.0 | 71.1 |
| 64 | 8.41, 0.70 | 8.06, 1.52 | 7.74, 0.65 | 23.8 23.5 22.3 | 135 |
| 72 | 8.43, 2.66 | 8.62, 1.02 | 9.20, 1.45 | 25.2 24.4 25.8 | 260 |
| 80 | 8.32, 1.01 | 9.36, 1.01 | 8.76, 1.53 | 23.8 25.9 25.0 | 200 |
| 88 | 9.85, 1.60 | 10.42, 1.05 | 8.38, 1.82 | 27.1 27.9 24.4 | 269 |
| 96 | 9.58, 1.77 | 11.63, 3.15 | 10.63, 3.02 | 26.7 30.9 29.3 | 484 |
| 104 | 11.28, 6.82 | 7.50, 4.11 | 8.97, 5.86 | 33.9 25.5 30.2 | 1148 |
| 112 | 6.96, 3.95 | 9.31, 3.82 | 6.42, 5.85 | 24.4 28.0 27.6 | 1126 |
| 120 | 5.53, 3.32 | 9.51, 5.89 | 7.96, 7.02 | 20.7 30.9 31.2 | 1381 |
| 128 | 8.41, 1.61 | 7.30, 2.48 | 4.92, 3.39 | 24.3 22.8 19.8 | 781 |
| 136 | 10.84, 3.37 | 11.38, 2.87 | 7.64, 4.69 | 29.9 30.4 26.7 | 992 |
| 144 | 10.98, 9.40 | 14.71, 11.69 | 5.93, 5.52 | 36.8 41.5 26.4 | 2285 |
| 152 | 4.65, 6.20 | 5.85, 8.19 | 2.84, 5.64 | 27.5 32.5 26.2 | 2557 |
| 160 | 7.23, 7.90 | 10.11, 11.40 | 4.49, 4.83 | 32.3 39.0 23.4 | 2644 |
| 168 | 2.42, 8.84 | 0.63, 13.64 | 3.92, 6.80 | 35.7 46.5 29.2 | 4074 |
| 176 | 0.52, 4.28 | -1.35, 9.37 | 2.70, 2.58 | 26.1 44.4 13.8 | 3260 |
| 184 | 3.49, 3.65 | 0.71, 3.68 | 5.89, 5.15 | 18.8 22.8 25.5 | 2388 |
| 192 | 5.31, 3.87 | 2.60, 7.57 | -1.25, 5.80 | 21.7 32.3 38.8 | 3486 |
| 200 | 3.73, 7.14 | -1.07, 7.69 | 1.91, 1.71 | 30.2 41.1 8.7 | 3471 |
| 208 | 4.00, 4.80 | -1.02, 2.15 | 2.99, 2.72 | 23.1 34.4 14.7 | 2693 |
| 216 | 2.04, 4.95 | 1.67, 2.02 | 3.58, 1.79 | 24.6 10.6 12.5 | 2204 |
| 224 | 2.53, 5.83 | 2.15, 3.86 | 3.98, 4.08 | 27.1 19.8 20.7 | 3166 |
| 232 | -0.17, 7.09 | 0.68, 2.72 | 2.44, 3.40 | 37.0 18.1 17.5 | 3758 |
| 240 | 0.84, 2.58 | 1.95, 2.52 | 3.57, 2.34 | 16.4 13.3 14.2 | 2357 |
| 248 | 1.38, 2.81 | 0.42, 2.74 | 3.31, 2.67 | 15.8 19.7 14.9 | 2811 |
| 256 | 1.80, 3.39 | 1.31, 1.06 | 3.48, 3.86 | 18.0 4.7 19.6 | 2542 |
| 264 | 1.87, 1.46 | 2.16, 0.70 | 1.67, 2.25 | 7.3 4.7 11.9 | 1647 |
| 272 | 3.40, 2.18 | 3.01, 0.92 | 3.36, 1.39 | 13.3 8.3 10.7 | 1363 |
| 280 | 3.97, 2.09 | 3.42, 0.69 | 4.65, 1.40 | 14.3 9.4 14.7 | 1190 |
| 288 | 3.07, 5.07 | 4.35, 1.03 | 5.54, 3.27 | 24.0 13.1 20.6 | 2543 |
| 296 | 2.33, 3.69 | 4.80, 1.64 | 4.54, 6.45 | 18.9 15.5 28.1 | 3310 |
| 304 | 1.55, 3.03 | 5.06, 1.99 | 2.33, 3.23 | 16.6 16.8 16.7 | 2934 |
| 312 | 1.91, 2.82 | 5.67, 3.12 | 3.94, 3.59 | 14.9 20.5 19.0 | 3048 |
| 320 | 3.00, 2.25 | 5.69, 4.56 | 2.57, 4.38 | 12.8 23.9 21.7 | 3522 |
| 328 | 3.98, 4.53 | 5.62, 7.37 | 2.83, 4.03 | 22.2 30.6 20.1 | 4651 |
| 336 | 0.71, 5.41 | 0.07, 8.43 | 3.68, 4.82 | 29.5 39.2 23.1 | 6582 |
| 344 | -0.45, 3.69 | -0.95, 3.82 | 0.04, 6.07 | 29.8 33.8 33.8 | 6839 |
| 352 | -0.12, 2.14 | 0.50, 2.29 | 0.17, 3.67 | 22.0 16.8 25.5 | 4935 |
| 360 | 0.90, 1.40 | 2.09, 2.42 | 0.42, 3.33 | 8.1 12.7 22.6 | 3885 |
| 368 | 1.22, 1.85 | 1.95, 4.17 | -0.42, 2.33 | 10.2 21.5 26.0 | 4682 |
| 376 | 1.11, 1.15 | 0.19, 2.58 | 0.91, 1.28 | 5.5 20.7 7.1 | 3407 |
| 384 | 1.88, 0.95 | 1.42, 1.84 | 1.92, 1.76 | 4.8 9.7 9.0 | 2563 |
| 392 | 2.64, 1.18 | 2.23, 2.49 | 1.41, 2.92 | 7.8 13.1 16.3 | 3380 |
| 400 | 2.76, 2.12 | 1.27, 2.21 | 1.04, 1.62 | 11.8 12.4 9.1 | 3458 |
| 408 | 3.24, 2.56 | 2.85, 2.03 | 2.26, 1.62 | 14.4 11.6 8.7 | 2982 |
| 416 | 1.45, 4.30 | 3.23, 5.11 | 2.35, 3.02 | 23.1 24.1 15.7 | 5731 |
| 424 | -0.02, 2.71 | -1.31, 5.12 | 0.49, 3.71 | 23.0 38.1 24.0 | 7565 |
| 432 | 0.06, 1.23 | -1.45, 1.78 | -0.09, 1.61 | 16.3 43.3 19.9 | 5530 |
| 440 | 0.88, 0.60 | -0.27, 0.80 | 0.97, 0.92 | 2.3 26.5 4.3 | 2732 |
| 448 | 1.52, 0.46 | 0.51, 0.57 | 1.77, 1.32 | 1.9 4.9 6.4 | 1889 |
| 456 | 2.07, 0.48 | 1.00, 0.50 | 1.49, 1.75 | 3.8 1.4 9.0 | 1995 |
| 464 | 2.65, 0.73 | 1.42, 0.46 | 1.20, 1.38 | 6.6 1.6 7.0 | 1898 |
| 472 | 3.01, 1.68 | 1.84, 0.64 | 1.68, 1.58 | 10.6 3.4 7.9 | 2488 |
| 480 | 1.91, 1.69 | 1.88, 0.77 | 0.96, 1.37 | 8.6 4.0 7.6 | 2886 |
| 488 | 2.36, 1.47 | 2.07, 0.78 | 1.45, 0.86 | 8.2 4.6 3.5 | 2185 |
| 496 | 1.94, 2.19 | 2.09, 0.98 | 1.76, 1.03 | 11.4 5.5 4.9 | 2920 |
| 504 | 1.47, 1.12 | 2.15, 0.60 | 2.05, 0.89 | 5.0 4.4 5.0 | 1991 |
| 512 | 2.10, 0.79 | 2.63, 0.53 | 2.41, 1.52 | 4.8 6.1 8.5 | 1930 |
| 520 | 2.56, 0.76 | 3.10, 0.63 | 2.00, 1.59 | 6.3 8.1 8.1 | 2049 |
| 528 | 3.01, 0.93 | 3.49, 0.94 | 1.61, 2.00 | 8.3 10.1 10.5 | 2663 |
| 536 | 3.74, 1.19 | 4.05, 1.05 | 1.33, 1.08 | 11.4 12.2 4.7 | 2242 |
| 544 | 4.58, 2.62 | 5.14, 1.77 | 1.96, 0.86 | 17.1 16.6 4.6 | 2907 |
| 552 | 2.57, 4.41 | 6.04, 4.07 | 2.24, 1.03 | 21.8 23.2 6.1 | 5201 |
| 560 | 1.54, 3.63 | 3.01, 8.01 | 2.69, 1.22 | 19.8 33.0 8.1 | 7331 |
| 568 | 1.21, 2.71 | -0.65, 4.78 | 2.99, 2.10 | 15.7 33.7 12.1 | 7535 |
| 576 | 1.26, 2.77 | 0.50, 2.77 | 1.49, 2.68 | 15.9 19.4 14.8 | 7015 |
| 584 | 0.78, 3.01 | 1.64, 3.35 | 1.46, 1.33 | 19.1 18.1 6.3 | 6382 |
| 592 | 0.24, 1.74 | 1.04, 4.98 | 2.35, 1.07 | 15.9 27.0 6.6 | 6534 |
| 600 | 1.05, 1.15 | -1.15, 3.72 | 3.34, 1.54 | 5.7 35.3 11.1 | 6297 |
| 608 | 1.75, 1.37 | -0.51, 3.19 | 4.11, 3.40 | 6.7 28.9 18.6 | 6717 |
| 616 | 1.80, 1.80 | -1.94, 3.04 | 1.27, 5.52 | 9.2 43.2 28.3 | 9698 |
| 624 | 2.20, 2.08 | -1.81, 1.32 | 0.17, 3.72 | 10.9 55.5 25.7 | 8884 |
| 632 | 1.63, 3.02 | -1.13, 0.70 | -0.69, 3.53 | 16.4 57.4 31.2 | 9323 |
| 640 | 1.31, 2.74 | -0.65, 0.45 | -0.74, 2.39 | 15.6 54.2 30.2 | 8173 |
| 648 | 1.01, 4.00 | -0.31, 0.33 | -1.12, 1.98 | 23.1 46.6 36.7 | 8600 |
| 656 | -1.33, 3.11 | -0.05, 0.24 | -0.95, 1.05 | 36.8 33.0 42.8 | 8265 |
| 664 | -1.14, 1.59 | 0.16, 0.19 | -0.55, 0.60 | 39.6 16.1 42.5 | 6345 |
| 672 | -0.78, 1.07 | 0.32, 0.16 | -0.20, 0.37 | 38.2 7.6 36.2 | 4856 |
| 680 | -0.51, 0.60 | 0.46, 0.13 | 0.08, 0.25 | 41.2 3.9 21.0 | 3438 |
| 688 | -0.16, 0.36 | 0.58, 0.10 | 0.29, 0.18 | 34.4 1.9 8.7 | 2180 |
| 696 | 0.11, 0.24 | 0.69, 0.09 | 0.46, 0.14 | 18.4 0.9 3.8 | 1271 |
| 704 | 0.32, 0.18 | 0.78, 0.08 | 0.60, 0.12 | 7.6 0.4 1.7 | 801 |
| 712 | 0.49, 0.14 | 0.86, 0.07 | 0.71, 0.10 | 3.4 0.2 0.8 | 578 |
| 720 | 0.62, 0.12 | 0.94, 0.06 | 0.81, 0.08 | 1.5 0.1 0.3 | 450 |
| 728 | 0.73, 0.10 | 1.00, 0.05 | 0.90, 0.07 | 0.7 0.0 0.1 | 366 |
| 736 | 0.83, 0.08 | 1.06, 0.05 | 0.97, 0.06 | 0.3 0.0 0.0 | 307 |
| 744 | 0.91, 0.07 | 1.11, 0.04 | 1.04, 0.06 | 0.1 0.1 0.0 | 264 |
| 752 | 0.98, 0.06 | 1.16, 0.04 | 1.10, 0.05 | 0.0 0.2 0.1 | 230 |
| 760 | 1.05, 0.06 | 1.21, 0.04 | 1.15, 0.04 | 0.0 0.2 0.1 | 203 |
| 768 | 1.11, 0.05 | 1.25, 0.03 | 1.20, 0.04 | 0.1 0.3 0.2 | 182 |
| 776 | 1.16, 0.04 | 1.29, 0.03 | 1.24, 0.04 | 0.1 0.4 0.3 | 164 |
| 784 | 1.21, 0.04 | 1.33, 0.03 | 1.28, 0.03 | 0.2 0.5 0.4 | 149 |
| 792 | 1.25, 0.04 | 1.36, 0.03 | 1.32, 0.03 | 0.3 0.6 0.5 | 136 |
| 800 | 1.29, 0.03 | 1.39, 0.02 | 1.36, 0.03 | 0.4 0.7 0.6 | 125 |

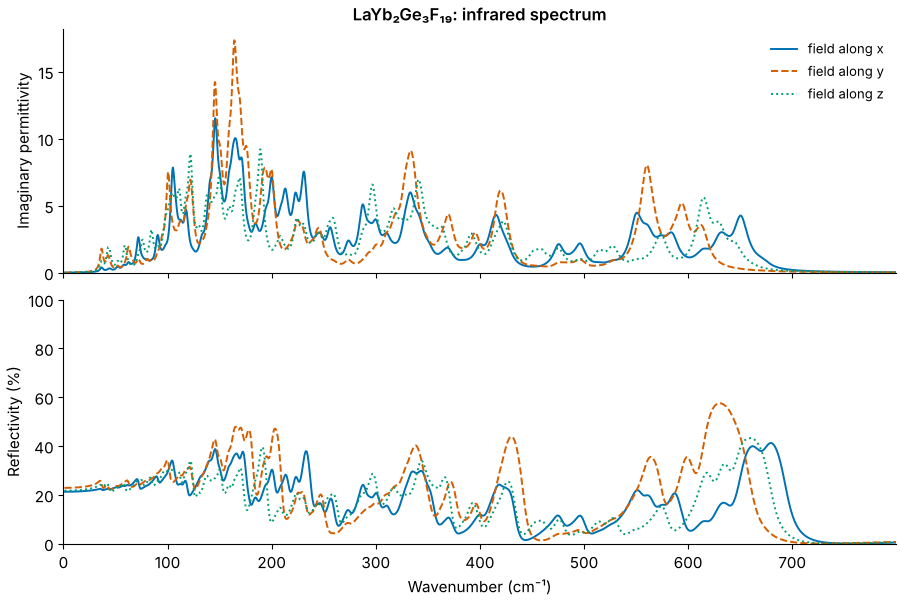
The imaginary permittivity (top) and the reflectivity at normal incidence (bottom) of polymorph F2 of LaYb2Ge3F19, for light polarised along each Cartesian axis. Each line has an assumed width of 3 cm⁻¹ plus 2% of its frequency.

Without damping, the widest bands of negative permittivity are 673–694 cm⁻¹ along x; 615–657 cm⁻¹ along y; 645–658 cm⁻¹ along z.

### Error bars

The whole strength is 7403 ± 1 km/mol per formula unit. Worked out again, it changes by 0.2 with the field's response from the other k-mesh.

The error bars are numerical, and rounded up. They leave out the functional's own error, which is usually the larger, and all effects of temperature.

### Limits

Widths are assumed. Overtones, combinations, free carriers and the shifts that a powder's grains cause are left out.

## Raman spectrum: polymorph F2 of LaYb2Ge3F19

The state of this polymorph that was run is F2-1.

### The Raman tensors

A vibration scatters light if it changes the polarisability. The modes are from r²SCAN+rVV10 with a Hubbard U of 3.33 eV on Yb. Each allowed mode was frozen in, by 0.03 Å for the atom that moves most and in both senses, and ε∞ was calculated for both in HSE06, in our DFT code, on a mesh of 2×2×2 k-points. The slope of the polarisability is V/4π times that of ε∞, and was averaged over the symmetry. This took the place of third-order perturbation theory, which was used only without spin.

The log of the vibrations tells of the spins and the U.

Our DFT code returned these values of ε∞, as xx, yy, zz, yz, xz and xy, with the normal coordinate Q in Å √amu:

| cm⁻¹ | Symmetry | Q | At +Q | At −Q |
| --- | --- | --- | --- | --- |
| 36.7 | A | 0.6407 | 2.278147 2.297942 2.259572 -0.011358 0.005375 -0.019580 | 2.280180 2.298194 2.260210 -0.011183 0.005618 -0.019083 |
| 42.8 | A | 0.5490 | 2.278009 2.298126 2.259683 -0.010776 0.005380 -0.019619 | 2.278446 2.298198 2.259951 -0.011553 0.005355 -0.019213 |
| 44.7 | A | 0.4226 | 2.278181 2.297397 2.259977 -0.011365 0.005419 -0.019531 | 2.278264 2.298975 2.259636 -0.010976 0.005309 -0.019318 |
| 52.0 | A | 0.6917 | 2.278968 2.298441 2.260069 -0.011268 0.005476 -0.019130 | 2.277632 2.298015 2.259635 -0.011069 0.005239 -0.019702 |
| 57.9 | A | 0.6524 | 2.277853 2.297728 2.259717 -0.011268 0.004597 -0.019253 | 2.278676 2.298671 2.259917 -0.011062 0.006111 -0.019596 |
| 59.1 | A | 0.6261 | 2.277959 2.297955 2.260430 -0.011142 0.005276 -0.019702 | 2.278541 2.298401 2.259190 -0.011180 0.005459 -0.019150 |
| 62.5 | A | 0.5485 | 2.278625 2.297705 2.259805 -0.011468 0.004885 -0.019151 | 2.277956 2.298736 2.259905 -0.010866 0.005840 -0.019695 |
| 65.9 | A | 0.6742 | 2.277937 2.298851 2.260405 -0.011478 0.005080 -0.019526 | 2.278890 2.297752 2.259480 -0.011159 0.006003 -0.019620 |
| 71.9 | A | 0.3699 | 2.278313 2.298744 2.259944 -0.011230 0.005235 -0.019336 | 2.278182 2.297644 2.259715 -0.011106 0.005500 -0.019495 |
| 72.3 | A | 0.7142 | 2.277987 2.299027 2.260257 -0.011289 0.005273 -0.018943 | 2.278647 2.297450 2.259560 -0.011125 0.005549 -0.019888 |
| 76.0 | A | 0.4834 | 2.279243 2.298218 2.260240 -0.011124 0.005324 -0.019213 | 2.277292 2.298199 2.259435 -0.011195 0.005396 -0.019627 |
| 77.9 | A | 0.6016 | 2.277879 2.297132 2.259624 -0.011517 0.005078 -0.019375 | 2.278732 2.299387 2.260195 -0.010829 0.005682 -0.019453 |
| 80.4 | A | 0.4724 | 2.278197 2.298992 2.259879 -0.011595 0.005302 -0.019351 | 2.278292 2.297403 2.259795 -0.010772 0.005490 -0.019482 |
| 84.5 | A | 0.5173 | 2.278347 2.299095 2.259840 -0.010296 0.005513 -0.019004 | 2.278164 2.297323 2.259800 -0.012035 0.005221 -0.019825 |
| 90.5 | A | 0.4795 | 2.277696 2.297820 2.259699 -0.011221 0.005050 -0.019410 | 2.278894 2.298642 2.260025 -0.011124 0.005704 -0.019438 |
| 95.0 | A | 0.4543 | 2.278137 2.297227 2.259223 -0.011432 0.005029 -0.019714 | 2.278489 2.299284 2.260440 -0.010970 0.005779 -0.019247 |
| 97.8 | A | 0.5976 | 2.278556 2.297722 2.260887 -0.011611 0.005276 -0.019897 | 2.278085 2.298774 2.258915 -0.010835 0.005544 -0.018987 |
| 100.6 | A | 0.5827 | 2.278092 2.298595 2.260060 -0.011667 0.005553 -0.019778 | 2.278409 2.297793 2.259641 -0.010660 0.005217 -0.019067 |
| 102.7 | A | 0.4806 | 2.278008 2.298757 2.260362 -0.011119 0.005484 -0.019599 | 2.278588 2.297711 2.259434 -0.011234 0.005291 -0.019279 |
| 105.0 | A | 0.4004 | 2.277949 2.298179 2.259772 -0.010965 0.005366 -0.019442 | 2.278586 2.298226 2.259898 -0.011371 0.005389 -0.019401 |
| 107.9 | A | 0.4471 | 2.278369 2.297892 2.259621 -0.011156 0.005125 -0.019298 | 2.278212 2.298549 2.260051 -0.011215 0.005652 -0.019593 |
| 111.2 | A | 0.5618 | 2.278169 2.298368 2.258706 -0.010731 0.005736 -0.019128 | 2.278498 2.298136 2.260989 -0.011643 0.005009 -0.019780 |
| 113.2 | A | 0.5198 | 2.278480 2.297804 2.258839 -0.010869 0.005487 -0.019303 | 2.278206 2.298735 2.261031 -0.011595 0.005386 -0.019649 |
| 117.1 | A | 0.4242 | 2.278631 2.298544 2.259717 -0.011206 0.005148 -0.019685 | 2.277849 2.297838 2.259938 -0.011110 0.005572 -0.019172 |
| 117.9 | A | 0.5253 | 2.277515 2.298135 2.259909 -0.010950 0.005201 -0.019340 | 2.279017 2.298259 2.259751 -0.011382 0.005546 -0.019498 |
| 118.3 | A | 0.5580 | 2.278470 2.297564 2.259935 -0.011362 0.005845 -0.019758 | 2.278132 2.298956 2.259719 -0.010979 0.004838 -0.019102 |
| 122.1 | A | 0.6372 | 2.278202 2.299228 2.258958 -0.011697 0.005293 -0.019392 | 2.278389 2.297170 2.260863 -0.010658 0.005520 -0.019488 |
| 124.6 | A | 0.5138 | 2.278843 2.298891 2.260144 -0.011332 0.005935 -0.019620 | 2.277925 2.297732 2.259523 -0.011199 0.005003 -0.019466 |
| 129.9 | A | 0.5017 | 2.279013 2.298627 2.259434 -0.011377 0.005494 -0.019670 | 2.277626 2.297878 2.260246 -0.011015 0.005322 -0.019259 |
| 132.9 | A | 0.3704 | 2.278246 2.297488 2.259785 -0.011255 0.005473 -0.019311 | 2.278239 2.298917 2.259815 -0.011074 0.005260 -0.019543 |
| 137.1 | A | 0.5137 | 2.277298 2.298325 2.258859 -0.011735 0.004415 -0.019298 | 2.279291 2.298104 2.260862 -0.010615 0.006349 -0.019574 |
| 138.2 | A | 0.6209 | 2.278172 2.298481 2.260333 -0.012199 0.005790 -0.019373 | 2.279546 2.297892 2.259515 -0.010468 0.005310 -0.019478 |
| 140.5 | A | 0.5290 | 2.278142 2.297559 2.258707 -0.011323 0.005346 -0.019633 | 2.278423 2.298869 2.260996 -0.011014 0.005411 -0.019208 |
| 143.4 | A | 0.5576 | 2.277953 2.298093 2.258798 -0.011570 0.005428 -0.019334 | 2.278630 2.298366 2.260917 -0.010744 0.005276 -0.019466 |
| 143.9 | A | 0.4915 | 2.279345 2.297941 2.260047 -0.010971 0.005522 -0.019328 | 2.277223 2.298523 2.259678 -0.011347 0.005168 -0.019534 |
| 145.4 | A | 0.6806 | 2.279091 2.299010 2.259990 -0.011676 0.006186 -0.019599 | 2.277628 2.297546 2.259865 -0.010741 0.004657 -0.019338 |
| 145.8 | A | 0.5415 | 2.279256 2.298658 2.259940 -0.010404 0.005308 -0.018828 | 2.277412 2.297807 2.259980 -0.012043 0.005581 -0.020064 |
| 149.8 | A | 0.4119 | 2.278032 2.298504 2.260196 -0.010916 0.005443 -0.019290 | 2.278492 2.297888 2.259449 -0.011415 0.005282 -0.019562 |
| 150.8 | A | 0.4457 | 2.278438 2.298210 2.259065 -0.010690 0.005259 -0.019832 | 2.278545 2.298435 2.260643 -0.011979 0.005820 -0.019370 |
| 154.5 | A | 0.5614 | 2.278261 2.298229 2.259340 -0.010822 0.005563 -0.019809 | 2.278423 2.298235 2.260458 -0.011595 0.005197 -0.019043 |
| 156.0 | A | 0.5301 | 2.278425 2.299225 2.260260 -0.010963 0.005642 -0.019433 | 2.278300 2.297382 2.259414 -0.011515 0.005240 -0.019597 |
| 158.9 | A | 0.5925 | 2.278517 2.298120 2.259463 -0.011633 0.006307 -0.019691 | 2.278413 2.298565 2.260228 -0.010929 0.004581 -0.019437 |
| 162.4 | A | 0.4890 | 2.278183 2.298069 2.260474 -0.011082 0.004914 -0.019001 | 2.278402 2.298388 2.259148 -0.011210 0.005796 -0.019851 |
| 164.0 | A | 0.3868 | 2.279073 2.298127 2.260099 -0.011400 0.005404 -0.019428 | 2.277429 2.298265 2.259502 -0.010936 0.005314 -0.019403 |
| 165.0 | A | 0.4027 | 2.278610 2.298387 2.260284 -0.011264 0.004982 -0.019585 | 2.277867 2.298009 2.259376 -0.011028 0.005691 -0.019248 |
| 166.7 | A | 0.2976 | 2.278838 2.298386 2.259622 -0.011225 0.005096 -0.019097 | 2.277627 2.297979 2.259994 -0.011106 0.005627 -0.019725 |
| 169.5 | A | 0.5261 | 2.278417 2.297352 2.259703 -0.011015 0.005047 -0.019577 | 2.278155 2.299020 2.260042 -0.011317 0.005710 -0.019240 |
| 171.6 | A | 0.5648 | 2.278731 2.297538 2.259882 -0.011945 0.004577 -0.019631 | 2.277829 2.298926 2.259843 -0.010380 0.006167 -0.019198 |
| 175.7 | A | 0.3311 | 2.277935 2.298181 2.259676 -0.011007 0.005185 -0.019367 | 2.278564 2.298201 2.259944 -0.011312 0.005540 -0.019467 |
| 177.9 | A | 0.3835 | 2.278485 2.298467 2.260235 -0.011465 0.005207 -0.019672 | 2.278101 2.297918 2.259508 -0.010939 0.005626 -0.019196 |
| 184.2 | A | 0.2980 | 2.277668 2.298040 2.260115 -0.011366 0.005153 -0.019113 | 2.278818 2.298339 2.259503 -0.010965 0.005596 -0.019726 |
| 186.1 | A | 0.3249 | 2.277714 2.297751 2.259364 -0.011023 0.005777 -0.019355 | 2.278842 2.298652 2.260304 -0.011381 0.005029 -0.019526 |
| 189.3 | A | 0.3305 | 2.277319 2.297892 2.259930 -0.011076 0.005458 -0.019449 | 2.279188 2.298485 2.259726 -0.011248 0.005276 -0.019382 |
| 191.3 | A | 0.2426 | 2.277923 2.298312 2.259694 -0.011218 0.005502 -0.019319 | 2.278553 2.298045 2.259900 -0.011113 0.005255 -0.019518 |
| 194.4 | A | 0.4390 | 2.276967 2.298347 2.259318 -0.011508 0.004996 -0.019036 | 2.279610 2.298089 2.260351 -0.010803 0.005756 -0.019794 |
| 200.1 | A | 0.3925 | 2.278000 2.298726 2.259814 -0.011261 0.005478 -0.019547 | 2.278515 2.297671 2.259895 -0.011054 0.005261 -0.019286 |
| 204.1 | A | 0.2689 | 2.278213 2.297791 2.259753 -0.011142 0.005580 -0.019995 | 2.278267 2.298554 2.259870 -0.011195 0.005169 -0.018847 |
| 208.4 | A | 0.4233 | 2.278428 2.300087 2.260466 -0.011338 0.004947 -0.019443 | 2.278140 2.296334 2.259223 -0.010970 0.005788 -0.019423 |
| 213.0 | A | 0.3917 | 2.277323 2.297648 2.259257 -0.010792 0.005383 -0.019438 | 2.279269 2.298836 2.260487 -0.011534 0.005346 -0.019411 |
| 214.7 | A | 0.3053 | 2.277978 2.298561 2.259953 -0.011155 0.005376 -0.019105 | 2.278539 2.297822 2.259691 -0.011164 0.005391 -0.019725 |
| 218.2 | A | 0.3406 | 2.278826 2.297852 2.259670 -0.011174 0.005737 -0.019037 | 2.277758 2.298591 2.260078 -0.011173 0.005031 -0.019827 |
| 219.3 | A | 0.3122 | 2.278767 2.298048 2.259697 -0.011142 0.005377 -0.019569 | 2.277751 2.298351 2.259959 -0.011177 0.005382 -0.019253 |
| 222.8 | A | 0.3275 | 2.278523 2.298207 2.259897 -0.010930 0.005154 -0.019299 | 2.278058 2.298229 2.259872 -0.011435 0.005628 -0.019564 |
| 224.3 | A | 0.4152 | 2.277405 2.298425 2.259706 -0.010928 0.005050 -0.018955 | 2.279189 2.298050 2.260025 -0.011394 0.005663 -0.019901 |
| 228.0 | A | 0.4944 | 2.278764 2.298998 2.259955 -0.011622 0.005296 -0.019549 | 2.278059 2.297640 2.259964 -0.010780 0.005545 -0.019407 |
| 229.6 | A | 0.4004 | 2.279054 2.297249 2.259782 -0.011266 0.005034 -0.019794 | 2.277541 2.299225 2.259976 -0.011047 0.005711 -0.019066 |
| 231.0 | A | 0.3820 | 2.278224 2.298802 2.260493 -0.011726 0.005364 -0.019689 | 2.278340 2.297612 2.259281 -0.010625 0.005378 -0.019176 |
| 232.2 | A | 0.4571 | 2.280486 2.299783 2.260622 -0.010775 0.006103 -0.019627 | 2.279758 2.296600 2.259333 -0.011745 0.004823 -0.019229 |
| 238.0 | A | 0.5210 | 2.276982 2.298910 2.259514 -0.010505 0.005171 -0.018877 | 2.286294 2.297613 2.260592 -0.012073 0.005863 -0.019778 |
| 243.3 | A | 0.3926 | 2.278893 2.298200 2.259989 -0.011883 0.004841 -0.019140 | 2.277754 2.298266 2.259748 -0.010448 0.005874 -0.019722 |
| 246.4 | A | 0.3888 | 2.279826 2.298490 2.260345 -0.011027 0.005044 -0.019917 | 2.276798 2.297981 2.259389 -0.011302 0.005704 -0.018953 |
| 247.7 | A | 0.3214 | 2.277459 2.297302 2.259000 -0.011096 0.005205 -0.019037 | 2.279087 2.299127 2.260693 -0.011241 0.005521 -0.019808 |
| 254.0 | A | 0.3254 | 2.277977 2.296597 2.259658 -0.011523 0.006107 -0.019395 | 2.278560 2.299877 2.260061 -0.010783 0.004641 -0.019451 |
| 256.3 | A | 0.3562 | 2.277314 2.298499 2.259251 -0.010993 0.005551 -0.019306 | 2.279294 2.298008 2.260482 -0.011362 0.005216 -0.019565 |
| 259.5 | A | 0.4313 | 2.275790 2.298360 2.259674 -0.010993 0.004601 -0.019282 | 2.281018 2.298157 2.260181 -0.011386 0.006241 -0.019644 |
| 262.0 | A | 0.3431 | 2.277522 2.299042 2.259638 -0.012100 0.005500 -0.018764 | 2.279130 2.297399 2.260091 -0.010278 0.005300 -0.020130 |
| 273.6 | A | 0.3015 | 2.279649 2.298585 2.259972 -0.011261 0.006295 -0.019287 | 2.276946 2.297833 2.259715 -0.011069 0.004469 -0.019597 |
| 287.3 | A | 0.2143 | 2.279357 2.297988 2.259774 -0.011347 0.005710 -0.019227 | 2.277094 2.298364 2.259824 -0.010976 0.005016 -0.019609 |
| 292.9 | A | 0.3212 | 2.277938 2.298464 2.259871 -0.011015 0.005202 -0.019157 | 2.278597 2.297940 2.259801 -0.011346 0.005552 -0.019708 |
| 293.9 | A | 0.3004 | 2.277861 2.298345 2.259417 -0.011655 0.005881 -0.019750 | 2.278664 2.298038 2.260269 -0.010660 0.004849 -0.019107 |
| 296.7 | A | 0.3281 | 2.278209 2.298165 2.261897 -0.011815 0.005445 -0.019518 | 2.278486 2.298372 2.257881 -0.010655 0.005473 -0.019448 |
| 300.3 | A | 0.4856 | 2.278788 2.297968 2.261153 -0.009581 0.004588 -0.019474 | 2.278065 2.298727 2.259596 -0.012878 0.006485 -0.019343 |
| 306.9 | A | 0.4162 | 2.278463 2.297220 2.260017 -0.009906 0.004038 -0.019792 | 2.278706 2.299746 2.259500 -0.012629 0.006861 -0.019519 |
| 310.0 | A | 0.4296 | 2.279449 2.298484 2.259929 -0.011628 0.005021 -0.018746 | 2.277326 2.298148 2.259917 -0.010760 0.005756 -0.020144 |
| 310.9 | A | 0.3618 | 2.277087 2.297740 2.258901 -0.011663 0.005958 -0.019516 | 2.279593 2.298812 2.260894 -0.010697 0.004785 -0.019358 |
| 314.9 | A | 0.3528 | 2.277980 2.297977 2.261068 -0.010725 0.005775 -0.019254 | 2.278714 2.298526 2.258709 -0.011617 0.004950 -0.019619 |
| 316.3 | A | 0.3523 | 2.277952 2.298544 2.259961 -0.011556 0.006195 -0.018672 | 2.278727 2.297984 2.259915 -0.010846 0.004634 -0.020193 |
| 318.7 | A | 0.3598 | 2.278628 2.298601 2.260769 -0.011147 0.004817 -0.019006 | 2.278156 2.297990 2.258990 -0.011211 0.005938 -0.019882 |
| 319.9 | A | 0.4664 | 2.278763 2.299941 2.257733 -0.011915 0.004494 -0.018272 | 2.278187 2.296854 2.262265 -0.010539 0.006441 -0.020722 |
| 322.4 | A | 0.3508 | 2.277988 2.297948 2.261088 -0.011241 0.005859 -0.019044 | 2.278727 2.298696 2.258655 -0.011119 0.004897 -0.019878 |
| 325.4 | A | 0.3393 | 2.278508 2.298727 2.259180 -0.011996 0.005342 -0.020436 | 2.278207 2.297873 2.260474 -0.010336 0.005370 -0.018470 |
| 328.0 | A | 0.3421 | 2.279175 2.297246 2.259830 -0.010921 0.005709 -0.018489 | 2.278714 2.299200 2.259853 -0.011537 0.005179 -0.020337 |
| 328.9 | A | 0.3650 | 2.280350 2.298617 2.260242 -0.010697 0.006075 -0.020211 | 2.276919 2.297831 2.259788 -0.011884 0.005024 -0.018590 |
| 331.9 | A | 0.3840 | 2.277518 2.299007 2.261493 -0.011168 0.005755 -0.020409 | 2.279341 2.297663 2.258433 -0.011278 0.005091 -0.018558 |
| 333.3 | A | 0.3878 | 2.279589 2.296839 2.260004 -0.010757 0.005876 -0.018713 | 2.279143 2.299631 2.260051 -0.011720 0.005113 -0.020059 |
| 336.7 | A | 0.4554 | 2.278277 2.297842 2.260554 -0.011554 0.005381 -0.020144 | 2.278670 2.299054 2.259372 -0.010728 0.005278 -0.018741 |
| 340.8 | A | 0.4434 | 2.278648 2.298881 2.260497 -0.010886 0.005636 -0.019741 | 2.278319 2.297932 2.259494 -0.011481 0.005116 -0.019211 |
| 343.9 | A | 0.4469 | 2.278385 2.297491 2.257350 -0.012356 0.006115 -0.018992 | 2.278683 2.299416 2.262885 -0.010133 0.004840 -0.019995 |
| 346.9 | A | 0.3962 | 2.278963 2.299362 2.260234 -0.011692 0.005132 -0.019255 | 2.277900 2.297362 2.259763 -0.010672 0.005632 -0.019593 |
| 348.8 | A | 0.4585 | 2.278167 2.299068 2.261469 -0.011198 0.005190 -0.020268 | 2.278979 2.297871 2.258393 -0.011182 0.005602 -0.018778 |
| 350.3 | A | 0.4577 | 2.277892 2.296934 2.259637 -0.011395 0.005773 -0.019025 | 2.278994 2.299878 2.260490 -0.010878 0.004951 -0.019796 |
| 352.5 | A | 0.4035 | 2.278685 2.298759 2.260012 -0.010910 0.004086 -0.020433 | 2.278236 2.297998 2.259845 -0.011517 0.006754 -0.018583 |
| 356.4 | A | 0.4081 | 2.277379 2.298324 2.259179 -0.011141 0.005275 -0.018486 | 2.279462 2.298410 2.260719 -0.011183 0.005442 -0.020367 |
| 360.3 | A | 0.3041 | 2.278262 2.297505 2.259338 -0.011008 0.005374 -0.019725 | 2.278363 2.299078 2.260471 -0.011321 0.005372 -0.019104 |
| 363.1 | A | 0.2952 | 2.278091 2.296907 2.259950 -0.011260 0.005008 -0.019507 | 2.278854 2.299919 2.259121 -0.011188 0.005704 -0.019741 |
| 365.9 | A | 0.4173 | 2.278179 2.297922 2.259764 -0.011102 0.005027 -0.021086 | 2.278892 2.299010 2.259603 -0.011271 0.005650 -0.018036 |
| 369.7 | A | 0.2344 | 2.278800 2.300781 2.260877 -0.010735 0.005522 -0.019465 | 2.277740 2.295547 2.258706 -0.011649 0.005257 -0.019445 |
| 374.2 | A | 0.5077 | 2.277406 2.296827 2.259358 -0.010874 0.005795 -0.018652 | 2.279626 2.300046 2.260905 -0.011459 0.005029 -0.020167 |
| 382.6 | A | 0.3605 | 2.278415 2.295473 2.260443 -0.011825 0.006010 -0.019420 | 2.278279 2.300998 2.259309 -0.010512 0.004741 -0.019406 |
| 387.2 | A | 0.5711 | 2.279733 2.300144 2.260171 -0.010364 0.004920 -0.018197 | 2.278031 2.297516 2.260021 -0.012310 0.006095 -0.021008 |
| 391.5 | A | 0.2427 | 2.278547 2.298006 2.259491 -0.012003 0.006306 -0.019732 | 2.277892 2.298272 2.260183 -0.010432 0.004580 -0.019121 |
| 395.6 | A | 0.2991 | 2.277663 2.297559 2.260132 -0.011663 0.006095 -0.018620 | 2.278693 2.298727 2.259239 -0.010619 0.004588 -0.020253 |
| 399.8 | A | 0.3008 | 2.277480 2.297558 2.258841 -0.011656 0.005859 -0.019792 | 2.278991 2.298753 2.260829 -0.010843 0.005088 -0.019132 |
| 412.0 | A | 0.2632 | 2.279002 2.297578 2.259718 -0.010209 0.004997 -0.018613 | 2.277306 2.298642 2.259743 -0.012175 0.005805 -0.020219 |
| 416.3 | A | 0.2862 | 2.277052 2.297231 2.260130 -0.010623 0.004997 -0.019581 | 2.279205 2.298950 2.259302 -0.011705 0.005766 -0.019240 |
| 418.7 | A | 0.2404 | 2.278789 2.297651 2.257876 -0.011424 0.005274 -0.019045 | 2.277558 2.298569 2.261586 -0.010915 0.005474 -0.019823 |
| 422.8 | A | 0.3328 | 2.280727 2.298395 2.258863 -0.010963 0.005230 -0.019632 | 2.275587 2.297819 2.260494 -0.011331 0.005505 -0.019272 |
| 427.3 | A | 0.2525 | 2.278769 2.298201 2.259195 -0.011233 0.005148 -0.019799 | 2.277496 2.297999 2.260256 -0.011103 0.005588 -0.019039 |
| 451.5 | A | 0.3240 | 2.276949 2.301609 2.257949 -0.010982 0.005515 -0.018455 | 2.279205 2.294482 2.261397 -0.011352 0.005218 -0.020361 |
| 459.2 | A | 0.3912 | 2.275460 2.300224 2.262698 -0.012078 0.005544 -0.020269 | 2.280575 2.295859 2.256648 -0.010245 0.005179 -0.018580 |
| 465.2 | A | 0.2935 | 2.281871 2.294466 2.258854 -0.010808 0.005720 -0.019937 | 2.274345 2.301630 2.260503 -0.011529 0.005006 -0.018869 |
| 475.5 | A | 0.2849 | 2.281472 2.297627 2.254675 -0.011815 0.004397 -0.020517 | 2.274769 2.298569 2.264760 -0.010515 0.006333 -0.018346 |
| 482.8 | A | 0.3171 | 2.277624 2.296264 2.262864 -0.011332 0.006769 -0.019891 | 2.278629 2.299864 2.256513 -0.011016 0.004013 -0.018953 |
| 488.3 | A | 0.3680 | 2.274792 2.300373 2.257835 -0.011610 0.005813 -0.018998 | 2.281402 2.295677 2.261519 -0.010747 0.004973 -0.019855 |
| 496.4 | A | 0.2340 | 2.275934 2.296109 2.261145 -0.011368 0.005098 -0.020034 | 2.280550 2.300484 2.258565 -0.010981 0.005643 -0.018778 |
| 514.5 | A | 0.3720 | 2.275651 2.299596 2.256871 -0.010444 0.005109 -0.018453 | 2.281035 2.296956 2.262929 -0.012116 0.005890 -0.020568 |
| 526.4 | A | 0.3675 | 2.278946 2.298214 2.262227 -0.010459 0.005845 -0.019995 | 2.277486 2.298147 2.257411 -0.011869 0.004946 -0.018867 |
| 528.7 | A | 0.3570 | 2.276004 2.296531 2.260565 -0.010695 0.004684 -0.019665 | 2.280344 2.299873 2.259047 -0.011651 0.006096 -0.019165 |
| 549.7 | A | 0.3312 | 2.279005 2.298387 2.261614 -0.011257 0.006171 -0.019548 | 2.277436 2.297935 2.257934 -0.011066 0.004523 -0.019314 |
| 552.2 | A | 0.3213 | 2.277445 2.298770 2.257848 -0.010772 0.004857 -0.020112 | 2.279050 2.297711 2.261638 -0.011605 0.005893 -0.018769 |
| 560.1 | A | 0.2572 | 2.278273 2.298632 2.259027 -0.011410 0.005489 -0.020019 | 2.278132 2.297690 2.260498 -0.010956 0.005245 -0.018815 |
| 561.6 | A | 0.2745 | 2.277694 2.298677 2.260894 -0.011432 0.005493 -0.018472 | 2.278667 2.297630 2.258639 -0.010914 0.005245 -0.020366 |
| 567.6 | A | 0.3391 | 2.277067 2.297332 2.258937 -0.012110 0.005205 -0.019521 | 2.279384 2.299236 2.260669 -0.010192 0.005529 -0.019324 |
| 574.0 | A | 0.3434 | 2.279896 2.298116 2.259487 -0.010369 0.006054 -0.019242 | 2.276774 2.298600 2.260298 -0.011998 0.004699 -0.019573 |
| 584.7 | A | 0.2775 | 2.277825 2.298967 2.260257 -0.011513 0.005032 -0.018534 | 2.278671 2.297427 2.259329 -0.010832 0.005673 -0.020325 |
| 594.2 | A | 0.2213 | 2.279323 2.297094 2.260741 -0.010846 0.005386 -0.019080 | 2.277099 2.299217 2.258820 -0.011522 0.005333 -0.019732 |
| 606.7 | A | 0.2969 | 2.276925 2.297849 2.258557 -0.011597 0.004787 -0.020292 | 2.279574 2.298536 2.261140 -0.010753 0.006008 -0.018575 |
| 613.0 | A | 0.2525 | 2.278987 2.298095 2.260298 -0.012168 0.005148 -0.019263 | 2.277451 2.298313 2.259337 -0.010184 0.005601 -0.019570 |
| 614.8 | A | 0.4151 | 2.278014 2.299789 2.259790 -0.012267 0.005452 -0.020640 | 2.278552 2.296803 2.260078 -0.010205 0.005377 -0.018204 |
| 630.1 | A | 0.3556 | 2.280140 2.295702 2.257241 -0.010662 0.005107 -0.019813 | 2.278390 2.300747 2.262928 -0.012030 0.005966 -0.019015 |
| 635.2 | A | 0.2998 | 2.276692 2.296271 2.258463 -0.010286 0.005588 -0.019349 | 2.279914 2.300262 2.261375 -0.012115 0.005190 -0.019573 |
| 645.1 | A | 0.2899 | 2.276162 2.295551 2.258762 -0.010514 0.005664 -0.019499 | 2.280435 2.300975 2.261254 -0.011989 0.005211 -0.019408 |
| 650.6 | A | 0.2204 | 2.278397 2.299595 2.260986 -0.011501 0.005909 -0.018478 | 2.278122 2.296761 2.258615 -0.010822 0.004818 -0.020370 |
| 652.7 | A | 0.3147 | 2.276779 2.295006 2.256909 -0.010353 0.005124 -0.019046 | 2.280173 2.301988 2.263384 -0.012154 0.005708 -0.019806 |
| 658.6 | A | 0.3078 | 2.279187 2.298355 2.259652 -0.011535 0.005930 -0.019749 | 2.277811 2.298509 2.260509 -0.010829 0.004762 -0.019091 |
| 666.5 | A | 0.2825 | 2.274493 2.294404 2.256385 -0.011362 0.005798 -0.019450 | 2.282481 2.302289 2.263599 -0.010982 0.004959 -0.019411 |
| 672.4 | A | 0.2419 | 2.285489 2.304316 2.266877 -0.011233 0.005864 -0.019578 | 2.271322 2.292321 2.253032 -0.011120 0.004916 -0.019284 |

So the Raman tensors, in Å²/√amu, are as follows, with one for each partner of a degenerate mode.

| cm⁻¹ | Symmetry | xx | yy | zz | yz | xz | xy |
| --- | --- | --- | --- | --- | --- | --- | --- |
| 36.7 | A | -0.085 | -0.011 | -0.027 | -0.008 | -0.014 | -0.016 |
| 42.8 | A | -0.021 | -0.004 | -0.013 | 0.038 | 0.001 | -0.020 |
| 44.7 | A | -0.005 | -0.101 | 0.022 | -0.026 | 0.007 | -0.013 |
| 52.0 | A | 0.052 | 0.017 | 0.017 | -0.006 | 0.010 | 0.022 |
| 57.9 | A | -0.034 | -0.039 | -0.008 | -0.010 | -0.063 | 0.014 |
| 59.1 | A | -0.025 | -0.019 | 0.053 | 0.003 | -0.008 | -0.024 |
| 62.5 | A | 0.033 | -0.051 | -0.005 | -0.031 | -0.047 | 0.027 |
| 65.9 | A | -0.038 | 0.044 | 0.037 | -0.014 | -0.037 | 0.004 |
| 71.9 | A | 0.010 | 0.080 | 0.017 | -0.008 | -0.020 | 0.011 |
| 72.3 | A | -0.025 | 0.059 | 0.026 | -0.009 | -0.011 | 0.036 |
| 76.0 | A | 0.109 | 0.001 | 0.045 | 0.002 | -0.004 | 0.023 |
| 77.9 | A | -0.038 | -0.101 | -0.026 | -0.031 | -0.027 | 0.003 |
| 80.4 | A | -0.005 | 0.091 | 0.005 | -0.049 | -0.011 | 0.007 |
| 84.5 | A | 0.010 | 0.092 | 0.002 | 0.092 | 0.015 | 0.042 |
| 90.5 | A | -0.067 | -0.046 | -0.018 | -0.004 | -0.036 | 0.002 |
| 95.0 | A | -0.021 | -0.122 | -0.072 | -0.029 | -0.045 | -0.028 |
| 97.8 | A | 0.021 | -0.047 | 0.089 | -0.032 | -0.012 | -0.042 |
| 100.6 | A | -0.015 | 0.037 | 0.019 | -0.048 | 0.015 | -0.033 |
| 102.7 | A | -0.033 | 0.059 | 0.052 | 0.008 | 0.012 | -0.018 |
| 105.0 | A | -0.043 | -0.003 | -0.008 | 0.026 | -0.003 | -0.003 |
| 107.9 | A | 0.009 | -0.040 | -0.026 | 0.000 | -0.032 | 0.018 |
| 111.2 | A | -0.016 | 0.011 | -0.109 | 0.041 | 0.035 | 0.032 |
| 113.2 | A | 0.014 | -0.048 | -0.114 | 0.036 | 0.005 | 0.018 |
| 117.1 | A | 0.050 | 0.045 | -0.014 | -0.006 | -0.027 | -0.033 |
| 117.9 | A | -0.077 | -0.006 | 0.008 | 0.022 | -0.018 | 0.008 |
| 118.3 | A | 0.016 | -0.067 | 0.010 | -0.016 | 0.049 | -0.032 |
| 122.1 | A | -0.008 | 0.087 | -0.081 | -0.047 | -0.010 | 0.005 |
| 124.6 | A | 0.048 | 0.061 | 0.033 | -0.006 | 0.049 | -0.008 |
| 129.9 | A | 0.074 | 0.040 | -0.044 | -0.022 | 0.009 | -0.022 |
| 132.9 | A | 0.001 | -0.104 | -0.002 | -0.010 | 0.016 | 0.017 |
| 137.1 | A | -0.105 | 0.012 | -0.105 | -0.061 | -0.102 | 0.015 |
| 138.2 | A | -0.060 | 0.026 | 0.035 | -0.075 | 0.020 | 0.005 |
| 140.5 | A | -0.014 | -0.067 | -0.117 | -0.018 | -0.004 | -0.021 |
| 143.4 | A | -0.033 | -0.013 | -0.102 | -0.039 | 0.007 | 0.006 |
| 143.9 | A | 0.116 | -0.032 | 0.020 | 0.021 | 0.020 | 0.011 |
| 145.4 | A | 0.058 | 0.058 | 0.005 | -0.036 | 0.061 | -0.010 |
| 145.8 | A | 0.092 | 0.042 | -0.002 | 0.078 | -0.014 | 0.062 |
| 149.8 | A | -0.030 | 0.040 | 0.049 | 0.033 | 0.012 | 0.018 |
| 150.8 | A | -0.006 | -0.014 | -0.095 | 0.077 | -0.033 | -0.028 |
| 154.5 | A | -0.008 | 0.000 | -0.054 | 0.039 | 0.018 | -0.037 |
| 156.0 | A | 0.006 | 0.094 | 0.043 | 0.027 | 0.021 | 0.008 |
| 158.9 | A | 0.005 | -0.020 | -0.035 | -0.031 | 0.078 | -0.012 |
| 162.4 | A | -0.012 | -0.018 | 0.073 | 0.010 | -0.049 | 0.046 |
| 164.0 | A | 0.114 | -0.010 | 0.042 | -0.030 | 0.007 | -0.002 |
| 165.0 | A | 0.050 | 0.025 | 0.061 | -0.017 | -0.047 | -0.023 |
| 166.7 | A | 0.110 | 0.037 | -0.034 | -0.012 | -0.048 | 0.056 |
| 169.5 | A | 0.013 | -0.085 | -0.017 | 0.014 | -0.034 | -0.017 |
| 171.6 | A | 0.043 | -0.066 | 0.002 | -0.076 | -0.076 | -0.020 |
| 175.7 | A | -0.051 | -0.002 | -0.022 | 0.021 | -0.029 | 0.009 |
| 177.9 | A | 0.027 | 0.039 | 0.051 | -0.034 | -0.030 | -0.034 |
| 184.2 | A | -0.104 | -0.027 | 0.055 | -0.038 | -0.042 | 0.056 |
| 186.1 | A | -0.094 | -0.075 | -0.078 | 0.024 | 0.061 | 0.015 |
| 189.3 | A | -0.152 | -0.048 | 0.017 | 0.013 | 0.015 | -0.005 |
| 191.3 | A | -0.070 | 0.030 | -0.023 | -0.008 | 0.028 | 0.022 |
| 194.4 | A | -0.162 | 0.016 | -0.063 | -0.043 | -0.047 | 0.046 |
| 200.1 | A | -0.035 | 0.072 | -0.006 | -0.013 | 0.015 | -0.018 |
| 204.1 | A | -0.005 | -0.076 | -0.012 | 0.007 | 0.042 | -0.115 |
| 208.4 | A | 0.018 | 0.239 | 0.079 | -0.026 | -0.053 | -0.001 |
| 213.0 | A | -0.134 | -0.082 | -0.085 | 0.048 | 0.003 | -0.001 |
| 214.7 | A | -0.049 | 0.065 | 0.023 | 0.001 | -0.002 | 0.055 |
| 218.2 | A | 0.084 | -0.058 | -0.032 | -0.004 | 0.055 | 0.063 |
| 219.3 | A | 0.088 | -0.026 | -0.023 | 0.002 | 0.000 | -0.027 |
| 222.8 | A | 0.038 | -0.002 | 0.002 | 0.038 | -0.040 | 0.022 |
| 224.3 | A | -0.116 | 0.024 | -0.021 | 0.033 | -0.039 | 0.061 |
| 228.0 | A | 0.038 | 0.074 | 0.000 | -0.047 | -0.013 | -0.008 |
| 229.6 | A | 0.102 | -0.133 | -0.013 | -0.013 | -0.045 | -0.049 |
| 231.0 | A | -0.008 | 0.084 | 0.085 | -0.074 | 0.000 | -0.037 |
| 232.2 | A | 0.043 | 0.188 | 0.076 | 0.057 | 0.086 | -0.029 |
| 238.0 | A | -0.481 | 0.067 | -0.056 | 0.079 | -0.055 | 0.066 |
| 243.3 | A | 0.078 | -0.005 | 0.017 | -0.096 | -0.071 | 0.040 |
| 246.4 | A | 0.210 | 0.035 | 0.066 | 0.021 | -0.044 | -0.067 |
| 247.7 | A | -0.136 | -0.153 | -0.142 | 0.011 | -0.026 | 0.065 |
| 254.0 | A | -0.048 | -0.272 | -0.033 | -0.061 | 0.121 | 0.005 |
| 256.3 | A | -0.150 | 0.037 | -0.093 | 0.031 | 0.027 | 0.019 |
| 259.5 | A | -0.326 | 0.013 | -0.032 | 0.021 | -0.103 | 0.023 |
| 262.0 | A | -0.126 | 0.129 | -0.036 | -0.147 | 0.016 | 0.108 |
| 273.6 | A | 0.242 | 0.067 | 0.023 | -0.019 | 0.163 | 0.027 |
| 287.3 | A | 0.285 | -0.047 | -0.006 | -0.046 | 0.088 | 0.048 |
| 292.9 | A | -0.055 | 0.044 | 0.006 | 0.033 | -0.028 | 0.046 |
| 293.9 | A | -0.072 | 0.028 | -0.076 | -0.090 | 0.091 | -0.057 |
| 296.7 | A | -0.023 | -0.017 | 0.330 | -0.097 | -0.002 | -0.006 |
| 300.3 | A | 0.040 | -0.042 | 0.086 | 0.179 | -0.104 | -0.006 |
| 306.9 | A | -0.016 | -0.163 | 0.033 | 0.176 | -0.183 | -0.018 |
| 310.0 | A | 0.133 | 0.021 | 0.001 | -0.059 | -0.046 | 0.088 |
| 310.9 | A | -0.187 | -0.080 | -0.148 | -0.076 | 0.087 | -0.011 |
| 314.9 | A | -0.056 | -0.042 | 0.180 | 0.072 | 0.063 | 0.027 |
| 316.3 | A | -0.059 | 0.043 | 0.004 | -0.058 | 0.119 | 0.116 |
| 318.7 | A | 0.035 | 0.046 | 0.133 | 0.010 | -0.084 | 0.065 |
| 319.9 | A | 0.033 | 0.178 | -0.262 | -0.081 | -0.112 | 0.141 |
| 322.4 | A | -0.057 | -0.057 | 0.187 | -0.006 | 0.074 | 0.064 |
| 325.4 | A | 0.024 | 0.068 | -0.103 | -0.137 | -0.002 | -0.155 |
| 328.0 | A | 0.036 | -0.154 | -0.002 | 0.046 | 0.045 | 0.144 |
| 328.9 | A | 0.253 | 0.058 | 0.034 | 0.085 | 0.080 | -0.120 |
| 331.9 | A | -0.128 | 0.094 | 0.215 | 0.010 | 0.047 | -0.130 |
| 333.3 | A | 0.031 | -0.194 | -0.003 | 0.066 | 0.060 | 0.090 |
| 336.7 | A | -0.023 | -0.072 | 0.070 | -0.052 | 0.007 | -0.082 |
| 340.8 | A | 0.020 | 0.058 | 0.061 | 0.039 | 0.032 | -0.032 |
| 343.9 | A | -0.018 | -0.116 | -0.334 | -0.133 | 0.076 | 0.061 |
| 346.9 | A | 0.072 | 0.136 | 0.032 | -0.073 | -0.035 | 0.023 |
| 348.8 | A | -0.048 | 0.070 | 0.181 | -0.002 | -0.024 | -0.087 |
| 350.3 | A | -0.065 | -0.173 | -0.050 | -0.031 | 0.048 | 0.046 |
| 352.5 | A | 0.030 | 0.051 | 0.011 | 0.039 | -0.178 | -0.123 |
| 356.4 | A | -0.138 | -0.006 | -0.102 | 0.000 | -0.012 | 0.125 |
| 360.3 | A | -0.009 | -0.139 | -0.100 | 0.028 | 0.000 | -0.055 |
| 363.1 | A | -0.070 | -0.275 | 0.076 | -0.008 | -0.063 | 0.022 |
| 365.9 | A | -0.046 | -0.070 | 0.010 | 0.012 | -0.041 | -0.197 |
| 369.7 | A | 0.122 | 0.602 | 0.250 | 0.110 | 0.031 | -0.003 |
| 374.2 | A | -0.118 | -0.171 | -0.082 | 0.034 | 0.041 | 0.080 |
| 382.6 | A | 0.010 | -0.413 | 0.085 | -0.095 | 0.096 | -0.001 |
| 387.2 | A | 0.080 | 0.124 | 0.007 | 0.091 | -0.055 | 0.133 |
| 391.5 | A | 0.073 | -0.030 | -0.077 | -0.167 | 0.191 | -0.069 |
| 395.6 | A | -0.093 | -0.105 | 0.080 | -0.099 | 0.137 | 0.148 |
| 399.8 | A | -0.135 | -0.107 | -0.178 | -0.071 | 0.069 | -0.059 |
| 412.0 | A | 0.174 | -0.109 | -0.003 | 0.196 | -0.084 | 0.165 |
| 416.3 | A | -0.203 | -0.162 | 0.078 | 0.101 | -0.071 | -0.032 |
| 418.7 | A | 0.138 | -0.103 | -0.416 | -0.051 | -0.020 | 0.086 |
| 422.8 | A | 0.416 | 0.047 | -0.132 | 0.035 | -0.022 | -0.030 |
| 427.3 | A | 0.136 | 0.022 | -0.113 | -0.013 | -0.047 | -0.081 |
| 451.5 | A | -0.188 | 0.593 | -0.287 | 0.032 | 0.025 | 0.159 |
| 459.2 | A | -0.352 | 0.301 | 0.417 | -0.126 | 0.025 | -0.117 |
| 465.2 | A | 0.691 | -0.657 | -0.151 | 0.067 | 0.067 | -0.098 |
| 475.5 | A | 0.634 | -0.089 | -0.954 | -0.124 | -0.182 | -0.205 |
| 482.8 | A | -0.085 | -0.306 | 0.540 | -0.024 | 0.236 | -0.080 |
| 488.3 | A | -0.484 | 0.344 | -0.270 | -0.060 | 0.063 | 0.062 |
| 496.4 | A | -0.531 | -0.504 | 0.297 | -0.041 | -0.062 | -0.145 |
| 514.5 | A | -0.390 | 0.191 | -0.439 | 0.119 | -0.056 | 0.153 |
| 526.4 | A | 0.107 | 0.005 | 0.353 | 0.101 | 0.065 | -0.083 |
| 528.7 | A | -0.327 | -0.252 | 0.115 | 0.074 | -0.106 | -0.038 |
| 549.7 | A | 0.128 | 0.037 | 0.299 | -0.014 | 0.135 | -0.019 |
| 552.2 | A | -0.135 | 0.089 | -0.318 | 0.064 | -0.086 | -0.112 |
| 560.1 | A | 0.015 | 0.099 | -0.154 | -0.046 | 0.027 | -0.126 |
| 561.6 | A | -0.095 | 0.103 | 0.221 | -0.053 | 0.024 | 0.186 |
| 567.6 | A | -0.184 | -0.151 | -0.138 | -0.149 | -0.025 | -0.016 |
| 574.0 | A | 0.245 | -0.038 | -0.064 | 0.131 | 0.108 | 0.026 |
| 584.7 | A | -0.082 | 0.149 | 0.090 | -0.068 | -0.061 | 0.174 |
| 594.2 | A | 0.271 | -0.258 | 0.234 | 0.084 | 0.006 | 0.079 |
| 606.7 | A | -0.240 | -0.062 | -0.234 | -0.079 | -0.114 | -0.156 |
| 613.0 | A | 0.164 | -0.023 | 0.103 | -0.213 | -0.048 | 0.033 |
| 614.8 | A | -0.035 | 0.194 | -0.019 | -0.132 | 0.007 | -0.158 |
| 630.1 | A | 0.133 | -0.382 | -0.431 | 0.104 | -0.059 | -0.065 |
| 635.2 | A | -0.289 | -0.359 | -0.262 | 0.160 | 0.035 | 0.020 |
| 645.1 | A | -0.397 | -0.504 | -0.232 | 0.143 | 0.043 | -0.010 |
| 650.6 | A | 0.034 | 0.346 | 0.290 | -0.083 | 0.133 | 0.231 |
| 652.7 | A | -0.291 | -0.598 | -0.554 | 0.153 | -0.050 | 0.065 |
| 658.6 | A | 0.120 | -0.013 | -0.075 | -0.060 | 0.102 | -0.058 |
| 666.5 | A | -0.762 | -0.752 | -0.688 | -0.034 | 0.080 | -0.004 |
| 672.4 | A | 1.578 | 1.336 | 1.542 | -0.007 | 0.107 | -0.033 |

### The lines of a powder

A powder sees only a tensor's mean a and its anisotropy γ, summed in squares over any partners. The activity, here for each primitive cell, is 45a² + 7γ², and the depolarisation ratio is 3γ²/(45a² + 4γ²), which is 0.75 unless the mode keeps the whole symmetry. For the strongest line, at 672 cm⁻¹ (A), a² = 2.2059 and γ² = 0.0891 Å⁴/amu, so 45a² + 7γ² = 99.89. A line's area is the activity times (ν₀ − ν)⁴ (n + 1)/ν, where ν₀ is the laser's 18,797 cm⁻¹ and n is the mode's occupation, here 0.041 at 300 K. These modes include polar ones. Light that is sent straight back makes a wave along its own path, whose field mixes those modes and moves some of their scattering to other frequencies. So the waves were found for 300 directions, and each one's scattering was shared among the modes that it is made of, with a weight of 1/(1 + (Δ/15 cm⁻¹)⁴) for its distance Δ from each. That usually lowers a polar line's activity, and mixing can raise it. The depolarisation ratios are those of the plain tensors. For this line the activity that is seen becomes 83.27. As the share of the light that is sent straight back, this line's is 12.0 × 10⁻⁹ per cm and steradian.

| cm⁻¹ | Symmetry | a² | γ² | Activity (Å⁴/amu) | Activity seen | Depolarisation | Area (strongest = 100) | Kinetic energy and motion |
| --- | --- | --- | --- | --- | --- | --- | --- | --- |
| 36.7 | A | 0.0017 | 0.0063 | 0.119 | 0.121 | 0.19 | 18.2 | F 36%, Yb 26%, Ge 23% |
| 42.8 | A | 0.0002 | 0.0058 | 0.0478 | 0.0439 | 0.57 | 4.9 | Ge 41%, F 33%, Yb 16% |
| 44.7 | A | 0.0008 | 0.0151 | 0.141 | 0.140 | 0.47 | 14.4 | F 44%, Ge 28%, Yb 22% |
| 52.0 | A | 0.0008 | 0.0031 | 0.0586 | 0.0574 | 0.19 | 4.4 | Yb 46%, F 38% |
| 57.9 | A | 0.0007 | 0.0136 | 0.128 | 0.127 | 0.47 | 8.0 | F 41%, Yb 24%, Ge 20% |
| 59.1 | A | 0 | 0.0076 | 0.0539 | 0.0553 | 0.74 | 3.4 | Yb 36%, F 36%, Ge 26% |
| 62.5 | A | 0.0001 | 0.0168 | 0.120 | 0.115 | 0.72 | 6.3 | F 49%, Ge 26%, Yb 19% |
| 65.9 | A | 0.0002 | 0.0108 | 0.0849 | 0.0832 | 0.62 | 4.1 | Yb 41%, F 29%, Ge 22% |
| 71.9 | A | 0.0013 | 0.0062 | 0.100 | 0.0855 | 0.23 | 3.6 | F 75% |
| 72.3 | A | 0.0004 | 0.0098 | 0.0872 | 0.0978 | 0.51 | 4.1 | F 40%, Yb 32%, Ge 15% |
| 76.0 | A | 0.0027 | 0.0105 | 0.193 | 0.195 | 0.19 | 7.4 | F 53%, Ge 25% |
| 77.9 | A | 0.0030 | 0.0101 | 0.206 | 0.202 | 0.17 | 7.3 | F 60%, La 18% |
| 80.4 | A | 0.0009 | 0.0162 | 0.154 | 0.160 | 0.46 | 5.5 | F 41%, Ge 22%, Yb 20% |
| 84.5 | A | 0.0012 | 0.0390 | 0.327 | 0.324 | 0.56 | 10.1 | F 41%, Yb 22%, La 19% |
| 90.5 | A | 0.0019 | 0.0058 | 0.127 | 0.112 | 0.16 | 3.1 | F 77% |
| 95.0 | A | 0.0051 | 0.0185 | 0.361 | 0.366 | 0.18 | 9.2 | F 67%, Ge 21% |
| 97.8 | A | 0.0004 | 0.0226 | 0.178 | 0.179 | 0.62 | 4.3 | F 50%, Yb 24%, Ge 21% |
| 100.6 | A | 0.0002 | 0.0129 | 0.0987 | 0.0914 | 0.64 | 2.1 | F 44%, Ge 24%, Yb 19% |
| 102.7 | A | 0.0007 | 0.0093 | 0.0958 | 0.0993 | 0.41 | 2.2 | F 75%; turns GeF₆ groups |
| 105.0 | A | 0.0003 | 0.0034 | 0.0388 | 0.0598 | 0.36 | 1.3 | F 71%, Yb 18% |
| 107.9 | A | 0.0003 | 0.0061 | 0.0582 | 0.0563 | 0.46 | 1.1 | F 62%, Yb 16% |
| 111.2 | A | 0.0014 | 0.0236 | 0.230 | 0.249 | 0.44 | 4.8 | F 65%, Yb 21% |
| 113.2 | A | 0.0024 | 0.0172 | 0.230 | 0.215 | 0.29 | 4.0 | F 66% |
| 117.1 | A | 0.0007 | 0.0093 | 0.0977 | 0.106 | 0.40 | 1.8 | F 59%, Ge 19%, Yb 19% |
| 117.9 | A | 0.0006 | 0.0088 | 0.0901 | 0.104 | 0.42 | 1.8 | F 56%, Yb 20% |
| 118.3 | A | 0.0002 | 0.0176 | 0.131 | 0.112 | 0.67 | 1.9 | F 55%, Ge 22% |
| 122.1 | A | 0 | 0.0280 | 0.196 | 0.181 | 0.75 | 2.9 | F 50%, Yb 29% |
| 124.6 | A | 0.0022 | 0.0080 | 0.156 | 0.163 | 0.18 | 2.5 | F 62%, Ge 20% |
| 129.9 | A | 0.0006 | 0.0142 | 0.124 | 0.132 | 0.52 | 1.9 | F 67%, Yb 18% |
| 132.9 | A | 0.0012 | 0.0126 | 0.144 | 0.158 | 0.36 | 2.2 | F 71% |
| 137.1 | A | 0.0044 | 0.0566 | 0.592 | 0.502 | 0.40 | 6.6 | F 54%, Ge 22%, Yb 21% |
| 138.2 | A | 0 | 0.0264 | 0.185 | 0.252 | 0.75 | 3.3 | F 57%, Ge 16%, Yb 16% |
| 140.5 | A | 0.0043 | 0.0102 | 0.267 | 0.261 | 0.13 | 3.3 | F 56%, Yb 21% |
| 143.4 | A | 0.0024 | 0.0114 | 0.190 | 0.202 | 0.22 | 2.5 | F 64%, La 15% |
| 143.9 | A | 0.0012 | 0.0198 | 0.193 | 0.177 | 0.44 | 2.1 | F 75% |
| 145.4 | A | 0.0016 | 0.0180 | 0.199 | 0.241 | 0.37 | 2.9 | F 59%, Yb 22% |
| 145.8 | A | 0.0019 | 0.0371 | 0.347 | 0.265 | 0.47 | 3.1 | F 67%, Ge 16% |
| 149.8 | A | 0.0004 | 0.0103 | 0.0896 | 0.139 | 0.53 | 1.6 | F 74% |
| 150.8 | A | 0.0015 | 0.0308 | 0.282 | 0.254 | 0.49 | 2.8 | F 62%, Yb 25% |
| 154.5 | A | 0.0004 | 0.0122 | 0.104 | 0.113 | 0.54 | 1.2 | F 64%, Yb 19% |
| 156.0 | A | 0.0023 | 0.0095 | 0.168 | 0.152 | 0.20 | 1.6 | F 63%, Yb 23% |
| 158.9 | A | 0.0003 | 0.0228 | 0.172 | 0.131 | 0.66 | 1.3 | F 67%, Yb 17% |
| 162.4 | A | 0.0002 | 0.0217 | 0.161 | 0.175 | 0.68 | 1.7 | F 74% |
| 164.0 | A | 0.0024 | 0.0146 | 0.209 | 0.180 | 0.26 | 1.7 | F 68% |
| 165.0 | A | 0.0020 | 0.0102 | 0.163 | 0.185 | 0.23 | 1.8 | F 75% |
| 166.7 | A | 0.0014 | 0.0321 | 0.288 | 0.279 | 0.50 | 2.6 | F 62%, Yb 20% |
| 169.5 | A | 0.0009 | 0.0127 | 0.128 | 0.164 | 0.42 | 1.5 | F 65%, La 20% |
| 171.6 | A | 0.0001 | 0.0450 | 0.317 | 0.263 | 0.74 | 2.4 | F 69% |
| 175.7 | A | 0.0006 | 0.0061 | 0.0702 | 0.0994 | 0.35 | 0.9 | F 83% |
| 177.9 | A | 0.0015 | 0.0099 | 0.138 | 0.126 | 0.28 | 1.1 | F 66%, Yb 16% |
| 184.2 | A | 0.0006 | 0.0379 | 0.294 | 0.259 | 0.63 | 2.1 | F 86% |
| 186.1 | A | 0.0067 | 0.0140 | 0.401 | 0.382 | 0.12 | 3.0 | F 79% |
| 189.3 | A | 0.0038 | 0.0231 | 0.331 | 0.277 | 0.26 | 2.1 | F 81% |
| 191.3 | A | 0.0004 | 0.0115 | 0.100 | 0.228 | 0.52 | 1.7 | F 85% |
| 194.4 | A | 0.0049 | 0.0425 | 0.518 | 0.353 | 0.33 | 2.6 | F 80% |
| 200.1 | A | 0.0001 | 0.0115 | 0.0851 | 0.271 | 0.68 | 1.9 | F 73% |
| 204.1 | A | 0.0010 | 0.0499 | 0.393 | 0.338 | 0.62 | 2.3 | F 78% |
| 208.4 | A | 0.0126 | 0.0496 | 0.912 | 0.729 | 0.19 | 4.7 | F 78% |
| 213.0 | A | 0.0100 | 0.0096 | 0.518 | 0.456 | 0.06 | 2.9 | F 94%; bends GeF₆ groups |
| 214.7 | A | 0.0002 | 0.0191 | 0.141 | 0.274 | 0.68 | 1.7 | F 81% |
| 218.2 | A | 0 | 0.0383 | 0.268 | 0.266 | 0.75 | 1.6 | F 95%; bends GeF₆ groups |
| 219.3 | A | 0.0002 | 0.0148 | 0.111 | 0.0917 | 0.66 | 0.6 | F 86% |
| 222.8 | A | 0.0002 | 0.0122 | 0.0926 | 0.133 | 0.65 | 0.8 | F 95%; bends GeF₆ groups |
| 224.3 | A | 0.0014 | 0.0343 | 0.303 | 0.241 | 0.51 | 1.4 | F 84% |
| 228.0 | A | 0.0014 | 0.0115 | 0.143 | 0.198 | 0.32 | 1.1 | F 89%; bends GeF₆ groups |
| 229.6 | A | 0.0002 | 0.0551 | 0.396 | 0.451 | 0.72 | 2.5 | F 87%; bends GeF₆ groups |
| 231.0 | A | 0.0029 | 0.0293 | 0.335 | 0.506 | 0.36 | 2.8 | F 92% |
| 232.2 | A | 0.0104 | 0.0518 | 0.832 | 0.781 | 0.23 | 4.3 | F 89%; bends GeF₆ groups |
| 238.0 | A | 0.0246 | 0.289 | 3.13 | 2.65 | 0.38 | 14.0 | F 89%; bends GeF₆ groups |
| 243.3 | A | 0.0009 | 0.0534 | 0.414 | 0.518 | 0.63 | 2.6 | F 91% |
| 246.4 | A | 0.0108 | 0.0467 | 0.811 | 0.707 | 0.21 | 3.5 | F 94% |
| 247.7 | A | 0.0207 | 0.0151 | 1.04 | 0.920 | 0.05 | 4.5 | F 95%; bends GeF₆ groups |
| 254.0 | A | 0.0139 | 0.108 | 1.38 | 1.28 | 0.31 | 6.1 | F 89% |
| 256.3 | A | 0.0047 | 0.0337 | 0.448 | 0.659 | 0.29 | 3.1 | F 94%; bends GeF₆ groups |
| 259.5 | A | 0.0133 | 0.137 | 1.55 | 1.40 | 0.36 | 6.4 | F 89% |
| 262.0 | A | 0.0001 | 0.151 | 1.06 | 1.19 | 0.74 | 5.4 | F 93% |
| 273.6 | A | 0.0122 | 0.124 | 1.41 | 1.48 | 0.35 | 6.2 | F 89% |
| 287.3 | A | 0.0059 | 0.134 | 1.21 | 1.01 | 0.50 | 4.0 | F 79%, Yb 16% |
| 292.9 | A | 0 | 0.0194 | 0.136 | 0.227 | 0.75 | 0.9 | F 83% |
| 293.9 | A | 0.0016 | 0.0690 | 0.556 | 0.568 | 0.59 | 2.2 | F 86% |
| 296.7 | A | 0.0093 | 0.151 | 1.48 | 1.37 | 0.44 | 5.1 | F 83% |
| 300.3 | A | 0.0008 | 0.141 | 1.02 | 1.26 | 0.71 | 4.6 | F 88% |
| 306.9 | A | 0.0024 | 0.226 | 1.69 | 1.30 | 0.67 | 4.6 | F 91%; bends GeF₆ groups |
| 310.0 | A | 0.0027 | 0.0556 | 0.509 | 0.647 | 0.49 | 2.3 | F 92%; bends GeF₆ groups |
| 310.9 | A | 0.0191 | 0.0492 | 1.20 | 1.06 | 0.14 | 3.7 | F 90%; bends GeF₆ groups |
| 314.9 | A | 0.0007 | 0.0823 | 0.610 | 0.648 | 0.68 | 2.2 | F 96%; bends GeF₆ groups |
| 316.3 | A | 0 | 0.101 | 0.708 | 0.716 | 0.75 | 2.4 | F 88%; bends GeF₆ groups |
| 318.7 | A | 0.0051 | 0.0426 | 0.528 | 0.571 | 0.32 | 1.9 | F 91%; bends GeF₆ groups |
| 319.9 | A | 0.0003 | 0.269 | 1.89 | 1.71 | 0.74 | 5.7 | F 89%; bends GeF₆ groups |
| 322.4 | A | 0.0006 | 0.0883 | 0.645 | 0.771 | 0.70 | 2.5 | F 90%; bends GeF₆ groups |
| 325.4 | A | 0 | 0.152 | 1.07 | 1.24 | 0.75 | 4.1 | F 90%; bends GeF₆ groups |
| 328.0 | A | 0.0016 | 0.105 | 0.806 | 0.808 | 0.64 | 2.6 | F 88%; bends GeF₆ groups |
| 328.9 | A | 0.0132 | 0.127 | 1.49 | 0.953 | 0.35 | 3.1 | F 91%; bends GeF₆ groups |
| 331.9 | A | 0.0036 | 0.148 | 1.20 | 1.12 | 0.59 | 3.5 | F 87%; bends GeF₆ groups |
| 333.3 | A | 0.0031 | 0.0922 | 0.784 | 0.767 | 0.55 | 2.4 | F 76%, Ge 21%; bends GeF₆ groups |
| 336.7 | A | 0.0001 | 0.0439 | 0.311 | 0.511 | 0.74 | 1.6 | F 68%, Ge 30%; bends GeF₆ groups |
| 340.8 | A | 0.0021 | 0.0123 | 0.182 | 0.621 | 0.25 | 1.9 | F 72%, Ge 26%; bends GeF₆ groups |
| 343.9 | A | 0.0243 | 0.160 | 2.21 | 1.73 | 0.28 | 5.2 | F 72%, Ge 26%; bends GeF₆ groups |
| 346.9 | A | 0.0064 | 0.0296 | 0.496 | 0.558 | 0.22 | 1.7 | F 70%, Ge 27%; bends GeF₆ groups |
| 348.8 | A | 0.0046 | 0.0638 | 0.653 | 0.528 | 0.41 | 1.6 | F 79%, Ge 19%; bends GeF₆ groups |
| 350.3 | A | 0.0092 | 0.0296 | 0.623 | 0.665 | 0.17 | 1.9 | F 67%, Ge 30%; bends GeF₆ groups |
| 352.5 | A | 0.0009 | 0.146 | 1.07 | 1.01 | 0.70 | 2.9 | F 78%, Ge 20%; bends GeF₆ groups |
| 356.4 | A | 0.0067 | 0.0609 | 0.726 | 0.980 | 0.34 | 2.8 | F 68%, Ge 26%; bends GeF₆ groups |
| 360.3 | A | 0.0069 | 0.0250 | 0.484 | 0.807 | 0.18 | 2.3 | F 74%, Ge 23%; bends GeF₆ groups |
| 363.1 | A | 0.0080 | 0.107 | 1.11 | 1.17 | 0.41 | 3.2 | F 84%; stretches Yb–F |
| 365.9 | A | 0.0012 | 0.127 | 0.946 | 1.22 | 0.68 | 3.4 | F 78%, Ge 19%; bends GeF₆ groups |
| 369.7 | A | 0.105 | 0.224 | 6.30 | 3.24 | 0.12 | 8.7 | F 77%, Ge 20% |
| 374.2 | A | 0.0153 | 0.0338 | 0.923 | 1.61 | 0.12 | 4.3 | F 73%, Ge 22%; bends GeF₆ groups |
| 382.6 | A | 0.0112 | 0.271 | 2.40 | 2.09 | 0.51 | 5.4 | F 76%, Ge 20%; bends GeF₆ groups |
| 387.2 | A | 0.0050 | 0.0974 | 0.905 | 1.09 | 0.48 | 2.7 | F 70%, Ge 24%; bends GeF₆ groups |
| 391.5 | A | 0.0001 | 0.224 | 1.57 | 1.84 | 0.75 | 4.6 | F 95%; stretches Yb–F |
| 395.6 | A | 0.0015 | 0.184 | 1.36 | 1.29 | 0.69 | 3.2 | F 92%; stretches Yb–F |
| 399.8 | A | 0.0196 | 0.0438 | 1.19 | 1.58 | 0.12 | 3.8 | F 93%; stretches Yb–F |
| 412.0 | A | 0.0004 | 0.279 | 1.97 | 1.93 | 0.74 | 4.5 | F 93%; stretches Yb–F |
| 416.3 | A | 0.0091 | 0.117 | 1.23 | 1.12 | 0.40 | 2.5 | F 95%; stretches Yb–F |
| 418.7 | A | 0.0161 | 0.263 | 2.56 | 2.12 | 0.44 | 4.8 | F 93%; stretches Yb–F |
| 422.8 | A | 0.0121 | 0.242 | 2.24 | 1.70 | 0.48 | 3.8 | F 93%; stretches Yb–F |
| 427.3 | A | 0.0002 | 0.0735 | 0.524 | 0.940 | 0.73 | 2.1 | F 97%; stretches Yb–F |
| 451.5 | A | 0.0016 | 0.776 | 5.50 | 5.80 | 0.73 | 11.8 | F 97%; stretches Ge–F out of phase |
| 459.2 | A | 0.0148 | 0.605 | 4.90 | 4.70 | 0.59 | 9.4 | F 96%; stretches Ge–F out of phase |
| 465.2 | A | 0.0016 | 1.45 | 10.2 | 10.1 | 0.74 | 19.7 | F 99%; stretches Ge–F out of phase |
| 475.5 | A | 0.0186 | 2.17 | 16.0 | 11.4 | 0.68 | 21.7 | F 93%; stretches Ge–F out of phase |
| 482.8 | A | 0.0024 | 0.765 | 5.46 | 6.26 | 0.72 | 11.6 | F 98%; stretches Ge–F out of phase |
| 488.3 | A | 0.0187 | 0.588 | 4.95 | 6.20 | 0.55 | 11.3 | F 99%; stretches Ge–F out of phase |
| 496.4 | A | 0.0605 | 0.744 | 7.93 | 7.49 | 0.39 | 13.4 | F 89%; stretches Ge–F |
| 514.5 | A | 0.0451 | 0.491 | 5.47 | 5.50 | 0.37 | 9.4 | F 93%; stretches Ge–F |
| 526.4 | A | 0.0240 | 0.160 | 2.20 | 2.24 | 0.28 | 3.7 | F 93%; stretches Ge–F |
| 528.7 | A | 0.0240 | 0.222 | 2.64 | 2.22 | 0.34 | 3.6 | F 93%; stretches Ge–F |
| 549.7 | A | 0.0239 | 0.110 | 1.84 | 1.50 | 0.22 | 2.3 | F 92%; stretches Ge–F out of phase |
| 552.2 | A | 0.0147 | 0.196 | 2.04 | 1.46 | 0.41 | 2.3 | F 90%; stretches Ge–F out of phase |
| 560.1 | A | 0.0002 | 0.106 | 0.751 | 1.02 | 0.74 | 1.5 | F 81%, Ge 19%; stretches Ge–F out of phase |
| 561.6 | A | 0.0058 | 0.191 | 1.60 | 1.53 | 0.56 | 2.3 | F 83%, Ge 17%; stretches Ge–F out of phase |
| 567.6 | A | 0.0249 | 0.0709 | 1.61 | 1.78 | 0.15 | 2.7 | F 89%; stretches Ge–F out of phase |
| 574.0 | A | 0.0023 | 0.176 | 1.34 | 1.29 | 0.65 | 1.9 | F 87%; stretches Ge–F |
| 584.7 | A | 0.0028 | 0.160 | 1.24 | 1.30 | 0.63 | 1.9 | F 80%, Ge 20%; stretches Ge–F out of phase |
| 594.2 | A | 0.0067 | 0.302 | 2.42 | 1.56 | 0.60 | 2.2 | F 78%, Ge 22%; stretches Ge–F out of phase |
| 606.7 | A | 0.0320 | 0.161 | 2.57 | 2.54 | 0.23 | 3.5 | F 83%, Ge 17%; stretches Ge–F out of phase |
| 613.0 | A | 0.0066 | 0.173 | 1.51 | 1.59 | 0.53 | 2.1 | F 75%, Ge 25%; stretches Ge–F out of phase |
| 614.8 | A | 0.0022 | 0.176 | 1.33 | 1.46 | 0.66 | 2.0 | F 78%, Ge 22%; stretches Ge–F out of phase |
| 630.1 | A | 0.0514 | 0.348 | 4.75 | 3.12 | 0.28 | 4.1 | F 79%, Ge 21%; stretches Ge–F out of phase |
| 635.2 | A | 0.0919 | 0.0895 | 4.76 | 3.70 | 0.06 | 4.8 | F 79%, Ge 20%; stretches Ge–F out of phase |
| 645.1 | A | 0.143 | 0.124 | 7.28 | 5.73 | 0.05 | 7.3 | F 78%, Ge 22%; stretches Ge–F out of phase |
| 650.6 | A | 0.0498 | 0.318 | 4.47 | 4.82 | 0.27 | 6.0 | F 76%, Ge 24%; stretches Ge–F out of phase |
| 652.7 | A | 0.231 | 0.174 | 11.6 | 12.5 | 0.05 | 15.6 | F 97%; stretches Ge–F |
| 658.6 | A | 0.0001 | 0.0820 | 0.579 | 1.76 | 0.74 | 2.2 | F 98%; stretches Ge–F symmetrically |
| 666.5 | A | 0.539 | 0.0275 | 24.4 | 21.2 | 0.00 | 25.8 | F 97%; stretches Ge–F |
| 672.4 | A | 2.21 | 0.0891 | 99.9 | 83.3 | 0.00 | 100.0 | F 97%; stretches Ge–F |

The Raman tensors are static ones, which hold for a laser well below the crystal's electronic transitions. On its k-mesh, r²SCAN+rVV10+U gives 1.76 eV for both the gap and the smallest direct gap. The HSE06 run for the field gives a gap of 3.77 eV on its own mesh. The laser's 2.33 eV lies within the range of these gaps, so the light may be absorbed, and the scattering may be resonant or nearly so.

These gaps are only a guide to where absorption starts, since semilocal functionals tend to make gaps too small, a k-mesh can miss the band edges, and excitons are left out. The modes' frequencies and symmetries don't depend on the laser, but the strengths are those of scattering far from resonance, and a spectrum measured with this laser may have different ones.

A band gap doesn't give the energies of any transitions within the f shell of Yb, which can lie below it. One near the laser's energy could change the lines' strengths.

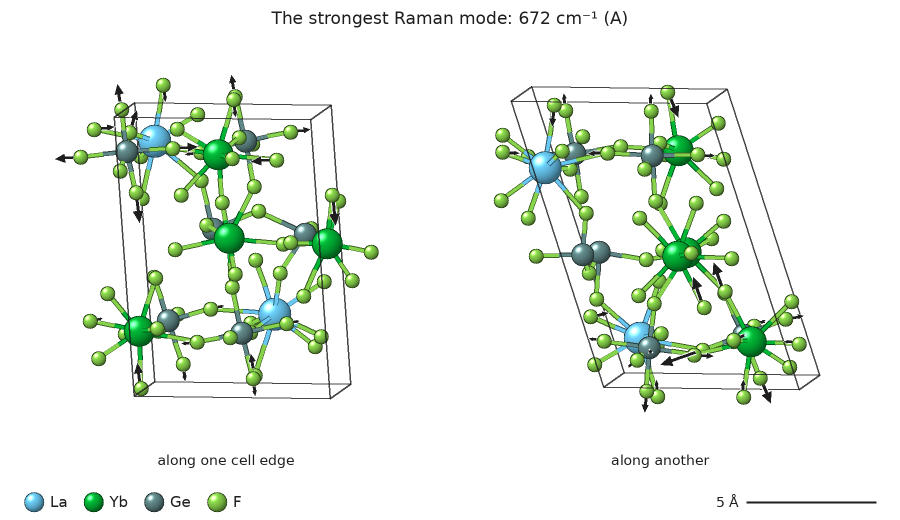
The strongest Raman mode of polymorph F2 of LaYb2Ge3F19, at 672 cm⁻¹ (A). Its kinetic energy and motion: F 97%; stretches Ge–F. The arrows give the atoms' displacements, much enlarged and seen along two edges of the cell. Those under 15% of the largest are left out.

With each line a Lorentzian of 6 cm⁻¹, an assumed width, the spectrum's peaks are as follows, in % of the tallest.

| cm⁻¹ | Height |
| --- | --- |
| 37 | 20.6 |
| 44 | 21.1 |
| 52 | 10.6 |
| 58 | 16.1 |
| 77 | 20.2 |
| 84 | 16.4 |
| 95 | 15.1 |
| 112 | 11.3 |
| 118 | 10.0 |
| 138 | 14.4 |
| 144 | 13.7 |
| 165 | 8.6 |
| 186 | 7.1 |
| 189 | 6.8 |
| 208 | 7.8 |
| 213 | 7.3 |
| 232 | 12.5 |
| 238 | 17.2 |
| 247 | 12.1 |
| 255 | 12.5 |
| 260 | 13.4 |
| 274 | 7.7 |
| 288 | 6.2 |
| 297 | 10.0 |
| 310 | 10.9 |
| 320 | 13.3 |
| 328 | 12.0 |
| 344 | 9.6 |
| 350 | 8.7 |
| 356 | 7.5 |
| 370 | 12.7 |
| 383 | 8.2 |
| 388 | 7.2 |
| 392 | 8.1 |
| 399 | 6.7 |
| 413 | 7.2 |
| 418 | 9.0 |
| 452 | 14.1 |
| 460 | 15.6 |
| 465 | 23.3 |
| 476 | 25.1 |
| 483 | 18.1 |
| 488 | 16.7 |
| 496 | 15.7 |
| 514 | 10.2 |
| 528 | 7.2 |
| 551 | 4.7 |
| 561 | 4.8 |
| 568 | 4.1 |
| 574 | 3.1 |
| 585 | 2.7 |
| 594 | 3.1 |
| 607 | 4.7 |
| 614 | 5.0 |
| 631 | 6.8 |
| 635 | 7.8 |
| 652 | 23.6 |
| 672 | 100.0 |

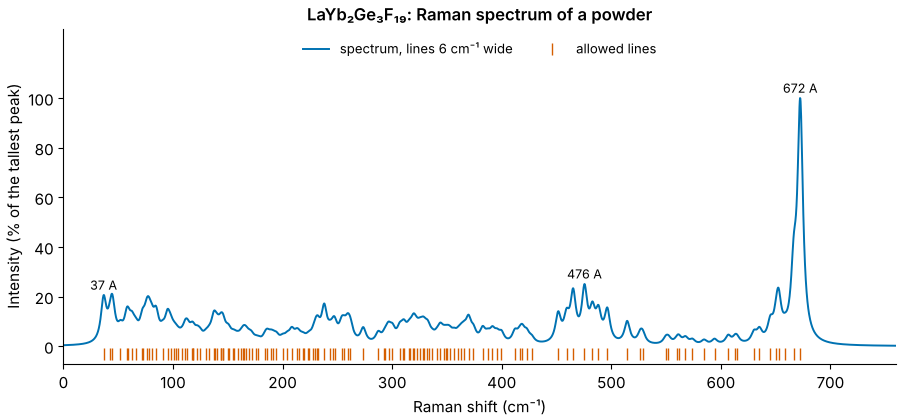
The Stokes Raman spectrum of a powder of polymorph F2 of LaYb2Ge3F19, for a laser at 532 nm and 300 K, with resonance left out, with an assumed width of 6 cm⁻¹. The ticks mark every real line that symmetry allows.

### Error bars

Strong modes were repeated from a mesh of 3×3×2, which returned:

| cm⁻¹ | Symmetry | Q | At +Q | At −Q |
| --- | --- | --- | --- | --- |
| 672.4 | A | 0.2419 | 2.287330 2.306246 2.267036 -0.011352 0.005836 -0.018804 | 2.273071 2.294192 2.253184 -0.011232 0.004883 -0.018530 |
| 465.2 | A | 0.2935 | 2.283664 2.296358 2.259007 -0.010920 0.005687 -0.019174 | 2.276130 2.303531 2.260656 -0.011643 0.004974 -0.018106 |

For the mode at 672 cm⁻¹ (A), the tensor above, which is averaged over the symmetry, has a summed square of 6.677 Å⁴/amu. Times (8πQ/V)², with V = 677.01 Å³, that is 0.0005383 for the change in ε∞. The repeat gives 0.0005425, which differs by 1%, rounded up. For the mode at 465 cm⁻¹ (A), the tensor above, which is averaged over the symmetry, has a summed square of 0.9693 Å⁴/amu. Times (8πQ/V)², with V = 677.01 Å³, that is 0.0001151 for the change in ε∞. The repeat gives 0.0001153, which differs by 1%, rounded up. The areas are uncertain by about as much.

The error bars are numerical, and rounded up. They leave out the functional's own error, which is usually the larger, and all effects of temperature.

```
Our DFT code, HSE06 with spin, ε∞ of a frozen mode: 50 atoms (P1 at rest), 2×2×2 k-points, 500 eV, 12.5 min (median of 28 runs) on one NVIDIA GB200 GPU
Our DFT code, HSE06 with spin, ε∞ of a frozen mode, from a finer mesh: 50 atoms (P1 at rest), 3×3×2 k-points, 500 eV, 23.2 min (median of 4 runs) on one NVIDIA GB200 GPU
```

### Limits

The polarisability is the static one. Widths are assumed, and overtones and longitudinal lines are left out.

## The vibrations under pressure: polymorph F2 of LaYb2Ge3F19

The state of this polymorph that was run is F2-1.

The modes are from r²SCAN+rVV10 with a Hubbard U of 3.33 eV on Yb, in our DFT code. The log of the vibrations tells of the spins and the U.

Pressure shortens bonds and usually raises their frequencies, and a mode that falls instead may point to a coming distortion. The elastic constants and the atoms' shifts under strain, from strained cells, gave the cell and the atoms for a small pressure of each sign. Each of those cells then had its force constants calculated as the relaxed one had, by displacements of 0.015 Å in r²SCAN+rVV10 with a Hubbard U of 3.33 eV on Yb, in our DFT code.

### The squeezed cell

Its vectors, as rows in Å, are:

```
 7.8370  -0.0067   0.0095
 1.4218   7.7427   0.0047
 3.5450  -0.3272  11.0262
```

It returned this stress in GPa, positive in tension:

```
-0.5653   0.0014   0.0008
 0.0014  -0.5535  -0.0037
 0.0008  -0.0037  -0.5486
```

So its pressure is +0.5604 GPa from the relaxed cell's -0.0046, at a volume -1.20% from it. The largest force left on an atom is 10.3 meV/Å. Its displaced cells returned these forces in eV/Å, with the shifts in Å:

```
at rest
F1 0.00114 -0.00318 0.00409
F2 0.00022 -0.00136 0.00030
F3 -0.00124 -0.00366 -0.00104
F4 -0.00186 0.00103 0.00151
F5 -0.00011 0.00440 0.00205
F6 0.00174 -0.00077 0.00070
F7 -0.00278 0.00093 -0.00002
F8 -0.00001 -0.00004 -0.00007
F9 0.00326 -0.00186 0.00963
F10 -0.00237 0.00164 -0.00030
F11 -0.00298 -0.00004 0.00326
F12 -0.00032 0.00072 -0.00579
F13 0.00029 -0.00343 -0.00226
F14 0.00143 -0.00257 0.00181
F15 -0.00085 0.00089 0.00344
F16 0.00148 -0.00090 -0.00092
F17 0.00273 0.00131 0.00048
F18 -0.00158 0.00740 0.00113
F19 0.00546 -0.00022 -0.00386
F20 0.00095 -0.00581 0.00408
F21 -0.00013 -0.00152 0.00006
F22 -0.00078 -0.00664 -0.00187
F23 0.00040 -0.00101 -0.00377
F24 -0.00005 0.00355 0.00328
F25 -0.00121 0.00126 0.00107
F26 -0.00218 -0.00002 -0.00088
F27 -0.00362 -0.00135 0.00141
F28 0.00092 0.00248 0.00229
F29 0.00241 0.00058 0.00088
F30 0.00147 0.00472 -0.00413
F31 -0.00041 0.00213 -0.00648
F32 -0.00028 -0.00575 0.00018
F33 0.00178 0.00022 -0.00103
F34 0.00033 -0.00047 0.00159
F35 0.00470 0.00037 -0.00044
F36 -0.00108 0.00051 -0.00713
F37 -0.00108 0.00199 0.00093
F38 -0.00025 -0.00055 0.00236
Ge1 0.00024 0.00010 -0.00150
Ge2 0.00029 -0.00086 -0.00124
Ge3 -0.00478 0.00044 -0.00132
Ge4 -0.00034 0.00248 -0.00232
Ge5 0.00074 0.00097 0.00224
Ge6 0.00018 -0.00064 -0.00101
La1 0.00224 0.00090 0.00227
La2 -0.00043 0.00009 0.00002
Yb1 -0.00068 0.00286 0.00168
Yb2 -0.00444 -0.00023 -0.00011
Yb3 0.00122 -0.00125 -0.00183
Yb4 0.00024 0.00013 -0.00339

F1 moved by 0.01500 -0.00001 0.00002
F1 -0.06846 0.00284 0.01158
F2 0.00039 -0.00203 -0.00082
F3 -0.00665 -0.00366 -0.00008
F4 -0.00154 0.00120 0.00200
F5 0.00053 0.00371 0.00183
F6 0.00189 -0.00086 0.00024
F7 0.01390 -0.00644 0.02329
F8 0.00005 0.00009 -0.00040
F9 0.00321 -0.00170 0.00964
F10 -0.00214 0.00163 -0.00038
F11 -0.00330 -0.00002 0.00309
F12 -0.00226 0.00084 -0.00654
F13 0.00131 -0.00432 -0.00222
F14 0.00053 -0.00284 0.00040
F15 0.00098 0.00290 0.00543
F16 0.00169 -0.00115 -0.00080
F17 0.00666 0.00167 -0.00158
F18 -0.00276 0.00829 0.00054
F19 0.00550 -0.00030 -0.00362
F20 0.00149 -0.00605 0.00467
F21 -0.00017 -0.00153 0.00023
F22 0.00037 -0.00637 -0.00184
F23 0.00346 -0.01132 -0.00972
F24 -0.00347 0.00854 0.00070
F25 0.01321 0.00133 0.01294
F26 -0.00215 0.00006 -0.00096
F27 -0.00369 -0.00142 0.00142
F28 0.00089 0.00300 0.00194
F29 0.00230 0.00057 0.00089
F30 0.00336 0.00474 -0.00422
F31 -0.00031 0.00207 -0.00668
F32 -0.00111 -0.00479 0.00075
F33 0.00184 0.00026 -0.00106
F34 0.00019 -0.00031 0.00148
F35 0.02774 0.00313 -0.02395
F36 -0.00146 0.00098 -0.00710
F37 0.00017 0.00283 0.00107
F38 0.00079 -0.00073 0.00340
Ge1 0.02663 0.00290 -0.00937
Ge2 0.00019 -0.00064 -0.00031
Ge3 -0.00355 -0.00095 -0.00134
Ge4 -0.00192 0.00349 -0.00253
Ge5 -0.00910 0.00139 0.00164
Ge6 0.00001 -0.00064 -0.00022
La1 -0.00020 0.00280 0.00340
La2 -0.01172 -0.00002 -0.00065
Yb1 -0.00059 0.00288 0.00184
Yb2 0.00301 -0.00208 -0.00137
Yb3 0.00210 -0.00142 -0.00209
Yb4 0.00220 -0.00260 -0.00460

F1 moved by -0.01500 0.00001 -0.00002
F1 0.07106 -0.00936 -0.00332
F2 0.00004 -0.00068 0.00143
F3 0.00413 -0.00378 -0.00217
F4 -0.00219 0.00085 0.00103
F5 -0.00074 0.00510 0.00227
F6 0.00159 -0.00068 0.00115
F7 -0.01918 0.00805 -0.02273
F8 -0.00007 -0.00016 0.00026
F9 0.00332 -0.00203 0.00961
F10 -0.00260 0.00165 -0.00023
F11 -0.00266 -0.00006 0.00343
F12 0.00162 0.00061 -0.00508
F13 -0.00074 -0.00253 -0.00230
F14 0.00232 -0.00227 0.00323
F15 -0.00265 -0.00106 0.00148
F16 0.00125 -0.00066 -0.00103
F17 -0.00118 0.00093 0.00248
F18 -0.00039 0.00651 0.00173
F19 0.00541 -0.00013 -0.00410
F20 0.00041 -0.00557 0.00350
F21 -0.00010 -0.00150 -0.00012
F22 -0.00192 -0.00691 -0.00190
F23 -0.00267 0.00917 0.00215
F24 0.00341 -0.00131 0.00577
F25 -0.01605 0.00119 -0.01126
F26 -0.00219 -0.00011 -0.00081
F27 -0.00355 -0.00129 0.00140
F28 0.00093 0.00197 0.00263
F29 0.00253 0.00060 0.00086
F30 -0.00043 0.00470 -0.00402
F31 -0.00052 0.00220 -0.00629
F32 0.00056 -0.00673 -0.00040
F33 0.00171 0.00018 -0.00100
F34 0.00048 -0.00062 0.00167
F35 -0.01890 -0.00252 0.02381
F36 -0.00071 0.00004 -0.00715
F37 -0.00234 0.00112 0.00077
F38 -0.00128 -0.00037 0.00129
Ge1 -0.02589 -0.00232 0.00514
Ge2 0.00039 -0.00109 -0.00216
Ge3 -0.00600 0.00180 -0.00130
Ge4 0.00124 0.00148 -0.00213
Ge5 0.01059 0.00055 0.00285
Ge6 0.00036 -0.00063 -0.00181
La1 0.00469 -0.00100 0.00115
La2 0.01089 0.00020 0.00065
Yb1 -0.00075 0.00282 0.00155
Yb2 -0.01189 0.00186 0.00173
Yb3 0.00034 -0.00110 -0.00154
Yb4 -0.00167 0.00285 -0.00223

F1 moved by 0.00271 0.01475 0.00001
F1 -0.00575 -0.07901 0.02825
F2 0.00003 -0.00172 0.00003
F3 -0.00027 0.00446 0.01990
F4 -0.00192 0.00082 0.00142
F5 -0.00027 0.00488 0.00249
F6 0.00150 -0.00059 0.00113
F7 -0.00903 -0.00387 -0.00498
F8 -0.00008 -0.00044 -0.00016
F9 0.00322 -0.00113 0.00935
F10 -0.00232 0.00163 -0.00039
F11 -0.00217 0.00085 0.00309
F12 -0.00069 -0.00064 -0.00725
F13 0.00048 -0.00316 -0.00255
F14 0.00259 -0.00246 0.00308
F15 0.00188 0.00260 0.00579
F16 0.00088 -0.00012 -0.00097
F17 0.00391 0.00033 -0.00050
F18 -0.00154 0.01033 -0.00383
F19 0.00462 0.00079 -0.00420
F20 0.00065 -0.00541 0.00384
F21 0.00029 -0.00125 0.00048
F22 -0.00074 -0.00636 -0.00192
F23 -0.00820 0.00952 0.00407
F24 0.00158 0.02425 -0.01088
F25 0.00105 -0.00158 0.00272
F26 -0.00209 0.00124 -0.00083
F27 -0.00357 -0.00111 0.00132
F28 0.00082 0.00260 0.00276
F29 0.00253 0.00033 0.00114
F30 0.00178 0.00430 -0.00385
F31 -0.00052 0.00242 -0.00652
F32 0.00042 -0.00329 0.00112
F33 0.00171 0.00021 -0.00108
F34 0.00040 0.00040 0.00150
F35 0.01203 -0.00470 -0.00735
F36 -0.00044 0.00309 -0.00745
F37 -0.00115 0.00139 0.00092
F38 0.00006 -0.00071 0.00220
Ge1 0.00893 0.04111 -0.04868
Ge2 0.00031 -0.00066 -0.00117
Ge3 -0.00533 -0.00698 0.00074
Ge4 0.00047 0.00026 -0.00240
Ge5 -0.00098 0.00232 0.00251
Ge6 0.00036 -0.00035 -0.00116
La1 0.00452 -0.00231 0.00111
La2 -0.00241 0.00342 -0.00126
Yb1 -0.00054 0.00214 0.00160
Yb2 -0.00661 0.01530 0.02356
Yb3 0.00098 -0.00060 -0.00175
Yb4 -0.00134 -0.01257 -0.00505

F1 moved by -0.00271 -0.01475 -0.00001
F1 0.00762 0.07187 -0.02082
F2 0.00040 -0.00100 0.00055
F3 -0.00225 -0.01182 -0.02161
F4 -0.00181 0.00123 0.00159
F5 0.00005 0.00392 0.00162
F6 0.00198 -0.00094 0.00026
F7 0.00331 0.00585 0.00477
F8 0.00007 0.00036 0.00002
F9 0.00330 -0.00259 0.00989
F10 -0.00242 0.00164 -0.00022
F11 -0.00377 -0.00092 0.00342
F12 0.00006 0.00209 -0.00437
F13 0.00009 -0.00371 -0.00197
F14 0.00028 -0.00268 0.00056
F15 -0.00351 -0.00080 0.00114
F16 0.00209 -0.00167 -0.00085
F17 0.00156 0.00228 0.00147
F18 -0.00162 0.00451 0.00598
F19 0.00628 -0.00122 -0.00352
F20 0.00125 -0.00621 0.00433
F21 -0.00054 -0.00181 -0.00036
F22 -0.00082 -0.00690 -0.00183
F23 0.00924 -0.01176 -0.01180
F24 -0.00174 -0.01777 0.01793
F25 -0.00339 0.00412 -0.00054
F26 -0.00229 -0.00128 -0.00093
F27 -0.00367 -0.00159 0.00150
F28 0.00102 0.00237 0.00182
F29 0.00230 0.00083 0.00061
F30 0.00115 0.00514 -0.00439
F31 -0.00030 0.00185 -0.00645
F32 -0.00099 -0.00821 -0.00079
F33 0.00185 0.00023 -0.00098
F34 0.00027 -0.00133 0.00168
F35 -0.00253 0.00553 0.00638
F36 -0.00171 -0.00203 -0.00683
F37 -0.00101 0.00260 0.00094
F38 -0.00055 -0.00039 0.00251
Ge1 -0.00836 -0.04011 0.04615
Ge2 0.00026 -0.00105 -0.00128
Ge3 -0.00422 0.00779 -0.00332
Ge4 -0.00112 0.00468 -0.00226
Ge5 0.00244 -0.00037 0.00197
Ge6 0.00001 -0.00093 -0.00085
La1 -0.00003 0.00410 0.00343
La2 0.00156 -0.00315 0.00129
Yb1 -0.00082 0.00357 0.00175
Yb2 -0.00224 -0.01531 -0.02386
Yb3 0.00145 -0.00191 -0.00191
Yb4 0.00180 0.01286 -0.00182

F1 moved by 0.00459 -0.00042 0.01427
F1 -0.01226 0.02655 -0.29568
F2 0.00099 0.00065 0.00566
F3 0.00193 0.02441 0.02805
F4 -0.00254 -0.00002 0.00718
F5 0.00016 0.00615 0.00087
F6 0.00072 -0.00022 0.00384
F7 0.03592 -0.00994 0.02871
F8 -0.00081 -0.00161 0.00243
F9 0.00498 -0.00231 0.01348
F10 -0.00276 0.00151 0.00134
F11 -0.00458 -0.00014 0.00381
F12 0.00011 -0.00141 0.00448
F13 0.00107 -0.00552 -0.00364
F14 0.01141 -0.00386 0.01646
F15 0.00103 0.00287 0.00008
F16 0.00387 -0.00172 -0.00126
F17 -0.00553 0.00096 0.00096
F18 -0.00234 -0.00512 0.00690
F19 0.00680 -0.00091 -0.00503
F20 -0.00003 -0.00542 -0.00156
F21 0.00091 -0.00009 0.00326
F22 -0.00036 -0.00915 -0.00166
F23 -0.00825 0.00990 -0.00741
F24 -0.00313 -0.01767 0.00754
F25 0.02538 0.00043 0.01116
F26 -0.00455 0.00064 -0.00176
F27 -0.00327 -0.00102 0.00360
F28 -0.00405 0.00663 0.01184
F29 0.00278 0.00019 0.00358
F30 0.00283 0.00502 -0.01273
F31 -0.00021 0.00140 -0.00409
F32 0.00205 0.00215 -0.00002
F33 0.00067 0.00012 0.00063
F34 0.00080 -0.00025 0.00552
F35 -0.02150 -0.00089 0.00975
F36 -0.00283 0.00014 -0.01441
F37 -0.00008 0.00397 0.00080
F38 0.00010 -0.00108 0.00705
Ge1 -0.00136 -0.03192 0.14547
Ge2 0.00101 -0.00053 -0.00839
Ge3 -0.00417 0.00451 0.00193
Ge4 -0.00019 0.00337 0.00092
Ge5 -0.00590 0.00126 0.00732
Ge6 0.00196 -0.00026 -0.01007
La1 0.00533 -0.00224 0.00431
La2 -0.00546 -0.00599 -0.00099
Yb1 -0.00196 0.00203 -0.00822
Yb2 -0.00813 0.00771 0.04385
Yb3 -0.00219 -0.00031 -0.01738
Yb4 -0.00430 -0.00300 0.00145

F1 moved by -0.00459 0.00042 -0.01427
F1 0.01575 -0.02671 0.29219
F2 -0.00056 -0.00338 -0.00512
F3 -0.00444 -0.03088 -0.02933
F4 -0.00117 0.00209 -0.00422
F5 -0.00037 0.00264 0.00321
F6 0.00277 -0.00132 -0.00244
F7 -0.04032 0.01133 -0.02799
F8 0.00081 0.00156 -0.00258
F9 0.00153 -0.00141 0.00575
F10 -0.00197 0.00177 -0.00196
F11 -0.00135 0.00006 0.00273
F12 -0.00078 0.00285 -0.01618
F13 -0.00051 -0.00130 -0.00085
F14 -0.00873 -0.00126 -0.01306
F15 -0.00277 -0.00111 0.00675
F16 -0.00094 -0.00010 -0.00059
F17 0.01109 0.00169 0.00006
F18 -0.00080 0.02023 -0.00478
F19 0.00410 0.00048 -0.00266
F20 0.00193 -0.00620 0.00975
F21 -0.00117 -0.00296 -0.00318
F22 -0.00118 -0.00412 -0.00210
F23 0.00903 -0.01187 0.00011
F24 0.00297 0.02472 -0.00113
F25 -0.02860 0.00212 -0.00931
F26 0.00021 -0.00068 -0.00002
F27 -0.00397 -0.00171 -0.00079
F28 0.00601 -0.00177 -0.00740
F29 0.00205 0.00099 -0.00184
F30 0.00009 0.00441 0.00457
F31 -0.00062 0.00287 -0.00892
F32 -0.00267 -0.01377 0.00042
F33 0.00290 0.00032 -0.00269
F34 -0.00014 -0.00067 -0.00240
F35 0.03079 0.00163 -0.01088
F36 0.00067 0.00085 0.00024
F37 -0.00210 -0.00003 0.00106
F38 -0.00061 -0.00001 -0.00236
Ge1 -0.00012 0.02719 -0.13197
Ge2 -0.00043 -0.00120 0.00598
Ge3 -0.00541 -0.00365 -0.00474
Ge4 -0.00049 0.00162 -0.00553
Ge5 0.00747 0.00067 -0.00298
Ge6 -0.00161 -0.00101 0.00815
La1 -0.00084 0.00404 0.00013
La2 0.00451 0.00614 0.00112
Yb1 0.00061 0.00367 0.01167
Yb2 -0.00011 -0.00987 -0.04966
Yb3 0.00471 -0.00221 0.01388
Yb4 0.00478 0.00325 -0.00812

F2 moved by 0.01500 -0.00001 0.00002
F1 0.00131 -0.00340 0.00483
F2 -0.05578 -0.00283 -0.01266
F3 0.00156 -0.00368 -0.00361
F4 0.00706 0.00521 -0.00385
F5 -0.00194 0.00074 0.00271
F6 0.00325 -0.00033 0.00124
F7 0.00394 0.00247 -0.00010
F8 -0.00427 -0.00357 -0.00067
F9 0.00280 -0.00218 0.00922
F10 -0.00388 -0.01098 -0.01836
F11 -0.00403 0.00098 0.00638
F12 0.00560 -0.00331 -0.00936
F13 0.00036 -0.00407 -0.00143
F14 0.00118 -0.00245 0.00142
F15 0.00285 -0.00376 0.00543
F16 0.00152 -0.00109 -0.00110
F17 0.00338 0.00113 0.00135
F18 -0.00196 0.00704 0.00156
F19 0.00534 -0.00020 -0.00346
F20 0.00116 -0.00587 0.00546
F21 0.00302 -0.00454 -0.00183
F22 -0.00099 -0.00279 -0.00191
F23 0.00046 -0.00075 -0.00316
F24 0.00024 0.00361 0.00298
F25 -0.00176 0.00124 0.00162
F26 -0.00288 0.00029 -0.00107
F27 -0.00333 -0.00106 0.00098
F28 0.00093 0.00267 0.00242
F29 0.00434 0.00063 0.00113
F30 0.00068 0.00529 0.00130
F31 -0.00273 0.00185 -0.00963
F32 -0.00050 -0.00531 0.00054
F33 0.00197 -0.00018 -0.00100
F34 0.00126 -0.00081 0.00052
F35 0.00023 -0.00092 -0.00425
F36 -0.00083 0.00033 -0.00556
F37 -0.00097 0.00251 0.00169
F38 0.00008 -0.00098 0.00300
Ge1 -0.00316 0.00265 0.00441
Ge2 0.02891 0.01171 0.01420
Ge3 -0.00229 0.00008 -0.00412
Ge4 0.00118 0.00211 -0.00109
Ge5 0.00067 0.00191 -0.00257
Ge6 0.00249 0.00083 0.00015
La1 0.00082 0.00004 -0.00152
La2 0.01961 0.00533 0.01767
Yb1 -0.00403 0.00391 0.00459
Yb2 -0.00392 -0.00037 -0.00187
Yb3 -0.00545 -0.00063 -0.00005
Yb4 -0.00347 0.00150 -0.00258

F2 moved by -0.01500 0.00001 -0.00002
F1 0.00096 -0.00297 0.00331
F2 0.05746 0.00101 0.01531
F3 -0.00398 -0.00362 0.00147
F4 -0.01103 -0.00330 0.00698
F5 0.00176 0.00812 0.00140
F6 0.00019 -0.00122 0.00014
F7 -0.00957 -0.00062 0.00006
F8 0.00427 0.00366 0.00035
F9 0.00374 -0.00155 0.01004
F10 -0.00103 0.01447 0.01815
F11 -0.00190 -0.00107 0.00008
F12 -0.00609 0.00459 -0.00227
F13 0.00021 -0.00277 -0.00311
F14 0.00170 -0.00268 0.00221
F15 -0.00460 0.00562 0.00140
F16 0.00145 -0.00072 -0.00073
F17 0.00206 0.00149 -0.00042
F18 -0.00119 0.00778 0.00069
F19 0.00558 -0.00023 -0.00427
F20 0.00073 -0.00576 0.00267
F21 -0.00333 0.00157 0.00199
F22 -0.00056 -0.01058 -0.00182
F23 0.00033 -0.00128 -0.00440
F24 -0.00033 0.00347 0.00357
F25 -0.00065 0.00129 0.00050
F26 -0.00148 -0.00033 -0.00069
F27 -0.00391 -0.00168 0.00187
F28 0.00091 0.00229 0.00212
F29 0.00051 0.00058 0.00067
F30 0.00226 0.00414 -0.00968
F31 0.00193 0.00231 -0.00324
F32 -0.00005 -0.00620 -0.00019
F33 0.00152 0.00061 -0.00105
F34 -0.00061 -0.00011 0.00268
F35 0.00917 0.00167 0.00339
F36 -0.00135 0.00069 -0.00874
F37 -0.00119 0.00144 0.00015
F38 -0.00060 -0.00010 0.00171
Ge1 0.00369 -0.00244 -0.00735
Ge2 -0.02843 -0.01399 -0.01754
Ge3 -0.00731 0.00080 0.00155
Ge4 -0.00186 0.00289 -0.00364
Ge5 0.00082 0.00001 0.00716
Ge6 -0.00208 -0.00217 -0.00221
La1 0.00370 0.00177 0.00615
La2 -0.02137 -0.00549 -0.01893
Yb1 0.00268 0.00179 -0.00131
Yb2 -0.00499 -0.00011 0.00168
Yb3 0.00793 -0.00185 -0.00371
Yb4 0.00398 -0.00127 -0.00420

F2 moved by 0.00271 0.01475 0.00001
F1 0.00050 -0.00346 0.00652
F2 -0.01197 -0.09142 -0.08795
F3 -0.00122 -0.00599 -0.00174
F4 0.00526 0.00296 -0.00270
F5 -0.00175 0.00160 0.00009
F6 0.00379 0.00084 0.00199
F7 -0.00036 0.00191 0.00067
F8 -0.00166 -0.00910 -0.01496
F9 0.00260 -0.00122 0.01064
F10 -0.01712 0.00066 0.00008
F11 -0.00452 0.00192 0.00821
F12 -0.00460 0.00234 -0.00582
F13 0.00044 -0.00445 -0.00142
F14 0.00134 -0.00283 0.00092
F15 0.00190 -0.00355 0.00532
F16 0.00026 -0.00047 -0.00167
F17 0.00284 0.00078 0.00102
F18 -0.00206 0.00611 0.00209
F19 0.00525 -0.00018 -0.00316
F20 0.00125 -0.00549 0.00540
F21 0.00028 -0.00377 -0.00303
F22 -0.00004 -0.00068 -0.00202
F23 0.00009 -0.00010 -0.00325
F24 -0.00034 0.00580 0.00386
F25 -0.00124 0.00109 0.00178
F26 -0.00144 0.00037 -0.00153
F27 -0.00376 0.00099 0.00092
F28 0.00097 0.00322 -0.00274
F29 0.00368 -0.00191 -0.00027
F30 0.00117 0.00499 -0.00031
F31 -0.00189 0.01826 -0.01381
F32 -0.00032 -0.00435 0.00083
F33 0.00047 0.00007 -0.00157
F34 0.00040 0.00039 -0.00033
F35 -0.00103 0.00311 0.00935
F36 -0.00087 0.00040 -0.00487
F37 -0.00100 0.00263 0.00146
F38 0.00036 -0.00170 0.00276
Ge1 0.00563 0.00070 -0.00556
Ge2 0.02263 0.07865 0.08717
Ge3 -0.00148 -0.00057 -0.00692
Ge4 0.00004 -0.00268 0.00526
Ge5 0.00050 0.00267 -0.00220
Ge6 0.00160 -0.00406 0.00809
La1 0.00096 -0.00215 -0.00232
La2 -0.00231 0.00679 -0.00009
Yb1 0.00212 -0.00015 0.00592
Yb2 -0.00469 0.00033 -0.00160
Yb3 0.00017 -0.00036 0.00365
Yb4 -0.00085 0.00107 -0.00212

F2 moved by -0.00271 -0.01475 -0.00001
F1 0.00177 -0.00290 0.00167
F2 0.01221 0.08650 0.08417
F3 -0.00127 -0.00133 -0.00032
F4 -0.00910 -0.00090 0.00572
F5 0.00154 0.00718 0.00401
F6 -0.00031 -0.00239 -0.00060
F7 -0.00517 -0.00003 -0.00070
F8 0.00164 0.00909 0.01488
F9 0.00392 -0.00251 0.00860
F10 0.01244 0.00253 -0.00074
F11 -0.00144 -0.00200 -0.00170
F12 0.00401 -0.00089 -0.00579
F13 0.00013 -0.00241 -0.00310
F14 0.00150 -0.00228 0.00269
F15 -0.00362 0.00535 0.00154
F16 0.00268 -0.00135 -0.00016
F17 0.00262 0.00183 -0.00005
F18 -0.00110 0.00870 0.00017
F19 0.00567 -0.00025 -0.00456
F20 0.00065 -0.00615 0.00275
F21 -0.00052 0.00072 0.00316
F22 -0.00152 -0.01261 -0.00175
F23 0.00070 -0.00191 -0.00428
F24 0.00025 0.00129 0.00269
F25 -0.00119 0.00143 0.00036
F26 -0.00290 -0.00043 -0.00024
F27 -0.00349 -0.00372 0.00191
F28 0.00088 0.00173 0.00744
F29 0.00114 0.00310 0.00202
F30 0.00176 0.00446 -0.00793
F31 0.00097 -0.01341 0.00071
F32 -0.00024 -0.00715 -0.00048
F33 0.00313 0.00039 -0.00049
F34 0.00027 -0.00134 0.00350
F35 0.01049 -0.00232 -0.01036
F36 -0.00130 0.00061 -0.00939
F37 -0.00116 0.00134 0.00039
F38 -0.00085 0.00061 0.00196
Ge1 -0.00517 -0.00056 0.00256
Ge2 -0.02177 -0.07878 -0.08493
Ge3 -0.00807 0.00144 0.00429
Ge4 -0.00070 0.00776 -0.00982
Ge5 0.00098 -0.00073 0.00668
Ge6 -0.00130 0.00276 -0.01031
La1 0.00352 0.00397 0.00685
La2 0.00148 -0.00666 0.00015
Yb1 -0.00352 0.00592 -0.00258
Yb2 -0.00418 -0.00080 0.00134
Yb3 0.00228 -0.00218 -0.00733
Yb4 0.00132 -0.00075 -0.00462

F2 moved by 0.00459 -0.00042 0.01427
F1 0.00013 -0.00329 0.00997
F2 -0.02952 -0.08321 -0.19863
F3 -0.00311 -0.00515 -0.00111
F4 0.00447 0.00428 -0.00903
F5 -0.00083 -0.00530 0.00568
F6 0.00498 0.00062 0.00320
F7 0.00605 0.00403 0.00056
F8 -0.00379 -0.01826 0.02426
F9 0.00232 -0.00117 0.01149
F10 -0.02478 0.00356 -0.00318
F11 -0.00508 0.00211 0.01027
F12 -0.00092 0.00119 -0.01213
F13 0.00063 -0.00466 -0.00001
F14 0.00007 -0.00283 0.00169
F15 0.00444 -0.00668 0.00718
F16 0.00169 -0.00128 -0.00163
F17 0.00435 0.00086 0.00333
F18 -0.00242 0.00658 0.00323
F19 0.00497 -0.00023 -0.00211
F20 0.00183 -0.00649 0.00845
F21 0.00329 -0.00629 -0.00655
F22 -0.00048 0.00011 -0.00243
F23 0.00022 -0.00026 -0.00152
F24 -0.00046 0.00636 0.00367
F25 -0.00186 0.00121 0.00303
F26 -0.00318 -0.00032 -0.00114
F27 -0.00355 0.00032 -0.00022
F28 0.00068 0.00230 0.00345
F29 0.00440 -0.00130 -0.00098
F30 0.00073 0.00533 0.00544
F31 -0.00193 -0.00032 -0.01637
F32 -0.00066 -0.00451 0.00172
F33 0.00454 0.00001 -0.00172
F34 0.00099 -0.00056 -0.00374
F35 -0.00677 0.00966 0.01465
F36 -0.00051 0.00019 -0.00227
F37 -0.00075 0.00297 0.00280
F38 0.00079 -0.00159 0.00432
Ge1 0.00772 -0.00307 -0.00191
Ge2 0.03238 0.08364 0.13678
Ge3 0.00001 -0.00084 -0.01214
Ge4 0.00008 0.00700 0.00054
Ge5 -0.00092 0.00278 -0.00999
Ge6 0.00034 0.00590 0.00597
La1 -0.00091 -0.00119 -0.00920
La2 0.00606 0.00448 0.01860
Yb1 0.00162 0.00020 0.01190
Yb2 -0.00233 -0.00025 -0.00935
Yb3 -0.00296 -0.00063 0.00637
Yb4 -0.00205 0.00392 -0.00122

F2 moved by -0.00459 0.00042 -0.01427
F1 0.00214 -0.00306 -0.00183
F2 0.03130 0.07447 0.19123
F3 0.00060 -0.00216 -0.00091
F4 -0.00820 -0.00225 0.01223
F5 0.00064 0.01434 -0.00169
F6 -0.00150 -0.00217 -0.00184
F7 -0.01186 -0.00224 -0.00058
F8 0.00360 0.01777 -0.02331
F9 0.00420 -0.00257 0.00773
F10 0.02004 -0.00036 0.00246
F11 -0.00087 -0.00220 -0.00378
F12 0.00018 0.00030 0.00065
F13 -0.00005 -0.00219 -0.00454
F14 0.00277 -0.00230 0.00189
F15 -0.00625 0.00862 -0.00037
F16 0.00126 -0.00052 -0.00017
F17 0.00110 0.00175 -0.00239
F18 -0.00073 0.00823 -0.00099
F19 0.00595 -0.00020 -0.00563
F20 0.00007 -0.00513 -0.00032
F21 -0.00361 0.00333 0.00678
F22 -0.00107 -0.01353 -0.00129
F23 0.00057 -0.00176 -0.00604
F24 0.00037 0.00070 0.00290
F25 -0.00055 0.00131 -0.00092
F26 -0.00116 0.00027 -0.00060
F27 -0.00370 -0.00304 0.00306
F28 0.00117 0.00264 0.00102
F29 0.00038 0.00248 0.00273
F30 0.00222 0.00410 -0.01383
F31 0.00114 0.00442 0.00356
F32 0.00011 -0.00700 -0.00139
F33 -0.00102 0.00044 -0.00035
F34 -0.00034 -0.00037 0.00695
F35 0.01653 -0.00926 -0.01601
F36 -0.00167 0.00083 -0.01203
F37 -0.00141 0.00099 -0.00098
F38 -0.00128 0.00050 0.00035
Ge1 -0.00722 0.00320 -0.00131
Ge2 -0.03123 -0.07791 -0.12996
Ge3 -0.00957 0.00171 0.00958
Ge4 -0.00079 -0.00204 -0.00539
Ge5 0.00239 -0.00085 0.01464
Ge6 0.00003 -0.00729 -0.00779
La1 0.00541 0.00299 0.01383
La2 -0.00860 -0.00476 -0.02031
Yb1 -0.00299 0.00554 -0.00858
Yb2 -0.00655 -0.00019 0.00920
Yb3 0.00547 -0.00192 -0.01001
Yb4 0.00263 -0.00371 -0.00567

F3 moved by 0.01500 -0.00001 0.00002
F1 -0.00424 -0.00109 0.00939
F2 0.00296 -0.00184 -0.00252
F3 -0.07782 -0.03808 0.00191
F4 -0.00161 0.00050 0.00231
F5 0.00262 0.00297 0.00208
F6 0.00127 -0.00067 0.00114
F7 0.00411 -0.01469 -0.00347
F8 0.00010 0.00028 -0.00033
F9 0.00345 -0.00187 0.00999
F10 -0.00071 0.00123 0.00006
F11 -0.00287 -0.00004 0.00289
F12 -0.00620 0.00612 -0.01126
F13 0.00068 -0.00382 -0.00255
F14 0.00150 -0.00255 0.00205
F15 0.01441 0.00347 -0.00386
F16 0.00497 -0.00052 -0.00075
F17 0.00261 0.00116 0.00038
F18 -0.00172 0.00688 0.00112
F19 0.00517 -0.00031 -0.00376
F20 0.00154 -0.00596 0.00413
F21 0.00932 0.00275 0.00679
F22 0.00065 -0.00632 -0.00191
F23 0.00007 -0.00049 -0.00404
F24 -0.00202 0.00988 0.00320
F25 -0.00074 0.00124 0.00146
F26 -0.00310 -0.00361 -0.00042
F27 -0.00354 -0.00060 0.00160
F28 0.00083 0.00264 0.00199
F29 0.00170 -0.00021 0.00160
F30 0.00249 0.00440 -0.00411
F31 0.00036 0.00170 -0.00644
F32 -0.00028 -0.00515 0.00013
F33 0.00167 0.00049 -0.00121
F34 -0.00064 0.00079 0.00395
F35 0.02780 0.01892 0.00490
F36 -0.00211 0.00078 -0.00929
F37 -0.00094 0.00216 0.00095
F38 -0.00021 -0.00064 0.00245
Ge1 0.03085 0.00203 -0.00147
Ge2 -0.00092 0.00050 0.00143
Ge3 -0.00387 0.00037 -0.00026
Ge4 -0.00520 0.00488 -0.00226
Ge5 -0.00048 0.00154 0.00211
Ge6 0.00007 -0.00118 -0.00060
La1 0.00174 0.00044 0.00272
La2 -0.01856 0.00507 -0.00071
Yb1 -0.00044 0.00171 -0.00252
Yb2 -0.00384 -0.00087 -0.00157
Yb3 0.00313 -0.00065 -0.00148
Yb4 0.01603 0.00625 -0.00596

F3 moved by -0.01500 0.00001 -0.00002
F1 0.00655 -0.00511 -0.00092
F2 -0.00258 -0.00088 0.00319
F3 0.07482 0.02944 -0.00388
F4 -0.00214 0.00154 0.00071
F5 -0.00287 0.00587 0.00201
F6 0.00221 -0.00087 0.00027
F7 -0.00969 0.01623 0.00335
F8 -0.00012 -0.00037 0.00020
F9 0.00308 -0.00186 0.00927
F10 -0.00403 0.00205 -0.00065
F11 -0.00309 -0.00004 0.00364
F12 0.00561 -0.00449 -0.00047
F13 -0.00010 -0.00305 -0.00198
F14 0.00135 -0.00258 0.00157
F15 -0.01567 -0.00156 0.01043
F16 -0.00202 -0.00127 -0.00108
F17 0.00284 0.00145 0.00059
F18 -0.00143 0.00792 0.00115
F19 0.00575 -0.00012 -0.00396
F20 0.00036 -0.00565 0.00402
F21 -0.00931 -0.00562 -0.00646
F22 -0.00221 -0.00696 -0.00184
F23 0.00071 -0.00151 -0.00350
F24 0.00194 -0.00269 0.00336
F25 -0.00167 0.00128 0.00068
F26 -0.00125 0.00358 -0.00135
F27 -0.00370 -0.00209 0.00123
F28 0.00101 0.00232 0.00258
F29 0.00313 0.00136 0.00015
F30 0.00044 0.00504 -0.00416
F31 -0.00118 0.00257 -0.00652
F32 -0.00028 -0.00633 0.00022
F33 0.00189 -0.00004 -0.00086
F34 0.00130 -0.00171 -0.00076
F35 -0.01892 -0.01877 -0.00599
F36 -0.00007 0.00023 -0.00499
F37 -0.00122 0.00181 0.00090
F38 -0.00029 -0.00046 0.00226
Ge1 -0.03022 -0.00106 -0.00131
Ge2 0.00150 -0.00221 -0.00394
Ge3 -0.00569 0.00050 -0.00238
Ge4 0.00451 0.00004 -0.00238
Ge5 0.00195 0.00041 0.00240
Ge6 0.00030 -0.00009 -0.00143
La1 0.00275 0.00134 0.00182
La2 0.01772 -0.00478 0.00073
Yb1 -0.00089 0.00397 0.00584
Yb2 -0.00504 0.00037 0.00124
Yb3 -0.00064 -0.00186 -0.00212
Yb4 -0.01536 -0.00532 -0.00092

F3 moved by 0.00271 0.01475 0.00001
F1 0.00021 0.00540 0.03373
F2 0.00071 -0.00377 -0.00185
F3 -0.04815 -0.25308 -0.03656
F4 -0.00324 0.00010 0.00083
F5 -0.00124 0.00125 0.00190
F6 0.00108 -0.00045 0.00179
F7 -0.02633 0.01591 0.00397
F8 -0.00006 -0.00098 0.00016
F9 0.00365 -0.00169 0.01015
F10 -0.00116 0.00085 0.00026
F11 -0.00251 0.00010 0.00250
F12 -0.00153 0.02904 -0.03328
F13 0.00059 -0.00491 -0.00270
F14 0.00119 -0.00252 0.00197
F15 0.01189 -0.00639 -0.00112
F16 0.01014 0.00208 -0.00019
F17 0.00208 0.00093 0.00079
F18 -0.00179 0.00491 0.00101
F19 0.00468 -0.00012 -0.00462
F20 -0.00005 -0.00447 0.00180
F21 0.01067 -0.00315 0.00666
F22 -0.00104 -0.00117 -0.00151
F23 -0.00082 0.00161 -0.00316
F24 0.00004 0.02385 0.00415
F25 0.00031 0.00098 0.00197
F26 -0.01463 0.01304 -0.00266
F27 -0.00342 0.00179 0.00153
F28 0.00052 0.00307 0.00249
F29 0.00200 -0.00323 0.00186
F30 0.00198 0.00404 -0.00288
F31 -0.00091 0.00215 -0.00467
F32 0.00019 -0.00316 -0.00013
F33 0.00296 0.00159 -0.00219
F34 0.00211 0.00534 0.01062
F35 0.03577 0.01501 0.00532
F36 -0.00194 0.00169 -0.01445
F37 -0.00085 0.00297 0.00109
F38 0.00001 -0.00097 0.00239
Ge1 0.01824 0.13302 0.02098
Ge2 0.00035 0.00247 -0.00135
Ge3 -0.00351 -0.00014 0.00403
Ge4 0.00624 -0.00387 -0.00243
Ge5 -0.00038 0.00250 0.00092
Ge6 -0.00100 -0.00162 -0.00088
La1 0.00296 -0.00141 0.00323
La2 -0.00563 0.01597 0.00193
Yb1 -0.00326 0.00171 -0.00684
Yb2 -0.00408 -0.00241 -0.00781
Yb3 0.00621 -0.00002 0.00614
Yb4 0.00080 0.00612 -0.00491

F3 moved by -0.00271 -0.01475 -0.00001
F1 0.00210 -0.01158 -0.02575
F2 -0.00023 0.00105 0.00240
F3 0.04625 0.26237 0.03965
F4 -0.00049 0.00197 0.00217
F5 0.00104 0.00748 0.00220
F6 0.00240 -0.00109 -0.00038
F7 0.02120 -0.01416 -0.00407
F8 0.00005 0.00092 -0.00029
F9 0.00288 -0.00204 0.00911
F10 -0.00355 0.00241 -0.00087
F11 -0.00345 -0.00019 0.00401
F12 0.00090 -0.02833 0.02255
F13 -0.00002 -0.00196 -0.00182
F14 0.00167 -0.00260 0.00166
F15 -0.01360 0.00791 0.00798
F16 -0.00693 -0.00386 -0.00161
F17 0.00338 0.00169 0.00018
F18 -0.00137 0.00988 0.00126
F19 0.00623 -0.00032 -0.00310
F20 0.00193 -0.00715 0.00632
F21 -0.01082 -0.00004 -0.00647
F22 -0.00051 -0.01205 -0.00223
F23 0.00160 -0.00359 -0.00439
F24 -0.00014 -0.01644 0.00238
F25 -0.00271 0.00155 0.00017
F26 0.00994 -0.01277 0.00082
F27 -0.00381 -0.00449 0.00132
F28 0.00132 0.00190 0.00209
F29 0.00280 0.00439 -0.00017
F30 0.00095 0.00540 -0.00538
F31 0.00009 0.00208 -0.00825
F32 -0.00075 -0.00830 0.00048
F33 0.00059 -0.00114 0.00015
F34 -0.00141 -0.00618 -0.00721
F35 -0.02712 -0.01444 -0.00639
F36 -0.00025 -0.00068 0.00006
F37 -0.00130 0.00101 0.00076
F38 -0.00050 -0.00013 0.00233
Ge1 -0.01983 -0.15220 -0.02898
Ge2 0.00020 -0.00415 -0.00106
Ge3 -0.00602 0.00103 -0.00661
Ge4 -0.00690 0.00892 -0.00222
Ge5 0.00185 -0.00056 0.00357
Ge6 0.00139 0.00031 -0.00116
La1 0.00153 0.00321 0.00133
La2 0.00485 -0.01581 -0.00193
Yb1 0.00187 0.00409 0.01012
Yb2 -0.00478 0.00188 0.00748
Yb3 -0.00380 -0.00258 -0.00979
Yb4 0.00133 -0.00262 -0.00243

F3 moved by 0.00459 -0.00042 0.01427
F1 0.00048 0.01674 0.03337
F2 -0.00136 -0.00169 0.00014
F3 -0.02080 -0.04363 -0.07057
F4 -0.00056 0.00063 0.00097
F5 0.00076 0.00354 0.00104
F6 0.00099 -0.00032 0.00275
F7 -0.00390 -0.00091 -0.00580
F8 -0.00018 -0.00050 0.00047
F9 0.00393 -0.00193 0.01145
F10 -0.00212 0.00150 0.00024
F11 -0.00337 0.00000 0.00407
F12 -0.00333 -0.01704 0.00007
F13 0.00040 -0.00370 -0.00188
F14 0.00297 -0.00268 0.00447
F15 -0.00501 0.00003 0.00169
F16 0.00201 -0.00073 -0.00161
F17 0.00178 0.00128 0.00109
F18 -0.00161 0.00643 0.00214
F19 0.00577 -0.00050 -0.00332
F20 0.00111 -0.00581 0.00370
F21 0.00885 0.00224 0.00252
F22 -0.00027 -0.00638 -0.00250
F23 -0.00079 0.00054 -0.00317
F24 -0.00064 0.00656 0.00151
F25 0.00051 0.00120 0.00209
F26 -0.00146 -0.00255 -0.00247
F27 -0.00309 -0.00134 0.00183
F28 0.00042 0.00267 0.00420
F29 0.00373 0.00026 0.00481
F30 0.00179 0.00470 -0.00434
F31 -0.00032 0.00262 -0.00775
F32 -0.00003 -0.00508 0.00079
F33 0.00093 0.00003 -0.00029
F34 0.00094 0.00162 0.00207
F35 0.01666 0.00957 -0.00303
F36 -0.00162 -0.00052 -0.00637
F37 -0.00098 0.00222 0.00143
F38 -0.00056 -0.00068 0.00439
Ge1 0.01315 0.03076 0.03574
Ge2 0.00132 -0.00088 -0.00276
Ge3 -0.00495 0.00138 -0.00493
Ge4 -0.00199 0.00288 0.00116
Ge5 -0.00001 0.00102 -0.00042
Ge6 0.00125 -0.00041 -0.00269
La1 0.00273 0.00043 -0.00010
La2 -0.00648 0.00239 0.00660
Yb1 -0.00235 0.00016 -0.00338
Yb2 -0.00417 -0.00270 -0.00937
Yb3 -0.00114 0.00139 -0.00746
Yb4 0.00068 -0.00487 0.00740

F3 moved by -0.00459 0.00042 -0.01427
F1 0.00184 -0.02380 -0.02606
F2 0.00178 -0.00103 0.00045
F3 0.01839 0.03725 0.06820
F4 -0.00315 0.00141 0.00203
F5 -0.00099 0.00527 0.00306
F6 0.00249 -0.00122 -0.00134
F7 -0.00181 0.00292 0.00578
F8 0.00017 0.00042 -0.00060
F9 0.00260 -0.00180 0.00781
F10 -0.00261 0.00178 -0.00085
F11 -0.00259 -0.00007 0.00245
F12 0.00258 0.01821 -0.01169
F13 0.00017 -0.00316 -0.00263
F14 -0.00013 -0.00246 -0.00087
F15 0.00326 0.00173 0.00524
F16 0.00093 -0.00107 -0.00022
F17 0.00370 0.00133 -0.00012
F18 -0.00155 0.00838 0.00013
F19 0.00514 0.00007 -0.00439
F20 0.00079 -0.00581 0.00447
F21 -0.00889 -0.00519 -0.00237
F22 -0.00129 -0.00689 -0.00125
F23 0.00159 -0.00257 -0.00437
F24 0.00056 0.00055 0.00506
F25 -0.00294 0.00133 0.00005
F26 -0.00289 0.00250 0.00072
F27 -0.00415 -0.00136 0.00100
F28 0.00143 0.00228 0.00037
F29 0.00114 0.00089 -0.00294
F30 0.00114 0.00474 -0.00390
F31 -0.00050 0.00165 -0.00523
F32 -0.00053 -0.00642 -0.00044
F33 0.00263 0.00041 -0.00177
F34 -0.00026 -0.00251 0.00110
F35 -0.00732 -0.00890 0.00223
F36 -0.00054 0.00155 -0.00790
F37 -0.00118 0.00175 0.00043
F38 0.00006 -0.00042 0.00033
Ge1 -0.01252 -0.03051 -0.03809
Ge2 -0.00073 -0.00083 0.00029
Ge3 -0.00461 -0.00051 0.00227
Ge4 0.00132 0.00206 -0.00579
Ge5 0.00150 0.00092 0.00487
Ge6 -0.00088 -0.00086 0.00068
La1 0.00176 0.00136 0.00461
La2 0.00565 -0.00215 -0.00650
Yb1 0.00096 0.00551 0.00672
Yb2 -0.00472 0.00226 0.00918
Yb3 0.00359 -0.00387 0.00383
Yb4 -0.00038 0.00487 -0.01403

F4 moved by 0.01500 -0.00001 0.00002
F1 0.00147 -0.00330 0.00329
F2 0.00935 0.00436 0.00419
F3 -0.00096 -0.00510 0.00019
F4 -0.11119 -0.02123 0.07469
F5 0.00168 0.00887 0.00154
F6 0.00306 -0.00166 -0.00087
F7 -0.00692 0.00001 0.00525
F8 0.00100 -0.00096 0.00108
F9 0.00251 -0.00117 0.00855
F10 -0.00336 0.00726 0.00285
F11 -0.00336 0.00004 0.00334
F12 0.00950 0.00110 0.00377
F13 0.00058 -0.00414 -0.00388
F14 -0.00691 -0.00245 -0.00403
F15 -0.00544 0.00513 0.00178
F16 -0.00052 -0.00063 -0.00048
F17 0.00332 0.00144 -0.00033
F18 -0.00186 0.00706 0.00080
F19 0.00566 -0.00021 -0.00447
F20 0.00023 -0.00585 0.00157
F21 -0.00437 0.00008 0.00342
F22 0.00045 -0.01625 -0.00734
F23 0.00003 -0.00064 -0.00396
F24 0.00037 0.00433 0.00420
F25 -0.00118 0.00135 -0.00038
F26 -0.00002 -0.00071 -0.00116
F27 -0.00310 0.01090 0.00100
F28 0.00027 0.00281 0.00667
F29 0.00901 -0.01453 -0.00305
F30 0.00183 0.00366 -0.01026
F31 -0.00073 0.00177 -0.00523
F32 -0.00039 -0.00522 -0.00033
F33 0.02209 0.00657 0.00081
F34 0.00138 -0.00038 0.00355
F35 0.01038 -0.00077 -0.00027
F36 -0.00145 0.00075 -0.00809
F37 -0.00046 0.00255 -0.00054
F38 0.00330 -0.00312 -0.00691
Ge1 -0.00461 0.00188 -0.01151
Ge2 -0.00408 -0.00471 -0.00744
Ge3 -0.00377 -0.00014 0.00082
Ge4 0.00145 0.00489 -0.00103
Ge5 -0.00164 -0.00032 0.01261
Ge6 -0.01108 -0.00030 -0.00941
La1 0.00136 0.00132 0.00512
La2 0.01426 0.00182 -0.00667
Yb1 0.00263 0.00286 0.00038
Yb2 -0.00171 -0.00076 0.00291
Yb3 0.07029 0.01311 -0.05084
Yb4 0.00172 -0.00140 -0.00596

F4 moved by -0.01500 0.00001 -0.00002
F1 0.00081 -0.00307 0.00493
F2 -0.00871 -0.00692 -0.00361
F3 -0.00149 -0.00221 -0.00227
F4 0.11206 0.02449 -0.07574
F5 -0.00191 -0.00009 0.00257
F6 0.00043 0.00012 0.00228
F7 0.00147 0.00185 -0.00524
F8 -0.00100 0.00090 -0.00120
F9 0.00402 -0.00257 0.01070
F10 -0.00150 -0.00401 -0.00346
F11 -0.00261 -0.00012 0.00319
F12 -0.01037 0.00031 -0.01554
F13 -0.00001 -0.00270 -0.00062
F14 0.00986 -0.00265 0.00756
F15 0.00372 -0.00334 0.00511
F16 0.00346 -0.00118 -0.00134
F17 0.00213 0.00118 0.00131
F18 -0.00129 0.00775 0.00146
F19 0.00526 -0.00022 -0.00324
F20 0.00166 -0.00577 0.00661
F21 0.00416 -0.00328 -0.00327
F22 -0.00204 0.00293 0.00355
F23 0.00076 -0.00138 -0.00357
F24 -0.00045 0.00276 0.00235
F25 -0.00122 0.00117 0.00253
F26 -0.00434 0.00066 -0.00061
F27 -0.00406 -0.01369 0.00178
F28 0.00156 0.00216 -0.00203
F29 -0.00425 0.01598 0.00488
F30 0.00110 0.00578 0.00203
F31 -0.00011 0.00251 -0.00776
F32 -0.00017 -0.00628 0.00068
F33 -0.01864 -0.00617 -0.00289
F34 -0.00069 -0.00057 -0.00041
F35 -0.00102 0.00153 -0.00064
F36 -0.00072 0.00026 -0.00616
F37 -0.00170 0.00141 0.00241
F38 -0.00385 0.00209 0.01177
Ge1 0.00495 -0.00171 0.00860
Ge2 0.00475 0.00293 0.00493
Ge3 -0.00579 0.00101 -0.00349
Ge4 -0.00208 0.00003 -0.00364
Ge5 0.00313 0.00228 -0.00826
Ge6 0.01153 -0.00100 0.00734
La1 0.00313 0.00049 -0.00064
La2 -0.01482 -0.00139 0.00609
Yb1 -0.00408 0.00292 0.00310
Yb2 -0.00715 0.00029 -0.00319
Yb3 -0.07257 -0.01721 0.05188
Yb4 -0.00129 0.00170 -0.00086

F4 moved by 0.00271 0.01475 0.00001
F1 0.00136 -0.00344 0.00279
F2 0.00606 0.00083 0.00307
F3 -0.00171 -0.00477 -0.00108
F4 -0.04445 -0.05563 0.04025
F5 0.00129 0.00840 0.00189
F6 0.00171 -0.00012 0.00067
F7 -0.00520 -0.00175 0.00212
F8 0.00037 -0.00368 0.00023
F9 0.00297 -0.00089 0.00937
F10 0.00266 0.01072 0.00529
F11 -0.00302 0.00024 0.00324
F12 0.00348 -0.00099 -0.00072
F13 0.00047 -0.00365 -0.00332
F14 -0.00158 -0.00398 -0.00486
F15 -0.00333 0.00378 0.00147
F16 0.00203 0.00066 -0.00051
F17 0.00262 0.00118 -0.00030
F18 -0.00171 0.00701 0.00095
F19 0.00544 -0.00011 -0.00420
F20 0.00092 -0.00530 0.00377
F21 -0.00437 0.01264 -0.00250
F22 -0.00434 -0.00524 0.00398
F23 0.00017 -0.00071 -0.00433
F24 0.00015 0.00377 0.00368
F25 -0.00079 0.00117 -0.00002
F26 -0.00257 0.00072 -0.00065
F27 0.00361 0.01378 -0.00266
F28 0.00111 0.00262 0.00037
F29 -0.00322 -0.00103 0.00505
F30 0.00169 0.00359 -0.00964
F31 -0.00032 0.00349 -0.00583
F32 -0.00020 -0.00511 -0.00027
F33 0.00454 0.00223 -0.00140
F34 -0.00017 0.00132 0.00316
F35 0.00878 -0.00100 -0.00036
F36 -0.00151 0.00079 -0.00832
F37 -0.00084 0.00192 -0.00020
F38 0.00165 -0.00238 -0.00302
Ge1 -0.00140 0.00322 -0.00524
Ge2 -0.00448 -0.00194 -0.00507
Ge3 -0.00430 -0.00048 0.00013
Ge4 -0.00040 -0.00339 -0.00465
Ge5 -0.00051 0.00064 0.00912
Ge6 -0.00027 0.00337 0.00107
La1 0.00221 -0.00006 0.00411
La2 0.00819 0.01343 -0.01299
Yb1 0.00011 -0.00924 -0.00296
Yb2 -0.00315 0.00058 0.00384
Yb3 0.02696 0.01727 -0.02231
Yb4 0.00329 -0.00452 -0.00222

F4 moved by -0.00271 -0.01475 -0.00001
F1 0.00091 -0.00293 0.00539
F2 -0.00556 -0.00354 -0.00247
F3 -0.00077 -0.00257 -0.00100
F4 0.04089 0.05693 -0.03729
F5 -0.00151 0.00038 0.00221
F6 0.00176 -0.00142 0.00074
F7 -0.00034 0.00363 -0.00209
F8 -0.00040 0.00359 -0.00035
F9 0.00356 -0.00284 0.00991
F10 -0.00724 -0.00718 -0.00569
F11 -0.00293 -0.00032 0.00328
F12 -0.00409 0.00246 -0.01085
F13 0.00011 -0.00321 -0.00120
F14 0.00441 -0.00110 0.00842
F15 0.00164 -0.00201 0.00539
F16 0.00094 -0.00246 -0.00133
F17 0.00284 0.00143 0.00126
F18 -0.00144 0.00779 0.00132
F19 0.00548 -0.00033 -0.00352
F20 0.00098 -0.00633 0.00438
F21 0.00401 -0.01527 0.00244
F22 0.00287 -0.00806 -0.00782
F23 0.00062 -0.00129 -0.00321
F24 -0.00023 0.00334 0.00287
F25 -0.00162 0.00135 0.00214
F26 -0.00179 -0.00077 -0.00112
F27 -0.01108 -0.01679 0.00566
F28 0.00074 0.00234 0.00419
F29 0.00797 0.00213 -0.00327
F30 0.00124 0.00584 0.00135
F31 -0.00050 0.00078 -0.00714
F32 -0.00036 -0.00638 0.00062
F33 -0.00092 -0.00177 -0.00067
F34 0.00082 -0.00224 0.00000
F35 0.00063 0.00173 -0.00053
F36 -0.00066 0.00022 -0.00596
F37 -0.00132 0.00205 0.00205
F38 -0.00215 0.00127 0.00774
Ge1 0.00182 -0.00303 0.00221
Ge2 0.00502 0.00024 0.00261
Ge3 -0.00526 0.00135 -0.00279
Ge4 -0.00029 0.00834 0.00004
Ge5 0.00198 0.00130 -0.00461
Ge6 0.00065 -0.00466 -0.00307
La1 0.00229 0.00185 0.00043
La2 -0.00888 -0.01324 0.01262
Yb1 -0.00138 0.01501 0.00623
Yb2 -0.00574 -0.00102 -0.00405
Yb3 -0.02491 -0.01942 0.01897
Yb4 -0.00278 0.00480 -0.00439

F4 moved by 0.00459 -0.00042 0.01427
F1 0.00168 -0.00338 0.00940
F2 -0.00228 -0.00279 -0.00760
F3 -0.00038 -0.00486 -0.00144
F4 0.03613 0.01963 -0.09205
F5 -0.00305 -0.00286 0.00226
F6 0.00154 -0.00091 0.00228
F7 0.00867 0.00279 0.01115
F8 0.00129 0.00174 -0.00032
F9 0.00344 -0.00207 0.01115
F10 0.00153 0.00835 0.00037
F11 -0.00274 -0.00015 0.00417
F12 0.00268 0.00213 -0.01226
F13 0.00005 -0.00336 -0.00040
F14 0.00332 -0.00568 0.02043
F15 0.00312 -0.00411 0.00604
F16 0.00165 -0.00082 -0.00130
F17 0.00357 0.00144 0.00227
F18 -0.00135 0.00835 0.00251
F19 0.00505 -0.00024 -0.00268
F20 0.00155 -0.00593 0.00746
F21 0.00266 -0.01042 -0.00461
F22 -0.00431 0.00315 0.00098
F23 0.00095 -0.00149 -0.00165
F24 0.00068 0.00516 0.00352
F25 -0.00237 0.00149 0.00340
F26 -0.00332 0.00027 -0.00102
F27 -0.00577 -0.00892 -0.00109
F28 0.00084 0.00205 0.00577
F29 -0.00007 0.00657 -0.00238
F30 0.00099 0.00579 0.00396
F31 -0.00094 0.00327 -0.01092
F32 -0.00044 -0.00679 0.00157
F33 -0.00181 -0.00293 0.00012
F34 0.00079 -0.00131 -0.00269
F35 -0.00042 0.00167 -0.00042
F36 -0.00032 0.00018 -0.00425
F37 -0.00143 0.00210 0.00290
F38 -0.00179 0.00056 0.00764
Ge1 -0.00784 0.00006 -0.00190
Ge2 -0.00252 -0.00245 0.00462
Ge3 -0.00525 0.00084 -0.00705
Ge4 0.00054 0.00060 -0.00012
Ge5 0.00259 0.00152 -0.00961
Ge6 -0.00275 -0.00047 -0.00260
La1 0.00189 0.00146 -0.00435
La2 -0.00907 -0.00810 0.03480
Yb1 0.00034 0.00305 0.00838
Yb2 -0.00781 -0.00061 -0.01263
Yb3 -0.01664 -0.00721 0.02977
Yb4 -0.00288 0.00361 -0.00161

F4 moved by -0.00459 0.00042 -0.01427
F1 0.00057 -0.00298 -0.00125
F2 0.00272 0.00007 0.00827
F3 -0.00210 -0.00245 -0.00061
F4 -0.04022 -0.01818 0.09687
F5 0.00288 0.01180 0.00184
F6 0.00196 -0.00064 -0.00091
F7 -0.01455 -0.00100 -0.01162
F8 -0.00127 -0.00182 0.00020
F9 0.00307 -0.00166 0.00808
F10 -0.00627 -0.00499 -0.00098
F11 -0.00322 0.00007 0.00235
F12 -0.00331 -0.00070 0.00078
F13 0.00052 -0.00350 -0.00414
F14 -0.00057 0.00045 -0.01639
F15 -0.00486 0.00595 0.00080
F16 0.00130 -0.00098 -0.00051
F17 0.00189 0.00117 -0.00132
F18 -0.00180 0.00647 -0.00025
F19 0.00586 -0.00020 -0.00505
F20 0.00034 -0.00568 0.00069
F21 -0.00294 0.00743 0.00484
F22 0.00281 -0.01653 -0.00471
F23 -0.00015 -0.00053 -0.00590
F24 -0.00077 0.00191 0.00305
F25 -0.00006 0.00104 -0.00128
F26 -0.00102 -0.00032 -0.00074
F27 -0.00144 0.00632 0.00387
F28 0.00101 0.00290 -0.00123
F29 0.00500 -0.00550 0.00405
F30 0.00194 0.00364 -0.01228
F31 0.00011 0.00099 -0.00200
F32 -0.00011 -0.00472 -0.00123
F33 0.00543 0.00338 -0.00215
F34 -0.00011 0.00037 0.00588
F35 0.00990 -0.00096 -0.00046
F36 -0.00186 0.00084 -0.01004
F37 -0.00072 0.00187 -0.00107
F38 0.00132 -0.00168 -0.00302
Ge1 0.00839 0.00014 -0.00122
Ge2 0.00311 0.00073 -0.00707
Ge3 -0.00429 0.00002 0.00446
Ge4 -0.00120 0.00430 -0.00460
Ge5 -0.00111 0.00040 0.01422
Ge6 0.00308 -0.00081 0.00063
La1 0.00259 0.00034 0.00894
La2 0.00937 0.00912 -0.03662
Yb1 -0.00172 0.00271 -0.00506
Yb2 -0.00111 0.00017 0.01240
Yb3 0.01825 0.00455 -0.03334
Yb4 0.00337 -0.00339 -0.00519

F5 moved by 0.01500 -0.00001 0.00002
F1 0.00177 -0.00346 0.00414
F2 -0.00162 -0.00267 0.00011
F3 0.00152 -0.00533 -0.00104
F4 -0.00008 0.00211 -0.00212
F5 -0.08618 -0.04236 0.00201
F6 0.00197 -0.00081 0.00037
F7 0.00106 0.00126 0.00051
F8 -0.00011 -0.00030 0.00011
F9 0.00322 -0.00180 0.00901
F10 -0.00305 0.00151 -0.00056
F11 -0.00283 -0.00008 0.00323
F12 0.00026 0.00050 -0.00553
F13 -0.00010 -0.00352 -0.00129
F14 0.00122 -0.00251 0.00138
F15 0.01953 0.00224 0.00605
F16 0.01103 -0.01559 -0.00600
F17 0.00303 0.00141 0.00078
F18 -0.00136 0.00706 0.00096
F19 0.00592 0.00014 -0.00499
F20 -0.00534 -0.00398 0.00172
F21 0.00275 -0.00321 -0.00224
F22 -0.00273 -0.00061 -0.00124
F23 0.00035 -0.00088 -0.00362
F24 0.00182 0.00426 0.00355
F25 -0.00178 0.00120 0.00100
F26 0.03289 0.02528 0.00445
F27 -0.00364 -0.00113 0.00111
F28 0.00094 0.00251 0.00230
F29 0.00286 0.00044 0.00070
F30 0.00097 0.00542 -0.00188
F31 -0.00609 0.00458 0.00090
F32 -0.00003 -0.00549 0.00001
F33 0.00209 0.00031 -0.00103
F34 0.00205 -0.00083 0.00224
F35 0.00334 -0.00214 0.00020
F36 0.00027 0.00010 -0.00709
F37 -0.00115 0.00247 0.00106
F38 -0.00026 -0.00051 0.00229
Ge1 -0.00436 0.00269 -0.00181
Ge2 0.00098 0.00034 -0.00213
Ge3 -0.00655 0.00044 0.00015
Ge4 0.02670 0.00457 -0.00263
Ge5 0.00193 0.00052 0.00074
Ge6 0.00019 -0.00088 -0.00115
La1 0.00391 0.00133 0.00259
La2 0.01737 0.01818 -0.00736
Yb1 -0.00160 0.00364 0.00351
Yb2 -0.00501 -0.00025 0.00014
Yb3 -0.00014 -0.00153 -0.00065
Yb4 -0.01791 0.00536 -0.00297

F5 moved by -0.01500 0.00001 -0.00002
F1 0.00050 -0.00291 0.00403
F2 0.00207 -0.00001 0.00051
F3 -0.00397 -0.00201 -0.00101
F4 -0.00367 -0.00007 0.00518
F5 0.08644 0.05236 0.00223
F6 0.00150 -0.00073 0.00104
F7 -0.00662 0.00061 -0.00054
F8 0.00010 0.00023 -0.00025
F9 0.00331 -0.00192 0.01025
F10 -0.00168 0.00177 -0.00005
F11 -0.00312 0.00001 0.00329
F12 -0.00091 0.00094 -0.00605
F13 0.00068 -0.00332 -0.00323
F14 0.00163 -0.00262 0.00224
F15 -0.02204 -0.00061 0.00064
F16 -0.00813 0.01412 0.00429
F17 0.00244 0.00120 0.00018
F18 -0.00180 0.00775 0.00130
F19 0.00498 -0.00056 -0.00274
F20 0.00724 -0.00790 0.00662
F21 -0.00304 0.00020 0.00241
F22 0.00116 -0.01278 -0.00251
F23 0.00046 -0.00115 -0.00393
F24 -0.00189 0.00283 0.00300
F25 -0.00065 0.00132 0.00113
F26 -0.03637 -0.02441 -0.00606
F27 -0.00360 -0.00158 0.00171
F28 0.00090 0.00245 0.00227
F29 0.00196 0.00073 0.00106
F30 0.00196 0.00400 -0.00641
F31 0.00517 -0.00044 -0.01411
F32 -0.00053 -0.00600 0.00034
F33 0.00146 0.00013 -0.00103
F34 -0.00138 -0.00009 0.00096
F35 0.00606 0.00285 -0.00108
F36 -0.00245 0.00093 -0.00720
F37 -0.00102 0.00149 0.00079
F38 -0.00023 -0.00059 0.00243
Ge1 0.00484 -0.00245 -0.00119
Ge2 -0.00040 -0.00211 -0.00033
Ge3 -0.00300 0.00042 -0.00276
Ge4 -0.02757 -0.00064 -0.00240
Ge5 -0.00044 0.00143 0.00377
Ge6 0.00020 -0.00039 -0.00088
La1 0.00055 0.00046 0.00186
La2 -0.01831 -0.01867 0.00763
Yb1 0.00025 0.00205 -0.00016
Yb2 -0.00388 -0.00022 -0.00038
Yb3 0.00260 -0.00098 -0.00301
Yb4 0.01832 -0.00516 -0.00388

F5 moved by 0.00271 0.01475 0.00001
F1 0.00056 -0.00262 0.00613
F2 -0.00369 -0.00368 -0.00872
F3 -0.00218 -0.00677 -0.00156
F4 0.00283 0.00439 -0.00793
F5 -0.06288 -0.29394 -0.05640
F6 0.00238 -0.00110 -0.00058
F7 0.00511 0.00442 0.00172
F8 -0.00024 -0.00024 -0.00013
F9 0.00331 -0.00195 0.00918
F10 -0.00247 0.00076 -0.00067
F11 -0.00351 -0.00039 0.00306
F12 -0.00073 0.00169 -0.00714
F13 0.00074 -0.00561 0.00014
F14 0.00105 -0.00226 0.00128
F15 0.01383 -0.00764 0.00570
F16 -0.02126 0.01015 0.00541
F17 0.00351 0.00169 0.00116
F18 -0.00150 0.00629 0.00113
F19 0.00685 -0.00108 -0.00507
F20 -0.00323 0.02692 -0.02362
F21 0.00319 -0.00798 -0.00226
F22 -0.00046 0.00976 0.00086
F23 -0.00133 0.00105 -0.00464
F24 -0.00021 0.00977 0.00342
F25 -0.00186 0.00179 0.00205
F26 0.03980 0.01645 0.00401
F27 -0.00412 0.00002 0.00221
F28 0.00069 0.00292 0.00192
F29 0.00273 -0.00034 0.00044
F30 0.00208 0.00799 0.00198
F31 0.00119 0.00463 0.01983
F32 -0.00005 -0.00504 -0.00007
F33 0.00246 0.00071 -0.00106
F34 0.00178 -0.00128 0.00320
F35 -0.00484 0.00934 -0.00139
F36 -0.00012 -0.00038 -0.00777
F37 -0.00057 0.00458 0.00101
F38 -0.00011 -0.00036 0.00260
Ge1 0.00512 -0.00580 -0.00121
Ge2 0.00111 0.00621 0.00088
Ge3 -0.00615 0.00162 0.00021
Ge4 0.01903 0.18114 0.04945
Ge5 -0.00002 -0.00207 -0.00395
Ge6 -0.00014 -0.00234 -0.00109
La1 0.00574 0.00479 0.01197
La2 0.00894 0.02016 -0.00551
Yb1 -0.00105 0.00565 0.00208
Yb2 -0.00338 -0.00263 -0.00115
Yb3 -0.00097 -0.00361 0.00061
Yb4 -0.00699 0.01419 -0.00170

F5 moved by -0.00271 -0.01475 -0.00001
F1 0.00170 -0.00372 0.00200
F2 0.00422 0.00104 0.00945
F3 -0.00032 -0.00047 -0.00052
F4 -0.00667 -0.00241 0.01120
F5 0.06188 0.28446 0.05242
F6 0.00110 -0.00043 0.00200
F7 -0.01087 -0.00260 -0.00180
F8 0.00023 0.00017 0.00000
F9 0.00322 -0.00178 0.01010
F10 -0.00227 0.00253 0.00006
F11 -0.00245 0.00031 0.00346
F12 0.00009 -0.00025 -0.00443
F13 -0.00015 -0.00117 -0.00462
F14 0.00180 -0.00286 0.00235
F15 -0.01557 0.00967 0.00107
F16 0.02394 -0.01194 -0.00715
F17 0.00193 0.00093 -0.00021
F18 -0.00165 0.00853 0.00115
F19 0.00404 0.00063 -0.00262
F20 0.00499 -0.03760 0.03092
F21 -0.00348 0.00506 0.00239
F22 -0.00109 -0.02329 -0.00462
F23 0.00212 -0.00306 -0.00290
F24 0.00013 -0.00275 0.00313
F25 -0.00054 0.00074 0.00007
F26 -0.04317 -0.01626 -0.00566
F27 -0.00312 -0.00275 0.00062
F28 0.00115 0.00202 0.00267
F29 0.00210 0.00153 0.00132
F30 0.00085 0.00141 -0.01040
F31 -0.00205 -0.00063 -0.03271
F32 -0.00050 -0.00648 0.00042
F33 0.00108 -0.00027 -0.00100
F34 -0.00112 0.00035 -0.00006
F35 0.01451 -0.00884 0.00054
F36 -0.00207 0.00139 -0.00651
F37 -0.00159 -0.00063 0.00082
F38 -0.00039 -0.00073 0.00214
Ge1 -0.00466 0.00591 -0.00178
Ge2 -0.00056 -0.00802 -0.00329
Ge3 -0.00336 -0.00074 -0.00290
Ge4 -0.01794 -0.15631 -0.04660
Ge5 0.00148 0.00391 0.00853
Ge6 0.00048 0.00107 -0.00091
La1 -0.00128 -0.00287 -0.00749
La2 -0.01125 -0.02226 0.00652
Yb1 -0.00033 0.00004 0.00118
Yb2 -0.00554 0.00222 0.00095
Yb3 0.00346 0.00111 -0.00440
Yb4 0.00741 -0.01389 -0.00486

F5 moved by 0.00459 -0.00042 0.01427
F1 0.00114 -0.00282 0.00297
F2 0.00038 -0.00375 0.00397
F3 -0.00032 -0.00424 -0.00205
F4 -0.00192 0.00120 0.00099
F5 -0.02517 -0.05546 -0.07831
F6 0.00122 -0.00049 0.00313
F7 -0.00383 0.00077 -0.00081
F8 -0.00039 -0.00157 0.00112
F9 0.00343 -0.00192 0.01145
F10 -0.00370 0.00166 0.00035
F11 -0.00253 0.00010 0.00419
F12 -0.00020 0.00071 -0.00632
F13 0.00157 -0.00118 0.00219
F14 0.00157 -0.00251 0.00305
F15 0.01113 0.00302 0.00059
F16 -0.00046 -0.00090 -0.00627
F17 0.00374 0.00170 0.00117
F18 -0.00185 0.00763 0.00170
F19 0.00362 -0.00064 -0.00246
F20 -0.00053 -0.02549 0.00819
F21 -0.00152 -0.00165 -0.00075
F22 -0.00097 -0.00487 -0.00379
F23 0.00134 -0.00179 -0.00347
F24 0.00018 0.00402 0.00278
F25 -0.00202 0.00187 0.00166
F26 0.01058 0.00881 -0.00602
F27 -0.00429 -0.00079 0.00201
F28 0.00099 0.00199 0.00460
F29 0.00262 0.00034 0.00128
F30 0.00183 0.00531 -0.00475
F31 0.00266 0.02024 0.02353
F32 -0.00054 -0.00589 0.00054
F33 0.00259 0.00021 -0.00051
F34 0.00106 -0.00052 0.00115
F35 0.00476 -0.00018 -0.00187
F36 -0.00111 0.00021 -0.00781
F37 -0.00122 0.00164 0.00163
F38 -0.00054 -0.00024 0.00450
Ge1 0.00011 -0.00024 0.00183
Ge2 0.00028 0.00215 -0.00687
Ge3 -0.00265 0.00075 -0.00399
Ge4 0.01255 0.06071 0.04922
Ge5 0.00007 -0.00270 -0.00201
Ge6 -0.00072 -0.00037 -0.00371
La1 -0.00035 0.00423 -0.00626
La2 -0.00606 -0.01298 0.01321
Yb1 0.00082 0.00263 -0.00096
Yb2 -0.00423 -0.00052 -0.00222
Yb3 0.00145 -0.00171 -0.00373
Yb4 -0.00458 0.00348 0.00197

F5 moved by -0.00459 0.00042 -0.01427
F1 0.00113 -0.00355 0.00523
F2 0.00006 0.00096 -0.00327
F3 -0.00215 -0.00308 -0.00002
F4 -0.00179 0.00085 0.00199
F5 0.02508 0.06252 0.08259
F6 0.00227 -0.00105 -0.00173
F7 -0.00171 0.00109 0.00079
F8 0.00037 0.00148 -0.00125
F9 0.00309 -0.00181 0.00780
F10 -0.00105 0.00161 -0.00096
F11 -0.00344 -0.00018 0.00233
F12 -0.00044 0.00073 -0.00528
F13 -0.00105 -0.00575 -0.00687
F14 0.00128 -0.00262 0.00055
F15 -0.01301 -0.00127 0.00637
F16 0.00357 -0.00105 0.00439
F17 0.00171 0.00090 -0.00020
F18 -0.00130 0.00717 0.00057
F19 0.00732 0.00022 -0.00527
F20 0.00251 0.01413 0.00011
F21 0.00126 -0.00138 0.00084
F22 -0.00059 -0.00841 0.00003
F23 -0.00055 -0.00022 -0.00406
F24 -0.00026 0.00306 0.00378
F25 -0.00039 0.00064 0.00047
F26 -0.01500 -0.00885 0.00411
F27 -0.00296 -0.00192 0.00081
F28 0.00086 0.00297 -0.00003
F29 0.00221 0.00083 0.00046
F30 0.00109 0.00410 -0.00349
F31 -0.00342 -0.01531 -0.03550
F32 -0.00001 -0.00561 -0.00018
F33 0.00097 0.00023 -0.00156
F34 -0.00040 -0.00041 0.00199
F35 0.00463 0.00094 0.00099
F36 -0.00106 0.00081 -0.00643
F37 -0.00094 0.00232 0.00023
F38 0.00005 -0.00086 0.00019
Ge1 0.00036 0.00046 -0.00484
Ge2 0.00030 -0.00385 0.00440
Ge3 -0.00692 0.00011 0.00133
Ge4 -0.01344 -0.05474 -0.05466
Ge5 0.00142 0.00472 0.00652
Ge6 0.00108 -0.00091 0.00170
La1 0.00485 -0.00253 0.01082
La2 0.00528 0.01337 -0.01350
Yb1 -0.00218 0.00308 0.00434
Yb2 -0.00466 0.00007 0.00197
Yb3 0.00099 -0.00081 0.00010
Yb4 0.00505 -0.00326 -0.00872

F6 moved by 0.01500 -0.00001 0.00002
F1 0.00129 -0.00346 0.00296
F2 0.00174 0.00043 0.00325
F3 -0.00171 -0.00425 -0.00169
F4 -0.00055 0.00075 0.00086
F5 0.00013 0.00501 0.00144
F6 -0.08344 0.01006 0.06491
F7 -0.00267 0.00075 -0.00056
F8 0.00023 0.00007 -0.00036
F9 0.02732 -0.00222 0.02144
F10 0.00962 -0.00147 0.00019
F11 0.00618 0.00044 0.00293
F12 -0.00085 0.00080 -0.00679
F13 -0.00029 0.00118 -0.00299
F14 0.00331 -0.00273 0.00365
F15 -0.00032 0.00056 0.00175
F16 0.00306 -0.00050 -0.00205
F17 0.00280 0.00124 0.00041
F18 -0.00045 0.00598 0.00219
F19 0.00186 0.00039 -0.00116
F20 -0.00170 -0.00593 -0.00326
F21 0.00142 -0.00660 -0.01087
F22 -0.00072 -0.00729 -0.00247
F23 0.00455 -0.00502 -0.00483
F24 0.00001 0.00392 0.00266
F25 -0.00187 0.00140 0.00122
F26 -0.00361 0.00035 -0.00145
F27 -0.00071 0.00600 0.00067
F28 0.00572 -0.00478 0.00342
F29 -0.00256 -0.00650 -0.00083
F30 0.00140 0.00484 -0.00527
F31 0.00028 0.00168 -0.00597
F32 0.00136 -0.00417 0.00145
F33 -0.00379 0.00216 -0.00126
F34 -0.00378 0.00121 -0.00303
F35 0.00448 0.00038 -0.00066
F36 -0.00065 0.00064 -0.00841
F37 -0.00337 0.00027 0.00203
F38 -0.00151 -0.00002 0.00445
Ge1 0.00067 0.00041 0.00104
Ge2 -0.00701 -0.00238 -0.00372
Ge3 -0.01510 0.00205 -0.01218
Ge4 -0.00068 0.00114 0.00196
Ge5 0.00263 -0.00120 0.00153
Ge6 0.00194 0.00385 -0.00621
La1 0.01304 -0.00008 -0.00603
La2 -0.00321 0.00231 0.00283
Yb1 0.05079 -0.00108 -0.03585
Yb2 -0.00871 0.00295 -0.00054
Yb3 0.00215 -0.00265 -0.00367
Yb4 0.00132 -0.00092 0.00287

F6 moved by -0.01500 0.00001 -0.00002
F1 0.00098 -0.00291 0.00522
F2 -0.00132 -0.00317 -0.00269
F3 -0.00077 -0.00308 -0.00039
F4 -0.00318 0.00129 0.00216
F5 -0.00034 0.00380 0.00265
F6 0.08383 -0.01115 -0.06050
F7 -0.00290 0.00111 0.00052
F8 -0.00025 -0.00018 0.00025
F9 -0.02001 -0.00149 -0.00191
F10 -0.01434 0.00474 -0.00079
F11 -0.01215 -0.00052 0.00366
F12 0.00021 0.00064 -0.00479
F13 0.00087 -0.00799 -0.00155
F14 -0.00046 -0.00239 -0.00002
F15 -0.00138 0.00122 0.00510
F16 -0.00010 -0.00130 0.00020
F17 0.00269 0.00137 0.00056
F18 -0.00272 0.00880 0.00009
F19 0.00898 -0.00082 -0.00654
F20 0.00357 -0.00569 0.01139
F21 -0.00165 0.00347 0.01079
F22 -0.00083 -0.00599 -0.00129
F23 -0.00367 0.00290 -0.00273
F24 -0.00010 0.00318 0.00389
F25 -0.00058 0.00113 0.00091
F26 -0.00075 -0.00039 -0.00033
F27 -0.00651 -0.00862 0.00216
F28 -0.00394 0.00988 0.00122
F29 0.00730 0.00772 0.00267
F30 0.00154 0.00460 -0.00301
F31 -0.00110 0.00259 -0.00701
F32 -0.00192 -0.00729 -0.00107
F33 0.00735 -0.00185 -0.00072
F34 0.00439 -0.00213 0.00618
F35 0.00492 0.00036 -0.00024
F36 -0.00152 0.00037 -0.00586
F37 0.00119 0.00365 -0.00020
F38 0.00101 -0.00107 0.00028
Ge1 -0.00020 -0.00021 -0.00401
Ge2 0.00754 0.00068 0.00124
Ge3 0.00562 -0.00116 0.00936
Ge4 0.00001 0.00381 -0.00653
Ge5 -0.00116 0.00315 0.00299
Ge6 -0.00166 -0.00511 0.00416
La1 -0.00849 0.00198 0.01066
La2 0.00234 -0.00209 -0.00274
Yb1 -0.04966 0.00628 0.03596
Yb2 -0.00019 -0.00342 0.00023
Yb3 0.00037 0.00008 -0.00001
Yb4 -0.00082 0.00119 -0.00957

F6 moved by 0.00271 0.01475 0.00001
F1 0.00107 -0.00304 0.00449
F2 0.00093 0.00050 0.00218
F3 -0.00122 -0.00346 -0.00071
F4 -0.00249 0.00179 0.00154
F5 -0.00011 0.00419 0.00224
F6 -0.00266 -0.03804 -0.01402
F7 -0.00271 0.00107 0.00010
F8 0.00024 0.00409 0.00009
F9 0.00699 -0.00521 0.01052
F10 0.00046 0.00164 0.00002
F11 -0.00247 -0.00086 0.00258
F12 0.00000 0.00134 -0.00596
F13 0.00080 -0.00384 -0.00396
F14 0.00058 -0.00170 0.00142
F15 -0.00080 0.00075 0.00353
F16 0.00146 -0.00104 -0.00068
F17 0.00310 0.00225 0.00043
F18 -0.00177 0.00729 0.00092
F19 0.00563 -0.00125 -0.00412
F20 0.00155 -0.00557 0.00527
F21 0.00003 -0.00168 -0.00041
F22 -0.00086 -0.00669 -0.00183
F23 0.00039 -0.00045 -0.00350
F24 -0.00006 0.00359 0.00339
F25 -0.00132 0.00205 0.00082
F26 -0.00213 -0.00017 -0.00071
F27 -0.00325 -0.00287 0.00026
F28 -0.00333 0.00632 0.00333
F29 -0.00083 0.01274 0.01074
F30 0.00148 0.00537 -0.00344
F31 -0.00030 0.00136 -0.00549
F32 -0.00020 -0.00610 0.00027
F33 0.00144 0.01615 -0.00844
F34 0.00082 -0.00164 0.00123
F35 0.00463 0.00052 -0.00030
F36 -0.00113 0.00035 -0.00718
F37 -0.00020 0.00717 0.00322
F38 0.00043 0.00314 0.00090
Ge1 0.00027 -0.00060 -0.00209
Ge2 -0.00245 -0.00395 -0.00227
Ge3 -0.00520 0.00253 -0.00170
Ge4 -0.00045 0.00342 -0.00381
Ge5 -0.00062 -0.00641 0.00444
Ge6 0.00607 -0.00499 0.00190
La1 -0.00220 0.00872 0.01285
La2 -0.00056 -0.00051 -0.00098
Yb1 0.00465 0.01395 -0.00129
Yb2 -0.00294 -0.00255 -0.00088
Yb3 -0.00106 -0.01046 -0.00096
Yb4 0.00030 0.00075 -0.00400

F6 moved by -0.00271 -0.01475 -0.00001
F1 0.00120 -0.00333 0.00369
F2 -0.00050 -0.00322 -0.00159
F3 -0.00125 -0.00385 -0.00136
F4 -0.00122 0.00026 0.00145
F5 -0.00011 0.00463 0.00186
F6 0.00664 0.03649 0.01591
F7 -0.00285 0.00080 -0.00014
F8 -0.00027 -0.00415 -0.00022
F9 -0.00053 0.00145 0.00871
F10 -0.00529 0.00167 -0.00065
F11 -0.00349 0.00079 0.00395
F12 -0.00064 0.00010 -0.00566
F13 -0.00024 -0.00300 -0.00053
F14 0.00228 -0.00343 0.00220
F15 -0.00090 0.00104 0.00334
F16 0.00149 -0.00077 -0.00115
F17 0.00234 0.00037 0.00055
F18 -0.00138 0.00753 0.00135
F19 0.00526 0.00083 -0.00361
F20 0.00032 -0.00605 0.00283
F21 -0.00030 -0.00130 0.00060
F22 -0.00069 -0.00659 -0.00193
F23 0.00046 -0.00163 -0.00403
F24 -0.00003 0.00350 0.00316
F25 -0.00109 0.00046 0.00132
F26 -0.00223 0.00012 -0.00105
F27 -0.00399 0.00010 0.00256
F28 0.00509 -0.00132 0.00129
F29 0.00577 -0.01182 -0.00931
F30 0.00145 0.00407 -0.00480
F31 -0.00053 0.00290 -0.00749
F32 -0.00036 -0.00541 0.00008
F33 0.00211 -0.01517 0.00610
F34 -0.00014 0.00068 0.00197
F35 0.00476 0.00022 -0.00058
F36 -0.00105 0.00067 -0.00709
F37 -0.00196 -0.00315 -0.00130
F38 -0.00092 -0.00430 0.00384
Ge1 0.00020 0.00079 -0.00088
Ge2 0.00308 0.00222 -0.00017
Ge3 -0.00433 -0.00168 -0.00092
Ge4 -0.00021 0.00154 -0.00079
Ge5 0.00211 0.00835 -0.00004
Ge6 -0.00564 0.00372 -0.00389
La1 0.00682 -0.00715 -0.00889
La2 -0.00028 0.00067 0.00101
Yb1 -0.00658 -0.00832 0.00510
Yb2 -0.00597 0.00213 0.00062
Yb3 0.00341 0.00798 -0.00269
Yb4 0.00017 -0.00049 -0.00273

F6 moved by 0.00459 -0.00042 0.01427
F1 0.00074 -0.00277 0.00702
F2 0.00120 0.00031 0.00358
F3 -0.00097 -0.00287 0.00070
F4 -0.00295 0.00116 0.00340
F5 -0.00036 0.00340 0.00436
F6 0.03573 -0.02208 -0.11637
F7 -0.00292 0.00133 0.00148
F8 0.00044 0.00176 -0.00245
F9 0.00967 -0.00178 0.00174
F10 -0.00560 0.00500 -0.00241
F11 -0.00901 -0.00162 0.00073
F12 -0.00005 0.00060 -0.00288
F13 -0.00019 -0.01359 -0.00132
F14 -0.00032 -0.00243 -0.00288
F15 -0.00162 0.00102 0.00663
F16 -0.00023 -0.00140 0.00154
F17 0.00139 0.00148 -0.00066
F18 -0.00117 0.00573 0.00007
F19 0.01476 -0.00124 -0.00226
F20 0.00526 -0.00572 0.01695
F21 -0.00103 0.00179 0.00848
F22 -0.00045 -0.00572 0.00043
F23 -0.00993 0.01169 -0.00209
F24 -0.00022 0.00329 0.00511
F25 0.00018 0.00097 0.00069
F26 -0.00037 -0.00054 0.00133
F27 -0.00638 -0.00741 0.00082
F28 0.00034 0.00471 -0.00690
F29 0.00116 0.01585 0.00520
F30 0.00123 0.00486 -0.00046
F31 -0.00028 0.00116 -0.00327
F32 -0.00007 -0.00505 -0.00063
F33 0.00233 -0.00863 -0.00058
F34 0.00000 -0.00231 0.01360
F35 0.00476 0.00050 0.00094
F36 -0.00004 0.00012 -0.00350
F37 0.00218 0.01116 0.00070
F38 0.00080 -0.00086 -0.00395
Ge1 0.00050 -0.00060 -0.00951
Ge2 -0.00065 -0.00347 -0.00167
Ge3 -0.00944 0.00139 0.00196
Ge4 -0.00118 0.00489 -0.01602
Ge5 0.00053 0.00167 0.00557
Ge6 -0.00498 0.00313 0.00472
La1 -0.01315 0.00351 0.06700
La2 0.00058 -0.00150 -0.00899
Yb1 -0.01276 0.00545 0.03118
Yb2 -0.00194 -0.00366 0.00623
Yb3 0.00351 -0.00286 0.00354
Yb4 0.00089 0.00016 -0.01688

F6 moved by -0.00459 0.00042 -0.01427
F1 0.00151 -0.00359 0.00116
F2 -0.00075 -0.00301 -0.00294
F3 -0.00150 -0.00445 -0.00276
F4 -0.00080 0.00089 -0.00036
F5 0.00014 0.00539 -0.00024
F6 -0.03210 0.01997 0.11491
F7 -0.00264 0.00055 -0.00149
F8 -0.00045 -0.00185 0.00232
F9 -0.00323 -0.00193 0.01735
F10 0.00089 -0.00176 0.00183
F11 0.00297 0.00152 0.00573
F12 -0.00059 0.00084 -0.00867
F13 0.00076 0.00657 -0.00321
F14 0.00313 -0.00268 0.00645
F15 -0.00007 0.00073 0.00025
F16 0.00318 -0.00041 -0.00334
F17 0.00406 0.00112 0.00161
F18 -0.00198 0.00907 0.00218
F19 -0.00368 0.00079 -0.00542
F20 -0.00331 -0.00590 -0.00868
F21 0.00074 -0.00479 -0.00828
F22 -0.00109 -0.00754 -0.00415
F23 0.01054 -0.01344 -0.00542
F24 0.00012 0.00382 0.00146
F25 -0.00260 0.00154 0.00143
F26 -0.00398 0.00049 -0.00308
F27 -0.00089 0.00469 0.00204
F28 0.00155 0.00019 0.01138
F29 0.00375 -0.01479 -0.00342
F30 0.00170 0.00458 -0.00779
F31 -0.00054 0.00309 -0.00965
F32 -0.00049 -0.00646 0.00095
F33 0.00128 0.00906 -0.00139
F34 0.00074 0.00140 -0.01058
F35 0.00463 0.00024 -0.00181
F36 -0.00214 0.00089 -0.01079
F37 -0.00428 -0.00708 0.00111
F38 -0.00128 -0.00020 0.00859
Ge1 -0.00002 0.00078 0.00645
Ge2 0.00117 0.00172 -0.00081
Ge3 -0.00009 -0.00054 -0.00437
Ge4 0.00050 0.00010 0.01125
Ge5 0.00093 0.00027 -0.00096
Ge6 0.00526 -0.00440 -0.00679
La1 0.01600 -0.00089 -0.05852
La2 -0.00143 0.00168 0.00893
Yb1 0.01277 0.00002 -0.02905
Yb2 -0.00690 0.00316 -0.00635
Yb3 -0.00104 0.00033 -0.00728
Yb4 -0.00043 0.00014 0.01017

F7 moved by 0.01500 -0.00001 0.00002
F1 0.01759 -0.01238 0.03828
F2 0.00703 -0.00013 0.00767
F3 0.00568 -0.02896 -0.00508
F4 -0.00617 -0.00071 0.01508
F5 0.00377 0.01192 -0.00011
F6 0.00185 -0.00071 0.00053
F7 -0.34692 0.01267 -0.01099
F8 0.00001 -0.00087 0.00041
F9 0.00350 -0.00184 0.01028
F10 -0.00252 0.00214 0.00034
F11 -0.00385 0.00005 0.00376
F12 0.01589 0.00223 -0.03838
F13 0.00061 -0.00250 -0.00329
F14 0.00158 -0.00273 0.00319
F15 -0.00838 0.01166 0.00067
F16 -0.00333 -0.00213 -0.00095
F17 0.00030 0.00124 -0.00028
F18 -0.00168 0.00619 0.00215
F19 0.00658 -0.00047 -0.00392
F20 0.00106 -0.00676 0.00187
F21 -0.00527 0.00334 0.00206
F22 0.00807 -0.01806 0.00033
F23 -0.00241 0.00065 -0.00313
F24 0.02598 0.03684 0.00794
F25 0.00343 0.00110 0.00123
F26 0.00408 -0.00122 -0.00158
F27 -0.00468 -0.00093 0.00151
F28 0.00030 0.00286 0.00332
F29 0.00115 -0.00019 0.00023
F30 0.00640 0.00558 -0.01532
F31 0.00018 0.00126 -0.00518
F32 0.00005 -0.00487 0.00078
F33 0.00330 0.00091 -0.00234
F34 -0.00040 0.00069 0.00004
F35 0.02082 -0.00325 -0.00161
F36 -0.00144 0.00119 -0.00613
F37 -0.00084 0.00130 -0.00020
F38 0.00009 -0.00066 0.00215
Ge1 0.20776 -0.02806 -0.00620
Ge2 -0.00104 -0.00137 -0.00393
Ge3 -0.00532 0.00076 -0.00350
Ge4 -0.00468 0.00883 -0.00166
Ge5 -0.00213 -0.00015 0.01022
Ge6 -0.00292 -0.00017 -0.00196
La1 0.00369 0.00036 0.00430
La2 0.03013 0.01560 0.00838
Yb1 0.00190 0.00125 0.00081
Yb2 -0.00258 -0.00307 -0.01067
Yb3 0.01174 -0.00029 0.00149
Yb4 0.01197 -0.00812 -0.00255

F7 moved by -0.01500 0.00001 -0.00002
F1 -0.01544 0.00628 -0.03073
F2 -0.00646 -0.00255 -0.00689
F3 -0.00809 0.02191 0.00308
F4 0.00225 0.00270 -0.01195
F5 -0.00392 -0.00291 0.00415
F6 0.00163 -0.00082 0.00088
F7 0.36469 -0.01649 0.00968
F8 -0.00003 0.00078 -0.00053
F9 0.00303 -0.00189 0.00899
F10 -0.00224 0.00114 -0.00094
F11 -0.00211 -0.00012 0.00277
F12 -0.01670 -0.00084 0.02746
F13 -0.00004 -0.00433 -0.00124
F14 0.00127 -0.00240 0.00043
F15 0.00649 -0.00985 0.00613
F16 0.00619 0.00045 -0.00089
F17 0.00513 0.00136 0.00124
F18 -0.00148 0.00861 0.00012
F19 0.00434 0.00004 -0.00380
F20 0.00081 -0.00486 0.00625
F21 0.00493 -0.00630 -0.00192
F22 -0.00935 0.00443 -0.00397
F23 0.00320 -0.00262 -0.00432
F24 -0.02669 -0.03070 -0.00158
F25 -0.00581 0.00142 0.00090
F26 -0.00839 0.00115 -0.00019
F27 -0.00256 -0.00176 0.00130
F28 0.00154 0.00209 0.00129
F29 0.00368 0.00135 0.00152
F30 -0.00339 0.00387 0.00681
F31 -0.00102 0.00301 -0.00777
F32 -0.00060 -0.00662 -0.00043
F33 0.00027 -0.00047 0.00028
F34 0.00107 -0.00162 0.00312
F35 -0.01119 0.00396 0.00071
F36 -0.00073 -0.00018 -0.00815
F37 -0.00133 0.00265 0.00204
F38 -0.00058 -0.00044 0.00257
Ge1 -0.23288 0.03276 0.00373
Ge2 0.00161 -0.00038 0.00141
Ge3 -0.00425 0.00010 0.00084
Ge4 0.00416 -0.00389 -0.00294
Ge5 0.00363 0.00208 -0.00566
Ge6 0.00326 -0.00109 -0.00007
La1 0.00084 0.00140 0.00021
La2 -0.02826 -0.01378 -0.00759
Yb1 -0.00325 0.00444 0.00251
Yb2 -0.00636 0.00266 0.01033
Yb3 -0.00929 -0.00221 -0.00507
Yb4 -0.01153 0.00845 -0.00413

F7 moved by 0.00271 0.01475 0.00001
F1 -0.00290 -0.00848 0.00167
F2 0.00298 -0.00044 0.00442
F3 -0.01537 0.00965 0.00170
F4 -0.00357 -0.00183 0.00614
F5 0.00092 0.00921 0.00149
F6 0.00158 -0.00059 0.00113
F7 -0.05398 -0.07935 -0.00640
F8 -0.00004 -0.00070 0.00013
F9 0.00335 -0.00172 0.00990
F10 -0.00257 0.00185 0.00001
F11 -0.00300 0.00021 0.00348
F12 0.00595 -0.00480 -0.01639
F13 0.00045 -0.00302 -0.00272
F14 0.00133 -0.00269 0.00203
F15 -0.00036 0.01374 0.00060
F16 -0.00092 0.00796 -0.00146
F17 0.00220 0.00102 0.00030
F18 -0.00161 0.00735 0.00124
F19 0.00539 -0.00003 -0.00381
F20 0.00030 -0.00493 0.00428
F21 -0.00130 0.00187 0.00160
F22 -0.00360 -0.00867 -0.00276
F23 0.00011 -0.00039 -0.00084
F24 0.02789 0.02618 0.00773
F25 -0.00061 0.00110 0.00086
F26 -0.00117 0.00160 -0.00132
F27 -0.00366 -0.00098 0.00087
F28 0.00085 0.00238 0.00277
F29 0.00220 0.00013 0.00116
F30 0.00250 0.00386 -0.00744
F31 -0.00077 0.00293 -0.00695
F32 -0.00009 -0.00542 0.00051
F33 0.00215 0.00035 -0.00136
F34 0.00029 0.00092 0.00122
F35 0.01020 -0.00321 -0.00115
F36 -0.00129 0.00153 -0.00711
F37 -0.00118 0.00142 0.00071
F38 -0.00020 -0.00067 0.00229
Ge1 -0.00874 0.02769 -0.00041
Ge2 0.00012 -0.00165 -0.00294
Ge3 -0.00484 -0.00053 -0.00189
Ge4 0.00379 -0.00267 -0.00187
Ge5 0.00038 0.00153 0.00424
Ge6 -0.00054 -0.00005 -0.00112
La1 0.00318 -0.00108 0.00089
La2 0.03481 0.02360 0.00837
Yb1 -0.00022 0.00083 0.00066
Yb2 -0.00504 0.00157 -0.00178
Yb3 0.00403 0.00067 0.00001
Yb4 0.00068 -0.01727 -0.00271

F7 moved by -0.00271 -0.01475 -0.00001
F1 0.00534 0.00200 0.00679
F2 -0.00249 -0.00226 -0.00375
F3 0.01254 -0.01683 -0.00371
F4 -0.00023 0.00384 -0.00310
F5 -0.00111 -0.00038 0.00260
F6 0.00190 -0.00094 0.00027
F7 0.04598 0.08156 0.00624
F8 0.00002 0.00061 -0.00025
F9 0.00318 -0.00201 0.00937
F10 -0.00218 0.00143 -0.00061
F11 -0.00296 -0.00029 0.00304
F12 -0.00643 0.00634 0.00460
F13 0.00013 -0.00385 -0.00181
F14 0.00152 -0.00243 0.00159
F15 -0.00127 -0.01157 0.00613
F16 0.00392 -0.01009 -0.00033
F17 0.00324 0.00159 0.00067
F18 -0.00155 0.00743 0.00103
F19 0.00553 -0.00040 -0.00392
F20 0.00160 -0.00669 0.00385
F21 0.00100 -0.00487 -0.00144
F22 0.00206 -0.00464 -0.00098
F23 0.00066 -0.00159 -0.00672
F24 -0.02880 -0.01946 -0.00134
F25 -0.00178 0.00142 0.00128
F26 -0.00318 -0.00165 -0.00045
F27 -0.00359 -0.00172 0.00197
F28 0.00099 0.00258 0.00180
F29 0.00262 0.00102 0.00058
F30 0.00043 0.00557 -0.00087
F31 -0.00004 0.00133 -0.00600
F32 -0.00046 -0.00606 -0.00016
F33 0.00142 0.00010 -0.00071
F34 0.00038 -0.00184 0.00195
F35 -0.00067 0.00393 0.00025
F36 -0.00090 -0.00051 -0.00718
F37 -0.00098 0.00255 0.00114
F38 -0.00029 -0.00042 0.00243
Ge1 0.01064 -0.02791 -0.00263
Ge2 0.00046 -0.00007 0.00045
Ge3 -0.00471 0.00141 -0.00074
Ge4 -0.00452 0.00762 -0.00277
Ge5 0.00109 0.00041 0.00028
Ge6 0.00089 -0.00123 -0.00091
La1 0.00132 0.00286 0.00367
La2 -0.03415 -0.02308 -0.00800
Yb1 -0.00111 0.00487 0.00266
Yb2 -0.00383 -0.00209 0.00142
Yb3 -0.00153 -0.00319 -0.00361
Yb4 -0.00009 0.01753 -0.00408

F7 moved by 0.00459 -0.00042 0.01427
F1 0.02774 -0.01442 0.03548
F2 0.00217 -0.00033 0.00307
F3 -0.00187 -0.00757 -0.00700
F4 0.00195 0.00172 0.01566
F5 0.00157 0.00822 0.00048
F6 0.00127 -0.00055 0.00229
F7 -0.12130 0.00319 -0.06489
F8 -0.00004 -0.00030 0.00070
F9 0.00381 -0.00196 0.01124
F10 -0.00228 0.00211 0.00026
F11 -0.00330 0.00008 0.00403
F12 -0.01639 0.00010 0.00117
F13 0.00034 -0.00362 -0.00224
F14 0.00302 -0.00273 0.00537
F15 -0.00497 0.00030 0.00072
F16 -0.00010 -0.00231 -0.00235
F17 0.00120 0.00116 0.00112
F18 -0.00160 0.00598 0.00228
F19 0.00581 -0.00037 -0.00367
F20 0.00051 -0.00540 0.00209
F21 -0.00204 0.00117 0.00003
F22 0.00356 -0.01202 -0.00223
F23 -0.00088 0.00192 -0.00019
F24 0.01331 0.01930 -0.00045
F25 0.00143 0.00113 0.00226
F26 0.00028 -0.00023 -0.00169
F27 -0.00399 -0.00241 0.00205
F28 0.00032 0.00263 0.00527
F29 0.00202 0.00159 0.00150
F30 -0.00014 0.00406 -0.00606
F31 -0.00018 0.00188 -0.00654
F32 0.00022 -0.00470 0.00087
F33 0.00142 -0.00017 -0.00034
F34 0.00002 -0.00040 0.00025
F35 0.01145 -0.00120 -0.00324
F36 -0.00118 0.00064 -0.00712
F37 -0.00107 0.00211 0.00127
F38 -0.00058 -0.00051 0.00441
Ge1 0.05800 -0.00757 0.02322
Ge2 -0.00024 -0.00168 -0.00333
Ge3 -0.00531 0.00096 -0.00395
Ge4 -0.00155 0.00444 0.00143
Ge5 0.00040 0.00125 0.00072
Ge6 -0.00018 -0.00003 -0.00397
La1 0.00407 -0.00085 0.00019
La2 0.02003 0.00988 0.01179
Yb1 0.00035 0.00199 -0.00051
Yb2 -0.00501 -0.00257 -0.01309
Yb3 0.00457 -0.00040 -0.00992
Yb4 0.00336 -0.00356 0.00152

F7 moved by -0.00459 0.00042 -0.01427
F1 -0.02650 0.00857 -0.02825
F2 -0.00172 -0.00238 -0.00246
F3 -0.00047 0.00002 0.00492
F4 -0.00548 0.00039 -0.01212
F5 -0.00176 0.00065 0.00361
F6 0.00222 -0.00099 -0.00089
F7 0.11653 -0.00188 0.06443
F8 0.00003 0.00022 -0.00083
F9 0.00272 -0.00177 0.00801
F10 -0.00246 0.00117 -0.00087
F11 -0.00266 -0.00016 0.00249
F12 0.01553 0.00135 -0.01286
F13 0.00023 -0.00324 -0.00228
F14 -0.00018 -0.00239 -0.00176
F15 0.00323 0.00147 0.00615
F16 0.00302 0.00053 0.00050
F17 0.00426 0.00145 -0.00015
F18 -0.00155 0.00884 -0.00002
F19 0.00511 -0.00006 -0.00405
F20 0.00139 -0.00622 0.00607
F21 0.00174 -0.00417 0.00007
F22 -0.00501 -0.00136 -0.00153
F23 0.00167 -0.00398 -0.00742
F24 -0.01341 -0.01226 0.00716
F25 -0.00388 0.00139 -0.00013
F26 -0.00460 0.00016 -0.00008
F27 -0.00327 -0.00031 0.00077
F28 0.00153 0.00232 -0.00071
F29 0.00280 -0.00042 0.00024
F30 0.00307 0.00537 -0.00220
F31 -0.00065 0.00239 -0.00643
F32 -0.00078 -0.00682 -0.00052
F33 0.00215 0.00061 -0.00173
F34 0.00065 -0.00054 0.00288
F35 -0.00197 0.00192 0.00238
F36 -0.00099 0.00038 -0.00714
F37 -0.00109 0.00186 0.00058
F38 0.00008 -0.00058 0.00031
Ge1 -0.05807 0.00780 -0.02525
Ge2 0.00080 -0.00005 0.00089
Ge3 -0.00425 -0.00010 0.00129
Ge4 0.00089 0.00055 -0.00606
Ge5 0.00110 0.00069 0.00376
Ge6 0.00051 -0.00124 0.00196
La1 0.00041 0.00266 0.00434
La2 -0.02048 -0.00948 -0.01193
Yb1 -0.00169 0.00371 0.00385
Yb2 -0.00389 0.00217 0.01294
Yb3 -0.00200 -0.00211 0.00627
Yb4 -0.00283 0.00384 -0.00823

F8 moved by 0.01500 -0.00001 0.00002
F1 0.00119 -0.00327 0.00323
F2 -0.00406 -0.00228 -0.00211
F3 -0.00113 -0.00373 -0.00126
F4 -0.00087 0.00123 0.00251
F5 -0.00021 0.00419 0.00169
F6 0.00197 -0.00056 0.00109
F7 -0.00275 0.00090 -0.00006
F8 -0.04160 0.00587 -0.00563
F9 0.00337 -0.00206 0.00980
F10 -0.00102 -0.01454 0.00539
F11 -0.00351 0.00016 0.00404
F12 -0.00015 0.00058 -0.00620
F13 0.00027 -0.00306 -0.00190
F14 0.01066 0.00059 0.00082
F15 -0.00096 0.00094 0.00339
F16 0.00098 -0.00079 -0.00114
F17 0.00039 0.00085 0.00293
F18 -0.00126 0.00564 -0.00004
F19 0.00586 -0.00038 -0.00397
F20 0.00093 -0.00573 0.00391
F21 -0.00009 -0.00153 0.00028
F22 -0.00046 -0.00591 -0.00155
F23 -0.00013 -0.00049 -0.00413
F24 -0.00006 0.00352 0.00314
F25 0.00021 0.00095 0.00126
F26 -0.00179 0.00010 -0.00110
F27 -0.00293 -0.00130 0.00144
F28 -0.00069 0.00684 0.00007
F29 0.00323 0.00070 0.00090
F30 0.00149 0.00470 -0.00415
F31 -0.00104 0.00473 -0.01029
F32 -0.00007 -0.00510 0.00000
F33 0.00534 -0.01838 -0.00716
F34 -0.00008 0.00003 0.00173
F35 0.00478 0.00025 -0.00062
F36 -0.00125 0.00044 -0.00745
F37 -0.00119 0.00144 0.00124
F38 0.00561 -0.00098 0.00652
Ge1 0.00001 0.00031 -0.00038
Ge2 0.01753 0.00966 -0.00176
Ge3 -0.00432 0.00147 -0.00121
Ge4 -0.00055 0.00110 -0.00068
Ge5 0.00040 0.00179 -0.00150
Ge6 0.01891 0.00914 0.00376
La1 0.00300 -0.00015 0.00215
La2 0.00078 0.00100 -0.00043
Yb1 -0.00261 0.00376 0.00173
Yb2 -0.00521 -0.00194 0.00729
Yb3 -0.00713 -0.00072 -0.00235
Yb4 0.00025 -0.00002 -0.00325

F8 moved by -0.01500 0.00001 -0.00002
F1 0.00108 -0.00310 0.00497
F2 0.00447 -0.00048 0.00288
F3 -0.00135 -0.00358 -0.00081
F4 -0.00287 0.00081 0.00045
F5 0.00000 0.00463 0.00242
F6 0.00149 -0.00098 0.00031
F7 -0.00280 0.00097 0.00003
F8 0.04160 -0.00623 0.00478
F9 0.00316 -0.00166 0.00946
F10 -0.00390 0.01816 -0.00614
F11 -0.00244 -0.00023 0.00247
F12 -0.00050 0.00087 -0.00542
F13 0.00029 -0.00379 -0.00260
F14 -0.00813 -0.00587 0.00288
F15 -0.00074 0.00084 0.00349
F16 0.00199 -0.00102 -0.00068
F17 0.00503 0.00177 -0.00199
F18 -0.00190 0.00920 0.00233
F19 0.00504 -0.00005 -0.00375
F20 0.00097 -0.00590 0.00426
F21 -0.00016 -0.00151 -0.00017
F22 -0.00109 -0.00737 -0.00218
F23 0.00093 -0.00154 -0.00342
F24 -0.00003 0.00357 0.00341
F25 -0.00263 0.00157 0.00090
F26 -0.00257 -0.00014 -0.00066
F27 -0.00430 -0.00143 0.00137
F28 0.00259 -0.00188 0.00440
F29 0.00161 0.00052 0.00084
F30 0.00143 0.00474 -0.00410
F31 0.00024 -0.00047 -0.00262
F32 -0.00049 -0.00641 0.00036
F33 -0.00156 0.01831 0.00503
F34 0.00072 -0.00095 0.00144
F35 0.00460 0.00049 -0.00026
F36 -0.00092 0.00058 -0.00680
F37 -0.00098 0.00251 0.00062
F38 -0.00586 -0.00012 -0.00162
Ge1 0.00048 -0.00012 -0.00261
Ge2 -0.01705 -0.01173 -0.00050
Ge3 -0.00525 -0.00062 -0.00144
Ge4 -0.00014 0.00387 -0.00403
Ge5 0.00113 0.00017 0.00589
Ge6 -0.01837 -0.00952 -0.00531
La1 0.00151 0.00194 0.00240
La2 -0.00168 -0.00082 0.00046
Yb1 0.00128 0.00191 0.00166
Yb2 -0.00372 0.00156 -0.00760
Yb3 0.00956 -0.00175 -0.00122
Yb4 0.00024 0.00029 -0.00354

F8 moved by 0.00271 0.01475 0.00001
F1 0.00127 -0.00362 0.00223
F2 -0.00412 -0.01011 -0.01785
F3 -0.00090 -0.00469 -0.00169
F4 -0.00260 -0.00240 0.00375
F5 -0.00039 0.00419 0.00047
F6 0.00193 0.00336 0.00274
F7 -0.00359 0.00043 -0.00005
F8 -0.00155 -0.13642 -0.00196
F9 0.00276 -0.00036 0.01143
F10 -0.02575 0.01163 -0.00402
F11 -0.00245 0.00209 0.00549
F12 -0.00038 -0.00090 -0.00366
F13 0.00037 -0.00332 -0.00234
F14 0.00736 -0.00388 0.00074
F15 -0.00128 0.00121 0.00281
F16 -0.00021 -0.00007 -0.00184
F17 0.00145 -0.00183 0.00002
F18 -0.00235 0.00657 0.00272
F19 0.00459 0.00024 -0.00365
F20 0.00072 -0.00523 0.00298
F21 -0.00192 -0.00077 -0.00147
F22 0.00087 -0.00398 0.00022
F23 0.00025 -0.00035 -0.00582
F24 -0.00007 0.00374 0.00333
F25 -0.00037 0.00069 0.00074
F26 -0.00090 0.00072 -0.00155
F27 -0.00404 0.00231 0.00221
F28 0.00542 0.02386 -0.01976
F29 0.00496 -0.00284 0.00151
F30 0.00155 0.00439 -0.00551
F31 -0.00236 0.01394 -0.02086
F32 0.00049 -0.00369 -0.00008
F33 -0.02342 0.00425 -0.00013
F34 -0.00220 0.00409 0.00270
F35 0.00568 -0.00070 -0.00117
F36 -0.00118 0.00089 -0.00708
F37 -0.00169 0.00114 -0.00027
F38 0.00158 -0.00306 0.00312
Ge1 -0.00066 0.00281 -0.00136
Ge2 0.01661 0.02500 0.01003
Ge3 -0.00388 -0.00328 -0.00433
Ge4 -0.00147 -0.00467 0.00384
Ge5 0.00113 0.00436 0.00321
Ge6 0.01608 0.07100 0.02884
La1 0.00480 -0.00652 0.00571
La2 0.00434 0.00560 0.00416
Yb1 0.00818 -0.00958 0.00189
Yb2 -0.00889 0.00693 0.00872
Yb3 0.00516 0.00895 -0.00575
Yb4 0.00110 -0.00213 -0.00344

F8 moved by -0.00271 -0.01475 -0.00001
F1 0.00100 -0.00275 0.00592
F2 0.00450 0.00709 0.01849
F3 -0.00158 -0.00265 -0.00040
F4 -0.00111 0.00445 -0.00069
F5 0.00017 0.00458 0.00360
F6 0.00159 -0.00491 -0.00129
F7 -0.00197 0.00144 0.00001
F8 0.00184 0.14286 0.00692
F9 0.00377 -0.00338 0.00786
F10 0.02062 -0.00820 0.00330
F11 -0.00353 -0.00219 0.00106
F12 -0.00025 0.00235 -0.00791
F13 0.00020 -0.00360 -0.00220
F14 -0.00447 -0.00119 0.00290
F15 -0.00042 0.00056 0.00405
F16 0.00312 -0.00173 -0.00001
F17 0.00391 0.00446 0.00074
F18 -0.00080 0.00816 -0.00048
F19 0.00634 -0.00069 -0.00407
F20 0.00118 -0.00638 0.00515
F21 0.00166 -0.00229 0.00157
F22 -0.00242 -0.00925 -0.00398
F23 0.00052 -0.00163 -0.00172
F24 -0.00002 0.00337 0.00321
F25 -0.00206 0.00183 0.00137
F26 -0.00343 -0.00077 -0.00024
F27 -0.00321 -0.00497 0.00063
F28 -0.00373 -0.01991 0.02494
F29 -0.00012 0.00395 0.00026
F30 0.00137 0.00506 -0.00279
F31 0.00148 -0.00958 0.00770
F32 -0.00105 -0.00777 0.00044
F33 0.02730 -0.00386 -0.00196
F34 0.00291 -0.00502 0.00043
F35 0.00372 0.00145 0.00028
F36 -0.00100 0.00012 -0.00721
F37 -0.00047 0.00288 0.00211
F38 -0.00214 0.00195 0.00156
Ge1 0.00113 -0.00262 -0.00162
Ge2 -0.01527 -0.02257 -0.01398
Ge3 -0.00566 0.00421 0.00166
Ge4 0.00083 0.00960 -0.00834
Ge5 0.00049 -0.00243 0.00141
Ge6 -0.01634 -0.08164 -0.03476
La1 -0.00036 0.00833 -0.00124
La2 -0.00519 -0.00539 -0.00414
Yb1 -0.00955 0.01529 0.00145
Yb2 -0.00012 -0.00760 -0.00876
Yb3 -0.00271 -0.01152 0.00200
Yb4 -0.00064 0.00243 -0.00329

F8 moved by 0.00459 -0.00042 0.01427
F1 0.00083 -0.00323 0.00649
F2 -0.00144 -0.01546 0.02302
F3 -0.00147 -0.00339 -0.00046
F4 -0.00046 0.00126 0.00115
F5 0.00004 0.00425 0.00311
F6 0.00152 -0.00062 -0.00154
F7 -0.00230 0.00104 0.00059
F8 -0.01808 0.00236 -0.08912
F9 0.00274 -0.00166 0.00790
F10 0.00323 -0.00646 0.00026
F11 -0.00282 0.00013 0.00246
F12 -0.00074 0.00073 -0.00581
F13 0.00091 -0.00179 -0.00152
F14 -0.00100 -0.00368 -0.00105
F15 -0.00067 0.00087 0.00460
F16 0.00189 -0.00095 -0.00035
F17 0.00864 -0.00036 0.01614
F18 -0.00271 0.01026 0.00256
F19 0.00523 0.00011 -0.00370
F20 0.00126 -0.00603 0.00579
F21 0.00017 -0.00150 0.00038
F22 -0.00040 -0.00668 -0.00074
F23 0.00066 -0.00211 -0.00325
F24 -0.00016 0.00341 0.00383
F25 -0.00098 0.00112 0.00171
F26 -0.00254 0.00003 -0.00016
F27 -0.00293 -0.00198 0.00086
F28 -0.00122 -0.01556 -0.00360
F29 0.00267 0.00143 0.00012
F30 0.00209 0.00451 -0.00101
F31 0.00014 0.00258 -0.00503
F32 -0.00059 -0.00671 0.00016
F33 -0.00137 -0.00701 -0.00653
F34 -0.00108 0.00036 0.00247
F35 0.00401 0.00068 0.00056
F36 -0.00079 0.00069 -0.00567
F37 -0.00071 0.00025 0.00108
F38 0.00544 -0.00086 0.00343
Ge1 0.00127 0.00003 -0.00479
Ge2 0.00068 -0.01696 0.02162
Ge3 -0.00434 -0.00227 -0.00130
Ge4 -0.00111 0.00296 -0.00696
Ge5 -0.00643 0.00203 -0.00350
Ge6 0.01345 0.05561 0.04441
La1 0.00154 0.00169 0.00261
La2 -0.00358 -0.00047 -0.00527
Yb1 -0.00118 0.00236 0.00406
Yb2 0.00249 0.00485 -0.00735
Yb3 -0.00047 0.00037 0.00362
Yb4 0.00066 -0.00029 -0.00632

F8 moved by -0.00459 0.00042 -0.01427
F1 0.00143 -0.00314 0.00172
F2 0.00202 0.01331 -0.02350
F3 -0.00101 -0.00393 -0.00161
F4 -0.00329 0.00077 0.00186
F5 -0.00025 0.00458 0.00100
F6 0.00196 -0.00092 0.00290
F7 -0.00326 0.00083 -0.00062
F8 0.01739 -0.00270 0.08882
F9 0.00377 -0.00206 0.01133
F10 -0.00801 0.00989 -0.00084
F11 -0.00314 -0.00020 0.00405
F12 0.00010 0.00070 -0.00576
F13 -0.00033 -0.00505 -0.00299
F14 0.00386 -0.00144 0.00461
F15 -0.00103 0.00091 0.00229
F16 0.00108 -0.00086 -0.00147
F17 -0.00297 0.00292 -0.01444
F18 -0.00048 0.00460 -0.00027
F19 0.00568 -0.00054 -0.00402
F20 0.00064 -0.00559 0.00240
F21 -0.00043 -0.00153 -0.00025
F22 -0.00114 -0.00661 -0.00298
F23 0.00014 0.00007 -0.00428
F24 0.00007 0.00368 0.00273
F25 -0.00144 0.00140 0.00042
F26 -0.00182 -0.00008 -0.00160
F27 -0.00431 -0.00073 0.00197
F28 0.00299 0.02030 0.00822
F29 0.00216 -0.00025 0.00163
F30 0.00086 0.00493 -0.00720
F31 -0.00094 0.00168 -0.00785
F32 0.00002 -0.00480 0.00019
F33 0.00483 0.00756 0.00443
F34 0.00173 -0.00127 0.00071
F35 0.00538 0.00005 -0.00144
F36 -0.00138 0.00033 -0.00859
F37 -0.00144 0.00369 0.00076
F38 -0.00577 -0.00024 0.00129
Ge1 -0.00079 0.00018 0.00174
Ge2 0.00006 0.01577 -0.02404
Ge3 -0.00520 0.00310 -0.00133
Ge4 0.00043 0.00199 0.00222
Ge5 0.00777 -0.00007 0.00794
Ge6 -0.01290 -0.05783 -0.04600
La1 0.00293 0.00012 0.00195
La2 0.00275 0.00068 0.00526
Yb1 -0.00018 0.00334 -0.00068
Yb2 -0.01124 -0.00522 0.00703
Yb3 0.00293 -0.00285 -0.00724
Yb4 -0.00017 0.00054 -0.00049

F9 moved by 0.01500 -0.00001 0.00002
F1 0.00107 -0.00321 0.00591
F2 -0.00026 -0.00194 -0.00055
F3 -0.00105 -0.00330 -0.00039
F4 -0.00262 0.00086 0.00194
F5 -0.00015 0.00446 0.00224
F6 0.02499 -0.00130 -0.00022
F7 -0.00255 0.00097 0.00048
F8 0.00010 -0.00056 -0.00066
F9 -0.09549 0.01037 -0.08301
F10 -0.00627 -0.00287 -0.00746
F11 0.03224 -0.00428 0.01850
F12 -0.00007 0.00059 -0.00480
F13 0.00108 -0.00352 -0.00236
F14 -0.00019 -0.00209 -0.00064
F15 -0.00066 0.00088 0.00463
F16 0.00121 -0.00099 -0.00040
F17 0.00463 0.00088 0.00046
F18 -0.00427 -0.00399 0.00591
F19 0.00360 0.00243 -0.02094
F20 0.00114 -0.00605 0.00458
F21 -0.00163 0.00047 0.00411
F22 -0.00084 -0.00661 -0.00169
F23 0.00248 -0.00144 -0.00336
F24 0.00001 0.00340 0.00412
F25 -0.00309 0.00190 0.00085
F26 -0.00212 -0.00004 -0.00039
F27 -0.00687 -0.00560 0.00352
F28 0.00246 0.00288 0.00000
F29 0.00416 0.00420 0.00134
F30 0.00144 0.00459 -0.00369
F31 -0.00063 0.00231 -0.00652
F32 0.00176 0.01061 0.01521
F33 0.00378 -0.00085 -0.00064
F34 0.00330 -0.00273 0.00660
F35 0.00451 0.00043 -0.00005
F36 -0.00147 0.00001 -0.00247
F37 -0.00062 0.00056 -0.00036
F38 0.00021 -0.00043 0.00087
Ge1 -0.00002 0.00000 -0.00473
Ge2 -0.00026 0.00041 0.00165
Ge3 0.04420 -0.00970 0.05531
Ge4 -0.00004 0.00258 -0.00336
Ge5 0.00032 0.00223 0.00399
Ge6 -0.00255 0.00018 0.00092
La1 -0.01195 0.00109 0.00858
La2 0.00047 -0.00059 -0.00169
Yb1 0.01083 0.00511 0.00831
Yb2 -0.00677 -0.00213 0.00070
Yb3 0.00259 -0.00027 -0.00075
Yb4 -0.00012 0.00009 -0.00966

F9 moved by -0.01500 0.00001 -0.00002
F1 0.00118 -0.00315 0.00224
F2 0.00068 -0.00077 0.00116
F3 -0.00143 -0.00403 -0.00169
F4 -0.00110 0.00119 0.00107
F5 -0.00006 0.00435 0.00185
F6 -0.02238 -0.00026 0.00150
F7 -0.00302 0.00089 -0.00052
F8 -0.00012 0.00049 0.00053
F9 0.10238 -0.01347 0.10044
F10 0.00138 0.00620 0.00694
F11 -0.03710 0.00400 -0.01140
F12 -0.00057 0.00085 -0.00680
F13 -0.00049 -0.00336 -0.00215
F14 0.00304 -0.00302 0.00427
F15 -0.00103 0.00089 0.00221
F16 0.00176 -0.00081 -0.00144
F17 0.00080 0.00173 0.00050
F18 0.00099 0.01893 -0.00372
F19 0.00760 -0.00289 0.01324
F20 0.00077 -0.00558 0.00357
F21 0.00139 -0.00353 -0.00408
F22 -0.00071 -0.00667 -0.00207
F23 -0.00171 -0.00053 -0.00417
F24 -0.00011 0.00370 0.00243
F25 0.00069 0.00061 0.00128
F26 -0.00224 0.00000 -0.00138
F27 -0.00032 0.00288 -0.00062
F28 -0.00063 0.00209 0.00459
F29 0.00066 -0.00308 0.00041
F30 0.00150 0.00485 -0.00457
F31 -0.00019 0.00195 -0.00646
F32 -0.00253 -0.02209 -0.01483
F33 -0.00024 0.00130 -0.00142
F34 -0.00267 0.00183 -0.00351
F35 0.00489 0.00031 -0.00084
F36 -0.00076 0.00101 -0.01186
F37 -0.00154 0.00344 0.00223
F38 -0.00070 -0.00067 0.00386
Ge1 0.00049 0.00019 0.00177
Ge2 0.00092 -0.00212 -0.00407
Ge3 -0.05380 0.01014 -0.05561
Ge4 -0.00063 0.00239 -0.00124
Ge5 0.00114 -0.00028 0.00048
Ge6 0.00293 -0.00149 -0.00292
La1 0.01632 0.00068 -0.00424
La2 -0.00134 0.00078 0.00173
Yb1 -0.01249 0.00046 -0.00584
Yb2 -0.00209 0.00169 -0.00090
Yb3 -0.00018 -0.00222 -0.00298
Yb4 0.00061 0.00019 0.00308

F9 moved by 0.00271 0.01475 0.00001
F1 0.00129 -0.00249 0.00393
F2 -0.00018 -0.00076 0.00099
F3 -0.00121 -0.00342 -0.00098
F4 -0.00131 0.00185 0.00118
F5 -0.00006 0.00432 0.00201
F6 0.00567 -0.00411 0.00066
F7 -0.00271 0.00108 -0.00003
F8 -0.00019 0.00142 0.00014
F9 -0.00313 -0.06983 0.01086
F10 -0.01161 0.01007 0.01489
F11 -0.00183 -0.00520 0.00381
F12 -0.00050 0.00101 -0.00612
F13 0.00045 -0.00317 -0.00227
F14 0.00220 -0.00004 0.00177
F15 -0.00087 0.00090 0.00350
F16 0.00154 -0.00109 -0.00100
F17 0.00192 0.00212 0.00044
F18 -0.00880 0.02810 -0.01365
F19 0.00848 -0.00575 -0.01294
F20 0.00119 -0.00615 0.00393
F21 -0.00004 -0.00146 0.00073
F22 -0.00077 -0.00671 -0.00194
F23 0.00170 -0.00109 -0.00373
F24 0.00000 0.00355 0.00353
F25 -0.00108 0.00271 0.00106
F26 -0.00213 -0.00014 -0.00083
F27 -0.00587 0.00166 -0.00801
F28 0.00155 0.00273 0.00179
F29 0.00278 0.00173 0.00142
F30 0.00135 0.00506 -0.00373
F31 -0.00033 0.00173 -0.00628
F32 0.01268 0.01297 0.02699
F33 0.00097 0.00042 -0.00124
F34 0.00151 -0.00144 0.00331
F35 0.00463 0.00053 -0.00037
F36 -0.00162 -0.00129 -0.00717
F37 -0.00233 0.00348 0.00191
F38 -0.00029 0.00027 0.00227
Ge1 0.00020 -0.00078 -0.00143
Ge2 0.00441 -0.00071 -0.00157
Ge3 -0.00904 0.03146 -0.02603
Ge4 -0.00063 0.00307 -0.00219
Ge5 0.00151 -0.00237 0.00192
Ge6 -0.00006 -0.00188 -0.00038
La1 0.00054 0.00422 0.00234
La2 -0.00058 -0.00076 -0.00071
Yb1 0.00659 0.01365 0.01164
Yb2 -0.00834 -0.01272 -0.00007
Yb3 0.00194 -0.00752 -0.00010
Yb4 0.00039 0.00070 -0.00427

F9 moved by -0.00271 -0.01475 -0.00001
F1 0.00097 -0.00387 0.00425
F2 0.00062 -0.00195 -0.00038
F3 -0.00127 -0.00390 -0.00109
F4 -0.00241 0.00021 0.00183
F5 -0.00016 0.00449 0.00209
F6 -0.00216 0.00261 0.00078
F7 -0.00285 0.00079 -0.00001
F8 0.00017 -0.00149 -0.00027
F9 0.00939 0.06525 0.00908
F10 0.00708 -0.00693 -0.01587
F11 -0.00435 0.00513 0.00261
F12 -0.00015 0.00043 -0.00548
F13 0.00013 -0.00366 -0.00224
F14 0.00066 -0.00506 0.00185
F15 -0.00083 0.00089 0.00336
F16 0.00142 -0.00072 -0.00083
F17 0.00355 0.00049 0.00052
F18 0.00589 -0.01378 0.01639
F19 0.00253 0.00543 0.00509
F20 0.00071 -0.00548 0.00421
F21 -0.00023 -0.00157 -0.00062
F22 -0.00079 -0.00657 -0.00181
F23 -0.00089 -0.00094 -0.00381
F24 -0.00010 0.00354 0.00302
F25 -0.00135 -0.00019 0.00108
F26 -0.00223 0.00009 -0.00094
F27 -0.00140 -0.00434 0.01066
F28 0.00030 0.00222 0.00279
F29 0.00204 -0.00056 0.00033
F30 0.00158 0.00438 -0.00453
F31 -0.00049 0.00253 -0.00670
F32 -0.01299 -0.02421 -0.02593
F33 0.00256 0.00003 -0.00082
F34 -0.00085 0.00050 -0.00016
F35 0.00476 0.00021 -0.00052
F36 -0.00057 0.00230 -0.00714
F37 0.00015 0.00049 -0.00004
F38 -0.00021 -0.00136 0.00246
Ge1 0.00028 0.00097 -0.00155
Ge2 -0.00385 -0.00103 -0.00090
Ge3 -0.00090 -0.02989 0.02227
Ge4 -0.00004 0.00190 -0.00241
Ge5 -0.00002 0.00428 0.00254
Ge6 0.00042 0.00060 -0.00163
La1 0.00394 -0.00236 0.00218
La2 -0.00028 0.00094 0.00075
Yb1 -0.00787 -0.00767 -0.00827
Yb2 -0.00058 0.01231 -0.00017
Yb3 0.00051 0.00497 -0.00357
Yb4 0.00007 -0.00044 -0.00238

F9 moved by 0.00459 -0.00042 0.01427
F1 0.00112 -0.00347 0.00849
F2 -0.00030 -0.00049 0.00207
F3 -0.00084 -0.00312 0.00088
F4 -0.00313 0.00088 0.00352
F5 -0.00071 0.00409 0.00411
F6 0.02006 -0.00199 -0.01083
F7 -0.00210 0.00109 0.00156
F8 0.00020 0.00145 -0.00196
F9 -0.11784 0.02334 -0.32189
F10 -0.01875 0.01919 0.01337
F11 0.02821 -0.00326 0.00823
F12 0.00040 0.00025 -0.00260
F13 -0.00007 -0.00520 -0.00280
F14 -0.00187 -0.00275 -0.00504
F15 -0.00039 0.00058 0.00665
F16 0.00056 -0.00109 0.00129
F17 0.00539 0.00075 -0.00011
F18 0.00210 -0.01917 0.00805
F19 -0.02149 -0.00540 0.02738
F20 0.00017 -0.00550 0.00869
F21 -0.00191 0.00154 0.00883
F22 -0.00093 -0.00620 -0.00033
F23 0.00336 -0.00084 -0.00295
F24 0.00021 0.00348 0.00550
F25 -0.00433 0.00211 0.00038
F26 -0.00204 -0.00004 0.00160
F27 -0.00421 -0.01839 0.01565
F28 0.00247 0.00326 -0.00377
F29 0.00581 0.00746 0.00077
F30 0.00108 0.00479 -0.00169
F31 -0.00103 0.00161 -0.00373
F32 0.01728 0.03118 0.02613
F33 0.00475 -0.00107 -0.00148
F34 0.00629 -0.00495 0.01294
F35 0.00417 0.00056 0.00111
F36 0.00251 -0.00044 0.00278
F37 -0.00133 0.00309 -0.00075
F38 0.00075 -0.00037 -0.00278
Ge1 -0.00043 0.00003 -0.01106
Ge2 0.00871 -0.00310 0.00024
Ge3 0.07117 -0.03376 0.19329
Ge4 0.00142 0.00301 -0.01258
Ge5 0.00193 0.00166 0.00647
Ge6 -0.00226 -0.00033 0.00360
La1 0.00030 -0.00218 0.01358
La2 0.00112 -0.00144 -0.00872
Yb1 0.00538 0.00635 0.01877
Yb2 -0.01002 -0.00212 0.00569
Yb3 0.00080 0.00464 0.00280
Yb4 -0.00173 0.00024 -0.01935

F9 moved by -0.00459 0.00042 -0.01427
F1 0.00114 -0.00288 -0.00036
F2 0.00075 -0.00220 -0.00143
F3 -0.00164 -0.00422 -0.00297
F4 -0.00058 0.00117 -0.00050
F5 0.00050 0.00472 -0.00002
F6 -0.01669 0.00046 0.01252
F7 -0.00346 0.00078 -0.00160
F8 -0.00022 -0.00153 0.00185
F9 0.11741 -0.02203 0.32324
F10 0.01431 -0.01630 -0.01406
F11 -0.03373 0.00311 -0.00179
F12 -0.00105 0.00120 -0.00901
F13 0.00064 -0.00165 -0.00173
F14 0.00473 -0.00239 0.00870
F15 -0.00130 0.00119 0.00017
F16 0.00242 -0.00071 -0.00314
F17 0.00006 0.00186 0.00107
F18 -0.00526 0.03369 -0.00583
F19 0.03168 0.00481 -0.03446
F20 0.00173 -0.00612 -0.00057
F21 0.00171 -0.00465 -0.00889
F22 -0.00062 -0.00708 -0.00343
F23 -0.00257 -0.00117 -0.00460
F24 -0.00030 0.00363 0.00103
F25 0.00191 0.00042 0.00174
F26 -0.00234 0.00000 -0.00339
F27 -0.00294 0.01621 -0.01322
F28 -0.00064 0.00167 0.00839
F29 -0.00105 -0.00647 0.00102
F30 0.00186 0.00465 -0.00661
F31 0.00021 0.00265 -0.00923
F32 -0.01747 -0.04164 -0.02518
F33 -0.00124 0.00153 -0.00056
F34 -0.00577 0.00416 -0.01002
F35 0.00522 0.00018 -0.00200
F36 -0.00473 0.00146 -0.01717
F37 -0.00080 0.00082 0.00257
F38 -0.00125 -0.00073 0.00754
Ge1 0.00091 0.00016 0.00815
Ge2 -0.00813 0.00135 -0.00276
Ge3 -0.07165 0.02988 -0.17476
Ge4 -0.00211 0.00196 0.00800
Ge5 -0.00045 0.00032 -0.00195
Ge6 0.00265 -0.00096 -0.00567
La1 0.00411 0.00398 -0.00899
La2 -0.00202 0.00167 0.00879
Yb1 -0.00895 -0.00142 -0.01925
Yb2 0.00113 0.00163 -0.00587
Yb3 0.00159 -0.00717 -0.00668
Yb4 0.00222 0.00003 0.01290

F10 moved by 0.01500 -0.00001 0.00002
F1 0.00136 -0.00317 0.00359
F2 -0.00116 -0.01622 -0.02342
F3 0.00042 -0.00275 -0.00129
F4 -0.00273 0.00625 0.00605
F5 -0.00079 0.00443 0.00089
F6 0.01368 -0.00003 -0.00644
F7 -0.00291 0.00076 0.00012
F8 0.00147 -0.02404 0.00475
F9 -0.00043 -0.01069 -0.00681
F10 -0.22851 0.04812 0.00161
F11 -0.00699 0.00088 0.00534
F12 0.00148 -0.00013 -0.00557
F13 0.00069 -0.00304 -0.00190
F14 -0.00017 -0.00085 0.00010
F15 -0.00194 0.00238 0.00470
F16 -0.00153 -0.00130 -0.00073
F17 0.00277 0.00105 0.00153
F18 -0.00296 0.00871 -0.00022
F19 0.00695 -0.00015 -0.00549
F20 0.00078 -0.00581 0.00361
F21 0.00629 -0.00266 0.02135
F22 -0.00122 -0.00552 -0.00252
F23 0.00011 -0.00111 -0.00350
F24 0.00011 0.00219 0.00328
F25 -0.00041 0.00118 0.00102
F26 0.00015 -0.00004 -0.00149
F27 -0.00592 -0.01005 0.00216
F28 0.00039 0.00146 0.00511
F29 0.02323 0.00647 0.00262
F30 0.00160 0.00466 -0.00423
F31 -0.00291 0.00683 -0.01414
F32 -0.00157 -0.00721 -0.00100
F33 0.00683 -0.00168 -0.00110
F34 0.00863 -0.00369 0.01325
F35 0.00571 -0.00036 -0.00188
F36 -0.00132 0.00045 -0.00649
F37 -0.00068 0.00110 0.00092
F38 0.00190 -0.00164 0.00294
Ge1 -0.00296 0.00157 0.00014
Ge2 0.16514 0.01284 0.00323
Ge3 0.00273 -0.00036 0.00686
Ge4 0.00207 0.00020 0.00355
Ge5 -0.00151 0.00213 0.00029
Ge6 -0.00084 0.00763 -0.00030
La1 -0.00118 0.00106 0.00153
La2 0.01114 -0.00252 0.00016
Yb1 0.01736 -0.01570 -0.00120
Yb2 -0.00061 -0.00115 -0.00012
Yb3 -0.00856 -0.00172 -0.00080
Yb4 -0.00320 0.00125 -0.01005

F10 moved by -0.01500 0.00001 -0.00002
F1 0.00090 -0.00319 0.00457
F2 0.00168 0.01329 0.02366
F3 -0.00290 -0.00458 -0.00080
F4 -0.00087 -0.00415 -0.00304
F5 0.00057 0.00438 0.00322
F6 -0.01030 -0.00149 0.00805
F7 -0.00263 0.00111 -0.00015
F8 -0.00140 0.02367 -0.00475
F9 0.00721 0.00687 0.02598
F10 0.21105 -0.04674 -0.00033
F11 0.00099 -0.00098 0.00115
F12 -0.00212 0.00157 -0.00604
F13 -0.00012 -0.00383 -0.00261
F14 0.00306 -0.00426 0.00352
F15 0.00026 -0.00061 0.00217
F16 0.00451 -0.00051 -0.00110
F17 0.00267 0.00156 -0.00057
F18 -0.00018 0.00610 0.00242
F19 0.00400 -0.00029 -0.00225
F20 0.00112 -0.00582 0.00456
F21 -0.00641 -0.00039 -0.02150
F22 -0.00033 -0.00776 -0.00122
F23 0.00067 -0.00089 -0.00405
F24 -0.00020 0.00491 0.00326
F25 -0.00200 0.00134 0.00112
F26 -0.00454 0.00000 -0.00028
F27 -0.00117 0.00742 0.00066
F28 0.00144 0.00350 -0.00053
F29 -0.01865 -0.00548 -0.00092
F30 0.00133 0.00478 -0.00403
F31 0.00204 -0.00259 0.00122
F32 0.00101 -0.00430 0.00135
F33 -0.00332 0.00215 -0.00096
F34 -0.00807 0.00281 -0.01035
F35 0.00367 0.00110 0.00098
F36 -0.00086 0.00056 -0.00781
F37 -0.00148 0.00287 0.00094
F38 -0.00240 0.00053 0.00182
Ge1 0.00343 -0.00138 -0.00308
Ge2 -0.14833 -0.01483 -0.00650
Ge3 -0.01230 0.00130 -0.00934
Ge4 -0.00272 0.00480 -0.00828
Ge5 0.00300 -0.00018 0.00415
Ge6 0.00132 -0.00899 -0.00173
La1 0.00571 0.00072 0.00292
La2 -0.01201 0.00265 -0.00029
Yb1 -0.02250 0.02419 0.00429
Yb2 -0.00826 0.00064 -0.00009
Yb3 0.01086 -0.00068 -0.00285
Yb4 0.00363 -0.00094 0.00340

F10 moved by 0.00271 0.01475 0.00001
F1 0.00117 -0.00318 0.00387
F2 -0.01254 -0.00260 0.00215
F3 -0.00134 -0.00420 -0.00112
F4 0.00343 0.00975 0.00755
F5 -0.00036 0.00355 0.00188
F6 0.00083 -0.00010 0.00388
F7 -0.00231 0.00102 0.00034
F8 -0.01564 0.00838 -0.00204
F9 -0.00199 0.00593 0.02693
F10 0.00530 -0.06556 -0.01073
F11 -0.00297 -0.00022 0.00345
F12 -0.00011 0.00090 -0.00559
F13 0.00028 -0.00400 -0.00220
F14 0.00234 0.00002 0.00033
F15 -0.00049 0.00032 0.00352
F16 0.00137 -0.00086 -0.00116
F17 0.00224 0.00128 0.00022
F18 -0.00159 0.00561 -0.00015
F19 0.00519 -0.00068 -0.00297
F20 0.00098 -0.00571 0.00427
F21 -0.00005 -0.00565 -0.00091
F22 -0.00084 -0.00529 -0.00168
F23 0.00004 -0.00033 -0.00385
F24 0.00000 0.00408 0.00324
F25 -0.00081 0.00128 0.00091
F26 -0.00201 0.00005 -0.00129
F27 -0.00484 0.00476 0.00112
F28 0.00080 0.00320 0.00153
F29 0.00752 -0.00229 0.00139
F30 0.00144 0.00479 -0.00383
F31 0.00151 0.00363 -0.00968
F32 0.00033 -0.00436 0.00064
F33 0.00041 0.00123 -0.00102
F34 -0.00025 0.00069 -0.00173
F35 0.00439 0.00053 -0.00022
F36 -0.00107 0.00032 -0.00717
F37 -0.00108 0.00260 0.00102
F38 0.00013 -0.00097 0.00222
Ge1 0.00009 -0.00008 -0.00176
Ge2 0.05245 0.01816 -0.00029
Ge3 -0.00672 0.00373 -0.00491
Ge4 0.00002 0.00140 -0.00008
Ge5 0.00084 0.00108 0.00226
Ge6 0.00142 -0.00597 -0.00178
La1 0.00303 -0.00020 0.00061
La2 0.00005 0.00098 -0.00559
Yb1 -0.03091 0.03035 -0.00092
Yb2 -0.00415 -0.00211 0.00276
Yb3 -0.00514 -0.00624 -0.00140
Yb4 -0.00032 0.00093 -0.00208

F10 moved by -0.00271 -0.01475 -0.00001
F1 0.00110 -0.00318 0.00432
F2 0.01303 0.00001 -0.00154
F3 -0.00114 -0.00312 -0.00095
F4 -0.00733 -0.00800 -0.00480
F5 0.00014 0.00526 0.00222
F6 0.00262 -0.00145 -0.00248
F7 -0.00325 0.00085 -0.00038
F8 0.01598 -0.00873 0.00206
F9 0.00835 -0.00954 -0.00728
F10 -0.00856 0.06974 0.00986
F11 -0.00297 0.00013 0.00306
F12 -0.00054 0.00055 -0.00601
F13 0.00029 -0.00286 -0.00232
F14 0.00050 -0.00521 0.00333
F15 -0.00121 0.00147 0.00336
F16 0.00159 -0.00095 -0.00067
F17 0.00323 0.00134 0.00075
F18 -0.00156 0.00921 0.00241
F19 0.00571 0.00024 -0.00474
F20 0.00091 -0.00591 0.00389
F21 -0.00013 0.00258 0.00114
F22 -0.00071 -0.00799 -0.00208
F23 0.00075 -0.00169 -0.00370
F24 -0.00009 0.00301 0.00331
F25 -0.00162 0.00124 0.00123
F26 -0.00234 -0.00010 -0.00048
F27 -0.00247 -0.00738 0.00170
F28 0.00105 0.00175 0.00304
F29 -0.00278 0.00350 0.00035
F30 0.00149 0.00465 -0.00442
F31 -0.00226 0.00065 -0.00335
F32 -0.00089 -0.00714 -0.00028
F33 0.00314 -0.00079 -0.00104
F34 0.00091 -0.00162 0.00490
F35 0.00500 0.00021 -0.00066
F36 -0.00109 0.00070 -0.00709
F37 -0.00108 0.00137 0.00083
F38 -0.00063 -0.00012 0.00250
Ge1 0.00040 0.00025 -0.00124
Ge2 -0.05255 -0.02051 -0.00220
Ge3 -0.00287 -0.00284 0.00226
Ge4 -0.00069 0.00359 -0.00457
Ge5 0.00065 0.00086 0.00222
Ge6 -0.00106 0.00474 -0.00023
La1 0.00147 0.00201 0.00395
La2 -0.00095 -0.00083 0.00565
Yb1 0.02874 -0.02466 0.00420
Yb2 -0.00475 0.00163 -0.00308
Yb3 0.00770 0.00371 -0.00225
Yb4 0.00081 -0.00064 -0.00473

F10 moved by 0.00459 -0.00042 0.01427
F1 0.00113 -0.00326 0.00561
F2 -0.01717 -0.00237 -0.00418
F3 -0.00039 -0.00289 -0.00066
F4 0.00068 0.00710 0.00260
F5 -0.00055 0.00413 0.00242
F6 0.00594 -0.00033 -0.00389
F7 -0.00223 0.00107 0.00039
F8 0.00646 -0.01233 0.00010
F9 -0.00474 0.01147 0.02050
F10 -0.06936 0.00803 -0.05431
F11 -0.00242 0.00032 0.00388
F12 0.00002 0.00069 -0.00621
F13 0.00033 -0.00340 -0.00181
F14 0.00011 -0.00329 0.00076
F15 -0.00107 0.00138 0.00532
F16 0.00021 -0.00149 -0.00028
F17 0.00335 0.00114 0.00113
F18 -0.00185 0.00727 0.00405
F19 0.00471 -0.00012 -0.00296
F20 0.00098 -0.00595 0.00537
F21 0.01571 -0.00643 0.02390
F22 -0.00101 -0.00633 -0.00181
F23 0.00064 -0.00119 -0.00315
F24 0.00002 0.00284 0.00358
F25 -0.00154 0.00122 0.00142
F26 -0.00169 -0.00012 -0.00059
F27 -0.00408 -0.00513 0.00032
F28 0.00101 0.00213 0.00236
F29 0.00951 0.00260 0.00018
F30 0.00137 0.00477 -0.00264
F31 -0.00445 0.00173 -0.00684
F32 -0.00005 -0.00515 0.00089
F33 0.00379 -0.00063 -0.00144
F34 0.00282 -0.00128 0.00352
F35 0.00443 0.00044 -0.00028
F36 -0.00053 0.00059 -0.00468
F37 -0.00111 0.00196 0.00119
F38 0.00036 -0.00093 0.00228
Ge1 -0.00058 0.00002 -0.00276
Ge2 0.04939 0.00417 0.01689
Ge3 -0.00519 -0.00158 -0.00768
Ge4 0.00098 0.00315 -0.00407
Ge5 0.00034 0.00127 0.00005
Ge6 0.00008 0.00338 0.00176
La1 0.00142 0.00065 0.00083
La2 0.00322 -0.00446 -0.00571
Yb1 0.01032 -0.00815 0.01345
Yb2 -0.00410 0.00129 -0.00258
Yb3 -0.00182 -0.00065 0.00274
Yb4 -0.00338 0.00266 -0.00897

F10 moved by -0.00459 0.00042 -0.01427
F1 0.00113 -0.00311 0.00256
F2 0.01771 -0.00044 0.00483
F3 -0.00210 -0.00445 -0.00141
F4 -0.00445 -0.00516 0.00042
F5 0.00034 0.00468 0.00168
F6 -0.00251 -0.00123 0.00532
F7 -0.00333 0.00080 -0.00042
F8 -0.00629 0.01208 -0.00028
F9 0.01105 -0.01488 -0.00111
F10 0.06566 -0.00510 0.05472
F11 -0.00351 -0.00039 0.00264
F12 -0.00066 0.00075 -0.00537
F13 0.00025 -0.00346 -0.00272
F14 0.00273 -0.00184 0.00285
F15 -0.00062 0.00039 0.00152
F16 0.00276 -0.00031 -0.00156
F17 0.00212 0.00148 -0.00018
F18 -0.00132 0.00753 -0.00170
F19 0.00620 -0.00031 -0.00476
F20 0.00092 -0.00567 0.00278
F21 -0.01669 0.00363 -0.02478
F22 -0.00054 -0.00694 -0.00194
F23 0.00015 -0.00083 -0.00440
F24 -0.00011 0.00427 0.00298
F25 -0.00089 0.00131 0.00071
F26 -0.00267 0.00008 -0.00118
F27 -0.00315 0.00241 0.00252
F28 0.00084 0.00283 0.00221
F29 -0.00474 -0.00142 0.00159
F30 0.00156 0.00467 -0.00563
F31 0.00367 0.00258 -0.00616
F32 -0.00050 -0.00634 -0.00055
F33 -0.00024 0.00108 -0.00061
F34 -0.00214 0.00033 -0.00030
F35 0.00496 0.00030 -0.00059
F36 -0.00164 0.00043 -0.00960
F37 -0.00104 0.00201 0.00065
F38 -0.00086 -0.00016 0.00242
Ge1 0.00107 0.00017 -0.00025
Ge2 -0.04892 -0.00594 -0.01980
Ge3 -0.00435 0.00241 0.00505
Ge4 -0.00166 0.00181 -0.00057
Ge5 0.00114 0.00066 0.00447
Ge6 0.00029 -0.00466 -0.00378
La1 0.00307 0.00116 0.00374
La2 -0.00413 0.00471 0.00575
Yb1 -0.01192 0.01409 -0.01002
Yb2 -0.00479 -0.00172 0.00236
Yb3 0.00427 -0.00190 -0.00644
Yb4 0.00391 -0.00243 0.00229

F11 moved by 0.01500 -0.00001 0.00002
F1 0.00081 -0.00231 0.00253
F2 -0.00082 -0.00269 -0.00157
F3 -0.00112 -0.00320 -0.00147
F4 -0.00223 0.00105 0.00188
F5 0.00004 0.00383 0.00248
F6 0.01099 -0.00194 -0.00871
F7 -0.00366 0.00108 -0.00007
F8 -0.00054 0.00063 0.00029
F9 0.03745 -0.00684 0.03056
F10 -0.00634 0.00236 0.00157
F11 -0.26775 -0.00917 0.06538
F12 -0.00019 0.00068 -0.00613
F13 0.00478 -0.01353 0.00003
F14 0.00162 -0.00241 0.00353
F15 -0.00273 0.00190 0.00352
F16 -0.00013 -0.00114 -0.00039
F17 -0.00092 0.00092 0.00047
F18 0.01956 0.04343 -0.00513
F19 0.02157 -0.00290 -0.00623
F20 0.00348 -0.00602 0.01196
F21 -0.00078 -0.00096 0.00022
F22 -0.00055 -0.00616 -0.00137
F23 -0.00773 0.00804 -0.00154
F24 -0.00040 0.00281 0.00277
F25 0.00425 -0.00009 0.00090
F26 0.00025 -0.00059 -0.00140
F27 -0.00331 -0.00263 0.00286
F28 -0.00068 0.01094 -0.00224
F29 0.00348 0.00062 0.00059
F30 0.00182 0.00431 -0.00298
F31 -0.00064 0.00255 -0.00720
F32 0.00745 -0.03116 -0.00826
F33 0.00297 0.00048 -0.00154
F34 0.00139 -0.00105 0.00094
F35 0.00553 0.00020 -0.00079
F36 -0.00045 0.00060 -0.03257
F37 0.00361 0.00915 0.00011
F38 0.00108 -0.00119 0.00100
Ge1 0.00058 -0.00013 0.00040
Ge2 0.00646 0.00052 -0.00026
Ge3 0.14777 -0.00709 -0.04782
Ge4 -0.00204 0.00383 -0.00571
Ge5 -0.00410 0.00628 0.00175
Ge6 0.00020 -0.00244 0.00239
La1 0.02052 0.00546 0.00835
La2 0.00063 -0.00041 -0.00070
Yb1 -0.00964 0.00157 -0.00424
Yb2 0.00732 -0.00793 0.00111
Yb3 -0.00147 0.00049 -0.00229
Yb4 0.00266 0.00019 0.00302

F11 moved by -0.01500 0.00001 -0.00002
F1 0.00145 -0.00405 0.00566
F2 0.00130 0.00004 0.00226
F3 -0.00135 -0.00411 -0.00061
F4 -0.00148 0.00100 0.00114
F5 -0.00025 0.00496 0.00164
F6 -0.00735 0.00038 0.00986
F7 -0.00191 0.00079 0.00004
F8 0.00053 -0.00066 -0.00043
F9 -0.03188 0.00335 -0.01197
F10 0.00164 0.00089 -0.00218
F11 0.27862 0.00734 -0.06749
F12 -0.00046 0.00077 -0.00546
F13 -0.00414 0.00642 -0.00448
F14 0.00124 -0.00272 0.00008
F15 0.00100 -0.00011 0.00334
F16 0.00306 -0.00068 -0.00143
F17 0.00631 0.00172 0.00048
F18 -0.02301 -0.02945 0.00753
F19 -0.01039 0.00241 -0.00149
F20 -0.00153 -0.00561 -0.00358
F21 0.00053 -0.00209 -0.00012
F22 -0.00100 -0.00711 -0.00236
F23 0.00832 -0.00994 -0.00596
F24 0.00031 0.00428 0.00378
F25 -0.00662 0.00259 0.00124
F26 -0.00457 0.00053 -0.00036
F27 -0.00392 -0.00006 -0.00004
F28 0.00241 -0.00595 0.00677
F29 0.00133 0.00053 0.00115
F30 0.00110 0.00513 -0.00524
F31 -0.00018 0.00169 -0.00572
F32 -0.00797 0.01999 0.00873
F33 0.00056 -0.00003 -0.00054
F34 -0.00073 0.00012 0.00219
F35 0.00386 0.00054 -0.00009
F36 -0.00147 0.00041 0.01826
F37 -0.00569 -0.00498 0.00172
F38 -0.00157 0.00010 0.00368
Ge1 -0.00009 0.00032 -0.00340
Ge2 -0.00593 -0.00233 -0.00230
Ge3 -0.17589 0.00908 0.05331
Ge4 0.00134 0.00119 0.00092
Ge5 0.00563 -0.00435 0.00274
Ge6 0.00021 0.00114 -0.00441
La1 -0.01363 -0.00286 -0.00297
La2 -0.00150 0.00058 0.00067
Yb1 0.00820 0.00418 0.00772
Yb2 -0.01621 0.00753 -0.00130
Yb3 0.00389 -0.00302 -0.00134
Yb4 -0.00217 0.00011 -0.00960

F11 moved by 0.00271 0.01475 0.00001
F1 0.00109 -0.00214 0.00373
F2 0.00103 0.00018 0.00192
F3 -0.00122 -0.00343 -0.00107
F4 -0.00186 0.00130 0.00144
F5 -0.00013 0.00396 0.00227
F6 0.00390 -0.00189 -0.00280
F7 -0.00285 0.00120 0.00008
F8 0.00009 0.00220 0.00016
F9 0.00558 -0.00720 0.01142
F10 -0.00219 0.00143 0.00010
F11 -0.06078 -0.06929 0.00594
F12 -0.00032 0.00088 -0.00584
F13 -0.00178 -0.00509 -0.00288
F14 0.00122 -0.00108 0.00168
F15 -0.00117 0.00096 0.00299
F16 0.00115 -0.00114 -0.00057
F17 0.00150 0.00387 0.00011
F18 0.02659 0.03626 -0.00553
F19 0.01089 -0.00331 -0.00422
F20 0.00184 -0.00604 0.00730
F21 -0.00012 -0.00157 0.00003
F22 -0.00075 -0.00651 -0.00161
F23 0.00022 0.00535 -0.00116
F24 -0.00012 0.00349 0.00352
F25 -0.00033 0.00286 0.00089
F26 -0.00157 -0.00033 -0.00081
F27 -0.00363 -0.00164 0.00149
F28 0.00491 0.01408 -0.00479
F29 0.00218 0.00066 0.00080
F30 0.00140 0.00522 -0.00408
F31 -0.00023 0.00150 -0.00558
F32 -0.01430 0.00688 0.00739
F33 0.00257 0.00057 -0.00133
F34 0.00047 -0.00076 0.00134
F35 0.00473 0.00054 -0.00037
F36 -0.00009 -0.00516 -0.01445
F37 -0.00036 0.00540 0.00085
F38 -0.00037 0.00003 0.00226
Ge1 0.00040 -0.00098 -0.00153
Ge2 0.00002 -0.00218 -0.00298
Ge3 0.01056 0.02734 -0.00406
Ge4 -0.00082 0.00380 -0.00473
Ge5 0.00242 -0.00316 0.00256
Ge6 -0.00059 -0.00337 0.00309
La1 0.01633 0.01192 0.00831
La2 -0.00055 -0.00073 -0.00043
Yb1 -0.00277 0.00410 0.00162
Yb2 -0.00380 -0.01777 0.00097
Yb3 0.00092 -0.00227 -0.00162
Yb4 0.00062 0.00110 -0.00180

F11 moved by -0.00271 -0.01475 -0.00001
F1 0.00117 -0.00422 0.00447
F2 -0.00060 -0.00289 -0.00132
F3 -0.00125 -0.00388 -0.00100
F4 -0.00187 0.00076 0.00157
F5 -0.00009 0.00485 0.00183
F6 -0.00036 0.00035 0.00416
F7 -0.00271 0.00067 -0.00011
F8 -0.00010 -0.00225 -0.00031
F9 0.00119 0.00347 0.00796
F10 -0.00257 0.00185 -0.00071
F11 0.05410 0.06910 0.00065
F12 -0.00032 0.00056 -0.00576
F13 0.00237 -0.00178 -0.00163
F14 0.00161 -0.00405 0.00193
F15 -0.00055 0.00085 0.00387
F16 0.00179 -0.00067 -0.00126
F17 0.00397 -0.00129 0.00087
F18 -0.03073 -0.02215 0.00803
F19 0.00012 0.00288 -0.00351
F20 0.00006 -0.00559 0.00089
F21 -0.00014 -0.00146 0.00008
F22 -0.00080 -0.00677 -0.00214
F23 0.00060 -0.00723 -0.00627
F24 0.00003 0.00359 0.00303
F25 -0.00210 -0.00035 0.00125
F26 -0.00277 0.00028 -0.00097
F27 -0.00361 -0.00109 0.00135
F28 -0.00289 -0.00871 0.00914
F29 0.00266 0.00052 0.00095
F30 0.00153 0.00422 -0.00417
F31 -0.00060 0.00276 -0.00739
F32 0.01340 -0.01829 -0.00688
F33 0.00100 -0.00013 -0.00074
F34 0.00021 -0.00018 0.00182
F35 0.00466 0.00020 -0.00052
F36 -0.00196 0.00623 -0.00012
F37 -0.00179 -0.00143 0.00100
F38 -0.00012 -0.00113 0.00245
Ge1 0.00008 0.00117 -0.00147
Ge2 0.00056 0.00046 0.00058
Ge3 -0.01922 -0.02628 0.00103
Ge4 0.00013 0.00118 0.00008
Ge5 -0.00098 0.00510 0.00192
Ge6 0.00095 0.00209 -0.00504
La1 -0.01146 -0.01019 -0.00364
La2 -0.00030 0.00090 0.00046
Yb1 0.00135 0.00160 0.00164
Yb2 -0.00501 0.01736 -0.00123
Yb3 0.00151 -0.00024 -0.00205
Yb4 -0.00013 -0.00080 -0.00481

F11 moved by 0.00459 -0.00042 0.01427
F1 0.00087 -0.00307 0.00419
F2 0.00283 0.00238 0.00581
F3 -0.00156 -0.00419 -0.00027
F4 -0.00191 0.00099 0.00251
F5 -0.00009 0.00405 0.00311
F6 0.00420 -0.00170 -0.00451
F7 -0.00258 0.00110 0.00058
F8 0.00056 0.00209 -0.00093
F9 0.02796 -0.00528 0.01658
F10 -0.00163 0.00170 0.00025
F11 -0.02373 -0.00982 -0.06378
F12 -0.00032 0.00074 -0.00436
F13 0.00290 -0.00839 -0.00220
F14 0.00133 -0.00274 0.00062
F15 -0.00002 -0.00038 0.00540
F16 0.00211 -0.00090 0.00017
F17 0.00185 0.00113 -0.00052
F18 0.00045 0.01296 -0.00660
F19 0.00896 -0.00122 -0.00620
F20 0.00182 -0.00589 0.00715
F21 0.00030 -0.00163 0.00221
F22 -0.00070 -0.00639 -0.00089
F23 -0.00087 0.00511 -0.00321
F24 -0.00007 0.00466 0.00412
F25 -0.00008 0.00109 0.00065
F26 -0.00329 0.00014 0.00045
F27 -0.00330 -0.00235 0.00235
F28 -0.00151 -0.00016 0.00004
F29 0.00176 0.00121 0.00088
F30 0.00154 0.00458 -0.00335
F31 0.00001 0.00073 -0.00330
F32 -0.00274 -0.00511 -0.00508
F33 0.00123 0.00028 -0.00129
F34 0.00038 -0.00062 0.00413
F35 0.00431 0.00060 0.00023
F36 -0.01693 -0.00008 0.01879
F37 0.00065 0.00572 0.00000
F38 0.00016 -0.00046 0.00011
Ge1 0.00090 -0.00057 -0.00445
Ge2 -0.00249 -0.00470 -0.00391
Ge3 -0.01681 0.00164 0.03849
Ge4 -0.00041 0.00328 -0.00818
Ge5 -0.00002 0.00280 0.00509
Ge6 0.00108 -0.00118 -0.00105
La1 0.02251 0.00805 0.01749
La2 -0.00216 0.00049 -0.00487
Yb1 -0.00525 0.00295 -0.00352
Yb2 -0.00254 -0.00299 0.00538
Yb3 0.00076 -0.00082 -0.00174
Yb4 -0.00039 0.00015 -0.01259

F11 moved by -0.00459 0.00042 -0.01427
F1 0.00139 -0.00330 0.00396
F2 -0.00245 -0.00516 -0.00529
F3 -0.00091 -0.00313 -0.00181
F4 -0.00182 0.00106 0.00051
F5 -0.00012 0.00476 0.00099
F6 -0.00069 0.00015 0.00588
F7 -0.00299 0.00077 -0.00062
F8 -0.00059 -0.00220 0.00082
F9 -0.02191 0.00165 0.00269
F10 -0.00313 0.00159 -0.00085
F11 0.01644 0.00938 0.07067
F12 -0.00032 0.00070 -0.00724
F13 -0.00227 0.00144 -0.00232
F14 0.00153 -0.00238 0.00303
F15 -0.00169 0.00216 0.00145
F16 0.00084 -0.00091 -0.00201
F17 0.00357 0.00149 0.00148
F18 -0.00335 0.00214 0.00886
F19 0.00205 0.00077 -0.00152
F20 0.00009 -0.00573 0.00102
F21 -0.00058 -0.00140 -0.00211
F22 -0.00085 -0.00688 -0.00286
F23 0.00161 -0.00700 -0.00431
F24 -0.00002 0.00244 0.00243
F25 -0.00229 0.00141 0.00148
F26 -0.00106 -0.00019 -0.00222
F27 -0.00394 -0.00035 0.00048
F28 0.00333 0.00510 0.00459
F29 0.00309 -0.00005 0.00087
F30 0.00140 0.00486 -0.00491
F31 -0.00084 0.00355 -0.00969
F32 0.00233 -0.00663 0.00533
F33 0.00233 0.00017 -0.00077
F34 0.00029 -0.00031 -0.00099
F35 0.00509 0.00014 -0.00112
F36 0.01424 0.00108 -0.03252
F37 -0.00277 -0.00169 0.00186
F38 -0.00065 -0.00064 0.00462
Ge1 -0.00043 0.00077 0.00150
Ge2 0.00315 0.00302 0.00144
Ge3 0.00805 -0.00085 -0.04189
Ge4 -0.00026 0.00168 0.00355
Ge5 0.00148 -0.00084 -0.00060
Ge6 -0.00071 -0.00010 -0.00100
La1 -0.01713 -0.00594 -0.01300
La2 0.00133 -0.00029 0.00493
Yb1 0.00388 0.00274 0.00685
Yb2 -0.00625 0.00251 -0.00562
Yb3 0.00166 -0.00169 -0.00196
Yb4 0.00087 0.00011 0.00589

F12 moved by 0.01500 -0.00001 0.00002
F1 -0.00081 -0.00321 0.00524
F2 0.00598 -0.00672 -0.00231
F3 -0.00719 -0.00401 -0.00214
F4 0.00823 0.00308 0.00152
F5 0.00048 0.00388 0.00197
F6 0.00121 -0.00035 0.00117
F7 0.01362 0.00426 -0.02221
F8 0.00017 -0.00013 -0.00056
F9 0.00352 -0.00209 0.01031
F10 -0.00058 0.00153 -0.00053
F11 -0.00285 -0.00007 0.00322
F12 -0.06966 -0.00241 -0.01182
F13 0.00030 -0.00325 -0.00194
F14 0.00621 -0.00295 0.00596
F15 -0.00102 0.00157 0.00344
F16 0.00172 -0.00142 -0.00135
F17 0.00257 0.00127 0.00060
F18 -0.00148 0.00756 0.00139
F19 0.00545 -0.00024 -0.00359
F20 0.00130 -0.00598 0.00434
F21 -0.00022 -0.00101 -0.00073
F22 0.00064 -0.00670 -0.00201
F23 0.00024 -0.00123 -0.00378
F24 -0.00464 0.00869 0.00816
F25 -0.00105 0.00125 0.00173
F26 -0.00180 0.00018 -0.00086
F27 -0.00300 -0.00610 0.00331
F28 0.00106 0.00251 0.00068
F29 0.00183 0.00542 0.00282
F30 0.00235 0.00474 -0.00378
F31 0.00002 0.00176 -0.00659
F32 -0.00028 -0.00587 0.00054
F33 -0.00082 0.00122 -0.00451
F34 -0.00076 0.00106 0.00041
F35 0.02005 -0.00596 0.01618
F36 -0.00104 0.00066 -0.00662
F37 -0.00120 0.00178 0.00114
F38 -0.00138 -0.00021 0.00430
Ge1 0.03192 0.00313 -0.01221
Ge2 -0.00070 0.00138 0.00224
Ge3 -0.00522 0.00046 -0.00261
Ge4 -0.00290 0.00354 -0.00225
Ge5 0.00072 0.00125 0.00005
Ge6 -0.00154 -0.00105 0.00247
La1 0.00250 0.00077 0.00191
La2 -0.01438 -0.00190 0.00257
Yb1 0.00041 0.00262 0.00183
Yb2 -0.00522 -0.00003 -0.00247
Yb3 0.01459 -0.00046 0.00800
Yb4 0.00266 -0.00228 -0.00259

F12 moved by -0.01500 0.00001 -0.00002
F1 0.00307 -0.00316 0.00302
F2 -0.00571 0.00418 0.00295
F3 0.00465 -0.00360 0.00022
F4 -0.01167 -0.00097 0.00152
F5 -0.00069 0.00494 0.00213
F6 0.00227 -0.00119 0.00024
F7 -0.01895 -0.00236 0.02159
F8 -0.00018 0.00006 0.00044
F9 0.00302 -0.00164 0.00896
F10 -0.00417 0.00176 -0.00008
F11 -0.00311 -0.00001 0.00331
F12 0.06886 0.00392 -0.00123
F13 0.00027 -0.00361 -0.00257
F14 -0.00333 -0.00217 -0.00231
F15 -0.00071 0.00022 0.00343
F16 0.00120 -0.00039 -0.00049
F17 0.00289 0.00134 0.00038
F18 -0.00167 0.00726 0.00089
F19 0.00547 -0.00020 -0.00412
F20 0.00060 -0.00565 0.00382
F21 -0.00006 -0.00201 0.00081
F22 -0.00220 -0.00659 -0.00175
F23 0.00054 -0.00078 -0.00373
F24 0.00462 -0.00144 -0.00142
F25 -0.00137 0.00127 0.00041
F26 -0.00252 -0.00024 -0.00091
F27 -0.00424 0.00332 -0.00046
F28 0.00079 0.00244 0.00394
F29 0.00297 -0.00422 -0.00108
F30 0.00058 0.00470 -0.00447
F31 -0.00084 0.00251 -0.00640
F32 -0.00028 -0.00563 -0.00018
F33 0.00438 -0.00079 0.00245
F34 0.00144 -0.00199 0.00270
F35 -0.01085 0.00683 -0.01748
F36 -0.00113 0.00036 -0.00762
F37 -0.00096 0.00219 0.00071
F38 0.00087 -0.00088 0.00046
Ge1 -0.03170 -0.00318 0.01029
Ge2 0.00127 -0.00314 -0.00470
Ge3 -0.00434 0.00041 -0.00009
Ge4 0.00223 0.00144 -0.00236
Ge5 0.00076 0.00069 0.00438
Ge6 0.00189 -0.00022 -0.00453
La1 0.00199 0.00103 0.00259
La2 0.01357 0.00206 -0.00244
Yb1 -0.00175 0.00309 0.00152
Yb2 -0.00368 -0.00041 0.00216
Yb3 -0.01195 -0.00209 -0.01086
Yb4 -0.00214 0.00256 -0.00403

F12 moved by 0.00271 0.01475 0.00001
F1 0.00089 -0.00458 0.00203
F2 -0.00263 -0.00001 0.00160
F3 0.00299 0.02444 -0.02069
F4 0.00032 -0.00041 0.00278
F5 -0.00022 0.00531 0.00212
F6 0.00172 -0.00008 0.00066
F7 0.00157 -0.00437 -0.00520
F8 -0.00012 -0.00165 -0.00014
F9 0.00318 -0.00159 0.00932
F10 -0.00288 0.00194 -0.00010
F11 -0.00300 0.00012 0.00329
F12 -0.01589 -0.06882 0.03520
F13 0.00029 -0.00327 -0.00241
F14 0.00160 -0.00252 0.00170
F15 -0.00021 0.00175 0.00310
F16 0.00072 -0.00020 -0.00058
F17 0.00264 0.00117 0.00029
F18 -0.00156 0.00754 0.00105
F19 0.00548 -0.00009 -0.00397
F20 0.00083 -0.00575 0.00410
F21 0.00010 -0.00004 0.00058
F22 -0.00055 -0.00712 -0.00161
F23 0.00020 -0.00122 -0.00364
F24 0.00072 0.01183 0.02099
F25 -0.00118 0.00115 0.00090
F26 -0.00215 0.00130 -0.00080
F27 -0.00521 0.00106 -0.00135
F28 0.00110 0.00255 0.00096
F29 0.00624 0.00636 0.00729
F30 0.00156 0.00464 -0.00480
F31 -0.00054 0.00264 -0.00641
F32 -0.00027 -0.00567 0.00022
F33 0.00423 0.00144 -0.00745
F34 0.00057 0.00504 0.00130
F35 0.00253 -0.00358 -0.00159
F36 -0.00098 0.00113 -0.00720
F37 -0.00113 0.00170 0.00063
F38 -0.00033 -0.00088 0.00230
Ge1 0.00614 0.03480 -0.03594
Ge2 0.00125 -0.00140 -0.00309
Ge3 -0.00478 -0.00028 -0.00099
Ge4 0.00062 0.00097 -0.00294
Ge5 0.00081 0.00141 0.00311
Ge6 -0.00281 0.00075 0.00103
La1 0.00245 0.00022 0.00271
La2 -0.00240 0.00052 0.00019
Yb1 -0.00136 -0.00378 0.00259
Yb2 -0.00463 0.00088 0.00092
Yb3 0.00644 0.00779 0.00252
Yb4 -0.00245 -0.01310 -0.00453

F12 moved by -0.00271 -0.01475 -0.00001
F1 0.00137 -0.00180 0.00618
F2 0.00303 -0.00270 -0.00100
F3 -0.00540 -0.03094 0.01792
F4 -0.00405 0.00245 0.00023
F5 0.00000 0.00348 0.00197
F6 0.00175 -0.00145 0.00076
F7 -0.00730 0.00613 0.00530
F8 0.00011 0.00158 0.00001
F9 0.00335 -0.00214 0.00995
F10 -0.00186 0.00132 -0.00051
F11 -0.00296 -0.00020 0.00323
F12 0.01559 0.07056 -0.04647
F13 0.00028 -0.00360 -0.00211
F14 0.00121 -0.00260 0.00189
F15 -0.00147 0.00001 0.00376
F16 0.00225 -0.00160 -0.00126
F17 0.00282 0.00144 0.00068
F18 -0.00159 0.00726 0.00122
F19 0.00543 -0.00034 -0.00374
F20 0.00106 -0.00587 0.00406
F21 -0.00035 -0.00301 -0.00048
F22 -0.00100 -0.00614 -0.00214
F23 0.00059 -0.00078 -0.00389
F24 -0.00083 -0.00475 -0.01479
F25 -0.00124 0.00137 0.00124
F26 -0.00223 -0.00133 -0.00097
F27 -0.00199 -0.00378 0.00423
F28 0.00074 0.00241 0.00363
F29 -0.00134 -0.00507 -0.00537
F30 0.00137 0.00480 -0.00344
F31 -0.00028 0.00162 -0.00656
F32 -0.00029 -0.00582 0.00014
F33 -0.00071 -0.00099 0.00551
F34 0.00008 -0.00612 0.00188
F35 0.00697 0.00427 0.00081
F36 -0.00119 -0.00011 -0.00708
F37 -0.00102 0.00228 0.00123
F38 -0.00016 -0.00022 0.00242
Ge1 -0.00583 -0.03537 0.03326
Ge2 -0.00067 -0.00030 0.00066
Ge3 -0.00477 0.00115 -0.00166
Ge4 -0.00128 0.00399 -0.00169
Ge5 0.00066 0.00053 0.00135
Ge6 0.00319 -0.00205 -0.00306
La1 0.00204 0.00158 0.00180
La2 0.00155 -0.00027 -0.00013
Yb1 -0.00005 0.00950 0.00068
Yb2 -0.00426 -0.00131 -0.00115
Yb3 -0.00419 -0.01044 -0.00643
Yb4 0.00286 0.01334 -0.00209

F12 moved by 0.00459 -0.00042 0.01427
F1 -0.00016 -0.00442 0.01507
F2 -0.00120 -0.00253 -0.00588
F3 -0.00832 -0.03046 0.00598
F4 0.01044 0.00494 -0.00801
F5 0.00033 0.00286 0.00139
F6 0.00061 -0.00063 0.00406
F7 -0.02909 -0.00231 0.01035
F8 -0.00032 0.00211 -0.00007
F9 0.00430 -0.00243 0.01274
F10 -0.00156 0.00175 -0.00087
F11 -0.00326 -0.00003 0.00479
F12 -0.02726 0.04031 -0.26373
F13 0.00019 -0.00321 -0.00035
F14 0.01426 -0.00338 0.01557
F15 -0.00246 0.00015 0.00386
F16 -0.00076 -0.00046 -0.00261
F17 0.00218 0.00132 0.00246
F18 -0.00137 0.00769 0.00296
F19 0.00570 -0.00034 -0.00232
F20 0.00150 -0.00570 0.00619
F21 -0.00043 -0.00216 -0.00570
F22 -0.00022 -0.00547 -0.00382
F23 -0.00053 -0.00064 -0.00044
F24 0.00068 0.02955 0.02611
F25 -0.00043 0.00120 0.00391
F26 0.00057 -0.00039 -0.00184
F27 -0.00068 -0.01186 0.00247
F28 0.00044 0.00194 0.00593
F29 0.00603 0.01498 0.00444
F30 0.00163 0.00437 0.00012
F31 -0.00038 0.00298 -0.01080
F32 -0.00020 -0.00600 0.00223
F33 -0.01032 -0.00849 0.01205
F34 -0.00064 -0.00175 -0.00555
F35 0.03207 -0.00846 0.01739
F36 -0.00035 0.00097 -0.00308
F37 -0.00134 0.00183 0.00328
F38 -0.00260 0.00048 0.00964
Ge1 0.01286 -0.02370 0.14396
Ge2 0.00165 -0.00285 0.00286
Ge3 -0.00611 0.00072 -0.01022
Ge4 -0.00202 0.00243 0.00252
Ge5 0.00129 0.00157 -0.01087
Ge6 0.00905 0.00029 -0.00155
La1 0.00341 0.00046 -0.00621
La2 -0.00453 0.00367 0.01460
Yb1 -0.00139 0.00416 0.00510
Yb2 -0.00630 -0.00080 -0.01581
Yb3 -0.00044 -0.00176 0.01287
Yb4 0.00546 -0.00252 0.00485

F12 moved by -0.00459 0.00042 -0.01427
F1 0.00244 -0.00194 -0.00677
F2 0.00173 -0.00028 0.00641
F3 0.00593 0.02333 -0.00791
F4 -0.01402 -0.00283 0.01083
F5 -0.00054 0.00595 0.00272
F6 0.00285 -0.00091 -0.00264
F7 0.02371 0.00414 -0.01024
F8 0.00030 -0.00217 -0.00008
F9 0.00224 -0.00131 0.00654
F10 -0.00315 0.00152 0.00025
F11 -0.00270 -0.00005 0.00173
F12 0.02431 -0.04284 0.26758
F13 0.00038 -0.00364 -0.00415
F14 -0.01106 -0.00178 -0.01164
F15 0.00074 0.00163 0.00302
F16 0.00369 -0.00133 0.00079
F17 0.00327 0.00130 -0.00148
F18 -0.00179 0.00713 -0.00068
F19 0.00521 -0.00010 -0.00539
F20 0.00040 -0.00593 0.00201
F21 0.00016 -0.00089 0.00577
F22 -0.00133 -0.00781 0.00008
F23 0.00132 -0.00138 -0.00708
F24 -0.00077 -0.02316 -0.02012
F25 -0.00199 0.00133 -0.00175
F26 -0.00491 0.00034 0.00008
F27 -0.00651 0.00892 0.00032
F28 0.00141 0.00301 -0.00138
F29 -0.00118 -0.01350 -0.00270
F30 0.00129 0.00506 -0.00834
F31 -0.00044 0.00129 -0.00219
F32 -0.00036 -0.00551 -0.00187
F33 0.01353 0.00865 -0.01374
F34 0.00129 0.00090 0.00863
F35 -0.02346 0.00945 -0.01879
F36 -0.00182 0.00004 -0.01115
F37 -0.00083 0.00213 -0.00141
F38 0.00205 -0.00155 -0.00482
Ge1 -0.01173 0.02826 -0.16549
Ge2 -0.00109 0.00115 -0.00518
Ge3 -0.00346 0.00016 0.00752
Ge4 0.00136 0.00253 -0.00718
Ge5 0.00023 0.00037 0.01522
Ge6 -0.00863 -0.00157 -0.00031
La1 0.00109 0.00134 0.01069
La2 0.00376 -0.00347 -0.01457
Yb1 0.00005 0.00154 -0.00167
Yb2 -0.00267 0.00036 0.01540
Yb3 0.00464 -0.00075 -0.01327
Yb4 -0.00496 0.00284 -0.01160

F13 moved by 0.01500 -0.00001 0.00002
F1 0.00216 -0.00317 0.00459
F2 0.00029 -0.00121 0.00065
F3 -0.00085 -0.00342 -0.00103
F4 -0.00158 0.00115 0.00118
F5 -0.00050 0.00493 0.00358
F6 0.00115 -0.00013 0.00042
F7 -0.00245 0.00103 -0.00006
F8 -0.00002 0.00005 0.00059
F9 0.00405 -0.00184 0.00899
F10 -0.00197 0.00156 -0.00039
F11 0.00144 -0.00293 0.00443
F12 -0.00030 0.00073 -0.00590
F13 -0.05545 -0.00779 -0.00140
F14 0.00206 -0.00284 0.00128
F15 0.00113 0.00072 -0.00183
F16 0.00104 -0.00096 -0.00097
F17 0.02368 0.02393 0.00800
F18 0.00036 0.00726 0.00097
F19 0.01339 0.00519 -0.00464
F20 0.00056 -0.00548 0.00410
F21 -0.00014 -0.00164 -0.00055
F22 -0.00082 -0.00647 -0.00182
F23 0.00044 -0.00020 -0.00345
F24 0.00009 0.00323 0.00335
F25 0.01785 -0.02112 -0.00133
F26 -0.00182 0.00002 -0.00070
F27 -0.00361 -0.00146 0.00129
F28 0.00113 0.00299 0.00273
F29 0.00237 0.00075 0.00058
F30 -0.00353 0.00749 -0.00617
F31 -0.00038 0.00213 -0.00608
F32 0.00093 -0.00646 -0.00023
F33 0.00127 0.00009 -0.00115
F34 0.00033 -0.00049 0.00124
F35 0.00468 0.00029 -0.00012
F36 0.00045 0.00015 -0.00672
F37 -0.00348 0.00094 0.00105
F38 -0.00499 -0.00386 -0.00253
Ge1 -0.00086 0.00021 -0.00213
Ge2 -0.00005 -0.00076 -0.00210
Ge3 -0.01424 0.00157 0.00038
Ge4 0.00018 0.00143 -0.00327
Ge5 0.02559 0.00242 0.00278
Ge6 0.00036 -0.00099 -0.00163
La1 0.00657 -0.00003 0.00210
La2 0.00132 -0.00042 0.00088
Yb1 -0.00089 0.00270 0.00273
Yb2 -0.01674 -0.00003 0.00082
Yb3 0.00103 -0.00081 -0.00042
Yb4 -0.00132 0.00154 -0.00205

F13 moved by -0.01500 0.00001 -0.00002
F1 0.00011 -0.00319 0.00360
F2 0.00014 -0.00150 -0.00004
F3 -0.00163 -0.00390 -0.00104
F4 -0.00216 0.00090 0.00184
F5 0.00028 0.00388 0.00053
F6 0.00232 -0.00140 0.00098
F7 -0.00310 0.00083 0.00003
F8 0.00000 -0.00013 -0.00072
F9 0.00247 -0.00188 0.01024
F10 -0.00277 0.00171 -0.00021
F11 -0.00749 0.00293 0.00204
F12 -0.00034 0.00072 -0.00569
F13 0.05603 0.00058 -0.00347
F14 0.00077 -0.00229 0.00232
F15 -0.00285 0.00105 0.00879
F16 0.00192 -0.00084 -0.00086
F17 -0.01865 -0.02198 -0.00728
F18 -0.00351 0.00753 0.00129
F19 -0.00226 -0.00543 -0.00308
F20 0.00133 -0.00613 0.00406
F21 -0.00012 -0.00140 0.00067
F22 -0.00073 -0.00680 -0.00193
F23 0.00038 -0.00182 -0.00409
F24 -0.00018 0.00387 0.00321
F25 -0.01992 0.02302 0.00343
F26 -0.00254 -0.00007 -0.00107
F27 -0.00364 -0.00124 0.00154
F28 0.00072 0.00196 0.00183
F29 0.00246 0.00041 0.00119
F30 0.00651 0.00211 -0.00223
F31 -0.00044 0.00214 -0.00688
F32 -0.00148 -0.00502 0.00058
F33 0.00229 0.00036 -0.00090
F34 0.00033 -0.00044 0.00192
F35 0.00470 0.00045 -0.00076
F36 -0.00262 0.00087 -0.00753
F37 0.00131 0.00306 0.00081
F38 0.00439 0.00289 0.00744
Ge1 0.00134 -0.00001 -0.00088
Ge2 0.00062 -0.00096 -0.00034
Ge3 0.00468 -0.00072 -0.00300
Ge4 -0.00085 0.00352 -0.00138
Ge5 -0.02411 0.00119 0.00207
Ge6 -0.00001 -0.00028 -0.00037
La1 -0.00211 0.00116 0.00257
La2 -0.00219 0.00064 -0.00082
Yb1 -0.00046 0.00300 0.00059
Yb2 0.00783 -0.00039 -0.00104
Yb3 0.00145 -0.00172 -0.00331
Yb4 0.00178 -0.00126 -0.00463

F13 moved by 0.00271 0.01475 0.00001
F1 0.00043 -0.00273 0.00230
F2 -0.00041 -0.00223 -0.00074
F3 -0.00155 -0.00502 -0.00124
F4 -0.00252 0.00096 0.00174
F5 -0.00029 0.00225 0.00462
F6 0.00621 -0.00195 -0.01140
F7 -0.00182 0.00121 -0.00050
F8 0.00035 0.00007 0.00163
F9 0.00333 -0.00161 0.00771
F10 -0.00190 0.00098 -0.00044
F11 -0.01204 -0.00048 0.00154
F12 -0.00014 0.00086 -0.00564
F13 -0.01425 -0.31384 -0.03468
F14 0.00004 -0.00177 0.00315
F15 -0.00038 -0.00306 0.00428
F16 0.00079 -0.00078 0.00006
F17 0.03967 0.02505 0.01037
F18 -0.00121 0.00111 0.00084
F19 0.02045 0.00236 -0.00481
F20 0.00378 -0.00327 0.01241
F21 0.00030 -0.00271 -0.00047
F22 -0.00047 -0.00415 -0.00144
F23 -0.00977 0.01241 -0.00059
F24 -0.00022 0.00533 0.00359
F25 -0.02882 0.01822 0.00403
F26 -0.00141 0.00000 -0.00012
F27 -0.00345 0.00072 0.00140
F28 -0.00193 0.00848 -0.00139
F29 0.00184 -0.00242 0.00171
F30 0.00505 0.03255 -0.03094
F31 -0.00035 0.00223 -0.00592
F32 0.00022 0.00012 0.00020
F33 0.00321 0.00217 -0.00059
F34 0.00030 -0.00027 0.00122
F35 0.00347 0.00044 -0.00141
F36 -0.00068 0.00020 -0.00528
F37 0.00656 0.02288 0.00277
F38 -0.00749 0.01102 0.03067
Ge1 0.00093 -0.00096 0.00011
Ge2 0.00030 0.00186 -0.00087
Ge3 -0.00706 0.00169 0.00037
Ge4 -0.00154 0.00092 -0.00927
Ge5 0.00352 0.15881 0.02870
Ge6 -0.00068 -0.00355 0.00013
La1 0.00176 0.04006 -0.00835
La2 -0.00095 0.00545 0.00831
Yb1 -0.00328 0.00450 0.00665
Yb2 -0.00254 -0.01067 -0.00033
Yb3 0.00408 -0.00457 -0.00854
Yb4 0.00060 0.00111 -0.00561

F13 moved by -0.00271 -0.01475 -0.00001
F1 0.00182 -0.00361 0.00590
F2 0.00084 -0.00048 0.00133
F3 -0.00092 -0.00230 -0.00084
F4 -0.00121 0.00109 0.00127
F5 0.00006 0.00647 -0.00058
F6 -0.00262 0.00031 0.01252
F7 -0.00374 0.00068 0.00047
F8 -0.00036 -0.00011 -0.00175
F9 0.00320 -0.00213 0.01153
F10 -0.00283 0.00229 -0.00017
F11 0.00596 0.00029 0.00496
F12 -0.00050 0.00059 -0.00595
F13 0.01453 0.32500 0.03619
F14 0.00277 -0.00334 0.00045
F15 -0.00123 0.00481 0.00244
F16 0.00215 -0.00104 -0.00187
F17 -0.03506 -0.02276 -0.00969
F18 -0.00195 0.01365 0.00142
F19 -0.00920 -0.00281 -0.00291
F20 -0.00181 -0.00836 -0.00403
F21 -0.00056 -0.00034 0.00055
F22 -0.00107 -0.00911 -0.00229
F23 0.01031 -0.01417 -0.00685
F24 0.00012 0.00177 0.00298
F25 0.02673 -0.01565 -0.00189
F26 -0.00293 -0.00007 -0.00164
F27 -0.00379 -0.00341 0.00143
F28 0.00369 -0.00341 0.00581
F29 0.00298 0.00356 0.00005
F30 -0.00219 -0.02381 0.02350
F31 -0.00048 0.00203 -0.00706
F32 -0.00079 -0.01160 0.00015
F33 0.00038 -0.00169 -0.00147
F34 0.00037 -0.00066 0.00191
F35 0.00592 0.00031 0.00051
F36 -0.00147 0.00079 -0.00895
F37 -0.00853 -0.01855 -0.00092
F38 0.00706 -0.01188 -0.02614
Ge1 -0.00044 0.00110 -0.00311
Ge2 0.00027 -0.00357 -0.00161
Ge3 -0.00254 -0.00071 -0.00303
Ge4 0.00087 0.00419 0.00451
Ge5 -0.00144 -0.17890 -0.02942
Ge6 0.00103 0.00221 -0.00208
La1 0.00259 -0.03383 0.01194
La2 0.00010 -0.00539 -0.00818
Yb1 0.00188 0.00124 -0.00320
Yb2 -0.00617 0.01002 0.00011
Yb3 -0.00160 0.00200 0.00482
Yb4 -0.00015 -0.00075 -0.00113

F13 moved by 0.00459 -0.00042 0.01427
F1 0.00151 -0.00348 0.00287
F2 0.00105 -0.00062 0.00247
F3 -0.00138 -0.00393 -0.00058
F4 -0.00331 0.00032 0.00374
F5 0.00071 0.00679 0.00682
F6 0.00075 -0.00206 0.00207
F7 -0.00368 0.00070 0.00031
F8 0.00031 -0.00014 0.00072
F9 0.00341 -0.00186 0.00899
F10 -0.00192 0.00163 0.00002
F11 0.00078 -0.00192 0.00302
F12 -0.00003 0.00052 -0.00403
F13 -0.01567 -0.02990 -0.06388
F14 0.00066 -0.00233 0.00130
F15 -0.00515 0.00168 0.00835
F16 0.00109 -0.00045 -0.00035
F17 0.01621 0.01446 -0.00096
F18 -0.00083 0.00712 0.00043
F19 0.00798 0.00165 -0.00592
F20 0.00051 -0.00527 0.00266
F21 -0.00051 -0.00107 0.00195
F22 -0.00073 -0.00698 -0.00123
F23 0.00186 -0.00154 -0.00520
F24 0.00004 0.00362 0.00328
F25 0.00526 -0.00575 -0.00514
F26 -0.00154 0.00026 -0.00059
F27 -0.00385 -0.00078 0.00193
F28 0.00109 0.00271 0.00256
F29 0.00195 -0.00011 0.00217
F30 -0.00246 -0.01340 0.00198
F31 -0.00014 0.00190 -0.00422
F32 0.00037 -0.00576 -0.00051
F33 0.00259 0.00083 -0.00016
F34 0.00035 -0.00039 0.00328
F35 0.00581 0.00002 0.00012
F36 -0.00107 0.00069 -0.00865
F37 -0.00216 0.00205 -0.00088
F38 -0.00764 0.01838 0.02382
Ge1 -0.00031 0.00083 -0.00284
Ge2 -0.00099 -0.00064 -0.00436
Ge3 -0.00875 0.00071 0.00305
Ge4 -0.00103 -0.00098 -0.00578
Ge5 0.00830 0.04069 0.03951
Ge6 -0.00087 -0.00112 -0.00263
La1 0.00343 -0.01763 0.01108
La2 0.00052 0.00232 -0.00845
Yb1 0.00076 0.00326 -0.00151
Yb2 -0.00952 -0.00009 0.00276
Yb3 0.00455 -0.00332 -0.00776
Yb4 0.00171 -0.00163 -0.00559

F13 moved by -0.00459 0.00042 -0.01427
F1 0.00075 -0.00289 0.00529
F2 -0.00062 -0.00209 -0.00186
F3 -0.00110 -0.00340 -0.00150
F4 -0.00042 0.00173 -0.00073
F5 -0.00090 0.00208 -0.00257
F6 0.00274 0.00055 -0.00068
F7 -0.00188 0.00117 -0.00035
F8 -0.00033 0.00006 -0.00084
F9 0.00312 -0.00187 0.01027
F10 -0.00282 0.00164 -0.00063
F11 -0.00681 0.00188 0.00350
F12 -0.00062 0.00092 -0.00756
F13 0.01611 0.02326 0.05855
F14 0.00220 -0.00279 0.00233
F15 0.00336 0.00010 -0.00141
F16 0.00186 -0.00135 -0.00148
F17 -0.01081 -0.01196 0.00205
F18 -0.00232 0.00767 0.00184
F19 0.00293 -0.00208 -0.00182
F20 0.00139 -0.00634 0.00548
F21 0.00024 -0.00196 -0.00183
F22 -0.00083 -0.00629 -0.00252
F23 -0.00107 -0.00045 -0.00235
F24 -0.00013 0.00348 0.00327
F25 -0.00785 0.00839 0.00722
F26 -0.00280 -0.00030 -0.00118
F27 -0.00340 -0.00193 0.00090
F28 0.00075 0.00225 0.00204
F29 0.00289 0.00128 -0.00041
F30 0.00531 0.02257 -0.01030
F31 -0.00069 0.00237 -0.00873
F32 -0.00093 -0.00571 0.00087
F33 0.00095 -0.00039 -0.00189
F34 0.00032 -0.00054 -0.00012
F35 0.00359 0.00072 -0.00101
F36 -0.00110 0.00033 -0.00563
F37 -0.00001 0.00195 0.00275
F38 0.00736 -0.02002 -0.01964
Ge1 0.00078 -0.00064 -0.00013
Ge2 0.00158 -0.00107 0.00189
Ge3 -0.00080 0.00016 -0.00569
Ge4 0.00036 0.00588 0.00112
Ge5 -0.00659 -0.03800 -0.03417
Ge6 0.00125 -0.00015 0.00059
La1 0.00114 0.01909 -0.00622
La2 -0.00136 -0.00207 0.00847
Yb1 -0.00212 0.00244 0.00486
Yb2 0.00065 -0.00039 -0.00303
Yb3 -0.00212 0.00081 0.00410
Yb4 -0.00122 0.00188 -0.00115

F14 moved by 0.01500 -0.00001 0.00002
F1 0.00024 -0.00184 0.01506
F2 -0.00005 -0.00138 -0.00103
F3 -0.00116 -0.00391 0.00056
F4 -0.01021 -0.00049 0.00628
F5 -0.00031 0.00406 0.00226
F6 0.00364 -0.00198 -0.00176
F7 -0.00261 0.00080 0.00161
F8 0.00953 0.00433 -0.00558
F9 0.00166 -0.00079 0.00671
F10 -0.00401 0.00286 -0.00111
F11 -0.00281 -0.00026 0.00309
F12 0.00440 0.00005 0.00589
F13 0.00094 -0.00493 -0.00331
F14 -0.10284 0.00621 -0.07494
F15 -0.00055 0.00075 0.00430
F16 0.00105 -0.00083 -0.00028
F17 0.01046 0.00289 0.00052
F18 -0.00212 0.01458 0.00251
F19 0.00463 0.00009 -0.00388
F20 0.00127 -0.00593 0.00524
F21 -0.00046 -0.00172 0.00124
F22 -0.00114 -0.00615 -0.00177
F23 0.00505 -0.00829 -0.00259
F24 -0.00003 0.00387 0.00487
F25 -0.00486 0.00103 -0.00514
F26 -0.00205 -0.00008 -0.00058
F27 -0.00357 0.00808 0.00461
F28 0.01779 -0.00806 0.00171
F29 0.00329 -0.00819 0.00210
F30 0.00200 0.00471 -0.00350
F31 -0.00092 0.00229 -0.00682
F32 -0.00379 -0.00813 -0.00018
F33 0.01520 0.00322 -0.00053
F34 0.00140 -0.00065 0.00259
F35 0.00471 0.00015 0.00078
F36 -0.00082 0.00069 -0.00551
F37 0.00120 0.00374 -0.00064
F38 0.01435 -0.00579 -0.00727
Ge1 0.00033 0.00227 -0.01344
Ge2 -0.00089 -0.00442 0.00178
Ge3 -0.00238 -0.00233 -0.00004
Ge4 0.00038 0.00253 -0.00362
Ge5 -0.00731 0.00075 0.01306
Ge6 -0.01305 0.00249 0.00823
La1 -0.00327 0.00498 0.00272
La2 0.00141 0.00072 -0.00306
Yb1 -0.00042 0.00244 0.00305
Yb2 0.01754 -0.00006 0.01975
Yb3 0.04953 -0.00469 0.03280
Yb4 -0.00026 0.00027 -0.00679

F14 moved by -0.01500 0.00001 -0.00002
F1 0.00204 -0.00452 -0.00681
F2 0.00047 -0.00132 0.00163
F3 -0.00131 -0.00339 -0.00265
F4 0.00658 0.00253 -0.00317
F5 0.00010 0.00475 0.00183
F6 -0.00014 0.00044 0.00317
F7 -0.00293 0.00107 -0.00165
F8 -0.00928 -0.00426 0.00532
F9 0.00489 -0.00293 0.01257
F10 -0.00078 0.00040 0.00053
F11 -0.00319 0.00019 0.00344
F12 -0.00512 0.00140 -0.01766
F13 -0.00036 -0.00193 -0.00119
F14 0.10786 -0.01166 0.08061
F15 -0.00114 0.00103 0.00256
F16 0.00191 -0.00098 -0.00155
F17 -0.00507 -0.00027 0.00048
F18 -0.00108 0.00019 -0.00028
F19 0.00630 -0.00053 -0.00384
F20 0.00063 -0.00569 0.00291
F21 0.00020 -0.00132 -0.00113
F22 -0.00041 -0.00712 -0.00199
F23 -0.00425 0.00622 -0.00497
F24 -0.00006 0.00321 0.00166
F25 0.00251 0.00150 0.00723
F26 -0.00231 0.00003 -0.00120
F27 -0.00360 -0.01087 -0.00177
F28 -0.01555 0.01269 0.00304
F29 0.00156 0.00947 -0.00034
F30 0.00094 0.00474 -0.00477
F31 0.00009 0.00197 -0.00616
F32 0.00321 -0.00326 0.00045
F33 -0.01168 -0.00280 -0.00152
F34 -0.00072 -0.00029 0.00056
F35 0.00467 0.00059 -0.00168
F36 -0.00136 0.00034 -0.00879
F37 -0.00335 0.00023 0.00251
F38 -0.01525 0.00490 0.01218
Ge1 0.00015 -0.00210 0.01056
Ge2 0.00154 0.00264 -0.00424
Ge3 -0.00717 0.00315 -0.00259
Ge4 -0.00105 0.00244 -0.00100
Ge5 0.00868 0.00122 -0.00869
Ge6 0.01350 -0.00374 -0.01023
La1 0.00774 -0.00316 0.00178
La2 -0.00226 -0.00053 0.00309
Yb1 -0.00100 0.00330 0.00025
Yb2 -0.02584 -0.00042 -0.01854
Yb3 -0.05006 0.00241 -0.04008
Yb4 0.00073 0.00002 0.00011

F14 moved by 0.00271 0.01475 0.00001
F1 0.00068 -0.00278 0.00480
F2 0.00028 -0.00167 -0.00027
F3 -0.00121 -0.00368 -0.00087
F4 -0.00330 -0.00073 -0.00085
F5 -0.00009 0.00464 0.00214
F6 0.00191 -0.00009 0.00047
F7 -0.00293 0.00082 0.00016
F8 0.00490 -0.00121 -0.00330
F9 0.00343 0.00075 0.00884
F10 -0.00096 0.00418 -0.00169
F11 -0.00278 0.00138 0.00304
F12 0.00017 0.00070 -0.00433
F13 0.00013 -0.00288 -0.00210
F14 -0.00907 -0.03095 -0.00857
F15 -0.00092 0.00107 0.00358
F16 0.00139 -0.00077 -0.00068
F17 0.00297 0.00044 0.00069
F18 0.00085 0.01504 0.00564
F19 0.00540 0.00102 -0.00393
F20 0.00099 -0.00580 0.00416
F21 -0.00034 -0.00108 0.00008
F22 -0.00072 -0.00673 -0.00170
F23 0.00236 -0.00343 -0.00288
F24 -0.00008 0.00341 0.00348
F25 -0.00353 -0.00089 0.00313
F26 -0.00215 0.00005 -0.00081
F27 0.00077 0.00338 0.00683
F28 -0.00607 0.00329 0.00093
F29 0.00108 -0.00057 -0.00081
F30 0.00132 0.00449 -0.00390
F31 -0.00054 0.00256 -0.00662
F32 0.00001 -0.00045 -0.00614
F33 0.00166 -0.00044 -0.00095
F34 0.00057 0.00003 0.00193
F35 0.00477 0.00021 -0.00022
F36 -0.00099 0.00176 -0.00694
F37 -0.00045 0.00083 0.00011
F38 -0.00314 -0.00217 0.00296
Ge1 0.00029 0.00095 -0.00337
Ge2 -0.00194 -0.00268 0.00025
Ge3 -0.00524 -0.01142 -0.00028
Ge4 -0.00017 0.00205 -0.00281
Ge5 0.00164 0.00382 0.00181
Ge6 0.00162 0.00454 -0.00080
La1 0.00214 -0.00054 0.00365
La2 -0.00041 0.00030 0.00027
Yb1 -0.00171 -0.00450 0.00247
Yb2 -0.00122 0.01238 0.00519
Yb3 0.00841 0.01185 0.00227
Yb4 0.00027 -0.00050 -0.00406

F14 moved by -0.00271 -0.01475 -0.00001
F1 0.00157 -0.00358 0.00334
F2 0.00015 -0.00106 0.00086
F3 -0.00127 -0.00366 -0.00121
F4 -0.00045 0.00274 0.00391
F5 -0.00012 0.00417 0.00196
F6 0.00156 -0.00144 0.00094
F7 -0.00264 0.00105 -0.00019
F8 -0.00485 0.00111 0.00315
F9 0.00309 -0.00450 0.01042
F10 -0.00373 -0.00087 0.00105
F11 -0.00315 -0.00144 0.00348
F12 -0.00079 0.00074 -0.00719
F13 0.00044 -0.00401 -0.00242
F14 0.01153 0.02603 0.01222
F15 -0.00078 0.00070 0.00329
F16 0.00157 -0.00104 -0.00116
F17 0.00243 0.00215 0.00027
F18 -0.00393 -0.00011 -0.00323
F19 0.00549 -0.00145 -0.00377
F20 0.00090 -0.00582 0.00400
F21 0.00008 -0.00197 0.00002
F22 -0.00083 -0.00654 -0.00205
F23 -0.00156 0.00151 -0.00461
F24 -0.00001 0.00370 0.00308
F25 0.00113 0.00336 -0.00107
F26 -0.00221 -0.00009 -0.00095
F27 -0.00811 -0.00614 -0.00414
F28 0.00793 0.00173 0.00365
F29 0.00373 0.00171 0.00255
F30 0.00162 0.00495 -0.00436
F31 -0.00028 0.00171 -0.00635
F32 -0.00056 -0.01114 0.00666
F33 0.00191 0.00090 -0.00112
F34 0.00009 -0.00096 0.00122
F35 0.00464 0.00053 -0.00066
F36 -0.00117 -0.00074 -0.00730
F37 -0.00172 0.00316 0.00175
F38 0.00268 0.00103 0.00175
Ge1 0.00018 -0.00076 0.00037
Ge2 0.00249 0.00099 -0.00271
Ge3 -0.00433 0.01226 -0.00242
Ge4 -0.00049 0.00291 -0.00182
Ge5 -0.00016 -0.00189 0.00269
Ge6 -0.00125 -0.00581 -0.00124
La1 0.00237 0.00231 0.00086
La2 -0.00043 -0.00009 -0.00024
Yb1 0.00042 0.01019 0.00095
Yb2 -0.00793 -0.01301 -0.00611
Yb3 -0.00540 -0.01433 -0.00543
Yb4 0.00022 0.00076 -0.00275

F14 moved by 0.00459 -0.00042 0.01427
F1 -0.00050 -0.00130 0.02288
F2 -0.00024 -0.00213 -0.00006
F3 -0.00099 -0.00361 0.00207
F4 -0.00991 -0.00475 0.02287
F5 -0.00058 0.00385 0.00349
F6 0.00408 -0.00187 -0.00532
F7 -0.00140 0.00087 0.00363
F8 0.00173 0.00044 -0.00419
F9 0.00043 -0.00120 0.00260
F10 -0.00455 0.00078 -0.00105
F11 -0.00129 -0.00057 0.00145
F12 0.00503 -0.00031 0.01006
F13 0.00001 -0.00251 -0.00292
F14 -0.10405 0.00441 -0.17364
F15 -0.00011 0.00048 0.00606
F16 0.00125 -0.00076 0.00082
F17 0.01345 0.00357 -0.00047
F18 -0.00066 0.01963 0.00216
F19 0.00371 -0.00003 -0.00391
F20 0.00158 -0.00628 0.00762
F21 -0.00007 -0.00231 0.00269
F22 -0.00108 -0.00535 -0.00008
F23 0.00961 -0.01515 -0.00121
F24 0.00006 0.00365 0.00645
F25 -0.01719 0.00599 0.01064
F26 -0.00246 0.00005 0.00048
F27 -0.00057 0.01303 0.00559
F28 0.01310 -0.00390 -0.00805
F29 0.00404 -0.01080 0.00151
F30 0.00052 0.00470 0.00048
F31 -0.00080 0.00226 -0.00498
F32 -0.00438 -0.01933 0.00443
F33 0.01104 0.00383 -0.00428
F34 0.00107 0.00002 0.00432
F35 0.00380 0.00018 0.00258
F36 -0.00002 -0.00008 -0.00281
F37 -0.00107 0.00168 -0.00086
F38 0.00513 -0.00214 -0.01057
Ge1 -0.00042 0.00346 -0.02380
Ge2 0.00100 -0.00109 0.00160
Ge3 -0.00293 0.00162 0.00310
Ge4 0.00041 0.00189 -0.00956
Ge5 0.00424 -0.00062 0.01075
Ge6 -0.00220 -0.00091 0.01183
La1 -0.00313 0.00578 0.00698
La2 0.00316 0.00257 -0.01349
Yb1 -0.00189 0.00239 0.00672
Yb2 0.02749 0.00384 0.06608
Yb3 0.04731 -0.00429 0.05166
Yb4 -0.00075 0.00028 -0.01236

F14 moved by -0.00459 0.00042 -0.01427
F1 0.00276 -0.00503 -0.01435
F2 0.00068 -0.00056 0.00073
F3 -0.00148 -0.00367 -0.00412
F4 0.00632 0.00693 -0.02025
F5 0.00037 0.00497 0.00062
F6 -0.00059 0.00032 0.00670
F7 -0.00412 0.00100 -0.00365
F8 -0.00189 -0.00057 0.00411
F9 0.00609 -0.00250 0.01660
F10 -0.00021 0.00245 0.00049
F11 -0.00468 0.00049 0.00504
F12 -0.00573 0.00175 -0.02181
F13 0.00057 -0.00434 -0.00162
F14 0.10867 -0.00995 0.17511
F15 -0.00159 0.00131 0.00081
F16 0.00172 -0.00105 -0.00264
F17 -0.00779 -0.00087 0.00140
F18 -0.00255 -0.00467 0.00003
F19 0.00721 -0.00041 -0.00383
F20 0.00032 -0.00535 0.00054
F21 -0.00018 -0.00072 -0.00254
F22 -0.00046 -0.00794 -0.00365
F23 -0.00861 0.01268 -0.00636
F24 -0.00016 0.00340 0.00011
F25 0.01442 -0.00333 -0.00837
F26 -0.00191 -0.00009 -0.00224
F27 -0.00666 -0.01593 -0.00275
F28 -0.01130 0.00889 0.01249
F29 0.00081 0.01213 0.00028
F30 0.00241 0.00473 -0.00874
F31 -0.00002 0.00199 -0.00794
F32 0.00368 0.00768 -0.00408
F33 -0.00774 -0.00348 0.00226
F34 -0.00041 -0.00095 -0.00111
F35 0.00554 0.00057 -0.00345
F36 -0.00217 0.00109 -0.01148
F37 -0.00105 0.00229 0.00266
F38 -0.00541 0.00100 0.01522
Ge1 0.00092 -0.00326 0.02073
Ge2 -0.00035 -0.00057 -0.00416
Ge3 -0.00659 -0.00077 -0.00557
Ge4 -0.00110 0.00309 0.00486
Ge5 -0.00291 0.00260 -0.00600
Ge6 0.00296 -0.00048 -0.01396
La1 0.00753 -0.00392 -0.00230
La2 -0.00407 -0.00242 0.01349
Yb1 0.00046 0.00334 -0.00349
Yb2 -0.03219 -0.00411 -0.05895
Yb3 -0.05077 0.00222 -0.06046
Yb4 0.00123 -0.00001 0.00554

F15 moved by 0.01500 -0.00001 0.00002
F1 0.00294 -0.00080 0.00555
F2 0.00395 0.00078 0.00481
F3 0.01359 0.00641 -0.00978
F4 -0.00649 -0.00067 0.00717
F5 0.02109 0.01569 0.00850
F6 0.00228 -0.00081 -0.00028
F7 -0.01021 0.00275 -0.00189
F8 -0.00012 -0.00046 0.00015
F9 0.00345 -0.00192 0.01005
F10 -0.00348 0.00221 -0.00019
F11 -0.00484 -0.00002 0.00475
F12 -0.00047 0.00138 -0.00739
F13 0.00228 -0.00335 -0.00740
F14 0.00172 -0.00269 0.00249
F15 -0.09976 0.05618 0.00496
F16 -0.00478 0.00236 0.00087
F17 0.00043 0.00123 -0.00004
F18 -0.00119 0.00852 0.00229
F19 0.00871 -0.00031 -0.00343
F20 0.00133 -0.00495 0.00313
F21 -0.01169 0.00512 -0.00174
F22 -0.00068 -0.01314 -0.00249
F23 -0.00100 -0.00068 -0.00332
F24 -0.00041 -0.00401 0.00461
F25 0.00132 0.00079 0.00061
F26 0.00819 -0.00105 -0.00067
F27 -0.00433 -0.00218 0.00133
F28 0.00059 0.00246 0.00281
F29 0.00223 0.00152 0.00038
F30 0.00391 -0.00030 -0.01085
F31 0.00019 0.00247 -0.00472
F32 -0.00021 -0.00796 0.00140
F33 0.00218 -0.00020 -0.00133
F34 0.00119 -0.00097 -0.01225
F35 0.01264 -0.00061 -0.00098
F36 0.00978 -0.01119 0.00955
F37 -0.00101 0.00104 0.00001
F38 -0.00003 -0.00084 0.00153
Ge1 -0.00392 -0.00727 0.00031
Ge2 0.00004 -0.00202 -0.00376
Ge3 -0.00829 0.00121 -0.01101
Ge4 -0.00584 -0.00522 -0.00504
Ge5 -0.00014 0.00338 0.00971
Ge6 -0.00091 0.00027 -0.00156
La1 0.00344 -0.00130 0.00519
La2 0.02323 -0.01181 0.00980
Yb1 0.00204 0.00137 0.00471
Yb2 -0.00420 -0.00073 -0.00290
Yb3 0.00354 -0.00071 -0.00200
Yb4 0.03770 -0.02894 -0.01156

F15 moved by -0.01500 0.00001 -0.00002
F1 -0.00068 -0.00561 0.00258
F2 -0.00350 -0.00347 -0.00417
F3 -0.01650 -0.01399 0.00799
F4 0.00271 0.00272 -0.00409
F5 -0.02049 -0.00658 -0.00415
F6 0.00121 -0.00072 0.00168
F7 0.00467 -0.00088 0.00183
F8 0.00010 0.00038 -0.00028
F9 0.00309 -0.00181 0.00921
F10 -0.00129 0.00107 -0.00045
F11 -0.00110 -0.00006 0.00178
F12 -0.00016 0.00004 -0.00418
F13 -0.00170 -0.00350 0.00280
F14 0.00113 -0.00244 0.00113
F15 0.09883 -0.05639 0.00000
F16 0.00778 -0.00416 -0.00275
F17 0.00502 0.00140 0.00102
F18 -0.00196 0.00629 -0.00002
F19 0.00221 -0.00012 -0.00429
F20 0.00056 -0.00666 0.00499
F21 0.01119 -0.00801 0.00129
F22 -0.00088 -0.00018 -0.00127
F23 0.00179 -0.00134 -0.00423
F24 0.00032 0.01124 0.00199
F25 -0.00375 0.00174 0.00152
F26 -0.01243 0.00103 -0.00103
F27 -0.00292 -0.00054 0.00150
F28 0.00126 0.00249 0.00178
F29 0.00262 -0.00034 0.00137
F30 -0.00097 0.00965 0.00250
F31 -0.00102 0.00179 -0.00821
F32 -0.00035 -0.00353 -0.00105
F33 0.00138 0.00063 -0.00073
F34 -0.00030 -0.00021 0.01517
F35 -0.00327 0.00134 0.00010
F36 -0.01211 0.01250 -0.02433
F37 -0.00116 0.00293 0.00184
F38 -0.00047 -0.00026 0.00319
Ge1 0.00428 0.00758 -0.00326
Ge2 0.00056 0.00029 0.00127
Ge3 -0.00127 -0.00034 0.00834
Ge4 0.00522 0.01009 0.00040
Ge5 0.00167 -0.00148 -0.00520
Ge6 0.00126 -0.00153 -0.00046
La1 0.00109 0.00313 -0.00068
La2 -0.02349 0.01114 -0.00908
Yb1 -0.00344 0.00437 -0.00132
Yb2 -0.00475 0.00031 0.00270
Yb3 -0.00110 -0.00181 -0.00172
Yb4 -0.03889 0.03179 0.00696

F15 moved by 0.00271 0.01475 0.00001
F1 0.00340 -0.00141 0.00581
F2 -0.00369 -0.00455 -0.00538
F3 0.00394 -0.00943 -0.00456
F4 0.00147 0.00286 -0.00394
F5 0.00503 -0.00254 0.00468
F6 0.00151 -0.00086 0.00078
F7 0.00638 0.01178 -0.00396
F8 0.00002 0.00020 -0.00005
F9 0.00330 -0.00187 0.00940
F10 -0.00111 0.00089 -0.00027
F11 -0.00232 -0.00016 0.00189
F12 0.00031 0.00159 -0.00703
F13 0.00046 -0.00731 -0.00240
F14 0.00135 -0.00238 0.00156
F15 0.03742 -0.08756 -0.01098
F16 0.01204 0.00961 0.00672
F17 0.00331 0.00153 0.00197
F18 -0.00168 0.00521 0.00058
F19 0.00368 -0.00027 -0.00470
F20 0.00169 -0.00445 0.00298
F21 0.00506 -0.01246 0.00696
F22 0.00003 0.00119 -0.00096
F23 0.00028 0.00136 -0.00414
F24 0.00061 0.01280 0.00270
F25 -0.00230 0.00113 0.00197
F26 -0.01132 0.00175 -0.00155
F27 -0.00318 0.00014 0.00192
F28 0.00088 0.00298 0.00193
F29 0.00217 -0.00092 0.00093
F30 -0.00371 0.00985 0.00397
F31 0.00021 0.00162 -0.00486
F32 -0.00007 -0.00336 -0.00065
F33 0.00164 0.00087 -0.00093
F34 0.00007 0.00028 0.01538
F35 -0.00034 0.00189 0.00019
F36 -0.01280 0.00492 -0.02034
F37 -0.00089 0.00409 0.00195
F38 -0.00037 -0.00075 0.00261
Ge1 -0.00840 -0.00691 0.00062
Ge2 0.00010 0.00172 0.00096
Ge3 -0.00246 0.00086 0.00665
Ge4 -0.00682 -0.00125 -0.00508
Ge5 0.00356 0.00269 -0.00593
Ge6 0.00091 -0.00192 -0.00069
La1 0.00027 -0.00147 0.00644
La2 -0.00700 0.02097 -0.00616
Yb1 -0.00269 0.00480 -0.00203
Yb2 -0.00556 -0.00254 -0.00241
Yb3 -0.00050 -0.00263 0.00002
Yb4 -0.02391 0.04741 0.00744

F15 moved by -0.00271 -0.01475 -0.00001
F1 -0.00116 -0.00497 0.00233
F2 0.00417 0.00188 0.00605
F3 -0.00643 0.00209 0.00244
F4 -0.00522 -0.00080 0.00699
F5 -0.00525 0.01126 -0.00061
F6 0.00198 -0.00068 0.00062
F7 -0.01213 -0.01029 0.00410
F8 -0.00004 -0.00028 -0.00008
F9 0.00324 -0.00186 0.00987
F10 -0.00365 0.00238 -0.00036
F11 -0.00363 0.00008 0.00463
F12 -0.00096 -0.00015 -0.00453
F13 0.00008 0.00046 -0.00207
F14 0.00151 -0.00276 0.00206
F15 -0.03732 0.08812 0.01590
F16 -0.00884 -0.01109 -0.00832
F17 0.00215 0.00110 -0.00101
F18 -0.00147 0.00960 0.00169
F19 0.00724 -0.00017 -0.00302
F20 0.00022 -0.00719 0.00514
F21 -0.00551 0.00946 -0.00735
F22 -0.00157 -0.01443 -0.00278
F23 0.00050 -0.00339 -0.00343
F24 -0.00074 -0.00575 0.00392
F25 -0.00013 0.00140 0.00016
F26 0.00684 -0.00174 -0.00018
F27 -0.00406 -0.00286 0.00092
F28 0.00097 0.00197 0.00266
F29 0.00267 0.00210 0.00082
F30 0.00678 -0.00052 -0.01237
F31 -0.00102 0.00262 -0.00809
F32 -0.00050 -0.00815 0.00101
F33 0.00191 -0.00044 -0.00113
F34 0.00086 -0.00143 -0.01237
F35 0.00975 -0.00115 -0.00109
F36 0.01049 -0.00401 0.00584
F37 -0.00127 -0.00013 -0.00011
F38 -0.00013 -0.00034 0.00212
Ge1 0.00897 0.00704 -0.00360
Ge2 0.00049 -0.00345 -0.00343
Ge3 -0.00711 0.00001 -0.00936
Ge4 0.00602 0.00636 0.00046
Ge5 -0.00207 -0.00084 0.01046
Ge6 -0.00056 0.00065 -0.00133
La1 0.00421 0.00332 -0.00187
La2 0.00673 -0.02135 0.00670
Yb1 0.00129 0.00096 0.00540
Yb2 -0.00334 0.00212 0.00222
Yb3 0.00294 0.00010 -0.00375
Yb4 0.02209 -0.04492 -0.01219

F15 moved by 0.00459 -0.00042 0.01427
F1 0.00351 -0.00059 0.00065
F2 0.00342 0.00088 0.00508
F3 -0.00344 -0.00342 -0.00341
F4 -0.00499 -0.00117 0.00652
F5 0.00884 0.00987 0.00024
F6 0.00031 -0.00039 0.00411
F7 -0.00798 -0.00100 -0.00245
F8 -0.00009 -0.00077 0.00115
F9 0.00446 -0.00203 0.01263
F10 -0.00153 0.00169 0.00126
F11 -0.00350 -0.00046 0.00569
F12 -0.00039 0.00058 -0.00587
F13 -0.00410 -0.00149 0.00268
F14 0.00235 -0.00262 0.00439
F15 -0.03094 0.00821 -0.10539
F16 0.00165 0.00284 -0.00160
F17 0.00203 0.00295 0.00211
F18 -0.00081 0.00829 0.00280
F19 0.00775 -0.00057 -0.00306
F20 0.00001 -0.00555 0.00006
F21 -0.00344 0.00705 0.03304
F22 -0.00094 -0.01272 -0.00302
F23 0.00023 -0.00153 -0.00368
F24 0.00009 0.00337 0.00148
F25 -0.00136 0.00173 0.00122
F26 -0.00202 -0.00012 -0.00251
F27 -0.00367 -0.00093 0.00223
F28 0.00075 0.00217 0.00525
F29 0.00151 0.00002 0.00222
F30 -0.00070 0.00730 -0.00910
F31 0.00019 0.00208 -0.00576
F32 -0.00017 -0.00796 0.00159
F33 0.00171 0.00018 -0.00038
F34 -0.00013 -0.00001 0.00106
F35 0.01034 -0.00057 -0.00236
F36 0.01630 -0.01435 0.00719
F37 -0.00143 0.00188 0.00119
F38 -0.00107 -0.00006 0.00531
Ge1 -0.00129 -0.00151 0.00608
Ge2 -0.00092 -0.00150 -0.00571
Ge3 -0.00991 0.00293 -0.01326
Ge4 -0.00167 0.00082 0.00284
Ge5 0.00469 -0.00517 -0.00085
Ge6 -0.00028 -0.00019 -0.00447
La1 0.00595 0.00581 -0.00225
La2 0.02870 -0.02703 0.04139
Yb1 0.00189 -0.00030 -0.00707
Yb2 -0.00625 -0.00208 -0.00394
Yb3 0.00341 -0.00047 -0.00700
Yb4 -0.01703 0.02588 0.03165

F15 moved by -0.00459 0.00042 -0.01427
F1 -0.00126 -0.00579 0.00759
F2 -0.00296 -0.00357 -0.00445
F3 0.00109 -0.00378 0.00128
F4 0.00123 0.00319 -0.00346
F5 -0.00895 -0.00098 0.00378
F6 0.00316 -0.00114 -0.00270
F7 0.00236 0.00289 0.00237
F8 0.00007 0.00069 -0.00129
F9 0.00207 -0.00170 0.00662
F10 -0.00319 0.00159 -0.00185
F11 -0.00246 0.00039 0.00083
F12 -0.00026 0.00086 -0.00576
F13 0.00478 -0.00539 -0.00727
F14 0.00051 -0.00251 -0.00077
F15 0.02810 -0.00516 0.11070
F16 0.00120 -0.00465 -0.00026
F17 0.00345 -0.00036 -0.00117
F18 -0.00236 0.00652 -0.00053
F19 0.00315 0.00014 -0.00466
F20 0.00189 -0.00609 0.00813
F21 0.00323 -0.00996 -0.03166
F22 -0.00061 -0.00071 -0.00075
F23 0.00056 -0.00049 -0.00385
F24 -0.00020 0.00361 0.00505
F25 -0.00106 0.00079 0.00092
F26 -0.00222 0.00007 0.00071
F27 -0.00358 -0.00178 0.00059
F28 0.00109 0.00279 -0.00068
F29 0.00331 0.00114 -0.00047
F30 0.00362 0.00216 0.00085
F31 -0.00101 0.00220 -0.00725
F32 -0.00039 -0.00352 -0.00124
F33 0.00184 0.00026 -0.00168
F34 0.00081 -0.00095 0.00216
F35 -0.00083 0.00130 0.00146
F36 -0.01886 0.01580 -0.02148
F37 -0.00073 0.00209 0.00067
F38 0.00058 -0.00104 -0.00060
Ge1 0.00169 0.00166 -0.00910
Ge2 0.00148 -0.00024 0.00325
Ge3 0.00038 -0.00208 0.01062
Ge4 0.00103 0.00422 -0.00743
Ge5 -0.00325 0.00715 0.00531
Ge6 0.00063 -0.00107 0.00246
La1 -0.00149 -0.00405 0.00674
La2 -0.02782 0.02514 -0.03987
Yb1 -0.00319 0.00594 0.01042
Yb2 -0.00263 0.00164 0.00368
Yb3 -0.00093 -0.00204 0.00336
Yb4 0.01691 -0.02519 -0.03932

F16 moved by 0.01500 -0.00001 0.00002
F1 0.00136 -0.00384 0.00651
F2 0.00025 -0.00259 0.00048
F3 0.00224 0.00425 -0.00135
F4 -0.00386 0.00194 0.00236
F5 0.00946 -0.02053 -0.00395
F6 0.00332 -0.00107 -0.00159
F7 -0.00749 -0.00072 -0.00017
F8 -0.00051 -0.00164 0.00047
F9 0.00299 -0.00175 0.00875
F10 -0.00540 0.00208 -0.00066
F11 -0.00457 -0.00007 0.00444
F12 -0.00004 -0.00011 -0.00823
F13 -0.00015 -0.00404 -0.00254
F14 0.00099 -0.00257 0.00169
F15 -0.00702 0.01265 0.00602
F16 -0.26788 0.00535 0.01976
F17 0.00185 0.00140 0.00063
F18 -0.00123 0.00754 0.00173
F19 0.00868 -0.00094 -0.00490
F20 0.01799 -0.00041 -0.03556
F21 -0.00269 0.01357 -0.00989
F22 0.02037 0.01713 0.00233
F23 -0.00179 -0.00030 -0.00214
F24 0.01427 -0.01401 0.00790
F25 -0.00020 0.00111 0.00099
F26 0.01874 -0.00470 -0.00220
F27 -0.00524 -0.00220 -0.00044
F28 0.00054 0.00259 0.00333
F29 0.00324 0.00147 -0.00022
F30 0.00110 0.00575 -0.00461
F31 0.02032 -0.01099 0.01827
F32 0.00008 -0.00618 0.00074
F33 0.00384 0.00000 -0.00140
F34 0.00499 0.00007 -0.00731
F35 0.01065 -0.00149 -0.00071
F36 0.00142 0.00060 -0.00031
F37 -0.00083 0.00294 0.00022
F38 0.00008 -0.00055 0.00180
Ge1 -0.00342 0.00916 -0.00163
Ge2 0.00160 0.00409 -0.00518
Ge3 -0.00837 0.00080 -0.00560
Ge4 0.14421 -0.00934 -0.00641
Ge5 0.00088 0.00001 0.00354
Ge6 -0.00239 -0.00049 -0.00246
La1 0.00814 0.00213 0.00940
La2 0.01297 -0.00724 -0.00002
Yb1 0.00129 0.00126 0.01164
Yb2 -0.00422 -0.00031 -0.00280
Yb3 0.00247 -0.00056 0.00106
Yb4 0.00695 0.00079 -0.00176

F16 moved by -0.01500 0.00001 -0.00002
F1 0.00093 -0.00253 0.00164
F2 0.00018 -0.00012 0.00013
F3 -0.00477 -0.01182 -0.00070
F4 0.00012 0.00010 0.00065
F5 -0.00967 0.02894 0.00791
F6 0.00016 -0.00047 0.00301
F7 0.00203 0.00247 0.00015
F8 0.00050 0.00156 -0.00060
F9 0.00353 -0.00198 0.01051
F10 0.00065 0.00120 0.00005
F11 -0.00138 0.00000 0.00208
F12 -0.00057 0.00154 -0.00332
F13 0.00072 -0.00282 -0.00197
F14 0.00186 -0.00256 0.00192
F15 0.00553 -0.01087 0.00083
F16 0.25427 -0.00375 -0.01954
F17 0.00362 0.00122 0.00034
F18 -0.00193 0.00726 0.00052
F19 0.00221 0.00051 -0.00282
F20 -0.01599 -0.01105 0.04290
F21 0.00270 -0.01661 0.01002
F22 -0.02146 -0.02975 -0.00592
F23 0.00260 -0.00173 -0.00538
F24 -0.01479 0.02164 -0.00154
F25 -0.00224 0.00141 0.00114
F26 -0.02337 0.00473 0.00044
F27 -0.00196 -0.00052 0.00319
F28 0.00130 0.00236 0.00126
F29 0.00160 -0.00031 0.00197
F30 0.00182 0.00369 -0.00364
F31 -0.02085 0.01495 -0.03061
F32 -0.00063 -0.00530 -0.00040
F33 -0.00028 0.00045 -0.00066
F34 -0.00438 -0.00102 0.01070
F35 -0.00131 0.00226 -0.00017
F36 -0.00360 0.00042 -0.01407
F37 -0.00133 0.00103 0.00163
F38 -0.00057 -0.00054 0.00292
Ge1 0.00373 -0.00896 -0.00138
Ge2 -0.00101 -0.00579 0.00272
Ge3 -0.00115 0.00006 0.00304
Ge4 -0.12513 0.01207 0.00050
Ge5 0.00061 0.00192 0.00094
Ge6 0.00275 -0.00080 0.00044
La1 -0.00364 -0.00034 -0.00496
La2 -0.01375 0.00735 0.00004
Yb1 -0.00279 0.00445 -0.00836
Yb2 -0.00472 -0.00009 0.00257
Yb3 -0.00008 -0.00191 -0.00473
Yb4 -0.01008 -0.00197 -0.00539

F16 moved by 0.00271 0.01475 0.00001
F1 0.00093 -0.00248 0.00379
F2 0.00005 -0.00110 0.00002
F3 -0.00024 0.00069 -0.00095
F4 -0.00195 0.00270 0.00171
F5 -0.01284 0.01364 0.00610
F6 0.00241 -0.00103 -0.00035
F7 -0.00493 0.01007 -0.00085
F8 0.00002 0.00049 -0.00003
F9 0.00313 -0.00201 0.00930
F10 -0.00329 0.00183 -0.00085
F11 -0.00349 -0.00024 0.00354
F12 -0.00078 0.00137 -0.00560
F13 0.00015 -0.00340 -0.00183
F14 0.00142 -0.00245 0.00192
F15 0.00118 0.01261 0.00694
F16 -0.04017 -0.08478 0.01078
F17 0.00269 0.00160 0.00053
F18 -0.00145 0.00767 0.00131
F19 0.00657 -0.00070 -0.00412
F20 0.00993 -0.01031 -0.01217
F21 0.00779 0.01680 -0.01492
F22 0.01936 0.00769 0.00143
F23 -0.00016 -0.00083 -0.00446
F24 -0.00488 0.00265 0.00211
F25 -0.00118 0.00144 0.00107
F26 0.00419 -0.00351 -0.00107
F27 -0.00457 -0.00237 0.00288
F28 0.00086 0.00253 0.00259
F29 0.00291 0.00168 0.00012
F30 0.00147 0.00569 -0.00421
F31 -0.00292 -0.00315 -0.00672
F32 -0.00031 -0.00628 0.00025
F33 0.00213 0.00016 -0.00098
F34 0.00136 -0.00178 -0.00123
F35 0.00516 0.00159 -0.00064
F36 -0.00018 0.00009 -0.00449
F37 -0.00098 0.00239 0.00071
F38 -0.00025 -0.00034 0.00236
Ge1 0.00390 -0.00513 -0.00122
Ge2 0.00084 -0.00076 -0.00110
Ge3 -0.00589 0.00117 -0.00290
Ge4 -0.00293 0.03181 0.00049
Ge5 0.00076 -0.00055 0.00226
Ge6 -0.00056 -0.00102 -0.00186
La1 0.00356 0.00323 0.00516
La2 0.00106 -0.01651 0.00205
Yb1 -0.00061 0.00556 0.00673
Yb2 -0.00406 -0.00110 0.00001
Yb3 0.00179 -0.00314 -0.00301
Yb4 0.01302 0.01777 -0.00062

F16 moved by -0.00271 -0.01475 -0.00001
F1 0.00133 -0.00389 0.00437
F2 0.00039 -0.00159 0.00060
F3 -0.00225 -0.00802 -0.00112
F4 -0.00178 -0.00066 0.00132
F5 0.01292 -0.00488 -0.00211
F6 0.00106 -0.00051 0.00177
F7 -0.00069 -0.00787 0.00078
F8 -0.00003 -0.00055 -0.00011
F9 0.00340 -0.00171 0.00997
F10 -0.00143 0.00144 0.00024
F11 -0.00246 0.00017 0.00297
F12 0.00013 0.00007 -0.00598
F13 0.00042 -0.00346 -0.00269
F14 0.00143 -0.00268 0.00170
F15 -0.00297 -0.01116 -0.00025
F16 0.04528 0.08358 -0.01279
F17 0.00277 0.00101 0.00044
F18 -0.00171 0.00714 0.00095
F19 0.00432 0.00027 -0.00360
F20 -0.00813 -0.00148 0.02042
F21 -0.00838 -0.02046 0.01564
F22 -0.02039 -0.02073 -0.00507
F23 0.00096 -0.00120 -0.00308
F24 0.00477 0.00443 0.00444
F25 -0.00125 0.00109 0.00106
F26 -0.00869 0.00349 -0.00069
F27 -0.00267 -0.00035 -0.00006
F28 0.00099 0.00242 0.00199
F29 0.00191 -0.00052 0.00164
F30 0.00147 0.00374 -0.00407
F31 0.00191 0.00752 -0.00641
F32 -0.00025 -0.00522 0.00010
F33 0.00142 0.00029 -0.00107
F34 -0.00070 0.00086 0.00442
F35 0.00423 -0.00085 -0.00025
F36 -0.00200 0.00093 -0.00982
F37 -0.00119 0.00157 0.00114
F38 -0.00024 -0.00076 0.00237
Ge1 -0.00334 0.00535 -0.00176
Ge2 -0.00027 -0.00100 -0.00132
Ge3 -0.00365 -0.00031 0.00028
Ge4 0.00145 -0.02664 -0.00508
Ge5 0.00071 0.00250 0.00223
Ge6 0.00093 -0.00026 -0.00015
La1 0.00091 -0.00145 -0.00070
La2 -0.00203 0.01666 -0.00203
Yb1 -0.00079 0.00010 -0.00345
Yb2 -0.00482 0.00067 -0.00023
Yb3 0.00065 0.00064 -0.00071
Yb4 -0.01368 -0.01779 -0.00628

F16 moved by 0.00459 -0.00042 0.01427
F1 0.00132 -0.00349 0.00448
F2 0.00005 -0.00245 -0.00033
F3 -0.00003 -0.00065 -0.00187
F4 -0.00207 0.00159 0.00124
F5 -0.00172 0.00352 -0.00344
F6 0.00114 -0.00043 0.00281
F7 -0.00422 -0.00036 -0.00147
F8 -0.00039 -0.00140 0.00071
F9 0.00367 -0.00200 0.01142
F10 -0.00312 0.00149 0.00017
F11 -0.00296 0.00020 0.00455
F12 -0.00063 0.00085 -0.00811
F13 0.00010 -0.00268 -0.00175
F14 0.00189 -0.00245 0.00331
F15 -0.00112 0.01109 0.00313
F16 -0.05994 0.01097 -0.05850
F17 0.00261 0.00125 0.00106
F18 -0.00152 0.00770 0.00192
F19 0.00524 0.00003 -0.00301
F20 -0.01853 -0.00927 0.01537
F21 -0.00711 -0.01128 0.00095
F22 0.00972 0.00395 -0.00455
F23 0.00065 -0.00223 -0.00150
F24 0.00772 -0.00501 0.00306
F25 -0.00110 0.00123 0.00141
F26 0.00436 -0.00146 -0.00337
F27 -0.00538 -0.00003 0.00544
F28 0.00084 0.00205 0.00473
F29 0.00225 0.00051 0.00099
F30 0.00122 0.00464 -0.00452
F31 0.02413 -0.00960 0.01073
F32 -0.00016 -0.00596 0.00096
F33 0.00225 0.00024 -0.00071
F34 0.00018 -0.00083 -0.00185
F35 0.00695 -0.00028 -0.00118
F36 0.00033 0.00073 -0.00439
F37 -0.00130 0.00142 0.00150
F38 -0.00045 -0.00057 0.00375
Ge1 -0.00072 0.00382 0.00240
Ge2 0.00031 0.00345 -0.00454
Ge3 -0.00557 0.00037 -0.00636
Ge4 0.02927 0.00092 0.02735
Ge5 0.00111 0.00092 0.00011
Ge6 -0.00093 -0.00063 -0.00351
La1 0.00326 0.00001 -0.00545
La2 0.00309 -0.00324 0.00698
Yb1 0.00315 0.00398 -0.00115
Yb2 -0.00521 0.00069 -0.00375
Yb3 0.00256 -0.00344 -0.00335
Yb4 0.00481 0.00205 0.00807

F16 moved by -0.00459 0.00042 -0.01427
F1 0.00094 -0.00288 0.00369
F2 0.00037 -0.00027 0.00093
F3 -0.00247 -0.00672 -0.00021
F4 -0.00165 0.00047 0.00176
F5 0.00137 0.00548 0.00758
F6 0.00234 -0.00110 -0.00141
F7 -0.00131 0.00221 0.00145
F8 0.00037 0.00132 -0.00084
F9 0.00286 -0.00173 0.00784
F10 -0.00164 0.00178 -0.00079
F11 -0.00299 -0.00027 0.00196
F12 0.00000 0.00059 -0.00347
F13 0.00047 -0.00419 -0.00276
F14 0.00095 -0.00267 0.00030
F15 -0.00055 -0.00947 0.00375
F16 0.06234 -0.01263 0.05659
F17 0.00285 0.00136 -0.00009
F18 -0.00164 0.00710 0.00035
F19 0.00565 -0.00046 -0.00470
F20 0.02077 -0.00229 -0.00717
F21 0.00679 0.00818 -0.00091
F22 -0.01124 -0.01717 0.00072
F23 0.00015 0.00025 -0.00607
F24 -0.00797 0.01227 0.00352
F25 -0.00133 0.00129 0.00072
F26 -0.00880 0.00142 0.00160
F27 -0.00189 -0.00266 -0.00252
F28 0.00101 0.00290 -0.00017
F29 0.00259 0.00067 0.00076
F30 0.00172 0.00480 -0.00373
F31 -0.02421 0.01352 -0.02324
F32 -0.00040 -0.00554 -0.00062
F33 0.00130 0.00020 -0.00135
F34 0.00051 -0.00010 0.00501
F35 0.00242 0.00103 0.00029
F36 -0.00253 0.00028 -0.00992
F37 -0.00086 0.00255 0.00036
F38 -0.00004 -0.00053 0.00097
Ge1 0.00118 -0.00366 -0.00541
Ge2 0.00028 -0.00514 0.00207
Ge3 -0.00395 0.00050 0.00375
Ge4 -0.02970 0.00408 -0.03248
Ge5 0.00036 0.00102 0.00436
Ge6 0.00128 -0.00066 0.00150
La1 0.00117 0.00179 0.00996
La2 -0.00399 0.00340 -0.00695
Yb1 -0.00451 0.00175 0.00448
Yb2 -0.00367 -0.00114 0.00352
Yb3 -0.00013 0.00089 -0.00035
Yb4 -0.00459 -0.00187 -0.01473

F17 moved by 0.01500 -0.00001 0.00002
F1 0.00503 -0.00270 -0.00579
F2 0.00088 -0.00136 0.00182
F3 -0.00134 -0.00430 -0.00202
F4 -0.00126 0.00081 0.00218
F5 0.00018 0.00515 0.00305
F6 0.00179 -0.00039 -0.00070
F7 -0.00517 0.00085 -0.00085
F8 -0.00229 -0.00086 0.00683
F9 0.00517 -0.00305 0.01175
F10 -0.00230 0.00112 0.00031
F11 -0.00655 -0.00065 0.00349
F12 -0.00049 0.00067 -0.00632
F13 0.02160 0.03104 0.00625
F14 0.00912 -0.00369 0.01033
F15 -0.00313 0.00188 0.00342
F16 0.00059 -0.00079 -0.00076
F17 -0.29556 -0.00098 -0.03489
F18 0.01105 -0.01025 0.00226
F19 0.01099 -0.00158 -0.00481
F20 0.00064 -0.00633 0.00509
F21 -0.00053 -0.00097 0.00016
F22 -0.00070 -0.00731 -0.00107
F23 -0.00459 0.01494 -0.00805
F24 0.00022 0.00415 0.00226
F25 0.01843 -0.00217 0.00078
F26 -0.00113 -0.00022 -0.00086
F27 -0.00317 -0.00196 0.00159
F28 -0.00111 0.01070 0.01068
F29 0.00306 0.00184 -0.00097
F30 0.01452 -0.00026 0.02631
F31 -0.00024 0.00196 -0.00559
F32 0.00393 0.00247 -0.00005
F33 -0.00160 -0.00038 -0.00247
F34 0.00018 -0.00031 0.00133
F35 0.00799 0.00018 -0.00071
F36 -0.00132 0.00009 -0.00934
F37 0.01204 -0.02683 -0.00165
F38 0.02604 0.00000 -0.02286
Ge1 -0.00119 -0.00107 0.00637
Ge2 0.00200 0.00116 -0.00333
Ge3 -0.00907 0.00860 -0.00057
Ge4 -0.00072 0.00259 -0.00490
Ge5 0.16965 -0.00765 0.02174
Ge6 0.00392 -0.00191 -0.00589
La1 0.01520 -0.00792 0.00233
La2 0.00125 -0.00167 -0.00793
Yb1 -0.00304 0.00219 0.00173
Yb2 0.00533 0.00256 -0.00203
Yb3 -0.00558 0.00301 0.00371
Yb4 0.00127 -0.00040 -0.00136

F17 moved by -0.01500 0.00001 -0.00002
F1 -0.00283 -0.00365 0.01418
F2 -0.00044 -0.00135 -0.00119
F3 -0.00112 -0.00301 -0.00004
F4 -0.00245 0.00125 0.00081
F5 -0.00040 0.00365 0.00105
F6 0.00167 -0.00114 0.00211
F7 -0.00035 0.00102 0.00082
F8 0.00236 0.00079 -0.00685
F9 0.00134 -0.00068 0.00746
F10 -0.00241 0.00215 -0.00092
F11 0.00068 0.00054 0.00301
F12 -0.00016 0.00078 -0.00528
F13 -0.02075 -0.03713 -0.01052
F14 -0.00639 -0.00138 -0.00694
F15 0.00145 -0.00013 0.00339
F16 0.00236 -0.00102 -0.00107
F17 0.28308 0.00591 0.03260
F18 -0.01453 0.02558 -0.00003
F19 -0.00014 0.00116 -0.00289
F20 0.00126 -0.00528 0.00306
F21 0.00027 -0.00207 -0.00006
F22 -0.00086 -0.00596 -0.00268
F23 0.00564 -0.01700 0.00058
F24 -0.00031 0.00292 0.00431
F25 -0.02115 0.00475 0.00138
F26 -0.00324 0.00017 -0.00090
F27 -0.00408 -0.00077 0.00123
F28 0.00309 -0.00575 -0.00615
F29 0.00176 -0.00065 0.00271
F30 -0.01164 0.00958 -0.03411
F31 -0.00058 0.00230 -0.00737
F32 -0.00455 -0.01429 0.00041
F33 0.00513 0.00083 0.00043
F34 0.00048 -0.00062 0.00183
F35 0.00136 0.00057 -0.00017
F36 -0.00082 0.00091 -0.00489
F37 -0.01409 0.03026 0.00344
F38 -0.02604 -0.00099 0.02690
Ge1 0.00164 0.00128 -0.00947
Ge2 -0.00145 -0.00283 0.00083
Ge3 -0.00060 -0.00771 -0.00208
Ge4 0.00006 0.00237 0.00025
Ge5 -0.14658 0.00818 -0.01407
Ge6 -0.00360 0.00058 0.00383
La1 -0.01067 0.00966 0.00222
La2 -0.00209 0.00184 0.00803
Yb1 0.00169 0.00352 0.00163
Yb2 -0.01825 -0.00433 0.00181
Yb3 0.00810 -0.00551 -0.00731
Yb4 -0.00082 0.00071 -0.00536

F17 moved by 0.00271 0.01475 0.00001
F1 0.00220 -0.00413 0.00178
F2 0.00015 -0.00185 0.00016
F3 -0.00140 -0.00414 -0.00120
F4 -0.00163 0.00084 0.00172
F5 0.00004 0.00490 0.00262
F6 0.00169 0.00025 0.00068
F7 -0.00327 0.00064 -0.00030
F8 -0.00087 -0.00324 -0.00042
F9 0.00319 -0.00119 0.00960
F10 -0.00261 0.00156 -0.00029
F11 -0.00404 0.00253 0.00332
F12 -0.00039 0.00059 -0.00587
F13 0.02713 0.02277 0.00639
F14 0.00435 -0.00389 0.00511
F15 -0.00134 0.00129 0.00519
F16 0.00141 -0.00060 -0.00096
F17 -0.05230 -0.07311 -0.00251
F18 -0.00688 0.00791 0.00038
F19 0.00626 0.00105 -0.00411
F20 0.00068 -0.00523 0.00361
F21 -0.00017 -0.00140 0.00030
F22 -0.00073 -0.00669 -0.00175
F23 0.00466 0.01484 -0.00973
F24 0.00012 0.00380 0.00279
F25 0.00463 -0.00158 0.00089
F26 -0.00217 0.00015 -0.00088
F27 -0.00353 -0.00130 0.00154
F28 0.00419 0.01160 0.01285
F29 0.00269 0.00077 0.00036
F30 -0.00040 -0.00088 -0.00396
F31 -0.00041 0.00237 -0.00646
F32 0.00042 -0.00189 0.00026
F33 0.00064 -0.00020 -0.00093
F34 0.00022 -0.00022 0.00173
F35 0.00530 0.00019 -0.00062
F36 -0.00117 0.00139 -0.00706
F37 -0.01565 0.01175 0.00200
F38 0.00936 -0.00504 -0.00650
Ge1 -0.00005 0.00076 0.00048
Ge2 0.00105 -0.00023 -0.00009
Ge3 -0.00345 -0.00498 -0.00151
Ge4 -0.00036 0.00120 -0.00239
Ge5 0.00956 0.02810 0.00259
Ge6 0.00128 0.00124 -0.00521
La1 0.00436 -0.01785 0.00276
La2 -0.00059 0.00146 -0.00171
Yb1 -0.00087 0.00182 0.00171
Yb2 0.00842 0.01421 -0.00174
Yb3 -0.00059 0.00099 -0.00065
Yb4 0.00089 -0.00135 -0.00397

F17 moved by -0.00271 -0.01475 -0.00001
F1 0.00005 -0.00222 0.00644
F2 0.00028 -0.00087 0.00044
F3 -0.00108 -0.00319 -0.00087
F4 -0.00210 0.00121 0.00128
F5 -0.00026 0.00390 0.00148
F6 0.00180 -0.00179 0.00071
F7 -0.00228 0.00123 0.00027
F8 0.00087 0.00317 0.00037
F9 0.00333 -0.00254 0.00965
F10 -0.00213 0.00172 -0.00032
F11 -0.00194 -0.00257 0.00320
F12 -0.00025 0.00085 -0.00572
F13 -0.02571 -0.02906 -0.01059
F14 -0.00155 -0.00121 -0.00154
F15 -0.00035 0.00048 0.00169
F16 0.00154 -0.00120 -0.00087
F17 0.05904 0.07606 0.00342
F18 0.00369 0.00687 0.00189
F19 0.00466 -0.00148 -0.00361
F20 0.00123 -0.00638 0.00456
F21 -0.00008 -0.00165 -0.00019
F22 -0.00083 -0.00658 -0.00200
F23 -0.00409 -0.01734 0.00249
F24 -0.00022 0.00330 0.00377
F25 -0.00719 0.00411 0.00124
F26 -0.00219 -0.00020 -0.00089
F27 -0.00372 -0.00141 0.00129
F28 -0.00249 -0.00691 -0.00861
F29 0.00214 0.00039 0.00140
F30 0.00315 0.01037 -0.00456
F31 -0.00042 0.00190 -0.00651
F32 -0.00099 -0.00964 0.00010
F33 0.00293 0.00065 -0.00112
F34 0.00045 -0.00071 0.00144
F35 0.00407 0.00055 -0.00027
F36 -0.00100 -0.00038 -0.00719
F37 0.01383 -0.00779 -0.00018
F38 -0.00995 0.00386 0.01126
Ge1 0.00053 -0.00058 -0.00349
Ge2 -0.00046 -0.00147 -0.00236
Ge3 -0.00606 0.00587 -0.00113
Ge4 -0.00031 0.00375 -0.00226
Ge5 -0.00887 -0.02622 0.00174
Ge6 -0.00095 -0.00256 0.00322
La1 0.00002 0.01962 0.00180
La2 -0.00028 -0.00124 0.00182
Yb1 -0.00049 0.00389 0.00166
Yb2 -0.01802 -0.01469 0.00147
Yb3 0.00307 -0.00353 -0.00304
Yb4 -0.00041 0.00163 -0.00282

F17 moved by 0.00459 -0.00042 0.01427
F1 0.00040 -0.00361 0.00210
F2 0.00126 -0.00097 0.00337
F3 -0.00137 -0.00353 -0.00070
F4 -0.00248 0.00035 0.00375
F5 0.00026 0.00524 0.00295
F6 0.00169 -0.00073 -0.00084
F7 -0.00425 0.00087 0.00060
F8 0.00157 -0.00098 0.01623
F9 0.00384 -0.00229 0.00971
F10 -0.00136 0.00104 0.00021
F11 -0.00407 -0.00066 0.00233
F12 -0.00027 0.00050 -0.00402
F13 0.01345 0.01489 -0.00355
F14 0.00376 -0.00269 0.00347
F15 -0.00205 0.00273 0.00523
F16 0.00134 -0.00086 -0.00034
F17 -0.11933 0.00550 -0.07474
F18 0.00385 0.00027 -0.00051
F19 0.00782 -0.00068 -0.00474
F20 0.00085 -0.00654 0.00445
F21 -0.00049 -0.00089 0.00159
F22 -0.00065 -0.00751 -0.00075
F23 -0.00447 -0.00339 -0.00584
F24 -0.00005 0.00332 0.00336
F25 0.00676 0.00009 -0.00110
F26 -0.00185 -0.00011 -0.00053
F27 -0.00356 -0.00107 0.00185
F28 0.00301 0.01172 0.00780
F29 0.00225 0.00033 0.00118
F30 0.02566 -0.00174 0.02658
F31 -0.00008 0.00155 -0.00442
F32 0.00104 -0.00277 -0.00047
F33 -0.00004 0.00057 -0.00092
F34 0.00010 -0.00023 0.00291
F35 0.00642 0.00027 0.00045
F36 -0.00155 0.00045 -0.00884
F37 0.00138 -0.00474 -0.00520
F38 -0.00849 -0.00127 0.00162
Ge1 0.00050 0.00019 -0.00292
Ge2 0.00028 0.00290 -0.00555
Ge3 -0.00638 0.00376 0.00222
Ge4 -0.00088 0.00299 -0.00596
Ge5 0.07131 -0.00399 0.03811
Ge6 0.00086 -0.00434 -0.00632
La1 0.00597 -0.00256 0.00793
La2 -0.00051 -0.00169 -0.01106
Yb1 -0.00131 0.00294 0.00026
Yb2 -0.00294 -0.00053 0.00844
Yb3 0.00126 -0.00110 -0.00433
Yb4 0.00152 -0.00108 -0.00508

F17 moved by -0.00459 0.00042 -0.01427
F1 0.00187 -0.00276 0.00606
F2 -0.00083 -0.00173 -0.00278
F3 -0.00110 -0.00379 -0.00138
F4 -0.00127 0.00170 -0.00072
F5 -0.00048 0.00358 0.00114
F6 0.00179 -0.00081 0.00226
F7 -0.00133 0.00100 -0.00064
F8 -0.00168 0.00093 -0.01707
F9 0.00268 -0.00144 0.00955
F10 -0.00340 0.00224 -0.00082
F11 -0.00188 0.00058 0.00420
F12 -0.00037 0.00094 -0.00757
F13 -0.01278 -0.02157 -0.00109
F14 -0.00094 -0.00244 0.00015
F15 0.00035 -0.00094 0.00163
F16 0.00161 -0.00095 -0.00150
F17 0.12127 -0.00269 0.07620
F18 -0.00705 0.01460 0.00283
F19 0.00308 0.00025 -0.00298
F20 0.00104 -0.00509 0.00369
F21 0.00022 -0.00213 -0.00148
F22 -0.00090 -0.00578 -0.00299
F23 0.00530 0.00143 -0.00174
F24 -0.00004 0.00378 0.00319
F25 -0.00924 0.00244 0.00320
F26 -0.00250 0.00007 -0.00124
F27 -0.00368 -0.00163 0.00098
F28 -0.00122 -0.00697 -0.00327
F29 0.00258 0.00083 0.00059
F30 -0.02180 0.01085 -0.03379
F31 -0.00074 0.00272 -0.00855
F32 -0.00161 -0.00877 0.00082
F33 0.00363 -0.00013 -0.00113
F34 0.00057 -0.00071 0.00025
F35 0.00299 0.00047 -0.00133
F36 -0.00062 0.00056 -0.00544
F37 -0.00368 0.00885 0.00699
F38 0.00793 0.00019 0.00323
Ge1 -0.00004 0.00000 -0.00005
Ge2 0.00029 -0.00468 0.00312
Ge3 -0.00317 -0.00291 -0.00488
Ge4 0.00022 0.00198 0.00134
Ge5 -0.06686 0.00580 -0.03432
Ge6 -0.00053 0.00312 0.00433
La1 -0.00151 0.00432 -0.00341
La2 -0.00032 0.00185 0.01103
Yb1 -0.00004 0.00277 0.00302
Yb2 -0.00598 0.00017 -0.00864
Yb3 0.00120 -0.00146 0.00057
Yb4 -0.00106 0.00135 -0.00157

F18 moved by 0.01500 -0.00001 0.00002
F1 -0.00005 -0.00293 0.00369
F2 -0.00017 -0.00177 -0.00047
F3 -0.00138 -0.00384 -0.00103
F4 -0.00215 0.00094 0.00183
F5 0.00011 0.00445 0.00169
F6 0.00289 -0.00118 0.00075
F7 -0.00288 0.00092 0.00000
F8 0.00032 -0.00089 -0.00138
F9 0.00069 -0.00891 0.01419
F10 -0.00377 0.00188 -0.00012
F11 0.01851 0.02552 -0.00093
F12 -0.00022 0.00072 -0.00561
F13 0.00222 -0.00339 -0.00210
F14 0.00091 -0.00005 0.00303
F15 -0.00047 0.00072 0.00412
F16 0.00182 -0.00083 -0.00096
F17 0.01569 -0.00656 0.00190
F18 -0.07045 -0.00063 0.00539
F19 0.02007 -0.02189 -0.01268
F20 0.00160 -0.00608 0.00334
F21 -0.00010 -0.00150 0.00049
F22 -0.00080 -0.00670 -0.00203
F23 0.00025 -0.00014 -0.00393
F24 -0.00008 0.00394 0.00339
F25 0.00695 0.00725 -0.00117
F26 -0.00262 0.00003 -0.00103
F27 -0.00359 -0.00150 0.00186
F28 0.00082 0.00292 0.00178
F29 0.00283 0.00060 0.00122
F30 0.00281 0.00457 -0.00395
F31 -0.00053 0.00231 -0.00693
F32 -0.00226 -0.00600 0.00022
F33 0.00244 0.00015 -0.00099
F34 0.00050 -0.00051 0.00208
F35 0.00460 0.00041 -0.00060
F36 -0.00293 0.00592 -0.00018
F37 0.00057 0.00129 0.00096
F38 0.00130 -0.00041 0.00222
Ge1 0.00059 -0.00010 -0.00135
Ge2 0.00104 -0.00092 0.00105
Ge3 0.02306 0.00707 0.00073
Ge4 -0.00054 0.00252 -0.00094
Ge5 -0.01125 0.00111 0.00141
Ge6 0.00008 0.00007 -0.00022
La1 -0.00843 0.00159 0.00001
La2 -0.00077 0.00038 -0.00004
Yb1 -0.00152 0.00322 -0.00119
Yb2 0.00374 -0.00215 0.00142
Yb3 0.00015 -0.00151 -0.00333
Yb4 0.00043 -0.00012 -0.00562

F18 moved by -0.01500 0.00001 -0.00002
F1 0.00232 -0.00342 0.00447
F2 0.00060 -0.00094 0.00108
F3 -0.00109 -0.00348 -0.00105
F4 -0.00158 0.00111 0.00118
F5 -0.00033 0.00436 0.00241
F6 0.00060 -0.00036 0.00065
F7 -0.00268 0.00095 -0.00003
F8 -0.00033 0.00080 0.00123
F9 0.00594 0.00514 0.00512
F10 -0.00098 0.00140 -0.00048
F11 -0.02403 -0.02487 0.00729
F12 -0.00042 0.00072 -0.00599
F13 -0.00165 -0.00345 -0.00242
F14 0.00195 -0.00510 0.00058
F15 -0.00124 0.00107 0.00274
F16 0.00113 -0.00098 -0.00087
F17 -0.00991 0.00890 -0.00089
F18 0.06716 0.01563 -0.00303
F19 -0.00934 0.02196 0.00523
F20 0.00029 -0.00554 0.00482
F21 -0.00016 -0.00153 -0.00037
F22 -0.00075 -0.00658 -0.00171
F23 0.00053 -0.00187 -0.00360
F24 -0.00001 0.00315 0.00316
F25 -0.00955 -0.00492 0.00338
F26 -0.00173 -0.00008 -0.00074
F27 -0.00365 -0.00122 0.00098
F28 0.00102 0.00204 0.00280
F29 0.00201 0.00058 0.00053
F30 0.00012 0.00486 -0.00428
F31 -0.00030 0.00195 -0.00604
F32 0.00170 -0.00553 0.00013
F33 0.00111 0.00029 -0.00107
F34 0.00017 -0.00042 0.00107
F35 0.00480 0.00032 -0.00029
F36 0.00068 -0.00494 -0.01414
F37 -0.00273 0.00266 0.00088
F38 -0.00180 -0.00069 0.00248
Ge1 -0.00011 0.00030 -0.00163
Ge2 -0.00046 -0.00081 -0.00348
Ge3 -0.03285 -0.00743 -0.00361
Ge4 -0.00014 0.00244 -0.00370
Ge5 0.01274 0.00083 0.00307
Ge6 0.00028 -0.00134 -0.00178
La1 0.01292 0.00020 0.00451
La2 -0.00008 -0.00020 0.00006
Yb1 0.00012 0.00246 0.00447
Yb2 -0.01267 0.00215 -0.00172
Yb3 0.00228 -0.00099 -0.00035
Yb4 0.00004 0.00039 -0.00100

F18 moved by 0.00271 0.01475 0.00001
F1 0.00182 -0.00036 -0.00919
F2 -0.00022 -0.00265 -0.00060
F3 -0.00177 -0.00607 -0.00194
F4 -0.00225 0.00069 0.00263
F5 -0.00041 0.00335 0.00230
F6 0.00057 -0.00072 -0.00058
F7 -0.00398 0.00111 -0.00110
F8 -0.00170 -0.00063 0.00318
F9 -0.00860 0.02008 -0.01287
F10 -0.00135 -0.00036 -0.00085
F11 0.03728 0.02739 -0.00288
F12 -0.00016 0.00083 -0.00552
F13 0.00050 -0.00966 -0.00266
F14 0.00832 0.00412 0.01236
F15 0.00031 -0.00153 0.00404
F16 0.00168 -0.00066 -0.00065
F17 -0.01252 0.00372 -0.00090
F18 -0.02268 -0.28322 -0.01865
F19 -0.02253 0.01800 0.00615
F20 0.00001 -0.00478 0.00629
F21 0.00050 -0.00267 -0.00029
F22 -0.00072 -0.00547 -0.00146
F23 -0.00869 0.01128 -0.00783
F24 0.00031 0.00711 0.00304
F25 0.01480 0.00627 -0.00179
F26 -0.00319 0.00024 0.00014
F27 -0.00342 0.00198 0.00027
F28 -0.00182 0.00731 0.00543
F29 0.00225 -0.00176 0.00121
F30 0.00199 0.00490 -0.00704
F31 -0.00043 0.00220 -0.00624
F32 0.00618 0.01409 0.00068
F33 0.00101 0.00114 -0.00102
F34 -0.00039 0.00028 0.00182
F35 0.00591 0.00045 -0.00158
F36 0.00669 0.01222 0.01733
F37 -0.00051 0.00820 0.00157
F38 0.00008 -0.00103 0.00413
Ge1 -0.00019 -0.00206 0.00664
Ge2 0.00048 0.00399 -0.00057
Ge3 0.00365 0.15224 0.01788
Ge4 0.00066 0.00195 -0.00458
Ge5 -0.00108 0.00230 0.00277
Ge6 0.00158 -0.00312 -0.00374
La1 0.00451 -0.00917 -0.00070
La2 -0.00057 0.00241 0.00106
Yb1 0.00318 0.00594 0.00986
Yb2 -0.00166 0.01239 0.00294
Yb3 -0.00224 -0.00318 -0.00746
Yb4 -0.00114 0.00091 -0.01104

F18 moved by -0.00271 -0.01475 -0.00001
F1 0.00044 -0.00596 0.01756
F2 0.00066 -0.00004 0.00123
F3 -0.00070 -0.00123 -0.00012
F4 -0.00147 0.00138 0.00037
F5 0.00020 0.00546 0.00180
F6 0.00293 -0.00084 0.00196
F7 -0.00157 0.00076 0.00107
F8 0.00169 0.00062 -0.00330
F9 0.01480 -0.02341 0.03155
F10 -0.00342 0.00361 0.00030
F11 -0.04216 -0.02696 0.00915
F12 -0.00049 0.00061 -0.00608
F13 0.00007 0.00282 -0.00186
F14 -0.00564 -0.00934 -0.00903
F15 -0.00202 0.00332 0.00281
F16 0.00128 -0.00116 -0.00118
F17 0.01808 -0.00099 0.00187
F18 0.01861 0.28209 0.01732
F19 0.03305 -0.01848 -0.01367
F20 0.00191 -0.00685 0.00188
F21 -0.00076 -0.00037 0.00041
F22 -0.00083 -0.00781 -0.00229
F23 0.00975 -0.01353 0.00044
F24 -0.00041 -0.00003 0.00353
F25 -0.01759 -0.00380 0.00401
F26 -0.00116 -0.00030 -0.00191
F27 -0.00382 -0.00471 0.00255
F28 0.00374 -0.00239 -0.00099
F29 0.00258 0.00295 0.00054
F30 0.00093 0.00455 -0.00119
F31 -0.00039 0.00206 -0.00671
F32 -0.00689 -0.02588 -0.00032
F33 0.00255 -0.00069 -0.00104
F34 0.00106 -0.00122 0.00134
F35 0.00347 0.00030 0.00070
F36 -0.00877 -0.01120 -0.03123
F37 -0.00165 -0.00423 0.00028
F38 -0.00058 -0.00004 0.00057
Ge1 0.00067 0.00222 -0.00970
Ge2 0.00018 -0.00572 -0.00196
Ge3 -0.01255 -0.13107 -0.01718
Ge4 -0.00134 0.00305 -0.00007
Ge5 0.00264 -0.00045 0.00175
Ge6 -0.00125 0.00179 0.00180
La1 -0.00019 0.01114 0.00525
La2 -0.00029 -0.00227 -0.00104
Yb1 -0.00457 -0.00016 -0.00656
Yb2 -0.00716 -0.01763 -0.00281
Yb3 0.00474 0.00062 0.00385
Yb4 0.00163 -0.00061 0.00432

F18 moved by 0.00459 -0.00042 0.01427
F1 0.00016 -0.00790 0.01031
F2 0.00053 -0.00060 0.00208
F3 -0.00128 -0.00377 0.00000
F4 -0.00226 0.00089 0.00306
F5 -0.00020 0.00447 0.00254
F6 0.00312 -0.00129 -0.00062
F7 -0.00181 0.00085 0.00086
F8 -0.00098 0.00146 0.00126
F9 0.00733 -0.01983 0.01666
F10 -0.00408 0.00078 0.00297
F11 -0.00362 0.00148 -0.00380
F12 -0.00006 0.00059 -0.00400
F13 0.00073 -0.00349 -0.00286
F14 0.00239 0.00203 0.00263
F15 0.00033 0.00017 0.00492
F16 0.00215 -0.00082 -0.00034
F17 0.00824 -0.00210 -0.00111
F18 -0.01826 -0.00502 -0.04806
F19 -0.00048 0.00388 -0.00883
F20 0.00084 -0.00578 0.00401
F21 0.00033 -0.00153 0.00223
F22 -0.00082 -0.00658 -0.00139
F23 0.00053 -0.00037 -0.00453
F24 -0.00002 0.00369 0.00423
F25 -0.00178 0.00138 -0.00092
F26 -0.00334 0.00027 -0.00006
F27 -0.00347 -0.00197 0.00257
F28 0.00102 0.00255 0.00061
F29 0.00284 0.00088 0.00150
F30 0.00179 0.00465 -0.00423
F31 -0.00043 0.00163 -0.00488
F32 -0.00092 -0.00569 -0.00180
F33 0.00183 0.00029 -0.00099
F34 0.00063 -0.00054 0.00406
F35 0.00363 0.00047 0.00037
F36 0.00463 0.01626 0.00812
F37 -0.00061 0.00155 0.00026
F38 0.00068 -0.00027 0.00072
Ge1 0.00056 0.00091 -0.00747
Ge2 0.00374 -0.00069 -0.00437
Ge3 0.00553 0.02004 0.03198
Ge4 0.00024 0.00229 -0.00469
Ge5 -0.00249 0.00090 0.00519
Ge6 0.00047 -0.00224 -0.00121
La1 0.00082 0.00104 0.00606
La2 -0.00113 0.00049 -0.00351
Yb1 -0.00470 0.00417 -0.00476
Yb2 -0.00058 -0.00793 0.01123
Yb3 -0.00077 -0.00142 -0.00453
Yb4 -0.00096 -0.00029 -0.01149

F18 moved by -0.00459 0.00042 -0.01427
F1 0.00209 0.00140 -0.00198
F2 -0.00009 -0.00211 -0.00148
F3 -0.00119 -0.00355 -0.00207
F4 -0.00147 0.00116 -0.00004
F5 -0.00002 0.00434 0.00155
F6 0.00035 -0.00025 0.00205
F7 -0.00374 0.00102 -0.00089
F8 0.00098 -0.00156 -0.00140
F9 -0.00083 0.01651 0.00254
F10 -0.00064 0.00253 -0.00367
F11 -0.00256 -0.00176 0.01033
F12 -0.00058 0.00085 -0.00759
F13 -0.00016 -0.00335 -0.00166
F14 0.00044 -0.00724 0.00097
F15 -0.00203 0.00161 0.00194
F16 0.00081 -0.00099 -0.00150
F17 -0.00278 0.00469 0.00204
F18 0.01527 0.02011 0.05091
F19 0.01153 -0.00449 0.00100
F20 0.00106 -0.00585 0.00411
F21 -0.00060 -0.00150 -0.00212
F22 -0.00073 -0.00671 -0.00236
F23 0.00026 -0.00165 -0.00302
F24 -0.00007 0.00340 0.00233
F25 -0.00060 0.00117 0.00305
F26 -0.00103 -0.00031 -0.00171
F27 -0.00377 -0.00074 0.00026
F28 0.00081 0.00239 0.00400
F29 0.00199 0.00029 0.00025
F30 0.00115 0.00479 -0.00404
F31 -0.00039 0.00264 -0.00809
F32 0.00036 -0.00584 0.00215
F33 0.00172 0.00015 -0.00107
F34 0.00004 -0.00038 -0.00090
F35 0.00575 0.00027 -0.00125
F36 -0.00666 -0.01477 -0.02204
F37 -0.00155 0.00240 0.00160
F38 -0.00118 -0.00083 0.00402
Ge1 -0.00008 -0.00071 0.00445
Ge2 -0.00322 -0.00104 0.00193
Ge3 -0.01525 -0.02007 -0.03518
Ge4 -0.00091 0.00267 0.00008
Ge5 0.00397 0.00105 -0.00072
Ge6 -0.00011 0.00097 -0.00081
La1 0.00367 0.00079 -0.00153
La2 0.00027 -0.00030 0.00355
Yb1 0.00336 0.00148 0.00806
Yb2 -0.00834 0.00785 -0.01163
Yb3 0.00322 -0.00107 0.00084
Yb4 0.00142 0.00056 0.00479

F19 moved by 0.01500 -0.00001 0.00002
F1 0.00117 -0.00402 0.00547
F2 0.00010 -0.00154 -0.00018
F3 -0.00154 -0.00440 -0.00064
F4 -0.00166 0.00097 0.00102
F5 0.00038 0.00574 -0.00001
F6 -0.00177 0.00004 0.01144
F7 -0.00167 0.00066 -0.00002
F8 0.00040 -0.00099 -0.00046
F9 0.00113 0.00154 -0.01746
F10 -0.00092 0.00112 -0.00157
F11 0.01285 0.00247 0.00181
F12 -0.00033 0.00075 -0.00553
F13 0.00801 0.00998 -0.00173
F14 0.00058 -0.00245 0.00024
F15 0.00240 -0.00152 0.00475
F16 0.00471 -0.00036 -0.00215
F17 0.00828 0.00109 0.00117
F18 0.01314 -0.02379 -0.01095
F19 -0.33079 0.01016 0.09247
F20 0.00651 -0.01264 -0.01468
F21 0.00063 -0.00194 0.00034
F22 -0.00130 -0.00772 -0.00341
F23 0.01076 -0.01086 -0.00705
F24 0.00027 0.00492 0.00399
F25 -0.00620 0.00292 0.00135
F26 -0.00616 0.00082 -0.00073
F27 -0.00406 -0.00040 0.00026
F28 0.00397 -0.00067 0.00501
F29 0.00200 0.00070 0.00141
F30 0.00159 0.00484 -0.00567
F31 -0.00054 0.00233 -0.00739
F32 0.01637 0.01833 -0.00489
F33 0.00166 -0.00016 -0.00036
F34 -0.00038 0.00006 0.00281
F35 0.00355 0.00062 -0.00041
F36 0.03762 0.00017 0.02028
F37 -0.00364 -0.00591 0.00168
F38 -0.00102 -0.00008 0.00457
Ge1 0.00015 0.00016 -0.00295
Ge2 -0.00201 -0.00067 -0.00019
Ge3 0.20960 0.00698 -0.07067
Ge4 0.00194 0.00045 0.00877
Ge5 0.00110 -0.00355 0.00091
Ge6 -0.00060 0.00074 -0.00227
La1 0.01901 -0.00073 0.00603
La2 -0.00216 0.00094 0.00200
Yb1 0.00696 0.00342 0.00303
Yb2 -0.01172 0.00459 -0.00261
Yb3 0.00347 -0.00257 -0.00207
Yb4 -0.00183 -0.00061 -0.01483

F19 moved by -0.01500 0.00001 -0.00002
F1 0.00108 -0.00231 0.00271
F2 0.00034 -0.00116 0.00079
F3 -0.00095 -0.00292 -0.00144
F4 -0.00207 0.00108 0.00200
F5 -0.00057 0.00306 0.00410
F6 0.00538 -0.00163 -0.01028
F7 -0.00391 0.00121 -0.00001
F8 -0.00042 0.00094 0.00033
F9 0.00511 -0.00527 0.03684
F10 -0.00386 0.00218 0.00098
F11 -0.01912 -0.00261 0.00468
F12 -0.00031 0.00069 -0.00606
F13 -0.00764 -0.01728 -0.00280
F14 0.00224 -0.00266 0.00337
F15 -0.00409 0.00328 0.00213
F16 -0.00176 -0.00146 0.00033
F17 -0.00286 0.00151 -0.00022
F18 -0.01627 0.03811 0.01299
F19 0.32235 -0.01225 -0.09098
F20 -0.00459 0.00121 0.02327
F21 -0.00090 -0.00109 -0.00022
F22 -0.00024 -0.00556 -0.00032
F23 -0.01016 0.00910 -0.00039
F24 -0.00038 0.00219 0.00257
F25 0.00384 -0.00039 0.00078
F26 0.00182 -0.00088 -0.00108
F27 -0.00318 -0.00233 0.00259
F28 -0.00218 0.00572 -0.00055
F29 0.00285 0.00047 0.00034
F30 0.00136 0.00458 -0.00257
F31 -0.00028 0.00193 -0.00559
F32 -0.01685 -0.02946 0.00517
F33 0.00191 0.00060 -0.00171
F34 0.00105 -0.00100 0.00035
F35 0.00585 0.00012 -0.00048
F36 -0.03867 0.00079 -0.03369
F37 0.00161 0.00995 0.00017
F38 0.00054 -0.00102 0.00012
Ge1 0.00036 0.00000 -0.00004
Ge2 0.00263 -0.00106 -0.00224
Ge3 -0.19739 -0.00521 0.05864
Ge4 -0.00273 0.00460 -0.01344
Ge5 0.00026 0.00561 0.00359
Ge6 0.00095 -0.00205 0.00033
La1 -0.01734 0.00340 -0.00211
La2 0.00128 -0.00076 -0.00200
Yb1 -0.00847 0.00228 0.00017
Yb2 0.00298 -0.00515 0.00241
Yb3 -0.00107 0.00007 -0.00165
Yb4 0.00239 0.00086 0.00813

F19 moved by 0.00271 0.01475 0.00001
F1 0.00107 -0.00232 0.00368
F2 0.00021 -0.00135 0.00020
F3 -0.00138 -0.00368 -0.00122
F4 -0.00182 0.00112 0.00140
F5 0.00032 0.00373 0.00110
F6 0.00170 -0.00177 0.00139
F7 -0.00283 0.00112 -0.00009
F8 -0.00009 0.00028 0.00027
F9 0.00548 -0.00738 -0.00147
F10 -0.00205 0.00108 -0.00046
F11 -0.00272 -0.00219 0.00275
F12 -0.00034 0.00086 -0.00586
F13 0.00682 0.00062 -0.00187
F14 0.00158 -0.00137 0.00165
F15 -0.00036 0.00043 0.00333
F16 0.00134 -0.00116 -0.00067
F17 0.00238 0.00278 0.00060
F18 -0.02029 0.02396 0.01078
F19 -0.04241 -0.05425 0.01683
F20 -0.00357 -0.00572 0.00957
F21 -0.00003 -0.00170 -0.00009
F22 -0.00072 -0.00643 -0.00170
F23 0.00177 -0.00092 -0.00398
F24 0.00007 0.00401 0.00353
F25 -0.00096 0.00394 0.00134
F26 -0.00236 -0.00050 -0.00074
F27 -0.00371 -0.00105 0.00109
F28 0.00128 0.00259 0.00203
F29 0.00235 0.00050 0.00104
F30 0.00159 0.00577 -0.00425
F31 -0.00041 0.00196 -0.00664
F32 0.02003 0.01297 -0.00531
F33 0.00166 0.00035 -0.00115
F34 0.00020 -0.00045 0.00151
F35 0.00469 0.00067 -0.00058
F36 0.00208 -0.00541 -0.00450
F37 -0.00321 0.00856 0.00026
F38 -0.00007 0.00066 0.00278
Ge1 0.00036 -0.00132 -0.00079
Ge2 0.00015 -0.00053 -0.00140
Ge3 0.04564 0.02695 -0.01979
Ge4 -0.00070 0.00481 -0.00284
Ge5 -0.00077 -0.00865 0.00079
Ge6 0.00019 -0.00112 -0.00076
La1 -0.00705 0.00976 0.00066
La2 -0.00089 -0.00065 0.00068
Yb1 0.00082 0.00411 0.00257
Yb2 -0.00672 -0.01233 0.00029
Yb3 0.00135 -0.00245 -0.00185
Yb4 0.00034 0.00109 -0.00411

F19 moved by -0.00271 -0.01475 -0.00001
F1 0.00121 -0.00405 0.00451
F2 0.00022 -0.00136 0.00041
F3 -0.00109 -0.00364 -0.00085
F4 -0.00190 0.00093 0.00162
F5 -0.00054 0.00509 0.00301
F6 0.00180 0.00023 0.00001
F7 -0.00273 0.00075 0.00006
F8 0.00008 -0.00036 -0.00040
F9 0.00097 0.00353 0.02089
F10 -0.00271 0.00221 -0.00014
F11 -0.00326 0.00211 0.00379
F12 -0.00030 0.00058 -0.00573
F13 -0.00645 -0.00756 -0.00266
F14 0.00127 -0.00377 0.00195
F15 -0.00135 0.00137 0.00354
F16 0.00160 -0.00065 -0.00116
F17 0.00306 -0.00017 0.00036
F18 0.01753 -0.00926 -0.00872
F19 0.05342 0.05481 -0.02462
F20 0.00543 -0.00593 -0.00138
F21 -0.00023 -0.00133 0.00021
F22 -0.00083 -0.00685 -0.00205
F23 -0.00096 -0.00113 -0.00357
F24 -0.00016 0.00307 0.00303
F25 -0.00146 -0.00144 0.00078
F26 -0.00199 0.00045 -0.00103
F27 -0.00353 -0.00168 0.00175
F28 0.00057 0.00236 0.00254
F29 0.00249 0.00068 0.00071
F30 0.00133 0.00367 -0.00399
F31 -0.00042 0.00230 -0.00632
F32 -0.01997 -0.02398 0.00549
F33 0.00189 0.00009 -0.00091
F34 0.00048 -0.00049 0.00166
F35 0.00471 0.00007 -0.00030
F36 -0.00445 0.00638 -0.00988
F37 0.00097 -0.00442 0.00154
F38 -0.00042 -0.00176 0.00191
Ge1 0.00010 0.00152 -0.00222
Ge2 0.00045 -0.00120 -0.00107
Ge3 -0.05599 -0.02699 0.01743
Ge4 0.00003 0.00014 -0.00181
Ge5 0.00229 0.01061 0.00369
Ge6 0.00018 -0.00016 -0.00125
La1 0.01188 -0.00821 0.00398
La2 0.00005 0.00083 -0.00067
Yb1 -0.00223 0.00157 0.00075
Yb2 -0.00221 0.01184 -0.00052
Yb3 0.00108 -0.00004 -0.00178
Yb4 0.00014 -0.00083 -0.00263

F19 moved by 0.00459 -0.00042 0.01427
F1 0.00137 -0.00384 0.00324
F2 0.00056 -0.00081 0.00182
F3 -0.00123 -0.00465 -0.00042
F4 -0.00239 0.00079 0.00273
F5 -0.00105 0.00385 0.00316
F6 0.00317 -0.00119 0.00474
F7 -0.00249 0.00091 0.00020
F8 0.00002 -0.00013 0.00000
F9 -0.01343 -0.00632 0.03715
F10 -0.00347 0.00262 0.00074
F11 -0.00030 0.00088 0.00122
F12 -0.00008 0.00057 -0.00426
F13 0.00179 -0.00011 -0.00394
F14 0.00114 -0.00263 0.00130
F15 0.00055 -0.00073 0.00448
F16 0.00150 -0.00080 -0.00015
F17 0.00354 0.00112 0.00010
F18 -0.00505 0.00857 -0.00466
F19 -0.00682 0.00873 -0.07706
F20 -0.00749 -0.00123 0.00734
F21 0.00005 -0.00145 0.00225
F22 -0.00093 -0.00589 -0.00116
F23 0.00363 -0.00461 -0.00623
F24 0.00031 0.00482 0.00381
F25 -0.00229 0.00127 0.00028
F26 -0.00315 0.00058 0.00206
F27 -0.00364 -0.00255 0.00276
F28 0.00165 0.00146 0.00312
F29 0.00265 0.00141 0.00163
F30 0.00145 0.00485 -0.00573
F31 -0.00059 0.00167 -0.00455
F32 0.00149 -0.00200 -0.00517
F33 0.00212 -0.00018 -0.00052
F34 0.00083 -0.00055 0.00472
F35 0.00448 0.00041 -0.00011
F36 0.02933 0.00024 0.00413
F37 -0.00148 -0.00215 0.00005
F38 -0.00028 -0.00044 0.00224
Ge1 -0.00027 0.00037 -0.00323
Ge2 0.00097 -0.00136 -0.00318
Ge3 -0.02301 -0.00285 0.03797
Ge4 0.00284 0.00137 -0.00737
Ge5 0.00142 0.00124 0.00566
Ge6 -0.00037 -0.00018 -0.00243
La1 0.02298 -0.00394 0.01513
La2 -0.00024 0.00102 -0.00221
Yb1 -0.00229 0.00173 -0.00777
Yb2 -0.00624 0.00051 0.00239
Yb3 0.00155 -0.00067 -0.00376
Yb4 -0.00283 0.00030 -0.01244

F19 moved by -0.00459 0.00042 -0.01427
F1 0.00089 -0.00252 0.00491
F2 -0.00013 -0.00190 -0.00121
F3 -0.00124 -0.00268 -0.00165
F4 -0.00134 0.00126 0.00029
F5 0.00082 0.00495 0.00095
F6 0.00027 -0.00033 -0.00346
F7 -0.00307 0.00096 -0.00023
F8 -0.00004 0.00005 -0.00013
F9 0.02055 0.00275 -0.01856
F10 -0.00128 0.00065 -0.00134
F11 -0.00573 -0.00097 0.00531
F12 -0.00056 0.00087 -0.00733
F13 -0.00122 -0.00679 -0.00057
F14 0.00171 -0.00249 0.00234
F15 -0.00226 0.00252 0.00239
F16 0.00146 -0.00101 -0.00168
F17 0.00189 0.00149 0.00086
F18 0.00173 0.00648 0.00704
F19 0.01894 -0.00953 0.06851
F20 0.00927 -0.01030 0.00086
F21 -0.00031 -0.00159 -0.00213
F22 -0.00063 -0.00738 -0.00258
F23 -0.00290 0.00268 -0.00130
F24 -0.00040 0.00228 0.00274
F25 -0.00010 0.00124 0.00184
F26 -0.00120 -0.00061 -0.00375
F27 -0.00360 -0.00015 0.00008
F28 0.00017 0.00350 0.00146
F29 0.00218 -0.00025 0.00013
F30 0.00148 0.00459 -0.00254
F31 -0.00024 0.00259 -0.00840
F32 -0.00223 -0.00968 0.00555
F33 0.00143 0.00063 -0.00154
F34 -0.00016 -0.00038 -0.00155
F35 0.00491 0.00033 -0.00077
F36 -0.03080 0.00076 -0.01831
F37 -0.00066 0.00616 0.00181
F38 -0.00021 -0.00066 0.00248
Ge1 0.00075 -0.00017 0.00025
Ge2 -0.00038 -0.00035 0.00071
Ge3 0.01211 0.00361 -0.03960
Ge4 -0.00348 0.00358 0.00271
Ge5 0.00005 0.00072 -0.00116
Ge6 0.00075 -0.00110 0.00040
La1 -0.01903 0.00587 -0.01038
La2 -0.00061 -0.00082 0.00223
Yb1 0.00090 0.00399 0.01110
Yb2 -0.00259 -0.00099 -0.00260
Yb3 0.00088 -0.00185 0.00007
Yb4 0.00327 -0.00001 0.00574

F20 moved by 0.01500 -0.00001 0.00002
F1 0.00167 -0.00359 0.00288
F2 0.00043 -0.00109 0.00116
F3 -0.00065 -0.00478 -0.00109
F4 -0.00258 0.00113 0.00237
F5 -0.00640 0.00147 0.00233
F6 -0.00090 0.00033 0.00608
F7 -0.00264 0.00025 -0.00054
F8 -0.00003 -0.00027 0.00025
F9 0.00345 -0.00165 0.00875
F10 -0.00254 0.00170 -0.00022
F11 -0.00047 0.00041 0.00337
F12 0.00003 0.00054 -0.00534
F13 -0.00009 -0.00053 -0.00251
F14 0.00174 -0.00257 0.00236
F15 -0.00045 0.00155 0.00234
F16 0.01835 0.00510 -0.02649
F17 0.00242 0.00108 0.00047
F18 -0.00092 0.00631 0.00077
F19 0.01104 -0.00588 -0.01472
F20 -0.06926 0.00259 -0.02054
F21 0.00018 -0.00060 0.00027
F22 -0.00416 0.00078 0.00849
F23 0.00843 -0.00720 0.00157
F24 0.00147 0.00388 0.00311
F25 -0.00129 0.00137 0.00067
F26 0.02420 -0.01194 0.01748
F27 -0.00371 -0.00152 0.00128
F28 0.00147 0.00136 0.00464
F29 0.00245 0.00081 0.00121
F30 0.00060 0.00622 -0.00585
F31 -0.00220 0.00137 -0.00477
F32 0.00100 -0.00502 -0.00020
F33 0.00194 0.00008 -0.00071
F34 0.00173 -0.00052 0.00303
F35 0.00551 0.00056 -0.00042
F36 0.00030 0.00056 -0.00813
F37 -0.00261 0.00049 0.00020
F38 -0.00046 -0.00041 0.00281
Ge1 -0.00258 0.00119 -0.00067
Ge2 0.00013 -0.00067 -0.00271
Ge3 -0.01029 0.00041 0.00182
Ge4 0.02691 0.00225 0.00521
Ge5 0.00204 -0.00051 0.00395
Ge6 -0.00021 -0.00042 -0.00334
La1 0.01397 0.00358 0.01623
La2 0.00229 -0.00280 0.00024
Yb1 -0.00001 0.00255 0.00016
Yb2 -0.00748 0.00263 -0.00121
Yb3 0.00155 -0.00106 -0.00289
Yb4 -0.01337 0.00039 -0.00323

F20 moved by -0.01500 0.00001 -0.00002
F1 0.00059 -0.00278 0.00533
F2 0.00000 -0.00163 -0.00058
F3 -0.00183 -0.00255 -0.00098
F4 -0.00114 0.00092 0.00062
F5 0.00620 0.00763 0.00161
F6 0.00440 -0.00188 -0.00473
F7 -0.00290 0.00162 0.00051
F8 0.00001 0.00020 -0.00039
F9 0.00308 -0.00207 0.01049
F10 -0.00220 0.00157 -0.00039
F11 -0.00549 -0.00049 0.00314
F12 -0.00067 0.00090 -0.00626
F13 0.00067 -0.00636 -0.00200
F14 0.00110 -0.00255 0.00123
F15 -0.00122 0.00021 0.00454
F16 -0.01560 -0.00703 0.02533
F17 0.00304 0.00154 0.00049
F18 -0.00223 0.00849 0.00149
F19 -0.00005 0.00529 0.00678
F20 0.07122 -0.01429 0.02928
F21 -0.00043 -0.00245 -0.00017
F22 0.00248 -0.01414 -0.01236
F23 -0.00785 0.00536 -0.00929
F24 -0.00155 0.00322 0.00346
F25 -0.00114 0.00115 0.00147
F26 -0.02794 0.01154 -0.01864
F27 -0.00353 -0.00119 0.00155
F28 0.00037 0.00360 -0.00010
F29 0.00239 0.00035 0.00054
F30 0.00232 0.00320 -0.00238
F31 0.00136 0.00290 -0.00824
F32 -0.00156 -0.00648 0.00054
F33 0.00161 0.00037 -0.00135
F34 -0.00106 -0.00041 0.00014
F35 0.00386 0.00019 -0.00046
F36 -0.00247 0.00045 -0.00613
F37 0.00046 0.00350 0.00166
F38 -0.00004 -0.00068 0.00190
Ge1 0.00306 -0.00100 -0.00235
Ge2 0.00045 -0.00106 0.00028
Ge3 0.00074 0.00047 -0.00445
Ge4 -0.02787 0.00309 -0.01085
Ge5 -0.00056 0.00244 0.00051
Ge6 0.00059 -0.00086 0.00135
La1 -0.00931 -0.00176 -0.01182
La2 -0.00320 0.00299 -0.00022
Yb1 -0.00136 0.00316 0.00320
Yb2 -0.00139 -0.00313 0.00098
Yb3 0.00087 -0.00145 -0.00075
Yb4 0.01378 -0.00011 -0.00355

F20 moved by 0.00271 0.01475 0.00001
F1 0.00099 -0.00282 0.00436
F2 0.00021 -0.00096 -0.00021
F3 -0.00128 -0.00248 -0.00095
F4 -0.00204 0.00156 0.00157
F5 0.00076 0.03523 -0.01770
F6 0.00113 -0.00030 0.00183
F7 -0.00371 0.00186 0.00065
F8 0.00007 0.00048 -0.00025
F9 0.00307 -0.00212 0.00986
F10 -0.00240 0.00175 -0.00044
F11 -0.00272 -0.00015 0.00326
F12 -0.00042 0.00077 -0.00554
F13 0.00054 -0.00041 -0.00179
F14 0.00136 -0.00253 0.00146
F15 0.00005 0.00224 0.00328
F16 0.00982 -0.00510 -0.01108
F17 0.00215 0.00194 -0.00009
F18 -0.00172 0.00830 0.00122
F19 -0.00035 0.00015 0.00111
F20 -0.00384 -0.08927 0.05335
F21 0.00011 -0.00103 -0.00040
F22 0.00284 -0.00020 0.01912
F23 -0.00229 -0.00166 -0.00659
F24 0.00013 0.00260 0.00368
F25 -0.00040 0.00187 0.00065
F26 -0.00673 -0.00363 -0.00300
F27 -0.00368 -0.00182 0.00117
F28 0.00134 0.00175 0.00265
F29 0.00244 0.00100 0.00077
F30 0.00276 0.01440 -0.00679
F31 -0.00103 0.00066 -0.00833
F32 -0.00039 -0.00679 -0.00014
F33 0.00193 0.00015 -0.00116
F34 0.00048 -0.00064 0.00108
F35 0.00495 0.00148 -0.00024
F36 -0.00101 0.00020 -0.00671
F37 -0.00139 0.00236 -0.00174
F38 -0.00017 0.00000 0.00201
Ge1 0.00128 -0.00134 -0.00241
Ge2 0.00035 -0.00132 -0.00044
Ge3 -0.00384 0.00203 -0.00148
Ge4 -0.00043 0.05024 -0.06016
Ge5 -0.00020 -0.00535 0.00689
Ge6 -0.00010 -0.00080 -0.00142
La1 0.01035 0.00958 0.02111
La2 -0.00356 -0.01256 -0.00041
Yb1 -0.00067 0.00292 0.00236
Yb2 -0.00398 -0.00131 0.00095
Yb3 0.00133 -0.00131 -0.00146
Yb4 -0.00214 0.00030 -0.00354

F20 moved by -0.00271 -0.01475 -0.00001
F1 0.00127 -0.00355 0.00383
F2 0.00023 -0.00174 0.00082
F3 -0.00119 -0.00482 -0.00112
F4 -0.00169 0.00048 0.00145
F5 -0.00092 -0.02747 0.02251
F6 0.00234 -0.00123 -0.00041
F7 -0.00188 0.00001 -0.00067
F8 -0.00009 -0.00056 0.00011
F9 0.00346 -0.00161 0.00940
F10 -0.00235 0.00153 -0.00017
F11 -0.00323 0.00007 0.00326
F12 -0.00022 0.00067 -0.00605
F13 0.00003 -0.00644 -0.00275
F14 0.00148 -0.00260 0.00215
F15 -0.00177 -0.00043 0.00360
F16 -0.00674 0.00346 0.00916
F17 0.00329 0.00068 0.00104
F18 -0.00143 0.00652 0.00104
F19 0.01130 -0.00054 -0.00885
F20 0.00522 0.07695 -0.04663
F21 -0.00038 -0.00198 0.00051
F22 -0.00437 -0.01320 -0.02260
F23 0.00307 -0.00038 -0.00095
F24 -0.00022 0.00447 0.00288
F25 -0.00200 0.00065 0.00147
F26 0.00221 0.00369 0.00113
F27 -0.00357 -0.00089 0.00165
F28 0.00051 0.00320 0.00191
F29 0.00240 0.00018 0.00098
F30 0.00021 -0.00459 -0.00157
F31 0.00021 0.00363 -0.00467
F32 -0.00017 -0.00472 0.00049
F33 0.00162 0.00029 -0.00090
F34 0.00018 -0.00029 0.00206
F35 0.00446 -0.00075 -0.00064
F36 -0.00116 0.00082 -0.00755
F37 -0.00078 0.00161 0.00354
F38 -0.00032 -0.00110 0.00269
Ge1 -0.00081 0.00154 -0.00061
Ge2 0.00023 -0.00042 -0.00201
Ge3 -0.00571 -0.00114 -0.00118
Ge4 0.00005 -0.04446 0.05631
Ge5 0.00167 0.00725 -0.00230
Ge6 0.00047 -0.00047 -0.00058
La1 -0.00575 -0.00745 -0.01649
La2 0.00275 0.01278 0.00034
Yb1 -0.00069 0.00277 0.00100
Yb2 -0.00491 0.00085 -0.00119
Yb3 0.00110 -0.00120 -0.00220
Yb4 0.00263 -0.00010 -0.00324

F20 moved by 0.00459 -0.00042 0.01427
F1 0.00186 -0.00365 -0.00211
F2 0.00160 -0.00025 0.00454
F3 -0.00101 -0.00624 -0.00153
F4 -0.00448 0.00120 0.00591
F5 -0.00447 -0.02338 0.00663
F6 -0.00596 0.00199 0.01730
F7 -0.00477 0.00127 -0.00150
F8 -0.00019 -0.00113 0.00175
F9 0.00380 -0.00202 0.01382
F10 -0.00288 0.00192 0.00117
F11 0.00507 0.00183 0.00404
F12 0.00003 0.00064 -0.00368
F13 0.00019 0.00523 -0.00350
F14 0.00261 -0.00269 0.00516
F15 -0.00162 0.00019 -0.00068
F16 -0.03097 -0.00782 0.01425
F17 0.00361 0.00058 0.00056
F18 -0.00208 0.00929 0.00127
F19 -0.01059 0.00660 0.00201
F20 -0.04454 0.05581 -0.29616
F21 -0.00130 -0.00234 0.00361
F22 0.00713 0.02263 0.03314
F23 0.01456 -0.01272 -0.00190
F24 0.00040 0.00599 0.00133
F25 -0.00256 0.00110 0.00026
F26 0.03276 -0.01298 0.01241
F27 -0.00449 -0.00143 0.00400
F28 0.00281 -0.00159 0.01108
F29 0.00215 0.00119 0.00286
F30 0.00103 0.00218 -0.01162
F31 -0.00006 -0.00195 0.00235
F32 -0.00019 -0.00617 0.00004
F33 0.00250 -0.00024 0.00094
F34 0.00155 -0.00093 0.00658
F35 0.00705 0.00033 -0.00151
F36 -0.00215 0.00098 -0.01469
F37 -0.00454 -0.00780 0.00402
F38 -0.00119 -0.00087 0.00598
Ge1 -0.00138 -0.00033 0.00390
Ge2 -0.00054 0.00043 -0.00892
Ge3 -0.00051 -0.00082 0.00093
Ge4 0.02580 -0.04475 0.16939
Ge5 0.00212 0.00468 0.00485
Ge6 -0.00170 -0.00002 -0.01089
La1 0.01572 0.00773 0.03107
La2 0.00480 -0.00341 0.00314
Yb1 0.00283 0.00254 -0.01224
Yb2 -0.00848 0.00526 -0.00144
Yb3 0.00348 -0.00189 -0.01081
Yb4 -0.00286 0.00587 0.00293

F20 moved by -0.00459 0.00042 -0.01427
F1 0.00039 -0.00271 0.01036
F2 -0.00119 -0.00247 -0.00401
F3 -0.00147 -0.00108 -0.00055
F4 0.00076 0.00087 -0.00295
F5 0.00421 0.03219 -0.00280
F6 0.00963 -0.00358 -0.01626
F7 -0.00075 0.00057 0.00146
F8 0.00017 0.00108 -0.00190
F9 0.00272 -0.00171 0.00543
F10 -0.00187 0.00135 -0.00179
F11 -0.01126 -0.00195 0.00249
F12 -0.00068 0.00080 -0.00797
F13 0.00039 -0.01231 -0.00095
F14 0.00022 -0.00243 -0.00157
F15 -0.00004 0.00161 0.00756
F16 0.03364 0.00600 -0.01623
F17 0.00185 0.00203 0.00043
F18 -0.00109 0.00550 0.00101
F19 0.02173 -0.00712 -0.00962
F20 0.04559 -0.05995 0.28797
F21 0.00106 -0.00069 -0.00356
F22 -0.00847 -0.03502 -0.03589
F23 -0.01411 0.01102 -0.00557
F24 -0.00048 0.00109 0.00523
F25 0.00015 0.00142 0.00190
F26 -0.03639 0.01264 -0.01398
F27 -0.00274 -0.00127 -0.00121
F28 -0.00102 0.00664 -0.00661
F29 0.00269 -0.00003 -0.00113
F30 0.00189 0.00713 0.00354
F31 -0.00080 0.00624 -0.01545
F32 -0.00039 -0.00532 0.00034
F33 0.00106 0.00070 -0.00302
F34 -0.00088 0.00000 -0.00349
F35 0.00232 0.00041 0.00061
F36 -0.00002 0.00004 0.00052
F37 0.00251 0.01203 -0.00223
F38 0.00070 -0.00022 -0.00129
Ge1 0.00184 0.00055 -0.00690
Ge2 0.00114 -0.00215 0.00658
Ge3 -0.00891 0.00167 -0.00374
Ge4 -0.02465 0.04259 -0.15461
Ge5 -0.00066 -0.00273 -0.00060
Ge6 0.00207 -0.00131 0.00899
La1 -0.01268 -0.00682 -0.03015
La2 -0.00569 0.00354 -0.00296
Yb1 -0.00428 0.00318 0.01574
Yb2 -0.00034 -0.00579 0.00117
Yb3 -0.00107 -0.00061 0.00722
Yb4 0.00322 -0.00565 -0.00962

F21 moved by 0.01500 -0.00001 0.00002
F1 0.00110 -0.00276 0.00518
F2 0.00342 -0.00154 0.00294
F3 0.00793 0.00544 0.00548
F4 -0.00617 -0.00245 0.00575
F5 0.00282 0.00729 -0.00029
F6 0.00332 -0.00089 -0.00077
F7 -0.00789 0.00069 -0.00037
F8 0.00003 -0.00187 0.00019
F9 0.00175 -0.00149 0.00822
F10 0.00395 0.00049 0.01481
F11 -0.00364 0.00009 0.00394
F12 -0.00040 0.00096 -0.00606
F13 0.00028 -0.00299 -0.00264
F14 0.00108 -0.00271 0.00196
F15 -0.01225 0.00837 0.00410
F16 -0.00126 0.00780 -0.00705
F17 0.00233 0.00133 0.00023
F18 -0.00155 0.00804 0.00163
F19 0.00623 -0.00026 -0.00392
F20 0.00125 -0.00561 0.00275
F21 -0.07978 0.03435 0.00572
F22 -0.00009 -0.01055 -0.00196
F23 0.00006 -0.00108 -0.00374
F24 -0.00078 -0.00181 0.00281
F25 -0.00064 0.00123 0.00079
F26 0.00480 -0.00086 -0.00176
F27 -0.00573 -0.00178 0.00221
F28 0.00089 0.00235 0.00252
F29 0.00758 0.00785 -0.00880
F30 0.00160 0.00464 -0.00837
F31 0.00485 0.00504 -0.00687
F32 -0.00034 -0.00639 0.00035
F33 0.00283 -0.00039 -0.00130
F34 0.01747 -0.02234 -0.00379
F35 0.01082 -0.00023 -0.00066
F36 0.00044 0.00059 -0.00079
F37 -0.00104 0.00157 0.00041
F38 0.00004 -0.00032 0.00154
Ge1 -0.00043 -0.00408 -0.00345
Ge2 -0.00663 -0.00055 -0.00524
Ge3 -0.00529 0.00024 -0.00344
Ge4 -0.00815 -0.00160 0.00316
Ge5 0.00020 0.00050 0.00511
Ge6 -0.00184 0.00131 -0.00101
La1 0.00227 0.00124 0.00408
La2 0.01144 -0.00632 -0.00203
Yb1 0.01815 -0.00538 -0.00558
Yb2 -0.00414 -0.00001 -0.00092
Yb3 0.00520 -0.00396 -0.00210
Yb4 0.02394 -0.01125 -0.00301

F21 moved by -0.01500 0.00001 -0.00002
F1 0.00117 -0.00363 0.00294
F2 -0.00293 -0.00117 -0.00226
F3 -0.01070 -0.01299 -0.00772
F4 0.00237 0.00454 -0.00269
F5 -0.00297 0.00158 0.00433
F6 0.00027 -0.00066 0.00207
F7 0.00231 0.00116 0.00034
F8 -0.00004 0.00179 -0.00031
F9 0.00476 -0.00223 0.01101
F10 -0.00876 0.00276 -0.01516
F11 -0.00233 -0.00017 0.00259
F12 -0.00023 0.00047 -0.00550
F13 0.00029 -0.00387 -0.00189
F14 0.00175 -0.00241 0.00163
F15 0.01062 -0.00661 0.00327
F16 0.00414 -0.00956 0.00529
F17 0.00312 0.00128 0.00073
F18 -0.00160 0.00677 0.00064
F19 0.00470 -0.00018 -0.00381
F20 0.00064 -0.00601 0.00539
F21 0.08056 -0.03843 -0.00496
F22 -0.00145 -0.00279 -0.00179
F23 0.00074 -0.00094 -0.00382
F24 0.00066 0.00898 0.00373
F25 -0.00179 0.00129 0.00133
F26 -0.00906 0.00085 -0.00004
F27 -0.00155 -0.00100 0.00061
F28 0.00096 0.00259 0.00205
F29 -0.00276 -0.00674 0.01074
F30 0.00134 0.00480 0.00005
F31 -0.00553 -0.00069 -0.00608
F32 -0.00021 -0.00514 0.00000
F33 0.00074 0.00083 -0.00075
F34 -0.01689 0.02182 0.00733
F35 -0.00143 0.00096 -0.00022
F36 -0.00251 0.00034 -0.01341
F37 -0.00112 0.00239 0.00143
F38 -0.00053 -0.00077 0.00317
Ge1 0.00088 0.00439 0.00045
Ge2 0.00722 -0.00119 0.00269
Ge3 -0.00425 0.00061 0.00080
Ge4 0.00744 0.00650 -0.00775
Ge5 0.00129 0.00142 -0.00058
Ge6 0.00219 -0.00257 -0.00102
La1 0.00221 0.00058 0.00051
La2 -0.01204 0.00607 0.00176
Yb1 -0.01942 0.01116 0.00914
Yb2 -0.00475 -0.00038 0.00081
Yb3 -0.00277 0.00143 -0.00157
Yb4 -0.02471 0.01279 -0.00541

F21 moved by 0.00271 0.01475 0.00001
F1 0.00111 -0.00282 0.00579
F2 -0.00220 -0.00307 -0.00327
F3 0.00451 -0.00429 0.00260
F4 -0.00094 0.01384 -0.00697
F5 -0.00126 -0.00128 0.00185
F6 -0.00293 -0.00006 0.00545
F7 0.00101 0.00338 0.00122
F8 -0.00001 0.00040 0.00002
F9 0.00495 -0.00210 0.01192
F10 -0.00239 -0.00245 -0.00263
F11 -0.00254 -0.00018 0.00309
F12 0.00015 0.00216 -0.00662
F13 0.00017 -0.00451 -0.00186
F14 0.00117 -0.00211 0.00110
F15 0.00350 -0.00981 0.01008
F16 0.01605 0.01686 -0.01667
F17 0.00320 0.00134 0.00090
F18 -0.00156 0.00637 0.00117
F19 0.00518 -0.00034 -0.00367
F20 0.00192 -0.00547 0.00268
F21 0.02118 -0.09052 -0.00474
F22 0.00005 0.00024 -0.00168
F23 0.00015 -0.00017 -0.00377
F24 -0.00003 0.00789 0.00342
F25 -0.00166 0.00130 0.00142
F26 -0.00625 0.00042 -0.00060
F27 -0.00240 0.00535 0.00378
F28 0.00080 0.00277 0.00219
F29 0.00677 -0.00043 -0.00677
F30 0.00137 0.00511 0.00047
F31 0.00232 0.00235 -0.00647
F32 -0.00009 -0.00484 0.00031
F33 0.00142 0.00132 -0.00101
F34 -0.01896 0.01006 0.00455
F35 -0.00034 0.00199 0.00007
F36 -0.00180 0.00023 -0.01118
F37 -0.00096 0.00312 0.00144
F38 -0.00007 -0.00052 0.00195
Ge1 -0.00182 -0.00639 -0.00321
Ge2 0.00017 0.00207 0.00047
Ge3 -0.00507 0.00094 -0.00183
Ge4 -0.00801 0.00224 0.00041
Ge5 0.00104 0.00114 -0.00048
Ge6 0.00163 -0.00253 -0.00086
La1 0.00285 0.00054 0.00082
La2 -0.00382 0.01402 0.00351
Yb1 -0.00354 0.02177 0.01196
Yb2 -0.00436 -0.00114 -0.00093
Yb3 -0.00305 -0.00899 0.00294
Yb4 -0.00661 0.02475 -0.00241

F21 moved by -0.00271 -0.01475 -0.00001
F1 0.00117 -0.00354 0.00239
F2 0.00266 0.00039 0.00392
F3 -0.00708 -0.00300 -0.00468
F4 -0.00275 -0.01222 0.01024
F5 0.00106 0.01012 0.00225
F6 0.00644 -0.00146 -0.00408
F7 -0.00664 -0.00154 -0.00128
F8 0.00000 -0.00046 -0.00015
F9 0.00157 -0.00163 0.00731
F10 -0.00248 0.00578 0.00187
F11 -0.00342 0.00010 0.00343
F12 -0.00081 -0.00072 -0.00496
F13 0.00040 -0.00233 -0.00266
F14 0.00169 -0.00302 0.00253
F15 -0.00525 0.01179 -0.00283
F16 -0.01272 -0.01808 0.01430
F17 0.00226 0.00128 0.00006
F18 -0.00160 0.00845 0.00109
F19 0.00575 -0.00010 -0.00405
F20 -0.00001 -0.00616 0.00544
F21 -0.02129 0.08741 0.00559
F22 -0.00159 -0.01356 -0.00206
F23 0.00064 -0.00185 -0.00378
F24 -0.00009 -0.00090 0.00310
F25 -0.00076 0.00122 0.00071
F26 0.00192 -0.00043 -0.00119
F27 -0.00486 -0.00805 -0.00089
F28 0.00104 0.00218 0.00239
F29 -0.00199 0.00169 0.00858
F30 0.00155 0.00433 -0.00879
F31 -0.00311 0.00190 -0.00648
F32 -0.00048 -0.00668 0.00005
F33 0.00213 -0.00089 -0.00104
F34 0.01939 -0.01111 -0.00115
F35 0.00985 -0.00127 -0.00096
F36 -0.00029 0.00074 -0.00296
F37 -0.00121 0.00084 0.00040
F38 -0.00043 -0.00057 0.00277
Ge1 0.00233 0.00661 0.00025
Ge2 0.00048 -0.00382 -0.00298
Ge3 -0.00449 -0.00006 -0.00084
Ge4 0.00724 0.00282 -0.00508
Ge5 0.00044 0.00079 0.00500
Ge6 -0.00128 0.00126 -0.00119
La1 0.00164 0.00128 0.00375
La2 0.00359 -0.01455 -0.00393
Yb1 0.00199 -0.01609 -0.00804
Yb2 -0.00453 0.00066 0.00069
Yb3 0.00559 0.00643 -0.00665
Yb4 0.00639 -0.02400 -0.00538

F21 moved by 0.00459 -0.00042 0.01427
F1 0.00129 -0.00269 0.00757
F2 -0.00056 -0.00403 -0.00499
F3 0.00771 0.00434 0.00148
F4 -0.00002 -0.00336 -0.00284
F5 -0.00141 0.00359 0.00122
F6 -0.00805 0.00058 0.01195
F7 -0.00254 0.00192 -0.00074
F8 0.00022 -0.00214 0.00021
F9 0.00665 -0.00181 0.01676
F10 0.02036 -0.00345 0.02253
F11 -0.00303 -0.00005 0.00558
F12 -0.00108 0.00141 -0.01134
F13 -0.00029 -0.00366 -0.00033
F14 0.00245 -0.00280 0.00412
F15 -0.00581 0.01041 0.03582
F16 -0.00921 -0.01171 0.00126
F17 0.00271 0.00153 0.00190
F18 -0.00117 0.00721 0.00332
F19 0.00596 -0.00042 -0.00177
F20 0.00122 -0.00624 0.00723
F21 -0.01919 0.00506 -0.15323
F22 -0.00090 -0.00556 -0.00340
F23 -0.00011 -0.00067 -0.00199
F24 -0.00044 -0.00266 0.00230
F25 -0.00121 0.00131 0.00234
F26 0.00558 -0.00134 -0.00299
F27 -0.00166 0.00585 0.00069
F28 0.00056 0.00266 0.00372
F29 -0.00727 -0.00893 0.00605
F30 0.00091 0.00520 -0.00140
F31 0.00150 0.00493 -0.01262
F32 0.00009 -0.00569 0.00203
F33 0.00059 0.00073 -0.00139
F34 -0.00243 -0.00047 -0.01228
F35 0.00449 0.00074 -0.00086
F36 0.00160 0.00007 0.00291
F37 -0.00119 0.00255 0.00228
F38 -0.00091 -0.00088 0.00545
Ge1 -0.00153 -0.00353 0.00182
Ge2 -0.00922 0.00159 0.00227
Ge3 -0.00825 0.00145 -0.01497
Ge4 0.00152 0.00274 0.00474
Ge5 0.00192 0.00023 -0.00541
Ge6 0.00098 0.00023 -0.00035
La1 0.00416 0.00011 -0.00824
La2 0.00173 0.00061 0.02121
Yb1 0.00196 0.01367 0.03976
Yb2 -0.00532 -0.00052 -0.00699
Yb3 0.00278 0.00107 -0.00083
Yb4 0.01385 -0.00918 0.03043

F21 moved by -0.00459 0.00042 -0.01427
F1 0.00098 -0.00369 0.00063
F2 0.00095 0.00129 0.00550
F3 -0.01037 -0.01182 -0.00356
F4 -0.00369 0.00549 0.00573
F5 0.00116 0.00517 0.00292
F6 0.01136 -0.00211 -0.01038
F7 -0.00295 -0.00004 0.00074
F8 -0.00023 0.00204 -0.00035
F9 -0.00009 -0.00192 0.00255
F10 -0.02433 0.00650 -0.02221
F11 -0.00292 -0.00003 0.00094
F12 0.00045 0.00003 -0.00025
F13 0.00087 -0.00322 -0.00420
F14 0.00039 -0.00233 -0.00052
F15 0.00453 -0.00924 -0.03010
F16 0.01226 0.00995 -0.00296
F17 0.00277 0.00108 -0.00093
F18 -0.00199 0.00758 -0.00105
F19 0.00495 -0.00001 -0.00593
F20 0.00067 -0.00539 0.00097
F21 0.02136 -0.01088 0.15337
F22 -0.00066 -0.00765 -0.00034
F23 0.00089 -0.00133 -0.00556
F24 0.00036 0.00991 0.00430
F25 -0.00122 0.00121 -0.00020
F26 -0.01010 0.00133 0.00128
F27 -0.00553 -0.00845 0.00209
F28 0.00128 0.00231 0.00084
F29 0.01196 0.00998 -0.00433
F30 0.00203 0.00424 -0.00677
F31 -0.00236 -0.00068 -0.00037
F32 -0.00065 -0.00579 -0.00167
F33 0.00295 -0.00028 -0.00069
F34 0.00353 -0.00088 0.01524
F35 0.00482 0.00002 -0.00002
F36 -0.00376 0.00091 -0.01726
F37 -0.00097 0.00143 -0.00042
F38 0.00042 -0.00022 -0.00074
Ge1 0.00198 0.00372 -0.00488
Ge2 0.00971 -0.00328 -0.00458
Ge3 -0.00130 -0.00060 0.01227
Ge4 -0.00206 0.00229 -0.00947
Ge5 -0.00045 0.00173 0.00986
Ge6 -0.00059 -0.00150 -0.00161
La1 0.00033 0.00165 0.01270
La2 -0.00235 -0.00071 -0.02144
Yb1 -0.00429 -0.00634 -0.03324
Yb2 -0.00358 0.00007 0.00673
Yb3 -0.00040 -0.00366 -0.00275
Yb4 -0.01609 0.01206 -0.03991

F22 moved by 0.01500 -0.00001 0.00002
F1 0.00227 -0.00335 0.00413
F2 0.00000 -0.00055 0.00071
F3 0.00019 -0.00419 -0.00098
F4 -0.00061 -0.00284 -0.00273
F5 -0.00205 0.00508 0.00250
F6 0.00179 -0.00086 0.00103
F7 0.00581 -0.00346 0.00152
F8 0.00031 0.00159 0.00027
F9 0.00320 -0.00184 0.00950
F10 -0.00281 0.00166 -0.00041
F11 -0.00275 -0.00005 0.00327
F12 0.00110 0.00069 -0.00566
F13 0.00024 -0.00312 -0.00218
F14 0.00105 -0.00243 0.00160
F15 -0.00074 0.00167 0.00325
F16 0.02211 0.01520 0.00377
F17 0.00281 0.00134 0.00059
F18 -0.00160 0.00746 0.00110
F19 0.00492 -0.00006 -0.00384
F20 -0.00230 -0.00148 0.01357
F21 0.00056 -0.00082 -0.00026
F22 -0.06213 -0.03529 -0.01361
F23 0.00084 -0.00135 -0.00314
F24 0.00205 0.00328 0.00331
F25 -0.00139 0.00132 0.00095
F26 0.01059 -0.02098 -0.00890
F27 -0.00311 -0.00128 0.00064
F28 0.00098 0.00220 0.00476
F29 0.00272 0.00043 0.00083
F30 0.00093 0.00479 -0.00418
F31 -0.00624 0.00566 -0.00863
F32 -0.00023 -0.00582 0.00008
F33 0.00330 0.00044 -0.00095
F34 0.00174 -0.00099 0.00202
F35 0.01162 0.00614 -0.00265
F36 -0.00061 0.00044 -0.00749
F37 -0.00120 0.00175 0.00104
F38 -0.00020 -0.00053 0.00232
Ge1 -0.01045 0.00069 -0.00132
Ge2 0.00059 -0.00209 -0.00109
Ge3 -0.00463 0.00057 -0.00072
Ge4 0.03209 0.03815 0.00942
Ge5 0.00108 0.00080 0.00226
Ge6 -0.00099 -0.00204 -0.00331
La1 0.00174 0.00075 -0.00039
La2 0.00635 -0.00852 0.00075
Yb1 -0.00196 0.00284 0.00225
Yb2 -0.00465 -0.00027 -0.00057
Yb3 -0.00070 -0.00102 -0.00027
Yb4 -0.01166 0.00023 -0.00420

F22 moved by -0.01500 0.00001 -0.00002
F1 -0.00001 -0.00301 0.00402
F2 0.00044 -0.00213 -0.00009
F3 -0.00266 -0.00311 -0.00109
F4 -0.00311 0.00494 0.00579
F5 0.00184 0.00376 0.00161
F6 0.00168 -0.00067 0.00039
F7 -0.01162 0.00549 -0.00163
F8 -0.00032 -0.00164 -0.00040
F9 0.00333 -0.00189 0.00977
F10 -0.00192 0.00162 -0.00020
F11 -0.00320 -0.00003 0.00325
F12 -0.00174 0.00075 -0.00591
F13 0.00033 -0.00374 -0.00234
F14 0.00179 -0.00269 0.00201
F15 -0.00095 0.00010 0.00362
F16 -0.01970 -0.01752 -0.00575
F17 0.00265 0.00127 0.00038
F18 -0.00156 0.00735 0.00117
F19 0.00598 -0.00037 -0.00388
F20 0.00434 -0.01005 -0.00524
F21 -0.00080 -0.00223 0.00038
F22 0.05993 0.02168 0.00991
F23 -0.00003 -0.00066 -0.00440
F24 -0.00214 0.00380 0.00324
F25 -0.00104 0.00120 0.00118
F26 -0.01489 0.02052 0.00695
F27 -0.00413 -0.00144 0.00219
F28 0.00087 0.00274 -0.00016
F29 0.00212 0.00075 0.00092
F30 0.00200 0.00464 -0.00407
F31 0.00547 -0.00118 -0.00445
F32 -0.00033 -0.00569 0.00027
F33 0.00026 0.00000 -0.00111
F34 -0.00107 0.00005 0.00115
F35 -0.00208 -0.00521 0.00168
F36 -0.00156 0.00057 -0.00678
F37 -0.00097 0.00222 0.00081
F38 -0.00029 -0.00057 0.00241
Ge1 0.01090 -0.00052 -0.00167
Ge2 -0.00002 0.00032 -0.00134
Ge3 -0.00491 0.00030 -0.00191
Ge4 -0.03188 -0.03231 -0.01376
Ge5 0.00041 0.00114 0.00222
Ge6 0.00134 0.00075 0.00125
La1 0.00272 0.00105 0.00487
La2 -0.00706 0.00837 -0.00068
Yb1 0.00058 0.00287 0.00107
Yb2 -0.00424 -0.00019 0.00034
Yb3 0.00312 -0.00151 -0.00344
Yb4 0.01217 0.00005 -0.00257

F22 moved by 0.00271 0.01475 0.00001
F1 0.00162 -0.00299 0.00141
F2 0.00405 0.00407 0.00642
F3 -0.00066 0.00163 -0.00070
F4 -0.01119 0.00341 0.01418
F5 0.00560 0.02010 0.00247
F6 0.00110 -0.00071 0.00192
F7 -0.01230 0.00008 -0.00169
F8 0.00076 0.00271 -0.00020
F9 0.00328 -0.00193 0.01005
F10 -0.00136 0.00279 -0.00032
F11 -0.00246 0.00001 0.00337
F12 -0.00012 0.00022 -0.00455
F13 0.00045 -0.00091 -0.00259
F14 0.00184 -0.00273 0.00296
F15 -0.00728 0.01011 -0.00056
F16 0.02810 0.01200 0.00371
F17 0.00208 0.00138 -0.00018
F18 -0.00165 0.00860 0.00125
F19 0.00429 0.00022 -0.00272
F20 0.00769 0.00024 0.03333
F21 -0.00388 0.00629 0.00258
F22 -0.03793 -0.30907 -0.06475
F23 0.00167 -0.00299 -0.00331
F24 0.00032 -0.00230 0.00294
F25 -0.00061 0.00133 0.00043
F26 -0.02893 0.01987 0.00857
F27 -0.00312 -0.00365 0.00058
F28 0.00109 0.00197 0.00468
F29 0.00166 0.00226 0.00136
F30 0.00169 0.00481 -0.01173
F31 0.00195 0.04016 -0.03264
F32 -0.00053 -0.00676 0.00039
F33 0.00211 -0.00008 -0.00079
F34 -0.00088 -0.00029 -0.00025
F35 0.01882 0.00474 -0.00364
F36 -0.00193 0.00096 -0.00601
F37 -0.00147 -0.00015 0.00059
F38 -0.00055 -0.00029 0.00278
Ge1 -0.00315 0.00152 -0.00065
Ge2 -0.00049 -0.01063 0.00058
Ge3 -0.00382 0.00022 -0.00322
Ge4 0.03200 0.18340 0.04142
Ge5 0.00039 0.00017 0.00714
Ge6 -0.00120 -0.00042 -0.00399
La1 -0.00024 0.00056 -0.00488
La2 -0.00057 0.01612 0.00163
Yb1 -0.00116 0.00073 0.00179
Yb2 -0.00491 0.00092 0.00026
Yb3 0.00539 0.00103 -0.00635
Yb4 0.00451 -0.00874 -0.00308

F22 moved by -0.00271 -0.01475 -0.00001
F1 0.00067 -0.00338 0.00674
F2 -0.00352 -0.00673 -0.00567
F3 -0.00181 -0.00894 -0.00137
F4 0.00726 -0.00146 -0.01090
F5 -0.00569 -0.01100 0.00158
F6 0.00237 -0.00081 -0.00049
F7 0.00667 0.00166 0.00165
F8 -0.00079 -0.00288 0.00006
F9 0.00325 -0.00179 0.00922
F10 -0.00339 0.00049 -0.00027
F11 -0.00349 -0.00008 0.00316
F12 -0.00052 0.00119 -0.00702
F13 0.00013 -0.00593 -0.00194
F14 0.00102 -0.00241 0.00066
F15 0.00540 -0.00814 0.00730
F16 -0.02558 -0.01386 -0.00561
F17 0.00337 0.00123 0.00114
F18 -0.00151 0.00622 0.00102
F19 0.00661 -0.00065 -0.00498
F20 -0.00574 -0.01161 -0.02527
F21 0.00350 -0.00917 -0.00236
F22 0.04063 0.31562 0.06835
F23 -0.00086 0.00095 -0.00423
F24 -0.00042 0.00936 0.00361
F25 -0.00180 0.00119 0.00169
F26 0.02503 -0.02002 -0.01053
F27 -0.00410 0.00095 0.00223
F28 0.00075 0.00299 -0.00017
F29 0.00317 -0.00109 0.00040
F30 0.00125 0.00459 0.00334
F31 -0.00280 -0.03687 0.02056
F32 -0.00003 -0.00473 -0.00004
F33 0.00138 0.00051 -0.00127
F34 0.00151 -0.00060 0.00342
F35 -0.00905 -0.00394 0.00264
F36 -0.00026 0.00007 -0.00827
F37 -0.00069 0.00409 0.00125
F38 0.00006 -0.00081 0.00194
Ge1 0.00355 -0.00122 -0.00235
Ge2 0.00105 0.00892 -0.00320
Ge3 -0.00571 0.00063 0.00057
Ge4 -0.03674 -0.20070 -0.05361
Ge5 0.00108 0.00179 -0.00260
Ge6 0.00164 -0.00076 0.00205
La1 0.00470 0.00119 0.00933
La2 -0.00055 -0.01301 -0.00177
Yb1 -0.00016 0.00490 0.00153
Yb2 -0.00398 -0.00135 -0.00049
Yb3 -0.00291 -0.00346 0.00268
Yb4 -0.00389 0.00884 -0.00371

F22 moved by 0.00459 -0.00042 0.01427
F1 0.00151 -0.00329 0.00441
F2 0.00000 -0.00138 -0.00032
F3 -0.00084 -0.00362 -0.00164
F4 -0.00644 0.00645 0.00454
F5 -0.00026 0.00671 0.00016
F6 0.00122 -0.00065 0.00323
F7 0.00221 -0.00165 -0.00052
F8 0.00038 0.00240 0.00113
F9 0.00342 -0.00195 0.01106
F10 -0.00316 0.00192 -0.00007
F11 -0.00246 0.00013 0.00410
F12 0.00000 0.00101 -0.00771
F13 0.00032 -0.00300 -0.00159
F14 0.00140 -0.00237 0.00347
F15 -0.00122 0.00187 0.00258
F16 0.01116 0.00624 -0.00335
F17 0.00354 0.00130 0.00141
F18 -0.00174 0.00782 0.00167
F19 0.00386 0.00026 -0.00269
F20 0.00950 0.01334 0.03750
F21 0.00012 -0.00132 -0.00163
F22 -0.02967 -0.06795 -0.08041
F23 0.00173 -0.00216 -0.00245
F24 0.00055 0.00304 0.00273
F25 -0.00197 0.00128 0.00170
F26 -0.00647 0.00253 -0.00578
F27 -0.00436 -0.00196 0.00160
F28 0.00095 0.00163 0.00869
F29 0.00231 0.00114 0.00098
F30 0.00125 0.00292 -0.00160
F31 -0.00384 -0.01634 -0.00262
F32 -0.00053 -0.00592 0.00077
F33 0.00527 0.00053 -0.00027
F34 0.00117 -0.00110 0.00012
F35 0.00473 0.00064 -0.00224
F36 -0.00118 0.00060 -0.00686
F37 -0.00129 0.00128 0.00208
F38 -0.00049 -0.00048 0.00405
Ge1 -0.00336 0.00027 0.00173
Ge2 0.00021 -0.00016 -0.00273
Ge3 -0.00344 0.00017 -0.00419
Ge4 0.01994 0.06199 0.04363
Ge5 0.00100 0.00190 -0.00260
Ge6 -0.00336 -0.00317 -0.00632
La1 -0.00084 0.00010 -0.00768
La2 0.00277 -0.01139 0.00887
Yb1 -0.00003 0.00330 0.00123
Yb2 -0.00443 -0.00021 -0.00390
Yb3 0.00308 -0.00200 -0.00367
Yb4 -0.00220 -0.00072 -0.00065

F22 moved by -0.00459 0.00042 -0.01427
F1 0.00076 -0.00308 0.00380
F2 0.00043 -0.00132 0.00090
F3 -0.00163 -0.00368 -0.00044
F4 0.00263 -0.00430 -0.00151
F5 0.00005 0.00211 0.00397
F6 0.00228 -0.00089 -0.00184
F7 -0.00784 0.00356 0.00050
F8 -0.00038 -0.00240 -0.00125
F9 0.00311 -0.00178 0.00819
F10 -0.00158 0.00136 -0.00055
F11 -0.00351 -0.00021 0.00243
F12 -0.00064 0.00044 -0.00391
F13 0.00025 -0.00386 -0.00293
F14 0.00144 -0.00275 0.00015
F15 -0.00048 -0.00008 0.00430
F16 -0.00818 -0.00804 0.00161
F17 0.00192 0.00132 -0.00044
F18 -0.00142 0.00699 0.00060
F19 0.00707 -0.00069 -0.00503
F20 -0.00784 -0.02568 -0.03042
F21 -0.00037 -0.00172 0.00171
F22 0.02835 0.05637 0.07641
F23 -0.00095 0.00016 -0.00508
F24 -0.00064 0.00403 0.00382
F25 -0.00045 0.00125 0.00044
F26 0.00194 -0.00239 0.00410
F27 -0.00289 -0.00077 0.00121
F28 0.00089 0.00332 -0.00401
F29 0.00252 0.00003 0.00076
F30 0.00168 0.00656 -0.00670
F31 0.00294 0.02048 -0.01046
F32 -0.00003 -0.00557 -0.00042
F33 -0.00165 -0.00008 -0.00178
F34 -0.00050 0.00016 0.00301
F35 0.00463 0.00008 0.00136
F36 -0.00099 0.00041 -0.00737
F37 -0.00086 0.00270 -0.00022
F38 -0.00001 -0.00062 0.00067
Ge1 0.00383 -0.00008 -0.00471
Ge2 0.00038 -0.00161 0.00030
Ge3 -0.00612 0.00070 0.00151
Ge4 -0.02036 -0.05793 -0.04737
Ge5 0.00048 0.00004 0.00706
Ge6 0.00369 0.00184 0.00429
La1 0.00534 0.00172 0.01223
La2 -0.00354 0.01129 -0.00864
Yb1 -0.00133 0.00240 0.00218
Yb2 -0.00444 -0.00026 0.00361
Yb3 -0.00063 -0.00051 0.00004
Yb4 0.00270 0.00097 -0.00609

F23 moved by 0.01500 -0.00001 0.00002
F1 0.00423 -0.01254 -0.00622
F2 0.00028 -0.00168 0.00008
F3 -0.00156 -0.00484 -0.00222
F4 -0.00223 0.00086 0.00220
F5 -0.00017 0.00265 0.00301
F6 0.00589 -0.00155 -0.01147
F7 -0.00559 0.00116 -0.00046
F8 -0.00054 -0.00009 0.00038
F9 0.00536 -0.00094 0.01208
F10 -0.00265 0.00132 0.00003
F11 -0.01100 0.00124 0.00457
F12 -0.00047 0.00055 -0.00673
F13 0.00029 -0.01371 -0.00102
F14 0.00606 -0.00143 0.00992
F15 -0.00225 0.00103 0.00371
F16 -0.00074 -0.00107 0.00005
F17 -0.00246 0.00666 -0.00283
F18 -0.00172 -0.00193 0.00105
F19 0.01591 -0.00076 -0.00381
F20 0.00917 -0.01010 0.01653
F21 -0.00047 -0.00171 -0.00037
F22 -0.00034 -0.00543 -0.00056
F23 -0.10189 0.06633 -0.00181
F24 0.00157 0.00422 -0.00235
F25 0.00755 -0.00045 0.00071
F26 0.00065 -0.00058 -0.00043
F27 -0.00320 -0.00052 0.00172
F28 -0.00585 0.00576 0.00166
F29 0.00256 -0.00055 0.00044
F30 0.00335 0.00623 -0.00287
F31 -0.00033 0.00200 -0.00602
F32 0.02570 0.00728 0.01125
F33 0.00153 0.00082 -0.00167
F34 0.00043 -0.00030 0.00061
F35 0.00721 -0.00015 -0.00135
F36 0.00030 0.00320 -0.00825
F37 0.00524 0.00893 -0.00074
F38 0.00098 -0.00068 0.00106
Ge1 0.00074 0.00192 0.00855
Ge2 0.00124 -0.00004 -0.00121
Ge3 -0.01047 -0.00925 -0.00429
Ge4 -0.00199 0.00496 -0.01115
Ge5 -0.00661 -0.00146 0.00409
Ge6 0.00154 -0.00171 -0.00122
La1 0.03751 -0.03555 -0.01576
La2 0.00002 0.00019 -0.00187
Yb1 -0.00429 0.00332 0.00415
Yb2 0.02164 -0.01938 0.01227
Yb3 -0.00189 -0.00067 -0.00313
Yb4 0.00180 -0.00162 -0.00036

F23 moved by -0.01500 0.00001 -0.00002
F1 -0.00192 0.00630 0.01449
F2 0.00015 -0.00103 0.00052
F3 -0.00091 -0.00249 0.00015
F4 -0.00149 0.00119 0.00081
F5 -0.00006 0.00614 0.00110
F6 -0.00237 0.00002 0.01277
F7 0.00003 0.00068 0.00040
F8 0.00052 -0.00001 -0.00051
F9 0.00117 -0.00281 0.00714
F10 -0.00209 0.00195 -0.00064
F11 0.00505 -0.00131 0.00195
F12 -0.00017 0.00089 -0.00488
F13 0.00026 0.00672 -0.00347
F14 -0.00324 -0.00370 -0.00632
F15 0.00055 0.00074 0.00315
F16 0.00366 -0.00073 -0.00189
F17 0.00780 -0.00408 0.00381
F18 -0.00143 0.01678 0.00123
F19 -0.00501 0.00032 -0.00391
F20 -0.00710 -0.00165 -0.00814
F21 0.00021 -0.00133 0.00047
F22 -0.00121 -0.00784 -0.00318
F23 0.10307 -0.06773 -0.00344
F24 -0.00165 0.00286 0.00896
F25 -0.00995 0.00298 0.00141
F26 -0.00498 0.00053 -0.00132
F27 -0.00404 -0.00219 0.00110
F28 0.00765 -0.00081 0.00320
F29 0.00227 0.00171 0.00131
F30 -0.00041 0.00323 -0.00536
F31 -0.00050 0.00227 -0.00695
F32 -0.02717 -0.01908 -0.01137
F33 0.00200 -0.00038 -0.00039
F34 0.00024 -0.00063 0.00253
F35 0.00219 0.00088 0.00047
F36 -0.00245 -0.00220 -0.00598
F37 -0.00731 -0.00487 0.00254
F38 -0.00148 -0.00042 0.00364
Ge1 -0.00034 -0.00167 -0.01151
Ge2 -0.00066 -0.00167 -0.00124
Ge3 0.00079 0.01021 0.00161
Ge4 0.00137 0.00001 0.00644
Ge5 0.00822 0.00337 0.00038
Ge6 -0.00115 0.00045 -0.00084
La1 -0.03192 0.03540 0.01915
La2 -0.00084 0.00001 0.00190
Yb1 0.00292 0.00238 -0.00076
Yb2 -0.03126 0.02054 -0.01372
Yb3 0.00433 -0.00184 -0.00052
Yb4 -0.00135 0.00183 -0.00636

F23 moved by 0.00271 0.01475 0.00001
F1 -0.00854 0.00771 0.01723
F2 0.00049 -0.00056 0.00097
F3 -0.00079 -0.00137 0.00027
F4 -0.00156 0.00122 0.00102
F5 0.00001 0.00613 0.00143
F6 -0.00142 0.00038 0.01275
F7 -0.00168 0.00128 0.00246
F8 0.00041 0.00049 -0.00127
F9 0.00320 -0.00167 0.01039
F10 -0.00254 0.00228 -0.00037
F11 0.00438 0.00481 0.00700
F12 -0.00056 0.00050 -0.00552
F13 0.00110 0.00788 -0.00247
F14 -0.00487 -0.00352 -0.00889
F15 -0.00077 0.00323 0.00292
F16 0.00178 -0.00087 -0.00224
F17 0.01767 0.01570 -0.00741
F18 -0.00075 0.01793 0.00187
F19 -0.00244 0.00159 -0.00441
F20 -0.00375 -0.00605 -0.00397
F21 -0.00027 -0.00070 0.00037
F22 -0.00104 -0.00833 -0.00278
F23 0.04790 -0.10381 0.00053
F24 0.00029 -0.00044 0.00265
F25 -0.00886 0.00197 0.00147
F26 -0.00296 0.00024 -0.00162
F27 -0.00396 -0.00283 0.00126
F28 0.00338 -0.00468 -0.00152
F29 0.00239 0.00228 0.00107
F30 0.00325 0.00570 -0.00298
F31 -0.00053 0.00222 -0.00699
F32 0.00612 -0.01413 0.00353
F33 0.00204 -0.00061 -0.00072
F34 0.00045 -0.00073 0.00176
F35 0.00310 0.00013 0.00081
F36 0.00264 0.00384 -0.00780
F37 -0.00243 -0.00675 0.00012
F38 0.00023 -0.00003 0.00159
Ge1 0.00269 0.00322 -0.01233
Ge2 -0.00037 -0.00315 -0.00161
Ge3 -0.00982 -0.00497 -0.00520
Ge4 0.00115 0.00157 0.00366
Ge5 -0.00752 -0.00249 0.00321
Ge6 -0.00108 0.00067 0.00007
La1 -0.02071 0.03679 0.01649
La2 -0.00141 -0.00227 -0.00133
Yb1 0.00190 0.00201 -0.00174
Yb2 -0.01820 0.04136 -0.01499
Yb3 0.00372 -0.00113 0.00069
Yb4 -0.00144 -0.00203 0.00053

F23 moved by -0.00271 -0.01475 -0.00001
F1 0.01055 -0.01386 -0.00876
F2 -0.00006 -0.00216 -0.00038
F3 -0.00168 -0.00595 -0.00234
F4 -0.00216 0.00083 0.00199
F5 -0.00023 0.00270 0.00267
F6 0.00491 -0.00193 -0.01144
F7 -0.00387 0.00057 -0.00248
F8 -0.00043 -0.00059 0.00113
F9 0.00333 -0.00204 0.00887
F10 -0.00220 0.00100 -0.00024
F11 -0.01042 -0.00497 -0.00058
F12 -0.00008 0.00094 -0.00608
F13 -0.00051 -0.01471 -0.00205
F14 0.00770 -0.00162 0.01243
F15 -0.00093 -0.00145 0.00397
F16 0.00118 -0.00093 0.00040
F17 -0.01194 -0.01265 0.00809
F18 -0.00242 -0.00317 0.00039
F19 0.01341 -0.00203 -0.00330
F20 0.00564 -0.00551 0.01214
F21 0.00001 -0.00234 -0.00026
F22 -0.00051 -0.00495 -0.00097
F23 -0.04677 0.10042 -0.00561
F24 -0.00034 0.00753 0.00384
F25 0.00633 0.00057 0.00068
F26 -0.00140 -0.00028 -0.00015
F27 -0.00328 0.00013 0.00157
F28 -0.00159 0.00962 0.00641
F29 0.00244 -0.00111 0.00068
F30 -0.00031 0.00373 -0.00524
F31 -0.00029 0.00205 -0.00599
F32 -0.00661 0.00271 -0.00312
F33 0.00149 0.00105 -0.00134
F34 0.00021 -0.00019 0.00139
F35 0.00629 0.00060 -0.00169
F36 -0.00491 -0.00289 -0.00644
F37 0.00026 0.01071 0.00174
F38 -0.00072 -0.00107 0.00310
Ge1 -0.00225 -0.00290 0.00933
Ge2 0.00096 0.00144 -0.00084
Ge3 0.00027 0.00568 0.00256
Ge4 -0.00180 0.00336 -0.00828
Ge5 0.00899 0.00453 0.00124
Ge6 0.00148 -0.00190 -0.00215
La1 0.02664 -0.03595 -0.01281
La2 0.00057 0.00249 0.00135
Yb1 -0.00327 0.00369 0.00513
Yb2 0.00775 -0.04010 0.01305
Yb3 -0.00126 -0.00137 -0.00431
Yb4 0.00192 0.00224 -0.00733

F23 moved by 0.00459 -0.00042 0.01427
F1 -0.00328 0.00227 -0.00120
F2 0.00082 -0.00109 0.00230
F3 -0.00161 -0.00345 -0.00074
F4 -0.00218 0.00046 0.00391
F5 0.00002 0.00294 0.00258
F6 0.00210 -0.00061 -0.00134
F7 -0.00312 0.00378 0.00335
F8 -0.00052 -0.00198 0.00068
F9 0.00430 -0.00160 0.01108
F10 -0.00220 0.00141 0.00034
F11 -0.00355 0.00229 0.00350
F12 -0.00039 0.00080 -0.00276
F13 0.00057 -0.00391 -0.00332
F14 0.00417 -0.00155 0.00687
F15 -0.00085 0.00044 0.00346
F16 0.00233 -0.00192 0.00121
F17 -0.00340 -0.00261 -0.00118
F18 -0.00179 0.00029 0.00027
F19 0.00573 -0.00005 -0.00528
F20 0.00888 -0.01086 0.00821
F21 -0.00021 -0.00159 0.00170
F22 -0.00004 -0.00588 -0.00030
F23 -0.03091 0.02411 -0.10369
F24 -0.00413 0.00473 0.00868
F25 0.00481 0.00023 -0.00091
F26 -0.00145 -0.00052 -0.00017
F27 -0.00347 -0.00088 0.00248
F28 -0.00396 0.00067 0.03177
F29 0.00241 0.00019 0.00152
F30 0.00357 0.00657 -0.00698
F31 0.00012 0.00143 -0.00421
F32 0.01530 0.00103 0.00213
F33 -0.00009 0.00018 -0.00066
F34 0.00021 -0.00041 0.00370
F35 0.00410 0.00095 -0.00017
F36 -0.00351 -0.00030 -0.01154
F37 -0.00029 0.00272 -0.00058
F38 -0.00012 -0.00068 0.00242
Ge1 0.00494 -0.00621 -0.00576
Ge2 0.00038 0.00026 -0.00404
Ge3 -0.00574 -0.00269 0.00446
Ge4 -0.00409 0.00528 -0.01008
Ge5 -0.00117 -0.00077 0.00851
Ge6 0.00238 0.00124 -0.00843
La1 -0.01509 0.02255 0.02903
La2 -0.00259 -0.00094 -0.00394
Yb1 -0.00136 0.00266 -0.00187
Yb2 0.03110 -0.04253 0.04859
Yb3 -0.00007 -0.00058 -0.00688
Yb4 0.00297 0.00410 -0.00677

F23 moved by -0.00459 0.00042 -0.01427
F1 0.00555 -0.00866 0.00937
F2 -0.00038 -0.00161 -0.00169
F3 -0.00087 -0.00386 -0.00133
F4 -0.00155 0.00159 -0.00089
F5 -0.00023 0.00586 0.00151
F6 0.00135 -0.00093 0.00289
F7 -0.00244 -0.00183 -0.00328
F8 0.00051 0.00192 -0.00080
F9 0.00222 -0.00212 0.00819
F10 -0.00255 0.00188 -0.00095
F11 -0.00235 -0.00239 0.00303
F12 -0.00026 0.00065 -0.00882
F13 0.00000 -0.00285 -0.00122
F14 -0.00134 -0.00356 -0.00323
F15 -0.00085 0.00134 0.00339
F16 0.00065 0.00009 -0.00301
F17 0.00885 0.00517 0.00220
F18 -0.00135 0.01465 0.00200
F19 0.00509 -0.00037 -0.00245
F20 -0.00677 -0.00089 -0.00005
F21 -0.00006 -0.00144 -0.00157
F22 -0.00151 -0.00740 -0.00345
F23 0.03376 -0.02916 0.09776
F24 0.00393 0.00237 -0.00203
F25 -0.00737 0.00230 0.00304
F26 -0.00290 0.00047 -0.00160
F27 -0.00377 -0.00185 0.00035
F28 0.00596 0.00436 -0.02822
F29 0.00242 0.00100 0.00024
F30 -0.00062 0.00289 -0.00131
F31 -0.00094 0.00283 -0.00875
F32 -0.01619 -0.01265 -0.00176
F33 0.00367 0.00026 -0.00139
F34 0.00046 -0.00053 -0.00053
F35 0.00528 -0.00021 -0.00072
F36 0.00136 0.00134 -0.00277
F37 -0.00192 0.00118 0.00243
F38 -0.00039 -0.00042 0.00232
Ge1 -0.00441 0.00634 0.00278
Ge2 0.00019 -0.00200 0.00154
Ge3 -0.00386 0.00350 -0.00713
Ge4 0.00338 -0.00029 0.00543
Ge5 0.00276 0.00273 -0.00399
Ge6 -0.00204 -0.00254 0.00642
La1 0.01971 -0.02070 -0.02400
La2 0.00171 0.00110 0.00397
Yb1 0.00005 0.00304 0.00517
Yb2 -0.04196 0.04510 -0.05037
Yb3 0.00253 -0.00193 0.00320
Yb4 -0.00245 -0.00379 0.00001

F24 moved by 0.01500 -0.00001 0.00002
F1 -0.00233 -0.00094 0.00212
F2 0.00050 -0.00171 -0.00023
F3 -0.00323 -0.00323 -0.00102
F4 -0.00146 0.00114 0.00215
F5 0.00174 0.00387 0.00167
F6 0.00179 -0.00079 0.00051
F7 0.02391 0.02529 0.00636
F8 -0.00003 -0.00007 -0.00018
F9 0.00333 -0.00182 0.00988
F10 -0.00222 0.00166 -0.00028
F11 -0.00333 -0.00005 0.00334
F12 -0.00498 0.00232 -0.00358
F13 0.00042 -0.00363 -0.00222
F14 0.00144 -0.00261 0.00192
F15 -0.00122 0.00164 0.00373
F16 0.01621 -0.00862 0.00251
F17 0.00299 0.00143 0.00040
F18 -0.00161 0.00777 0.00118
F19 0.00578 -0.00016 -0.00360
F20 0.00245 -0.00591 0.00404
F21 -0.00085 -0.00136 -0.00012
F22 0.00132 -0.00664 -0.00192
F23 0.00201 -0.00097 -0.00856
F24 -0.07886 -0.01814 -0.00426
F25 -0.00121 0.00113 0.00135
F26 0.00782 0.00762 -0.00264
F27 -0.00376 -0.00157 0.00178
F28 0.00092 0.00252 0.00162
F29 0.00237 0.00085 0.00095
F30 0.00231 0.00467 -0.00418
F31 0.00102 0.00189 -0.00634
F32 -0.00068 -0.00568 0.00085
F33 0.00155 0.00009 -0.00096
F34 -0.00083 0.00049 0.00015
F35 0.02050 -0.02517 -0.00464
F36 -0.00187 0.00147 -0.00638
F37 -0.00081 0.00205 0.00097
F38 -0.00021 -0.00055 0.00251
Ge1 0.02885 0.02033 0.00408
Ge2 0.00022 -0.00071 -0.00086
Ge3 -0.00444 -0.00050 -0.00272
Ge4 -0.01284 0.00343 -0.00105
Ge5 -0.00040 0.00119 0.00179
Ge6 0.00022 -0.00050 -0.00032
La1 0.00079 0.00207 0.00329
La2 -0.01074 -0.00088 0.00006
Yb1 -0.00006 0.00286 0.00153
Yb2 -0.00254 -0.00043 0.00071
Yb3 0.00147 -0.00144 -0.00316
Yb4 0.00861 -0.00368 -0.00222

F24 moved by -0.01500 0.00001 -0.00002
F1 0.00455 -0.00551 0.00613
F2 -0.00006 -0.00100 0.00085
F3 0.00075 -0.00411 -0.00105
F4 -0.00228 0.00091 0.00088
F5 -0.00197 0.00491 0.00243
F6 0.00169 -0.00074 0.00090
F7 -0.02874 -0.02264 -0.00619
F8 0.00001 -0.00002 0.00005
F9 0.00320 -0.00190 0.00938
F10 -0.00253 0.00162 -0.00032
F11 -0.00263 -0.00003 0.00318
F12 0.00428 -0.00099 -0.00819
F13 0.00015 -0.00323 -0.00231
F14 0.00140 -0.00252 0.00169
F15 -0.00051 0.00017 0.00315
F16 -0.01286 0.00654 -0.00420
F17 0.00246 0.00118 0.00057
F18 -0.00154 0.00703 0.00109
F19 0.00514 -0.00027 -0.00413
F20 -0.00057 -0.00571 0.00410
F21 0.00059 -0.00168 0.00025
F22 -0.00287 -0.00662 -0.00183
F23 -0.00120 -0.00102 0.00094
F24 0.07881 0.02523 0.01093
F25 -0.00120 0.00139 0.00078
F26 -0.01241 -0.00794 0.00092
F27 -0.00348 -0.00113 0.00105
F28 0.00092 0.00244 0.00296
F29 0.00246 0.00031 0.00080
F30 0.00063 0.00478 -0.00409
F31 -0.00184 0.00237 -0.00660
F32 0.00013 -0.00582 -0.00051
F33 0.00201 0.00036 -0.00111
F34 0.00151 -0.00141 0.00301
F35 -0.01130 0.02651 0.00384
F36 -0.00029 -0.00046 -0.00788
F37 -0.00135 0.00192 0.00088
F38 -0.00028 -0.00055 0.00220
Ge1 -0.02894 -0.02110 -0.00735
Ge2 0.00036 -0.00100 -0.00160
Ge3 -0.00512 0.00139 0.00009
Ge4 0.01219 0.00153 -0.00359
Ge5 0.00188 0.00074 0.00271
Ge6 0.00014 -0.00078 -0.00170
La1 0.00370 -0.00026 0.00127
La2 0.00988 0.00105 -0.00005
Yb1 -0.00129 0.00285 0.00180
Yb2 -0.00636 -0.00004 -0.00101
Yb3 0.00102 -0.00108 -0.00046
Yb4 -0.00826 0.00437 -0.00463

F24 moved by 0.00271 0.01475 0.00001
F1 0.00544 0.01761 -0.01947
F2 0.00034 0.00081 0.00318
F3 0.00454 0.01529 0.00064
F4 -0.00103 0.00111 0.00307
F5 0.00093 0.01044 0.00243
F6 0.00211 -0.00079 0.00029
F7 0.03562 0.02208 0.00732
F8 -0.00004 0.00014 -0.00021
F9 0.00313 -0.00182 0.00965
F10 -0.00367 0.00242 -0.00058
F11 -0.00376 0.00005 0.00465
F12 0.00378 0.00832 0.02061
F13 0.00000 -0.00163 -0.00203
F14 0.00175 -0.00278 0.00185
F15 -0.00832 0.01159 0.00604
F16 -0.01341 0.00013 -0.00354
F17 0.00338 0.00146 0.00004
F18 -0.00119 0.01096 0.00126
F19 0.00684 0.00002 -0.00292
F20 0.00153 -0.00682 0.00645
F21 -0.00549 0.00385 -0.00453
F22 -0.00065 -0.01241 -0.00248
F23 0.00130 -0.00511 -0.00367
F24 -0.03701 -0.28737 -0.03497
F25 -0.00279 0.00128 -0.00004
F26 0.01742 0.00614 -0.00349
F27 -0.00387 -0.00386 0.00088
F28 0.00129 0.00181 0.00225
F29 0.00323 0.00348 0.00111
F30 0.00116 0.00494 -0.00590
F31 -0.00053 0.00311 -0.00925
F32 -0.00079 -0.00850 0.00131
F33 0.00097 -0.00103 -0.00042
F34 0.00065 0.00153 -0.00969
F35 -0.02904 0.02731 0.00551
F36 0.00178 0.00654 0.00495
F37 -0.00135 0.00055 0.00072
F38 -0.00052 -0.00030 0.00240
Ge1 0.01975 0.15864 0.02715
Ge2 0.00085 -0.00384 -0.00236
Ge3 -0.00755 -0.00093 -0.01047
Ge4 -0.00321 0.00507 -0.00124
Ge5 0.00186 0.00014 0.00405
Ge6 0.00078 0.00077 -0.00090
La1 0.00253 0.00214 -0.00009
La2 0.00232 -0.01176 -0.00225
Yb1 0.00128 0.00103 0.00745
Yb2 -0.00492 0.00479 0.00950
Yb3 -0.00213 0.00001 -0.00802
Yb4 0.00469 0.01337 -0.00623

F24 moved by -0.00271 -0.01475 -0.00001
F1 -0.00310 -0.02346 0.02702
F2 0.00011 -0.00354 -0.00257
F3 -0.00714 -0.02290 -0.00271
F4 -0.00271 0.00092 -0.00004
F5 -0.00116 -0.00164 0.00167
F6 0.00136 -0.00074 0.00113
F7 -0.04035 -0.02002 -0.00721
F8 0.00002 -0.00023 0.00008
F9 0.00341 -0.00190 0.00962
F10 -0.00106 0.00085 -0.00002
F11 -0.00218 -0.00012 0.00186
F12 -0.00446 -0.00702 -0.03197
F13 0.00058 -0.00523 -0.00250
F14 0.00109 -0.00235 0.00176
F15 0.00681 -0.00998 0.00072
F16 0.01639 -0.00179 0.00171
F17 0.00207 0.00113 0.00092
F18 -0.00197 0.00382 0.00099
F19 0.00404 -0.00044 -0.00480
F20 0.00035 -0.00478 0.00167
F21 0.00536 -0.00694 0.00480
F22 -0.00089 -0.00084 -0.00126
F23 -0.00060 0.00312 -0.00373
F24 0.03459 0.27847 0.03571
F25 0.00038 0.00123 0.00218
F26 -0.02229 -0.00628 0.00178
F27 -0.00337 0.00118 0.00194
F28 0.00055 0.00315 0.00234
F29 0.00159 -0.00235 0.00064
F30 0.00178 0.00448 -0.00238
F31 -0.00031 0.00116 -0.00370
F32 0.00024 -0.00294 -0.00093
F33 0.00258 0.00148 -0.00164
F34 -0.00001 -0.00239 0.01302
F35 0.03773 -0.02633 -0.00631
F36 -0.00401 -0.00564 -0.01953
F37 -0.00081 0.00342 0.00113
F38 0.00003 -0.00080 0.00232
Ge1 -0.01685 -0.13829 -0.02522
Ge2 -0.00028 0.00213 -0.00010
Ge3 -0.00196 0.00169 0.00792
Ge4 0.00264 -0.00022 -0.00339
Ge5 -0.00040 0.00184 0.00044
Ge6 -0.00042 -0.00205 -0.00111
La1 0.00199 -0.00042 0.00459
La2 -0.00329 0.01211 0.00226
Yb1 -0.00265 0.00466 -0.00421
Yb2 -0.00397 -0.00512 -0.00980
Yb3 0.00461 -0.00252 0.00441
Yb4 -0.00407 -0.01763 0.00044

F24 moved by 0.00459 -0.00042 0.01427
F1 -0.00245 -0.01644 0.00887
F2 0.00001 -0.00091 0.00053
F3 -0.00210 -0.00321 -0.00281
F4 -0.00087 0.00129 0.00160
F5 0.00070 0.00415 0.00134
F6 0.00116 -0.00056 0.00267
F7 0.00885 0.01134 -0.00350
F8 -0.00014 0.00003 0.00049
F9 0.00408 -0.00176 0.01168
F10 -0.00227 0.00159 0.00000
F11 -0.00355 0.00028 0.00426
F12 0.00268 0.01776 0.01663
F13 0.00040 -0.00326 -0.00226
F14 0.00295 -0.00266 0.00451
F15 0.00050 -0.00001 0.00126
F16 0.01097 -0.00528 -0.00154
F17 0.00182 0.00105 0.00086
F18 -0.00149 0.00716 0.00205
F19 0.00619 -0.00009 -0.00348
F20 0.00124 -0.00540 0.00212
F21 -0.00063 -0.00140 -0.00073
F22 -0.00009 -0.00680 -0.00244
F23 -0.00446 -0.00047 0.00180
F24 -0.03076 -0.02805 -0.06043
F25 0.00022 0.00085 0.00170
F26 -0.00034 0.00171 -0.00345
F27 -0.00321 -0.00194 0.00239
F28 0.00051 0.00231 0.00494
F29 0.00278 0.00143 0.00179
F30 0.00190 0.00445 -0.00534
F31 0.00017 0.00196 -0.00653
F32 -0.00004 -0.00463 0.00223
F33 0.00077 -0.00015 -0.00001
F34 -0.00015 -0.00465 0.00455
F35 0.00783 -0.00490 -0.00813
F36 -0.00085 0.00462 -0.00532
F37 -0.00100 0.00174 0.00132
F38 -0.00051 -0.00055 0.00410
Ge1 0.01382 0.03885 0.03756
Ge2 0.00062 -0.00116 -0.00246
Ge3 -0.00603 -0.00163 -0.00638
Ge4 -0.00540 0.00251 0.00121
Ge5 -0.00016 0.00167 0.00092
Ge6 0.00158 -0.00059 -0.00368
La1 0.00422 -0.00090 -0.00008
La2 -0.00416 -0.00038 0.00215
Yb1 -0.00203 0.00391 -0.00215
Yb2 -0.00380 0.00182 -0.00842
Yb3 -0.00242 -0.00155 -0.00924
Yb4 0.00296 -0.01318 0.01279

F24 moved by -0.00459 0.00042 -0.01427
F1 0.00478 0.01028 -0.00065
F2 0.00041 -0.00181 0.00005
F3 -0.00038 -0.00414 0.00073
F4 -0.00284 0.00077 0.00138
F5 -0.00092 0.00464 0.00276
F6 0.00232 -0.00098 -0.00127
F7 -0.01444 -0.00948 0.00332
F8 0.00012 -0.00010 -0.00063
F9 0.00244 -0.00198 0.00757
F10 -0.00246 0.00168 -0.00061
F11 -0.00241 -0.00036 0.00226
F12 -0.00329 -0.01575 -0.02758
F13 0.00017 -0.00361 -0.00226
F14 -0.00011 -0.00245 -0.00091
F15 -0.00220 0.00179 0.00565
F16 -0.00790 0.00339 -0.00032
F17 0.00364 0.00156 0.00011
F18 -0.00166 0.00764 0.00022
F19 0.00472 -0.00035 -0.00424
F20 0.00066 -0.00623 0.00606
F21 0.00039 -0.00167 0.00083
F22 -0.00146 -0.00646 -0.00131
F23 0.00538 -0.00152 -0.00943
F24 0.03060 0.03489 0.06761
F25 -0.00264 0.00167 0.00043
F26 -0.00398 -0.00172 0.00170
F27 -0.00403 -0.00076 0.00043
F28 0.00133 0.00264 -0.00039
F29 0.00206 -0.00025 -0.00004
F30 0.00103 0.00500 -0.00290
F31 -0.00099 0.00231 -0.00644
F32 -0.00052 -0.00690 -0.00193
F33 0.00278 0.00059 -0.00205
F34 0.00080 0.00361 -0.00129
F35 0.00176 0.00543 0.00726
F36 -0.00131 -0.00371 -0.00897
F37 -0.00116 0.00224 0.00053
F38 0.00001 -0.00054 0.00062
Ge1 -0.01363 -0.03878 -0.04136
Ge2 -0.00003 -0.00056 0.00001
Ge3 -0.00352 0.00255 0.00376
Ge4 0.00473 0.00245 -0.00587
Ge5 0.00165 0.00026 0.00353
Ge6 -0.00120 -0.00069 0.00167
La1 0.00026 0.00271 0.00461
La2 0.00329 0.00060 -0.00208
Yb1 0.00066 0.00182 0.00553
Yb2 -0.00510 -0.00233 0.00822
Yb3 0.00484 -0.00098 0.00559
Yb4 -0.00262 0.01359 -0.01989

F25 moved by 0.01500 -0.00001 0.00002
F1 0.01596 -0.00361 0.02813
F2 -0.00033 -0.00128 -0.00021
F3 -0.00078 -0.00220 0.00068
F4 -0.00185 0.00144 0.00031
F5 -0.00067 0.00383 0.00135
F6 0.00110 -0.00078 0.00237
F7 0.00185 0.00068 0.00130
F8 0.00142 0.00057 -0.00027
F9 0.00137 -0.00137 0.00696
F10 -0.00157 0.00190 -0.00089
F11 0.00246 -0.00013 0.00267
F12 -0.00016 0.00072 -0.00503
F13 0.01905 -0.03481 -0.00235
F14 -0.00233 -0.00426 -0.01370
F15 0.00169 -0.00067 0.00242
F16 0.00250 -0.00106 -0.00112
F17 0.02267 0.00373 0.00261
F18 0.00674 0.02254 -0.00175
F19 0.00042 0.00095 -0.00336
F20 0.00088 -0.00499 0.00271
F21 0.00044 -0.00209 -0.00013
F22 -0.00095 -0.00600 -0.00260
F23 0.00919 -0.01046 -0.00042
F24 -0.00006 0.00193 0.00474
F25 -0.31455 0.02027 -0.02210
F26 -0.00348 0.00024 -0.00073
F27 -0.00417 -0.00129 0.00105
F28 0.00581 -0.00140 -0.00320
F29 0.00140 -0.00017 0.00235
F30 0.03078 0.00918 -0.03544
F31 -0.00049 0.00213 -0.00680
F32 -0.00235 -0.01992 -0.00105
F33 0.00387 0.00094 0.00056
F34 0.00035 -0.00057 0.00197
F35 0.00078 0.00066 0.00078
F36 -0.00012 0.00035 -0.00467
F37 0.01809 0.02727 0.00918
F38 0.00969 -0.00384 0.03384
Ge1 0.00023 0.00271 -0.01523
Ge2 -0.00159 -0.00092 -0.00100
Ge3 -0.00345 -0.00250 -0.00126
Ge4 0.00056 0.00196 -0.00012
Ge5 0.16291 -0.00340 0.02060
Ge6 -0.00344 -0.00126 0.00111
La1 -0.00617 0.00652 0.00225
La2 -0.00095 0.00181 0.00954
Yb1 0.00175 0.00343 0.00192
Yb2 0.01733 -0.00312 -0.00853
Yb3 0.01009 -0.00490 -0.00434
Yb4 -0.00190 0.00123 -0.00508

F25 moved by -0.01500 0.00001 -0.00002
F1 -0.01327 -0.00274 -0.01920
F2 0.00077 -0.00143 0.00081
F3 -0.00171 -0.00510 -0.00273
F4 -0.00188 0.00061 0.00271
F5 0.00046 0.00496 0.00273
F6 0.00239 -0.00078 -0.00097
F7 -0.00738 0.00119 -0.00130
F8 -0.00142 -0.00063 0.00012
F9 0.00514 -0.00234 0.01228
F10 -0.00317 0.00138 0.00029
F11 -0.00841 0.00007 0.00385
F12 -0.00048 0.00073 -0.00656
F13 -0.01870 0.02863 -0.00211
F14 0.00501 -0.00090 0.01723
F15 -0.00338 0.00246 0.00445
F16 0.00047 -0.00076 -0.00071
F17 -0.01691 -0.00102 -0.00162
F18 -0.00977 -0.00734 0.00391
F19 0.01046 -0.00140 -0.00434
F20 0.00103 -0.00664 0.00546
F21 -0.00070 -0.00096 0.00025
F22 -0.00060 -0.00728 -0.00116
F23 -0.00829 0.00820 -0.00704
F24 -0.00005 0.00515 0.00182
F25 0.33040 -0.01742 0.02844
F26 -0.00088 -0.00029 -0.00104
F27 -0.00308 -0.00142 0.00178
F28 -0.00387 0.00627 0.00761
F29 0.00343 0.00134 -0.00059
F30 -0.02848 0.00006 0.02810
F31 -0.00034 0.00213 -0.00617
F32 0.00162 0.00844 0.00143
F33 -0.00028 -0.00049 -0.00261
F34 0.00031 -0.00036 0.00120
F35 0.00857 0.00008 -0.00170
F36 -0.00206 0.00067 -0.00959
F37 -0.02040 -0.02379 -0.00753
F38 -0.01009 0.00284 -0.02955
Ge1 0.00038 -0.00250 0.01213
Ge2 0.00217 -0.00081 -0.00145
Ge3 -0.00601 0.00326 -0.00143
Ge4 -0.00125 0.00303 -0.00450
Ge5 -0.18401 0.00605 -0.01987
Ge6 0.00378 -0.00003 -0.00305
La1 0.01050 -0.00460 0.00230
La2 0.00002 -0.00165 -0.00949
Yb1 -0.00310 0.00229 0.00143
Yb2 -0.02167 0.00139 0.00705
Yb3 -0.00762 0.00236 0.00060
Yb4 0.00239 -0.00095 -0.00168

F25 moved by 0.00271 0.01475 0.00001
F1 0.00383 -0.00614 0.00738
F2 0.00009 -0.00151 0.00016
F3 -0.00117 -0.00369 -0.00080
F4 -0.00177 0.00099 0.00149
F5 -0.00027 0.00484 0.00260
F6 0.00176 0.00000 0.00068
F7 -0.00209 0.00076 0.00013
F8 -0.00005 -0.00045 -0.00016
F9 0.00355 -0.00044 0.00984
F10 -0.00231 0.00172 -0.00043
F11 -0.00330 0.00179 0.00346
F12 -0.00030 0.00062 -0.00572
F13 -0.01820 0.01184 -0.00199
F14 0.00051 -0.00494 0.00388
F15 -0.00086 0.00055 0.00388
F16 0.00152 -0.00073 -0.00093
F17 0.00291 -0.00048 0.00067
F18 0.00601 0.01410 -0.00112
F19 0.00617 0.00240 -0.00421
F20 0.00105 -0.00507 0.00366
F21 -0.00006 -0.00158 0.00008
F22 -0.00075 -0.00646 -0.00201
F23 0.00029 -0.00168 -0.00367
F24 -0.00018 0.00331 0.00316
F25 -0.04109 -0.05706 -0.00802
F26 -0.00221 0.00027 -0.00088
F27 -0.00361 -0.00124 0.00154
F28 0.00142 0.00245 0.00255
F29 0.00240 0.00048 0.00077
F30 0.01038 -0.00005 -0.01222
F31 -0.00040 0.00228 -0.00639
F32 -0.00481 0.01000 0.00242
F33 0.00192 -0.00001 -0.00067
F34 0.00032 -0.00037 0.00165
F35 0.00429 -0.00001 -0.00040
F36 -0.00095 0.00183 -0.00739
F37 0.02021 0.01862 0.00797
F38 -0.00342 -0.00629 -0.00095
Ge1 0.00043 0.00156 -0.00282
Ge2 0.00021 -0.00074 -0.00098
Ge3 -0.00704 -0.01187 -0.00159
Ge4 -0.00040 0.00091 -0.00219
Ge5 0.03601 0.02612 0.00660
Ge6 -0.00002 -0.00031 -0.00144
La1 0.00024 -0.00966 0.00367
La2 -0.00016 0.00165 0.00107
Yb1 -0.00071 0.00199 0.00188
Yb2 -0.01059 0.01018 0.00158
Yb3 0.00103 0.00002 -0.00218
Yb4 0.00019 -0.00055 -0.00366

F25 moved by -0.00271 -0.01475 -0.00001
F1 -0.00160 -0.00026 0.00079
F2 0.00034 -0.00121 0.00044
F3 -0.00130 -0.00364 -0.00127
F4 -0.00196 0.00105 0.00153
F5 0.00005 0.00397 0.00150
F6 0.00172 -0.00154 0.00071
F7 -0.00346 0.00111 -0.00016
F8 0.00004 0.00037 0.00003
F9 0.00296 -0.00328 0.00939
F10 -0.00243 0.00155 -0.00018
F11 -0.00263 -0.00187 0.00305
F12 -0.00034 0.00082 -0.00586
F13 0.01837 -0.01855 -0.00251
F14 0.00232 -0.00017 -0.00021
F15 -0.00084 0.00122 0.00299
F16 0.00144 -0.00108 -0.00090
F17 0.00257 0.00310 0.00029
F18 -0.00894 0.00083 0.00331
F19 0.00473 -0.00281 -0.00352
F20 0.00085 -0.00655 0.00451
F21 -0.00020 -0.00147 0.00003
F22 -0.00080 -0.00681 -0.00174
F23 0.00050 -0.00032 -0.00387
F24 0.00009 0.00379 0.00340
F25 0.03835 0.05929 0.01001
F26 -0.00215 -0.00031 -0.00089
F27 -0.00363 -0.00146 0.00129
F28 0.00042 0.00253 0.00202
F29 0.00242 0.00067 0.00100
F30 -0.00739 0.00959 0.00392
F31 -0.00043 0.00198 -0.00657
F32 0.00445 -0.02197 -0.00214
F33 0.00164 0.00046 -0.00139
F34 0.00034 -0.00056 0.00152
F35 0.00510 0.00075 -0.00049
F36 -0.00121 -0.00082 -0.00684
F37 -0.02300 -0.01506 -0.00637
F38 0.00306 0.00513 0.00588
Ge1 0.00004 -0.00136 -0.00018
Ge2 0.00036 -0.00097 -0.00150
Ge3 -0.00254 0.01273 -0.00104
Ge4 -0.00026 0.00405 -0.00246
Ge5 -0.03346 -0.02359 -0.00192
Ge6 0.00039 -0.00097 -0.00058
La1 0.00428 0.01146 0.00086
La2 -0.00069 -0.00144 -0.00102
Yb1 -0.00063 0.00371 0.00152
Yb2 0.00136 -0.01040 -0.00173
Yb3 0.00144 -0.00255 -0.00151
Yb4 0.00028 0.00083 -0.00316

F25 moved by 0.00459 -0.00042 0.01427
F1 0.01743 -0.00377 0.01808
F2 0.00058 -0.00074 0.00197
F3 -0.00072 -0.00240 0.00041
F4 -0.00325 0.00037 0.00389
F5 -0.00034 0.00518 0.00246
F6 0.00169 -0.00106 0.00081
F7 -0.00119 0.00063 0.00153
F8 0.00060 -0.00018 0.00046
F9 0.00247 -0.00173 0.00819
F10 -0.00218 0.00157 -0.00012
F11 -0.00145 -0.00026 0.00271
F12 0.00035 0.00044 -0.00294
F13 0.00448 -0.01048 -0.00762
F14 -0.00551 0.00006 0.00835
F15 -0.00049 0.00137 0.00341
F16 0.00173 -0.00094 -0.00062
F17 0.00860 0.00198 -0.00092
F18 -0.00141 0.00943 -0.00105
F19 0.00415 0.00030 -0.00456
F20 0.00054 -0.00590 0.00295
F21 -0.00021 -0.00130 0.00136
F22 -0.00094 -0.00703 -0.00145
F23 0.00279 -0.00344 -0.00461
F24 0.00022 0.00192 0.00425
F25 -0.12230 0.00433 -0.08137
F26 -0.00254 0.00006 -0.00054
F27 -0.00374 -0.00032 0.00201
F28 0.00232 0.00155 0.00042
F29 0.00176 -0.00090 0.00270
F30 -0.01124 0.00348 -0.00323
F31 -0.00034 0.00182 -0.00517
F32 -0.00103 -0.00898 -0.00232
F33 0.00323 0.00119 0.00009
F34 0.00044 -0.00047 0.00309
F35 0.00427 0.00028 0.00234
F36 -0.00092 0.00054 -0.00763
F37 0.01086 0.01528 0.00024
F38 0.02209 -0.00576 0.03355
Ge1 -0.00209 0.00221 -0.01235
Ge2 -0.00071 -0.00037 -0.00330
Ge3 -0.00461 0.00053 0.00183
Ge4 0.00023 0.00210 -0.00359
Ge5 0.08384 -0.00235 0.04164
Ge6 -0.00109 -0.00151 -0.00164
La1 -0.00055 0.00170 0.00581
La2 0.00120 -0.00072 -0.00438
Yb1 0.00033 0.00356 -0.00035
Yb2 -0.01074 0.00271 0.01208
Yb3 0.00402 -0.00417 -0.01152
Yb4 -0.00065 0.00018 -0.00536

F25 moved by -0.00459 0.00042 -0.01427
F1 -0.01452 -0.00259 -0.00950
F2 -0.00015 -0.00197 -0.00136
F3 -0.00175 -0.00491 -0.00248
F4 -0.00047 0.00169 -0.00089
F5 0.00012 0.00363 0.00163
F6 0.00179 -0.00047 0.00062
F7 -0.00434 0.00124 -0.00155
F8 -0.00063 0.00010 -0.00059
F9 0.00407 -0.00200 0.01109
F10 -0.00257 0.00170 -0.00049
F11 -0.00452 0.00018 0.00382
F12 -0.00099 0.00100 -0.00865
F13 -0.00379 0.00355 0.00318
F14 0.00852 -0.00525 -0.00489
F15 -0.00120 0.00041 0.00344
F16 0.00123 -0.00087 -0.00121
F17 -0.00314 0.00063 0.00190
F18 -0.00179 0.00533 0.00331
F19 0.00677 -0.00073 -0.00317
F20 0.00135 -0.00572 0.00519
F21 -0.00004 -0.00173 -0.00125
F22 -0.00061 -0.00625 -0.00231
F23 -0.00199 0.00144 -0.00296
F24 -0.00031 0.00516 0.00231
F25 0.12373 -0.00212 0.08333
F26 -0.00182 -0.00010 -0.00123
F27 -0.00350 -0.00240 0.00082
F28 -0.00048 0.00340 0.00418
F29 0.00308 0.00209 -0.00096
F30 0.01418 0.00594 -0.00518
F31 -0.00048 0.00245 -0.00780
F32 0.00044 -0.00242 0.00267
F33 0.00031 -0.00076 -0.00216
F34 0.00023 -0.00047 0.00008
F35 0.00511 0.00045 -0.00316
F36 -0.00125 0.00048 -0.00667
F37 -0.01312 -0.01149 0.00168
F38 -0.02357 0.00497 -0.03009
Ge1 0.00254 -0.00199 0.00928
Ge2 0.00130 -0.00136 0.00085
Ge3 -0.00495 0.00033 -0.00447
Ge4 -0.00089 0.00286 -0.00103
Ge5 -0.08561 0.00437 -0.03628
Ge6 0.00146 0.00024 -0.00038
La1 0.00503 0.00012 -0.00129
La2 -0.00204 0.00091 0.00445
Yb1 -0.00171 0.00214 0.00364
Yb2 0.00153 -0.00303 -0.01205
Yb3 -0.00165 0.00168 0.00785
Yb4 0.00111 0.00010 -0.00133

F26 moved by 0.01500 -0.00001 0.00002
F1 0.00116 -0.00308 0.00157
F2 -0.00047 -0.00048 -0.00051
F3 -0.00224 -0.01601 -0.00035
F4 0.00030 0.00023 -0.00041
F5 0.03420 0.03971 0.00531
F6 0.00031 -0.00046 0.00307
F7 0.00346 0.00081 0.00054
F8 0.00039 0.00117 -0.00054
F9 0.00332 -0.00183 0.00979
F10 0.00000 0.00137 -0.00054
F11 -0.00057 0.00013 0.00131
F12 0.00003 0.00069 -0.00302
F13 0.00065 -0.00273 -0.00170
F14 0.00156 -0.00256 0.00148
F15 0.00953 -0.01039 -0.00018
F16 0.02270 0.00183 -0.00068
F17 0.00379 0.00113 0.00048
F18 -0.00203 0.00645 0.00003
F19 0.00146 0.00033 -0.00356
F20 0.02678 -0.01499 0.03143
F21 0.00684 -0.00700 0.00600
F22 0.01200 -0.03621 -0.01119
F23 0.00321 -0.00232 -0.00396
F24 0.01017 0.02211 0.00245
F25 -0.00251 0.00147 0.00112
F26 -0.30507 0.02581 0.01778
F27 -0.00175 -0.00082 0.00138
F28 0.00137 0.00232 0.00162
F29 0.00211 -0.00052 0.00178
F30 0.00160 0.00387 -0.00296
F31 0.01262 0.00837 -0.03011
F32 -0.00033 -0.00439 -0.00089
F33 0.00025 0.00058 -0.00067
F34 0.00731 -0.00029 0.01985
F35 -0.00109 0.00184 -0.00024
F36 0.00224 -0.00093 -0.02258
F37 -0.00150 0.00123 0.00157
F38 -0.00050 -0.00055 0.00276
Ge1 0.00125 -0.00302 -0.00218
Ge2 0.00049 -0.00476 0.00279
Ge3 -0.00029 -0.00026 0.00842
Ge4 0.13507 -0.01212 -0.02324
Ge5 0.00101 0.00153 0.00037
Ge6 0.00263 -0.00104 0.00003
La1 -0.00188 -0.00089 -0.00684
La2 -0.01161 0.00360 0.00045
Yb1 -0.00576 0.00410 -0.00505
Yb2 -0.00551 0.00050 0.00236
Yb3 -0.00081 -0.00083 -0.00300
Yb4 0.03413 -0.00276 -0.00139

F26 moved by -0.01500 0.00001 -0.00002
F1 0.00110 -0.00327 0.00659
F2 0.00093 -0.00222 0.00111
F3 -0.00037 0.00865 -0.00172
F4 -0.00402 0.00180 0.00344
F5 -0.03509 -0.03191 -0.00140
F6 0.00317 -0.00108 -0.00166
F7 -0.00900 0.00106 -0.00056
F8 -0.00040 -0.00125 0.00040
F9 0.00321 -0.00190 0.00950
F10 -0.00470 0.00190 -0.00005
F11 -0.00539 -0.00021 0.00519
F12 -0.00068 0.00075 -0.00855
F13 -0.00007 -0.00414 -0.00283
F14 0.00129 -0.00257 0.00214
F15 -0.01107 0.01186 0.00690
F16 -0.01942 -0.00354 -0.00113
F17 0.00167 0.00148 0.00048
F18 -0.00114 0.00835 0.00223
F19 0.00944 -0.00077 -0.00411
F20 -0.02534 0.00370 -0.02399
F21 -0.00700 0.00385 -0.00569
F22 -0.01347 0.02333 0.00762
F23 -0.00242 0.00031 -0.00359
F24 -0.01007 -0.01453 0.00406
F25 0.00009 0.00105 0.00102
F26 0.31595 -0.02720 -0.02343
F27 -0.00548 -0.00188 0.00145
F28 0.00048 0.00264 0.00294
F29 0.00271 0.00168 -0.00002
F30 0.00134 0.00555 -0.00530
F31 -0.01343 -0.00419 0.01754
F32 -0.00024 -0.00710 0.00124
F33 0.00329 -0.00014 -0.00139
F34 -0.00669 -0.00061 -0.01639
F35 0.01045 -0.00110 -0.00064
F36 -0.00443 0.00192 0.00800
F37 -0.00065 0.00273 0.00028
F38 0.00001 -0.00055 0.00196
Ge1 -0.00068 0.00311 -0.00084
Ge2 0.00006 0.00303 -0.00522
Ge3 -0.00914 0.00110 -0.01107
Ge4 -0.15632 0.01991 0.02234
Ge5 0.00045 0.00043 0.00412
Ge6 -0.00224 -0.00023 -0.00201
La1 0.00630 0.00270 0.01139
La2 0.01059 -0.00322 -0.00049
Yb1 0.00439 0.00160 0.00828
Yb2 -0.00336 -0.00094 -0.00257
Yb3 0.00325 -0.00169 -0.00070
Yb4 -0.02785 0.00173 -0.00484

F26 moved by 0.00271 0.01475 0.00001
F1 0.00122 -0.00192 0.00431
F2 0.00040 -0.00085 -0.00023
F3 -0.00486 0.00753 -0.00197
F4 -0.00215 0.00175 0.00171
F5 0.03014 0.02254 0.00421
F6 0.00184 -0.00092 0.00048
F7 -0.00280 0.00275 0.00031
F8 0.00018 0.00091 -0.00011
F9 0.00326 -0.00197 0.00964
F10 -0.00197 0.00167 -0.00044
F11 -0.00310 -0.00021 0.00326
F12 -0.00005 0.00199 -0.00569
F13 0.00040 -0.00327 -0.00188
F14 0.00139 -0.00247 0.00184
F15 -0.00003 0.00084 0.00308
F16 0.00065 -0.00307 -0.00095
F17 0.00272 0.00148 0.00046
F18 -0.00160 0.00750 0.00123
F19 0.00557 -0.00074 -0.00348
F20 -0.00582 -0.00908 -0.00045
F21 0.00029 -0.00192 0.00002
F22 -0.01911 0.01182 0.00635
F23 0.00037 -0.00088 -0.00412
F24 0.00960 0.01174 0.00256
F25 -0.00119 0.00154 0.00108
F26 -0.03225 -0.06132 -0.00082
F27 -0.00353 -0.00163 0.00142
F28 0.00090 0.00250 0.00267
F29 0.00222 0.00074 0.00067
F30 0.00146 0.00537 -0.00428
F31 0.00405 -0.00145 -0.01229
F32 -0.00022 -0.00613 -0.00005
F33 0.00200 0.00031 -0.00099
F34 0.00180 -0.00311 0.00371
F35 0.00507 0.00246 -0.00037
F36 -0.00166 -0.00093 -0.00603
F37 -0.00108 0.00217 0.00081
F38 -0.00027 -0.00040 0.00239
Ge1 -0.00158 -0.01161 -0.00340
Ge2 0.00005 -0.00173 0.00031
Ge3 -0.00469 0.00171 -0.00165
Ge4 0.01779 0.02704 -0.00540
Ge5 0.00065 -0.00032 0.00235
Ge6 -0.00010 -0.00132 -0.00202
La1 0.00230 0.00234 0.00312
La2 -0.00239 -0.01052 0.00238
Yb1 -0.00128 0.00360 0.00190
Yb2 -0.00442 -0.00116 0.00000
Yb3 0.00144 -0.00173 -0.00209
Yb4 -0.00168 0.00837 -0.00352

F26 moved by -0.00271 -0.01475 -0.00001
F1 0.00104 -0.00444 0.00384
F2 0.00004 -0.00185 0.00084
F3 0.00252 -0.01513 -0.00005
F4 -0.00158 0.00030 0.00131
F5 -0.03127 -0.01413 -0.00024
F6 0.00163 -0.00061 0.00093
F7 -0.00273 -0.00088 -0.00034
F8 -0.00020 -0.00098 -0.00002
F9 0.00327 -0.00176 0.00962
F10 -0.00277 0.00161 -0.00017
F11 -0.00286 0.00013 0.00326
F12 -0.00059 -0.00055 -0.00587
F13 0.00018 -0.00358 -0.00264
F14 0.00145 -0.00265 0.00177
F15 -0.00169 0.00098 0.00379
F16 0.00233 0.00126 -0.00088
F17 0.00274 0.00113 0.00051
F18 -0.00155 0.00732 0.00104
F19 0.00534 0.00031 -0.00424
F20 0.00783 -0.00263 0.00870
F21 -0.00053 -0.00112 0.00010
F22 0.01710 -0.02481 -0.00988
F23 0.00044 -0.00114 -0.00341
F24 -0.00938 -0.00448 0.00395
F25 -0.00124 0.00098 0.00105
F26 0.02785 0.06121 -0.00074
F27 -0.00371 -0.00109 0.00140
F28 0.00094 0.00245 0.00191
F29 0.00261 0.00043 0.00108
F30 0.00147 0.00406 -0.00399
F31 -0.00480 0.00580 -0.00074
F32 -0.00034 -0.00537 0.00040
F33 0.00155 0.00013 -0.00106
F34 -0.00117 0.00216 -0.00057
F35 0.00431 -0.00171 -0.00051
F36 -0.00053 0.00195 -0.00821
F37 -0.00108 0.00179 0.00104
F38 -0.00023 -0.00070 0.00233
Ge1 0.00205 0.01180 0.00040
Ge2 0.00054 -0.00003 -0.00275
Ge3 -0.00487 -0.00084 -0.00099
Ge4 -0.01716 -0.02196 0.00052
Ge5 0.00084 0.00226 0.00214
Ge6 0.00047 0.00004 0.00000
La1 0.00217 -0.00054 0.00138
La2 0.00155 0.01070 -0.00237
Yb1 -0.00008 0.00209 0.00142
Yb2 -0.00448 0.00073 -0.00023
Yb3 0.00100 -0.00078 -0.00160
Yb4 0.00162 -0.00789 -0.00327

F26 moved by 0.00459 -0.00042 0.01427
F1 0.00107 -0.00313 0.00247
F2 -0.00019 -0.00169 -0.00017
F3 -0.00099 -0.00959 -0.00260
F4 -0.00143 0.00103 0.00084
F5 0.01483 0.01877 -0.00346
F6 0.00076 -0.00041 0.00383
F7 -0.00149 0.00054 -0.00045
F8 -0.00010 -0.00028 0.00055
F9 0.00376 -0.00188 0.01201
F10 -0.00222 0.00127 0.00009
F11 -0.00272 0.00018 0.00416
F12 -0.00019 0.00075 -0.00590
F13 0.00057 -0.00252 -0.00184
F14 0.00176 -0.00256 0.00296
F15 0.00253 -0.00330 0.00066
F16 0.00683 0.00004 -0.00292
F17 0.00308 0.00125 0.00083
F18 -0.00185 0.00812 0.00169
F19 0.00437 0.00007 -0.00097
F20 0.02604 -0.01363 0.02016
F21 0.00121 -0.00276 0.00001
F22 -0.00375 -0.00591 -0.00727
F23 0.00169 -0.00220 -0.00327
F24 0.00112 0.00677 0.00095
F25 -0.00147 0.00129 0.00138
F26 -0.07866 0.00641 -0.05181
F27 -0.00318 -0.00051 0.00212
F28 0.00099 0.00197 0.00433
F29 0.00244 -0.00025 0.00148
F30 0.00165 0.00406 -0.00442
F31 -0.01301 0.00016 0.00035
F32 -0.00074 -0.00617 0.00083
F33 0.00176 0.00052 -0.00042
F34 0.01304 -0.00109 0.01562
F35 0.00331 0.00060 -0.00114
F36 -0.00592 0.00163 -0.00572
F37 -0.00121 0.00102 0.00163
F38 -0.00045 -0.00060 0.00373
Ge1 0.00100 0.00096 0.00187
Ge2 0.00056 0.00089 -0.00301
Ge3 -0.00196 -0.00012 -0.00643
Ge4 0.01937 -0.00083 0.02289
Ge5 0.00036 0.00154 0.00013
Ge6 0.00053 -0.00130 -0.00358
La1 -0.00112 0.00015 -0.00624
La2 -0.00352 -0.00023 0.00370
Yb1 -0.00327 0.00438 -0.00426
Yb2 -0.00427 0.00039 -0.00147
Yb3 0.00059 -0.00161 -0.00371
Yb4 0.01851 -0.00220 0.00975

F26 moved by -0.00459 0.00042 -0.01427
F1 0.00119 -0.00323 0.00572
F2 0.00062 -0.00102 0.00077
F3 -0.00150 0.00225 0.00050
F4 -0.00228 0.00102 0.00215
F5 -0.01499 -0.00998 0.00771
F6 0.00272 -0.00113 -0.00243
F7 -0.00405 0.00132 0.00042
F8 0.00008 0.00021 -0.00069
F9 0.00278 -0.00184 0.00724
F10 -0.00251 0.00200 -0.00071
F11 -0.00324 -0.00026 0.00236
F12 -0.00045 0.00069 -0.00569
F13 0.00000 -0.00435 -0.00268
F14 0.00108 -0.00256 0.00064
F15 -0.00417 0.00500 0.00620
F16 -0.00380 -0.00184 0.00110
F17 0.00238 0.00136 0.00013
F18 -0.00129 0.00668 0.00058
F19 0.00654 -0.00051 -0.00682
F20 -0.02490 0.00231 -0.01238
F21 -0.00146 -0.00028 0.00008
F22 0.00235 -0.00758 0.00344
F23 -0.00091 0.00021 -0.00427
F24 -0.00125 0.00031 0.00560
F25 -0.00095 0.00122 0.00075
F26 0.07337 -0.00632 0.05008
F27 -0.00404 -0.00218 0.00071
F28 0.00086 0.00299 0.00023
F29 0.00239 0.00141 0.00027
F30 0.00128 0.00539 -0.00382
F31 0.01200 0.00410 -0.01331
F32 0.00019 -0.00532 -0.00048
F33 0.00178 -0.00007 -0.00164
F34 -0.01190 0.00015 -0.01196
F35 0.00606 0.00014 0.00026
F36 0.00380 -0.00063 -0.00858
F37 -0.00095 0.00296 0.00022
F38 -0.00005 -0.00049 0.00098
Ge1 -0.00052 -0.00076 -0.00487
Ge2 0.00002 -0.00262 0.00059
Ge3 -0.00763 0.00099 0.00379
Ge4 -0.01927 0.00573 -0.02743
Ge5 0.00112 0.00040 0.00435
Ge6 -0.00015 0.00001 0.00158
La1 0.00563 0.00165 0.01081
La2 0.00262 0.00045 -0.00369
Yb1 0.00184 0.00137 0.00754
Yb2 -0.00462 -0.00084 0.00126
Yb3 0.00182 -0.00091 0.00003
Yb4 -0.01769 0.00243 -0.01664

F27 moved by 0.01500 -0.00001 0.00002
F1 0.00106 -0.00312 0.00448
F2 0.00051 -0.00155 0.00028
F3 -0.00116 -0.00349 -0.00049
F4 -0.00142 0.00842 -0.00070
F5 -0.00013 0.00390 0.00134
F6 0.00464 -0.00093 -0.00311
F7 -0.00384 0.00109 -0.00004
F8 0.00067 -0.00057 0.00043
F9 -0.00002 -0.00352 0.00995
F10 -0.00474 0.00086 -0.00005
F11 -0.00268 -0.00011 0.00350
F12 0.00031 -0.00104 -0.00296
F13 0.00030 -0.00327 -0.00250
F14 0.00140 0.00197 0.00513
F15 -0.00156 0.00147 0.00363
F16 -0.00018 -0.00156 -0.00223
F17 0.00318 0.00132 0.00040
F18 -0.00154 0.00760 0.00129
F19 0.00502 -0.00023 -0.00374
F20 0.00086 -0.00585 0.00319
F21 -0.00222 0.00012 0.00280
F22 -0.00027 -0.00623 -0.00280
F23 0.00081 -0.00142 -0.00375
F24 -0.00018 0.00333 0.00375
F25 -0.00175 0.00137 0.00112
F26 -0.00031 -0.00027 -0.00104
F27 -0.08179 -0.02529 0.01906
F28 0.00188 0.00239 0.00212
F29 0.00847 0.00753 0.00232
F30 0.00147 0.00471 -0.00456
F31 0.00319 -0.00034 -0.01032
F32 -0.00040 -0.00612 0.00046
F33 0.02381 -0.00788 -0.00408
F34 0.00818 0.00331 0.00932
F35 0.00555 0.00024 -0.00026
F36 -0.00095 0.00046 -0.00656
F37 -0.00116 0.00177 0.00046
F38 -0.00028 -0.00050 0.00157
Ge1 0.00074 0.00028 -0.00406
Ge2 -0.00167 0.00176 -0.00228
Ge3 -0.00445 0.00104 -0.00231
Ge4 -0.00214 0.00316 0.00379
Ge5 0.00089 0.00105 0.00363
Ge6 -0.01178 -0.00140 -0.00413
La1 0.00107 0.00146 0.00502
La2 -0.00028 -0.00189 0.00208
Yb1 0.03688 0.05368 -0.00829
Yb2 -0.00569 -0.00051 -0.00232
Yb3 0.01966 -0.03660 -0.01010
Yb4 0.00196 -0.00061 -0.00837

F27 moved by -0.01500 0.00001 -0.00002
F1 0.00119 -0.00324 0.00369
F2 -0.00008 -0.00117 0.00032
F3 -0.00132 -0.00385 -0.00158
F4 -0.00238 -0.00631 0.00372
F5 -0.00009 0.00491 0.00275
F6 -0.00115 -0.00062 0.00451
F7 -0.00173 0.00077 0.00002
F8 -0.00070 0.00053 -0.00054
F9 0.00652 -0.00015 0.00921
F10 -0.00001 0.00241 -0.00055
F11 -0.00329 0.00003 0.00302
F12 -0.00093 0.00248 -0.00861
F13 0.00027 -0.00360 -0.00203
F14 0.00136 -0.00704 -0.00152
F15 -0.00014 0.00031 0.00324
F16 0.00311 -0.00024 0.00041
F17 0.00227 0.00128 0.00057
F18 -0.00161 0.00721 0.00098
F19 0.00590 -0.00021 -0.00398
F20 0.00103 -0.00577 0.00497
F21 0.00196 -0.00315 -0.00268
F22 -0.00128 -0.00704 -0.00096
F23 -0.00002 -0.00056 -0.00377
F24 0.00010 0.00377 0.00281
F25 -0.00067 0.00114 0.00100
F26 -0.00404 0.00023 -0.00074
F27 0.07504 0.02474 -0.01645
F28 -0.00005 0.00255 0.00248
F29 -0.00367 -0.00653 -0.00054
F30 0.00146 0.00473 -0.00371
F31 -0.00394 0.00453 -0.00275
F32 -0.00016 -0.00539 -0.00011
F33 -0.02068 0.00861 0.00223
F34 -0.00768 -0.00437 -0.00631
F35 0.00386 0.00050 -0.00063
F36 -0.00122 0.00056 -0.00772
F37 -0.00099 0.00221 0.00139
F38 -0.00019 -0.00060 0.00310
Ge1 -0.00028 -0.00007 0.00103
Ge2 0.00223 -0.00346 -0.00016
Ge3 -0.00507 -0.00018 -0.00029
Ge4 0.00150 0.00180 -0.00835
Ge5 0.00058 0.00088 0.00088
Ge6 0.01209 0.00009 0.00208
La1 0.00340 0.00035 -0.00050
La2 -0.00055 0.00207 -0.00206
Yb1 -0.03858 -0.05030 0.01193
Yb2 -0.00319 0.00004 0.00208
Yb3 -0.01668 0.03414 0.00637
Yb4 -0.00152 0.00087 0.00165

F27 moved by 0.00271 0.01475 0.00001
F1 0.00106 -0.00292 0.00455
F2 0.00058 0.00091 0.00200
F3 -0.00049 -0.00062 -0.00108
F4 0.01049 0.01555 -0.01042
F5 0.00011 0.00568 0.00249
F6 0.00940 -0.00354 -0.00854
F7 -0.00256 0.00125 -0.00124
F8 0.00019 0.00345 -0.00055
F9 -0.00144 0.00165 -0.00668
F10 -0.01129 0.00909 -0.00116
F11 -0.00419 -0.00009 0.00267
F12 -0.00484 0.00365 -0.01448
F13 0.00018 -0.00130 -0.00160
F14 0.01082 0.00128 0.01457
F15 -0.00179 0.00265 0.00421
F16 0.00035 -0.00186 0.00049
F17 0.00222 0.00147 0.00096
F18 -0.00171 0.01082 0.00067
F19 0.00634 -0.00008 -0.00538
F20 0.00077 -0.00625 0.00390
F21 -0.00088 0.00553 0.00819
F22 -0.00062 -0.00890 -0.00274
F23 0.00129 -0.00272 -0.00358
F24 -0.00028 0.00101 0.00275
F25 -0.00124 0.00138 0.00214
F26 -0.00134 -0.00043 -0.00022
F27 -0.03909 -0.21026 -0.00124
F28 0.00148 0.00126 0.00368
F29 0.01161 0.04771 -0.00127
F30 0.00134 0.00472 -0.00403
F31 -0.00257 0.00170 -0.00418
F32 -0.00121 -0.00896 -0.00027
F33 -0.00768 -0.00474 0.00051
F34 0.00960 -0.00145 0.01131
F35 0.00401 0.00068 -0.00102
F36 -0.00104 0.00043 -0.00671
F37 -0.00169 -0.00006 0.00150
F38 -0.00352 0.00100 0.00966
Ge1 0.00131 -0.00167 0.00493
Ge2 0.00612 -0.00664 -0.00173
Ge3 -0.00132 0.00001 0.00619
Ge4 0.00041 0.00587 -0.00441
Ge5 0.00223 0.00099 -0.00293
Ge6 0.00011 0.00017 -0.00197
La1 0.00050 0.00372 0.00603
La2 -0.00203 -0.00747 0.00427
Yb1 0.03182 0.06843 -0.01285
Yb2 -0.00737 0.00003 -0.00630
Yb3 -0.01316 0.06814 0.02043
Yb4 -0.00095 -0.00030 -0.01152

F27 moved by -0.00271 -0.01475 -0.00001
F1 0.00120 -0.00345 0.00364
F2 -0.00013 -0.00362 -0.00140
F3 -0.00199 -0.00670 -0.00100
F4 -0.01393 -0.01324 0.01316
F5 -0.00032 0.00317 0.00163
F6 -0.00604 0.00213 0.01015
F7 -0.00300 0.00060 0.00120
F8 -0.00020 -0.00361 0.00040
F9 0.00803 -0.00528 0.02604
F10 0.00673 -0.00592 0.00057
F11 -0.00178 0.00002 0.00385
F12 0.00416 -0.00226 0.00281
F13 0.00039 -0.00554 -0.00290
F14 -0.00781 -0.00645 -0.01077
F15 0.00009 -0.00085 0.00264
F16 0.00259 0.00010 -0.00223
F17 0.00322 0.00114 0.00002
F18 -0.00145 0.00401 0.00160
F19 0.00459 -0.00035 -0.00234
F20 0.00113 -0.00537 0.00430
F21 0.00064 -0.00860 -0.00824
F22 -0.00095 -0.00442 -0.00099
F23 -0.00050 0.00070 -0.00396
F24 0.00020 0.00606 0.00381
F25 -0.00117 0.00114 0.00001
F26 -0.00304 0.00039 -0.00154
F27 0.03881 0.20701 0.00073
F28 0.00036 0.00370 0.00086
F29 -0.00696 -0.04658 0.00290
F30 0.00159 0.00471 -0.00422
F31 0.00170 0.00263 -0.00875
F32 0.00064 -0.00253 0.00062
F33 0.01140 0.00496 -0.00263
F34 -0.00898 0.00069 -0.00829
F35 0.00539 0.00006 0.00013
F36 -0.00113 0.00060 -0.00756
F37 -0.00047 0.00399 0.00035
F38 0.00295 -0.00212 -0.00475
Ge1 -0.00084 0.00192 -0.00793
Ge2 -0.00557 0.00487 -0.00070
Ge3 -0.00823 0.00080 -0.00878
Ge4 -0.00097 -0.00095 -0.00039
Ge5 -0.00072 0.00101 0.00730
Ge6 0.00024 -0.00137 0.00002
La1 0.00401 -0.00198 -0.00157
La2 0.00111 0.00770 -0.00416
Yb1 -0.03819 -0.07034 0.01763
Yb2 -0.00155 -0.00042 0.00604
Yb3 0.01335 -0.06264 -0.02215
Yb4 0.00139 0.00047 0.00485

F27 moved by 0.00459 -0.00042 0.01427
F1 0.00111 -0.00326 0.00639
F2 -0.00012 -0.00187 -0.00126
F3 -0.00105 -0.00362 -0.00050
F4 -0.00245 -0.00106 -0.00128
F5 -0.00041 0.00503 0.00254
F6 0.00173 -0.00172 -0.00066
F7 -0.00302 0.00043 0.00061
F8 0.00024 0.00045 -0.00045
F9 0.00432 -0.01205 0.02394
F10 -0.00216 0.00078 -0.00155
F11 -0.00146 -0.00025 0.00384
F12 0.00176 -0.00290 -0.00427
F13 0.00018 -0.00344 -0.00180
F14 0.00421 0.00357 0.00583
F15 -0.00113 0.00152 0.00434
F16 -0.00071 0.00063 0.00316
F17 0.00306 0.00139 0.00082
F18 -0.00114 0.00617 0.00218
F19 0.00417 -0.00034 -0.00208
F20 0.00080 -0.00602 0.00644
F21 0.00000 0.00089 -0.00018
F22 -0.00136 -0.00710 -0.00172
F23 0.00080 -0.00129 -0.00280
F24 0.00026 0.00298 0.00429
F25 -0.00174 0.00147 0.00176
F26 -0.00166 -0.00007 -0.00023
F27 -0.01027 -0.00710 -0.03164
F28 0.00157 0.00257 0.00135
F29 0.00252 0.00481 0.00099
F30 0.00126 0.00477 -0.00253
F31 -0.00214 0.00342 -0.00733
F32 0.00022 -0.00541 0.00149
F33 0.00102 0.00001 -0.00394
F34 0.00823 0.00460 0.00370
F35 0.00518 0.00014 0.00005
F36 -0.00044 0.00038 -0.00461
F37 -0.00158 0.00238 0.00164
F38 -0.00043 -0.00017 0.00218
Ge1 -0.00086 0.00213 -0.00632
Ge2 -0.00051 -0.00073 0.00166
Ge3 -0.00791 0.00217 -0.01003
Ge4 0.00378 0.00164 -0.00545
Ge5 0.00163 0.00008 -0.00027
Ge6 -0.00169 -0.00065 0.00122
La1 0.00274 0.00098 -0.00025
La2 0.00089 -0.00013 -0.00053
Yb1 0.00025 0.00144 0.01394
Yb2 -0.00689 -0.00061 -0.00491
Yb3 0.00101 0.00572 0.01218
Yb4 -0.00176 -0.00283 -0.00996

F27 moved by -0.00459 0.00042 -0.01427
F1 0.00114 -0.00310 0.00179
F2 0.00056 -0.00083 0.00188
F3 -0.00142 -0.00370 -0.00156
F4 -0.00131 0.00308 0.00437
F5 0.00019 0.00377 0.00157
F6 0.00178 0.00017 0.00200
F7 -0.00254 0.00145 -0.00064
F8 -0.00025 -0.00053 0.00031
F9 0.00220 0.00799 -0.00427
F10 -0.00262 0.00251 0.00093
F11 -0.00447 0.00017 0.00268
F12 -0.00246 0.00442 -0.00734
F13 0.00040 -0.00343 -0.00272
F14 -0.00134 -0.00851 -0.00218
F15 -0.00057 0.00026 0.00253
F16 0.00371 -0.00249 -0.00511
F17 0.00241 0.00121 0.00013
F18 -0.00200 0.00861 0.00010
F19 0.00672 -0.00010 -0.00563
F20 0.00110 -0.00560 0.00170
F21 -0.00026 -0.00396 0.00034
F22 -0.00019 -0.00617 -0.00202
F23 0.00000 -0.00071 -0.00472
F24 -0.00036 0.00413 0.00226
F25 -0.00070 0.00104 0.00036
F26 -0.00270 0.00003 -0.00153
F27 0.00245 0.00466 0.03472
F28 0.00029 0.00238 0.00320
F29 0.00241 -0.00361 0.00082
F30 0.00168 0.00468 -0.00574
F31 0.00132 0.00083 -0.00560
F32 -0.00076 -0.00609 -0.00113
F33 0.00269 0.00039 0.00187
F34 -0.00774 -0.00565 -0.00052
F35 0.00421 0.00061 -0.00094
F36 -0.00173 0.00063 -0.00965
F37 -0.00058 0.00160 0.00020
F38 -0.00006 -0.00092 0.00249
Ge1 0.00135 -0.00197 0.00333
Ge2 0.00110 -0.00099 -0.00412
Ge3 -0.00167 -0.00129 0.00734
Ge4 -0.00450 0.00334 0.00080
Ge5 -0.00014 0.00184 0.00479
Ge6 0.00199 -0.00064 -0.00324
La1 0.00174 0.00083 0.00483
La2 -0.00175 0.00031 0.00051
Yb1 -0.00116 0.00505 -0.01087
Yb2 -0.00203 0.00019 0.00468
Yb3 0.00160 -0.00902 -0.01625
Yb4 0.00225 0.00316 0.00326

F28 moved by 0.01500 -0.00001 0.00002
F1 0.00111 -0.00327 -0.00114
F2 0.00023 -0.00134 0.00005
F3 -0.00132 -0.00405 -0.00154
F4 -0.00247 0.00132 0.00162
F5 -0.00009 0.00417 0.00212
F6 0.00662 -0.00600 -0.00169
F7 -0.00339 0.00098 -0.00045
F8 -0.00167 0.00476 -0.00159
F9 0.00480 -0.00152 0.01076
F10 -0.00287 0.00159 -0.00005
F11 -0.00451 0.00418 0.00134
F12 -0.00020 0.00088 -0.00634
F13 0.00049 -0.00635 -0.00223
F14 0.01783 -0.01255 0.00887
F15 -0.00118 0.00091 0.00337
F16 0.00111 -0.00090 -0.00088
F17 0.00060 0.00509 0.00348
F18 -0.00167 0.00462 0.00119
F19 0.00853 -0.00042 -0.00407
F20 0.00150 -0.00549 0.00596
F21 -0.00016 -0.00164 -0.00032
F22 -0.00070 -0.00647 -0.00182
F23 -0.00633 0.00278 -0.00670
F24 -0.00005 0.00392 0.00286
F25 0.00363 0.00088 0.00097
F26 -0.00174 -0.00012 -0.00095
F27 -0.00266 -0.00096 0.00178
F28 -0.05950 0.01178 0.01805
F29 0.00261 -0.00016 0.00071
F30 0.00173 0.00493 -0.00344
F31 -0.00043 0.00212 -0.00671
F32 0.00364 -0.00205 -0.00267
F33 0.01008 0.00428 -0.01701
F34 0.00020 -0.00052 0.00090
F35 0.00533 0.00033 -0.00083
F36 -0.00121 0.00081 -0.00822
F37 0.00447 0.00508 0.00445
F38 0.00111 -0.00032 0.00217
Ge1 0.00014 -0.00048 0.00179
Ge2 0.00080 -0.00202 -0.00094
Ge3 -0.00803 -0.00261 -0.00007
Ge4 -0.00059 0.00284 -0.00306
Ge5 -0.00354 -0.00233 -0.00005
Ge6 0.01893 -0.00325 0.00232
La1 0.01059 -0.00191 0.00123
La2 -0.00025 0.00015 0.00024
Yb1 -0.00393 0.00404 0.00334
Yb2 0.00809 -0.00347 0.00075
Yb3 -0.00619 -0.00239 -0.00539
Yb4 0.00057 0.00014 -0.00219

F28 moved by -0.01500 0.00001 -0.00002
F1 0.00113 -0.00309 0.00941
F2 0.00021 -0.00142 0.00056
F3 -0.00115 -0.00327 -0.00052
F4 -0.00119 0.00072 0.00137
F5 -0.00013 0.00464 0.00200
F6 -0.00305 0.00434 0.00302
F7 -0.00216 0.00089 0.00043
F8 0.00160 -0.00505 0.00147
F9 0.00172 -0.00222 0.00848
F10 -0.00183 0.00167 -0.00056
F11 -0.00141 -0.00429 0.00517
F12 -0.00046 0.00056 -0.00526
F13 0.00007 -0.00055 -0.00229
F14 -0.01551 0.00783 -0.00545
F15 -0.00051 0.00087 0.00351
F16 0.00186 -0.00090 -0.00094
F17 0.00479 -0.00249 -0.00253
F18 -0.00147 0.01022 0.00108
F19 0.00238 -0.00002 -0.00364
F20 0.00040 -0.00613 0.00225
F21 -0.00010 -0.00141 0.00043
F22 -0.00082 -0.00680 -0.00188
F23 0.00717 -0.00475 -0.00092
F24 -0.00005 0.00317 0.00370
F25 -0.00605 0.00163 0.00116
F26 -0.00263 0.00008 -0.00080
F27 -0.00458 -0.00176 0.00103
F28 0.06157 -0.00725 -0.01434
F29 0.00222 0.00133 0.00102
F30 0.00119 0.00451 -0.00479
F31 -0.00038 0.00216 -0.00622
F32 -0.00429 -0.00953 0.00311
F33 -0.00616 -0.00369 0.01442
F34 0.00043 -0.00039 0.00227
F35 0.00405 0.00041 -0.00004
F36 -0.00095 0.00020 -0.00602
F37 -0.00646 -0.00105 -0.00248
F38 -0.00162 -0.00077 0.00253
Ge1 0.00034 0.00069 -0.00487
Ge2 -0.00023 0.00039 -0.00151
Ge3 -0.00154 0.00355 -0.00258
Ge4 -0.00010 0.00210 -0.00168
Ge5 0.00509 0.00420 0.00450
Ge6 -0.01855 0.00186 -0.00369
La1 -0.00600 0.00353 0.00348
La2 -0.00064 0.00007 -0.00030
Yb1 0.00257 0.00167 0.00008
Yb2 -0.01736 0.00351 -0.00045
Yb3 0.00867 -0.00014 0.00186
Yb4 -0.00008 0.00012 -0.00462

F28 moved by 0.00271 0.01475 0.00001
F1 0.00165 -0.00318 0.00736
F2 0.00040 -0.00067 0.00002
F3 -0.00110 -0.00318 -0.00096
F4 -0.00164 0.00115 0.00100
F5 -0.00007 0.00480 0.00157
F6 -0.00452 0.00340 0.00503
F7 -0.00251 0.00077 -0.00006
F8 0.00412 0.02240 -0.02001
F9 0.00392 -0.00162 0.01052
F10 -0.00347 0.00254 -0.00028
F11 0.00493 0.01038 -0.00208
F12 -0.00027 0.00081 -0.00644
F13 0.00084 0.00188 -0.00201
F14 -0.00577 -0.00179 -0.00016
F15 -0.00093 0.00140 0.00313
F16 0.00152 -0.00087 -0.00138
F17 0.01055 0.00990 0.00845
F18 -0.00118 0.01165 0.00122
F19 0.00289 0.00044 -0.00392
F20 -0.00003 -0.00627 0.00054
F21 -0.00026 -0.00123 0.00022
F22 -0.00102 -0.00706 -0.00264
F23 0.00240 -0.00804 -0.00752
F24 -0.00001 0.00294 0.00300
F25 -0.00413 0.00186 0.00132
F26 -0.00226 0.00002 -0.00136
F27 -0.00353 -0.00247 0.00157
F28 -0.00068 -0.07285 0.03159
F29 0.00250 0.00182 0.00111
F30 0.00177 0.00454 -0.00353
F31 -0.00080 0.00218 -0.00775
F32 0.00068 -0.00791 -0.00107
F33 0.00614 -0.00037 -0.00392
F34 0.00099 -0.00105 0.00149
F35 0.00452 0.00034 -0.00047
F36 -0.00098 0.00080 -0.00898
F37 -0.00098 -0.00185 0.00163
F38 0.00008 -0.00014 0.00280
Ge1 0.00012 0.00082 -0.00178
Ge2 -0.00061 -0.00813 0.00012
Ge3 -0.01037 -0.00231 0.00118
Ge4 0.00013 0.00212 0.00118
Ge5 -0.00376 0.00042 0.00018
Ge6 0.00314 0.01902 -0.01352
La1 0.00520 0.00645 0.00455
La2 -0.00011 -0.00050 0.00091
Yb1 0.00109 0.00239 -0.00229
Yb2 -0.00958 0.01584 0.00246
Yb3 0.00099 -0.00156 -0.00026
Yb4 0.00004 -0.00007 -0.00180

F28 moved by -0.00271 -0.01475 -0.00001
F1 0.00064 -0.00319 0.00088
F2 0.00002 -0.00210 0.00053
F3 -0.00138 -0.00415 -0.00111
F4 -0.00205 0.00088 0.00203
F5 -0.00015 0.00400 0.00254
F6 0.00815 -0.00501 -0.00372
F7 -0.00305 0.00110 0.00004
F8 -0.00395 -0.02157 0.01916
F9 0.00259 -0.00210 0.00871
F10 -0.00129 0.00074 -0.00034
F11 -0.01116 -0.01088 0.00882
F12 -0.00038 0.00062 -0.00512
F13 -0.00026 -0.00876 -0.00251
F14 0.00861 -0.00342 0.00377
F15 -0.00077 0.00038 0.00376
F16 0.00143 -0.00093 -0.00044
F17 -0.00489 -0.00702 -0.00722
F18 -0.00201 0.00312 0.00104
F19 0.00806 -0.00088 -0.00380
F20 0.00195 -0.00535 0.00769
F21 0.00000 -0.00182 -0.00011
F22 -0.00051 -0.00620 -0.00106
F23 -0.00162 0.00609 -0.00015
F24 -0.00009 0.00416 0.00357
F25 0.00167 0.00068 0.00081
F26 -0.00210 -0.00006 -0.00039
F27 -0.00372 -0.00021 0.00125
F28 0.00266 0.07740 -0.02735
F29 0.00234 -0.00068 0.00064
F30 0.00117 0.00489 -0.00470
F31 -0.00001 0.00211 -0.00522
F32 -0.00127 -0.00355 0.00143
F33 -0.00272 0.00078 0.00179
F34 -0.00035 0.00015 0.00167
F35 0.00487 0.00039 -0.00040
F36 -0.00120 0.00022 -0.00524
F37 -0.00119 0.00583 0.00019
F38 -0.00057 -0.00098 0.00188
Ge1 0.00036 -0.00061 -0.00129
Ge2 0.00122 0.00640 -0.00246
Ge3 0.00092 0.00315 -0.00387
Ge4 -0.00082 0.00281 -0.00590
Ge5 0.00520 0.00159 0.00433
Ge6 -0.00273 -0.02050 0.01156
La1 -0.00057 -0.00493 0.00017
La2 -0.00075 0.00074 -0.00096
Yb1 -0.00246 0.00328 0.00571
Yb2 0.00022 -0.01606 -0.00227
Yb3 0.00148 -0.00092 -0.00339
Yb4 0.00045 0.00032 -0.00497

F28 moved by 0.00459 -0.00042 0.01427
F1 0.00079 -0.00270 0.01206
F2 0.00036 -0.00627 0.00127
F3 -0.00155 -0.00355 0.00082
F4 0.00205 -0.00149 0.00367
F5 -0.00009 0.00395 0.00438
F6 0.00445 -0.00167 -0.00963
F7 -0.00202 0.00125 0.00253
F8 -0.00269 -0.02031 -0.00576
F9 0.00157 -0.00184 0.00457
F10 0.00017 0.00038 -0.00105
F11 -0.00798 -0.00494 0.00170
F12 -0.00182 -0.00024 -0.00182
F13 0.00075 -0.00809 -0.00225
F14 0.00624 -0.00698 -0.00593
F15 -0.00047 0.00044 0.00622
F16 0.00234 -0.00080 0.00125
F17 0.00987 0.01124 0.00442
F18 -0.00210 0.00960 -0.00030
F19 0.00917 -0.00103 -0.00398
F20 0.00340 -0.00575 0.01288
F21 0.00009 -0.00170 0.00131
F22 0.00157 -0.00466 0.00380
F23 -0.00265 -0.00338 0.02609
F24 -0.00069 0.00375 0.00602
F25 -0.00476 0.00234 0.00084
F26 -0.00266 0.00042 0.00137
F27 -0.00349 0.00020 0.00071
F28 -0.00305 0.03224 -0.13899
F29 0.00228 -0.00074 -0.00022
F30 0.00171 0.00496 0.00105
F31 0.00093 0.00308 -0.00286
F32 -0.00383 -0.00844 0.00036
F33 -0.01713 0.00048 -0.00972
F34 -0.00275 0.00255 0.00401
F35 0.00338 0.00020 0.00198
F36 -0.00079 -0.00016 -0.00343
F37 0.00492 0.00597 0.00171
F38 0.00116 -0.00074 -0.00434
Ge1 0.00288 0.00065 -0.01512
Ge2 0.00009 0.00678 0.00067
Ge3 -0.00148 0.00339 0.00128
Ge4 -0.00334 0.00016 -0.01694
Ge5 -0.00552 -0.00238 0.00430
Ge6 0.00836 -0.01101 0.10374
La1 -0.00580 0.00929 0.00993
La2 -0.00367 0.00384 -0.01269
Yb1 -0.00109 0.00095 0.00871
Yb2 0.00737 -0.01118 0.01003
Yb3 0.00381 0.00245 0.00398
Yb4 0.00173 -0.00054 -0.01265

F28 moved by -0.00459 0.00042 -0.01427
F1 0.00150 -0.00367 -0.00396
F2 0.00009 0.00364 -0.00063
F3 -0.00092 -0.00377 -0.00290
F4 -0.00581 0.00354 -0.00062
F5 -0.00013 0.00485 -0.00028
F6 -0.00104 0.00020 0.01100
F7 -0.00354 0.00063 -0.00257
F8 0.00269 0.02034 0.00583
F9 0.00498 -0.00188 0.01468
F10 -0.00492 0.00289 0.00045
F11 0.00202 0.00493 0.00473
F12 0.00121 0.00169 -0.00976
F13 -0.00019 0.00114 -0.00228
F14 -0.00329 0.00179 0.00970
F15 -0.00124 0.00135 0.00065
F16 0.00060 -0.00101 -0.00307
F17 -0.00440 -0.00845 -0.00344
F18 -0.00105 0.00520 0.00254
F19 0.00182 0.00059 -0.00376
F20 -0.00149 -0.00587 -0.00471
F21 -0.00034 -0.00134 -0.00117
F22 -0.00314 -0.00862 -0.00757
F23 0.00322 0.00131 -0.03256
F24 0.00059 0.00334 0.00053
F25 0.00234 0.00020 0.00130
F26 -0.00168 -0.00047 -0.00314
F27 -0.00374 -0.00291 0.00214
F28 0.00325 -0.02947 0.14904
F29 0.00255 0.00191 0.00199
F30 0.00122 0.00448 -0.00932
F31 -0.00176 0.00117 -0.01008
F32 0.00328 -0.00300 -0.00006
F33 0.02082 -0.00007 0.00787
F34 0.00345 -0.00351 -0.00083
F35 0.00603 0.00055 -0.00288
F36 -0.00138 0.00118 -0.01088
F37 -0.00697 -0.00194 0.00015
F38 -0.00165 -0.00036 0.00904
Ge1 -0.00241 -0.00050 0.01218
Ge2 0.00049 -0.00851 -0.00322
Ge3 -0.00818 -0.00257 -0.00382
Ge4 0.00268 0.00485 0.01229
Ge5 0.00702 0.00433 0.00026
Ge6 -0.00658 0.01184 -0.11413
La1 0.01076 -0.00811 -0.00458
La2 0.00285 -0.00369 0.01274
Yb1 -0.00029 0.00474 -0.00544
Yb2 -0.01657 0.01112 -0.00959
Yb3 -0.00147 -0.00493 -0.00777
Yb4 -0.00125 0.00083 0.00588

F29 moved by 0.01500 -0.00001 0.00002
F1 0.00101 -0.00304 0.00452
F2 0.00211 -0.00043 0.00180
F3 -0.00195 -0.00394 0.00056
F4 0.00479 -0.00597 -0.00354
F5 0.00034 0.00464 0.00212
F6 -0.00317 -0.00325 0.00083
F7 -0.00404 0.00095 -0.00002
F8 0.00080 0.00237 0.00002
F9 0.00500 -0.00180 0.01267
F10 0.01854 0.00305 0.00049
F11 -0.00191 -0.00048 0.00222
F12 -0.00086 0.00467 -0.00170
F13 0.00025 -0.00400 -0.00276
F14 0.00225 -0.00407 0.00316
F15 -0.00105 0.00068 0.00254
F16 0.00229 -0.00054 -0.00135
F17 0.00338 0.00146 0.00010
F18 -0.00116 0.00716 0.00145
F19 0.00503 -0.00021 -0.00347
F20 0.00098 -0.00579 0.00378
F21 0.00506 0.00203 -0.01170
F22 -0.00048 -0.00746 -0.00211
F23 0.00054 -0.00105 -0.00381
F24 -0.00009 0.00439 0.00370
F25 -0.00223 0.00143 0.00070
F26 -0.00247 -0.00016 -0.00077
F27 0.00247 0.00704 -0.00022
F28 0.00112 0.00252 0.00209
F29 -0.06021 -0.02122 0.00910
F30 0.00151 0.00470 -0.00471
F31 0.00049 0.00087 -0.00433
F32 0.00000 -0.00551 0.00052
F33 0.00006 0.00172 -0.00088
F34 -0.00360 -0.00065 -0.00037
F35 0.00550 0.00039 -0.00004
F36 -0.00106 0.00053 -0.00746
F37 -0.00101 0.00304 0.00070
F38 -0.00093 0.00305 -0.00562
Ge1 0.00125 -0.00108 -0.00538
Ge2 -0.01503 -0.00432 -0.00405
Ge3 -0.00696 0.00075 -0.00312
Ge4 -0.00169 0.00332 -0.00290
Ge5 0.00066 0.00016 0.00548
Ge6 -0.00110 -0.00223 -0.00141
La1 0.00300 0.00117 0.00273
La2 -0.00453 0.00099 0.00355
Yb1 0.03310 0.04555 0.00736
Yb2 -0.00568 -0.00017 -0.00136
Yb3 0.01623 -0.03088 0.00199
Yb4 0.00342 -0.00033 -0.00107

F29 moved by -0.01500 0.00001 -0.00002
F1 0.00125 -0.00332 0.00366
F2 -0.00172 -0.00231 -0.00125
F3 -0.00052 -0.00339 -0.00262
F4 -0.00849 0.00784 0.00649
F5 -0.00056 0.00416 0.00197
F6 0.00668 0.00164 0.00054
F7 -0.00152 0.00091 -0.00001
F8 -0.00083 -0.00252 -0.00014
F9 0.00152 -0.00191 0.00659
F10 -0.02335 0.00025 -0.00111
F11 -0.00406 0.00041 0.00434
F12 0.00028 -0.00324 -0.00986
F13 0.00033 -0.00287 -0.00177
F14 0.00051 -0.00106 0.00039
F15 -0.00065 0.00110 0.00432
F16 0.00065 -0.00126 -0.00049
F17 0.00209 0.00114 0.00086
F18 -0.00199 0.00764 0.00083
F19 0.00588 -0.00022 -0.00425
F20 0.00092 -0.00583 0.00437
F21 -0.00529 -0.00497 0.01160
F22 -0.00108 -0.00581 -0.00164
F23 0.00025 -0.00094 -0.00372
F24 0.00000 0.00271 0.00286
F25 -0.00020 0.00108 0.00142
F26 -0.00188 0.00012 -0.00100
F27 -0.00968 -0.00952 0.00308
F28 0.00073 0.00243 0.00250
F29 0.06453 0.01989 -0.00710
F30 0.00143 0.00474 -0.00356
F31 -0.00132 0.00343 -0.00870
F32 -0.00055 -0.00598 -0.00017
F33 0.00355 -0.00127 -0.00118
F34 0.00427 -0.00031 0.00353
F35 0.00391 0.00035 -0.00084
F36 -0.00111 0.00049 -0.00681
F37 -0.00114 0.00095 0.00115
F38 0.00054 -0.00414 0.01026
Ge1 -0.00080 0.00127 0.00234
Ge2 0.01578 0.00272 0.00169
Ge3 -0.00257 0.00011 0.00044
Ge4 0.00104 0.00162 -0.00169
Ge5 0.00080 0.00177 -0.00093
Ge6 0.00144 0.00099 -0.00060
La1 0.00146 0.00063 0.00182
La2 0.00373 -0.00079 -0.00351
Yb1 -0.03387 -0.03762 -0.00388
Yb2 -0.00319 -0.00025 0.00114
Yb3 -0.01426 0.02848 -0.00580
Yb4 -0.00295 0.00061 -0.00562

F29 moved by 0.00271 0.01475 0.00001
F1 0.00109 -0.00340 0.00377
F2 0.00060 -0.00368 -0.00144
F3 -0.00214 -0.00736 -0.00090
F4 -0.01562 0.00105 0.01164
F5 -0.00017 0.00353 0.00183
F6 -0.00625 0.01243 0.01942
F7 -0.00376 0.00064 0.00126
F8 0.00023 -0.00295 0.00069
F9 0.00718 -0.00139 0.01632
F10 0.00740 -0.00213 -0.00008
F11 -0.00273 -0.00006 0.00370
F12 0.00427 0.00625 0.00816
F13 0.00045 -0.00656 -0.00322
F14 -0.00701 -0.00233 -0.00691
F15 0.00003 -0.00083 0.00235
F16 0.00251 0.00009 -0.00133
F17 0.00408 0.00131 -0.00024
F18 -0.00149 0.00499 0.00143
F19 0.00549 -0.00033 -0.00296
F20 0.00118 -0.00545 0.00460
F21 0.00799 -0.00335 -0.01425
F22 -0.00088 -0.00508 -0.00124
F23 -0.00069 0.00088 -0.00379
F24 0.00021 0.00657 0.00422
F25 -0.00215 0.00134 -0.00031
F26 -0.00332 0.00030 -0.00136
F27 0.00453 0.04600 0.00450
F28 0.00023 0.00387 0.00116
F29 -0.03259 -0.22001 0.01373
F30 0.00162 0.00471 -0.00450
F31 -0.00028 0.00258 -0.00669
F32 0.00031 -0.00330 0.00046
F33 0.00960 0.00586 -0.00168
F34 -0.00189 0.00825 -0.00898
F35 0.00578 -0.00005 0.00029
F36 -0.00122 0.00059 -0.00773
F37 -0.00015 0.00542 0.00025
F38 0.00495 0.00161 -0.01606
Ge1 -0.00027 0.00230 -0.01076
Ge2 -0.00446 0.00580 0.00037
Ge3 -0.00680 0.00065 -0.00580
Ge4 -0.00040 0.00064 -0.00188
Ge5 -0.00123 0.00041 0.01052
Ge6 -0.00188 -0.00324 -0.00066
La1 0.00444 -0.00241 -0.00474
La2 -0.00032 0.00697 -0.00257
Yb1 0.03149 0.05974 0.01119
Yb2 -0.00213 -0.00095 0.00412
Yb3 -0.00673 0.08067 -0.02192
Yb4 0.00089 -0.00063 0.00601

F29 moved by -0.00271 -0.01475 -0.00001
F1 0.00117 -0.00296 0.00444
F2 -0.00014 0.00101 0.00208
F3 -0.00033 0.00008 -0.00110
F4 0.01202 0.00121 -0.00875
F5 -0.00005 0.00527 0.00227
F6 0.00954 -0.01381 -0.01762
F7 -0.00179 0.00125 -0.00129
F8 -0.00023 0.00298 -0.00082
F9 -0.00058 -0.00238 0.00309
F10 -0.01191 0.00530 -0.00051
F11 -0.00320 -0.00003 0.00280
F12 -0.00500 -0.00486 -0.02001
F13 0.00013 -0.00031 -0.00131
F14 0.01001 -0.00269 0.01069
F15 -0.00172 0.00259 0.00451
F16 0.00046 -0.00192 -0.00051
F17 0.00140 0.00131 0.00120
F18 -0.00166 0.00980 0.00084
F19 0.00541 -0.00011 -0.00474
F20 0.00072 -0.00618 0.00357
F21 -0.00825 0.00014 0.01426
F22 -0.00067 -0.00820 -0.00251
F23 0.00148 -0.00289 -0.00375
F24 -0.00030 0.00053 0.00233
F25 -0.00030 0.00119 0.00243
F26 -0.00105 -0.00035 -0.00040
F27 -0.01158 -0.04873 -0.00187
F28 0.00162 0.00108 0.00342
F29 0.03080 0.22367 -0.01412
F30 0.00131 0.00474 -0.00376
F31 -0.00052 0.00164 -0.00624
F32 -0.00086 -0.00820 -0.00009
F33 -0.00623 -0.00544 -0.00037
F34 0.00247 -0.00908 0.01188
F35 0.00361 0.00081 -0.00118
F36 -0.00096 0.00042 -0.00655
F37 -0.00200 -0.00141 0.00160
F38 -0.00546 -0.00257 0.02088
Ge1 0.00072 -0.00227 0.00775
Ge2 0.00472 -0.00763 -0.00285
Ge3 -0.00281 0.00027 0.00308
Ge4 -0.00029 0.00437 -0.00277
Ge5 0.00271 0.00147 -0.00597
Ge6 0.00233 0.00189 -0.00135
La1 0.00007 0.00425 0.00924
La2 -0.00052 -0.00682 0.00254
Yb1 -0.02820 -0.04719 -0.00728
Yb2 -0.00681 0.00048 -0.00441
Yb3 0.01115 -0.09278 0.01981
Yb4 -0.00041 0.00106 -0.01260

F29 moved by 0.00459 -0.00042 0.01427
F1 0.00111 -0.00289 0.00694
F2 0.00101 -0.00214 -0.00113
F3 -0.00076 -0.00280 0.00306
F4 -0.00321 0.00361 -0.00216
F5 -0.00014 0.00411 0.00254
F6 -0.00125 0.00817 0.00536
F7 -0.00375 0.00134 0.00078
F8 0.00027 0.00140 -0.00081
F9 0.00414 -0.00141 0.01012
F10 0.00555 0.00238 -0.00131
F11 -0.00292 -0.00020 0.00300
F12 0.00121 0.00748 -0.00181
F13 -0.00002 -0.00265 -0.00098
F14 0.00309 -0.00489 0.00266
F15 -0.00141 0.00101 0.00470
F16 0.00066 -0.00136 -0.00060
F17 0.00114 0.00118 0.00124
F18 -0.00112 0.00767 0.00174
F19 0.00583 -0.00014 -0.00318
F20 0.00127 -0.00597 0.00586
F21 -0.00799 -0.00607 0.00485
F22 -0.00073 -0.00647 -0.00182
F23 0.00006 -0.00082 -0.00301
F24 0.00000 0.00393 0.00428
F25 -0.00010 0.00094 0.00236
F26 -0.00139 -0.00043 -0.00051
F27 -0.00062 -0.00238 0.00043
F28 0.00086 0.00271 0.00120
F29 -0.00795 0.01261 -0.04345
F30 0.00122 0.00472 -0.00208
F31 -0.00027 0.00187 -0.00675
F32 -0.00008 -0.00600 0.00069
F33 -0.00004 0.00031 -0.00212
F34 -0.00207 -0.00414 0.00074
F35 0.00566 0.00053 0.00030
F36 -0.00060 0.00043 -0.00524
F37 -0.00149 0.00047 0.00189
F38 -0.00701 -0.00912 0.01911
Ge1 -0.00063 -0.00311 -0.00910
Ge2 -0.00640 -0.00135 0.00190
Ge3 -0.00667 0.00024 -0.00430
Ge4 -0.00066 0.00339 -0.00384
Ge5 0.00247 0.00213 -0.00605
Ge6 0.00056 -0.00120 0.00156
La1 0.00405 -0.00042 -0.00185
La2 0.00111 -0.00161 -0.00197
Yb1 0.01373 0.02003 0.01466
Yb2 -0.00586 0.00037 -0.00323
Yb3 0.00908 -0.02883 0.01361
Yb4 0.00108 0.00331 -0.00831

F29 moved by -0.00459 0.00042 -0.01427
F1 0.00115 -0.00349 0.00122
F2 -0.00061 -0.00056 0.00175
F3 -0.00174 -0.00454 -0.00527
F4 -0.00059 -0.00153 0.00527
F5 -0.00008 0.00470 0.00157
F6 0.00469 -0.00956 -0.00396
F7 -0.00179 0.00052 -0.00081
F8 -0.00028 -0.00149 0.00068
F9 0.00238 -0.00231 0.00911
F10 -0.01030 0.00091 0.00069
F11 -0.00304 0.00013 0.00352
F12 -0.00189 -0.00621 -0.00984
F13 0.00059 -0.00420 -0.00354
F14 -0.00026 -0.00027 0.00092
F15 -0.00028 0.00077 0.00218
F16 0.00230 -0.00044 -0.00123
F17 0.00430 0.00143 -0.00027
F18 -0.00203 0.00715 0.00052
F19 0.00509 -0.00029 -0.00455
F20 0.00063 -0.00565 0.00230
F21 0.00787 0.00309 -0.00473
F22 -0.00083 -0.00681 -0.00192
F23 0.00074 -0.00119 -0.00454
F24 -0.00010 0.00316 0.00227
F25 -0.00232 0.00157 -0.00023
F26 -0.00297 0.00039 -0.00126
F27 -0.00666 -0.00032 0.00248
F28 0.00099 0.00225 0.00336
F29 0.01352 -0.01135 0.04582
F30 0.00171 0.00472 -0.00617
F31 -0.00056 0.00239 -0.00620
F32 -0.00047 -0.00550 -0.00035
F33 0.00363 0.00014 0.00007
F34 0.00277 0.00326 0.00246
F35 0.00372 0.00021 -0.00118
F36 -0.00157 0.00059 -0.00903
F37 -0.00067 0.00347 -0.00004
F38 0.00629 0.00773 -0.01398
Ge1 0.00111 0.00336 0.00616
Ge2 0.00706 -0.00040 -0.00442
Ge3 -0.00288 0.00062 0.00169
Ge4 0.00001 0.00156 -0.00082
Ge5 -0.00099 -0.00019 0.01052
Ge6 -0.00021 -0.00007 -0.00357
La1 0.00044 0.00222 0.00640
La2 -0.00195 0.00181 0.00195
Yb1 -0.01540 -0.01457 -0.01171
Yb2 -0.00303 -0.00082 0.00302
Yb3 -0.00686 0.02666 -0.01783
Yb4 -0.00061 -0.00310 0.00151

F30 moved by 0.01500 -0.00001 0.00002
F1 0.00302 -0.00321 0.00490
F2 -0.00057 -0.00150 -0.00022
F3 -0.00021 -0.00332 -0.00101
F4 -0.00150 0.00118 0.00090
F5 -0.00060 0.00513 0.00262
F6 0.00167 -0.00074 0.00050
F7 0.00206 0.00108 -0.00321
F8 0.00002 0.00004 0.00058
F9 0.00323 -0.00197 0.00923
F10 -0.00223 0.00158 -0.00045
F11 -0.00261 -0.00017 0.00322
F12 0.00056 0.00065 -0.00589
F13 -0.00476 0.00101 -0.00450
F14 0.00195 -0.00281 0.00063
F15 0.00158 -0.00483 0.00022
F16 0.00112 -0.00084 -0.00106
F17 0.01577 -0.00285 0.02089
F18 -0.00022 0.00770 0.00104
F19 0.00556 -0.00010 -0.00391
F20 0.00009 -0.00436 0.00392
F21 0.00000 -0.00163 -0.00057
F22 -0.00131 -0.00633 -0.00192
F23 0.00227 0.00043 -0.00215
F24 0.00079 0.00307 0.00345
F25 0.02880 0.00496 -0.02210
F26 -0.00205 -0.00005 -0.00073
F27 -0.00362 -0.00148 0.00119
F28 0.00120 0.00273 0.00248
F29 0.00245 0.00074 0.00062
F30 -0.06280 -0.00168 0.03329
F31 -0.00048 0.00222 -0.00642
F32 0.00036 -0.00687 0.00003
F33 0.00146 0.00020 -0.00120
F34 0.00040 -0.00054 0.00109
F35 0.01043 0.00039 0.00449
F36 -0.00051 0.00025 -0.00640
F37 -0.00696 -0.00072 -0.00180
F38 -0.00192 -0.00035 0.00091
Ge1 -0.00792 0.00078 -0.00222
Ge2 0.00030 -0.00051 -0.00114
Ge3 -0.00635 0.00145 -0.00151
Ge4 0.00083 0.00133 -0.00224
Ge5 0.03088 0.00816 -0.02582
Ge6 0.00027 -0.00098 -0.00117
La1 0.00443 -0.00182 0.00064
La2 0.00469 -0.00013 0.00093
Yb1 -0.00078 0.00294 0.00271
Yb2 -0.01829 0.00117 -0.00039
Yb3 0.00121 -0.00118 -0.00006
Yb4 -0.00174 0.00179 -0.00235

F30 moved by -0.01500 0.00001 -0.00002
F1 -0.00076 -0.00316 0.00327
F2 0.00100 -0.00121 0.00083
F3 -0.00226 -0.00399 -0.00106
F4 -0.00222 0.00087 0.00211
F5 0.00038 0.00369 0.00148
F6 0.00181 -0.00079 0.00093
F7 -0.00772 0.00078 0.00330
F8 -0.00004 -0.00012 -0.00071
F9 0.00329 -0.00175 0.01003
F10 -0.00251 0.00169 -0.00016
F11 -0.00333 0.00010 0.00330
F12 -0.00121 0.00079 -0.00568
F13 0.00528 -0.00808 0.00011
F14 0.00089 -0.00232 0.00297
F15 -0.00329 0.00671 0.00669
F16 0.00184 -0.00097 -0.00077
F17 -0.01041 0.00559 -0.02039
F18 -0.00292 0.00713 0.00122
F19 0.00534 -0.00033 -0.00381
F20 0.00181 -0.00725 0.00421
F21 -0.00025 -0.00141 0.00069
F22 -0.00024 -0.00696 -0.00183
F23 -0.00150 -0.00249 -0.00543
F24 -0.00089 0.00401 0.00310
F25 -0.03044 -0.00225 0.02346
F26 -0.00231 0.00000 -0.00103
F27 -0.00363 -0.00123 0.00164
F28 0.00066 0.00222 0.00210
F29 0.00238 0.00043 0.00114
F30 0.06594 0.01128 -0.04182
F31 -0.00034 0.00204 -0.00654
F32 -0.00092 -0.00464 0.00032
F33 0.00210 0.00024 -0.00085
F34 0.00027 -0.00039 0.00208
F35 -0.00090 0.00036 -0.00522
F36 -0.00166 0.00077 -0.00788
F37 0.00477 0.00482 0.00382
F38 0.00141 -0.00075 0.00384
Ge1 0.00841 -0.00058 -0.00080
Ge2 0.00028 -0.00122 -0.00132
Ge3 -0.00319 -0.00059 -0.00112
Ge4 -0.00150 0.00366 -0.00239
Ge5 -0.03015 -0.00656 0.03155
Ge6 0.00008 -0.00029 -0.00085
La1 0.00000 0.00366 0.00392
La2 -0.00556 0.00016 -0.00127
Yb1 -0.00058 0.00275 0.00059
Yb2 0.00935 -0.00160 0.00018
Yb3 0.00125 -0.00133 -0.00363
Yb4 0.00220 -0.00150 -0.00434

F30 moved by 0.00271 0.01475 0.00001
F1 0.00149 -0.00361 0.00452
F2 0.00064 -0.00122 0.00067
F3 -0.00137 -0.00422 -0.00097
F4 -0.00284 0.00012 0.00283
F5 0.00050 0.00770 0.00266
F6 0.00185 -0.00013 0.00078
F7 -0.00107 -0.00004 -0.00158
F8 -0.00002 -0.00036 -0.00016
F9 0.00313 -0.00152 0.00968
F10 -0.00241 0.00171 -0.00025
F11 -0.00333 0.00051 0.00325
F12 -0.00014 0.00062 -0.00618
F13 0.00210 0.02550 -0.02165
F14 0.00151 -0.00284 0.00159
F15 -0.00536 0.00598 0.00730
F16 0.00242 -0.00010 -0.00132
F17 0.00036 -0.00421 -0.00078
F18 -0.00147 0.00764 0.00110
F19 0.00561 0.00083 -0.00375
F20 0.00227 0.00348 0.00133
F21 -0.00019 -0.00113 0.00048
F22 -0.00080 -0.00649 -0.00377
F23 0.00219 -0.00003 -0.00204
F24 0.00005 0.00371 0.00305
F25 0.00855 -0.00378 -0.00589
F26 -0.00296 0.00078 -0.00125
F27 -0.00363 -0.00137 0.00143
F28 0.00117 0.00232 0.00250
F29 0.00240 0.00060 0.00084
F30 -0.01653 -0.07302 0.05111
F31 -0.00035 0.00271 -0.00659
F32 -0.00053 -0.00552 0.00041
F33 0.00189 0.00004 -0.00065
F34 0.00020 -0.00028 0.00183
F35 0.00565 -0.00085 0.00006
F36 -0.00134 0.00094 -0.00723
F37 -0.00260 0.01085 0.02056
F38 -0.00027 -0.00232 0.00092
Ge1 -0.00144 0.00164 -0.00131
Ge2 0.00034 -0.00099 -0.00127
Ge3 -0.00392 -0.00167 -0.00136
Ge4 -0.00060 -0.00353 0.00179
Ge5 0.01463 0.04232 -0.05911
Ge6 -0.00011 -0.00023 -0.00119
La1 -0.00089 -0.01304 -0.00009
La2 -0.00046 0.01047 0.01380
Yb1 -0.00064 0.00218 0.00137
Yb2 -0.00713 0.00264 -0.00120
Yb3 0.00180 -0.00040 -0.00182
Yb4 0.00174 -0.00240 -0.00445

F30 moved by -0.00271 -0.01475 -0.00001
F1 0.00078 -0.00275 0.00364
F2 -0.00021 -0.00149 -0.00006
F3 -0.00111 -0.00311 -0.00110
F4 -0.00089 0.00193 0.00020
F5 -0.00072 0.00111 0.00147
F6 0.00164 -0.00140 0.00061
F7 -0.00450 0.00193 0.00155
F8 0.00000 0.00028 0.00004
F9 0.00340 -0.00221 0.00958
F10 -0.00233 0.00156 -0.00036
F11 -0.00265 -0.00060 0.00327
F12 -0.00050 0.00082 -0.00541
F13 -0.00147 -0.03152 0.01646
F14 0.00135 -0.00229 0.00204
F15 0.00356 -0.00410 -0.00035
F16 0.00052 -0.00171 -0.00050
F17 0.00528 0.00678 0.00193
F18 -0.00168 0.00714 0.00116
F19 0.00532 -0.00127 -0.00398
F20 -0.00042 -0.01548 0.00693
F21 -0.00007 -0.00192 -0.00036
F22 -0.00075 -0.00680 0.00006
F23 -0.00145 -0.00198 -0.00553
F24 -0.00014 0.00339 0.00350
F25 -0.01109 0.00620 0.00808
F26 -0.00137 -0.00083 -0.00051
F27 -0.00361 -0.00133 0.00141
F28 0.00067 0.00265 0.00208
F29 0.00243 0.00057 0.00092
F30 0.01968 0.08343 -0.05871
F31 -0.00047 0.00154 -0.00636
F32 -0.00003 -0.00596 -0.00006
F33 0.00167 0.00040 -0.00141
F34 0.00047 -0.00066 0.00135
F35 0.00373 0.00159 -0.00097
F36 -0.00083 0.00007 -0.00704
F37 0.00054 -0.00683 -0.01902
F38 -0.00023 0.00121 0.00383
Ge1 0.00193 -0.00146 -0.00167
Ge2 0.00025 -0.00071 -0.00122
Ge3 -0.00565 0.00256 -0.00126
Ge4 -0.00008 0.00852 -0.00652
Ge5 -0.01331 -0.04147 0.06338
Ge6 0.00048 -0.00105 -0.00086
La1 0.00539 0.01480 0.00472
La2 -0.00043 -0.01051 -0.01373
Yb1 -0.00071 0.00353 0.00200
Yb2 -0.00175 -0.00318 0.00097
Yb3 0.00066 -0.00213 -0.00184
Yb4 -0.00126 0.00269 -0.00234

F30 moved by 0.00459 -0.00042 0.01427
F1 0.00162 -0.00289 -0.00433
F2 0.00523 0.00134 0.00823
F3 -0.00088 -0.00233 -0.00124
F4 -0.00764 -0.00319 0.01124
F5 0.00191 0.01019 0.00102
F6 0.00062 0.00008 0.00470
F7 -0.01191 -0.00026 0.00040
F8 -0.00003 -0.00132 0.00321
F9 0.00368 -0.00160 0.01186
F10 -0.00243 0.00193 0.00120
F11 -0.00178 -0.00025 0.00369
F12 0.00028 -0.00002 -0.00170
F13 -0.00319 -0.02875 0.00362
F14 0.00218 -0.00252 0.00590
F15 -0.00631 0.00801 -0.00045
F16 0.00088 -0.00089 -0.00121
F17 0.03507 -0.00470 0.02730
F18 -0.00101 0.00462 0.00088
F19 0.00400 -0.00007 -0.00499
F20 -0.00100 -0.00779 -0.00307
F21 -0.00415 0.00372 0.00400
F22 -0.00101 -0.01392 0.00055
F23 0.00214 0.00032 -0.00648
F24 0.00017 0.00169 0.00207
F25 -0.02260 0.00026 0.00497
F26 -0.00100 -0.00040 -0.00150
F27 -0.00403 -0.00123 0.00309
F28 0.00163 0.00300 0.00737
F29 0.00188 0.00037 0.00302
F30 0.01646 0.04880 -0.29283
F31 0.00002 0.00111 -0.00356
F32 -0.00044 -0.00353 -0.00036
F33 0.00234 0.00016 0.00128
F34 0.00016 -0.00013 0.00409
F35 0.01847 -0.00052 0.00344
F36 -0.00218 0.00079 -0.01182
F37 -0.00263 0.02672 0.02549
F38 -0.00292 -0.00157 0.01033
Ge1 -0.00242 0.00029 0.00306
Ge2 -0.00078 -0.00093 -0.00925
Ge3 -0.00379 0.00091 0.00173
Ge4 -0.00020 0.00503 -0.00037
Ge5 -0.01331 -0.03637 0.19097
Ge6 -0.00157 -0.00080 -0.00845
La1 -0.00183 -0.00112 0.00719
La2 0.00287 0.00471 0.01667
Yb1 0.00110 0.00125 -0.00756
Yb2 -0.00953 -0.00484 0.00237
Yb3 0.00514 -0.00085 -0.01441
Yb4 0.00266 -0.00248 -0.00132

F30 moved by -0.00459 0.00042 -0.01427
F1 0.00065 -0.00347 0.01241
F2 -0.00469 -0.00401 -0.00750
F3 -0.00158 -0.00497 -0.00086
F4 0.00380 0.00515 -0.00806
F5 -0.00207 -0.00126 0.00302
F6 0.00284 -0.00162 -0.00323
F7 0.00621 0.00209 -0.00049
F8 0.00001 0.00123 -0.00332
F9 0.00286 -0.00212 0.00744
F10 -0.00232 0.00136 -0.00178
F11 -0.00417 0.00018 0.00286
F12 -0.00091 0.00145 -0.00987
F13 0.00384 0.02198 -0.00798
F14 0.00067 -0.00260 -0.00222
F15 0.00459 -0.00623 0.00712
F16 0.00207 -0.00092 -0.00065
F17 -0.03064 0.00761 -0.02720
F18 -0.00216 0.01018 0.00140
F19 0.00689 -0.00037 -0.00272
F20 0.00289 -0.00372 0.01108
F21 0.00378 -0.00662 -0.00384
F22 -0.00055 0.00045 -0.00423
F23 -0.00131 -0.00230 -0.00103
F24 -0.00026 0.00538 0.00446
F25 0.02000 0.00225 -0.00252
F26 -0.00335 0.00035 -0.00029
F27 -0.00322 -0.00148 -0.00025
F28 0.00021 0.00194 -0.00272
F29 0.00295 0.00080 -0.00125
F30 -0.01695 -0.04506 0.30224
F31 -0.00084 0.00314 -0.00940
F32 -0.00012 -0.00794 0.00073
F33 0.00122 0.00028 -0.00332
F34 0.00050 -0.00079 -0.00093
F35 -0.00871 0.00125 -0.00422
F36 -0.00001 0.00024 -0.00249
F37 0.00064 -0.02339 -0.02419
F38 0.00242 0.00048 -0.00548
Ge1 0.00283 -0.00008 -0.00591
Ge2 0.00133 -0.00082 0.00671
Ge3 -0.00574 -0.00006 -0.00442
Ge4 -0.00045 -0.00005 -0.00408
Ge5 0.01898 0.04353 -0.20556
Ge6 0.00191 -0.00046 0.00637
La1 0.00630 0.00293 -0.00277
La2 -0.00383 -0.00382 -0.01446
Yb1 -0.00244 0.00442 0.01074
Yb2 0.00077 0.00442 -0.00269
Yb3 -0.00265 -0.00166 0.01056
Yb4 -0.00218 0.00274 -0.00520

F31 moved by 0.01500 -0.00001 0.00002
F1 0.00123 -0.00331 0.00427
F2 -0.00213 -0.00239 -0.00062
F3 -0.00047 -0.00432 -0.00121
F4 -0.00217 0.00118 0.00104
F5 -0.00568 0.00719 0.00726
F6 0.00242 -0.00078 0.00064
F7 -0.00217 0.00045 0.00002
F8 -0.00066 -0.00191 0.00066
F9 0.00305 -0.00175 0.00906
F10 -0.00486 0.00399 -0.00368
F11 -0.00321 0.00020 0.00380
F12 0.00011 0.00051 -0.00592
F13 0.00032 -0.00337 -0.00197
F14 0.00091 -0.00259 0.00156
F15 -0.00023 0.00140 0.00388
F16 0.02188 -0.00703 0.01745
F17 0.00290 0.00128 0.00078
F18 -0.00169 0.00740 0.00116
F19 0.00533 -0.00019 -0.00400
F20 -0.00082 -0.00612 0.00507
F21 0.00499 0.00026 0.00043
F22 -0.00665 -0.00335 -0.00337
F23 0.00049 -0.00114 -0.00324
F24 0.00139 0.00317 0.00342
F25 -0.00129 0.00128 0.00117
F26 0.01089 0.00213 -0.01833
F27 -0.00009 -0.00413 -0.00160
F28 0.00089 0.00207 0.00370
F29 0.00333 0.00054 0.00074
F30 0.00140 0.00479 -0.00364
F31 -0.04821 0.00768 -0.01990
F32 -0.00031 -0.00568 0.00014
F33 0.00352 0.00007 -0.00092
F34 0.00446 -0.00082 0.00176
F35 0.00444 0.00041 -0.00056
F36 -0.00049 0.00041 -0.00720
F37 -0.00106 0.00196 0.00107
F38 -0.00002 -0.00067 0.00248
Ge1 -0.00115 0.00161 -0.00123
Ge2 0.00746 -0.00025 0.00162
Ge3 -0.00421 0.00029 -0.00089
Ge4 0.02835 -0.00028 0.00709
Ge5 0.00056 0.00093 0.00125
Ge6 -0.00063 -0.00027 -0.00252
La1 0.00203 0.00085 0.00055
La2 0.00078 -0.00458 -0.00050
Yb1 -0.00674 0.00218 0.00479
Yb2 -0.00414 -0.00020 -0.00088
Yb3 -0.00019 0.00079 -0.00061
Yb4 -0.01386 0.00011 -0.00403

F31 moved by -0.01500 0.00001 -0.00002
F1 0.00103 -0.00305 0.00392
F2 0.00253 -0.00029 0.00118
F3 -0.00201 -0.00302 -0.00087
F4 -0.00155 0.00087 0.00195
F5 0.00557 0.00177 -0.00295
F6 0.00105 -0.00076 0.00079
F7 -0.00337 0.00142 -0.00006
F8 0.00064 0.00181 -0.00079
F9 0.00348 -0.00198 0.01021
F10 0.00010 -0.00076 0.00312
F11 -0.00275 -0.00027 0.00273
F12 -0.00075 0.00094 -0.00569
F13 0.00026 -0.00349 -0.00254
F14 0.00193 -0.00253 0.00205
F15 -0.00144 0.00036 0.00298
F16 -0.01932 0.00546 -0.01980
F17 0.00256 0.00133 0.00019
F18 -0.00146 0.00740 0.00111
F19 0.00558 -0.00025 -0.00372
F20 0.00273 -0.00551 0.00314
F21 -0.00538 -0.00336 -0.00037
F22 0.00506 -0.01020 -0.00026
F23 0.00031 -0.00087 -0.00430
F24 -0.00148 0.00393 0.00314
F25 -0.00114 0.00124 0.00097
F26 -0.01514 -0.00210 0.01617
F27 -0.00722 0.00151 0.00450
F28 0.00095 0.00288 0.00088
F29 0.00150 0.00063 0.00102
F30 0.00154 0.00465 -0.00460
F31 0.04758 -0.00327 0.00587
F32 -0.00024 -0.00581 0.00021
F33 0.00003 0.00037 -0.00114
F34 -0.00372 -0.00011 0.00138
F35 0.00493 0.00034 -0.00033
F36 -0.00168 0.00061 -0.00707
F37 -0.00110 0.00201 0.00079
F38 -0.00048 -0.00043 0.00225
Ge1 0.00164 -0.00142 -0.00175
Ge2 -0.00690 -0.00129 -0.00416
Ge3 -0.00534 0.00058 -0.00177
Ge4 -0.02876 0.00474 -0.01011
Ge5 0.00092 0.00100 0.00319
Ge6 0.00099 -0.00101 0.00050
La1 0.00244 0.00095 0.00394
La2 -0.00171 0.00481 0.00059
Yb1 0.00538 0.00354 -0.00150
Yb2 -0.00474 -0.00024 0.00063
Yb3 0.00262 -0.00332 -0.00306
Yb4 0.01435 0.00017 -0.00260

F31 moved by 0.00271 0.01475 0.00001
F1 0.00109 -0.00291 0.00340
F2 -0.00037 0.01399 -0.00172
F3 -0.00153 -0.00365 -0.00043
F4 -0.00229 0.00247 0.00276
F5 0.00136 0.00719 0.02054
F6 0.00142 -0.00145 -0.00018
F7 -0.00354 0.00180 0.00003
F8 0.00243 0.01086 0.00005
F9 0.00340 -0.00227 0.00892
F10 0.00176 0.00269 -0.00278
F11 -0.00260 -0.00070 0.00176
F12 -0.00061 0.00126 -0.00482
F13 0.00029 -0.00331 -0.00244
F14 0.00149 -0.00217 0.00187
F15 -0.00040 0.00043 0.00332
F16 -0.00743 -0.00507 -0.00541
F17 0.00260 0.00156 0.00000
F18 -0.00142 0.00744 0.00057
F19 0.00563 -0.00041 -0.00442
F20 -0.00012 -0.00723 0.00025
F21 0.00357 -0.00147 0.00209
F22 0.00162 0.03242 -0.02153
F23 0.00028 -0.00092 -0.00434
F24 -0.00002 0.00448 0.00323
F25 -0.00122 0.00142 0.00077
F26 0.00627 -0.00444 -0.00811
F27 -0.00538 -0.00190 0.00297
F28 0.00090 0.00243 0.00356
F29 0.00133 0.00128 0.00100
F30 0.00155 0.00530 -0.00510
F31 -0.00383 -0.08376 0.06290
F32 -0.00022 -0.00601 -0.00024
F33 0.00315 0.00056 -0.00044
F34 0.00141 -0.00150 0.00333
F35 0.00525 0.00164 -0.00011
F36 -0.00095 0.00033 -0.00858
F37 -0.00106 0.00218 0.00060
F38 -0.00050 -0.00005 0.00181
Ge1 0.00112 -0.00258 -0.00250
Ge2 -0.00115 -0.00758 0.00547
Ge3 -0.00565 0.00121 0.00171
Ge4 0.00208 0.04763 -0.05420
Ge5 0.00086 -0.00021 0.00441
Ge6 -0.00162 -0.00480 -0.00534
La1 0.00290 0.00246 0.00546
La2 -0.00454 -0.01495 -0.00403
Yb1 -0.00350 0.00686 0.00095
Yb2 -0.00453 -0.00106 0.00132
Yb3 0.00242 -0.00398 -0.00333
Yb4 -0.00172 0.00451 -0.00499

F31 moved by -0.00271 -0.01475 -0.00001
F1 0.00118 -0.00346 0.00479
F2 0.00090 -0.01739 0.00243
F3 -0.00094 -0.00365 -0.00165
F4 -0.00145 -0.00043 0.00025
F5 -0.00151 0.00185 -0.01661
F6 0.00207 -0.00008 0.00160
F7 -0.00204 0.00006 -0.00007
F8 -0.00247 -0.01104 -0.00016
F9 0.00312 -0.00145 0.01035
F10 -0.00660 0.00055 0.00227
F11 -0.00337 0.00063 0.00479
F12 -0.00002 0.00018 -0.00680
F13 0.00028 -0.00354 -0.00207
F14 0.00136 -0.00296 0.00175
F15 -0.00129 0.00137 0.00353
F16 0.01060 0.00316 0.00373
F17 0.00287 0.00105 0.00098
F18 -0.00174 0.00737 0.00171
F19 0.00528 -0.00002 -0.00329
F20 0.00202 -0.00442 0.00797
F21 -0.00393 -0.00154 -0.00202
F22 -0.00310 -0.04460 0.01705
F23 0.00051 -0.00110 -0.00319
F24 -0.00007 0.00257 0.00333
F25 -0.00120 0.00111 0.00137
F26 -0.01077 0.00431 0.00644
F27 -0.00186 -0.00083 -0.00016
F28 0.00095 0.00251 0.00105
F29 0.00351 -0.00011 0.00074
F30 0.00138 0.00414 -0.00315
F31 0.00303 0.08829 -0.07445
F32 -0.00034 -0.00549 0.00060
F33 0.00043 -0.00012 -0.00161
F34 -0.00075 0.00058 -0.00022
F35 0.00416 -0.00089 -0.00079
F36 -0.00123 0.00069 -0.00567
F37 -0.00110 0.00178 0.00126
F38 0.00001 -0.00105 0.00293
Ge1 -0.00066 0.00279 -0.00047
Ge2 0.00173 0.00598 -0.00803
Ge3 -0.00389 -0.00035 -0.00443
Ge4 -0.00298 -0.04325 0.04848
Ge5 0.00061 0.00215 0.00003
Ge6 0.00199 0.00362 0.00333
La1 0.00157 -0.00066 -0.00101
La2 0.00374 0.01506 0.00421
Yb1 0.00216 -0.00120 0.00243
Yb2 -0.00435 0.00061 -0.00160
Yb3 0.00000 0.00148 -0.00034
Yb4 0.00220 -0.00430 -0.00167

F31 moved by 0.00459 -0.00042 0.01427
F1 0.00097 -0.00323 0.00666
F2 -0.00357 -0.00854 -0.00921
F3 -0.00095 -0.00213 -0.00233
F4 -0.00074 0.00145 -0.00352
F5 0.00520 0.02886 0.03059
F6 0.00247 0.00013 0.00376
F7 -0.00134 0.00007 -0.00047
F8 -0.00399 -0.01424 0.00237
F9 0.00315 -0.00160 0.01224
F10 -0.01065 0.00061 0.00067
F11 -0.00378 0.00107 0.00694
F12 -0.00026 0.00073 -0.01015
F13 0.00068 -0.00293 -0.00002
F14 0.00094 -0.00266 0.00331
F15 0.00098 0.00232 0.00384
F16 0.03096 -0.00702 0.01422
F17 0.00363 0.00116 0.00239
F18 -0.00204 0.00771 0.00291
F19 0.00455 -0.00020 -0.00168
F20 0.00208 -0.00795 0.01285
F21 0.00104 -0.00086 -0.00588
F22 -0.00463 -0.03197 0.00211
F23 0.00087 -0.00161 -0.00147
F24 0.00051 0.00069 0.00316
F25 -0.00154 0.00141 0.00253
F26 -0.02096 -0.00067 0.00806
F27 -0.00604 0.00064 0.00076
F28 0.00068 0.00116 0.00634
F29 0.00484 -0.00005 -0.00014
F30 0.00150 0.00460 -0.00104
F31 -0.02669 0.07134 -0.26988
F32 -0.00064 -0.00569 0.00165
F33 0.00544 -0.00021 -0.00056
F34 0.00215 -0.00041 -0.00458
F35 0.00318 0.00035 -0.00154
F36 -0.00104 0.00058 -0.00290
F37 -0.00108 0.00164 0.00247
F38 0.00018 -0.00113 0.00521
Ge1 -0.00005 0.00210 0.00232
Ge2 0.00835 0.02057 -0.00261
Ge3 -0.00222 -0.00028 -0.01114
Ge4 0.01770 -0.05334 0.19709
Ge5 -0.00030 0.00106 -0.00674
Ge6 -0.00212 0.00349 -0.00258
La1 -0.00039 0.00045 -0.01021
La2 -0.00297 -0.00263 0.01179
Yb1 0.00316 0.00112 0.00635
Yb2 -0.00347 0.00012 -0.00778
Yb3 -0.00043 -0.00102 0.00149
Yb4 -0.00331 -0.00510 0.00233

F31 moved by -0.00459 0.00042 -0.01427
F1 0.00129 -0.00314 0.00156
F2 0.00392 0.00591 0.00958
F3 -0.00153 -0.00517 0.00026
F4 -0.00298 0.00060 0.00650
F5 -0.00547 -0.02085 -0.02738
F6 0.00104 -0.00166 -0.00236
F7 -0.00421 0.00180 0.00044
F8 0.00388 0.01382 -0.00247
F9 0.00336 -0.00212 0.00702
F10 0.00575 0.00264 -0.00128
F11 -0.00220 -0.00113 -0.00038
F12 -0.00038 0.00071 -0.00147
F13 -0.00010 -0.00393 -0.00449
F14 0.00190 -0.00248 0.00030
F15 -0.00268 -0.00054 0.00305
F16 -0.02884 0.00548 -0.01638
F17 0.00183 0.00145 -0.00140
F18 -0.00112 0.00710 -0.00063
F19 0.00636 -0.00023 -0.00603
F20 -0.00015 -0.00368 -0.00459
F21 -0.00123 -0.00215 0.00599
F22 0.00318 0.01878 -0.00565
F23 -0.00007 -0.00040 -0.00606
F24 -0.00062 0.00640 0.00340
F25 -0.00089 0.00111 -0.00038
F26 0.01679 0.00063 -0.00978
F27 -0.00117 -0.00338 0.00200
F28 0.00117 0.00378 -0.00176
F29 0.00005 0.00122 0.00187
F30 0.00143 0.00483 -0.00718
F31 0.02664 -0.07471 0.27891
F32 0.00007 -0.00580 -0.00129
F33 -0.00185 0.00063 -0.00151
F34 -0.00149 -0.00052 0.00770
F35 0.00621 0.00039 0.00066
F36 -0.00114 0.00043 -0.01133
F37 -0.00107 0.00232 -0.00061
F38 -0.00066 0.00002 -0.00047
Ge1 0.00052 -0.00193 -0.00532
Ge2 -0.00753 -0.02186 0.00035
Ge3 -0.00729 0.00113 0.00842
Ge4 -0.01861 0.06615 -0.22280
Ge5 0.00177 0.00090 0.01116
Ge6 0.00248 -0.00466 0.00063
La1 0.00485 0.00132 0.01466
La2 0.00210 0.00281 -0.01184
Yb1 -0.00458 0.00453 -0.00287
Yb2 -0.00541 -0.00054 0.00749
Yb3 0.00282 -0.00143 -0.00510
Yb4 0.00387 0.00537 -0.00915

F32 moved by 0.01500 -0.00001 0.00002
F1 0.00029 -0.00231 0.00689
F2 -0.00001 -0.00136 -0.00003
F3 -0.00124 -0.00318 -0.00076
F4 -0.00197 0.00113 0.00137
F5 0.00014 0.00459 0.00170
F6 0.00339 -0.00099 0.00038
F7 -0.00246 0.00107 0.00041
F8 0.00020 0.00071 -0.00044
F9 0.00551 0.01080 0.02756
F10 -0.00366 0.00249 0.00038
F11 0.00473 -0.01569 -0.00241
F12 -0.00032 0.00073 -0.00571
F13 0.00149 -0.00314 -0.00195
F14 -0.00208 -0.00166 -0.00126
F15 -0.00079 0.00110 0.00353
F16 0.00182 -0.00100 -0.00090
F17 0.00696 0.00126 0.00051
F18 -0.00355 0.01446 0.00131
F19 0.02193 0.01681 -0.00669
F20 0.00223 -0.00616 0.00377
F21 -0.00020 -0.00131 0.00048
F22 -0.00073 -0.00690 -0.00215
F23 0.02730 0.00069 0.00454
F24 -0.00045 0.00309 0.00365
F25 -0.00319 -0.00308 0.00080
F26 -0.00222 0.00004 -0.00135
F27 -0.00374 -0.00228 0.00194
F28 0.00493 0.00276 -0.00276
F29 0.00269 0.00113 0.00101
F30 0.00211 0.00436 -0.00451
F31 -0.00045 0.00220 -0.00684
F32 -0.09041 -0.03515 -0.01170
F33 0.00305 0.00010 -0.00082
F34 0.00070 -0.00075 0.00203
F35 0.00410 0.00037 -0.00038
F36 -0.00657 -0.00353 -0.00494
F37 0.00773 -0.00217 0.00130
F38 -0.00004 -0.00093 0.00274
Ge1 0.00121 0.00008 -0.00375
Ge2 0.00136 -0.00128 -0.00048
Ge3 0.02391 -0.00508 -0.00370
Ge4 -0.00136 0.00277 -0.00079
Ge5 -0.00348 0.00533 0.00259
Ge6 -0.00111 -0.00125 0.00187
La1 -0.01431 0.00596 0.00280
La2 -0.00087 -0.00030 0.00032
Yb1 -0.00290 0.00220 -0.00242
Yb2 0.01741 0.01373 -0.00146
Yb3 0.00200 -0.00062 -0.00200
Yb4 0.00096 0.00014 -0.00369

F32 moved by -0.01500 0.00001 -0.00002
F1 0.00196 -0.00404 0.00134
F2 0.00044 -0.00135 0.00064
F3 -0.00124 -0.00413 -0.00131
F4 -0.00176 0.00093 0.00164
F5 -0.00035 0.00422 0.00240
F6 0.00011 -0.00055 0.00100
F7 -0.00310 0.00080 -0.00044
F8 -0.00022 -0.00077 0.00029
F9 0.00123 -0.01453 -0.00831
F10 -0.00109 0.00079 -0.00098
F11 -0.01070 0.01531 0.00881
F12 -0.00032 0.00071 -0.00589
F13 -0.00092 -0.00372 -0.00257
F14 0.00489 -0.00349 0.00488
F15 -0.00094 0.00071 0.00333
F16 0.00112 -0.00081 -0.00092
F17 -0.00151 0.00137 0.00045
F18 0.00041 0.00048 0.00096
F19 -0.01128 -0.01771 -0.00092
F20 -0.00032 -0.00547 0.00441
F21 -0.00006 -0.00173 -0.00036
F22 -0.00082 -0.00638 -0.00159
F23 -0.02555 -0.00254 -0.01164
F24 0.00035 0.00398 0.00290
F25 0.00077 0.00562 0.00133
F26 -0.00212 -0.00009 -0.00042
F27 -0.00350 -0.00045 0.00089
F28 -0.00301 0.00221 0.00723
F29 0.00215 0.00004 0.00074
F30 0.00083 0.00509 -0.00373
F31 -0.00037 0.00206 -0.00612
F32 0.08896 0.02158 0.01189
F33 0.00051 0.00035 -0.00125
F34 -0.00002 -0.00018 0.00113
F35 0.00529 0.00037 -0.00051
F36 0.00430 0.00473 -0.00953
F37 -0.01023 0.00629 0.00050
F38 -0.00044 -0.00016 0.00196
Ge1 -0.00073 0.00012 0.00073
Ge2 -0.00077 -0.00045 -0.00198
Ge3 -0.03350 0.00693 0.00114
Ge4 0.00069 0.00221 -0.00387
Ge5 0.00492 -0.00346 0.00188
Ge6 0.00147 -0.00004 -0.00384
La1 0.01884 -0.00404 0.00178
La2 0.00002 0.00047 -0.00031
Yb1 0.00150 0.00351 0.00572
Yb2 -0.02585 -0.01305 0.00109
Yb3 0.00042 -0.00190 -0.00167
Yb4 -0.00045 0.00013 -0.00303

F32 moved by 0.00271 0.01475 0.00001
F1 0.00193 -0.00073 0.01268
F2 0.00061 -0.00003 0.00143
F3 -0.00066 -0.00110 -0.00040
F4 -0.00136 0.00159 0.00025
F5 0.00019 0.00512 0.00179
F6 0.00357 -0.00143 0.00087
F7 -0.00185 0.00111 0.00089
F8 0.00068 0.00202 -0.00128
F9 0.01959 0.01602 0.04544
F10 -0.00404 0.00345 0.00095
F11 -0.02656 0.01435 0.01155
F12 -0.00045 0.00082 -0.00599
F13 -0.00021 0.00265 -0.00183
F14 -0.00163 0.00340 -0.01191
F15 -0.00301 0.00372 0.00194
F16 0.00111 -0.00137 -0.00101
F17 0.01188 0.00366 0.00101
F18 -0.00216 0.02883 0.00190
F19 0.03162 0.01688 -0.00746
F20 0.00191 -0.00703 0.00331
F21 -0.00076 -0.00044 0.00042
F22 -0.00083 -0.00769 -0.00212
F23 0.01809 -0.01165 0.00029
F24 -0.00006 0.00065 0.00440
F25 -0.01574 0.01930 0.00270
F26 -0.00085 -0.00063 -0.00186
F27 -0.00401 -0.00468 0.00189
F28 0.00532 -0.00036 -0.00271
F29 0.00270 0.00310 0.00064
F30 0.00048 0.00506 -0.00153
F31 -0.00035 0.00188 -0.00652
F32 -0.04493 -0.28597 -0.01963
F33 0.00241 -0.00043 -0.00125
F34 0.00125 -0.00147 0.00141
F35 0.00389 0.00063 0.00070
F36 -0.01103 0.02300 -0.03671
F37 -0.00384 -0.00246 0.00045
F38 -0.00101 0.00051 0.00028
Ge1 -0.00021 -0.00033 -0.00879
Ge2 0.00119 -0.00437 -0.00256
Ge3 0.01122 0.14585 0.00761
Ge4 -0.00160 0.00396 -0.00114
Ge5 0.00876 -0.00394 0.00255
Ge6 -0.00151 -0.00045 0.00282
La1 -0.00411 0.01459 0.00526
La2 0.00016 -0.00303 -0.00115
Yb1 -0.00523 0.00206 -0.00663
Yb2 0.00292 0.01477 -0.00322
Yb3 0.00474 -0.00113 0.00452
Yb4 0.00181 0.00173 0.00574

F32 moved by -0.00271 -0.01475 -0.00001
F1 0.00033 -0.00561 -0.00431
F2 -0.00018 -0.00267 -0.00082
F3 -0.00182 -0.00620 -0.00166
F4 -0.00236 0.00046 0.00275
F5 -0.00040 0.00370 0.00232
F6 -0.00008 -0.00010 0.00054
F7 -0.00370 0.00075 -0.00091
F8 -0.00069 -0.00209 0.00113
F9 -0.01331 -0.01981 -0.02692
F10 -0.00071 -0.00016 -0.00155
F11 0.02098 -0.01446 -0.00519
F12 -0.00020 0.00061 -0.00561
F13 0.00077 -0.00944 -0.00269
F14 0.00438 -0.00849 0.01523
F15 0.00131 -0.00194 0.00493
F16 0.00185 -0.00043 -0.00083
F17 -0.00615 -0.00104 -0.00003
F18 -0.00101 -0.01374 0.00036
F19 -0.02142 -0.01767 -0.00008
F20 0.00000 -0.00458 0.00484
F21 0.00049 -0.00259 -0.00030
F22 -0.00072 -0.00559 -0.00164
F23 -0.01736 0.00937 -0.00781
F24 -0.00004 0.00640 0.00213
F25 0.01285 -0.01622 -0.00048
F26 -0.00350 0.00059 0.00009
F27 -0.00323 0.00195 0.00095
F28 -0.00347 0.00524 0.00726
F29 0.00213 -0.00192 0.00111
F30 0.00244 0.00435 -0.00669
F31 -0.00047 0.00239 -0.00645
F32 0.04379 0.29249 0.02254
F33 0.00115 0.00086 -0.00080
F34 -0.00058 0.00054 0.00175
F35 0.00549 0.00010 -0.00158
F36 0.00916 -0.02235 0.02314
F37 0.00180 0.00630 0.00140
F38 0.00051 -0.00162 0.00441
Ge1 0.00070 0.00061 0.00570
Ge2 -0.00060 0.00261 0.00009
Ge3 -0.02213 -0.16637 -0.01235
Ge4 0.00091 0.00099 -0.00348
Ge5 -0.00725 0.00606 0.00195
Ge6 0.00187 -0.00079 -0.00484
La1 0.00865 -0.01288 -0.00071
La2 -0.00102 0.00322 0.00117
Yb1 0.00386 0.00362 0.00996
Yb2 -0.00942 -0.01161 0.00257
Yb3 -0.00225 -0.00134 -0.00814
Yb4 -0.00132 -0.00151 -0.01246

F32 moved by 0.00459 -0.00042 0.01427
F1 0.00140 -0.00215 0.00434
F2 0.00048 -0.00083 0.00163
F3 -0.00130 -0.00387 -0.00035
F4 -0.00239 0.00070 0.00304
F5 -0.00020 0.00423 0.00235
F6 0.00339 -0.00095 -0.00058
F7 -0.00213 0.00119 0.00061
F8 -0.00014 -0.00008 -0.00011
F9 0.01755 0.02407 0.03555
F10 -0.00383 0.00250 0.00097
F11 -0.00804 0.00319 -0.00104
F12 0.00002 0.00070 -0.00382
F13 0.00029 -0.00341 -0.00274
F14 0.00013 -0.00851 0.00537
F15 0.00040 -0.00014 0.00452
F16 0.00214 -0.00095 -0.00030
F17 0.00357 0.00134 -0.00009
F18 -0.00213 0.00946 -0.00080
F19 0.00514 0.00037 -0.00860
F20 0.00097 -0.00613 0.00395
F21 0.00003 -0.00139 0.00197
F22 -0.00086 -0.00647 -0.00132
F23 0.01907 0.00106 -0.00285
F24 0.00048 0.00446 0.00528
F25 -0.00259 0.00181 -0.00111
F26 -0.00324 -0.00002 -0.00003
F27 -0.00338 -0.00202 0.00277
F28 -0.00072 0.00194 0.00196
F29 0.00282 0.00089 0.00134
F30 0.00155 0.00485 -0.00482
F31 -0.00046 0.00176 -0.00512
F32 -0.03803 -0.02457 -0.06542
F33 0.00206 0.00007 -0.00080
F34 0.00084 -0.00070 0.00420
F35 0.00410 0.00077 0.00015
F36 0.00289 -0.02212 0.00588
F37 0.00264 0.00035 -0.00049
F38 0.00012 -0.00077 0.00127
Ge1 -0.00019 -0.00188 -0.00569
Ge2 0.00154 -0.00142 -0.00280
Ge3 0.00364 0.01153 0.02830
Ge4 0.00040 0.00278 -0.00472
Ge5 0.00053 0.00214 0.00604
Ge6 0.00060 -0.00045 -0.00204
La1 -0.00152 0.00358 0.00870
La2 -0.00067 0.00015 -0.00279
Yb1 -0.00476 0.00192 -0.00577
Yb2 -0.00049 -0.00073 0.01015
Yb3 -0.00071 0.00044 -0.00525
Yb4 -0.00099 0.00130 -0.01089

F32 moved by -0.00459 0.00042 -0.01427
F1 0.00087 -0.00420 0.00385
F2 -0.00005 -0.00188 -0.00102
F3 -0.00118 -0.00345 -0.00172
F4 -0.00133 0.00135 -0.00003
F5 -0.00002 0.00458 0.00174
F6 0.00007 -0.00059 0.00200
F7 -0.00343 0.00068 -0.00064
F8 0.00012 0.00001 -0.00002
F9 -0.01142 -0.02871 -0.01702
F10 -0.00089 0.00077 -0.00158
F11 0.00195 -0.00311 0.00765
F12 -0.00067 0.00075 -0.00777
F13 0.00028 -0.00344 -0.00178
F14 0.00276 0.00352 -0.00184
F15 -0.00210 0.00193 0.00235
F16 0.00082 -0.00086 -0.00154
F17 0.00189 0.00128 0.00106
F18 -0.00102 0.00538 0.00308
F19 0.00589 -0.00071 0.00088
F20 0.00093 -0.00550 0.00419
F21 -0.00029 -0.00165 -0.00186
F22 -0.00070 -0.00681 -0.00242
F23 -0.01788 -0.00303 -0.00471
F24 -0.00056 0.00264 0.00130
F25 0.00018 0.00069 0.00324
F26 -0.00111 -0.00003 -0.00174
F27 -0.00386 -0.00068 0.00005
F28 0.00257 0.00301 0.00264
F29 0.00201 0.00028 0.00041
F30 0.00138 0.00459 -0.00344
F31 -0.00036 0.00250 -0.00784
F32 0.03757 0.01320 0.06585
F33 0.00149 0.00037 -0.00125
F34 -0.00018 -0.00023 -0.00103
F35 0.00529 -0.00003 -0.00103
F36 -0.00499 0.02255 -0.01996
F37 -0.00485 0.00363 0.00236
F38 -0.00062 -0.00033 0.00345
Ge1 0.00066 0.00205 0.00268
Ge2 -0.00097 -0.00031 0.00031
Ge3 -0.01310 -0.00946 -0.03059
Ge4 -0.00107 0.00219 0.00009
Ge5 0.00096 -0.00023 -0.00155
Ge6 -0.00022 -0.00082 0.00000
La1 0.00602 -0.00172 -0.00414
La2 -0.00019 0.00003 0.00282
Yb1 0.00343 0.00379 0.00916
Yb2 -0.00870 -0.00006 -0.01039
Yb3 0.00317 -0.00296 0.00161
Yb4 0.00146 -0.00099 0.00414

F33 moved by 0.01500 -0.00001 0.00002
F1 0.00120 -0.00326 0.00291
F2 0.00045 -0.00275 0.00311
F3 -0.00135 -0.00244 -0.00186
F4 0.01863 0.00008 -0.00901
F5 0.00021 0.00505 0.00281
F6 -0.00383 0.00000 0.00302
F7 -0.00128 0.00103 -0.00088
F8 0.00337 -0.02625 -0.00518
F9 0.00526 -0.00305 0.01210
F10 0.00272 -0.00068 0.00011
F11 -0.00176 0.00054 0.00231
F12 -0.00297 0.00367 -0.01732
F13 -0.00022 -0.00190 -0.00119
F14 0.01490 -0.00517 0.00735
F15 -0.00046 0.00069 0.00323
F16 0.00353 -0.00092 -0.00108
F17 -0.00062 0.00076 -0.00039
F18 -0.00091 0.00651 0.00096
F19 0.00532 -0.00031 -0.00346
F20 0.00111 -0.00568 0.00478
F21 0.00090 -0.00206 -0.00153
F22 0.00074 -0.00656 0.00126
F23 0.00018 -0.00069 -0.00565
F24 -0.00028 0.00277 0.00228
F25 0.00084 0.00103 0.00193
F26 -0.00369 0.00049 -0.00039
F27 0.01889 -0.01535 -0.00718
F28 0.00887 0.00546 -0.02002
F29 0.00063 0.00905 -0.00025
F30 0.00114 0.00489 -0.00345
F31 0.00134 0.00318 -0.00319
F32 0.00099 -0.00535 0.00008
F33 -0.19137 -0.01715 -0.00341
F34 -0.00284 -0.00132 -0.00098
F35 0.00295 0.00059 -0.00066
F36 -0.00103 0.00051 -0.00778
F37 -0.00335 0.00131 0.00472
F38 -0.00173 0.00656 0.01316
Ge1 0.00166 -0.00115 0.00569
Ge2 0.00040 0.00591 -0.00532
Ge3 -0.00844 0.00118 -0.00230
Ge4 -0.00263 0.00054 -0.00741
Ge5 0.00509 -0.00023 -0.00591
Ge6 0.11672 0.00740 0.03387
La1 0.00864 -0.00232 0.00336
La2 -0.00473 0.00183 -0.00187
Yb1 -0.00246 0.01715 0.00321
Yb2 -0.01144 0.00431 0.00596
Yb3 0.02000 0.01192 0.00020
Yb4 0.00078 0.00011 -0.00081

F33 moved by -0.01500 0.00001 -0.00002
F1 0.00107 -0.00310 0.00529
F2 0.00001 0.00004 -0.00251
F3 -0.00113 -0.00488 -0.00021
F4 -0.02212 0.00200 0.01176
F5 -0.00042 0.00377 0.00128
F6 0.00732 -0.00131 -0.00173
F7 -0.00431 0.00084 0.00085
F8 -0.00352 0.02658 0.00512
F9 0.00125 -0.00069 0.00717
F10 -0.00744 0.00397 -0.00072
F11 -0.00417 -0.00062 0.00421
F12 0.00220 -0.00229 0.00584
F13 0.00079 -0.00496 -0.00333
F14 -0.01196 0.00003 -0.00358
F15 -0.00126 0.00111 0.00364
F16 -0.00059 -0.00089 -0.00076
F17 0.00611 0.00185 0.00134
F18 -0.00224 0.00831 0.00131
F19 0.00557 -0.00012 -0.00426
F20 0.00078 -0.00594 0.00336
F21 -0.00118 -0.00095 0.00164
F22 -0.00229 -0.00674 -0.00504
F23 0.00064 -0.00135 -0.00188
F24 0.00019 0.00432 0.00429
F25 -0.00330 0.00150 0.00020
F26 -0.00065 -0.00054 -0.00138
F27 -0.02561 0.01220 0.00972
F28 -0.00739 -0.00058 0.02493
F29 0.00410 -0.00767 0.00200
F30 0.00179 0.00454 -0.00484
F31 -0.00215 0.00107 -0.00979
F32 -0.00155 -0.00616 0.00028
F33 0.20441 0.01440 0.00435
F34 0.00346 0.00053 0.00430
F35 0.00646 0.00015 -0.00022
F36 -0.00114 0.00051 -0.00648
F37 0.00115 0.00263 -0.00295
F38 0.00110 -0.00767 -0.00844
Ge1 -0.00116 0.00137 -0.00876
Ge2 0.00013 -0.00759 0.00284
Ge3 -0.00111 -0.00030 -0.00038
Ge4 0.00194 0.00444 0.00283
Ge5 -0.00356 0.00224 0.01049
Ge6 -0.12988 -0.00810 -0.03835
La1 -0.00423 0.00409 0.00132
La2 0.00384 -0.00169 0.00201
Yb1 0.00143 -0.01162 0.00012
Yb2 0.00251 -0.00483 -0.00634
Yb3 -0.01358 -0.01206 -0.00452
Yb4 -0.00025 0.00013 -0.00607

F33 moved by 0.00271 0.01475 0.00001
F1 0.00118 -0.00322 0.00375
F2 -0.00013 -0.00170 0.00071
F3 -0.00099 -0.00212 -0.00143
F4 0.00817 0.00171 -0.00568
F5 0.00004 0.00500 0.00217
F6 0.00271 0.01436 -0.00801
F7 -0.00182 0.00095 -0.00080
F8 -0.01757 0.00260 -0.00245
F9 0.00258 -0.00169 0.00909
F10 -0.00332 0.00257 -0.00047
F11 -0.00251 0.00037 0.00307
F12 0.00021 0.00228 -0.01708
F13 0.00006 -0.00119 -0.00133
F14 0.00685 -0.00426 0.00561
F15 -0.00119 0.00159 0.00351
F16 0.00164 -0.00093 -0.00085
F17 0.00151 0.00088 0.00087
F18 -0.00153 0.00816 0.00123
F19 0.00506 -0.00004 -0.00408
F20 0.00084 -0.00583 0.00377
F21 -0.00053 -0.00041 0.00051
F22 -0.00028 -0.00696 -0.00106
F23 0.00094 -0.00187 -0.00438
F24 -0.00022 0.00218 0.00272
F25 -0.00013 0.00084 0.00200
F26 -0.00211 0.00010 -0.00060
F27 -0.00773 -0.00720 0.00221
F28 0.00628 0.00177 -0.00285
F29 0.00359 0.00751 0.00044
F30 0.00139 0.00457 -0.00407
F31 -0.00024 0.00270 -0.00625
F32 -0.00017 -0.00630 0.00003
F33 -0.05072 -0.06605 0.00120
F34 -0.00075 0.00498 0.00943
F35 0.00391 0.00044 -0.00080
F36 -0.00103 0.00056 -0.00705
F37 -0.00205 -0.00091 0.00085
F38 0.00333 0.00853 0.01628
Ge1 0.00088 -0.00050 0.00365
Ge2 0.00108 -0.00430 -0.00060
Ge3 -0.00474 -0.00029 -0.00045
Ge4 -0.00095 0.00170 -0.00321
Ge5 0.00252 0.00305 -0.00517
Ge6 0.01811 0.01899 0.00735
La1 0.00187 0.00018 0.00819
La2 -0.00154 -0.00027 0.00059
Yb1 0.00669 -0.00855 -0.00170
Yb2 -0.00654 0.00242 0.00021
Yb3 0.02639 0.02457 -0.00335
Yb4 0.00095 -0.00104 -0.00578

F33 moved by -0.00271 -0.01475 -0.00001
F1 0.00108 -0.00315 0.00441
F2 0.00056 -0.00101 -0.00010
F3 -0.00148 -0.00520 -0.00065
F4 -0.01174 0.00035 0.00859
F5 -0.00026 0.00382 0.00194
F6 0.00072 -0.01646 0.00979
F7 -0.00373 0.00092 0.00076
F8 0.01725 -0.00259 0.00244
F9 0.00397 -0.00204 0.01018
F10 -0.00139 0.00070 -0.00014
F11 -0.00345 -0.00044 0.00345
F12 -0.00086 -0.00087 0.00538
F13 0.00051 -0.00566 -0.00317
F14 -0.00391 -0.00090 -0.00194
F15 -0.00051 0.00020 0.00335
F16 0.00134 -0.00087 -0.00098
F17 0.00392 0.00171 0.00009
F18 -0.00162 0.00663 0.00104
F19 0.00586 -0.00039 -0.00364
F20 0.00106 -0.00579 0.00439
F21 0.00028 -0.00264 -0.00041
F22 -0.00126 -0.00632 -0.00267
F23 -0.00015 -0.00012 -0.00318
F24 0.00013 0.00491 0.00383
F25 -0.00228 0.00166 0.00015
F26 -0.00227 -0.00014 -0.00116
F27 0.00047 0.00450 0.00062
F28 -0.00447 0.00326 0.00729
F29 0.00127 -0.00627 0.00130
F30 0.00154 0.00486 -0.00420
F31 -0.00058 0.00158 -0.00669
F32 -0.00038 -0.00520 0.00032
F33 0.05182 0.06587 -0.00340
F34 0.00143 -0.00602 -0.00649
F35 0.00548 0.00030 -0.00008
F36 -0.00114 0.00046 -0.00722
F37 -0.00012 0.00486 0.00095
F38 -0.00369 -0.00936 -0.01114
Ge1 -0.00040 0.00069 -0.00662
Ge2 -0.00048 0.00258 -0.00186
Ge3 -0.00483 0.00114 -0.00220
Ge4 0.00027 0.00325 -0.00149
Ge5 -0.00098 -0.00103 0.00959
Ge6 -0.01725 -0.02018 -0.00920
La1 0.00266 0.00153 -0.00370
La2 0.00066 0.00048 -0.00056
Yb1 -0.00821 0.01426 0.00503
Yb2 -0.00241 -0.00280 -0.00039
Yb3 -0.02197 -0.02636 -0.00073
Yb4 -0.00047 0.00130 -0.00090

F33 moved by 0.00459 -0.00042 0.01427
F1 0.00112 -0.00325 0.00540
F2 0.00032 -0.00232 0.00046
F3 -0.00145 -0.00442 -0.00052
F4 0.00594 0.00002 -0.00094
F5 -0.00001 0.00455 0.00281
F6 -0.00030 -0.00802 0.00194
F7 -0.00357 0.00087 0.00083
F8 -0.00418 -0.00642 -0.00516
F9 0.00428 -0.00251 0.00982
F10 -0.00083 0.00091 -0.00056
F11 -0.00310 -0.00007 0.00285
F12 -0.00440 -0.00398 0.00457
F13 0.00002 -0.00257 -0.00103
F14 0.00591 -0.00331 -0.00005
F15 -0.00099 0.00095 0.00412
F16 0.00176 -0.00080 -0.00053
F17 0.00032 0.00149 0.00076
F18 -0.00133 0.00710 0.00110
F19 0.00607 -0.00049 -0.00343
F20 0.00131 -0.00595 0.00620
F21 -0.00006 -0.00166 -0.00071
F22 -0.00024 -0.00638 -0.00017
F23 -0.00030 -0.00046 -0.00376
F24 -0.00005 0.00392 0.00400
F25 0.00092 0.00127 0.00195
F26 -0.00232 0.00010 -0.00024
F27 0.00037 -0.00338 -0.00313
F28 -0.01165 0.00341 -0.00849
F29 0.00198 0.00232 -0.00062
F30 0.00120 0.00518 -0.00153
F31 0.00024 0.00299 -0.00500
F32 0.00032 -0.00586 0.00030
F33 -0.06073 0.00014 -0.05616
F34 -0.00123 0.00449 0.00458
F35 0.00502 0.00020 0.00030
F36 -0.00077 0.00044 -0.00606
F37 -0.00093 0.00257 0.01019
F38 0.00331 0.00966 0.01076
Ge1 0.00024 0.00083 -0.00648
Ge2 0.00025 0.00071 -0.00045
Ge3 -0.00678 0.00132 -0.00259
Ge4 -0.00130 0.00166 -0.00676
Ge5 0.00179 -0.00346 -0.00746
Ge6 0.07551 0.00307 0.03790
La1 0.00683 0.00238 -0.00225
La2 -0.00138 0.00140 -0.00295
Yb1 -0.00279 0.00751 0.00902
Yb2 -0.00544 0.00046 0.00167
Yb3 -0.01001 -0.00600 0.01092
Yb4 0.00111 -0.00062 -0.00539

F33 moved by -0.00459 0.00042 -0.01427
F1 0.00114 -0.00311 0.00279
F2 0.00012 -0.00041 0.00015
F3 -0.00103 -0.00289 -0.00155
F4 -0.00968 0.00201 0.00401
F5 -0.00020 0.00426 0.00129
F6 0.00376 0.00641 -0.00061
F7 -0.00197 0.00099 -0.00086
F8 0.00428 0.00625 0.00501
F9 0.00225 -0.00123 0.00943
F10 -0.00390 0.00236 -0.00005
F11 -0.00287 -0.00001 0.00366
F12 0.00391 0.00558 -0.01645
F13 0.00055 -0.00429 -0.00348
F14 -0.00308 -0.00179 0.00361
F15 -0.00070 0.00083 0.00276
F16 0.00119 -0.00101 -0.00130
F17 0.00511 0.00113 0.00021
F18 -0.00182 0.00770 0.00116
F19 0.00485 0.00005 -0.00428
F20 0.00059 -0.00567 0.00199
F21 -0.00020 -0.00138 0.00083
F22 -0.00130 -0.00689 -0.00356
F23 0.00109 -0.00154 -0.00377
F24 -0.00005 0.00317 0.00256
F25 -0.00332 0.00125 0.00018
F26 -0.00204 -0.00015 -0.00152
F27 -0.00771 0.00072 0.00594
F28 0.01348 0.00152 0.01318
F29 0.00285 -0.00117 0.00237
F30 0.00173 0.00427 -0.00669
F31 -0.00106 0.00127 -0.00795
F32 -0.00087 -0.00564 0.00005
F33 0.06653 0.00037 0.05337
F34 0.00192 -0.00554 -0.00149
F35 0.00436 0.00054 -0.00118
F36 -0.00140 0.00058 -0.00820
F37 -0.00119 0.00142 -0.00797
F38 -0.00372 -0.01047 -0.00594
Ge1 0.00025 -0.00063 0.00346
Ge2 0.00034 -0.00238 -0.00201
Ge3 -0.00278 -0.00043 -0.00006
Ge4 0.00062 0.00329 0.00206
Ge5 -0.00030 0.00530 0.01187
Ge6 -0.07742 -0.00434 -0.03950
La1 -0.00230 -0.00052 0.00676
La2 0.00052 -0.00120 0.00292
Yb1 0.00145 -0.00186 -0.00560
Yb2 -0.00344 -0.00093 -0.00190
Yb3 0.01213 0.00324 -0.01438
Yb4 -0.00063 0.00090 -0.00137

F34 moved by 0.01500 -0.00001 0.00002
F1 0.00099 -0.00309 0.00465
F2 0.00115 -0.00147 0.00068
F3 -0.00219 -0.00166 -0.00004
F4 -0.00083 0.00034 0.00162
F5 0.00160 0.00556 0.00229
F6 -0.00236 0.00047 0.00168
F7 -0.00353 0.00102 -0.00011
F8 -0.00041 -0.00255 -0.00148
F9 0.00626 -0.00120 0.01506
F10 0.00598 -0.00048 -0.00045
F11 -0.00192 -0.00010 0.00298
F12 -0.00143 0.00116 -0.00646
F13 0.00028 -0.00347 -0.00224
F14 0.00249 -0.00252 0.00225
F15 -0.00017 0.00043 0.00270
F16 0.00614 -0.00072 -0.00261
F17 0.00258 0.00122 0.00029
F18 -0.00141 0.00664 0.00137
F19 0.00475 -0.00023 -0.00310
F20 0.00234 -0.00592 0.00490
F21 0.01719 -0.02445 -0.00940
F22 0.00062 -0.00811 -0.00150
F23 0.00049 -0.00091 -0.00392
F24 -0.00122 0.00405 0.00320
F25 -0.00119 0.00125 0.00117
F26 0.00482 0.00019 0.00987
F27 0.00441 0.00672 0.00757
F28 0.00081 0.00318 -0.00090
F29 -0.00153 -0.00090 -0.00047
F30 0.00153 0.00457 -0.00432
F31 0.00364 0.00247 -0.00591
F32 0.00008 -0.00488 0.00063
F33 -0.00135 -0.00033 -0.00171
F34 -0.09609 0.05087 -0.02408
F35 0.00507 0.00023 -0.00028
F36 -0.00200 0.00089 -0.00952
F37 -0.00125 0.00205 0.00095
F38 -0.00062 -0.00063 0.00260
Ge1 0.00202 -0.00112 -0.00197
Ge2 -0.00588 -0.00222 -0.00038
Ge3 -0.00588 0.00093 -0.00415
Ge4 -0.01309 0.00334 -0.00534
Ge5 0.00110 0.00111 0.00218
Ge6 0.00082 0.00356 0.00537
La1 0.00277 0.00004 0.00181
La2 -0.00467 0.00421 0.00184
Yb1 0.04732 -0.02272 0.04469
Yb2 -0.00547 0.00019 0.00005
Yb3 0.00357 -0.00479 -0.00300
Yb4 0.02371 -0.01227 -0.02908

F34 moved by -0.01500 0.00001 -0.00002
F1 0.00127 -0.00327 0.00355
F2 -0.00072 -0.00125 -0.00009
F3 -0.00026 -0.00561 -0.00203
F4 -0.00290 0.00172 0.00139
F5 -0.00183 0.00324 0.00180
F6 0.00583 -0.00200 -0.00028
F7 -0.00205 0.00084 0.00008
F8 0.00040 0.00250 0.00137
F9 0.00029 -0.00251 0.00423
F10 -0.01075 0.00377 -0.00016
F11 -0.00404 0.00003 0.00356
F12 0.00078 0.00026 -0.00515
F13 0.00029 -0.00340 -0.00228
F14 0.00034 -0.00260 0.00137
F15 -0.00160 0.00144 0.00418
F16 -0.00321 -0.00109 0.00074
F17 0.00288 0.00139 0.00068
F18 -0.00174 0.00817 0.00090
F19 0.00618 -0.00020 -0.00461
F20 -0.00045 -0.00570 0.00325
F21 -0.01717 0.02084 0.00929
F22 -0.00218 -0.00516 -0.00226
F23 0.00031 -0.00110 -0.00360
F24 0.00113 0.00298 0.00340
F25 -0.00123 0.00127 0.00096
F26 -0.00921 -0.00025 -0.01188
F27 -0.01146 -0.00929 -0.00458
F28 0.00104 0.00176 0.00550
F29 0.00634 0.00211 0.00217
F30 0.00140 0.00487 -0.00393
F31 -0.00455 0.00178 -0.00710
F32 -0.00063 -0.00662 -0.00027
F33 0.00495 0.00072 -0.00038
F34 0.09549 -0.04981 0.02528
F35 0.00435 0.00051 -0.00060
F36 -0.00015 0.00013 -0.00469
F37 -0.00091 0.00193 0.00090
F38 0.00012 -0.00046 0.00212
Ge1 -0.00155 0.00133 -0.00104
Ge2 0.00649 0.00055 -0.00210
Ge3 -0.00369 -0.00005 0.00143
Ge4 0.01249 0.00162 0.00080
Ge5 0.00038 0.00082 0.00228
Ge6 -0.00052 -0.00489 -0.00748
La1 0.00173 0.00176 0.00269
La2 0.00385 -0.00404 -0.00175
Yb1 -0.04743 0.02701 -0.03866
Yb2 -0.00339 -0.00066 -0.00033
Yb3 -0.00108 0.00225 -0.00063
Yb4 -0.02355 0.01232 0.02189

F34 moved by 0.00271 0.01475 0.00001
F1 0.00126 -0.00233 0.00437
F2 0.00004 -0.00044 0.00041
F3 -0.00018 0.00221 0.00101
F4 -0.00158 0.00268 0.00067
F5 -0.00016 0.00387 0.00214
F6 0.00265 -0.00201 -0.00162
F7 -0.00177 0.00212 -0.00030
F8 0.00040 0.00398 0.00050
F9 0.00156 -0.00231 0.00660
F10 -0.00410 0.00301 -0.00007
F11 -0.00337 -0.00024 0.00323
F12 0.00101 0.00618 -0.00764
F13 0.00026 -0.00323 -0.00216
F14 0.00144 -0.00203 0.00247
F15 -0.00112 0.00176 0.00394
F16 0.00284 -0.00230 -0.00181
F17 0.00286 0.00151 0.00065
F18 -0.00159 0.00802 0.00113
F19 0.00585 -0.00030 -0.00398
F20 0.00115 -0.00600 0.00377
F21 -0.01859 0.00895 0.00595
F22 -0.00103 -0.00667 -0.00229
F23 0.00058 -0.00129 -0.00380
F24 0.00068 0.00543 -0.00130
F25 -0.00131 0.00137 0.00112
F26 -0.00071 -0.00265 0.00034
F27 0.00163 -0.00170 0.00657
F28 0.00083 0.00201 0.00486
F29 0.00157 0.00895 -0.00283
F30 0.00141 0.00490 -0.00379
F31 -0.00002 0.00122 -0.00624
F32 -0.00050 -0.00655 0.00007
F33 0.00028 0.00585 0.00459
F34 0.03217 -0.05901 -0.00375
F35 0.00406 0.00155 -0.00072
F36 -0.00022 0.00039 -0.00498
F37 -0.00105 0.00198 0.00123
F38 -0.00008 0.00012 0.00249
Ge1 -0.00125 -0.00967 0.00221
Ge2 -0.00022 -0.00314 -0.00051
Ge3 -0.00459 0.00083 -0.00099
Ge4 -0.00154 0.00519 -0.00209
Ge5 0.00065 0.00026 0.00165
Ge6 0.00418 -0.00371 -0.00522
La1 0.00182 0.00235 0.00248
La2 0.00158 -0.00441 -0.00112
Yb1 -0.01443 0.02653 -0.01791
Yb2 -0.00407 -0.00100 -0.00092
Yb3 -0.00201 -0.01095 -0.00408
Yb4 -0.00727 0.01868 0.01566

F34 moved by -0.00271 -0.01475 -0.00001
F1 0.00101 -0.00404 0.00379
F2 0.00039 -0.00225 0.00020
F3 -0.00229 -0.00958 -0.00315
F4 -0.00214 -0.00061 0.00233
F5 -0.00005 0.00495 0.00196
F6 0.00084 0.00047 0.00299
F7 -0.00377 -0.00025 0.00025
F8 -0.00042 -0.00403 -0.00063
F9 0.00496 -0.00143 0.01265
F10 -0.00073 0.00029 -0.00052
F11 -0.00260 0.00016 0.00330
F12 -0.00161 -0.00459 -0.00400
F13 0.00031 -0.00362 -0.00235
F14 0.00142 -0.00310 0.00116
F15 -0.00065 0.00012 0.00295
F16 0.00009 0.00047 -0.00002
F17 0.00261 0.00111 0.00032
F18 -0.00157 0.00679 0.00114
F19 0.00507 -0.00014 -0.00374
F20 0.00075 -0.00563 0.00440
F21 0.01863 -0.01200 -0.00590
F22 -0.00052 -0.00663 -0.00147
F23 0.00021 -0.00074 -0.00375
F24 -0.00077 0.00166 0.00777
F25 -0.00112 0.00115 0.00101
F26 -0.00357 0.00261 -0.00206
F27 -0.00878 -0.00106 -0.00370
F28 0.00101 0.00294 -0.00026
F29 0.00331 -0.00790 0.00469
F30 0.00152 0.00455 -0.00446
F31 -0.00080 0.00305 -0.00673
F32 -0.00007 -0.00496 0.00028
F33 0.00324 -0.00530 -0.00647
F34 -0.03211 0.05722 0.00667
F35 0.00532 -0.00080 -0.00017
F36 -0.00194 0.00062 -0.00922
F37 -0.00111 0.00198 0.00062
F38 -0.00042 -0.00122 0.00224
Ge1 0.00172 0.00984 -0.00510
Ge2 0.00085 0.00140 -0.00196
Ge3 -0.00496 0.00004 -0.00166
Ge4 0.00085 -0.00020 -0.00254
Ge5 0.00084 0.00167 0.00282
Ge6 -0.00376 0.00242 0.00316
La1 0.00266 -0.00053 0.00205
La2 -0.00241 0.00455 0.00117
Yb1 0.01322 -0.02039 0.02129
Yb2 -0.00481 0.00056 0.00068
Yb3 0.00439 0.00842 0.00037
Yb4 0.00780 -0.01807 -0.02241

F34 moved by 0.00459 -0.00042 0.01427
F1 0.00101 -0.00326 0.00825
F2 -0.00049 -0.00308 -0.00464
F3 0.00062 0.00491 -0.00075
F4 0.00034 0.00194 -0.00328
F5 0.00104 0.00625 0.00157
F6 -0.00401 0.00010 0.01468
F7 -0.00451 0.00083 -0.00088
F8 -0.00001 0.00009 0.00033
F9 0.00907 -0.00085 0.02143
F10 0.01169 -0.00440 -0.00222
F11 -0.00323 -0.00017 0.00591
F12 -0.00180 0.00059 -0.01266
F13 -0.00004 -0.00372 -0.00047
F14 0.00274 -0.00242 0.00434
F15 -0.01348 0.01634 0.00745
F16 -0.00562 -0.00192 -0.00208
F17 0.00246 0.00147 0.00183
F18 -0.00106 0.00728 0.00353
F19 0.00639 -0.00051 -0.00086
F20 0.00274 -0.00656 0.00892
F21 0.00038 -0.00507 -0.01495
F22 0.00010 -0.00895 -0.00337
F23 -0.00051 -0.00063 -0.00142
F24 -0.00182 -0.00700 0.00640
F25 -0.00084 0.00126 0.00249
F26 0.01698 -0.00094 0.01047
F27 0.00620 0.00933 0.00308
F28 0.00024 0.00275 0.00382
F29 -0.00069 -0.00991 -0.00001
F30 0.00101 0.00499 -0.00152
F31 0.00107 0.00395 -0.01243
F32 0.00026 -0.00568 0.00280
F33 -0.00170 0.00812 0.00271
F34 -0.05639 0.01819 -0.15311
F35 0.00664 -0.00047 -0.00097
F36 0.00338 -0.00041 0.00820
F37 -0.00114 0.00263 0.00263
F38 -0.00079 -0.00061 0.00553
Ge1 0.00112 0.00307 0.00178
Ge2 -0.00375 -0.00012 0.00439
Ge3 -0.00960 0.00215 -0.01941
Ge4 -0.00989 0.00391 0.00183
Ge5 0.00142 0.00048 -0.00569
Ge6 0.00573 -0.00230 0.00052
La1 0.00472 -0.00065 -0.01124
La2 0.00120 -0.00233 0.00973
Yb1 0.04097 -0.02630 0.07163
Yb2 -0.00505 -0.00054 -0.00791
Yb3 -0.00035 -0.00455 0.00142
Yb4 -0.00274 0.00268 0.04211

F34 moved by -0.00459 0.00042 -0.01427
F1 0.00106 -0.00306 -0.00018
F2 0.00095 0.00036 0.00525
F3 -0.00321 -0.01242 -0.00126
F4 -0.00409 0.00011 0.00635
F5 -0.00124 0.00257 0.00255
F6 0.00734 -0.00164 -0.01311
F7 -0.00107 0.00102 0.00086
F8 -0.00001 -0.00024 -0.00048
F9 -0.00250 -0.00283 -0.00202
F10 -0.01610 0.00757 0.00161
F11 -0.00271 0.00010 0.00060
F12 0.00111 0.00076 0.00108
F13 0.00060 -0.00318 -0.00405
F14 -0.00008 -0.00250 -0.00092
F15 0.01211 -0.01486 -0.00023
F16 0.00862 0.00021 0.00034
F17 0.00287 0.00098 -0.00091
F18 -0.00200 0.00746 -0.00119
F19 0.00452 0.00007 -0.00684
F20 -0.00085 -0.00505 -0.00076
F21 -0.00079 0.00208 0.01510
F22 -0.00163 -0.00433 -0.00036
F23 0.00139 -0.00113 -0.00592
F24 0.00170 0.01420 0.00010
F25 -0.00151 0.00113 -0.00044
F26 -0.02181 0.00097 -0.01265
F27 -0.01342 -0.01184 -0.00030
F28 0.00156 0.00214 0.00054
F29 0.00554 0.01099 0.00171
F30 0.00192 0.00446 -0.00675
F31 -0.00184 0.00031 -0.00049
F32 -0.00069 -0.00594 -0.00245
F33 0.00521 -0.00751 -0.00470
F34 0.05159 -0.01503 0.15640
F35 0.00274 0.00119 0.00010
F36 -0.00539 0.00128 -0.02232
F37 -0.00102 0.00135 -0.00078
F38 0.00029 -0.00047 -0.00078
Ge1 -0.00064 -0.00276 -0.00492
Ge2 0.00417 -0.00161 -0.00679
Ge3 0.00001 -0.00130 0.01668
Ge4 0.00915 0.00105 -0.00663
Ge5 0.00009 0.00143 0.01016
Ge6 -0.00540 0.00112 -0.00234
La1 -0.00021 0.00242 0.01573
La2 -0.00210 0.00258 -0.00977
Yb1 -0.03764 0.02865 -0.06327
Yb2 -0.00363 0.00020 0.00798
Yb3 0.00285 0.00204 -0.00511
Yb4 0.00420 -0.00310 -0.05440

F35 moved by 0.01500 -0.00001 0.00002
F1 0.02465 0.00003 -0.03119
F2 -0.00416 -0.00641 -0.01069
F3 0.02227 0.02430 0.00495
F4 0.00380 0.00408 -0.00557
F5 -0.00142 -0.00515 0.00225
F6 0.00152 -0.00079 0.00084
F7 0.01308 0.00348 0.00194
F8 0.00009 0.00095 -0.00079
F9 0.00308 -0.00189 0.00915
F10 -0.00134 0.00114 -0.00092
F11 -0.00215 -0.00015 0.00258
F12 0.01513 -0.00444 0.01847
F13 0.00028 -0.00467 -0.00113
F14 0.00144 -0.00250 0.00090
F15 0.00704 -0.00563 0.00650
F16 0.00745 -0.00153 -0.00048
F17 0.00603 0.00132 0.00121
F18 -0.00168 0.00866 0.00009
F19 0.00431 -0.00001 -0.00371
F20 0.00177 -0.00571 0.00629
F21 0.00593 -0.00773 -0.00222
F22 0.00603 0.00610 -0.00361
F23 0.00289 -0.00308 -0.00525
F24 0.01584 -0.03362 0.00021
F25 -0.00508 0.00156 0.00191
F26 -0.00793 0.00142 -0.00044
F27 -0.00278 -0.00221 0.00163
F28 0.00156 0.00219 0.00068
F29 0.00320 0.00154 0.00167
F30 0.00706 0.00464 0.00816
F31 -0.00065 0.00272 -0.00797
F32 -0.00087 -0.00644 -0.00027
F33 0.00002 -0.00026 -0.00013
F34 0.00068 -0.00116 0.00348
F35 -0.36414 0.04139 -0.00051
F36 -0.00117 0.00010 -0.00853
F37 -0.00104 0.00290 0.00215
F38 -0.00057 -0.00042 0.00299
Ge1 0.24777 -0.02256 0.01369
Ge2 0.00131 0.00054 0.00311
Ge3 -0.00376 -0.00027 0.00094
Ge4 -0.00056 -0.00008 -0.00325
Ge5 0.00129 0.00235 -0.00741
Ge6 0.00259 -0.00134 0.00089
La1 0.00005 0.00216 0.00129
La2 0.01131 -0.00415 -0.00511
Yb1 -0.00295 0.00421 0.00177
Yb2 -0.00391 0.00235 0.01112
Yb3 -0.00570 -0.00196 -0.00691
Yb4 -0.00763 0.00394 -0.00481

F35 moved by -0.01500 0.00001 -0.00002
F1 -0.02201 -0.00624 0.03856
F2 0.00478 0.00362 0.01119
F3 -0.02445 -0.03104 -0.00685
F4 -0.00763 -0.00212 0.00877
F5 0.00132 0.01404 0.00181
F6 0.00196 -0.00074 0.00057
F7 -0.01893 -0.00169 -0.00202
F8 -0.00010 -0.00102 0.00065
F9 0.00346 -0.00183 0.01012
F10 -0.00337 0.00214 0.00032
F11 -0.00382 0.00008 0.00394
F12 -0.01575 0.00577 -0.02971
F13 0.00031 -0.00218 -0.00340
F14 0.00141 -0.00263 0.00273
F15 -0.00886 0.00756 0.00027
F16 -0.00452 -0.00027 -0.00136
F17 -0.00059 0.00129 -0.00027
F18 -0.00148 0.00614 0.00218
F19 0.00661 -0.00042 -0.00401
F20 0.00013 -0.00591 0.00184
F21 -0.00630 0.00488 0.00244
F22 -0.00768 -0.01971 -0.00006
F23 -0.00212 0.00107 -0.00228
F24 -0.01594 0.04013 0.00625
F25 0.00271 0.00096 0.00026
F26 0.00361 -0.00146 -0.00134
F27 -0.00447 -0.00049 0.00120
F28 0.00028 0.00277 0.00389
F29 0.00161 -0.00038 0.00008
F30 -0.00425 0.00478 -0.01677
F31 -0.00016 0.00152 -0.00498
F32 0.00031 -0.00504 0.00064
F33 0.00353 0.00070 -0.00193
F34 -0.00003 0.00025 -0.00032
F35 0.34867 -0.03829 -0.00249
F36 -0.00102 0.00092 -0.00576
F37 -0.00111 0.00106 -0.00032
F38 0.00008 -0.00068 0.00174
Ge1 -0.22004 0.01972 -0.01471
Ge2 -0.00075 -0.00223 -0.00553
Ge3 -0.00578 0.00112 -0.00360
Ge4 -0.00019 0.00510 -0.00134
Ge5 0.00007 -0.00042 0.01196
Ge6 -0.00225 0.00006 -0.00289
La1 0.00443 -0.00036 0.00325
La2 -0.01486 0.00519 0.00585
Yb1 0.00161 0.00147 0.00150
Yb2 -0.00491 -0.00279 -0.01141
Yb3 0.00823 -0.00054 0.00320
Yb4 0.00827 -0.00385 -0.00191

F35 moved by 0.00271 0.01475 0.00001
F1 0.00807 -0.00829 -0.00451
F2 -0.00189 0.00067 0.00865
F3 0.02184 0.01282 0.00404
F4 -0.00197 0.00043 0.00190
F5 -0.00286 0.01232 0.00258
F6 0.00171 -0.00063 0.00086
F7 -0.00345 -0.00151 -0.00022
F8 -0.00011 -0.00092 0.00014
F9 0.00329 -0.00172 0.00972
F10 -0.00291 0.00184 -0.00010
F11 -0.00300 0.00014 0.00344
F12 -0.00388 -0.00294 -0.00882
F13 0.00021 -0.00358 -0.00239
F14 0.00121 -0.00267 0.00151
F15 -0.00037 0.00139 0.00339
F16 0.00071 0.00054 -0.00087
F17 0.00313 0.00117 0.00057
F18 -0.00155 0.00769 0.00103
F19 0.00550 0.00008 -0.00387
F20 0.00127 -0.00470 0.00441
F21 0.00040 -0.00092 0.00026
F22 0.00595 -0.00106 -0.00357
F23 0.00033 -0.00152 -0.00328
F24 -0.02227 0.02818 0.00643
F25 -0.00162 0.00088 0.00102
F26 -0.00176 0.00206 -0.00098
F27 -0.00360 -0.00117 0.00126
F28 0.00100 0.00241 0.00183
F29 0.00258 0.00032 0.00117
F30 0.00251 0.00349 -0.00284
F31 -0.00042 0.00350 -0.00674
F32 -0.00038 -0.00560 0.00051
F33 0.00168 0.00017 -0.00112
F34 0.00026 0.00061 0.00116
F35 -0.02006 -0.05750 -0.00883
F36 -0.00091 0.00125 -0.00685
F37 -0.00105 0.00189 0.00106
F38 -0.00023 -0.00067 0.00233
Ge1 0.02614 0.02169 -0.00050
Ge2 0.00030 -0.00182 -0.00309
Ge3 -0.00497 -0.00079 -0.00184
Ge4 -0.00179 -0.00707 -0.00381
Ge5 0.00094 0.00216 0.00146
Ge6 0.00024 0.00006 0.00013
La1 0.00233 0.00004 0.00180
La2 -0.00614 0.00701 0.00139
Yb1 -0.00047 0.00181 0.00148
Yb2 -0.00416 0.00148 0.00127
Yb3 0.00170 -0.00047 -0.00121
Yb4 -0.00140 -0.01255 -0.00143

F35 moved by -0.00271 -0.01475 -0.00001
F1 -0.00590 0.00183 0.01279
F2 0.00230 -0.00342 -0.00796
F3 -0.02369 -0.01982 -0.00594
F4 -0.00177 0.00162 0.00112
F5 0.00253 -0.00330 0.00152
F6 0.00177 -0.00091 0.00054
F7 -0.00214 0.00339 0.00019
F8 0.00009 0.00084 -0.00027
F9 0.00324 -0.00201 0.00953
F10 -0.00183 0.00143 -0.00050
F11 -0.00296 -0.00022 0.00309
F12 0.00311 0.00444 -0.00290
F13 0.00037 -0.00328 -0.00214
F14 0.00163 -0.00245 0.00210
F15 -0.00133 0.00038 0.00348
F16 0.00223 -0.00235 -0.00095
F17 0.00232 0.00145 0.00040
F18 -0.00160 0.00710 0.00124
F19 0.00542 -0.00051 -0.00386
F20 0.00062 -0.00691 0.00373
F21 -0.00065 -0.00212 -0.00013
F22 -0.00770 -0.01234 -0.00011
F23 0.00045 -0.00047 -0.00426
F24 0.02279 -0.02147 0.00002
F25 -0.00079 0.00164 0.00111
F26 -0.00258 -0.00211 -0.00079
F27 -0.00365 -0.00153 0.00157
F28 0.00084 0.00255 0.00275
F29 0.00225 0.00084 0.00059
F30 0.00043 0.00596 -0.00543
F31 -0.00040 0.00076 -0.00621
F32 -0.00017 -0.00589 -0.00016
F33 0.00188 0.00028 -0.00095
F34 0.00041 -0.00154 0.00202
F35 0.03033 0.05876 0.00803
F36 -0.00126 -0.00024 -0.00743
F37 -0.00111 0.00209 0.00079
F38 -0.00026 -0.00043 0.00238
Ge1 -0.02754 -0.02173 -0.00264
Ge2 0.00028 0.00011 0.00062
Ge3 -0.00459 0.00167 -0.00080
Ge4 0.00113 0.01204 -0.00084
Ge5 0.00055 -0.00022 0.00304
Ge6 0.00013 -0.00134 -0.00217
La1 0.00216 0.00176 0.00275
La2 0.00563 -0.00703 -0.00148
Yb1 -0.00089 0.00390 0.00186
Yb2 -0.00473 -0.00196 -0.00156
Yb3 0.00078 -0.00204 -0.00240
Yb4 0.00185 0.01283 -0.00532

F35 moved by 0.00459 -0.00042 0.01427
F1 -0.01448 -0.00452 0.01111
F2 -0.00484 0.00735 0.01365
F3 0.01058 0.00924 -0.00355
F4 0.00010 0.00206 -0.00078
F5 0.00016 0.00015 0.00046
F6 0.00147 -0.00061 0.00218
F7 0.00110 0.00134 -0.00187
F8 -0.00015 -0.00038 0.00074
F9 0.00358 -0.00187 0.01091
F10 -0.00340 0.00194 0.00011
F11 -0.00305 0.00005 0.00383
F12 0.02092 -0.00498 0.01493
F13 0.00058 -0.00479 -0.00146
F14 0.00261 -0.00255 0.00417
F15 0.00109 -0.00046 0.00269
F16 0.00309 -0.00128 -0.00144
F17 0.00348 0.00120 0.00168
F18 -0.00176 0.00671 0.00164
F19 0.00513 -0.00031 -0.00350
F20 0.00121 -0.00562 0.00371
F21 0.00155 -0.00296 -0.00101
F22 -0.00088 -0.00543 -0.00359
F23 0.00031 -0.00027 -0.00365
F24 0.00143 -0.00205 -0.00398
F25 -0.00123 0.00120 0.00366
F26 -0.00378 0.00040 -0.00150
F27 -0.00318 -0.00222 0.00190
F28 0.00074 0.00243 0.00436
F29 0.00304 0.00154 0.00175
F30 0.00769 0.00438 0.00196
F31 -0.00060 0.00263 -0.00800
F32 -0.00040 -0.00488 0.00063
F33 0.00102 -0.00024 0.00005
F34 0.00060 -0.00101 0.00159
F35 -0.10552 0.00608 -0.05882
F36 -0.00142 0.00036 -0.00803
F37 -0.00073 0.00298 0.00208
F38 -0.00045 -0.00055 0.00469
Ge1 0.09238 -0.00969 0.02888
Ge2 0.00062 -0.00285 -0.00438
Ge3 -0.00393 0.00032 -0.00267
Ge4 -0.00034 0.00329 0.00138
Ge5 -0.00154 0.00214 -0.00603
Ge6 0.00152 -0.00002 -0.00348
La1 0.00143 0.00089 -0.00005
La2 -0.00600 0.00139 0.00811
Yb1 -0.00122 0.00292 0.00028
Yb2 -0.00279 -0.00174 -0.00546
Yb3 -0.00357 -0.00148 -0.00927
Yb4 -0.00215 -0.00027 -0.00063

F35 moved by -0.00459 0.00042 -0.01427
F1 0.01687 -0.00181 -0.00279
F2 0.00511 -0.00980 -0.01266
F3 -0.01303 -0.01647 0.00138
F4 -0.00381 0.00000 0.00378
F5 -0.00036 0.00866 0.00367
F6 0.00201 -0.00093 -0.00078
F7 -0.00668 0.00054 0.00182
F8 0.00013 0.00030 -0.00087
F9 0.00295 -0.00185 0.00835
F10 -0.00135 0.00134 -0.00071
F11 -0.00291 -0.00013 0.00269
F12 -0.02087 0.00620 -0.02587
F13 -0.00002 -0.00205 -0.00306
F14 0.00025 -0.00258 -0.00055
F15 -0.00279 0.00223 0.00419
F16 -0.00016 -0.00053 -0.00040
F17 0.00195 0.00141 -0.00072
F18 -0.00139 0.00809 0.00064
F19 0.00579 -0.00013 -0.00422
F20 0.00069 -0.00601 0.00446
F21 -0.00182 -0.00007 0.00111
F22 -0.00064 -0.00782 -0.00016
F23 0.00048 -0.00173 -0.00388
F24 -0.00170 0.00938 0.01050
F25 -0.00118 0.00133 -0.00160
F26 -0.00056 -0.00045 -0.00026
F27 -0.00406 -0.00051 0.00092
F28 0.00110 0.00253 0.00022
F29 0.00180 -0.00035 0.00000
F30 -0.00499 0.00505 -0.01039
F31 -0.00023 0.00164 -0.00498
F32 -0.00015 -0.00662 -0.00028
F33 0.00252 0.00067 -0.00211
F34 0.00007 0.00008 0.00155
F35 0.11249 -0.00537 0.05870
F36 -0.00075 0.00066 -0.00622
F37 -0.00144 0.00098 -0.00024
F38 -0.00005 -0.00054 0.00003
Ge1 -0.09007 0.00966 -0.03324
Ge2 -0.00005 0.00113 0.00193
Ge3 -0.00564 0.00056 0.00000
Ge4 -0.00033 0.00167 -0.00603
Ge5 0.00305 -0.00022 0.01059
Ge6 -0.00114 -0.00126 0.00147
La1 0.00307 0.00091 0.00457
La2 0.00547 -0.00134 -0.00829
Yb1 -0.00013 0.00278 0.00307
Yb2 -0.00613 0.00127 0.00516
Yb3 0.00597 -0.00105 0.00555
Yb4 0.00263 0.00053 -0.00605

F36 moved by 0.01500 -0.00001 0.00002
F1 0.00076 -0.00246 0.00238
F2 0.00048 -0.00118 0.00085
F3 -0.00226 -0.00434 -0.00129
F4 -0.00223 0.00066 0.00244
F5 0.00126 0.00515 0.00160
F6 0.00217 -0.00089 0.00166
F7 -0.00315 0.00080 0.00000
F8 -0.00017 -0.00010 0.00030
F9 0.00293 -0.00233 0.01356
F10 -0.00260 0.00169 0.00036
F11 -0.00256 0.00082 -0.01329
F12 -0.00028 0.00082 -0.00504
F13 0.00182 -0.00332 -0.00274
F14 0.00170 -0.00252 0.00286
F15 0.01015 -0.01312 0.01823
F16 0.00401 -0.00044 -0.00019
F17 0.00247 0.00126 0.00007
F18 -0.00334 0.01562 0.00791
F19 0.04296 -0.00386 0.01502
F20 0.00234 -0.00599 0.00251
F21 0.00139 -0.00260 0.00240
F22 -0.00030 -0.00757 -0.00215
F23 0.00177 0.00264 -0.00669
F24 -0.00085 0.00663 0.00385
F25 -0.00023 0.00120 0.00092
F26 0.00114 -0.00118 -0.00705
F27 -0.00348 -0.00134 0.00206
F28 0.00079 0.00261 0.00265
F29 0.00244 0.00045 0.00137
F30 0.00205 0.00436 -0.00547
F31 0.00019 0.00216 -0.00661
F32 -0.00568 -0.01513 0.00588
F33 0.00182 0.00027 -0.00071
F34 -0.00059 0.00057 0.00663
F35 0.00463 0.00056 -0.00077
F36 -0.09206 0.01933 -0.09646
F37 -0.00038 0.00117 0.00084
F38 -0.00003 -0.00066 0.00277
Ge1 0.00141 -0.00169 -0.00050
Ge2 0.00083 -0.00061 -0.00181
Ge3 0.04583 -0.00354 0.05862
Ge4 -0.00597 0.00265 -0.00016
Ge5 -0.00189 0.00224 0.00351
Ge6 0.00028 -0.00083 -0.00180
La1 -0.01327 0.00212 0.00509
La2 -0.00362 0.00305 -0.00171
Yb1 -0.00175 0.00280 -0.00298
Yb2 -0.00018 -0.00289 0.00196
Yb3 0.00088 -0.00108 -0.00398
Yb4 0.00836 -0.00198 -0.00690

F36 moved by -0.01500 0.00001 -0.00002
F1 0.00151 -0.00389 0.00579
F2 -0.00004 -0.00153 -0.00024
F3 -0.00022 -0.00298 -0.00078
F4 -0.00149 0.00139 0.00059
F5 -0.00147 0.00366 0.00250
F6 0.00131 -0.00065 -0.00028
F7 -0.00243 0.00107 -0.00003
F8 0.00015 0.00002 -0.00043
F9 0.00364 -0.00139 0.00572
F10 -0.00214 0.00158 -0.00096
F11 -0.00356 -0.00091 0.01966
F12 -0.00037 0.00062 -0.00656
F13 -0.00125 -0.00357 -0.00179
F14 0.00116 -0.00260 0.00077
F15 -0.01173 0.01461 -0.01091
F16 -0.00104 -0.00136 -0.00161
F17 0.00297 0.00135 0.00089
F18 0.00027 -0.00079 -0.00561
F19 -0.03333 0.00351 -0.02346
F20 -0.00043 -0.00563 0.00567
F21 -0.00157 -0.00051 -0.00226
F22 -0.00125 -0.00571 -0.00159
F23 -0.00098 -0.00454 -0.00089
F24 0.00073 0.00044 0.00267
F25 -0.00217 0.00131 0.00121
F26 -0.00551 0.00117 0.00537
F27 -0.00376 -0.00137 0.00078
F28 0.00105 0.00235 0.00192
F29 0.00239 0.00072 0.00038
F30 0.00089 0.00508 -0.00279
F31 -0.00100 0.00210 -0.00635
F32 0.00521 0.00351 -0.00542
F33 0.00172 0.00018 -0.00135
F34 0.00128 -0.00152 -0.00332
F35 0.00478 0.00018 -0.00012
F36 0.09038 -0.01818 0.08460
F37 -0.00176 0.00283 0.00101
F38 -0.00046 -0.00044 0.00195
Ge1 -0.00092 0.00189 -0.00248
Ge2 -0.00025 -0.00111 -0.00066
Ge3 -0.05480 0.00460 -0.06320
Ge4 0.00523 0.00232 -0.00450
Ge5 0.00335 -0.00028 0.00098
Ge6 0.00009 -0.00045 -0.00022
La1 0.01777 -0.00038 -0.00045
La2 0.00274 -0.00285 0.00174
Yb1 0.00038 0.00290 0.00630
Yb2 -0.00865 0.00242 -0.00217
Yb3 0.00156 -0.00144 0.00030
Yb4 -0.00794 0.00226 -0.00038

F36 moved by 0.00271 0.01475 0.00001
F1 0.00153 -0.00060 0.00334
F2 0.00009 -0.00139 0.00013
F3 -0.00115 -0.00266 -0.00220
F4 -0.00169 0.00120 0.00126
F5 -0.00027 0.00373 0.00176
F6 0.00195 -0.00097 0.00044
F7 -0.00216 0.00181 -0.00006
F8 -0.00010 0.00035 0.00022
F9 0.00271 -0.00365 0.00949
F10 -0.00246 0.00147 -0.00009
F11 -0.00286 -0.00561 -0.00040
F12 -0.00016 0.00133 -0.00520
F13 0.00021 -0.00363 -0.00205
F14 0.00165 -0.00134 0.00137
F15 -0.01042 0.00499 -0.00552
F16 0.00202 -0.00125 -0.00059
F17 0.00229 0.00226 0.00051
F18 0.00338 0.01953 0.01680
F19 0.01215 -0.00670 -0.00067
F20 0.00125 -0.00617 0.00424
F21 0.00026 -0.00199 0.00000
F22 -0.00075 -0.00635 -0.00179
F23 0.00335 0.00255 -0.00594
F24 0.00077 0.01009 0.00762
F25 -0.00120 0.00261 0.00116
F26 -0.00298 -0.00142 -0.00043
F27 -0.00365 -0.00143 0.00142
F28 0.00120 0.00273 0.00157
F29 0.00244 0.00065 0.00088
F30 0.00132 0.00513 -0.00399
F31 -0.00040 0.00197 -0.00640
F32 -0.00540 0.01623 -0.02020
F33 0.00179 0.00028 -0.00104
F34 0.00054 -0.00046 0.00149
F35 0.00427 0.00123 -0.00050
F36 0.00052 -0.05385 0.00732
F37 -0.00142 0.00259 0.00098
F38 -0.00033 -0.00032 0.00247
Ge1 -0.00075 -0.00666 -0.00066
Ge2 0.00069 -0.00059 -0.00137
Ge3 -0.00123 0.02611 -0.00803
Ge4 -0.00067 0.00367 -0.00244
Ge5 0.00177 -0.00101 0.00194
Ge6 0.00011 -0.00117 -0.00069
La1 -0.00246 0.00385 0.00398
La2 0.00046 -0.00162 0.00117
Yb1 -0.00089 0.00346 0.00151
Yb2 -0.00698 -0.01361 0.00083
Yb3 0.00113 -0.00184 -0.00173
Yb4 0.00059 0.00647 -0.00188

F36 moved by -0.00271 -0.01475 -0.00001
F1 0.00073 -0.00581 0.00485
F2 0.00035 -0.00131 0.00049
F3 -0.00133 -0.00467 0.00014
F4 -0.00204 0.00085 0.00175
F5 0.00006 0.00508 0.00234
F6 0.00153 -0.00056 0.00098
F7 -0.00338 0.00006 0.00004
F8 0.00009 -0.00042 -0.00035
F9 0.00383 -0.00008 0.00980
F10 -0.00228 0.00181 -0.00051
F11 -0.00320 0.00549 0.00711
F12 -0.00048 0.00011 -0.00637
F13 0.00036 -0.00321 -0.00247
F14 0.00120 -0.00379 0.00223
F15 0.00887 -0.00320 0.01250
F16 0.00094 -0.00056 -0.00124
F17 0.00319 0.00036 0.00045
F18 -0.00665 -0.00490 -0.01494
F19 -0.00103 0.00631 -0.00694
F20 0.00065 -0.00546 0.00390
F21 -0.00053 -0.00105 0.00012
F22 -0.00080 -0.00693 -0.00196
F23 -0.00247 -0.00449 -0.00165
F24 -0.00085 -0.00287 -0.00095
F25 -0.00124 -0.00008 0.00097
F26 -0.00135 0.00137 -0.00137
F27 -0.00360 -0.00128 0.00141
F28 0.00065 0.00222 0.00300
F29 0.00239 0.00053 0.00087
F30 0.00162 0.00431 -0.00427
F31 -0.00042 0.00229 -0.00656
F32 0.00460 -0.02724 0.01996
F33 0.00177 0.00016 -0.00101
F34 0.00013 -0.00047 0.00168
F35 0.00511 -0.00048 -0.00038
F36 -0.00319 0.05474 -0.02227
F37 -0.00074 0.00137 0.00087
F38 -0.00017 -0.00078 0.00225
Ge1 0.00122 0.00684 -0.00237
Ge2 -0.00010 -0.00114 -0.00112
Ge3 -0.00774 -0.02557 0.00699
Ge4 -0.00001 0.00130 -0.00220
Ge5 -0.00029 0.00294 0.00255
Ge6 0.00027 -0.00010 -0.00134
La1 0.00693 -0.00199 0.00059
La2 -0.00132 0.00180 -0.00115
Yb1 -0.00045 0.00224 0.00185
Yb2 -0.00191 0.01316 -0.00106
Yb3 0.00133 -0.00068 -0.00190
Yb4 -0.00019 -0.00623 -0.00533

F36 moved by 0.00459 -0.00042 0.01427
F1 0.00105 -0.00332 -0.00382
F2 0.00182 0.00062 0.00495
F3 -0.00367 -0.01063 0.00016
F4 -0.00291 -0.00008 0.00498
F5 0.00039 0.00404 0.00118
F6 0.00064 -0.00062 0.00510
F7 -0.00195 0.00071 -0.00033
F8 -0.00037 0.00004 0.00162
F9 0.00766 -0.00280 0.01944
F10 -0.00180 0.00150 0.00217
F11 -0.02675 -0.00210 0.03134
F12 0.00015 0.00058 -0.00169
F13 0.00115 -0.00166 -0.00400
F14 0.00307 -0.00271 0.00601
F15 0.01912 -0.01936 0.01714
F16 0.00889 0.00066 0.00001
F17 0.00055 0.00172 -0.00065
F18 0.00431 0.03161 0.01625
F19 0.04249 -0.00328 0.00497
F20 0.00043 -0.00527 -0.00375
F21 0.00653 -0.00712 0.00889
F22 -0.00095 -0.00579 -0.00157
F23 -0.00037 -0.00049 -0.00865
F24 0.00038 0.01613 0.00524
F25 0.00144 0.00051 -0.00023
F26 -0.01573 0.00342 0.00334
F27 -0.00302 -0.00103 0.00398
F28 -0.00018 0.00088 0.00648
F29 0.00210 0.00001 0.00303
F30 0.00236 0.00438 -0.00947
F31 -0.00028 0.00075 -0.00232
F32 0.00030 -0.03832 0.01383
F33 0.00117 0.00043 0.00036
F34 -0.00223 0.00228 0.01961
F35 0.00337 0.00092 -0.00102
F36 -0.11143 0.03710 -0.31549
F37 -0.00039 -0.00005 0.00036
F38 -0.00037 -0.00051 0.00414
Ge1 0.00137 -0.00187 0.00145
Ge2 0.00014 -0.00161 -0.00891
Ge3 0.06104 -0.01266 0.17899
Ge4 0.00191 0.00036 0.00015
Ge5 -0.00157 0.00145 0.00738
Ge6 0.00124 -0.00116 -0.00734
La1 0.00009 0.00606 0.01072
La2 -0.00610 0.00653 -0.00320
Yb1 -0.00467 0.00308 -0.01609
Yb2 0.00269 -0.00128 0.00686
Yb3 -0.00005 -0.00078 -0.01091
Yb4 0.00696 -0.00129 0.00932

F36 moved by -0.00459 0.00042 -0.01427
F1 0.00123 -0.00302 0.01189
F2 -0.00137 -0.00331 -0.00431
F3 0.00109 0.00314 -0.00221
F4 -0.00083 0.00211 -0.00194
F5 -0.00057 0.00478 0.00288
F6 0.00282 -0.00091 -0.00360
F7 -0.00362 0.00114 0.00027
F8 0.00035 -0.00013 -0.00173
F9 -0.00107 -0.00093 -0.00004
F10 -0.00291 0.00177 -0.00274
F11 0.02141 0.00204 -0.02534
F12 -0.00080 0.00085 -0.00989
F13 -0.00059 -0.00517 -0.00052
F14 -0.00020 -0.00243 -0.00234
F15 -0.02041 0.02072 -0.00982
F16 -0.00575 -0.00240 -0.00181
F17 0.00490 0.00090 0.00163
F18 -0.00757 -0.01731 -0.01423
F19 -0.03219 0.00286 -0.01263
F20 0.00147 -0.00634 0.01181
F21 -0.00637 0.00367 -0.00857
F22 -0.00058 -0.00750 -0.00219
F23 0.00111 -0.00162 0.00113
F24 -0.00052 -0.00884 0.00123
F25 -0.00385 0.00201 0.00237
F26 0.01125 -0.00338 -0.00520
F27 -0.00421 -0.00166 -0.00112
F28 0.00202 0.00406 -0.00183
F29 0.00272 0.00113 -0.00124
F30 0.00057 0.00507 0.00115
F31 -0.00052 0.00351 -0.01063
F32 -0.00089 0.02740 -0.01354
F33 0.00237 0.00002 -0.00239
F34 0.00297 -0.00328 -0.01571
F35 0.00602 -0.00019 0.00011
F36 0.11718 -0.03817 0.32017
F37 -0.00176 0.00400 0.00150
F38 -0.00013 -0.00058 0.00063
Ge1 -0.00086 0.00212 -0.00428
Ge2 0.00041 -0.00011 0.00640
Ge3 -0.07951 0.01580 -0.20444
Ge4 -0.00277 0.00460 -0.00467
Ge5 0.00306 0.00047 -0.00291
Ge6 -0.00086 -0.00013 0.00526
La1 0.00453 -0.00424 -0.00629
La2 0.00516 -0.00623 0.00333
Yb1 0.00325 0.00261 0.01910
Yb2 -0.01161 0.00092 -0.00714
Yb3 0.00249 -0.00173 0.00711
Yb4 -0.00609 0.00194 -0.01261

F37 moved by 0.01500 -0.00001 0.00002
F1 0.00238 -0.00348 0.00474
F2 0.00032 -0.00129 0.00062
F3 -0.00110 -0.00346 -0.00097
F4 -0.00125 0.00116 0.00094
F5 -0.00017 0.00493 0.00194
F6 -0.00053 0.00053 0.00482
F7 -0.00253 0.00079 -0.00009
F8 -0.00011 -0.00064 0.00034
F9 0.00372 -0.00322 0.00915
F10 -0.00197 0.00156 -0.00047
F11 0.00166 -0.00018 0.00355
F12 -0.00044 0.00069 -0.00602
F13 -0.00210 0.00457 -0.00238
F14 0.00369 -0.00232 0.00105
F15 -0.00077 0.00105 0.00305
F16 0.00173 -0.00084 -0.00122
F17 0.01572 -0.01586 -0.00155
F18 0.00008 0.00767 0.00110
F19 0.00285 -0.00188 -0.00349
F20 -0.00057 -0.00583 0.00089
F21 -0.00009 -0.00140 -0.00007
F22 -0.00089 -0.00701 -0.00207
F23 0.00661 -0.00349 -0.00498
F24 0.00023 0.00323 0.00327
F25 0.01818 0.01994 0.00813
F26 -0.00260 0.00005 -0.00088
F27 -0.00371 -0.00195 0.00089
F28 0.00631 0.00158 0.00668
F29 0.00248 0.00150 0.00046
F30 -0.00438 0.00412 -0.00411
F31 -0.00039 0.00215 -0.00649
F32 0.00886 -0.01033 0.00112
F33 -0.00045 -0.00034 -0.00016
F34 0.00017 -0.00041 0.00157
F35 0.00472 0.00039 -0.00008
F36 -0.00039 0.00003 -0.00664
F37 -0.07923 -0.02066 0.00732
F38 -0.00520 0.00871 -0.00355
Ge1 -0.00079 0.00044 -0.00207
Ge2 0.00002 -0.00073 -0.00164
Ge3 -0.00890 0.00634 -0.00147
Ge4 0.00039 0.00194 -0.00071
Ge5 0.02982 -0.01766 -0.00437
Ge6 0.00050 0.00034 -0.00417
La1 0.02853 0.02671 -0.00387
La2 -0.00012 -0.00029 -0.00009
Yb1 0.00085 0.00289 0.00180
Yb2 -0.02172 0.00160 -0.00021
Yb3 0.00097 -0.00179 0.00349
Yb4 -0.00038 0.00008 -0.00317

F37 moved by -0.01500 0.00001 -0.00002
F1 -0.00013 -0.00287 0.00345
F2 0.00010 -0.00142 -0.00002
F3 -0.00138 -0.00387 -0.00110
F4 -0.00248 0.00090 0.00207
F5 -0.00005 0.00387 0.00216
F6 0.00403 -0.00209 -0.00348
F7 -0.00302 0.00108 0.00006
F8 0.00010 0.00057 -0.00047
F9 0.00281 -0.00052 0.01009
F10 -0.00277 0.00171 -0.00014
F11 -0.00763 0.00009 0.00296
F12 -0.00020 0.00075 -0.00557
F13 0.00268 -0.01162 -0.00214
F14 -0.00086 -0.00277 0.00253
F15 -0.00092 0.00070 0.00382
F16 0.00123 -0.00097 -0.00061
F17 -0.01043 0.01892 0.00257
F18 -0.00322 0.00713 0.00117
F19 0.00808 0.00142 -0.00422
F20 0.00249 -0.00577 0.00729
F21 -0.00017 -0.00165 0.00018
F22 -0.00066 -0.00626 -0.00168
F23 -0.00592 0.00153 -0.00250
F24 -0.00032 0.00387 0.00329
F25 -0.02029 -0.01691 -0.00578
F26 -0.00176 -0.00010 -0.00088
F27 -0.00354 -0.00074 0.00193
F28 -0.00462 0.00338 -0.00224
F29 0.00234 -0.00035 0.00130
F30 0.00735 0.00513 -0.00445
F31 -0.00043 0.00211 -0.00648
F32 -0.00909 -0.00130 -0.00071
F33 0.00404 0.00079 -0.00187
F34 0.00050 -0.00053 0.00158
F35 0.00466 0.00035 -0.00081
F36 -0.00178 0.00098 -0.00761
F37 0.07709 0.02669 -0.00551
F38 0.00455 -0.01000 0.00842
Ge1 0.00126 -0.00026 -0.00095
Ge2 0.00055 -0.00099 -0.00079
Ge3 -0.00062 -0.00540 -0.00117
Ge4 -0.00106 0.00303 -0.00394
Ge5 -0.02810 0.01852 0.00852
Ge6 -0.00019 -0.00164 0.00220
La1 -0.02447 -0.02610 0.00859
La2 -0.00074 0.00050 0.00018
Yb1 -0.00222 0.00284 0.00153
Yb2 0.01280 -0.00213 -0.00002
Yb3 0.00151 -0.00078 -0.00722
Yb4 0.00084 0.00020 -0.00353

F37 moved by 0.00271 0.01475 0.00001
F1 0.00220 -0.00400 0.00599
F2 0.00076 -0.00080 0.00122
F3 -0.00104 -0.00268 -0.00081
F4 -0.00119 0.00088 0.00134
F5 0.00036 0.00701 0.00160
F6 -0.00031 0.00488 0.01143
F7 -0.00340 0.00047 0.00031
F8 -0.00055 -0.00094 -0.00162
F9 0.00193 -0.00035 0.01121
F10 -0.00317 0.00239 -0.00006
F11 0.00470 0.00207 0.00495
F12 -0.00054 0.00046 -0.00593
F13 -0.00117 0.01877 -0.00127
F14 0.00355 -0.00402 0.00076
F15 -0.00176 0.00319 0.00363
F16 0.00246 -0.00065 -0.00184
F17 -0.02314 0.01308 0.00256
F18 -0.00194 0.01376 0.00109
F19 -0.00269 0.00731 -0.00532
F20 -0.00076 -0.00515 -0.00617
F21 -0.00052 -0.00029 0.00078
F22 -0.00103 -0.00877 -0.00262
F23 0.00824 -0.01132 -0.00566
F24 0.00007 0.00205 0.00296
F25 0.02774 0.01696 0.00858
F26 -0.00299 0.00032 -0.00164
F27 -0.00385 -0.00343 0.00174
F28 0.00493 -0.00203 0.00606
F29 0.00347 0.00396 -0.00100
F30 -0.00238 0.01386 0.02305
F31 -0.00043 0.00234 -0.00682
F32 -0.00288 -0.01011 -0.00013
F33 0.00075 -0.00265 -0.00008
F34 0.00036 -0.00046 0.00222
F35 0.00560 0.00011 0.00035
F36 -0.00177 0.00119 -0.00884
F37 -0.03775 -0.29861 -0.04230
F38 0.00771 0.03258 -0.02724
Ge1 -0.00045 0.00167 -0.00312
Ge2 0.00103 -0.00308 -0.00124
Ge3 0.00076 -0.00571 -0.00073
Ge4 0.00031 0.00079 0.00434
Ge5 0.00816 0.17319 0.04035
Ge6 -0.00003 0.00302 -0.00338
La1 0.02026 0.02582 -0.00281
La2 0.00000 -0.00220 -0.00614
Yb1 0.00142 -0.00102 -0.00451
Yb2 -0.00987 0.01260 0.00063
Yb3 -0.00177 0.00514 0.00641
Yb4 0.00064 -0.00162 -0.00233

F37 moved by -0.00271 -0.01475 -0.00001
F1 0.00007 -0.00237 0.00220
F2 -0.00033 -0.00193 -0.00064
F3 -0.00144 -0.00465 -0.00126
F4 -0.00254 0.00117 0.00168
F5 -0.00058 0.00178 0.00251
F6 0.00385 -0.00652 -0.01032
F7 -0.00215 0.00141 -0.00034
F8 0.00054 0.00083 0.00150
F9 0.00461 -0.00336 0.00802
F10 -0.00157 0.00088 -0.00055
F11 -0.01088 -0.00217 0.00152
F12 -0.00010 0.00098 -0.00565
F13 0.00175 -0.02596 -0.00324
F14 -0.00073 -0.00113 0.00286
F15 0.00007 -0.00144 0.00325
F16 0.00048 -0.00116 0.00002
F17 0.02828 -0.01049 -0.00158
F18 -0.00120 0.00099 0.00117
F19 0.01384 -0.00794 -0.00233
F20 0.00272 -0.00644 0.01450
F21 0.00027 -0.00276 -0.00067
F22 -0.00052 -0.00448 -0.00112
F23 -0.00758 0.00954 -0.00184
F24 -0.00016 0.00506 0.00360
F25 -0.02946 -0.01415 -0.00619
F26 -0.00136 -0.00037 -0.00013
F27 -0.00339 0.00075 0.00110
F28 -0.00306 0.00708 -0.00153
F29 0.00137 -0.00282 0.00273
F30 0.00524 -0.00463 -0.03115
F31 -0.00039 0.00192 -0.00614
F32 0.00220 -0.00125 0.00048
F33 0.00287 0.00309 -0.00185
F34 0.00030 -0.00046 0.00095
F35 0.00378 0.00063 -0.00124
F36 -0.00039 -0.00016 -0.00540
F37 0.03746 0.28422 0.03816
F38 -0.00802 -0.03277 0.03096
Ge1 0.00093 -0.00148 0.00012
Ge2 -0.00043 0.00141 -0.00122
Ge3 -0.01032 0.00644 -0.00190
Ge4 -0.00099 0.00417 -0.00905
Ge5 -0.00688 -0.15090 -0.02992
Ge6 0.00033 -0.00432 0.00132
La1 -0.01784 -0.02669 0.00791
La2 -0.00086 0.00243 0.00623
Yb1 -0.00284 0.00668 0.00796
Yb2 0.00099 -0.01306 -0.00082
Yb3 0.00424 -0.00753 -0.01017
Yb4 -0.00015 0.00189 -0.00454

F37 moved by 0.00459 -0.00042 0.01427
F1 0.00163 -0.00328 0.00404
F2 0.00097 -0.00096 0.00205
F3 -0.00117 -0.00347 -0.00053
F4 -0.00310 0.00024 0.00375
F5 -0.00001 0.00456 0.00269
F6 0.00214 0.00144 0.00120
F7 -0.00375 0.00089 0.00064
F8 0.00027 -0.00140 0.00014
F9 0.00222 -0.00116 0.00821
F10 -0.00224 0.00169 -0.00009
F11 -0.00251 -0.00008 0.00263
F12 -0.00015 0.00039 -0.00360
F13 -0.00030 0.00021 -0.00414
F14 0.00056 -0.00296 0.00032
F15 -0.00167 0.00204 0.00387
F16 0.00086 -0.00098 -0.00020
F17 0.00519 -0.00300 -0.00548
F18 -0.00101 0.00791 0.00046
F19 0.00559 -0.00171 -0.00484
F20 -0.00019 -0.00830 0.00669
F21 -0.00060 -0.00092 0.00151
F22 -0.00070 -0.00704 -0.00081
F23 0.00057 -0.00197 -0.00511
F24 0.00008 0.00329 0.00365
F25 0.01197 0.01209 -0.00013
F26 -0.00167 -0.00023 -0.00036
F27 -0.00408 -0.00084 0.00212
F28 0.00574 0.00241 0.00328
F29 0.00219 0.00016 0.00182
F30 -0.00303 0.02420 0.02176
F31 -0.00027 0.00178 -0.00499
F32 0.00299 -0.00756 -0.00110
F33 0.00471 -0.00058 0.00693
F34 0.00030 -0.00016 0.00326
F35 0.00586 0.00030 0.00043
F36 -0.00094 0.00041 -0.00749
F37 -0.01825 -0.03742 -0.06572
F38 -0.00534 -0.01940 0.00702
Ge1 -0.00026 0.00027 -0.00440
Ge2 -0.00030 -0.00021 -0.00306
Ge3 -0.00551 0.00133 0.00265
Ge4 -0.00052 0.00343 -0.00670
Ge5 0.00839 0.03443 0.03964
Ge6 -0.00387 0.00017 -0.00416
La1 0.00189 -0.00153 0.00911
La2 0.00038 -0.00157 -0.00810
Yb1 0.00086 0.00138 -0.00133
Yb2 -0.01006 0.00154 0.00523
Yb3 0.00558 0.00034 -0.00741
Yb4 0.00050 -0.00017 -0.00533

F37 moved by -0.00459 0.00042 -0.01427
F1 0.00063 -0.00308 0.00412
F2 -0.00053 -0.00174 -0.00143
F3 -0.00130 -0.00386 -0.00155
F4 -0.00063 0.00181 -0.00073
F5 -0.00020 0.00424 0.00141
F6 0.00132 -0.00303 0.00020
F7 -0.00181 0.00098 -0.00067
F8 -0.00028 0.00134 -0.00026
F9 0.00432 -0.00258 0.01106
F10 -0.00250 0.00159 -0.00052
F11 -0.00343 0.00000 0.00391
F12 -0.00049 0.00106 -0.00800
F13 0.00086 -0.00708 -0.00040
F14 0.00228 -0.00216 0.00331
F15 -0.00003 -0.00025 0.00298
F16 0.00209 -0.00083 -0.00163
F17 0.00043 0.00549 0.00647
F18 -0.00213 0.00688 0.00181
F19 0.00532 0.00126 -0.00288
F20 0.00206 -0.00339 0.00154
F21 0.00033 -0.00211 -0.00140
F22 -0.00086 -0.00624 -0.00294
F23 0.00024 -0.00003 -0.00243
F24 -0.00017 0.00381 0.00290
F25 -0.01428 -0.00943 0.00219
F26 -0.00268 0.00018 -0.00141
F27 -0.00315 -0.00187 0.00070
F28 -0.00402 0.00254 0.00128
F29 0.00264 0.00100 -0.00006
F30 0.00578 -0.01420 -0.02935
F31 -0.00055 0.00248 -0.00798
F32 -0.00350 -0.00394 0.00144
F33 -0.00124 0.00106 -0.00932
F34 0.00037 -0.00078 -0.00011
F35 0.00354 0.00044 -0.00132
F36 -0.00124 0.00061 -0.00680
F37 0.01592 0.04059 0.06811
F38 0.00493 0.01855 -0.00221
Ge1 0.00073 -0.00008 0.00143
Ge2 0.00087 -0.00151 0.00060
Ge3 -0.00406 -0.00043 -0.00531
Ge4 -0.00015 0.00155 0.00206
Ge5 -0.00709 -0.03280 -0.03590
Ge6 0.00429 -0.00147 0.00216
La1 0.00296 0.00380 -0.00473
La2 -0.00123 0.00174 0.00811
Yb1 -0.00224 0.00436 0.00464
Yb2 0.00113 -0.00203 -0.00548
Yb3 -0.00317 -0.00291 0.00369
Yb4 -0.00003 0.00045 -0.00134

F38 moved by 0.01500 -0.00001 0.00002
F1 0.00217 -0.00307 0.00414
F2 0.00056 -0.00080 0.00129
F3 -0.00120 -0.00341 -0.00137
F4 0.00171 0.00230 -0.00124
F5 -0.00012 0.00455 0.00174
F6 0.00048 0.00015 0.00224
F7 -0.00244 0.00092 -0.00047
F8 0.00563 0.00079 0.00394
F9 0.00372 -0.00199 0.01053
F10 -0.00022 0.00163 -0.00036
F11 -0.00165 -0.00040 0.00325
F12 -0.00145 0.00084 -0.00789
F13 -0.00435 -0.01001 -0.00890
F14 0.01644 -0.00835 0.00239
F15 -0.00062 0.00073 0.00249
F16 0.00180 -0.00097 -0.00124
F17 0.02845 0.00629 -0.01608
F18 -0.00003 0.00747 0.00162
F19 0.00467 0.00010 -0.00364
F20 0.00074 -0.00569 0.00315
F21 0.00016 -0.00139 -0.00073
F22 -0.00073 -0.00696 -0.00215
F23 0.00163 -0.00077 -0.00402
F24 -0.00002 0.00326 0.00298
F25 0.00868 -0.00390 0.02197
F26 -0.00244 0.00000 -0.00101
F27 -0.00367 -0.00465 0.00114
F28 0.00230 0.00255 0.00333
F29 0.00165 0.00602 -0.00571
F30 -0.00019 0.00501 -0.00641
F31 -0.00018 0.00183 -0.00613
F32 -0.00009 -0.00656 0.00048
F33 0.00040 0.00405 0.00325
F34 -0.00004 -0.00022 0.00113
F35 0.00437 0.00044 -0.00055
F36 -0.00087 0.00039 -0.00733
F37 -0.00588 0.01095 -0.00269
F38 -0.07348 -0.00468 0.04155
Ge1 0.00004 -0.00001 0.00036
Ge2 -0.00136 0.00061 -0.00383
Ge3 -0.00654 0.00105 -0.00231
Ge4 -0.00032 0.00270 -0.00123
Ge5 0.03405 0.00357 -0.02030
Ge6 -0.00201 -0.00289 -0.00327
La1 0.00250 0.00086 0.00150
La2 -0.00125 -0.00050 0.00287
Yb1 -0.00086 0.00070 0.00179
Yb2 -0.01951 -0.00055 -0.00461
Yb3 0.00940 -0.00231 -0.00383
Yb4 -0.00001 0.00028 -0.00185

F38 moved by -0.01500 0.00001 -0.00002
F1 0.00008 -0.00330 0.00404
F2 -0.00013 -0.00191 -0.00070
F3 -0.00128 -0.00391 -0.00071
F4 -0.00543 -0.00024 0.00424
F5 -0.00009 0.00426 0.00234
F6 0.00299 -0.00168 -0.00080
F7 -0.00311 0.00095 0.00044
F8 -0.00585 -0.00089 -0.00420
F9 0.00282 -0.00173 0.00875
F10 -0.00453 0.00165 -0.00025
F11 -0.00430 0.00033 0.00328
F12 0.00079 0.00060 -0.00374
F13 0.00503 0.00300 0.00422
F14 -0.01314 0.00301 0.00119
F15 -0.00108 0.00106 0.00437
F16 0.00116 -0.00084 -0.00060
F17 -0.02362 -0.00380 0.01762
F18 -0.00313 0.00736 0.00066
F19 0.00622 -0.00053 -0.00408
F20 0.00116 -0.00593 0.00498
F21 -0.00041 -0.00166 0.00083
F22 -0.00082 -0.00632 -0.00160
F23 -0.00081 -0.00127 -0.00351
F24 -0.00008 0.00383 0.00356
F25 -0.01112 0.00635 -0.01942
F26 -0.00193 -0.00005 -0.00076
F27 -0.00358 0.00190 0.00169
F28 -0.00043 0.00239 0.00127
F29 0.00313 -0.00480 0.00742
F30 0.00314 0.00444 -0.00190
F31 -0.00064 0.00244 -0.00685
F32 -0.00048 -0.00494 -0.00012
F33 0.00322 -0.00362 -0.00529
F34 0.00070 -0.00071 0.00203
F35 0.00502 0.00030 -0.00035
F36 -0.00130 0.00063 -0.00694
F37 0.00388 -0.00671 0.00439
F38 0.07257 0.00378 -0.03629
Ge1 0.00044 0.00020 -0.00332
Ge2 0.00193 -0.00234 0.00139
Ge3 -0.00300 -0.00020 -0.00037
Ge4 -0.00035 0.00227 -0.00337
Ge5 -0.03206 -0.00145 0.02424
Ge6 0.00232 0.00165 0.00127
La1 0.00192 0.00096 0.00300
La2 0.00039 0.00068 -0.00279
Yb1 -0.00050 0.00497 0.00151
Yb2 0.01068 0.00015 0.00428
Yb3 -0.00687 -0.00030 -0.00021
Yb4 0.00047 0.00000 -0.00481

F38 moved by 0.00271 0.01475 0.00001
F1 0.00113 -0.00328 0.00358
F2 -0.00016 -0.00233 -0.00049
F3 -0.00132 -0.00402 -0.00122
F4 -0.00379 -0.00010 0.00296
F5 -0.00007 0.00461 0.00231
F6 0.00204 0.00306 0.00057
F7 -0.00283 0.00083 -0.00003
F8 0.00062 -0.00231 0.00042
F9 0.00347 -0.00110 0.00996
F10 -0.00305 0.00140 -0.00037
F11 -0.00338 0.00059 0.00358
F12 -0.00019 0.00035 -0.00524
F13 -0.00395 0.00745 0.01802
F14 -0.00119 -0.00420 0.00197
F15 -0.00109 0.00070 0.00386
F16 0.00153 -0.00071 -0.00099
F17 0.00796 -0.00229 -0.00363
F18 -0.00115 0.00687 0.00145
F19 0.00579 0.00096 -0.00382
F20 0.00105 -0.00526 0.00356
F21 0.00014 -0.00150 -0.00051
F22 -0.00075 -0.00644 -0.00185
F23 0.00048 -0.00039 -0.00389
F24 -0.00004 0.00375 0.00323
F25 -0.00279 -0.00475 0.00007
F26 -0.00222 0.00013 -0.00096
F27 -0.00358 -0.00038 0.00179
F28 0.00139 0.00288 0.00222
F29 0.00585 0.00301 -0.01022
F30 0.00137 0.00297 -0.00573
F31 -0.00049 0.00260 -0.00696
F32 -0.00062 -0.00475 0.00016
F33 0.00844 0.00846 0.00798
F34 0.00019 0.00026 0.00147
F35 0.00477 0.00024 -0.00052
F36 -0.00116 0.00074 -0.00709
F37 0.00720 0.03406 -0.02098
F38 -0.01763 -0.08438 0.05075
Ge1 0.00017 0.00065 -0.00134
Ge2 0.00245 0.00087 0.00014
Ge3 -0.00447 -0.00199 -0.00193
Ge4 -0.00039 0.00137 -0.00179
Ge5 0.01345 0.04113 -0.04514
Ge6 -0.00339 0.00007 -0.00189
La1 -0.00091 -0.01326 0.00122
La2 -0.00026 0.00143 -0.00017
Yb1 -0.00288 -0.00224 0.00339
Yb2 -0.00576 0.00100 0.00028
Yb3 -0.00049 0.01376 0.00497
Yb4 0.00047 -0.00049 -0.00312

F38 moved by -0.00271 -0.01475 -0.00001
F1 0.00111 -0.00308 0.00456
F2 0.00059 -0.00039 0.00109
F3 -0.00116 -0.00331 -0.00086
F4 0.00006 0.00215 0.00005
F5 -0.00014 0.00420 0.00179
F6 0.00145 -0.00451 0.00082
F7 -0.00274 0.00104 0.00000
F8 -0.00061 0.00224 -0.00053
F9 0.00307 -0.00263 0.00931
F10 -0.00170 0.00187 -0.00024
F11 -0.00259 -0.00067 0.00295
F12 -0.00045 0.00109 -0.00636
F13 0.00443 -0.01432 -0.02218
F14 0.00399 -0.00088 0.00166
F15 -0.00060 0.00106 0.00300
F16 0.00142 -0.00110 -0.00085
F17 -0.00239 0.00498 0.00453
F18 -0.00199 0.00790 0.00082
F19 0.00514 -0.00140 -0.00390
F20 0.00085 -0.00636 0.00461
F21 -0.00041 -0.00153 0.00060
F22 -0.00080 -0.00683 -0.00190
F23 0.00030 -0.00157 -0.00365
F24 -0.00006 0.00336 0.00333
F25 0.00018 0.00733 0.00186
F26 -0.00213 -0.00018 -0.00081
F27 -0.00366 -0.00231 0.00104
F28 0.00045 0.00209 0.00237
F29 -0.00098 -0.00182 0.01175
F30 0.00158 0.00648 -0.00257
F31 -0.00034 0.00166 -0.00601
F32 0.00007 -0.00672 0.00019
F33 -0.00506 -0.00825 -0.01033
F34 0.00049 -0.00120 0.00166
F35 0.00463 0.00050 -0.00038
F36 -0.00101 0.00028 -0.00718
F37 -0.00955 -0.03110 0.02365
F38 0.01729 0.08312 -0.04631
Ge1 0.00031 -0.00046 -0.00162
Ge2 -0.00185 -0.00256 -0.00257
Ge3 -0.00510 0.00286 -0.00073
Ge4 -0.00027 0.00360 -0.00284
Ge5 -0.01182 -0.03822 0.04971
Ge6 0.00377 -0.00138 -0.00014
La1 0.00546 0.01505 0.00324
La2 -0.00060 -0.00123 0.00022
Yb1 0.00147 0.00793 -0.00003
Yb2 -0.00312 -0.00148 -0.00053
Yb3 0.00302 -0.01610 -0.00884
Yb4 0.00000 0.00077 -0.00351

F38 moved by 0.00459 -0.00042 0.01427
F1 0.00246 -0.00348 0.00849
F2 0.00095 -0.00088 0.00244
F3 -0.00114 -0.00356 0.00087
F4 -0.00955 -0.00210 0.00866
F5 -0.00018 0.00468 0.00413
F6 0.00332 -0.00239 -0.00576
F7 -0.00288 0.00090 0.00195
F8 0.00555 0.00033 0.00101
F9 0.00198 -0.00176 0.00521
F10 -0.00115 0.00140 -0.00057
F11 -0.00382 -0.00003 0.00141
F12 0.00114 0.00037 0.00016
F13 -0.00590 0.02291 0.01947
F14 -0.00322 -0.00195 -0.00783
F15 -0.00157 0.00123 0.00634
F16 0.00104 -0.00084 0.00054
F17 -0.01298 -0.00126 0.00196
F18 -0.00123 0.00918 -0.00029
F19 0.00732 -0.00012 -0.00460
F20 0.00131 -0.00620 0.00728
F21 -0.00083 -0.00173 0.00316
F22 -0.00081 -0.00634 -0.00025
F23 -0.00045 -0.00143 -0.00341
F24 0.00011 0.00346 0.00488
F25 0.03264 -0.00919 0.02994
F26 -0.00188 -0.00006 0.00033
F27 -0.00436 0.00465 0.00161
F28 0.00117 0.00296 -0.00400
F29 -0.00535 -0.01407 0.01740
F30 -0.00046 0.00370 0.00350
F31 -0.00023 0.00146 -0.00357
F32 0.00017 -0.00810 -0.00100
F33 0.01136 0.01239 0.00538
F34 0.00045 -0.00033 0.00454
F35 0.00518 0.00026 0.00166
F36 -0.00063 0.00050 -0.00558
F37 -0.00860 -0.02339 0.00603
F38 0.01650 0.04287 -0.27399
Ge1 -0.00077 0.00106 -0.01291
Ge2 -0.00328 0.00127 -0.00351
Ge3 -0.00615 0.00039 0.00333
Ge4 -0.00044 0.00215 -0.01006
Ge5 -0.01902 -0.03068 0.18017
Ge6 -0.00630 -0.00346 0.00159
La1 0.00565 -0.00224 0.00964
La2 0.00118 0.00077 -0.01203
Yb1 0.00200 0.00712 0.00393
Yb2 -0.00956 0.00429 0.01019
Yb3 0.01067 -0.00454 0.00257
Yb4 0.00058 -0.00025 -0.01044

F38 moved by -0.00459 0.00042 -0.01427
F1 -0.00017 -0.00289 -0.00032
F2 -0.00051 -0.00183 -0.00183
F3 -0.00134 -0.00376 -0.00295
F4 0.00591 0.00420 -0.00572
F5 -0.00003 0.00413 -0.00003
F6 0.00014 0.00083 0.00721
F7 -0.00268 0.00097 -0.00200
F8 -0.00571 -0.00042 -0.00114
F9 0.00455 -0.00197 0.01407
F10 -0.00360 0.00187 -0.00003
F11 -0.00213 -0.00005 0.00512
F12 -0.00179 0.00107 -0.01178
F13 0.00627 -0.02909 -0.02348
F14 0.00591 -0.00310 0.01152
F15 -0.00013 0.00055 0.00052
F16 0.00191 -0.00097 -0.00238
F17 0.01847 0.00390 -0.00116
F18 -0.00192 0.00562 0.00254
F19 0.00358 -0.00032 -0.00313
F20 0.00059 -0.00542 0.00085
F21 0.00058 -0.00130 -0.00306
F22 -0.00074 -0.00695 -0.00351
F23 0.00125 -0.00057 -0.00414
F24 -0.00020 0.00362 0.00167
F25 -0.03386 0.01136 -0.02671
F26 -0.00248 0.00002 -0.00210
F27 -0.00289 -0.00746 0.00123
F28 0.00067 0.00199 0.00861
F29 0.01049 0.01567 -0.01612
F30 0.00338 0.00574 -0.01183
F31 -0.00059 0.00280 -0.00940
F32 -0.00072 -0.00340 0.00135
F33 -0.00794 -0.01225 -0.00751
F34 0.00022 -0.00060 -0.00139
F35 0.00421 0.00048 -0.00255
F36 -0.00154 0.00052 -0.00871
F37 0.00637 0.02714 -0.00433
F38 -0.01400 -0.03983 0.26325
Ge1 0.00125 -0.00087 0.00996
Ge2 0.00388 -0.00299 0.00103
Ge3 -0.00338 0.00049 -0.00595
Ge4 -0.00023 0.00281 0.00546
Ge5 0.01618 0.02873 -0.15980
Ge6 0.00671 0.00219 -0.00365
La1 -0.00120 0.00401 -0.00506
La2 -0.00205 -0.00059 0.01211
Yb1 -0.00337 -0.00144 -0.00069
Yb2 0.00057 -0.00475 -0.01033
Yb3 -0.00776 0.00157 -0.00744
Yb4 -0.00010 0.00051 0.00373

Ge1 moved by 0.01500 -0.00001 0.00002
F1 0.02726 0.00046 -0.00387
F2 -0.00320 0.00471 0.00937
F3 0.02912 0.00930 0.00289
F4 -0.00665 0.00026 -0.00555
F5 -0.00470 0.01020 0.00356
F6 0.00218 -0.00081 0.00083
F7 0.23014 -0.05157 -0.01146
F8 -0.00025 -0.00090 0.00106
F9 0.00301 -0.00185 0.00900
F10 -0.00555 0.00206 -0.00014
F11 -0.00264 0.00007 0.00385
F12 0.03150 0.00108 -0.00370
F13 -0.00081 -0.00254 -0.00245
F14 0.00150 -0.00252 0.00104
F15 -0.00494 -0.00725 0.00295
F16 -0.00206 0.00347 -0.00063
F17 0.00135 0.00127 0.00122
F18 -0.00123 0.00692 0.00133
F19 0.00534 -0.00006 -0.00436
F20 -0.00187 -0.00421 0.00336
F21 -0.00076 -0.00352 -0.00163
F22 -0.01143 -0.00806 -0.00226
F23 0.00098 0.00138 0.00105
F24 0.02907 0.01738 0.00898
F25 -0.00134 0.00148 -0.00133
F26 -0.00126 -0.00201 -0.00045
F27 -0.00310 -0.00035 0.00011
F28 0.00083 0.00237 0.00506
F29 0.00345 -0.00011 -0.00038
F30 -0.00670 0.00449 -0.00423
F31 -0.00181 0.00330 -0.00631
F32 0.00068 -0.00641 -0.00061
F33 0.00318 0.00061 -0.00147
F34 0.00211 -0.00230 0.00189
F35 0.22519 -0.01378 0.01903
F36 0.00008 -0.00070 -0.00638
F37 -0.00211 0.00147 0.00073
F38 -0.00045 -0.00059 0.00135
Ge1 -0.64273 0.01634 -0.01576
Ge2 0.00124 -0.00467 -0.00830
Ge3 -0.00631 0.00216 -0.00096
Ge4 0.01453 -0.00537 -0.00193
Ge5 0.00880 0.00044 0.00508
Ge6 0.00039 0.00023 -0.00449
La1 0.00564 -0.00210 -0.00071
La2 0.11192 0.00972 0.00104
Yb1 -0.00136 0.00372 0.00457
Yb2 -0.01170 0.00000 -0.00430
Yb3 -0.00474 -0.00249 0.00812
Yb4 -0.00978 0.01927 -0.00382

Ge1 moved by -0.01500 0.00001 -0.00002
F1 -0.02527 -0.00730 0.01358
F2 0.00365 -0.00751 -0.00891
F3 -0.03196 -0.01794 -0.00530
F4 0.00293 0.00179 0.00847
F5 0.00450 -0.00144 0.00052
F6 0.00130 -0.00072 0.00058
F7 -0.21049 0.04909 0.01092
F8 0.00023 0.00084 -0.00120
F9 0.00352 -0.00187 0.01026
F10 0.00083 0.00120 -0.00048
F11 -0.00331 -0.00014 0.00267
F12 -0.03208 0.00073 -0.00960
F13 0.00138 -0.00434 -0.00206
F14 0.00135 -0.00260 0.00256
F15 0.00326 0.00888 0.00390
F16 0.00510 -0.00522 -0.00120
F17 0.00415 0.00134 -0.00024
F18 -0.00193 0.00791 0.00092
F19 0.00555 -0.00037 -0.00336
F20 0.00377 -0.00739 0.00482
F21 0.00054 0.00046 0.00174
F22 0.00992 -0.00516 -0.00149
F23 -0.00011 -0.00341 -0.00856
F24 -0.02871 -0.00895 -0.00210
F25 -0.00115 0.00105 0.00349
F26 -0.00319 0.00201 -0.00132
F27 -0.00412 -0.00237 0.00271
F28 0.00103 0.00258 -0.00052
F29 0.00141 0.00130 0.00215
F30 0.00963 0.00492 -0.00396
F31 0.00098 0.00097 -0.00668
F32 -0.00125 -0.00511 0.00095
F33 0.00033 -0.00019 -0.00056
F34 -0.00145 0.00135 0.00131
F35 -0.24262 0.01755 -0.02177
F36 -0.00225 0.00171 -0.00792
F37 -0.00005 0.00251 0.00114
F38 -0.00006 -0.00051 0.00339
Ge1 0.64494 -0.01476 0.01527
Ge2 -0.00064 0.00298 0.00593
Ge3 -0.00323 -0.00131 -0.00164
Ge4 -0.01514 0.01023 -0.00270
Ge5 -0.00731 0.00152 -0.00074
Ge6 0.00003 -0.00151 0.00251
La1 -0.00117 0.00390 0.00519
La2 -0.11265 -0.00944 -0.00097
Yb1 -0.00006 0.00200 -0.00126
Yb2 0.00279 -0.00039 0.00427
Yb3 0.00699 -0.00003 -0.01187
Yb4 0.01005 -0.01890 -0.00293

Ge1 moved by 0.00271 0.01475 0.00001
F1 0.00845 0.03733 -0.02760
F2 0.00212 -0.00006 -0.00207
F3 0.00696 0.15067 0.03758
F4 -0.00095 0.00369 -0.00027
F5 0.00161 -0.00083 0.00096
F6 0.00213 -0.00153 -0.00011
F7 0.00596 0.02530 0.00064
F8 0.00016 0.00248 0.00007
F9 0.00312 -0.00272 0.00945
F10 -0.00151 0.00129 -0.00083
F11 -0.00314 -0.00105 0.00272
F12 0.00865 0.03559 -0.03231
F13 0.00019 -0.00430 -0.00160
F14 0.00358 -0.00210 0.00446
F15 -0.00899 -0.00620 0.00389
F16 0.00968 -0.00698 -0.00006
F17 0.00133 0.00218 0.00111
F18 -0.00171 0.00524 0.00201
F19 0.00552 -0.00162 -0.00373
F20 0.00152 -0.00717 0.00311
F21 -0.00444 -0.00761 -0.00284
F22 -0.00209 -0.00568 -0.00191
F23 0.00227 0.00213 -0.00985
F24 0.02452 0.14073 0.03984
F25 0.00131 0.00229 0.00199
F26 -0.00499 -0.01153 0.00072
F27 -0.00337 -0.00302 0.00318
F28 0.00033 0.00327 0.00359
F29 0.00145 0.00298 -0.00227
F30 0.00066 0.00611 -0.00415
F31 0.00083 -0.00062 -0.00495
F32 -0.00013 -0.00636 -0.00199
F33 0.00078 -0.00009 0.00004
F34 -0.00057 -0.01030 0.00471
F35 0.02729 0.02311 0.00074
F36 -0.00264 -0.00614 -0.00866
F37 -0.00092 0.00339 0.00100
F38 -0.00038 0.00002 0.00322
Ge1 -0.10104 -0.47832 0.00458
Ge2 -0.00132 -0.00039 0.00289
Ge3 -0.00333 0.00819 0.00062
Ge4 -0.00681 0.01594 -0.00298
Ge5 0.00100 -0.00204 0.00143
Ge6 0.00226 -0.00244 -0.00426
La1 -0.00028 0.00548 0.00541
La2 0.01609 -0.01216 0.00193
Yb1 -0.00051 0.01125 0.00385
Yb2 -0.00479 -0.01365 -0.00903
Yb3 -0.00555 -0.00901 -0.00930
Yb4 0.01964 0.11524 -0.01494

Ge1 moved by -0.00271 -0.01475 -0.00001
F1 -0.00630 -0.04433 0.03569
F2 -0.00166 -0.00260 0.00271
F3 -0.00732 -0.13891 -0.03484
F4 -0.00275 -0.00163 0.00332
F5 -0.00178 0.00970 0.00313
F6 0.00136 -0.00001 0.00151
F7 -0.01385 -0.02310 -0.00060
F8 -0.00018 -0.00255 -0.00021
F9 0.00341 -0.00101 0.00981
F10 -0.00325 0.00200 0.00022
F11 -0.00282 0.00098 0.00381
F12 -0.00916 -0.03350 0.02004
F13 0.00037 -0.00252 -0.00292
F14 -0.00073 -0.00302 -0.00085
F15 0.00713 0.00798 0.00297
F16 -0.00683 0.00521 -0.00177
F17 0.00415 0.00043 -0.00015
F18 -0.00144 0.00962 0.00026
F19 0.00540 0.00119 -0.00397
F20 0.00039 -0.00447 0.00508
F21 0.00413 0.00458 0.00293
F22 0.00057 -0.00769 -0.00184
F23 -0.00148 -0.00420 0.00237
F24 -0.02690 -0.15347 -0.03803
F25 -0.00377 0.00023 0.00012
F26 0.00072 0.01150 -0.00250
F27 -0.00388 0.00026 -0.00037
F28 0.00152 0.00167 0.00098
F29 0.00339 -0.00175 0.00400
F30 0.00227 0.00334 -0.00414
F31 -0.00164 0.00489 -0.00805
F32 -0.00044 -0.00519 0.00237
F33 0.00275 0.00050 -0.00207
F34 0.00122 0.00943 -0.00163
F35 -0.01562 -0.02228 -0.00147
F36 0.00047 0.00715 -0.00555
F37 -0.00124 0.00056 0.00085
F38 -0.00012 -0.00111 0.00150
Ge1 0.10186 0.47893 -0.00709
Ge2 0.00190 -0.00139 -0.00534
Ge3 -0.00624 -0.00734 -0.00337
Ge4 0.00608 -0.01089 -0.00164
Ge5 0.00050 0.00395 0.00308
Ge6 -0.00188 0.00119 0.00226
La1 0.00476 -0.00367 -0.00092
La2 -0.01686 0.01204 -0.00192
Yb1 -0.00082 -0.00555 -0.00044
Yb2 -0.00413 0.01334 0.00898
Yb3 0.00791 0.00649 0.00547
Yb4 -0.01912 -0.11499 0.00821

Ge1 moved by 0.00459 -0.00042 0.01427
F1 0.00288 -0.04548 0.13381
F2 0.00472 -0.00444 0.00101
F3 0.00788 0.02033 0.03655
F4 -0.01302 -0.00115 0.00208
F5 -0.00189 0.00671 0.00599
F6 0.00428 -0.00179 -0.00802
F7 0.06063 -0.01344 0.02181
F8 0.00097 -0.00045 -0.00332
F9 0.00011 -0.00121 0.00084
F10 -0.00186 0.00124 -0.00200
F11 -0.00106 -0.00033 -0.00011
F12 -0.00191 -0.03394 0.16224
F13 -0.00064 -0.00147 -0.00346
F14 -0.01001 -0.00227 -0.01708
F15 -0.00018 0.00031 0.01033
F16 0.00004 0.00090 0.00311
F17 0.00986 0.00180 -0.00315
F18 -0.00132 0.01518 -0.00460
F19 0.00404 0.00082 -0.00529
F20 0.00085 -0.00630 0.00896
F21 -0.00208 -0.00329 0.00356
F22 -0.00390 -0.00634 0.00121
F23 0.01001 -0.01253 -0.00978
F24 0.01374 0.02794 0.04264
F25 -0.01427 0.00241 -0.00627
F26 -0.00247 -0.00204 0.00273
F27 -0.00589 0.00569 -0.00290
F28 0.00409 0.00161 -0.01157
F29 -0.00092 -0.00801 -0.00615
F30 -0.00171 0.00491 0.00049
F31 -0.00064 0.00154 -0.00273
F32 -0.00212 -0.01251 -0.00369
F33 0.00914 0.00406 -0.00826
F34 0.00047 0.00287 0.00522
F35 0.08936 -0.00649 0.03315
F36 0.00024 0.00097 -0.00432
F37 -0.00193 0.00032 -0.00193
F38 0.00146 -0.00076 -0.00999
Ge1 -0.21091 0.02695 -0.48949
Ge2 -0.00284 0.00316 0.00594
Ge3 -0.00435 -0.00212 0.01051
Ge4 0.00473 -0.00084 -0.01643
Ge5 0.00785 -0.00012 0.01537
Ge6 -0.00944 -0.00256 0.01316
La1 -0.00240 0.00521 0.01277
La2 0.03718 0.00499 -0.02455
Yb1 0.00224 0.00324 0.01297
Yb2 -0.00803 0.01440 0.07040
Yb3 0.02842 -0.00323 0.05711
Yb4 0.00056 0.01549 -0.02894

Ge1 moved by -0.00459 0.00042 -0.01427
F1 0.00124 0.04387 -0.14183
F2 -0.00422 0.00174 -0.00031
F3 -0.01053 -0.02812 -0.03928
F4 0.00913 0.00322 0.00106
F5 0.00167 0.00212 -0.00189
F6 -0.00082 0.00025 0.00934
F7 -0.06616 0.01535 -0.02279
F8 -0.00099 0.00037 0.00320
F9 0.00639 -0.00248 0.01841
F10 -0.00298 0.00207 0.00142
F11 -0.00489 0.00026 0.00660
F12 0.00070 0.03117 -0.15557
F13 0.00123 -0.00541 -0.00109
F14 0.01286 -0.00284 0.02066
F15 -0.00097 0.00091 -0.00394
F16 0.00296 -0.00271 -0.00497
F17 -0.00443 0.00079 0.00411
F18 -0.00184 -0.00039 0.00685
F19 0.00686 -0.00125 -0.00244
F20 0.00104 -0.00532 -0.00088
F21 0.00133 0.00067 -0.00365
F22 0.00233 -0.00695 -0.00492
F23 -0.00933 0.01063 0.00233
F24 -0.01357 -0.02033 -0.03532
F25 0.01198 0.00009 0.00847
F26 -0.00203 0.00198 -0.00440
F27 -0.00147 -0.00838 0.00569
F28 -0.00226 0.00334 0.01616
F29 0.00584 0.00912 0.00784
F30 0.00470 0.00451 -0.00886
F31 -0.00020 0.00270 -0.01015
F32 0.00156 0.00110 0.00407
F33 -0.00556 -0.00359 0.00626
F34 0.00024 -0.00373 -0.00263
F35 -0.08162 0.00743 -0.03283
F36 -0.00263 0.00011 -0.01043
F37 -0.00022 0.00365 0.00376
F38 -0.00194 -0.00032 0.01471
Ge1 0.21155 -0.02755 0.48422
Ge2 0.00345 -0.00487 -0.00843
Ge3 -0.00517 0.00294 -0.01306
Ge4 -0.00529 0.00582 0.01175
Ge5 -0.00651 0.00209 -0.01079
Ge6 0.00977 0.00128 -0.01519
La1 0.00691 -0.00345 -0.00816
La2 -0.03802 -0.00487 0.02418
Yb1 -0.00342 0.00234 -0.00961
Yb2 -0.00067 -0.01489 -0.07103
Yb3 -0.02598 0.00055 -0.06052
Yb4 -0.00004 -0.01506 0.02391

Ge2 moved by 0.01500 -0.00001 0.00002
F1 0.00104 -0.00314 0.00487
F2 0.02897 0.01623 0.02549
F3 -0.00243 -0.00336 0.00045
F4 -0.00632 -0.00296 -0.00008
F5 0.00058 0.00511 0.00180
F6 -0.00553 -0.00229 0.00198
F7 -0.00412 0.00100 -0.00013
F8 0.01732 0.01288 -0.00492
F9 0.00263 0.00241 0.01873
F10 0.14606 0.02613 0.00205
F11 0.00323 -0.00143 -0.00170
F12 -0.00128 0.00188 -0.00397
F13 -0.00004 -0.00336 -0.00352
F14 0.00018 -0.00457 0.00283
F15 -0.00113 0.00076 0.00225
F16 0.00272 -0.00058 -0.00132
F17 0.00448 0.00176 -0.00006
F18 -0.00085 0.00741 0.00453
F19 0.00313 0.00006 -0.00241
F20 0.00079 -0.00572 0.00322
F21 -0.00704 -0.00041 -0.00754
F22 -0.00047 -0.00744 -0.00210
F23 0.00135 -0.00186 -0.00401
F24 -0.00011 0.00413 0.00366
F25 -0.00310 0.00154 0.00061
F26 -0.00192 -0.00031 -0.00070
F27 -0.00559 0.00492 0.00139
F28 0.00143 0.00143 0.00193
F29 -0.01309 -0.00121 -0.00132
F30 0.00148 0.00476 -0.00526
F31 0.00677 -0.00058 -0.00066
F32 0.00077 -0.00504 0.00117
F33 0.00198 0.00099 -0.00109
F34 -0.00584 0.00010 -0.00050
F35 0.00576 0.00018 -0.00046
F36 -0.00055 0.00081 -0.00744
F37 -0.00134 0.00278 0.00041
F38 -0.00188 0.00197 -0.00086
Ge1 0.00113 -0.00171 -0.00515
Ge2 -0.22822 -0.04428 -0.03549
Ge3 -0.01198 -0.00285 -0.01160
Ge4 -0.00247 0.00212 -0.00070
Ge5 0.00134 -0.00178 0.00845
Ge6 -0.00249 0.00664 0.00002
La1 0.00461 0.00372 0.00868
La2 -0.00267 0.00593 0.01232
Yb1 0.05580 -0.01350 0.00486
Yb2 -0.00677 0.00313 -0.00325
Yb3 0.01851 -0.01134 -0.00326
Yb4 0.00516 -0.00109 -0.00223

Ge2 moved by -0.01500 0.00001 -0.00002
F1 0.00124 -0.00323 0.00331
F2 -0.02836 -0.01843 -0.02414
F3 -0.00002 -0.00394 -0.00249
F4 0.00253 0.00508 0.00321
F5 -0.00081 0.00368 0.00224
F6 0.00903 0.00066 -0.00071
F7 -0.00147 0.00087 0.00011
F8 -0.01726 -0.01316 0.00468
F9 0.00383 -0.00619 0.00039
F10 -0.16743 -0.02311 -0.00211
F11 -0.00917 0.00139 0.00831
F12 0.00069 -0.00043 -0.00756
F13 0.00062 -0.00350 -0.00102
F14 0.00261 -0.00052 0.00074
F15 -0.00061 0.00106 0.00463
F16 0.00013 -0.00123 -0.00052
F17 0.00103 0.00086 0.00105
F18 -0.00234 0.00740 -0.00228
F19 0.00778 -0.00049 -0.00534
F20 0.00110 -0.00590 0.00490
F21 0.00680 -0.00265 0.00783
F22 -0.00109 -0.00578 -0.00167
F23 -0.00055 -0.00017 -0.00354
F24 0.00003 0.00295 0.00290
F25 0.00065 0.00100 0.00151
F26 -0.00236 0.00026 -0.00110
F27 -0.00170 -0.00768 0.00146
F28 0.00041 0.00347 0.00275
F29 0.01772 0.00247 0.00303
F30 0.00146 0.00468 -0.00303
F31 -0.00758 0.00496 -0.01253
F32 -0.00136 -0.00646 -0.00083
F33 0.00173 -0.00056 -0.00096
F34 0.00652 -0.00110 0.00378
F35 0.00369 0.00054 -0.00047
F36 -0.00163 0.00020 -0.00681
F37 -0.00081 0.00120 0.00142
F38 0.00142 -0.00302 0.00547
Ge1 -0.00075 0.00189 0.00211
Ge2 0.24513 0.04204 0.03179
Ge3 0.00259 0.00371 0.00901
Ge4 0.00185 0.00277 -0.00372
Ge5 0.00005 0.00369 -0.00384
Ge6 0.00278 -0.00758 -0.00200
La1 -0.00023 -0.00185 -0.00401
La2 0.00216 -0.00578 -0.01229
Yb1 -0.05727 0.01967 -0.00156
Yb2 -0.00204 -0.00358 0.00299
Yb3 -0.01605 0.00842 -0.00040
Yb4 -0.00472 0.00141 -0.00467

Ge2 moved by 0.00271 0.01475 0.00001
F1 0.00134 -0.00303 0.00449
F2 0.01775 0.07721 0.08406
F3 -0.00012 -0.00054 -0.00115
F4 -0.00640 -0.00013 0.00078
F5 0.00123 0.01147 0.00495
F6 -0.00112 -0.00383 -0.00133
F7 -0.00351 0.00024 -0.00074
F8 0.01310 0.02175 -0.01966
F9 0.00441 -0.00113 0.00861
F10 0.03969 0.02317 0.00143
F11 -0.00044 -0.00185 -0.00215
F12 0.00173 -0.00004 -0.00828
F13 0.00033 -0.00072 -0.00221
F14 -0.00224 -0.00414 0.00280
F15 -0.00203 0.00367 0.00300
F16 0.00660 -0.00162 0.00188
F17 0.00499 0.00164 0.00366
F18 -0.00150 0.01226 0.00210
F19 0.00522 0.00014 -0.00416
F20 0.00111 -0.00628 0.00520
F21 -0.00109 0.00159 0.00113
F22 -0.00191 -0.01638 -0.00105
F23 0.00137 -0.00360 -0.00298
F24 0.00008 0.00064 0.00290
F25 -0.00160 0.00143 0.00151
F26 -0.00600 -0.00021 0.00221
F27 -0.00138 -0.00643 0.00053
F28 -0.00018 -0.00477 0.01024
F29 -0.00376 0.00761 0.00132
F30 0.00182 0.00452 -0.00452
F31 0.00139 -0.00525 0.01631
F32 -0.00049 -0.00903 -0.00019
F33 0.00836 -0.00430 -0.00172
F34 -0.00219 -0.00235 0.00233
F35 0.00626 -0.00090 -0.00299
F36 -0.00074 0.00080 -0.00804
F37 -0.00101 -0.00015 0.00140
F38 0.00090 0.00132 0.00359
Ge1 -0.00338 0.00100 0.00326
Ge2 -0.08442 -0.16495 -0.09991
Ge3 -0.01091 -0.00170 0.00442
Ge4 -0.00200 0.01074 -0.02944
Ge5 -0.00288 -0.00079 -0.00113
Ge6 0.00490 0.05438 0.00953
La1 0.00370 0.00748 0.00687
La2 0.01182 -0.00086 0.01666
Yb1 0.00278 0.00262 0.00106
Yb2 0.00044 0.00310 -0.00958
Yb3 -0.00165 -0.00149 -0.00118
Yb4 0.00164 -0.00234 -0.00584

Ge2 moved by -0.00271 -0.01475 -0.00001
F1 0.00093 -0.00334 0.00367
F2 -0.01784 -0.08185 -0.08830
F3 -0.00235 -0.00678 -0.00095
F4 0.00272 0.00213 0.00226
F5 -0.00143 -0.00258 -0.00082
F6 0.00452 0.00233 0.00275
F7 -0.00206 0.00161 0.00071
F8 -0.01430 -0.02668 0.02145
F9 0.00213 -0.00254 0.01071
F10 -0.04408 -0.01939 -0.00203
F11 -0.00548 0.00180 0.00864
F12 -0.00237 0.00145 -0.00331
F13 0.00024 -0.00614 -0.00230
F14 0.00515 -0.00101 0.00080
F15 0.00033 -0.00186 0.00385
F16 -0.00358 -0.00018 -0.00368
F17 0.00044 0.00096 -0.00272
F18 -0.00166 0.00253 0.00019
F19 0.00568 -0.00056 -0.00355
F20 0.00079 -0.00534 0.00298
F21 0.00079 -0.00460 -0.00110
F22 0.00036 0.00303 -0.00267
F23 -0.00057 0.00158 -0.00458
F24 -0.00017 0.00644 0.00365
F25 -0.00081 0.00108 0.00062
F26 0.00160 0.00018 -0.00395
F27 -0.00581 0.00376 0.00229
F28 0.00203 0.00971 -0.00576
F29 0.00871 -0.00643 0.00044
F30 0.00111 0.00491 -0.00376
F31 -0.00216 0.00950 -0.02896
F32 -0.00006 -0.00245 0.00054
F33 -0.00495 0.00474 -0.00035
F34 0.00278 0.00147 0.00081
F35 0.00315 0.00161 0.00208
F36 -0.00143 0.00023 -0.00622
F37 -0.00116 0.00410 0.00044
F38 -0.00139 -0.00247 0.00117
Ge1 0.00383 -0.00074 -0.00622
Ge2 0.08599 0.17006 0.10023
Ge3 0.00133 0.00250 -0.00715
Ge4 0.00131 -0.00572 0.02445
Ge5 0.00440 0.00278 0.00559
Ge6 -0.00450 -0.05618 -0.01149
La1 0.00081 -0.00574 -0.00229
La2 -0.01260 0.00116 -0.01655
Yb1 -0.00385 0.00270 0.00231
Yb2 -0.00941 -0.00348 0.00945
Yb3 0.00405 -0.00081 -0.00252
Yb4 -0.00115 0.00255 -0.00083

Ge2 moved by 0.00459 -0.00042 0.01427
F1 0.00199 -0.00327 -0.00315
F2 0.02319 0.07839 0.13180
F3 0.00090 -0.00427 -0.00294
F4 -0.00899 -0.00283 0.00864
F5 -0.00078 0.00659 -0.00339
F6 -0.00284 -0.00173 0.00153
F7 -0.00571 -0.00019 -0.00137
F8 0.00432 0.01475 0.02247
F9 0.00579 -0.00135 0.01317
F10 0.04950 0.00876 0.01742
F11 -0.00011 -0.00235 -0.00118
F12 0.00262 -0.00133 -0.00231
F13 -0.00067 -0.00297 -0.00549
F14 0.00401 -0.00226 0.00411
F15 -0.00327 0.00332 -0.00056
F16 -0.00203 0.00002 -0.00319
F17 0.00123 0.00292 -0.00343
F18 0.00084 0.00756 -0.00165
F19 0.00572 -0.00049 -0.00567
F20 -0.00053 -0.00475 -0.00349
F21 -0.00601 0.00109 0.00230
F22 -0.00053 -0.00481 -0.00347
F23 0.00069 -0.00159 -0.00667
F24 0.00029 0.00266 0.00201
F25 -0.00158 0.00156 -0.00122
F26 0.00181 0.00066 -0.00391
F27 -0.00530 0.00046 0.00464
F28 0.00138 0.00353 0.00388
F29 -0.00495 0.00186 0.00432
F30 0.00154 0.00471 -0.01248
F31 0.00441 0.00761 -0.00770
F32 0.00079 -0.00686 -0.00133
F33 -0.00223 0.00191 0.00104
F34 -0.00070 0.00033 0.00618
F35 0.00907 -0.00219 -0.00492
F36 -0.00146 0.00057 -0.01471
F37 -0.00156 0.00237 -0.00095
F38 -0.00329 0.00197 -0.00008
Ge1 -0.00613 0.00471 0.00679
Ge2 -0.10189 -0.09647 -0.19049
Ge3 -0.01658 0.00489 0.01105
Ge4 0.00148 -0.01027 0.02380
Ge5 0.00511 -0.00294 0.01802
Ge6 -0.00166 -0.01575 -0.02239
La1 0.00855 0.00520 0.01705
La2 0.02465 0.01080 0.02738
Yb1 0.01734 -0.00077 -0.01340
Yb2 -0.00900 -0.00231 0.01003
Yb3 0.00941 -0.00496 -0.01722
Yb4 0.00116 -0.00252 0.00111

Ge2 moved by -0.00459 0.00042 -0.01427
F1 0.00028 -0.00309 0.01132
F2 -0.02365 -0.08876 -0.14050
F3 -0.00339 -0.00305 0.00086
F4 0.00528 0.00489 -0.00569
F5 0.00057 0.00219 0.00752
F6 0.00625 0.00018 -0.00005
F7 0.00017 0.00206 0.00132
F8 -0.00442 -0.01546 -0.02243
F9 0.00077 -0.00236 0.00621
F10 -0.05472 -0.00548 -0.01748
F11 -0.00579 0.00225 0.00771
F12 -0.00327 0.00278 -0.00933
F13 0.00122 -0.00388 0.00096
F14 -0.00118 -0.00289 -0.00044
F15 0.00159 -0.00155 0.00741
F16 0.00497 -0.00183 0.00135
F17 0.00425 -0.00027 0.00439
F18 -0.00396 0.00727 0.00393
F19 0.00518 0.00005 -0.00203
F20 0.00242 -0.00688 0.01164
F21 0.00579 -0.00414 -0.00226
F22 -0.00102 -0.00847 -0.00029
F23 0.00011 -0.00044 -0.00087
F24 -0.00039 0.00443 0.00453
F25 -0.00087 0.00098 0.00336
F26 -0.00619 -0.00071 0.00214
F27 -0.00194 -0.00313 -0.00183
F28 0.00046 0.00135 0.00080
F29 0.00974 -0.00070 -0.00252
F30 0.00139 0.00474 0.00422
F31 -0.00546 -0.00311 -0.00574
F32 -0.00133 -0.00466 0.00169
F33 0.00583 -0.00149 -0.00308
F34 0.00138 -0.00125 -0.00311
F35 0.00031 0.00293 0.00402
F36 -0.00070 0.00044 0.00040
F37 -0.00060 0.00161 0.00281
F38 0.00275 -0.00302 0.00482
Ge1 0.00663 -0.00454 -0.00972
Ge2 0.10411 0.10270 0.19727
Ge3 0.00679 -0.00398 -0.01372
Ge4 -0.00217 0.01541 -0.02863
Ge5 -0.00358 0.00481 -0.01350
Ge6 0.00203 0.01472 0.02037
La1 -0.00397 -0.00329 -0.01249
La2 -0.02567 -0.01079 -0.02747
Yb1 -0.01845 0.00630 0.01678
Yb2 0.00009 0.00185 -0.01036
Yb3 -0.00696 0.00247 0.01349
Yb4 -0.00070 0.00280 -0.00774

Ge3 moved by 0.01500 -0.00001 0.00002
F1 0.00236 -0.00397 0.00435
F2 0.00273 0.00153 0.00461
F3 -0.00033 -0.00255 -0.00148
F4 -0.00084 0.00133 0.00067
F5 -0.00188 0.00331 0.00481
F6 -0.00863 0.00069 -0.00077
F7 -0.00331 0.00097 -0.00040
F8 0.00046 0.00078 0.00026
F9 0.05240 -0.01493 0.06773
F10 0.00518 -0.00171 -0.00329
F11 0.16797 -0.01510 -0.06619
F12 -0.00076 0.00080 -0.00705
F13 -0.00918 -0.00395 -0.00341
F14 0.00382 -0.00346 0.00291
F15 -0.00435 0.00390 -0.00078
F16 -0.00213 -0.00138 -0.00063
F17 -0.00147 0.00343 0.00022
F18 0.02646 0.01121 0.00331
F19 0.19835 0.01375 -0.08281
F20 -0.00457 -0.00385 0.01031
F21 -0.00063 -0.00173 -0.00345
F22 -0.00064 -0.00570 -0.00049
F23 -0.00521 -0.00519 -0.00306
F24 0.00029 0.00065 0.00177
F25 0.00002 -0.00122 0.00077
F26 0.00223 -0.00075 0.00064
F27 -0.00331 0.00212 -0.00189
F28 -0.00233 -0.00269 0.00672
F29 0.00021 -0.00104 -0.00045
F30 -0.00012 0.00589 -0.00257
F31 0.00015 0.00114 -0.00404
F32 0.02832 0.00500 0.00003
F33 -0.00189 0.00094 -0.00193
F34 -0.00077 -0.00007 -0.00311
F35 0.00570 -0.00001 0.00012
F36 0.04896 -0.00555 0.05126
F37 -0.00522 0.00833 0.00169
F38 -0.00202 0.00010 0.00151
Ge1 -0.00131 0.00185 -0.00052
Ge2 -0.00704 -0.00573 -0.01130
Ge3 -0.60910 0.00161 -0.00582
Ge4 0.00244 0.00216 -0.01419
Ge5 0.01307 -0.00617 0.00161
Ge6 0.00352 -0.00003 -0.00566
La1 0.11413 -0.00276 0.01675
La2 0.00193 -0.00131 -0.00027
Yb1 0.00864 0.00602 0.02605
Yb2 -0.01347 0.01557 -0.00155
Yb3 0.00177 -0.00345 0.00115
Yb4 -0.00059 0.00123 0.01787

Ge3 moved by -0.01500 0.00001 -0.00002
F1 -0.00009 -0.00241 0.00387
F2 -0.00229 -0.00423 -0.00399
F3 -0.00215 -0.00478 -0.00059
F4 -0.00288 0.00072 0.00233
F5 0.00167 0.00550 -0.00074
F6 0.01212 -0.00223 0.00228
F7 -0.00223 0.00090 0.00037
F8 -0.00046 -0.00086 -0.00040
F9 -0.04559 0.01154 -0.05032
F10 -0.00987 0.00498 0.00264
F11 -0.15572 0.01397 0.06486
F12 0.00012 0.00064 -0.00453
F13 0.00973 -0.00283 -0.00111
F14 -0.00098 -0.00166 0.00066
F15 0.00269 -0.00214 0.00762
F16 0.00511 -0.00043 -0.00121
F17 0.00701 -0.00079 0.00075
F18 -0.02944 0.00520 -0.00079
F19 -0.20871 -0.01499 0.08414
F20 0.00648 -0.00776 -0.00220
F21 0.00039 -0.00132 0.00356
F22 -0.00091 -0.00758 -0.00326
F23 0.00605 0.00301 -0.00448
F24 -0.00038 0.00647 0.00480
F25 -0.00254 0.00380 0.00137
F26 -0.00664 0.00071 -0.00241
F27 -0.00394 -0.00481 0.00469
F28 0.00418 0.00758 -0.00211
F29 0.00461 0.00221 0.00222
F30 0.00305 0.00355 -0.00571
F31 -0.00097 0.00312 -0.00892
F32 -0.02912 -0.01809 0.00016
F33 0.00544 -0.00050 -0.00012
F34 0.00142 -0.00085 0.00630
F35 0.00367 0.00076 -0.00100
F36 -0.05167 0.00644 -0.06397
F37 0.00306 -0.00447 0.00016
F38 0.00151 -0.00118 0.00324
Ge1 0.00178 -0.00166 -0.00251
Ge2 0.00753 0.00401 0.00885
Ge3 0.60293 0.00090 0.00224
Ge4 -0.00309 0.00281 0.00963
Ge5 -0.01153 0.00805 0.00288
Ge6 -0.00317 -0.00122 0.00361
La1 -0.10960 0.00466 -0.01219
La2 -0.00280 0.00150 0.00034
Yb1 -0.00984 -0.00030 -0.02271
Yb2 0.00436 -0.01590 0.00126
Yb3 0.00072 0.00090 -0.00482
Yb4 0.00101 -0.00096 -0.02476

Ge3 moved by 0.00271 0.01475 0.00001
F1 -0.00001 -0.01044 0.00853
F2 0.00031 -0.00179 -0.00016
F3 -0.00115 -0.00405 -0.00014
F4 -0.00225 0.00026 0.00195
F5 -0.00042 0.00537 0.00291
F6 0.00143 0.00131 0.00096
F7 -0.00256 -0.00009 0.00032
F8 0.00110 -0.00383 -0.00321
F9 0.00273 0.02788 -0.00758
F10 -0.00181 0.00444 -0.00254
F11 0.01750 0.02549 -0.00356
F12 -0.00038 0.00002 -0.00576
F13 -0.00028 -0.00258 -0.00252
F14 -0.00084 -0.01409 0.00382
F15 -0.00072 0.00170 0.00504
F16 0.00119 -0.00032 -0.00103
F17 0.00996 -0.00519 0.00111
F18 0.01038 0.13833 0.02254
F19 0.04870 0.02863 -0.02361
F20 -0.00008 -0.00385 0.00400
F21 -0.00039 -0.00103 0.00055
F22 -0.00061 -0.00669 -0.00195
F23 -0.01028 -0.00530 -0.00387
F24 -0.00092 0.00190 0.00109
F25 -0.00378 -0.01095 0.00169
F26 -0.00206 0.00125 -0.00091
F27 -0.00296 -0.00120 0.00239
F28 -0.00273 -0.00061 0.00710
F29 0.00233 0.00040 0.00034
F30 0.00219 0.00262 -0.00375
F31 -0.00045 0.00276 -0.00670
F32 -0.00014 0.16408 0.01860
F33 0.00184 -0.00049 -0.00054
F34 0.00061 -0.00008 0.00237
F35 0.00421 -0.00081 -0.00029
F36 0.00369 0.02613 -0.01023
F37 0.00399 -0.00397 -0.00009
F38 0.00005 -0.00298 0.00189
Ge1 0.00168 0.00787 -0.00420
Ge2 -0.00425 -0.00320 0.00254
Ge3 -0.11434 -0.47686 0.01030
Ge4 -0.00023 -0.00069 -0.00215
Ge5 -0.00606 0.01728 0.00200
Ge6 0.00140 0.00481 -0.00445
La1 0.02294 -0.01539 0.00434
La2 -0.00080 0.00250 -0.00060
Yb1 -0.00131 -0.00391 0.00037
Yb2 0.02277 0.11602 -0.00818
Yb3 0.00083 0.00490 -0.00367
Yb4 0.00005 -0.00559 -0.00508

Ge3 moved by -0.00271 -0.01475 -0.00001
F1 0.00228 0.00412 -0.00045
F2 0.00012 -0.00094 0.00075
F3 -0.00134 -0.00331 -0.00194
F4 -0.00148 0.00178 0.00108
F5 0.00020 0.00341 0.00119
F6 0.00202 -0.00285 0.00042
F7 -0.00301 0.00195 -0.00037
F8 -0.00113 0.00374 0.00311
F9 0.00438 -0.03226 0.02842
F10 -0.00292 -0.00122 0.00194
F11 -0.02500 -0.02581 0.01068
F12 -0.00027 0.00143 -0.00583
F13 0.00088 -0.00437 -0.00201
F14 0.00371 0.00892 -0.00014
F15 -0.00096 0.00003 0.00185
F16 0.00177 -0.00149 -0.00080
F17 -0.00454 0.00784 -0.00014
F18 -0.01417 -0.14345 -0.02347
F19 -0.03667 -0.02830 0.01546
F20 0.00196 -0.00774 0.00420
F21 0.00016 -0.00203 -0.00044
F22 -0.00093 -0.00657 -0.00179
F23 0.01090 0.00331 -0.00368
F24 0.00082 0.00524 0.00544
F25 0.00144 0.01352 0.00045
F26 -0.00233 -0.00128 -0.00083
F27 -0.00427 -0.00145 0.00042
F28 0.00452 0.00559 -0.00248
F29 0.00250 0.00073 0.00142
F30 0.00076 0.00680 -0.00454
F31 -0.00037 0.00150 -0.00626
F32 0.00104 -0.15448 -0.01622
F33 0.00171 0.00095 -0.00151
F34 0.00004 -0.00084 0.00081
F35 0.00520 0.00154 -0.00062
F36 -0.00661 -0.02485 -0.00596
F37 -0.00606 0.00799 0.00194
F38 -0.00053 0.00187 0.00285
Ge1 -0.00119 -0.00768 0.00134
Ge2 0.00485 0.00157 -0.00498
Ge3 0.10456 0.47641 -0.01152
Ge4 -0.00041 0.00565 -0.00253
Ge5 0.00745 -0.01524 0.00251
Ge6 -0.00102 -0.00610 0.00238
La1 -0.01836 0.01692 0.00014
La2 -0.00006 -0.00227 0.00065
Yb1 0.00001 0.00968 0.00313
Yb2 -0.03160 -0.11644 0.00788
Yb3 0.00156 -0.00743 -0.00011
Yb4 0.00040 0.00585 -0.00185

Ge3 moved by 0.00459 -0.00042 0.01427
F1 0.00152 -0.00124 0.00749
F2 -0.00170 -0.00536 -0.00848
F3 0.00006 0.00168 -0.00498
F4 0.00052 0.00218 -0.00515
F5 0.00074 0.00529 -0.00017
F6 -0.01168 0.00112 0.00670
F7 -0.00502 0.00080 -0.00210
F8 0.00021 -0.00258 0.00000
F9 0.06669 -0.03773 0.18411
F10 0.00762 -0.00434 -0.01009
F11 -0.00216 0.00109 0.03937
F12 -0.00164 0.00131 -0.01466
F13 -0.00104 -0.00230 0.00130
F14 0.00342 -0.00170 0.00602
F15 -0.01116 0.01127 -0.00664
F16 -0.00376 -0.00185 -0.00457
F17 0.00194 0.00182 0.00369
F18 0.00888 0.02144 0.03475
F19 0.00708 -0.00326 0.02857
F20 0.00224 -0.00595 0.00743
F21 -0.00227 -0.00172 -0.01401
F22 -0.00017 -0.00828 -0.00452
F23 -0.00387 -0.00541 0.00311
F24 -0.00126 -0.00599 -0.00204
F25 -0.00069 0.00055 0.00407
F26 0.00852 -0.00231 -0.00859
F27 -0.00447 0.00713 -0.00780
F28 0.00122 0.00320 0.00571
F29 0.00005 -0.00389 -0.00209
F30 0.00076 0.00513 -0.00049
F31 0.00020 0.00470 -0.01555
F32 0.00628 0.00255 0.02997
F33 -0.00027 0.00148 -0.00227
F34 -0.00265 0.00046 -0.01705
F35 0.00719 -0.00062 -0.00232
F36 0.07662 -0.02117 0.19467
F37 -0.00266 0.00475 0.00522
F38 -0.00173 -0.00069 0.00700
Ge1 0.00003 0.00231 0.01061
Ge2 -0.01160 0.00505 0.01131
Ge3 -0.19380 0.02472 -0.55318
Ge4 -0.00761 0.00430 0.01060
Ge5 0.00363 -0.00348 -0.01227
Ge6 0.00083 -0.00019 0.00152
La1 0.02255 -0.00057 -0.02991
La2 0.00360 -0.00431 0.01579
Yb1 0.02988 0.00871 0.06049
Yb2 -0.00740 0.00982 -0.02271
Yb3 0.00394 -0.00792 0.00654
Yb4 0.01234 0.00005 0.06565

Ge3 moved by -0.00459 0.00042 -0.01427
F1 0.00075 -0.00510 0.00079
F2 0.00213 0.00266 0.00909
F3 -0.00253 -0.00897 0.00290
F4 -0.00425 -0.00012 0.00816
F5 -0.00094 0.00353 0.00429
F6 0.01527 -0.00267 -0.00535
F7 -0.00055 0.00107 0.00208
F8 -0.00022 0.00254 -0.00017
F9 -0.06915 0.03858 -0.18581
F10 -0.01245 0.00766 0.00960
F11 -0.00543 -0.00107 -0.03197
F12 0.00100 0.00013 0.00306
F13 0.00160 -0.00459 -0.00580
F14 -0.00062 -0.00342 -0.00251
F15 0.00940 -0.00944 0.01346
F16 0.00669 0.00004 0.00275
F17 0.00357 0.00077 -0.00272
F18 -0.01189 -0.00544 -0.03202
F19 0.00594 0.00294 -0.03735
F20 -0.00034 -0.00567 0.00082
F21 0.00203 -0.00134 0.01414
F22 -0.00138 -0.00500 0.00079
F23 0.00467 0.00336 -0.01054
F24 0.00115 0.01301 0.00856
F25 -0.00180 0.00198 -0.00194
F26 -0.01279 0.00225 0.00676
F27 -0.00275 -0.00986 0.01064
F28 0.00065 0.00177 -0.00123
F29 0.00479 0.00507 0.00384
F30 0.00216 0.00431 -0.00771
F31 -0.00102 -0.00044 0.00259
F32 -0.00698 -0.01563 -0.02996
F33 0.00384 -0.00104 0.00020
F34 0.00331 -0.00139 0.02024
F35 0.00221 0.00135 0.00145
F36 -0.07009 0.02001 -0.18642
F37 0.00050 -0.00076 -0.00340
F38 0.00125 -0.00040 -0.00234
Ge1 0.00045 -0.00209 -0.01366
Ge2 0.01231 -0.00683 -0.01372
Ge3 0.18408 -0.02603 0.54904
Ge4 0.00686 0.00070 -0.01532
Ge5 -0.00211 0.00543 0.01675
Ge6 -0.00050 -0.00109 -0.00343
La1 -0.01804 0.00229 0.03443
La2 -0.00444 0.00445 -0.01581
Yb1 -0.03145 -0.00295 -0.05745
Yb2 -0.00165 -0.01021 0.02242
Yb3 -0.00152 0.00543 -0.01017
Yb4 -0.01176 0.00023 -0.07206

Ge4 moved by 0.01500 -0.00001 0.00002
F1 -0.00044 -0.00208 0.00481
F2 0.00174 -0.00127 0.00029
F3 -0.00609 0.00394 -0.00098
F4 -0.00012 0.00065 0.00186
F5 0.02725 0.01893 0.00770
F6 0.00142 -0.00083 -0.00012
F7 -0.00723 0.00594 0.00027
F8 -0.00022 -0.00117 -0.00085
F9 0.00355 -0.00222 0.01136
F10 0.00001 0.00157 0.00031
F11 -0.00469 -0.00022 0.00373
F12 -0.00288 0.00215 -0.00671
F13 0.00080 -0.00477 -0.00320
F14 0.00214 -0.00254 0.00236
F15 -0.00640 -0.00455 0.00366
F16 0.12638 -0.02681 -0.01328
F17 0.00233 0.00136 0.00003
F18 -0.00178 0.00846 0.00183
F19 0.00783 -0.00102 -0.00132
F20 0.02852 -0.01148 0.02260
F21 -0.00789 -0.00780 0.00425
F22 0.03081 0.02165 0.00968
F23 -0.00131 0.00082 -0.00710
F24 -0.01258 0.00284 0.00195
F25 -0.00029 0.00102 0.00135
F26 0.15362 -0.01041 -0.02944
F27 -0.00545 -0.00034 0.00635
F28 0.00068 0.00301 -0.00080
F29 0.00106 0.00080 0.00096
F30 0.00263 0.00426 -0.00440
F31 0.02801 -0.00032 0.00263
F32 -0.00131 -0.00683 0.00125
F33 -0.00049 0.00002 -0.00132
F34 -0.01250 0.00068 -0.00429
F35 0.00455 -0.00110 -0.00043
F36 -0.00668 0.00120 -0.00280
F37 -0.00035 0.00253 0.00050
F38 -0.00023 -0.00061 0.00222
Ge1 0.01504 -0.00914 -0.00126
Ge2 -0.00187 -0.00213 0.00131
Ge3 -0.00203 0.00002 -0.00986
Ge4 -0.47491 -0.01155 -0.01892
Ge5 -0.00108 0.00225 0.00324
Ge6 0.00168 0.00136 0.00400
La1 -0.00030 0.00239 0.01504
La2 -0.01084 0.02232 -0.00389
Yb1 0.00761 0.00416 -0.00495
Yb2 -0.00193 -0.00157 0.00066
Yb3 0.00346 -0.00505 -0.00484
Yb4 0.12082 0.00146 0.00452

Ge4 moved by -0.01500 0.00001 -0.00002
F1 0.00271 -0.00429 0.00341
F2 -0.00129 -0.00148 0.00034
F3 0.00360 -0.01121 -0.00108
F4 -0.00366 0.00141 0.00119
F5 -0.02703 -0.00846 -0.00301
F6 0.00209 -0.00071 0.00147
F7 0.00161 -0.00415 -0.00031
F8 0.00019 0.00106 0.00073
F9 0.00297 -0.00151 0.00789
F10 -0.00480 0.00171 -0.00091
F11 -0.00130 0.00014 0.00281
F12 0.00224 -0.00073 -0.00491
F13 -0.00024 -0.00211 -0.00133
F14 0.00071 -0.00259 0.00125
F15 0.00466 0.00648 0.00323
F16 -0.14296 0.02710 0.01272
F17 0.00311 0.00126 0.00094
F18 -0.00138 0.00635 0.00044
F19 0.00315 0.00058 -0.00639
F20 -0.02622 -0.00070 -0.01295
F21 0.00769 0.00485 -0.00417
F22 -0.03315 -0.03614 -0.01383
F23 0.00206 -0.00281 -0.00040
F24 0.01245 0.00419 0.00459
F25 -0.00211 0.00149 0.00078
F26 -0.13781 0.00757 0.02405
F27 -0.00181 -0.00239 -0.00357
F28 0.00116 0.00195 0.00538
F29 0.00379 0.00039 0.00078
F30 0.00030 0.00520 -0.00389
F31 -0.02910 0.00523 -0.01767
F32 0.00075 -0.00467 -0.00088
F33 0.00408 0.00042 -0.00075
F34 0.01307 -0.00159 0.00740
F35 0.00493 0.00179 -0.00046
F36 0.00452 -0.00018 -0.01139
F37 -0.00180 0.00146 0.00133
F38 -0.00026 -0.00048 0.00248
Ge1 -0.01463 0.00944 -0.00175
Ge2 0.00244 0.00052 -0.00390
Ge3 -0.00755 0.00084 0.00712
Ge4 0.47371 0.01655 0.01715
Ge5 0.00256 -0.00032 0.00128
Ge6 -0.00136 -0.00262 -0.00604
La1 0.00491 -0.00058 -0.01036
La2 0.01026 -0.02226 0.00391
Yb1 -0.00894 0.00151 0.00844
Yb2 -0.00696 0.00112 -0.00096
Yb3 -0.00100 0.00255 0.00122
Yb4 -0.12037 -0.00123 -0.01148

Ge4 moved by 0.00271 0.01475 0.00001
F1 0.00183 -0.00537 0.00476
F2 0.00008 -0.00649 0.00488
F3 0.00024 -0.00916 -0.00157
F4 0.00086 -0.00536 -0.00132
F5 0.00654 0.16541 0.06336
F6 0.00038 0.00039 0.00347
F7 0.00273 -0.00446 -0.00015
F8 -0.00141 -0.00714 0.00052
F9 0.00341 -0.00136 0.01047
F10 -0.00420 0.00093 0.00121
F11 -0.00200 0.00099 0.00379
F12 0.00025 -0.00071 -0.00640
F13 -0.00064 -0.00514 -0.00567
F14 0.00160 -0.00300 0.00126
F15 -0.00933 -0.00256 0.00407
F16 0.01597 0.02536 -0.00065
F17 0.00277 0.00002 0.00086
F18 -0.00157 0.00703 0.00103
F19 0.00386 0.00234 -0.00382
F20 0.00547 0.04027 -0.03631
F21 -0.00548 -0.00226 0.00234
F22 0.04177 0.19517 0.06035
F23 0.00250 -0.00200 -0.00233
F24 -0.00138 0.00596 0.00284
F25 -0.00158 -0.00025 0.00086
F26 0.00756 0.02577 -0.00309
F27 -0.00328 0.00213 0.00132
F28 0.00125 0.00217 -0.00085
F29 0.00300 -0.00141 0.00151
F30 0.00052 -0.00119 -0.00130
F31 0.00250 0.04794 -0.06386
F32 -0.00019 -0.00449 0.00062
F33 -0.00056 -0.00023 -0.00132
F34 -0.00111 0.00227 0.00183
F35 0.00206 -0.00898 0.00095
F36 -0.00192 0.00178 -0.00858
F37 -0.00148 0.00052 0.00195
F38 -0.00003 -0.00171 0.00189
Ge1 -0.00472 0.01320 -0.00200
Ge2 -0.00039 0.00727 -0.01366
Ge3 -0.00461 -0.00275 -0.00096
Ge4 -0.10134 -0.57660 -0.00065
Ge5 0.00261 0.01072 0.00084
Ge6 0.00422 0.00382 0.00636
La1 -0.00073 -0.01070 -0.00583
La2 0.02370 0.10984 -0.01784
Yb1 0.00361 -0.00089 -0.00404
Yb2 -0.00599 0.00347 -0.00022
Yb3 -0.00219 0.00087 0.00162
Yb4 0.01488 -0.01144 -0.00254

Ge4 moved by -0.00271 -0.01475 -0.00001
F1 0.00043 -0.00099 0.00347
F2 0.00033 0.00377 -0.00441
F3 -0.00275 0.00177 -0.00051
F4 -0.00456 0.00739 0.00429
F5 -0.00857 -0.17605 -0.06648
F6 0.00312 -0.00194 -0.00210
F7 -0.00817 0.00630 0.00012
F8 0.00139 0.00703 -0.00066
F9 0.00312 -0.00237 0.00879
F10 -0.00054 0.00232 -0.00182
F11 -0.00398 -0.00108 0.00273
F12 -0.00090 0.00217 -0.00521
F13 0.00122 -0.00176 0.00118
F14 0.00125 -0.00213 0.00235
F15 0.00774 0.00429 0.00280
F16 -0.01162 -0.02722 -0.00129
F17 0.00271 0.00260 0.00012
F18 -0.00158 0.00776 0.00123
F19 0.00708 -0.00279 -0.00392
F20 -0.00377 -0.05262 0.04417
F21 0.00531 -0.00086 -0.00224
F22 -0.03941 -0.18665 -0.05680
F23 -0.00174 0.00003 -0.00523
F24 0.00127 0.00125 0.00371
F25 -0.00085 0.00278 0.00130
F26 -0.01357 -0.02577 0.00159
F27 -0.00397 -0.00481 0.00153
F28 0.00059 0.00280 0.00539
F29 0.00183 0.00256 0.00023
F30 0.00241 0.01060 -0.00685
F31 -0.00310 -0.04286 0.05133
F32 -0.00037 -0.00698 -0.00027
F33 0.00410 0.00068 -0.00074
F34 0.00181 -0.00321 0.00139
F35 0.00725 0.00971 -0.00184
F36 -0.00023 -0.00078 -0.00572
F37 -0.00067 0.00350 -0.00009
F38 -0.00046 0.00062 0.00283
Ge1 0.00524 -0.01309 -0.00101
Ge2 0.00099 -0.00881 0.01123
Ge3 -0.00495 0.00362 -0.00165
Ge4 0.09875 0.57904 -0.00449
Ge5 -0.00113 -0.00879 0.00353
Ge6 -0.00384 -0.00511 -0.00837
La1 0.00527 0.01254 0.01052
La2 -0.02467 -0.10975 0.01794
Yb1 -0.00497 0.00665 0.00740
Yb2 -0.00288 -0.00396 -0.00005
Yb3 0.00462 -0.00342 -0.00522
Yb4 -0.01450 0.01197 -0.00425

Ge4 moved by 0.00459 -0.00042 0.01427
F1 0.00043 -0.00282 0.00754
F2 0.00192 0.00590 0.00296
F3 -0.00273 -0.00128 0.00246
F4 -0.00017 -0.00142 0.00350
F5 0.00808 0.04987 0.05556
F6 0.00572 -0.00301 -0.01461
F7 -0.00372 0.00298 0.00363
F8 0.00156 0.00536 -0.00527
F9 0.00235 -0.00169 0.00019
F10 0.00406 0.00277 -0.00368
F11 -0.00668 -0.00187 -0.00152
F12 -0.00109 0.00059 -0.00121
F13 -0.00042 -0.01027 -0.00580
F14 0.00041 -0.00279 -0.00482
F15 -0.00492 -0.00292 0.00935
F16 0.03971 -0.00678 0.02631
F17 0.00016 0.00174 -0.00252
F18 -0.00033 0.00533 -0.00153
F19 0.01676 -0.00296 -0.01154
F20 0.01586 -0.06326 0.15920
F21 0.00278 -0.00177 0.00684
F22 0.01891 0.04094 0.04294
F23 -0.00852 0.00688 -0.00969
F24 -0.00269 0.00411 0.00604
F25 0.00116 0.00098 -0.00080
F26 0.02051 -0.00238 0.02297
F27 0.00160 -0.00414 -0.00211
F28 0.00021 0.00620 -0.01290
F29 0.00140 0.00124 -0.00042
F30 0.00192 0.00873 -0.00237
F31 0.01641 -0.05525 0.21457
F32 0.00086 -0.00526 -0.00236
F33 -0.00376 0.00023 -0.00395
F34 -0.00658 0.00057 0.00499
F35 0.00382 -0.00108 0.00348
F36 -0.00075 0.00019 -0.00407
F37 0.00071 0.00838 -0.00393
F38 0.00078 -0.00021 -0.00575
Ge1 0.00536 -0.00388 -0.01565
Ge2 0.00102 -0.02779 0.02491
Ge3 -0.01522 0.00265 0.01271
Ge4 -0.16015 0.02062 -0.57121
Ge5 0.00054 -0.00163 0.01643
Ge6 0.00768 0.00162 0.01802
La1 0.02166 0.00742 0.06796
La2 -0.00380 0.01783 -0.03359
Yb1 -0.00911 0.00183 0.01329
Yb2 -0.00240 -0.00428 0.01260
Yb3 -0.00121 0.00248 0.00569
Yb4 0.02990 0.00128 -0.02290

Ge4 moved by -0.00459 0.00042 -0.01427
F1 0.00184 -0.00355 0.00058
F2 -0.00146 -0.00860 -0.00232
F3 0.00026 -0.00608 -0.00451
F4 -0.00359 0.00344 -0.00040
F5 -0.00810 -0.04161 -0.05076
F6 -0.00225 0.00148 0.01604
F7 -0.00187 -0.00111 -0.00368
F8 -0.00160 -0.00554 0.00512
F9 0.00417 -0.00203 0.01908
F10 -0.00881 0.00050 0.00309
F11 0.00073 0.00180 0.00803
F12 0.00045 0.00084 -0.01032
F13 0.00100 0.00345 0.00130
F14 0.00245 -0.00234 0.00843
F15 0.00323 0.00473 -0.00255
F16 -0.03650 0.00490 -0.02772
F17 0.00530 0.00087 0.00348
F18 -0.00284 0.00949 0.00379
F19 -0.00594 0.00255 0.00390
F20 -0.01573 0.05852 -0.16985
F21 -0.00305 -0.00127 -0.00662
F22 -0.02071 -0.05378 -0.04753
F23 0.00935 -0.00893 0.00218
F24 0.00261 0.00304 0.00049
F25 -0.00359 0.00154 0.00292
F26 -0.02605 0.00245 -0.02485
F27 -0.00879 0.00142 0.00493
F28 0.00164 -0.00125 0.01744
F29 0.00343 -0.00007 0.00219
F30 0.00100 0.00067 -0.00594
F31 -0.01695 0.05175 -0.20664
F32 -0.00143 -0.00624 0.00271
F33 0.00726 0.00020 0.00189
F34 0.00715 -0.00148 -0.00174
F35 0.00562 0.00182 -0.00437
F36 -0.00143 0.00083 -0.01028
F37 -0.00287 -0.00443 0.00577
F38 -0.00128 -0.00089 0.01047
Ge1 -0.00492 0.00406 0.01266
Ge2 -0.00043 0.02615 -0.02739
Ge3 0.00577 -0.00180 -0.01532
Ge4 0.16200 -0.01483 0.56456
Ge5 0.00095 0.00356 -0.01192
Ge6 -0.00726 -0.00284 -0.01999
La1 -0.01725 -0.00560 -0.06379
La2 0.00307 -0.01764 0.03357
Yb1 0.00776 0.00382 -0.01000
Yb2 -0.00649 0.00383 -0.01281
Yb3 0.00365 -0.00493 -0.00942
Yb4 -0.02945 -0.00092 0.01604

Ge5 moved by 0.01500 -0.00001 0.00002
F1 -0.00870 -0.00310 0.00021
F2 0.00015 -0.00159 -0.00142
F3 -0.00245 -0.00458 -0.00148
F4 -0.00424 0.00020 0.00418
F5 0.00108 0.00342 0.00093
F6 0.00365 -0.00250 -0.00019
F7 -0.00567 0.00111 0.00053
F8 -0.00037 0.00035 -0.00736
F9 0.00287 -0.00101 0.01106
F10 -0.00463 0.00215 0.00002
F11 -0.00788 0.00258 0.00412
F12 -0.00035 0.00080 -0.00526
F13 0.02514 -0.00654 -0.00271
F14 -0.00657 -0.00018 0.00828
F15 -0.00178 0.00391 0.00797
F16 0.00160 -0.00090 -0.00057
F17 0.15020 -0.01771 0.02030
F18 -0.01359 0.00769 0.00161
F19 0.00591 -0.00186 -0.00332
F20 0.00225 -0.00700 0.00511
F21 -0.00068 -0.00111 0.00148
F22 -0.00044 -0.00705 -0.00172
F23 -0.00703 -0.00796 -0.00364
F24 -0.00118 0.00491 0.00272
F25 0.18337 0.00435 0.03642
F26 -0.00189 -0.00017 -0.00138
F27 -0.00345 0.00011 0.00234
F28 -0.00339 -0.00126 -0.00299
F29 0.00236 -0.00138 0.00263
F30 0.03235 0.01345 -0.03110
F31 -0.00059 0.00229 -0.00751
F32 -0.00449 0.00321 0.00158
F33 0.00606 0.00119 -0.00132
F34 0.00069 -0.00063 0.00216
F35 0.00531 0.00046 -0.00307
F36 -0.00370 0.00204 -0.00869
F37 0.02788 0.00516 0.00009
F38 0.03250 0.00602 -0.02571
Ge1 0.00830 -0.00114 0.00351
Ge2 0.00095 -0.00467 0.00302
Ge3 0.00749 -0.00867 -0.00256
Ge4 -0.00216 0.00472 -0.00189
Ge5 -0.52140 -0.00347 0.01790
Ge6 0.00076 0.00301 0.00654
La1 -0.00824 0.01617 0.00417
La2 -0.00540 -0.00025 -0.00672
Yb1 -0.00068 0.00419 -0.00112
Yb2 0.11603 -0.00159 -0.00462
Yb3 0.00008 -0.00460 -0.01734
Yb4 0.00396 -0.00255 -0.00518

Ge5 moved by -0.01500 0.00001 -0.00002
F1 0.01098 -0.00324 0.00792
F2 0.00030 -0.00112 0.00205
F3 -0.00003 -0.00275 -0.00061
F4 0.00052 0.00185 -0.00116
F5 -0.00129 0.00539 0.00318
F6 -0.00015 0.00095 0.00154
F7 0.00007 0.00076 -0.00058
F8 0.00035 -0.00043 0.00732
F9 0.00369 -0.00273 0.00823
F10 -0.00011 0.00112 -0.00062
F11 0.00186 -0.00268 0.00241
F12 -0.00030 0.00064 -0.00636
F13 -0.02455 -0.00228 -0.00228
F14 0.00941 -0.00493 -0.00454
F15 0.00003 -0.00213 -0.00114
F16 0.00133 -0.00091 -0.00126
F17 -0.16600 0.02161 -0.02245
F18 0.01040 0.00705 0.00066
F19 0.00508 0.00138 -0.00440
F20 -0.00035 -0.00464 0.00309
F21 0.00040 -0.00191 -0.00137
F22 -0.00110 -0.00624 -0.00201
F23 0.00781 0.00610 -0.00389
F24 0.00109 0.00219 0.00381
F25 -0.16354 -0.00262 -0.03072
F26 -0.00245 0.00012 -0.00039
F27 -0.00378 -0.00283 0.00050
F28 0.00524 0.00626 0.00762
F29 0.00249 0.00258 -0.00091
F30 -0.02868 -0.00356 0.02120
F31 -0.00023 0.00197 -0.00544
F32 0.00391 -0.01461 -0.00121
F33 -0.00257 -0.00076 -0.00078
F34 -0.00002 -0.00031 0.00099
F35 0.00412 0.00028 0.00215
F36 0.00153 -0.00103 -0.00561
F37 -0.03006 0.00067 0.00228
F38 -0.03362 -0.00739 0.03150
Ge1 -0.00781 0.00131 -0.00636
Ge2 -0.00034 0.00298 -0.00551
Ge3 -0.01711 0.00961 -0.00010
Ge4 0.00148 0.00027 -0.00280
Ge5 0.52171 0.00480 -0.01332
Ge6 -0.00034 -0.00433 -0.00862
La1 0.01297 -0.01455 0.00036
La2 0.00458 0.00040 0.00658
Yb1 -0.00074 0.00153 0.00445
Yb2 -0.12487 0.00113 0.00435
Yb3 0.00218 0.00213 0.01370
Yb4 -0.00347 0.00282 -0.00147

Ge5 moved by 0.00271 0.01475 0.00001
F1 -0.00022 -0.00190 0.00364
F2 0.00114 0.00014 0.00162
F3 -0.00089 -0.00238 -0.00120
F4 -0.00356 0.00078 0.00297
F5 -0.00034 0.00133 -0.00196
F6 -0.00007 -0.00808 0.00178
F7 -0.00440 0.00172 0.00075
F8 0.00072 0.00328 -0.00049
F9 0.00442 -0.00526 0.01009
F10 -0.00165 0.00164 -0.00030
F11 0.00138 -0.00466 0.00347
F12 -0.00005 0.00112 -0.00516
F13 0.00515 0.17562 0.04578
F14 -0.00023 0.00075 0.00144
F15 0.00140 0.00278 -0.00287
F16 0.00057 -0.00226 -0.00065
F17 0.02422 0.02644 0.00273
F18 -0.00362 0.00887 0.00114
F19 0.00097 -0.00933 -0.00229
F20 -0.00027 -0.01204 0.00834
F21 -0.00068 -0.00118 -0.00031
F22 -0.00089 -0.00751 -0.00086
F23 -0.00327 -0.00538 -0.00487
F24 -0.00003 0.00289 0.00381
F25 0.02477 0.02740 0.00579
F26 -0.00159 -0.00143 -0.00061
F27 -0.00351 -0.00114 0.00064
F28 -0.00304 0.00178 -0.00110
F29 0.00162 -0.00013 0.00263
F30 0.01440 0.04732 -0.05127
F31 -0.00048 0.00099 -0.00662
F32 0.00324 -0.00997 0.00010
F33 0.00134 0.00264 -0.00513
F34 0.00054 -0.00123 0.00111
F35 0.00618 0.00132 -0.00010
F36 -0.00032 -0.00141 -0.00738
F37 -0.01351 0.15776 0.04333
F38 0.00816 0.03948 -0.03281
Ge1 0.00116 -0.00301 -0.00167
Ge2 -0.00227 -0.00286 -0.00364
Ge3 -0.00948 0.01629 -0.00341
Ge4 0.00062 0.01242 -0.00498
Ge5 -0.09765 -0.54627 0.01097
Ge6 0.00352 -0.00280 0.00454
La1 0.03100 0.11852 -0.00823
La2 -0.00009 -0.01117 -0.00437
Yb1 0.00091 0.00859 0.00176
Yb2 0.01359 -0.01195 -0.00037
Yb3 0.00313 -0.01277 -0.00522
Yb4 -0.00197 0.00423 -0.00056

Ge5 moved by -0.00271 -0.01475 -0.00001
F1 0.00250 -0.00446 0.00460
F2 -0.00069 -0.00283 -0.00100
F3 -0.00157 -0.00491 -0.00087
F4 -0.00015 0.00127 0.00004
F5 0.00013 0.00750 0.00600
F6 0.00354 0.00651 -0.00033
F7 -0.00117 0.00014 -0.00077
F8 -0.00075 -0.00336 0.00031
F9 0.00210 0.00154 0.00920
F10 -0.00310 0.00165 -0.00031
F11 -0.00730 0.00457 0.00306
F12 -0.00059 0.00032 -0.00643
F13 -0.00517 -0.16109 -0.04525
F14 0.00310 -0.00590 0.00213
F15 -0.00308 -0.00096 0.00968
F16 0.00240 0.00045 -0.00120
F17 -0.01731 -0.02365 -0.00156
F18 0.00044 0.00605 0.00113
F19 0.00985 0.00886 -0.00541
F20 0.00218 0.00045 -0.00028
F21 0.00041 -0.00183 0.00042
F22 -0.00067 -0.00581 -0.00290
F23 0.00417 0.00331 -0.00265
F24 -0.00006 0.00418 0.00274
F25 -0.02855 -0.02527 -0.00389
F26 -0.00278 0.00139 -0.00117
F27 -0.00374 -0.00161 0.00219
F28 0.00494 0.00313 0.00569
F29 0.00323 0.00136 -0.00089
F30 -0.01125 -0.03688 0.04275
F31 -0.00035 0.00327 -0.00636
F32 -0.00388 -0.00159 0.00026
F33 0.00221 -0.00224 0.00311
F34 0.00013 0.00030 0.00205
F35 0.00324 -0.00058 -0.00076
F36 -0.00187 0.00244 -0.00692
F37 0.01147 -0.17367 -0.04719
F38 -0.00884 -0.04137 0.03798
Ge1 -0.00069 0.00322 -0.00137
Ge2 0.00286 0.00109 0.00118
Ge3 0.00003 -0.01550 0.00073
Ge4 -0.00128 -0.00743 0.00047
Ge5 0.09957 0.54667 -0.00587
Ge6 -0.00317 0.00158 -0.00657
La1 -0.02667 -0.11675 0.01273
La2 -0.00076 0.01126 0.00428
Yb1 -0.00224 -0.00291 0.00150
Yb2 -0.02254 0.01173 0.00013
Yb3 -0.00072 0.01033 0.00168
Yb4 0.00244 -0.00395 -0.00609

Ge5 moved by 0.00459 -0.00042 0.01427
F1 -0.00249 -0.00283 0.00831
F2 -0.00445 -0.00492 -0.01121
F3 -0.00177 -0.00524 -0.00380
F4 0.00740 0.00560 -0.01268
F5 -0.00118 -0.00161 -0.00217
F6 0.00170 0.00118 0.00391
F7 0.00394 0.00150 -0.00379
F8 -0.00361 0.00151 -0.00685
F9 0.00476 -0.00211 0.01368
F10 -0.00490 0.00214 -0.00182
F11 -0.00511 0.00130 0.00651
F12 -0.00239 0.00197 -0.01799
F13 0.00811 0.01851 0.03356
F14 0.00931 -0.00425 0.00874
F15 0.00592 -0.00747 -0.00059
F16 0.00279 -0.00108 -0.00334
F17 0.06681 -0.00818 0.03805
F18 -0.00604 0.00812 0.00450
F19 0.00445 -0.00164 0.00006
F20 0.00304 -0.00185 0.00663
F21 0.00244 -0.00455 -0.00809
F22 -0.00063 -0.00203 -0.00655
F23 -0.00007 -0.00245 0.00202
F24 -0.00084 0.00582 0.00199
F25 0.07260 0.00214 0.04381
F26 -0.00390 0.00040 -0.00256
F27 -0.00227 -0.00609 -0.00139
F28 -0.00246 -0.00026 0.00335
F29 0.00548 0.00741 -0.00769
F30 -0.01909 -0.05072 0.20386
F31 -0.00137 0.00450 -0.01538
F32 -0.00135 -0.00265 0.00431
F33 -0.00465 -0.00521 -0.00828
F34 0.00039 -0.00105 -0.00617
F35 -0.00441 0.00130 -0.00662
F36 -0.00072 0.00052 -0.00284
F37 0.00222 0.03327 0.04044
F38 -0.00963 -0.03984 0.16208
Ge1 0.00553 -0.00151 0.01218
Ge2 0.00638 -0.00629 0.01391
Ge3 -0.00142 -0.00299 -0.01596
Ge4 -0.00002 0.00144 0.01170
Ge5 -0.14303 0.02199 -0.55679
Ge6 0.01038 0.00572 0.00981
La1 0.00374 0.01382 -0.02529
La2 -0.00736 0.01025 0.05897
Yb1 -0.00533 0.00021 0.01223
Yb2 0.03988 -0.00003 -0.02594
Yb3 -0.02408 0.01258 0.04321
Yb4 -0.00270 0.00361 0.00596

Ge5 moved by -0.00459 0.00042 -0.01427
F1 0.00472 -0.00353 -0.00001
F2 0.00489 0.00220 0.01181
F3 -0.00072 -0.00209 0.00174
F4 -0.01112 -0.00354 0.01568
F5 0.00096 0.01036 0.00625
F6 0.00180 -0.00274 -0.00260
F7 -0.00948 0.00037 0.00377
F8 0.00367 -0.00158 0.00679
F9 0.00176 -0.00162 0.00552
F10 0.00021 0.00112 0.00120
F11 -0.00088 -0.00139 -0.00003
F12 0.00173 -0.00053 0.00640
F13 -0.00768 -0.02649 -0.03883
F14 -0.00650 -0.00087 -0.00522
F15 -0.00758 0.00921 0.00747
F16 0.00017 -0.00073 0.00152
F17 -0.06410 0.01090 -0.03644
F18 0.00289 0.00673 -0.00225
F19 0.00651 0.00120 -0.00776
F20 -0.00111 -0.00975 0.00161
F21 -0.00269 0.00150 0.00820
F22 -0.00090 -0.01124 0.00281
F23 0.00082 0.00043 -0.00952
F24 0.00073 0.00129 0.00458
F25 -0.07193 0.00029 -0.04237
F26 -0.00047 -0.00045 0.00081
F27 -0.00498 0.00338 0.00421
F28 0.00434 0.00525 0.00111
F29 -0.00066 -0.00623 0.00941
F30 0.01798 0.05513 -0.19344
F31 0.00055 -0.00024 0.00243
F32 0.00080 -0.00889 -0.00394
F33 0.00823 0.00571 0.00630
F34 0.00027 0.00012 0.00933
F35 0.01371 -0.00055 0.00567
F36 -0.00144 0.00049 -0.01137
F37 -0.00422 -0.02869 -0.03785
F38 0.01331 0.04249 -0.17327
Ge1 -0.00493 0.00169 -0.01524
Ge2 -0.00583 0.00463 -0.01638
Ge3 -0.00817 0.00386 0.01332
Ge4 -0.00067 0.00357 -0.01640
Ge5 0.14389 -0.01834 0.55845
Ge6 -0.01013 -0.00709 -0.01184
La1 0.00085 -0.01206 0.02988
La2 0.00637 -0.01007 -0.05874
Yb1 0.00395 0.00551 -0.00884
Yb2 -0.04881 -0.00030 0.02578
Yb3 0.02668 -0.01509 -0.04699
Yb4 0.00316 -0.00330 -0.01268

Ge6 moved by 0.01500 -0.00001 0.00002
F1 0.00095 -0.00297 0.00603
F2 0.00248 -0.00025 -0.00029
F3 -0.00135 -0.00486 0.00008
F4 -0.01319 0.00260 0.00220
F5 -0.00011 0.00408 0.00110
F6 0.00359 0.00488 -0.00512
F7 -0.00587 0.00076 0.00062
F8 0.01860 0.01289 0.00804
F9 0.00051 -0.00159 0.00792
F10 -0.00353 0.00312 -0.00003
F11 -0.00301 -0.00081 0.00419
F12 -0.00202 -0.00203 0.00405
F13 0.00048 -0.00434 -0.00347
F14 -0.01185 0.00130 0.00337
F15 -0.00194 0.00184 0.00333
F16 -0.00110 -0.00119 -0.00125
F17 0.00653 0.00174 0.00003
F18 -0.00169 0.00886 0.00151
F19 0.00468 -0.00006 -0.00419
F20 0.00056 -0.00602 0.00222
F21 -0.00215 0.00032 0.00160
F22 -0.00194 -0.00786 -0.00522
F23 0.00174 -0.00254 -0.00188
F24 -0.00001 0.00415 0.00475
F25 -0.00483 0.00171 0.00088
F26 0.00025 -0.00075 -0.00134
F27 -0.01554 0.00082 0.00338
F28 0.01970 0.00200 0.00419
F29 0.00116 -0.00136 0.00164
F30 0.00157 0.00440 -0.00600
F31 -0.00123 0.00048 -0.00872
F32 -0.00158 -0.00723 0.00097
F33 0.13194 -0.00466 0.04118
F34 0.00106 0.00344 0.00735
F35 0.00714 -0.00002 0.00015
F36 -0.00099 0.00041 -0.00606
F37 -0.00071 0.00174 -0.00350
F38 -0.00239 -0.00382 -0.00393
Ge1 0.00039 0.00219 -0.01164
Ge2 -0.00233 0.00417 -0.00206
Ge3 -0.00139 0.00102 -0.00167
Ge4 0.00120 0.00629 0.00518
Ge5 0.00122 0.00429 0.01300
Ge6 -0.19520 -0.02165 -0.04633
La1 -0.00636 0.00264 0.00891
La2 0.00070 -0.00519 0.00763
Yb1 0.01375 -0.01238 -0.00148
Yb2 -0.00389 -0.00541 -0.01584
Yb3 0.06443 0.01613 -0.00698
Yb4 0.00154 -0.00124 -0.00846

Ge6 moved by -0.01500 0.00001 -0.00002
F1 0.00131 -0.00339 0.00218
F2 -0.00209 -0.00240 0.00079
F3 -0.00112 -0.00248 -0.00214
F4 0.00944 -0.00063 0.00095
F5 -0.00011 0.00472 0.00300
F6 -0.00001 -0.00639 0.00645
F7 0.00030 0.00110 -0.00062
F8 -0.01866 -0.01316 -0.00847
F9 0.00599 -0.00211 0.01129
F10 -0.00137 0.00020 -0.00060
F11 -0.00300 0.00072 0.00236
F12 0.00144 0.00344 -0.01548
F13 0.00010 -0.00255 -0.00106
F14 0.01471 -0.00650 -0.00001
F15 0.00023 -0.00006 0.00356
F16 0.00404 -0.00061 -0.00056
F17 -0.00099 0.00088 0.00098
F18 -0.00149 0.00596 0.00076
F19 0.00625 -0.00037 -0.00354
F20 0.00134 -0.00560 0.00596
F21 0.00189 -0.00338 -0.00147
F22 0.00038 -0.00539 0.00151
F23 -0.00095 0.00054 -0.00557
F24 -0.00007 0.00296 0.00182
F25 0.00239 0.00081 0.00122
F26 -0.00461 0.00071 -0.00043
F27 0.00833 -0.00342 -0.00054
F28 -0.01777 0.00299 0.00020
F29 0.00370 0.00245 0.00012
F30 0.00137 0.00504 -0.00225
F31 0.00038 0.00384 -0.00429
F32 0.00100 -0.00426 -0.00063
F33 -0.11462 0.00468 -0.04027
F34 -0.00028 -0.00438 -0.00416
F35 0.00228 0.00076 -0.00105
F36 -0.00118 0.00060 -0.00818
F37 -0.00141 0.00225 0.00530
F38 0.00194 0.00266 0.00853
Ge1 0.00002 -0.00197 0.00852
Ge2 0.00294 -0.00627 -0.00019
Ge3 -0.00807 -0.00018 -0.00096
Ge4 -0.00183 -0.00136 -0.00983
Ge5 0.00013 -0.00231 -0.00841
Ge6 0.18118 0.02125 0.04194
La1 0.01064 -0.00072 -0.00446
La2 -0.00139 0.00543 -0.00767
Yb1 -0.01508 0.01786 0.00481
Yb2 -0.00463 0.00482 0.01561
Yb3 -0.06185 -0.01836 0.00325
Yb4 -0.00109 0.00152 0.00168

Ge6 moved by 0.00271 0.01475 0.00001
F1 0.00109 -0.00285 0.00484
F2 0.00213 -0.00475 0.00651
F3 -0.00180 -0.00473 -0.00045
F4 -0.00358 0.00530 0.00177
F5 -0.00035 0.00269 0.00220
F6 0.00643 -0.00493 0.00195
F7 -0.00288 0.00141 0.00059
F8 0.01290 0.08161 0.06174
F9 0.00359 -0.00321 0.00934
F10 0.00567 -0.00498 0.00108
F11 -0.00474 -0.00260 0.00334
F12 -0.00103 0.00172 -0.00293
F13 -0.00003 -0.00641 -0.00295
F14 0.00209 0.00279 0.00105
F15 -0.00016 -0.00039 0.00354
F16 0.00118 -0.00137 -0.00102
F17 0.00218 0.00352 -0.00302
F18 -0.00089 0.00509 -0.00077
F19 0.00669 -0.00093 -0.00391
F20 0.00110 -0.00606 0.00433
F21 0.00142 -0.00343 0.00055
F22 -0.00236 -0.00647 -0.00461
F23 -0.00042 0.00020 -0.00106
F24 0.00010 0.00503 0.00359
F25 -0.00247 0.00178 0.00034
F26 -0.00214 -0.00077 -0.00152
F27 -0.00648 -0.00011 0.00201
F28 0.00177 0.02273 -0.00760
F29 0.00058 -0.00200 0.00087
F30 0.00114 0.00513 -0.00451
F31 -0.00020 -0.00248 -0.00287
F32 -0.00111 -0.00577 0.00071
F33 0.03148 0.01751 0.00820
F34 0.00460 -0.00361 -0.00061
F35 0.00444 0.00114 0.00055
F36 -0.00126 -0.00001 -0.00744
F37 -0.00004 0.00544 0.00079
F38 -0.00289 0.00003 -0.00094
Ge1 0.00112 -0.00152 -0.00561
Ge2 0.00686 0.05437 -0.01787
Ge3 -0.00360 0.00592 -0.00093
Ge4 0.00189 0.00733 0.00076
Ge5 0.00446 -0.00134 0.00956
Ge6 -0.05507 -0.15735 -0.04659
La1 -0.00249 0.00707 -0.00778
La2 -0.00444 -0.00280 -0.00576
Yb1 -0.01048 0.01234 0.00160
Yb2 -0.00366 -0.01489 0.00296
Yb3 0.01101 -0.00765 -0.00362
Yb4 -0.00143 0.00325 -0.00038

Ge6 moved by -0.00271 -0.01475 -0.00001
F1 0.00117 -0.00351 0.00337
F2 -0.00161 0.00222 -0.00578
F3 -0.00068 -0.00256 -0.00161
F4 -0.00018 -0.00319 0.00118
F5 0.00014 0.00613 0.00193
F6 -0.00302 0.00336 -0.00062
F7 -0.00266 0.00047 -0.00063
F8 -0.01217 -0.07233 -0.05721
F9 0.00294 -0.00053 0.00990
F10 -0.01027 0.00820 -0.00168
F11 -0.00122 0.00249 0.00314
F12 0.00041 -0.00023 -0.00873
F13 0.00060 -0.00046 -0.00157
F14 0.00075 -0.00786 0.00258
F15 -0.00154 0.00217 0.00334
F16 0.00180 -0.00045 -0.00080
F17 0.00327 -0.00087 0.00395
F18 -0.00225 0.00973 0.00301
F19 0.00424 0.00049 -0.00382
F20 0.00080 -0.00557 0.00384
F21 -0.00167 0.00039 -0.00042
F22 0.00080 -0.00687 0.00088
F23 0.00122 -0.00222 -0.00642
F24 -0.00019 0.00205 0.00296
F25 0.00003 0.00075 0.00180
F26 -0.00223 0.00071 -0.00022
F27 -0.00069 -0.00269 0.00079
F28 -0.00002 -0.01752 0.01235
F29 0.00421 0.00324 0.00088
F30 0.00179 0.00432 -0.00373
F31 -0.00062 0.00668 -0.01001
F32 0.00054 -0.00577 -0.00035
F33 -0.02829 -0.01718 -0.01033
F34 -0.00397 0.00264 0.00378
F35 0.00494 -0.00038 -0.00144
F36 -0.00092 0.00102 -0.00683
F37 -0.00211 -0.00144 0.00110
F38 0.00236 -0.00107 0.00565
Ge1 -0.00065 0.00167 0.00266
Ge2 -0.00630 -0.05552 0.01531
Ge3 -0.00598 -0.00499 -0.00167
Ge4 -0.00257 -0.00227 -0.00556
Ge5 -0.00294 0.00319 -0.00507
Ge6 0.05527 0.14608 0.03997
La1 0.00691 -0.00507 0.01231
La2 0.00353 0.00288 0.00576
Yb1 0.00908 -0.00648 0.00169
Yb2 -0.00519 0.01426 -0.00327
Yb3 -0.00874 0.00487 -0.00002
Yb4 0.00190 -0.00295 -0.00631

Ge6 moved by 0.00459 -0.00042 0.01427
F1 0.00185 -0.00341 -0.00468
F2 0.00196 0.00768 0.00664
F3 -0.00086 -0.00394 -0.00252
F4 -0.01318 0.00482 0.00270
F5 -0.00023 0.00430 -0.00092
F6 -0.00277 0.00480 0.00639
F7 -0.00462 0.00094 -0.00251
F8 0.00971 0.03237 0.04550
F9 0.00424 -0.00147 0.01319
F10 -0.00230 0.00142 0.00225
F11 0.00033 0.00313 0.00259
F12 0.00249 0.00121 -0.00454
F13 -0.00025 -0.00245 -0.00398
F14 0.00603 -0.00291 0.01244
F15 -0.00172 0.00162 0.00012
F16 -0.00067 -0.00154 -0.00310
F17 -0.00071 -0.00187 -0.00350
F18 -0.00089 0.00511 0.00081
F19 0.00394 0.00032 -0.00496
F20 -0.00140 -0.00586 -0.00571
F21 -0.00078 -0.00075 0.00112
F22 -0.00324 -0.00950 -0.00750
F23 0.00067 -0.00042 -0.01060
F24 0.00062 0.00368 0.00084
F25 -0.00033 0.00061 -0.00024
F26 -0.00047 -0.00138 -0.00392
F27 -0.01017 -0.00116 0.00515
F28 0.00879 -0.01198 0.11537
F29 0.00170 0.00048 0.00381
F30 0.00135 0.00448 -0.01205
F31 -0.00210 -0.00213 -0.00856
F32 0.00207 -0.00299 -0.00138
F33 0.07500 0.00001 0.03899
F34 0.00651 -0.00433 0.00268
F35 0.00723 0.00100 -0.00330
F36 -0.00180 0.00095 -0.01283
F37 -0.00405 0.00008 -0.00269
F38 -0.00302 -0.00202 0.00385
Ge1 -0.00306 -0.00175 0.01069
Ge2 0.00031 0.00909 -0.02226
Ge3 -0.00819 -0.00204 0.00232
Ge4 0.00480 0.00966 0.01752
Ge5 0.00806 0.00616 0.01396
Ge6 -0.09914 -0.03654 -0.21744
La1 0.01252 -0.01545 0.02314
La2 0.00443 -0.00925 0.01736
Yb1 0.00326 0.00058 -0.01459
Yb2 -0.02435 0.01561 0.02223
Yb3 0.02419 0.00259 -0.02363
Yb4 -0.00178 0.00242 0.00580

Ge6 moved by -0.00459 0.00042 -0.01427
F1 0.00041 -0.00296 0.01288
F2 -0.00161 -0.01055 -0.00623
F3 -0.00162 -0.00339 0.00044
F4 0.00968 -0.00285 0.00024
F5 0.00002 0.00451 0.00502
F6 0.00626 -0.00635 -0.00484
F7 -0.00090 0.00092 0.00248
F8 -0.00976 -0.03110 -0.04563
F9 0.00230 -0.00226 0.00611
F10 -0.00252 0.00188 -0.00289
F11 -0.00627 -0.00319 0.00396
F12 -0.00315 0.00024 -0.00716
F13 0.00082 -0.00442 -0.00052
F14 -0.00324 -0.00220 -0.00871
F15 0.00004 0.00014 0.00675
F16 0.00368 -0.00025 0.00126
F17 0.00616 0.00443 0.00445
F18 -0.00227 0.00970 0.00149
F19 0.00695 -0.00074 -0.00273
F20 0.00331 -0.00575 0.01392
F21 0.00054 -0.00231 -0.00106
F22 0.00173 -0.00370 0.00381
F23 0.00014 -0.00159 0.00308
F24 -0.00072 0.00342 0.00572
F25 -0.00211 0.00191 0.00239
F26 -0.00393 0.00137 0.00217
F27 0.00301 -0.00157 -0.00238
F28 -0.00820 0.01492 -0.10173
F29 0.00316 0.00070 -0.00207
F30 0.00157 0.00495 0.00382
F31 0.00129 0.00652 -0.00447
F32 -0.00261 -0.00850 0.00175
F33 -0.06845 0.00050 -0.04120
F34 -0.00587 0.00341 0.00036
F35 0.00211 -0.00028 0.00243
F36 -0.00037 0.00007 -0.00142
F37 0.00184 0.00388 0.00453
F38 0.00250 0.00092 0.00095
Ge1 0.00357 0.00196 -0.01363
Ge2 0.00035 -0.01102 0.02017
Ge3 -0.00137 0.00288 -0.00507
Ge4 -0.00554 -0.00493 -0.02227
Ge5 -0.00647 -0.00413 -0.00954
Ge6 0.09813 0.03615 0.20613
La1 -0.00800 0.01706 -0.01859
La2 -0.00534 0.00965 -0.01744
Yb1 -0.00470 0.00522 0.01801
Yb2 0.01524 -0.01593 -0.02245
Yb3 -0.02203 -0.00526 0.02017
Yb4 0.00227 -0.00216 -0.01246

La1 moved by 0.01500 -0.00001 0.00002
F1 -0.00132 -0.00042 0.00818
F2 -0.00122 -0.00238 -0.00259
F3 -0.00174 -0.00283 -0.00035
F4 -0.00274 0.00115 0.00143
F5 0.00159 0.00765 -0.00113
F6 0.01249 -0.00739 -0.01849
F7 -0.00137 0.00162 0.00147
F8 0.00074 0.00247 -0.00096
F9 -0.01087 -0.00099 0.01234
F10 -0.00582 0.00306 0.00000
F11 0.01264 0.01041 0.01835
F12 -0.00007 0.00089 -0.00468
F13 0.00463 -0.00476 -0.00250
F14 -0.00407 -0.00167 -0.00196
F15 0.00029 -0.00131 0.00688
F16 0.00734 -0.00064 -0.00170
F17 0.01559 0.00113 0.00024
F18 -0.01227 0.01184 0.00321
F19 0.02529 -0.01383 0.01255
F20 0.01261 0.00026 0.01580
F21 -0.00011 -0.00092 0.00206
F22 -0.00125 -0.00905 -0.00502
F23 0.03447 -0.03031 -0.03345
F24 -0.00151 0.00407 0.00582
F25 -0.00945 0.00072 0.00081
F26 -0.00622 0.00078 -0.00311
F27 -0.00478 -0.00292 0.00228
F28 0.00907 0.00405 -0.00916
F29 0.00320 0.00264 0.00257
F30 0.00369 0.00110 -0.00918
F31 -0.00061 0.00284 -0.00915
F32 -0.01688 -0.00928 0.00146
F33 0.00821 -0.00134 0.00164
F34 0.00086 -0.00099 0.00394
F35 0.00252 0.00085 -0.00060
F36 -0.01658 -0.00139 -0.00463
F37 0.02579 0.01725 -0.00785
F38 0.00006 -0.00385 0.00574
Ge1 0.00365 -0.00308 -0.00753
Ge2 0.00274 0.00015 0.00459
Ge3 0.10718 0.00075 -0.01607
Ge4 -0.00302 -0.00006 0.01886
Ge5 -0.00990 0.03240 0.00808
Ge6 -0.00829 -0.00390 0.01246
La1 -0.20980 0.02647 0.00907
La2 -0.00364 0.00072 0.00239
Yb1 0.00673 0.00021 -0.01329
Yb2 0.02272 -0.03178 0.00893
Yb3 0.00442 -0.00127 -0.00531
Yb4 0.00502 0.00083 -0.01243

La1 moved by -0.01500 0.00001 -0.00002
F1 0.00358 -0.00593 -0.00004
F2 0.00166 -0.00031 0.00321
F3 -0.00073 -0.00448 -0.00174
F4 -0.00098 0.00090 0.00160
F5 -0.00179 0.00111 0.00525
F6 -0.00906 0.00571 0.01926
F7 -0.00423 0.00025 -0.00150
F8 -0.00076 -0.00252 0.00083
F9 0.01740 -0.00270 0.00718
F10 0.00106 0.00022 -0.00057
F11 -0.02150 -0.01159 -0.01305
F12 -0.00057 0.00055 -0.00694
F13 -0.00404 -0.00224 -0.00209
F14 0.00693 -0.00347 0.00563
F15 -0.00206 0.00312 -0.00002
F16 -0.00446 -0.00117 -0.00010
F17 -0.01030 0.00144 0.00070
F18 0.00910 0.00313 -0.00092
F19 -0.01102 0.01214 -0.01925
F20 -0.01068 -0.01185 -0.00694
F21 -0.00016 -0.00213 -0.00196
F22 -0.00027 -0.00419 0.00132
F23 -0.03499 0.03059 0.02726
F24 0.00141 0.00300 0.00070
F25 0.00723 0.00174 0.00133
F26 0.00197 -0.00085 0.00132
F27 -0.00244 0.00021 0.00058
F28 -0.00755 0.00123 0.01352
F29 0.00165 -0.00151 -0.00084
F30 -0.00075 0.00827 0.00099
F31 -0.00021 0.00141 -0.00380
F32 0.01629 -0.00239 -0.00110
F33 -0.00466 0.00181 -0.00372
F34 -0.00017 0.00005 -0.00084
F35 0.00690 -0.00012 -0.00030
F36 0.01447 0.00246 -0.00985
F37 -0.02720 -0.01169 0.00943
F38 -0.00051 0.00271 -0.00111
Ge1 -0.00316 0.00329 0.00462
Ge2 -0.00210 -0.00190 -0.00709
Ge3 -0.11664 -0.00019 0.01329
Ge4 0.00222 0.00511 -0.02371
Ge5 0.01129 -0.02990 -0.00352
Ge6 0.00872 0.00257 -0.01446
La1 0.21478 -0.02669 -0.00515
La2 0.00279 -0.00053 -0.00242
Yb1 -0.00843 0.00551 0.01662
Yb2 -0.03151 0.03157 -0.00921
Yb3 -0.00206 -0.00120 0.00163
Yb4 -0.00447 -0.00056 0.00599

La1 moved by 0.00271 0.01475 0.00001
F1 0.00256 -0.00622 0.00087
F2 -0.00090 -0.00446 -0.00221
F3 -0.00177 -0.00576 -0.00133
F4 -0.00162 0.00002 0.00190
F5 0.00061 0.00869 0.00492
F6 0.00270 0.00618 0.00018
F7 -0.00302 -0.00081 -0.00146
F8 -0.00090 -0.00681 0.00072
F9 0.00094 0.00155 0.00692
F10 -0.00281 0.00074 -0.00061
F11 0.00379 0.01221 0.01219
F12 -0.00040 0.00009 -0.00603
F13 0.00060 0.03094 -0.01938
F14 0.00441 -0.00456 0.00480
F15 -0.00279 -0.00154 0.00974
F16 0.00374 0.00125 -0.00229
F17 -0.00349 -0.01587 -0.00083
F18 -0.00281 -0.00219 0.00111
F19 0.00679 0.00680 -0.00517
F20 0.00570 0.00321 0.01321
F21 0.00021 -0.00186 -0.00052
F22 -0.00101 -0.00733 -0.00323
F23 -0.02924 0.03687 0.02616
F24 0.00084 0.00474 0.00154
F25 0.00266 -0.01035 -0.00025
F26 -0.00466 0.00188 -0.00142
F27 -0.00328 0.00114 0.00155
F28 -0.00046 0.00919 0.01007
F29 0.00281 -0.00247 -0.00037
F30 -0.00085 -0.00937 -0.00676
F31 -0.00049 0.00382 -0.00735
F32 0.00166 0.00654 0.00195
F33 -0.00020 -0.00012 0.00199
F34 -0.00042 0.00104 0.00073
F35 0.00553 -0.00062 -0.00092
F36 -0.00263 0.00283 -0.00162
F37 0.03114 0.02770 -0.01151
F38 -0.00030 -0.01523 -0.00055
Ge1 -0.00210 0.00461 0.00301
Ge2 0.00346 0.00547 0.00351
Ge3 0.01163 -0.01492 -0.00474
Ge4 0.00062 -0.00981 0.00731
Ge5 0.01420 0.12126 0.01516
Ge6 0.00029 0.00449 -0.01575
La1 -0.00997 -0.21967 -0.02482
La2 -0.00042 0.00924 -0.00148
Yb1 -0.00592 -0.00101 0.01030
Yb2 -0.02874 0.02943 -0.00714
Yb3 0.00194 0.00500 -0.00400
Yb4 0.00240 -0.00601 -0.00813

La1 moved by -0.00271 -0.01475 -0.00001
F1 -0.00030 -0.00012 0.00728
F2 0.00132 0.00173 0.00279
F3 -0.00071 -0.00160 -0.00076
F4 -0.00212 0.00204 0.00111
F5 -0.00085 -0.00001 -0.00085
F6 0.00083 -0.00769 0.00128
F7 -0.00252 0.00269 0.00141
F8 0.00090 0.00675 -0.00080
F9 0.00563 -0.00527 0.01229
F10 -0.00189 0.00250 0.00000
F11 -0.01054 -0.01237 -0.00593
F12 -0.00024 0.00135 -0.00556
F13 0.00011 -0.04273 0.01614
F14 -0.00161 -0.00055 -0.00116
F15 0.00116 0.00325 -0.00298
F16 -0.00083 -0.00308 0.00050
F17 0.00915 0.01848 0.00182
F18 -0.00031 0.01680 0.00115
F19 0.00425 -0.00722 -0.00262
F20 -0.00377 -0.01505 -0.00472
F21 -0.00045 -0.00122 0.00058
F22 -0.00053 -0.00587 -0.00048
F23 0.02803 -0.03767 -0.03260
F24 -0.00094 0.00240 0.00502
F25 -0.00526 0.01296 0.00240
F26 0.00036 -0.00195 -0.00031
F27 -0.00395 -0.00379 0.00128
F28 0.00191 -0.00368 -0.00594
F29 0.00200 0.00354 0.00213
F30 0.00375 0.01878 -0.00169
F31 -0.00033 0.00043 -0.00560
F32 -0.00221 -0.01790 -0.00160
F33 0.00380 0.00063 -0.00399
F34 0.00108 -0.00196 0.00239
F35 0.00384 0.00137 0.00001
F36 0.00052 -0.00185 -0.01259
F37 -0.03050 -0.02050 0.01258
F38 -0.00028 0.01424 0.00547
Ge1 0.00257 -0.00447 -0.00595
Ge2 -0.00289 -0.00712 -0.00599
Ge3 -0.02148 0.01588 0.00212
Ge4 -0.00133 0.01491 -0.01225
Ge5 -0.01236 -0.11973 -0.01071
Ge6 0.00002 -0.00588 0.01372
La1 0.01474 0.22197 0.02814
La2 -0.00043 -0.00905 0.00173
Yb1 0.00437 0.00680 -0.00668
Yb2 0.01970 -0.03006 0.00687
Yb3 0.00058 -0.00757 0.00017
Yb4 -0.00194 0.00637 0.00134

La1 moved by 0.00459 -0.00042 0.01427
F1 0.00138 -0.00353 0.00724
F2 -0.00383 -0.00533 -0.01097
F3 -0.00095 -0.00249 -0.00327
F4 0.00062 0.00238 -0.00603
F5 0.00077 0.01473 -0.00746
F6 -0.00210 0.00844 0.05833
F7 -0.00036 -0.00051 -0.00225
F8 0.00014 0.00431 0.00007
F9 0.00498 -0.00273 0.01973
F10 -0.00406 0.00061 -0.00150
F11 0.00687 0.00762 0.02145
F12 -0.00055 0.00129 -0.01376
F13 0.00136 -0.01473 0.00649
F14 0.00006 -0.00096 0.00501
F15 0.00239 0.00380 -0.00093
F16 0.01015 0.00071 -0.01103
F17 0.00694 0.00220 0.00609
F18 -0.00701 0.00654 0.00618
F19 0.01534 -0.00689 0.01255
F20 0.01864 0.01213 0.03619
F21 0.00159 -0.00304 -0.01036
F22 -0.00342 -0.01381 -0.01217
F23 -0.00474 0.00583 0.01817
F24 0.00043 0.00123 0.00142
F25 -0.00389 0.00279 0.00463
F26 -0.01210 0.00262 -0.00724
F27 -0.00137 0.00127 -0.00163
F28 0.00217 0.00542 0.00574
F29 0.00307 -0.00549 -0.00303
F30 0.00064 0.00193 -0.00009
F31 -0.00207 0.00573 -0.01912
F32 -0.00503 -0.00439 0.00686
F33 0.00480 0.00528 -0.00493
F34 0.00010 -0.00038 -0.01098
F35 0.00305 0.00027 -0.00248
F36 -0.00325 0.00098 0.00128
F37 0.00027 0.00169 0.00732
F38 -0.00086 -0.00198 0.01095
Ge1 -0.00144 0.00255 0.00787
Ge2 0.00693 0.00255 0.01341
Ge3 0.04340 0.00054 -0.04236
Ge4 0.01092 -0.00818 0.06618
Ge5 -0.00114 -0.00322 -0.02484
Ge6 0.00382 -0.01260 0.02207
La1 -0.05761 -0.01148 -0.19364
La2 -0.00147 -0.00143 0.01940
Yb1 -0.02426 0.00748 0.03536
Yb2 -0.00032 -0.00496 -0.02663
Yb3 -0.00399 -0.00206 0.00469
Yb4 -0.00505 -0.00273 0.01204

La1 moved by -0.00459 0.00042 -0.01427
F1 0.00086 -0.00280 0.00109
F2 0.00428 0.00265 0.01159
F3 -0.00153 -0.00480 0.00122
F4 -0.00432 -0.00033 0.00902
F5 -0.00098 -0.00576 0.01145
F6 0.00731 -0.01101 -0.06130
F7 -0.00516 0.00237 0.00225
F8 -0.00014 -0.00439 -0.00027
F9 0.00147 -0.00099 -0.00062
F10 -0.00062 0.00266 0.00088
F11 -0.01405 -0.00810 -0.01511
F12 -0.00009 0.00015 0.00219
F13 -0.00084 0.00766 -0.01126
F14 0.00277 -0.00418 -0.00152
F15 -0.00406 -0.00198 0.00787
F16 -0.00708 -0.00250 0.00910
F17 -0.00157 0.00043 -0.00517
F18 0.00385 0.00826 -0.00393
F19 -0.00357 0.00622 -0.02029
F20 -0.01502 -0.02260 -0.02394
F21 -0.00184 0.00002 0.01049
F22 0.00186 0.00048 0.00839
F23 0.00526 -0.00752 -0.02601
F24 -0.00053 0.00584 0.00518
F25 0.00156 -0.00028 -0.00248
F26 0.00762 -0.00264 0.00544
F27 -0.00588 -0.00401 0.00443
F28 -0.00092 0.00031 -0.00208
F29 0.00175 0.00673 0.00477
F30 0.00227 0.00745 -0.00792
F31 0.00124 -0.00147 0.00613
F32 0.00444 -0.00714 -0.00653
F33 -0.00129 -0.00490 0.00288
F34 0.00055 -0.00055 0.01417
F35 0.00631 0.00048 0.00162
F36 0.00107 0.00002 -0.01541
F37 -0.00259 0.00225 -0.00540
F38 0.00041 0.00092 -0.00646
Ge1 0.00194 -0.00236 -0.01107
Ge2 -0.00643 -0.00435 -0.01583
Ge3 -0.05290 0.00034 0.03980
Ge4 -0.01139 0.01302 -0.06991
Ge5 0.00254 0.00517 0.02924
Ge6 -0.00352 0.01150 -0.02416
La1 0.05977 0.01305 0.19946
La2 0.00055 0.00159 -0.01948
Yb1 0.02312 -0.00182 -0.03214
Yb2 -0.00838 0.00433 0.02671
Yb3 0.00644 -0.00044 -0.00820
Yb4 0.00550 0.00296 -0.01892

La2 moved by 0.01500 -0.00001 0.00002
F1 -0.01018 -0.00311 0.00260
F2 0.02137 -0.00695 0.00190
F3 -0.01938 -0.00576 -0.00162
F4 0.01253 0.00682 -0.01213
F5 0.01791 0.01183 -0.00962
F6 -0.00104 -0.00041 0.00264
F7 0.02478 0.02948 0.01227
F8 0.00123 0.00460 -0.00366
F9 0.00417 -0.00219 0.01098
F10 0.00924 0.00001 -0.00021
F11 -0.00192 -0.00036 0.00107
F12 -0.01432 0.00132 -0.00572
F13 0.00205 -0.00425 -0.00189
F14 0.00325 -0.00289 0.00501
F15 0.02203 -0.00972 0.02478
F16 0.01479 -0.00177 -0.00151
F17 0.00435 0.00084 -0.00020
F18 -0.00193 0.00732 0.00051
F19 0.00375 -0.00038 -0.00311
F20 0.00368 -0.00952 0.00857
F21 0.01137 -0.00697 -0.00146
F22 0.00591 -0.00798 -0.00076
F23 0.00080 -0.00207 -0.00619
F24 -0.01038 0.00837 0.00282
F25 -0.00162 0.00162 0.00293
F26 -0.01321 -0.00001 -0.00054
F27 -0.00349 -0.00297 0.00271
F28 0.00112 0.00277 -0.00121
F29 -0.00174 0.00143 0.00382
F30 0.00662 0.00380 -0.00235
F31 0.00085 -0.00234 -0.00963
F32 -0.00072 -0.00506 0.00009
F33 -0.00251 -0.00010 -0.00067
F34 -0.00395 0.00236 0.00477
F35 0.01934 -0.00855 -0.01134
F36 -0.00427 0.00201 -0.01199
F37 -0.00077 0.00234 0.00165
F38 -0.00107 -0.00022 0.00431
Ge1 0.11261 -0.00398 0.00167
Ge2 -0.00217 0.01209 0.02652
Ge3 -0.00242 -0.00037 0.00212
Ge4 -0.01091 0.02907 -0.00178
Ge5 -0.00431 0.00220 -0.00309
Ge6 0.00120 -0.00490 0.00368
La1 -0.00094 0.00148 0.00231
La2 -0.23389 -0.00916 -0.00628
Yb1 0.00048 -0.00242 -0.01385
Yb2 -0.00216 -0.00012 0.00221
Yb3 0.01624 0.00352 -0.01757
Yb4 0.02763 -0.03079 -0.00358

La2 moved by -0.01500 0.00001 -0.00002
F1 0.01243 -0.00322 0.00579
F2 -0.01964 0.00444 -0.00002
F3 0.01691 -0.00174 -0.00043
F4 -0.01658 -0.00516 0.01613
F5 -0.01776 -0.00208 0.01330
F6 0.00451 -0.00114 -0.00125
F7 -0.03363 -0.02991 -0.01333
F8 -0.00124 -0.00465 0.00352
F9 0.00237 -0.00154 0.00830
F10 -0.01391 0.00327 -0.00039
F11 -0.00405 0.00028 0.00545
F12 0.01362 0.00019 -0.00606
F13 -0.00146 -0.00256 -0.00266
F14 -0.00040 -0.00223 -0.00136
F15 -0.02466 0.01290 -0.01907
F16 -0.01194 -0.00002 -0.00033
F17 0.00101 0.00177 0.00113
F18 -0.00123 0.00747 0.00177
F19 0.00719 -0.00006 -0.00460
F20 -0.00180 -0.00211 -0.00049
F21 -0.01212 0.00489 0.00210
F22 -0.00750 -0.00548 -0.00305
F23 -0.00005 0.00010 -0.00131
F24 0.01024 -0.00114 0.00375
F25 -0.00067 0.00091 -0.00079
F26 0.00901 -0.00011 -0.00124
F27 -0.00377 0.00026 0.00012
F28 0.00071 0.00219 0.00579
F29 0.00652 -0.00027 -0.00211
F30 -0.00362 0.00570 -0.00608
F31 -0.00165 0.00651 -0.00327
F32 0.00018 -0.00643 0.00027
F33 0.00607 0.00055 -0.00140
F34 0.00458 -0.00327 -0.00165
F35 -0.00684 0.00824 0.00961
F36 0.00208 -0.00098 -0.00228
F37 -0.00138 0.00159 0.00014
F38 0.00058 -0.00087 0.00040
Ge1 -0.11195 0.00373 -0.00484
Ge2 0.00268 -0.01365 -0.02872
Ge3 -0.00715 0.00125 -0.00481
Ge4 0.01019 -0.02375 -0.00279
Ge5 0.00569 -0.00033 0.00792
Ge6 -0.00091 0.00360 -0.00571
La1 0.00548 0.00030 0.00227
La2 0.23287 0.00962 0.00694
Yb1 -0.00176 0.00811 0.01714
Yb2 -0.00671 -0.00035 -0.00262
Yb3 -0.01355 -0.00606 0.01399
Yb4 -0.02697 0.03124 -0.00313

La2 moved by 0.00271 0.01475 0.00001
F1 -0.00099 0.00013 -0.00237
F2 0.00941 0.00339 0.00394
F3 0.00036 0.01102 0.00009
F4 0.00213 0.01504 -0.00957
F5 0.02229 0.02490 -0.01971
F6 0.00340 -0.00169 -0.00131
F7 0.01606 0.02666 0.00804
F8 0.00111 0.00610 -0.00144
F9 0.00275 -0.00264 0.00847
F10 -0.00284 0.00274 -0.00418
F11 -0.00327 -0.00082 0.00341
F12 -0.00477 0.00155 -0.00140
F13 0.00009 0.00199 0.00041
F14 0.00236 -0.00254 0.00477
F15 -0.00838 0.02254 -0.01569
F16 -0.00320 -0.01633 -0.00258
F17 0.00128 0.00289 -0.00088
F18 -0.00136 0.00969 0.00141
F19 0.00597 -0.00113 -0.00306
F20 -0.00140 -0.01861 0.00198
F21 -0.00458 0.01334 0.00320
F22 -0.00761 0.00750 -0.01004
F23 0.00058 -0.00361 -0.00534
F24 -0.00285 -0.00745 0.00265
F25 0.00044 0.00255 0.00003
F26 -0.00091 -0.01121 -0.00257
F27 -0.00554 -0.00889 0.00181
F28 0.00099 0.00189 0.00550
F29 0.00256 0.00749 -0.00044
F30 0.00227 0.01510 0.00075
F31 -0.00487 -0.01283 -0.00889
F32 -0.00074 -0.00869 0.00026
F33 0.00271 -0.00055 -0.00020
F34 0.00361 -0.00517 -0.00186
F35 0.00260 0.00672 0.00080
F36 0.00122 -0.00146 -0.00242
F37 -0.00142 -0.00023 -0.00061
F38 -0.00098 0.00095 0.00364
Ge1 0.02965 -0.01435 0.00075
Ge2 0.00561 -0.00074 0.01297
Ge3 -0.00570 0.00291 -0.00472
Ge4 0.01991 0.11295 0.01209
Ge5 -0.00052 -0.00999 0.01166
Ge6 -0.00483 -0.00323 -0.00827
La1 0.00227 0.01004 0.00068
La2 -0.05129 -0.21613 0.01925
Yb1 -0.00673 0.01140 0.01841
Yb2 -0.00422 -0.00158 0.00146
Yb3 0.01467 -0.00138 -0.01615
Yb4 -0.02733 0.02970 -0.00478

La2 moved by -0.00271 -0.01475 -0.00001
F1 0.00331 -0.00650 0.01049
F2 -0.00866 -0.00604 -0.00288
F3 -0.00280 -0.01825 -0.00217
F4 -0.00632 -0.01321 0.01355
F5 -0.02050 -0.01339 0.02230
F6 0.00007 0.00016 0.00273
F7 -0.02339 -0.02544 -0.00854
F8 -0.00113 -0.00623 0.00131
F9 0.00377 -0.00108 0.01080
F10 -0.00195 0.00058 0.00356
F11 -0.00269 0.00075 0.00313
F12 0.00418 -0.00015 -0.01016
F13 0.00050 -0.00874 -0.00492
F14 0.00049 -0.00260 -0.00114
F15 0.00567 -0.01985 0.02166
F16 0.00634 0.01452 0.00077
F17 0.00414 -0.00028 0.00181
F18 -0.00180 0.00514 0.00086
F19 0.00491 0.00071 -0.00463
F20 0.00332 0.00702 0.00641
F21 0.00336 -0.01533 -0.00237
F22 0.00656 -0.02425 0.00673
F23 0.00025 0.00156 -0.00216
F24 0.00279 0.01435 0.00390
F25 -0.00281 -0.00003 0.00207
F26 -0.00360 0.01122 0.00082
F27 -0.00168 0.00614 0.00097
F28 0.00085 0.00305 -0.00095
F29 0.00228 -0.00628 0.00219
F30 0.00070 -0.00560 -0.00946
F31 0.00394 0.01708 -0.00427
F32 0.00018 -0.00283 0.00010
F33 0.00079 0.00097 -0.00186
F34 -0.00297 0.00426 0.00498
F35 0.00704 -0.00597 -0.00166
F36 -0.00342 0.00249 -0.01184
F37 -0.00075 0.00412 0.00243
F38 0.00048 -0.00204 0.00109
Ge1 -0.02972 0.01470 -0.00374
Ge2 -0.00501 -0.00125 -0.01553
Ge3 -0.00381 -0.00206 0.00203
Ge4 -0.02028 -0.10811 -0.01688
Ge5 0.00197 0.01187 -0.00695
Ge6 0.00523 0.00207 0.00631
La1 0.00218 -0.00824 0.00365
La2 0.05189 0.21614 -0.01823
Yb1 0.00533 -0.00578 -0.01500
Yb2 -0.00468 0.00118 -0.00171
Yb3 -0.01216 -0.00101 0.01241
Yb4 0.02765 -0.02960 -0.00207

La2 moved by 0.00459 -0.00042 0.01427
F1 -0.00291 -0.00436 0.00278
F2 0.02495 -0.00634 0.01524
F3 -0.00760 -0.00269 0.00557
F4 -0.00427 -0.00934 0.03590
F5 -0.00230 0.00165 0.01467
F6 0.00348 -0.00207 -0.00848
F7 0.01282 0.01569 0.01339
F8 -0.00007 0.00534 -0.00615
F9 0.00194 -0.00235 0.00183
F10 0.00148 -0.00443 -0.00616
F11 -0.00328 -0.00042 -0.00214
F12 -0.00217 0.00058 0.00803
F13 0.00165 0.00393 -0.01067
F14 -0.00094 -0.00187 -0.00982
F15 0.01468 -0.01008 0.04743
F16 0.00571 0.00124 0.00597
F17 -0.00427 0.00081 -0.00828
F18 -0.00174 0.00833 -0.00256
F19 0.00681 0.00007 -0.00649
F20 0.00206 -0.00697 0.00841
F21 0.00165 0.00030 0.02147
F22 0.00215 -0.00604 0.00726
F23 -0.00125 -0.00222 -0.00790
F24 -0.00313 0.00309 0.00518
F25 0.00761 0.00069 -0.00566
F26 -0.00517 0.00252 0.00288
F27 -0.00155 0.00208 0.00078
F28 0.00126 0.00344 -0.01169
F29 0.00449 -0.00245 -0.00128
F30 0.00418 0.01675 0.01058
F31 -0.00042 -0.00277 0.00459
F32 -0.00010 -0.00663 -0.00280
F33 -0.00146 0.00103 -0.00324
F34 0.00061 -0.00088 0.01189
F35 0.00369 -0.00008 0.00623
F36 -0.00377 0.00245 -0.01152
F37 -0.00110 -0.00378 -0.00703
F38 0.00222 -0.00117 -0.01001
Ge1 0.03517 0.00099 -0.02525
Ge2 0.01121 0.01721 0.03121
Ge3 -0.00434 -0.00044 0.01578
Ge4 -0.00788 -0.00906 -0.03546
Ge5 -0.00709 -0.00140 0.06079
Ge6 0.00795 -0.00885 0.01553
La1 0.00352 -0.00114 0.02102
La2 -0.07674 0.02245 -0.20163
Yb1 -0.01036 0.01274 0.00800
Yb2 -0.00186 0.00304 0.02070
Yb3 -0.02215 -0.00811 0.01952
Yb4 0.01667 -0.02053 -0.03839

La2 moved by -0.00459 0.00042 -0.01427
F1 0.00524 -0.00197 0.00519
F2 -0.02210 0.00408 -0.01269
F3 0.00516 -0.00458 -0.00765
F4 -0.00082 0.01031 -0.03063
F5 0.00213 0.00742 -0.01043
F6 -0.00003 0.00054 0.00990
F7 -0.01939 -0.01432 -0.01332
F8 0.00005 -0.00537 0.00601
F9 0.00460 -0.00139 0.01742
F10 -0.00618 0.00758 0.00548
F11 -0.00266 0.00033 0.00863
F12 0.00154 0.00085 -0.01944
F13 -0.00111 -0.01089 0.00623
F14 0.00381 -0.00325 0.01343
F15 -0.01813 0.01396 -0.04227
F16 -0.00283 -0.00304 -0.00782
F17 0.00976 0.00182 0.00929
F18 -0.00141 0.00646 0.00481
F19 0.00411 -0.00050 -0.00126
F20 -0.00021 -0.00458 -0.00048
F21 -0.00222 -0.00305 -0.02130
F22 -0.00378 -0.00740 -0.01108
F23 0.00207 0.00023 0.00033
F24 0.00304 0.00390 0.00135
F25 -0.01012 0.00184 0.00781
F26 0.00093 -0.00258 -0.00466
F27 -0.00569 -0.00476 0.00209
F28 0.00059 0.00152 0.01622
F29 0.00034 0.00359 0.00307
F30 -0.00104 -0.00832 -0.02154
F31 -0.00038 0.00691 -0.01731
F32 -0.00046 -0.00486 0.00313
F33 0.00495 -0.00059 0.00120
F34 0.00006 -0.00006 -0.00864
F35 0.00588 0.00082 -0.00706
F36 0.00161 -0.00145 -0.00284
F37 -0.00106 0.00777 0.00888
F38 -0.00273 0.00008 0.01476
Ge1 -0.03496 -0.00084 0.02229
Ge2 -0.01037 -0.01858 -0.03332
Ge3 -0.00524 0.00133 -0.01833
Ge4 0.00719 0.01400 0.03080
Ge5 0.00875 0.00329 -0.05685
Ge6 -0.00751 0.00746 -0.01753
La1 0.00100 0.00297 -0.01639
La2 0.07758 -0.02268 0.20156
Yb1 0.00895 -0.00700 -0.00491
Yb2 -0.00708 -0.00350 -0.02082
Yb3 0.02446 0.00553 -0.02324
Yb4 -0.01627 0.02096 0.03191

Yb1 moved by 0.01500 -0.00001 0.00002
F1 0.00121 -0.00306 0.00268
F2 -0.00312 0.00219 0.00399
F3 -0.00103 -0.00633 -0.00294
F4 0.00152 0.00118 0.00154
F5 -0.00102 0.00421 0.00393
F6 0.05063 -0.00399 -0.02717
F7 -0.00020 0.00091 0.00023
F8 -0.00194 0.00940 0.00031
F9 0.01516 0.00340 0.01407
F10 0.01947 -0.03396 0.00429
F11 -0.01188 -0.00050 0.00128
F12 0.00075 -0.00013 -0.00694
F13 0.00007 -0.00601 -0.00077
F14 0.00173 -0.00368 0.00046
F15 0.00191 -0.00168 0.00509
F16 0.00357 -0.00118 0.00244
F17 0.00036 0.00155 0.00057
F18 -0.00239 0.01148 -0.00274
F19 0.01316 -0.00008 -0.00802
F20 0.00163 -0.00592 0.00758
F21 0.01864 -0.00788 -0.00303
F22 -0.00204 -0.00694 -0.00077
F23 -0.00320 0.00230 -0.00326
F24 0.00057 0.00546 0.00171
F25 0.00122 0.00077 0.00134
F26 -0.00730 0.00031 -0.00192
F27 0.03440 0.02825 -0.00925
F28 -0.00233 0.00487 0.00298
F29 0.03552 0.02363 0.00605
F30 0.00137 0.00476 -0.00226
F31 -0.00649 0.00033 -0.00041
F32 -0.00247 -0.00996 -0.00355
F33 -0.00026 0.00815 -0.00239
F34 0.04696 -0.02261 0.02583
F35 0.00241 0.00100 -0.00027
F36 -0.00216 0.00049 -0.01101
F37 0.00045 0.00386 0.00212
F38 -0.00044 -0.00271 0.00518
Ge1 -0.00040 0.00036 0.00182
Ge2 0.05705 -0.00802 -0.00084
Ge3 0.00441 -0.00193 0.02798
Ge4 0.00792 0.00536 -0.01385
Ge5 0.00078 0.00255 -0.00257
Ge6 0.01463 -0.01323 -0.00183
La1 0.00984 -0.00568 -0.02515
La2 0.00058 -0.00617 -0.01070
Yb1 -0.25946 -0.02442 -0.00532
Yb2 -0.00033 -0.00288 0.00390
Yb3 -0.02186 0.04231 0.00084
Yb4 -0.01761 0.00984 0.01876

Yb1 moved by -0.01500 0.00001 -0.00002
F1 0.00105 -0.00331 0.00548
F2 0.00359 -0.00480 -0.00324
F3 -0.00148 -0.00101 0.00086
F4 -0.00517 0.00087 0.00149
F5 0.00083 0.00462 0.00020
F6 -0.04982 0.00303 0.03213
F7 -0.00535 0.00096 -0.00027
F8 0.00195 -0.00935 -0.00047
F9 -0.00817 -0.00702 0.00622
F10 -0.02036 0.03412 -0.00435
F11 0.00598 0.00040 0.00518
F12 -0.00141 0.00158 -0.00467
F13 0.00050 -0.00085 -0.00376
F14 0.00117 -0.00145 0.00317
F15 -0.00358 0.00342 0.00171
F16 -0.00052 -0.00061 -0.00427
F17 0.00509 0.00107 0.00037
F18 -0.00075 0.00330 0.00499
F19 -0.00227 -0.00036 0.00030
F20 0.00027 -0.00570 0.00058
F21 -0.01890 0.00462 0.00274
F22 0.00049 -0.00638 -0.00295
F23 0.00400 -0.00430 -0.00430
F24 -0.00066 0.00167 0.00483
F25 -0.00364 0.00175 0.00079
F26 0.00287 -0.00035 0.00018
F27 -0.04104 -0.02883 0.01180
F28 0.00418 0.00008 0.00155
F29 -0.03143 -0.02460 -0.00446
F30 0.00156 0.00468 -0.00602
F31 0.00562 0.00388 -0.01235
F32 0.00193 -0.00150 0.00391
F33 0.00364 -0.00773 0.00032
F34 -0.04785 0.02305 -0.02526
F35 0.00697 -0.00026 -0.00061
F36 -0.00002 0.00053 -0.00332
F37 -0.00262 0.00011 -0.00027
F38 -0.00008 0.00163 -0.00045
Ge1 0.00091 -0.00019 -0.00479
Ge2 -0.05604 0.00600 -0.00168
Ge3 -0.01404 0.00284 -0.03054
Ge4 -0.00864 -0.00034 0.00899
Ge5 0.00072 -0.00062 0.00708
Ge6 -0.01419 0.01196 -0.00017
La1 -0.00533 0.00750 0.02983
La2 -0.00164 0.00646 0.01069
Yb1 0.25777 0.03151 0.00655
Yb2 -0.00860 0.00242 -0.00409
Yb3 0.02429 -0.04490 -0.00456
Yb4 0.01826 -0.00961 -0.02514

Yb1 moved by 0.00271 0.01475 0.00001
F1 0.00117 -0.00388 0.00296
F2 0.00065 -0.00398 -0.00226
F3 -0.00232 -0.00517 -0.00380
F4 -0.00137 -0.01105 0.00142
F5 0.00050 0.00702 0.00199
F6 0.00729 0.01049 -0.00034
F7 -0.00389 -0.00081 -0.00039
F8 0.00055 -0.01099 -0.00116
F9 0.00774 0.00925 0.01405
F10 -0.01779 0.02654 -0.00376
F11 -0.00586 0.00136 0.00348
F12 -0.00034 -0.00605 -0.00468
F13 0.00010 -0.00229 -0.00147
F14 0.00098 -0.01001 0.00091
F15 -0.00181 0.00259 0.00105
F16 0.00029 0.00208 0.00145
F17 0.00165 0.00042 0.00076
F18 -0.00135 0.01108 0.00179
F19 0.00741 0.00097 -0.00590
F20 0.00078 -0.00570 0.00450
F21 -0.00479 0.01778 0.01286
F22 -0.00103 -0.00875 -0.00126
F23 0.00019 -0.00130 -0.00404
F24 0.00007 0.00211 0.00403
F25 -0.00021 0.00021 0.00162
F26 -0.00190 0.00057 0.00010
F27 0.05707 0.06769 -0.01770
F28 0.00150 0.00227 0.00002
F29 0.04707 0.04742 0.00766
F30 0.00154 0.00404 -0.00547
F31 -0.00218 0.00599 -0.00682
F32 -0.00130 -0.00713 -0.00127
F33 0.01578 -0.01240 -0.00141
F34 -0.01556 0.02317 -0.01362
F35 0.00564 -0.00082 -0.00080
F36 -0.00133 0.00112 -0.00756
F37 -0.00077 -0.00149 -0.00053
F38 -0.00235 -0.00564 0.00774
Ge1 0.00095 0.00839 -0.00064
Ge2 -0.00590 0.00090 0.00052
Ge3 -0.00006 -0.00735 0.00868
Ge4 0.00249 -0.00105 -0.00598
Ge5 0.00204 0.00677 -0.00155
Ge6 -0.01216 0.00920 0.00159
La1 0.00104 -0.00379 0.00270
La2 -0.00539 0.00857 0.01017
Yb1 -0.07621 -0.26558 0.00727
Yb2 -0.00441 0.00461 0.00085
Yb3 0.00128 0.11005 -0.00086
Yb4 0.00459 -0.01750 -0.00694

Yb1 moved by -0.00271 -0.01475 -0.00001
F1 0.00109 -0.00249 0.00523
F2 -0.00022 0.00121 0.00281
F3 -0.00017 -0.00223 0.00177
F4 -0.00250 0.01314 0.00175
F5 -0.00072 0.00177 0.00212
F6 -0.00359 -0.01184 0.00169
F7 -0.00168 0.00267 0.00040
F8 -0.00055 0.01083 0.00104
F9 -0.00105 -0.01312 0.00549
F10 0.01415 -0.02340 0.00325
F11 -0.00006 -0.00145 0.00305
F12 -0.00025 0.00747 -0.00675
F13 0.00048 -0.00466 -0.00306
F14 0.00175 0.00491 0.00254
F15 0.00014 -0.00087 0.00581
F16 0.00268 -0.00385 -0.00325
F17 0.00383 0.00218 0.00019
F18 -0.00180 0.00362 0.00048
F19 0.00349 -0.00141 -0.00177
F20 0.00113 -0.00592 0.00372
F21 0.00470 -0.02079 -0.01323
F22 -0.00054 -0.00449 -0.00246
F23 0.00056 -0.00064 -0.00349
F24 -0.00015 0.00505 0.00255
F25 -0.00222 0.00231 0.00048
F26 -0.00251 -0.00061 -0.00187
F27 -0.05908 -0.06262 0.01923
F28 0.00033 0.00274 0.00446
F29 -0.04701 -0.05320 -0.00646
F30 0.00140 0.00540 -0.00278
F31 0.00134 -0.00169 -0.00613
F32 0.00078 -0.00426 0.00165
F33 -0.01182 0.01273 -0.00069
F34 0.01608 -0.02447 0.01660
F35 0.00377 0.00155 -0.00007
F36 -0.00084 -0.00010 -0.00671
F37 -0.00136 0.00555 0.00236
F38 0.00193 0.00455 -0.00320
Ge1 -0.00051 -0.00819 -0.00256
Ge2 0.00630 -0.00247 -0.00295
Ge3 -0.00961 0.00825 -0.01157
Ge4 -0.00310 0.00595 0.00126
Ge5 -0.00059 -0.00482 0.00619
Ge6 0.01237 -0.01054 -0.00358
La1 0.00355 0.00544 0.00151
La2 0.00458 -0.00822 -0.01027
Yb1 0.07297 0.27085 -0.00158
Yb2 -0.00440 -0.00510 -0.00095
Yb3 0.00114 -0.11252 -0.00267
Yb4 -0.00410 0.01778 0.00038

Yb1 moved by 0.00459 -0.00042 0.01427
F1 0.00130 -0.00323 -0.00631
F2 0.00195 0.00340 0.01090
F3 -0.00510 -0.01187 -0.00554
F4 -0.00212 -0.00276 0.00847
F5 0.00134 0.00438 -0.00057
F6 -0.01774 0.00113 0.03334
F7 -0.00275 0.00014 -0.00187
F8 -0.00060 0.00337 0.00248
F9 0.01468 0.00822 0.02981
F10 0.00212 -0.01191 0.01364
F11 -0.01144 0.00084 -0.00068
F12 0.00012 0.00157 -0.00288
F13 0.00128 0.00031 -0.00519
F14 0.00286 -0.00220 0.00616
F15 0.00289 -0.00404 -0.00577
F16 0.01161 0.00208 -0.00572
F17 0.00208 0.00143 -0.00088
F18 -0.00456 0.01704 -0.00543
F19 0.00918 0.00043 -0.01496
F20 -0.00024 -0.00492 -0.00831
F21 -0.00071 0.00619 0.03619
F22 -0.00059 -0.00666 -0.00222
F23 0.00160 -0.00369 -0.00796
F24 0.00000 0.00979 -0.00085
F25 -0.00024 0.00127 -0.00092
F26 -0.01007 0.00147 -0.00508
F27 -0.00342 -0.00767 0.01389
F28 0.00141 -0.00094 0.00906
F29 0.01697 0.01468 0.01415
F30 0.00248 0.00426 -0.01298
F31 0.00076 0.00023 -0.00107
F32 -0.00483 -0.01437 -0.00739
F33 0.00219 -0.00046 0.00530
F34 0.05275 -0.03292 0.06129
F35 0.00411 0.00038 -0.00186
F36 -0.00580 0.00113 -0.02444
F37 -0.00048 -0.00340 -0.00184
F38 -0.00013 0.00055 0.00547
Ge1 0.00276 0.00151 0.01006
Ge2 0.02105 -0.00423 -0.01724
Ge3 0.02127 -0.00571 0.05914
Ge4 -0.00423 -0.00089 0.00786
Ge5 -0.00196 0.00190 0.01218
Ge6 0.00212 -0.00430 -0.01665
La1 -0.00968 0.00980 0.03227
La2 -0.01465 0.01670 0.00822
Yb1 -0.08327 0.00634 -0.26466
Yb2 -0.00015 -0.00072 0.00829
Yb3 -0.00323 0.00720 -0.02548
Yb4 0.00717 -0.00088 0.06652

Yb1 moved by -0.00459 0.00042 -0.01427
F1 0.00095 -0.00312 0.01450
F2 -0.00153 -0.00615 -0.01039
F3 0.00266 0.00466 0.00348
F4 -0.00154 0.00484 -0.00559
F5 -0.00156 0.00445 0.00465
F6 0.01970 -0.00238 -0.03066
F7 -0.00283 0.00173 0.00182
F8 0.00059 -0.00350 -0.00259
F9 -0.00577 -0.01115 -0.00657
F10 -0.00591 0.01467 -0.01429
F11 0.00538 -0.00092 0.00721
F12 -0.00079 -0.00013 -0.00884
F13 -0.00070 -0.00717 0.00069
F14 0.00003 -0.00291 -0.00245
F15 -0.00464 0.00589 0.01265
F16 -0.00879 -0.00392 0.00391
F17 0.00336 0.00118 0.00187
F18 0.00137 -0.00214 0.00766
F19 0.00178 -0.00087 0.00717
F20 0.00215 -0.00671 0.01649
F21 0.00148 -0.01078 -0.03945
F22 -0.00096 -0.00663 -0.00156
F23 -0.00083 0.00171 0.00045
F24 -0.00009 -0.00278 0.00740
F25 -0.00216 0.00125 0.00307
F26 0.00581 -0.00154 0.00330
F27 -0.00431 0.00423 -0.01078
F28 0.00041 0.00589 -0.00444
F29 -0.01188 -0.01332 -0.01208
F30 0.00046 0.00518 0.00473
F31 -0.00157 0.00406 -0.01201
F32 0.00424 0.00282 0.00772
F33 0.00125 0.00094 -0.00736
F34 -0.05683 0.03521 -0.06334
F35 0.00531 0.00035 0.00095
F36 0.00363 -0.00013 0.01024
F37 -0.00166 0.00734 0.00370
F38 -0.00038 -0.00165 -0.00064
Ge1 -0.00230 -0.00135 -0.01295
Ge2 -0.02064 0.00254 0.01481
Ge3 -0.03043 0.00656 -0.06121
Ge4 0.00359 0.00587 -0.01238
Ge5 0.00343 0.00006 -0.00782
Ge6 -0.00165 0.00303 0.01463
La1 0.01408 -0.00799 -0.02792
La2 0.01387 -0.01663 -0.00806
Yb1 0.08408 -0.00231 0.27127
Yb2 -0.00868 0.00025 -0.00861
Yb3 0.00567 -0.00971 0.02180
Yb4 -0.00680 0.00120 -0.07417

Yb2 moved by 0.01500 -0.00001 0.00002
F1 0.00856 -0.00682 -0.00262
F2 0.00075 -0.00171 0.00234
F3 -0.00063 -0.00340 -0.00091
F4 0.00087 0.00186 -0.00289
F5 -0.00068 0.00560 0.00249
F6 -0.00253 0.00155 0.00478
F7 -0.00084 -0.00004 -0.00123
F8 -0.00073 -0.00436 0.00729
F9 0.00090 -0.00535 0.00437
F10 0.00147 0.00124 -0.00119
F11 0.00886 -0.00155 0.00139
F12 -0.00109 0.00068 -0.00746
F13 -0.01199 0.00062 -0.00353
F14 0.02279 -0.00304 0.02534
F15 -0.00055 -0.00030 0.00138
F16 0.00174 -0.00057 -0.00180
F17 0.01666 0.01328 -0.00137
F18 0.00665 0.00874 0.00268
F19 -0.00200 -0.00113 -0.00341
F20 -0.00209 -0.00477 0.00079
F21 0.00018 -0.00149 -0.00096
F22 -0.00098 -0.00708 -0.00184
F23 0.02732 -0.01989 0.02640
F24 0.00185 0.00270 0.00334
F25 0.01585 -0.00771 -0.01132
F26 -0.00327 0.00022 -0.00035
F27 -0.00487 -0.00410 -0.00084
F28 0.01389 -0.00521 0.01019
F29 0.00117 0.00320 -0.00013
F30 -0.01237 0.00450 -0.00517
F31 -0.00011 0.00200 -0.00558
F32 0.02098 -0.00432 -0.00233
F33 -0.00518 -0.00059 0.00016
F34 -0.00070 0.00010 0.00132
F35 0.00514 0.00056 0.00115
F36 0.00316 -0.00283 -0.00103
F37 -0.01833 -0.00029 0.00055
F38 -0.01535 0.00087 0.00202
Ge1 -0.00699 0.00115 -0.00312
Ge2 -0.00210 0.00458 -0.00508
Ge3 -0.01368 0.02940 -0.00067
Ge4 0.00218 0.00044 -0.00099
Ge5 0.12118 -0.00265 0.01002
Ge6 0.00051 0.00006 -0.02192
La1 0.02931 -0.02881 -0.00310
La2 0.00182 -0.00007 0.00212
Yb1 0.00349 0.00208 0.00479
Yb2 -0.22632 0.03398 -0.03828
Yb3 0.01901 -0.00189 0.01756
Yb4 -0.00292 0.00055 -0.00338

Yb2 moved by -0.01500 0.00001 -0.00002
F1 -0.00633 0.00034 0.01068
F2 -0.00032 -0.00100 -0.00172
F3 -0.00183 -0.00387 -0.00110
F4 -0.00460 0.00020 0.00589
F5 0.00046 0.00320 0.00159
F6 0.00600 -0.00309 -0.00335
F7 -0.00461 0.00190 0.00123
F8 0.00077 0.00428 -0.00733
F9 0.00557 0.00167 0.01479
F10 -0.00619 0.00204 0.00056
F11 -0.01467 0.00149 0.00512
F12 0.00045 0.00076 -0.00411
F13 0.01256 -0.00760 -0.00100
F14 -0.02055 -0.00189 -0.02344
F15 -0.00109 0.00204 0.00544
F16 0.00125 -0.00124 -0.00004
F17 -0.00694 -0.00928 0.00231
F18 -0.00976 0.00619 -0.00031
F19 0.01273 0.00073 -0.00428
F20 0.00400 -0.00683 0.00733
F21 -0.00044 -0.00155 0.00106
F22 -0.00058 -0.00620 -0.00193
F23 -0.02555 0.01630 -0.03252
F24 -0.00196 0.00434 0.00326
F25 -0.02315 0.01162 0.01466
F26 -0.00111 -0.00026 -0.00142
F27 -0.00238 0.00139 0.00366
F28 -0.01152 0.00947 -0.00638
F29 0.00365 -0.00203 0.00191
F30 0.01527 0.00491 -0.00325
F31 -0.00072 0.00226 -0.00739
F32 -0.02226 -0.00884 0.00279
F33 0.00877 0.00105 -0.00217
F34 0.00137 -0.00103 0.00185
F35 0.00411 0.00018 -0.00201
F36 -0.00530 0.00387 -0.01316
F37 0.01621 0.00442 0.00131
F38 0.01486 -0.00199 0.00285
Ge1 0.00752 -0.00086 -0.00032
Ge2 0.00263 -0.00627 0.00261
Ge3 0.00414 -0.02891 -0.00200
Ge4 -0.00284 0.00453 -0.00359
Ge5 -0.11972 0.00485 -0.00545
Ge6 -0.00028 -0.00141 0.01985
La1 -0.02495 0.03046 0.00767
La2 -0.00271 0.00027 -0.00195
Yb1 -0.00480 0.00362 -0.00151
Yb2 0.21792 -0.03332 0.03800
Yb3 -0.01642 -0.00067 -0.02140
Yb4 0.00333 -0.00026 -0.00328

Yb2 moved by 0.00271 0.01475 0.00001
F1 0.00049 0.01175 0.01313
F2 0.00019 -0.00082 0.00071
F3 -0.00173 -0.00561 -0.00342
F4 -0.00187 0.00207 0.00046
F5 -0.00022 0.00222 0.00174
F6 0.00412 -0.00326 -0.00318
F7 -0.00525 0.00311 -0.00170
F8 -0.00185 0.00680 0.00723
F9 0.00100 -0.01465 0.00706
F10 -0.00258 -0.00012 0.00134
F11 -0.00851 -0.01650 0.00207
F12 -0.00027 0.00176 -0.00675
F13 -0.00179 -0.01298 -0.00268
F14 0.00554 0.01005 0.01067
F15 -0.00133 -0.00153 0.00123
F16 0.00140 -0.00171 -0.00013
F17 0.00882 0.01726 -0.00088
F18 -0.00224 0.02558 -0.00589
F19 0.00897 -0.01340 -0.00496
F20 0.00323 -0.00723 0.00822
F21 0.00013 -0.00244 -0.00054
F22 -0.00085 -0.00559 -0.00180
F23 -0.01334 0.03903 -0.03522
F24 0.00011 0.00834 0.00563
F25 0.00007 0.01017 0.00268
F26 -0.00164 -0.00107 -0.00042
F27 -0.00413 -0.00161 0.00071
F28 0.00005 0.01754 -0.00638
F29 0.00222 0.00037 0.00128
F30 0.00031 0.00734 -0.00942
F31 -0.00035 0.00126 -0.00600
F32 0.01551 0.00345 -0.00431
F33 0.00502 0.00185 -0.00151
F34 0.00058 -0.00123 0.00103
F35 0.00730 0.00168 -0.00246
F36 -0.00295 -0.01302 -0.00678
F37 -0.00234 0.01399 0.00246
F38 -0.00333 0.00102 0.00708
Ge1 -0.00091 -0.01322 0.01281
Ge2 0.00319 0.00276 -0.00509
Ge3 0.00903 0.11920 0.00752
Ge4 -0.00120 0.00608 -0.00572
Ge5 0.02131 -0.01131 0.00387
Ge6 -0.00488 -0.01415 0.01279
La1 -0.02390 0.03106 0.00756
La2 0.00010 -0.00138 0.00368
Yb1 -0.00258 0.00805 0.00266
Yb2 -0.01219 -0.21123 -0.00566
Yb3 0.00287 -0.00722 -0.00092
Yb4 0.00069 0.00746 -0.00385

Yb2 moved by -0.00271 -0.01475 -0.00001
F1 0.00168 -0.01833 -0.00483
F2 0.00026 -0.00184 -0.00006
F3 -0.00073 -0.00163 0.00138
F4 -0.00183 0.00000 0.00249
F5 0.00001 0.00661 0.00236
F6 -0.00062 0.00171 0.00461
F7 -0.00027 -0.00125 0.00169
F8 0.00184 -0.00678 -0.00735
F9 0.00561 0.01093 0.01231
F10 -0.00218 0.00341 -0.00191
F11 0.00243 0.01644 0.00449
F12 -0.00039 -0.00032 -0.00487
F13 0.00233 0.00630 -0.00182
F14 -0.00269 -0.01501 -0.00701
F15 -0.00040 0.00336 0.00558
F16 0.00155 -0.00011 -0.00171
F17 -0.00218 -0.01447 0.00184
F18 -0.00103 -0.00570 0.00761
F19 0.00204 0.01289 -0.00277
F20 -0.00131 -0.00441 -0.00008
F21 -0.00039 -0.00058 0.00065
F22 -0.00070 -0.00772 -0.00195
F23 0.01623 -0.04308 0.02950
F24 -0.00022 -0.00135 0.00090
F25 -0.00254 -0.00774 -0.00062
F26 -0.00270 0.00102 -0.00137
F27 -0.00311 -0.00119 0.00212
F28 0.00225 -0.01299 0.01050
F29 0.00261 0.00087 0.00046
F30 0.00258 0.00209 0.00124
F31 -0.00047 0.00300 -0.00696
F32 -0.01872 -0.01894 0.00513
F33 -0.00147 -0.00142 -0.00054
F34 0.00010 0.00028 0.00212
F35 0.00204 -0.00094 0.00162
F36 0.00076 0.01401 -0.00765
F37 0.00018 -0.01015 -0.00062
F38 0.00280 -0.00208 -0.00243
Ge1 0.00139 0.01349 -0.01604
Ge2 -0.00257 -0.00456 0.00256
Ge3 -0.01889 -0.11811 -0.01012
Ge4 0.00051 -0.00108 0.00112
Ge5 -0.01949 0.01321 0.00062
Ge6 0.00517 0.01289 -0.01473
La1 0.02854 -0.02916 -0.00297
La2 -0.00095 0.00149 -0.00366
Yb1 0.00114 -0.00234 0.00051
Yb2 0.00224 0.21175 0.00391
Yb3 -0.00026 0.00471 -0.00256
Yb4 -0.00019 -0.00720 -0.00268

Yb2 moved by 0.00459 -0.00042 0.01427
F1 0.00172 0.01941 0.05273
F2 -0.00130 -0.00261 -0.00787
F3 -0.00237 -0.01068 -0.00998
F4 0.00191 0.00453 -0.01314
F5 -0.00004 0.00378 0.00000
F6 -0.00001 -0.00064 0.00840
F7 -0.01212 0.00086 -0.01017
F8 0.00686 0.00557 -0.00725
F9 0.00332 -0.00266 0.01352
F10 -0.00121 0.00437 -0.00301
F11 0.00204 0.00081 0.00786
F12 -0.00272 0.00207 -0.02115
F13 -0.00261 -0.00221 -0.00002
F14 0.02431 -0.00115 0.06215
F15 -0.00344 -0.00116 -0.00012
F16 -0.00101 -0.00018 -0.00400
F17 0.00458 0.00320 0.00902
F18 0.00246 0.00996 0.01283
F19 0.00064 0.00069 -0.00040
F20 -0.00110 -0.00423 0.00204
F21 -0.00082 -0.00211 -0.00688
F22 -0.00126 -0.00634 -0.00547
F23 0.02244 -0.02538 0.05218
F24 0.00140 0.01239 -0.00510
F25 -0.00267 0.00098 0.01148
F26 -0.00017 -0.00024 -0.00284
F27 -0.00607 -0.00774 -0.00354
F28 0.00567 0.00182 0.01452
F29 0.00086 0.00572 -0.00206
F30 -0.00312 0.00358 -0.00159
F31 -0.00103 0.00366 -0.01356
F32 0.00474 -0.00784 0.01009
F33 0.00535 -0.00085 -0.00081
F34 0.00019 -0.00107 -0.00637
F35 0.01554 -0.00021 -0.00868
F36 0.00226 0.00040 0.00124
F37 -0.00651 0.00160 0.00614
F38 -0.00903 0.00100 0.01363
Ge1 -0.00623 -0.00716 0.06978
Ge2 -0.00349 -0.00791 0.00860
Ge3 -0.00926 -0.00141 -0.02374
Ge4 0.00125 0.00150 0.01056
Ge5 0.03342 0.00073 -0.01983
Ge6 -0.01445 0.00564 0.01946
La1 0.02007 -0.01753 -0.02928
La2 0.00258 0.00121 0.02053
Yb1 0.00443 0.00265 0.00995
Yb2 -0.10843 0.01916 -0.25607
Yb3 0.03151 -0.00573 0.03680
Yb4 0.00096 -0.00028 0.00944

Yb2 moved by -0.00459 0.00042 -0.01427
F1 0.00008 -0.02394 -0.03850
F2 0.00172 -0.00013 0.00845
F3 -0.00010 0.00335 0.00792
F4 -0.00566 -0.00250 0.01624
F5 -0.00018 0.00502 0.00413
F6 0.00352 -0.00091 -0.00711
F7 0.00653 0.00099 0.01007
F8 -0.00699 -0.00566 0.00716
F9 0.00313 -0.00103 0.00552
F10 -0.00356 -0.00114 0.00240
F11 -0.00790 -0.00088 -0.00138
F12 0.00210 -0.00064 0.00956
F13 0.00317 -0.00455 -0.00448
F14 -0.02539 -0.00423 -0.06597
F15 0.00171 0.00290 0.00702
F16 0.00394 -0.00162 0.00219
F17 0.00123 -0.00049 -0.00810
F18 -0.00565 0.00502 -0.01055
F19 0.01018 -0.00111 -0.00729
F20 0.00301 -0.00739 0.00621
F21 0.00057 -0.00094 0.00700
F22 -0.00029 -0.00692 0.00174
F23 -0.01943 0.01996 -0.05802
F24 -0.00147 -0.00520 0.01159
F25 0.00016 0.00155 -0.00943
F26 -0.00417 0.00020 0.00110
F27 -0.00113 0.00511 0.00638
F28 -0.00346 0.00290 -0.01048
F29 0.00399 -0.00461 0.00381
F30 0.00598 0.00583 -0.00646
F31 0.00021 0.00060 0.00061
F32 -0.00526 -0.00351 -0.00976
F33 -0.00180 0.00131 -0.00130
F34 0.00047 0.00015 0.00953
F35 -0.00609 0.00093 0.00777
F36 -0.00437 0.00060 -0.01531
F37 0.00435 0.00232 -0.00432
F38 0.00867 -0.00212 -0.00916
Ge1 0.00656 0.00740 -0.07212
Ge2 0.00412 0.00626 -0.01101
Ge3 -0.00030 0.00223 0.02107
Ge4 -0.00189 0.00345 -0.01532
Ge5 -0.03187 0.00124 0.02439
Ge6 0.01500 -0.00708 -0.02140
La1 -0.01562 0.01932 0.03375
La2 -0.00336 -0.00097 -0.02061
Yb1 -0.00582 0.00308 -0.00647
Yb2 0.10144 -0.01800 0.25600
Yb3 -0.02955 0.00325 -0.04080
Yb4 -0.00048 0.00052 -0.01633

Yb3 moved by 0.01500 -0.00001 0.00002
F1 0.00201 -0.00358 0.00015
F2 -0.00646 -0.00122 -0.00194
F3 0.00065 0.00108 -0.00401
F4 0.07208 0.01505 -0.04177
F5 -0.00147 0.00240 0.00268
F6 0.00259 -0.00315 0.00276
F7 0.00776 0.00182 0.00008
F8 -0.00833 0.00543 0.00100
F9 0.00467 -0.00140 0.00881
F10 -0.01205 -0.00316 -0.00051
F11 -0.00566 0.00015 0.00364
F12 0.01271 0.00368 -0.01310
F13 0.00008 -0.00049 0.00141
F14 0.05282 -0.00485 0.03926
F15 0.00147 -0.00128 0.00489
F16 0.00277 -0.00056 0.00009
F17 -0.00414 0.00069 0.00269
F18 -0.00264 0.00403 -0.00074
F19 0.00772 -0.00049 -0.00425
F20 0.00129 -0.00575 0.00636
F21 0.00388 -0.00664 0.00028
F22 -0.00268 -0.00207 0.00084
F23 -0.00272 0.00210 -0.00406
F24 0.00017 0.00006 -0.00073
F25 0.00767 -0.00059 0.00114
F26 -0.00422 0.00058 -0.00086
F27 0.01433 -0.01802 -0.00517
F28 -0.00651 0.00360 0.00742
F29 0.01781 -0.01156 0.00410
F30 0.00145 0.00529 -0.00002
F31 -0.00181 0.00362 -0.00766
F32 0.00052 -0.00232 -0.00202
F33 0.01653 0.02044 -0.01694
F34 0.00263 -0.00411 -0.00095
F35 -0.00230 0.00213 -0.00318
F36 -0.00142 0.00047 -0.00838
F37 -0.00136 -0.00104 0.00550
F38 0.00771 -0.00374 0.00966
Ge1 -0.00565 -0.00568 0.02890
Ge2 0.01759 -0.00682 0.00160
Ge3 -0.00429 -0.00003 0.00137
Ge4 0.00187 -0.00140 -0.00573
Ge5 -0.00025 0.00317 -0.02405
Ge6 0.06308 -0.00227 0.00296
La1 0.00551 0.00096 -0.00423
La2 0.01448 0.01104 -0.02901
Yb1 -0.02380 0.00702 0.00450
Yb2 0.01325 -0.00189 0.02637
Yb3 -0.25450 -0.00403 0.01188
Yb4 -0.00484 0.00326 -0.00109

Yb3 moved by -0.01500 0.00001 -0.00002
F1 0.00026 -0.00278 0.00803
F2 0.00691 -0.00154 0.00259
F3 -0.00314 -0.00840 0.00192
F4 -0.07074 -0.01147 0.04000
F5 0.00126 0.00641 0.00143
F6 0.00083 0.00170 -0.00132
F7 -0.01329 0.00005 -0.00010
F8 0.00837 -0.00560 -0.00114
F9 0.00190 -0.00236 0.01050
F10 0.00736 0.00631 -0.00009
F11 -0.00029 -0.00023 0.00287
F12 -0.01387 -0.00225 0.00062
F13 0.00049 -0.00632 -0.00589
F14 -0.04677 -0.00055 -0.03175
F15 -0.00316 0.00306 0.00197
F16 0.00022 -0.00125 -0.00193
F17 0.00953 0.00191 -0.00174
F18 -0.00050 0.01075 0.00299
F19 0.00319 0.00006 -0.00347
F20 0.00061 -0.00587 0.00181
F21 -0.00409 0.00358 -0.00020
F22 0.00113 -0.01119 -0.00455
F23 0.00351 -0.00412 -0.00351
F24 -0.00027 0.00702 0.00726
F25 -0.01005 0.00310 0.00100
F26 -0.00016 -0.00062 -0.00090
F27 -0.02203 0.01560 0.00812
F28 0.00837 0.00138 -0.00299
F29 -0.01271 0.01237 -0.00222
F30 0.00148 0.00414 -0.00823
F31 0.00100 0.00064 -0.00526
F32 -0.00106 -0.00916 0.00237
F33 -0.01712 -0.02257 0.01583
F34 -0.00203 0.00325 0.00410
F35 0.01164 -0.00138 0.00229
F36 -0.00075 0.00055 -0.00590
F37 -0.00083 0.00497 -0.00367
F38 -0.00853 0.00284 -0.00432
Ge1 0.00615 0.00587 -0.03185
Ge2 -0.01697 0.00531 -0.00411
Ge3 -0.00532 0.00092 -0.00404
Ge4 -0.00258 0.00634 0.00103
Ge5 0.00182 -0.00116 0.02841
Ge6 -0.06313 0.00082 -0.00491
La1 -0.00097 0.00077 0.00880
La2 -0.01535 -0.01077 0.02885
Yb1 0.02241 -0.00142 -0.00115
Yb2 -0.02216 0.00144 -0.02642
Yb3 0.25415 0.00283 -0.01549
Yb4 0.00534 -0.00302 -0.00567

Yb3 moved by 0.00271 0.01475 0.00001
F1 0.00114 -0.00257 0.00445
F2 -0.00038 -0.00048 0.00043
F3 -0.00029 -0.00158 0.00101
F4 0.02630 0.01888 -0.01666
F5 -0.00062 0.00176 0.00172
F6 0.00061 -0.01020 -0.00049
F7 0.00007 0.00285 0.00062
F8 -0.00099 0.01113 0.00191
F9 0.00443 -0.00817 0.01500
F10 -0.00474 -0.00410 0.00034
F11 -0.00174 -0.00134 0.00316
F12 0.00298 0.01026 -0.00745
F13 0.00069 -0.00622 -0.00396
F14 0.00686 0.01076 0.00637
F15 0.00009 -0.00094 0.00430
F16 0.00235 -0.00287 -0.00322
F17 0.00568 0.00270 -0.00023
F18 -0.00203 0.00499 0.00064
F19 0.00457 -0.00123 -0.00295
F20 0.00120 -0.00590 0.00376
F21 -0.00211 -0.00964 0.00327
F22 -0.00087 -0.00366 -0.00218
F23 0.00042 -0.00047 -0.00330
F24 -0.00018 0.00418 0.00235
F25 -0.00318 0.00288 -0.00071
F26 -0.00211 -0.00047 -0.00139
F27 -0.03405 0.06338 0.02023
F28 -0.00151 0.00253 0.00739
F29 -0.02503 0.09539 -0.01584
F30 0.00153 0.00568 -0.00297
F31 0.00135 -0.00071 -0.00720
F32 0.00048 -0.00518 0.00133
F33 0.01553 0.02695 -0.01162
F34 -0.00268 -0.01017 -0.00138
F35 0.00273 0.00161 -0.00092
F36 -0.00097 -0.00011 -0.00693
F37 -0.00163 0.00782 0.00377
F38 0.00012 0.01401 0.00148
Ge1 -0.00202 -0.00851 0.00226
Ge2 -0.00628 -0.00059 -0.00140
Ge3 -0.00678 0.00690 -0.00677
Ge4 -0.00366 0.00464 0.00214
Ge5 -0.00274 -0.00956 0.01244
Ge6 0.02839 -0.01024 -0.00197
La1 0.00277 0.00724 0.00053
La2 0.00696 0.00091 -0.01375
Yb1 0.03814 0.10700 0.00014
Yb2 -0.00194 -0.00636 -0.00011
Yb3 -0.04718 -0.31252 0.01425
Yb4 0.00030 0.00936 -0.00188

Yb3 moved by -0.00271 -0.01475 -0.00001
F1 0.00112 -0.00378 0.00379
F2 0.00084 -0.00215 0.00024
F3 -0.00216 -0.00564 -0.00305
F4 -0.02930 -0.01712 0.01889
F5 0.00041 0.00710 0.00240
F6 0.00298 0.00861 0.00173
F7 -0.00562 -0.00097 -0.00069
F8 0.00100 -0.01115 -0.00208
F9 0.00202 0.00450 0.00407
F10 -0.00021 0.00739 -0.00093
F11 -0.00423 0.00126 0.00333
F12 -0.00347 -0.00875 -0.00393
F13 -0.00013 -0.00053 -0.00051
F14 -0.00420 -0.01592 -0.00282
F15 -0.00183 0.00278 0.00260
F16 0.00057 0.00105 0.00143
F17 -0.00026 -0.00008 0.00122
F18 -0.00113 0.00992 0.00161
F19 0.00635 0.00080 -0.00479
F20 0.00069 -0.00574 0.00440
F21 0.00178 0.00664 -0.00299
F22 -0.00068 -0.00969 -0.00158
F23 0.00041 -0.00162 -0.00423
F24 0.00009 0.00284 0.00419
F25 0.00076 -0.00035 0.00291
F26 -0.00223 0.00041 -0.00036
F27 0.02898 -0.07411 -0.01928
F28 0.00340 0.00238 -0.00283
F29 0.02775 -0.08448 0.01624
F30 0.00139 0.00376 -0.00527
F31 -0.00220 0.00496 -0.00571
F32 -0.00107 -0.00641 -0.00098
F33 -0.01414 -0.02742 0.01004
F34 0.00342 0.00926 0.00470
F35 0.00664 -0.00086 0.00002
F36 -0.00120 0.00112 -0.00731
F37 -0.00055 -0.00396 -0.00194
F38 -0.00087 -0.01504 0.00374
Ge1 0.00253 0.00862 -0.00511
Ge2 0.00692 -0.00130 -0.00110
Ge3 -0.00271 -0.00604 0.00431
Ge4 0.00303 0.00038 -0.00688
Ge5 0.00432 0.01157 -0.00823
Ge6 -0.02830 0.00907 -0.00004
La1 0.00166 -0.00538 0.00415
La2 -0.00785 -0.00094 0.01387
Yb1 -0.03950 -0.10135 0.00319
Yb2 -0.00713 0.00592 -0.00043
Yb3 0.05177 0.30949 -0.01492
Yb4 0.00017 -0.00908 -0.00513

Yb3 moved by 0.00459 -0.00042 0.01427
F1 0.00116 -0.00320 -0.01269
F2 -0.00010 0.00365 0.00734
F3 -0.00036 0.00535 -0.00752
F4 -0.02886 -0.00627 0.03626
F5 0.00062 0.00606 0.00004
F6 0.00028 -0.00010 0.00744
F7 0.00350 0.00231 -0.00903
F8 -0.00315 -0.00226 0.00574
F9 0.00472 -0.00006 0.01371
F10 -0.00432 0.00055 0.00392
F11 -0.00433 0.00037 0.00365
F12 0.01158 0.00405 0.00065
F13 0.00162 -0.00916 -0.00765
F14 0.05435 -0.00645 0.06017
F15 -0.00029 0.00211 -0.00124
F16 0.00459 -0.00235 -0.00298
F17 0.00577 0.00127 -0.00293
F18 -0.00334 0.00118 -0.00184
F19 0.00598 -0.00027 -0.00583
F20 0.00006 -0.00523 -0.00387
F21 0.00091 0.00181 0.00117
F22 0.00015 -0.00996 -0.00352
F23 -0.00183 0.00262 -0.00842
F24 -0.00127 -0.00332 -0.00509
F25 -0.00070 0.00074 -0.00782
F26 -0.00389 0.00015 -0.00240
F27 -0.00495 0.01369 0.01639
F28 -0.00483 0.00497 0.01089
F29 0.01172 -0.02666 0.01651
F30 0.00319 0.00456 -0.01592
F31 0.00027 0.00103 -0.00400
F32 -0.00022 0.00148 -0.00375
F33 0.00879 0.00447 0.00614
F34 0.00000 -0.00326 0.00437
F35 -0.00218 0.00233 -0.00712
F36 -0.00322 0.00098 -0.01586
F37 0.00400 0.00798 -0.00471
F38 0.00018 0.00530 0.01098
Ge1 0.00779 -0.01030 0.06299
Ge2 0.00453 -0.00185 -0.01520
Ge3 -0.00174 -0.00216 0.00701
Ge4 -0.00246 0.00505 0.00516
Ge5 -0.01444 0.00134 0.04367
Ge6 0.01435 -0.00168 -0.02014
La1 -0.00008 -0.00068 0.00770
La2 -0.01105 -0.00759 0.01743
Yb1 -0.00634 0.00164 -0.02184
Yb2 0.01964 -0.00321 0.04094
Yb3 -0.06542 0.01791 -0.20650
Yb4 -0.00032 0.00103 0.00758

Yb3 moved by -0.00459 0.00042 -0.01427
F1 0.00111 -0.00317 0.02088
F2 0.00057 -0.00639 -0.00679
F3 -0.00212 -0.01278 0.00549
F4 0.02608 0.00853 -0.03322
F5 -0.00083 0.00274 0.00404
F6 0.00316 -0.00144 -0.00590
F7 -0.00916 -0.00047 0.00907
F8 0.00309 0.00224 -0.00583
F9 0.00185 -0.00366 0.00567
F10 -0.00037 0.00271 -0.00450
F11 -0.00165 -0.00044 0.00290
F12 -0.01444 -0.00264 -0.01571
F13 -0.00103 0.00229 0.00315
F14 -0.04557 0.00095 -0.05134
F15 -0.00143 -0.00033 0.00808
F16 -0.00166 0.00056 0.00113
F17 -0.00033 0.00133 0.00391
F18 0.00017 0.01356 0.00410
F19 0.00494 -0.00017 -0.00187
F20 0.00184 -0.00639 0.01201
F21 -0.00118 -0.00486 -0.00118
F22 -0.00170 -0.00332 -0.00027
F23 0.00259 -0.00459 0.00089
F24 0.00119 0.01046 0.01168
F25 -0.00165 0.00176 0.00989
F26 -0.00044 -0.00020 0.00062
F27 -0.00238 -0.01590 -0.01309
F28 0.00659 0.00000 -0.00618
F29 -0.00661 0.02756 -0.01418
F30 -0.00025 0.00487 0.00764
F31 -0.00109 0.00324 -0.00903
F32 -0.00035 -0.01289 0.00408
F33 -0.00530 -0.00398 -0.00806
F34 0.00064 0.00236 -0.00135
F35 0.01162 -0.00160 0.00623
F36 0.00104 0.00005 0.00159
F37 -0.00608 -0.00398 0.00653
F38 -0.00137 -0.00582 -0.00498
Ge1 -0.00752 0.01060 -0.06664
Ge2 -0.00393 0.00013 0.01280
Ge3 -0.00782 0.00300 -0.00975
Ge4 0.00179 -0.00009 -0.00968
Ge5 0.01566 0.00071 -0.03907
Ge6 -0.01365 0.00037 0.01807
La1 0.00457 0.00244 -0.00330
La2 0.01021 0.00779 -0.01714
Yb1 0.00500 0.00414 0.02516
Yb2 -0.02820 0.00273 -0.04095
Yb3 0.06356 -0.02125 0.19855
Yb4 0.00082 -0.00076 -0.01414

Yb4 moved by 0.01500 -0.00001 0.00002
F1 0.00308 -0.00511 -0.00139
F2 -0.00351 -0.00176 -0.00099
F3 0.01421 -0.00731 -0.00553
F4 -0.00033 0.00383 -0.00220
F5 -0.01821 0.00046 0.00271
F6 0.00280 -0.00090 0.00107
F7 0.00906 -0.00082 -0.00058
F8 0.00000 0.00086 0.00039
F9 0.00288 -0.00164 0.00767
F10 -0.00576 0.00168 -0.00303
F11 -0.00053 -0.00009 0.00179
F12 0.00208 -0.00240 -0.00112
F13 -0.00125 -0.00276 -0.00019
F14 0.00093 -0.00245 0.00092
F15 0.03810 -0.03068 -0.02831
F16 0.01197 0.01196 0.00190
F17 0.00379 0.00177 0.00151
F18 -0.00140 0.00594 -0.00026
F19 0.00328 0.00028 -0.00634
F20 -0.01262 -0.00577 0.00532
F21 0.02476 -0.01318 0.00832
F22 -0.01266 -0.00023 -0.00044
F23 0.00200 -0.00301 -0.00149
F24 0.00839 0.00649 0.00364
F25 -0.00338 0.00162 0.00085
F26 0.02577 -0.00663 0.00771
F27 -0.00184 -0.00287 -0.00134
F28 0.00126 0.00220 0.00372
F29 0.00561 0.00065 0.00075
F30 -0.00050 0.00660 -0.00087
F31 -0.01450 0.00274 -0.00577
F32 0.00043 -0.00424 -0.00132
F33 0.00227 0.00085 -0.00025
F34 0.02404 -0.01244 -0.00962
F35 -0.00336 0.00021 -0.00040
F36 0.00709 -0.00059 -0.00291
F37 -0.00170 0.00249 0.00144
F38 -0.00050 -0.00026 0.00280
Ge1 -0.00969 0.02137 0.00265
Ge2 0.00523 -0.00038 -0.00178
Ge3 -0.00546 0.00038 0.01180
Ge4 0.12011 -0.00453 -0.01009
Ge5 0.00446 -0.00196 -0.00214
Ge6 0.00154 -0.00257 -0.00359
La1 0.00694 0.00225 -0.00483
La2 0.02679 -0.03301 0.00760
Yb1 -0.01871 0.01059 0.01499
Yb2 -0.00758 0.00079 0.00172
Yb3 -0.00389 -0.00025 -0.00076
Yb4 -0.23145 0.06185 0.00633

Yb4 moved by -0.01500 0.00001 -0.00002
F1 -0.00081 -0.00121 0.00950
F2 0.00393 -0.00094 0.00156
F3 -0.01717 -0.00095 0.00362
F4 -0.00336 -0.00180 0.00518
F5 0.01805 0.00848 0.00138
F6 0.00065 -0.00063 0.00040
F7 -0.01447 0.00268 0.00056
F8 -0.00001 -0.00092 -0.00053
F9 0.00366 -0.00209 0.01161
F10 0.00109 0.00158 0.00244
F11 -0.00537 0.00002 0.00468
F12 -0.00271 0.00385 -0.01038
F13 0.00183 -0.00408 -0.00430
F14 0.00193 -0.00268 0.00269
F15 -0.03869 0.03030 0.03385
F16 -0.00510 -0.01208 -0.00325
F17 0.00169 0.00084 -0.00054
F18 -0.00177 0.00884 0.00250
F19 0.00753 -0.00071 -0.00134
F20 0.01453 -0.00589 0.00295
F21 -0.02378 0.00898 -0.00686
F22 0.01117 -0.01316 -0.00333
F23 -0.00115 0.00098 -0.00605
F24 -0.00848 0.00069 0.00293
F25 0.00092 0.00091 0.00129
F26 -0.03617 0.00814 -0.01009
F27 -0.00535 0.00017 0.00414
F28 0.00059 0.00275 0.00084
F29 -0.00079 0.00048 0.00103
F30 0.00344 0.00283 -0.00736
F31 0.01371 0.00155 -0.00734
F32 -0.00100 -0.00720 0.00165
F33 0.00125 -0.00038 -0.00179
F34 -0.02319 0.01152 0.01344
F35 0.01256 0.00058 -0.00048
F36 -0.00917 0.00160 -0.01133
F37 -0.00046 0.00147 0.00043
F38 -0.00001 -0.00084 0.00194
Ge1 0.01015 -0.02145 -0.00568
Ge2 -0.00466 -0.00139 -0.00059
Ge3 -0.00389 0.00046 -0.01423
Ge4 -0.12113 0.00986 0.00557
Ge5 -0.00298 0.00389 0.00656
Ge6 -0.00111 0.00128 0.00160
La1 -0.00254 -0.00044 0.00916
La2 -0.02777 0.03298 -0.00744
Yb1 0.01713 -0.00484 -0.01187
Yb2 -0.00132 -0.00122 -0.00189
Yb3 0.00629 -0.00225 -0.00293
Yb4 0.23229 -0.06057 -0.01387

Yb4 moved by 0.00271 0.01475 0.00001
F1 -0.00120 -0.01574 0.00046
F2 0.00091 -0.00080 0.00357
F3 0.00638 -0.00267 -0.00836
F4 -0.00315 -0.00285 0.00481
F5 0.00178 0.01671 0.00436
F6 0.00089 0.00003 0.00113
F7 -0.00890 -0.01531 -0.00180
F8 -0.00016 -0.00214 -0.00042
F9 0.00315 -0.00123 0.00942
F10 -0.00189 0.00223 0.00151
F11 -0.00247 0.00089 0.00299
F12 -0.00228 -0.01267 -0.00741
F13 0.00139 -0.00265 -0.00414
F14 0.00146 -0.00320 0.00173
F15 -0.02267 0.04603 0.03454
F16 0.00512 0.01907 0.00175
F17 0.00236 0.00000 -0.00043
F18 -0.00180 0.00789 0.00054
F19 0.00432 0.00096 -0.00391
F20 -0.00129 -0.00562 0.01011
F21 -0.00728 0.02293 -0.00470
F22 -0.00285 -0.01419 -0.00276
F23 -0.00106 -0.00317 0.00125
F24 -0.00258 0.02273 -0.00928
F25 -0.00052 0.00044 0.00070
F26 0.00122 0.00718 -0.00069
F27 -0.00404 -0.00184 -0.00194
F28 0.00098 0.00224 0.00184
F29 0.00249 -0.00019 0.00428
F30 0.00273 0.00220 -0.00683
F31 -0.00301 0.00663 -0.01157
F32 -0.00014 -0.00380 0.00113
F33 0.00188 -0.00081 -0.00173
F34 -0.00746 0.01789 0.00691
F35 0.00713 -0.01307 -0.00247
F36 -0.00170 0.00706 -0.00719
F37 -0.00123 0.00034 0.00065
F38 -0.00015 -0.00116 0.00199
Ge1 0.01717 0.11569 0.01238
Ge2 -0.00005 -0.00294 -0.00374
Ge3 -0.00380 -0.00551 0.00057
Ge4 0.02295 -0.01080 -0.00339
Ge5 -0.00125 0.00503 0.00601
Ge6 -0.00095 0.00235 0.00142
La1 0.00380 -0.00521 -0.00235
La2 -0.02585 0.02946 -0.00922
Yb1 0.00559 -0.01511 -0.00072
Yb2 -0.00462 0.00724 -0.00020
Yb3 0.00343 0.00754 -0.00138
Yb4 0.01723 -0.20808 -0.01943

Yb4 moved by -0.00271 -0.01475 -0.00001
F1 0.00349 0.00943 0.00788
F2 -0.00046 -0.00195 -0.00302
F3 -0.01074 -0.00820 0.00684
F4 -0.00062 0.00490 -0.00182
F5 -0.00204 -0.00802 -0.00028
F6 0.00258 -0.00156 0.00031
F7 0.00319 0.01715 0.00176
F8 0.00015 0.00206 0.00029
F9 0.00339 -0.00249 0.00985
F10 -0.00280 0.00102 -0.00211
F11 -0.00344 -0.00096 0.00348
F12 0.00164 0.01406 -0.00433
F13 -0.00082 -0.00425 -0.00038
F14 0.00138 -0.00193 0.00188
F15 0.02325 -0.04626 -0.02935
F16 -0.00064 -0.02033 -0.00342
F17 0.00309 0.00260 0.00141
F18 -0.00137 0.00683 0.00171
F19 0.00652 -0.00139 -0.00383
F20 0.00312 -0.00596 -0.00205
F21 0.00751 -0.02619 0.00527
F22 0.00128 0.00109 -0.00096
F23 0.00180 0.00121 -0.00871
F24 0.00225 -0.01075 0.01479
F25 -0.00188 0.00208 0.00145
F26 -0.00560 -0.00721 -0.00102
F27 -0.00319 -0.00079 0.00476
F28 0.00086 0.00272 0.00275
F29 0.00230 0.00128 -0.00256
F30 0.00021 0.00722 -0.00141
F31 0.00215 -0.00240 -0.00132
F32 -0.00040 -0.00758 -0.00079
F33 0.00169 0.00128 -0.00034
F34 0.00820 -0.01899 -0.00392
F35 0.00236 0.01376 0.00157
F36 -0.00048 -0.00601 -0.00707
F37 -0.00092 0.00366 0.00121
F38 -0.00034 0.00006 0.00273
Ge1 -0.01694 -0.11534 -0.01539
Ge2 0.00060 0.00130 0.00131
Ge3 -0.00566 0.00633 -0.00295
Ge4 -0.02322 0.01570 -0.00128
Ge5 0.00272 -0.00307 -0.00156
Ge6 0.00131 -0.00366 -0.00345
La1 0.00072 0.00693 0.00688
La2 0.02520 -0.02914 0.00931
Yb1 -0.00705 0.02089 0.00378
Yb2 -0.00429 -0.00767 -0.00020
Yb3 -0.00094 -0.01010 -0.00214
Yb4 -0.01911 0.20859 0.01442

Yb4 moved by 0.00459 -0.00042 0.01427
F1 0.00067 -0.00478 0.00750
F2 -0.00019 -0.00046 0.00187
F3 0.00084 -0.00567 0.00940
F4 -0.00384 0.00346 0.00298
F5 -0.00527 0.00428 0.00734
F6 0.00796 -0.00252 -0.01469
F7 0.00175 0.00135 0.00446
F8 0.00013 0.00016 -0.00287
F9 -0.00284 -0.00152 -0.00505
F10 -0.00986 0.00416 -0.00461
F11 0.00372 0.00022 -0.00826
F12 0.00115 -0.00132 0.00366
F13 0.00095 -0.00563 -0.00423
F14 -0.00189 -0.00258 -0.00638
F15 0.00219 0.00220 0.03345
F16 0.00597 0.00492 0.01091
F17 0.00491 0.00059 -0.00151
F18 -0.00366 0.00000 -0.00683
F19 -0.00588 0.00115 -0.01018
F20 -0.00307 -0.00594 0.01032
F21 0.01148 -0.00700 0.03936
F22 -0.00514 -0.00401 0.00160
F23 0.00371 0.00162 -0.00746
F24 0.00363 0.00055 0.01928
F25 -0.00350 0.00144 -0.00051
F26 0.00863 -0.00264 0.01437
F27 -0.00801 -0.00880 -0.00455
F28 0.00218 0.00376 -0.00682
F29 0.00564 0.00923 -0.00455
F30 0.00171 0.00421 -0.00151
F31 -0.00539 0.00068 -0.00014
F32 -0.00041 0.00339 -0.00742
F33 0.00444 -0.00231 -0.00367
F34 -0.01659 0.01817 0.05899
F35 0.00075 0.00282 0.00288
F36 -0.00111 0.00168 0.00542
F37 -0.00106 0.00322 -0.00100
F38 0.00111 -0.00052 -0.00498
Ge1 -0.00363 -0.00734 -0.02620
Ge2 0.00297 -0.00329 0.00255
Ge3 0.01499 -0.00466 0.06421
Ge4 0.04365 0.00005 -0.02663
Ge5 0.00020 0.00296 0.01075
Ge6 -0.00425 0.00240 0.00887
La1 -0.00506 -0.00146 0.01836
La2 0.00859 -0.01217 -0.03224
Yb1 0.01461 -0.00195 0.06939
Yb2 -0.00535 -0.00057 0.01332
Yb3 0.00178 -0.00009 0.00856
Yb4 -0.06432 0.00855 -0.23749

Yb4 moved by -0.00459 0.00042 -0.01427
F1 0.00161 -0.00160 0.00038
F2 0.00068 -0.00221 -0.00111
F3 -0.00378 -0.00219 -0.01124
F4 0.00002 -0.00149 0.00024
F5 0.00528 0.00460 -0.00331
F6 -0.00455 0.00098 0.01615
F7 -0.00737 0.00041 -0.00454
F8 -0.00016 -0.00031 0.00275
F9 0.00939 -0.00216 0.02447
F10 0.00513 -0.00084 0.00417
F11 -0.00983 -0.00028 0.01493
F12 -0.00184 0.00259 -0.01517
F13 -0.00039 -0.00119 -0.00029
F14 0.00484 -0.00259 0.01004
F15 -0.00392 0.00001 -0.02295
F16 -0.00218 -0.00614 -0.01245
F17 0.00051 0.00204 0.00248
F18 0.00050 0.01498 0.00918
F19 0.01713 -0.00161 0.00259
F20 0.00500 -0.00565 -0.00242
F21 -0.00728 -0.00024 -0.03598
F22 0.00375 -0.00935 -0.00533
F23 -0.00303 -0.00375 -0.00011
F24 -0.00411 0.00678 -0.01308
F25 0.00111 0.00109 0.00263
F26 -0.01359 0.00337 -0.01628
F27 0.00063 0.00609 0.00737
F28 -0.00034 0.00118 0.01146
F29 -0.00073 -0.00807 0.00637
F30 0.00121 0.00526 -0.00689
F31 0.00473 0.00358 -0.01276
F32 -0.00020 -0.01517 0.00790
F33 -0.00090 0.00276 0.00166
F34 0.01786 -0.01995 -0.04841
F35 0.00860 -0.00218 -0.00380
F36 -0.00010 -0.00183 -0.02203
F37 -0.00109 0.00071 0.00285
F38 -0.00161 -0.00056 0.00978
Ge1 0.00434 0.00837 0.02345
Ge2 -0.00244 0.00155 -0.00518
Ge3 -0.02484 0.00551 -0.06822
Ge4 -0.04558 0.00498 0.02208
Ge5 0.00129 -0.00104 -0.00622
Ge6 0.00461 -0.00361 -0.01091
La1 0.00960 0.00331 -0.01381
La2 -0.00972 0.01271 0.03249
Yb1 -0.01552 0.00713 -0.06580
Yb2 -0.00344 0.00028 -0.01347
Yb3 0.00071 -0.00239 -0.01253
Yb4 0.06003 -0.00391 0.21879
```

### The stretched cell

Its vectors, as rows in Å, are:

```
 7.8871  -0.0073  -0.0088
 1.4303   7.8084  -0.0020
 3.5419  -0.3350  11.1196
```

It returned this stress in GPa, positive in tension:

```
 0.5673   0.0017   0.0010
 0.0017   0.5796  -0.0039
 0.0010  -0.0039   0.5851
```

So its pressure is -0.5727 GPa from the relaxed cell's -0.0046, at a volume +1.20% from it. The largest force left on an atom is 10.5 meV/Å. Its displaced cells returned these forces in eV/Å, with the shifts in Å:

```
at rest
F1 -0.00097 -0.00230 0.00250
F2 0.00029 -0.00127 0.00047
F3 -0.00129 -0.00379 -0.00115
F4 -0.00100 0.00064 0.00098
F5 -0.00005 0.00433 0.00180
F6 0.00154 -0.00149 0.00135
F7 -0.00272 0.00083 -0.00001
F8 -0.00033 0.00038 0.00029
F9 0.00313 -0.00155 0.00988
F10 -0.00206 0.00130 -0.00060
F11 -0.00277 0.00010 0.00295
F12 -0.00027 0.00076 -0.00551
F13 0.00015 -0.00369 -0.00202
F14 -0.00144 0.00035 0.00015
F15 0.00128 -0.00138 0.00132
F16 0.00166 -0.00073 -0.00131
F17 0.00043 -0.00066 -0.00034
F18 -0.00047 0.00596 0.00135
F19 0.00528 -0.00061 -0.00373
F20 0.00119 -0.00444 0.00381
F21 -0.00171 0.00135 -0.00096
F22 -0.00070 -0.00649 -0.00134
F23 0.00173 0.00131 -0.00161
F24 0.00023 0.00379 0.00357
F25 -0.00052 -0.00048 -0.00034
F26 -0.00241 -0.00009 -0.00013
F27 -0.00279 -0.00157 0.00141
F28 0.00012 0.00116 0.00045
F29 0.00174 0.00084 0.00062
F30 0.00143 0.00365 -0.00419
F31 -0.00050 0.00174 -0.00614
F32 0.00115 -0.00772 -0.00003
F33 0.00167 0.00011 -0.00114
F34 0.00157 -0.00237 -0.00069
F35 0.00430 0.00040 -0.00044
F36 -0.00191 0.00057 -0.00801
F37 -0.00089 0.00166 0.00066
F38 -0.00002 -0.00063 0.00199
Ge1 -0.00015 -0.00022 -0.00125
Ge2 0.00026 -0.00057 -0.00133
Ge3 -0.00421 0.00053 -0.00140
Ge4 -0.00042 0.00253 -0.00172
Ge5 0.00047 0.00008 0.00254
Ge6 0.00000 -0.00133 -0.00184
La1 0.00169 0.00149 0.00208
La2 -0.00066 0.00069 -0.00058
Yb1 -0.00207 0.00419 0.00238
Yb2 -0.00126 0.00143 0.00299
Yb3 0.00190 -0.00038 -0.00069
Yb4 0.00039 0.00155 0.00297

F1 moved by 0.01500 -0.00001 -0.00002
F1 -0.06963 0.00585 0.00769
F2 0.00047 -0.00197 -0.00068
F3 -0.00654 -0.00378 -0.00010
F4 -0.00070 0.00081 0.00146
F5 0.00056 0.00367 0.00158
F6 0.00171 -0.00157 0.00089
F7 0.01479 -0.00580 0.02384
F8 -0.00025 0.00053 -0.00004
F9 0.00305 -0.00137 0.00985
F10 -0.00182 0.00129 -0.00068
F11 -0.00308 0.00011 0.00280
F12 -0.00223 0.00086 -0.00624
F13 0.00114 -0.00460 -0.00195
F14 -0.00256 0.00017 -0.00155
F15 0.00266 0.00033 0.00304
F16 0.00184 -0.00095 -0.00120
F17 0.00416 -0.00027 -0.00202
F18 -0.00158 0.00714 0.00070
F19 0.00533 -0.00065 -0.00349
F20 0.00173 -0.00468 0.00445
F21 -0.00175 0.00137 -0.00081
F22 0.00044 -0.00628 -0.00131
F23 0.00529 -0.00875 -0.00783
F24 -0.00335 0.00866 0.00101
F25 0.01342 -0.00096 0.01167
F26 -0.00234 -0.00001 -0.00022
F27 -0.00286 -0.00164 0.00139
F28 0.00023 0.00148 -0.00014
F29 0.00162 0.00084 0.00063
F30 0.00329 0.00366 -0.00425
F31 -0.00039 0.00167 -0.00635
F32 0.00036 -0.00685 0.00057
F33 0.00176 0.00015 -0.00117
F34 0.00142 -0.00220 -0.00083
F35 0.02587 0.00244 -0.02352
F36 -0.00225 0.00096 -0.00786
F37 0.00036 0.00253 0.00081
F38 0.00099 -0.00079 0.00305
Ge1 0.02620 0.00151 -0.00597
Ge2 0.00015 -0.00036 -0.00038
Ge3 -0.00306 -0.00093 -0.00154
Ge4 -0.00195 0.00353 -0.00193
Ge5 -0.00912 0.00050 0.00182
Ge6 -0.00022 -0.00138 -0.00094
La1 -0.00083 0.00345 0.00315
La2 -0.01180 0.00039 -0.00122
Yb1 -0.00198 0.00423 0.00259
Yb2 0.00639 -0.00072 0.00021
Yb3 0.00284 -0.00053 -0.00086
Yb4 0.00225 -0.00108 0.00186

F1 moved by -0.01500 0.00001 0.00002
F1 0.06805 -0.01056 -0.00255
F2 0.00012 -0.00058 0.00161
F3 0.00393 -0.00391 -0.00235
F4 -0.00131 0.00047 0.00050
F5 -0.00066 0.00500 0.00202
F6 0.00138 -0.00140 0.00181
F7 -0.01992 0.00723 -0.02322
F8 -0.00041 0.00023 0.00061
F9 0.00320 -0.00172 0.00991
F10 -0.00230 0.00131 -0.00052
F11 -0.00245 0.00009 0.00310
F12 0.00169 0.00067 -0.00481
F13 -0.00083 -0.00276 -0.00208
F14 -0.00029 0.00054 0.00186
F15 -0.00010 -0.00304 -0.00037
F16 0.00147 -0.00050 -0.00143
F17 -0.00327 -0.00106 0.00129
F18 0.00064 0.00479 0.00202
F19 0.00524 -0.00056 -0.00397
F20 0.00065 -0.00419 0.00319
F21 -0.00167 0.00134 -0.00111
F22 -0.00184 -0.00672 -0.00137
F23 -0.00183 0.01121 0.00456
F24 0.00386 -0.00095 0.00605
F25 -0.01486 0.00002 -0.01278
F26 -0.00247 -0.00018 -0.00005
F27 -0.00272 -0.00150 0.00142
F28 -0.00001 0.00085 0.00104
F29 0.00186 0.00085 0.00061
F30 -0.00043 0.00365 -0.00412
F31 -0.00060 0.00181 -0.00594
F32 0.00193 -0.00859 -0.00062
F33 0.00159 0.00006 -0.00111
F34 0.00172 -0.00254 -0.00056
F35 -0.01775 -0.00174 0.02334
F36 -0.00157 0.00019 -0.00813
F37 -0.00214 0.00078 0.00050
F38 -0.00103 -0.00046 0.00090
Ge1 -0.02632 -0.00162 0.00222
Ge2 0.00037 -0.00079 -0.00228
Ge3 -0.00536 0.00197 -0.00127
Ge4 0.00111 0.00154 -0.00152
Ge5 0.01007 -0.00033 0.00326
Ge6 0.00021 -0.00129 -0.00274
La1 0.00421 -0.00047 0.00102
La2 0.01050 0.00098 0.00004
Yb1 -0.00214 0.00416 0.00220
Yb2 -0.00900 0.00377 0.00628
Yb3 0.00096 -0.00023 -0.00047
Yb4 -0.00141 0.00415 0.00402

F1 moved by 0.00270 0.01475 0.00000
F1 -0.00552 -0.07121 0.02433
F2 0.00013 -0.00161 0.00023
F3 0.00001 0.00519 0.01946
F4 -0.00104 0.00045 0.00091
F5 -0.00022 0.00482 0.00219
F6 0.00130 -0.00133 0.00177
F7 -0.00820 -0.00450 -0.00403
F8 -0.00039 0.00001 0.00020
F9 0.00308 -0.00079 0.00959
F10 -0.00202 0.00130 -0.00067
F11 -0.00200 0.00099 0.00284
F12 -0.00067 -0.00068 -0.00681
F13 0.00031 -0.00341 -0.00228
F14 -0.00052 0.00046 0.00116
F15 0.00352 0.00012 0.00335
F16 0.00103 0.00002 -0.00138
F17 0.00151 -0.00151 -0.00120
F18 -0.00031 0.00935 -0.00355
F19 0.00455 0.00037 -0.00400
F20 0.00091 -0.00405 0.00358
F21 -0.00128 0.00166 -0.00054
F22 -0.00065 -0.00627 -0.00139
F23 -0.00662 0.01046 0.00603
F24 0.00163 0.02424 -0.01128
F25 0.00115 -0.00341 0.00105
F26 -0.00230 0.00113 -0.00011
F27 -0.00275 -0.00136 0.00132
F28 0.00009 0.00116 0.00084
F29 0.00184 0.00064 0.00084
F30 0.00172 0.00323 -0.00395
F31 -0.00060 0.00202 -0.00620
F32 0.00180 -0.00540 0.00105
F33 0.00161 0.00008 -0.00119
F34 0.00164 -0.00148 -0.00085
F35 0.01064 -0.00477 -0.00672
F36 -0.00138 0.00268 -0.00809
F37 -0.00098 0.00103 0.00066
F38 0.00024 -0.00077 0.00183
Ge1 0.00749 0.03749 -0.04211
Ge2 0.00029 -0.00042 -0.00127
Ge3 -0.00490 -0.00679 0.00011
Ge4 0.00036 0.00044 -0.00173
Ge5 -0.00102 0.00138 0.00279
Ge6 0.00012 -0.00103 -0.00192
La1 0.00384 -0.00147 0.00095
La2 -0.00260 0.00370 -0.00178
Yb1 -0.00192 0.00349 0.00228
Yb2 -0.00345 0.01507 0.02268
Yb3 0.00172 0.00023 -0.00060
Yb4 -0.00120 -0.01097 0.00164

F1 moved by -0.00270 -0.01475 0.00000
F1 0.00322 0.06584 -0.01990
F2 0.00046 -0.00094 0.00069
F3 -0.00261 -0.01276 -0.02137
F4 -0.00096 0.00083 0.00103
F5 0.00011 0.00383 0.00141
F6 0.00178 -0.00164 0.00094
F7 0.00258 0.00626 0.00383
F8 -0.00027 0.00075 0.00038
F9 0.00317 -0.00229 0.01016
F10 -0.00209 0.00130 -0.00055
F11 -0.00353 -0.00079 0.00305
F12 0.00013 0.00221 -0.00425
F13 0.00000 -0.00399 -0.00176
F14 -0.00235 0.00025 -0.00084
F15 -0.00089 -0.00288 -0.00068
F16 0.00231 -0.00147 -0.00124
F17 -0.00064 0.00017 0.00051
F18 -0.00062 0.00262 0.00615
F19 0.00600 -0.00157 -0.00347
F20 0.00147 -0.00482 0.00406
F21 -0.00213 0.00103 -0.00138
F22 -0.00076 -0.00669 -0.00129
F23 0.01031 -0.00801 -0.00939
F24 -0.00122 -0.01725 0.01895
F25 -0.00211 0.00245 -0.00167
F26 -0.00253 -0.00131 -0.00015
F27 -0.00283 -0.00177 0.00149
F28 0.00014 0.00116 0.00006
F29 0.00165 0.00104 0.00041
F30 0.00114 0.00407 -0.00442
F31 -0.00039 0.00147 -0.00609
F32 0.00050 -0.01005 -0.00112
F33 0.00173 0.00013 -0.00110
F34 0.00151 -0.00327 -0.00053
F35 -0.00192 0.00566 0.00574
F36 -0.00244 -0.00151 -0.00795
F37 -0.00079 0.00230 0.00066
F38 -0.00028 -0.00049 0.00214
Ge1 -0.00769 -0.03715 0.03966
Ge2 0.00022 -0.00073 -0.00134
Ge3 -0.00352 0.00780 -0.00286
Ge4 -0.00118 0.00459 -0.00173
Ge5 0.00193 -0.00121 0.00227
Ge6 -0.00014 -0.00163 -0.00174
La1 -0.00047 0.00445 0.00322
La2 0.00128 -0.00224 0.00061
Yb1 -0.00223 0.00492 0.00244
Yb2 0.00093 -0.01178 -0.01662
Yb3 0.00206 -0.00101 -0.00077
Yb4 0.00196 0.01414 0.00438

F1 moved by 0.00455 -0.00043 0.01429
F1 -0.01706 0.02549 -0.29427
F2 0.00113 0.00080 0.00585
F3 0.00232 0.02432 0.02586
F4 -0.00169 -0.00038 0.00671
F5 0.00021 0.00615 0.00068
F6 0.00049 -0.00093 0.00458
F7 0.03729 -0.00866 0.02887
F8 -0.00111 -0.00126 0.00276
F9 0.00485 -0.00195 0.01387
F10 -0.00244 0.00121 0.00100
F11 -0.00435 0.00002 0.00346
F12 0.00039 -0.00115 0.00499
F13 0.00096 -0.00580 -0.00333
F14 0.00830 -0.00086 0.01465
F15 0.00294 0.00042 -0.00212
F16 0.00410 -0.00151 -0.00167
F17 -0.00734 -0.00123 -0.00013
F18 -0.00137 -0.00683 0.00658
F19 0.00660 -0.00125 -0.00489
F20 0.00018 -0.00402 -0.00205
F21 -0.00061 0.00275 0.00224
F22 -0.00031 -0.00913 -0.00125
F23 -0.00742 0.01267 -0.00460
F24 -0.00279 -0.01879 0.00902
F25 0.02661 -0.00210 0.01032
F26 -0.00481 0.00055 -0.00101
F27 -0.00241 -0.00119 0.00359
F28 -0.00467 0.00491 0.00992
F29 0.00208 0.00044 0.00324
F30 0.00285 0.00393 -0.01291
F31 -0.00029 0.00102 -0.00373
F32 0.00360 0.00047 -0.00005
F33 0.00055 -0.00001 0.00052
F34 0.00208 -0.00229 0.00336
F35 -0.02193 -0.00043 0.01068
F36 -0.00359 0.00033 -0.01548
F37 0.00015 0.00364 0.00052
F38 0.00040 -0.00114 0.00678
Ge1 -0.00009 -0.02788 0.14504
Ge2 0.00087 -0.00022 -0.00837
Ge3 -0.00362 0.00414 0.00204
Ge4 -0.00021 0.00346 0.00164
Ge5 -0.00674 0.00055 0.00756
Ge6 0.00177 -0.00086 -0.01079
La1 0.00490 -0.00180 0.00389
La2 -0.00571 -0.00559 -0.00142
Yb1 -0.00336 0.00343 -0.00759
Yb2 -0.00599 0.00715 0.04416
Yb3 -0.00155 0.00045 -0.01640
Yb4 -0.00416 -0.00106 0.00773

F1 moved by -0.00455 0.00043 -0.01429
F1 0.01593 -0.02465 0.28709
F2 -0.00055 -0.00338 -0.00498
F3 -0.00490 -0.03108 -0.02746
F4 -0.00030 0.00167 -0.00480
F5 -0.00031 0.00249 0.00290
F6 0.00260 -0.00205 -0.00187
F7 -0.04153 0.00989 -0.02812
F8 0.00047 0.00204 -0.00220
F9 0.00139 -0.00113 0.00588
F10 -0.00167 0.00140 -0.00222
F11 -0.00116 0.00017 0.00245
F12 -0.00097 0.00267 -0.01612
F13 -0.00066 -0.00154 -0.00068
F14 -0.01135 0.00158 -0.01458
F15 -0.00043 -0.00319 0.00473
F16 -0.00080 0.00006 -0.00097
F17 0.00831 -0.00006 -0.00050
F18 0.00046 0.01905 -0.00398
F19 0.00394 0.00003 -0.00255
F20 0.00220 -0.00485 0.00971
F21 -0.00280 -0.00005 -0.00419
F22 -0.00107 -0.00386 -0.00144
F23 0.01086 -0.01002 0.00164
F24 0.00319 0.02627 -0.00199
F25 -0.02847 0.00119 -0.01130
F26 0.00000 -0.00074 0.00073
F27 -0.00318 -0.00196 -0.00080
F28 0.00504 -0.00270 -0.00916
F29 0.00140 0.00126 -0.00201
F30 -0.00001 0.00337 0.00462
F31 -0.00071 0.00247 -0.00859
F32 -0.00136 -0.01602 0.00004
F33 0.00280 0.00022 -0.00281
F34 0.00106 -0.00245 -0.00478
F35 0.03040 0.00122 -0.01177
F36 -0.00022 0.00080 -0.00043
F37 -0.00195 -0.00036 0.00081
F38 -0.00046 -0.00010 -0.00284
Ge1 -0.00187 0.02304 -0.13055
Ge2 -0.00035 -0.00094 0.00576
Ge3 -0.00481 -0.00310 -0.00500
Ge4 -0.00063 0.00163 -0.00505
Ge5 0.00775 -0.00039 -0.00263
Ge6 -0.00180 -0.00181 0.00721
La1 -0.00152 0.00480 0.00017
La2 0.00429 0.00692 0.00037
Yb1 -0.00076 0.00497 0.01245
Yb2 0.00418 -0.00572 -0.04368
Yb3 0.00543 -0.00122 0.01521
Yb4 0.00497 0.00413 -0.00174

F2 moved by 0.01500 -0.00001 -0.00002
F1 -0.00080 -0.00250 0.00328
F2 -0.05389 -0.00261 -0.01083
F3 0.00113 -0.00388 -0.00342
F4 0.00747 0.00468 -0.00429
F5 -0.00195 0.00049 0.00261
F6 0.00299 -0.00108 0.00181
F7 0.00390 0.00234 -0.00010
F8 -0.00444 -0.00350 -0.00032
F9 0.00261 -0.00186 0.00945
F10 -0.00280 -0.01221 -0.01976
F11 -0.00375 0.00100 0.00580
F12 0.00506 -0.00278 -0.00886
F13 0.00023 -0.00433 -0.00120
F14 -0.00172 0.00046 -0.00024
F15 0.00486 -0.00586 0.00321
F16 0.00168 -0.00092 -0.00150
F17 0.00106 -0.00084 0.00052
F18 -0.00081 0.00560 0.00180
F19 0.00518 -0.00059 -0.00334
F20 0.00139 -0.00453 0.00525
F21 0.00136 -0.00159 -0.00278
F22 -0.00090 -0.00267 -0.00136
F23 0.00178 0.00158 -0.00099
F24 0.00052 0.00384 0.00328
F25 -0.00104 -0.00050 0.00022
F26 -0.00309 0.00019 -0.00034
F27 -0.00255 -0.00128 0.00098
F28 0.00012 0.00134 0.00058
F29 0.00345 0.00080 0.00069
F30 0.00063 0.00412 0.00108
F31 -0.00261 0.00177 -0.00937
F32 0.00094 -0.00729 0.00032
F33 0.00188 -0.00033 -0.00110
F34 0.00252 -0.00274 -0.00176
F35 0.00008 -0.00107 -0.00438
F36 -0.00168 0.00041 -0.00648
F37 -0.00077 0.00219 0.00140
F38 0.00032 -0.00105 0.00261
Ge1 -0.00353 0.00227 0.00436
Ge2 0.02950 0.01318 0.01579
Ge3 -0.00184 0.00014 -0.00420
Ge4 0.00115 0.00232 -0.00034
Ge5 0.00036 0.00097 -0.00221
Ge6 0.00225 0.00027 -0.00069
La1 0.00028 0.00062 -0.00167
La2 0.01733 0.00560 0.01501
Yb1 -0.00534 0.00540 0.00526
Yb2 -0.00075 0.00130 0.00123
Yb3 -0.00454 0.00013 0.00121
Yb4 -0.00324 0.00298 0.00380

F2 moved by -0.01500 0.00001 0.00002
F1 -0.00115 -0.00210 0.00166
F2 0.05572 0.00089 0.01366
F3 -0.00365 -0.00369 0.00107
F4 -0.00971 -0.00353 0.00637
F5 0.00189 0.00822 0.00101
F6 0.00005 -0.00190 0.00088
F7 -0.00942 -0.00070 0.00008
F8 0.00380 0.00442 0.00072
F9 0.00365 -0.00123 0.01032
F10 -0.00151 0.01505 0.01897
F11 -0.00176 -0.00082 0.00005
F12 -0.00547 0.00416 -0.00220
F13 0.00007 -0.00303 -0.00285
F14 -0.00114 0.00025 0.00054
F15 -0.00235 0.00318 -0.00060
F16 0.00167 -0.00053 -0.00112
F17 -0.00021 -0.00048 -0.00123
F18 -0.00011 0.00633 0.00089
F19 0.00538 -0.00062 -0.00413
F20 0.00098 -0.00434 0.00235
F21 -0.00483 0.00436 0.00090
F22 -0.00049 -0.01041 -0.00131
F23 0.00168 0.00104 -0.00223
F24 -0.00006 0.00372 0.00386
F25 0.00000 -0.00046 -0.00091
F26 -0.00174 -0.00038 0.00008
F27 -0.00303 -0.00189 0.00184
F28 0.00013 0.00098 0.00029
F29 0.00003 0.00092 0.00060
F30 0.00225 0.00318 -0.00958
F31 0.00164 0.00162 -0.00282
F32 0.00136 -0.00815 -0.00038
F33 0.00141 0.00053 -0.00117
F34 0.00061 -0.00200 0.00041
F35 0.00854 0.00188 0.00352
F36 -0.00215 0.00074 -0.00957
F37 -0.00101 0.00112 -0.00010
F38 -0.00038 -0.00019 0.00135
Ge1 0.00329 -0.00269 -0.00681
Ge2 -0.02911 -0.01489 -0.01927
Ge3 -0.00662 0.00092 0.00147
Ge4 -0.00200 0.00278 -0.00318
Ge5 0.00059 -0.00083 0.00739
Ge6 -0.00222 -0.00301 -0.00301
La1 0.00313 0.00238 0.00592
La2 -0.01950 -0.00456 -0.01737
Yb1 0.00120 0.00298 -0.00062
Yb2 -0.00181 0.00156 0.00479
Yb3 0.00837 -0.00087 -0.00272
Yb4 0.00406 0.00007 0.00218

F2 moved by 0.00270 0.01475 0.00000
F1 -0.00162 -0.00254 0.00501
F2 -0.01160 -0.09032 -0.08942
F3 -0.00140 -0.00609 -0.00175
F4 0.00588 0.00254 -0.00324
F5 -0.00180 0.00160 -0.00048
F6 0.00330 0.00004 0.00255
F7 -0.00018 0.00183 0.00064
F8 -0.00226 -0.00964 -0.01371
F9 0.00246 -0.00092 0.01108
F10 -0.01731 0.00058 0.00030
F11 -0.00414 0.00181 0.00739
F12 -0.00398 0.00207 -0.00576
F13 0.00031 -0.00471 -0.00118
F14 -0.00152 0.00004 -0.00068
F15 0.00395 -0.00573 0.00309
F16 0.00048 -0.00032 -0.00205
F17 0.00056 -0.00117 0.00023
F18 -0.00091 0.00471 0.00228
F19 0.00507 -0.00056 -0.00303
F20 0.00147 -0.00413 0.00513
F21 -0.00136 -0.00088 -0.00405
F22 -0.00003 -0.00076 -0.00148
F23 0.00142 0.00220 -0.00112
F24 -0.00007 0.00607 0.00410
F25 -0.00054 -0.00064 0.00036
F26 -0.00168 0.00028 -0.00079
F27 -0.00291 0.00077 0.00093
F28 0.00017 0.00187 -0.00456
F29 0.00298 -0.00164 -0.00048
F30 0.00111 0.00385 -0.00036
F31 -0.00172 0.01573 -0.01301
F32 0.00114 -0.00633 0.00060
F33 0.00037 -0.00014 -0.00168
F34 0.00165 -0.00156 -0.00267
F35 -0.00176 0.00339 0.00955
F36 -0.00171 0.00049 -0.00584
F37 -0.00080 0.00231 0.00120
F38 0.00056 -0.00174 0.00240
Ge1 0.00522 0.00025 -0.00508
Ge2 0.02370 0.08026 0.08823
Ge3 -0.00120 -0.00045 -0.00697
Ge4 -0.00001 -0.00237 0.00558
Ge5 0.00022 0.00175 -0.00191
Ge6 0.00146 -0.00412 0.00728
La1 0.00046 -0.00153 -0.00239
La2 -0.00295 0.00761 -0.00117
Yb1 0.00092 0.00112 0.00647
Yb2 -0.00151 0.00196 0.00142
Yb3 0.00077 0.00060 0.00476
Yb4 -0.00067 0.00255 0.00433

F2 moved by -0.00270 -0.01475 0.00000
F1 -0.00032 -0.00205 -0.00001
F2 0.01195 0.08567 0.08592
F3 -0.00118 -0.00147 -0.00053
F4 -0.00799 -0.00125 0.00521
F5 0.00170 0.00702 0.00407
F6 -0.00022 -0.00302 0.00015
F7 -0.00525 -0.00015 -0.00065
F8 0.00159 0.01046 0.01432
F9 0.00379 -0.00218 0.00867
F10 0.01326 0.00193 -0.00156
F11 -0.00140 -0.00162 -0.00149
F12 0.00347 -0.00054 -0.00528
F13 0.00000 -0.00267 -0.00285
F14 -0.00137 0.00067 0.00098
F15 -0.00142 0.00301 -0.00046
F16 0.00283 -0.00114 -0.00058
F17 0.00031 -0.00015 -0.00091
F18 -0.00003 0.00722 0.00043
F19 0.00549 -0.00065 -0.00444
F20 0.00091 -0.00476 0.00250
F21 -0.00203 0.00358 0.00215
F22 -0.00137 -0.01223 -0.00122
F23 0.00203 0.00042 -0.00208
F24 0.00054 0.00151 0.00305
F25 -0.00051 -0.00032 -0.00103
F26 -0.00313 -0.00048 0.00051
F27 -0.00268 -0.00393 0.00188
F28 0.00008 0.00044 0.00560
F29 0.00050 0.00335 0.00172
F30 0.00175 0.00345 -0.00801
F31 0.00065 -0.01175 0.00061
F32 0.00115 -0.00911 -0.00065
F33 0.00302 0.00037 -0.00061
F34 0.00150 -0.00319 0.00129
F35 0.01045 -0.00254 -0.01057
F36 -0.00211 0.00065 -0.01016
F37 -0.00098 0.00101 0.00012
F38 -0.00060 0.00049 0.00157
Ge1 -0.00554 -0.00076 0.00256
Ge2 -0.02286 -0.07980 -0.08613
Ge3 -0.00721 0.00151 0.00418
Ge4 -0.00082 0.00754 -0.00895
Ge5 0.00072 -0.00160 0.00697
Ge6 -0.00153 0.00142 -0.01114
La1 0.00291 0.00453 0.00654
La2 0.00164 -0.00630 0.00003
Yb1 -0.00510 0.00733 -0.00172
Yb2 -0.00104 0.00089 0.00451
Yb3 0.00304 -0.00141 -0.00613
Yb4 0.00146 0.00060 0.00163

F2 moved by 0.00455 -0.00043 0.01429
F1 -0.00198 -0.00237 0.00841
F2 -0.02770 -0.08522 -0.19788
F3 -0.00301 -0.00525 -0.00123
F4 0.00512 0.00378 -0.00936
F5 -0.00067 -0.00605 0.00608
F6 0.00441 -0.00022 0.00368
F7 0.00601 0.00384 0.00051
F8 -0.00383 -0.01743 0.02350
F9 0.00218 -0.00088 0.01195
F10 -0.02493 0.00379 -0.00338
F11 -0.00465 0.00198 0.00926
F12 -0.00090 0.00118 -0.01173
F13 0.00050 -0.00490 0.00019
F14 -0.00277 0.00004 0.00012
F15 0.00644 -0.00868 0.00482
F16 0.00192 -0.00116 -0.00206
F17 0.00201 -0.00108 0.00243
F18 -0.00123 0.00515 0.00338
F19 0.00480 -0.00061 -0.00201
F20 0.00205 -0.00522 0.00831
F21 0.00153 -0.00326 -0.00746
F22 -0.00039 0.00014 -0.00182
F23 0.00155 0.00203 0.00058
F24 -0.00018 0.00659 0.00387
F25 -0.00113 -0.00052 0.00158
F26 -0.00343 -0.00043 -0.00043
F27 -0.00276 0.00011 -0.00013
F28 -0.00013 0.00099 0.00166
F29 0.00357 -0.00108 -0.00119
F30 0.00066 0.00414 0.00517
F31 -0.00199 -0.00010 -0.01589
F32 0.00081 -0.00651 0.00147
F33 0.00446 -0.00012 -0.00182
F34 0.00217 -0.00248 -0.00601
F35 -0.00737 0.00988 0.01439
F36 -0.00136 0.00029 -0.00331
F37 -0.00054 0.00263 0.00249
F38 0.00097 -0.00162 0.00396
Ge1 0.00720 -0.00326 -0.00154
Ge2 0.03386 0.08533 0.13915
Ge3 0.00017 -0.00070 -0.01205
Ge4 0.00008 0.00753 0.00139
Ge5 -0.00117 0.00180 -0.00951
Ge6 0.00007 0.00547 0.00476
La1 -0.00135 -0.00054 -0.00910
La2 0.00362 0.00449 0.01591
Yb1 0.00056 0.00152 0.01229
Yb2 0.00076 0.00141 -0.00611
Yb3 -0.00216 0.00024 0.00744
Yb4 -0.00187 0.00532 0.00526

F2 moved by -0.00455 0.00043 -0.01429
F1 0.00003 -0.00221 -0.00346
F2 0.02938 0.07646 0.19064
F3 0.00041 -0.00231 -0.00100
F4 -0.00712 -0.00252 0.01149
F5 0.00058 0.01497 -0.00262
F6 -0.00134 -0.00276 -0.00100
F7 -0.01170 -0.00225 -0.00051
F8 0.00302 0.01782 -0.02188
F9 0.00406 -0.00222 0.00779
F10 0.02081 -0.00126 0.00205
F11 -0.00087 -0.00179 -0.00339
F12 0.00028 0.00039 0.00081
F13 -0.00019 -0.00247 -0.00425
F14 -0.00012 0.00067 0.00014
F15 -0.00400 0.00608 -0.00225
F16 0.00141 -0.00029 -0.00054
F17 -0.00116 -0.00025 -0.00313
F18 0.00030 0.00679 -0.00069
F19 0.00576 -0.00060 -0.00547
F20 0.00032 -0.00364 -0.00072
F21 -0.00500 0.00604 0.00564
F22 -0.00100 -0.01326 -0.00083
F23 0.00190 0.00059 -0.00380
F24 0.00064 0.00095 0.00329
F25 0.00010 -0.00044 -0.00228
F26 -0.00137 0.00024 0.00018
F27 -0.00283 -0.00326 0.00294
F28 0.00037 0.00131 -0.00085
F29 -0.00013 0.00277 0.00244
F30 0.00222 0.00315 -0.01368
F31 0.00103 0.00343 0.00374
F32 0.00148 -0.00894 -0.00153
F33 -0.00115 0.00033 -0.00047
F34 0.00095 -0.00226 0.00467
F35 0.01634 -0.00941 -0.01573
F36 -0.00247 0.00086 -0.01273
F37 -0.00124 0.00067 -0.00120
F38 -0.00101 0.00037 -0.00004
Ge1 -0.00748 0.00276 -0.00119
Ge2 -0.03267 -0.07895 -0.13238
Ge3 -0.00859 0.00175 0.00932
Ge4 -0.00096 -0.00248 -0.00504
Ge5 0.00209 -0.00165 0.01474
Ge6 -0.00009 -0.00824 -0.00824
La1 0.00474 0.00352 0.01336
La2 -0.00651 -0.00356 -0.01871
Yb1 -0.00473 0.00693 -0.00760
Yb2 -0.00331 0.00148 0.01213
Yb3 0.00602 -0.00106 -0.00879
Yb4 0.00272 -0.00224 0.00066

F3 moved by 0.01500 -0.00001 -0.00002
F1 -0.00618 0.00004 0.00810
F2 0.00266 -0.00182 -0.00208
F3 -0.07761 -0.03557 0.00210
F4 -0.00081 0.00010 0.00180
F5 0.00272 0.00290 0.00180
F6 0.00108 -0.00137 0.00181
F7 0.00436 -0.01500 -0.00328
F8 -0.00023 0.00067 0.00005
F9 0.00331 -0.00155 0.01024
F10 -0.00039 0.00089 -0.00023
F11 -0.00266 0.00010 0.00260
F12 -0.00627 0.00553 -0.01074
F13 0.00052 -0.00406 -0.00226
F14 -0.00135 0.00036 0.00040
F15 0.01695 0.00147 -0.00589
F16 0.00510 -0.00031 -0.00116
F17 0.00034 -0.00081 -0.00046
F18 -0.00063 0.00542 0.00134
F19 0.00498 -0.00069 -0.00365
F20 0.00176 -0.00458 0.00387
F21 0.00740 0.00534 0.00568
F22 0.00074 -0.00617 -0.00137
F23 0.00138 0.00183 -0.00185
F24 -0.00172 0.00996 0.00351
F25 -0.00004 -0.00050 0.00004
F26 -0.00330 -0.00346 0.00023
F27 -0.00270 -0.00084 0.00159
F28 0.00003 0.00131 0.00018
F29 0.00109 0.00006 0.00120
F30 0.00243 0.00333 -0.00418
F31 0.00024 0.00133 -0.00611
F32 0.00115 -0.00712 -0.00008
F33 0.00157 0.00035 -0.00132
F34 0.00065 -0.00114 0.00176
F35 0.02732 0.01923 0.00396
F36 -0.00288 0.00088 -0.01009
F37 -0.00074 0.00183 0.00069
F38 0.00002 -0.00071 0.00208
Ge1 0.03076 0.00112 -0.00141
Ge2 -0.00096 0.00070 0.00120
Ge3 -0.00330 0.00047 -0.00031
Ge4 -0.00517 0.00487 -0.00164
Ge5 -0.00075 0.00062 0.00239
Ge6 -0.00012 -0.00183 -0.00143
La1 0.00122 0.00105 0.00247
La2 -0.01847 0.00562 -0.00142
Yb1 -0.00192 0.00311 -0.00178
Yb2 -0.00064 0.00086 0.00143
Yb3 0.00370 0.00018 -0.00038
Yb4 0.01529 0.00603 0.00063

F3 moved by -0.01500 0.00001 0.00002
F1 0.00427 -0.00447 -0.00284
F2 -0.00211 -0.00073 0.00306
F3 0.07451 0.02677 -0.00425
F4 -0.00122 0.00116 0.00017
F5 -0.00286 0.00579 0.00179
F6 0.00200 -0.00159 0.00091
F7 -0.00982 0.01633 0.00318
F8 -0.00043 0.00008 0.00054
F9 0.00295 -0.00154 0.00954
F10 -0.00373 0.00172 -0.00097
F11 -0.00288 0.00009 0.00330
F12 0.00577 -0.00382 -0.00043
F13 -0.00020 -0.00332 -0.00178
F14 -0.00153 0.00035 -0.00010
F15 -0.01392 -0.00410 0.00821
F16 -0.00178 -0.00112 -0.00147
F17 0.00051 -0.00052 -0.00023
F18 -0.00030 0.00650 0.00138
F19 0.00558 -0.00053 -0.00382
F20 0.00061 -0.00428 0.00374
F21 -0.01056 -0.00248 -0.00741
F22 -0.00215 -0.00682 -0.00131
F23 0.00206 0.00081 -0.00135
F24 0.00220 -0.00228 0.00364
F25 -0.00098 -0.00047 -0.00071
F26 -0.00151 0.00329 -0.00050
F27 -0.00289 -0.00228 0.00123
F28 0.00020 0.00100 0.00074
F29 0.00239 0.00161 0.00004
F30 0.00043 0.00398 -0.00421
F31 -0.00122 0.00215 -0.00617
F32 0.00114 -0.00830 0.00003
F33 0.00178 -0.00013 -0.00098
F34 0.00249 -0.00360 -0.00313
F35 -0.01923 -0.01902 -0.00501
F36 -0.00096 0.00026 -0.00594
F37 -0.00103 0.00149 0.00062
F38 -0.00006 -0.00054 0.00189
Ge1 -0.03093 -0.00082 -0.00091
Ge2 0.00146 -0.00186 -0.00385
Ge3 -0.00512 0.00058 -0.00250
Ge4 0.00431 0.00014 -0.00180
Ge5 0.00168 -0.00045 0.00270
Ge6 0.00008 -0.00084 -0.00224
La1 0.00216 0.00191 0.00169
La2 0.01716 -0.00414 0.00024
Yb1 -0.00222 0.00528 0.00642
Yb2 -0.00191 0.00199 0.00444
Yb3 0.00012 -0.00094 -0.00098
Yb4 -0.01435 -0.00228 0.00538

F3 moved by 0.00270 0.01475 0.00000
F1 -0.00179 0.00714 0.03219
F2 0.00065 -0.00367 -0.00158
F3 -0.04562 -0.24599 -0.03126
F4 -0.00244 -0.00031 0.00032
F5 -0.00123 0.00111 0.00171
F6 0.00088 -0.00115 0.00245
F7 -0.02673 0.01582 0.00374
F8 -0.00040 -0.00064 0.00052
F9 0.00351 -0.00139 0.01039
F10 -0.00080 0.00051 -0.00003
F11 -0.00227 0.00024 0.00219
F12 -0.00220 0.02771 -0.03335
F13 0.00044 -0.00516 -0.00242
F14 -0.00167 0.00036 0.00032
F15 0.01449 -0.00849 -0.00321
F16 0.01019 0.00219 -0.00067
F17 -0.00018 -0.00106 -0.00006
F18 -0.00069 0.00339 0.00117
F19 0.00449 -0.00048 -0.00451
F20 0.00020 -0.00315 0.00150
F21 0.00892 -0.00048 0.00572
F22 -0.00100 -0.00084 -0.00102
F23 0.00043 0.00394 -0.00094
F24 0.00036 0.02402 0.00438
F25 0.00105 -0.00081 0.00056
F26 -0.01488 0.01272 -0.00163
F27 -0.00256 0.00154 0.00153
F28 -0.00027 0.00173 0.00064
F29 0.00129 -0.00283 0.00151
F30 0.00195 0.00293 -0.00300
F31 -0.00100 0.00180 -0.00433
F32 0.00163 -0.00510 -0.00035
F33 0.00294 0.00139 -0.00235
F34 0.00333 0.00300 0.00821
F35 0.03573 0.01555 0.00436
F36 -0.00268 0.00188 -0.01527
F37 -0.00065 0.00265 0.00082
F38 0.00024 -0.00103 0.00200
Ge1 0.01770 0.12922 0.01725
Ge2 0.00027 0.00273 -0.00146
Ge3 -0.00303 -0.00006 0.00411
Ge4 0.00615 -0.00384 -0.00184
Ge5 -0.00071 0.00160 0.00128
Ge6 -0.00120 -0.00217 -0.00167
La1 0.00248 -0.00084 0.00303
La2 -0.00565 0.01677 0.00118
Yb1 -0.00461 0.00311 -0.00603
Yb2 -0.00073 -0.00041 -0.00497
Yb3 0.00679 0.00080 0.00720
Yb4 -0.00110 0.00400 0.00168

F3 moved by -0.00270 -0.01475 0.00000
F1 -0.00012 -0.01160 -0.02746
F2 -0.00002 0.00111 0.00246
F3 0.04372 0.25523 0.03342
F4 0.00043 0.00161 0.00162
F5 0.00115 0.00747 0.00188
F6 0.00220 -0.00183 0.00026
F7 0.02173 -0.01428 -0.00383
F8 -0.00026 0.00142 0.00006
F9 0.00275 -0.00171 0.00938
F10 -0.00329 0.00208 -0.00118
F11 -0.00326 -0.00005 0.00369
F12 0.00169 -0.02684 0.02317
F13 -0.00012 -0.00223 -0.00161
F14 -0.00120 0.00034 -0.00002
F15 -0.01193 0.00547 0.00584
F16 -0.00660 -0.00361 -0.00193
F17 0.00105 -0.00026 -0.00062
F18 -0.00025 0.00852 0.00154
F19 0.00606 -0.00074 -0.00296
F20 0.00216 -0.00573 0.00609
F21 -0.01224 0.00303 -0.00756
F22 -0.00040 -0.01209 -0.00165
F23 0.00300 -0.00129 -0.00228
F24 0.00010 -0.01613 0.00275
F25 -0.00209 -0.00014 -0.00122
F26 0.00974 -0.01260 0.00130
F27 -0.00301 -0.00467 0.00130
F28 0.00051 0.00059 0.00026
F29 0.00216 0.00450 -0.00031
F30 0.00091 0.00438 -0.00538
F31 0.00001 0.00165 -0.00792
F32 0.00066 -0.01031 0.00029
F33 0.00040 -0.00117 0.00007
F34 -0.00015 -0.00767 -0.00938
F35 -0.02789 -0.01494 -0.00541
F36 -0.00116 -0.00074 -0.00087
F37 -0.00113 0.00068 0.00049
F38 -0.00028 -0.00022 0.00197
Ge1 -0.02006 -0.14908 -0.02411
Ge2 0.00023 -0.00383 -0.00115
Ge3 -0.00536 0.00113 -0.00685
Ge4 -0.00696 0.00900 -0.00161
Ge5 0.00164 -0.00145 0.00379
Ge6 0.00121 -0.00052 -0.00203
La1 0.00091 0.00382 0.00115
La2 0.00440 -0.01542 -0.00235
Yb1 0.00044 0.00537 0.01074
Yb2 -0.00179 0.00323 0.01086
Yb3 -0.00302 -0.00166 -0.00854
Yb4 0.00341 0.00217 0.00380

F3 moved by 0.00455 -0.00043 0.01429
F1 -0.00143 0.01738 0.02983
F2 -0.00112 -0.00158 0.00028
F3 -0.02051 -0.03765 -0.06592
F4 0.00027 0.00027 0.00049
F5 0.00081 0.00350 0.00078
F6 0.00082 -0.00107 0.00333
F7 -0.00371 -0.00112 -0.00583
F8 -0.00050 -0.00008 0.00081
F9 0.00377 -0.00160 0.01169
F10 -0.00182 0.00118 -0.00007
F11 -0.00315 0.00012 0.00370
F12 -0.00294 -0.01759 0.00140
F13 0.00028 -0.00395 -0.00164
F14 0.00006 0.00025 0.00276
F15 -0.00294 -0.00218 -0.00067
F16 0.00225 -0.00058 -0.00201
F17 -0.00046 -0.00069 0.00023
F18 -0.00052 0.00498 0.00233
F19 0.00558 -0.00088 -0.00321
F20 0.00134 -0.00445 0.00341
F21 0.00702 0.00509 0.00152
F22 -0.00021 -0.00625 -0.00193
F23 0.00053 0.00281 -0.00096
F24 -0.00036 0.00659 0.00175
F25 0.00117 -0.00057 0.00066
F26 -0.00179 -0.00237 -0.00176
F27 -0.00229 -0.00160 0.00186
F28 -0.00036 0.00130 0.00232
F29 0.00279 0.00061 0.00358
F30 0.00175 0.00364 -0.00443
F31 -0.00041 0.00218 -0.00737
F32 0.00139 -0.00705 0.00059
F33 0.00079 -0.00011 -0.00038
F34 0.00211 -0.00045 -0.00031
F35 0.01532 0.00912 -0.00368
F36 -0.00247 -0.00039 -0.00741
F37 -0.00078 0.00189 0.00114
F38 -0.00031 -0.00073 0.00395
Ge1 0.01224 0.02504 0.03436
Ge2 0.00121 -0.00058 -0.00276
Ge3 -0.00432 0.00145 -0.00489
Ge4 -0.00201 0.00299 0.00166
Ge5 -0.00035 0.00012 -0.00002
Ge6 0.00105 -0.00108 -0.00348
La1 0.00215 0.00107 -0.00021
La2 -0.00645 0.00280 0.00575
Yb1 -0.00361 0.00172 -0.00256
Yb2 -0.00081 -0.00076 -0.00617
Yb3 -0.00049 0.00194 -0.00641
Yb4 0.00140 -0.00272 0.01393

F3 moved by -0.00455 0.00043 -0.01429
F1 -0.00049 -0.02264 -0.02562
F2 0.00170 -0.00098 0.00063
F3 0.01801 0.03075 0.06334
F4 -0.00227 0.00101 0.00145
F5 -0.00093 0.00516 0.00281
F6 0.00226 -0.00189 -0.00061
F7 -0.00189 0.00293 0.00583
F8 -0.00016 0.00084 -0.00023
F9 0.00249 -0.00149 0.00809
F10 -0.00230 0.00143 -0.00113
F11 -0.00238 0.00007 0.00220
F12 0.00230 0.01879 -0.01243
F13 0.00003 -0.00344 -0.00239
F14 -0.00295 0.00046 -0.00248
F15 0.00544 -0.00060 0.00336
F16 0.00107 -0.00087 -0.00062
F17 0.00134 -0.00063 -0.00091
F18 -0.00041 0.00696 0.00038
F19 0.00497 -0.00033 -0.00425
F20 0.00104 -0.00442 0.00423
F21 -0.01023 -0.00230 -0.00340
F22 -0.00120 -0.00673 -0.00076
F23 0.00294 -0.00019 -0.00223
F24 0.00083 0.00101 0.00541
F25 -0.00223 -0.00039 -0.00133
F26 -0.00302 0.00218 0.00150
F27 -0.00329 -0.00154 0.00095
F28 0.00060 0.00100 -0.00143
F29 0.00072 0.00106 -0.00226
F30 0.00111 0.00366 -0.00392
F31 -0.00058 0.00131 -0.00493
F32 0.00091 -0.00840 -0.00063
F33 0.00255 0.00033 -0.00191
F34 0.00105 -0.00425 -0.00107
F35 -0.00673 -0.00837 0.00289
F36 -0.00134 0.00155 -0.00861
F37 -0.00100 0.00142 0.00018
F38 0.00027 -0.00052 0.00003
Ge1 -0.01239 -0.02519 -0.03629
Ge2 -0.00068 -0.00057 0.00013
Ge3 -0.00410 -0.00040 0.00208
Ge4 0.00118 0.00204 -0.00509
Ge5 0.00129 0.00005 0.00506
Ge6 -0.00106 -0.00159 -0.00018
La1 0.00122 0.00192 0.00435
La2 0.00514 -0.00137 -0.00685
Yb1 -0.00055 0.00664 0.00727
Yb2 -0.00173 0.00363 0.01216
Yb3 0.00430 -0.00268 0.00506
Yb4 -0.00080 0.00558 -0.00778

F4 moved by 0.01500 -0.00001 -0.00002
F1 -0.00066 -0.00240 0.00168
F2 0.00899 0.00428 0.00432
F3 -0.00107 -0.00527 0.00008
F4 -0.10492 -0.01911 0.07033
F5 0.00174 0.00877 0.00132
F6 0.00284 -0.00234 -0.00015
F7 -0.00706 -0.00013 0.00492
F8 0.00058 -0.00047 0.00139
F9 0.00239 -0.00092 0.00889
F10 -0.00307 0.00661 0.00228
F11 -0.00313 0.00016 0.00301
F12 0.01057 0.00121 0.00452
F13 0.00043 -0.00440 -0.00359
F14 -0.00948 0.00041 -0.00551
F15 -0.00326 0.00284 -0.00027
F16 -0.00030 -0.00046 -0.00089
F17 0.00102 -0.00053 -0.00116
F18 -0.00074 0.00563 0.00101
F19 0.00548 -0.00061 -0.00431
F20 0.00051 -0.00448 0.00134
F21 -0.00583 0.00283 0.00231
F22 0.00024 -0.01531 -0.00622
F23 0.00136 0.00168 -0.00178
F24 0.00064 0.00464 0.00454
F25 -0.00048 -0.00039 -0.00176
F26 -0.00032 -0.00073 -0.00038
F27 -0.00232 0.01027 0.00089
F28 -0.00054 0.00144 0.00488
F29 0.00736 -0.01374 -0.00326
F30 0.00189 0.00270 -0.01031
F31 -0.00079 0.00140 -0.00493
F32 0.00103 -0.00719 -0.00052
F33 0.02151 0.00604 0.00061
F34 0.00255 -0.00220 0.00130
F35 0.00995 -0.00071 -0.00020
F36 -0.00226 0.00081 -0.00894
F37 -0.00030 0.00220 -0.00076
F38 0.00362 -0.00303 -0.00716
Ge1 -0.00479 0.00147 -0.01160
Ge2 -0.00385 -0.00431 -0.00734
Ge3 -0.00324 0.00002 0.00069
Ge4 0.00119 0.00481 -0.00050
Ge5 -0.00185 -0.00114 0.01276
Ge6 -0.01099 -0.00135 -0.00985
La1 0.00078 0.00191 0.00483
La2 0.01353 0.00175 -0.00569
Yb1 0.00117 0.00409 0.00085
Yb2 0.00142 0.00083 0.00596
Yb3 0.06659 0.01245 -0.04801
Yb4 0.00191 -0.00003 0.00041

F4 moved by -0.01500 0.00001 0.00002
F1 -0.00128 -0.00220 0.00335
F2 -0.00821 -0.00668 -0.00340
F3 -0.00148 -0.00229 -0.00237
F4 0.10721 0.02145 -0.07233
F5 -0.00186 -0.00014 0.00228
F6 0.00026 -0.00064 0.00287
F7 0.00172 0.00179 -0.00489
F8 -0.00123 0.00125 -0.00080
F9 0.00386 -0.00217 0.01088
F10 -0.00116 -0.00402 -0.00349
F11 -0.00241 0.00003 0.00289
F12 -0.01138 0.00027 -0.01573
F13 -0.00013 -0.00296 -0.00042
F14 0.00669 0.00033 0.00573
F15 0.00580 -0.00559 0.00292
F16 0.00362 -0.00098 -0.00173
F17 -0.00017 -0.00079 0.00049
F18 -0.00020 0.00630 0.00170
F19 0.00509 -0.00060 -0.00315
F20 0.00187 -0.00439 0.00631
F21 0.00246 -0.00027 -0.00420
F22 -0.00169 0.00228 0.00350
F23 0.00209 0.00096 -0.00141
F24 -0.00016 0.00294 0.00260
F25 -0.00055 -0.00058 0.00110
F26 -0.00451 0.00054 0.00012
F27 -0.00318 -0.01349 0.00188
F28 0.00077 0.00087 -0.00391
F29 -0.00392 0.01567 0.00459
F30 0.00097 0.00460 0.00197
F31 -0.00022 0.00210 -0.00738
F32 0.00127 -0.00826 0.00047
F33 -0.01826 -0.00586 -0.00292
F34 0.00062 -0.00255 -0.00271
F35 -0.00138 0.00153 -0.00070
F36 -0.00156 0.00033 -0.00706
F37 -0.00148 0.00110 0.00209
F38 -0.00371 0.00184 0.01128
Ge1 0.00435 -0.00193 0.00918
Ge2 0.00446 0.00310 0.00467
Ge3 -0.00517 0.00104 -0.00351
Ge4 -0.00199 0.00021 -0.00297
Ge5 0.00280 0.00131 -0.00781
Ge6 0.01105 -0.00135 0.00614
La1 0.00260 0.00108 -0.00072
La2 -0.01456 -0.00013 0.00394
Yb1 -0.00539 0.00438 0.00398
Yb2 -0.00395 0.00203 -0.00003
Yb3 -0.06719 -0.01463 0.05120
Yb4 -0.00119 0.00319 0.00555

F4 moved by 0.00270 0.01475 0.00000
F1 -0.00076 -0.00254 0.00122
F2 0.00592 0.00087 0.00317
F3 -0.00177 -0.00493 -0.00117
F4 -0.04003 -0.05265 0.03718
F5 0.00135 0.00829 0.00165
F6 0.00149 -0.00080 0.00134
F7 -0.00522 -0.00182 0.00194
F8 0.00003 -0.00328 0.00058
F9 0.00286 -0.00063 0.00970
F10 0.00262 0.00966 0.00436
F11 -0.00280 0.00035 0.00290
F12 0.00377 -0.00109 -0.00041
F13 0.00032 -0.00390 -0.00303
F14 -0.00435 -0.00112 -0.00594
F15 -0.00113 0.00145 -0.00057
F16 0.00222 0.00084 -0.00091
F17 0.00032 -0.00078 -0.00112
F18 -0.00060 0.00559 0.00114
F19 0.00525 -0.00051 -0.00404
F20 0.00115 -0.00390 0.00346
F21 -0.00580 0.01513 -0.00350
F22 -0.00376 -0.00556 0.00382
F23 0.00150 0.00159 -0.00214
F24 0.00042 0.00404 0.00400
F25 -0.00011 -0.00057 -0.00138
F26 -0.00278 0.00061 0.00007
F27 0.00397 0.01258 -0.00267
F28 0.00030 0.00131 -0.00143
F29 -0.00356 -0.00068 0.00475
F30 0.00173 0.00265 -0.00964
F31 -0.00043 0.00308 -0.00545
F32 0.00123 -0.00708 -0.00046
F33 0.00435 0.00185 -0.00144
F34 0.00111 -0.00060 0.00087
F35 0.00818 -0.00089 -0.00032
F36 -0.00231 0.00085 -0.00917
F37 -0.00067 0.00158 -0.00042
F38 0.00190 -0.00230 -0.00324
Ge1 -0.00168 0.00282 -0.00508
Ge2 -0.00439 -0.00162 -0.00510
Ge3 -0.00377 -0.00032 0.00001
Ge4 -0.00042 -0.00323 -0.00398
Ge5 -0.00071 -0.00020 0.00923
Ge6 -0.00050 0.00267 0.00025
La1 0.00166 0.00056 0.00384
La2 0.00728 0.01367 -0.01185
Yb1 -0.00143 -0.00782 -0.00229
Yb2 -0.00008 0.00213 0.00677
Yb3 0.02473 0.01768 -0.01965
Yb4 0.00335 -0.00306 0.00415

F4 moved by -0.00270 -0.01475 0.00000
F1 -0.00119 -0.00206 0.00377
F2 -0.00526 -0.00342 -0.00224
F3 -0.00080 -0.00266 -0.00112
F4 0.03810 0.05317 -0.03523
F5 -0.00146 0.00034 0.00195
F6 0.00158 -0.00217 0.00138
F7 -0.00020 0.00350 -0.00190
F8 -0.00069 0.00402 0.00001
F9 0.00340 -0.00246 0.01009
F10 -0.00659 -0.00682 -0.00539
F11 -0.00273 -0.00016 0.00300
F12 -0.00428 0.00264 -0.01059
F13 -0.00001 -0.00348 -0.00101
F14 0.00145 0.00187 0.00617
F15 0.00370 -0.00421 0.00319
F16 0.00112 -0.00228 -0.00172
F17 0.00054 -0.00054 0.00043
F18 -0.00034 0.00633 0.00157
F19 0.00531 -0.00071 -0.00343
F20 0.00122 -0.00497 0.00416
F21 0.00228 -0.01203 0.00141
F22 0.00242 -0.00744 -0.00658
F23 0.00195 0.00104 -0.00106
F24 0.00005 0.00356 0.00315
F25 -0.00093 -0.00040 0.00070
F26 -0.00205 -0.00080 -0.00034
F27 -0.00976 -0.01598 0.00565
F28 -0.00006 0.00101 0.00231
F29 0.00696 0.00231 -0.00347
F30 0.00113 0.00466 0.00123
F31 -0.00055 0.00041 -0.00684
F32 0.00107 -0.00835 0.00041
F33 -0.00095 -0.00163 -0.00086
F34 0.00202 -0.00413 -0.00226
F35 0.00045 0.00169 -0.00056
F36 -0.00152 0.00030 -0.00685
F37 -0.00110 0.00174 0.00173
F38 -0.00195 0.00103 0.00720
Ge1 0.00133 -0.00327 0.00254
Ge2 0.00487 0.00049 0.00243
Ge3 -0.00465 0.00137 -0.00283
Ge4 -0.00044 0.00828 0.00056
Ge5 0.00163 0.00036 -0.00413
Ge6 0.00050 -0.00534 -0.00391
La1 0.00173 0.00241 0.00033
La2 -0.00845 -0.01228 0.01032
Yb1 -0.00263 0.01627 0.00698
Yb2 -0.00245 0.00073 -0.00078
Yb3 -0.02120 -0.01810 0.01856
Yb4 -0.00253 0.00617 0.00190

F4 moved by 0.00455 -0.00043 0.01429
F1 -0.00043 -0.00246 0.00786
F2 -0.00230 -0.00281 -0.00730
F3 -0.00044 -0.00498 -0.00151
F4 0.03517 0.01828 -0.08979
F5 -0.00301 -0.00291 0.00192
F6 0.00131 -0.00163 0.00292
F7 0.00860 0.00260 0.01072
F8 0.00088 0.00230 -0.00004
F9 0.00336 -0.00172 0.01142
F10 0.00148 0.00725 -0.00032
F11 -0.00254 -0.00001 0.00384
F12 0.00320 0.00213 -0.01195
F13 -0.00008 -0.00358 -0.00016
F14 0.00081 -0.00228 0.01777
F15 0.00525 -0.00641 0.00387
F16 0.00185 -0.00064 -0.00169
F17 0.00122 -0.00053 0.00145
F18 -0.00024 0.00686 0.00270
F19 0.00491 -0.00062 -0.00258
F20 0.00180 -0.00456 0.00731
F21 0.00097 -0.00742 -0.00559
F22 -0.00381 0.00290 0.00136
F23 0.00228 0.00082 0.00049
F24 0.00097 0.00539 0.00377
F25 -0.00164 -0.00028 0.00201
F26 -0.00354 0.00019 -0.00028
F27 -0.00506 -0.00950 -0.00076
F28 0.00001 0.00071 0.00391
F29 -0.00087 0.00733 -0.00226
F30 0.00086 0.00464 0.00404
F31 -0.00101 0.00283 -0.01056
F32 0.00100 -0.00879 0.00135
F33 -0.00226 -0.00282 -0.00019
F34 0.00195 -0.00320 -0.00500
F35 -0.00051 0.00159 -0.00044
F36 -0.00117 0.00025 -0.00511
F37 -0.00122 0.00175 0.00261
F38 -0.00169 0.00054 0.00761
Ge1 -0.00831 -0.00029 -0.00177
Ge2 -0.00234 -0.00215 0.00456
Ge3 -0.00472 0.00094 -0.00708
Ge4 0.00049 0.00062 0.00040
Ge5 0.00231 0.00064 -0.00946
Ge6 -0.00261 -0.00143 -0.00351
La1 0.00139 0.00206 -0.00446
La2 -0.00770 -0.00588 0.03081
Yb1 -0.00109 0.00440 0.00916
Yb2 -0.00453 0.00121 -0.00943
Yb3 -0.01624 -0.00644 0.03259
Yb4 -0.00272 0.00510 0.00481

F4 moved by -0.00455 0.00043 -0.01429
F1 -0.00153 -0.00213 -0.00290
F2 0.00289 0.00026 0.00829
F3 -0.00214 -0.00258 -0.00076
F4 -0.03729 -0.01752 0.09340
F5 0.00295 0.01170 0.00167
F6 0.00178 -0.00135 -0.00024
F7 -0.01436 -0.00101 -0.01116
F8 -0.00151 -0.00155 0.00063
F9 0.00288 -0.00137 0.00832
F10 -0.00561 -0.00458 -0.00089
F11 -0.00299 0.00020 0.00205
F12 -0.00373 -0.00063 0.00103
F13 0.00039 -0.00380 -0.00390
F14 -0.00377 0.00290 -0.01709
F15 -0.00274 0.00371 -0.00125
F16 0.00147 -0.00081 -0.00091
F17 -0.00035 -0.00079 -0.00215
F18 -0.00069 0.00508 0.00000
F19 0.00565 -0.00059 -0.00489
F20 0.00058 -0.00430 0.00030
F21 -0.00441 0.01017 0.00378
F22 0.00246 -0.01599 -0.00402
F23 0.00118 0.00179 -0.00370
F24 -0.00051 0.00216 0.00339
F25 0.00058 -0.00068 -0.00269
F26 -0.00127 -0.00037 0.00002
F27 -0.00050 0.00644 0.00351
F28 0.00023 0.00161 -0.00304
F29 0.00443 -0.00573 0.00342
F30 0.00200 0.00266 -0.01248
F31 0.00002 0.00065 -0.00168
F32 0.00129 -0.00666 -0.00141
F33 0.00565 0.00304 -0.00206
F34 0.00121 -0.00154 0.00364
F35 0.00920 -0.00081 -0.00044
F36 -0.00266 0.00090 -0.01091
F37 -0.00056 0.00156 -0.00132
F38 0.00168 -0.00182 -0.00373
Ge1 0.00809 -0.00015 -0.00087
Ge2 0.00289 0.00099 -0.00721
Ge3 -0.00369 0.00011 0.00432
Ge4 -0.00131 0.00438 -0.00392
Ge5 -0.00138 -0.00049 0.01464
Ge6 0.00258 -0.00124 -0.00013
La1 0.00198 0.00093 0.00867
La2 0.00745 0.00804 -0.03373
Yb1 -0.00306 0.00403 -0.00441
Yb2 0.00196 0.00167 0.01540
Yb3 0.01907 0.00549 -0.03372
Yb4 0.00351 -0.00202 0.00111

F5 moved by 0.01500 -0.00001 -0.00002
F1 -0.00037 -0.00258 0.00256
F2 -0.00162 -0.00268 0.00039
F3 0.00152 -0.00552 -0.00116
F4 0.00079 0.00173 -0.00266
F5 -0.08393 -0.03985 0.00218
F6 0.00179 -0.00154 0.00099
F7 0.00125 0.00122 0.00051
F8 -0.00044 0.00011 0.00048
F9 0.00308 -0.00151 0.00932
F10 -0.00278 0.00118 -0.00086
F11 -0.00264 0.00005 0.00292
F12 0.00032 0.00053 -0.00526
F13 -0.00026 -0.00394 -0.00134
F14 -0.00165 0.00041 -0.00028
F15 0.02055 -0.00063 0.00397
F16 0.01114 -0.01552 -0.00608
F17 0.00070 -0.00057 -0.00004
F18 -0.00025 0.00563 0.00119
F19 0.00568 -0.00034 -0.00466
F20 -0.00510 -0.00260 0.00139
F21 0.00124 -0.00034 -0.00331
F22 -0.00264 -0.00038 -0.00071
F23 0.00165 0.00148 -0.00145
F24 0.00205 0.00447 0.00384
F25 -0.00107 -0.00055 -0.00039
F26 0.03133 0.02446 0.00435
F27 -0.00282 -0.00135 0.00114
F28 0.00014 0.00119 0.00046
F29 0.00217 0.00070 0.00042
F30 0.00091 0.00433 -0.00183
F31 -0.00621 0.00447 0.00132
F32 0.00137 -0.00748 -0.00018
F33 0.00199 0.00019 -0.00114
F34 0.00330 -0.00276 -0.00015
F35 0.00296 -0.00188 0.00014
F36 -0.00062 0.00018 -0.00803
F37 -0.00094 0.00217 0.00080
F38 -0.00002 -0.00060 0.00188
Ge1 -0.00469 0.00243 -0.00154
Ge2 0.00103 0.00063 -0.00223
Ge3 -0.00584 0.00056 -0.00005
Ge4 0.02682 0.00333 -0.00261
Ge5 0.00163 -0.00022 0.00100
Ge6 -0.00002 -0.00156 -0.00196
La1 0.00322 0.00176 0.00267
La2 0.01701 0.01867 -0.00755
Yb1 -0.00296 0.00503 0.00422
Yb2 -0.00181 0.00141 0.00322
Yb3 0.00054 -0.00067 0.00053
Yb4 -0.01752 0.00675 0.00361

F5 moved by -0.01500 0.00001 0.00002
F1 -0.00158 -0.00202 0.00242
F2 0.00222 0.00016 0.00056
F3 -0.00406 -0.00208 -0.00112
F4 -0.00281 -0.00046 0.00466
F5 0.08427 0.04974 0.00154
F6 0.00128 -0.00143 0.00174
F7 -0.00670 0.00044 -0.00052
F8 -0.00022 0.00066 0.00010
F9 0.00317 -0.00158 0.01046
F10 -0.00133 0.00143 -0.00034
F11 -0.00289 0.00015 0.00297
F12 -0.00086 0.00099 -0.00575
F13 0.00058 -0.00342 -0.00269
F14 -0.00123 0.00030 0.00057
F15 -0.01874 -0.00225 -0.00152
F16 -0.00787 0.01442 0.00356
F17 0.00017 -0.00075 -0.00065
F18 -0.00068 0.00630 0.00151
F19 0.00486 -0.00087 -0.00280
F20 0.00749 -0.00652 0.00642
F21 -0.00469 0.00307 0.00144
F22 0.00122 -0.01272 -0.00198
F23 0.00182 0.00113 -0.00174
F24 -0.00157 0.00311 0.00330
F25 0.00001 -0.00042 -0.00029
F26 -0.03532 -0.02376 -0.00448
F27 -0.00276 -0.00180 0.00167
F28 0.00011 0.00112 0.00044
F29 0.00131 0.00098 0.00084
F30 0.00195 0.00296 -0.00658
F31 0.00512 -0.00111 -0.01385
F32 0.00093 -0.00796 0.00013
F33 0.00134 0.00002 -0.00114
F34 -0.00016 -0.00198 -0.00121
F35 0.00566 0.00266 -0.00103
F36 -0.00321 0.00097 -0.00801
F37 -0.00084 0.00113 0.00051
F38 -0.00002 -0.00065 0.00209
Ge1 0.00439 -0.00283 -0.00097
Ge2 -0.00051 -0.00184 -0.00039
Ge3 -0.00257 0.00049 -0.00273
Ge4 -0.02783 0.00072 -0.00118
Ge5 -0.00069 0.00038 0.00410
Ge6 0.00001 -0.00110 -0.00171
La1 0.00013 0.00121 0.00140
La2 -0.01846 -0.01800 0.00662
Yb1 -0.00120 0.00335 0.00048
Yb2 -0.00074 0.00146 0.00274
Yb3 0.00326 -0.00010 -0.00193
Yb4 0.01823 -0.00371 0.00238

F5 moved by 0.00270 0.01475 0.00000
F1 -0.00152 -0.00173 0.00460
F2 -0.00382 -0.00350 -0.00919
F3 -0.00222 -0.00698 -0.00164
F4 0.00364 0.00397 -0.00841
F5 -0.05998 -0.29274 -0.05057
F6 0.00221 -0.00180 0.00004
F7 0.00549 0.00433 0.00173
F8 -0.00056 0.00023 0.00021
F9 0.00318 -0.00165 0.00942
F10 -0.00208 0.00035 -0.00098
F11 -0.00331 -0.00027 0.00275
F12 -0.00067 0.00170 -0.00687
F13 0.00044 -0.00601 -0.00002
F14 -0.00182 0.00065 -0.00038
F15 0.01544 -0.01021 0.00361
F16 -0.02141 0.01053 0.00471
F17 0.00125 -0.00031 0.00038
F18 -0.00039 0.00480 0.00137
F19 0.00671 -0.00142 -0.00489
F20 -0.00326 0.02726 -0.02517
F21 0.00162 -0.00515 -0.00331
F22 -0.00042 0.01027 0.00121
F23 -0.00001 0.00344 -0.00243
F24 0.00004 0.01008 0.00371
F25 -0.00123 0.00000 0.00064
F26 0.03852 0.01617 0.00396
F27 -0.00328 -0.00018 0.00215
F28 -0.00010 0.00161 0.00006
F29 0.00202 -0.00011 0.00019
F30 0.00199 0.00673 0.00233
F31 0.00130 0.00574 0.02111
F32 0.00136 -0.00697 -0.00026
F33 0.00239 0.00058 -0.00118
F34 0.00303 -0.00323 0.00086
F35 -0.00504 0.00889 -0.00127
F36 -0.00098 -0.00028 -0.00871
F37 -0.00035 0.00436 0.00083
F38 0.00013 -0.00046 0.00217
Ge1 0.00443 -0.00606 -0.00108
Ge2 0.00115 0.00672 0.00100
Ge3 -0.00558 0.00170 0.00015
Ge4 0.01885 0.18036 0.04529
Ge5 -0.00015 -0.00251 -0.00395
Ge6 -0.00037 -0.00305 -0.00188
La1 0.00495 0.00477 0.01190
La2 0.00802 0.02020 -0.00545
Yb1 -0.00239 0.00711 0.00276
Yb2 -0.00022 -0.00094 0.00190
Yb3 -0.00028 -0.00271 0.00190
Yb4 -0.00674 0.01571 0.00476

F5 moved by -0.00270 -0.01475 0.00000
F1 -0.00044 -0.00285 0.00035
F2 0.00451 0.00103 0.01024
F3 -0.00038 -0.00051 -0.00065
F4 -0.00576 -0.00276 0.01061
F5 0.05915 0.28278 0.04673
F6 0.00087 -0.00117 0.00268
F7 -0.01113 -0.00271 -0.00179
F8 -0.00009 0.00054 0.00037
F9 0.00307 -0.00144 0.01037
F10 -0.00203 0.00227 -0.00023
F11 -0.00222 0.00047 0.00315
F12 0.00013 -0.00018 -0.00413
F13 -0.00011 -0.00131 -0.00397
F14 -0.00106 0.00007 0.00069
F15 -0.01292 0.00770 -0.00105
F16 0.02445 -0.01196 -0.00725
F17 -0.00040 -0.00101 -0.00108
F18 -0.00055 0.00715 0.00135
F19 0.00383 0.00019 -0.00254
F20 0.00549 -0.03527 0.03193
F21 -0.00506 0.00797 0.00140
F22 -0.00098 -0.02352 -0.00390
F23 0.00346 -0.00082 -0.00077
F24 0.00043 -0.00257 0.00344
F25 0.00019 -0.00095 -0.00132
F26 -0.04237 -0.01611 -0.00413
F27 -0.00230 -0.00299 0.00065
F28 0.00034 0.00069 0.00085
F29 0.00145 0.00181 0.00106
F30 0.00087 0.00054 -0.01088
F31 -0.00233 -0.00249 -0.03325
F32 0.00093 -0.00849 0.00021
F33 0.00094 -0.00038 -0.00110
F34 0.00010 -0.00151 -0.00225
F35 0.01391 -0.00831 0.00041
F36 -0.00285 0.00142 -0.00731
F37 -0.00143 -0.00106 0.00046
F38 -0.00017 -0.00078 0.00182
Ge1 -0.00474 0.00553 -0.00141
Ge2 -0.00064 -0.00796 -0.00361
Ge3 -0.00280 -0.00064 -0.00300
Ge4 -0.01791 -0.15501 -0.04186
Ge5 0.00107 0.00257 0.00912
Ge6 0.00035 0.00040 -0.00179
La1 -0.00159 -0.00168 -0.00779
La2 -0.01084 -0.02115 0.00523
Yb1 -0.00176 0.00128 0.00194
Yb2 -0.00233 0.00380 0.00405
Yb3 0.00413 0.00195 -0.00336
Yb4 0.00748 -0.01257 0.00131

F5 moved by 0.00455 -0.00043 0.01429
F1 -0.00098 -0.00198 0.00143
F2 0.00059 -0.00404 0.00482
F3 -0.00039 -0.00430 -0.00216
F4 -0.00104 0.00082 0.00037
F5 -0.02406 -0.04898 -0.07421
F6 0.00101 -0.00122 0.00368
F7 -0.00368 0.00068 -0.00075
F8 -0.00070 -0.00115 0.00149
F9 0.00330 -0.00156 0.01163
F10 -0.00339 0.00134 0.00004
F11 -0.00229 0.00022 0.00381
F12 -0.00016 0.00074 -0.00607
F13 0.00111 -0.00188 0.00155
F14 -0.00130 0.00040 0.00136
F15 0.01270 0.00045 -0.00124
F16 0.00006 -0.00100 -0.00676
F17 0.00137 -0.00032 0.00033
F18 -0.00071 0.00614 0.00188
F19 0.00368 -0.00088 -0.00259
F20 0.00004 -0.02463 0.00948
F21 -0.00311 0.00122 -0.00183
F22 -0.00094 -0.00483 -0.00336
F23 0.00265 0.00055 -0.00123
F24 0.00044 0.00418 0.00311
F25 -0.00128 0.00007 0.00025
F26 0.00897 0.00794 -0.00547
F27 -0.00340 -0.00103 0.00197
F28 0.00017 0.00068 0.00269
F29 0.00192 0.00060 0.00102
F30 0.00184 0.00441 -0.00460
F31 0.00254 0.02069 0.02256
F32 0.00093 -0.00783 0.00034
F33 0.00249 0.00011 -0.00066
F34 0.00226 -0.00242 -0.00120
F35 0.00436 -0.00008 -0.00179
F36 -0.00190 0.00029 -0.00861
F37 -0.00102 0.00132 0.00136
F38 -0.00029 -0.00036 0.00400
Ge1 -0.00030 -0.00049 0.00197
Ge2 0.00025 0.00218 -0.00691
Ge3 -0.00241 0.00081 -0.00397
Ge4 0.01176 0.05520 0.04599
Ge5 -0.00016 -0.00317 -0.00169
Ge6 -0.00088 -0.00099 -0.00442
La1 -0.00062 0.00428 -0.00607
La2 -0.00563 -0.01116 0.01189
Yb1 -0.00054 0.00395 -0.00008
Yb2 -0.00111 0.00117 0.00089
Yb3 0.00210 -0.00081 -0.00244
Yb4 -0.00421 0.00473 0.00824

F5 moved by -0.00455 0.00043 -0.01429
F1 -0.00097 -0.00262 0.00358
F2 0.00001 0.00140 -0.00377
F3 -0.00217 -0.00327 -0.00013
F4 -0.00096 0.00046 0.00155
F5 0.02405 0.05624 0.07805
F6 0.00208 -0.00175 -0.00097
F7 -0.00175 0.00099 0.00075
F8 0.00004 0.00190 -0.00090
F9 0.00295 -0.00153 0.00813
F10 -0.00073 0.00127 -0.00125
F11 -0.00325 -0.00002 0.00209
F12 -0.00038 0.00078 -0.00497
F13 -0.00083 -0.00555 -0.00571
F14 -0.00158 0.00031 -0.00107
F15 -0.01032 -0.00322 0.00396
F16 0.00343 -0.00059 0.00408
F17 -0.00051 -0.00101 -0.00102
F18 -0.00023 0.00579 0.00083
F19 0.00690 -0.00032 -0.00489
F20 0.00242 0.01607 -0.00174
F21 -0.00030 0.00149 -0.00011
F22 -0.00047 -0.00817 0.00067
F23 0.00080 0.00208 -0.00196
F24 0.00003 0.00338 0.00404
F25 0.00024 -0.00105 -0.00092
F26 -0.01388 -0.00813 0.00506
F27 -0.00219 -0.00211 0.00083
F28 0.00007 0.00163 -0.00180
F29 0.00156 0.00108 0.00022
F30 0.00101 0.00287 -0.00376
F31 -0.00347 -0.01652 -0.03391
F32 0.00137 -0.00761 -0.00039
F33 0.00086 0.00010 -0.00163
F34 0.00088 -0.00231 -0.00021
F35 0.00425 0.00089 0.00091
F36 -0.00192 0.00086 -0.00738
F37 -0.00076 0.00199 -0.00005
F38 0.00026 -0.00091 -0.00005
Ge1 -0.00001 0.00007 -0.00449
Ge2 0.00028 -0.00332 0.00424
Ge3 -0.00603 0.00024 0.00115
Ge4 -0.01282 -0.04956 -0.05028
Ge5 0.00111 0.00340 0.00679
Ge6 0.00087 -0.00167 0.00074
La1 0.00400 -0.00137 0.01024
La2 0.00442 0.01277 -0.01336
Yb1 -0.00359 0.00445 0.00487
Yb2 -0.00143 0.00170 0.00505
Yb3 0.00169 0.00005 0.00111
Yb4 0.00498 -0.00167 -0.00227

F6 moved by 0.01500 -0.00001 -0.00002
F1 -0.00081 -0.00257 0.00131
F2 0.00177 0.00023 0.00304
F3 -0.00175 -0.00438 -0.00178
F4 0.00028 0.00035 0.00032
F5 0.00021 0.00497 0.00117
F6 -0.07995 0.01160 0.06257
F7 -0.00262 0.00065 -0.00055
F8 -0.00011 0.00014 0.00001
F9 0.02626 -0.00281 0.02182
F10 0.00957 -0.00192 -0.00010
F11 0.00612 0.00071 0.00275
F12 -0.00079 0.00083 -0.00650
F13 -0.00037 0.00093 -0.00271
F14 0.00044 0.00015 0.00201
F15 0.00182 -0.00173 -0.00034
F16 0.00326 -0.00032 -0.00247
F17 0.00053 -0.00076 -0.00042
F18 0.00057 0.00448 0.00242
F19 0.00153 0.00001 -0.00102
F20 -0.00138 -0.00439 -0.00381
F21 -0.00040 -0.00356 -0.01157
F22 -0.00065 -0.00716 -0.00197
F23 0.00602 -0.00288 -0.00268
F24 0.00027 0.00418 0.00297
F25 -0.00122 -0.00034 -0.00018
F26 -0.00384 0.00027 -0.00071
F27 0.00021 0.00577 0.00046
F28 0.00480 -0.00588 0.00172
F29 -0.00317 -0.00631 -0.00076
F30 0.00138 0.00378 -0.00542
F31 0.00018 0.00139 -0.00580
F32 0.00278 -0.00611 0.00121
F33 -0.00369 0.00149 -0.00117
F34 -0.00251 -0.00072 -0.00537
F35 0.00407 0.00041 -0.00067
F36 -0.00150 0.00071 -0.00925
F37 -0.00326 -0.00033 0.00169
F38 -0.00123 -0.00015 0.00411
Ge1 0.00030 0.00008 0.00129
Ge2 -0.00716 -0.00185 -0.00364
Ge3 -0.01407 0.00173 -0.01237
Ge4 -0.00075 0.00122 0.00277
Ge5 0.00228 -0.00195 0.00190
Ge6 0.00158 0.00336 -0.00699
La1 0.01310 0.00081 -0.00615
La2 -0.00336 0.00289 0.00229
Yb1 0.04646 -0.00029 -0.03266
Yb2 -0.00556 0.00465 0.00255
Yb3 0.00288 -0.00190 -0.00253
Yb4 0.00145 0.00051 0.00922

F6 moved by -0.01500 0.00001 0.00002
F1 -0.00114 -0.00203 0.00367
F2 -0.00119 -0.00281 -0.00214
F3 -0.00083 -0.00321 -0.00052
F4 -0.00230 0.00092 0.00165
F5 -0.00031 0.00369 0.00242
F6 0.08011 -0.01400 -0.05708
F7 -0.00283 0.00102 0.00054
F8 -0.00055 0.00059 0.00058
F9 -0.01927 -0.00031 -0.00178
F10 -0.01367 0.00451 -0.00111
F11 -0.01165 -0.00051 0.00321
F12 0.00025 0.00069 -0.00452
F13 0.00069 -0.00827 -0.00134
F14 -0.00333 0.00056 -0.00171
F15 0.00074 -0.00102 0.00296
F16 0.00007 -0.00112 -0.00017
F17 0.00036 -0.00057 -0.00026
F18 -0.00151 0.00742 0.00030
F19 0.00895 -0.00122 -0.00643
F20 0.00375 -0.00448 0.01141
F21 -0.00299 0.00618 0.00947
F22 -0.00075 -0.00583 -0.00071
F23 -0.00249 0.00542 -0.00053
F24 0.00019 0.00340 0.00417
F25 0.00015 -0.00062 -0.00049
F26 -0.00098 -0.00046 0.00044
F27 -0.00576 -0.00881 0.00234
F28 -0.00462 0.00831 -0.00076
F29 0.00657 0.00803 0.00210
F30 0.00148 0.00353 -0.00299
F31 -0.00116 0.00210 -0.00650
F32 -0.00048 -0.00930 -0.00124
F33 0.00705 -0.00140 -0.00105
F34 0.00560 -0.00400 0.00398
F35 0.00454 0.00040 -0.00022
F36 -0.00233 0.00044 -0.00676
F37 0.00147 0.00358 -0.00040
F38 0.00118 -0.00109 -0.00013
Ge1 -0.00060 -0.00052 -0.00378
Ge2 0.00763 0.00072 0.00100
Ge3 0.00572 -0.00067 0.00940
Ge4 -0.00009 0.00382 -0.00615
Ge5 -0.00135 0.00212 0.00320
Ge6 -0.00170 -0.00602 0.00331
La1 -0.00969 0.00228 0.01047
La2 0.00202 -0.00148 -0.00340
Yb1 -0.04828 0.00810 0.03427
Yb2 0.00301 -0.00178 0.00336
Yb3 0.00098 0.00108 0.00110
Yb4 -0.00066 0.00260 -0.00312

F6 moved by 0.00270 0.01475 0.00000
F1 -0.00103 -0.00218 0.00290
F2 0.00096 0.00045 0.00215
F3 -0.00126 -0.00357 -0.00086
F4 -0.00160 0.00143 0.00100
F5 -0.00006 0.00414 0.00196
F6 -0.00013 -0.03726 -0.01208
F7 -0.00265 0.00096 0.00010
F8 -0.00009 0.00445 0.00042
F9 0.00558 -0.00492 0.01036
F10 0.00029 0.00141 -0.00032
F11 -0.00240 -0.00063 0.00233
F12 0.00003 0.00136 -0.00569
F13 0.00067 -0.00382 -0.00360
F14 -0.00222 0.00122 -0.00021
F15 0.00131 -0.00147 0.00144
F16 0.00163 -0.00086 -0.00110
F17 0.00072 0.00026 -0.00036
F18 -0.00065 0.00594 0.00118
F19 0.00543 -0.00163 -0.00398
F20 0.00171 -0.00425 0.00490
F21 -0.00159 0.00133 -0.00113
F22 -0.00077 -0.00655 -0.00129
F23 0.00186 0.00159 -0.00132
F24 0.00022 0.00380 0.00367
F25 -0.00055 0.00030 -0.00054
F26 -0.00235 -0.00023 0.00002
F27 -0.00222 -0.00294 0.00008
F28 -0.00394 0.00466 0.00146
F29 -0.00136 0.01315 0.00990
F30 0.00144 0.00432 -0.00347
F31 -0.00041 0.00105 -0.00530
F32 0.00122 -0.00817 0.00006
F33 0.00101 0.01461 -0.00797
F34 0.00209 -0.00365 -0.00092
F35 0.00424 0.00054 -0.00032
F36 -0.00193 0.00042 -0.00803
F37 -0.00013 0.00670 0.00316
F38 0.00061 0.00249 0.00070
Ge1 -0.00015 -0.00087 -0.00177
Ge2 -0.00230 -0.00361 -0.00232
Ge3 -0.00455 0.00248 -0.00152
Ge4 -0.00050 0.00339 -0.00305
Ge5 -0.00083 -0.00720 0.00428
Ge6 0.00587 -0.00567 0.00091
La1 -0.00171 0.00931 0.00954
La2 -0.00072 0.00003 -0.00151
Yb1 0.00115 0.01592 0.00141
Yb2 0.00016 -0.00073 0.00212
Yb3 -0.00046 -0.00970 0.00034
Yb4 0.00040 0.00216 0.00227

F6 moved by -0.00270 -0.01475 0.00000
F1 -0.00092 -0.00243 0.00210
F2 -0.00038 -0.00301 -0.00124
F3 -0.00131 -0.00400 -0.00143
F4 -0.00039 -0.00014 0.00094
F5 -0.00005 0.00453 0.00163
F6 0.00366 0.03420 0.01527
F7 -0.00280 0.00071 -0.00011
F8 -0.00058 -0.00367 0.00015
F9 0.00059 0.00180 0.00937
F10 -0.00448 0.00123 -0.00090
F11 -0.00314 0.00084 0.00358
F12 -0.00057 0.00016 -0.00536
F13 -0.00036 -0.00353 -0.00040
F14 -0.00065 -0.00053 0.00052
F15 0.00124 -0.00127 0.00121
F16 0.00170 -0.00059 -0.00152
F17 0.00013 -0.00158 -0.00031
F18 -0.00029 0.00601 0.00153
F19 0.00511 0.00043 -0.00349
F20 0.00065 -0.00463 0.00267
F21 -0.00183 0.00142 -0.00072
F22 -0.00063 -0.00645 -0.00140
F23 0.00163 0.00096 -0.00189
F24 0.00024 0.00377 0.00347
F25 -0.00048 -0.00126 -0.00012
F26 -0.00248 0.00004 -0.00029
F27 -0.00336 -0.00025 0.00272
F28 0.00410 -0.00231 -0.00052
F29 0.00495 -0.01172 -0.00896
F30 0.00142 0.00299 -0.00489
F31 -0.00059 0.00244 -0.00700
F32 0.00107 -0.00728 -0.00011
F33 0.00232 -0.01391 0.00544
F34 0.00107 -0.00111 -0.00042
F35 0.00436 0.00026 -0.00057
F36 -0.00189 0.00073 -0.00798
F37 -0.00165 -0.00334 -0.00177
F38 -0.00066 -0.00379 0.00330
Ge1 -0.00016 0.00042 -0.00072
Ge2 0.00288 0.00245 -0.00034
Ge3 -0.00385 -0.00143 -0.00126
Ge4 -0.00033 0.00167 -0.00036
Ge5 0.00178 0.00736 0.00072
Ge6 -0.00580 0.00301 -0.00458
La1 0.00526 -0.00651 -0.00597
La2 -0.00059 0.00132 0.00037
Yb1 -0.00580 -0.00754 0.00389
Yb2 -0.00271 0.00360 0.00380
Yb3 0.00419 0.00897 -0.00163
Yb4 0.00039 0.00094 0.00359

F6 moved by 0.00455 -0.00043 0.01429
F1 -0.00136 -0.00190 0.00551
F2 0.00118 0.00023 0.00347
F3 -0.00100 -0.00299 0.00052
F4 -0.00203 0.00077 0.00283
F5 -0.00033 0.00331 0.00401
F6 0.03381 -0.02041 -0.11023
F7 -0.00286 0.00121 0.00145
F8 0.00006 0.00196 -0.00205
F9 0.00912 -0.00191 0.00212
F10 -0.00619 0.00484 -0.00264
F11 -0.00889 -0.00149 0.00068
F12 0.00002 0.00065 -0.00267
F13 -0.00033 -0.01346 -0.00121
F14 -0.00317 0.00049 -0.00451
F15 0.00049 -0.00115 0.00438
F16 -0.00010 -0.00122 0.00111
F17 -0.00087 -0.00044 -0.00143
F18 -0.00010 0.00431 0.00045
F19 0.01459 -0.00173 -0.00202
F20 0.00528 -0.00455 0.01681
F21 -0.00253 0.00463 0.00727
F22 -0.00041 -0.00556 0.00088
F23 -0.00831 0.01364 0.00000
F24 0.00009 0.00347 0.00534
F25 0.00085 -0.00071 -0.00071
F26 -0.00058 -0.00060 0.00206
F27 -0.00563 -0.00752 0.00072
F28 -0.00046 0.00345 -0.00849
F29 0.00071 0.01561 0.00405
F30 0.00117 0.00380 -0.00046
F31 -0.00037 0.00086 -0.00307
F32 0.00138 -0.00694 -0.00084
F33 0.00245 -0.00808 -0.00076
F34 0.00123 -0.00398 0.01153
F35 0.00439 0.00052 0.00089
F36 -0.00084 0.00019 -0.00423
F37 0.00233 0.01114 0.00069
F38 0.00107 -0.00082 -0.00426
Ge1 0.00003 -0.00083 -0.00907
Ge2 -0.00038 -0.00316 -0.00177
Ge3 -0.00878 0.00157 0.00160
Ge4 -0.00121 0.00479 -0.01525
Ge5 0.00024 0.00036 0.00569
Ge6 -0.00505 0.00230 0.00399
La1 -0.01302 0.00232 0.06228
La2 0.00041 -0.00094 -0.00930
Yb1 -0.01246 0.00632 0.03150
Yb2 0.00127 -0.00202 0.00906
Yb3 0.00409 -0.00179 0.00460
Yb4 0.00098 0.00149 -0.01047

F6 moved by -0.00455 0.00043 -0.01429
F1 -0.00060 -0.00269 -0.00051
F2 -0.00058 -0.00276 -0.00250
F3 -0.00158 -0.00458 -0.00280
F4 0.00001 0.00050 -0.00084
F5 0.00022 0.00534 -0.00039
F6 -0.03059 0.01702 0.11027
F7 -0.00259 0.00046 -0.00145
F8 -0.00071 -0.00121 0.00264
F9 -0.00295 -0.00116 0.01749
F10 0.00212 -0.00227 0.00147
F11 0.00327 0.00166 0.00516
F12 -0.00056 0.00087 -0.00832
F13 0.00064 0.00594 -0.00284
F14 0.00027 0.00022 0.00477
F15 0.00207 -0.00162 -0.00173
F16 0.00342 -0.00024 -0.00371
F17 0.00173 -0.00088 0.00072
F18 -0.00084 0.00763 0.00223
F19 -0.00386 0.00050 -0.00540
F20 -0.00285 -0.00432 -0.00906
F21 -0.00090 -0.00190 -0.00911
F22 -0.00099 -0.00741 -0.00354
F23 0.01158 -0.01078 -0.00318
F24 0.00037 0.00412 0.00182
F25 -0.00189 -0.00026 0.00002
F26 -0.00422 0.00041 -0.00231
F27 0.00002 0.00437 0.00213
F28 0.00075 -0.00119 0.00931
F29 0.00284 -0.01400 -0.00276
F30 0.00169 0.00350 -0.00791
F31 -0.00062 0.00261 -0.00918
F32 0.00091 -0.00850 0.00076
F33 0.00095 0.00828 -0.00145
F34 0.00198 -0.00074 -0.01305
F35 0.00422 0.00029 -0.00177
F36 -0.00298 0.00095 -0.01178
F37 -0.00405 -0.00771 0.00059
F38 -0.00110 -0.00041 0.00816
Ge1 -0.00032 0.00037 0.00650
Ge2 0.00085 0.00198 -0.00090
Ge3 0.00038 -0.00052 -0.00418
Ge4 0.00037 0.00029 0.01168
Ge5 0.00067 -0.00019 -0.00050
Ge6 0.00496 -0.00494 -0.00772
La1 0.01479 0.00134 -0.05437
La2 -0.00173 0.00231 0.00806
Yb1 0.00968 0.00180 -0.02797
Yb2 -0.00379 0.00484 -0.00300
Yb3 -0.00025 0.00101 -0.00601
Yb4 -0.00023 0.00169 0.01650

F7 moved by 0.01500 -0.00001 -0.00002
F1 0.01631 -0.01081 0.03771
F2 0.00703 0.00010 0.00777
F3 0.00582 -0.02959 -0.00509
F4 -0.00548 -0.00114 0.01442
F5 0.00396 0.01215 -0.00028
F6 0.00165 -0.00143 0.00119
F7 -0.33940 0.01090 -0.00804
F8 -0.00031 -0.00048 0.00077
F9 0.00335 -0.00151 0.01055
F10 -0.00222 0.00181 0.00003
F11 -0.00366 0.00018 0.00343
F12 0.01482 0.00178 -0.03798
F13 0.00050 -0.00283 -0.00302
F14 -0.00128 0.00018 0.00153
F15 -0.00635 0.00959 -0.00133
F16 -0.00304 -0.00168 -0.00133
F17 -0.00190 -0.00075 -0.00113
F18 -0.00061 0.00472 0.00233
F19 0.00638 -0.00085 -0.00377
F20 0.00122 -0.00522 0.00156
F21 -0.00679 0.00617 0.00103
F22 0.00823 -0.01841 0.00076
F23 -0.00104 0.00293 -0.00113
F24 0.02564 0.03711 0.00715
F25 0.00414 -0.00072 -0.00009
F26 0.00388 -0.00136 -0.00080
F27 -0.00378 -0.00115 0.00148
F28 -0.00048 0.00152 0.00148
F29 0.00053 0.00008 0.00006
F30 0.00591 0.00445 -0.01474
F31 0.00008 0.00085 -0.00481
F32 0.00146 -0.00681 0.00055
F33 0.00328 0.00081 -0.00247
F34 0.00080 -0.00114 -0.00220
F35 0.02024 -0.00307 -0.00163
F36 -0.00224 0.00130 -0.00696
F37 -0.00064 0.00101 -0.00042
F38 0.00033 -0.00074 0.00181
Ge1 0.20186 -0.02540 -0.00854
Ge2 -0.00106 -0.00108 -0.00403
Ge3 -0.00466 0.00080 -0.00351
Ge4 -0.00452 0.00879 -0.00106
Ge5 -0.00256 -0.00087 0.01034
Ge6 -0.00301 -0.00087 -0.00278
La1 0.00299 0.00100 0.00408
La2 0.02886 0.01462 0.00733
Yb1 0.00044 0.00259 0.00148
Yb2 0.00096 -0.00123 -0.00774
Yb3 0.01221 0.00048 0.00258
Yb4 0.01213 -0.00672 0.00351

F7 moved by -0.01500 0.00001 0.00002
F1 -0.01842 0.00647 -0.03340
F2 -0.00630 -0.00261 -0.00666
F3 -0.00833 0.02231 0.00287
F4 0.00329 0.00235 -0.01235
F5 -0.00400 -0.00328 0.00381
F6 0.00143 -0.00154 0.00153
F7 0.35696 -0.01450 0.00639
F8 -0.00035 0.00122 -0.00017
F9 0.00291 -0.00157 0.00923
F10 -0.00192 0.00081 -0.00123
F11 -0.00188 0.00002 0.00248
F12 -0.01550 -0.00030 0.02760
F13 -0.00020 -0.00452 -0.00102
F14 -0.00160 0.00053 -0.00122
F15 0.00872 -0.01231 0.00390
F16 0.00628 0.00034 -0.00131
F17 0.00273 -0.00058 0.00044
F18 -0.00032 0.00720 0.00039
F19 0.00418 -0.00036 -0.00370
F20 0.00113 -0.00364 0.00602
F21 0.00329 -0.00339 -0.00293
F22 -0.00936 0.00506 -0.00334
F23 0.00448 -0.00027 -0.00199
F24 -0.02576 -0.03047 -0.00016
F25 -0.00515 -0.00024 -0.00059
F26 -0.00864 0.00116 0.00053
F27 -0.00181 -0.00198 0.00132
F28 0.00072 0.00078 -0.00054
F29 0.00295 0.00159 0.00118
F30 -0.00298 0.00287 0.00613
F31 -0.00108 0.00263 -0.00746
F32 0.00084 -0.00862 -0.00060
F33 0.00007 -0.00060 0.00018
F34 0.00235 -0.00359 0.00081
F35 -0.01140 0.00384 0.00073
F36 -0.00158 -0.00015 -0.00906
F37 -0.00115 0.00229 0.00172
F38 -0.00037 -0.00051 0.00216
Ge1 -0.22743 0.02908 0.00696
Ge2 0.00157 -0.00011 0.00132
Ge3 -0.00377 0.00025 0.00069
Ge4 0.00383 -0.00376 -0.00234
Ge5 0.00351 0.00103 -0.00518
Ge6 0.00297 -0.00178 -0.00091
La1 0.00044 0.00194 0.00005
La2 -0.02747 -0.01166 -0.00774
Yb1 -0.00457 0.00579 0.00321
Yb2 -0.00357 0.00413 0.01359
Yb3 -0.00840 -0.00123 -0.00388
Yb4 -0.01137 0.00987 0.00251

F7 moved by 0.00270 0.01475 0.00000
F1 -0.00417 -0.00811 0.00139
F2 0.00302 -0.00030 0.00448
F3 -0.01559 0.00948 0.00152
F4 -0.00277 -0.00219 0.00548
F5 0.00106 0.00919 0.00124
F6 0.00138 -0.00132 0.00177
F7 -0.05419 -0.07676 -0.00635
F8 -0.00036 -0.00028 0.00049
F9 0.00321 -0.00141 0.01017
F10 -0.00225 0.00152 -0.00028
F11 -0.00280 0.00034 0.00316
F12 0.00530 -0.00492 -0.01575
F13 0.00031 -0.00329 -0.00245
F14 -0.00151 0.00023 0.00040
F15 0.00166 0.01149 -0.00138
F16 -0.00052 0.00665 -0.00174
F17 -0.00012 -0.00095 -0.00054
F18 -0.00051 0.00589 0.00146
F19 0.00524 -0.00044 -0.00367
F20 0.00061 -0.00359 0.00392
F21 -0.00284 0.00470 0.00064
F22 -0.00365 -0.00840 -0.00223
F23 0.00141 0.00186 0.00105
F24 0.02802 0.02689 0.00704
F25 0.00016 -0.00064 -0.00052
F26 -0.00141 0.00151 -0.00053
F27 -0.00284 -0.00122 0.00091
F28 0.00003 0.00107 0.00096
F29 0.00152 0.00041 0.00088
F30 0.00240 0.00288 -0.00744
F31 -0.00083 0.00251 -0.00655
F32 0.00133 -0.00740 0.00028
F33 0.00206 0.00023 -0.00148
F34 0.00149 -0.00095 -0.00105
F35 0.00979 -0.00312 -0.00111
F36 -0.00208 0.00161 -0.00792
F37 -0.00098 0.00110 0.00044
F38 0.00003 -0.00075 0.00193
Ge1 -0.00711 0.02745 -0.00002
Ge2 0.00006 -0.00134 -0.00300
Ge3 -0.00427 -0.00038 -0.00198
Ge4 0.00338 -0.00267 -0.00131
Ge5 0.00005 0.00063 0.00457
Ge6 -0.00072 -0.00075 -0.00197
La1 0.00259 -0.00033 0.00077
La2 0.03308 0.02308 0.00747
Yb1 -0.00159 0.00220 0.00132
Yb2 -0.00180 0.00306 0.00111
Yb3 0.00464 0.00139 0.00100
Yb4 0.00107 -0.01585 0.00341

F7 moved by -0.00270 -0.01475 0.00000
F1 0.00242 0.00342 0.00390
F2 -0.00238 -0.00223 -0.00349
F3 0.01265 -0.01691 -0.00375
F4 0.00070 0.00342 -0.00351
F5 -0.00114 -0.00050 0.00234
F6 0.00170 -0.00165 0.00094
F7 0.04643 0.07867 0.00621
F8 -0.00030 0.00103 0.00010
F9 0.00305 -0.00168 0.00961
F10 -0.00187 0.00109 -0.00092
F11 -0.00274 -0.00015 0.00274
F12 -0.00568 0.00653 0.00452
F13 0.00000 -0.00410 -0.00159
F14 -0.00137 0.00048 -0.00010
F15 0.00095 -0.01384 0.00388
F16 0.00388 -0.00835 -0.00085
F17 0.00097 -0.00037 -0.00014
F18 -0.00043 0.00602 0.00125
F19 0.00533 -0.00077 -0.00380
F20 0.00177 -0.00528 0.00368
F21 -0.00060 -0.00197 -0.00253
F22 0.00226 -0.00462 -0.00045
F23 0.00202 0.00079 -0.00426
F24 -0.02838 -0.01972 -0.00003
F25 -0.00117 -0.00032 -0.00015
F26 -0.00340 -0.00170 0.00026
F27 -0.00275 -0.00190 0.00190
F28 0.00020 0.00125 -0.00005
F29 0.00196 0.00126 0.00036
F30 0.00046 0.00442 -0.00099
F31 -0.00015 0.00097 -0.00571
F32 0.00096 -0.00802 -0.00033
F33 0.00129 -0.00001 -0.00082
F34 0.00165 -0.00379 -0.00032
F35 -0.00104 0.00391 0.00021
F36 -0.00175 -0.00046 -0.00811
F37 -0.00079 0.00222 0.00087
F38 -0.00007 -0.00051 0.00204
Ge1 0.00817 -0.02825 -0.00255
Ge2 0.00045 0.00018 0.00033
Ge3 -0.00414 0.00144 -0.00082
Ge4 -0.00427 0.00772 -0.00213
Ge5 0.00087 -0.00046 0.00053
Ge6 0.00068 -0.00191 -0.00171
La1 0.00079 0.00330 0.00341
La2 -0.03296 -0.02140 -0.00830
Yb1 -0.00254 0.00619 0.00337
Yb2 -0.00075 -0.00023 0.00473
Yb3 -0.00078 -0.00217 -0.00232
Yb4 -0.00020 0.01901 0.00262

F7 moved by 0.00455 -0.00043 0.01429
F1 0.02638 -0.01248 0.03415
F2 0.00219 -0.00024 0.00313
F3 -0.00170 -0.00806 -0.00717
F4 0.00248 0.00121 0.01471
F5 0.00164 0.00821 0.00031
F6 0.00106 -0.00128 0.00291
F7 -0.11525 0.00191 -0.06407
F8 -0.00037 0.00012 0.00102
F9 0.00366 -0.00162 0.01149
F10 -0.00198 0.00177 -0.00007
F11 -0.00308 0.00021 0.00367
F12 -0.01635 0.00032 0.00231
F13 0.00022 -0.00388 -0.00197
F14 0.00015 0.00019 0.00368
F15 -0.00277 -0.00194 -0.00138
F16 0.00012 -0.00182 -0.00261
F17 -0.00106 -0.00082 0.00028
F18 -0.00051 0.00451 0.00244
F19 0.00562 -0.00075 -0.00354
F20 0.00075 -0.00404 0.00181
F21 -0.00353 0.00402 -0.00099
F22 0.00353 -0.01192 -0.00181
F23 0.00039 0.00405 0.00166
F24 0.01232 0.01852 -0.00077
F25 0.00220 -0.00067 0.00090
F26 -0.00003 -0.00034 -0.00088
F27 -0.00312 -0.00261 0.00204
F28 -0.00047 0.00127 0.00338
F29 0.00140 0.00184 0.00127
F30 0.00020 0.00305 -0.00631
F31 -0.00027 0.00148 -0.00619
F32 0.00163 -0.00664 0.00066
F33 0.00127 -0.00027 -0.00044
F34 0.00124 -0.00226 -0.00197
F35 0.01075 -0.00106 -0.00323
F36 -0.00198 0.00074 -0.00801
F37 -0.00087 0.00179 0.00099
F38 -0.00035 -0.00059 0.00404
Ge1 0.05251 -0.00649 0.02332
Ge2 -0.00025 -0.00136 -0.00334
Ge3 -0.00471 0.00100 -0.00390
Ge4 -0.00148 0.00438 0.00190
Ge5 0.00003 0.00038 0.00106
Ge6 -0.00028 -0.00075 -0.00471
La1 0.00344 -0.00019 0.00004
La2 0.01953 0.00992 0.01117
Yb1 -0.00110 0.00332 0.00026
Yb2 -0.00160 -0.00066 -0.01005
Yb3 0.00499 0.00043 -0.00873
Yb4 0.00339 -0.00188 0.00758

F7 moved by -0.00455 0.00043 -0.01429
F1 -0.02940 0.00835 -0.03010
F2 -0.00159 -0.00231 -0.00220
F3 -0.00073 0.00026 0.00488
F4 -0.00430 0.00012 -0.01225
F5 -0.00173 0.00050 0.00327
F6 0.00202 -0.00169 -0.00020
F7 0.11041 -0.00074 0.06371
F8 -0.00029 0.00064 -0.00044
F9 0.00259 -0.00147 0.00828
F10 -0.00213 0.00085 -0.00114
F11 -0.00245 -0.00001 0.00223
F12 0.01557 0.00120 -0.01340
F13 0.00009 -0.00349 -0.00206
F14 -0.00304 0.00052 -0.00338
F15 0.00527 -0.00080 0.00402
F16 0.00317 0.00038 -0.00002
F17 0.00193 -0.00050 -0.00096
F18 -0.00042 0.00744 0.00027
F19 0.00494 -0.00046 -0.00392
F20 0.00163 -0.00483 0.00581
F21 0.00010 -0.00129 -0.00094
F22 -0.00484 -0.00116 -0.00088
F23 0.00306 -0.00146 -0.00491
F24 -0.01183 -0.01095 0.00805
F25 -0.00327 -0.00029 -0.00158
F26 -0.00475 0.00014 0.00061
F27 -0.00247 -0.00053 0.00077
F28 0.00072 0.00104 -0.00248
F29 0.00207 -0.00016 -0.00004
F30 0.00266 0.00425 -0.00206
F31 -0.00072 0.00200 -0.00610
F32 0.00066 -0.00881 -0.00070
F33 0.00208 0.00049 -0.00186
F34 0.00190 -0.00247 0.00057
F35 -0.00206 0.00185 0.00236
F36 -0.00184 0.00041 -0.00797
F37 -0.00091 0.00152 0.00032
F38 0.00030 -0.00066 -0.00007
Ge1 -0.05312 0.00604 -0.02496
Ge2 0.00076 0.00020 0.00072
Ge3 -0.00372 0.00005 0.00106
Ge4 0.00064 0.00070 -0.00533
Ge5 0.00092 -0.00022 0.00400
Ge6 0.00024 -0.00191 0.00104
La1 -0.00007 0.00318 0.00411
La2 -0.02045 -0.00834 -0.01249
Yb1 -0.00303 0.00507 0.00447
Yb2 -0.00097 0.00354 0.01605
Yb3 -0.00108 -0.00119 0.00738
Yb4 -0.00256 0.00503 -0.00153

F8 moved by 0.01500 -0.00001 -0.00002
F1 -0.00090 -0.00237 0.00165
F2 -0.00384 -0.00247 -0.00178
F3 -0.00119 -0.00387 -0.00136
F4 -0.00011 0.00084 0.00193
F5 -0.00016 0.00412 0.00144
F6 0.00175 -0.00128 0.00170
F7 -0.00270 0.00080 -0.00006
F8 -0.04211 0.00674 -0.00399
F9 0.00319 -0.00174 0.01005
F10 -0.00110 -0.01470 0.00522
F11 -0.00329 0.00027 0.00364
F12 -0.00008 0.00062 -0.00588
F13 0.00015 -0.00334 -0.00167
F14 0.00762 0.00352 -0.00097
F15 0.00118 -0.00134 0.00127
F16 0.00116 -0.00062 -0.00154
F17 -0.00174 -0.00111 0.00172
F18 -0.00024 0.00443 0.00033
F19 0.00566 -0.00075 -0.00382
F20 0.00116 -0.00435 0.00362
F21 -0.00165 0.00133 -0.00073
F22 -0.00043 -0.00576 -0.00110
F23 0.00121 0.00183 -0.00195
F24 0.00021 0.00377 0.00345
F25 0.00086 -0.00078 -0.00017
F26 -0.00202 0.00002 -0.00035
F27 -0.00210 -0.00149 0.00146
F28 -0.00135 0.00503 -0.00162
F29 0.00255 0.00088 0.00066
F30 0.00145 0.00363 -0.00423
F31 -0.00113 0.00425 -0.00984
F32 0.00135 -0.00707 -0.00021
F33 0.00535 -0.01845 -0.00732
F34 0.00128 -0.00195 -0.00058
F35 0.00439 0.00028 -0.00061
F36 -0.00206 0.00051 -0.00833
F37 -0.00101 0.00114 0.00096
F38 0.00540 -0.00118 0.00587
Ge1 -0.00036 0.00001 -0.00018
Ge2 0.01800 0.01094 -0.00211
Ge3 -0.00378 0.00148 -0.00130
Ge4 -0.00058 0.00125 -0.00001
Ge5 0.00017 0.00085 -0.00102
Ge6 0.01860 0.00783 0.00264
La1 0.00239 0.00047 0.00197
La2 0.00051 0.00158 -0.00104
Yb1 -0.00394 0.00508 0.00235
Yb2 -0.00196 -0.00026 0.01002
Yb3 -0.00618 -0.00002 -0.00134
Yb4 0.00036 0.00143 0.00321

F8 moved by -0.01500 0.00001 0.00002
F1 -0.00105 -0.00222 0.00336
F2 0.00441 -0.00012 0.00287
F3 -0.00139 -0.00369 -0.00093
F4 -0.00191 0.00043 -0.00002
F5 0.00006 0.00455 0.00216
F6 0.00131 -0.00169 0.00101
F7 -0.00274 0.00087 0.00004
F8 0.04149 -0.00625 0.00387
F9 0.00307 -0.00135 0.00972
F10 -0.00319 0.01765 -0.00658
F11 -0.00223 -0.00006 0.00226
F12 -0.00046 0.00090 -0.00517
F13 0.00016 -0.00402 -0.00235
F14 -0.01082 -0.00295 0.00135
F15 0.00139 -0.00142 0.00137
F16 0.00218 -0.00083 -0.00108
F17 0.00257 -0.00022 -0.00243
F18 -0.00070 0.00753 0.00240
F19 0.00490 -0.00046 -0.00364
F20 0.00122 -0.00453 0.00402
F21 -0.00177 0.00138 -0.00121
F22 -0.00097 -0.00724 -0.00157
F23 0.00225 0.00080 -0.00125
F24 0.00025 0.00380 0.00370
F25 -0.00191 -0.00018 -0.00048
F26 -0.00281 -0.00020 0.00010
F27 -0.00347 -0.00167 0.00134
F28 0.00164 -0.00272 0.00241
F29 0.00093 0.00084 0.00058
F30 0.00140 0.00367 -0.00414
F31 0.00016 -0.00077 -0.00240
F32 0.00095 -0.00838 0.00016
F33 -0.00177 0.01814 0.00496
F34 0.00184 -0.00278 -0.00082
F35 0.00421 0.00053 -0.00027
F36 -0.00176 0.00063 -0.00768
F37 -0.00078 0.00215 0.00036
F38 -0.00523 -0.00008 -0.00173
Ge1 0.00007 -0.00046 -0.00232
Ge2 -0.01760 -0.01246 -0.00029
Ge3 -0.00465 -0.00045 -0.00152
Ge4 -0.00027 0.00382 -0.00350
Ge5 0.00081 -0.00068 0.00601
Ge6 -0.01847 -0.00959 -0.00583
La1 0.00100 0.00251 0.00221
La2 -0.00188 -0.00021 -0.00014
Yb1 -0.00018 0.00330 0.00237
Yb2 -0.00064 0.00319 -0.00416
Yb3 0.00996 -0.00071 0.00003
Yb4 0.00041 0.00169 0.00285

F8 moved by 0.00270 0.01475 0.00000
F1 -0.00081 -0.00271 0.00056
F2 -0.00440 -0.01097 -0.01715
F3 -0.00098 -0.00489 -0.00179
F4 -0.00168 -0.00282 0.00333
F5 -0.00035 0.00416 0.00023
F6 0.00138 0.00265 0.00327
F7 -0.00356 0.00033 -0.00003
F8 -0.00153 -0.13398 -0.00145
F9 0.00264 -0.00009 0.01193
F10 -0.02555 0.01124 -0.00454
F11 -0.00225 0.00212 0.00499
F12 -0.00029 -0.00085 -0.00331
F13 0.00024 -0.00367 -0.00210
F14 0.00440 -0.00098 -0.00098
F15 0.00087 -0.00109 0.00068
F16 -0.00001 0.00006 -0.00225
F17 -0.00089 -0.00356 -0.00101
F18 -0.00112 0.00496 0.00271
F19 0.00441 -0.00016 -0.00351
F20 0.00093 -0.00385 0.00256
F21 -0.00351 0.00204 -0.00254
F22 0.00073 -0.00380 0.00031
F23 0.00158 0.00202 -0.00370
F24 0.00019 0.00403 0.00365
F25 0.00029 -0.00103 -0.00070
F26 -0.00113 0.00063 -0.00084
F27 -0.00321 0.00228 0.00221
F28 0.00439 0.02117 -0.02095
F29 0.00410 -0.00266 0.00130
F30 0.00151 0.00333 -0.00565
F31 -0.00241 0.01320 -0.01996
F32 0.00194 -0.00557 -0.00031
F33 -0.02393 0.00338 -0.00011
F34 -0.00059 0.00191 0.00021
F35 0.00531 -0.00070 -0.00115
F36 -0.00202 0.00095 -0.00808
F37 -0.00151 0.00088 -0.00050
F38 0.00155 -0.00317 0.00250
Ge1 -0.00101 0.00248 -0.00115
Ge2 0.01781 0.02717 0.00970
Ge3 -0.00335 -0.00306 -0.00445
Ge4 -0.00140 -0.00427 0.00473
Ge5 0.00094 0.00342 0.00374
Ge6 0.01563 0.06995 0.02809
La1 0.00416 -0.00592 0.00551
La2 0.00408 0.00628 0.00350
Yb1 0.00678 -0.00811 0.00214
Yb2 -0.00573 0.00820 0.01186
Yb3 0.00611 0.00975 -0.00466
Yb4 0.00119 -0.00068 0.00317

F8 moved by -0.00270 -0.01475 0.00000
F1 -0.00113 -0.00189 0.00439
F2 0.00493 0.00812 0.01814
F3 -0.00159 -0.00270 -0.00051
F4 -0.00031 0.00410 -0.00133
F5 0.00023 0.00446 0.00334
F6 0.00173 -0.00562 -0.00051
F7 -0.00189 0.00134 0.00002
F8 0.00104 0.14102 0.00712
F9 0.00361 -0.00300 0.00788
F10 0.02104 -0.00848 0.00321
F11 -0.00330 -0.00194 0.00093
F12 -0.00025 0.00237 -0.00769
F13 0.00006 -0.00376 -0.00195
F14 -0.00725 0.00175 0.00129
F15 0.00170 -0.00168 0.00194
F16 0.00330 -0.00151 -0.00040
F17 0.00167 0.00225 0.00014
F18 0.00020 0.00689 -0.00002
F19 0.00616 -0.00106 -0.00395
F20 0.00144 -0.00502 0.00504
F21 0.00009 0.00065 0.00060
F22 -0.00214 -0.00914 -0.00301
F23 0.00186 0.00065 0.00050
F24 0.00028 0.00357 0.00349
F25 -0.00134 0.00007 0.00001
F26 -0.00367 -0.00082 0.00055
F27 -0.00238 -0.00538 0.00062
F28 -0.00428 -0.01982 0.02241
F29 -0.00061 0.00428 -0.00004
F30 0.00134 0.00398 -0.00278
F31 0.00137 -0.00963 0.00750
F32 0.00035 -0.00984 0.00026
F33 0.02759 -0.00321 -0.00222
F34 0.00378 -0.00665 -0.00163
F35 0.00330 0.00151 0.00026
F36 -0.00181 0.00019 -0.00796
F37 -0.00027 0.00249 0.00181
F38 -0.00166 0.00191 0.00144
Ge1 0.00070 -0.00293 -0.00133
Ge2 -0.01651 -0.02410 -0.01392
Ge3 -0.00505 0.00417 0.00162
Ge4 0.00059 0.00931 -0.00804
Ge5 0.00013 -0.00328 0.00147
Ge6 -0.01621 -0.08190 -0.03551
La1 -0.00082 0.00892 -0.00142
La2 -0.00540 -0.00488 -0.00468
Yb1 -0.01094 0.01652 0.00253
Yb2 0.00308 -0.00552 -0.00568
Yb3 -0.00232 -0.01058 0.00316
Yb4 -0.00043 0.00380 0.00288

F8 moved by 0.00455 -0.00043 0.01429
F1 -0.00127 -0.00234 0.00488
F2 -0.00126 -0.01458 0.02218
F3 -0.00150 -0.00352 -0.00059
F4 0.00033 0.00088 0.00054
F5 0.00010 0.00417 0.00287
F6 0.00134 -0.00136 -0.00087
F7 -0.00225 0.00094 0.00058
F8 -0.01735 0.00273 -0.08602
F9 0.00261 -0.00133 0.00814
F10 0.00374 -0.00691 0.00013
F11 -0.00264 0.00036 0.00225
F12 -0.00067 0.00079 -0.00557
F13 0.00077 -0.00211 -0.00131
F14 -0.00403 -0.00079 -0.00263
F15 0.00146 -0.00139 0.00245
F16 0.00210 -0.00077 -0.00075
F17 0.00586 -0.00232 0.01341
F18 -0.00146 0.00859 0.00267
F19 0.00508 -0.00030 -0.00361
F20 0.00149 -0.00465 0.00552
F21 -0.00138 0.00137 -0.00061
F22 -0.00038 -0.00655 -0.00030
F23 0.00199 0.00023 -0.00112
F24 0.00012 0.00365 0.00410
F25 -0.00027 -0.00062 0.00031
F26 -0.00279 -0.00004 0.00058
F27 -0.00215 -0.00224 0.00084
F28 -0.00177 -0.01637 -0.00558
F29 0.00200 0.00174 -0.00015
F30 0.00201 0.00346 -0.00114
F31 0.00005 0.00206 -0.00452
F32 0.00084 -0.00865 -0.00004
F33 -0.00138 -0.00699 -0.00654
F34 0.00034 -0.00167 0.00011
F35 0.00362 0.00072 0.00053
F36 -0.00163 0.00075 -0.00654
F37 -0.00054 -0.00006 0.00085
F38 0.00538 -0.00106 0.00299
Ge1 0.00085 -0.00032 -0.00443
Ge2 0.00045 -0.01706 0.02183
Ge3 -0.00369 -0.00210 -0.00139
Ge4 -0.00115 0.00307 -0.00629
Ge5 -0.00642 0.00111 -0.00316
Ge6 0.01260 0.05461 0.04316
La1 0.00096 0.00228 0.00246
La2 -0.00378 0.00006 -0.00574
Yb1 -0.00271 0.00381 0.00475
Yb2 0.00528 0.00639 -0.00411
Yb3 0.00033 0.00116 0.00475
Yb4 0.00077 0.00117 0.00011

F8 moved by -0.00455 0.00043 -0.01429
F1 -0.00068 -0.00226 0.00014
F2 0.00198 0.01256 -0.02229
F3 -0.00107 -0.00405 -0.00170
F4 -0.00235 0.00039 0.00141
F5 -0.00021 0.00451 0.00074
F6 0.00174 -0.00161 0.00354
F7 -0.00320 0.00072 -0.00058
F8 0.01604 -0.00233 0.08650
F9 0.00364 -0.00175 0.01160
F10 -0.00790 0.00968 -0.00132
F11 -0.00290 -0.00015 0.00364
F12 0.00012 0.00072 -0.00544
F13 -0.00044 -0.00524 -0.00272
F14 0.00116 0.00150 0.00287
F15 0.00109 -0.00135 0.00021
F16 0.00124 -0.00068 -0.00186
F17 -0.00480 0.00094 -0.01346
F18 0.00050 0.00338 0.00006
F19 0.00547 -0.00090 -0.00386
F20 0.00089 -0.00423 0.00213
F21 -0.00203 0.00135 -0.00130
F22 -0.00101 -0.00645 -0.00235
F23 0.00146 0.00237 -0.00208
F24 0.00034 0.00392 0.00306
F25 -0.00078 -0.00034 -0.00098
F26 -0.00204 -0.00014 -0.00084
F27 -0.00343 -0.00091 0.00197
F28 0.00195 0.01846 0.00653
F29 0.00148 -0.00004 0.00138
F30 0.00087 0.00384 -0.00719
F31 -0.00103 0.00142 -0.00768
F32 0.00145 -0.00680 -0.00002
F33 0.00461 0.00730 0.00422
F34 0.00279 -0.00306 -0.00147
F35 0.00500 0.00008 -0.00142
F36 -0.00219 0.00040 -0.00945
F37 -0.00123 0.00334 0.00046
F38 -0.00526 -0.00020 0.00098
Ge1 -0.00115 -0.00011 0.00186
Ge2 0.00023 0.01648 -0.02446
Ge3 -0.00471 0.00311 -0.00141
Ge4 0.00030 0.00197 0.00275
Ge5 0.00721 -0.00093 0.00819
Ge6 -0.01242 -0.05813 -0.04637
La1 0.00241 0.00072 0.00173
La2 0.00248 0.00134 0.00455
Yb1 -0.00143 0.00457 0.00003
Yb2 -0.00770 -0.00344 0.00999
Yb3 0.00349 -0.00189 -0.00606
Yb4 0.00001 0.00194 0.00583

F9 moved by 0.01500 -0.00001 -0.00002
F1 -0.00105 -0.00233 0.00432
F2 -0.00023 -0.00186 -0.00038
F3 -0.00111 -0.00344 -0.00053
F4 -0.00173 0.00050 0.00145
F5 -0.00009 0.00439 0.00199
F6 0.02388 -0.00309 0.00035
F7 -0.00251 0.00087 0.00048
F8 -0.00027 -0.00012 -0.00028
F9 -0.09173 0.00862 -0.07603
F10 -0.00648 -0.00269 -0.00768
F11 0.03254 -0.00302 0.01887
F12 -0.00002 0.00064 -0.00454
F13 0.00102 -0.00382 -0.00213
F14 -0.00300 0.00080 -0.00223
F15 0.00142 -0.00136 0.00250
F16 0.00140 -0.00081 -0.00082
F17 0.00225 -0.00107 -0.00037
F18 -0.00342 -0.00512 0.00649
F19 0.00420 0.00124 -0.02180
F20 0.00144 -0.00466 0.00428
F21 -0.00301 0.00321 0.00280
F22 -0.00076 -0.00648 -0.00116
F23 0.00370 0.00096 -0.00122
F24 0.00027 0.00361 0.00436
F25 -0.00228 0.00014 -0.00054
F26 -0.00234 -0.00011 0.00032
F27 -0.00579 -0.00598 0.00347
F28 0.00156 0.00154 -0.00174
F29 0.00345 0.00441 0.00118
F30 0.00141 0.00354 -0.00369
F31 -0.00071 0.00192 -0.00617
F32 0.00262 0.00824 0.01340
F33 0.00349 -0.00080 -0.00085
F34 0.00453 -0.00452 0.00440
F35 0.00414 0.00044 -0.00007
F36 -0.00243 0.00018 -0.00346
F37 -0.00056 0.00063 -0.00036
F38 0.00048 -0.00050 0.00048
Ge1 -0.00039 -0.00028 -0.00439
Ge2 0.00010 0.00066 0.00150
Ge3 0.04345 -0.00648 0.05317
Ge4 -0.00019 0.00261 -0.00270
Ge5 -0.00011 0.00115 0.00416
Ge6 -0.00249 -0.00055 0.00002
La1 -0.01252 0.00154 0.00818
La2 0.00019 0.00007 -0.00227
Yb1 0.00783 0.00567 0.00612
Yb2 -0.00329 -0.00030 0.00384
Yb3 0.00304 0.00037 0.00039
Yb4 0.00009 0.00147 -0.00308

F9 moved by -0.01500 0.00001 0.00002
F1 -0.00091 -0.00226 0.00065
F2 0.00081 -0.00069 0.00130
F3 -0.00147 -0.00414 -0.00177
F4 -0.00026 0.00078 0.00050
F5 -0.00001 0.00427 0.00160
F6 -0.02163 0.00016 0.00225
F7 -0.00294 0.00079 -0.00050
F8 -0.00039 0.00089 0.00087
F9 0.09835 -0.01134 0.09409
F10 0.00222 0.00536 0.00657
F11 -0.03698 0.00305 -0.01237
F12 -0.00053 0.00088 -0.00650
F13 -0.00070 -0.00358 -0.00190
F14 0.00012 -0.00010 0.00255
F15 0.00113 -0.00139 0.00012
F16 0.00194 -0.00064 -0.00181
F17 -0.00141 -0.00025 -0.00031
F18 0.00235 0.01720 -0.00387
F19 0.00665 -0.00248 0.01439
F20 0.00096 -0.00422 0.00334
F21 -0.00038 -0.00055 -0.00480
F22 -0.00064 -0.00651 -0.00152
F23 -0.00028 0.00169 -0.00198
F24 0.00019 0.00397 0.00278
F25 0.00125 -0.00110 -0.00013
F26 -0.00248 -0.00008 -0.00060
F27 0.00026 0.00284 -0.00059
F28 -0.00133 0.00079 0.00266
F29 0.00002 -0.00277 0.00006
F30 0.00145 0.00377 -0.00469
F31 -0.00029 0.00157 -0.00612
F32 -0.00054 -0.02367 -0.01345
F33 -0.00015 0.00103 -0.00144
F34 -0.00142 -0.00018 -0.00584
F35 0.00447 0.00036 -0.00083
F36 -0.00144 0.00097 -0.01260
F37 -0.00120 0.00270 0.00169
F38 -0.00052 -0.00076 0.00351
Ge1 0.00010 -0.00017 0.00193
Ge2 0.00050 -0.00181 -0.00412
Ge3 -0.05199 0.00725 -0.05386
Ge4 -0.00066 0.00246 -0.00071
Ge5 0.00103 -0.00098 0.00089
Ge6 0.00250 -0.00214 -0.00369
La1 0.01579 0.00141 -0.00421
La2 -0.00153 0.00132 0.00113
Yb1 -0.01225 0.00263 -0.00214
Yb2 0.00079 0.00313 0.00208
Yb3 0.00073 -0.00112 -0.00179
Yb4 0.00069 0.00166 0.00921

F9 moved by 0.00270 0.01475 0.00000
F1 -0.00082 -0.00158 0.00237
F2 -0.00011 -0.00070 0.00112
F3 -0.00126 -0.00356 -0.00109
F4 -0.00051 0.00142 0.00070
F5 -0.00002 0.00423 0.00179
F6 0.00443 -0.00490 0.00111
F7 -0.00265 0.00097 0.00000
F8 -0.00051 0.00178 0.00051
F9 -0.00433 -0.06456 0.00620
F10 -0.01088 0.00883 0.01494
F11 -0.00087 -0.00515 0.00388
F12 -0.00042 0.00104 -0.00577
F13 0.00032 -0.00355 -0.00205
F14 -0.00085 0.00264 0.00004
F15 0.00125 -0.00140 0.00139
F16 0.00171 -0.00090 -0.00136
F17 -0.00031 0.00009 -0.00038
F18 -0.00744 0.02573 -0.01436
F19 0.00755 -0.00694 -0.01109
F20 0.00142 -0.00471 0.00375
F21 -0.00156 0.00136 -0.00033
F22 -0.00069 -0.00655 -0.00137
F23 0.00302 0.00133 -0.00152
F24 0.00027 0.00381 0.00380
F25 -0.00045 0.00094 -0.00036
F26 -0.00237 -0.00020 -0.00006
F27 -0.00510 0.00185 -0.00750
F28 0.00074 0.00149 -0.00014
F29 0.00222 0.00200 0.00125
F30 0.00132 0.00396 -0.00386
F31 -0.00043 0.00136 -0.00593
F32 0.01383 0.01231 0.02578
F33 0.00104 0.00030 -0.00128
F34 0.00264 -0.00321 0.00089
F35 0.00424 0.00055 -0.00036
F36 -0.00235 -0.00125 -0.00779
F37 -0.00184 0.00285 0.00135
F38 -0.00004 0.00011 0.00186
Ge1 -0.00018 -0.00103 -0.00125
Ge2 0.00432 -0.00041 -0.00165
Ge3 -0.00496 0.02926 -0.01856
Ge4 -0.00066 0.00306 -0.00174
Ge5 0.00119 -0.00286 0.00241
Ge6 -0.00027 -0.00264 -0.00122
La1 -0.00003 0.00440 0.00215
La2 -0.00080 -0.00010 -0.00132
Yb1 0.00331 0.01399 0.00933
Yb2 -0.00505 -0.01121 0.00304
Yb3 0.00246 -0.00641 0.00065
Yb4 0.00049 0.00212 0.00207

F9 moved by -0.00270 -0.01475 0.00000
F1 -0.00113 -0.00301 0.00263
F2 0.00070 -0.00185 -0.00019
F3 -0.00132 -0.00401 -0.00120
F4 -0.00148 -0.00013 0.00124
F5 -0.00008 0.00443 0.00179
F6 -0.00130 0.00196 0.00164
F7 -0.00279 0.00070 -0.00001
F8 -0.00014 -0.00102 0.00007
F9 0.01037 0.06076 0.01439
F10 0.00696 -0.00631 -0.01651
F11 -0.00488 0.00534 0.00191
F12 -0.00013 0.00048 -0.00526
F13 -0.00001 -0.00380 -0.00198
F14 -0.00202 -0.00192 0.00026
F15 0.00129 -0.00134 0.00125
F16 0.00162 -0.00056 -0.00127
F17 0.00119 -0.00141 -0.00030
F18 0.00674 -0.01423 0.01755
F19 0.00312 0.00582 0.00345
F20 0.00097 -0.00417 0.00385
F21 -0.00185 0.00134 -0.00160
F22 -0.00071 -0.00645 -0.00131
F23 0.00045 0.00127 -0.00168
F24 0.00020 0.00376 0.00335
F25 -0.00061 -0.00190 -0.00031
F26 -0.00245 0.00001 -0.00021
F27 -0.00050 -0.00496 0.01014
F28 -0.00049 0.00081 0.00105
F29 0.00125 -0.00032 -0.00001
F30 0.00154 0.00335 -0.00451
F31 -0.00056 0.00213 -0.00636
F32 -0.01128 -0.02742 -0.02510
F33 0.00230 -0.00009 -0.00100
F34 0.00050 -0.00153 -0.00228
F35 0.00437 0.00025 -0.00052
F36 -0.00149 0.00239 -0.00825
F37 0.00004 0.00046 -0.00002
F38 -0.00001 -0.00136 0.00213
Ge1 -0.00012 0.00058 -0.00126
Ge2 -0.00382 -0.00076 -0.00102
Ge3 -0.00393 -0.02769 0.01443
Ge4 -0.00019 0.00200 -0.00167
Ge5 -0.00024 0.00300 0.00264
Ge6 0.00026 -0.00002 -0.00246
La1 0.00340 -0.00136 0.00200
La2 -0.00053 0.00147 0.00018
Yb1 -0.00733 -0.00539 -0.00445
Yb2 0.00248 0.01408 0.00288
Yb3 0.00136 0.00562 -0.00198
Yb4 0.00028 0.00101 0.00395

F9 moved by 0.00455 -0.00043 0.01429
F1 -0.00103 -0.00260 0.00704
F2 -0.00026 -0.00022 0.00245
F3 -0.00090 -0.00326 0.00074
F4 -0.00218 0.00056 0.00298
F5 -0.00061 0.00399 0.00376
F6 0.01964 -0.00346 -0.01010
F7 -0.00203 0.00100 0.00155
F8 -0.00015 0.00211 -0.00160
F9 -0.11098 0.01618 -0.31943
F10 -0.01913 0.01945 0.01549
F11 0.02925 -0.00225 0.00866
F12 0.00043 0.00036 -0.00238
F13 -0.00009 -0.00551 -0.00256
F14 -0.00464 0.00034 -0.00666
F15 0.00172 -0.00168 0.00451
F16 0.00079 -0.00093 0.00086
F17 0.00313 -0.00124 -0.00096
F18 0.00335 -0.02198 0.01011
F19 -0.02261 -0.00359 0.02745
F20 0.00039 -0.00415 0.00856
F21 -0.00312 0.00423 0.00747
F22 -0.00084 -0.00606 0.00019
F23 0.00454 0.00153 -0.00085
F24 0.00045 0.00369 0.00573
F25 -0.00359 0.00031 -0.00099
F26 -0.00230 -0.00012 0.00231
F27 -0.00309 -0.01866 0.01400
F28 0.00161 0.00194 -0.00553
F29 0.00507 0.00757 0.00058
F30 0.00105 0.00370 -0.00169
F31 -0.00109 0.00116 -0.00330
F32 0.01691 0.02805 0.02243
F33 0.00431 -0.00098 -0.00166
F34 0.00755 -0.00668 0.01085
F35 0.00379 0.00059 0.00109
F36 0.00152 -0.00015 0.00199
F37 -0.00109 0.00284 -0.00091
F38 0.00101 -0.00045 -0.00316
Ge1 -0.00078 -0.00027 -0.01072
Ge2 0.00933 -0.00317 -0.00014
Ge3 0.07010 -0.02558 0.19689
Ge4 0.00117 0.00314 -0.01195
Ge5 0.00143 0.00077 0.00662
Ge6 -0.00219 -0.00123 0.00271
La1 -0.00051 -0.00177 0.01353
La2 0.00068 -0.00085 -0.00931
Yb1 0.00039 0.00656 0.01354
Yb2 -0.00643 0.00023 0.00870
Yb3 0.00142 0.00490 0.00396
Yb4 -0.00147 0.00166 -0.01282

F9 moved by -0.00455 0.00043 -0.01429
F1 -0.00092 -0.00199 -0.00209
F2 0.00087 -0.00231 -0.00149
F3 -0.00168 -0.00433 -0.00305
F4 0.00019 0.00072 -0.00103
F5 0.00050 0.00467 -0.00018
F6 -0.01668 0.00051 0.01309
F7 -0.00342 0.00067 -0.00157
F8 -0.00051 -0.00135 0.00221
F9 0.11025 -0.01542 0.32041
F10 0.01536 -0.01730 -0.01687
F11 -0.03431 0.00238 -0.00283
F12 -0.00098 0.00117 -0.00867
F13 0.00040 -0.00186 -0.00148
F14 0.00178 0.00034 0.00700
F15 0.00083 -0.00107 -0.00192
F16 0.00256 -0.00051 -0.00350
F17 -0.00227 -0.00008 0.00028
F18 -0.00428 0.03354 -0.00740
F19 0.03243 0.00228 -0.03429
F20 0.00198 -0.00471 -0.00098
F21 -0.00022 -0.00161 -0.00956
F22 -0.00056 -0.00693 -0.00288
F23 -0.00110 0.00109 -0.00237
F24 0.00002 0.00390 0.00140
F25 0.00255 -0.00126 0.00031
F26 -0.00253 -0.00006 -0.00260
F27 -0.00243 0.01603 -0.01151
F28 -0.00139 0.00036 0.00649
F29 -0.00165 -0.00606 0.00070
F30 0.00182 0.00360 -0.00673
F31 0.00010 0.00232 -0.00898
F32 -0.01434 -0.04255 -0.02204
F33 -0.00101 0.00119 -0.00060
F34 -0.00456 0.00209 -0.01248
F35 0.00482 0.00021 -0.00199
F36 -0.00538 0.00130 -0.01812
F37 -0.00067 0.00043 0.00220
F38 -0.00105 -0.00081 0.00717
Ge1 0.00049 -0.00018 0.00829
Ge2 -0.00882 0.00198 -0.00259
Ge3 -0.06963 0.02305 -0.17786
Ge4 -0.00203 0.00191 0.00857
Ge5 -0.00051 -0.00057 -0.00153
Ge6 0.00222 -0.00144 -0.00645
La1 0.00382 0.00476 -0.00933
La2 -0.00205 0.00227 0.00821
Yb1 -0.00652 0.00128 -0.01223
Yb2 0.00388 0.00260 -0.00271
Yb3 0.00236 -0.00568 -0.00547
Yb4 0.00225 0.00150 0.01912

F10 moved by 0.01500 -0.00001 -0.00002
F1 -0.00073 -0.00230 0.00200
F2 -0.00031 -0.01682 -0.02400
F3 0.00038 -0.00283 -0.00140
F4 -0.00189 0.00550 0.00514
F5 -0.00078 0.00444 0.00064
F6 0.01311 -0.00118 -0.00660
F7 -0.00287 0.00067 0.00012
F8 0.00075 -0.02364 0.00543
F9 -0.00112 -0.00989 -0.00717
F10 -0.23566 0.04981 0.00224
F11 -0.00665 0.00096 0.00489
F12 0.00153 -0.00008 -0.00530
F13 0.00056 -0.00326 -0.00166
F14 -0.00306 0.00198 -0.00155
F15 0.00013 0.00017 0.00261
F16 -0.00139 -0.00116 -0.00110
F17 0.00049 -0.00091 0.00069
F18 -0.00164 0.00736 0.00025
F19 0.00680 -0.00058 -0.00538
F20 0.00101 -0.00442 0.00331
F21 0.00551 0.00017 0.02089
F22 -0.00114 -0.00545 -0.00200
F23 0.00148 0.00115 -0.00132
F24 0.00040 0.00235 0.00360
F25 0.00027 -0.00058 -0.00038
F26 -0.00010 -0.00012 -0.00077
F27 -0.00508 -0.01045 0.00191
F28 -0.00039 0.00009 0.00332
F29 0.02211 0.00729 0.00212
F30 0.00156 0.00360 -0.00428
F31 -0.00292 0.00631 -0.01353
F32 -0.00014 -0.00931 -0.00117
F33 0.00664 -0.00163 -0.00123
F34 0.00962 -0.00543 0.01094
F35 0.00542 -0.00038 -0.00193
F36 -0.00213 0.00054 -0.00736
F37 -0.00053 0.00077 0.00067
F38 0.00204 -0.00166 0.00254
Ge1 -0.00342 0.00126 0.00039
Ge2 0.17145 0.01181 0.00364
Ge3 0.00300 -0.00033 0.00666
Ge4 0.00210 0.00036 0.00408
Ge5 -0.00172 0.00120 0.00059
Ge6 -0.00096 0.00725 -0.00120
La1 -0.00179 0.00168 0.00155
La2 0.01097 -0.00199 -0.00040
Yb1 0.01740 -0.01469 0.00002
Yb2 0.00240 0.00066 0.00287
Yb3 -0.00763 -0.00103 0.00042
Yb4 -0.00309 0.00272 -0.00378

F10 moved by -0.01500 0.00001 0.00002
F1 -0.00122 -0.00229 0.00297
F2 0.00100 0.01403 0.02454
F3 -0.00295 -0.00476 -0.00090
F4 0.00001 -0.00418 -0.00319
F5 0.00067 0.00422 0.00297
F6 -0.01013 -0.00177 0.00952
F7 -0.00256 0.00100 -0.00013
F8 -0.00133 0.02411 -0.00471
F9 0.00762 0.00670 0.02683
F10 0.21846 -0.04897 -0.00173
F11 0.00108 -0.00078 0.00099
F12 -0.00207 0.00159 -0.00574
F13 -0.00026 -0.00412 -0.00237
F14 0.00022 -0.00125 0.00186
F15 0.00243 -0.00292 0.00003
F16 0.00474 -0.00030 -0.00152
F17 0.00035 -0.00041 -0.00138
F18 0.00072 0.00457 0.00241
F19 0.00379 -0.00064 -0.00210
F20 0.00137 -0.00446 0.00433
F21 -0.00878 0.00252 -0.02311
F22 -0.00026 -0.00755 -0.00068
F23 0.00196 0.00149 -0.00188
F24 0.00007 0.00523 0.00354
F25 -0.00130 -0.00039 -0.00029
F26 -0.00476 -0.00006 0.00050
F27 -0.00035 0.00739 0.00089
F28 0.00062 0.00222 -0.00240
F29 -0.01890 -0.00581 -0.00091
F30 0.00130 0.00371 -0.00409
F31 0.00189 -0.00286 0.00130
F32 0.00243 -0.00614 0.00111
F33 -0.00335 0.00186 -0.00107
F34 -0.00658 0.00074 -0.01259
F35 0.00318 0.00118 0.00103
F36 -0.00169 0.00060 -0.00868
F37 -0.00125 0.00255 0.00065
F38 -0.00208 0.00039 0.00147
Ge1 0.00311 -0.00171 -0.00285
Ge2 -0.15426 -0.01338 -0.00693
Ge3 -0.01143 0.00144 -0.00932
Ge4 -0.00292 0.00473 -0.00762
Ge5 0.00267 -0.00103 0.00444
Ge6 0.00104 -0.01000 -0.00247
La1 0.00521 0.00128 0.00252
La2 -0.01231 0.00331 -0.00093
Yb1 -0.02538 0.02592 0.00449
Yb2 -0.00494 0.00215 0.00311
Yb3 0.01127 0.00036 -0.00180
Yb4 0.00382 0.00045 0.00992

F10 moved by 0.00270 0.01475 0.00000
F1 -0.00094 -0.00229 0.00232
F2 -0.01319 -0.00221 0.00303
F3 -0.00139 -0.00432 -0.00121
F4 0.00399 0.00866 0.00628
F5 -0.00031 0.00341 0.00164
F6 0.00046 -0.00077 0.00461
F7 -0.00226 0.00093 0.00033
F8 -0.01587 0.00872 -0.00184
F9 -0.00167 0.00529 0.02749
F10 0.00631 -0.06386 -0.01263
F11 -0.00270 -0.00007 0.00312
F12 -0.00005 0.00093 -0.00529
F13 0.00015 -0.00425 -0.00195
F14 -0.00057 0.00279 -0.00133
F15 0.00164 -0.00196 0.00141
F16 0.00154 -0.00069 -0.00158
F17 -0.00002 -0.00070 -0.00061
F18 -0.00043 0.00428 0.00050
F19 0.00491 -0.00097 -0.00279
F20 0.00121 -0.00435 0.00401
F21 -0.00152 -0.00295 -0.00168
F22 -0.00075 -0.00514 -0.00118
F23 0.00138 0.00197 -0.00167
F24 0.00027 0.00434 0.00354
F25 -0.00016 -0.00047 -0.00049
F26 -0.00222 -0.00004 -0.00055
F27 -0.00397 0.00444 0.00127
F28 0.00002 0.00188 -0.00035
F29 0.00675 -0.00200 0.00113
F30 0.00139 0.00371 -0.00388
F31 0.00153 0.00328 -0.00948
F32 0.00174 -0.00633 0.00039
F33 0.00029 0.00101 -0.00111
F34 0.00100 -0.00129 -0.00401
F35 0.00398 0.00058 -0.00018
F36 -0.00187 0.00041 -0.00800
F37 -0.00088 0.00225 0.00074
F38 0.00031 -0.00101 0.00182
Ge1 -0.00025 -0.00042 -0.00159
Ge2 0.05256 0.01815 -0.00027
Ge3 -0.00619 0.00331 -0.00489
Ge4 -0.00005 0.00156 0.00061
Ge5 0.00059 0.00020 0.00257
Ge6 0.00121 -0.00662 -0.00252
La1 0.00249 0.00041 0.00047
La2 -0.00034 0.00144 -0.00625
Yb1 -0.03265 0.03193 0.00016
Yb2 -0.00103 -0.00024 0.00572
Yb3 -0.00425 -0.00534 -0.00012
Yb4 -0.00018 0.00241 0.00433

F10 moved by -0.00270 -0.01475 0.00000
F1 -0.00101 -0.00230 0.00268
F2 0.01384 -0.00020 -0.00210
F3 -0.00118 -0.00325 -0.00108
F4 -0.00615 -0.00766 -0.00455
F5 0.00021 0.00524 0.00196
F6 0.00259 -0.00221 -0.00189
F7 -0.00319 0.00074 -0.00035
F8 0.01556 -0.00822 0.00258
F9 0.00777 -0.00831 -0.00735
F10 -0.00891 0.06737 0.01113
F11 -0.00282 0.00026 0.00277
F12 -0.00050 0.00060 -0.00574
F13 0.00016 -0.00312 -0.00208
F14 -0.00232 -0.00213 0.00167
F15 0.00091 -0.00078 0.00124
F16 0.00179 -0.00076 -0.00105
F17 0.00089 -0.00063 -0.00008
F18 -0.00049 0.00766 0.00222
F19 0.00563 -0.00024 -0.00466
F20 0.00116 -0.00453 0.00362
F21 -0.00181 0.00562 -0.00014
F22 -0.00064 -0.00785 -0.00150
F23 0.00208 0.00065 -0.00153
F24 0.00019 0.00324 0.00361
F25 -0.00089 -0.00049 -0.00018
F26 -0.00260 -0.00015 0.00028
F27 -0.00167 -0.00748 0.00153
F28 0.00023 0.00042 0.00126
F29 -0.00335 0.00372 0.00010
F30 0.00146 0.00359 -0.00450
F31 -0.00244 0.00022 -0.00288
F32 0.00056 -0.00912 -0.00043
F33 0.00305 -0.00081 -0.00117
F34 0.00214 -0.00345 0.00263
F35 0.00462 0.00023 -0.00070
F36 -0.00194 0.00073 -0.00801
F37 -0.00090 0.00106 0.00058
F38 -0.00036 -0.00023 0.00216
Ge1 -0.00003 -0.00004 -0.00092
Ge2 -0.05281 -0.01994 -0.00239
Ge3 -0.00227 -0.00225 0.00208
Ge4 -0.00079 0.00352 -0.00406
Ge5 0.00035 -0.00005 0.00250
Ge6 -0.00124 0.00399 -0.00114
La1 0.00090 0.00259 0.00370
La2 -0.00104 -0.00011 0.00511
Yb1 0.02768 -0.02355 0.00449
Yb2 -0.00153 0.00311 0.00018
Yb3 0.00816 0.00455 -0.00126
Yb4 0.00095 0.00075 0.00170

F10 moved by 0.00455 -0.00043 0.01429
F1 -0.00098 -0.00234 0.00398
F2 -0.01790 -0.00178 -0.00379
F3 -0.00043 -0.00299 -0.00079
F4 0.00129 0.00606 0.00165
F5 -0.00052 0.00407 0.00216
F6 0.00561 -0.00123 -0.00341
F7 -0.00218 0.00098 0.00037
F8 0.00615 -0.01210 0.00069
F9 -0.00496 0.01236 0.02308
F10 -0.06997 0.00640 -0.05527
F11 -0.00228 0.00040 0.00356
F12 0.00007 0.00073 -0.00599
F13 0.00020 -0.00366 -0.00157
F14 -0.00272 -0.00038 -0.00080
F15 0.00102 -0.00085 0.00316
F16 0.00041 -0.00132 -0.00067
F17 0.00101 -0.00082 0.00031
F18 -0.00065 0.00584 0.00326
F19 0.00448 -0.00056 -0.00274
F20 0.00121 -0.00458 0.00512
F21 0.01488 -0.00340 0.02293
F22 -0.00092 -0.00623 -0.00126
F23 0.00197 0.00114 -0.00100
F24 0.00030 0.00307 0.00384
F25 -0.00080 -0.00051 0.00001
F26 -0.00196 -0.00019 0.00015
F27 -0.00330 -0.00520 0.00023
F28 0.00019 0.00079 0.00059
F29 0.00849 0.00298 -0.00019
F30 0.00133 0.00370 -0.00271
F31 -0.00451 0.00124 -0.00635
F32 0.00144 -0.00700 0.00074
F33 0.00365 -0.00069 -0.00155
F34 0.00394 -0.00311 0.00100
F35 0.00408 0.00047 -0.00031
F36 -0.00140 0.00061 -0.00563
F37 -0.00092 0.00161 0.00092
F38 0.00057 -0.00099 0.00196
Ge1 -0.00098 -0.00033 -0.00238
Ge2 0.05227 0.00399 0.01661
Ge3 -0.00494 -0.00090 -0.00782
Ge4 0.00095 0.00323 -0.00351
Ge5 0.00006 0.00039 0.00031
Ge6 -0.00006 0.00286 0.00085
La1 0.00088 0.00124 0.00069
La2 0.00288 -0.00392 -0.00613
Yb1 0.00816 -0.00607 0.01391
Yb2 -0.00093 0.00264 0.00052
Yb3 -0.00102 0.00023 0.00375
Yb4 -0.00318 0.00413 -0.00249

F10 moved by -0.00455 0.00043 -0.01429
F1 -0.00098 -0.00225 0.00101
F2 0.01860 -0.00087 0.00477
F3 -0.00216 -0.00460 -0.00150
F4 -0.00333 -0.00488 0.00032
F5 0.00041 0.00459 0.00143
F6 -0.00258 -0.00175 0.00615
F7 -0.00327 0.00069 -0.00038
F8 -0.00662 0.01267 -0.00015
F9 0.01097 -0.01508 -0.00309
F10 0.06681 -0.00413 0.05507
F11 -0.00324 -0.00020 0.00233
F12 -0.00061 0.00079 -0.00503
F13 0.00011 -0.00371 -0.00247
F14 -0.00016 0.00109 0.00109
F15 0.00154 -0.00191 -0.00054
F16 0.00293 -0.00012 -0.00196
F17 -0.00014 -0.00051 -0.00100
F18 -0.00029 0.00609 -0.00050
F19 0.00607 -0.00065 -0.00473
F20 0.00117 -0.00429 0.00249
F21 -0.01904 0.00633 -0.02584
F22 -0.00048 -0.00676 -0.00142
F23 0.00149 0.00149 -0.00220
F24 0.00016 0.00452 0.00330
F25 -0.00025 -0.00045 -0.00069
F26 -0.00287 0.00001 -0.00041
F27 -0.00228 0.00206 0.00259
F28 0.00006 0.00152 0.00031
F29 -0.00506 -0.00129 0.00146
F30 0.00153 0.00360 -0.00567
F31 0.00356 0.00229 -0.00597
F32 0.00086 -0.00844 -0.00079
F33 -0.00030 0.00090 -0.00074
F34 -0.00079 -0.00164 -0.00231
F35 0.00453 0.00034 -0.00057
F36 -0.00242 0.00054 -0.01039
F37 -0.00086 0.00170 0.00039
F38 -0.00061 -0.00025 0.00199
Ge1 0.00069 -0.00011 -0.00014
Ge2 -0.05181 -0.00520 -0.01974
Ge3 -0.00347 0.00192 0.00501
Ge4 -0.00181 0.00183 0.00007
Ge5 0.00088 -0.00023 0.00479
Ge6 0.00006 -0.00553 -0.00452
La1 0.00250 0.00176 0.00350
La2 -0.00426 0.00536 0.00498
Yb1 -0.01247 0.01464 -0.00911
Yb2 -0.00162 0.00022 0.00543
Yb3 0.00482 -0.00102 -0.00516
Yb4 0.00400 -0.00104 0.00858

F11 moved by 0.01500 -0.00001 -0.00002
F1 -0.00129 -0.00146 0.00094
F2 -0.00069 -0.00246 -0.00121
F3 -0.00118 -0.00330 -0.00157
F4 -0.00136 0.00067 0.00133
F5 0.00007 0.00374 0.00225
F6 0.01048 -0.00275 -0.00801
F7 -0.00362 0.00097 -0.00005
F8 -0.00085 0.00103 0.00062
F9 0.03742 -0.00577 0.03170
F10 -0.00591 0.00206 0.00115
F11 -0.26421 -0.00509 0.06119
F12 -0.00016 0.00072 -0.00586
F13 0.00496 -0.01418 0.00038
F14 -0.00122 0.00047 0.00185
F15 -0.00059 -0.00034 0.00142
F16 0.00003 -0.00096 -0.00077
F17 -0.00335 -0.00102 -0.00034
F18 0.01979 0.04054 -0.00521
F19 0.02179 -0.00347 -0.00595
F20 0.00364 -0.00476 0.01171
F21 -0.00234 0.00191 -0.00084
F22 -0.00047 -0.00600 -0.00081
F23 -0.00657 0.01069 0.00070
F24 -0.00010 0.00299 0.00303
F25 0.00506 -0.00185 -0.00050
F26 0.00006 -0.00064 -0.00063
F27 -0.00244 -0.00293 0.00278
F28 -0.00167 0.00841 -0.00365
F29 0.00280 0.00091 0.00035
F30 0.00175 0.00322 -0.00289
F31 -0.00069 0.00210 -0.00677
F32 0.00925 -0.03436 -0.00778
F33 0.00276 0.00038 -0.00167
F34 0.00262 -0.00298 -0.00127
F35 0.00515 0.00023 -0.00077
F36 -0.00067 0.00032 -0.03351
F37 0.00383 0.00938 -0.00001
F38 0.00132 -0.00128 0.00052
Ge1 0.00018 -0.00038 0.00062
Ge2 0.00615 0.00060 -0.00040
Ge3 0.14533 -0.00733 -0.04505
Ge4 -0.00216 0.00379 -0.00533
Ge5 -0.00420 0.00545 0.00200
Ge6 0.00006 -0.00310 0.00141
La1 0.01929 0.00564 0.00734
La2 0.00041 0.00018 -0.00138
Yb1 -0.01097 0.00337 -0.00362
Yb2 0.01043 -0.00607 0.00411
Yb3 -0.00079 0.00125 -0.00106
Yb4 0.00282 0.00143 0.00953

F11 moved by -0.01500 0.00001 0.00002
F1 -0.00066 -0.00313 0.00405
F2 0.00132 -0.00003 0.00222
F3 -0.00140 -0.00427 -0.00072
F4 -0.00063 0.00061 0.00063
F5 -0.00018 0.00490 0.00137
F6 -0.00727 -0.00024 0.01048
F7 -0.00184 0.00071 0.00004
F8 0.00020 -0.00022 -0.00003
F9 -0.03211 0.00287 -0.01263
F10 0.00183 0.00053 -0.00236
F11 0.27554 0.00335 -0.06356
F12 -0.00038 0.00081 -0.00516
F13 -0.00458 0.00655 -0.00434
F14 -0.00166 0.00024 -0.00156
F15 0.00312 -0.00241 0.00120
F16 0.00327 -0.00050 -0.00184
F17 0.00414 -0.00027 -0.00036
F18 -0.02101 -0.02940 0.00807
F19 -0.01096 0.00220 -0.00150
F20 -0.00122 -0.00413 -0.00387
F21 -0.00107 0.00079 -0.00111
F22 -0.00093 -0.00697 -0.00184
F23 0.00982 -0.00795 -0.00387
F24 0.00056 0.00458 0.00411
F25 -0.00605 0.00087 -0.00017
F26 -0.00483 0.00044 0.00037
F27 -0.00313 -0.00020 0.00003
F28 0.00181 -0.00608 0.00452
F29 0.00067 0.00076 0.00088
F30 0.00111 0.00409 -0.00545
F31 -0.00029 0.00136 -0.00548
F32 -0.00692 0.01927 0.00783
F33 0.00056 -0.00015 -0.00063
F34 0.00052 -0.00176 -0.00015
F35 0.00346 0.00058 -0.00011
F36 -0.00292 0.00082 0.01748
F37 -0.00552 -0.00585 0.00131
F38 -0.00136 0.00003 0.00341
Ge1 -0.00048 -0.00007 -0.00314
Ge2 -0.00567 -0.00184 -0.00234
Ge3 -0.17241 0.00964 0.05007
Ge4 0.00130 0.00132 0.00174
Ge5 0.00519 -0.00530 0.00308
Ge6 -0.00004 0.00040 -0.00508
La1 -0.01348 -0.00184 -0.00240
La2 -0.00174 0.00118 0.00016
Yb1 0.00675 0.00508 0.00847
Yb2 -0.01297 0.00897 0.00188
Yb3 0.00455 -0.00203 -0.00031
Yb4 -0.00203 0.00171 -0.00336

F11 moved by 0.00270 0.01475 0.00000
F1 -0.00103 -0.00125 0.00217
F2 0.00101 0.00006 0.00187
F3 -0.00126 -0.00355 -0.00119
F4 -0.00100 0.00089 0.00092
F5 -0.00008 0.00387 0.00201
F6 0.00376 -0.00256 -0.00217
F7 -0.00281 0.00109 0.00009
F8 -0.00026 0.00250 0.00061
F9 0.00652 -0.00702 0.01237
F10 -0.00191 0.00112 -0.00026
F11 -0.05596 -0.06744 0.00407
F12 -0.00028 0.00090 -0.00556
F13 -0.00207 -0.00527 -0.00263
F14 -0.00160 0.00178 0.00003
F15 0.00096 -0.00132 0.00083
F16 0.00131 -0.00096 -0.00098
F17 -0.00085 0.00193 -0.00072
F18 0.02638 0.03345 -0.00564
F19 0.01082 -0.00372 -0.00404
F20 0.00207 -0.00473 0.00706
F21 -0.00171 0.00130 -0.00100
F22 -0.00066 -0.00633 -0.00106
F23 0.00157 0.00818 0.00113
F24 0.00016 0.00372 0.00376
F25 0.00034 0.00110 -0.00045
F26 -0.00179 -0.00038 -0.00006
F27 -0.00280 -0.00189 0.00149
F28 0.00300 0.01047 -0.00565
F29 0.00158 0.00090 0.00056
F30 0.00135 0.00416 -0.00415
F31 -0.00034 0.00119 -0.00538
F32 -0.01339 0.00553 0.00665
F33 0.00240 0.00046 -0.00141
F34 0.00171 -0.00265 -0.00091
F35 0.00435 0.00055 -0.00038
F36 -0.00117 -0.00505 -0.01437
F37 -0.00010 0.00530 0.00061
F38 -0.00016 -0.00004 0.00190
Ge1 0.00001 -0.00121 -0.00126
Ge2 0.00008 -0.00171 -0.00322
Ge3 0.00853 0.02791 -0.00306
Ge4 -0.00091 0.00375 -0.00410
Ge5 0.00224 -0.00418 0.00283
Ge6 -0.00074 -0.00405 0.00187
La1 0.01595 0.01279 0.00772
La2 -0.00072 -0.00012 -0.00093
Yb1 -0.00423 0.00538 0.00214
Yb2 -0.00067 -0.01600 0.00391
Yb3 0.00161 -0.00132 -0.00049
Yb4 0.00073 0.00244 0.00450

F11 moved by -0.00270 -0.01475 0.00000
F1 -0.00093 -0.00334 0.00284
F2 -0.00043 -0.00260 -0.00093
F3 -0.00131 -0.00401 -0.00110
F4 -0.00100 0.00039 0.00103
F5 -0.00002 0.00479 0.00159
F6 -0.00063 -0.00042 0.00484
F7 -0.00264 0.00058 -0.00009
F8 -0.00040 -0.00172 -0.00005
F9 -0.00002 0.00394 0.00754
F10 -0.00223 0.00149 -0.00095
F11 0.04967 0.06758 0.00182
F12 -0.00026 0.00062 -0.00547
F13 0.00240 -0.00212 -0.00139
F14 -0.00130 -0.00107 0.00026
F15 0.00158 -0.00142 0.00180
F16 0.00200 -0.00050 -0.00165
F17 0.00172 -0.00328 0.00005
F18 -0.02822 -0.02216 0.00859
F19 -0.00016 0.00251 -0.00343
F20 0.00032 -0.00415 0.00060
F21 -0.00171 0.00140 -0.00093
F22 -0.00074 -0.00666 -0.00162
F23 0.00191 -0.00541 -0.00421
F24 0.00031 0.00384 0.00338
F25 -0.00139 -0.00207 -0.00022
F26 -0.00300 0.00019 -0.00022
F27 -0.00278 -0.00126 0.00133
F28 -0.00264 -0.00786 0.00637
F29 0.00190 0.00079 0.00069
F30 0.00151 0.00314 -0.00421
F31 -0.00065 0.00229 -0.00692
F32 0.01532 -0.02087 -0.00655
F33 0.00096 -0.00025 -0.00088
F34 0.00144 -0.00209 -0.00049
F35 0.00427 0.00025 -0.00050
F36 -0.00254 0.00624 -0.00194
F37 -0.00167 -0.00199 0.00071
F38 0.00013 -0.00122 0.00207
Ge1 -0.00031 0.00076 -0.00126
Ge2 0.00044 0.00054 0.00063
Ge3 -0.01605 -0.02672 -0.00013
Ge4 0.00006 0.00133 0.00065
Ge5 -0.00134 0.00434 0.00223
Ge6 0.00071 0.00138 -0.00547
La1 -0.01215 -0.00985 -0.00343
La2 -0.00060 0.00148 -0.00024
Yb1 0.00002 0.00301 0.00250
Yb2 -0.00180 0.01891 0.00204
Yb3 0.00217 0.00057 -0.00090
Yb4 0.00005 0.00068 0.00164

F11 moved by 0.00455 -0.00043 0.01429
F1 -0.00122 -0.00214 0.00256
F2 0.00269 0.00208 0.00543
F3 -0.00159 -0.00431 -0.00044
F4 -0.00106 0.00059 0.00196
F5 -0.00004 0.00398 0.00279
F6 0.00400 -0.00241 -0.00359
F7 -0.00255 0.00099 0.00055
F8 0.00016 0.00234 -0.00045
F9 0.02838 -0.00445 0.01760
F10 -0.00141 0.00138 -0.00005
F11 -0.02583 -0.00920 -0.06045
F12 -0.00024 0.00078 -0.00412
F13 0.00288 -0.00861 -0.00202
F14 -0.00152 0.00021 -0.00099
F15 0.00204 -0.00261 0.00320
F16 0.00226 -0.00071 -0.00027
F17 -0.00044 -0.00080 -0.00132
F18 0.00074 0.01038 -0.00596
F19 0.00874 -0.00155 -0.00609
F20 0.00204 -0.00451 0.00666
F21 -0.00129 0.00127 0.00112
F22 -0.00063 -0.00624 -0.00043
F23 0.00053 0.00752 -0.00112
F24 0.00022 0.00489 0.00438
F25 0.00060 -0.00071 -0.00073
F26 -0.00346 0.00005 0.00114
F27 -0.00246 -0.00262 0.00231
F28 -0.00193 -0.00108 -0.00147
F29 0.00128 0.00145 0.00064
F30 0.00149 0.00349 -0.00345
F31 -0.00013 0.00050 -0.00321
F32 -0.00073 -0.00808 -0.00574
F33 0.00110 0.00015 -0.00138
F34 0.00169 -0.00252 0.00180
F35 0.00395 0.00062 0.00018
F36 -0.01739 0.00063 0.01635
F37 0.00077 0.00536 -0.00013
F38 0.00038 -0.00055 -0.00019
Ge1 0.00045 -0.00089 -0.00398
Ge2 -0.00220 -0.00428 -0.00429
Ge3 -0.01418 0.00181 0.03741
Ge4 -0.00053 0.00322 -0.00728
Ge5 -0.00023 0.00190 0.00531
Ge6 0.00085 -0.00184 -0.00194
La1 0.02073 0.00829 0.01623
La2 -0.00228 0.00109 -0.00519
Yb1 -0.00664 0.00440 -0.00301
Yb2 0.00071 -0.00098 0.00820
Yb3 0.00144 0.00005 -0.00066
Yb4 -0.00016 0.00171 -0.00582

F11 moved by -0.00455 0.00043 -0.01429
F1 -0.00074 -0.00245 0.00240
F2 -0.00214 -0.00469 -0.00457
F3 -0.00098 -0.00326 -0.00186
F4 -0.00095 0.00069 0.00000
F5 -0.00007 0.00468 0.00080
F6 -0.00090 -0.00057 0.00628
F7 -0.00291 0.00068 -0.00057
F8 -0.00083 -0.00161 0.00106
F9 -0.02265 0.00144 0.00216
F10 -0.00273 0.00124 -0.00115
F11 0.01907 0.00907 0.06678
F12 -0.00030 0.00073 -0.00691
F13 -0.00252 0.00114 -0.00200
F14 -0.00136 0.00050 0.00131
F15 0.00051 -0.00015 -0.00058
F16 0.00105 -0.00074 -0.00236
F17 0.00127 -0.00052 0.00063
F18 -0.00144 0.00183 0.00866
F19 0.00191 0.00033 -0.00138
F20 0.00035 -0.00436 0.00098
F21 -0.00213 0.00144 -0.00306
F22 -0.00077 -0.00674 -0.00226
F23 0.00288 -0.00477 -0.00206
F24 0.00025 0.00270 0.00276
F25 -0.00160 -0.00027 0.00006
F26 -0.00135 -0.00024 -0.00140
F27 -0.00313 -0.00052 0.00051
F28 0.00216 0.00339 0.00242
F29 0.00221 0.00023 0.00061
F30 0.00137 0.00381 -0.00493
F31 -0.00087 0.00300 -0.00910
F32 0.00318 -0.00762 0.00560
F33 0.00224 0.00006 -0.00090
F34 0.00146 -0.00222 -0.00320
F35 0.00467 0.00019 -0.00108
F36 0.01307 0.00053 -0.03188
F37 -0.00251 -0.00199 0.00145
F38 -0.00042 -0.00070 0.00417
Ge1 -0.00076 0.00044 0.00152
Ge2 0.00280 0.00315 0.00166
Ge3 0.00662 -0.00085 -0.04093
Ge4 -0.00031 0.00184 0.00386
Ge5 0.00115 -0.00172 -0.00024
Ge6 -0.00087 -0.00081 -0.00176
La1 -0.01658 -0.00503 -0.01216
La2 0.00096 0.00030 0.00405
Yb1 0.00249 0.00400 0.00772
Yb2 -0.00319 0.00382 -0.00226
Yb3 0.00235 -0.00084 -0.00074
Yb4 0.00094 0.00144 0.01194

F12 moved by 0.01500 -0.00001 -0.00002
F1 -0.00293 -0.00235 0.00386
F2 0.00549 -0.00596 -0.00196
F3 -0.00733 -0.00480 -0.00191
F4 0.01013 0.00275 0.00121
F5 0.00054 0.00382 0.00171
F6 0.00102 -0.00108 0.00184
F7 0.01254 0.00366 -0.02180
F8 -0.00014 0.00033 -0.00018
F9 0.00338 -0.00174 0.01055
F10 -0.00026 0.00121 -0.00082
F11 -0.00266 0.00007 0.00294
F12 -0.06830 -0.00138 -0.01307
F13 0.00017 -0.00352 -0.00170
F14 0.00311 0.00004 0.00420
F15 0.00105 -0.00069 0.00132
F16 0.00183 -0.00119 -0.00175
F17 0.00029 -0.00070 -0.00021
F18 -0.00038 0.00611 0.00163
F19 0.00528 -0.00062 -0.00347
F20 0.00152 -0.00460 0.00409
F21 -0.00181 0.00193 -0.00178
F22 0.00068 -0.00660 -0.00152
F23 0.00159 0.00112 -0.00161
F24 -0.00423 0.00923 0.00846
F25 -0.00038 -0.00050 0.00031
F26 -0.00198 0.00007 -0.00013
F27 -0.00238 -0.00598 0.00306
F28 0.00025 0.00119 -0.00096
F29 0.00123 0.00545 0.00247
F30 0.00227 0.00365 -0.00378
F31 -0.00008 0.00139 -0.00631
F32 0.00115 -0.00786 0.00034
F33 -0.00073 0.00119 -0.00481
F34 0.00053 -0.00110 -0.00186
F35 0.02024 -0.00551 0.01630
F36 -0.00185 0.00073 -0.00744
F37 -0.00099 0.00147 0.00089
F38 -0.00111 -0.00033 0.00385
Ge1 0.03147 0.00181 -0.00920
Ge2 -0.00084 0.00159 0.00202
Ge3 -0.00462 0.00055 -0.00274
Ge4 -0.00284 0.00364 -0.00155
Ge5 0.00045 0.00035 0.00033
Ge6 -0.00180 -0.00177 0.00133
La1 0.00192 0.00138 0.00165
La2 -0.01442 -0.00138 0.00231
Yb1 -0.00110 0.00392 0.00259
Yb2 -0.00198 0.00162 0.00057
Yb3 0.01425 0.00013 0.00694
Yb4 0.00280 -0.00078 0.00381

F12 moved by -0.01500 0.00001 0.00002
F1 0.00098 -0.00225 0.00121
F2 -0.00504 0.00355 0.00291
F3 0.00471 -0.00306 -0.00022
F4 -0.01181 -0.00141 0.00078
F5 -0.00064 0.00485 0.00188
F6 0.00206 -0.00189 0.00089
F7 -0.01780 -0.00197 0.02124
F8 -0.00052 0.00044 0.00077
F9 0.00287 -0.00135 0.00924
F10 -0.00386 0.00141 -0.00038
F11 -0.00288 0.00013 0.00297
F12 0.06755 0.00297 0.00068
F13 0.00014 -0.00385 -0.00233
F14 -0.00595 0.00066 -0.00386
F15 0.00147 -0.00205 0.00132
F16 0.00146 -0.00026 -0.00089
F17 0.00057 -0.00062 -0.00046
F18 -0.00055 0.00582 0.00109
F19 0.00529 -0.00059 -0.00399
F20 0.00086 -0.00428 0.00354
F21 -0.00162 0.00078 -0.00017
F22 -0.00208 -0.00640 -0.00117
F23 0.00185 0.00151 -0.00158
F24 0.00477 -0.00149 -0.00115
F25 -0.00066 -0.00046 -0.00097
F26 -0.00280 -0.00027 -0.00015
F27 -0.00321 0.00277 -0.00023
F28 -0.00001 0.00112 0.00191
F29 0.00222 -0.00374 -0.00123
F30 0.00059 0.00366 -0.00460
F31 -0.00091 0.00210 -0.00601
F32 0.00115 -0.00758 -0.00038
F33 0.00408 -0.00099 0.00253
F34 0.00262 -0.00364 0.00044
F35 -0.01186 0.00644 -0.01762
F36 -0.00196 0.00042 -0.00854
F37 -0.00079 0.00184 0.00043
F38 0.00105 -0.00091 0.00015
Ge1 -0.03195 -0.00247 0.00776
Ge2 0.00135 -0.00277 -0.00468
Ge3 -0.00380 0.00051 -0.00013
Ge4 0.00200 0.00144 -0.00186
Ge5 0.00049 -0.00019 0.00470
Ge6 0.00177 -0.00089 -0.00506
La1 0.00146 0.00160 0.00247
La2 0.01314 0.00272 -0.00337
Yb1 -0.00301 0.00448 0.00219
Yb2 -0.00056 0.00123 0.00531
Yb3 -0.01028 -0.00093 -0.00758
Yb4 -0.00197 0.00390 0.00222

F12 moved by 0.00270 0.01475 0.00000
F1 -0.00124 -0.00378 0.00071
F2 -0.00219 -0.00020 0.00157
F3 0.00225 0.02287 -0.02111
F4 0.00143 -0.00094 0.00223
F5 -0.00017 0.00521 0.00186
F6 0.00151 -0.00082 0.00133
F7 0.00094 -0.00462 -0.00476
F8 -0.00043 -0.00121 0.00024
F9 0.00306 -0.00128 0.00964
F10 -0.00255 0.00160 -0.00041
F11 -0.00279 0.00024 0.00300
F12 -0.01450 -0.06456 0.03060
F13 0.00016 -0.00355 -0.00214
F14 -0.00133 0.00038 0.00003
F15 0.00192 -0.00053 0.00102
F16 0.00090 0.00000 -0.00101
F17 0.00036 -0.00078 -0.00051
F18 -0.00045 0.00610 0.00128
F19 0.00531 -0.00049 -0.00382
F20 0.00107 -0.00436 0.00383
F21 -0.00141 0.00279 -0.00050
F22 -0.00052 -0.00695 -0.00112
F23 0.00157 0.00111 -0.00150
F24 0.00125 0.01294 0.02125
F25 -0.00050 -0.00058 -0.00048
F26 -0.00237 0.00120 -0.00007
F27 -0.00414 0.00060 -0.00114
F28 0.00029 0.00124 -0.00073
F29 0.00529 0.00591 0.00654
F30 0.00152 0.00357 -0.00478
F31 -0.00064 0.00223 -0.00611
F32 0.00115 -0.00764 0.00001
F33 0.00427 0.00116 -0.00746
F34 0.00173 0.00240 -0.00087
F35 0.00264 -0.00379 -0.00116
F36 -0.00178 0.00121 -0.00798
F37 -0.00094 0.00140 0.00040
F38 -0.00011 -0.00096 0.00194
Ge1 0.00498 0.03311 -0.03057
Ge2 0.00125 -0.00107 -0.00311
Ge3 -0.00424 -0.00015 -0.00119
Ge4 0.00058 0.00102 -0.00224
Ge5 0.00053 0.00051 0.00328
Ge6 -0.00291 0.00000 0.00000
La1 0.00188 0.00084 0.00243
La2 -0.00269 0.00124 -0.00019
Yb1 -0.00276 -0.00226 0.00318
Yb2 -0.00146 0.00243 0.00388
Yb3 0.00647 0.00875 0.00279
Yb4 -0.00229 -0.01153 0.00194

F12 moved by -0.00270 -0.01475 0.00000
F1 -0.00072 -0.00084 0.00432
F2 0.00274 -0.00235 -0.00066
F3 -0.00478 -0.02969 0.01812
F4 -0.00344 0.00220 -0.00029
F5 0.00006 0.00344 0.00173
F6 0.00156 -0.00214 0.00140
F7 -0.00655 0.00619 0.00490
F8 -0.00022 0.00198 0.00035
F9 0.00320 -0.00181 0.01015
F10 -0.00156 0.00101 -0.00080
F11 -0.00274 -0.00005 0.00291
F12 0.01429 0.06636 -0.04152
F13 0.00015 -0.00383 -0.00189
F14 -0.00158 0.00033 0.00025
F15 0.00065 -0.00225 0.00161
F16 0.00244 -0.00145 -0.00162
F17 0.00051 -0.00054 -0.00017
F18 -0.00048 0.00582 0.00143
F19 0.00525 -0.00073 -0.00364
F20 0.00131 -0.00451 0.00379
F21 -0.00199 -0.00011 -0.00144
F22 -0.00089 -0.00602 -0.00157
F23 0.00188 0.00152 -0.00169
F24 -0.00080 -0.00540 -0.01447
F25 -0.00055 -0.00038 -0.00019
F26 -0.00246 -0.00138 -0.00020
F27 -0.00141 -0.00375 0.00399
F28 -0.00005 0.00107 0.00166
F29 -0.00175 -0.00413 -0.00515
F30 0.00134 0.00374 -0.00358
F31 -0.00035 0.00125 -0.00619
F32 0.00114 -0.00779 -0.00006
F33 -0.00096 -0.00095 0.00528
F34 0.00140 -0.00726 -0.00050
F35 0.00608 0.00454 0.00038
F36 -0.00204 -0.00006 -0.00804
F37 -0.00084 0.00193 0.00092
F38 0.00007 -0.00030 0.00204
Ge1 -0.00541 -0.03426 0.02863
Ge2 -0.00073 -0.00008 0.00049
Ge3 -0.00418 0.00120 -0.00163
Ge4 -0.00141 0.00403 -0.00119
Ge5 0.00040 -0.00035 0.00176
Ge6 0.00291 -0.00268 -0.00369
La1 0.00150 0.00214 0.00170
La2 0.00136 0.00020 -0.00094
Yb1 -0.00142 0.01068 0.00148
Yb2 -0.00110 0.00044 0.00205
Yb3 -0.00286 -0.00964 -0.00440
Yb4 0.00301 0.01465 0.00419

F12 moved by 0.00455 -0.00043 0.01429
F1 -0.00224 -0.00338 0.01375
F2 -0.00114 -0.00247 -0.00560
F3 -0.00813 -0.03115 0.00690
F4 0.01202 0.00452 -0.00856
F5 0.00037 0.00278 0.00111
F6 0.00044 -0.00136 0.00463
F7 -0.02927 -0.00225 0.01123
F8 -0.00060 0.00260 0.00025
F9 0.00414 -0.00204 0.01294
F10 -0.00126 0.00144 -0.00123
F11 -0.00306 0.00010 0.00445
F12 -0.02849 0.03641 -0.25990
F13 0.00006 -0.00344 -0.00011
F14 0.01109 -0.00026 0.01368
F15 -0.00040 -0.00215 0.00174
F16 -0.00058 -0.00029 -0.00296
F17 -0.00010 -0.00065 0.00163
F18 -0.00026 0.00624 0.00318
F19 0.00555 -0.00072 -0.00221
F20 0.00173 -0.00436 0.00603
F21 -0.00208 0.00083 -0.00673
F22 -0.00016 -0.00525 -0.00320
F23 0.00091 0.00168 0.00158
F24 0.00122 0.02995 0.02506
F25 0.00027 -0.00057 0.00246
F26 0.00035 -0.00051 -0.00106
F27 -0.00024 -0.01185 0.00243
F28 -0.00039 0.00058 0.00405
F29 0.00536 0.01484 0.00421
F30 0.00157 0.00329 0.00007
F31 -0.00048 0.00256 -0.01047
F32 0.00123 -0.00805 0.00197
F33 -0.01100 -0.00839 0.01184
F34 0.00058 -0.00354 -0.00782
F35 0.03202 -0.00773 0.01709
F36 -0.00117 0.00103 -0.00384
F37 -0.00112 0.00149 0.00294
F38 -0.00235 0.00035 0.00924
Ge1 0.01497 -0.02083 0.14384
Ge2 0.00159 -0.00256 0.00284
Ge3 -0.00549 0.00082 -0.01026
Ge4 -0.00207 0.00249 0.00298
Ge5 0.00101 0.00064 -0.01051
Ge6 0.00885 -0.00046 -0.00248
La1 0.00280 0.00115 -0.00629
La2 -0.00439 0.00425 0.01409
Yb1 -0.00278 0.00517 0.00606
Yb2 -0.00304 0.00097 -0.01267
Yb3 -0.00155 -0.00114 0.01058
Yb4 0.00568 -0.00075 0.01110

F12 moved by -0.00455 0.00043 -0.01429
F1 0.00030 -0.00121 -0.00865
F2 0.00182 -0.00017 0.00646
F3 0.00564 0.02383 -0.00909
F4 -0.01388 -0.00319 0.01032
F5 -0.00047 0.00588 0.00249
F6 0.00263 -0.00161 -0.00191
F7 0.02404 0.00388 -0.01113
F8 -0.00006 -0.00182 0.00032
F9 0.00211 -0.00106 0.00685
F10 -0.00282 0.00116 0.00000
F11 -0.00247 0.00009 0.00145
F12 0.02623 -0.03837 0.26488
F13 0.00024 -0.00392 -0.00390
F14 -0.01364 0.00095 -0.01309
F15 0.00293 -0.00061 0.00091
F16 0.00388 -0.00115 0.00034
F17 0.00095 -0.00067 -0.00230
F18 -0.00067 0.00571 -0.00046
F19 0.00501 -0.00049 -0.00525
F20 0.00065 -0.00451 0.00164
F21 -0.00135 0.00188 0.00476
F22 -0.00124 -0.00774 0.00052
F23 0.00255 0.00094 -0.00475
F24 -0.00076 -0.02305 -0.01841
F25 -0.00131 -0.00040 -0.00311
F26 -0.00515 0.00032 0.00080
F27 -0.00530 0.00849 0.00035
F28 0.00063 0.00172 -0.00317
F29 -0.00185 -0.01285 -0.00297
F30 0.00128 0.00401 -0.00841
F31 -0.00051 0.00093 -0.00184
F32 0.00106 -0.00741 -0.00200
F33 0.01399 0.00834 -0.01377
F34 0.00255 -0.00113 0.00636
F35 -0.02420 0.00875 -0.01846
F36 -0.00265 0.00011 -0.01214
F37 -0.00067 0.00181 -0.00161
F38 0.00225 -0.00158 -0.00517
Ge1 -0.01506 0.02424 -0.16532
Ge2 -0.00108 0.00143 -0.00535
Ge3 -0.00294 0.00024 0.00740
Ge4 0.00125 0.00256 -0.00643
Ge5 -0.00004 -0.00047 0.01544
Ge6 -0.00881 -0.00221 -0.00105
La1 0.00059 0.00183 0.01039
La2 0.00315 -0.00287 -0.01525
Yb1 -0.00133 0.00322 -0.00121
Yb2 0.00044 0.00190 0.01846
Yb3 0.00697 0.00033 -0.00881
Yb4 -0.00488 0.00391 -0.00514

F13 moved by 0.01500 -0.00001 -0.00002
F1 0.00001 -0.00232 0.00304
F2 0.00037 -0.00113 0.00080
F3 -0.00093 -0.00357 -0.00112
F4 -0.00072 0.00076 0.00065
F5 -0.00047 0.00468 0.00296
F6 0.00101 -0.00086 0.00104
F7 -0.00237 0.00093 -0.00005
F8 -0.00033 0.00047 0.00093
F9 0.00398 -0.00154 0.00934
F10 -0.00165 0.00122 -0.00069
F11 0.00196 -0.00300 0.00414
F12 -0.00026 0.00076 -0.00561
F13 -0.05420 -0.00889 -0.00182
F14 -0.00079 0.00007 -0.00037
F15 0.00276 -0.00152 -0.00281
F16 0.00127 -0.00079 -0.00136
F17 0.02077 0.02112 0.00638
F18 0.00149 0.00582 0.00120
F19 0.01236 0.00423 -0.00441
F20 0.00080 -0.00408 0.00393
F21 -0.00169 0.00123 -0.00152
F22 -0.00074 -0.00631 -0.00128
F23 0.00173 0.00215 -0.00131
F24 0.00035 0.00350 0.00364
F25 0.01721 -0.02200 -0.00248
F26 -0.00210 -0.00005 0.00006
F27 -0.00277 -0.00167 0.00129
F28 0.00032 0.00168 0.00092
F29 0.00170 0.00098 0.00032
F30 -0.00350 0.00653 -0.00635
F31 -0.00047 0.00173 -0.00579
F32 0.00235 -0.00844 -0.00041
F33 0.00116 -0.00003 -0.00127
F34 0.00157 -0.00239 -0.00100
F35 0.00426 0.00033 -0.00016
F36 -0.00046 0.00024 -0.00766
F37 -0.00320 0.00080 0.00078
F38 -0.00494 -0.00381 -0.00252
Ge1 -0.00116 -0.00008 -0.00191
Ge2 -0.00009 -0.00046 -0.00218
Ge3 -0.01368 0.00166 0.00023
Ge4 0.00011 0.00162 -0.00268
Ge5 0.02625 0.00303 0.00315
Ge6 0.00020 -0.00170 -0.00248
La1 0.00669 0.00036 0.00193
La2 0.00089 0.00022 0.00037
Yb1 -0.00231 0.00404 0.00347
Yb2 -0.01337 0.00157 0.00385
Yb3 0.00174 0.00005 0.00072
Yb4 -0.00107 0.00282 0.00411

F13 moved by -0.01500 0.00001 0.00002
F1 -0.00196 -0.00228 0.00197
F2 0.00021 -0.00142 0.00013
F3 -0.00165 -0.00401 -0.00117
F4 -0.00129 0.00052 0.00131
F5 0.00036 0.00397 0.00065
F6 0.00207 -0.00211 0.00167
F7 -0.00307 0.00074 0.00003
F8 -0.00032 0.00028 -0.00035
F9 0.00226 -0.00155 0.01040
F10 -0.00247 0.00139 -0.00052
F11 -0.00759 0.00329 0.00170
F12 -0.00028 0.00076 -0.00541
F13 0.05452 0.00111 -0.00251
F14 -0.00211 0.00064 0.00065
F15 -0.00022 -0.00125 0.00552
F16 0.00207 -0.00066 -0.00126
F17 -0.02031 -0.02307 -0.00728
F18 -0.00242 0.00609 0.00151
F19 -0.00162 -0.00527 -0.00305
F20 0.00157 -0.00479 0.00370
F21 -0.00172 0.00147 -0.00040
F22 -0.00066 -0.00667 -0.00140
F23 0.00175 0.00047 -0.00190
F24 0.00011 0.00409 0.00351
F25 -0.01795 0.02046 0.00177
F26 -0.00272 -0.00014 -0.00032
F27 -0.00281 -0.00147 0.00152
F28 -0.00007 0.00062 -0.00003
F29 0.00178 0.00069 0.00093
F30 0.00641 0.00094 -0.00216
F31 -0.00052 0.00175 -0.00650
F32 -0.00004 -0.00697 0.00036
F33 0.00220 0.00025 -0.00101
F34 0.00158 -0.00234 -0.00038
F35 0.00434 0.00048 -0.00073
F36 -0.00336 0.00090 -0.00834
F37 0.00142 0.00255 0.00054
F38 0.00480 0.00270 0.00669
Ge1 0.00086 -0.00036 -0.00061
Ge2 0.00061 -0.00069 -0.00047
Ge3 0.00526 -0.00062 -0.00302
Ge4 -0.00094 0.00342 -0.00077
Ge5 -0.02527 -0.00125 0.00225
Ge6 -0.00022 -0.00097 -0.00119
La1 -0.00333 0.00202 0.00235
La2 -0.00222 0.00119 -0.00149
Yb1 -0.00181 0.00436 0.00130
Yb2 0.01084 0.00130 0.00212
Yb3 0.00209 -0.00084 -0.00212
Yb4 0.00184 0.00028 0.00180

F13 moved by 0.00270 0.01475 0.00000
F1 -0.00171 -0.00183 0.00070
F2 -0.00033 -0.00215 -0.00055
F3 -0.00158 -0.00514 -0.00133
F4 -0.00166 0.00058 0.00125
F5 -0.00039 0.00205 0.00388
F6 0.00601 -0.00239 -0.01032
F7 -0.00183 0.00111 -0.00047
F8 0.00001 0.00039 0.00192
F9 0.00316 -0.00140 0.00794
F10 -0.00156 0.00064 -0.00075
F11 -0.01216 -0.00023 0.00139
F12 -0.00011 0.00087 -0.00534
F13 -0.01489 -0.30201 -0.03169
F14 -0.00284 0.00109 0.00146
F15 0.00180 -0.00500 0.00207
F16 0.00092 -0.00064 -0.00031
F17 0.03615 0.02214 0.00847
F18 -0.00009 -0.00036 0.00113
F19 0.01951 0.00178 -0.00456
F20 0.00391 -0.00204 0.01248
F21 -0.00130 0.00016 -0.00148
F22 -0.00038 -0.00387 -0.00087
F23 -0.00816 0.01453 0.00142
F24 0.00009 0.00555 0.00383
F25 -0.02725 0.01631 0.00248
F26 -0.00161 -0.00009 0.00066
F27 -0.00261 0.00051 0.00138
F28 -0.00248 0.00693 -0.00293
F29 0.00112 -0.00221 0.00143
F30 0.00513 0.03037 -0.03102
F31 -0.00044 0.00183 -0.00563
F32 0.00165 -0.00184 -0.00005
F33 0.00321 0.00205 -0.00059
F34 0.00154 -0.00219 -0.00107
F35 0.00311 0.00049 -0.00136
F36 -0.00149 0.00028 -0.00609
F37 0.00665 0.02266 0.00254
F38 -0.00726 0.01159 0.03056
Ge1 0.00054 -0.00120 0.00034
Ge2 0.00027 0.00207 -0.00101
Ge3 -0.00633 0.00185 0.00001
Ge4 -0.00163 0.00121 -0.00901
Ge5 0.00486 0.15485 0.02571
Ge6 -0.00097 -0.00416 -0.00079
La1 0.00112 0.03285 -0.00694
La2 -0.00128 0.00575 0.00763
Yb1 -0.00460 0.00594 0.00731
Yb2 0.00063 -0.00881 0.00287
Yb3 0.00490 -0.00352 -0.00753
Yb4 0.00064 0.00263 0.00089

F13 moved by -0.00270 -0.01475 0.00000
F1 -0.00026 -0.00274 0.00431
F2 0.00092 -0.00040 0.00148
F3 -0.00098 -0.00243 -0.00096
F4 -0.00035 0.00070 0.00070
F5 0.00027 0.00653 -0.00034
F6 -0.00283 -0.00067 0.01277
F7 -0.00362 0.00057 0.00046
F8 -0.00066 0.00040 -0.00133
F9 0.00309 -0.00170 0.01182
F10 -0.00255 0.00196 -0.00046
F11 0.00651 0.00032 0.00450
F12 -0.00044 0.00065 -0.00569
F13 0.01514 0.31290 0.03309
F14 -0.00008 -0.00036 -0.00118
F15 0.00082 0.00223 0.00044
F16 0.00239 -0.00083 -0.00230
F17 -0.03610 -0.02377 -0.00940
F18 -0.00084 0.01225 0.00158
F19 -0.00863 -0.00301 -0.00290
F20 -0.00147 -0.00683 -0.00463
F21 -0.00211 0.00252 -0.00047
F22 -0.00101 -0.00910 -0.00179
F23 0.01137 -0.01166 -0.00452
F24 0.00037 0.00203 0.00333
F25 0.02655 -0.01725 -0.00315
F26 -0.00319 -0.00011 -0.00092
F27 -0.00297 -0.00363 0.00143
F28 0.00265 -0.00451 0.00370
F29 0.00235 0.00387 -0.00018
F30 -0.00234 -0.02371 0.02345
F31 -0.00055 0.00164 -0.00666
F32 0.00064 -0.01358 0.00000
F33 0.00016 -0.00181 -0.00169
F34 0.00160 -0.00256 -0.00033
F35 0.00549 0.00033 0.00047
F36 -0.00232 0.00084 -0.00989
F37 -0.00824 -0.01899 -0.00122
F38 0.00728 -0.01264 -0.02682
Ge1 -0.00082 0.00070 -0.00285
Ge2 0.00024 -0.00322 -0.00163
Ge3 -0.00214 -0.00069 -0.00284
Ge4 0.00078 0.00399 0.00545
Ge5 -0.00360 -0.17664 -0.02536
Ge6 0.00093 0.00144 -0.00280
La1 0.00213 -0.02581 0.01025
La2 -0.00005 -0.00448 -0.00870
Yb1 0.00041 0.00251 -0.00253
Yb2 -0.00302 0.01147 0.00308
Yb3 -0.00108 0.00270 0.00608
Yb4 0.00009 0.00059 0.00520

F13 moved by 0.00455 -0.00043 0.01429
F1 -0.00059 -0.00258 0.00134
F2 0.00113 -0.00054 0.00259
F3 -0.00140 -0.00403 -0.00070
F4 -0.00240 -0.00002 0.00320
F5 0.00049 0.00632 0.00562
F6 0.00060 -0.00268 0.00257
F7 -0.00359 0.00061 0.00033
F8 -0.00002 0.00027 0.00105
F9 0.00328 -0.00156 0.00927
F10 -0.00161 0.00130 -0.00028
F11 0.00119 -0.00186 0.00262
F12 0.00003 0.00058 -0.00376
F13 -0.01602 -0.02768 -0.06119
F14 -0.00221 0.00057 -0.00042
F15 -0.00216 -0.00067 0.00518
F16 0.00127 -0.00033 -0.00075
F17 0.01274 0.01137 -0.00232
F18 0.00027 0.00575 0.00064
F19 0.00747 0.00107 -0.00564
F20 0.00084 -0.00365 0.00257
F21 -0.00206 0.00178 0.00085
F22 -0.00066 -0.00684 -0.00069
F23 0.00311 0.00077 -0.00297
F24 0.00031 0.00384 0.00362
F25 0.00570 -0.00736 -0.00636
F26 -0.00181 0.00015 0.00018
F27 -0.00300 -0.00103 0.00189
F28 0.00031 0.00135 0.00069
F29 0.00125 0.00015 0.00187
F30 -0.00257 -0.01445 0.00257
F31 -0.00024 0.00152 -0.00402
F32 0.00178 -0.00782 -0.00070
F33 0.00255 0.00074 -0.00025
F34 0.00160 -0.00229 0.00095
F35 0.00538 0.00007 0.00014
F36 -0.00190 0.00075 -0.00950
F37 -0.00195 0.00160 -0.00124
F38 -0.00719 0.01862 0.02290
Ge1 -0.00071 0.00048 -0.00266
Ge2 -0.00100 -0.00038 -0.00434
Ge3 -0.00815 0.00079 0.00289
Ge4 -0.00107 -0.00056 -0.00521
Ge5 0.00853 0.03604 0.03909
Ge6 -0.00109 -0.00181 -0.00334
La1 0.00309 -0.01480 0.01110
La2 0.00036 0.00264 -0.00883
Yb1 -0.00071 0.00461 -0.00074
Yb2 -0.00615 0.00162 0.00587
Yb3 0.00525 -0.00235 -0.00657
Yb4 0.00174 -0.00006 0.00089

F13 moved by -0.00455 0.00043 -0.01429
F1 -0.00137 -0.00201 0.00362
F2 -0.00054 -0.00201 -0.00166
F3 -0.00118 -0.00355 -0.00159
F4 0.00040 0.00130 -0.00124
F5 -0.00058 0.00238 -0.00192
F6 0.00249 -0.00026 0.00014
F7 -0.00185 0.00106 -0.00035
F8 -0.00064 0.00048 -0.00045
F9 0.00297 -0.00153 0.01050
F10 -0.00251 0.00131 -0.00093
F11 -0.00679 0.00210 0.00328
F12 -0.00057 0.00094 -0.00727
F13 0.01619 0.02042 0.05644
F14 -0.00067 0.00014 0.00073
F15 0.00465 -0.00209 -0.00249
F16 0.00205 -0.00112 -0.00187
F17 -0.01191 -0.01278 0.00175
F18 -0.00120 0.00616 0.00207
F19 0.00309 -0.00228 -0.00184
F20 0.00154 -0.00521 0.00505
F21 -0.00135 0.00092 -0.00277
F22 -0.00074 -0.00614 -0.00199
F23 0.00035 0.00187 -0.00024
F24 0.00015 0.00375 0.00352
F25 -0.00690 0.00650 0.00563
F26 -0.00300 -0.00033 -0.00045
F27 -0.00258 -0.00211 0.00092
F28 -0.00007 0.00097 0.00024
F29 0.00224 0.00153 -0.00062
F30 0.00535 0.02148 -0.01099
F31 -0.00075 0.00197 -0.00826
F32 0.00052 -0.00759 0.00065
F33 0.00078 -0.00053 -0.00204
F34 0.00155 -0.00245 -0.00233
F35 0.00323 0.00073 -0.00103
F36 -0.00192 0.00040 -0.00652
F37 0.00017 0.00175 0.00257
F38 0.00735 -0.02042 -0.01944
Ge1 0.00040 -0.00092 0.00018
Ge2 0.00153 -0.00077 0.00170
Ge3 -0.00026 0.00027 -0.00570
Ge4 0.00022 0.00557 0.00175
Ge5 -0.00739 -0.03505 -0.03323
Ge6 0.00108 -0.00085 -0.00035
La1 0.00036 0.01746 -0.00665
La2 -0.00168 -0.00121 0.00766
Yb1 -0.00344 0.00380 0.00545
Yb2 0.00362 0.00121 0.00005
Yb3 -0.00146 0.00157 0.00518
Yb4 -0.00096 0.00319 0.00517

F14 moved by 0.01500 -0.00001 -0.00002
F1 -0.00208 -0.00116 0.01322
F2 0.00000 -0.00129 -0.00083
F3 -0.00120 -0.00403 0.00039
F4 -0.00903 -0.00082 0.00594
F5 -0.00026 0.00398 0.00199
F6 0.00342 -0.00263 -0.00107
F7 -0.00255 0.00073 0.00160
F8 0.00902 0.00469 -0.00530
F9 0.00157 -0.00066 0.00706
F10 -0.00373 0.00248 -0.00138
F11 -0.00257 -0.00009 0.00280
F12 0.00423 0.00006 0.00590
F13 0.00082 -0.00521 -0.00307
F14 -0.10086 0.00851 -0.06985
F15 0.00156 -0.00152 0.00216
F16 0.00124 -0.00066 -0.00071
F17 0.00816 0.00080 -0.00033
F18 -0.00091 0.01288 0.00280
F19 0.00446 -0.00030 -0.00377
F20 0.00150 -0.00457 0.00498
F21 -0.00204 0.00113 0.00021
F22 -0.00102 -0.00601 -0.00119
F23 0.00636 -0.00559 -0.00058
F24 0.00027 0.00410 0.00510
F25 -0.00366 -0.00079 -0.00676
F26 -0.00228 -0.00015 0.00016
F27 -0.00265 0.00794 0.00446
F28 0.01621 -0.00911 -0.00065
F29 0.00260 -0.00785 0.00194
F30 0.00199 0.00365 -0.00357
F31 -0.00098 0.00190 -0.00647
F32 -0.00217 -0.01006 -0.00043
F33 0.01510 0.00309 -0.00077
F34 0.00258 -0.00251 0.00034
F35 0.00435 0.00021 0.00077
F36 -0.00166 0.00075 -0.00640
F37 0.00124 0.00339 -0.00075
F38 0.01417 -0.00538 -0.00756
Ge1 -0.00028 0.00167 -0.01304
Ge2 -0.00080 -0.00419 0.00171
Ge3 -0.00195 -0.00218 -0.00019
Ge4 0.00025 0.00256 -0.00298
Ge5 -0.00763 -0.00021 0.01309
Ge6 -0.01311 0.00164 0.00733
La1 -0.00370 0.00548 0.00256
La2 0.00117 0.00133 -0.00361
Yb1 -0.00169 0.00380 0.00358
Yb2 0.01932 0.00151 0.02044
Yb3 0.04728 -0.00304 0.03099
Yb4 -0.00010 0.00171 -0.00027

F14 moved by -0.01500 0.00001 0.00002
F1 0.00015 -0.00343 -0.00817
F2 0.00058 -0.00124 0.00177
F3 -0.00137 -0.00353 -0.00269
F4 0.00712 0.00209 -0.00390
F5 0.00015 0.00468 0.00160
F6 -0.00033 -0.00034 0.00380
F7 -0.00288 0.00094 -0.00163
F8 -0.00941 -0.00379 0.00576
F9 0.00470 -0.00242 0.01273
F10 -0.00044 0.00010 0.00019
F11 -0.00301 0.00029 0.00311
F12 -0.00484 0.00147 -0.01710
F13 -0.00050 -0.00216 -0.00095
F14 0.10008 -0.00803 0.07215
F15 0.00100 -0.00124 0.00046
F16 0.00209 -0.00079 -0.00192
F17 -0.00734 -0.00211 -0.00032
F18 -0.00008 -0.00097 -0.00012
F19 0.00613 -0.00091 -0.00370
F20 0.00088 -0.00430 0.00264
F21 -0.00137 0.00157 -0.00214
F22 -0.00038 -0.00698 -0.00149
F23 -0.00292 0.00817 -0.00266
F24 0.00019 0.00347 0.00203
F25 0.00271 -0.00016 0.00606
F26 -0.00254 -0.00004 -0.00043
F27 -0.00286 -0.01116 -0.00164
F28 -0.01558 0.01110 0.00171
F29 0.00091 0.00964 -0.00068
F30 0.00088 0.00365 -0.00483
F31 -0.00001 0.00158 -0.00582
F32 0.00444 -0.00526 0.00029
F33 -0.01180 -0.00290 -0.00152
F34 0.00058 -0.00223 -0.00174
F35 0.00424 0.00060 -0.00167
F36 -0.00217 0.00040 -0.00966
F37 -0.00300 -0.00008 0.00209
F38 -0.01461 0.00432 0.01172
Ge1 -0.00002 -0.00214 0.01065
Ge2 0.00138 0.00298 -0.00432
Ge3 -0.00646 0.00319 -0.00259
Ge4 -0.00109 0.00251 -0.00044
Ge5 0.00844 0.00040 -0.00814
Ge6 0.01316 -0.00428 -0.01096
La1 0.00707 -0.00248 0.00156
La2 -0.00249 0.00005 0.00244
Yb1 -0.00253 0.00462 0.00104
Yb2 -0.02137 0.00130 -0.01308
Yb3 -0.04636 0.00243 -0.03585
Yb4 0.00086 0.00141 0.00637

F14 moved by 0.00270 0.01475 0.00000
F1 -0.00136 -0.00196 0.00320
F2 0.00034 -0.00162 -0.00014
F3 -0.00127 -0.00383 -0.00098
F4 -0.00243 -0.00114 -0.00085
F5 -0.00004 0.00454 0.00187
F6 0.00167 -0.00077 0.00115
F7 -0.00287 0.00072 0.00016
F8 0.00454 -0.00082 -0.00297
F9 0.00329 0.00081 0.00930
F10 -0.00074 0.00370 -0.00196
F11 -0.00260 0.00147 0.00278
F12 0.00026 0.00071 -0.00393
F13 -0.00001 -0.00320 -0.00187
F14 -0.01159 -0.02848 -0.00830
F15 0.00121 -0.00121 0.00146
F16 0.00157 -0.00059 -0.00110
F17 0.00055 -0.00145 -0.00011
F18 0.00172 0.01277 0.00557
F19 0.00528 0.00061 -0.00379
F20 0.00122 -0.00442 0.00389
F21 -0.00190 0.00175 -0.00099
F22 -0.00066 -0.00657 -0.00119
F23 0.00356 -0.00100 -0.00081
F24 0.00021 0.00369 0.00377
F25 -0.00282 -0.00271 0.00151
F26 -0.00238 -0.00002 -0.00007
F27 0.00162 0.00343 0.00677
F28 -0.00658 0.00205 -0.00056
F29 0.00023 -0.00011 -0.00123
F30 0.00128 0.00344 -0.00395
F31 -0.00062 0.00217 -0.00628
F32 0.00140 -0.00196 -0.00618
F33 0.00156 -0.00052 -0.00111
F34 0.00180 -0.00187 -0.00037
F35 0.00440 0.00025 -0.00024
F36 -0.00184 0.00183 -0.00791
F37 -0.00037 0.00056 -0.00007
F38 -0.00247 -0.00236 0.00245
Ge1 -0.00013 0.00060 -0.00306
Ge2 -0.00194 -0.00236 0.00021
Ge3 -0.00488 -0.01112 -0.00063
Ge4 -0.00027 0.00210 -0.00216
Ge5 0.00134 0.00277 0.00217
Ge6 0.00136 0.00389 -0.00167
La1 0.00167 0.00002 0.00336
La2 -0.00061 0.00096 -0.00035
Yb1 -0.00301 -0.00328 0.00332
Yb2 0.00125 0.01430 0.00577
Yb3 0.00969 0.01327 0.00375
Yb4 0.00044 0.00093 0.00234

F14 moved by -0.00270 -0.01475 0.00000
F1 -0.00059 -0.00264 0.00175
F2 0.00024 -0.00094 0.00106
F3 -0.00131 -0.00376 -0.00131
F4 0.00041 0.00239 0.00285
F5 -0.00007 0.00411 0.00172
F6 0.00140 -0.00219 0.00157
F7 -0.00258 0.00095 -0.00018
F8 -0.00514 0.00155 0.00353
F9 0.00296 -0.00390 0.01048
F10 -0.00333 -0.00106 0.00072
F11 -0.00291 -0.00127 0.00313
F12 -0.00077 0.00080 -0.00702
F13 0.00032 -0.00420 -0.00216
F14 0.00838 0.02931 0.00869
F15 0.00135 -0.00156 0.00117
F16 0.00175 -0.00086 -0.00153
F17 0.00028 0.00012 -0.00057
F18 -0.00260 -0.00074 -0.00274
F19 0.00526 -0.00182 -0.00367
F20 0.00115 -0.00445 0.00374
F21 -0.00151 0.00095 -0.00095
F22 -0.00074 -0.00642 -0.00149
F23 -0.00012 0.00369 -0.00236
F24 0.00026 0.00390 0.00338
F25 0.00180 0.00171 -0.00225
F26 -0.00244 -0.00016 -0.00019
F27 -0.00729 -0.00662 -0.00409
F28 0.00685 0.00032 0.00148
F29 0.00322 0.00177 0.00246
F30 0.00158 0.00387 -0.00443
F31 -0.00037 0.00132 -0.00602
F32 0.00089 -0.01356 0.00630
F33 0.00180 0.00075 -0.00119
F34 0.00133 -0.00287 -0.00103
F35 0.00422 0.00056 -0.00065
F36 -0.00198 -0.00068 -0.00807
F37 -0.00141 0.00277 0.00139
F38 0.00247 0.00106 0.00150
Ge1 -0.00017 -0.00104 0.00054
Ge2 0.00243 0.00122 -0.00285
Ge3 -0.00355 0.01215 -0.00223
Ge4 -0.00057 0.00295 -0.00127
Ge5 -0.00042 -0.00261 0.00291
Ge6 -0.00136 -0.00655 -0.00203
La1 0.00173 0.00294 0.00078
La2 -0.00071 0.00044 -0.00080
Yb1 -0.00107 0.01168 0.00150
Yb2 -0.00407 -0.01156 -0.00050
Yb3 -0.00537 -0.01400 -0.00464
Yb4 0.00035 0.00219 0.00361

F14 moved by 0.00455 -0.00043 0.01429
F1 -0.00292 -0.00067 0.02111
F2 -0.00016 -0.00200 0.00020
F3 -0.00102 -0.00372 0.00188
F4 -0.00873 -0.00459 0.02135
F5 -0.00052 0.00378 0.00319
F6 0.00389 -0.00254 -0.00462
F7 -0.00133 0.00081 0.00361
F8 0.00120 0.00080 -0.00372
F9 0.00035 -0.00102 0.00291
F10 -0.00424 0.00042 -0.00125
F11 -0.00108 -0.00041 0.00121
F12 0.00494 -0.00026 0.01005
F13 -0.00012 -0.00280 -0.00274
F14 -0.09916 0.00783 -0.16549
F15 0.00199 -0.00176 0.00389
F16 0.00145 -0.00060 0.00036
F17 0.01091 0.00139 -0.00133
F18 0.00057 0.01794 0.00255
F19 0.00351 -0.00042 -0.00382
F20 0.00183 -0.00490 0.00735
F21 -0.00165 0.00054 0.00168
F22 -0.00098 -0.00526 0.00041
F23 0.01114 -0.01250 0.00073
F24 0.00036 0.00386 0.00664
F25 -0.01661 0.00394 0.00923
F26 -0.00269 -0.00003 0.00120
F27 0.00022 0.01283 0.00516
F28 0.01171 -0.00499 -0.01018
F29 0.00342 -0.01050 0.00132
F30 0.00045 0.00365 0.00044
F31 -0.00085 0.00186 -0.00460
F32 -0.00273 -0.02128 0.00377
F33 0.01113 0.00359 -0.00438
F34 0.00230 -0.00190 0.00205
F35 0.00347 0.00023 0.00256
F36 -0.00090 0.00004 -0.00362
F37 -0.00090 0.00131 -0.00107
F38 0.00527 -0.00211 -0.01085
Ge1 -0.00108 0.00275 -0.02347
Ge2 0.00113 -0.00082 0.00127
Ge3 -0.00243 0.00155 0.00290
Ge4 0.00027 0.00196 -0.00883
Ge5 0.00403 -0.00154 0.01103
Ge6 -0.00241 -0.00169 0.01084
La1 -0.00364 0.00626 0.00692
La2 0.00280 0.00313 -0.01390
Yb1 -0.00315 0.00392 0.00706
Yb2 0.02769 0.00488 0.06506
Yb3 0.04384 -0.00269 0.04973
Yb4 -0.00057 0.00173 -0.00577

F14 moved by -0.00455 0.00043 -0.01429
F1 0.00096 -0.00389 -0.01580
F2 0.00076 -0.00054 0.00079
F3 -0.00155 -0.00381 -0.00416
F4 0.00686 0.00598 -0.01976
F5 0.00041 0.00489 0.00042
F6 -0.00080 -0.00044 0.00731
F7 -0.00407 0.00086 -0.00361
F8 -0.00199 -0.00009 0.00436
F9 0.00589 -0.00205 0.01681
F10 0.00010 0.00214 0.00008
F11 -0.00446 0.00060 0.00466
F12 -0.00554 0.00179 -0.02122
F13 0.00044 -0.00456 -0.00132
F14 0.09801 -0.00724 0.16364
F15 0.00058 -0.00098 -0.00125
F16 0.00190 -0.00086 -0.00298
F17 -0.00982 -0.00264 0.00061
F18 -0.00154 -0.00585 0.00009
F19 0.00705 -0.00079 -0.00366
F20 0.00056 -0.00398 0.00028
F21 -0.00175 0.00218 -0.00358
F22 -0.00041 -0.00775 -0.00308
F23 -0.00749 0.01471 -0.00398
F24 0.00010 0.00368 0.00051
F25 0.01526 -0.00479 -0.00976
F26 -0.00214 -0.00016 -0.00146
F27 -0.00579 -0.01615 -0.00233
F28 -0.01150 0.00732 0.01094
F29 0.00009 0.01233 -0.00004
F30 0.00242 0.00365 -0.00882
F31 -0.00013 0.00161 -0.00764
F32 0.00491 0.00571 -0.00383
F33 -0.00805 -0.00347 0.00214
F34 0.00084 -0.00284 -0.00340
F35 0.00509 0.00058 -0.00343
F36 -0.00294 0.00110 -0.01242
F37 -0.00084 0.00201 0.00234
F38 -0.00510 0.00081 0.01475
Ge1 0.00081 -0.00319 0.02088
Ge2 -0.00054 -0.00028 -0.00401
Ge3 -0.00596 -0.00051 -0.00555
Ge4 -0.00112 0.00311 0.00533
Ge5 -0.00326 0.00174 -0.00570
Ge6 0.00278 -0.00108 -0.01462
La1 0.00694 -0.00321 -0.00262
La2 -0.00419 -0.00178 0.01271
Yb1 -0.00105 0.00449 -0.00241
Yb2 -0.02632 -0.00202 -0.05189
Yb3 -0.04569 0.00225 -0.05605
Yb4 0.00136 0.00138 0.01170

F15 moved by 0.01500 -0.00001 -0.00002
F1 0.00040 -0.00032 0.00386
F2 0.00391 0.00081 0.00488
F3 0.01393 0.00670 -0.00998
F4 -0.00555 -0.00099 0.00660
F5 0.01997 0.01529 0.00807
F6 0.00208 -0.00155 0.00036
F7 -0.01025 0.00257 -0.00179
F8 -0.00043 -0.00003 0.00051
F9 0.00328 -0.00159 0.01031
F10 -0.00322 0.00189 -0.00050
F11 -0.00462 0.00012 0.00434
F12 -0.00048 0.00144 -0.00716
F13 0.00164 -0.00346 -0.00609
F14 -0.00116 0.00024 0.00080
F15 -0.09199 0.04918 0.00604
F16 -0.00430 0.00275 0.00057
F17 -0.00183 -0.00075 -0.00090
F18 -0.00009 0.00709 0.00252
F19 0.00837 -0.00074 -0.00326
F20 0.00162 -0.00350 0.00278
F21 -0.01321 0.00782 -0.00339
F22 -0.00057 -0.01287 -0.00196
F23 0.00039 0.00160 -0.00119
F24 -0.00024 -0.00380 0.00476
F25 0.00197 -0.00093 -0.00083
F26 0.00791 -0.00107 0.00004
F27 -0.00349 -0.00242 0.00131
F28 -0.00019 0.00112 0.00095
F29 0.00159 0.00179 0.00018
F30 0.00404 -0.00133 -0.01110
F31 0.00013 0.00212 -0.00443
F32 0.00119 -0.00977 0.00118
F33 0.00209 -0.00027 -0.00143
F34 0.00259 -0.00343 -0.01445
F35 0.01214 -0.00050 -0.00096
F36 0.00734 -0.00994 0.00702
F37 -0.00085 0.00065 -0.00028
F38 0.00019 -0.00089 0.00121
Ge1 -0.00397 -0.00752 0.00044
Ge2 0.00002 -0.00173 -0.00382
Ge3 -0.00744 0.00122 -0.01095
Ge4 -0.00626 -0.00514 -0.00432
Ge5 -0.00047 0.00227 0.01011
Ge6 -0.00106 -0.00048 -0.00238
La1 0.00273 -0.00045 0.00492
La2 0.02174 -0.00959 0.00728
Yb1 0.00071 0.00266 0.00547
Yb2 -0.00095 0.00091 0.00027
Yb3 0.00419 0.00014 -0.00089
Yb4 0.03648 -0.02530 -0.00470

F15 moved by -0.01500 0.00001 0.00002
F1 -0.00212 -0.00436 0.00120
F2 -0.00331 -0.00335 -0.00393
F3 -0.01695 -0.01450 0.00803
F4 0.00352 0.00222 -0.00461
F5 -0.01933 -0.00636 -0.00425
F6 0.00104 -0.00140 0.00236
F7 0.00485 -0.00089 0.00174
F8 -0.00023 0.00077 0.00008
F9 0.00299 -0.00150 0.00946
F10 -0.00086 0.00069 -0.00071
F11 -0.00092 0.00007 0.00157
F12 -0.00003 0.00007 -0.00384
F13 -0.00133 -0.00388 0.00203
F14 -0.00146 0.00018 -0.00030
F15 0.09482 -0.05322 -0.00495
F16 0.00769 -0.00420 -0.00319
F17 0.00291 -0.00039 0.00029
F18 -0.00092 0.00494 0.00012
F19 0.00221 -0.00047 -0.00420
F20 0.00075 -0.00536 0.00482
F21 0.01008 -0.00543 0.00118
F22 -0.00082 -0.00017 -0.00074
F23 0.00294 0.00077 -0.00229
F24 0.00068 0.01153 0.00232
F25 -0.00304 0.00011 0.00024
F26 -0.01254 0.00093 -0.00034
F27 -0.00205 -0.00073 0.00150
F28 0.00050 0.00125 0.00009
F29 0.00186 -0.00010 0.00109
F30 -0.00118 0.00856 0.00267
F31 -0.00111 0.00137 -0.00784
F32 0.00100 -0.00549 -0.00122
F33 0.00124 0.00050 -0.00088
F34 0.00075 -0.00154 0.01347
F35 -0.00352 0.00129 0.00006
F36 -0.01109 0.01124 -0.02309
F37 -0.00094 0.00266 0.00159
F38 -0.00023 -0.00038 0.00274
Ge1 0.00361 0.00720 -0.00287
Ge2 0.00049 0.00057 0.00114
Ge3 -0.00102 -0.00014 0.00807
Ge4 0.00538 0.01010 0.00091
Ge5 0.00141 -0.00211 -0.00504
Ge6 0.00104 -0.00217 -0.00130
La1 0.00070 0.00344 -0.00080
La2 -0.02246 0.01014 -0.00763
Yb1 -0.00499 0.00580 -0.00077
Yb2 -0.00204 0.00184 0.00547
Yb3 -0.00041 -0.00088 -0.00050
Yb4 -0.03752 0.03078 0.01106

F15 moved by 0.00270 0.01475 0.00000
F1 0.00092 -0.00074 0.00411
F2 -0.00349 -0.00444 -0.00503
F3 0.00421 -0.00937 -0.00468
F4 0.00232 0.00241 -0.00449
F5 0.00427 -0.00286 0.00426
F6 0.00130 -0.00153 0.00152
F7 0.00661 0.01165 -0.00394
F8 -0.00031 0.00059 0.00031
F9 0.00316 -0.00158 0.00965
F10 -0.00075 0.00054 -0.00055
F11 -0.00209 -0.00003 0.00161
F12 0.00036 0.00161 -0.00679
F13 0.00027 -0.00722 -0.00205
F14 -0.00153 0.00053 -0.00009
F15 0.03550 -0.08658 -0.01377
F16 0.01233 0.00978 0.00631
F17 0.00100 -0.00046 0.00113
F18 -0.00057 0.00369 0.00084
F19 0.00353 -0.00065 -0.00460
F20 0.00197 -0.00317 0.00277
F21 0.00364 -0.00989 0.00620
F22 0.00009 0.00143 -0.00046
F23 0.00163 0.00361 -0.00190
F24 0.00096 0.01313 0.00299
F25 -0.00164 -0.00059 0.00056
F26 -0.01140 0.00152 -0.00080
F27 -0.00234 -0.00007 0.00188
F28 0.00010 0.00164 0.00010
F29 0.00149 -0.00067 0.00071
F30 -0.00368 0.00838 0.00391
F31 0.00014 0.00127 -0.00458
F32 0.00137 -0.00536 -0.00089
F33 0.00154 0.00071 -0.00106
F34 0.00109 -0.00108 0.01333
F35 -0.00062 0.00191 0.00015
F36 -0.01259 0.00502 -0.02047
F37 -0.00069 0.00377 0.00167
F38 -0.00014 -0.00082 0.00226
Ge1 -0.00878 -0.00730 0.00081
Ge2 0.00006 0.00197 0.00080
Ge3 -0.00191 0.00121 0.00671
Ge4 -0.00687 -0.00100 -0.00431
Ge5 0.00316 0.00173 -0.00553
Ge6 0.00069 -0.00255 -0.00152
La1 -0.00007 -0.00078 0.00587
La2 -0.00611 0.02088 -0.00546
Yb1 -0.00415 0.00617 -0.00146
Yb2 -0.00237 -0.00088 0.00059
Yb3 0.00019 -0.00168 0.00121
Yb4 -0.02183 0.04608 0.01201

F15 moved by -0.00270 -0.01475 0.00000
F1 -0.00290 -0.00385 0.00085
F2 0.00412 0.00193 0.00602
F3 -0.00680 0.00178 0.00236
F4 -0.00433 -0.00115 0.00647
F5 -0.00440 0.01144 -0.00070
F6 0.00179 -0.00144 0.00120
F7 -0.01225 -0.01036 0.00410
F8 -0.00035 0.00017 0.00028
F9 0.00309 -0.00151 0.01013
F10 -0.00338 0.00207 -0.00066
F11 -0.00345 0.00022 0.00430
F12 -0.00091 -0.00009 -0.00422
F13 0.00001 -0.00014 -0.00194
F14 -0.00136 0.00018 0.00039
F15 -0.03156 0.08301 0.01474
F16 -0.00876 -0.01090 -0.00869
F17 -0.00014 -0.00085 -0.00182
F18 -0.00036 0.00825 0.00188
F19 0.00704 -0.00056 -0.00286
F20 0.00042 -0.00571 0.00482
F21 -0.00692 0.01233 -0.00849
F22 -0.00147 -0.01440 -0.00221
F23 0.00182 -0.00098 -0.00130
F24 -0.00055 -0.00562 0.00415
F25 0.00060 -0.00037 -0.00124
F26 0.00647 -0.00164 0.00050
F27 -0.00325 -0.00308 0.00094
F28 0.00014 0.00067 0.00081
F29 0.00200 0.00237 0.00054
F30 0.00665 -0.00116 -0.01240
F31 -0.00111 0.00220 -0.00770
F32 0.00093 -0.01010 0.00085
F33 0.00179 -0.00050 -0.00123
F34 0.00227 -0.00386 -0.01447
F35 0.00926 -0.00111 -0.00104
F36 0.00875 -0.00402 0.00447
F37 -0.00109 -0.00046 -0.00036
F38 0.00010 -0.00043 0.00173
Ge1 0.00858 0.00681 -0.00329
Ge2 0.00046 -0.00313 -0.00347
Ge3 -0.00653 -0.00014 -0.00959
Ge4 0.00587 0.00620 0.00090
Ge5 -0.00221 -0.00165 0.01062
Ge6 -0.00070 -0.00013 -0.00217
La1 0.00344 0.00383 -0.00170
La2 0.00538 -0.02011 0.00491
Yb1 -0.00001 0.00225 0.00617
Yb2 -0.00015 0.00367 0.00528
Yb3 0.00359 0.00090 -0.00263
Yb4 0.02034 -0.04084 -0.00522

F15 moved by 0.00455 -0.00043 0.01429
F1 0.00100 -0.00009 -0.00099
F2 0.00335 0.00085 0.00499
F3 -0.00333 -0.00344 -0.00382
F4 -0.00403 -0.00147 0.00588
F5 0.00854 0.00969 0.00021
F6 0.00014 -0.00111 0.00461
F7 -0.00784 -0.00102 -0.00242
F8 -0.00041 -0.00036 0.00147
F9 0.00430 -0.00170 0.01287
F10 -0.00122 0.00137 0.00088
F11 -0.00325 -0.00038 0.00525
F12 -0.00036 0.00066 -0.00560
F13 -0.00331 -0.00201 0.00185
F14 -0.00054 0.00031 0.00266
F15 -0.02384 0.00263 -0.10351
F16 0.00194 0.00313 -0.00204
F17 -0.00037 0.00091 0.00126
F18 0.00036 0.00676 0.00301
F19 0.00744 -0.00097 -0.00293
F20 0.00020 -0.00424 -0.00025
F21 -0.00587 0.01053 0.03181
F22 -0.00088 -0.01231 -0.00252
F23 0.00153 0.00087 -0.00145
F24 0.00041 0.00368 0.00204
F25 -0.00061 -0.00007 -0.00018
F26 -0.00226 -0.00024 -0.00156
F27 -0.00281 -0.00117 0.00220
F28 -0.00006 0.00085 0.00333
F29 0.00089 0.00029 0.00199
F30 -0.00071 0.00620 -0.00897
F31 0.00006 0.00170 -0.00542
F32 0.00125 -0.00972 0.00137
F33 0.00162 0.00007 -0.00054
F34 0.00106 -0.00186 -0.00220
F35 0.00966 -0.00047 -0.00222
F36 0.01274 -0.01269 0.00395
F37 -0.00122 0.00160 0.00091
F38 -0.00083 -0.00017 0.00480
Ge1 -0.00158 -0.00189 0.00602
Ge2 -0.00095 -0.00114 -0.00556
Ge3 -0.00924 0.00302 -0.01299
Ge4 -0.00165 0.00084 0.00338
Ge5 0.00439 -0.00557 -0.00047
Ge6 -0.00046 -0.00090 -0.00515
La1 0.00518 0.00592 -0.00215
La2 0.02643 -0.02460 0.03837
Yb1 0.00030 0.00101 -0.00615
Yb2 -0.00310 -0.00048 -0.00074
Yb3 0.00399 0.00040 -0.00578
Yb4 -0.01612 0.02677 0.04051

F15 moved by -0.00455 0.00043 -0.01429
F1 -0.00297 -0.00453 0.00604
F2 -0.00274 -0.00338 -0.00403
F3 0.00089 -0.00401 0.00146
F4 0.00200 0.00272 -0.00389
F5 -0.00855 -0.00095 0.00332
F6 0.00293 -0.00186 -0.00190
F7 0.00234 0.00272 0.00237
F8 -0.00025 0.00111 -0.00089
F9 0.00194 -0.00139 0.00690
F10 -0.00289 0.00124 -0.00209
F11 -0.00229 0.00058 0.00064
F12 -0.00019 0.00087 -0.00546
F13 0.00370 -0.00538 -0.00594
F14 -0.00233 0.00040 -0.00237
F15 0.02549 -0.00441 0.10441
F16 0.00128 -0.00458 -0.00063
F17 0.00125 -0.00226 -0.00197
F18 -0.00131 0.00517 -0.00031
F19 0.00310 -0.00024 -0.00453
F20 0.00217 -0.00464 0.00791
F21 0.00229 -0.00752 -0.03256
F22 -0.00054 -0.00081 -0.00018
F23 0.00192 0.00175 -0.00174
F24 0.00006 0.00380 0.00513
F25 -0.00043 -0.00090 -0.00049
F26 -0.00246 0.00003 0.00130
F27 -0.00277 -0.00197 0.00060
F28 0.00030 0.00146 -0.00243
F29 0.00258 0.00140 -0.00074
F30 0.00356 0.00111 0.00060
F31 -0.00106 0.00179 -0.00690
F32 0.00104 -0.00570 -0.00142
F33 0.00172 0.00014 -0.00176
F34 0.00208 -0.00289 0.00062
F35 -0.00094 0.00127 0.00132
F36 -0.01694 0.01425 -0.02010
F37 -0.00056 0.00171 0.00040
F38 0.00079 -0.00108 -0.00084
Ge1 0.00120 0.00138 -0.00855
Ge2 0.00145 -0.00003 0.00292
Ge3 0.00086 -0.00199 0.01020
Ge4 0.00089 0.00429 -0.00679
Ge5 -0.00350 0.00577 0.00553
Ge6 0.00043 -0.00176 0.00149
La1 -0.00183 -0.00298 0.00629
La2 -0.02613 0.02400 -0.03821
Yb1 -0.00438 0.00733 0.01091
Yb2 0.00057 0.00337 0.00668
Yb3 -0.00017 -0.00116 0.00443
Yb4 0.01639 -0.02324 -0.03469

F16 moved by 0.01500 -0.00001 -0.00002
F1 -0.00079 -0.00298 0.00498
F2 0.00029 -0.00246 0.00070
F3 0.00214 0.00399 -0.00138
F4 -0.00297 0.00155 0.00183
F5 0.00945 -0.02094 -0.00381
F6 0.00313 -0.00181 -0.00101
F7 -0.00734 -0.00060 -0.00016
F8 -0.00084 -0.00121 0.00085
F9 0.00285 -0.00145 0.00904
F10 -0.00512 0.00173 -0.00094
F11 -0.00438 0.00004 0.00409
F12 -0.00008 -0.00007 -0.00792
F13 -0.00025 -0.00436 -0.00231
F14 -0.00187 0.00034 0.00004
F15 -0.00459 0.01041 0.00392
F16 -0.25959 0.00613 0.01898
F17 -0.00042 -0.00057 -0.00020
F18 -0.00013 0.00614 0.00197
F19 0.00856 -0.00130 -0.00470
F20 0.01723 0.00018 -0.03519
F21 -0.00424 0.01624 -0.01074
F22 0.02033 0.01792 0.00223
F23 -0.00042 0.00210 -0.00018
F24 0.01430 -0.01397 0.00777
F25 0.00047 -0.00063 -0.00040
F26 0.01816 -0.00459 -0.00146
F27 -0.00430 -0.00241 -0.00021
F28 -0.00024 0.00127 0.00143
F29 0.00253 0.00176 -0.00046
F30 0.00106 0.00452 -0.00469
F31 0.02082 -0.01076 0.01888
F32 0.00146 -0.00816 0.00054
F33 0.00372 -0.00008 -0.00150
F34 0.00628 -0.00179 -0.00984
F35 0.01030 -0.00144 -0.00073
F36 0.00055 0.00065 -0.00123
F37 -0.00063 0.00262 0.00002
F38 0.00030 -0.00064 0.00143
Ge1 -0.00367 0.00881 -0.00138
Ge2 0.00165 0.00432 -0.00517
Ge3 -0.00769 0.00083 -0.00582
Ge4 0.13969 -0.00801 -0.00582
Ge5 0.00059 -0.00072 0.00376
Ge6 -0.00247 -0.00119 -0.00317
La1 0.00710 0.00246 0.00945
La2 0.01278 -0.00661 -0.00073
Yb1 0.00012 0.00261 0.01245
Yb2 -0.00095 0.00126 0.00038
Yb3 0.00310 0.00021 0.00210
Yb4 0.00400 0.00068 0.00435

F16 moved by -0.01500 0.00001 0.00002
F1 -0.00115 -0.00161 -0.00002
F2 0.00029 -0.00008 0.00024
F3 -0.00476 -0.01181 -0.00090
F4 0.00096 -0.00029 0.00012
F5 -0.00954 0.02920 0.00727
F6 -0.00005 -0.00116 0.00373
F7 0.00199 0.00217 0.00015
F8 0.00018 0.00197 -0.00027
F9 0.00340 -0.00164 0.01073
F10 0.00100 0.00087 -0.00027
F11 -0.00114 0.00016 0.00180
F12 -0.00044 0.00157 -0.00307
F13 0.00056 -0.00301 -0.00171
F14 -0.00102 0.00037 0.00024
F15 0.00738 -0.01319 -0.00130
F16 0.24651 -0.00443 -0.01960
F17 0.00129 -0.00076 -0.00049
F18 -0.00081 0.00577 0.00073
F19 0.00198 0.00009 -0.00276
F20 -0.01476 -0.00892 0.04205
F21 0.00108 -0.01353 0.00883
F22 -0.02128 -0.03024 -0.00478
F23 0.00389 0.00052 -0.00299
F24 -0.01424 0.02208 -0.00080
F25 -0.00152 -0.00033 -0.00028
F26 -0.02324 0.00447 0.00120
F27 -0.00125 -0.00074 0.00296
F28 0.00049 0.00104 -0.00052
F29 0.00097 -0.00008 0.00171
F30 0.00179 0.00279 -0.00368
F31 -0.02151 0.01396 -0.03052
F32 0.00084 -0.00727 -0.00060
F33 -0.00037 0.00029 -0.00078
F34 -0.00318 -0.00297 0.00867
F35 -0.00175 0.00227 -0.00015
F36 -0.00439 0.00050 -0.01491
F37 -0.00115 0.00070 0.00129
F38 -0.00034 -0.00062 0.00254
Ge1 0.00320 -0.00926 -0.00114
Ge2 -0.00111 -0.00546 0.00252
Ge3 -0.00070 0.00021 0.00309
Ge4 -0.12109 0.01098 0.00103
Ge5 0.00036 0.00087 0.00130
Ge6 0.00247 -0.00148 -0.00051
La1 -0.00370 0.00052 -0.00537
La2 -0.01405 0.00791 -0.00044
Yb1 -0.00439 0.00580 -0.00774
Yb2 -0.00162 0.00163 0.00558
Yb3 0.00065 -0.00093 -0.00346
Yb4 -0.00668 0.00111 0.00132

F16 moved by 0.00270 0.01475 0.00000
F1 -0.00116 -0.00164 0.00222
F2 0.00010 -0.00103 0.00014
F3 -0.00027 0.00046 -0.00108
F4 -0.00110 0.00231 0.00119
F5 -0.01290 0.01373 0.00564
F6 0.00222 -0.00175 0.00030
F7 -0.00457 0.00840 -0.00064
F8 -0.00031 0.00087 0.00033
F9 0.00300 -0.00168 0.00954
F10 -0.00302 0.00149 -0.00115
F11 -0.00328 -0.00010 0.00323
F12 -0.00070 0.00142 -0.00533
F13 0.00002 -0.00370 -0.00164
F14 -0.00145 0.00047 0.00024
F15 0.00358 0.01030 0.00489
F16 -0.03778 -0.08157 0.00906
F17 0.00039 -0.00038 -0.00029
F18 -0.00033 0.00623 0.00155
F19 0.00640 -0.00104 -0.00399
F20 0.00916 -0.00925 -0.01139
F21 0.00577 0.01871 -0.01513
F22 0.01979 0.00849 0.00150
F23 0.00119 0.00152 -0.00226
F24 -0.00466 0.00310 0.00250
F25 -0.00050 -0.00032 -0.00033
F26 0.00377 -0.00348 -0.00032
F27 -0.00365 -0.00252 0.00259
F28 0.00006 0.00121 0.00072
F29 0.00221 0.00191 -0.00012
F30 0.00141 0.00459 -0.00424
F31 -0.00250 -0.00392 -0.00588
F32 0.00111 -0.00822 0.00006
F33 0.00202 0.00006 -0.00110
F34 0.00261 -0.00372 -0.00365
F35 0.00481 0.00163 -0.00063
F36 -0.00107 0.00014 -0.00549
F37 -0.00078 0.00207 0.00047
F38 -0.00002 -0.00043 0.00197
Ge1 0.00316 -0.00549 -0.00103
Ge2 0.00086 -0.00038 -0.00121
Ge3 -0.00528 0.00121 -0.00297
Ge4 -0.00233 0.03230 0.00095
Ge5 0.00051 -0.00131 0.00251
Ge6 -0.00070 -0.00172 -0.00262
La1 0.00284 0.00354 0.00502
La2 0.00085 -0.01594 0.00136
Yb1 -0.00191 0.00685 0.00739
Yb2 -0.00089 0.00056 0.00312
Yb3 0.00243 -0.00222 -0.00180
Yb4 0.01090 0.01824 0.00576

F16 moved by -0.00270 -0.01475 0.00000
F1 -0.00080 -0.00296 0.00275
F2 0.00049 -0.00150 0.00080
F3 -0.00232 -0.00804 -0.00121
F4 -0.00090 -0.00104 0.00078
F5 0.01309 -0.00512 -0.00215
F6 0.00085 -0.00122 0.00243
F7 -0.00092 -0.00647 0.00060
F8 -0.00034 -0.00009 0.00025
F9 0.00326 -0.00141 0.01024
F10 -0.00107 0.00111 -0.00006
F11 -0.00225 0.00030 0.00266
F12 0.00015 0.00010 -0.00568
F13 0.00029 -0.00367 -0.00239
F14 -0.00143 0.00024 0.00005
F15 -0.00112 -0.01339 -0.00243
F16 0.04309 0.08072 -0.01186
F17 0.00047 -0.00095 -0.00040
F18 -0.00060 0.00570 0.00116
F19 0.00414 -0.00017 -0.00347
F20 -0.00689 0.00022 0.01913
F21 -0.00950 -0.01657 0.01376
F22 -0.02064 -0.02122 -0.00409
F23 0.00228 0.00110 -0.00094
F24 0.00510 0.00447 0.00463
F25 -0.00055 -0.00064 -0.00035
F26 -0.00872 0.00332 0.00006
F27 -0.00193 -0.00063 0.00021
F28 0.00019 0.00110 0.00018
F29 0.00126 -0.00023 0.00138
F30 0.00145 0.00271 -0.00416
F31 0.00132 0.00750 -0.00658
F32 0.00119 -0.00722 -0.00011
F33 0.00131 0.00015 -0.00119
F34 0.00053 -0.00101 0.00229
F35 0.00380 -0.00082 -0.00026
F36 -0.00276 0.00101 -0.01056
F37 -0.00100 0.00124 0.00084
F38 -0.00002 -0.00082 0.00200
Ge1 -0.00339 0.00507 -0.00147
Ge2 -0.00036 -0.00082 -0.00141
Ge3 -0.00312 -0.00016 0.00018
Ge4 0.00074 -0.02705 -0.00435
Ge5 0.00043 0.00147 0.00257
Ge6 0.00070 -0.00095 -0.00106
La1 0.00051 -0.00057 -0.00093
La2 -0.00229 0.01728 -0.00252
Yb1 -0.00225 0.00150 -0.00270
Yb2 -0.00165 0.00232 0.00285
Yb3 0.00137 0.00146 0.00039
Yb4 -0.01118 -0.01537 0.00012

F16 moved by 0.00455 -0.00043 0.01429
F1 -0.00081 -0.00261 0.00289
F2 0.00011 -0.00234 -0.00018
F3 -0.00011 -0.00091 -0.00194
F4 -0.00120 0.00120 0.00072
F5 -0.00141 0.00305 -0.00377
F6 0.00092 -0.00117 0.00343
F7 -0.00411 -0.00025 -0.00133
F8 -0.00071 -0.00099 0.00107
F9 0.00352 -0.00165 0.01166
F10 -0.00278 0.00114 -0.00012
F11 -0.00273 0.00032 0.00418
F12 -0.00061 0.00086 -0.00777
F13 -0.00001 -0.00293 -0.00152
F14 -0.00100 0.00045 0.00160
F15 0.00118 0.00877 0.00095
F16 -0.05715 0.01007 -0.05835
F17 0.00031 -0.00071 0.00021
F18 -0.00040 0.00630 0.00211
F19 0.00503 -0.00037 -0.00286
F20 -0.01801 -0.00746 0.01567
F21 -0.00856 -0.00775 -0.00039
F22 0.00905 0.00377 -0.00449
F23 0.00198 0.00019 0.00045
F24 0.00760 -0.00457 0.00309
F25 -0.00041 -0.00051 -0.00001
F26 0.00390 -0.00144 -0.00263
F27 -0.00430 -0.00039 0.00461
F28 0.00003 0.00072 0.00282
F29 0.00159 0.00074 0.00078
F30 0.00119 0.00362 -0.00459
F31 0.02470 -0.00935 0.01111
F32 0.00125 -0.00797 0.00075
F33 0.00218 0.00014 -0.00084
F34 0.00125 -0.00271 -0.00412
F35 0.00650 -0.00024 -0.00114
F36 -0.00052 0.00081 -0.00533
F37 -0.00110 0.00109 0.00120
F38 -0.00023 -0.00064 0.00335
Ge1 -0.00107 0.00344 0.00252
Ge2 0.00030 0.00372 -0.00446
Ge3 -0.00498 0.00042 -0.00642
Ge4 0.02781 0.00115 0.02858
Ge5 0.00082 0.00000 0.00051
Ge6 -0.00106 -0.00130 -0.00423
La1 0.00254 0.00077 -0.00541
La2 0.00283 -0.00248 0.00610
Yb1 0.00173 0.00532 -0.00063
Yb2 -0.00200 0.00229 -0.00052
Yb3 0.00315 -0.00242 -0.00215
Yb4 0.00376 0.00278 0.01490

F16 moved by -0.00455 0.00043 -0.01429
F1 -0.00114 -0.00198 0.00211
F2 0.00047 -0.00022 0.00110
F3 -0.00247 -0.00670 -0.00035
F4 -0.00079 0.00009 0.00122
F5 0.00116 0.00581 0.00740
F6 0.00216 -0.00179 -0.00071
F7 -0.00131 0.00190 0.00134
F8 0.00004 0.00174 -0.00048
F9 0.00273 -0.00145 0.00811
F10 -0.00134 0.00147 -0.00109
F11 -0.00279 -0.00012 0.00172
F12 0.00007 0.00066 -0.00325
F13 0.00032 -0.00445 -0.00251
F14 -0.00188 0.00026 -0.00131
F15 0.00140 -0.01169 0.00170
F16 0.05989 -0.01139 0.05567
F17 0.00056 -0.00062 -0.00089
F18 -0.00054 0.00563 0.00060
F19 0.00550 -0.00084 -0.00460
F20 0.02074 -0.00135 -0.00802
F21 0.00510 0.01040 -0.00161
F22 -0.01044 -0.01673 0.00172
F23 0.00149 0.00245 -0.00368
F24 -0.00728 0.01229 0.00410
F25 -0.00065 -0.00045 -0.00066
F26 -0.00879 0.00127 0.00236
F27 -0.00130 -0.00273 -0.00173
F28 0.00021 0.00159 -0.00192
F29 0.00190 0.00095 0.00046
F30 0.00167 0.00369 -0.00377
F31 -0.02492 0.01250 -0.02293
F32 0.00104 -0.00747 -0.00080
F33 0.00116 0.00007 -0.00144
F34 0.00191 -0.00203 0.00273
F35 0.00208 0.00106 0.00026
F36 -0.00333 0.00033 -0.01072
F37 -0.00067 0.00223 0.00012
F38 0.00018 -0.00062 0.00063
Ge1 0.00076 -0.00392 -0.00504
Ge2 0.00023 -0.00484 0.00182
Ge3 -0.00341 0.00063 0.00363
Ge4 -0.02845 0.00395 -0.03247
Ge5 0.00011 0.00016 0.00454
Ge6 0.00104 -0.00137 0.00057
La1 0.00078 0.00221 0.00955
La2 -0.00421 0.00384 -0.00725
Yb1 -0.00587 0.00310 0.00535
Yb2 -0.00056 0.00056 0.00647
Yb3 0.00065 0.00162 0.00078
Yb4 -0.00325 0.00033 -0.00874

F17 moved by 0.01500 -0.00001 -0.00002
F1 0.00270 -0.00188 -0.00678
F2 0.00094 -0.00126 0.00193
F3 -0.00137 -0.00438 -0.00207
F4 -0.00040 0.00043 0.00159
F5 0.00021 0.00512 0.00272
F6 0.00162 -0.00120 -0.00003
F7 -0.00501 0.00071 -0.00084
F8 -0.00244 -0.00052 0.00658
F9 0.00495 -0.00264 0.01208
F10 -0.00197 0.00082 -0.00004
F11 -0.00647 -0.00054 0.00322
F12 -0.00041 0.00071 -0.00603
F13 0.02084 0.02961 0.00548
F14 0.00625 -0.00090 0.00842
F15 -0.00096 -0.00040 0.00119
F16 0.00081 -0.00061 -0.00117
F17 -0.28493 0.00011 -0.03282
F18 0.01211 -0.01193 0.00202
F19 0.01085 -0.00211 -0.00459
F20 0.00090 -0.00476 0.00478
F21 -0.00208 0.00189 -0.00088
F22 -0.00066 -0.00720 -0.00057
F23 -0.00341 0.01723 -0.00575
F24 0.00048 0.00436 0.00261
F25 0.01883 -0.00382 -0.00057
F26 -0.00140 -0.00028 -0.00011
F27 -0.00234 -0.00215 0.00157
F28 -0.00185 0.00920 0.00894
F29 0.00249 0.00212 -0.00116
F30 0.01436 -0.00108 0.02613
F31 -0.00033 0.00158 -0.00528
F32 0.00513 0.00038 -0.00018
F33 -0.00175 -0.00056 -0.00256
F34 0.00143 -0.00222 -0.00093
F35 0.00745 0.00019 -0.00067
F36 -0.00212 0.00012 -0.01022
F37 0.01204 -0.02771 -0.00173
F38 0.02573 -0.00047 -0.02300
Ge1 -0.00156 -0.00119 0.00630
Ge2 0.00184 0.00140 -0.00339
Ge3 -0.00831 0.00886 -0.00079
Ge4 -0.00075 0.00259 -0.00417
Ge5 0.16502 -0.00720 0.02049
Ge6 0.00379 -0.00244 -0.00669
La1 0.01465 -0.00692 0.00209
La2 0.00125 -0.00100 -0.00843
Yb1 -0.00441 0.00355 0.00238
Yb2 0.00184 0.00168 0.00112
Yb3 -0.00493 0.00368 0.00485
Yb4 0.00134 0.00106 0.00498

F17 moved by -0.01500 0.00001 0.00002
F1 -0.00472 -0.00270 0.01198
F2 -0.00034 -0.00128 -0.00098
F3 -0.00119 -0.00317 -0.00021
F4 -0.00159 0.00086 0.00034
F5 -0.00033 0.00354 0.00087
F6 0.00144 -0.00177 0.00275
F7 -0.00040 0.00096 0.00083
F8 0.00186 0.00129 -0.00589
F9 0.00129 -0.00045 0.00764
F10 -0.00212 0.00178 -0.00118
F11 0.00102 0.00070 0.00267
F12 -0.00013 0.00081 -0.00501
F13 -0.02026 -0.03625 -0.00929
F14 -0.00926 0.00167 -0.00833
F15 0.00354 -0.00239 0.00139
F16 0.00252 -0.00084 -0.00146
F17 0.26774 0.00064 0.02907
F18 -0.01338 0.02439 0.00067
F19 -0.00036 0.00091 -0.00285
F20 0.00147 -0.00411 0.00284
F21 -0.00133 0.00081 -0.00106
F22 -0.00074 -0.00579 -0.00211
F23 0.00713 -0.01465 0.00263
F24 -0.00001 0.00321 0.00455
F25 -0.02018 0.00291 -0.00009
F26 -0.00343 0.00010 -0.00015
F27 -0.00325 -0.00100 0.00123
F28 0.00221 -0.00689 -0.00806
F29 0.00099 -0.00042 0.00240
F30 -0.01154 0.00827 -0.03404
F31 -0.00066 0.00189 -0.00700
F32 -0.00290 -0.01614 0.00014
F33 0.00507 0.00078 0.00029
F34 0.00171 -0.00252 -0.00046
F35 0.00112 0.00062 -0.00020
F36 -0.00167 0.00101 -0.00575
F37 -0.01371 0.03048 0.00298
F38 -0.02530 -0.00069 0.02631
Ge1 0.00124 0.00076 -0.00892
Ge2 -0.00135 -0.00252 0.00071
Ge3 -0.00022 -0.00780 -0.00203
Ge4 -0.00007 0.00247 0.00072
Ge5 -0.14280 0.00604 -0.01242
Ge6 -0.00386 -0.00029 0.00299
La1 -0.01124 0.00985 0.00209
La2 -0.00257 0.00236 0.00734
Yb1 0.00028 0.00485 0.00234
Yb2 -0.00796 0.00006 0.00482
Yb3 0.00880 -0.00445 -0.00617
Yb4 -0.00062 0.00211 0.00111

F17 moved by 0.00270 0.01475 0.00000
F1 0.00008 -0.00313 0.00007
F2 0.00023 -0.00175 0.00033
F3 -0.00145 -0.00427 -0.00131
F4 -0.00077 0.00046 0.00118
F5 0.00008 0.00480 0.00230
F6 0.00147 -0.00050 0.00138
F7 -0.00322 0.00054 -0.00030
F8 -0.00115 -0.00260 -0.00017
F9 0.00305 -0.00091 0.00983
F10 -0.00229 0.00123 -0.00058
F11 -0.00382 0.00268 0.00304
F12 -0.00033 0.00063 -0.00559
F13 0.02602 0.02149 0.00557
F14 0.00137 -0.00092 0.00323
F15 0.00079 -0.00100 0.00298
F16 0.00161 -0.00044 -0.00135
F17 -0.04904 -0.07428 -0.00297
F18 -0.00574 0.00653 0.00077
F19 0.00601 0.00066 -0.00397
F20 0.00093 -0.00381 0.00336
F21 -0.00176 0.00148 -0.00072
F22 -0.00066 -0.00655 -0.00123
F23 0.00585 0.01723 -0.00722
F24 0.00038 0.00407 0.00314
F25 0.00526 -0.00334 -0.00049
F26 -0.00240 0.00007 -0.00013
F27 -0.00269 -0.00150 0.00153
F28 0.00326 0.00986 0.01085
F29 0.00203 0.00104 0.00013
F30 -0.00008 -0.00205 -0.00342
F31 -0.00049 0.00196 -0.00611
F32 0.00193 -0.00389 0.00005
F33 0.00049 -0.00035 -0.00109
F34 0.00146 -0.00214 -0.00056
F35 0.00492 0.00023 -0.00062
F36 -0.00198 0.00141 -0.00795
F37 -0.01568 0.01183 0.00165
F38 0.00916 -0.00520 -0.00663
Ge1 -0.00044 0.00039 0.00075
Ge2 0.00098 0.00002 -0.00028
Ge3 -0.00286 -0.00479 -0.00158
Ge4 -0.00044 0.00134 -0.00180
Ge5 0.00928 0.02783 0.00280
Ge6 0.00113 0.00060 -0.00597
La1 0.00373 -0.01688 0.00247
La2 -0.00076 0.00198 -0.00233
Yb1 -0.00224 0.00320 0.00240
Yb2 0.00766 0.01486 0.00162
Yb3 0.00008 0.00175 0.00053
Yb4 0.00103 0.00014 0.00238

F17 moved by -0.00270 -0.01475 0.00000
F1 -0.00203 -0.00145 0.00497
F2 0.00035 -0.00080 0.00059
F3 -0.00113 -0.00331 -0.00098
F4 -0.00124 0.00082 0.00077
F5 -0.00019 0.00385 0.00130
F6 0.00162 -0.00247 0.00131
F7 -0.00221 0.00113 0.00029
F8 0.00051 0.00337 0.00083
F9 0.00320 -0.00218 0.00993
F10 -0.00183 0.00138 -0.00063
F11 -0.00174 -0.00244 0.00285
F12 -0.00021 0.00089 -0.00544
F13 -0.02490 -0.02832 -0.00932
F14 -0.00429 0.00164 -0.00297
F15 0.00178 -0.00178 -0.00033
F16 0.00172 -0.00101 -0.00127
F17 0.05109 0.07334 0.00227
F18 0.00476 0.00538 0.00193
F19 0.00455 -0.00187 -0.00349
F20 0.00146 -0.00506 0.00428
F21 -0.00166 0.00123 -0.00121
F22 -0.00073 -0.00643 -0.00146
F23 -0.00263 -0.01511 0.00429
F24 0.00009 0.00352 0.00402
F25 -0.00643 0.00239 -0.00018
F26 -0.00243 -0.00025 -0.00014
F27 -0.00289 -0.00163 0.00128
F28 -0.00315 -0.00780 -0.01025
F29 0.00145 0.00063 0.00113
F30 0.00276 0.00939 -0.00522
F31 -0.00050 0.00152 -0.00618
F32 0.00034 -0.01156 -0.00009
F33 0.00287 0.00057 -0.00119
F34 0.00168 -0.00261 -0.00084
F35 0.00367 0.00058 -0.00027
F36 -0.00185 -0.00027 -0.00805
F37 0.01425 -0.00853 -0.00036
F38 -0.00931 0.00387 0.01065
Ge1 0.00014 -0.00084 -0.00327
Ge2 -0.00046 -0.00116 -0.00235
Ge3 -0.00551 0.00586 -0.00123
Ge4 -0.00040 0.00372 -0.00165
Ge5 -0.00909 -0.02772 0.00214
Ge6 -0.00118 -0.00331 0.00233
La1 -0.00046 0.01983 0.00171
La2 -0.00058 -0.00057 0.00124
Yb1 -0.00190 0.00520 0.00235
Yb2 -0.01088 -0.01205 0.00429
Yb3 0.00375 -0.00254 -0.00193
Yb4 -0.00026 0.00298 0.00360

F17 moved by 0.00455 -0.00043 0.01429
F1 -0.00143 -0.00268 0.00033
F2 0.00134 -0.00086 0.00343
F3 -0.00142 -0.00367 -0.00082
F4 -0.00162 -0.00003 0.00321
F5 0.00032 0.00522 0.00267
F6 0.00150 -0.00144 -0.00012
F7 -0.00417 0.00075 0.00060
F8 0.00098 -0.00072 0.01470
F9 0.00366 -0.00193 0.00996
F10 -0.00105 0.00073 -0.00010
F11 -0.00388 -0.00054 0.00205
F12 -0.00019 0.00056 -0.00374
F13 0.01230 0.01329 -0.00390
F14 0.00085 0.00022 0.00169
F15 0.00005 0.00046 0.00307
F16 0.00154 -0.00067 -0.00076
F17 -0.11449 0.00433 -0.07270
F18 0.00459 -0.00088 -0.00053
F19 0.00756 -0.00110 -0.00454
F20 0.00111 -0.00499 0.00411
F21 -0.00204 0.00196 0.00055
F22 -0.00061 -0.00741 -0.00028
F23 -0.00300 -0.00087 -0.00381
F24 0.00023 0.00357 0.00367
F25 0.00719 -0.00162 -0.00251
F26 -0.00210 -0.00018 0.00021
F27 -0.00273 -0.00127 0.00181
F28 0.00222 0.01030 0.00608
F29 0.00159 0.00056 0.00094
F30 0.02545 -0.00236 0.02615
F31 -0.00018 0.00119 -0.00414
F32 0.00240 -0.00486 -0.00064
F33 -0.00011 0.00041 -0.00099
F34 0.00137 -0.00214 0.00061
F35 0.00601 0.00028 0.00043
F36 -0.00235 0.00050 -0.00968
F37 0.00164 -0.00538 -0.00553
F38 -0.00840 -0.00127 0.00146
Ge1 0.00008 -0.00012 -0.00261
Ge2 0.00019 0.00305 -0.00560
Ge3 -0.00575 0.00379 0.00196
Ge4 -0.00093 0.00296 -0.00517
Ge5 0.06778 -0.00429 0.03844
Ge6 0.00067 -0.00479 -0.00714
La1 0.00539 -0.00174 0.00753
La2 -0.00060 -0.00096 -0.01158
Yb1 -0.00271 0.00430 0.00100
Yb2 -0.00187 0.00026 0.01213
Yb3 0.00199 -0.00025 -0.00320
Yb4 0.00165 0.00032 0.00127

F17 moved by -0.00455 0.00043 -0.01429
F1 -0.00052 -0.00190 0.00464
F2 -0.00074 -0.00168 -0.00252
F3 -0.00116 -0.00390 -0.00147
F4 -0.00040 0.00130 -0.00124
F5 -0.00042 0.00345 0.00092
F6 0.00158 -0.00153 0.00285
F7 -0.00128 0.00092 -0.00062
F8 -0.00172 0.00151 -0.01473
F9 0.00259 -0.00116 0.00981
F10 -0.00308 0.00189 -0.00111
F11 -0.00164 0.00074 0.00386
F12 -0.00035 0.00096 -0.00728
F13 -0.01193 -0.02052 -0.00025
F14 -0.00376 0.00049 -0.00138
F15 0.00250 -0.00320 -0.00044
F16 0.00179 -0.00078 -0.00187
F17 0.11200 -0.00548 0.07245
F18 -0.00556 0.01286 0.00330
F19 0.00298 -0.00010 -0.00293
F20 0.00126 -0.00388 0.00349
F21 -0.00138 0.00076 -0.00247
F22 -0.00079 -0.00559 -0.00240
F23 0.00648 0.00355 0.00057
F24 0.00024 0.00401 0.00348
F25 -0.00829 0.00066 0.00181
F26 -0.00272 -0.00001 -0.00048
F27 -0.00286 -0.00187 0.00100
F28 -0.00203 -0.00820 -0.00524
F29 0.00189 0.00111 0.00033
F30 -0.02167 0.00937 -0.03349
F31 -0.00081 0.00229 -0.00815
F32 -0.00012 -0.01061 0.00059
F33 0.00348 -0.00020 -0.00129
F34 0.00178 -0.00261 -0.00200
F35 0.00262 0.00052 -0.00132
F36 -0.00147 0.00065 -0.00634
F37 -0.00355 0.00885 0.00678
F38 0.00830 0.00003 0.00265
Ge1 -0.00039 -0.00032 0.00012
Ge2 0.00032 -0.00427 0.00298
Ge3 -0.00267 -0.00275 -0.00478
Ge4 0.00011 0.00211 0.00175
Ge5 -0.06404 0.00434 -0.03405
Ge6 -0.00071 0.00218 0.00348
La1 -0.00204 0.00468 -0.00339
La2 -0.00070 0.00231 0.01036
Yb1 -0.00142 0.00410 0.00371
Yb2 -0.00067 0.00268 -0.00620
Yb3 0.00184 -0.00055 0.00176
Yb4 -0.00089 0.00280 0.00476

F18 moved by 0.01500 -0.00001 -0.00002
F1 -0.00208 -0.00192 0.00190
F2 -0.00006 -0.00166 -0.00024
F3 -0.00145 -0.00398 -0.00116
F4 -0.00127 0.00056 0.00130
F5 0.00016 0.00437 0.00148
F6 0.00259 -0.00186 0.00140
F7 -0.00287 0.00082 0.00000
F8 -0.00010 -0.00034 -0.00084
F9 0.00030 -0.00825 0.01465
F10 -0.00324 0.00156 -0.00040
F11 0.01784 0.02444 -0.00176
F12 -0.00018 0.00076 -0.00533
F13 0.00211 -0.00365 -0.00186
F14 -0.00185 0.00260 0.00144
F15 0.00164 -0.00154 0.00207
F16 0.00200 -0.00065 -0.00135
F17 0.01335 -0.00847 0.00072
F18 -0.06789 -0.00120 0.00489
F19 0.01928 -0.02182 -0.01094
F20 0.00182 -0.00465 0.00313
F21 -0.00168 0.00136 -0.00054
F22 -0.00071 -0.00656 -0.00149
F23 0.00147 0.00213 -0.00180
F24 0.00021 0.00422 0.00368
F25 0.00737 0.00521 -0.00215
F26 -0.00282 -0.00006 -0.00028
F27 -0.00275 -0.00172 0.00182
F28 -0.00003 0.00157 0.00005
F29 0.00211 0.00085 0.00096
F30 0.00275 0.00350 -0.00401
F31 -0.00060 0.00190 -0.00653
F32 -0.00082 -0.00784 0.00000
F33 0.00228 0.00005 -0.00112
F34 0.00173 -0.00240 -0.00022
F35 0.00425 0.00045 -0.00060
F36 -0.00399 0.00606 -0.00133
F37 0.00077 0.00093 0.00071
F38 0.00150 -0.00053 0.00184
Ge1 0.00022 -0.00046 -0.00095
Ge2 0.00101 -0.00066 0.00068
Ge3 0.02383 0.00665 0.00011
Ge4 -0.00065 0.00258 -0.00044
Ge5 -0.01145 0.00034 0.00172
Ge6 -0.00010 -0.00067 -0.00112
La1 -0.00886 0.00199 -0.00003
La2 -0.00105 0.00101 -0.00070
Yb1 -0.00283 0.00451 -0.00023
Yb2 0.00720 -0.00021 0.00420
Yb3 0.00088 -0.00063 -0.00208
Yb4 0.00064 0.00134 0.00082

F18 moved by -0.01500 0.00001 0.00002
F1 0.00014 -0.00265 0.00308
F2 0.00065 -0.00089 0.00117
F3 -0.00112 -0.00359 -0.00113
F4 -0.00073 0.00072 0.00066
F5 -0.00027 0.00429 0.00212
F6 0.00051 -0.00111 0.00130
F7 -0.00258 0.00085 -0.00001
F8 -0.00056 0.00109 0.00141
F9 0.00606 0.00510 0.00518
F10 -0.00088 0.00106 -0.00080
F11 -0.02295 -0.02356 0.00749
F12 -0.00036 0.00076 -0.00570
F13 -0.00180 -0.00371 -0.00217
F14 -0.00102 -0.00192 -0.00115
F15 0.00090 -0.00120 0.00057
F16 0.00132 -0.00080 -0.00127
F17 -0.01216 0.00687 -0.00137
F18 0.06681 0.01339 -0.00211
F19 -0.00890 0.02111 0.00369
F20 0.00056 -0.00422 0.00451
F21 -0.00173 0.00134 -0.00138
F22 -0.00069 -0.00643 -0.00119
F23 0.00196 0.00049 -0.00141
F24 0.00026 0.00335 0.00346
F25 -0.00858 -0.00636 0.00154
F26 -0.00199 -0.00013 0.00001
F27 -0.00284 -0.00143 0.00100
F28 0.00027 0.00074 0.00086
F29 0.00137 0.00083 0.00028
F30 0.00010 0.00380 -0.00434
F31 -0.00040 0.00158 -0.00576
F32 0.00310 -0.00762 -0.00004
F33 0.00106 0.00016 -0.00117
F34 0.00142 -0.00234 -0.00118
F35 0.00436 0.00036 -0.00028
F36 0.00008 -0.00495 -0.01473
F37 -0.00255 0.00236 0.00060
F38 -0.00154 -0.00072 0.00212
Ge1 -0.00052 0.00002 -0.00155
Ge2 -0.00048 -0.00050 -0.00331
Ge3 -0.03248 -0.00680 -0.00309
Ge4 -0.00019 0.00249 -0.00301
Ge5 0.01239 -0.00018 0.00334
Ge6 0.00009 -0.00199 -0.00255
La1 0.01224 0.00098 0.00418
La2 -0.00028 0.00036 -0.00047
Yb1 -0.00134 0.00387 0.00495
Yb2 -0.00978 0.00346 0.00169
Yb3 0.00292 -0.00012 0.00073
Yb4 0.00014 0.00180 0.00527

F18 moved by 0.00270 0.01475 0.00000
F1 -0.00004 0.00094 -0.01114
F2 -0.00013 -0.00252 -0.00042
F3 -0.00185 -0.00628 -0.00207
F4 -0.00137 0.00032 0.00204
F5 -0.00034 0.00322 0.00199
F6 0.00030 -0.00133 0.00011
F7 -0.00397 0.00099 -0.00112
F8 -0.00181 -0.00041 0.00325
F9 -0.00853 0.01940 -0.01406
F10 -0.00091 -0.00060 -0.00117
F11 0.03583 0.02615 -0.00392
F12 -0.00012 0.00087 -0.00525
F13 0.00037 -0.00995 -0.00234
F14 0.00523 0.00624 0.01052
F15 0.00245 -0.00389 0.00183
F16 0.00191 -0.00049 -0.00102
F17 -0.01508 0.00186 -0.00144
F18 -0.02046 -0.27596 -0.01097
F19 -0.02245 0.01816 0.00468
F20 0.00025 -0.00355 0.00603
F21 -0.00111 0.00020 -0.00129
F22 -0.00066 -0.00528 -0.00095
F23 -0.00741 0.01360 -0.00546
F24 0.00059 0.00757 0.00337
F25 0.01529 0.00428 -0.00270
F26 -0.00348 0.00014 0.00090
F27 -0.00262 0.00186 0.00033
F28 -0.00255 0.00569 0.00365
F29 0.00154 -0.00152 0.00098
F30 0.00192 0.00379 -0.00714
F31 -0.00051 0.00180 -0.00591
F32 0.00748 0.01237 0.00023
F33 0.00100 0.00093 -0.00109
F34 0.00087 -0.00162 -0.00052
F35 0.00553 0.00049 -0.00162
F36 0.00605 0.01358 0.01736
F37 -0.00028 0.00805 0.00126
F38 0.00025 -0.00111 0.00387
Ge1 -0.00048 -0.00241 0.00731
Ge2 0.00030 0.00400 -0.00079
Ge3 0.00411 0.14943 0.01209
Ge4 0.00055 0.00207 -0.00394
Ge5 -0.00117 0.00152 0.00303
Ge6 0.00132 -0.00354 -0.00453
La1 0.00396 -0.00858 -0.00065
La2 -0.00080 0.00298 0.00057
Yb1 0.00184 0.00701 0.01046
Yb2 0.00163 0.00903 0.00684
Yb3 -0.00145 -0.00223 -0.00627
Yb4 -0.00102 0.00269 -0.00490

F18 moved by -0.00270 -0.01475 0.00000
F1 -0.00192 -0.00550 0.01634
F2 0.00072 -0.00001 0.00137
F3 -0.00072 -0.00127 -0.00022
F4 -0.00062 0.00097 -0.00010
F5 0.00024 0.00543 0.00160
F6 0.00281 -0.00166 0.00259
F7 -0.00147 0.00068 0.00112
F8 0.00115 0.00123 -0.00266
F9 0.01449 -0.02218 0.03325
F10 -0.00322 0.00319 0.00000
F11 -0.04036 -0.02550 0.00955
F12 -0.00043 0.00065 -0.00578
F13 -0.00006 0.00260 -0.00169
F14 -0.00827 -0.00560 -0.01050
F15 0.00010 0.00114 0.00078
F16 0.00142 -0.00097 -0.00160
F17 0.01605 -0.00307 0.00076
F18 0.01870 0.27166 0.01119
F19 0.03259 -0.01938 -0.01196
F20 0.00214 -0.00534 0.00162
F21 -0.00230 0.00251 -0.00063
F22 -0.00074 -0.00772 -0.00173
F23 0.01113 -0.01121 0.00241
F24 -0.00012 -0.00001 0.00379
F25 -0.01670 -0.00529 0.00210
F26 -0.00134 -0.00033 -0.00117
F27 -0.00296 -0.00503 0.00247
F28 0.00286 -0.00342 -0.00288
F29 0.00194 0.00323 0.00027
F30 0.00092 0.00352 -0.00121
F31 -0.00048 0.00167 -0.00637
F32 -0.00534 -0.02811 -0.00027
F33 0.00235 -0.00072 -0.00120
F34 0.00227 -0.00313 -0.00086
F35 0.00306 0.00032 0.00074
F36 -0.00976 -0.01238 -0.03294
F37 -0.00150 -0.00474 0.00005
F38 -0.00030 -0.00012 0.00009
Ge1 0.00018 0.00194 -0.00988
Ge2 0.00028 -0.00517 -0.00193
Ge3 -0.01186 -0.12800 -0.01250
Ge4 -0.00140 0.00302 0.00049
Ge5 0.00218 -0.00145 0.00207
Ge6 -0.00136 0.00082 0.00092
La1 -0.00074 0.01174 0.00483
La2 -0.00053 -0.00165 -0.00174
Yb1 -0.00601 0.00146 -0.00576
Yb2 -0.00414 -0.01073 -0.00072
Yb3 0.00529 0.00141 0.00496
Yb4 0.00182 0.00045 0.01089

F18 moved by 0.00455 -0.00043 0.01429
F1 -0.00199 -0.00692 0.00812
F2 0.00064 -0.00054 0.00219
F3 -0.00134 -0.00395 -0.00014
F4 -0.00140 0.00047 0.00250
F5 -0.00013 0.00441 0.00226
F6 0.00290 -0.00196 0.00020
F7 -0.00180 0.00076 0.00082
F8 -0.00119 0.00167 0.00151
F9 0.00747 -0.02033 0.01867
F10 -0.00348 0.00080 0.00164
F11 -0.00401 0.00093 -0.00374
F12 0.00001 0.00063 -0.00373
F13 0.00060 -0.00368 -0.00264
F14 -0.00038 0.00461 0.00113
F15 0.00248 -0.00207 0.00282
F16 0.00236 -0.00063 -0.00077
F17 0.00546 -0.00379 -0.00215
F18 -0.01734 0.00049 -0.04560
F19 0.00068 0.00225 -0.00911
F20 0.00110 -0.00440 0.00359
F21 -0.00129 0.00137 0.00113
F22 -0.00075 -0.00645 -0.00090
F23 0.00179 0.00182 -0.00246
F24 0.00027 0.00398 0.00455
F25 -0.00080 -0.00015 -0.00227
F26 -0.00357 0.00019 0.00066
F27 -0.00261 -0.00225 0.00257
F28 0.00016 0.00125 -0.00094
F29 0.00217 0.00114 0.00124
F30 0.00175 0.00357 -0.00441
F31 -0.00051 0.00129 -0.00461
F32 0.00047 -0.00783 -0.00206
F33 0.00170 0.00016 -0.00109
F34 0.00190 -0.00244 0.00174
F35 0.00330 0.00050 0.00034
F36 0.00351 0.01681 0.00648
F37 -0.00047 0.00121 0.00005
F38 0.00085 -0.00039 0.00044
Ge1 0.00010 0.00052 -0.00702
Ge2 0.00314 -0.00044 -0.00434
Ge3 0.00569 0.01270 0.03062
Ge4 0.00014 0.00228 -0.00387
Ge5 -0.00266 0.00008 0.00540
Ge6 0.00029 -0.00280 -0.00211
La1 0.00027 0.00170 0.00577
La2 -0.00142 0.00116 -0.00395
Yb1 -0.00591 0.00522 -0.00414
Yb2 0.00259 -0.00360 0.01393
Yb3 -0.00002 -0.00048 -0.00338
Yb4 -0.00077 0.00114 -0.00490

F18 moved by -0.00455 0.00043 -0.01429
F1 0.00001 0.00220 -0.00299
F2 -0.00005 -0.00201 -0.00126
F3 -0.00124 -0.00362 -0.00215
F4 -0.00060 0.00081 -0.00054
F5 0.00002 0.00425 0.00133
F6 0.00017 -0.00101 0.00254
F7 -0.00364 0.00091 -0.00082
F8 0.00054 -0.00093 -0.00095
F9 -0.00127 0.01769 0.00099
F10 -0.00062 0.00183 -0.00289
F11 -0.00173 -0.00092 0.00966
F12 -0.00055 0.00089 -0.00730
F13 -0.00029 -0.00368 -0.00140
F14 -0.00252 -0.00398 -0.00086
F15 0.00009 -0.00069 -0.00018
F16 0.00098 -0.00082 -0.00186
F17 -0.00459 0.00245 0.00143
F18 0.01655 0.01181 0.04870
F19 0.01003 -0.00364 0.00156
F20 0.00128 -0.00448 0.00401
F21 -0.00213 0.00134 -0.00306
F22 -0.00065 -0.00654 -0.00178
F23 0.00166 0.00079 -0.00076
F24 0.00020 0.00360 0.00260
F25 -0.00022 -0.00078 0.00160
F26 -0.00126 -0.00038 -0.00093
F27 -0.00297 -0.00090 0.00024
F28 0.00008 0.00105 0.00187
F29 0.00131 0.00055 0.00000
F30 0.00111 0.00373 -0.00399
F31 -0.00048 0.00220 -0.00768
F32 0.00182 -0.00764 0.00201
F33 0.00164 0.00005 -0.00119
F34 0.00125 -0.00230 -0.00313
F35 0.00530 0.00031 -0.00122
F36 -0.00721 -0.01520 -0.02218
F37 -0.00131 0.00210 0.00127
F38 -0.00090 -0.00086 0.00355
Ge1 -0.00040 -0.00096 0.00449
Ge2 -0.00266 -0.00072 0.00169
Ge3 -0.01424 -0.01272 -0.03383
Ge4 -0.00097 0.00277 0.00046
Ge5 0.00360 0.00009 -0.00034
Ge6 -0.00030 0.00015 -0.00158
La1 0.00311 0.00131 -0.00162
La2 0.00008 0.00022 0.00280
Yb1 0.00179 0.00315 0.00888
Yb2 -0.00517 0.00684 -0.00812
Yb3 0.00384 -0.00028 0.00203
Yb4 0.00155 0.00198 0.01089

F19 moved by 0.01500 -0.00001 -0.00002
F1 -0.00094 -0.00303 0.00386
F2 0.00019 -0.00147 -0.00001
F3 -0.00159 -0.00452 -0.00076
F4 -0.00081 0.00057 0.00052
F5 0.00036 0.00572 0.00002
F6 -0.00210 -0.00066 0.01212
F7 -0.00163 0.00059 0.00000
F8 0.00005 -0.00056 -0.00006
F9 0.00174 0.00094 -0.01854
F10 -0.00057 0.00067 -0.00192
F11 0.01345 0.00265 0.00139
F12 -0.00028 0.00079 -0.00523
F13 0.00707 0.00913 -0.00155
F14 -0.00229 0.00052 -0.00144
F15 0.00436 -0.00373 0.00256
F16 0.00495 -0.00018 -0.00258
F17 0.00602 -0.00095 0.00027
F18 0.01362 -0.02486 -0.00905
F19 -0.32679 0.01439 0.08857
F20 0.00714 -0.01044 -0.01535
F21 -0.00098 0.00096 -0.00066
F22 -0.00120 -0.00766 -0.00289
F23 0.01215 -0.00846 -0.00477
F24 0.00052 0.00519 0.00434
F25 -0.00553 0.00108 -0.00006
F26 -0.00634 0.00071 -0.00010
F27 -0.00328 -0.00057 0.00034
F28 0.00310 -0.00191 0.00300
F29 0.00128 0.00097 0.00114
F30 0.00158 0.00377 -0.00582
F31 -0.00060 0.00195 -0.00700
F32 0.01844 0.01681 -0.00554
F33 0.00159 -0.00027 -0.00047
F34 0.00088 -0.00183 0.00048
F35 0.00318 0.00064 -0.00041
F36 0.03549 0.00001 0.01982
F37 -0.00335 -0.00681 0.00135
F38 -0.00080 -0.00021 0.00420
Ge1 -0.00023 -0.00028 -0.00269
Ge2 -0.00200 -0.00032 -0.00034
Ge3 0.20872 0.00186 -0.06680
Ge4 0.00180 0.00046 0.00949
Ge5 0.00078 -0.00388 0.00144
Ge6 -0.00083 0.00003 -0.00309
La1 0.01625 0.00074 0.00577
La2 -0.00239 0.00161 0.00130
Yb1 0.00574 0.00439 0.00385
Yb2 -0.00853 0.00593 0.00064
Yb3 0.00416 -0.00162 -0.00094
Yb4 -0.00155 0.00113 -0.00837

F19 moved by -0.01500 0.00001 0.00002
F1 -0.00103 -0.00154 0.00114
F2 0.00040 -0.00107 0.00094
F3 -0.00099 -0.00304 -0.00154
F4 -0.00120 0.00071 0.00144
F5 -0.00045 0.00293 0.00358
F6 0.00531 -0.00235 -0.00965
F7 -0.00383 0.00108 0.00000
F8 -0.00071 0.00135 0.00064
F9 0.00422 -0.00403 0.03838
F10 -0.00358 0.00195 0.00074
F11 -0.01930 -0.00252 0.00449
F12 -0.00027 0.00073 -0.00580
F13 -0.00692 -0.01691 -0.00249
F14 -0.00062 0.00020 0.00173
F15 -0.00181 0.00097 0.00010
F16 -0.00163 -0.00128 -0.00003
F17 -0.00519 -0.00038 -0.00096
F18 -0.01454 0.03631 0.01157
F19 0.31772 -0.01659 -0.08724
F20 -0.00477 0.00175 0.02345
F21 -0.00243 0.00174 -0.00126
F22 -0.00018 -0.00532 0.00022
F23 -0.00888 0.01133 0.00167
F24 -0.00006 0.00240 0.00281
F25 0.00454 -0.00204 -0.00061
F26 0.00155 -0.00091 -0.00022
F27 -0.00230 -0.00259 0.00249
F28 -0.00291 0.00431 -0.00221
F29 0.00221 0.00072 0.00010
F30 0.00129 0.00352 -0.00254
F31 -0.00038 0.00153 -0.00529
F32 -0.01606 -0.03186 0.00541
F33 0.00176 0.00049 -0.00182
F34 0.00227 -0.00292 -0.00186
F35 0.00543 0.00016 -0.00048
F36 -0.03826 0.00108 -0.03496
F37 0.00170 0.01021 -0.00004
F38 0.00078 -0.00105 -0.00025
Ge1 -0.00004 -0.00020 0.00020
Ge2 0.00257 -0.00085 -0.00229
Ge3 -0.19511 -0.00059 0.05498
Ge4 -0.00276 0.00468 -0.01297
Ge5 0.00005 0.00416 0.00365
Ge6 0.00081 -0.00273 -0.00052
La1 -0.01563 0.00304 -0.00221
La2 0.00104 -0.00024 -0.00248
Yb1 -0.01001 0.00401 0.00079
Yb2 0.00615 -0.00321 0.00533
Yb3 -0.00039 0.00086 -0.00045
Yb4 0.00242 0.00198 0.01433

F19 moved by 0.00270 0.01475 0.00000
F1 -0.00101 -0.00145 0.00213
F2 0.00029 -0.00127 0.00038
F3 -0.00142 -0.00377 -0.00133
F4 -0.00097 0.00073 0.00088
F5 0.00028 0.00373 0.00109
F6 0.00149 -0.00247 0.00194
F7 -0.00277 0.00100 -0.00007
F8 -0.00040 0.00069 0.00059
F9 0.00468 -0.00786 0.00105
F10 -0.00176 0.00082 -0.00081
F11 -0.00262 -0.00204 0.00251
F12 -0.00029 0.00089 -0.00557
F13 0.00600 0.00016 -0.00164
F14 -0.00129 0.00155 -0.00001
F15 0.00169 -0.00181 0.00120
F16 0.00157 -0.00093 -0.00109
F17 -0.00005 0.00082 -0.00023
F18 -0.01881 0.02302 0.00984
F19 -0.03741 -0.05179 0.01395
F20 -0.00258 -0.00502 0.00829
F21 -0.00163 0.00119 -0.00108
F22 -0.00067 -0.00633 -0.00120
F23 0.00306 0.00136 -0.00181
F24 0.00034 0.00421 0.00380
F25 -0.00027 0.00200 -0.00010
F26 -0.00257 -0.00054 -0.00005
F27 -0.00287 -0.00136 0.00115
F28 0.00048 0.00128 0.00016
F29 0.00169 0.00080 0.00080
F30 0.00153 0.00470 -0.00427
F31 -0.00049 0.00159 -0.00627
F32 0.02172 0.01075 -0.00583
F33 0.00158 0.00022 -0.00126
F34 0.00146 -0.00237 -0.00074
F35 0.00431 0.00068 -0.00056
F36 0.00131 -0.00533 -0.00525
F37 -0.00315 0.00845 -0.00005
F38 0.00014 0.00057 0.00234
Ge1 -0.00007 -0.00155 -0.00064
Ge2 0.00012 -0.00030 -0.00149
Ge3 0.04023 0.02618 -0.01674
Ge4 -0.00076 0.00453 -0.00214
Ge5 -0.00088 -0.00945 0.00121
Ge6 0.00000 -0.00180 -0.00157
La1 -0.00624 0.00997 0.00072
La2 -0.00104 0.00001 -0.00001
Yb1 -0.00080 0.00526 0.00300
Yb2 -0.00367 -0.01070 0.00316
Yb3 0.00202 -0.00150 -0.00065
Yb4 0.00050 0.00252 0.00231

F19 moved by -0.00270 -0.01475 0.00000
F1 -0.00094 -0.00314 0.00287
F2 0.00030 -0.00128 0.00056
F3 -0.00115 -0.00379 -0.00096
F4 -0.00103 0.00055 0.00107
F5 -0.00039 0.00494 0.00252
F6 0.00161 -0.00049 0.00078
F7 -0.00268 0.00067 0.00006
F8 -0.00026 0.00008 -0.00002
F9 0.00148 0.00467 0.01894
F10 -0.00237 0.00180 -0.00039
F11 -0.00294 0.00224 0.00340
F12 -0.00026 0.00063 -0.00545
F13 -0.00587 -0.00762 -0.00239
F14 -0.00159 -0.00083 0.00029
F15 0.00085 -0.00093 0.00143
F16 0.00175 -0.00052 -0.00153
F17 0.00090 -0.00215 -0.00046
F18 0.01829 -0.01124 -0.00732
F19 0.04824 0.05143 -0.02160
F20 0.00494 -0.00388 -0.00065
F21 -0.00178 0.00152 -0.00085
F22 -0.00073 -0.00666 -0.00148
F23 0.00041 0.00124 -0.00139
F24 0.00013 0.00335 0.00335
F25 -0.00078 -0.00299 -0.00058
F26 -0.00223 0.00035 -0.00021
F27 -0.00271 -0.00180 0.00167
F28 -0.00024 0.00103 0.00074
F29 0.00180 0.00090 0.00045
F30 0.00132 0.00261 -0.00408
F31 -0.00050 0.00189 -0.00601
F32 -0.01881 -0.02573 0.00560
F33 0.00175 -0.00001 -0.00103
F34 0.00169 -0.00238 -0.00065
F35 0.00430 0.00012 -0.00032
F36 -0.00533 0.00643 -0.01088
F37 0.00129 -0.00496 0.00132
F38 -0.00018 -0.00182 0.00161
Ge1 -0.00024 0.00111 -0.00189
Ge2 0.00042 -0.00087 -0.00116
Ge3 -0.04968 -0.02591 0.01430
Ge4 -0.00007 0.00052 -0.00132
Ge5 0.00185 0.00963 0.00386
Ge6 -0.00001 -0.00087 -0.00210
La1 0.00997 -0.00721 0.00355
La2 -0.00027 0.00136 -0.00117
Yb1 -0.00338 0.00312 0.00166
Yb2 0.00107 0.01354 0.00280
Yb3 0.00177 0.00075 -0.00071
Yb4 0.00027 0.00061 0.00379

F19 moved by 0.00455 -0.00043 0.01429
F1 -0.00073 -0.00285 0.00166
F2 0.00064 -0.00072 0.00195
F3 -0.00130 -0.00479 -0.00055
F4 -0.00149 0.00042 0.00217
F5 -0.00083 0.00380 0.00268
F6 0.00296 -0.00190 0.00548
F7 -0.00242 0.00082 0.00020
F8 -0.00030 0.00030 0.00034
F9 -0.01421 -0.00443 0.03727
F10 -0.00317 0.00231 0.00053
F11 0.00012 0.00104 0.00080
F12 -0.00002 0.00063 -0.00398
F13 0.00149 -0.00050 -0.00359
F14 -0.00173 0.00032 -0.00040
F15 0.00266 -0.00301 0.00233
F16 0.00176 -0.00063 -0.00055
F17 0.00133 -0.00087 -0.00070
F18 -0.00263 0.00548 -0.00487
F19 -0.00872 0.00739 -0.07522
F20 -0.00702 -0.00050 0.00680
F21 -0.00150 0.00141 0.00119
F22 -0.00086 -0.00577 -0.00068
F23 0.00497 -0.00223 -0.00400
F24 0.00057 0.00511 0.00418
F25 -0.00164 -0.00046 -0.00107
F26 -0.00350 0.00042 0.00252
F27 -0.00282 -0.00277 0.00263
F28 0.00086 0.00014 0.00122
F29 0.00197 0.00170 0.00136
F30 0.00142 0.00376 -0.00577
F31 -0.00067 0.00131 -0.00428
F32 0.00251 -0.00437 -0.00539
F33 0.00198 -0.00027 -0.00066
F34 0.00207 -0.00244 0.00242
F35 0.00408 0.00046 -0.00012
F36 0.02825 0.00019 0.00402
F37 -0.00129 -0.00261 -0.00026
F38 -0.00006 -0.00053 0.00187
Ge1 -0.00064 -0.00009 -0.00293
Ge2 0.00099 -0.00110 -0.00323
Ge3 -0.01960 -0.00182 0.03668
Ge4 0.00257 0.00159 -0.00648
Ge5 0.00112 0.00041 0.00583
Ge6 -0.00054 -0.00087 -0.00318
La1 0.02084 -0.00265 0.01483
La2 -0.00057 0.00154 -0.00273
Yb1 -0.00361 0.00322 -0.00689
Yb2 -0.00302 0.00240 0.00533
Yb3 0.00225 0.00011 -0.00251
Yb4 -0.00252 0.00190 -0.00625

F19 moved by -0.00455 0.00043 -0.01429
F1 -0.00122 -0.00174 0.00330
F2 -0.00005 -0.00183 -0.00102
F3 -0.00128 -0.00279 -0.00175
F4 -0.00051 0.00086 -0.00021
F5 0.00071 0.00486 0.00093
F6 0.00009 -0.00106 -0.00290
F7 -0.00303 0.00085 -0.00021
F8 -0.00036 0.00046 0.00025
F9 0.02106 0.00144 -0.01817
F10 -0.00095 0.00029 -0.00173
F11 -0.00573 -0.00086 0.00510
F12 -0.00052 0.00089 -0.00703
F13 -0.00118 -0.00693 -0.00043
F14 -0.00114 0.00039 0.00072
F15 -0.00011 0.00026 0.00031
F16 0.00156 -0.00082 -0.00207
F17 -0.00050 -0.00045 0.00001
F18 0.00153 0.00668 0.00766
F19 0.02046 -0.00893 0.06703
F20 0.00928 -0.00830 0.00088
F21 -0.00191 0.00129 -0.00311
F22 -0.00054 -0.00721 -0.00199
F23 -0.00159 0.00493 0.00080
F24 -0.00010 0.00248 0.00297
F25 0.00062 -0.00051 0.00039
F26 -0.00132 -0.00059 -0.00273
F27 -0.00276 -0.00037 0.00019
F28 -0.00063 0.00218 -0.00032
F29 0.00151 -0.00002 -0.00011
F30 0.00144 0.00355 -0.00262
F31 -0.00033 0.00217 -0.00800
F32 -0.00041 -0.01125 0.00537
F33 0.00136 0.00049 -0.00163
F34 0.00108 -0.00229 -0.00380
F35 0.00454 0.00034 -0.00077
F36 -0.03135 0.00094 -0.01991
F37 -0.00047 0.00597 0.00159
F38 0.00002 -0.00073 0.00210
Ge1 0.00034 -0.00036 0.00045
Ge2 -0.00045 -0.00005 0.00056
Ge3 0.00981 0.00281 -0.03854
Ge4 -0.00338 0.00346 0.00301
Ge5 -0.00019 -0.00023 -0.00075
Ge6 0.00054 -0.00180 -0.00051
La1 -0.01796 0.00574 -0.01048
La2 -0.00076 -0.00016 0.00156
Yb1 -0.00057 0.00519 0.01165
Yb2 0.00055 0.00042 0.00065
Yb3 0.00153 -0.00088 0.00113
Yb4 0.00329 0.00121 0.01216

F20 moved by 0.01500 -0.00001 -0.00002
F1 -0.00044 -0.00268 0.00127
F2 0.00050 -0.00103 0.00130
F3 -0.00071 -0.00489 -0.00120
F4 -0.00167 0.00073 0.00182
F5 -0.00635 0.00118 0.00239
F6 -0.00100 -0.00049 0.00643
F7 -0.00266 0.00024 -0.00049
F8 -0.00035 0.00013 0.00060
F9 0.00336 -0.00136 0.00897
F10 -0.00224 0.00136 -0.00052
F11 -0.00035 0.00054 0.00307
F12 0.00006 0.00058 -0.00506
F13 -0.00023 -0.00091 -0.00218
F14 -0.00113 0.00033 0.00070
F15 0.00172 -0.00068 0.00018
F16 0.01758 0.00447 -0.02628
F17 0.00015 -0.00088 -0.00033
F18 0.00017 0.00489 0.00102
F19 0.01130 -0.00560 -0.01446
F20 -0.06639 0.00403 -0.01910
F21 -0.00140 0.00223 -0.00078
F22 -0.00423 0.00108 0.00847
F23 0.00899 -0.00473 0.00342
F24 0.00169 0.00408 0.00342
F25 -0.00062 -0.00037 -0.00070
F26 0.02292 -0.01073 0.01771
F27 -0.00288 -0.00171 0.00132
F28 0.00061 0.00011 0.00270
F29 0.00177 0.00106 0.00093
F30 0.00084 0.00474 -0.00576
F31 -0.00229 0.00104 -0.00444
F32 0.00237 -0.00696 -0.00034
F33 0.00181 -0.00003 -0.00085
F34 0.00297 -0.00241 0.00066
F35 0.00510 0.00056 -0.00043
F36 -0.00048 0.00063 -0.00895
F37 -0.00235 0.00021 -0.00003
F38 -0.00023 -0.00049 0.00245
Ge1 -0.00279 0.00087 -0.00042
Ge2 0.00013 -0.00035 -0.00274
Ge3 -0.00984 0.00052 0.00149
Ge4 0.02720 0.00218 0.00629
Ge5 0.00172 -0.00137 0.00408
Ge6 -0.00036 -0.00109 -0.00401
La1 0.01244 0.00330 0.01420
La2 0.00201 -0.00207 -0.00029
Yb1 -0.00143 0.00385 0.00095
Yb2 -0.00423 0.00423 0.00195
Yb3 0.00222 -0.00021 -0.00174
Yb4 -0.01302 0.00188 0.00337

F20 moved by -0.01500 0.00001 0.00002
F1 -0.00152 -0.00191 0.00374
F2 0.00008 -0.00152 -0.00039
F3 -0.00186 -0.00269 -0.00109
F4 -0.00032 0.00055 0.00011
F5 0.00624 0.00776 0.00104
F6 0.00410 -0.00249 -0.00376
F7 -0.00276 0.00143 0.00049
F8 -0.00030 0.00063 -0.00003
F9 0.00289 -0.00173 0.01079
F10 -0.00187 0.00124 -0.00069
F11 -0.00519 -0.00035 0.00282
F12 -0.00060 0.00094 -0.00597
F13 0.00054 -0.00649 -0.00185
F14 -0.00176 0.00038 -0.00042
F15 0.00085 -0.00209 0.00247
F16 -0.01444 -0.00602 0.02431
F17 0.00072 -0.00044 -0.00035
F18 -0.00110 0.00704 0.00168
F19 -0.00064 0.00425 0.00676
F20 0.06881 -0.01300 0.02724
F21 -0.00199 0.00046 -0.00116
F22 0.00270 -0.01416 -0.01128
F23 -0.00572 0.00751 -0.00678
F24 -0.00122 0.00350 0.00374
F25 -0.00043 -0.00059 0.00004
F26 -0.02716 0.01024 -0.01740
F27 -0.00270 -0.00143 0.00149
F28 -0.00037 0.00221 -0.00181
F29 0.00172 0.00062 0.00031
F30 0.00202 0.00256 -0.00258
F31 0.00129 0.00245 -0.00789
F32 -0.00008 -0.00848 0.00029
F33 0.00152 0.00024 -0.00144
F34 0.00018 -0.00233 -0.00204
F35 0.00349 0.00025 -0.00045
F36 -0.00335 0.00051 -0.00705
F37 0.00058 0.00312 0.00135
F38 0.00019 -0.00077 0.00151
Ge1 0.00250 -0.00133 -0.00212
Ge2 0.00039 -0.00081 0.00014
Ge3 0.00142 0.00055 -0.00429
Ge4 -0.02835 0.00320 -0.01069
Ge5 -0.00078 0.00153 0.00097
Ge6 0.00035 -0.00158 0.00037
La1 -0.00890 -0.00029 -0.01008
La2 -0.00339 0.00345 -0.00087
Yb1 -0.00273 0.00455 0.00379
Yb2 0.00170 -0.00141 0.00402
Yb3 0.00156 -0.00057 0.00038
Yb4 0.01372 0.00128 0.00266

F20 moved by 0.00270 0.01475 0.00000
F1 -0.00112 -0.00194 0.00279
F2 0.00024 -0.00089 -0.00015
F3 -0.00133 -0.00266 -0.00108
F4 -0.00117 0.00119 0.00103
F5 0.00078 0.03416 -0.01843
F6 0.00112 -0.00112 0.00215
F7 -0.00350 0.00172 0.00060
F8 -0.00025 0.00090 0.00012
F9 0.00295 -0.00174 0.01007
F10 -0.00207 0.00140 -0.00074
F11 -0.00264 -0.00005 0.00298
F12 -0.00037 0.00083 -0.00530
F13 0.00044 -0.00086 -0.00130
F14 -0.00152 0.00040 -0.00019
F15 0.00226 -0.00014 0.00106
F16 0.00909 -0.00526 -0.01067
F17 0.00005 -0.00002 -0.00080
F18 -0.00056 0.00671 0.00143
F19 0.00038 -0.00094 0.00031
F20 -0.00285 -0.07858 0.04774
F21 -0.00144 0.00176 -0.00144
F22 0.00298 0.00116 0.02003
F23 -0.00106 0.00103 -0.00445
F24 0.00040 0.00291 0.00395
F25 0.00007 0.00014 -0.00065
F26 -0.00619 -0.00391 -0.00183
F27 -0.00285 -0.00199 0.00119
F28 0.00047 0.00057 0.00069
F29 0.00176 0.00121 0.00052
F30 0.00236 0.01001 -0.00588
F31 -0.00110 0.00014 -0.00781
F32 0.00100 -0.00868 -0.00029
F33 0.00182 0.00007 -0.00126
F34 0.00172 -0.00254 -0.00118
F35 0.00453 0.00148 -0.00027
F36 -0.00179 0.00025 -0.00756
F37 -0.00110 0.00225 -0.00177
F38 0.00004 -0.00006 0.00173
Ge1 0.00085 -0.00167 -0.00213
Ge2 0.00033 -0.00095 -0.00048
Ge3 -0.00349 0.00192 -0.00157
Ge4 -0.00011 0.04620 -0.05227
Ge5 -0.00040 -0.00617 0.00619
Ge6 -0.00027 -0.00155 -0.00215
La1 0.00815 0.00917 0.01799
La2 -0.00384 -0.01186 -0.00065
Yb1 -0.00211 0.00431 0.00311
Yb2 -0.00071 0.00024 0.00399
Yb3 0.00203 -0.00048 -0.00036
Yb4 -0.00201 0.00194 0.00301

F20 moved by -0.00270 -0.01475 0.00000
F1 -0.00083 -0.00266 0.00221
F2 0.00035 -0.00165 0.00110
F3 -0.00124 -0.00489 -0.00121
F4 -0.00084 0.00008 0.00093
F5 -0.00082 -0.02648 0.02275
F6 0.00195 -0.00185 0.00057
F7 -0.00197 -0.00005 -0.00059
F8 -0.00041 -0.00014 0.00046
F9 0.00330 -0.00135 0.00969
F10 -0.00205 0.00121 -0.00047
F11 -0.00289 0.00025 0.00292
F12 -0.00017 0.00068 -0.00573
F13 -0.00013 -0.00652 -0.00276
F14 -0.00137 0.00032 0.00047
F15 0.00027 -0.00259 0.00159
F16 -0.00562 0.00397 0.00794
F17 0.00079 -0.00131 0.00010
F18 -0.00037 0.00523 0.00128
F19 0.01020 -0.00022 -0.00777
F20 0.00479 0.06914 -0.04133
F21 -0.00197 0.00096 -0.00049
F22 -0.00434 -0.01424 -0.02239
F23 0.00450 0.00157 0.00125
F24 0.00006 0.00464 0.00320
F25 -0.00109 -0.00110 -0.00003
F26 0.00120 0.00382 0.00145
F27 -0.00273 -0.00115 0.00161
F28 -0.00023 0.00174 0.00020
F29 0.00172 0.00048 0.00073
F30 0.00053 -0.00249 -0.00256
F31 0.00011 0.00337 -0.00451
F32 0.00130 -0.00677 0.00024
F33 0.00151 0.00014 -0.00103
F34 0.00142 -0.00220 -0.00022
F35 0.00410 -0.00069 -0.00061
F36 -0.00204 0.00089 -0.00844
F37 -0.00068 0.00107 0.00303
F38 -0.00008 -0.00119 0.00222
Ge1 -0.00116 0.00124 -0.00040
Ge2 0.00019 -0.00022 -0.00214
Ge3 -0.00492 -0.00086 -0.00125
Ge4 -0.00051 -0.04031 0.04917
Ge5 0.00133 0.00630 -0.00103
Ge6 0.00025 -0.00111 -0.00150
La1 -0.00463 -0.00589 -0.01362
La2 0.00255 0.01327 -0.00060
Yb1 -0.00204 0.00409 0.00161
Yb2 -0.00185 0.00263 0.00197
Yb3 0.00175 -0.00029 -0.00101
Yb4 0.00279 0.00114 0.00302

F20 moved by 0.00455 -0.00043 0.01429
F1 -0.00021 -0.00277 -0.00393
F2 0.00173 -0.00019 0.00481
F3 -0.00105 -0.00639 -0.00167
F4 -0.00356 0.00075 0.00548
F5 -0.00446 -0.02481 0.00804
F6 -0.00637 0.00120 0.01804
F7 -0.00479 0.00112 -0.00149
F8 -0.00053 -0.00086 0.00210
F9 0.00365 -0.00162 0.01422
F10 -0.00260 0.00160 0.00090
F11 0.00529 0.00199 0.00352
F12 0.00009 0.00068 -0.00329
F13 0.00015 0.00524 -0.00309
F14 -0.00023 0.00021 0.00350
F15 0.00043 -0.00200 -0.00281
F16 -0.03054 -0.00702 0.01441
F17 0.00128 -0.00136 -0.00032
F18 -0.00093 0.00786 0.00132
F19 -0.01109 0.00556 0.00200
F20 -0.04248 0.05087 -0.29248
F21 -0.00288 0.00052 0.00262
F22 0.00669 0.02373 0.03200
F23 0.01547 -0.01064 0.00019
F24 0.00060 0.00627 0.00173
F25 -0.00186 -0.00061 -0.00115
F26 0.03183 -0.01190 0.01301
F27 -0.00360 -0.00164 0.00395
F28 0.00198 -0.00299 0.00914
F29 0.00148 0.00145 0.00263
F30 0.00125 0.00194 -0.01169
F31 -0.00009 -0.00210 0.00277
F32 0.00121 -0.00825 -0.00013
F33 0.00229 -0.00034 0.00074
F34 0.00278 -0.00281 0.00442
F35 0.00672 0.00035 -0.00148
F36 -0.00296 0.00106 -0.01575
F37 -0.00440 -0.00823 0.00318
F38 -0.00099 -0.00090 0.00567
Ge1 -0.00170 -0.00064 0.00411
Ge2 -0.00055 0.00082 -0.00900
Ge3 -0.00001 -0.00079 0.00101
Ge4 0.02627 -0.03871 0.16723
Ge5 0.00180 0.00326 0.00551
Ge6 -0.00173 -0.00053 -0.01143
La1 0.01417 0.00709 0.02951
La2 0.00480 -0.00240 0.00227
Yb1 0.00144 0.00368 -0.01171
Yb2 -0.00542 0.00698 0.00184
Yb3 0.00412 -0.00098 -0.00970
Yb4 -0.00246 0.00721 0.00923

F20 moved by -0.00455 0.00043 -0.01429
F1 -0.00174 -0.00182 0.00900
F2 -0.00117 -0.00237 -0.00395
F3 -0.00153 -0.00118 -0.00063
F4 0.00158 0.00054 -0.00358
F5 0.00431 0.03339 -0.00469
F6 0.00965 -0.00422 -0.01569
F7 -0.00061 0.00053 0.00147
F8 -0.00013 0.00165 -0.00154
F9 0.00259 -0.00148 0.00554
F10 -0.00152 0.00100 -0.00212
F11 -0.01105 -0.00183 0.00239
F12 -0.00064 0.00085 -0.00779
F13 0.00018 -0.01284 -0.00088
F14 -0.00267 0.00050 -0.00323
F15 0.00216 -0.00073 0.00546
F16 0.03355 0.00556 -0.01716
F17 -0.00041 0.00004 -0.00034
F18 -0.00001 0.00405 0.00140
F19 0.02188 -0.00685 -0.00937
F20 0.04378 -0.05313 0.28357
F21 -0.00051 0.00219 -0.00460
F22 -0.00790 -0.03583 -0.03378
F23 -0.01235 0.01357 -0.00332
F24 -0.00013 0.00129 0.00541
F25 0.00082 -0.00035 0.00051
F26 -0.03594 0.01145 -0.01307
F27 -0.00197 -0.00149 -0.00117
F28 -0.00179 0.00539 -0.00835
F29 0.00201 0.00022 -0.00141
F30 0.00160 0.00527 0.00347
F31 -0.00094 0.00561 -0.01520
F32 0.00106 -0.00718 0.00010
F33 0.00105 0.00057 -0.00305
F34 0.00036 -0.00193 -0.00587
F35 0.00187 0.00046 0.00058
F36 -0.00086 0.00009 -0.00016
F37 0.00274 0.01179 -0.00189
F38 0.00096 -0.00036 -0.00172
Ge1 0.00138 0.00022 -0.00662
Ge2 0.00110 -0.00198 0.00645
Ge3 -0.00827 0.00183 -0.00398
Ge4 -0.02508 0.03735 -0.15095
Ge5 -0.00088 -0.00310 -0.00067
Ge6 0.00172 -0.00217 0.00786
La1 -0.01216 -0.00485 -0.02905
La2 -0.00616 0.00371 -0.00329
Yb1 -0.00567 0.00473 0.01666
Yb2 0.00297 -0.00422 0.00408
Yb3 -0.00035 0.00022 0.00844
Yb4 0.00313 -0.00416 -0.00329

F21 moved by 0.01500 -0.00001 -0.00002
F1 -0.00080 -0.00192 0.00376
F2 0.00342 -0.00151 0.00293
F3 0.00758 0.00526 0.00529
F4 -0.00517 -0.00274 0.00502
F5 0.00295 0.00721 -0.00058
F6 0.00293 -0.00159 0.00003
F7 -0.00776 0.00061 -0.00032
F8 -0.00028 -0.00147 0.00056
F9 0.00180 -0.00116 0.00877
F10 0.00513 0.00011 0.01502
F11 -0.00343 0.00021 0.00361
F12 -0.00034 0.00106 -0.00582
F13 0.00017 -0.00325 -0.00237
F14 -0.00156 -0.00004 0.00047
F15 -0.01076 0.00667 0.00141
F16 -0.00105 0.00753 -0.00731
F17 0.00026 -0.00048 -0.00052
F18 -0.00052 0.00667 0.00174
F19 0.00602 -0.00066 -0.00374
F20 0.00147 -0.00422 0.00248
F21 -0.07805 0.03575 0.00258
F22 -0.00007 -0.01030 -0.00149
F23 0.00129 0.00102 -0.00183
F24 -0.00045 -0.00140 0.00313
F25 0.00002 -0.00039 -0.00050
F26 0.00438 -0.00099 -0.00095
F27 -0.00465 -0.00210 0.00203
F28 0.00015 0.00109 0.00083
F29 0.00590 0.00746 -0.00862
F30 0.00159 0.00363 -0.00817
F31 0.00400 0.00426 -0.00663
F32 0.00099 -0.00812 0.00020
F33 0.00271 -0.00043 -0.00145
F34 0.01781 -0.02463 -0.00625
F35 0.01017 -0.00014 -0.00068
F36 -0.00058 0.00068 -0.00170
F37 -0.00086 0.00127 0.00019
F38 0.00028 -0.00043 0.00119
Ge1 -0.00083 -0.00459 -0.00310
Ge2 -0.00670 -0.00026 -0.00509
Ge3 -0.00474 0.00038 -0.00362
Ge4 -0.00800 -0.00146 0.00350
Ge5 -0.00010 -0.00029 0.00524
Ge6 -0.00190 0.00055 -0.00183
La1 0.00168 0.00178 0.00373
La2 0.01070 -0.00397 -0.00136
Yb1 0.01625 -0.00301 -0.00280
Yb2 -0.00136 0.00150 0.00192
Yb3 0.00569 -0.00298 -0.00088
Yb4 0.02460 -0.01016 0.00204

F21 moved by -0.01500 0.00001 0.00002
F1 -0.00093 -0.00274 0.00131
F2 -0.00278 -0.00105 -0.00195
F3 -0.01039 -0.01300 -0.00769
F4 0.00312 0.00401 -0.00306
F5 -0.00300 0.00150 0.00410
F6 0.00028 -0.00137 0.00260
F7 0.00231 0.00105 0.00030
F8 -0.00038 0.00221 0.00002
F9 0.00444 -0.00193 0.01098
F10 -0.00922 0.00244 -0.01593
F11 -0.00213 -0.00002 0.00230
F12 -0.00017 0.00045 -0.00516
F13 0.00014 -0.00410 -0.00165
F14 -0.00110 0.00049 -0.00001
F15 0.01275 -0.00874 0.00198
F16 0.00428 -0.00896 0.00478
F17 0.00081 -0.00068 -0.00011
F18 -0.00049 0.00536 0.00090
F19 0.00456 -0.00055 -0.00372
F20 0.00089 -0.00465 0.00514
F21 0.07608 -0.03452 -0.00356
F22 -0.00132 -0.00276 -0.00119
F23 0.00205 0.00137 -0.00165
F24 0.00088 0.00903 0.00389
F25 -0.00109 -0.00045 -0.00009
F26 -0.00907 0.00084 0.00056
F27 -0.00087 -0.00111 0.00077
F28 0.00015 0.00128 0.00019
F29 -0.00250 -0.00582 0.01004
F30 0.00126 0.00369 -0.00023
F31 -0.00487 -0.00069 -0.00566
F32 0.00120 -0.00716 -0.00023
F33 0.00063 0.00064 -0.00086
F34 -0.01489 0.02047 0.00586
F35 -0.00154 0.00093 -0.00022
F36 -0.00303 0.00035 -0.01392
F37 -0.00092 0.00205 0.00113
F38 -0.00031 -0.00083 0.00274
Ge1 0.00054 0.00423 0.00062
Ge2 0.00721 -0.00090 0.00235
Ge3 -0.00368 0.00068 0.00081
Ge4 0.00711 0.00645 -0.00687
Ge5 0.00100 0.00047 -0.00015
Ge6 0.00190 -0.00320 -0.00186
La1 0.00169 0.00121 0.00046
La2 -0.01173 0.00490 0.00011
Yb1 -0.02044 0.01152 0.00765
Yb2 -0.00158 0.00126 0.00386
Yb3 -0.00192 0.00224 -0.00045
Yb4 -0.02487 0.01409 0.00073

F21 moved by 0.00270 0.01475 0.00000
F1 -0.00096 -0.00191 0.00415
F2 -0.00206 -0.00299 -0.00299
F3 0.00415 -0.00458 0.00253
F4 -0.00020 0.01313 -0.00734
F5 -0.00120 -0.00139 0.00159
F6 -0.00299 -0.00067 0.00604
F7 0.00104 0.00326 0.00124
F8 -0.00034 0.00076 0.00038
F9 0.00474 -0.00181 0.01210
F10 -0.00200 -0.00295 -0.00267
F11 -0.00233 -0.00003 0.00280
F12 0.00027 0.00216 -0.00625
F13 0.00004 -0.00477 -0.00164
F14 -0.00171 0.00077 -0.00058
F15 0.00557 -0.01218 0.00830
F16 0.01600 0.01598 -0.01625
F17 0.00090 -0.00062 0.00007
F18 -0.00045 0.00492 0.00141
F19 0.00503 -0.00071 -0.00356
F20 0.00212 -0.00416 0.00243
F21 0.01916 -0.08456 -0.00413
F22 0.00015 0.00034 -0.00112
F23 0.00146 0.00214 -0.00159
F24 0.00023 0.00815 0.00361
F25 -0.00096 -0.00043 0.00000
F26 -0.00640 0.00038 0.00006
F27 -0.00158 0.00462 0.00337
F28 0.00001 0.00146 0.00032
F29 0.00547 -0.00059 -0.00671
F30 0.00127 0.00396 0.00027
F31 0.00193 0.00189 -0.00616
F32 0.00134 -0.00681 0.00008
F33 0.00138 0.00115 -0.00114
F34 -0.01835 0.00899 0.00306
F35 -0.00031 0.00194 0.00000
F36 -0.00242 0.00026 -0.01183
F37 -0.00075 0.00280 0.00115
F38 0.00018 -0.00059 0.00157
Ge1 -0.00246 -0.00669 -0.00304
Ge2 0.00011 0.00230 0.00032
Ge3 -0.00448 0.00101 -0.00187
Ge4 -0.00811 0.00234 0.00100
Ge5 0.00075 0.00022 -0.00010
Ge6 0.00137 -0.00310 -0.00165
La1 0.00232 0.00110 0.00065
La2 -0.00223 0.01263 0.00128
Yb1 -0.00422 0.02300 0.01100
Yb2 -0.00117 0.00057 0.00221
Yb3 -0.00239 -0.00779 0.00431
Yb4 -0.00684 0.02708 0.00329

F21 moved by -0.00270 -0.01475 0.00000
F1 -0.00098 -0.00269 0.00083
F2 0.00268 0.00047 0.00396
F3 -0.00679 -0.00295 -0.00482
F4 -0.00176 -0.01227 0.00954
F5 0.00110 0.01008 0.00201
F6 0.00610 -0.00229 -0.00335
F7 -0.00655 -0.00161 -0.00128
F8 -0.00032 0.00002 0.00021
F9 0.00151 -0.00129 0.00765
F10 -0.00225 0.00561 0.00131
F11 -0.00321 0.00023 0.00310
F12 -0.00083 -0.00065 -0.00477
F13 0.00027 -0.00260 -0.00240
F14 -0.00116 -0.00006 0.00089
F15 -0.00317 0.00973 -0.00532
F16 -0.01233 -0.01690 0.01312
F17 -0.00003 -0.00069 -0.00076
F18 -0.00048 0.00702 0.00129
F19 0.00554 -0.00051 -0.00391
F20 0.00027 -0.00472 0.00517
F21 -0.02222 0.08705 0.00290
F22 -0.00154 -0.01337 -0.00156
F23 0.00199 0.00048 -0.00163
F24 0.00021 -0.00068 0.00349
F25 -0.00008 -0.00053 -0.00068
F26 0.00160 -0.00054 -0.00036
F27 -0.00403 -0.00777 -0.00051
F28 0.00024 0.00085 0.00059
F29 -0.00202 0.00237 0.00800
F30 0.00158 0.00335 -0.00871
F31 -0.00290 0.00157 -0.00611
F32 0.00095 -0.00864 -0.00013
F33 0.00196 -0.00094 -0.00114
F34 0.02116 -0.01376 -0.00415
F35 0.00902 -0.00115 -0.00089
F36 -0.00132 0.00085 -0.00405
F37 -0.00103 0.00051 0.00016
F38 -0.00022 -0.00066 0.00240
Ge1 0.00219 0.00625 0.00056
Ge2 0.00047 -0.00348 -0.00300
Ge3 -0.00394 0.00005 -0.00094
Ge4 0.00720 0.00281 -0.00447
Ge5 0.00019 -0.00008 0.00520
Ge6 -0.00140 0.00044 -0.00205
La1 0.00106 0.00190 0.00353
La2 0.00147 -0.01194 -0.00281
Yb1 -0.00012 -0.01457 -0.00565
Yb2 -0.00137 0.00229 0.00375
Yb3 0.00627 0.00699 -0.00574
Yb4 0.00702 -0.02358 0.00153

F21 moved by 0.00455 -0.00043 0.01429
F1 -0.00068 -0.00184 0.00608
F2 -0.00046 -0.00401 -0.00481
F3 0.00749 0.00431 0.00141
F4 0.00082 -0.00373 -0.00340
F5 -0.00138 0.00348 0.00090
F6 -0.00799 0.00011 0.01235
F7 -0.00246 0.00189 -0.00072
F8 -0.00008 -0.00179 0.00059
F9 0.00632 -0.00149 0.01686
F10 0.02161 -0.00366 0.02226
F11 -0.00286 0.00008 0.00521
F12 -0.00106 0.00141 -0.01107
F13 -0.00036 -0.00391 -0.00016
F14 -0.00026 -0.00013 0.00264
F15 -0.00472 0.00893 0.03378
F16 -0.00884 -0.01092 0.00055
F17 0.00056 -0.00031 0.00111
F18 -0.00012 0.00584 0.00341
F19 0.00580 -0.00078 -0.00168
F20 0.00144 -0.00487 0.00701
F21 -0.02205 0.00915 -0.14768
F22 -0.00083 -0.00550 -0.00276
F23 0.00117 0.00150 -0.00008
F24 -0.00011 -0.00225 0.00244
F25 -0.00053 -0.00034 0.00100
F26 0.00509 -0.00143 -0.00223
F27 -0.00074 0.00535 0.00068
F28 -0.00019 0.00136 0.00196
F29 -0.00769 -0.00864 0.00642
F30 0.00083 0.00416 -0.00139
F31 0.00110 0.00431 -0.01220
F32 0.00144 -0.00756 0.00178
F33 0.00059 0.00052 -0.00152
F34 -0.00217 -0.00160 -0.01423
F35 0.00425 0.00078 -0.00094
F36 0.00065 0.00010 0.00218
F37 -0.00097 0.00224 0.00199
F38 -0.00069 -0.00097 0.00503
Ge1 -0.00197 -0.00404 0.00210
Ge2 -0.00933 0.00193 0.00217
Ge3 -0.00760 0.00138 -0.01484
Ge4 0.00148 0.00284 0.00512
Ge5 0.00158 -0.00061 -0.00507
Ge6 0.00074 -0.00041 -0.00130
La1 0.00360 0.00078 -0.00823
La2 0.00226 0.00033 0.02048
Yb1 0.00226 0.01259 0.03575
Yb2 -0.00242 0.00105 -0.00396
Yb3 0.00344 0.00232 0.00040
Yb4 0.01403 -0.00795 0.03460

F21 moved by -0.00455 0.00043 -0.01429
F1 -0.00111 -0.00280 -0.00099
F2 0.00101 0.00141 0.00564
F3 -0.01023 -0.01199 -0.00367
F4 -0.00278 0.00502 0.00517
F5 0.00124 0.00513 0.00273
F6 0.01093 -0.00306 -0.00946
F7 -0.00291 -0.00020 0.00073
F8 -0.00057 0.00251 -0.00002
F9 -0.00003 -0.00162 0.00296
F10 -0.02484 0.00601 -0.02254
F11 -0.00268 0.00011 0.00070
F12 0.00055 0.00011 0.00006
F13 0.00069 -0.00347 -0.00386
F14 -0.00247 0.00064 -0.00220
F15 0.00719 -0.01173 -0.03196
F16 0.01228 0.00950 -0.00301
F17 0.00048 -0.00089 -0.00175
F18 -0.00088 0.00613 -0.00073
F19 0.00476 -0.00043 -0.00577
F20 0.00094 -0.00400 0.00067
F21 0.02122 -0.00948 0.14611
F22 -0.00056 -0.00744 0.00007
F23 0.00221 0.00098 -0.00332
F24 0.00057 0.00998 0.00464
F25 -0.00055 -0.00052 -0.00160
F26 -0.00999 0.00129 0.00193
F27 -0.00472 -0.00838 0.00211
F28 0.00048 0.00100 -0.00100
F29 0.01095 0.01020 -0.00519
F30 0.00202 0.00315 -0.00687
F31 -0.00212 -0.00083 -0.00013
F32 0.00079 -0.00776 -0.00181
F33 0.00272 -0.00029 -0.00083
F34 0.00571 -0.00356 0.01323
F35 0.00430 0.00004 0.00005
F36 -0.00433 0.00095 -0.01795
F37 -0.00081 0.00109 -0.00066
F38 0.00066 -0.00030 -0.00111
Ge1 0.00168 0.00360 -0.00464
Ge2 0.00974 -0.00304 -0.00468
Ge3 -0.00083 -0.00033 0.01194
Ge4 -0.00226 0.00228 -0.00862
Ge5 -0.00069 0.00081 0.01008
Ge6 -0.00072 -0.00224 -0.00232
La1 -0.00022 0.00217 0.01228
La2 -0.00333 0.00073 -0.02175
Yb1 -0.00738 -0.00256 -0.02805
Yb2 -0.00043 0.00176 0.00977
Yb3 0.00028 -0.00309 -0.00163
Yb4 -0.01594 0.01340 -0.03278

F22 moved by 0.01500 -0.00001 -0.00002
F1 0.00016 -0.00245 0.00251
F2 0.00009 -0.00055 0.00087
F3 0.00016 -0.00435 -0.00110
F4 -0.00003 -0.00266 -0.00272
F5 -0.00199 0.00496 0.00219
F6 0.00158 -0.00157 0.00165
F7 0.00595 -0.00370 0.00142
F8 -0.00006 0.00180 0.00058
F9 0.00307 -0.00153 0.00976
F10 -0.00250 0.00133 -0.00070
F11 -0.00254 0.00010 0.00295
F12 0.00111 0.00070 -0.00537
F13 0.00011 -0.00336 -0.00196
F14 -0.00177 0.00046 -0.00005
F15 0.00143 -0.00063 0.00112
F16 0.02219 0.01574 0.00273
F17 0.00048 -0.00064 -0.00026
F18 -0.00048 0.00601 0.00131
F19 0.00476 -0.00048 -0.00373
F20 -0.00221 -0.00006 0.01273
F21 -0.00108 0.00209 -0.00129
F22 -0.06148 -0.03377 -0.01106
F23 0.00214 0.00098 -0.00100
F24 0.00234 0.00353 0.00361
F25 -0.00066 -0.00042 -0.00046
F26 0.01051 -0.02084 -0.00730
F27 -0.00236 -0.00150 0.00073
F28 0.00017 0.00089 0.00257
F29 0.00201 0.00069 0.00057
F30 0.00089 0.00378 -0.00432
F31 -0.00632 0.00469 -0.00795
F32 0.00120 -0.00777 -0.00012
F33 0.00299 0.00031 -0.00108
F34 0.00294 -0.00282 -0.00031
F35 0.01128 0.00588 -0.00235
F36 -0.00145 0.00052 -0.00838
F37 -0.00102 0.00142 0.00073
F38 0.00002 -0.00060 0.00193
Ge1 -0.01080 0.00041 -0.00105
Ge2 0.00054 -0.00167 -0.00128
Ge3 -0.00413 0.00066 -0.00079
Ge4 0.03148 0.03562 0.00780
Ge5 0.00080 -0.00013 0.00268
Ge6 -0.00101 -0.00254 -0.00399
La1 0.00133 0.00139 -0.00039
La2 0.00614 -0.00703 -0.00009
Yb1 -0.00323 0.00416 0.00295
Yb2 -0.00153 0.00146 0.00260
Yb3 0.00015 -0.00013 0.00082
Yb4 -0.01143 0.00164 0.00232

F22 moved by -0.01500 0.00001 0.00002
F1 -0.00211 -0.00215 0.00244
F2 0.00050 -0.00198 0.00007
F3 -0.00273 -0.00320 -0.00119
F4 -0.00197 0.00399 0.00472
F5 0.00189 0.00373 0.00142
F6 0.00149 -0.00140 0.00108
F7 -0.01164 0.00553 -0.00150
F8 -0.00060 -0.00101 0.00000
F9 0.00318 -0.00157 0.01001
F10 -0.00162 0.00128 -0.00051
F11 -0.00299 0.00010 0.00295
F12 -0.00165 0.00082 -0.00563
F13 0.00020 -0.00401 -0.00208
F14 -0.00112 0.00025 0.00035
F15 0.00115 -0.00214 0.00151
F16 -0.01940 -0.01771 -0.00548
F17 0.00040 -0.00069 -0.00042
F18 -0.00046 0.00592 0.00140
F19 0.00578 -0.00073 -0.00373
F20 0.00472 -0.00871 -0.00492
F21 -0.00232 0.00061 -0.00063
F22 0.05950 0.02036 0.00841
F23 0.00133 0.00163 -0.00221
F24 -0.00187 0.00404 0.00354
F25 -0.00039 -0.00054 -0.00022
F26 -0.01525 0.02024 0.00686
F27 -0.00322 -0.00165 0.00208
F28 0.00007 0.00141 -0.00164
F29 0.00148 0.00100 0.00069
F30 0.00196 0.00352 -0.00405
F31 0.00537 -0.00099 -0.00445
F32 0.00109 -0.00767 0.00007
F33 0.00035 -0.00010 -0.00120
F34 0.00021 -0.00193 -0.00107
F35 -0.00252 -0.00489 0.00140
F36 -0.00238 0.00063 -0.00764
F37 -0.00076 0.00189 0.00058
F38 -0.00006 -0.00065 0.00204
Ge1 0.01048 -0.00087 -0.00145
Ge2 -0.00002 0.00047 -0.00134
Ge3 -0.00427 0.00039 -0.00201
Ge4 -0.03149 -0.02959 -0.01096
Ge5 0.00014 0.00029 0.00239
Ge6 0.00098 -0.00015 0.00028
La1 0.00202 0.00159 0.00449
La2 -0.00733 0.00808 -0.00104
Yb1 -0.00093 0.00424 0.00175
Yb2 -0.00102 0.00141 0.00337
Yb3 0.00363 -0.00065 -0.00223
Yb4 0.01223 0.00150 0.00369

F22 moved by 0.00270 0.01475 0.00000
F1 -0.00055 -0.00216 -0.00030
F2 0.00412 0.00392 0.00647
F3 -0.00070 0.00169 -0.00082
F4 -0.00955 0.00251 0.01301
F5 0.00575 0.02037 0.00211
F6 0.00089 -0.00142 0.00259
F7 -0.01272 0.00016 -0.00162
F8 0.00044 0.00313 0.00013
F9 0.00313 -0.00159 0.01031
F10 -0.00111 0.00248 -0.00063
F11 -0.00225 0.00018 0.00306
F12 -0.00012 0.00029 -0.00418
F13 0.00033 -0.00104 -0.00235
F14 -0.00102 0.00021 0.00124
F15 -0.00503 0.00791 -0.00246
F16 0.02888 0.01277 0.00275
F17 -0.00026 -0.00060 -0.00105
F18 -0.00054 0.00721 0.00145
F19 0.00403 -0.00020 -0.00260
F20 0.00811 0.00279 0.03387
F21 -0.00535 0.00910 0.00144
F22 -0.03664 -0.30309 -0.05698
F23 0.00302 -0.00073 -0.00118
F24 0.00060 -0.00216 0.00326
F25 0.00012 -0.00041 -0.00100
F26 -0.02895 0.01951 0.00832
F27 -0.00237 -0.00384 0.00067
F28 0.00029 0.00062 0.00269
F29 0.00107 0.00252 0.00110
F30 0.00177 0.00408 -0.01203
F31 0.00136 0.03773 -0.03216
F32 0.00091 -0.00877 0.00018
F33 0.00190 -0.00017 -0.00091
F34 0.00039 -0.00217 -0.00246
F35 0.01833 0.00455 -0.00326
F36 -0.00268 0.00098 -0.00687
F37 -0.00132 -0.00057 0.00026
F38 -0.00032 -0.00038 0.00239
Ge1 -0.00318 0.00121 -0.00042
Ge2 -0.00063 -0.01017 0.00026
Ge3 -0.00322 0.00028 -0.00326
Ge4 0.02940 0.18232 0.03562
Ge5 0.00010 -0.00083 0.00774
Ge6 -0.00124 -0.00115 -0.00464
La1 -0.00067 0.00150 -0.00531
La2 -0.00040 0.01237 0.00171
Yb1 -0.00259 0.00206 0.00252
Yb2 -0.00177 0.00262 0.00351
Yb3 0.00590 0.00172 -0.00531
Yb4 0.00430 -0.00735 0.00315

F22 moved by -0.00270 -0.01475 0.00000
F1 -0.00139 -0.00244 0.00526
F2 -0.00344 -0.00642 -0.00539
F3 -0.00187 -0.00925 -0.00147
F4 0.00737 -0.00134 -0.01081
F5 -0.00573 -0.01142 0.00144
F6 0.00218 -0.00154 0.00015
F7 0.00720 0.00138 0.00159
F8 -0.00112 -0.00245 0.00044
F9 0.00312 -0.00149 0.00948
F10 -0.00302 0.00013 -0.00056
F11 -0.00328 0.00003 0.00284
F12 -0.00042 0.00121 -0.00683
F13 -0.00002 -0.00632 -0.00169
F14 -0.00186 0.00050 -0.00095
F15 0.00742 -0.01049 0.00496
F16 -0.02602 -0.01429 -0.00544
F17 0.00112 -0.00074 0.00035
F18 -0.00040 0.00473 0.00126
F19 0.00651 -0.00100 -0.00485
F20 -0.00570 -0.01143 -0.02640
F21 0.00181 -0.00624 -0.00327
F22 0.03919 0.31046 0.06080
F23 0.00045 0.00335 -0.00201
F24 -0.00014 0.00970 0.00389
F25 -0.00116 -0.00056 0.00032
F26 0.02458 -0.01981 -0.00876
F27 -0.00320 0.00070 0.00212
F28 -0.00005 0.00169 -0.00184
F29 0.00241 -0.00083 0.00016
F30 0.00110 0.00319 0.00352
F31 -0.00236 -0.03511 0.02073
F32 0.00139 -0.00667 -0.00023
F33 0.00138 0.00037 -0.00138
F34 0.00272 -0.00254 0.00107
F35 -0.00935 -0.00369 0.00228
F36 -0.00116 0.00018 -0.00917
F37 -0.00046 0.00386 0.00105
F38 0.00028 -0.00088 0.00158
Ge1 0.00281 -0.00155 -0.00210
Ge2 0.00112 0.00901 -0.00302
Ge3 -0.00517 0.00075 0.00044
Ge4 -0.03403 -0.19995 -0.04579
Ge5 0.00083 0.00101 -0.00262
Ge6 0.00128 -0.00143 0.00105
La1 0.00402 0.00145 0.00939
La2 -0.00117 -0.00822 -0.00298
Yb1 -0.00152 0.00627 0.00214
Yb2 -0.00079 0.00029 0.00244
Yb3 -0.00208 -0.00243 0.00391
Yb4 -0.00340 0.01030 0.00290

F22 moved by 0.00455 -0.00043 0.01429
F1 -0.00061 -0.00240 0.00268
F2 0.00010 -0.00132 -0.00008
F3 -0.00088 -0.00380 -0.00171
F4 -0.00511 0.00549 0.00384
F5 -0.00021 0.00643 -0.00022
F6 0.00098 -0.00135 0.00381
F7 0.00220 -0.00177 -0.00063
F8 -0.00004 0.00234 0.00139
F9 0.00328 -0.00160 0.01131
F10 -0.00285 0.00155 -0.00035
F11 -0.00222 0.00028 0.00371
F12 -0.00002 0.00100 -0.00732
F13 0.00019 -0.00323 -0.00134
F14 -0.00141 0.00052 0.00176
F15 0.00092 -0.00044 0.00042
F16 0.01064 0.00615 -0.00423
F17 0.00120 -0.00068 0.00053
F18 -0.00061 0.00634 0.00184
F19 0.00369 -0.00017 -0.00263
F20 0.00927 0.01516 0.03562
F21 -0.00155 0.00160 -0.00250
F22 -0.02760 -0.06063 -0.07318
F23 0.00303 0.00019 -0.00033
F24 0.00084 0.00334 0.00302
F25 -0.00125 -0.00047 0.00027
F26 -0.00585 0.00165 -0.00529
F27 -0.00349 -0.00211 0.00166
F28 0.00016 0.00032 0.00613
F29 0.00165 0.00137 0.00077
F30 0.00119 0.00184 -0.00176
F31 -0.00371 -0.01729 -0.00127
F32 0.00093 -0.00789 0.00053
F33 0.00469 0.00041 -0.00049
F34 0.00234 -0.00293 -0.00202
F35 0.00464 0.00080 -0.00224
F36 -0.00200 0.00067 -0.00785
F37 -0.00110 0.00095 0.00173
F38 -0.00027 -0.00056 0.00365
Ge1 -0.00373 -0.00002 0.00190
Ge2 0.00019 0.00041 -0.00294
Ge3 -0.00295 0.00024 -0.00406
Ge4 0.01759 0.05439 0.04044
Ge5 0.00072 0.00091 -0.00210
Ge6 -0.00327 -0.00348 -0.00706
La1 -0.00110 0.00090 -0.00762
La2 0.00235 -0.00889 0.00797
Yb1 -0.00131 0.00456 0.00178
Yb2 -0.00136 0.00156 -0.00054
Yb3 0.00373 -0.00110 -0.00265
Yb4 -0.00205 0.00080 0.00568

F22 moved by -0.00455 0.00043 -0.01429
F1 -0.00135 -0.00219 0.00233
F2 0.00049 -0.00122 0.00100
F3 -0.00169 -0.00375 -0.00058
F4 0.00304 -0.00412 -0.00186
F5 0.00011 0.00225 0.00384
F6 0.00211 -0.00162 -0.00111
F7 -0.00771 0.00348 0.00063
F8 -0.00061 -0.00151 -0.00080
F9 0.00297 -0.00149 0.00846
F10 -0.00127 0.00106 -0.00087
F11 -0.00332 -0.00009 0.00219
F12 -0.00053 0.00052 -0.00372
F13 0.00012 -0.00415 -0.00269
F14 -0.00148 0.00020 -0.00146
F15 0.00163 -0.00228 0.00223
F16 -0.00727 -0.00758 0.00169
F17 -0.00034 -0.00065 -0.00121
F18 -0.00033 0.00559 0.00088
F19 0.00689 -0.00104 -0.00484
F20 -0.00711 -0.02475 -0.02899
F21 -0.00185 0.00110 0.00055
F22 0.02635 0.04885 0.07020
F23 0.00041 0.00245 -0.00285
F24 -0.00037 0.00421 0.00413
F25 0.00020 -0.00050 -0.00094
F26 0.00086 -0.00165 0.00510
F27 -0.00209 -0.00104 0.00114
F28 0.00008 0.00198 -0.00515
F29 0.00183 0.00033 0.00047
F30 0.00167 0.00550 -0.00666
F31 0.00264 0.02059 -0.01109
F32 0.00136 -0.00755 -0.00057
F33 -0.00129 -0.00019 -0.00179
F34 0.00081 -0.00181 0.00061
F35 0.00394 -0.00001 0.00135
F36 -0.00182 0.00047 -0.00813
F37 -0.00068 0.00237 -0.00041
F38 0.00023 -0.00069 0.00032
Ge1 0.00343 -0.00043 -0.00440
Ge2 0.00033 -0.00161 0.00034
Ge3 -0.00547 0.00082 0.00122
Ge4 -0.01813 -0.04968 -0.04296
Ge5 0.00021 -0.00075 0.00716
Ge6 0.00321 0.00076 0.00337
La1 0.00448 0.00210 0.01180
La2 -0.00359 0.00996 -0.00897
Yb1 -0.00285 0.00385 0.00297
Yb2 -0.00118 0.00128 0.00645
Yb3 0.00007 0.00033 0.00129
Yb4 0.00284 0.00232 0.00038

F23 moved by 0.01500 -0.00001 -0.00002
F1 0.00260 -0.01151 -0.00846
F2 0.00034 -0.00160 0.00025
F3 -0.00163 -0.00504 -0.00234
F4 -0.00136 0.00048 0.00166
F5 -0.00014 0.00258 0.00275
F6 0.00581 -0.00214 -0.01052
F7 -0.00549 0.00101 -0.00054
F8 -0.00085 0.00032 0.00073
F9 0.00512 -0.00062 0.01222
F10 -0.00230 0.00099 -0.00029
F11 -0.01097 0.00143 0.00436
F12 -0.00040 0.00062 -0.00635
F13 0.00013 -0.01369 -0.00085
F14 0.00322 0.00136 0.00848
F15 -0.00007 -0.00123 0.00154
F16 -0.00051 -0.00087 -0.00038
F17 -0.00489 0.00459 -0.00346
F18 -0.00072 -0.00339 0.00122
F19 0.01580 -0.00119 -0.00365
F20 0.00863 -0.00866 0.01606
F21 -0.00203 0.00114 -0.00139
F22 -0.00029 -0.00525 -0.00005
F23 -0.09741 0.06607 -0.00046
F24 0.00121 0.00456 -0.00051
F25 0.00833 -0.00212 -0.00071
F26 0.00030 -0.00063 0.00032
F27 -0.00234 -0.00071 0.00171
F28 -0.00667 0.00443 -0.00019
F29 0.00191 -0.00031 0.00022
F30 0.00310 0.00504 -0.00297
F31 -0.00042 0.00161 -0.00569
F32 0.02595 0.00521 0.01067
F33 0.00143 0.00068 -0.00176
F34 0.00166 -0.00222 -0.00164
F35 0.00674 -0.00004 -0.00139
F36 -0.00051 0.00322 -0.00920
F37 0.00583 0.00895 -0.00117
F38 0.00122 -0.00071 0.00067
Ge1 0.00029 0.00117 0.00885
Ge2 0.00115 0.00022 -0.00132
Ge3 -0.00987 -0.00904 -0.00417
Ge4 -0.00200 0.00479 -0.01047
Ge5 -0.00676 -0.00268 0.00421
Ge6 0.00135 -0.00237 -0.00206
La1 0.03535 -0.03251 -0.01469
La2 -0.00012 0.00079 -0.00239
Yb1 -0.00566 0.00482 0.00482
Yb2 0.02538 -0.01780 0.01452
Yb3 -0.00130 0.00016 -0.00206
Yb4 0.00180 0.00010 0.00596

F23 moved by -0.01500 0.00001 0.00002
F1 -0.00452 0.00705 0.01356
F2 0.00025 -0.00096 0.00067
F3 -0.00094 -0.00254 0.00005
F4 -0.00063 0.00080 0.00028
F5 0.00003 0.00607 0.00086
F6 -0.00269 -0.00082 0.01313
F7 0.00004 0.00063 0.00050
F8 0.00019 0.00042 -0.00015
F9 0.00113 -0.00249 0.00752
F10 -0.00181 0.00161 -0.00093
F11 0.00544 -0.00121 0.00155
F12 -0.00014 0.00089 -0.00469
F13 0.00016 0.00619 -0.00316
F14 -0.00611 -0.00067 -0.00820
F15 0.00262 -0.00152 0.00109
F16 0.00381 -0.00057 -0.00225
F17 0.00565 -0.00594 0.00280
F18 -0.00021 0.01537 0.00150
F19 -0.00525 -0.00003 -0.00380
F20 -0.00610 -0.00032 -0.00822
F21 -0.00138 0.00156 -0.00055
F22 -0.00111 -0.00773 -0.00262
F23 0.10127 -0.06301 -0.00046
F24 -0.00074 0.00301 0.00768
F25 -0.00935 0.00117 0.00004
F26 -0.00510 0.00044 -0.00058
F27 -0.00325 -0.00242 0.00109
F28 0.00686 -0.00213 0.00140
F29 0.00157 0.00199 0.00102
F30 -0.00024 0.00228 -0.00537
F31 -0.00057 0.00187 -0.00660
F32 -0.02451 -0.02094 -0.01116
F33 0.00188 -0.00046 -0.00053
F34 0.00148 -0.00252 0.00024
F35 0.00188 0.00084 0.00050
F36 -0.00329 -0.00209 -0.00676
F37 -0.00750 -0.00554 0.00243
F38 -0.00127 -0.00054 0.00328
Ge1 -0.00066 -0.00156 -0.01133
Ge2 -0.00063 -0.00136 -0.00131
Ge3 0.00132 0.01018 0.00131
Ge4 0.00121 0.00026 0.00697
Ge5 0.00782 0.00282 0.00085
Ge6 -0.00134 -0.00027 -0.00166
La1 -0.03086 0.03359 0.01774
La2 -0.00118 0.00060 0.00124
Yb1 0.00150 0.00358 -0.00003
Yb2 -0.02874 0.02234 -0.00977
Yb3 0.00510 -0.00092 0.00073
Yb4 -0.00108 0.00301 0.00011

F23 moved by 0.00270 0.01475 0.00000
F1 -0.01024 0.00714 0.01581
F2 0.00057 -0.00049 0.00111
F3 -0.00084 -0.00149 0.00010
F4 -0.00071 0.00082 0.00049
F5 0.00010 0.00612 0.00119
F6 -0.00176 -0.00055 0.01311
F7 -0.00164 0.00110 0.00225
F8 0.00008 0.00095 -0.00088
F9 0.00313 -0.00128 0.01065
F10 -0.00227 0.00194 -0.00065
F11 0.00489 0.00540 0.00672
F12 -0.00049 0.00056 -0.00523
F13 0.00099 0.00747 -0.00226
F14 -0.00739 -0.00059 -0.01032
F15 0.00132 0.00089 0.00089
F16 0.00205 -0.00068 -0.00256
F17 0.01533 0.01381 -0.00793
F18 0.00029 0.01651 0.00196
F19 -0.00253 0.00114 -0.00425
F20 -0.00352 -0.00433 -0.00454
F21 -0.00182 0.00217 -0.00065
F22 -0.00095 -0.00825 -0.00224
F23 0.04745 -0.09943 0.00356
F24 0.00042 0.00017 0.00324
F25 -0.00850 0.00042 0.00016
F26 -0.00324 0.00018 -0.00089
F27 -0.00315 -0.00306 0.00127
F28 0.00252 -0.00574 -0.00368
F29 0.00172 0.00255 0.00078
F30 0.00301 0.00455 -0.00305
F31 -0.00061 0.00182 -0.00664
F32 0.00705 -0.01607 0.00327
F33 0.00194 -0.00067 -0.00086
F34 0.00167 -0.00261 -0.00047
F35 0.00275 0.00019 0.00080
F36 0.00163 0.00373 -0.00879
F37 -0.00211 -0.00723 -0.00026
F38 0.00045 -0.00014 0.00117
Ge1 0.00193 0.00270 -0.01172
Ge2 -0.00035 -0.00280 -0.00165
Ge3 -0.00961 -0.00505 -0.00498
Ge4 0.00103 0.00165 0.00447
Ge5 -0.00763 -0.00330 0.00349
Ge6 -0.00126 -0.00013 -0.00073
La1 -0.01865 0.03589 0.01494
La2 -0.00165 -0.00160 -0.00196
Yb1 0.00046 0.00322 -0.00097
Yb2 -0.01509 0.04316 -0.01179
Yb3 0.00437 -0.00022 0.00190
Yb4 -0.00107 -0.00059 0.00656

F23 moved by -0.00270 -0.01475 0.00000
F1 0.00806 -0.01158 -0.01057
F2 0.00002 -0.00207 -0.00018
F3 -0.00173 -0.00608 -0.00238
F4 -0.00129 0.00046 0.00146
F5 -0.00021 0.00255 0.00241
F6 0.00485 -0.00243 -0.01050
F7 -0.00380 0.00054 -0.00226
F8 -0.00074 -0.00022 0.00145
F9 0.00313 -0.00180 0.00912
F10 -0.00185 0.00067 -0.00056
F11 -0.01051 -0.00531 -0.00094
F12 -0.00006 0.00095 -0.00581
F13 -0.00067 -0.01482 -0.00178
F14 0.00449 0.00127 0.01052
F15 0.00124 -0.00365 0.00176
F16 0.00127 -0.00076 -0.00007
F17 -0.01416 -0.01469 0.00697
F18 -0.00125 -0.00461 0.00074
F19 0.01314 -0.00235 -0.00319
F20 0.00589 -0.00449 0.01218
F21 -0.00160 0.00055 -0.00129
F22 -0.00045 -0.00474 -0.00045
F23 -0.04356 0.10069 -0.00439
F24 0.00007 0.00741 0.00386
F25 0.00736 -0.00136 -0.00080
F26 -0.00159 -0.00035 0.00062
F27 -0.00243 -0.00008 0.00154
F28 -0.00231 0.00801 0.00490
F29 0.00177 -0.00087 0.00046
F30 -0.00014 0.00274 -0.00529
F31 -0.00038 0.00167 -0.00565
F32 -0.00468 0.00073 -0.00327
F33 0.00138 0.00088 -0.00143
F34 0.00147 -0.00212 -0.00093
F35 0.00586 0.00060 -0.00168
F36 -0.00554 -0.00263 -0.00720
F37 0.00033 0.01053 0.00158
F38 -0.00048 -0.00113 0.00277
Ge1 -0.00227 -0.00304 0.00921
Ge2 0.00087 0.00166 -0.00098
Ge3 0.00121 0.00595 0.00218
Ge4 -0.00185 0.00338 -0.00790
Ge5 0.00854 0.00357 0.00154
Ge6 0.00126 -0.00251 -0.00300
La1 0.02341 -0.03385 -0.01161
La2 0.00033 0.00300 0.00079
Yb1 -0.00461 0.00517 0.00574
Yb2 0.01087 -0.03852 0.01614
Yb3 -0.00057 -0.00054 -0.00325
Yb4 0.00186 0.00363 -0.00062

F23 moved by 0.00455 -0.00043 0.01429
F1 -0.00551 0.00310 -0.00228
F2 0.00090 -0.00104 0.00241
F3 -0.00164 -0.00355 -0.00083
F4 -0.00130 0.00009 0.00334
F5 0.00005 0.00290 0.00240
F6 0.00190 -0.00125 -0.00063
F7 -0.00320 0.00341 0.00304
F8 -0.00083 -0.00162 0.00099
F9 0.00410 -0.00125 0.01124
F10 -0.00187 0.00108 0.00001
F11 -0.00331 0.00252 0.00311
F12 -0.00032 0.00083 -0.00260
F13 0.00040 -0.00421 -0.00303
F14 0.00116 0.00128 0.00509
F15 0.00125 -0.00177 0.00139
F16 0.00233 -0.00166 0.00063
F17 -0.00562 -0.00431 -0.00213
F18 -0.00075 -0.00096 0.00039
F19 0.00565 -0.00046 -0.00511
F20 0.00855 -0.00944 0.00790
F21 -0.00177 0.00129 0.00061
F22 0.00001 -0.00577 0.00017
F23 -0.02937 0.02654 -0.09768
F24 -0.00269 0.00482 0.00751
F25 0.00533 -0.00145 -0.00226
F26 -0.00163 -0.00054 0.00058
F27 -0.00262 -0.00108 0.00241
F28 -0.00487 -0.00102 0.03042
F29 0.00175 0.00043 0.00124
F30 0.00338 0.00540 -0.00700
F31 0.00001 0.00109 -0.00393
F32 0.01605 -0.00105 0.00188
F33 -0.00024 0.00002 -0.00080
F34 0.00149 -0.00232 0.00134
F35 0.00377 0.00090 -0.00012
F36 -0.00431 -0.00030 -0.01231
F37 -0.00006 0.00246 -0.00094
F38 0.00011 -0.00074 0.00197
Ge1 0.00439 -0.00578 -0.00548
Ge2 0.00031 0.00057 -0.00399
Ge3 -0.00514 -0.00252 0.00446
Ge4 -0.00402 0.00519 -0.00949
Ge5 -0.00143 -0.00168 0.00868
Ge6 0.00223 0.00071 -0.00909
La1 -0.01492 0.02223 0.02841
La2 -0.00278 -0.00036 -0.00455
Yb1 -0.00278 0.00403 -0.00106
Yb2 0.03422 -0.04012 0.04941
Yb3 0.00065 0.00029 -0.00554
Yb4 0.00291 0.00507 -0.00015

F23 moved by -0.00455 0.00043 -0.01429
F1 0.00356 -0.00772 0.00726
F2 -0.00030 -0.00150 -0.00146
F3 -0.00094 -0.00402 -0.00147
F4 -0.00071 0.00119 -0.00138
F5 -0.00016 0.00574 0.00119
F6 0.00114 -0.00172 0.00349
F7 -0.00225 -0.00168 -0.00297
F8 0.00018 0.00240 -0.00040
F9 0.00215 -0.00183 0.00854
F10 -0.00226 0.00154 -0.00122
F11 -0.00216 -0.00235 0.00279
F12 -0.00023 0.00070 -0.00841
F13 -0.00010 -0.00307 -0.00102
F14 -0.00405 -0.00056 -0.00476
F15 0.00131 -0.00099 0.00122
F16 0.00101 0.00019 -0.00324
F17 0.00647 0.00294 0.00151
F18 -0.00017 0.01301 0.00232
F19 0.00483 -0.00074 -0.00237
F20 -0.00598 0.00044 -0.00027
F21 -0.00165 0.00142 -0.00253
F22 -0.00140 -0.00722 -0.00285
F23 0.03478 -0.02680 0.09600
F24 0.00308 0.00276 -0.00029
F25 -0.00651 0.00050 0.00159
F26 -0.00318 0.00035 -0.00084
F27 -0.00297 -0.00207 0.00041
F28 0.00528 0.00343 -0.03054
F29 0.00174 0.00126 0.00001
F30 -0.00051 0.00193 -0.00141
F31 -0.00100 0.00238 -0.00835
F32 -0.01408 -0.01451 -0.00192
F33 0.00361 0.00019 -0.00147
F34 0.00166 -0.00243 -0.00272
F35 0.00483 -0.00008 -0.00077
F36 0.00049 0.00146 -0.00375
F37 -0.00177 0.00078 0.00226
F38 -0.00017 -0.00051 0.00202
Ge1 -0.00464 0.00528 0.00298
Ge2 0.00019 -0.00175 0.00134
Ge3 -0.00334 0.00351 -0.00729
Ge4 0.00314 -0.00010 0.00604
Ge5 0.00247 0.00185 -0.00357
Ge6 -0.00228 -0.00340 0.00545
La1 0.01843 -0.01920 -0.02377
La2 0.00143 0.00171 0.00339
Yb1 -0.00135 0.00437 0.00569
Yb2 -0.03870 0.04589 -0.04482
Yb3 0.00315 -0.00107 0.00412
Yb4 -0.00211 -0.00189 0.00625

F24 moved by 0.01500 -0.00001 -0.00002
F1 -0.00460 -0.00024 0.00063
F2 0.00059 -0.00164 -0.00007
F3 -0.00325 -0.00333 -0.00113
F4 -0.00061 0.00075 0.00164
F5 0.00176 0.00378 0.00141
F6 0.00158 -0.00150 0.00119
F7 0.02332 0.02516 0.00528
F8 -0.00035 0.00034 0.00018
F9 0.00317 -0.00152 0.01010
F10 -0.00189 0.00131 -0.00058
F11 -0.00309 0.00008 0.00303
F12 -0.00481 0.00255 -0.00311
F13 0.00027 -0.00386 -0.00198
F14 -0.00140 0.00032 0.00027
F15 0.00081 -0.00053 0.00168
F16 0.01613 -0.00844 0.00180
F17 0.00068 -0.00056 -0.00042
F18 -0.00049 0.00632 0.00141
F19 0.00557 -0.00055 -0.00348
F20 0.00264 -0.00453 0.00372
F21 -0.00236 0.00147 -0.00109
F22 0.00141 -0.00649 -0.00138
F23 0.00270 0.00132 -0.00497
F24 -0.07605 -0.01663 -0.00321
F25 -0.00055 -0.00060 -0.00009
F26 0.00682 0.00675 -0.00160
F27 -0.00293 -0.00179 0.00175
F28 0.00013 0.00120 -0.00016
F29 0.00170 0.00111 0.00071
F30 0.00223 0.00359 -0.00422
F31 0.00094 0.00151 -0.00597
F32 0.00078 -0.00773 0.00047
F33 0.00142 -0.00003 -0.00107
F34 0.00032 -0.00137 -0.00209
F35 0.01964 -0.02433 -0.00425
F36 -0.00270 0.00150 -0.00716
F37 -0.00064 0.00171 0.00071
F38 0.00000 -0.00062 0.00213
Ge1 0.02867 0.01852 0.00324
Ge2 0.00017 -0.00041 -0.00094
Ge3 -0.00387 -0.00027 -0.00274
Ge4 -0.01274 0.00339 -0.00051
Ge5 -0.00055 0.00030 0.00210
Ge6 0.00002 -0.00119 -0.00115
La1 0.00037 0.00249 0.00303
La2 -0.01089 -0.00033 -0.00067
Yb1 -0.00144 0.00419 0.00217
Yb2 0.00036 0.00122 0.00384
Yb3 0.00212 -0.00056 -0.00207
Yb4 0.00883 -0.00182 0.00370

F24 moved by -0.01500 0.00001 0.00002
F1 0.00261 -0.00445 0.00445
F2 0.00001 -0.00091 0.00101
F3 0.00068 -0.00427 -0.00116
F4 -0.00140 0.00052 0.00033
F5 -0.00187 0.00486 0.00217
F6 0.00150 -0.00147 0.00152
F7 -0.02806 -0.02272 -0.00514
F8 -0.00031 0.00042 0.00040
F9 0.00309 -0.00158 0.00967
F10 -0.00223 0.00129 -0.00062
F11 -0.00244 0.00012 0.00287
F12 0.00420 -0.00114 -0.00807
F13 0.00004 -0.00352 -0.00206
F14 -0.00149 0.00039 0.00003
F15 0.00172 -0.00221 0.00096
F16 -0.01243 0.00671 -0.00429
F17 0.00018 -0.00077 -0.00026
F18 -0.00044 0.00560 0.00131
F19 0.00499 -0.00066 -0.00399
F20 -0.00027 -0.00434 0.00388
F21 -0.00106 0.00123 -0.00083
F22 -0.00281 -0.00649 -0.00130
F23 0.00076 0.00132 0.00172
F24 0.07654 0.02425 0.01045
F25 -0.00049 -0.00036 -0.00058
F26 -0.01184 -0.00717 0.00137
F27 -0.00266 -0.00135 0.00106
F28 0.00012 0.00111 0.00107
F29 0.00178 0.00057 0.00054
F30 0.00063 0.00372 -0.00416
F31 -0.00193 0.00197 -0.00629
F32 0.00152 -0.00771 -0.00053
F33 0.00193 0.00024 -0.00122
F34 0.00283 -0.00335 0.00069
F35 -0.01122 0.02572 0.00344
F36 -0.00111 -0.00035 -0.00885
F37 -0.00114 0.00161 0.00060
F38 -0.00004 -0.00063 0.00183
Ge1 -0.02951 -0.01996 -0.00599
Ge2 0.00034 -0.00074 -0.00170
Ge3 -0.00455 0.00133 -0.00007
Ge4 0.01192 0.00167 -0.00293
Ge5 0.00148 -0.00015 0.00299
Ge6 -0.00005 -0.00147 -0.00252
La1 0.00301 0.00050 0.00115
La2 0.00955 0.00169 -0.00051
Yb1 -0.00270 0.00421 0.00253
Yb2 -0.00292 0.00162 0.00206
Yb3 0.00171 -0.00022 0.00073
Yb4 -0.00818 0.00533 0.00228

F24 moved by 0.00270 0.01475 0.00000
F1 0.00312 0.01821 -0.02235
F2 0.00042 0.00092 0.00333
F3 0.00434 0.01512 0.00039
F4 -0.00010 0.00074 0.00250
F5 0.00094 0.01043 0.00211
F6 0.00192 -0.00154 0.00088
F7 0.03559 0.02248 0.00614
F8 -0.00035 0.00060 0.00014
F9 0.00296 -0.00148 0.00987
F10 -0.00343 0.00211 -0.00087
F11 -0.00359 0.00019 0.00434
F12 0.00422 0.00924 0.02099
F13 -0.00011 -0.00191 -0.00182
F14 -0.00113 0.00019 0.00016
F15 -0.00623 0.00945 0.00399
F16 -0.01348 0.00054 -0.00374
F17 0.00104 -0.00048 -0.00076
F18 -0.00004 0.00972 0.00152
F19 0.00669 -0.00041 -0.00276
F20 0.00173 -0.00536 0.00624
F21 -0.00689 0.00670 -0.00543
F22 -0.00057 -0.01236 -0.00189
F23 0.00263 -0.00244 -0.00144
F24 -0.03506 -0.28109 -0.02980
F25 -0.00215 -0.00043 -0.00143
F26 0.01606 0.00542 -0.00235
F27 -0.00308 -0.00412 0.00087
F28 0.00048 0.00049 0.00040
F29 0.00259 0.00379 0.00085
F30 0.00112 0.00393 -0.00591
F31 -0.00065 0.00265 -0.00889
F32 0.00063 -0.01053 0.00103
F33 0.00080 -0.00111 -0.00050
F34 0.00177 0.00006 -0.01233
F35 -0.02853 0.02638 0.00505
F36 0.00095 0.00635 0.00454
F37 -0.00117 0.00021 0.00046
F38 -0.00030 -0.00039 0.00204
Ge1 0.01810 0.15678 0.02377
Ge2 0.00085 -0.00357 -0.00245
Ge3 -0.00687 -0.00080 -0.01067
Ge4 -0.00287 0.00502 -0.00079
Ge5 0.00163 -0.00076 0.00429
Ge6 0.00061 0.00000 -0.00175
La1 0.00183 0.00283 -0.00017
La2 0.00171 -0.01122 -0.00269
Yb1 0.00006 0.00220 0.00830
Yb2 -0.00194 0.00608 0.01268
Yb3 -0.00150 0.00096 -0.00707
Yb4 0.00524 0.01023 0.00098

F24 moved by -0.00270 -0.01475 0.00000
F1 -0.00501 -0.02231 0.02669
F2 0.00018 -0.00348 -0.00240
F3 -0.00704 -0.02298 -0.00268
F4 -0.00192 0.00052 -0.00054
F5 -0.00106 -0.00178 0.00148
F6 0.00114 -0.00142 0.00186
F7 -0.04019 -0.02059 -0.00603
F8 -0.00031 0.00014 0.00044
F9 0.00330 -0.00160 0.00991
F10 -0.00066 0.00049 -0.00032
F11 -0.00192 0.00002 0.00155
F12 -0.00478 -0.00783 -0.03175
F13 0.00043 -0.00547 -0.00222
F14 -0.00176 0.00052 0.00014
F15 0.00897 -0.01237 -0.00146
F16 0.01684 -0.00184 0.00112
F17 -0.00018 -0.00086 0.00007
F18 -0.00090 0.00218 0.00117
F19 0.00384 -0.00079 -0.00471
F20 0.00063 -0.00349 0.00136
F21 0.00362 -0.00406 0.00367
F22 -0.00082 -0.00060 -0.00079
F23 0.00075 0.00508 -0.00165
F24 0.03327 0.27229 0.03189
F25 0.00111 -0.00054 0.00076
F26 -0.02135 -0.00568 0.00213
F27 -0.00250 0.00101 0.00193
F28 -0.00024 0.00181 0.00051
F29 0.00089 -0.00214 0.00040
F30 0.00175 0.00336 -0.00248
F31 -0.00035 0.00084 -0.00338
F32 0.00167 -0.00485 -0.00105
F33 0.00255 0.00133 -0.00179
F34 0.00136 -0.00473 0.01114
F35 0.03647 -0.02535 -0.00585
F36 -0.00483 -0.00530 -0.02086
F37 -0.00061 0.00310 0.00086
F38 0.00026 -0.00087 0.00194
Ge1 -0.01611 -0.13693 -0.02191
Ge2 -0.00035 0.00243 -0.00019
Ge3 -0.00151 0.00176 0.00795
Ge4 0.00213 -0.00007 -0.00265
Ge5 -0.00072 0.00095 0.00078
Ge6 -0.00063 -0.00266 -0.00191
La1 0.00158 0.00008 0.00430
La2 -0.00314 0.01275 0.00151
Yb1 -0.00422 0.00617 -0.00369
Yb2 -0.00060 -0.00311 -0.00680
Yb3 0.00533 -0.00171 0.00573
Yb4 -0.00438 -0.01140 0.00585

F24 moved by 0.00455 -0.00043 0.01429
F1 -0.00457 -0.01631 0.00847
F2 0.00010 -0.00089 0.00061
F3 -0.00212 -0.00341 -0.00298
F4 0.00003 0.00092 0.00102
F5 0.00074 0.00406 0.00112
F6 0.00097 -0.00129 0.00327
F7 0.00756 0.01037 -0.00408
F8 -0.00045 0.00046 0.00082
F9 0.00390 -0.00146 0.01187
F10 -0.00194 0.00124 -0.00033
F11 -0.00335 0.00037 0.00392
F12 0.00284 0.01782 0.01555
F13 0.00026 -0.00356 -0.00197
F14 0.00004 0.00026 0.00278
F15 0.00251 -0.00221 -0.00057
F16 0.01064 -0.00491 -0.00218
F17 -0.00042 -0.00088 0.00003
F18 -0.00039 0.00574 0.00230
F19 0.00605 -0.00051 -0.00331
F20 0.00147 -0.00405 0.00194
F21 -0.00208 0.00134 -0.00184
F22 -0.00002 -0.00663 -0.00191
F23 -0.00186 0.00183 0.00248
F24 -0.02891 -0.02319 -0.05597
F25 0.00089 -0.00087 0.00032
F26 -0.00060 0.00153 -0.00250
F27 -0.00239 -0.00211 0.00237
F28 -0.00029 0.00099 0.00298
F29 0.00210 0.00161 0.00152
F30 0.00185 0.00339 -0.00530
F31 0.00006 0.00159 -0.00625
F32 0.00134 -0.00682 0.00166
F33 0.00064 -0.00023 -0.00016
F34 0.00114 -0.00705 0.00269
F35 0.00738 -0.00472 -0.00789
F36 -0.00153 0.00477 -0.00566
F37 -0.00080 0.00145 0.00105
F38 -0.00027 -0.00063 0.00370
Ge1 0.01249 0.03331 0.03591
Ge2 0.00055 -0.00083 -0.00239
Ge3 -0.00543 -0.00122 -0.00655
Ge4 -0.00533 0.00255 0.00173
Ge5 -0.00043 0.00074 0.00117
Ge6 0.00136 -0.00130 -0.00436
La1 0.00343 -0.00003 -0.00021
La2 -0.00422 0.00028 0.00160
Yb1 -0.00351 0.00531 -0.00144
Yb2 -0.00059 0.00309 -0.00515
Yb3 -0.00163 -0.00067 -0.00796
Yb4 0.00271 -0.00921 0.01816

F24 moved by -0.00455 0.00043 -0.01429
F1 0.00270 0.01196 -0.00346
F2 0.00048 -0.00166 0.00030
F3 -0.00046 -0.00419 0.00068
F4 -0.00202 0.00037 0.00091
F5 -0.00084 0.00458 0.00247
F6 0.00211 -0.00168 -0.00056
F7 -0.01307 -0.00873 0.00393
F8 -0.00021 0.00030 -0.00024
F9 0.00235 -0.00163 0.00789
F10 -0.00218 0.00136 -0.00088
F11 -0.00217 -0.00017 0.00198
F12 -0.00335 -0.01575 -0.02599
F13 0.00005 -0.00382 -0.00206
F14 -0.00291 0.00044 -0.00249
F15 0.00005 -0.00055 0.00323
F16 -0.00720 0.00339 -0.00048
F17 0.00130 -0.00043 -0.00071
F18 -0.00055 0.00618 0.00041
F19 0.00450 -0.00071 -0.00416
F20 0.00091 -0.00483 0.00570
F21 -0.00132 0.00134 -0.00010
F22 -0.00138 -0.00635 -0.00077
F23 0.00539 0.00080 -0.00575
F24 0.02938 0.03071 0.06370
F25 -0.00194 -0.00008 -0.00098
F26 -0.00419 -0.00170 0.00225
F27 -0.00320 -0.00103 0.00044
F28 0.00053 0.00133 -0.00208
F29 0.00139 0.00008 -0.00027
F30 0.00100 0.00392 -0.00306
F31 -0.00105 0.00190 -0.00604
F32 0.00095 -0.00862 -0.00174
F33 0.00270 0.00044 -0.00213
F34 0.00198 0.00221 -0.00398
F35 0.00141 0.00533 0.00703
F36 -0.00230 -0.00372 -0.01039
F37 -0.00098 0.00187 0.00027
F38 0.00023 -0.00063 0.00027
Ge1 -0.01306 -0.03413 -0.03916
Ge2 -0.00004 -0.00032 -0.00022
Ge3 -0.00298 0.00232 0.00377
Ge4 0.00449 0.00251 -0.00518
Ge5 0.00138 -0.00058 0.00388
Ge6 -0.00137 -0.00136 0.00070
La1 -0.00006 0.00303 0.00437
La2 0.00288 0.00113 -0.00273
Yb1 -0.00065 0.00310 0.00617
Yb2 -0.00199 -0.00028 0.01111
Yb3 0.00538 -0.00010 0.00657
Yb4 -0.00207 0.01250 -0.01238

F25 moved by 0.01500 -0.00001 -0.00002
F1 0.01336 -0.00323 0.02722
F2 -0.00023 -0.00120 -0.00001
F3 -0.00082 -0.00226 0.00055
F4 -0.00097 0.00105 -0.00019
F5 -0.00059 0.00370 0.00114
F6 0.00086 -0.00140 0.00301
F7 0.00194 0.00066 0.00139
F8 0.00106 0.00097 0.00013
F9 0.00135 -0.00113 0.00723
F10 -0.00127 0.00153 -0.00114
F11 0.00280 -0.00004 0.00233
F12 -0.00013 0.00076 -0.00473
F13 0.01764 -0.03397 -0.00189
F14 -0.00473 -0.00142 -0.01569
F15 0.00377 -0.00296 0.00038
F16 0.00266 -0.00088 -0.00151
F17 0.02009 0.00175 0.00166
F18 0.00759 0.02095 -0.00108
F19 0.00023 0.00057 -0.00327
F20 0.00110 -0.00383 0.00246
F21 -0.00113 0.00080 -0.00113
F22 -0.00083 -0.00582 -0.00204
F23 0.01062 -0.00848 0.00157
F24 0.00019 0.00213 0.00502
F25 -0.30257 0.01843 -0.02363
F26 -0.00369 0.00017 0.00001
F27 -0.00337 -0.00154 0.00104
F28 0.00490 -0.00232 -0.00470
F29 0.00064 0.00009 0.00203
F30 0.03003 0.00740 -0.03553
F31 -0.00057 0.00174 -0.00645
F32 -0.00084 -0.02140 -0.00117
F33 0.00379 0.00092 0.00046
F34 0.00159 -0.00248 -0.00030
F35 0.00045 0.00071 0.00072
F36 -0.00103 0.00044 -0.00555
F37 0.01922 0.02776 0.00868
F38 0.01023 -0.00400 0.03397
Ge1 -0.00005 0.00209 -0.01500
Ge2 -0.00153 -0.00063 -0.00115
Ge3 -0.00296 -0.00228 -0.00133
Ge4 0.00042 0.00210 0.00036
Ge5 0.15774 -0.00619 0.01853
Ge6 -0.00370 -0.00201 0.00016
La1 -0.00674 0.00660 0.00219
La2 -0.00149 0.00225 0.00887
Yb1 0.00032 0.00475 0.00261
Yb2 0.01535 0.00041 -0.00441
Yb3 0.01097 -0.00388 -0.00313
Yb4 -0.00171 0.00266 0.00134

F25 moved by -0.01500 0.00001 0.00002
F1 -0.01495 -0.00137 -0.02151
F2 0.00082 -0.00135 0.00094
F3 -0.00176 -0.00529 -0.00282
F4 -0.00104 0.00023 0.00215
F5 0.00049 0.00495 0.00244
F6 0.00223 -0.00158 -0.00031
F7 -0.00735 0.00101 -0.00137
F8 -0.00171 -0.00019 0.00044
F9 0.00489 -0.00194 0.01253
F10 -0.00285 0.00108 -0.00007
F11 -0.00832 0.00025 0.00357
F12 -0.00041 0.00076 -0.00629
F13 -0.01750 0.02721 -0.00210
F14 0.00166 0.00212 0.01587
F15 -0.00121 0.00022 0.00226
F16 0.00067 -0.00057 -0.00112
F17 -0.01893 -0.00300 -0.00232
F18 -0.00838 -0.00864 0.00371
F19 0.01030 -0.00179 -0.00418
F20 0.00129 -0.00505 0.00517
F21 -0.00227 0.00190 -0.00079
F22 -0.00056 -0.00717 -0.00064
F23 -0.00705 0.01088 -0.00467
F24 0.00026 0.00543 0.00213
F25 0.31973 -0.01941 0.02675
F26 -0.00114 -0.00035 -0.00029
F27 -0.00222 -0.00159 0.00178
F28 -0.00457 0.00454 0.00544
F29 0.00284 0.00159 -0.00077
F30 -0.02777 -0.00026 0.02806
F31 -0.00043 0.00175 -0.00585
F32 0.00299 0.00595 0.00114
F33 -0.00042 -0.00069 -0.00273
F34 0.00156 -0.00226 -0.00108
F35 0.00811 0.00010 -0.00163
F36 -0.00280 0.00071 -0.01045
F37 -0.02118 -0.02496 -0.00757
F38 -0.01018 0.00284 -0.03044
Ge1 -0.00012 -0.00253 0.01239
Ge2 0.00204 -0.00054 -0.00147
Ge3 -0.00536 0.00322 -0.00152
Ge4 -0.00127 0.00299 -0.00378
Ge5 -0.17908 0.00737 -0.01688
Ge6 0.00365 -0.00068 -0.00375
La1 0.00996 -0.00348 0.00198
La2 0.00009 -0.00089 -0.01001
Yb1 -0.00446 0.00366 0.00209
Yb2 -0.01363 0.00130 0.00926
Yb3 -0.00715 0.00308 0.00166
Yb4 0.00249 0.00048 0.00468

F25 moved by 0.00270 0.01475 0.00000
F1 0.00107 -0.00532 0.00524
F2 0.00018 -0.00142 0.00034
F3 -0.00122 -0.00385 -0.00094
F4 -0.00091 0.00061 0.00095
F5 -0.00022 0.00470 0.00230
F6 0.00155 -0.00071 0.00139
F7 -0.00212 0.00069 0.00012
F8 -0.00037 -0.00001 0.00020
F9 0.00341 -0.00016 0.01005
F10 -0.00201 0.00137 -0.00070
F11 -0.00309 0.00190 0.00308
F12 -0.00026 0.00066 -0.00545
F13 -0.01774 0.01149 -0.00188
F14 -0.00233 -0.00211 0.00187
F15 0.00129 -0.00170 0.00172
F16 0.00170 -0.00056 -0.00132
F17 0.00065 -0.00250 -0.00017
F18 0.00677 0.01243 -0.00048
F19 0.00591 0.00183 -0.00404
F20 0.00128 -0.00373 0.00342
F21 -0.00164 0.00130 -0.00094
F22 -0.00066 -0.00631 -0.00147
F23 0.00169 0.00076 -0.00150
F24 0.00011 0.00358 0.00347
F25 -0.03816 -0.05680 -0.00822
F26 -0.00243 0.00019 -0.00013
F27 -0.00278 -0.00146 0.00154
F28 0.00061 0.00105 0.00071
F29 0.00172 0.00075 0.00049
F30 0.00939 -0.00135 -0.01160
F31 -0.00049 0.00189 -0.00606
F32 -0.00293 0.00659 0.00199
F33 0.00178 -0.00014 -0.00084
F34 0.00156 -0.00228 -0.00064
F35 0.00393 0.00007 -0.00041
F36 -0.00178 0.00184 -0.00823
F37 0.02108 0.01854 0.00744
F38 -0.00311 -0.00652 -0.00120
Ge1 0.00004 0.00108 -0.00236
Ge2 0.00021 -0.00046 -0.00109
Ge3 -0.00624 -0.01147 -0.00143
Ge4 -0.00048 0.00107 -0.00163
Ge5 0.03262 0.02554 0.00611
Ge6 -0.00020 -0.00100 -0.00226
La1 -0.00043 -0.00911 0.00340
La2 -0.00047 0.00211 0.00042
Yb1 -0.00211 0.00336 0.00255
Yb2 -0.00644 0.01178 0.00445
Yb3 0.00172 0.00089 -0.00099
Yb4 0.00034 0.00090 0.00271

F25 moved by -0.00270 -0.01475 0.00000
F1 -0.00306 0.00069 -0.00027
F2 0.00040 -0.00113 0.00059
F3 -0.00135 -0.00373 -0.00135
F4 -0.00110 0.00066 0.00102
F5 0.00010 0.00395 0.00130
F6 0.00153 -0.00226 0.00130
F7 -0.00332 0.00098 -0.00013
F8 -0.00028 0.00076 0.00038
F9 0.00283 -0.00293 0.00969
F10 -0.00210 0.00123 -0.00051
F11 -0.00242 -0.00171 0.00280
F12 -0.00028 0.00086 -0.00556
F13 0.01765 -0.01870 -0.00213
F14 -0.00057 0.00284 -0.00152
F15 0.00128 -0.00107 0.00092
F16 0.00163 -0.00089 -0.00130
F17 0.00025 0.00117 -0.00051
F18 -0.00749 -0.00039 0.00313
F19 0.00465 -0.00302 -0.00342
F20 0.00109 -0.00514 0.00422
F21 -0.00177 0.00140 -0.00098
F22 -0.00074 -0.00667 -0.00121
F23 0.00175 0.00187 -0.00171
F24 0.00036 0.00401 0.00368
F25 0.03678 0.05560 0.00741
F26 -0.00239 -0.00038 -0.00013
F27 -0.00280 -0.00167 0.00127
F28 -0.00037 0.00128 0.00019
F29 0.00175 0.00092 0.00076
F30 -0.00644 0.00875 0.00317
F31 -0.00051 0.00160 -0.00622
F32 0.00541 -0.02243 -0.00211
F33 0.00157 0.00036 -0.00144
F34 0.00158 -0.00246 -0.00075
F35 0.00467 0.00074 -0.00048
F36 -0.00203 -0.00069 -0.00775
F37 -0.02352 -0.01563 -0.00637
F38 0.00321 0.00520 0.00539
Ge1 -0.00035 -0.00153 -0.00016
Ge2 0.00030 -0.00068 -0.00157
Ge3 -0.00220 0.01252 -0.00137
Ge4 -0.00035 0.00398 -0.00183
Ge5 -0.03059 -0.02486 -0.00085
Ge6 0.00019 -0.00167 -0.00142
La1 0.00385 0.01209 0.00075
La2 -0.00085 -0.00071 -0.00155
Yb1 -0.00202 0.00504 0.00224
Yb2 0.00357 -0.00869 0.00160
Yb3 0.00210 -0.00169 -0.00040
Yb4 0.00044 0.00221 0.00319

F25 moved by 0.00455 -0.00043 0.01429
F1 0.01532 -0.00333 0.01724
F2 0.00067 -0.00067 0.00210
F3 -0.00078 -0.00251 0.00028
F4 -0.00235 0.00002 0.00338
F5 -0.00026 0.00508 0.00221
F6 0.00148 -0.00171 0.00145
F7 -0.00105 0.00056 0.00158
F8 0.00024 0.00020 0.00083
F9 0.00238 -0.00145 0.00848
F10 -0.00186 0.00123 -0.00040
F11 -0.00120 -0.00008 0.00241
F12 0.00038 0.00051 -0.00269
F13 0.00411 -0.01050 -0.00721
F14 -0.00842 0.00278 0.00668
F15 0.00159 -0.00090 0.00135
F16 0.00192 -0.00076 -0.00103
F17 0.00622 0.00001 -0.00181
F18 0.00001 0.00832 -0.00078
F19 0.00397 -0.00012 -0.00440
F20 0.00080 -0.00451 0.00268
F21 -0.00177 0.00156 0.00033
F22 -0.00086 -0.00691 -0.00093
F23 0.00409 -0.00113 -0.00246
F24 0.00046 0.00217 0.00457
F25 -0.11765 0.00364 -0.08255
F26 -0.00277 -0.00001 0.00021
F27 -0.00290 -0.00054 0.00198
F28 0.00148 0.00034 -0.00137
F29 0.00105 -0.00066 0.00239
F30 -0.01143 0.00264 -0.00282
F31 -0.00043 0.00145 -0.00486
F32 0.00043 -0.01054 -0.00233
F33 0.00318 0.00112 0.00001
F34 0.00168 -0.00237 0.00080
F35 0.00381 0.00034 0.00191
F36 -0.00177 0.00060 -0.00850
F37 0.01094 0.01473 -0.00043
F38 0.02281 -0.00595 0.03327
Ge1 -0.00220 0.00171 -0.01216
Ge2 -0.00067 -0.00007 -0.00338
Ge3 -0.00406 0.00046 0.00162
Ge4 0.00012 0.00217 -0.00293
Ge5 0.07921 -0.00415 0.04081
Ge6 -0.00132 -0.00222 -0.00244
La1 -0.00105 0.00216 0.00551
La2 0.00074 -0.00010 -0.00494
Yb1 -0.00110 0.00488 0.00043
Yb2 -0.00745 0.00411 0.01524
Yb3 0.00474 -0.00317 -0.01030
Yb4 -0.00045 0.00153 0.00095

F25 moved by -0.00455 0.00043 -0.01429
F1 -0.01661 -0.00129 -0.01180
F2 -0.00009 -0.00188 -0.00116
F3 -0.00178 -0.00504 -0.00256
F4 0.00036 0.00127 -0.00143
F5 0.00015 0.00358 0.00138
F6 0.00160 -0.00126 0.00127
F7 -0.00436 0.00110 -0.00158
F8 -0.00091 0.00056 -0.00025
F9 0.00388 -0.00164 0.01131
F10 -0.00226 0.00138 -0.00080
F11 -0.00434 0.00028 0.00350
F12 -0.00092 0.00101 -0.00833
F13 -0.00369 0.00305 0.00325
F14 0.00570 -0.00214 -0.00654
F15 0.00098 -0.00185 0.00128
F16 0.00141 -0.00069 -0.00160
F17 -0.00535 -0.00134 0.00115
F18 -0.00099 0.00357 0.00348
F19 0.00659 -0.00109 -0.00307
F20 0.00157 -0.00436 0.00493
F21 -0.00164 0.00114 -0.00226
F22 -0.00054 -0.00608 -0.00175
F23 -0.00065 0.00376 -0.00078
F24 0.00001 0.00538 0.00258
F25 0.12014 -0.00491 0.08169
F26 -0.00205 -0.00017 -0.00048
F27 -0.00268 -0.00261 0.00084
F28 -0.00123 0.00197 0.00229
F29 0.00245 0.00236 -0.00115
F30 0.01428 0.00465 -0.00569
F31 -0.00057 0.00204 -0.00743
F32 0.00183 -0.00479 0.00228
F33 0.00015 -0.00092 -0.00230
F34 0.00146 -0.00237 -0.00218
F35 0.00479 0.00046 -0.00276
F36 -0.00205 0.00055 -0.00754
F37 -0.01280 -0.01158 0.00182
F38 -0.02385 0.00500 -0.03057
Ge1 0.00187 -0.00214 0.00957
Ge2 0.00121 -0.00109 0.00073
Ge3 -0.00436 0.00058 -0.00441
Ge4 -0.00095 0.00288 -0.00049
Ge5 -0.08123 0.00443 -0.03486
Ge6 0.00132 -0.00044 -0.00125
La1 0.00443 0.00084 -0.00137
La2 -0.00206 0.00148 0.00383
Yb1 -0.00305 0.00350 0.00430
Yb2 0.00463 -0.00116 -0.00904
Yb3 -0.00101 0.00244 0.00895
Yb4 0.00122 0.00157 0.00500

F26 moved by 0.01500 -0.00001 -0.00002
F1 -0.00092 -0.00219 -0.00005
F2 -0.00038 -0.00041 -0.00038
F3 -0.00226 -0.01616 -0.00057
F4 0.00109 -0.00012 -0.00090
F5 0.03297 0.03884 0.00415
F6 0.00011 -0.00116 0.00373
F7 0.00355 0.00070 0.00048
F8 0.00006 0.00160 -0.00020
F9 0.00320 -0.00151 0.00999
F10 0.00029 0.00107 -0.00087
F11 -0.00032 0.00026 0.00106
F12 0.00014 0.00073 -0.00274
F13 0.00047 -0.00295 -0.00147
F14 -0.00131 0.00036 -0.00018
F15 0.01159 -0.01248 -0.00223
F16 0.02253 0.00188 -0.00115
F17 0.00145 -0.00083 -0.00035
F18 -0.00089 0.00495 0.00024
F19 0.00132 -0.00006 -0.00358
F20 0.02603 -0.01263 0.03082
F21 0.00505 -0.00401 0.00473
F22 0.01220 -0.03589 -0.00977
F23 0.00442 -0.00002 -0.00170
F24 0.00966 0.02132 0.00299
F25 -0.00180 -0.00027 -0.00030
F26 -0.28628 0.02254 0.01884
F27 -0.00100 -0.00103 0.00139
F28 0.00055 0.00100 -0.00018
F29 0.00146 -0.00024 0.00148
F30 0.00157 0.00296 -0.00301
F31 0.01279 0.00752 -0.02999
F32 0.00112 -0.00638 -0.00109
F33 0.00016 0.00040 -0.00080
F34 0.00862 -0.00216 0.01666
F35 -0.00141 0.00182 -0.00022
F36 0.00121 -0.00054 -0.02302
F37 -0.00131 0.00090 0.00125
F38 -0.00027 -0.00062 0.00237
Ge1 0.00076 -0.00314 -0.00182
Ge2 0.00042 -0.00446 0.00258
Ge3 -0.00006 -0.00001 0.00834
Ge4 0.12858 -0.01111 -0.02083
Ge5 0.00076 0.00052 0.00077
Ge6 0.00230 -0.00170 -0.00090
La1 -0.00193 -0.00001 -0.00705
La2 -0.01175 0.00412 -0.00017
Yb1 -0.00726 0.00546 -0.00422
Yb2 -0.00240 0.00220 0.00540
Yb3 -0.00006 0.00008 -0.00179
Yb4 0.02518 0.00086 0.00427

F26 moved by -0.01500 0.00001 0.00002
F1 -0.00105 -0.00239 0.00502
F2 0.00098 -0.00212 0.00131
F3 -0.00044 0.00855 -0.00171
F4 -0.00309 0.00138 0.00287
F5 -0.03370 -0.03115 -0.00071
F6 0.00296 -0.00181 -0.00101
F7 -0.00897 0.00098 -0.00048
F8 -0.00072 -0.00084 0.00077
F9 0.00306 -0.00158 0.00980
F10 -0.00437 0.00153 -0.00032
F11 -0.00521 -0.00007 0.00482
F12 -0.00069 0.00079 -0.00826
F13 -0.00015 -0.00444 -0.00257
F14 -0.00157 0.00035 0.00048
F15 -0.00887 0.00944 0.00473
F16 -0.01888 -0.00324 -0.00145
F17 -0.00058 -0.00049 -0.00034
F18 -0.00006 0.00698 0.00246
F19 0.00921 -0.00115 -0.00383
F20 -0.02408 0.00404 -0.02387
F21 -0.00837 0.00659 -0.00646
F22 -0.01353 0.02330 0.00724
F23 -0.00097 0.00265 -0.00152
F24 -0.00902 -0.01329 0.00412
F25 0.00075 -0.00069 -0.00037
F26 0.29679 -0.02410 -0.02271
F27 -0.00457 -0.00210 0.00142
F28 -0.00030 0.00132 0.00106
F29 0.00201 0.00192 -0.00022
F30 0.00130 0.00432 -0.00538
F31 -0.01377 -0.00412 0.01810
F32 0.00116 -0.00905 0.00104
F33 0.00316 -0.00019 -0.00148
F34 -0.00551 -0.00254 -0.01775
F35 0.00999 -0.00101 -0.00067
F36 -0.00505 0.00167 0.00672
F37 -0.00046 0.00242 0.00007
F38 0.00023 -0.00063 0.00160
Ge1 -0.00096 0.00259 -0.00070
Ge2 0.00007 0.00329 -0.00519
Ge3 -0.00824 0.00103 -0.01114
Ge4 -0.14953 0.01888 0.02088
Ge5 0.00015 -0.00034 0.00430
Ge6 -0.00230 -0.00095 -0.00273
La1 0.00525 0.00300 0.01122
La2 0.01027 -0.00257 -0.00105
Yb1 0.00310 0.00292 0.00883
Yb2 -0.00012 0.00066 0.00058
Yb3 0.00385 -0.00084 0.00038
Yb4 -0.01919 0.00109 0.00209

F26 moved by 0.00270 0.01475 0.00000
F1 -0.00088 -0.00107 0.00270
F2 0.00046 -0.00078 -0.00011
F3 -0.00469 0.00713 -0.00191
F4 -0.00125 0.00132 0.00116
F5 0.02925 0.02223 0.00328
F6 0.00164 -0.00163 0.00115
F7 -0.00282 0.00264 0.00028
F8 -0.00015 0.00131 0.00024
F9 0.00312 -0.00164 0.00987
F10 -0.00167 0.00133 -0.00075
F11 -0.00286 -0.00006 0.00292
F12 -0.00003 0.00201 -0.00545
F13 0.00026 -0.00355 -0.00168
F14 -0.00147 0.00044 0.00017
F15 0.00214 -0.00158 0.00091
F16 0.00095 -0.00285 -0.00134
F17 0.00043 -0.00050 -0.00037
F18 -0.00050 0.00601 0.00144
F19 0.00536 -0.00110 -0.00346
F20 -0.00456 -0.00796 -0.00004
F21 -0.00140 0.00103 -0.00105
F22 -0.01878 0.01168 0.00606
F23 0.00170 0.00143 -0.00190
F24 0.00890 0.01128 0.00307
F25 -0.00050 -0.00021 -0.00033
F26 -0.03208 -0.06087 0.00042
F27 -0.00271 -0.00182 0.00142
F28 0.00011 0.00117 0.00081
F29 0.00157 0.00099 0.00044
F30 0.00143 0.00431 -0.00432
F31 0.00368 -0.00216 -0.01157
F32 0.00120 -0.00804 -0.00023
F33 0.00188 0.00020 -0.00111
F34 0.00296 -0.00483 0.00113
F35 0.00472 0.00248 -0.00039
F36 -0.00233 -0.00082 -0.00731
F37 -0.00090 0.00185 0.00055
F38 -0.00004 -0.00048 0.00201
Ge1 -0.00194 -0.01173 -0.00289
Ge2 0.00001 -0.00137 0.00018
Ge3 -0.00410 0.00170 -0.00159
Ge4 0.01754 0.02795 -0.00467
Ge5 0.00038 -0.00112 0.00263
Ge6 -0.00026 -0.00201 -0.00278
La1 0.00174 0.00274 0.00287
La2 -0.00273 -0.00989 0.00158
Yb1 -0.00265 0.00495 0.00263
Yb2 -0.00124 0.00054 0.00306
Yb3 0.00210 -0.00084 -0.00091
Yb4 -0.00099 0.01018 0.00319

F26 moved by -0.00270 -0.01475 0.00000
F1 -0.00107 -0.00352 0.00227
F2 0.00014 -0.00175 0.00105
F3 0.00226 -0.01496 -0.00033
F4 -0.00076 -0.00005 0.00081
F5 -0.03023 -0.01397 0.00021
F6 0.00144 -0.00134 0.00157
F7 -0.00260 -0.00097 -0.00029
F8 -0.00051 -0.00054 0.00034
F9 0.00313 -0.00145 0.00990
F10 -0.00245 0.00129 -0.00046
F11 -0.00267 0.00025 0.00298
F12 -0.00051 -0.00050 -0.00555
F13 0.00005 -0.00382 -0.00235
F14 -0.00141 0.00027 0.00012
F15 0.00041 -0.00116 0.00173
F16 0.00241 0.00140 -0.00128
F17 0.00044 -0.00083 -0.00032
F18 -0.00043 0.00592 0.00126
F19 0.00519 -0.00011 -0.00400
F20 0.00706 -0.00100 0.00777
F21 -0.00201 0.00169 -0.00087
F22 0.01693 -0.02438 -0.00855
F23 0.00177 0.00118 -0.00131
F24 -0.00817 -0.00355 0.00404
F25 -0.00055 -0.00075 -0.00035
F26 0.02721 0.06063 -0.00050
F27 -0.00288 -0.00133 0.00139
F28 0.00014 0.00113 0.00009
F29 0.00191 0.00070 0.00081
F30 0.00142 0.00300 -0.00407
F31 -0.00459 0.00572 -0.00079
F32 0.00110 -0.00740 0.00017
F33 0.00146 0.00001 -0.00117
F34 0.00015 0.00007 -0.00255
F35 0.00387 -0.00167 -0.00050
F36 -0.00151 0.00197 -0.00869
F37 -0.00088 0.00146 0.00076
F38 0.00000 -0.00077 0.00196
Ge1 0.00163 0.01128 0.00039
Ge2 0.00052 0.00018 -0.00282
Ge3 -0.00431 -0.00065 -0.00120
Ge4 -0.01715 -0.02276 0.00101
Ge5 0.00056 0.00128 0.00246
Ge6 0.00025 -0.00066 -0.00090
La1 0.00163 0.00024 0.00124
La2 0.00142 0.01125 -0.00276
Yb1 -0.00149 0.00344 0.00212
Yb2 -0.00130 0.00232 0.00292
Yb3 0.00169 0.00008 -0.00047
Yb4 0.00131 -0.00691 0.00270

F26 moved by 0.00455 -0.00043 0.01429
F1 -0.00104 -0.00227 0.00087
F2 -0.00013 -0.00162 -0.00004
F3 -0.00113 -0.00941 -0.00275
F4 -0.00058 0.00063 0.00031
F5 0.01362 0.01775 -0.00394
F6 0.00055 -0.00113 0.00446
F7 -0.00141 0.00047 -0.00042
F8 -0.00043 0.00010 0.00090
F9 0.00359 -0.00154 0.01223
F10 -0.00195 0.00094 -0.00023
F11 -0.00249 0.00032 0.00380
F12 -0.00014 0.00078 -0.00560
F13 0.00043 -0.00274 -0.00158
F14 -0.00111 0.00036 0.00128
F15 0.00461 -0.00545 -0.00125
F16 0.00685 0.00018 -0.00335
F17 0.00077 -0.00072 0.00000
F18 -0.00073 0.00667 0.00188
F19 0.00412 -0.00036 -0.00112
F20 0.02545 -0.01143 0.01975
F21 -0.00034 0.00006 -0.00106
F22 -0.00288 -0.00675 -0.00697
F23 0.00298 0.00009 -0.00108
F24 0.00143 0.00701 0.00142
F25 -0.00078 -0.00045 -0.00003
F26 -0.07212 0.00572 -0.04999
F27 -0.00238 -0.00074 0.00212
F28 0.00018 0.00064 0.00246
F29 0.00176 0.00003 0.00122
F30 0.00163 0.00310 -0.00449
F31 -0.01346 -0.00002 0.00089
F32 0.00072 -0.00815 0.00060
F33 0.00168 0.00036 -0.00058
F34 0.01355 -0.00301 0.01193
F35 0.00293 0.00062 -0.00111
F36 -0.00634 0.00150 -0.00675
F37 -0.00102 0.00067 0.00133
F38 -0.00022 -0.00067 0.00334
Ge1 0.00058 0.00057 0.00196
Ge2 0.00057 0.00123 -0.00303
Ge3 -0.00150 -0.00003 -0.00630
Ge4 0.01898 -0.00074 0.02462
Ge5 0.00010 0.00055 0.00053
Ge6 0.00028 -0.00191 -0.00432
La1 -0.00143 0.00097 -0.00648
La2 -0.00371 0.00051 0.00289
Yb1 -0.00455 0.00568 -0.00344
Yb2 -0.00115 0.00204 0.00166
Yb3 0.00130 -0.00073 -0.00249
Yb4 0.01440 0.00028 0.01594

F26 moved by -0.00455 0.00043 -0.01429
F1 -0.00091 -0.00233 0.00414
F2 0.00071 -0.00093 0.00096
F3 -0.00146 0.00182 0.00043
F4 -0.00141 0.00065 0.00162
F5 -0.01364 -0.00909 0.00768
F6 0.00253 -0.00184 -0.00175
F7 -0.00402 0.00119 0.00041
F8 -0.00023 0.00067 -0.00032
F9 0.00266 -0.00155 0.00754
F10 -0.00216 0.00166 -0.00099
F11 -0.00305 -0.00012 0.00210
F12 -0.00040 0.00074 -0.00543
F13 -0.00012 -0.00465 -0.00245
F14 -0.00177 0.00035 -0.00099
F15 -0.00199 0.00263 0.00388
F16 -0.00344 -0.00162 0.00074
F17 0.00010 -0.00061 -0.00068
F18 -0.00020 0.00525 0.00083
F19 0.00644 -0.00086 -0.00640
F20 -0.02381 0.00282 -0.01250
F21 -0.00306 0.00264 -0.00088
F22 0.00163 -0.00645 0.00423
F23 0.00046 0.00254 -0.00213
F24 -0.00100 0.00057 0.00571
F25 -0.00027 -0.00052 -0.00064
F26 0.06652 -0.00580 0.04975
F27 -0.00319 -0.00239 0.00069
F28 0.00006 0.00167 -0.00156
F29 0.00172 0.00164 0.00002
F30 0.00123 0.00421 -0.00387
F31 0.01227 0.00350 -0.01316
F32 0.00158 -0.00728 -0.00065
F33 0.00165 -0.00014 -0.00170
F34 -0.00998 -0.00173 -0.01288
F35 0.00566 0.00019 0.00022
F36 0.00257 -0.00037 -0.00928
F37 -0.00075 0.00265 -0.00001
F38 0.00018 -0.00058 0.00063
Ge1 -0.00087 -0.00102 -0.00447
Ge2 -0.00005 -0.00240 0.00041
Ge3 -0.00695 0.00109 0.00350
Ge4 -0.01912 0.00573 -0.02794
Ge5 0.00084 -0.00040 0.00453
Ge6 -0.00027 -0.00076 0.00065
La1 0.00484 0.00202 0.01067
La2 0.00233 0.00090 -0.00406
Yb1 0.00035 0.00275 0.00815
Yb2 -0.00139 0.00081 0.00429
Yb3 0.00248 -0.00005 0.00114
Yb4 -0.01332 0.00280 -0.01014

F27 moved by 0.01500 -0.00001 -0.00002
F1 -0.00104 -0.00225 0.00292
F2 0.00053 -0.00144 0.00041
F3 -0.00119 -0.00359 -0.00064
F4 -0.00061 0.00756 -0.00133
F5 -0.00008 0.00383 0.00115
F6 0.00452 -0.00146 -0.00255
F7 -0.00371 0.00097 -0.00003
F8 0.00036 -0.00015 0.00074
F9 0.00008 -0.00329 0.01041
F10 -0.00441 0.00056 -0.00040
F11 -0.00243 0.00002 0.00319
F12 0.00016 -0.00071 -0.00301
F13 0.00018 -0.00352 -0.00224
F14 -0.00137 0.00487 0.00339
F15 0.00059 -0.00079 0.00154
F16 0.00012 -0.00132 -0.00242
F17 0.00090 -0.00064 -0.00042
F18 -0.00043 0.00613 0.00153
F19 0.00479 -0.00060 -0.00361
F20 0.00110 -0.00448 0.00298
F21 -0.00364 0.00295 0.00175
F22 -0.00027 -0.00614 -0.00220
F23 0.00218 0.00086 -0.00158
F24 0.00010 0.00353 0.00404
F25 -0.00110 -0.00036 -0.00027
F26 -0.00062 -0.00033 -0.00029
F27 -0.07694 -0.02556 0.01469
F28 0.00109 0.00109 0.00025
F29 0.00767 0.00787 0.00163
F30 0.00143 0.00364 -0.00458
F31 0.00253 -0.00031 -0.00965
F32 0.00103 -0.00811 0.00032
F33 0.02310 -0.00792 -0.00377
F34 0.00869 0.00133 0.00706
F35 0.00508 0.00029 -0.00028
F36 -0.00177 0.00051 -0.00739
F37 -0.00097 0.00142 0.00021
F38 -0.00010 -0.00062 0.00124
Ge1 0.00028 -0.00007 -0.00362
Ge2 -0.00150 0.00193 -0.00226
Ge3 -0.00390 0.00119 -0.00256
Ge4 -0.00197 0.00319 0.00390
Ge5 0.00064 0.00018 0.00384
Ge6 -0.01168 -0.00223 -0.00460
La1 0.00042 0.00202 0.00485
La2 -0.00051 -0.00125 0.00139
Yb1 0.03370 0.05373 -0.00479
Yb2 -0.00253 0.00112 0.00068
Yb3 0.01957 -0.03449 -0.00759
Yb4 0.00201 0.00081 -0.00202

F27 moved by -0.01500 0.00001 0.00002
F1 -0.00090 -0.00235 0.00207
F2 0.00005 -0.00112 0.00051
F3 -0.00138 -0.00400 -0.00164
F4 -0.00146 -0.00623 0.00329
F5 -0.00003 0.00482 0.00244
F6 -0.00143 -0.00153 0.00526
F7 -0.00174 0.00069 0.00002
F8 -0.00102 0.00095 -0.00014
F9 0.00613 0.00026 0.00928
F10 0.00030 0.00204 -0.00080
F11 -0.00312 0.00017 0.00271
F12 -0.00068 0.00223 -0.00798
F13 0.00014 -0.00387 -0.00180
F14 -0.00157 -0.00413 -0.00309
F15 0.00197 -0.00196 0.00110
F16 0.00318 -0.00012 -0.00020
F17 -0.00002 -0.00067 -0.00027
F18 -0.00051 0.00581 0.00117
F19 0.00578 -0.00061 -0.00386
F20 0.00127 -0.00440 0.00464
F21 0.00023 -0.00024 -0.00367
F22 -0.00113 -0.00684 -0.00049
F23 0.00127 0.00176 -0.00163
F24 0.00037 0.00406 0.00312
F25 0.00005 -0.00060 -0.00041
F26 -0.00418 0.00015 0.00001
F27 0.07172 0.02448 -0.01200
F28 -0.00085 0.00122 0.00068
F29 -0.00421 -0.00635 -0.00037
F30 0.00143 0.00366 -0.00380
F31 -0.00347 0.00375 -0.00272
F32 0.00126 -0.00732 -0.00037
F33 -0.02015 0.00842 0.00166
F34 -0.00569 -0.00618 -0.00858
F35 0.00354 0.00052 -0.00061
F36 -0.00205 0.00063 -0.00863
F37 -0.00080 0.00190 0.00110
F38 0.00008 -0.00064 0.00269
Ge1 -0.00059 -0.00037 0.00107
Ge2 0.00201 -0.00305 -0.00040
Ge3 -0.00448 -0.00013 -0.00022
Ge4 0.00117 0.00187 -0.00727
Ge5 0.00028 -0.00002 0.00126
Ge6 0.01163 -0.00047 0.00087
La1 0.00295 0.00096 -0.00070
La2 -0.00080 0.00263 -0.00255
Yb1 -0.03805 -0.04751 0.00978
Yb2 0.00000 0.00172 0.00526
Yb3 -0.01522 0.03371 0.00619
Yb4 -0.00125 0.00230 0.00796

F27 moved by 0.00270 0.01475 0.00000
F1 -0.00106 -0.00207 0.00300
F2 0.00065 0.00099 0.00217
F3 -0.00057 -0.00078 -0.00123
F4 0.01089 0.01413 -0.01116
F5 0.00017 0.00562 0.00221
F6 0.00918 -0.00407 -0.00775
F7 -0.00250 0.00112 -0.00121
F8 -0.00011 0.00405 -0.00024
F9 -0.00174 0.00238 -0.00634
F10 -0.01116 0.00869 -0.00129
F11 -0.00406 0.00002 0.00233
F12 -0.00453 0.00343 -0.01414
F13 0.00006 -0.00156 -0.00139
F14 0.00807 0.00445 0.01289
F15 0.00032 0.00040 0.00208
F16 0.00056 -0.00160 -0.00003
F17 -0.00006 -0.00050 0.00014
F18 -0.00059 0.00948 0.00084
F19 0.00619 -0.00057 -0.00526
F20 0.00103 -0.00484 0.00364
F21 -0.00251 0.00792 0.00688
F22 -0.00056 -0.00873 -0.00213
F23 0.00265 -0.00042 -0.00139
F24 -0.00001 0.00121 0.00310
F25 -0.00059 -0.00036 0.00075
F26 -0.00157 -0.00048 0.00052
F27 -0.03760 -0.21095 -0.00186
F28 0.00068 -0.00009 0.00189
F29 0.01153 0.04999 -0.00192
F30 0.00130 0.00367 -0.00408
F31 -0.00238 0.00123 -0.00401
F32 0.00024 -0.01104 -0.00039
F33 -0.00864 -0.00429 0.00036
F34 0.01055 -0.00331 0.00941
F35 0.00360 0.00069 -0.00101
F36 -0.00188 0.00047 -0.00758
F37 -0.00151 -0.00039 0.00123
F38 -0.00317 0.00089 0.00889
Ge1 0.00097 -0.00175 0.00512
Ge2 0.00609 -0.00640 -0.00176
Ge3 -0.00077 0.00046 0.00639
Ge4 0.00030 0.00566 -0.00380
Ge5 0.00196 -0.00001 -0.00261
Ge6 0.00027 -0.00069 -0.00285
La1 -0.00013 0.00431 0.00589
La2 -0.00228 -0.00666 0.00364
Yb1 0.02916 0.06927 -0.00870
Yb2 -0.00422 0.00178 -0.00338
Yb3 -0.01160 0.06829 0.01924
Yb4 -0.00065 0.00099 -0.00507

F27 moved by -0.00270 -0.01475 0.00000
F1 -0.00089 -0.00253 0.00199
F2 -0.00005 -0.00354 -0.00124
F3 -0.00202 -0.00681 -0.00108
F4 -0.01263 -0.01264 0.01285
F5 -0.00027 0.00308 0.00140
F6 -0.00621 0.00123 0.01066
F7 -0.00295 0.00053 0.00119
F8 -0.00053 -0.00337 0.00080
F9 0.00806 -0.00538 0.02625
F10 0.00722 -0.00618 0.00010
F11 -0.00149 0.00018 0.00356
F12 0.00395 -0.00196 0.00304
F13 0.00025 -0.00580 -0.00262
F14 -0.01079 -0.00378 -0.01240
F15 0.00224 -0.00314 0.00054
F16 0.00276 0.00020 -0.00252
F17 0.00091 -0.00083 -0.00082
F18 -0.00034 0.00248 0.00187
F19 0.00438 -0.00064 -0.00221
F20 0.00134 -0.00403 0.00402
F21 -0.00088 -0.00522 -0.00896
F22 -0.00085 -0.00430 -0.00053
F23 0.00079 0.00303 -0.00181
F24 0.00048 0.00636 0.00406
F25 -0.00044 -0.00061 -0.00141
F26 -0.00328 0.00030 -0.00077
F27 0.03884 0.20738 0.00183
F28 -0.00044 0.00240 -0.00102
F29 -0.00823 -0.04834 0.00306
F30 0.00155 0.00363 -0.00430
F31 0.00133 0.00231 -0.00823
F32 0.00205 -0.00439 0.00033
F33 0.01213 0.00428 -0.00270
F34 -0.00744 -0.00126 -0.01093
F35 0.00501 0.00011 0.00012
F36 -0.00194 0.00068 -0.00844
F37 -0.00026 0.00367 0.00008
F38 0.00306 -0.00216 -0.00474
Ge1 -0.00128 0.00136 -0.00762
Ge2 -0.00561 0.00520 -0.00085
Ge3 -0.00764 0.00053 -0.00915
Ge4 -0.00105 -0.00063 0.00020
Ge5 -0.00100 0.00023 0.00757
Ge6 -0.00030 -0.00190 -0.00075
La1 0.00353 -0.00138 -0.00180
La2 0.00089 0.00807 -0.00472
Yb1 -0.03825 -0.06877 0.01453
Yb2 0.00164 0.00116 0.00933
Yb3 0.01322 -0.06083 -0.01888
Yb4 0.00139 0.00203 0.01114

F27 moved by 0.00455 -0.00043 0.01429
F1 -0.00100 -0.00237 0.00481
F2 -0.00005 -0.00177 -0.00101
F3 -0.00111 -0.00373 -0.00058
F4 -0.00170 -0.00157 -0.00146
F5 -0.00031 0.00491 0.00226
F6 0.00135 -0.00252 -0.00006
F7 -0.00296 0.00038 0.00062
F8 -0.00006 0.00086 -0.00012
F9 0.00427 -0.01126 0.02258
F10 -0.00205 0.00065 -0.00187
F11 -0.00130 -0.00009 0.00352
F12 0.00153 -0.00250 -0.00405
F13 0.00005 -0.00370 -0.00158
F14 0.00125 0.00643 0.00376
F15 0.00099 -0.00077 0.00221
F16 -0.00027 0.00053 0.00196
F17 0.00075 -0.00057 -0.00002
F18 -0.00006 0.00479 0.00244
F19 0.00407 -0.00067 -0.00209
F20 0.00109 -0.00462 0.00614
F21 -0.00167 0.00340 -0.00120
F22 -0.00121 -0.00691 -0.00113
F23 0.00214 0.00104 -0.00070
F24 0.00053 0.00321 0.00457
F25 -0.00105 -0.00025 0.00034
F26 -0.00190 -0.00014 0.00052
F27 -0.01226 -0.00720 -0.02831
F28 0.00079 0.00129 -0.00056
F29 0.00231 0.00533 0.00100
F30 0.00122 0.00371 -0.00259
F31 -0.00209 0.00290 -0.00681
F32 0.00163 -0.00750 0.00127
F33 0.00156 -0.00026 -0.00409
F34 0.00909 0.00270 0.00188
F35 0.00478 0.00018 0.00004
F36 -0.00129 0.00044 -0.00548
F37 -0.00139 0.00206 0.00136
F38 -0.00022 -0.00019 0.00174
Ge1 -0.00123 0.00166 -0.00601
Ge2 -0.00042 -0.00050 0.00146
Ge3 -0.00710 0.00214 -0.00992
Ge4 0.00321 0.00177 -0.00487
Ge5 0.00136 -0.00086 0.00012
Ge6 -0.00201 -0.00142 0.00036
La1 0.00219 0.00164 -0.00031
La2 0.00062 0.00053 -0.00128
Yb1 0.00044 0.00514 0.01397
Yb2 -0.00370 0.00100 -0.00173
Yb3 0.00250 0.00389 0.01235
Yb4 -0.00130 -0.00123 -0.00342

F27 moved by -0.00455 0.00043 -0.01429
F1 -0.00095 -0.00222 0.00018
F2 0.00064 -0.00077 0.00195
F3 -0.00147 -0.00384 -0.00170
F4 -0.00033 0.00283 0.00348
F5 0.00021 0.00374 0.00134
F6 0.00175 -0.00046 0.00272
F7 -0.00248 0.00130 -0.00063
F8 -0.00059 -0.00011 0.00070
F9 0.00198 0.00785 -0.00246
F10 -0.00210 0.00197 0.00065
F11 -0.00421 0.00029 0.00238
F12 -0.00211 0.00410 -0.00699
F13 0.00026 -0.00368 -0.00246
F14 -0.00409 -0.00557 -0.00343
F15 0.00156 -0.00199 0.00043
F16 0.00363 -0.00201 -0.00467
F17 0.00012 -0.00076 -0.00067
F18 -0.00087 0.00712 0.00028
F19 0.00647 -0.00054 -0.00536
F20 0.00129 -0.00425 0.00148
F21 -0.00174 -0.00073 -0.00069
F22 -0.00018 -0.00607 -0.00154
F23 0.00132 0.00158 -0.00250
F24 -0.00006 0.00437 0.00257
F25 0.00000 -0.00071 -0.00102
F26 -0.00292 -0.00004 -0.00079
F27 0.00607 0.00437 0.03127
F28 -0.00053 0.00102 0.00145
F29 0.00127 -0.00362 0.00029
F30 0.00164 0.00360 -0.00579
F31 0.00111 0.00058 -0.00545
F32 0.00067 -0.00794 -0.00132
F33 0.00193 0.00043 0.00179
F34 -0.00612 -0.00757 -0.00326
F35 0.00382 0.00063 -0.00092
F36 -0.00253 0.00071 -0.01053
F37 -0.00039 0.00126 -0.00005
F38 0.00019 -0.00105 0.00218
Ge1 0.00094 -0.00214 0.00351
Ge2 0.00095 -0.00066 -0.00410
Ge3 -0.00134 -0.00107 0.00706
Ge4 -0.00410 0.00331 0.00142
Ge5 -0.00042 0.00100 0.00498
Ge6 0.00193 -0.00126 -0.00403
La1 0.00119 0.00136 0.00450
La2 -0.00195 0.00085 0.00008
Yb1 -0.00414 0.00404 -0.00942
Yb2 0.00113 0.00184 0.00766
Yb3 0.00147 -0.00549 -0.01407
Yb4 0.00209 0.00441 0.00949

F28 moved by 0.01500 -0.00001 -0.00002
F1 -0.00087 -0.00234 -0.00260
F2 0.00029 -0.00125 0.00021
F3 -0.00137 -0.00417 -0.00163
F4 -0.00163 0.00094 0.00107
F5 -0.00004 0.00411 0.00184
F6 0.00629 -0.00650 -0.00095
F7 -0.00332 0.00086 -0.00044
F8 -0.00185 0.00496 -0.00102
F9 0.00457 -0.00119 0.01100
F10 -0.00255 0.00128 -0.00038
F11 -0.00449 0.00327 0.00145
F12 -0.00015 0.00091 -0.00609
F13 0.00035 -0.00635 -0.00196
F14 0.01422 -0.00920 0.00691
F15 0.00096 -0.00134 0.00124
F16 0.00130 -0.00072 -0.00128
F17 -0.00164 0.00295 0.00262
F18 -0.00061 0.00325 0.00136
F19 0.00828 -0.00079 -0.00391
F20 0.00168 -0.00417 0.00566
F21 -0.00173 0.00124 -0.00134
F22 -0.00064 -0.00633 -0.00129
F23 -0.00502 0.00503 -0.00473
F24 0.00024 0.00415 0.00315
F25 0.00421 -0.00085 -0.00043
F26 -0.00199 -0.00018 -0.00020
F27 -0.00182 -0.00118 0.00179
F28 -0.05663 0.00831 0.01470
F29 0.00197 0.00010 0.00050
F30 0.00168 0.00387 -0.00352
F31 -0.00052 0.00173 -0.00638
F32 0.00513 -0.00383 -0.00294
F33 0.00891 0.00402 -0.01651
F34 0.00149 -0.00244 -0.00136
F35 0.00492 0.00036 -0.00084
F36 -0.00203 0.00088 -0.00908
F37 0.00449 0.00467 0.00427
F38 0.00132 -0.00036 0.00185
Ge1 -0.00020 -0.00071 0.00205
Ge2 0.00072 -0.00176 -0.00099
Ge3 -0.00718 -0.00260 -0.00025
Ge4 -0.00064 0.00286 -0.00238
Ge5 -0.00374 -0.00327 0.00021
Ge6 0.01906 -0.00396 0.00168
La1 0.00950 -0.00029 -0.00018
La2 -0.00046 0.00073 -0.00029
Yb1 -0.00522 0.00537 0.00397
Yb2 0.00951 -0.00015 0.00552
Yb3 -0.00545 -0.00148 -0.00427
Yb4 0.00069 0.00156 0.00421

F28 moved by -0.01500 0.00001 0.00002
F1 -0.00111 -0.00225 0.00769
F2 0.00030 -0.00135 0.00073
F3 -0.00120 -0.00340 -0.00065
F4 -0.00031 0.00032 0.00087
F5 -0.00007 0.00455 0.00177
F6 -0.00313 0.00341 0.00360
F7 -0.00211 0.00081 0.00044
F8 0.00113 -0.00441 0.00160
F9 0.00168 -0.00191 0.00874
F10 -0.00153 0.00131 -0.00084
F11 -0.00101 -0.00310 0.00443
F12 -0.00041 0.00061 -0.00494
F13 -0.00004 -0.00106 -0.00208
F14 -0.01759 0.01030 -0.00680
F15 0.00160 -0.00142 0.00141
F16 0.00203 -0.00072 -0.00133
F17 0.00243 -0.00428 -0.00332
F18 -0.00030 0.00871 0.00134
F19 0.00227 -0.00043 -0.00355
F20 0.00070 -0.00470 0.00202
F21 -0.00168 0.00147 -0.00059
F22 -0.00074 -0.00665 -0.00134
F23 0.00852 -0.00237 0.00145
F24 0.00023 0.00342 0.00401
F25 -0.00527 -0.00012 -0.00024
F26 -0.00284 0.00000 -0.00005
F27 -0.00376 -0.00197 0.00100
F28 0.05709 -0.00638 -0.01464
F29 0.00150 0.00159 0.00073
F30 0.00117 0.00344 -0.00483
F31 -0.00046 0.00176 -0.00588
F32 -0.00293 -0.01170 0.00299
F33 -0.00525 -0.00366 0.01372
F34 0.00163 -0.00228 -0.00003
F35 0.00367 0.00044 -0.00003
F36 -0.00179 0.00026 -0.00690
F37 -0.00610 -0.00129 -0.00284
F38 -0.00138 -0.00088 0.00210
Ge1 -0.00008 0.00028 -0.00464
Ge2 -0.00021 0.00069 -0.00164
Ge3 -0.00125 0.00372 -0.00256
Ge4 -0.00021 0.00218 -0.00116
Ge5 0.00474 0.00335 0.00483
Ge6 -0.01905 0.00119 -0.00468
La1 -0.00602 0.00311 0.00449
La2 -0.00091 0.00068 -0.00096
Yb1 0.00107 0.00304 0.00083
Yb2 -0.01241 0.00343 0.00091
Yb3 0.00928 0.00069 0.00302
Yb4 0.00009 0.00156 0.00179

F28 moved by 0.00270 0.01475 0.00000
F1 -0.00064 -0.00236 0.00542
F2 0.00046 -0.00061 0.00019
F3 -0.00115 -0.00332 -0.00111
F4 -0.00082 0.00078 0.00045
F5 -0.00001 0.00474 0.00132
F6 -0.00451 0.00236 0.00567
F7 -0.00247 0.00068 -0.00008
F8 0.00329 0.02144 -0.01890
F9 0.00375 -0.00121 0.01078
F10 -0.00321 0.00222 -0.00059
F11 0.00395 0.00837 -0.00157
F12 -0.00022 0.00086 -0.00620
F13 0.00072 0.00145 -0.00181
F14 -0.00853 0.00125 -0.00174
F15 0.00119 -0.00088 0.00102
F16 0.00171 -0.00069 -0.00178
F17 0.00809 0.00749 0.00757
F18 -0.00009 0.00994 0.00147
F19 0.00278 0.00005 -0.00382
F20 0.00025 -0.00478 0.00017
F21 -0.00183 0.00165 -0.00082
F22 -0.00093 -0.00694 -0.00210
F23 0.00371 -0.00544 -0.00576
F24 0.00027 0.00319 0.00329
F25 -0.00305 -0.00004 -0.00011
F26 -0.00249 -0.00006 -0.00062
F27 -0.00268 -0.00272 0.00160
F28 -0.00291 -0.06810 0.02937
F29 0.00183 0.00210 0.00084
F30 0.00176 0.00348 -0.00364
F31 -0.00089 0.00178 -0.00739
F32 0.00236 -0.00972 -0.00134
F33 0.00608 -0.00027 -0.00397
F34 0.00219 -0.00293 -0.00074
F35 0.00416 0.00038 -0.00050
F36 -0.00182 0.00087 -0.00978
F37 -0.00087 -0.00225 0.00132
F38 0.00031 -0.00025 0.00251
Ge1 -0.00032 0.00041 -0.00135
Ge2 -0.00061 -0.00766 0.00023
Ge3 -0.00936 -0.00243 0.00099
Ge4 0.00006 0.00221 0.00184
Ge5 -0.00411 -0.00038 0.00045
Ge6 0.00293 0.01869 -0.01464
La1 0.00553 0.00587 0.00553
La2 -0.00033 0.00009 0.00038
Yb1 -0.00034 0.00358 -0.00159
Yb2 -0.00501 0.01642 0.00414
Yb3 0.00157 -0.00065 0.00080
Yb4 0.00019 0.00135 0.00461

F28 moved by -0.00270 -0.01475 0.00000
F1 -0.00131 -0.00223 -0.00039
F2 0.00011 -0.00200 0.00069
F3 -0.00143 -0.00426 -0.00118
F4 -0.00115 0.00047 0.00152
F5 -0.00009 0.00391 0.00229
F6 0.00773 -0.00538 -0.00304
F7 -0.00298 0.00098 0.00008
F8 -0.00379 -0.01984 0.01879
F9 0.00248 -0.00188 0.00896
F10 -0.00093 0.00039 -0.00063
F11 -0.00969 -0.00849 0.00765
F12 -0.00034 0.00065 -0.00480
F13 -0.00040 -0.00885 -0.00222
F14 0.00562 -0.00061 0.00201
F15 0.00137 -0.00187 0.00163
F16 0.00162 -0.00075 -0.00083
F17 -0.00704 -0.00857 -0.00800
F18 -0.00086 0.00195 0.00124
F19 0.00782 -0.00126 -0.00364
F20 0.00215 -0.00408 0.00753
F21 -0.00158 0.00105 -0.00111
F22 -0.00045 -0.00602 -0.00054
F23 -0.00027 0.00815 0.00245
F24 0.00019 0.00439 0.00386
F25 0.00199 -0.00092 -0.00056
F26 -0.00233 -0.00012 0.00037
F27 -0.00290 -0.00039 0.00121
F28 0.00321 0.06995 -0.02869
F29 0.00166 -0.00044 0.00040
F30 0.00110 0.00382 -0.00471
F31 -0.00010 0.00173 -0.00490
F32 -0.00008 -0.00568 0.00130
F33 -0.00288 0.00044 0.00161
F34 0.00093 -0.00178 -0.00064
F35 0.00445 0.00042 -0.00037
F36 -0.00200 0.00028 -0.00619
F37 -0.00091 0.00558 -0.00003
F38 -0.00035 -0.00102 0.00142
Ge1 0.00003 -0.00084 -0.00123
Ge2 0.00115 0.00650 -0.00276
Ge3 0.00104 0.00345 -0.00384
Ge4 -0.00092 0.00282 -0.00536
Ge5 0.00499 0.00060 0.00465
Ge6 -0.00289 -0.02155 0.01103
La1 -0.00204 -0.00315 -0.00122
La2 -0.00101 0.00134 -0.00162
Yb1 -0.00381 0.00480 0.00637
Yb2 0.00204 -0.01336 0.00221
Yb3 0.00225 -0.00009 -0.00215
Yb4 0.00059 0.00176 0.00138

F28 moved by 0.00455 -0.00043 0.01429
F1 -0.00149 -0.00183 0.01051
F2 0.00043 -0.00619 0.00148
F3 -0.00158 -0.00368 0.00067
F4 0.00296 -0.00185 0.00311
F5 -0.00004 0.00386 0.00405
F6 0.00431 -0.00235 -0.00873
F7 -0.00195 0.00116 0.00249
F8 -0.00283 -0.01936 -0.00553
F9 0.00146 -0.00163 0.00486
F10 0.00054 -0.00001 -0.00130
F11 -0.00741 -0.00424 0.00172
F12 -0.00158 -0.00010 -0.00165
F13 0.00065 -0.00799 -0.00203
F14 0.00259 -0.00350 -0.00784
F15 0.00165 -0.00181 0.00401
F16 0.00247 -0.00064 0.00079
F17 0.00771 0.00905 0.00371
F18 -0.00091 0.00824 0.00015
F19 0.00880 -0.00142 -0.00383
F20 0.00352 -0.00450 0.01254
F21 -0.00146 0.00113 0.00028
F22 0.00133 -0.00461 0.00374
F23 -0.00126 -0.00140 0.02870
F24 -0.00036 0.00398 0.00617
F25 -0.00381 0.00053 -0.00063
F26 -0.00285 0.00033 0.00207
F27 -0.00268 0.00003 0.00064
F28 -0.00427 0.02986 -0.14005
F29 0.00160 -0.00050 -0.00049
F30 0.00167 0.00391 0.00101
F31 0.00082 0.00267 -0.00250
F32 -0.00235 -0.01052 0.00014
F33 -0.01760 0.00007 -0.00999
F34 -0.00120 0.00038 0.00154
F35 0.00297 0.00021 0.00200
F36 -0.00164 -0.00010 -0.00426
F37 0.00510 0.00562 0.00169
F38 0.00140 -0.00083 -0.00477
Ge1 0.00241 0.00028 -0.01469
Ge2 0.00007 0.00703 0.00030
Ge3 -0.00094 0.00357 0.00103
Ge4 -0.00330 0.00045 -0.01599
Ge5 -0.00594 -0.00354 0.00450
Ge6 0.00902 -0.01182 0.10540
La1 -0.00734 0.01141 0.00795
La2 -0.00391 0.00431 -0.01319
Yb1 -0.00264 0.00259 0.00923
Yb2 0.01144 -0.01047 0.01167
Yb3 0.00463 0.00328 0.00527
Yb4 0.00173 0.00093 -0.00590

F28 moved by -0.00455 0.00043 -0.01429
F1 -0.00045 -0.00277 -0.00561
F2 0.00017 0.00372 -0.00051
F3 -0.00099 -0.00389 -0.00296
F4 -0.00500 0.00313 -0.00112
F5 -0.00007 0.00480 -0.00046
F6 -0.00130 -0.00055 0.01142
F7 -0.00349 0.00051 -0.00250
F8 0.00218 0.02022 0.00630
F9 0.00481 -0.00145 0.01491
F10 -0.00466 0.00261 0.00010
F11 0.00186 0.00449 0.00409
F12 0.00106 0.00163 -0.00937
F13 -0.00034 0.00053 -0.00202
F14 -0.00536 0.00414 0.00828
F15 0.00090 -0.00095 -0.00139
F16 0.00085 -0.00082 -0.00341
F17 -0.00682 -0.01019 -0.00437
F18 -0.00003 0.00369 0.00254
F19 0.00183 0.00020 -0.00365
F20 -0.00114 -0.00437 -0.00491
F21 -0.00195 0.00157 -0.00219
F22 -0.00274 -0.00839 -0.00644
F23 0.00450 0.00396 -0.03082
F24 0.00082 0.00361 0.00098
F25 0.00278 -0.00149 -0.00005
F26 -0.00196 -0.00052 -0.00234
F27 -0.00288 -0.00317 0.00220
F28 0.00291 -0.02984 0.14658
F29 0.00188 0.00218 0.00175
F30 0.00119 0.00339 -0.00941
F31 -0.00182 0.00080 -0.00976
F32 0.00466 -0.00487 -0.00025
F33 0.02109 0.00011 0.00791
F34 0.00437 -0.00515 -0.00291
F35 0.00565 0.00060 -0.00290
F36 -0.00219 0.00124 -0.01180
F37 -0.00677 -0.00225 -0.00037
F38 -0.00143 -0.00042 0.00872
Ge1 -0.00273 -0.00077 0.01224
Ge2 0.00045 -0.00822 -0.00301
Ge3 -0.00757 -0.00258 -0.00374
Ge4 0.00247 0.00466 0.01254
Ge5 0.00688 0.00371 0.00065
Ge6 -0.00764 0.01134 -0.11754
La1 0.01113 -0.00896 -0.00305
La2 0.00262 -0.00297 0.01204
Yb1 -0.00152 0.00581 -0.00462
Yb2 -0.01436 0.01373 -0.00502
Yb3 -0.00092 -0.00404 -0.00678
Yb4 -0.00098 0.00224 0.01203

F29 moved by 0.01500 -0.00001 -0.00002
F1 -0.00109 -0.00218 0.00289
F2 0.00199 -0.00034 0.00187
F3 -0.00193 -0.00411 0.00013
F4 0.00465 -0.00582 -0.00382
F5 0.00038 0.00454 0.00185
F6 -0.00331 -0.00386 0.00168
F7 -0.00393 0.00083 0.00003
F8 0.00048 0.00260 0.00037
F9 0.00484 -0.00136 0.01287
F10 0.01843 0.00270 0.00002
F11 -0.00170 -0.00026 0.00212
F12 -0.00073 0.00441 -0.00146
F13 0.00011 -0.00431 -0.00255
F14 -0.00062 -0.00132 0.00156
F15 0.00111 -0.00160 0.00047
F16 0.00244 -0.00039 -0.00171
F17 0.00119 -0.00050 -0.00074
F18 -0.00010 0.00569 0.00168
F19 0.00481 -0.00058 -0.00334
F20 0.00121 -0.00442 0.00352
F21 0.00254 0.00443 -0.01205
F22 -0.00043 -0.00722 -0.00155
F23 0.00189 0.00126 -0.00165
F24 0.00020 0.00466 0.00398
F25 -0.00163 -0.00030 -0.00071
F26 -0.00268 -0.00022 -0.00003
F27 0.00316 0.00746 0.00034
F28 0.00036 0.00120 0.00024
F29 -0.05948 -0.02328 0.01122
F30 0.00148 0.00364 -0.00478
F31 0.00036 0.00061 -0.00423
F32 0.00140 -0.00745 0.00032
F33 0.00038 0.00166 -0.00098
F34 -0.00235 -0.00248 -0.00276
F35 0.00505 0.00042 -0.00006
F36 -0.00188 0.00059 -0.00828
F37 -0.00079 0.00278 0.00037
F38 -0.00034 0.00319 -0.00637
Ge1 0.00073 -0.00126 -0.00505
Ge2 -0.01456 -0.00382 -0.00421
Ge3 -0.00622 0.00074 -0.00332
Ge4 -0.00168 0.00325 -0.00223
Ge5 0.00037 -0.00070 0.00609
Ge6 -0.00146 -0.00283 -0.00222
La1 0.00235 0.00177 0.00257
La2 -0.00437 0.00157 0.00278
Yb1 0.03223 0.04722 0.00605
Yb2 -0.00247 0.00149 0.00167
Yb3 0.01629 -0.02924 0.00234
Yb4 0.00334 0.00112 0.00507

F29 moved by -0.01500 0.00001 0.00002
F1 -0.00085 -0.00242 0.00210
F2 -0.00143 -0.00224 -0.00099
F3 -0.00063 -0.00347 -0.00242
F4 -0.00664 0.00694 0.00573
F5 -0.00049 0.00412 0.00173
F6 0.00642 0.00082 0.00099
F7 -0.00152 0.00084 -0.00003
F8 -0.00114 -0.00191 0.00021
F9 0.00140 -0.00172 0.00691
F10 -0.02257 -0.00006 -0.00123
F11 -0.00383 0.00046 0.00380
F12 0.00025 -0.00290 -0.00953
F13 0.00020 -0.00308 -0.00149
F14 -0.00232 0.00202 -0.00131
F15 0.00143 -0.00115 0.00217
F16 0.00087 -0.00106 -0.00092
F17 -0.00030 -0.00082 0.00005
F18 -0.00084 0.00623 0.00103
F19 0.00574 -0.00064 -0.00412
F20 0.00116 -0.00445 0.00410
F21 -0.00594 -0.00165 0.00996
F22 -0.00097 -0.00576 -0.00114
F23 0.00156 0.00137 -0.00156
F24 0.00027 0.00293 0.00317
F25 0.00058 -0.00066 0.00004
F26 -0.00213 0.00003 -0.00024
F27 -0.00872 -0.01036 0.00251
F28 -0.00011 0.00111 0.00067
F29 0.06252 0.02241 -0.00971
F30 0.00139 0.00367 -0.00360
F31 -0.00136 0.00290 -0.00811
F32 0.00089 -0.00798 -0.00037
F33 0.00302 -0.00145 -0.00130
F34 0.00549 -0.00228 0.00138
F35 0.00357 0.00038 -0.00083
F36 -0.00194 0.00055 -0.00772
F37 -0.00098 0.00055 0.00094
F38 0.00040 -0.00443 0.01028
Ge1 -0.00106 0.00082 0.00250
Ge2 0.01525 0.00279 0.00162
Ge3 -0.00217 0.00030 0.00049
Ge4 0.00086 0.00179 -0.00117
Ge5 0.00055 0.00086 -0.00096
Ge6 0.00144 0.00021 -0.00147
La1 0.00100 0.00121 0.00160
La2 0.00311 -0.00018 -0.00392
Yb1 -0.03583 -0.03663 -0.00115
Yb2 -0.00003 0.00136 0.00429
Yb3 -0.01295 0.02864 -0.00378
Yb4 -0.00255 0.00199 0.00080

F29 moved by 0.00270 0.01475 0.00000
F1 -0.00100 -0.00247 0.00216
F2 0.00055 -0.00357 -0.00131
F3 -0.00216 -0.00735 -0.00098
F4 -0.01437 0.00074 0.01144
F5 -0.00011 0.00343 0.00158
F6 -0.00645 0.01191 0.01955
F7 -0.00368 0.00055 0.00126
F8 -0.00016 -0.00263 0.00111
F9 0.00701 -0.00103 0.01641
F10 0.00818 -0.00254 -0.00045
F11 -0.00249 0.00006 0.00340
F12 0.00414 0.00560 0.00808
F13 0.00028 -0.00687 -0.00296
F14 -0.00982 0.00074 -0.00854
F15 0.00217 -0.00311 0.00025
F16 0.00272 0.00023 -0.00175
F17 0.00183 -0.00065 -0.00110
F18 -0.00039 0.00353 0.00165
F19 0.00532 -0.00068 -0.00281
F20 0.00141 -0.00411 0.00435
F21 0.00557 -0.00086 -0.01487
F22 -0.00080 -0.00492 -0.00074
F23 0.00062 0.00322 -0.00163
F24 0.00050 0.00686 0.00443
F25 -0.00147 -0.00038 -0.00172
F26 -0.00353 0.00022 -0.00060
F27 0.00541 0.04791 0.00495
F28 -0.00057 0.00257 -0.00069
F29 -0.03521 -0.21972 0.01449
F30 0.00159 0.00363 -0.00457
F31 -0.00036 0.00221 -0.00639
F32 0.00173 -0.00520 0.00021
F33 0.00976 0.00549 -0.00182
F34 -0.00084 0.00563 -0.01126
F35 0.00540 0.00001 0.00028
F36 -0.00202 0.00067 -0.00859
F37 0.00006 0.00521 -0.00001
F38 0.00552 0.00173 -0.01646
Ge1 -0.00079 0.00169 -0.01030
Ge2 -0.00463 0.00587 -0.00001
Ge3 -0.00624 0.00061 -0.00597
Ge4 -0.00052 0.00073 -0.00125
Ge5 -0.00147 -0.00041 0.01102
Ge6 -0.00225 -0.00372 -0.00139
La1 0.00404 -0.00174 -0.00508
La2 -0.00042 0.00749 -0.00319
Yb1 0.03119 0.06186 0.00857
Yb2 0.00107 0.00058 0.00727
Yb3 -0.00530 0.08001 -0.01819
Yb4 0.00106 0.00096 0.01217

F29 moved by -0.00270 -0.01475 0.00000
F1 -0.00095 -0.00211 0.00286
F2 0.00007 0.00106 0.00227
F3 -0.00040 -0.00019 -0.00125
F4 0.01250 0.00074 -0.00961
F5 0.00001 0.00522 0.00202
F6 0.00934 -0.01470 -0.01646
F7 -0.00176 0.00113 -0.00127
F8 -0.00049 0.00350 -0.00053
F9 -0.00069 -0.00211 0.00349
F10 -0.01208 0.00504 -0.00074
F11 -0.00302 0.00012 0.00248
F12 -0.00476 -0.00410 -0.01934
F13 0.00003 -0.00052 -0.00108
F14 0.00708 0.00008 0.00900
F15 0.00039 0.00034 0.00239
F16 0.00062 -0.00170 -0.00088
F17 -0.00095 -0.00066 0.00041
F18 -0.00054 0.00838 0.00106
F19 0.00523 -0.00054 -0.00464
F20 0.00097 -0.00477 0.00329
F21 -0.00899 0.00339 0.01287
F22 -0.00060 -0.00807 -0.00194
F23 0.00283 -0.00059 -0.00157
F24 -0.00003 0.00072 0.00270
F25 0.00041 -0.00057 0.00105
F26 -0.00130 -0.00042 0.00034
F27 -0.01081 -0.05107 -0.00230
F28 0.00081 -0.00026 0.00160
F29 0.03212 0.22382 -0.01494
F30 0.00127 0.00368 -0.00380
F31 -0.00061 0.00124 -0.00586
F32 0.00057 -0.01023 -0.00024
F33 -0.00660 -0.00530 -0.00046
F34 0.00390 -0.01029 0.00964
F35 0.00320 0.00081 -0.00117
F36 -0.00180 0.00047 -0.00742
F37 -0.00183 -0.00185 0.00133
F38 -0.00558 -0.00286 0.02054
Ge1 0.00047 -0.00228 0.00779
Ge2 0.00486 -0.00713 -0.00269
Ge3 -0.00222 0.00050 0.00309
Ge4 -0.00033 0.00436 -0.00220
Ge5 0.00240 0.00051 -0.00587
Ge6 0.00233 0.00099 -0.00229
La1 -0.00064 0.00477 0.00921
La2 -0.00090 -0.00616 0.00198
Yb1 -0.03059 -0.04643 -0.00349
Yb2 -0.00364 0.00225 -0.00139
Yb3 0.01098 -0.09048 0.01822
Yb4 -0.00027 0.00229 -0.00616

F29 moved by 0.00455 -0.00043 0.01429
F1 -0.00100 -0.00205 0.00525
F2 0.00084 -0.00198 -0.00090
F3 -0.00091 -0.00301 0.00197
F4 -0.00264 0.00334 -0.00227
F5 -0.00012 0.00404 0.00227
F6 -0.00110 0.00685 0.00506
F7 -0.00359 0.00119 0.00080
F8 -0.00005 0.00180 -0.00047
F9 0.00408 -0.00099 0.01039
F10 0.00541 0.00208 -0.00170
F11 -0.00270 -0.00003 0.00277
F12 0.00120 0.00701 -0.00150
F13 -0.00015 -0.00295 -0.00079
F14 0.00031 -0.00220 0.00105
F15 0.00077 -0.00123 0.00259
F16 0.00084 -0.00119 -0.00095
F17 -0.00108 -0.00079 0.00040
F18 -0.00003 0.00624 0.00197
F19 0.00564 -0.00052 -0.00306
F20 0.00149 -0.00460 0.00563
F21 -0.00941 -0.00311 0.00451
F22 -0.00067 -0.00630 -0.00124
F23 0.00143 0.00146 -0.00087
F24 0.00030 0.00417 0.00455
F25 0.00050 -0.00080 0.00092
F26 -0.00166 -0.00046 0.00025
F27 -0.00026 -0.00283 0.00098
F28 0.00010 0.00136 -0.00066
F29 -0.00579 0.01266 -0.03976
F30 0.00118 0.00365 -0.00213
F31 -0.00037 0.00151 -0.00638
F32 0.00134 -0.00796 0.00049
F33 0.00006 0.00022 -0.00224
F34 -0.00078 -0.00574 -0.00147
F35 0.00519 0.00053 0.00027
F36 -0.00144 0.00050 -0.00609
F37 -0.00129 0.00020 0.00161
F38 -0.00674 -0.00891 0.01754
Ge1 -0.00103 -0.00294 -0.00858
Ge2 -0.00588 -0.00127 0.00146
Ge3 -0.00606 0.00026 -0.00441
Ge4 -0.00064 0.00336 -0.00331
Ge5 0.00217 0.00117 -0.00556
Ge6 0.00028 -0.00185 0.00066
La1 0.00347 0.00022 -0.00183
La2 0.00102 -0.00102 -0.00273
Yb1 0.01070 0.01886 0.01413
Yb2 -0.00273 0.00213 -0.00014
Yb3 0.00886 -0.02466 0.01347
Yb4 0.00092 0.00457 -0.00191

F29 moved by -0.00455 0.00043 -0.01429
F1 -0.00095 -0.00255 -0.00027
F2 -0.00028 -0.00055 0.00185
F3 -0.00167 -0.00458 -0.00434
F4 0.00057 -0.00204 0.00431
F5 0.00001 0.00463 0.00133
F6 0.00415 -0.00969 -0.00236
F7 -0.00184 0.00047 -0.00081
F8 -0.00061 -0.00105 0.00105
F9 0.00217 -0.00209 0.00936
F10 -0.00955 0.00054 0.00048
F11 -0.00284 0.00022 0.00312
F12 -0.00178 -0.00564 -0.00959
F13 0.00046 -0.00442 -0.00325
F14 -0.00319 0.00286 -0.00078
F15 0.00178 -0.00151 0.00004
F16 0.00249 -0.00026 -0.00167
F17 0.00193 -0.00053 -0.00108
F18 -0.00090 0.00570 0.00073
F19 0.00493 -0.00069 -0.00441
F20 0.00089 -0.00427 0.00199
F21 0.00616 0.00588 -0.00646
F22 -0.00073 -0.00669 -0.00144
F23 0.00202 0.00115 -0.00234
F24 0.00017 0.00340 0.00259
F25 -0.00154 -0.00016 -0.00159
F26 -0.00317 0.00028 -0.00051
F27 -0.00536 -0.00030 0.00190
F28 0.00014 0.00095 0.00157
F29 0.01004 -0.01088 0.04157
F30 0.00168 0.00366 -0.00624
F31 -0.00062 0.00197 -0.00589
F32 0.00095 -0.00748 -0.00054
F33 0.00332 0.00000 -0.00005
F34 0.00395 0.00105 0.00012
F35 0.00341 0.00027 -0.00116
F36 -0.00239 0.00065 -0.00992
F37 -0.00049 0.00309 -0.00030
F38 0.00649 0.00738 -0.01321
Ge1 0.00074 0.00255 0.00612
Ge2 0.00647 0.00009 -0.00413
Ge3 -0.00236 0.00078 0.00162
Ge4 -0.00019 0.00169 -0.00015
Ge5 -0.00124 -0.00100 0.01061
Ge6 -0.00032 -0.00082 -0.00432
La1 -0.00009 0.00276 0.00600
La2 -0.00234 0.00241 0.00152
Yb1 -0.01523 -0.01084 -0.00979
Yb2 0.00016 0.00075 0.00611
Yb3 -0.00529 0.02436 -0.01538
Yb4 -0.00020 -0.00146 0.00801

F30 moved by 0.01500 -0.00001 -0.00002
F1 0.00088 -0.00234 0.00341
F2 -0.00052 -0.00145 -0.00010
F3 -0.00028 -0.00343 -0.00112
F4 -0.00054 0.00087 0.00022
F5 -0.00058 0.00499 0.00242
F6 0.00149 -0.00147 0.00110
F7 0.00169 0.00100 -0.00267
F8 -0.00030 0.00046 0.00088
F9 0.00310 -0.00165 0.00948
F10 -0.00193 0.00125 -0.00076
F11 -0.00244 -0.00004 0.00291
F12 0.00057 0.00070 -0.00562
F13 -0.00483 0.00091 -0.00438
F14 -0.00089 0.00010 -0.00109
F15 0.00388 -0.00707 -0.00190
F16 0.00130 -0.00068 -0.00145
F17 0.01332 -0.00441 0.01989
F18 0.00086 0.00624 0.00128
F19 0.00542 -0.00052 -0.00379
F20 0.00060 -0.00340 0.00385
F21 -0.00153 0.00115 -0.00165
F22 -0.00123 -0.00605 -0.00141
F23 0.00340 0.00259 -0.00007
F24 0.00104 0.00332 0.00375
F25 0.02877 0.00235 -0.02335
F26 -0.00227 -0.00011 0.00003
F27 -0.00279 -0.00170 0.00118
F28 0.00038 0.00144 0.00063
F29 0.00179 0.00100 0.00035
F30 -0.06161 -0.00073 0.03143
F31 -0.00056 0.00185 -0.00609
F32 0.00175 -0.00882 -0.00015
F33 0.00135 0.00007 -0.00131
F34 0.00165 -0.00247 -0.00120
F35 0.00938 0.00028 0.00417
F36 -0.00134 0.00031 -0.00725
F37 -0.00676 -0.00098 -0.00185
F38 -0.00171 -0.00044 0.00051
Ge1 -0.00800 0.00038 -0.00208
Ge2 0.00028 -0.00023 -0.00119
Ge3 -0.00576 0.00155 -0.00162
Ge4 0.00070 0.00132 -0.00176
Ge5 0.03071 0.00624 -0.02337
Ge6 0.00010 -0.00167 -0.00198
La1 0.00384 -0.00110 0.00058
La2 0.00458 0.00034 -0.00018
Yb1 -0.00218 0.00431 0.00347
Yb2 -0.01499 0.00276 0.00269
Yb3 0.00185 -0.00031 0.00117
Yb4 -0.00164 0.00332 0.00398

F30 moved by -0.01500 0.00001 0.00002
F1 -0.00283 -0.00225 0.00157
F2 0.00111 -0.00109 0.00104
F3 -0.00229 -0.00413 -0.00117
F4 -0.00146 0.00041 0.00173
F5 0.00047 0.00368 0.00117
F6 0.00159 -0.00150 0.00163
F7 -0.00722 0.00066 0.00275
F8 -0.00036 0.00030 -0.00030
F9 0.00315 -0.00144 0.01029
F10 -0.00219 0.00136 -0.00045
F11 -0.00308 0.00024 0.00299
F12 -0.00111 0.00081 -0.00538
F13 0.00508 -0.00850 0.00047
F14 -0.00200 0.00061 0.00136
F15 -0.00134 0.00441 0.00458
F16 0.00203 -0.00077 -0.00118
F17 -0.01255 0.00321 -0.02104
F18 -0.00179 0.00570 0.00143
F19 0.00512 -0.00069 -0.00368
F20 0.00178 -0.00547 0.00376
F21 -0.00188 0.00155 -0.00027
F22 -0.00016 -0.00695 -0.00127
F23 0.00005 0.00000 -0.00317
F24 -0.00057 0.00426 0.00340
F25 -0.02906 -0.00317 0.02191
F26 -0.00255 -0.00007 -0.00030
F27 -0.00279 -0.00144 0.00164
F28 -0.00013 0.00087 0.00028
F29 0.00170 0.00069 0.00090
F30 0.06465 0.00820 -0.04008
F31 -0.00043 0.00163 -0.00619
F32 0.00053 -0.00663 0.00010
F33 0.00200 0.00013 -0.00097
F34 0.00150 -0.00227 -0.00018
F35 -0.00066 0.00053 -0.00492
F36 -0.00248 0.00084 -0.00878
F37 0.00496 0.00444 0.00334
F38 0.00165 -0.00082 0.00349
Ge1 0.00771 -0.00083 -0.00044
Ge2 0.00024 -0.00093 -0.00146
Ge3 -0.00264 -0.00050 -0.00117
Ge4 -0.00154 0.00375 -0.00167
Ge5 -0.03047 -0.00639 0.02968
Ge6 -0.00012 -0.00099 -0.00171
La1 -0.00052 0.00412 0.00360
La2 -0.00591 0.00090 -0.00132
Yb1 -0.00195 0.00409 0.00124
Yb2 0.01241 0.00011 0.00330
Yb3 0.00196 -0.00046 -0.00257
Yb4 0.00242 -0.00021 0.00201

F30 moved by 0.00270 0.01475 0.00000
F1 -0.00064 -0.00272 0.00293
F2 0.00061 -0.00119 0.00073
F3 -0.00143 -0.00439 -0.00107
F4 -0.00185 -0.00015 0.00214
F5 0.00053 0.00743 0.00259
F6 0.00166 -0.00084 0.00144
F7 -0.00115 -0.00004 -0.00138
F8 -0.00034 0.00007 0.00021
F9 0.00301 -0.00124 0.00991
F10 -0.00209 0.00136 -0.00056
F11 -0.00314 0.00066 0.00293
F12 -0.00012 0.00067 -0.00590
F13 0.00205 0.02408 -0.02142
F14 -0.00134 0.00009 -0.00007
F15 -0.00316 0.00330 0.00512
F16 0.00244 0.00006 -0.00162
F17 -0.00176 -0.00625 -0.00130
F18 -0.00037 0.00616 0.00131
F19 0.00544 0.00043 -0.00365
F20 0.00214 0.00170 0.00197
F21 -0.00170 0.00163 -0.00055
F22 -0.00067 -0.00600 -0.00325
F23 0.00335 0.00221 0.00004
F24 0.00032 0.00401 0.00336
F25 0.00838 -0.00577 -0.00678
F26 -0.00305 0.00068 -0.00044
F27 -0.00280 -0.00157 0.00143
F28 0.00037 0.00101 0.00068
F29 0.00173 0.00085 0.00058
F30 -0.01425 -0.06742 0.04568
F31 -0.00043 0.00234 -0.00620
F32 0.00091 -0.00746 0.00019
F33 0.00175 -0.00007 -0.00082
F34 0.00144 -0.00218 -0.00044
F35 0.00493 -0.00077 -0.00007
F36 -0.00215 0.00100 -0.00810
F37 -0.00211 0.01110 0.02042
F38 -0.00006 -0.00245 0.00061
Ge1 -0.00167 0.00125 -0.00106
Ge2 0.00031 -0.00065 -0.00132
Ge3 -0.00337 -0.00151 -0.00143
Ge4 -0.00081 -0.00349 0.00157
Ge5 0.01320 0.03964 -0.05282
Ge6 -0.00028 -0.00095 -0.00202
La1 -0.00137 -0.01225 0.00001
La2 -0.00076 0.01035 0.01115
Yb1 -0.00205 0.00357 0.00211
Yb2 -0.00389 0.00418 0.00190
Yb3 0.00240 0.00043 -0.00063
Yb4 0.00187 -0.00091 0.00187

F30 moved by -0.00270 -0.01475 0.00000
F1 -0.00131 -0.00187 0.00204
F2 -0.00002 -0.00136 0.00020
F3 -0.00115 -0.00319 -0.00122
F4 -0.00016 0.00143 -0.00017
F5 -0.00063 0.00124 0.00103
F6 0.00143 -0.00213 0.00126
F7 -0.00431 0.00172 0.00137
F8 -0.00032 0.00069 0.00039
F9 0.00325 -0.00185 0.00986
F10 -0.00203 0.00124 -0.00065
F11 -0.00240 -0.00047 0.00297
F12 -0.00042 0.00085 -0.00511
F13 -0.00168 -0.03069 0.01673
F14 -0.00154 0.00062 0.00038
F15 0.00562 -0.00597 -0.00241
F16 0.00087 -0.00152 -0.00100
F17 0.00280 0.00488 0.00080
F18 -0.00056 0.00574 0.00139
F19 0.00514 -0.00164 -0.00383
F20 0.00021 -0.01078 0.00571
F21 -0.00171 0.00107 -0.00137
F22 -0.00072 -0.00700 0.00061
F23 0.00004 0.00043 -0.00328
F24 0.00015 0.00358 0.00378
F25 -0.00956 0.00471 0.00618
F26 -0.00176 -0.00087 0.00018
F27 -0.00278 -0.00157 0.00139
F28 -0.00013 0.00132 0.00023
F29 0.00175 0.00083 0.00068
F30 0.01732 0.07553 -0.05354
F31 -0.00056 0.00113 -0.00607
F32 0.00138 -0.00795 -0.00024
F33 0.00159 0.00029 -0.00146
F34 0.00170 -0.00257 -0.00093
F35 0.00366 0.00157 -0.00083
F36 -0.00167 0.00014 -0.00793
F37 0.00043 -0.00775 -0.01943
F38 0.00001 0.00118 0.00339
Ge1 0.00138 -0.00171 -0.00143
Ge2 0.00021 -0.00048 -0.00134
Ge3 -0.00506 0.00258 -0.00135
Ge4 -0.00003 0.00857 -0.00509
Ge5 -0.01243 -0.04053 0.05792
Ge6 0.00026 -0.00173 -0.00168
La1 0.00476 0.01520 0.00423
La2 -0.00060 -0.00920 -0.01234
Yb1 -0.00209 0.00483 0.00264
Yb2 0.00136 -0.00141 0.00408
Yb3 0.00139 -0.00120 -0.00077
Yb4 -0.00107 0.00401 0.00401

F30 moved by 0.00455 -0.00043 0.01429
F1 -0.00049 -0.00206 -0.00602
F2 0.00517 0.00146 0.00823
F3 -0.00096 -0.00251 -0.00137
F4 -0.00673 -0.00350 0.01079
F5 0.00206 0.01049 0.00097
F6 0.00036 -0.00060 0.00542
F7 -0.01140 -0.00041 0.00017
F8 -0.00036 -0.00097 0.00348
F9 0.00361 -0.00136 0.01216
F10 -0.00211 0.00160 0.00088
F11 -0.00143 -0.00015 0.00329
F12 0.00038 0.00009 -0.00143
F13 -0.00340 -0.02897 0.00450
F14 -0.00067 0.00041 0.00425
F15 -0.00434 0.00581 -0.00231
F16 0.00105 -0.00068 -0.00162
F17 0.03267 -0.00592 0.02614
F18 0.00009 0.00314 0.00099
F19 0.00374 -0.00042 -0.00482
F20 -0.00055 -0.00559 -0.00332
F21 -0.00549 0.00639 0.00292
F22 -0.00101 -0.01397 0.00098
F23 0.00336 0.00257 -0.00429
F24 0.00045 0.00197 0.00246
F25 -0.02221 -0.00109 0.00405
F26 -0.00122 -0.00045 -0.00076
F27 -0.00316 -0.00144 0.00307
F28 0.00082 0.00164 0.00555
F29 0.00120 0.00062 0.00278
F30 0.01464 0.04360 -0.28680
F31 -0.00007 0.00075 -0.00317
F32 0.00099 -0.00551 -0.00054
F33 0.00217 0.00007 0.00105
F34 0.00142 -0.00202 0.00188
F35 0.01749 -0.00065 0.00337
F36 -0.00299 0.00084 -0.01277
F37 -0.00194 0.02679 0.02450
F38 -0.00269 -0.00152 0.01000
Ge1 -0.00290 0.00005 0.00320
Ge2 -0.00082 -0.00059 -0.00919
Ge3 -0.00332 0.00112 0.00166
Ge4 -0.00027 0.00477 0.00047
Ge5 -0.01187 -0.03381 0.18786
Ge6 -0.00167 -0.00145 -0.00915
La1 -0.00241 -0.00044 0.00679
La2 0.00263 0.00380 0.01319
Yb1 -0.00035 0.00262 -0.00676
Yb2 -0.00613 -0.00327 0.00569
Yb3 0.00576 -0.00006 -0.01325
Yb4 0.00286 -0.00119 0.00483

F30 moved by -0.00455 0.00043 -0.01429
F1 -0.00146 -0.00254 0.01091
F2 -0.00449 -0.00397 -0.00718
F3 -0.00161 -0.00505 -0.00094
F4 0.00462 0.00469 -0.00866
F5 -0.00212 -0.00170 0.00257
F6 0.00270 -0.00237 -0.00265
F7 0.00582 0.00204 -0.00024
F8 -0.00030 0.00172 -0.00288
F9 0.00265 -0.00173 0.00766
F10 -0.00201 0.00101 -0.00206
F11 -0.00409 0.00035 0.00262
F12 -0.00091 0.00142 -0.00957
F13 0.00379 0.02171 -0.00839
F14 -0.00221 0.00030 -0.00389
F15 0.00687 -0.00856 0.00476
F16 0.00228 -0.00076 -0.00104
F17 -0.03282 0.00487 -0.02767
F18 -0.00104 0.00878 0.00173
F19 0.00679 -0.00079 -0.00264
F20 0.00292 -0.00321 0.01082
F21 0.00197 -0.00356 -0.00480
F22 -0.00040 0.00079 -0.00361
F23 0.00013 0.00007 0.00111
F24 0.00002 0.00559 0.00466
F25 0.02101 0.00013 -0.00442
F26 -0.00359 0.00026 0.00047
F27 -0.00242 -0.00171 -0.00024
F28 -0.00058 0.00066 -0.00459
F29 0.00228 0.00107 -0.00150
F30 -0.01500 -0.04148 0.29627
F31 -0.00092 0.00273 -0.00911
F32 0.00130 -0.00989 0.00050
F33 0.00117 0.00014 -0.00332
F34 0.00172 -0.00271 -0.00326
F35 -0.00853 0.00143 -0.00416
F36 -0.00085 0.00031 -0.00328
F37 0.00031 -0.02411 -0.02370
F38 0.00265 0.00027 -0.00590
Ge1 0.00253 -0.00049 -0.00556
Ge2 0.00132 -0.00059 0.00646
Ge3 -0.00508 -0.00009 -0.00450
Ge4 -0.00055 0.00031 -0.00374
Ge5 0.01681 0.03879 -0.20197
Ge6 0.00164 -0.00120 0.00540
La1 0.00577 0.00343 -0.00274
La2 -0.00408 -0.00182 -0.01226
Yb1 -0.00376 0.00575 0.01138
Yb2 0.00373 0.00614 0.00017
Yb3 -0.00191 -0.00071 0.01172
Yb4 -0.00205 0.00427 0.00124

F31 moved by 0.01500 -0.00001 -0.00002
F1 -0.00087 -0.00243 0.00268
F2 -0.00184 -0.00208 -0.00048
F3 -0.00056 -0.00444 -0.00131
F4 -0.00128 0.00075 0.00052
F5 -0.00567 0.00726 0.00689
F6 0.00221 -0.00152 0.00128
F7 -0.00213 0.00038 0.00003
F8 -0.00098 -0.00142 0.00101
F9 0.00292 -0.00144 0.00934
F10 -0.00447 0.00374 -0.00398
F11 -0.00297 0.00029 0.00341
F12 0.00014 0.00054 -0.00563
F13 0.00018 -0.00364 -0.00175
F14 -0.00193 0.00032 -0.00008
F15 0.00191 -0.00086 0.00172
F16 0.02262 -0.00642 0.01753
F17 0.00060 -0.00068 -0.00006
F18 -0.00057 0.00596 0.00138
F19 0.00517 -0.00058 -0.00387
F20 -0.00060 -0.00472 0.00484
F21 0.00268 0.00296 -0.00065
F22 -0.00656 -0.00367 -0.00265
F23 0.00180 0.00118 -0.00110
F24 0.00167 0.00338 0.00369
F25 -0.00060 -0.00046 -0.00024
F26 0.01093 0.00172 -0.01803
F27 0.00018 -0.00398 -0.00127
F28 0.00009 0.00076 0.00183
F29 0.00260 0.00080 0.00048
F30 0.00136 0.00373 -0.00371
F31 -0.04851 0.00677 -0.02051
F32 0.00111 -0.00765 -0.00006
F33 0.00334 -0.00002 -0.00105
F34 0.00545 -0.00273 -0.00056
F35 0.00408 0.00043 -0.00057
F36 -0.00132 0.00050 -0.00810
F37 -0.00087 0.00164 0.00079
F38 0.00020 -0.00073 0.00210
Ge1 -0.00152 0.00127 -0.00101
Ge2 0.00745 0.00023 0.00127
Ge3 -0.00372 0.00040 -0.00097
Ge4 0.02900 -0.00031 0.00844
Ge5 0.00030 0.00005 0.00159
Ge6 -0.00083 -0.00104 -0.00331
La1 0.00151 0.00145 0.00045
La2 0.00050 -0.00362 -0.00102
Yb1 -0.00807 0.00347 0.00550
Yb2 -0.00100 0.00144 0.00224
Yb3 0.00053 0.00158 0.00051
Yb4 -0.01367 0.00146 0.00247

F31 moved by -0.01500 0.00001 0.00002
F1 -0.00108 -0.00217 0.00232
F2 0.00240 -0.00044 0.00136
F3 -0.00202 -0.00315 -0.00099
F4 -0.00071 0.00053 0.00141
F5 0.00567 0.00156 -0.00309
F6 0.00087 -0.00145 0.00145
F7 -0.00329 0.00129 -0.00004
F8 0.00032 0.00217 -0.00042
F9 0.00334 -0.00165 0.01045
F10 0.00033 -0.00118 0.00281
F11 -0.00256 -0.00010 0.00249
F12 -0.00069 0.00098 -0.00541
F13 0.00013 -0.00374 -0.00227
F14 -0.00096 0.00039 0.00038
F15 0.00066 -0.00190 0.00091
F16 -0.01970 0.00519 -0.02071
F17 0.00027 -0.00064 -0.00062
F18 -0.00037 0.00597 0.00134
F19 0.00539 -0.00063 -0.00358
F20 0.00299 -0.00416 0.00284
F21 -0.00618 -0.00033 -0.00131
F22 0.00512 -0.00958 0.00009
F23 0.00165 0.00144 -0.00210
F24 -0.00121 0.00421 0.00346
F25 -0.00046 -0.00050 -0.00043
F26 -0.01563 -0.00183 0.01736
F27 -0.00582 0.00090 0.00415
F28 0.00015 0.00155 -0.00092
F29 0.00088 0.00087 0.00077
F30 0.00150 0.00358 -0.00465
F31 0.04764 -0.00316 0.00719
F32 0.00118 -0.00778 0.00001
F33 -0.00001 0.00023 -0.00124
F34 -0.00225 -0.00201 -0.00084
F35 0.00450 0.00037 -0.00032
F36 -0.00250 0.00065 -0.00790
F37 -0.00091 0.00168 0.00053
F38 -0.00024 -0.00052 0.00188
Ge1 0.00124 -0.00172 -0.00148
Ge2 -0.00695 -0.00122 -0.00398
Ge3 -0.00469 0.00066 -0.00187
Ge4 -0.02956 0.00492 -0.01026
Ge5 0.00063 0.00011 0.00344
Ge6 0.00081 -0.00162 -0.00037
La1 0.00186 0.00153 0.00366
La2 -0.00190 0.00503 -0.00008
Yb1 0.00396 0.00494 -0.00083
Yb2 -0.00156 0.00141 0.00369
Yb3 0.00326 -0.00236 -0.00188
Yb4 0.01447 0.00169 0.00363

F31 moved by 0.00270 0.01475 0.00000
F1 -0.00103 -0.00204 0.00181
F2 0.00003 0.01201 -0.00109
F3 -0.00156 -0.00374 -0.00060
F4 -0.00140 0.00206 0.00217
F5 0.00172 0.00856 0.02102
F6 0.00131 -0.00212 0.00054
F7 -0.00350 0.00168 0.00004
F8 0.00202 0.01097 0.00030
F9 0.00326 -0.00194 0.00913
F10 0.00197 0.00243 -0.00313
F11 -0.00244 -0.00048 0.00162
F12 -0.00054 0.00127 -0.00458
F13 0.00015 -0.00358 -0.00219
F14 -0.00138 0.00074 0.00020
F15 0.00176 -0.00180 0.00120
F16 -0.00657 -0.00530 -0.00530
F17 0.00031 -0.00042 -0.00080
F18 -0.00033 0.00600 0.00085
F19 0.00546 -0.00079 -0.00427
F20 0.00017 -0.00599 0.00022
F21 0.00149 0.00138 0.00095
F22 0.00108 0.03044 -0.02133
F23 0.00162 0.00139 -0.00212
F24 0.00027 0.00465 0.00354
F25 -0.00054 -0.00033 -0.00062
F26 0.00562 -0.00480 -0.00705
F27 -0.00425 -0.00219 0.00274
F28 0.00010 0.00110 0.00169
F29 0.00078 0.00153 0.00074
F30 0.00153 0.00425 -0.00515
F31 -0.00426 -0.07808 0.05609
F32 0.00119 -0.00797 -0.00040
F33 0.00300 0.00047 -0.00062
F34 0.00255 -0.00336 0.00096
F35 0.00484 0.00164 -0.00013
F36 -0.00179 0.00040 -0.00936
F37 -0.00087 0.00185 0.00034
F38 -0.00025 -0.00016 0.00147
Ge1 0.00073 -0.00280 -0.00215
Ge2 -0.00112 -0.00737 0.00528
Ge3 -0.00499 0.00126 0.00149
Ge4 0.00215 0.04546 -0.04843
Ge5 0.00058 -0.00105 0.00457
Ge6 -0.00176 -0.00549 -0.00590
La1 0.00230 0.00293 0.00510
La2 -0.00472 -0.01409 -0.00423
Yb1 -0.00494 0.00808 0.00177
Yb2 -0.00133 0.00065 0.00431
Yb3 0.00306 -0.00298 -0.00214
Yb4 -0.00149 0.00568 0.00148

F31 moved by -0.00270 -0.01475 0.00000
F1 -0.00093 -0.00256 0.00319
F2 0.00063 -0.01515 0.00211
F3 -0.00101 -0.00381 -0.00170
F4 -0.00061 -0.00079 -0.00023
F5 -0.00177 0.00031 -0.01765
F6 0.00178 -0.00085 0.00219
F7 -0.00196 -0.00002 -0.00006
F8 -0.00271 -0.01031 0.00031
F9 0.00299 -0.00114 0.01066
F10 -0.00619 0.00013 0.00202
F11 -0.00310 0.00068 0.00430
F12 0.00000 0.00024 -0.00648
F13 0.00016 -0.00379 -0.00183
F14 -0.00152 -0.00003 0.00010
F15 0.00079 -0.00092 0.00143
F16 0.01014 0.00376 0.00284
F17 0.00056 -0.00091 0.00012
F18 -0.00061 0.00593 0.00188
F19 0.00510 -0.00042 -0.00318
F20 0.00221 -0.00292 0.00747
F21 -0.00497 0.00135 -0.00291
F22 -0.00243 -0.04243 0.01793
F23 0.00184 0.00123 -0.00106
F24 0.00020 0.00289 0.00361
F25 -0.00051 -0.00063 -0.00005
F26 -0.01059 0.00453 0.00690
F27 -0.00134 -0.00096 0.00006
F28 0.00014 0.00119 -0.00075
F29 0.00272 0.00016 0.00051
F30 0.00133 0.00306 -0.00323
F31 0.00329 0.08192 -0.06732
F32 0.00110 -0.00747 0.00037
F33 0.00037 -0.00026 -0.00167
F34 0.00059 -0.00137 -0.00240
F35 0.00379 -0.00084 -0.00077
F36 -0.00204 0.00075 -0.00662
F37 -0.00091 0.00146 0.00098
F38 0.00021 -0.00110 0.00252
Ge1 -0.00105 0.00237 -0.00032
Ge2 0.00165 0.00634 -0.00801
Ge3 -0.00342 -0.00022 -0.00437
Ge4 -0.00318 -0.04105 0.04432
Ge5 0.00035 0.00121 0.00046
Ge6 0.00175 0.00291 0.00223
La1 0.00106 0.00005 -0.00102
La2 0.00344 0.01539 0.00321
Yb1 0.00082 0.00026 0.00299
Yb2 -0.00121 0.00222 0.00158
Yb3 0.00073 0.00223 0.00077
Yb4 0.00226 -0.00261 0.00462

F31 moved by 0.00455 -0.00043 0.01429
F1 -0.00114 -0.00236 0.00508
F2 -0.00353 -0.00791 -0.00888
F3 -0.00103 -0.00225 -0.00238
F4 0.00009 0.00109 -0.00401
F5 0.00539 0.02969 0.02904
F6 0.00210 -0.00071 0.00432
F7 -0.00125 0.00003 -0.00046
F8 -0.00420 -0.01329 0.00286
F9 0.00303 -0.00129 0.01259
F10 -0.01006 0.00012 0.00042
F11 -0.00345 0.00104 0.00632
F12 -0.00028 0.00074 -0.00986
F13 0.00051 -0.00324 0.00010
F14 -0.00191 0.00026 0.00169
F15 0.00308 0.00000 0.00172
F16 0.03155 -0.00623 0.01395
F17 0.00131 -0.00079 0.00151
F18 -0.00087 0.00625 0.00304
F19 0.00443 -0.00057 -0.00164
F20 0.00233 -0.00638 0.01268
F21 -0.00087 0.00193 -0.00680
F22 -0.00419 -0.03186 0.00358
F23 0.00219 0.00071 0.00064
F24 0.00082 0.00094 0.00338
F25 -0.00083 -0.00035 0.00109
F26 -0.02134 -0.00043 0.00892
F27 -0.00511 0.00033 0.00095
F28 -0.00012 -0.00014 0.00451
F29 0.00390 0.00022 -0.00028
F30 0.00146 0.00358 -0.00105
F31 -0.02820 0.06429 -0.27328
F32 0.00083 -0.00769 0.00141
F33 0.00535 -0.00024 -0.00072
F34 0.00324 -0.00235 -0.00682
F35 0.00282 0.00035 -0.00154
F36 -0.00184 0.00064 -0.00384
F37 -0.00088 0.00134 0.00216
F38 0.00035 -0.00114 0.00478
Ge1 -0.00043 0.00174 0.00248
Ge2 0.00822 0.02118 -0.00281
Ge3 -0.00195 -0.00015 -0.01103
Ge4 0.01855 -0.04966 0.20150
Ge5 -0.00052 0.00018 -0.00625
Ge6 -0.00248 0.00250 -0.00366
La1 -0.00077 0.00112 -0.01005
La2 -0.00326 -0.00167 0.01105
Yb1 0.00213 0.00260 0.00681
Yb2 -0.00037 0.00172 -0.00454
Yb3 0.00038 -0.00034 0.00255
Yb4 -0.00318 -0.00357 0.00879

F31 moved by -0.00455 0.00043 -0.01429
F1 -0.00081 -0.00223 -0.00006
F2 0.00404 0.00543 0.00960
F3 -0.00155 -0.00531 0.00010
F4 -0.00208 0.00018 0.00593
F5 -0.00556 -0.02184 -0.02627
F6 0.00100 -0.00225 -0.00161
F7 -0.00418 0.00164 0.00045
F8 0.00345 0.01372 -0.00224
F9 0.00321 -0.00180 0.00718
F10 0.00579 0.00246 -0.00164
F11 -0.00209 -0.00083 -0.00038
F12 -0.00026 0.00078 -0.00119
F13 -0.00019 -0.00414 -0.00412
F14 -0.00099 0.00044 -0.00140
F15 -0.00053 -0.00276 0.00094
F16 -0.02908 0.00503 -0.01691
F17 -0.00044 -0.00054 -0.00217
F18 -0.00007 0.00568 -0.00032
F19 0.00613 -0.00064 -0.00581
F20 0.00007 -0.00249 -0.00496
F21 -0.00248 0.00080 0.00487
F22 0.00289 0.01902 -0.00608
F23 0.00126 0.00191 -0.00382
F24 -0.00036 0.00663 0.00377
F25 -0.00021 -0.00061 -0.00175
F26 0.01672 0.00025 -0.00914
F27 -0.00045 -0.00349 0.00180
F28 0.00036 0.00243 -0.00360
F29 -0.00038 0.00147 0.00151
F30 0.00140 0.00372 -0.00729
F31 0.02812 -0.06794 0.28355
F32 0.00146 -0.00775 -0.00145
F33 -0.00197 0.00044 -0.00158
F34 -0.00010 -0.00239 0.00539
F35 0.00578 0.00045 0.00066
F36 -0.00199 0.00050 -0.01213
F37 -0.00090 0.00197 -0.00084
F38 -0.00037 -0.00012 -0.00080
Ge1 0.00013 -0.00221 -0.00500
Ge2 -0.00747 -0.02190 0.00036
Ge3 -0.00644 0.00118 0.00815
Ge4 -0.01977 0.06204 -0.22661
Ge5 0.00144 0.00001 0.01125
Ge6 0.00246 -0.00506 0.00005
La1 0.00412 0.00184 0.01413
La2 0.00193 0.00305 -0.01228
Yb1 -0.00632 0.00574 -0.00195
Yb2 -0.00216 0.00114 0.01043
Yb3 0.00337 -0.00037 -0.00387
Yb4 0.00403 0.00671 -0.00283

F32 moved by 0.01500 -0.00001 -0.00002
F1 -0.00176 -0.00149 0.00539
F2 0.00008 -0.00124 0.00018
F3 -0.00128 -0.00329 -0.00088
F4 -0.00112 0.00074 0.00086
F5 0.00017 0.00451 0.00150
F6 0.00318 -0.00171 0.00107
F7 -0.00242 0.00097 0.00041
F8 -0.00013 0.00116 -0.00007
F9 0.00481 0.01089 0.02610
F10 -0.00334 0.00213 0.00013
F11 0.00532 -0.01616 -0.00222
F12 -0.00027 0.00077 -0.00542
F13 0.00135 -0.00340 -0.00172
F14 -0.00476 0.00120 -0.00278
F15 0.00131 -0.00115 0.00142
F16 0.00197 -0.00082 -0.00130
F17 0.00445 -0.00058 -0.00030
F18 -0.00242 0.01288 0.00147
F19 0.02238 0.01659 -0.00710
F20 0.00242 -0.00481 0.00351
F21 -0.00176 0.00156 -0.00056
F22 -0.00065 -0.00675 -0.00159
F23 0.02739 0.00274 0.00642
F24 -0.00013 0.00332 0.00387
F25 -0.00242 -0.00438 -0.00058
F26 -0.00242 -0.00004 -0.00058
F27 -0.00291 -0.00247 0.00192
F28 0.00420 0.00167 -0.00455
F29 0.00200 0.00139 0.00076
F30 0.00204 0.00331 -0.00455
F31 -0.00053 0.00179 -0.00646
F32 -0.08634 -0.03542 -0.01052
F33 0.00294 0.00001 -0.00097
F34 0.00192 -0.00264 -0.00025
F35 0.00375 0.00040 -0.00037
F36 -0.00736 -0.00278 -0.00621
F37 0.00676 -0.00205 0.00067
F38 0.00020 -0.00099 0.00233
Ge1 0.00075 -0.00021 -0.00345
Ge2 0.00135 -0.00106 -0.00067
Ge3 0.02496 -0.00504 -0.00318
Ge4 -0.00138 0.00281 -0.00033
Ge5 -0.00365 0.00420 0.00286
Ge6 -0.00129 -0.00201 0.00103
La1 -0.01492 0.00642 0.00261
La2 -0.00109 0.00028 -0.00032
Yb1 -0.00422 0.00366 -0.00163
Yb2 0.01920 0.01328 0.00213
Yb3 0.00265 0.00027 -0.00087
Yb4 0.00106 0.00152 0.00275

F32 moved by -0.01500 0.00001 0.00002
F1 -0.00020 -0.00310 -0.00035
F2 0.00051 -0.00130 0.00076
F3 -0.00129 -0.00427 -0.00141
F4 -0.00088 0.00054 0.00109
F5 -0.00027 0.00415 0.00210
F6 -0.00008 -0.00127 0.00162
F7 -0.00303 0.00071 -0.00041
F8 -0.00052 -0.00038 0.00064
F9 0.00164 -0.01397 -0.00632
F10 -0.00079 0.00048 -0.00134
F11 -0.01087 0.01603 0.00801
F12 -0.00027 0.00075 -0.00560
F13 -0.00104 -0.00397 -0.00231
F14 0.00185 -0.00052 0.00307
F15 0.00123 -0.00159 0.00121
F16 0.00135 -0.00063 -0.00132
F17 -0.00357 -0.00073 -0.00039
F18 0.00149 -0.00083 0.00124
F19 -0.01211 -0.01827 -0.00024
F20 -0.00003 -0.00407 0.00414
F21 -0.00166 0.00115 -0.00137
F22 -0.00075 -0.00624 -0.00109
F23 -0.02304 0.00003 -0.00921
F24 0.00060 0.00424 0.00327
F25 0.00138 0.00343 -0.00009
F26 -0.00238 -0.00015 0.00031
F27 -0.00268 -0.00068 0.00089
F28 -0.00386 0.00066 0.00535
F29 0.00149 0.00030 0.00048
F30 0.00082 0.00401 -0.00381
F31 -0.00046 0.00169 -0.00582
F32 0.08779 0.01812 0.01030
F33 0.00041 0.00020 -0.00133
F34 0.00123 -0.00211 -0.00115
F35 0.00486 0.00040 -0.00052
F36 0.00345 0.00411 -0.01002
F37 -0.00882 0.00549 0.00062
F38 -0.00024 -0.00025 0.00163
Ge1 -0.00104 -0.00023 0.00092
Ge2 -0.00082 -0.00011 -0.00198
Ge3 -0.03342 0.00701 0.00041
Ge4 0.00053 0.00227 -0.00314
Ge5 0.00456 -0.00411 0.00220
Ge6 0.00128 -0.00067 -0.00466
La1 0.01834 -0.00332 0.00159
La2 -0.00024 0.00107 -0.00085
Yb1 0.00004 0.00473 0.00632
Yb2 -0.02136 -0.00936 0.00376
Yb3 0.00113 -0.00104 -0.00050
Yb4 -0.00028 0.00159 0.00332

F32 moved by 0.00270 0.01475 0.00000
F1 -0.00025 0.00002 0.01141
F2 0.00068 0.00005 0.00157
F3 -0.00070 -0.00119 -0.00050
F4 -0.00050 0.00120 -0.00029
F5 0.00022 0.00509 0.00158
F6 0.00341 -0.00225 0.00159
F7 -0.00176 0.00100 0.00091
F8 0.00035 0.00254 -0.00089
F9 0.01902 0.01761 0.04437
F10 -0.00385 0.00314 0.00082
F11 -0.02746 0.01520 0.01064
F12 -0.00041 0.00086 -0.00579
F13 -0.00035 0.00240 -0.00167
F14 -0.00445 0.00677 -0.01352
F15 -0.00073 0.00140 -0.00001
F16 0.00128 -0.00117 -0.00144
F17 0.00941 0.00170 0.00013
F18 -0.00091 0.02761 0.00192
F19 0.03198 0.01622 -0.00791
F20 0.00216 -0.00559 0.00292
F21 -0.00228 0.00241 -0.00064
F22 -0.00074 -0.00759 -0.00158
F23 0.01909 -0.00933 0.00236
F24 0.00015 0.00085 0.00446
F25 -0.01452 0.01603 0.00149
F26 -0.00110 -0.00064 -0.00110
F27 -0.00320 -0.00499 0.00176
F28 0.00471 -0.00152 -0.00468
F29 0.00205 0.00341 0.00039
F30 0.00046 0.00402 -0.00162
F31 -0.00044 0.00149 -0.00620
F32 -0.04139 -0.27821 -0.01347
F33 0.00226 -0.00046 -0.00137
F34 0.00246 -0.00336 -0.00081
F35 0.00349 0.00062 0.00067
F36 -0.01091 0.02103 -0.03735
F37 -0.00347 -0.00276 0.00029
F38 -0.00080 0.00043 -0.00001
Ge1 -0.00052 -0.00042 -0.00856
Ge2 0.00125 -0.00404 -0.00255
Ge3 0.01175 0.14005 0.00301
Ge4 -0.00161 0.00388 -0.00046
Ge5 0.00821 -0.00492 0.00267
Ge6 -0.00172 -0.00135 0.00206
La1 -0.00458 0.01535 0.00494
La2 -0.00016 -0.00235 -0.00171
Yb1 -0.00671 0.00382 -0.00606
Yb2 0.00371 0.01366 0.00049
Yb3 0.00551 -0.00042 0.00580
Yb4 0.00189 0.00270 0.01191

F32 moved by -0.00270 -0.01475 0.00000
F1 -0.00170 -0.00460 -0.00623
F2 -0.00009 -0.00259 -0.00064
F3 -0.00187 -0.00637 -0.00177
F4 -0.00150 0.00008 0.00224
F5 -0.00033 0.00359 0.00202
F6 -0.00032 -0.00071 0.00113
F7 -0.00367 0.00066 -0.00091
F8 -0.00100 -0.00178 0.00145
F9 -0.01304 -0.02085 -0.02538
F10 -0.00028 -0.00052 -0.00203
F11 0.02233 -0.01506 -0.00491
F12 -0.00014 0.00065 -0.00524
F13 0.00065 -0.00971 -0.00236
F14 0.00148 -0.00601 0.01352
F15 0.00328 -0.00415 0.00265
F16 0.00204 -0.00028 -0.00119
F17 -0.00829 -0.00302 -0.00080
F18 -0.00003 -0.01539 0.00079
F19 -0.02214 -0.01777 0.00064
F20 0.00023 -0.00328 0.00469
F21 -0.00114 0.00030 -0.00129
F22 -0.00066 -0.00541 -0.00111
F23 -0.01569 0.01169 -0.00553
F24 0.00031 0.00669 0.00267
F25 0.01304 -0.01651 -0.00207
F26 -0.00371 0.00046 0.00082
F27 -0.00238 0.00184 0.00107
F28 -0.00447 0.00376 0.00557
F29 0.00143 -0.00171 0.00085
F30 0.00239 0.00326 -0.00673
F31 -0.00055 0.00200 -0.00609
F32 0.04327 0.28064 0.01501
F33 0.00109 0.00067 -0.00091
F34 0.00069 -0.00137 -0.00058
F35 0.00510 0.00017 -0.00154
F36 0.00734 -0.02017 0.02197
F37 0.00180 0.00595 0.00101
F38 0.00076 -0.00170 0.00394
Ge1 0.00023 0.00005 0.00596
Ge2 -0.00074 0.00285 -0.00008
Ge3 -0.02156 -0.16012 -0.00698
Ge4 0.00076 0.00116 -0.00296
Ge5 -0.00724 0.00525 0.00242
Ge6 0.00169 -0.00129 -0.00572
La1 0.00800 -0.01245 -0.00077
La2 -0.00118 0.00373 0.00053
Yb1 0.00256 0.00455 0.01074
Yb2 -0.00401 -0.00728 0.00517
Yb3 -0.00168 -0.00031 -0.00716
Yb4 -0.00110 0.00037 -0.00587

F32 moved by 0.00455 -0.00043 0.01429
F1 -0.00066 -0.00117 0.00293
F2 0.00056 -0.00076 0.00176
F3 -0.00135 -0.00401 -0.00046
F4 -0.00152 0.00032 0.00250
F5 -0.00014 0.00417 0.00212
F6 0.00315 -0.00166 0.00010
F7 -0.00211 0.00107 0.00061
F8 -0.00047 0.00031 0.00026
F9 0.01583 0.02362 0.03242
F10 -0.00348 0.00210 0.00070
F11 -0.00706 0.00253 -0.00188
F12 0.00008 0.00073 -0.00360
F13 0.00017 -0.00373 -0.00249
F14 -0.00271 -0.00547 0.00333
F15 0.00251 -0.00245 0.00238
F16 0.00232 -0.00076 -0.00071
F17 0.00125 -0.00061 -0.00090
F18 -0.00104 0.00771 -0.00066
F19 0.00466 -0.00025 -0.00853
F20 0.00124 -0.00472 0.00371
F21 -0.00151 0.00145 0.00088
F22 -0.00077 -0.00633 -0.00082
F23 0.01959 0.00333 -0.00068
F24 0.00061 0.00465 0.00522
F25 -0.00181 0.00002 -0.00235
F26 -0.00347 -0.00007 0.00071
F27 -0.00249 -0.00216 0.00273
F28 -0.00159 0.00062 0.00015
F29 0.00214 0.00109 0.00109
F30 0.00152 0.00377 -0.00486
F31 -0.00054 0.00140 -0.00481
F32 -0.03446 -0.01991 -0.06214
F33 0.00191 -0.00003 -0.00094
F34 0.00207 -0.00256 0.00187
F35 0.00374 0.00076 0.00014
F36 0.00173 -0.02138 0.00615
F37 0.00218 0.00031 -0.00080
F38 0.00037 -0.00085 0.00088
Ge1 -0.00051 -0.00193 -0.00538
Ge2 0.00151 -0.00110 -0.00281
Ge3 0.00410 0.00504 0.02800
Ge4 0.00024 0.00278 -0.00406
Ge5 0.00012 0.00123 0.00618
Ge6 0.00044 -0.00113 -0.00283
La1 -0.00206 0.00395 0.00828
La2 -0.00096 0.00080 -0.00333
Yb1 -0.00608 0.00341 -0.00481
Yb2 0.00352 0.00191 0.01341
Yb3 -0.00003 0.00136 -0.00415
Yb4 -0.00078 0.00260 -0.00447

F32 moved by -0.00455 0.00043 -0.01429
F1 -0.00128 -0.00341 0.00206
F2 0.00004 -0.00178 -0.00082
F3 -0.00122 -0.00356 -0.00182
F4 -0.00048 0.00096 -0.00055
F5 0.00003 0.00450 0.00148
F6 -0.00008 -0.00130 0.00263
F7 -0.00333 0.00060 -0.00062
F8 -0.00019 0.00045 0.00033
F9 -0.00989 -0.02754 -0.01323
F10 -0.00062 0.00050 -0.00192
F11 0.00137 -0.00217 0.00786
F12 -0.00062 0.00079 -0.00742
F13 0.00014 -0.00364 -0.00154
F14 -0.00015 0.00632 -0.00311
F15 0.00006 -0.00031 0.00025
F16 0.00101 -0.00069 -0.00192
F17 -0.00040 -0.00071 0.00022
F18 0.00011 0.00424 0.00338
F19 0.00602 -0.00086 0.00106
F20 0.00114 -0.00416 0.00390
F21 -0.00191 0.00125 -0.00281
F22 -0.00063 -0.00666 -0.00186
F23 -0.01575 -0.00065 -0.00253
F24 -0.00013 0.00293 0.00195
F25 0.00077 -0.00101 0.00167
F26 -0.00136 -0.00012 -0.00097
F27 -0.00310 -0.00098 0.00008
F28 0.00184 0.00168 0.00077
F29 0.00134 0.00059 0.00016
F30 0.00134 0.00355 -0.00353
F31 -0.00045 0.00208 -0.00748
F32 0.03682 0.00442 0.06221
F33 0.00142 0.00024 -0.00135
F34 0.00107 -0.00219 -0.00327
F35 0.00487 0.00005 -0.00103
F36 -0.00549 0.02193 -0.02193
F37 -0.00400 0.00301 0.00214
F38 -0.00042 -0.00039 0.00310
Ge1 0.00020 0.00146 0.00286
Ge2 -0.00101 -0.00007 0.00017
Ge3 -0.01246 -0.00273 -0.03062
Ge4 -0.00107 0.00229 0.00063
Ge5 0.00083 -0.00110 -0.00111
Ge6 -0.00046 -0.00154 -0.00085
La1 0.00545 -0.00090 -0.00411
La2 -0.00038 0.00057 0.00216
Yb1 0.00195 0.00499 0.00952
Yb2 -0.00635 0.00068 -0.00749
Yb3 0.00384 -0.00215 0.00277
Yb4 0.00154 0.00054 0.01055

F33 moved by 0.01500 -0.00001 -0.00002
F1 -0.00090 -0.00237 0.00129
F2 0.00055 -0.00266 0.00330
F3 -0.00139 -0.00248 -0.00199
F4 0.01898 -0.00029 -0.00967
F5 0.00028 0.00501 0.00257
F6 -0.00383 -0.00106 0.00383
F7 -0.00114 0.00093 -0.00094
F8 0.00315 -0.02626 -0.00474
F9 0.00494 -0.00252 0.01208
F10 0.00295 -0.00101 -0.00019
F11 -0.00166 0.00063 0.00202
F12 -0.00275 0.00384 -0.01773
F13 -0.00036 -0.00204 -0.00088
F14 0.01205 -0.00223 0.00594
F15 0.00169 -0.00157 0.00112
F16 0.00370 -0.00074 -0.00144
F17 -0.00297 -0.00125 -0.00117
F18 0.00014 0.00518 0.00117
F19 0.00518 -0.00067 -0.00338
F20 0.00133 -0.00431 0.00441
F21 -0.00067 0.00088 -0.00243
F22 0.00062 -0.00648 0.00137
F23 0.00152 0.00163 -0.00353
F24 -0.00002 0.00295 0.00255
F25 0.00156 -0.00076 0.00058
F26 -0.00390 0.00040 0.00037
F27 0.01907 -0.01632 -0.00624
F28 0.00703 0.00437 -0.02184
F29 0.00038 0.00950 -0.00042
F30 0.00111 0.00379 -0.00357
F31 0.00119 0.00277 -0.00281
F32 0.00241 -0.00736 -0.00016
F33 -0.19481 -0.01522 -0.00455
F34 -0.00127 -0.00336 -0.00324
F35 0.00244 0.00062 -0.00066
F36 -0.00186 0.00058 -0.00866
F37 -0.00303 0.00078 0.00378
F38 -0.00150 0.00699 0.01388
Ge1 0.00144 -0.00140 0.00630
Ge2 0.00039 0.00634 -0.00561
Ge3 -0.00763 0.00110 -0.00211
Ge4 -0.00258 0.00077 -0.00674
Ge5 0.00491 -0.00075 -0.00591
Ge6 0.12304 0.00799 0.03322
La1 0.00803 -0.00180 0.00318
La2 -0.00500 0.00229 -0.00252
Yb1 -0.00396 0.01714 0.00357
Yb2 -0.00829 0.00597 0.00904
Yb3 0.01856 0.01096 0.00201
Yb4 0.00083 0.00155 0.00557

F33 moved by -0.01500 0.00001 0.00002
F1 -0.00106 -0.00222 0.00371
F2 0.00007 0.00012 -0.00236
F3 -0.00119 -0.00510 -0.00029
F4 -0.02075 0.00160 0.01135
F5 -0.00038 0.00366 0.00102
F6 0.00691 -0.00169 -0.00121
F7 -0.00435 0.00074 0.00093
F8 -0.00396 0.02743 0.00540
F9 0.00130 -0.00058 0.00771
F10 -0.00704 0.00363 -0.00102
F11 -0.00386 -0.00043 0.00389
F12 0.00207 -0.00237 0.00680
F13 0.00067 -0.00533 -0.00316
F14 -0.01484 0.00294 -0.00548
F15 0.00086 -0.00117 0.00151
F16 -0.00039 -0.00072 -0.00120
F17 0.00386 -0.00008 0.00047
F18 -0.00107 0.00677 0.00155
F19 0.00535 -0.00053 -0.00408
F20 0.00104 -0.00457 0.00319
F21 -0.00276 0.00186 0.00049
F22 -0.00202 -0.00653 -0.00407
F23 0.00197 0.00098 0.00035
F24 0.00049 0.00463 0.00460
F25 -0.00265 -0.00020 -0.00125
F26 -0.00090 -0.00058 -0.00064
F27 -0.02415 0.01271 0.00879
F28 -0.00711 -0.00214 0.02306
F29 0.00301 -0.00760 0.00166
F30 0.00175 0.00351 -0.00484
F31 -0.00217 0.00070 -0.00949
F32 -0.00012 -0.00809 0.00012
F33 0.20824 0.01255 0.00504
F34 0.00437 -0.00125 0.00197
F35 0.00618 0.00018 -0.00022
F36 -0.00196 0.00057 -0.00735
F37 0.00122 0.00252 -0.00254
F38 0.00130 -0.00825 -0.00990
Ge1 -0.00173 0.00097 -0.00888
Ge2 0.00007 -0.00746 0.00299
Ge3 -0.00077 -0.00004 -0.00073
Ge4 0.00173 0.00432 0.00335
Ge5 -0.00393 0.00098 0.01108
Ge6 -0.13724 -0.01026 -0.03916
La1 -0.00473 0.00476 0.00111
La2 0.00363 -0.00096 0.00146
Yb1 0.00010 -0.00890 0.00108
Yb2 0.00567 -0.00312 -0.00321
Yb3 -0.01074 -0.00947 -0.00403
Yb4 -0.00002 0.00154 0.00044

F33 moved by 0.00270 0.01475 0.00000
F1 -0.00092 -0.00235 0.00214
F2 -0.00009 -0.00170 0.00088
F3 -0.00106 -0.00231 -0.00157
F4 0.00849 0.00114 -0.00583
F5 0.00009 0.00492 0.00193
F6 0.00198 0.01232 -0.00651
F7 -0.00174 0.00084 -0.00079
F8 -0.01783 0.00217 -0.00201
F9 0.00256 -0.00136 0.00946
F10 -0.00286 0.00211 -0.00077
F11 -0.00231 0.00051 0.00275
F12 0.00035 0.00216 -0.01673
F13 -0.00008 -0.00143 -0.00104
F14 0.00397 -0.00130 0.00388
F15 0.00099 -0.00074 0.00138
F16 0.00186 -0.00074 -0.00124
F17 -0.00086 -0.00112 0.00002
F18 -0.00041 0.00665 0.00142
F19 0.00489 -0.00043 -0.00394
F20 0.00109 -0.00442 0.00350
F21 -0.00204 0.00240 -0.00062
F22 -0.00026 -0.00680 -0.00060
F23 0.00224 0.00050 -0.00224
F24 0.00005 0.00244 0.00305
F25 0.00066 -0.00094 0.00062
F26 -0.00240 0.00004 0.00013
F27 -0.00694 -0.00699 0.00217
F28 0.00515 0.00073 -0.00492
F29 0.00305 0.00753 0.00021
F30 0.00134 0.00350 -0.00410
F31 -0.00031 0.00232 -0.00583
F32 0.00129 -0.00820 -0.00018
F33 -0.04945 -0.06279 -0.00099
F34 0.00046 0.00233 0.00573
F35 0.00347 0.00046 -0.00078
F36 -0.00187 0.00063 -0.00797
F37 -0.00184 -0.00109 0.00049
F38 0.00381 0.00865 0.01705
Ge1 0.00060 -0.00067 0.00390
Ge2 0.00116 -0.00374 -0.00069
Ge3 -0.00422 -0.00019 -0.00060
Ge4 -0.00099 0.00175 -0.00267
Ge5 0.00238 0.00230 -0.00491
Ge6 0.02043 0.01839 0.00708
La1 0.00142 0.00051 0.00772
La2 -0.00180 0.00045 -0.00021
Yb1 0.00429 -0.00618 -0.00050
Yb2 -0.00345 0.00411 0.00355
Yb3 0.02464 0.02316 -0.00166
Yb4 0.00100 0.00042 0.00086

F33 moved by -0.00270 -0.01475 0.00000
F1 -0.00103 -0.00225 0.00284
F2 0.00067 -0.00085 0.00006
F3 -0.00151 -0.00526 -0.00073
F4 -0.01035 0.00015 0.00769
F5 -0.00020 0.00375 0.00167
F6 0.00107 -0.01580 0.00956
F7 -0.00370 0.00083 0.00078
F8 0.01688 -0.00133 0.00272
F9 0.00371 -0.00173 0.01032
F10 -0.00124 0.00049 -0.00044
F11 -0.00322 -0.00030 0.00314
F12 -0.00090 -0.00067 0.00559
F13 0.00038 -0.00594 -0.00298
F14 -0.00677 0.00199 -0.00352
F15 0.00158 -0.00202 0.00125
F16 0.00148 -0.00071 -0.00138
F17 0.00170 -0.00022 -0.00071
F18 -0.00052 0.00527 0.00129
F19 0.00567 -0.00078 -0.00352
F20 0.00129 -0.00445 0.00414
F21 -0.00137 0.00030 -0.00132
F22 -0.00113 -0.00620 -0.00206
F23 0.00121 0.00214 -0.00097
F24 0.00041 0.00513 0.00410
F25 -0.00169 -0.00004 -0.00128
F26 -0.00244 -0.00022 -0.00039
F27 0.00134 0.00386 0.00064
F28 -0.00496 0.00165 0.00569
F29 0.00046 -0.00578 0.00102
F30 0.00152 0.00380 -0.00428
F31 -0.00067 0.00118 -0.00643
F32 0.00102 -0.00724 0.00012
F33 0.05049 0.06241 -0.00154
F34 0.00270 -0.00717 -0.00730
F35 0.00513 0.00035 -0.00010
F36 -0.00195 0.00052 -0.00805
F37 0.00005 0.00439 0.00079
F38 -0.00371 -0.00964 -0.01263
Ge1 -0.00089 0.00022 -0.00638
Ge2 -0.00061 0.00259 -0.00195
Ge3 -0.00421 0.00122 -0.00220
Ge4 0.00015 0.00329 -0.00082
Ge5 -0.00139 -0.00206 0.00993
Ge6 -0.01995 -0.02093 -0.01059
La1 0.00200 0.00240 -0.00360
La2 0.00045 0.00095 -0.00096
Yb1 -0.00857 0.01457 0.00523
Yb2 0.00086 -0.00119 0.00244
Yb3 -0.01903 -0.02333 -0.00005
Yb4 -0.00024 0.00269 0.00521

F33 moved by 0.00455 -0.00043 0.01429
F1 -0.00097 -0.00236 0.00382
F2 0.00041 -0.00222 0.00062
F3 -0.00148 -0.00457 -0.00061
F4 0.00653 -0.00026 -0.00166
F5 0.00004 0.00448 0.00252
F6 -0.00020 -0.00831 0.00250
F7 -0.00351 0.00078 0.00084
F8 -0.00452 -0.00591 -0.00467
F9 0.00398 -0.00204 0.00994
F10 -0.00057 0.00060 -0.00085
F11 -0.00294 0.00008 0.00258
F12 -0.00445 -0.00377 0.00465
F13 -0.00012 -0.00269 -0.00073
F14 0.00290 -0.00042 -0.00160
F15 0.00114 -0.00133 0.00197
F16 0.00195 -0.00062 -0.00093
F17 -0.00194 -0.00053 -0.00001
F18 -0.00026 0.00575 0.00133
F19 0.00591 -0.00086 -0.00335
F20 0.00152 -0.00456 0.00582
F21 -0.00164 0.00122 -0.00165
F22 -0.00024 -0.00626 0.00013
F23 0.00105 0.00181 -0.00165
F24 0.00023 0.00418 0.00426
F25 0.00162 -0.00054 0.00059
F26 -0.00255 0.00003 0.00047
F27 0.00136 -0.00392 -0.00300
F28 -0.01226 0.00210 -0.01063
F29 0.00145 0.00260 -0.00085
F30 0.00117 0.00404 -0.00173
F31 0.00011 0.00254 -0.00470
F32 0.00170 -0.00785 0.00008
F33 -0.06258 -0.00127 -0.05308
F34 0.00010 0.00165 0.00133
F35 0.00462 0.00024 0.00028
F36 -0.00161 0.00051 -0.00697
F37 -0.00100 0.00192 0.00801
F38 0.00397 0.01054 0.01184
Ge1 -0.00021 0.00042 -0.00622
Ge2 0.00018 0.00101 -0.00064
Ge3 -0.00602 0.00127 -0.00247
Ge4 -0.00130 0.00178 -0.00592
Ge5 0.00157 -0.00367 -0.00739
Ge6 0.07617 0.00301 0.03634
La1 0.00608 0.00283 -0.00212
La2 -0.00159 0.00193 -0.00341
Yb1 -0.00406 0.00829 0.00901
Yb2 -0.00225 0.00213 0.00465
Yb3 -0.00863 -0.00462 0.01218
Yb4 0.00120 0.00083 0.00107

F33 moved by -0.00455 0.00043 -0.01429
F1 -0.00098 -0.00224 0.00119
F2 0.00017 -0.00034 0.00031
F3 -0.00109 -0.00300 -0.00167
F4 -0.00854 0.00153 0.00367
F5 -0.00015 0.00418 0.00109
F6 0.00326 0.00527 0.00015
F7 -0.00193 0.00089 -0.00085
F8 0.00398 0.00657 0.00523
F9 0.00227 -0.00106 0.00982
F10 -0.00354 0.00199 -0.00036
F11 -0.00260 0.00011 0.00332
F12 0.00406 0.00544 -0.01594
F13 0.00043 -0.00469 -0.00329
F14 -0.00580 0.00114 0.00184
F15 0.00142 -0.00143 0.00068
F16 0.00138 -0.00083 -0.00168
F17 0.00279 -0.00078 -0.00067
F18 -0.00068 0.00618 0.00137
F19 0.00466 -0.00035 -0.00411
F20 0.00086 -0.00431 0.00183
F21 -0.00177 0.00149 -0.00027
F22 -0.00115 -0.00672 -0.00279
F23 0.00239 0.00082 -0.00155
F24 0.00023 0.00340 0.00290
F25 -0.00265 -0.00042 -0.00126
F26 -0.00227 -0.00021 -0.00073
F27 -0.00704 0.00082 0.00579
F28 0.01247 0.00019 0.01166
F29 0.00203 -0.00093 0.00209
F30 0.00168 0.00327 -0.00661
F31 -0.00110 0.00095 -0.00758
F32 0.00059 -0.00759 -0.00013
F33 0.06796 0.00149 0.05002
F34 0.00306 -0.00648 -0.00277
F35 0.00398 0.00057 -0.00116
F36 -0.00221 0.00063 -0.00904
F37 -0.00075 0.00141 -0.00641
F38 -0.00390 -0.01146 -0.00773
Ge1 -0.00008 -0.00087 0.00369
Ge2 0.00035 -0.00211 -0.00201
Ge3 -0.00240 -0.00020 -0.00034
Ge4 0.00046 0.00327 0.00242
Ge5 -0.00063 0.00375 0.01237
Ge6 -0.07826 -0.00570 -0.03951
La1 -0.00266 0.00021 0.00625
La2 0.00025 -0.00053 0.00219
Yb1 -0.00007 0.00007 -0.00421
Yb2 -0.00028 0.00073 0.00130
Yb3 0.01213 0.00364 -0.01335
Yb4 -0.00041 0.00227 0.00490

F34 moved by 0.01500 -0.00001 -0.00002
F1 -0.00112 -0.00221 0.00309
F2 0.00124 -0.00138 0.00080
F3 -0.00220 -0.00185 -0.00024
F4 -0.00004 0.00000 0.00104
F5 0.00167 0.00549 0.00200
F6 -0.00251 -0.00022 0.00228
F7 -0.00351 0.00090 -0.00010
F8 -0.00061 -0.00178 -0.00096
F9 0.00612 -0.00100 0.01531
F10 0.00601 -0.00075 -0.00077
F11 -0.00172 0.00004 0.00274
F12 -0.00132 0.00111 -0.00620
F13 0.00015 -0.00372 -0.00199
F14 -0.00044 0.00040 0.00060
F15 0.00221 -0.00216 0.00047
F16 0.00640 -0.00053 -0.00318
F17 0.00030 -0.00074 -0.00051
F18 -0.00032 0.00523 0.00163
F19 0.00458 -0.00060 -0.00299
F20 0.00258 -0.00454 0.00462
F21 0.01475 -0.02201 -0.01112
F22 0.00066 -0.00792 -0.00102
F23 0.00181 0.00139 -0.00173
F24 -0.00102 0.00420 0.00357
F25 -0.00051 -0.00049 -0.00022
F26 0.00463 0.00004 0.00985
F27 0.00448 0.00631 0.00741
F28 0.00005 0.00180 -0.00242
F29 -0.00219 -0.00083 -0.00068
F30 0.00150 0.00351 -0.00437
F31 0.00331 0.00203 -0.00562
F32 0.00149 -0.00688 0.00041
F33 -0.00113 -0.00055 -0.00184
F34 -0.09231 0.04912 -0.02645
F35 0.00466 0.00025 -0.00028
F36 -0.00275 0.00099 -0.01027
F37 -0.00104 0.00171 0.00069
F38 -0.00038 -0.00071 0.00222
Ge1 0.00164 -0.00135 -0.00170
Ge2 -0.00584 -0.00195 -0.00055
Ge3 -0.00528 0.00095 -0.00441
Ge4 -0.01305 0.00337 -0.00450
Ge5 0.00080 0.00021 0.00245
Ge6 0.00042 0.00255 0.00394
La1 0.00220 0.00071 0.00158
La2 -0.00479 0.00465 0.00122
Yb1 0.04548 -0.02050 0.04500
Yb2 -0.00224 0.00182 0.00301
Yb3 0.00423 -0.00381 -0.00167
Yb4 0.02297 -0.01033 -0.02017

F34 moved by -0.01500 0.00001 0.00002
F1 -0.00083 -0.00239 0.00192
F2 -0.00066 -0.00118 0.00011
F3 -0.00036 -0.00569 -0.00205
F4 -0.00197 0.00129 0.00091
F5 -0.00178 0.00315 0.00158
F6 0.00559 -0.00274 0.00043
F7 -0.00196 0.00077 0.00009
F8 -0.00004 0.00257 0.00157
F9 0.00016 -0.00208 0.00449
F10 -0.01017 0.00337 -0.00045
F11 -0.00381 0.00015 0.00317
F12 0.00077 0.00039 -0.00484
F13 0.00016 -0.00366 -0.00204
F14 -0.00245 0.00030 -0.00030
F15 0.00035 -0.00059 0.00216
F16 -0.00308 -0.00092 0.00051
F17 0.00057 -0.00058 -0.00016
F18 -0.00062 0.00670 0.00109
F19 0.00598 -0.00062 -0.00447
F20 -0.00021 -0.00433 0.00300
F21 -0.01797 0.02418 0.00891
F22 -0.00207 -0.00506 -0.00168
F23 0.00164 0.00123 -0.00147
F24 0.00148 0.00331 0.00363
F25 -0.00054 -0.00047 -0.00044
F26 -0.00948 -0.00024 -0.01033
F27 -0.00991 -0.00932 -0.00444
F28 0.00020 0.00050 0.00335
F29 0.00565 0.00254 0.00188
F30 0.00136 0.00380 -0.00400
F31 -0.00438 0.00145 -0.00670
F32 0.00080 -0.00856 -0.00045
F33 0.00451 0.00073 -0.00048
F34 0.09430 -0.05194 0.02298
F35 0.00397 0.00055 -0.00061
F36 -0.00106 0.00016 -0.00571
F37 -0.00073 0.00161 0.00063
F38 0.00034 -0.00055 0.00176
Ge1 -0.00195 0.00094 -0.00082
Ge2 0.00639 0.00084 -0.00210
Ge3 -0.00316 0.00010 0.00151
Ge4 0.01227 0.00169 0.00114
Ge5 0.00014 -0.00005 0.00260
Ge6 -0.00049 -0.00526 -0.00769
La1 0.00119 0.00228 0.00255
La2 0.00349 -0.00329 -0.00235
Yb1 -0.04841 0.02753 -0.03764
Yb2 -0.00031 0.00105 0.00291
Yb3 -0.00038 0.00301 0.00034
Yb4 -0.02256 0.01333 0.02605

F34 moved by 0.00270 0.01475 0.00000
F1 -0.00084 -0.00141 0.00265
F2 0.00010 -0.00041 0.00056
F3 -0.00024 0.00165 0.00072
F4 -0.00065 0.00227 0.00013
F5 -0.00012 0.00375 0.00188
F6 0.00242 -0.00283 -0.00073
F7 -0.00165 0.00205 -0.00027
F8 0.00003 0.00420 0.00078
F9 0.00151 -0.00190 0.00700
F10 -0.00368 0.00259 -0.00037
F11 -0.00318 -0.00008 0.00294
F12 0.00080 0.00549 -0.00716
F13 0.00013 -0.00350 -0.00191
F14 -0.00140 0.00090 0.00078
F15 0.00051 0.00005 0.00204
F16 0.00308 -0.00216 -0.00223
F17 0.00055 -0.00047 -0.00017
F18 -0.00047 0.00659 0.00136
F19 0.00569 -0.00070 -0.00385
F20 0.00140 -0.00462 0.00351
F21 -0.02079 0.01263 0.00570
F22 -0.00090 -0.00649 -0.00171
F23 0.00189 0.00106 -0.00161
F24 0.00098 0.00609 -0.00150
F25 -0.00063 -0.00038 -0.00028
F26 -0.00092 -0.00255 0.00092
F27 0.00225 -0.00189 0.00657
F28 0.00003 0.00071 0.00281
F29 0.00097 0.00847 -0.00280
F30 0.00135 0.00384 -0.00383
F31 -0.00016 0.00086 -0.00594
F32 0.00095 -0.00852 -0.00008
F33 0.00012 0.00498 0.00348
F34 0.03409 -0.06081 -0.00496
F35 0.00362 0.00159 -0.00072
F36 -0.00097 0.00036 -0.00550
F37 -0.00087 0.00166 0.00093
F38 0.00014 0.00001 0.00216
Ge1 -0.00158 -0.01001 0.00227
Ge2 -0.00015 -0.00277 -0.00062
Ge3 -0.00407 0.00096 -0.00113
Ge4 -0.00176 0.00513 -0.00146
Ge5 0.00041 -0.00059 0.00191
Ge6 0.00390 -0.00429 -0.00582
La1 0.00130 0.00285 0.00224
La2 0.00139 -0.00388 -0.00163
Yb1 -0.01594 0.02822 -0.01739
Yb2 -0.00094 0.00070 0.00226
Yb3 -0.00125 -0.00993 -0.00289
Yb4 -0.00652 0.02055 0.02100

F34 moved by -0.00270 -0.01475 0.00000
F1 -0.00111 -0.00318 0.00233
F2 0.00048 -0.00213 0.00039
F3 -0.00234 -0.00927 -0.00307
F4 -0.00134 -0.00098 0.00181
F5 0.00002 0.00492 0.00172
F6 0.00066 -0.00014 0.00341
F7 -0.00377 -0.00038 0.00025
F8 -0.00069 -0.00342 -0.00019
F9 0.00473 -0.00120 0.01276
F10 -0.00053 0.00005 -0.00083
F11 -0.00236 0.00028 0.00297
F12 -0.00131 -0.00385 -0.00391
F13 0.00018 -0.00387 -0.00212
F14 -0.00148 -0.00019 -0.00047
F15 0.00202 -0.00277 0.00060
F16 0.00022 0.00070 -0.00040
F17 0.00032 -0.00085 -0.00051
F18 -0.00047 0.00535 0.00135
F19 0.00487 -0.00051 -0.00361
F20 0.00098 -0.00426 0.00412
F21 0.01767 -0.00993 -0.00775
F22 -0.00051 -0.00651 -0.00097
F23 0.00156 0.00156 -0.00159
F24 -0.00051 0.00149 0.00855
F25 -0.00042 -0.00059 -0.00040
F26 -0.00383 0.00237 -0.00114
F27 -0.00774 -0.00130 -0.00371
F28 0.00021 0.00159 -0.00188
F29 0.00257 -0.00688 0.00414
F30 0.00151 0.00347 -0.00455
F31 -0.00083 0.00262 -0.00635
F32 0.00134 -0.00693 0.00003
F33 0.00319 -0.00467 -0.00563
F34 -0.03157 0.05526 0.00337
F35 0.00496 -0.00078 -0.00017
F36 -0.00285 0.00077 -0.01048
F37 -0.00091 0.00165 0.00039
F38 -0.00018 -0.00126 0.00183
Ge1 0.00127 0.00953 -0.00469
Ge2 0.00072 0.00159 -0.00202
Ge3 -0.00435 0.00009 -0.00169
Ge4 0.00090 -0.00005 -0.00197
Ge5 0.00052 0.00075 0.00315
Ge6 -0.00386 0.00161 0.00210
La1 0.00207 0.00016 0.00192
La2 -0.00270 0.00522 0.00048
Yb1 0.01197 -0.01940 0.02216
Yb2 -0.00161 0.00215 0.00369
Yb3 0.00498 0.00914 0.00146
Yb4 0.00735 -0.01703 -0.01483

F34 moved by 0.00455 -0.00043 0.01429
F1 -0.00092 -0.00249 0.00691
F2 -0.00044 -0.00308 -0.00452
F3 0.00070 0.00471 -0.00097
F4 0.00120 0.00152 -0.00390
F5 0.00099 0.00612 0.00125
F6 -0.00419 -0.00046 0.01553
F7 -0.00442 0.00072 -0.00084
F8 -0.00032 0.00042 0.00064
F9 0.00903 -0.00072 0.02183
F10 0.01194 -0.00475 -0.00274
F11 -0.00298 -0.00002 0.00556
F12 -0.00172 0.00071 -0.01237
F13 -0.00014 -0.00398 -0.00027
F14 0.00011 0.00021 0.00284
F15 -0.01183 0.01449 0.00464
F16 -0.00571 -0.00186 -0.00244
F17 0.00039 -0.00034 0.00104
F18 -0.00005 0.00589 0.00366
F19 0.00618 -0.00085 -0.00074
F20 0.00290 -0.00516 0.00880
F21 -0.00189 -0.00168 -0.01587
F22 0.00011 -0.00872 -0.00270
F23 0.00073 0.00148 0.00042
F24 -0.00153 -0.00719 0.00704
F25 -0.00017 -0.00036 0.00117
F26 0.01596 -0.00116 0.00987
F27 0.00688 0.00941 0.00350
F28 -0.00048 0.00151 0.00201
F29 -0.00156 -0.00972 -0.00017
F30 0.00096 0.00393 -0.00148
F31 0.00084 0.00347 -0.01208
F32 0.00159 -0.00742 0.00257
F33 -0.00166 0.00658 0.00154
F34 -0.05463 0.01726 -0.15150
F35 0.00624 -0.00042 -0.00101
F36 0.00213 -0.00031 0.00710
F37 -0.00092 0.00234 0.00231
F38 -0.00058 -0.00071 0.00509
Ge1 0.00071 0.00283 0.00210
Ge2 -0.00391 0.00026 0.00418
Ge3 -0.00893 0.00187 -0.01951
Ge4 -0.00920 0.00386 0.00228
Ge5 0.00109 -0.00034 -0.00530
Ge6 0.00516 -0.00287 -0.00050
La1 0.00424 0.00001 -0.01138
La2 0.00115 -0.00190 0.00906
Yb1 0.03852 -0.02337 0.07178
Yb2 -0.00228 0.00100 -0.00496
Yb3 0.00050 -0.00356 0.00267
Yb4 0.00022 0.00282 0.04787

F34 moved by -0.00455 0.00043 -0.01429
F1 -0.00080 -0.00217 -0.00178
F2 0.00105 0.00050 0.00542
F3 -0.00334 -0.01237 -0.00122
F4 -0.00318 -0.00029 0.00582
F5 -0.00109 0.00254 0.00235
F6 0.00721 -0.00248 -0.01261
F7 -0.00102 0.00094 0.00084
F8 -0.00035 0.00026 -0.00010
F9 -0.00270 -0.00235 -0.00193
F10 -0.01560 0.00718 0.00151
F11 -0.00256 0.00021 0.00034
F12 0.00117 0.00073 0.00141
F13 0.00045 -0.00339 -0.00375
F14 -0.00274 0.00021 -0.00239
F15 0.01412 -0.01693 -0.00150
F16 0.00907 0.00046 -0.00006
F17 0.00071 -0.00080 -0.00166
F18 -0.00097 0.00612 -0.00102
F19 0.00439 -0.00036 -0.00671
F20 -0.00053 -0.00371 -0.00115
F21 -0.00129 0.00419 0.01437
F22 -0.00148 -0.00428 0.00004
F23 0.00259 0.00090 -0.00391
F24 0.00197 0.01491 -0.00005
F25 -0.00091 -0.00046 -0.00174
F26 -0.02115 0.00103 -0.01057
F27 -0.01226 -0.01239 -0.00074
F28 0.00078 0.00089 -0.00107
F29 0.00486 0.01130 0.00135
F30 0.00189 0.00338 -0.00685
F31 -0.00178 0.00003 -0.00019
F32 0.00061 -0.00780 -0.00259
F33 0.00495 -0.00627 -0.00383
F34 0.05226 -0.01783 0.15087
F35 0.00240 0.00121 0.00012
F36 -0.00572 0.00131 -0.02271
F37 -0.00086 0.00099 -0.00099
F38 0.00054 -0.00056 -0.00116
Ge1 -0.00094 -0.00319 -0.00472
Ge2 0.00424 -0.00142 -0.00680
Ge3 0.00046 -0.00082 0.01659
Ge4 0.00829 0.00119 -0.00585
Ge5 -0.00019 0.00054 0.01036
Ge6 -0.00518 0.00032 -0.00298
La1 -0.00082 0.00292 0.01548
La2 -0.00249 0.00330 -0.01013
Yb1 -0.03829 0.02863 -0.06203
Yb2 -0.00070 0.00176 0.01073
Yb3 0.00337 0.00287 -0.00391
Yb4 0.00165 -0.00096 -0.04895

F35 moved by 0.01500 -0.00001 -0.00002
F1 0.02097 0.00016 -0.03225
F2 -0.00385 -0.00676 -0.01086
F3 0.02214 0.02457 0.00393
F4 0.00461 0.00349 -0.00575
F5 -0.00135 -0.00502 0.00199
F6 0.00130 -0.00150 0.00153
F7 0.01296 0.00340 0.00174
F8 -0.00024 0.00139 -0.00044
F9 0.00296 -0.00158 0.00940
F10 -0.00092 0.00077 -0.00121
F11 -0.00192 -0.00001 0.00230
F12 0.01581 -0.00397 0.01891
F13 0.00012 -0.00489 -0.00092
F14 -0.00139 0.00043 -0.00071
F15 0.00906 -0.00777 0.00414
F16 0.00768 -0.00131 -0.00093
F17 0.00358 -0.00060 0.00042
F18 -0.00052 0.00723 0.00037
F19 0.00416 -0.00040 -0.00361
F20 0.00200 -0.00437 0.00609
F21 0.00408 -0.00438 -0.00299
F22 0.00616 0.00614 -0.00276
F23 0.00415 -0.00071 -0.00298
F24 0.01565 -0.03238 0.00069
F25 -0.00433 -0.00016 0.00039
F26 -0.00809 0.00138 0.00029
F27 -0.00202 -0.00243 0.00164
F28 0.00074 0.00089 -0.00117
F29 0.00248 0.00182 0.00135
F30 0.00641 0.00338 0.00769
F31 -0.00070 0.00230 -0.00761
F32 0.00059 -0.00843 -0.00046
F33 -0.00020 -0.00039 -0.00023
F34 0.00191 -0.00310 0.00118
F35 -0.35490 0.03818 0.00261
F36 -0.00204 0.00014 -0.00946
F37 -0.00084 0.00257 0.00185
F38 -0.00037 -0.00049 0.00261
Ge1 0.24606 -0.02196 0.00958
Ge2 0.00124 0.00088 0.00307
Ge3 -0.00328 -0.00009 0.00079
Ge4 -0.00073 -0.00011 -0.00265
Ge5 0.00119 0.00133 -0.00687
Ge6 0.00237 -0.00203 0.00006
La1 -0.00035 0.00265 0.00113
La2 0.00509 -0.00166 -0.00415
Yb1 -0.00426 0.00555 0.00238
Yb2 -0.00109 0.00367 0.01401
Yb3 -0.00481 -0.00099 -0.00591
Yb4 -0.00727 0.00518 0.00179

F35 moved by -0.01500 0.00001 0.00002
F1 -0.02262 -0.00464 0.03648
F2 0.00463 0.00414 0.01171
F3 -0.02442 -0.03155 -0.00607
F4 -0.00671 -0.00229 0.00788
F5 0.00136 0.01376 0.00157
F6 0.00177 -0.00147 0.00120
F7 -0.01870 -0.00181 -0.00179
F8 -0.00042 -0.00063 0.00101
F9 0.00329 -0.00151 0.01039
F10 -0.00316 0.00183 0.00001
F11 -0.00361 0.00021 0.00360
F12 -0.01630 0.00538 -0.02956
F13 0.00021 -0.00248 -0.00312
F14 -0.00149 0.00028 0.00102
F15 -0.00663 0.00517 -0.00161
F16 -0.00438 -0.00013 -0.00170
F17 -0.00275 -0.00072 -0.00113
F18 -0.00041 0.00470 0.00235
F19 0.00641 -0.00082 -0.00385
F20 0.00038 -0.00451 0.00151
F21 -0.00759 0.00725 0.00116
F22 -0.00766 -0.01947 0.00014
F23 -0.00071 0.00334 -0.00020
F24 -0.01519 0.03940 0.00637
F25 0.00333 -0.00081 -0.00104
F26 0.00331 -0.00156 -0.00057
F27 -0.00357 -0.00071 0.00118
F28 -0.00050 0.00142 0.00207
F29 0.00099 -0.00014 -0.00010
F30 -0.00364 0.00392 -0.01639
F31 -0.00028 0.00116 -0.00466
F32 0.00170 -0.00699 0.00042
F33 0.00353 0.00060 -0.00206
F34 0.00121 -0.00161 -0.00257
F35 0.33846 -0.03505 -0.00497
F36 -0.00179 0.00102 -0.00657
F37 -0.00093 0.00073 -0.00055
F38 0.00033 -0.00076 0.00137
Ge1 -0.21920 0.01863 -0.01069
Ge2 -0.00074 -0.00201 -0.00567
Ge3 -0.00513 0.00112 -0.00362
Ge4 -0.00019 0.00524 -0.00075
Ge5 -0.00036 -0.00117 0.01201
Ge6 -0.00241 -0.00063 -0.00371
La1 0.00373 0.00033 0.00304
La2 -0.00880 0.00379 0.00358
Yb1 0.00014 0.00283 0.00227
Yb2 -0.00140 -0.00081 -0.00814
Yb3 0.00870 0.00022 0.00451
Yb4 0.00819 -0.00220 0.00428

F35 moved by 0.00270 0.01475 0.00000
F1 0.00495 -0.00750 -0.00530
F2 -0.00192 0.00096 0.00899
F3 0.02206 0.01324 0.00323
F4 -0.00109 0.00007 0.00131
F5 -0.00257 0.01174 0.00231
F6 0.00150 -0.00135 0.00151
F7 -0.00329 -0.00159 -0.00019
F8 -0.00043 -0.00052 0.00050
F9 0.00314 -0.00141 0.00998
F10 -0.00262 0.00152 -0.00039
F11 -0.00279 0.00026 0.00312
F12 -0.00334 -0.00315 -0.00794
F13 0.00007 -0.00382 -0.00213
F14 -0.00162 0.00024 -0.00013
F15 0.00182 -0.00088 0.00127
F16 0.00092 0.00073 -0.00128
F17 0.00079 -0.00078 -0.00026
F18 -0.00043 0.00627 0.00126
F19 0.00532 -0.00033 -0.00372
F20 0.00148 -0.00336 0.00414
F21 -0.00118 0.00194 -0.00074
F22 0.00575 -0.00109 -0.00274
F23 0.00173 0.00082 -0.00122
F24 -0.02128 0.02751 0.00656
F25 -0.00091 -0.00081 -0.00038
F26 -0.00204 0.00199 -0.00022
F27 -0.00277 -0.00141 0.00127
F28 0.00019 0.00110 -0.00002
F29 0.00189 0.00061 0.00087
F30 0.00221 0.00246 -0.00309
F31 -0.00050 0.00308 -0.00642
F32 0.00105 -0.00762 0.00027
F33 0.00156 0.00004 -0.00122
F34 0.00149 -0.00129 -0.00112
F35 -0.02174 -0.05720 -0.00863
F36 -0.00174 0.00130 -0.00767
F37 -0.00086 0.00155 0.00079
F38 -0.00001 -0.00074 0.00196
Ge1 0.02631 0.02202 -0.00072
Ge2 0.00026 -0.00155 -0.00318
Ge3 -0.00438 -0.00061 -0.00196
Ge4 -0.00177 -0.00685 -0.00300
Ge5 0.00068 0.00118 0.00186
Ge6 0.00005 -0.00060 -0.00069
La1 0.00173 0.00071 0.00162
La2 -0.00570 0.00777 0.00053
Yb1 -0.00183 0.00316 0.00220
Yb2 -0.00110 0.00296 0.00433
Yb3 0.00230 0.00036 -0.00015
Yb4 -0.00135 -0.01113 0.00473

F35 moved by -0.00270 -0.01475 0.00000
F1 -0.00700 0.00282 0.01042
F2 0.00248 -0.00354 -0.00797
F3 -0.02399 -0.02047 -0.00536
F4 -0.00093 0.00120 0.00065
F5 0.00236 -0.00289 0.00128
F6 0.00158 -0.00162 0.00121
F7 -0.00219 0.00326 0.00018
F8 -0.00022 0.00128 0.00009
F9 0.00311 -0.00168 0.00979
F10 -0.00149 0.00108 -0.00081
F11 -0.00275 -0.00007 0.00278
F12 0.00266 0.00471 -0.00322
F13 0.00024 -0.00357 -0.00191
F14 -0.00126 0.00046 0.00042
F15 0.00074 -0.00188 0.00137
F16 0.00238 -0.00218 -0.00134
F17 0.00007 -0.00054 -0.00042
F18 -0.00050 0.00565 0.00145
F19 0.00525 -0.00088 -0.00375
F20 0.00089 -0.00550 0.00346
F21 -0.00223 0.00076 -0.00118
F22 -0.00734 -0.01201 0.00012
F23 0.00171 0.00181 -0.00199
F24 0.02233 -0.02030 0.00048
F25 -0.00012 -0.00015 -0.00029
F26 -0.00277 -0.00218 -0.00004
F27 -0.00282 -0.00172 0.00155
F28 0.00005 0.00122 0.00094
F29 0.00159 0.00106 0.00038
F30 0.00065 0.00486 -0.00529
F31 -0.00049 0.00040 -0.00585
F32 0.00125 -0.00781 -0.00032
F33 0.00179 0.00018 -0.00107
F34 0.00166 -0.00345 -0.00026
F35 0.03123 0.05848 0.00778
F36 -0.00208 -0.00016 -0.00835
F37 -0.00092 0.00177 0.00052
F38 -0.00003 -0.00051 0.00200
Ge1 -0.02843 -0.02272 -0.00190
Ge2 0.00026 0.00040 0.00053
Ge3 -0.00405 0.00167 -0.00084
Ge4 0.00095 0.01192 -0.00045
Ge5 0.00026 -0.00102 0.00323
Ge6 -0.00008 -0.00206 -0.00300
La1 0.00166 0.00227 0.00256
La2 0.00467 -0.00657 -0.00178
Yb1 -0.00231 0.00524 0.00254
Yb2 -0.00146 -0.00013 0.00157
Yb3 0.00153 -0.00112 -0.00116
Yb4 0.00211 0.01425 0.00127

F35 moved by 0.00455 -0.00043 0.01429
F1 -0.01664 -0.00335 0.01045
F2 -0.00477 0.00755 0.01349
F3 0.00950 0.00836 -0.00431
F4 0.00099 0.00162 -0.00121
F5 0.00016 0.00031 0.00030
F6 0.00126 -0.00133 0.00280
F7 0.00103 0.00128 -0.00191
F8 -0.00046 0.00007 0.00107
F9 0.00344 -0.00155 0.01115
F10 -0.00311 0.00164 -0.00020
F11 -0.00282 0.00017 0.00348
F12 0.02130 -0.00438 0.01487
F13 0.00042 -0.00498 -0.00121
F14 -0.00025 0.00036 0.00251
F15 0.00319 -0.00272 0.00062
F16 0.00326 -0.00107 -0.00181
F17 0.00117 -0.00076 0.00083
F18 -0.00064 0.00523 0.00185
F19 0.00497 -0.00067 -0.00338
F20 0.00143 -0.00429 0.00349
F21 -0.00015 0.00001 -0.00202
F22 -0.00053 -0.00504 -0.00304
F23 0.00157 0.00207 -0.00139
F24 0.00187 -0.00191 -0.00353
F25 -0.00056 -0.00054 0.00183
F26 -0.00395 0.00031 -0.00073
F27 -0.00240 -0.00242 0.00189
F28 -0.00007 0.00109 0.00254
F29 0.00234 0.00179 0.00145
F30 0.00718 0.00318 0.00179
F31 -0.00068 0.00222 -0.00765
F32 0.00105 -0.00689 0.00043
F33 0.00088 -0.00034 -0.00008
F34 0.00183 -0.00293 -0.00073
F35 -0.09923 0.00471 -0.05687
F36 -0.00223 0.00044 -0.00890
F37 -0.00054 0.00263 0.00179
F38 -0.00024 -0.00062 0.00426
Ge1 0.08593 -0.00921 0.02785
Ge2 0.00057 -0.00252 -0.00435
Ge3 -0.00343 0.00044 -0.00270
Ge4 -0.00045 0.00325 0.00177
Ge5 -0.00155 0.00120 -0.00557
Ge6 0.00130 -0.00072 -0.00433
La1 0.00096 0.00143 -0.00023
La2 -0.00590 0.00187 0.00755
Yb1 -0.00257 0.00425 0.00106
Yb2 0.00022 0.00003 -0.00250
Yb3 -0.00278 -0.00055 -0.00811
Yb4 -0.00186 0.00129 0.00561

F35 moved by -0.00455 0.00043 -0.01429
F1 0.01485 -0.00122 -0.00535
F2 0.00519 -0.00983 -0.01219
F3 -0.01208 -0.01588 0.00192
F4 -0.00298 -0.00034 0.00316
F5 -0.00026 0.00835 0.00331
F6 0.00182 -0.00164 -0.00009
F7 -0.00650 0.00040 0.00189
F8 -0.00020 0.00069 -0.00049
F9 0.00281 -0.00154 0.00862
F10 -0.00101 0.00097 -0.00101
F11 -0.00272 0.00002 0.00242
F12 -0.02114 0.00570 -0.02526
F13 -0.00011 -0.00238 -0.00283
F14 -0.00262 0.00034 -0.00221
F15 -0.00064 -0.00002 0.00204
F16 0.00005 -0.00037 -0.00082
F17 -0.00032 -0.00056 -0.00153
F18 -0.00030 0.00670 0.00086
F19 0.00559 -0.00054 -0.00408
F20 0.00094 -0.00459 0.00415
F21 -0.00328 0.00269 0.00008
F22 -0.00084 -0.00792 0.00036
F23 0.00187 0.00056 -0.00180
F24 -0.00157 0.00971 0.01063
F25 -0.00046 -0.00042 -0.00255
F26 -0.00085 -0.00050 0.00047
F27 -0.00319 -0.00073 0.00092
F28 0.00031 0.00123 -0.00164
F29 0.00115 -0.00010 -0.00021
F30 -0.00454 0.00413 -0.01033
F31 -0.00031 0.00127 -0.00465
F32 0.00124 -0.00855 -0.00047
F33 0.00244 0.00055 -0.00221
F34 0.00131 -0.00182 -0.00067
F35 0.10584 -0.00397 0.05672
F36 -0.00159 0.00070 -0.00709
F37 -0.00124 0.00068 -0.00048
F38 0.00020 -0.00063 -0.00029
Ge1 -0.08480 0.00858 -0.03167
Ge2 -0.00005 0.00136 0.00170
Ge3 -0.00500 0.00062 -0.00012
Ge4 -0.00038 0.00182 -0.00522
Ge5 0.00251 -0.00106 0.01072
Ge6 -0.00129 -0.00194 0.00065
La1 0.00243 0.00155 0.00437
La2 0.00486 -0.00061 -0.00887
Yb1 -0.00157 0.00415 0.00372
Yb2 -0.00277 0.00281 0.00840
Yb3 0.00654 -0.00022 0.00671
Yb4 0.00266 0.00179 0.00034

F36 moved by 0.01500 -0.00001 -0.00002
F1 -0.00132 -0.00170 0.00086
F2 0.00054 -0.00111 0.00097
F3 -0.00224 -0.00437 -0.00145
F4 -0.00135 0.00030 0.00186
F5 0.00124 0.00504 0.00142
F6 0.00196 -0.00158 0.00233
F7 -0.00306 0.00073 0.00003
F8 -0.00048 0.00030 0.00063
F9 0.00264 -0.00189 0.01366
F10 -0.00227 0.00138 0.00001
F11 -0.00170 0.00059 -0.01349
F12 -0.00022 0.00088 -0.00476
F13 0.00160 -0.00355 -0.00246
F14 -0.00118 0.00038 0.00114
F15 0.01055 -0.01403 0.01375
F16 0.00413 -0.00032 -0.00060
F17 0.00020 -0.00069 -0.00073
F18 -0.00246 0.01435 0.00787
F19 0.04154 -0.00394 0.01535
F20 0.00263 -0.00457 0.00227
F21 -0.00052 0.00056 0.00121
F22 -0.00023 -0.00736 -0.00160
F23 0.00312 0.00476 -0.00447
F24 -0.00057 0.00684 0.00430
F25 0.00037 -0.00052 -0.00047
F26 0.00072 -0.00108 -0.00580
F27 -0.00265 -0.00156 0.00201
F28 0.00000 0.00127 0.00078
F29 0.00177 0.00072 0.00111
F30 0.00200 0.00330 -0.00550
F31 0.00010 0.00176 -0.00626
F32 -0.00422 -0.01605 0.00530
F33 0.00172 0.00014 -0.00085
F34 0.00073 -0.00125 0.00373
F35 0.00419 0.00060 -0.00073
F36 -0.08798 0.01469 -0.09012
F37 -0.00023 0.00079 0.00057
F38 0.00017 -0.00074 0.00238
Ge1 0.00098 -0.00209 -0.00037
Ge2 0.00076 -0.00035 -0.00185
Ge3 0.04413 -0.00146 0.05398
Ge4 -0.00595 0.00268 0.00032
Ge5 -0.00199 0.00133 0.00376
Ge6 0.00007 -0.00148 -0.00257
La1 -0.01343 0.00271 0.00471
La2 -0.00368 0.00349 -0.00227
Yb1 -0.00308 0.00417 -0.00205
Yb2 0.00274 -0.00123 0.00501
Yb3 0.00159 -0.00022 -0.00274
Yb4 0.00862 -0.00060 -0.00010

F36 moved by -0.01500 0.00001 0.00002
F1 -0.00063 -0.00289 0.00412
F2 0.00006 -0.00143 -0.00003
F3 -0.00033 -0.00319 -0.00084
F4 -0.00066 0.00097 0.00010
F5 -0.00134 0.00361 0.00218
F6 0.00112 -0.00139 0.00036
F7 -0.00240 0.00094 -0.00004
F8 -0.00018 0.00046 -0.00004
F9 0.00364 -0.00120 0.00614
F10 -0.00184 0.00123 -0.00121
F11 -0.00398 -0.00041 0.01923
F12 -0.00033 0.00064 -0.00627
F13 -0.00129 -0.00386 -0.00158
F14 -0.00168 0.00032 -0.00083
F15 -0.00790 0.01101 -0.01079
F16 -0.00080 -0.00113 -0.00200
F17 0.00065 -0.00063 0.00005
F18 0.00161 -0.00238 -0.00512
F19 -0.03219 0.00280 -0.02353
F20 -0.00024 -0.00430 0.00538
F21 -0.00286 0.00211 -0.00312
F22 -0.00116 -0.00563 -0.00107
F23 0.00033 -0.00203 0.00122
F24 0.00101 0.00072 0.00282
F25 -0.00140 -0.00044 -0.00020
F26 -0.00556 0.00091 0.00562
F27 -0.00293 -0.00157 0.00080
F28 0.00024 0.00104 0.00013
F29 0.00171 0.00096 0.00014
F30 0.00086 0.00400 -0.00288
F31 -0.00109 0.00172 -0.00603
F32 0.00659 0.00049 -0.00524
F33 0.00162 0.00008 -0.00144
F34 0.00242 -0.00348 -0.00503
F35 0.00443 0.00020 -0.00015
F36 0.08454 -0.01338 0.07621
F37 -0.00154 0.00254 0.00074
F38 -0.00021 -0.00051 0.00158
Ge1 -0.00126 0.00164 -0.00213
Ge2 -0.00024 -0.00080 -0.00079
Ge3 -0.05191 0.00262 -0.05839
Ge4 0.00506 0.00238 -0.00379
Ge5 0.00291 -0.00115 0.00133
Ge6 -0.00009 -0.00119 -0.00110
La1 0.01682 0.00023 -0.00044
La2 0.00233 -0.00210 0.00109
Yb1 -0.00109 0.00423 0.00673
Yb2 -0.00525 0.00409 0.00097
Yb3 0.00220 -0.00055 0.00133
Yb4 -0.00786 0.00373 0.00585

F36 moved by 0.00270 0.01475 0.00000
F1 -0.00066 -0.00018 0.00190
F2 0.00018 -0.00129 0.00032
F3 -0.00116 -0.00264 -0.00226
F4 -0.00083 0.00081 0.00074
F5 -0.00021 0.00369 0.00153
F6 0.00175 -0.00168 0.00110
F7 -0.00206 0.00172 -0.00003
F8 -0.00041 0.00076 0.00056
F9 0.00265 -0.00336 0.00990
F10 -0.00213 0.00116 -0.00045
F11 -0.00286 -0.00543 0.00006
F12 -0.00010 0.00139 -0.00492
F13 0.00009 -0.00387 -0.00182
F14 -0.00122 0.00158 -0.00025
F15 -0.00742 0.00279 -0.00682
F16 0.00218 -0.00110 -0.00097
F17 -0.00004 0.00026 -0.00032
F18 0.00455 0.01935 0.01746
F19 0.01148 -0.00698 -0.00057
F20 0.00151 -0.00479 0.00400
F21 -0.00132 0.00089 -0.00106
F22 -0.00067 -0.00624 -0.00125
F23 0.00463 0.00466 -0.00381
F24 0.00102 0.01006 0.00803
F25 -0.00050 0.00080 -0.00025
F26 -0.00292 -0.00147 0.00010
F27 -0.00283 -0.00167 0.00139
F28 0.00041 0.00141 -0.00027
F29 0.00177 0.00092 0.00063
F30 0.00127 0.00407 -0.00406
F31 -0.00046 0.00159 -0.00607
F32 -0.00332 0.01222 -0.02001
F33 0.00168 0.00016 -0.00115
F34 0.00183 -0.00245 -0.00086
F35 0.00384 0.00125 -0.00046
F36 -0.00392 -0.05272 0.00029
F37 -0.00118 0.00225 0.00071
F38 -0.00011 -0.00040 0.00209
Ge1 -0.00111 -0.00692 -0.00074
Ge2 0.00058 -0.00035 -0.00145
Ge3 0.00159 0.02627 -0.00233
Ge4 -0.00087 0.00373 -0.00189
Ge5 0.00144 -0.00183 0.00223
Ge6 -0.00009 -0.00186 -0.00151
La1 -0.00274 0.00436 0.00377
La2 0.00027 -0.00110 0.00058
Yb1 -0.00224 0.00476 0.00224
Yb2 -0.00362 -0.01187 0.00399
Yb3 0.00180 -0.00096 -0.00062
Yb4 0.00044 0.00824 0.00254

F36 moved by -0.00270 -0.01475 0.00000
F1 -0.00130 -0.00444 0.00309
F2 0.00042 -0.00125 0.00063
F3 -0.00142 -0.00494 -0.00002
F4 -0.00118 0.00047 0.00122
F5 0.00010 0.00498 0.00206
F6 0.00133 -0.00129 0.00162
F7 -0.00337 -0.00005 0.00002
F8 -0.00024 0.00000 0.00002
F9 0.00361 0.00026 0.00990
F10 -0.00199 0.00145 -0.00076
F11 -0.00277 0.00559 0.00603
F12 -0.00044 0.00013 -0.00608
F13 0.00022 -0.00349 -0.00222
F14 -0.00167 -0.00087 0.00053
F15 0.01013 -0.00556 0.00955
F16 0.00115 -0.00035 -0.00165
F17 0.00091 -0.00158 -0.00036
F18 -0.00561 -0.00765 -0.01519
F19 -0.00073 0.00581 -0.00679
F20 0.00087 -0.00408 0.00361
F21 -0.00210 0.00183 -0.00086
F22 -0.00073 -0.00676 -0.00143
F23 -0.00110 -0.00197 0.00055
F24 -0.00053 -0.00236 -0.00076
F25 -0.00056 -0.00176 -0.00042
F26 -0.00188 0.00128 -0.00040
F27 -0.00276 -0.00148 0.00142
F28 -0.00016 0.00089 0.00118
F29 0.00172 0.00077 0.00062
F30 0.00159 0.00324 -0.00433
F31 -0.00053 0.00189 -0.00621
F32 0.00541 -0.02725 0.01940
F33 0.00166 0.00005 -0.00113
F34 0.00132 -0.00229 -0.00053
F35 0.00476 -0.00044 -0.00042
F36 -0.00040 0.05364 -0.01697
F37 -0.00060 0.00106 0.00061
F38 0.00006 -0.00085 0.00188
Ge1 0.00080 0.00646 -0.00180
Ge2 -0.00007 -0.00081 -0.00119
Ge3 -0.00945 -0.02538 0.00110
Ge4 0.00003 0.00134 -0.00155
Ge5 -0.00050 0.00198 0.00285
Ge6 0.00007 -0.00081 -0.00216
La1 0.00609 -0.00131 0.00042
La2 -0.00160 0.00247 -0.00176
Yb1 -0.00190 0.00362 0.00246
Yb2 0.00107 0.01475 0.00200
Yb3 0.00199 0.00019 -0.00078
Yb4 0.00026 -0.00514 0.00304

F36 moved by 0.00455 -0.00043 0.01429
F1 -0.00096 -0.00225 -0.00561
F2 0.00186 0.00060 0.00492
F3 -0.00360 -0.01068 -0.00016
F4 -0.00201 -0.00044 0.00443
F5 0.00036 0.00388 0.00104
F6 0.00047 -0.00131 0.00587
F7 -0.00184 0.00068 -0.00035
F8 -0.00068 0.00034 0.00195
F9 0.00737 -0.00217 0.01977
F10 -0.00147 0.00122 0.00178
F11 -0.02638 -0.00116 0.02955
F12 0.00027 0.00071 -0.00131
F13 0.00092 -0.00184 -0.00369
F14 0.00020 0.00011 0.00439
F15 0.01886 -0.02017 0.01250
F16 0.00900 0.00070 -0.00044
F17 -0.00177 -0.00025 -0.00143
F18 0.00513 0.03110 0.01578
F19 0.04225 -0.00351 0.00579
F20 0.00071 -0.00387 -0.00420
F21 0.00458 -0.00389 0.00784
F22 -0.00090 -0.00559 -0.00114
F23 0.00087 0.00167 -0.00633
F24 0.00077 0.01681 0.00611
F25 0.00209 -0.00118 -0.00162
F26 -0.01566 0.00294 0.00392
F27 -0.00215 -0.00124 0.00395
F28 -0.00097 -0.00037 0.00466
F29 0.00148 0.00026 0.00277
F30 0.00233 0.00332 -0.00960
F31 -0.00039 0.00045 -0.00204
F32 0.00139 -0.03958 0.01471
F33 0.00105 0.00027 0.00019
F34 -0.00088 0.00082 0.01668
F35 0.00290 0.00102 -0.00099
F36 -0.10439 0.02873 -0.30622
F37 -0.00028 -0.00047 0.00007
F38 -0.00018 -0.00060 0.00381
Ge1 0.00087 -0.00280 0.00184
Ge2 0.00003 -0.00111 -0.00861
Ge3 0.05702 -0.00790 0.17439
Ge4 0.00192 0.00047 0.00086
Ge5 -0.00166 0.00053 0.00763
Ge6 0.00102 -0.00174 -0.00801
La1 -0.00031 0.00668 0.01005
La2 -0.00615 0.00693 -0.00362
Yb1 -0.00613 0.00444 -0.01528
Yb2 0.00570 0.00057 0.00984
Yb3 0.00062 0.00012 -0.00979
Yb4 0.00673 -0.00123 0.01335

F36 moved by -0.00455 0.00043 -0.01429
F1 -0.00098 -0.00232 0.01050
F2 -0.00126 -0.00314 -0.00397
F3 0.00096 0.00297 -0.00212
F4 0.00000 0.00170 -0.00245
F5 -0.00044 0.00477 0.00253
F6 0.00259 -0.00165 -0.00307
F7 -0.00361 0.00098 0.00032
F8 0.00002 0.00041 -0.00135
F9 -0.00107 -0.00092 0.00013
F10 -0.00261 0.00138 -0.00294
F11 0.02144 0.00135 -0.02413
F12 -0.00082 0.00080 -0.00970
F13 -0.00062 -0.00552 -0.00033
F14 -0.00306 0.00059 -0.00404
F15 -0.01610 0.01719 -0.00957
F16 -0.00553 -0.00211 -0.00217
F17 0.00262 -0.00106 0.00076
F18 -0.00616 -0.01968 -0.01327
F19 -0.03234 0.00231 -0.01321
F20 0.00167 -0.00500 0.01174
F21 -0.00758 0.00621 -0.00951
F22 -0.00048 -0.00740 -0.00155
F23 0.00251 0.00088 0.00315
F24 -0.00033 -0.00903 0.00096
F25 -0.00312 0.00022 0.00096
F26 0.01069 -0.00306 -0.00428
F27 -0.00342 -0.00188 -0.00111
F28 0.00120 0.00267 -0.00370
F29 0.00199 0.00139 -0.00149
F30 0.00053 0.00399 0.00118
F31 -0.00058 0.00303 -0.01024
F32 0.00087 0.02477 -0.01488
F33 0.00228 -0.00005 -0.00246
F34 0.00396 -0.00550 -0.01732
F35 0.00570 -0.00022 0.00008
F36 0.10805 -0.02875 0.30921
F37 -0.00150 0.00377 0.00125
F38 0.00013 -0.00066 0.00021
Ge1 -0.00115 0.00237 -0.00419
Ge2 0.00048 -0.00002 0.00590
Ge3 -0.07379 0.01040 -0.19983
Ge4 -0.00288 0.00459 -0.00419
Ge5 0.00261 -0.00039 -0.00258
Ge6 -0.00100 -0.00094 0.00426
La1 0.00383 -0.00367 -0.00600
La2 0.00476 -0.00547 0.00259
Yb1 0.00193 0.00395 0.01976
Yb2 -0.00825 0.00232 -0.00397
Yb3 0.00318 -0.00088 0.00834
Yb4 -0.00530 0.00424 -0.00419

F37 moved by 0.01500 -0.00001 -0.00002
F1 0.00027 -0.00262 0.00320
F2 0.00041 -0.00121 0.00079
F3 -0.00114 -0.00357 -0.00107
F4 -0.00041 0.00075 0.00044
F5 -0.00010 0.00488 0.00169
F6 -0.00081 -0.00029 0.00545
F7 -0.00246 0.00069 -0.00007
F8 -0.00044 -0.00022 0.00067
F9 0.00345 -0.00257 0.00952
F10 -0.00170 0.00125 -0.00075
F11 0.00189 0.00003 0.00318
F12 -0.00038 0.00073 -0.00572
F13 -0.00215 0.00419 -0.00215
F14 0.00067 0.00051 -0.00057
F15 0.00133 -0.00120 0.00096
F16 0.00192 -0.00066 -0.00162
F17 0.01324 -0.01802 -0.00221
F18 0.00119 0.00627 0.00128
F19 0.00277 -0.00242 -0.00341
F20 -0.00027 -0.00437 0.00056
F21 -0.00167 0.00148 -0.00106
F22 -0.00082 -0.00690 -0.00153
F23 0.00832 -0.00111 -0.00287
F24 0.00048 0.00346 0.00358
F25 0.01984 0.01874 0.00637
F26 -0.00284 -0.00002 -0.00013
F27 -0.00287 -0.00219 0.00089
F28 0.00534 0.00022 0.00489
F29 0.00184 0.00177 0.00021
F30 -0.00441 0.00331 -0.00371
F31 -0.00048 0.00176 -0.00614
F32 0.00907 -0.01188 0.00064
F33 -0.00044 -0.00045 -0.00061
F34 0.00142 -0.00232 -0.00068
F35 0.00434 0.00043 -0.00009
F36 -0.00125 0.00015 -0.00757
F37 -0.07815 -0.02269 0.00616
F38 -0.00480 0.00856 -0.00415
Ge1 -0.00116 0.00011 -0.00189
Ge2 0.00002 -0.00045 -0.00172
Ge3 -0.00833 0.00603 -0.00147
Ge4 0.00031 0.00202 -0.00007
Ge5 0.02944 -0.01746 -0.00329
Ge6 0.00042 -0.00030 -0.00497
La1 0.02710 0.02689 -0.00296
La2 -0.00036 0.00030 -0.00082
Yb1 -0.00064 0.00416 0.00236
Yb2 -0.01840 0.00357 0.00291
Yb3 0.00157 -0.00083 0.00440
Yb4 -0.00020 0.00150 0.00318

F37 moved by -0.01500 0.00001 0.00002
F1 -0.00223 -0.00197 0.00181
F2 0.00017 -0.00134 0.00013
F3 -0.00143 -0.00400 -0.00122
F4 -0.00159 0.00053 0.00151
F5 -0.00001 0.00377 0.00190
F6 0.00391 -0.00269 -0.00280
F7 -0.00297 0.00098 0.00006
F8 -0.00021 0.00099 -0.00008
F9 0.00280 -0.00053 0.01023
F10 -0.00241 0.00135 -0.00046
F11 -0.00744 0.00015 0.00271
F12 -0.00017 0.00079 -0.00530
F13 0.00246 -0.01175 -0.00188
F14 -0.00357 0.00022 0.00084
F15 0.00124 -0.00158 0.00167
F16 0.00141 -0.00079 -0.00101
F17 -0.01253 0.01715 0.00158
F18 -0.00212 0.00565 0.00143
F19 0.00780 0.00119 -0.00405
F20 0.00267 -0.00449 0.00710
F21 -0.00174 0.00121 -0.00087
F22 -0.00057 -0.00607 -0.00115
F23 -0.00500 0.00378 -0.00028
F24 -0.00002 0.00413 0.00357
F25 -0.02054 -0.01916 -0.00682
F26 -0.00198 -0.00017 -0.00013
F27 -0.00271 -0.00094 0.00192
F28 -0.00525 0.00211 -0.00412
F29 0.00164 -0.00011 0.00105
F30 0.00730 0.00381 -0.00496
F31 -0.00052 0.00173 -0.00615
F32 -0.00651 -0.00367 -0.00066
F33 0.00381 0.00067 -0.00165
F34 0.00173 -0.00242 -0.00071
F35 0.00426 0.00038 -0.00080
F36 -0.00257 0.00099 -0.00842
F37 0.07644 0.02792 -0.00486
F38 0.00460 -0.01000 0.00828
Ge1 0.00086 -0.00057 -0.00064
Ge2 0.00050 -0.00069 -0.00091
Ge3 -0.00007 -0.00492 -0.00134
Ge4 -0.00114 0.00304 -0.00338
Ge5 -0.02830 0.01658 0.00807
Ge6 -0.00048 -0.00239 0.00134
La1 -0.02410 -0.02506 0.00727
La2 -0.00098 0.00110 -0.00027
Yb1 -0.00350 0.00426 0.00239
Yb2 0.01583 -0.00080 0.00304
Yb3 0.00228 0.00000 -0.00581
Yb4 0.00097 0.00164 0.00284

F37 moved by 0.00270 0.01475 0.00000
F1 0.00011 -0.00315 0.00439
F2 0.00084 -0.00071 0.00138
F3 -0.00109 -0.00280 -0.00091
F4 -0.00036 0.00048 0.00080
F5 0.00045 0.00703 0.00136
F6 -0.00076 0.00406 0.01246
F7 -0.00331 0.00036 0.00031
F8 -0.00085 -0.00045 -0.00125
F9 0.00217 -0.00034 0.01142
F10 -0.00287 0.00205 -0.00037
F11 0.00545 0.00235 0.00444
F12 -0.00047 0.00052 -0.00566
F13 -0.00109 0.01856 -0.00122
F14 0.00063 -0.00105 -0.00092
F15 0.00030 0.00095 0.00158
F16 0.00265 -0.00047 -0.00225
F17 -0.02602 0.01158 0.00155
F18 -0.00086 0.01251 0.00130
F19 -0.00342 0.00721 -0.00516
F20 -0.00049 -0.00356 -0.00654
F21 -0.00208 0.00258 -0.00023
F22 -0.00095 -0.00873 -0.00209
F23 0.00998 -0.00919 -0.00351
F24 0.00033 0.00228 0.00330
F25 0.02943 0.01541 0.00667
F26 -0.00323 0.00025 -0.00091
F27 -0.00305 -0.00365 0.00175
F28 0.00402 -0.00343 0.00425
F29 0.00286 0.00432 -0.00120
F30 -0.00229 0.01343 0.02344
F31 -0.00051 0.00194 -0.00645
F32 -0.00121 -0.01208 -0.00023
F33 0.00046 -0.00258 -0.00054
F34 0.00159 -0.00236 -0.00001
F35 0.00521 0.00013 0.00033
F36 -0.00265 0.00125 -0.00981
F37 -0.03920 -0.29668 -0.03906
F38 0.00804 0.03126 -0.02773
Ge1 -0.00084 0.00128 -0.00289
Ge2 0.00093 -0.00275 -0.00127
Ge3 0.00120 -0.00554 -0.00099
Ge4 0.00023 0.00087 0.00514
Ge5 0.00900 0.16885 0.03686
Ge6 -0.00002 0.00235 -0.00416
La1 0.01877 0.02686 -0.00174
La2 -0.00014 -0.00147 -0.00694
Yb1 0.00019 0.00031 -0.00379
Yb2 -0.00682 0.01446 0.00364
Yb3 -0.00117 0.00575 0.00748
Yb4 0.00084 -0.00026 0.00406

F37 moved by -0.00270 -0.01475 0.00000
F1 -0.00207 -0.00144 0.00060
F2 -0.00026 -0.00185 -0.00046
F3 -0.00149 -0.00479 -0.00137
F4 -0.00165 0.00079 0.00116
F5 -0.00056 0.00160 0.00225
F6 0.00391 -0.00712 -0.01004
F7 -0.00213 0.00131 -0.00032
F8 0.00019 0.00118 0.00185
F9 0.00408 -0.00273 0.00833
F10 -0.00124 0.00055 -0.00084
F11 -0.01122 -0.00217 0.00141
F12 -0.00007 0.00099 -0.00535
F13 0.00141 -0.02627 -0.00280
F14 -0.00354 0.00174 0.00122
F15 0.00225 -0.00372 0.00106
F16 0.00067 -0.00098 -0.00037
F17 0.02655 -0.01292 -0.00222
F18 -0.00006 -0.00065 0.00140
F19 0.01422 -0.00862 -0.00223
F20 0.00292 -0.00528 0.01434
F21 -0.00133 0.00011 -0.00170
F22 -0.00044 -0.00423 -0.00058
F23 -0.00665 0.01206 0.00036
F24 0.00013 0.00531 0.00385
F25 -0.02975 -0.01610 -0.00710
F26 -0.00158 -0.00043 0.00064
F27 -0.00254 0.00054 0.00108
F28 -0.00375 0.00582 -0.00338
F29 0.00063 -0.00267 0.00243
F30 0.00507 -0.00631 -0.03163
F31 -0.00048 0.00154 -0.00583
F32 0.00340 -0.00324 0.00018
F33 0.00294 0.00279 -0.00164
F34 0.00155 -0.00237 -0.00138
F35 0.00339 0.00067 -0.00122
F36 -0.00116 -0.00010 -0.00618
F37 0.03907 0.28171 0.03487
F38 -0.00790 -0.03167 0.03071
Ge1 0.00055 -0.00173 0.00038
Ge2 -0.00040 0.00164 -0.00135
Ge3 -0.00962 0.00646 -0.00181
Ge4 -0.00108 0.00418 -0.00865
Ge5 -0.00804 -0.14827 -0.02630
Ge6 -0.00007 -0.00503 0.00046
La1 -0.01748 -0.02667 0.00639
La2 -0.00120 0.00289 0.00584
Yb1 -0.00441 0.00806 0.00858
Yb2 0.00427 -0.01159 0.00236
Yb3 0.00499 -0.00641 -0.00896
Yb4 -0.00007 0.00340 0.00196

F37 moved by 0.00455 -0.00043 0.01429
F1 -0.00048 -0.00240 0.00245
F2 0.00103 -0.00087 0.00218
F3 -0.00122 -0.00359 -0.00066
F4 -0.00220 -0.00011 0.00319
F5 0.00006 0.00457 0.00244
F6 0.00187 0.00090 0.00210
F7 -0.00365 0.00079 0.00062
F8 -0.00007 -0.00095 0.00053
F9 0.00228 -0.00106 0.00852
F10 -0.00192 0.00134 -0.00039
F11 -0.00219 0.00008 0.00239
F12 -0.00008 0.00047 -0.00338
F13 -0.00041 -0.00008 -0.00398
F14 -0.00221 -0.00001 -0.00132
F15 0.00043 -0.00024 0.00177
F16 0.00111 -0.00078 -0.00065
F17 0.00300 -0.00512 -0.00637
F18 0.00012 0.00644 0.00072
F19 0.00541 -0.00218 -0.00475
F20 0.00011 -0.00667 0.00581
F21 -0.00214 0.00192 0.00047
F22 -0.00066 -0.00695 -0.00034
F23 0.00183 0.00030 -0.00301
F24 0.00036 0.00353 0.00395
F25 0.01264 0.01024 -0.00198
F26 -0.00195 -0.00029 0.00037
F27 -0.00323 -0.00107 0.00209
F28 0.00496 0.00103 0.00168
F29 0.00146 0.00043 0.00158
F30 -0.00278 0.02333 0.02100
F31 -0.00036 0.00141 -0.00468
F32 0.00365 -0.00921 -0.00131
F33 0.00404 -0.00067 0.00511
F34 0.00156 -0.00210 0.00094
F35 0.00543 0.00034 0.00041
F36 -0.00177 0.00049 -0.00839
F37 -0.01856 -0.03484 -0.06193
F38 -0.00525 -0.01944 0.00717
Ge1 -0.00069 -0.00008 -0.00408
Ge2 -0.00032 0.00006 -0.00315
Ge3 -0.00510 0.00133 0.00234
Ge4 -0.00054 0.00336 -0.00583
Ge5 0.00845 0.02959 0.03864
Ge6 -0.00375 -0.00052 -0.00501
La1 0.00199 -0.00006 0.00881
La2 0.00024 -0.00086 -0.00862
Yb1 -0.00053 0.00284 -0.00057
Yb2 -0.00680 0.00316 0.00816
Yb3 0.00609 0.00099 -0.00606
Yb4 0.00065 0.00122 0.00103

F37 moved by -0.00455 0.00043 -0.01429
F1 -0.00148 -0.00219 0.00252
F2 -0.00044 -0.00167 -0.00124
F3 -0.00136 -0.00398 -0.00164
F4 0.00019 0.00139 -0.00123
F5 -0.00016 0.00408 0.00115
F6 0.00119 -0.00392 0.00061
F7 -0.00180 0.00088 -0.00064
F8 -0.00059 0.00173 0.00007
F9 0.00398 -0.00204 0.01127
F10 -0.00220 0.00126 -0.00082
F11 -0.00333 0.00011 0.00352
F12 -0.00046 0.00105 -0.00765
F13 0.00071 -0.00731 -0.00007
F14 -0.00068 0.00073 0.00162
F15 0.00212 -0.00252 0.00086
F16 0.00221 -0.00067 -0.00197
F17 -0.00197 0.00367 0.00571
F18 -0.00104 0.00547 0.00199
F19 0.00514 0.00095 -0.00272
F20 0.00224 -0.00225 0.00187
F21 -0.00128 0.00079 -0.00240
F22 -0.00074 -0.00604 -0.00234
F23 0.00164 0.00234 -0.00019
F24 0.00011 0.00405 0.00319
F25 -0.01359 -0.01108 0.00122
F26 -0.00286 0.00010 -0.00064
F27 -0.00235 -0.00207 0.00071
F28 -0.00485 0.00128 -0.00079
F29 0.00201 0.00125 -0.00032
F30 0.00547 -0.01546 -0.02875
F31 -0.00063 0.00207 -0.00761
F32 -0.00132 -0.00623 0.00125
F33 -0.00076 0.00091 -0.00764
F34 0.00159 -0.00265 -0.00234
F35 0.00318 0.00047 -0.00130
F36 -0.00206 0.00066 -0.00764
F37 0.01659 0.03747 0.06369
F38 0.00529 0.01845 -0.00313
Ge1 0.00038 -0.00037 0.00161
Ge2 0.00083 -0.00122 0.00052
Ge3 -0.00333 -0.00025 -0.00515
Ge4 -0.00029 0.00171 0.00239
Ge5 -0.00767 -0.02988 -0.03427
Ge6 0.00377 -0.00217 0.00136
La1 0.00175 0.00352 -0.00478
La2 -0.00156 0.00223 0.00743
Yb1 -0.00363 0.00559 0.00528
Yb2 0.00422 -0.00034 -0.00224
Yb3 -0.00232 -0.00182 0.00464
Yb4 0.00012 0.00191 0.00504

F38 moved by 0.01500 -0.00001 -0.00002
F1 0.00003 -0.00222 0.00262
F2 0.00065 -0.00075 0.00140
F3 -0.00124 -0.00353 -0.00146
F4 0.00268 0.00193 -0.00194
F5 -0.00005 0.00448 0.00150
F6 0.00033 -0.00061 0.00293
F7 -0.00237 0.00082 -0.00046
F8 0.00489 0.00103 0.00414
F9 0.00363 -0.00165 0.01082
F10 0.00000 0.00127 -0.00064
F11 -0.00141 -0.00029 0.00293
F12 -0.00137 0.00087 -0.00761
F13 -0.00467 -0.01031 -0.00842
F14 0.01318 -0.00489 0.00085
F15 0.00150 -0.00154 0.00038
F16 0.00199 -0.00078 -0.00164
F17 0.02565 0.00400 -0.01681
F18 0.00105 0.00597 0.00180
F19 0.00447 -0.00030 -0.00351
F20 0.00097 -0.00434 0.00284
F21 -0.00142 0.00150 -0.00177
F22 -0.00066 -0.00681 -0.00163
F23 0.00298 0.00155 -0.00184
F24 0.00025 0.00350 0.00329
F25 0.00966 -0.00559 0.02094
F26 -0.00266 -0.00006 -0.00027
F27 -0.00289 -0.00475 0.00113
F28 0.00148 0.00123 0.00153
F29 0.00135 0.00660 -0.00607
F30 -0.00024 0.00393 -0.00648
F31 -0.00028 0.00147 -0.00585
F32 0.00136 -0.00856 0.00030
F33 0.00029 0.00416 0.00355
F34 0.00121 -0.00214 -0.00118
F35 0.00395 0.00047 -0.00056
F36 -0.00172 0.00045 -0.00824
F37 -0.00551 0.01075 -0.00317
F38 -0.07220 -0.00526 0.03873
Ge1 -0.00029 -0.00030 0.00056
Ge2 -0.00136 0.00090 -0.00384
Ge3 -0.00593 0.00125 -0.00239
Ge4 -0.00040 0.00273 -0.00058
Ge5 0.03394 0.00200 -0.01965
Ge6 -0.00219 -0.00353 -0.00415
La1 0.00192 0.00134 0.00127
La2 -0.00152 0.00010 0.00233
Yb1 -0.00234 0.00207 0.00246
Yb2 -0.01625 0.00115 -0.00146
Yb3 0.00937 -0.00105 -0.00123
Yb4 0.00014 0.00170 0.00457

F38 moved by -0.01500 0.00001 0.00002
F1 -0.00199 -0.00238 0.00237
F2 -0.00006 -0.00180 -0.00049
F3 -0.00133 -0.00405 -0.00084
F4 -0.00467 -0.00065 0.00388
F5 -0.00005 0.00418 0.00208
F6 0.00274 -0.00234 -0.00018
F7 -0.00307 0.00085 0.00044
F8 -0.00574 -0.00030 -0.00368
F9 0.00263 -0.00144 0.00897
F10 -0.00412 0.00134 -0.00057
F11 -0.00410 0.00049 0.00298
F12 0.00081 0.00066 -0.00345
F13 0.00508 0.00277 0.00422
F14 -0.01562 0.00540 -0.00059
F15 0.00106 -0.00121 0.00224
F16 0.00134 -0.00067 -0.00100
F17 -0.02540 -0.00543 0.01670
F18 -0.00199 0.00597 0.00092
F19 0.00606 -0.00091 -0.00395
F20 0.00140 -0.00454 0.00476
F21 -0.00199 0.00120 -0.00017
F22 -0.00074 -0.00618 -0.00106
F23 0.00049 0.00105 -0.00136
F24 0.00021 0.00408 0.00385
F25 -0.01072 0.00455 -0.02118
F26 -0.00216 -0.00012 -0.00001
F27 -0.00270 0.00157 0.00168
F28 -0.00122 0.00106 -0.00060
F29 0.00209 -0.00486 0.00726
F30 0.00312 0.00338 -0.00195
F31 -0.00071 0.00202 -0.00645
F32 0.00092 -0.00689 -0.00034
F33 0.00311 -0.00395 -0.00582
F34 0.00193 -0.00260 -0.00022
F35 0.00465 0.00033 -0.00033
F36 -0.00210 0.00070 -0.00778
F37 0.00388 -0.00717 0.00433
F38 0.07169 0.00419 -0.03423
Ge1 -0.00001 -0.00015 -0.00303
Ge2 0.00187 -0.00208 0.00122
Ge3 -0.00247 -0.00022 -0.00044
Ge4 -0.00044 0.00234 -0.00282
Ge5 -0.03252 -0.00168 0.02417
Ge6 0.00213 0.00090 0.00048
La1 0.00140 0.00166 0.00286
La2 0.00019 0.00128 -0.00344
Yb1 -0.00179 0.00630 0.00225
Yb2 0.01375 0.00173 0.00730
Yb3 -0.00548 0.00018 -0.00051
Yb4 0.00062 0.00143 0.00151

F38 moved by 0.00270 0.01475 0.00000
F1 -0.00097 -0.00239 0.00202
F2 -0.00007 -0.00222 -0.00029
F3 -0.00136 -0.00414 -0.00130
F4 -0.00274 -0.00036 0.00240
F5 -0.00003 0.00451 0.00203
F6 0.00179 0.00176 0.00136
F7 -0.00277 0.00073 -0.00002
F8 0.00010 -0.00194 0.00066
F9 0.00335 -0.00085 0.01022
F10 -0.00270 0.00109 -0.00068
F11 -0.00317 0.00073 0.00325
F12 -0.00018 0.00039 -0.00500
F13 -0.00393 0.00784 0.01859
F14 -0.00364 -0.00139 0.00028
F15 0.00107 -0.00156 0.00169
F16 0.00171 -0.00054 -0.00138
F17 0.00520 -0.00433 -0.00423
F18 -0.00010 0.00544 0.00164
F19 0.00556 0.00057 -0.00369
F20 0.00129 -0.00388 0.00334
F21 -0.00145 0.00137 -0.00152
F22 -0.00067 -0.00630 -0.00132
F23 0.00186 0.00189 -0.00172
F24 0.00024 0.00398 0.00353
F25 -0.00215 -0.00661 -0.00138
F26 -0.00245 0.00005 -0.00020
F27 -0.00279 -0.00061 0.00184
F28 0.00062 0.00152 0.00037
F29 0.00544 0.00350 -0.01024
F30 0.00131 0.00186 -0.00566
F31 -0.00056 0.00218 -0.00657
F32 0.00083 -0.00672 -0.00005
F33 0.00884 0.00849 0.00874
F34 0.00143 -0.00168 -0.00082
F35 0.00438 0.00028 -0.00051
F36 -0.00199 0.00080 -0.00798
F37 0.00730 0.03258 -0.02120
F38 -0.01759 -0.08124 0.04677
Ge1 -0.00022 0.00029 -0.00111
Ge2 0.00232 0.00105 0.00000
Ge3 -0.00387 -0.00178 -0.00203
Ge4 -0.00049 0.00149 -0.00125
Ge5 0.01232 0.03871 -0.04163
Ge6 -0.00369 -0.00050 -0.00261
La1 -0.00152 -0.01261 0.00122
La2 -0.00051 0.00196 -0.00075
Yb1 -0.00412 -0.00077 0.00388
Yb2 -0.00253 0.00264 0.00334
Yb3 0.00067 0.01372 0.00479
Yb4 0.00062 0.00096 0.00321

F38 moved by -0.00270 -0.01475 0.00000
F1 -0.00100 -0.00220 0.00294
F2 0.00065 -0.00034 0.00122
F3 -0.00121 -0.00344 -0.00100
F4 0.00073 0.00163 -0.00044
F5 -0.00008 0.00414 0.00157
F6 0.00130 -0.00467 0.00134
F7 -0.00267 0.00094 0.00001
F8 -0.00073 0.00271 -0.00005
F9 0.00291 -0.00224 0.00956
F10 -0.00142 0.00151 -0.00053
F11 -0.00237 -0.00054 0.00265
F12 -0.00036 0.00112 -0.00603
F13 0.00415 -0.01521 -0.02223
F14 0.00072 0.00214 0.00003
F15 0.00150 -0.00121 0.00093
F16 0.00161 -0.00091 -0.00125
F17 -0.00421 0.00308 0.00348
F18 -0.00083 0.00646 0.00108
F19 0.00501 -0.00178 -0.00378
F20 0.00109 -0.00500 0.00430
F21 -0.00196 0.00133 -0.00042
F22 -0.00073 -0.00669 -0.00136
F23 0.00158 0.00078 -0.00147
F24 0.00023 0.00361 0.00362
F25 0.00093 0.00571 0.00050
F26 -0.00237 -0.00024 -0.00006
F27 -0.00279 -0.00251 0.00097
F28 -0.00038 0.00080 0.00055
F29 -0.00190 -0.00179 0.01127
F30 0.00155 0.00546 -0.00275
F31 -0.00043 0.00130 -0.00572
F32 0.00148 -0.00869 0.00001
F33 -0.00569 -0.00851 -0.01135
F34 0.00172 -0.00306 -0.00059
F35 0.00424 0.00053 -0.00038
F36 -0.00183 0.00035 -0.00804
F37 -0.00927 -0.03022 0.02333
F38 0.01771 0.07980 -0.04291
Ge1 -0.00008 -0.00074 -0.00136
Ge2 -0.00177 -0.00219 -0.00261
Ge3 -0.00456 0.00284 -0.00080
Ge4 -0.00035 0.00358 -0.00218
Ge5 -0.01122 -0.03761 0.04660
Ge6 0.00370 -0.00219 -0.00108
La1 0.00495 0.01558 0.00288
La2 -0.00082 -0.00058 -0.00040
Yb1 -0.00005 0.00915 0.00086
Yb2 0.00000 0.00019 0.00257
Yb3 0.00320 -0.01431 -0.00630
Yb4 0.00014 0.00218 0.00288

F38 moved by 0.00455 -0.00043 0.01429
F1 0.00038 -0.00261 0.00702
F2 0.00102 -0.00079 0.00260
F3 -0.00118 -0.00370 0.00069
F4 -0.00855 -0.00236 0.00836
F5 -0.00015 0.00456 0.00377
F6 0.00316 -0.00295 -0.00503
F7 -0.00278 0.00081 0.00196
F8 0.00485 0.00049 0.00133
F9 0.00183 -0.00147 0.00547
F10 -0.00090 0.00104 -0.00079
F11 -0.00371 0.00013 0.00120
F12 0.00116 0.00043 0.00045
F13 -0.00566 0.02290 0.01910
F14 -0.00619 0.00099 -0.00940
F15 0.00061 -0.00102 0.00409
F16 0.00123 -0.00067 0.00012
F17 -0.01529 -0.00315 0.00128
F18 -0.00014 0.00783 0.00002
F19 0.00714 -0.00058 -0.00446
F20 0.00157 -0.00474 0.00706
F21 -0.00234 0.00113 0.00211
F22 -0.00074 -0.00620 0.00026
F23 0.00087 0.00083 -0.00132
F24 0.00038 0.00371 0.00515
F25 0.03399 -0.01085 0.02862
F26 -0.00212 -0.00013 0.00106
F27 -0.00351 0.00411 0.00152
F28 0.00040 0.00172 -0.00589
F29 -0.00626 -0.01373 0.01608
F30 -0.00050 0.00270 0.00349
F31 -0.00032 0.00111 -0.00330
F32 0.00155 -0.00998 -0.00120
F33 0.01229 0.01323 0.00650
F34 0.00169 -0.00220 0.00223
F35 0.00478 0.00030 0.00160
F36 -0.00147 0.00056 -0.00641
F37 -0.00856 -0.02381 0.00630
F38 0.01436 0.03927 -0.27368
Ge1 -0.00118 0.00066 -0.01261
Ge2 -0.00312 0.00153 -0.00376
Ge3 -0.00547 0.00043 0.00312
Ge4 -0.00054 0.00220 -0.00937
Ge5 -0.01912 -0.02899 0.18178
Ge6 -0.00694 -0.00411 0.00090
La1 0.00507 -0.00133 0.00953
La2 0.00093 0.00136 -0.01246
Yb1 0.00053 0.00848 0.00445
Yb2 -0.00633 0.00590 0.01320
Yb3 0.01256 -0.00425 0.00121
Yb4 0.00067 0.00120 -0.00389

F38 moved by -0.00455 0.00043 -0.01429
F1 -0.00231 -0.00198 -0.00204
F2 -0.00043 -0.00175 -0.00166
F3 -0.00140 -0.00387 -0.00299
F4 0.00663 0.00369 -0.00648
F5 0.00005 0.00410 -0.00018
F6 -0.00010 -0.00004 0.00780
F7 -0.00266 0.00086 -0.00198
F8 -0.00564 0.00025 -0.00075
F9 0.00443 -0.00163 0.01432
F10 -0.00323 0.00157 -0.00041
F11 -0.00181 0.00007 0.00470
F12 -0.00171 0.00109 -0.01150
F13 0.00578 -0.02960 -0.02266
F14 0.00316 -0.00021 0.00978
F15 0.00195 -0.00173 -0.00147
F16 0.00209 -0.00079 -0.00275
F17 0.01618 0.00185 -0.00213
F18 -0.00079 0.00409 0.00268
F19 0.00341 -0.00063 -0.00301
F20 0.00080 -0.00413 0.00054
F21 -0.00106 0.00158 -0.00405
F22 -0.00066 -0.00680 -0.00295
F23 0.00260 0.00181 -0.00189
F24 0.00008 0.00386 0.00199
F25 -0.03381 0.00954 -0.02820
F26 -0.00270 -0.00005 -0.00134
F27 -0.00208 -0.00734 0.00131
F28 -0.00016 0.00059 0.00683
F29 0.01004 0.01582 -0.01525
F30 0.00335 0.00460 -0.01194
F31 -0.00067 0.00237 -0.00899
F32 0.00074 -0.00546 0.00114
F33 -0.00912 -0.01337 -0.00889
F34 0.00145 -0.00254 -0.00363
F35 0.00382 0.00050 -0.00250
F36 -0.00236 0.00058 -0.00963
F37 0.00671 0.02689 -0.00511
F38 -0.01138 -0.03665 0.26182
Ge1 0.00088 -0.00111 0.01015
Ge2 0.00366 -0.00270 0.00109
Ge3 -0.00294 0.00064 -0.00592
Ge4 -0.00030 0.00286 0.00596
Ge5 0.01575 0.02555 -0.16054
Ge6 0.00697 0.00145 -0.00463
La1 -0.00173 0.00429 -0.00532
La2 -0.00227 0.00001 0.01135
Yb1 -0.00468 -0.00010 0.00019
Yb2 0.00368 -0.00304 -0.00716
Yb3 -0.00833 0.00308 -0.00370
Yb4 0.00009 0.00193 0.00997

Ge1 moved by 0.01500 -0.00001 -0.00002
F1 0.02518 0.00041 -0.00417
F2 -0.00310 0.00478 0.00937
F3 0.02940 0.00893 0.00215
F4 -0.00557 -0.00006 -0.00625
F5 -0.00458 0.00981 0.00324
F6 0.00198 -0.00156 0.00141
F7 0.22434 -0.04826 -0.01470
F8 -0.00054 -0.00045 0.00138
F9 0.00288 -0.00153 0.00931
F10 -0.00532 0.00178 -0.00043
F11 -0.00243 0.00021 0.00348
F12 0.03144 0.00039 -0.00084
F13 -0.00085 -0.00283 -0.00224
F14 -0.00155 0.00040 -0.00079
F15 -0.00248 -0.00958 0.00080
F16 -0.00174 0.00327 -0.00106
F17 -0.00095 -0.00070 0.00036
F18 -0.00010 0.00557 0.00148
F19 0.00517 -0.00050 -0.00421
F20 -0.00146 -0.00292 0.00309
F21 -0.00239 -0.00089 -0.00273
F22 -0.01132 -0.00756 -0.00175
F23 0.00223 0.00336 0.00307
F24 0.02952 0.01633 0.00815
F25 -0.00051 -0.00029 -0.00246
F26 -0.00160 -0.00203 0.00029
F27 -0.00234 -0.00052 0.00016
F28 0.00007 0.00099 0.00316
F29 0.00265 0.00006 -0.00059
F30 -0.00643 0.00353 -0.00451
F31 -0.00188 0.00291 -0.00598
F32 0.00204 -0.00826 -0.00070
F33 0.00323 0.00056 -0.00168
F34 0.00337 -0.00414 -0.00046
F35 0.22357 -0.01292 0.01411
F36 -0.00079 -0.00060 -0.00735
F37 -0.00189 0.00114 0.00041
F38 -0.00017 -0.00067 0.00097
Ge1 -0.63627 0.01495 -0.01047
Ge2 0.00125 -0.00432 -0.00826
Ge3 -0.00572 0.00207 -0.00106
Ge4 0.01384 -0.00518 -0.00135
Ge5 0.00798 -0.00052 0.00556
Ge6 0.00006 -0.00051 -0.00529
La1 0.00494 -0.00128 -0.00071
La2 0.11029 0.01092 0.00134
Yb1 -0.00266 0.00503 0.00529
Yb2 -0.00800 0.00194 -0.00081
Yb3 -0.00351 -0.00147 0.00941
Yb4 -0.00927 0.02020 0.00285

Ge1 moved by -0.01500 0.00001 0.00002
F1 -0.02733 -0.00543 0.01070
F2 0.00370 -0.00742 -0.00858
F3 -0.03232 -0.01779 -0.00473
F4 0.00357 0.00133 0.00810
F5 0.00449 -0.00120 0.00033
F6 0.00109 -0.00141 0.00131
F7 -0.20490 0.04596 0.01379
F8 -0.00011 0.00122 -0.00081
F9 0.00337 -0.00156 0.01046
F10 0.00122 0.00081 -0.00079
F11 -0.00308 -0.00001 0.00241
F12 -0.03200 0.00144 -0.01186
F13 0.00116 -0.00457 -0.00177
F14 -0.00133 0.00031 0.00107
F15 0.00506 0.00668 0.00182
F16 0.00514 -0.00466 -0.00156
F17 0.00186 -0.00062 -0.00103
F18 -0.00083 0.00639 0.00120
F19 0.00536 -0.00070 -0.00325
F20 0.00383 -0.00594 0.00457
F21 -0.00098 0.00356 0.00082
F22 0.00996 -0.00537 -0.00093
F23 0.00129 -0.00076 -0.00626
F24 -0.02864 -0.00740 -0.00071
F25 -0.00060 -0.00067 0.00181
F26 -0.00332 0.00190 -0.00055
F27 -0.00322 -0.00263 0.00265
F28 0.00019 0.00132 -0.00229
F29 0.00086 0.00165 0.00186
F30 0.00929 0.00375 -0.00380
F31 0.00088 0.00058 -0.00633
F32 0.00024 -0.00718 0.00064
F33 0.00007 -0.00037 -0.00058
F34 -0.00022 -0.00061 -0.00088
F35 -0.24172 0.01663 -0.01629
F36 -0.00303 0.00174 -0.00869
F37 0.00012 0.00218 0.00092
F38 0.00012 -0.00058 0.00302
Ge1 0.63798 -0.01429 0.01026
Ge2 -0.00070 0.00321 0.00568
Ge3 -0.00268 -0.00104 -0.00171
Ge4 -0.01462 0.01014 -0.00208
Ge5 -0.00704 0.00070 -0.00062
Ge6 -0.00002 -0.00216 0.00164
La1 -0.00157 0.00426 0.00481
La2 -0.11148 -0.00945 -0.00245
Yb1 -0.00152 0.00338 -0.00054
Yb2 0.00544 0.00098 0.00696
Yb3 0.00713 0.00071 -0.01083
Yb4 0.00984 -0.01700 0.00308

Ge1 moved by 0.00270 0.01475 0.00000
F1 0.00524 0.03495 -0.02431
F2 0.00213 -0.00009 -0.00178
F3 0.00648 0.14716 0.03141
F4 -0.00013 0.00326 -0.00083
F5 0.00173 -0.00092 0.00075
F6 0.00192 -0.00219 0.00063
F7 0.00805 0.02523 0.00050
F8 -0.00014 0.00290 0.00039
F9 0.00303 -0.00233 0.00973
F10 -0.00120 0.00094 -0.00117
F11 -0.00287 -0.00084 0.00239
F12 0.00760 0.03427 -0.02787
F13 0.00011 -0.00449 -0.00141
F14 0.00042 0.00084 0.00246
F15 -0.00672 -0.00857 0.00167
F16 0.00988 -0.00690 -0.00051
F17 -0.00077 0.00012 0.00021
F18 -0.00063 0.00378 0.00216
F19 0.00523 -0.00191 -0.00370
F20 0.00180 -0.00583 0.00286
F21 -0.00621 -0.00472 -0.00402
F22 -0.00197 -0.00547 -0.00137
F23 0.00315 0.00428 -0.00680
F24 0.02352 0.13934 0.03541
F25 0.00174 0.00045 0.00055
F26 -0.00504 -0.01143 0.00132
F27 -0.00257 -0.00299 0.00304
F28 -0.00037 0.00183 0.00166
F29 0.00088 0.00291 -0.00205
F30 0.00061 0.00501 -0.00414
F31 0.00072 -0.00090 -0.00464
F32 0.00131 -0.00808 -0.00190
F33 0.00078 -0.00005 -0.00020
F34 0.00076 -0.01222 0.00247
F35 0.02737 0.02383 0.00027
F36 -0.00355 -0.00599 -0.01014
F37 -0.00074 0.00300 0.00070
F38 -0.00012 -0.00010 0.00276
Ge1 -0.10091 -0.47017 0.00391
Ge2 -0.00130 -0.00010 0.00271
Ge3 -0.00271 0.00773 0.00090
Ge4 -0.00703 0.01578 -0.00231
Ge5 0.00061 -0.00277 0.00171
Ge6 0.00186 -0.00320 -0.00488
La1 -0.00053 0.00555 0.00499
La2 0.01614 -0.01127 0.00126
Yb1 -0.00215 0.01238 0.00435
Yb2 -0.00127 -0.01037 -0.00526
Yb3 -0.00410 -0.00757 -0.00717
Yb4 0.01994 0.11592 -0.00673

Ge1 moved by -0.00270 -0.01475 0.00000
F1 -0.00731 -0.04018 0.02959
F2 -0.00152 -0.00240 0.00275
F3 -0.00693 -0.13561 -0.02951
F4 -0.00184 -0.00197 0.00281
F5 -0.00179 0.00963 0.00283
F6 0.00117 -0.00078 0.00208
F7 -0.01576 -0.02330 -0.00041
F8 -0.00052 -0.00213 0.00019
F9 0.00322 -0.00076 0.01004
F10 -0.00294 0.00168 -0.00004
F11 -0.00267 0.00104 0.00353
F12 -0.00805 -0.03215 0.01591
F13 0.00020 -0.00285 -0.00262
F14 -0.00330 -0.00013 -0.00217
F15 0.00912 0.00582 0.00096
F16 -0.00665 0.00549 -0.00212
F17 0.00165 -0.00144 -0.00090
F18 -0.00030 0.00820 0.00055
F19 0.00534 0.00070 -0.00375
F20 0.00059 -0.00306 0.00480
F21 0.00275 0.00743 0.00207
F22 0.00060 -0.00761 -0.00132
F23 0.00030 -0.00172 0.00364
F24 -0.02522 -0.15173 -0.03246
F25 -0.00283 -0.00141 -0.00125
F26 0.00030 0.01125 -0.00161
F27 -0.00302 -0.00020 -0.00024
F28 0.00062 0.00046 -0.00076
F29 0.00261 -0.00116 0.00328
F30 0.00225 0.00230 -0.00427
F31 -0.00171 0.00439 -0.00768
F32 0.00098 -0.00740 0.00187
F33 0.00254 0.00024 -0.00207
F34 0.00237 0.00754 -0.00395
F35 -0.01652 -0.02291 -0.00106
F36 -0.00027 0.00713 -0.00581
F37 -0.00105 0.00029 0.00061
F38 0.00007 -0.00115 0.00122
Ge1 0.10084 0.47032 -0.00596
Ge2 0.00181 -0.00111 -0.00534
Ge3 -0.00572 -0.00670 -0.00381
Ge4 0.00613 -0.01064 -0.00111
Ge5 0.00034 0.00291 0.00338
Ge6 -0.00186 0.00056 0.00122
La1 0.00391 -0.00255 -0.00087
La2 -0.01739 0.01234 -0.00245
Yb1 -0.00196 -0.00398 0.00044
Yb2 -0.00129 0.01332 0.01136
Yb3 0.00782 0.00680 0.00563
Yb4 -0.01916 -0.11281 0.01278

Ge1 moved by 0.00455 -0.00043 0.01429
F1 0.00392 -0.03932 0.13052
F2 0.00454 -0.00410 0.00133
F3 0.00778 0.01593 0.03476
F4 -0.01241 -0.00154 0.00148
F5 -0.00177 0.00640 0.00559
F6 0.00407 -0.00244 -0.00719
F7 0.05560 -0.01176 0.02172
F8 0.00061 -0.00005 -0.00284
F9 0.00004 -0.00096 0.00118
F10 -0.00155 0.00085 -0.00216
F11 -0.00088 -0.00017 -0.00020
F12 0.00128 -0.02947 0.16252
F13 -0.00077 -0.00174 -0.00329
F14 -0.01284 0.00068 -0.01877
F15 0.00195 -0.00197 0.00795
F16 0.00028 0.00091 0.00258
F17 0.00728 -0.00008 -0.00380
F18 -0.00006 0.01416 -0.00422
F19 0.00388 0.00032 -0.00511
F20 0.00117 -0.00492 0.00866
F21 -0.00357 -0.00058 0.00250
F22 -0.00375 -0.00610 0.00166
F23 0.01139 -0.01000 -0.00764
F24 0.01308 0.02487 0.04103
F25 -0.01358 0.00087 -0.00765
F26 -0.00263 -0.00185 0.00329
F27 -0.00490 0.00540 -0.00288
F28 0.00329 0.00044 -0.01324
F29 -0.00158 -0.00759 -0.00615
F30 -0.00173 0.00391 0.00030
F31 -0.00073 0.00124 -0.00246
F32 -0.00067 -0.01450 -0.00382
F33 0.00942 0.00390 -0.00848
F34 0.00174 0.00083 0.00297
F35 0.08440 -0.00594 0.03146
F36 -0.00068 0.00076 -0.00502
F37 -0.00180 -0.00001 -0.00212
F38 0.00164 -0.00085 -0.01029
Ge1 -0.20401 0.02430 -0.48338
Ge2 -0.00274 0.00329 0.00536
Ge3 -0.00386 -0.00184 0.00972
Ge4 0.00435 -0.00066 -0.01545
Ge5 0.00785 -0.00120 0.01561
Ge6 -0.00963 -0.00324 0.01200
La1 -0.00286 0.00572 0.01245
La2 0.03525 0.00561 -0.02453
Yb1 0.00072 0.00466 0.01320
Yb2 -0.00586 0.01474 0.07359
Yb3 0.02889 -0.00227 0.05807
Yb4 0.00042 0.01537 -0.02078

Ge1 moved by -0.00455 0.00043 -0.01429
F1 -0.00427 0.03894 -0.14221
F2 -0.00388 0.00155 -0.00032
F3 -0.01052 -0.02416 -0.03760
F4 0.01027 0.00279 0.00050
F5 0.00167 0.00228 -0.00201
F6 -0.00099 -0.00053 0.00991
F7 -0.06126 0.01352 -0.02260
F8 -0.00127 0.00080 0.00343
F9 0.00622 -0.00213 0.01859
F10 -0.00257 0.00175 0.00096
F11 -0.00466 0.00037 0.00609
F12 -0.00194 0.02726 -0.15484
F13 0.00109 -0.00565 -0.00076
F14 0.00995 0.00004 0.01908
F15 0.00063 -0.00075 -0.00537
F16 0.00310 -0.00237 -0.00518
F17 -0.00643 -0.00125 0.00311
F18 -0.00088 -0.00225 0.00693
F19 0.00668 -0.00153 -0.00236
F20 0.00120 -0.00395 -0.00110
F21 0.00017 0.00328 -0.00434
F22 0.00235 -0.00692 -0.00432
F23 -0.00801 0.01270 0.00448
F24 -0.01237 -0.01655 -0.03328
F25 0.01264 -0.00185 0.00706
F26 -0.00225 0.00168 -0.00357
F27 -0.00069 -0.00849 0.00568
F28 -0.00304 0.00187 0.01416
F29 0.00504 0.00922 0.00735
F30 0.00463 0.00340 -0.00876
F31 -0.00026 0.00223 -0.00977
F32 0.00297 -0.00088 0.00380
F33 -0.00606 -0.00370 0.00621
F34 0.00141 -0.00554 -0.00425
F35 -0.07699 0.00688 -0.03118
F36 -0.00316 0.00039 -0.01108
F37 0.00004 0.00334 0.00343
F38 -0.00167 -0.00041 0.01425
Ge1 0.20356 -0.02547 0.47862
Ge2 0.00325 -0.00443 -0.00804
Ge3 -0.00454 0.00287 -0.01248
Ge4 -0.00516 0.00573 0.01200
Ge5 -0.00705 0.00137 -0.01049
Ge6 0.00960 0.00057 -0.01569
La1 0.00625 -0.00276 -0.00824
La2 -0.03654 -0.00431 0.02318
Yb1 -0.00486 0.00376 -0.00856
Yb2 0.00343 -0.01186 -0.06803
Yb3 -0.02506 0.00142 -0.05914
Yb4 0.00025 -0.01222 0.02677

Ge2 moved by 0.01500 -0.00001 -0.00002
F1 -0.00108 -0.00224 0.00318
F2 0.02971 0.01712 0.02674
F3 -0.00249 -0.00353 0.00026
F4 -0.00518 -0.00327 -0.00052
F5 0.00070 0.00508 0.00154
F6 -0.00584 -0.00281 0.00297
F7 -0.00405 0.00088 -0.00011
F8 0.01751 0.01442 -0.00490
F9 0.00291 0.00260 0.01953
F10 0.15227 0.02500 0.00311
F11 0.00314 -0.00115 -0.00155
F12 -0.00134 0.00198 -0.00370
F13 -0.00019 -0.00361 -0.00324
F14 -0.00256 -0.00165 0.00128
F15 0.00102 -0.00153 0.00014
F16 0.00300 -0.00036 -0.00171
F17 0.00205 -0.00022 -0.00090
F18 0.00026 0.00584 0.00416
F19 0.00300 -0.00034 -0.00225
F20 0.00106 -0.00434 0.00297
F21 -0.00864 0.00243 -0.00864
F22 -0.00042 -0.00740 -0.00155
F23 0.00262 0.00052 -0.00184
F24 0.00015 0.00441 0.00394
F25 -0.00231 -0.00019 -0.00076
F26 -0.00220 -0.00039 0.00011
F27 -0.00457 0.00468 0.00144
F28 0.00059 0.00015 0.00012
F29 -0.01325 -0.00122 -0.00120
F30 0.00146 0.00370 -0.00532
F31 0.00670 -0.00094 -0.00041
F32 0.00222 -0.00690 0.00097
F33 0.00191 0.00097 -0.00126
F34 -0.00454 -0.00173 -0.00294
F35 0.00532 0.00021 -0.00046
F36 -0.00142 0.00081 -0.00837
F37 -0.00112 0.00238 0.00015
F38 -0.00162 0.00177 -0.00104
Ge1 0.00078 -0.00199 -0.00480
Ge2 -0.23450 -0.04515 -0.03744
Ge3 -0.01147 -0.00214 -0.01123
Ge4 -0.00275 0.00222 -0.00049
Ge5 0.00110 -0.00250 0.00845
Ge6 -0.00272 0.00553 -0.00088
La1 0.00420 0.00416 0.00810
La2 -0.00296 0.00653 0.01149
Yb1 0.05313 -0.01293 0.00461
Yb2 -0.00355 0.00437 0.00008
Yb3 0.01862 -0.00951 -0.00219
Yb4 0.00529 0.00029 0.00438

Ge2 moved by -0.01500 0.00001 0.00002
F1 -0.00086 -0.00235 0.00180
F2 -0.02893 -0.01914 -0.02504
F3 -0.00006 -0.00402 -0.00252
F4 0.00312 0.00461 0.00258
F5 -0.00083 0.00357 0.00200
F6 0.00894 -0.00025 -0.00038
F7 -0.00142 0.00079 0.00011
F8 -0.01808 -0.01386 0.00537
F9 0.00328 -0.00574 0.00010
F10 -0.17344 -0.02251 -0.00394
F11 -0.00866 0.00138 0.00752
F12 0.00085 -0.00045 -0.00726
F13 0.00051 -0.00376 -0.00081
F14 -0.00038 0.00240 -0.00104
F15 0.00149 -0.00119 0.00251
F16 0.00023 -0.00109 -0.00092
F17 -0.00114 -0.00110 0.00023
F18 -0.00122 0.00609 -0.00147
F19 0.00756 -0.00087 -0.00524
F20 0.00131 -0.00453 0.00461
F21 0.00526 0.00026 0.00688
F22 -0.00099 -0.00553 -0.00116
F23 0.00083 0.00209 -0.00136
F24 0.00032 0.00315 0.00322
F25 0.00125 -0.00076 0.00007
F26 -0.00254 0.00019 -0.00041
F27 -0.00106 -0.00787 0.00138
F28 -0.00035 0.00210 0.00088
F29 0.01655 0.00298 0.00241
F30 0.00141 0.00361 -0.00308
F31 -0.00769 0.00452 -0.01209
F32 0.00005 -0.00854 -0.00103
F33 0.00159 -0.00077 -0.00102
F34 0.00769 -0.00308 0.00166
F35 0.00335 0.00057 -0.00047
F36 -0.00241 0.00033 -0.00762
F37 -0.00064 0.00094 0.00115
F38 0.00161 -0.00298 0.00491
Ge1 -0.00118 0.00154 0.00225
Ge2 0.25175 0.04333 0.03371
Ge3 0.00321 0.00318 0.00848
Ge4 0.00196 0.00277 -0.00275
Ge5 -0.00025 0.00264 -0.00326
Ge6 0.00264 -0.00786 -0.00276
La1 -0.00092 -0.00111 -0.00381
La2 0.00197 -0.00519 -0.01265
Yb1 -0.05741 0.02178 0.00009
Yb2 0.00109 -0.00153 0.00585
Yb3 -0.01481 0.00837 0.00083
Yb4 -0.00453 0.00287 0.00147

Ge2 moved by 0.00270 0.01475 0.00000
F1 -0.00078 -0.00218 0.00292
F2 0.01926 0.07852 0.08533
F3 -0.00024 -0.00069 -0.00122
F4 -0.00537 -0.00048 0.00025
F5 0.00132 0.01163 0.00444
F6 -0.00110 -0.00449 -0.00067
F7 -0.00344 0.00016 -0.00070
F8 0.01380 0.02401 -0.01993
F9 0.00431 -0.00082 0.00862
F10 0.03987 0.02261 0.00133
F11 -0.00049 -0.00146 -0.00214
F12 0.00167 0.00007 -0.00796
F13 0.00021 -0.00105 -0.00199
F14 -0.00514 -0.00116 0.00116
F15 0.00011 0.00135 0.00096
F16 0.00676 -0.00132 0.00150
F17 0.00263 -0.00036 0.00271
F18 -0.00041 0.01053 0.00218
F19 0.00512 -0.00032 -0.00408
F20 0.00139 -0.00483 0.00503
F21 -0.00266 0.00439 0.00015
F22 -0.00170 -0.01610 -0.00026
F23 0.00267 -0.00120 -0.00077
F24 0.00037 0.00087 0.00324
F25 -0.00088 -0.00032 0.00013
F26 -0.00621 -0.00021 0.00301
F27 -0.00065 -0.00667 0.00053
F28 -0.00100 -0.00589 0.00839
F29 -0.00413 0.00756 0.00085
F30 0.00178 0.00351 -0.00451
F31 0.00156 -0.00574 0.01689
F32 0.00088 -0.01092 -0.00033
F33 0.00841 -0.00414 -0.00186
F34 -0.00094 -0.00415 0.00013
F35 0.00591 -0.00087 -0.00295
F36 -0.00160 0.00080 -0.00870
F37 -0.00082 -0.00044 0.00112
F38 0.00116 0.00112 0.00323
Ge1 -0.00368 0.00067 0.00333
Ge2 -0.08679 -0.16639 -0.09955
Ge3 -0.00956 -0.00135 0.00420
Ge4 -0.00232 0.00969 -0.02899
Ge5 -0.00306 -0.00165 -0.00079
Ge6 0.00432 0.05293 0.00780
La1 0.00295 0.00792 0.00628
La2 0.01138 0.00000 0.01567
Yb1 0.00071 0.00408 0.00189
Yb2 0.00337 0.00456 -0.00621
Yb3 -0.00071 -0.00092 -0.00003
Yb4 0.00179 -0.00091 0.00036

Ge2 moved by -0.00270 -0.01475 0.00000
F1 -0.00117 -0.00242 0.00205
F2 -0.01926 -0.08302 -0.08931
F3 -0.00233 -0.00688 -0.00109
F4 0.00342 0.00171 0.00174
F5 -0.00141 -0.00289 -0.00081
F6 0.00410 0.00156 0.00340
F7 -0.00201 0.00149 0.00069
F8 -0.01567 -0.02813 0.02256
F9 0.00195 -0.00222 0.01122
F10 -0.04355 -0.01950 -0.00254
F11 -0.00500 0.00169 0.00801
F12 -0.00221 0.00142 -0.00306
F13 0.00010 -0.00632 -0.00204
F14 0.00231 0.00185 -0.00088
F15 0.00245 -0.00410 0.00165
F16 -0.00337 -0.00013 -0.00410
F17 -0.00180 -0.00099 -0.00342
F18 -0.00053 0.00138 0.00055
F19 0.00542 -0.00089 -0.00337
F20 0.00099 -0.00404 0.00261
F21 -0.00080 -0.00165 -0.00216
F22 0.00031 0.00303 -0.00239
F23 0.00079 0.00383 -0.00244
F24 0.00009 0.00670 0.00391
F25 -0.00015 -0.00066 -0.00080
F26 0.00134 0.00004 -0.00324
F27 -0.00489 0.00356 0.00228
F28 0.00124 0.00818 -0.00758
F29 0.00772 -0.00587 0.00041
F30 0.00108 0.00379 -0.00389
F31 -0.00249 0.00920 -0.02883
F32 0.00143 -0.00450 0.00028
F33 -0.00521 0.00435 -0.00044
F34 0.00401 -0.00055 -0.00155
F35 0.00272 0.00165 0.00204
F36 -0.00222 0.00035 -0.00731
F37 -0.00097 0.00373 0.00019
F38 -0.00120 -0.00243 0.00079
Ge1 0.00336 -0.00106 -0.00581
Ge2 0.08831 0.17212 0.09959
Ge3 0.00112 0.00234 -0.00709
Ge4 0.00145 -0.00459 0.02518
Ge5 0.00403 0.00185 0.00584
Ge6 -0.00431 -0.05612 -0.01140
La1 0.00046 -0.00499 -0.00209
La2 -0.01263 0.00149 -0.01675
Yb1 -0.00456 0.00394 0.00284
Yb2 -0.00599 -0.00165 0.01224
Yb3 0.00447 0.00037 -0.00138
Yb4 -0.00100 0.00397 0.00573

Ge2 moved by 0.00455 -0.00043 0.01429
F1 -0.00012 -0.00241 -0.00467
F2 0.02520 0.07954 0.13411
F3 0.00070 -0.00440 -0.00295
F4 -0.00785 -0.00315 0.00811
F5 -0.00073 0.00673 -0.00356
F6 -0.00291 -0.00235 0.00222
F7 -0.00566 -0.00028 -0.00128
F8 0.00386 0.01529 0.02319
F9 0.00573 -0.00106 0.01332
F10 0.05172 0.00813 0.01729
F11 -0.00006 -0.00230 -0.00164
F12 0.00253 -0.00117 -0.00191
F13 -0.00078 -0.00329 -0.00514
F14 0.00120 0.00072 0.00224
F15 -0.00112 0.00099 -0.00246
F16 -0.00172 0.00017 -0.00347
F17 -0.00108 0.00085 -0.00422
F18 0.00168 0.00600 -0.00142
F19 0.00550 -0.00086 -0.00545
F20 -0.00024 -0.00335 -0.00373
F21 -0.00734 0.00385 0.00120
F22 -0.00056 -0.00492 -0.00303
F23 0.00197 0.00081 -0.00438
F24 0.00056 0.00291 0.00244
F25 -0.00092 -0.00019 -0.00256
F26 0.00145 0.00058 -0.00302
F27 -0.00427 0.00025 0.00448
F28 0.00061 0.00241 0.00175
F29 -0.00549 0.00181 0.00383
F30 0.00154 0.00366 -0.01239
F31 0.00407 0.00720 -0.00743
F32 0.00213 -0.00869 -0.00144
F33 -0.00255 0.00185 0.00089
F34 0.00051 -0.00156 0.00379
F35 0.00872 -0.00217 -0.00481
F36 -0.00227 0.00061 -0.01522
F37 -0.00136 0.00205 -0.00121
F38 -0.00299 0.00178 -0.00056
Ge1 -0.00636 0.00431 0.00653
Ge2 -0.10546 -0.09560 -0.19059
Ge3 -0.01490 0.00479 0.01049
Ge4 0.00134 -0.00966 0.02315
Ge5 0.00475 -0.00358 0.01801
Ge6 -0.00168 -0.01782 -0.02267
La1 0.00763 0.00537 0.01605
La2 0.02389 0.01142 0.02593
Yb1 0.01548 0.00034 -0.01225
Yb2 -0.00569 -0.00063 0.01313
Yb3 0.01000 -0.00392 -0.01571
Yb4 0.00137 -0.00112 0.00705

Ge2 moved by -0.00455 0.00043 -0.01429
F1 -0.00183 -0.00218 0.00965
F2 -0.02562 -0.08985 -0.14259
F3 -0.00329 -0.00318 0.00065
F4 0.00587 0.00443 -0.00622
F5 0.00063 0.00189 0.00719
F6 0.00592 -0.00063 0.00057
F7 0.00023 0.00195 0.00126
F8 -0.00460 -0.01518 -0.02240
F9 0.00055 -0.00201 0.00657
F10 -0.05635 -0.00552 -0.01792
F11 -0.00542 0.00247 0.00753
F12 -0.00308 0.00270 -0.00917
F13 0.00108 -0.00408 0.00110
F14 -0.00410 -0.00003 -0.00190
F15 0.00370 -0.00376 0.00508
F16 0.00504 -0.00163 0.00083
F17 0.00196 -0.00214 0.00353
F18 -0.00257 0.00595 0.00414
F19 0.00504 -0.00036 -0.00199
F20 0.00261 -0.00554 0.01135
F21 0.00397 -0.00116 -0.00319
F22 -0.00084 -0.00806 0.00034
F23 0.00149 0.00179 0.00118
F24 -0.00009 0.00467 0.00469
F25 -0.00014 -0.00076 0.00189
F26 -0.00629 -0.00078 0.00275
F27 -0.00132 -0.00335 -0.00168
F28 -0.00037 -0.00018 -0.00075
F29 0.00892 -0.00014 -0.00253
F30 0.00132 0.00365 0.00402
F31 -0.00528 -0.00350 -0.00530
F32 0.00018 -0.00677 0.00140
F33 0.00593 -0.00166 -0.00316
F34 0.00265 -0.00317 -0.00527
F35 -0.00012 0.00299 0.00390
F36 -0.00154 0.00054 -0.00082
F37 -0.00042 0.00127 0.00254
F38 0.00291 -0.00299 0.00455
Ge1 0.00608 -0.00478 -0.00897
Ge2 0.10777 0.10257 0.19719
Ge3 0.00628 -0.00369 -0.01333
Ge4 -0.00219 0.01489 -0.02677
Ge5 -0.00378 0.00366 -0.01290
Ge6 0.00168 0.01539 0.01898
La1 -0.00417 -0.00229 -0.01187
La2 -0.02538 -0.01022 -0.02721
Yb1 -0.01937 0.00789 0.01703
Yb2 0.00312 0.00347 -0.00728
Yb3 -0.00619 0.00316 0.01430
Yb4 -0.00060 0.00426 -0.00097

Ge3 moved by 0.01500 -0.00001 -0.00002
F1 0.00017 -0.00321 0.00274
F2 0.00270 0.00136 0.00440
F3 -0.00038 -0.00278 -0.00151
F4 -0.00003 0.00091 0.00014
F5 -0.00169 0.00321 0.00418
F6 -0.00834 -0.00004 -0.00021
F7 -0.00316 0.00085 -0.00038
F8 0.00011 0.00117 0.00071
F9 0.05104 -0.01071 0.06663
F10 0.00516 -0.00202 -0.00378
F11 0.16523 -0.01711 -0.06295
F12 -0.00068 0.00080 -0.00671
F13 -0.00932 -0.00405 -0.00316
F14 0.00080 -0.00071 0.00122
F15 -0.00190 0.00154 -0.00288
F16 -0.00181 -0.00118 -0.00104
F17 -0.00358 0.00144 -0.00061
F18 0.02777 0.00956 0.00297
F19 0.19641 0.00807 -0.07898
F20 -0.00443 -0.00267 0.00997
F21 -0.00222 0.00116 -0.00434
F22 -0.00063 -0.00552 -0.00001
F23 -0.00383 -0.00323 -0.00090
F24 0.00058 0.00103 0.00212
F25 0.00063 -0.00272 -0.00063
F26 0.00165 -0.00073 0.00141
F27 -0.00251 0.00187 -0.00161
F28 -0.00284 -0.00361 0.00475
F29 -0.00029 -0.00083 -0.00072
F30 -0.00013 0.00480 -0.00275
F31 -0.00001 0.00085 -0.00396
F32 0.03024 0.00293 -0.00038
F33 -0.00176 0.00072 -0.00193
F34 0.00050 -0.00203 -0.00524
F35 0.00521 0.00007 0.00008
F36 0.04581 -0.00265 0.04554
F37 -0.00502 0.00787 0.00122
F38 -0.00176 0.00005 0.00124
Ge1 -0.00167 0.00157 -0.00039
Ge2 -0.00712 -0.00467 -0.01023
Ge3 -0.60059 0.00234 -0.00434
Ge4 0.00246 0.00236 -0.01304
Ge5 0.01250 -0.00721 0.00203
Ge6 0.00314 -0.00081 -0.00625
La1 0.11360 -0.00105 0.01590
La2 0.00164 -0.00078 -0.00067
Yb1 0.00668 0.00671 0.02557
Yb2 -0.01002 0.01699 0.00155
Yb3 0.00243 -0.00219 0.00204
Yb4 -0.00074 0.00225 0.02319

Ge3 moved by -0.01500 0.00001 0.00002
F1 -0.00212 -0.00140 0.00229
F2 -0.00210 -0.00389 -0.00346
F3 -0.00220 -0.00481 -0.00077
F4 -0.00196 0.00037 0.00180
F5 0.00159 0.00545 -0.00061
F6 0.01143 -0.00294 0.00303
F7 -0.00226 0.00082 0.00037
F8 -0.00076 -0.00042 -0.00013
F9 -0.04442 0.00782 -0.04845
F10 -0.00924 0.00461 0.00253
F11 -0.15248 0.01612 0.06129
F12 0.00014 0.00072 -0.00431
F13 0.00962 -0.00325 -0.00088
F14 -0.00371 0.00144 -0.00097
F15 0.00450 -0.00431 0.00549
F16 0.00517 -0.00027 -0.00159
F17 0.00452 -0.00274 -0.00007
F18 -0.02854 0.00394 -0.00008
F19 -0.20739 -0.00944 0.08019
F20 0.00682 -0.00619 -0.00239
F21 -0.00118 0.00153 0.00241
F22 -0.00077 -0.00747 -0.00268
F23 0.00733 0.00571 -0.00229
F24 -0.00010 0.00657 0.00504
F25 -0.00177 0.00181 -0.00004
F26 -0.00651 0.00055 -0.00168
F27 -0.00309 -0.00499 0.00440
F28 0.00309 0.00586 -0.00381
F29 0.00376 0.00251 0.00198
F30 0.00299 0.00251 -0.00565
F31 -0.00098 0.00263 -0.00833
F32 -0.02817 -0.01991 0.00023
F33 0.00510 -0.00052 -0.00035
F34 0.00262 -0.00270 0.00387
F35 0.00338 0.00074 -0.00096
F36 -0.05022 0.00373 -0.06034
F37 0.00324 -0.00466 0.00008
F38 0.00170 -0.00129 0.00276
Ge1 0.00137 -0.00202 -0.00216
Ge2 0.00756 0.00351 0.00760
Ge3 0.59570 -0.00013 0.00075
Ge4 -0.00328 0.00270 0.00968
Ge5 -0.01151 0.00730 0.00305
Ge6 -0.00317 -0.00184 0.00254
La1 -0.11017 0.00413 -0.01172
La2 -0.00299 0.00215 -0.00046
Yb1 -0.01067 0.00170 -0.02085
Yb2 0.00726 -0.01401 0.00435
Yb3 0.00142 0.00138 -0.00341
Yb4 0.00146 0.00089 -0.01727

Ge3 moved by 0.00270 0.01475 0.00000
F1 -0.00220 -0.00947 0.00648
F2 0.00034 -0.00173 -0.00001
F3 -0.00118 -0.00421 -0.00027
F4 -0.00133 -0.00007 0.00141
F5 -0.00031 0.00528 0.00254
F6 0.00093 0.00052 0.00181
F7 -0.00254 -0.00013 0.00029
F8 0.00068 -0.00327 -0.00272
F9 0.00530 0.02626 -0.00087
F10 -0.00162 0.00362 -0.00226
F11 0.01674 0.02585 -0.00304
F12 -0.00032 0.00009 -0.00546
F13 -0.00042 -0.00274 -0.00228
F14 -0.00368 -0.01100 0.00195
F15 0.00139 -0.00032 0.00296
F16 0.00134 -0.00017 -0.00144
F17 0.00787 -0.00709 0.00017
F18 0.01105 0.13398 0.01564
F19 0.04350 0.02711 -0.02030
F20 0.00015 -0.00271 0.00364
F21 -0.00194 0.00181 -0.00064
F22 -0.00055 -0.00657 -0.00145
F23 -0.00882 -0.00325 -0.00169
F24 -0.00050 0.00218 0.00169
F25 -0.00298 -0.01237 0.00007
F26 -0.00220 0.00107 -0.00022
F27 -0.00208 -0.00108 0.00231
F28 -0.00355 -0.00206 0.00534
F29 0.00159 0.00053 0.00005
F30 0.00216 0.00163 -0.00371
F31 -0.00054 0.00235 -0.00637
F32 0.00140 0.15592 0.01091
F33 0.00161 -0.00058 -0.00073
F34 0.00179 -0.00194 -0.00024
F35 0.00388 -0.00069 -0.00029
F36 0.00439 0.02624 -0.00743
F37 0.00379 -0.00418 -0.00035
F38 0.00040 -0.00296 0.00145
Ge1 0.00111 0.00704 -0.00374
Ge2 -0.00367 -0.00264 0.00226
Ge3 -0.11141 -0.46586 0.00765
Ge4 -0.00031 -0.00043 -0.00144
Ge5 -0.00642 0.01568 0.00234
Ge6 0.00125 0.00402 -0.00522
La1 0.02170 -0.01401 0.00346
La2 -0.00106 0.00299 -0.00127
Yb1 -0.00219 -0.00178 0.00216
Yb2 0.02569 0.11754 -0.00282
Yb3 0.00146 0.00559 -0.00257
Yb4 0.00026 -0.00398 0.00229

Ge3 moved by -0.00270 -0.01475 0.00000
F1 0.00025 0.00492 -0.00157
F2 0.00024 -0.00084 0.00092
F3 -0.00140 -0.00341 -0.00204
F4 -0.00067 0.00134 0.00056
F5 0.00020 0.00336 0.00105
F6 0.00212 -0.00348 0.00088
F7 -0.00292 0.00179 -0.00032
F8 -0.00135 0.00401 0.00334
F9 0.00161 -0.02983 0.02243
F10 -0.00248 -0.00106 0.00105
F11 -0.02382 -0.02585 0.00953
F12 -0.00022 0.00143 -0.00557
F13 0.00075 -0.00473 -0.00176
F14 0.00081 0.01169 -0.00160
F15 0.00119 -0.00248 -0.00031
F16 0.00199 -0.00127 -0.00118
F17 -0.00705 0.00580 -0.00085
F18 -0.01262 -0.14205 -0.01522
F19 -0.03159 -0.02768 0.01233
F20 0.00221 -0.00614 0.00402
F21 -0.00145 0.00086 -0.00129
F22 -0.00085 -0.00640 -0.00123
F23 0.01211 0.00590 -0.00151
F24 0.00096 0.00545 0.00544
F25 0.00202 0.01144 -0.00074
F26 -0.00265 -0.00124 -0.00003
F27 -0.00349 -0.00200 0.00050
F28 0.00373 0.00439 -0.00439
F29 0.00189 0.00110 0.00121
F30 0.00071 0.00567 -0.00470
F31 -0.00046 0.00114 -0.00592
F32 0.00240 -0.15054 -0.00982
F33 0.00172 0.00081 -0.00155
F34 0.00134 -0.00278 -0.00113
F35 0.00474 0.00149 -0.00061
F36 -0.00893 -0.02498 -0.01048
F37 -0.00548 0.00755 0.00166
F38 -0.00042 0.00169 0.00254
Ge1 -0.00140 -0.00749 0.00136
Ge2 0.00420 0.00157 -0.00488
Ge3 0.10241 0.46600 -0.00920
Ge4 -0.00051 0.00548 -0.00203
Ge5 0.00727 -0.01542 0.00274
Ge6 -0.00125 -0.00670 0.00150
La1 -0.01823 0.01673 0.00066
La2 -0.00028 -0.00157 0.00013
Yb1 -0.00189 0.01022 0.00269
Yb2 -0.02820 -0.11463 0.00870
Yb3 0.00228 -0.00637 0.00108
Yb4 0.00047 0.00712 0.00358

Ge3 moved by 0.00455 -0.00043 0.01429
F1 -0.00071 -0.00090 0.00610
F2 -0.00169 -0.00535 -0.00827
F3 0.00004 0.00167 -0.00496
F4 0.00130 0.00176 -0.00560
F5 0.00072 0.00525 -0.00040
F6 -0.01180 0.00067 0.00706
F7 -0.00487 0.00067 -0.00197
F8 -0.00012 -0.00221 0.00038
F9 0.06468 -0.02885 0.18754
F10 0.00771 -0.00454 -0.01046
F11 -0.00036 0.00114 0.03817
F12 -0.00165 0.00123 -0.01431
F13 -0.00121 -0.00276 0.00148
F14 0.00044 0.00091 0.00427
F15 -0.00881 0.00906 -0.00848
F16 -0.00367 -0.00163 -0.00492
F17 -0.00041 -0.00012 0.00274
F18 0.00951 0.01513 0.03363
F19 0.00965 -0.00310 0.02764
F20 0.00224 -0.00461 0.00737
F21 -0.00396 0.00121 -0.01472
F22 -0.00010 -0.00809 -0.00381
F23 -0.00229 -0.00295 0.00528
F24 -0.00093 -0.00584 -0.00186
F25 -0.00002 -0.00088 0.00255
F26 0.00815 -0.00222 -0.00760
F27 -0.00383 0.00719 -0.00744
F28 0.00043 0.00194 0.00369
F29 -0.00070 -0.00371 -0.00233
F30 0.00071 0.00407 -0.00058
F31 0.00008 0.00420 -0.01510
F32 0.00844 -0.00429 0.02949
F33 -0.00004 0.00121 -0.00224
F34 -0.00160 -0.00148 -0.01922
F35 0.00670 -0.00059 -0.00227
F36 0.07063 -0.01332 0.18920
F37 -0.00236 0.00418 0.00463
F38 -0.00149 -0.00077 0.00654
Ge1 -0.00033 0.00236 0.01013
Ge2 -0.01119 0.00538 0.01095
Ge3 -0.18899 0.02214 -0.54897
Ge4 -0.00723 0.00422 0.01073
Ge5 0.00348 -0.00397 -0.01147
Ge6 0.00050 -0.00084 0.00050
La1 0.02146 -0.00023 -0.02901
La2 0.00350 -0.00367 0.01484
Yb1 0.02824 0.00873 0.06050
Yb2 -0.00486 0.00876 -0.01824
Yb3 0.00453 -0.00646 0.00738
Yb4 0.01201 0.00029 0.07142

Ge3 moved by -0.00455 0.00043 -0.01429
F1 -0.00124 -0.00368 -0.00101
F2 0.00227 0.00281 0.00921
F3 -0.00261 -0.00921 0.00266
F4 -0.00330 -0.00047 0.00755
F5 -0.00082 0.00341 0.00401
F6 0.01499 -0.00366 -0.00440
F7 -0.00058 0.00100 0.00197
F8 -0.00053 0.00301 0.00017
F9 -0.06724 0.02922 -0.18941
F10 -0.01191 0.00718 0.00936
F11 -0.00681 -0.00083 -0.03146
F12 0.00111 0.00029 0.00327
F13 0.00150 -0.00465 -0.00550
F14 -0.00337 -0.00020 -0.00407
F15 0.01131 -0.01177 0.01105
F16 0.00697 0.00018 0.00230
F17 0.00133 -0.00122 -0.00341
F18 -0.01032 -0.00182 -0.03059
F19 0.00303 0.00194 -0.03609
F20 0.00014 -0.00427 0.00036
F21 0.00057 0.00149 0.01281
F22 -0.00129 -0.00490 0.00114
F23 0.00575 0.00553 -0.00838
F24 0.00138 0.01335 0.00897
F25 -0.00109 -0.00007 -0.00322
F26 -0.01289 0.00202 0.00727
F27 -0.00173 -0.01036 0.01027
F28 -0.00017 0.00040 -0.00288
F29 0.00419 0.00541 0.00358
F30 0.00213 0.00324 -0.00774
F31 -0.00107 -0.00072 0.00283
F32 -0.00627 -0.01278 -0.02974
F33 0.00339 -0.00101 -0.00006
F34 0.00474 -0.00324 0.01785
F35 0.00191 0.00139 0.00139
F36 -0.06629 0.01309 -0.18284
F37 0.00058 -0.00085 -0.00334
F38 0.00146 -0.00048 -0.00263
Ge1 0.00003 -0.00278 -0.01270
Ge2 0.01183 -0.00659 -0.01357
Ge3 0.18075 -0.02304 0.54542
Ge4 0.00632 0.00088 -0.01425
Ge5 -0.00251 0.00413 0.01653
Ge6 -0.00053 -0.00184 -0.00408
La1 -0.01807 0.00313 0.03316
La2 -0.00480 0.00501 -0.01604
Yb1 -0.03256 -0.00030 -0.05602
Yb2 0.00219 -0.00589 0.02414
Yb3 -0.00074 0.00572 -0.00869
Yb4 -0.01113 0.00283 -0.06513

Ge4 moved by 0.01500 -0.00001 -0.00002
F1 -0.00250 -0.00123 0.00325
F2 0.00188 -0.00117 0.00052
F3 -0.00603 0.00378 -0.00109
F4 0.00056 0.00037 0.00143
F5 0.02750 0.01861 0.00656
F6 0.00122 -0.00151 0.00063
F7 -0.00693 0.00546 0.00035
F8 -0.00049 -0.00063 -0.00045
F9 0.00336 -0.00183 0.01148
F10 0.00042 0.00122 0.00005
F11 -0.00451 -0.00008 0.00339
F12 -0.00269 0.00221 -0.00646
F13 0.00068 -0.00501 -0.00290
F14 -0.00078 0.00038 0.00067
F15 -0.00455 -0.00671 0.00167
F16 0.12242 -0.02521 -0.01337
F17 0.00008 -0.00062 -0.00078
F18 -0.00069 0.00700 0.00205
F19 0.00758 -0.00137 -0.00134
F20 0.02918 -0.00954 0.02232
F21 -0.00922 -0.00500 0.00320
F22 0.03041 0.01905 0.00789
F23 0.00011 0.00307 -0.00477
F24 -0.01212 0.00347 0.00233
F25 0.00033 -0.00071 -0.00005
F26 0.14652 -0.00929 -0.02634
F27 -0.00437 -0.00060 0.00575
F28 -0.00010 0.00169 -0.00247
F29 0.00048 0.00099 0.00079
F30 0.00255 0.00306 -0.00444
F31 0.02864 -0.00060 0.00333
F32 0.00019 -0.00876 0.00095
F33 -0.00046 -0.00008 -0.00139
F34 -0.01114 -0.00139 -0.00584
F35 0.00407 -0.00094 -0.00044
F36 -0.00742 0.00113 -0.00368
F37 -0.00016 0.00219 0.00031
F38 0.00000 -0.00070 0.00186
Ge1 0.01405 -0.00948 -0.00106
Ge2 -0.00210 -0.00199 0.00117
Ge3 -0.00134 0.00010 -0.00950
Ge4 -0.46368 -0.01079 -0.01720
Ge5 -0.00132 0.00137 0.00338
Ge6 0.00140 0.00048 0.00273
La1 -0.00087 0.00277 0.01414
La2 -0.01051 0.02229 -0.00403
Yb1 0.00579 0.00543 -0.00443
Yb2 0.00119 0.00006 0.00372
Yb3 0.00404 -0.00384 -0.00359
Yb4 0.11932 0.00293 0.00973

Ge4 moved by -0.01500 0.00001 0.00002
F1 0.00056 -0.00336 0.00178
F2 -0.00127 -0.00141 0.00044
F3 0.00344 -0.01130 -0.00119
F4 -0.00261 0.00091 0.00056
F5 -0.02719 -0.00829 -0.00243
F6 0.00189 -0.00146 0.00204
F7 0.00142 -0.00386 -0.00036
F8 -0.00018 0.00135 0.00104
F9 0.00288 -0.00126 0.00828
F10 -0.00459 0.00139 -0.00125
F11 -0.00106 0.00027 0.00253
F12 0.00215 -0.00071 -0.00460
F13 -0.00038 -0.00239 -0.00115
F14 -0.00211 0.00032 -0.00038
F15 0.00709 0.00409 0.00096
F16 -0.13832 0.02571 0.01207
F17 0.00076 -0.00070 0.00009
F18 -0.00024 0.00494 0.00067
F19 0.00304 0.00015 -0.00611
F20 -0.02639 0.00018 -0.01326
F21 0.00585 0.00780 -0.00516
F22 -0.03255 -0.03334 -0.01095
F23 0.00330 -0.00042 0.00161
F24 0.01255 0.00403 0.00481
F25 -0.00135 -0.00026 -0.00063
F26 -0.13161 0.00642 0.02271
F27 -0.00123 -0.00256 -0.00299
F28 0.00033 0.00062 0.00338
F29 0.00302 0.00071 0.00044
F30 0.00031 0.00426 -0.00397
F31 -0.02992 0.00468 -0.01772
F32 0.00211 -0.00669 -0.00098
F33 0.00383 0.00029 -0.00090
F34 0.01418 -0.00332 0.00438
F35 0.00462 0.00170 -0.00045
F36 0.00360 0.00003 -0.01226
F37 -0.00161 0.00114 0.00099
F38 -0.00003 -0.00055 0.00210
Ge1 -0.01441 0.00914 -0.00146
Ge2 0.00261 0.00094 -0.00393
Ge3 -0.00709 0.00095 0.00660
Ge4 0.46242 0.01601 0.01639
Ge5 0.00225 -0.00122 0.00173
Ge6 -0.00146 -0.00313 -0.00641
La1 0.00435 0.00023 -0.00983
La2 0.00946 -0.02103 0.00285
Yb1 -0.00990 0.00292 0.00931
Yb2 -0.00373 0.00282 0.00218
Yb3 -0.00022 0.00311 0.00226
Yb4 -0.11857 0.00017 -0.00378

Ge4 moved by 0.00270 0.01475 0.00000
F1 -0.00028 -0.00436 0.00321
F2 0.00034 -0.00617 0.00551
F3 0.00016 -0.00931 -0.00159
F4 0.00155 -0.00559 -0.00181
F5 0.00549 0.16428 0.05807
F6 0.00021 -0.00040 0.00399
F7 0.00275 -0.00467 -0.00020
F8 -0.00163 -0.00638 0.00093
F9 0.00324 -0.00108 0.01080
F10 -0.00375 0.00069 0.00090
F11 -0.00187 0.00105 0.00338
F12 0.00037 -0.00067 -0.00613
F13 -0.00064 -0.00517 -0.00508
F14 -0.00130 -0.00007 -0.00038
F15 -0.00722 -0.00460 0.00192
F16 0.01649 0.02605 -0.00121
F17 0.00044 -0.00185 -0.00003
F18 -0.00046 0.00566 0.00120
F19 0.00363 0.00163 -0.00355
F20 0.00562 0.03766 -0.03063
F21 -0.00691 0.00064 0.00133
F22 0.03915 0.19461 0.05275
F23 0.00366 0.00038 -0.00019
F24 -0.00116 0.00618 0.00317
F25 -0.00082 -0.00190 -0.00055
F26 0.00712 0.02657 -0.00224
F27 -0.00243 0.00165 0.00129
F28 0.00041 0.00089 -0.00238
F29 0.00223 -0.00109 0.00123
F30 0.00043 -0.00228 -0.00167
F31 0.00228 0.04543 -0.05968
F32 0.00125 -0.00659 0.00036
F33 -0.00047 -0.00038 -0.00142
F34 0.00013 0.00024 -0.00040
F35 0.00157 -0.00875 0.00087
F36 -0.00275 0.00184 -0.00939
F37 -0.00125 0.00021 0.00156
F38 0.00017 -0.00172 0.00153
Ge1 -0.00509 0.01265 -0.00168
Ge2 -0.00044 0.00643 -0.01321
Ge3 -0.00387 -0.00247 -0.00115
Ge4 -0.09846 -0.57011 0.00190
Ge5 0.00219 0.00911 0.00151
Ge6 0.00364 0.00304 0.00470
La1 -0.00092 -0.00862 -0.00591
La2 0.02425 0.11004 -0.01755
Yb1 0.00203 0.00052 -0.00327
Yb2 -0.00276 0.00492 0.00284
Yb3 -0.00137 0.00171 0.00273
Yb4 0.01500 -0.00986 0.00364

Ge4 moved by -0.00270 -0.01475 0.00000
F1 -0.00168 -0.00023 0.00182
F2 0.00023 0.00361 -0.00470
F3 -0.00277 0.00167 -0.00070
F4 -0.00353 0.00685 0.00373
F5 -0.00741 -0.17548 -0.06110
F6 0.00288 -0.00258 -0.00130
F7 -0.00809 0.00630 0.00018
F8 0.00097 0.00711 -0.00035
F9 0.00301 -0.00201 0.00896
F10 -0.00036 0.00190 -0.00211
F11 -0.00368 -0.00086 0.00251
F12 -0.00092 0.00221 -0.00492
F13 0.00095 -0.00225 0.00108
F14 -0.00159 0.00078 0.00066
F15 0.00989 0.00180 0.00071
F16 -0.01182 -0.02754 -0.00153
F17 0.00045 0.00053 -0.00064
F18 -0.00047 0.00625 0.00151
F19 0.00696 -0.00286 -0.00394
F20 -0.00337 -0.04728 0.03838
F21 0.00358 0.00200 -0.00327
F22 -0.03691 -0.18536 -0.04893
F23 -0.00023 0.00230 -0.00302
F24 0.00160 0.00151 0.00398
F25 -0.00024 0.00094 -0.00011
F26 -0.01352 -0.02672 0.00222
F27 -0.00316 -0.00476 0.00154
F28 -0.00017 0.00143 0.00325
F29 0.00126 0.00275 0.00001
F30 0.00243 0.00955 -0.00661
F31 -0.00309 -0.04107 0.04739
F32 0.00105 -0.00883 -0.00041
F33 0.00380 0.00059 -0.00087
F34 0.00304 -0.00498 -0.00094
F35 0.00695 0.00954 -0.00176
F36 -0.00106 -0.00070 -0.00666
F37 -0.00051 0.00315 -0.00024
F38 -0.00021 0.00047 0.00244
Ge1 0.00484 -0.01318 -0.00083
Ge2 0.00098 -0.00742 0.01061
Ge3 -0.00456 0.00353 -0.00162
Ge4 0.09591 0.57260 -0.00559
Ge5 -0.00126 -0.00896 0.00344
Ge6 -0.00365 -0.00572 -0.00836
La1 0.00434 0.01163 0.01023
La2 -0.02568 -0.10877 0.01645
Yb1 -0.00617 0.00793 0.00799
Yb2 0.00023 -0.00210 0.00310
Yb3 0.00514 -0.00251 -0.00406
Yb4 -0.01431 0.01324 0.00236

Ge4 moved by 0.00455 -0.00043 0.01429
F1 -0.00166 -0.00188 0.00608
F2 0.00215 0.00570 0.00334
F3 -0.00271 -0.00145 0.00224
F4 0.00058 -0.00169 0.00295
F5 0.00771 0.04573 0.05145
F6 0.00570 -0.00360 -0.01380
F7 -0.00357 0.00271 0.00352
F8 0.00131 0.00610 -0.00484
F9 0.00224 -0.00150 0.00041
F10 0.00433 0.00253 -0.00396
F11 -0.00669 -0.00166 -0.00148
F12 -0.00089 0.00071 -0.00111
F13 -0.00057 -0.01087 -0.00558
F14 -0.00246 0.00016 -0.00638
F15 -0.00275 -0.00502 0.00718
F16 0.03835 -0.00622 0.02661
F17 -0.00200 -0.00026 -0.00319
F18 0.00068 0.00392 -0.00106
F19 0.01667 -0.00326 -0.01119
F20 0.01689 -0.05476 0.15575
F21 0.00105 0.00114 0.00565
F22 0.01678 0.03374 0.03965
F23 -0.00711 0.00938 -0.00750
F24 -0.00238 0.00435 0.00631
F25 0.00171 -0.00077 -0.00210
F26 0.01979 -0.00234 0.02494
F27 0.00205 -0.00429 -0.00217
F28 -0.00055 0.00492 -0.01435
F29 0.00082 0.00150 -0.00073
F30 0.00176 0.00686 -0.00215
F31 0.01777 -0.05060 0.21925
F32 0.00218 -0.00711 -0.00249
F33 -0.00377 0.00004 -0.00385
F34 -0.00501 -0.00140 0.00269
F35 0.00342 -0.00081 0.00327
F36 -0.00163 0.00019 -0.00480
F37 0.00092 0.00824 -0.00390
F38 0.00103 -0.00036 -0.00604
Ge1 0.00470 -0.00412 -0.01503
Ge2 0.00064 -0.02763 0.02364
Ge3 -0.01409 0.00274 0.01213
Ge4 -0.15580 0.02241 -0.56655
Ge5 0.00031 -0.00192 0.01570
Ge6 0.00713 0.00049 0.01615
La1 0.01974 0.00649 0.06776
La2 -0.00378 0.01704 -0.03191
Yb1 -0.01080 0.00331 0.01393
Yb2 0.00097 -0.00270 0.01526
Yb3 -0.00039 0.00329 0.00670
Yb4 0.02920 0.00250 -0.01639

Ge4 moved by -0.00455 0.00043 -0.01429
F1 -0.00029 -0.00272 -0.00116
F2 -0.00154 -0.00823 -0.00237
F3 0.00014 -0.00616 -0.00451
F4 -0.00261 0.00294 -0.00091
F5 -0.00761 -0.03721 -0.04711
F6 -0.00263 0.00064 0.01654
F7 -0.00191 -0.00104 -0.00356
F8 -0.00199 -0.00543 0.00541
F9 0.00401 -0.00158 0.01937
F10 -0.00846 0.00007 0.00278
F11 0.00117 0.00186 0.00737
F12 0.00035 0.00080 -0.00986
F13 0.00089 0.00353 0.00156
F14 -0.00042 0.00054 0.00667
F15 0.00532 0.00227 -0.00464
F16 -0.03471 0.00469 -0.02885
F17 0.00287 -0.00107 0.00250
F18 -0.00162 0.00801 0.00376
F19 -0.00620 0.00206 0.00380
F20 -0.01646 0.05210 -0.16725
F21 -0.00448 0.00156 -0.00748
F22 -0.01848 -0.04683 -0.04319
F23 0.01060 -0.00678 0.00434
F24 0.00285 0.00328 0.00083
F25 -0.00277 -0.00019 0.00141
F26 -0.02571 0.00226 -0.02532
F27 -0.00759 0.00113 0.00498
F28 0.00079 -0.00261 0.01523
F29 0.00266 0.00019 0.00199
F30 0.00109 0.00042 -0.00629
F31 -0.01833 0.04683 -0.21000
F32 0.00011 -0.00834 0.00243
F33 0.00706 0.00016 0.00156
F34 0.00808 -0.00333 -0.00401
F35 0.00524 0.00161 -0.00416
F36 -0.00220 0.00097 -0.01130
F37 -0.00270 -0.00495 0.00521
F38 -0.00108 -0.00089 0.01002
Ge1 -0.00503 0.00366 0.01253
Ge2 -0.00010 0.02653 -0.02627
Ge3 0.00577 -0.00171 -0.01490
Ge4 0.15742 -0.01621 0.56076
Ge5 0.00064 0.00207 -0.01060
Ge6 -0.00711 -0.00310 -0.01976
La1 -0.01645 -0.00349 -0.06395
La2 0.00256 -0.01566 0.03068
Yb1 0.00665 0.00504 -0.00930
Yb2 -0.00356 0.00562 -0.00928
Yb3 0.00420 -0.00402 -0.00816
Yb4 -0.02846 0.00072 0.02246

Ge5 moved by 0.01500 -0.00001 -0.00002
F1 -0.01058 -0.00203 -0.00208
F2 0.00019 -0.00150 -0.00120
F3 -0.00251 -0.00476 -0.00165
F4 -0.00333 -0.00013 0.00365
F5 0.00111 0.00351 0.00075
F6 0.00336 -0.00314 0.00048
F7 -0.00579 0.00097 0.00050
F8 -0.00066 0.00084 -0.00670
F9 0.00257 -0.00072 0.01112
F10 -0.00426 0.00182 -0.00031
F11 -0.00749 0.00277 0.00379
F12 -0.00029 0.00083 -0.00495
F13 0.02590 -0.00523 -0.00217
F14 -0.00949 0.00274 0.00666
F15 0.00028 0.00155 0.00584
F16 0.00177 -0.00070 -0.00098
F17 0.14386 -0.01891 0.01790
F18 -0.01239 0.00641 0.00188
F19 0.00569 -0.00207 -0.00321
F20 0.00244 -0.00555 0.00480
F21 -0.00224 0.00174 0.00044
F22 -0.00037 -0.00693 -0.00118
F23 -0.00557 -0.00549 -0.00152
F24 -0.00078 0.00518 0.00298
F25 0.17888 0.00028 0.03200
F26 -0.00209 -0.00025 -0.00062
F27 -0.00261 -0.00010 0.00233
F28 -0.00412 -0.00266 -0.00502
F29 0.00166 -0.00111 0.00238
F30 0.03237 0.01130 -0.02969
F31 -0.00066 0.00188 -0.00710
F32 -0.00296 0.00094 0.00117
F33 0.00607 0.00121 -0.00137
F34 0.00190 -0.00249 -0.00010
F35 0.00510 0.00047 -0.00283
F36 -0.00436 0.00201 -0.00945
F37 0.02801 0.00577 0.00017
F38 0.03290 0.00513 -0.02628
Ge1 0.00737 -0.00147 0.00419
Ge2 0.00095 -0.00428 0.00280
Ge3 0.00776 -0.00861 -0.00235
Ge4 -0.00221 0.00461 -0.00130
Ge5 -0.51273 -0.00408 0.02069
Ge6 0.00042 0.00213 0.00577
La1 -0.00844 0.01684 0.00381
La2 -0.00515 0.00047 -0.00745
Yb1 -0.00200 0.00548 -0.00032
Yb2 0.11761 0.00008 -0.00146
Yb3 0.00084 -0.00363 -0.01601
Yb4 0.00407 -0.00111 0.00121

Ge5 moved by -0.01500 0.00001 0.00002
F1 0.00862 -0.00254 0.00702
F2 0.00041 -0.00104 0.00215
F3 -0.00007 -0.00282 -0.00065
F4 0.00133 0.00141 -0.00168
F5 -0.00121 0.00516 0.00286
F6 -0.00027 0.00017 0.00219
F7 0.00030 0.00069 -0.00053
F8 -0.00001 -0.00008 0.00736
F9 0.00371 -0.00239 0.00868
F10 0.00013 0.00077 -0.00089
F11 0.00189 -0.00260 0.00211
F12 -0.00026 0.00069 -0.00610
F13 -0.02562 -0.00406 -0.00229
F14 0.00658 -0.00200 -0.00625
F15 0.00223 -0.00430 -0.00325
F16 0.00154 -0.00075 -0.00165
F17 -0.16396 0.01876 -0.02152
F18 0.01144 0.00545 0.00084
F19 0.00495 0.00081 -0.00425
F20 -0.00006 -0.00334 0.00286
F21 -0.00118 0.00097 -0.00237
F22 -0.00102 -0.00607 -0.00149
F23 0.00902 0.00828 -0.00165
F24 0.00125 0.00242 0.00415
F25 -0.15799 -0.00233 -0.02944
F26 -0.00271 0.00005 0.00036
F27 -0.00297 -0.00305 0.00049
F28 0.00436 0.00502 0.00597
F29 0.00185 0.00281 -0.00116
F30 -0.02882 -0.00358 0.01968
F31 -0.00033 0.00160 -0.00517
F32 0.00524 -0.01629 -0.00120
F33 -0.00279 -0.00102 -0.00096
F34 0.00124 -0.00225 -0.00130
F35 0.00355 0.00033 0.00192
F36 0.00054 -0.00087 -0.00659
F37 -0.02978 -0.00063 0.00161
F38 -0.03355 -0.00664 0.03132
Ge1 -0.00766 0.00100 -0.00656
Ge2 -0.00040 0.00316 -0.00546
Ge3 -0.01623 0.00974 -0.00048
Ge4 0.00136 0.00046 -0.00219
Ge5 0.51256 0.00403 -0.01540
Ge6 -0.00038 -0.00484 -0.00950
La1 0.01206 -0.01402 0.00034
La2 0.00386 0.00087 0.00613
Yb1 -0.00220 0.00292 0.00503
Yb2 -0.12009 0.00276 0.00738
Yb3 0.00278 0.00291 0.01466
Yb4 -0.00328 0.00425 0.00488

Ge5 moved by 0.00270 0.01475 0.00000
F1 -0.00229 -0.00103 0.00209
F2 0.00117 0.00021 0.00172
F3 -0.00097 -0.00252 -0.00132
F4 -0.00262 0.00044 0.00242
F5 -0.00014 0.00171 -0.00179
F6 -0.00015 -0.00871 0.00194
F7 -0.00421 0.00157 0.00072
F8 0.00036 0.00367 -0.00009
F9 0.00406 -0.00451 0.01039
F10 -0.00136 0.00133 -0.00058
F11 0.00169 -0.00465 0.00313
F12 -0.00001 0.00115 -0.00491
F13 0.00692 0.17225 0.04131
F14 -0.00318 0.00352 -0.00023
F15 0.00328 0.00046 -0.00440
F16 0.00091 -0.00197 -0.00113
F17 0.02234 0.02500 0.00176
F18 -0.00237 0.00754 0.00140
F19 0.00134 -0.00969 -0.00230
F20 -0.00001 -0.01059 0.00751
F21 -0.00220 0.00166 -0.00132
F22 -0.00085 -0.00748 -0.00042
F23 -0.00224 -0.00289 -0.00263
F24 0.00027 0.00313 0.00405
F25 0.02243 0.02601 0.00355
F26 -0.00194 -0.00140 0.00009
F27 -0.00267 -0.00146 0.00058
F28 -0.00388 0.00055 -0.00323
F29 0.00097 0.00020 0.00229
F30 0.01326 0.04442 -0.04711
F31 -0.00056 0.00065 -0.00626
F32 0.00446 -0.01203 -0.00008
F33 0.00162 0.00262 -0.00465
F34 0.00176 -0.00309 -0.00113
F35 0.00569 0.00129 -0.00006
F36 -0.00114 -0.00129 -0.00826
F37 -0.01228 0.15389 0.03882
F38 0.00768 0.03788 -0.03043
Ge1 0.00059 -0.00316 -0.00152
Ge2 -0.00215 -0.00256 -0.00354
Ge3 -0.00912 0.01569 -0.00299
Ge4 0.00054 0.01172 -0.00379
Ge5 -0.09603 -0.53836 0.01276
Ge6 0.00305 -0.00361 0.00378
La1 0.03068 0.11831 -0.00802
La2 -0.00022 -0.00974 -0.00500
Yb1 -0.00076 0.00967 0.00239
Yb2 0.01619 -0.01001 0.00289
Yb3 0.00376 -0.01115 -0.00406
Yb4 -0.00168 0.00538 0.00571

Ge5 moved by -0.00270 -0.01475 0.00000
F1 0.00035 -0.00357 0.00295
F2 -0.00057 -0.00274 -0.00077
F3 -0.00159 -0.00503 -0.00096
F4 0.00063 0.00084 -0.00047
F5 0.00005 0.00697 0.00533
F6 0.00322 0.00571 0.00082
F7 -0.00125 0.00009 -0.00072
F8 -0.00103 -0.00292 0.00063
F9 0.00218 0.00143 0.00941
F10 -0.00276 0.00129 -0.00062
F11 -0.00719 0.00483 0.00277
F12 -0.00054 0.00036 -0.00612
F13 -0.00694 -0.15827 -0.04078
F14 0.00032 -0.00283 0.00048
F15 -0.00071 -0.00316 0.00699
F16 0.00243 0.00051 -0.00151
F17 -0.02008 -0.02614 -0.00226
F18 0.00141 0.00449 0.00131
F19 0.00913 0.00845 -0.00514
F20 0.00240 0.00175 0.00003
F21 -0.00122 0.00106 -0.00060
F22 -0.00055 -0.00555 -0.00227
F23 0.00580 0.00546 -0.00055
F24 0.00019 0.00442 0.00309
F25 -0.02488 -0.02730 -0.00445
F26 -0.00289 0.00121 -0.00037
F27 -0.00292 -0.00171 0.00224
F28 0.00417 0.00172 0.00416
F29 0.00253 0.00154 -0.00106
F30 -0.01018 -0.03616 0.03825
F31 -0.00043 0.00284 -0.00604
F32 -0.00223 -0.00347 0.00004
F33 0.00172 -0.00245 0.00240
F34 0.00138 -0.00165 -0.00026
F35 0.00294 -0.00049 -0.00081
F36 -0.00270 0.00245 -0.00777
F37 0.01042 -0.17053 -0.04280
F38 -0.00793 -0.03990 0.03505
Ge1 -0.00090 0.00273 -0.00102
Ge2 0.00267 0.00135 0.00091
Ge3 0.00080 -0.01472 0.00015
Ge4 -0.00137 -0.00663 0.00047
Ge5 0.09744 0.53703 -0.00699
Ge6 -0.00309 0.00100 -0.00747
La1 -0.02745 -0.11537 0.01214
La2 -0.00111 0.01103 0.00371
Yb1 -0.00336 -0.00129 0.00226
Yb2 -0.01880 0.01310 0.00305
Yb3 0.00001 0.01046 0.00281
Yb4 0.00246 -0.00225 0.00039

Ge5 moved by 0.00455 -0.00043 0.01429
F1 -0.00460 -0.00187 0.00648
F2 -0.00435 -0.00485 -0.01085
F3 -0.00183 -0.00532 -0.00382
F4 0.00812 0.00509 -0.01328
F5 -0.00118 -0.00194 -0.00239
F6 0.00154 0.00004 0.00437
F7 0.00378 0.00146 -0.00367
F8 -0.00377 0.00214 -0.00639
F9 0.00448 -0.00160 0.01379
F10 -0.00457 0.00183 -0.00217
F11 -0.00487 0.00144 0.00614
F12 -0.00239 0.00189 -0.01762
F13 0.00832 0.01533 0.03323
F14 0.00622 -0.00121 0.00718
F15 0.00815 -0.00970 -0.00269
F16 0.00289 -0.00093 -0.00360
F17 0.06161 -0.00971 0.03717
F18 -0.00486 0.00670 0.00464
F19 0.00448 -0.00188 -0.00001
F20 0.00311 -0.00137 0.00676
F21 0.00071 -0.00158 -0.00900
F22 -0.00045 -0.00160 -0.00584
F23 0.00118 -0.00004 0.00411
F24 -0.00051 0.00602 0.00222
F25 0.06892 -0.00062 0.04115
F26 -0.00401 0.00029 -0.00174
F27 -0.00152 -0.00627 -0.00126
F28 -0.00326 -0.00163 0.00139
F29 0.00509 0.00783 -0.00782
F30 -0.01658 -0.04660 0.20033
F31 -0.00143 0.00396 -0.01484
F32 0.00010 -0.00490 0.00389
F33 -0.00505 -0.00530 -0.00854
F34 0.00158 -0.00297 -0.00832
F35 -0.00454 0.00138 -0.00647
F36 -0.00152 0.00056 -0.00369
F37 0.00309 0.02983 0.03874
F38 -0.00871 -0.03714 0.16259
Ge1 0.00516 -0.00187 0.01246
Ge2 0.00611 -0.00587 0.01357
Ge3 -0.00088 -0.00285 -0.01549
Ge4 -0.00020 0.00185 0.01131
Ge5 -0.13824 0.02181 -0.55075
Ge6 0.01034 0.00491 0.00863
La1 0.00310 0.01371 -0.02413
La2 -0.00807 0.01019 0.05780
Yb1 -0.00645 0.00153 0.01267
Yb2 0.04171 0.00170 -0.02230
Yb3 -0.02348 0.01291 0.04388
Yb4 -0.00253 0.00522 0.01219

Ge5 moved by -0.00455 0.00043 -0.01429
F1 0.00261 -0.00272 -0.00138
F2 0.00495 0.00230 0.01178
F3 -0.00076 -0.00226 0.00154
F4 -0.01011 -0.00380 0.01522
F5 0.00108 0.01054 0.00596
F6 0.00155 -0.00303 -0.00176
F7 -0.00921 0.00021 0.00367
F8 0.00318 -0.00138 0.00704
F9 0.00176 -0.00149 0.00592
F10 0.00050 0.00077 0.00095
F11 -0.00069 -0.00125 -0.00027
F12 0.00183 -0.00037 0.00661
F13 -0.00815 -0.02392 -0.03795
F14 -0.00915 0.00193 -0.00698
F15 -0.00555 0.00690 0.00533
F16 0.00044 -0.00053 0.00099
F17 -0.06331 0.00846 -0.03723
F18 0.00392 0.00528 -0.00194
F19 0.00612 0.00066 -0.00744
F20 -0.00070 -0.00749 0.00095
F21 -0.00411 0.00428 0.00708
F22 -0.00094 -0.01137 0.00317
F23 0.00224 0.00266 -0.00727
F24 0.00096 0.00158 0.00494
F25 -0.06718 -0.00048 -0.04253
F26 -0.00081 -0.00047 0.00149
F27 -0.00407 0.00313 0.00407
F28 0.00353 0.00397 -0.00060
F29 -0.00161 -0.00613 0.00904
F30 0.01557 0.04925 -0.18991
F31 0.00044 -0.00049 0.00257
F32 0.00219 -0.01058 -0.00394
F33 0.00842 0.00557 0.00633
F34 0.00155 -0.00176 0.00694
F35 0.01306 -0.00057 0.00552
F36 -0.00229 0.00058 -0.01227
F37 -0.00472 -0.02576 -0.03671
F38 0.01283 0.03936 -0.17481
Ge1 -0.00534 0.00141 -0.01503
Ge2 -0.00562 0.00478 -0.01624
Ge3 -0.00757 0.00390 0.01269
Ge4 -0.00065 0.00325 -0.01482
Ge5 0.13852 -0.02003 0.55316
Ge6 -0.01047 -0.00768 -0.01232
La1 0.00038 -0.01075 0.02834
La2 0.00662 -0.00882 -0.05876
Yb1 0.00230 0.00687 -0.00787
Yb2 -0.04426 0.00125 0.02833
Yb3 0.02742 -0.01367 -0.04536
Yb4 0.00330 -0.00209 -0.00625

Ge6 moved by 0.01500 -0.00001 -0.00002
F1 -0.00118 -0.00212 0.00447
F2 0.00251 -0.00015 -0.00020
F3 -0.00139 -0.00500 -0.00003
F4 -0.01202 0.00210 0.00188
F5 -0.00008 0.00396 0.00088
F6 0.00324 0.00416 -0.00430
F7 -0.00571 0.00067 0.00069
F8 0.01819 0.01297 0.00763
F9 0.00061 -0.00135 0.00835
F10 -0.00314 0.00276 -0.00031
F11 -0.00274 -0.00065 0.00383
F12 -0.00203 -0.00189 0.00433
F13 0.00037 -0.00471 -0.00326
F14 -0.01458 0.00409 0.00159
F15 0.00023 -0.00048 0.00123
F16 -0.00081 -0.00098 -0.00163
F17 0.00430 -0.00018 -0.00080
F18 -0.00057 0.00736 0.00174
F19 0.00446 -0.00045 -0.00404
F20 0.00084 -0.00464 0.00213
F21 -0.00361 0.00311 0.00046
F22 -0.00170 -0.00757 -0.00444
F23 0.00307 -0.00022 0.00034
F24 0.00028 0.00442 0.00503
F25 -0.00420 0.00000 -0.00056
F26 -0.00011 -0.00077 -0.00060
F27 -0.01443 0.00091 0.00313
F28 0.01921 0.00064 0.00292
F29 0.00031 -0.00126 0.00133
F30 0.00154 0.00335 -0.00595
F31 -0.00134 0.00015 -0.00855
F32 -0.00016 -0.00921 0.00081
F33 0.13899 -0.00330 0.03982
F34 0.00207 0.00150 0.00472
F35 0.00670 0.00003 0.00015
F36 -0.00184 0.00048 -0.00695
F37 -0.00042 0.00161 -0.00345
F38 -0.00217 -0.00402 -0.00479
Ge1 -0.00015 0.00168 -0.01138
Ge2 -0.00240 0.00405 -0.00195
Ge3 -0.00100 0.00121 -0.00184
Ge4 0.00104 0.00595 0.00537
Ge5 0.00080 0.00314 0.01347
Ge6 -0.20195 -0.02377 -0.04596
La1 -0.00692 0.00327 0.00836
La2 0.00053 -0.00427 0.00676
Yb1 0.01134 -0.00971 -0.00046
Yb2 -0.00039 -0.00354 -0.01257
Yb3 0.06483 0.01643 -0.00551
Yb4 0.00161 0.00023 -0.00190

Ge6 moved by -0.01500 0.00001 0.00002
F1 -0.00076 -0.00247 0.00055
F2 -0.00197 -0.00235 0.00103
F3 -0.00118 -0.00259 -0.00225
F4 0.01000 -0.00091 0.00021
F5 -0.00004 0.00469 0.00271
F6 -0.00005 -0.00709 0.00694
F7 0.00026 0.00100 -0.00067
F8 -0.01889 -0.01241 -0.00737
F9 0.00562 -0.00172 0.01138
F10 -0.00113 -0.00011 -0.00091
F11 -0.00284 0.00083 0.00210
F12 0.00154 0.00338 -0.01519
F13 -0.00004 -0.00271 -0.00078
F14 0.01171 -0.00347 -0.00155
F15 0.00232 -0.00228 0.00143
F16 0.00412 -0.00046 -0.00098
F17 -0.00336 -0.00113 0.00016
F18 -0.00039 0.00458 0.00097
F19 0.00611 -0.00076 -0.00344
F20 0.00154 -0.00424 0.00553
F21 0.00019 -0.00041 -0.00237
F22 0.00029 -0.00539 0.00178
F23 0.00037 0.00285 -0.00347
F24 0.00020 0.00317 0.00214
F25 0.00314 -0.00096 -0.00015
F26 -0.00470 0.00058 0.00033
F27 0.00888 -0.00394 -0.00030
F28 -0.01889 0.00171 -0.00222
F29 0.00320 0.00287 -0.00008
F30 0.00133 0.00395 -0.00241
F31 0.00032 0.00339 -0.00378
F32 0.00243 -0.00621 -0.00087
F33 -0.12126 0.00329 -0.03931
F34 0.00117 -0.00624 -0.00608
F35 0.00193 0.00077 -0.00104
F36 -0.00199 0.00067 -0.00904
F37 -0.00132 0.00173 0.00472
F38 0.00216 0.00270 0.00864
Ge1 -0.00022 -0.00210 0.00874
Ge2 0.00296 -0.00558 -0.00050
Ge3 -0.00733 -0.00018 -0.00095
Ge4 -0.00183 -0.00092 -0.00883
Ge5 0.00000 -0.00295 -0.00828
Ge6 0.18699 0.02179 0.04009
La1 0.01010 -0.00017 -0.00430
La2 -0.00171 0.00570 -0.00798
Yb1 -0.01546 0.01789 0.00524
Yb2 -0.00178 0.00625 0.01854
Yb3 -0.06089 -0.01693 0.00411
Yb4 -0.00085 0.00287 0.00777

Ge6 moved by 0.00270 0.01475 0.00000
F1 -0.00106 -0.00195 0.00337
F2 0.00236 -0.00405 0.00688
F3 -0.00180 -0.00473 -0.00054
F4 -0.00300 0.00494 0.00112
F5 -0.00028 0.00258 0.00202
F6 0.00642 -0.00567 0.00242
F7 -0.00280 0.00131 0.00058
F8 0.01205 0.08166 0.06168
F9 0.00345 -0.00297 0.00942
F10 0.00631 -0.00532 0.00088
F11 -0.00448 -0.00245 0.00303
F12 -0.00101 0.00172 -0.00271
F13 -0.00017 -0.00660 -0.00271
F14 -0.00090 0.00575 -0.00067
F15 0.00193 -0.00257 0.00144
F16 0.00137 -0.00119 -0.00139
F17 0.00006 0.00159 -0.00364
F18 0.00017 0.00392 -0.00038
F19 0.00649 -0.00130 -0.00376
F20 0.00137 -0.00474 0.00428
F21 -0.00020 -0.00043 -0.00041
F22 -0.00206 -0.00636 -0.00369
F23 0.00095 0.00241 0.00127
F24 0.00038 0.00520 0.00386
F25 -0.00185 0.00006 -0.00107
F26 -0.00238 -0.00083 -0.00070
F27 -0.00572 -0.00042 0.00192
F28 0.00098 0.02176 -0.00950
F29 -0.00003 -0.00158 0.00063
F30 0.00112 0.00405 -0.00451
F31 -0.00036 -0.00283 -0.00285
F32 0.00025 -0.00792 0.00055
F33 0.03391 0.01746 0.00813
F34 0.00547 -0.00535 -0.00270
F35 0.00404 0.00120 0.00054
F36 -0.00204 0.00006 -0.00821
F37 0.00023 0.00516 0.00057
F38 -0.00261 0.00004 -0.00137
Ge1 0.00066 -0.00193 -0.00533
Ge2 0.00639 0.05390 -0.01917
Ge3 -0.00313 0.00595 -0.00094
Ge4 0.00162 0.00725 0.00089
Ge5 0.00399 -0.00235 0.00982
Ge6 -0.05765 -0.15861 -0.04595
La1 -0.00308 0.00799 -0.00800
La2 -0.00461 -0.00245 -0.00600
Yb1 -0.01155 0.01379 0.00276
Yb2 0.00011 -0.01314 0.00512
Yb3 0.01184 -0.00659 -0.00250
Yb4 -0.00112 0.00456 0.00553

Ge6 moved by -0.00270 -0.01475 0.00000
F1 -0.00089 -0.00263 0.00164
F2 -0.00168 0.00167 -0.00584
F3 -0.00078 -0.00281 -0.00174
F4 0.00096 -0.00361 0.00077
F5 0.00018 0.00609 0.00160
F6 -0.00340 0.00268 0.00022
F7 -0.00262 0.00037 -0.00060
F8 -0.01203 -0.07160 -0.05655
F9 0.00280 -0.00014 0.01032
F10 -0.01028 0.00787 -0.00207
F11 -0.00105 0.00261 0.00283
F12 0.00049 -0.00016 -0.00839
F13 0.00047 -0.00078 -0.00133
F14 -0.00199 -0.00499 0.00098
F15 0.00063 -0.00017 0.00120
F16 0.00197 -0.00027 -0.00122
F17 0.00080 -0.00288 0.00292
F18 -0.00109 0.00802 0.00307
F19 0.00408 0.00008 -0.00371
F20 0.00101 -0.00414 0.00337
F21 -0.00320 0.00314 -0.00150
F22 0.00066 -0.00669 0.00103
F23 0.00251 0.00020 -0.00441
F24 0.00008 0.00236 0.00328
F25 0.00078 -0.00101 0.00040
F26 -0.00246 0.00063 0.00045
F27 0.00021 -0.00281 0.00087
F28 -0.00084 -0.01921 0.01058
F29 0.00348 0.00333 0.00061
F30 0.00174 0.00327 -0.00385
F31 -0.00063 0.00626 -0.00935
F32 0.00203 -0.00756 -0.00060
F33 -0.03091 -0.01739 -0.01047
F34 -0.00236 0.00057 0.00133
F35 0.00455 -0.00038 -0.00142
F36 -0.00178 0.00108 -0.00781
F37 -0.00200 -0.00182 0.00078
F38 0.00253 -0.00124 0.00534
Ge1 -0.00096 0.00143 0.00287
Ge2 -0.00588 -0.05447 0.01639
Ge3 -0.00530 -0.00484 -0.00182
Ge4 -0.00247 -0.00210 -0.00449
Ge5 -0.00302 0.00242 -0.00474
Ge6 0.05755 0.14602 0.03776
La1 0.00640 -0.00482 0.01216
La2 0.00323 0.00372 0.00482
Yb1 0.00737 -0.00524 0.00195
Yb2 -0.00261 0.01581 0.00073
Yb3 -0.00822 0.00557 0.00118
Yb4 0.00188 -0.00141 0.00050

Ge6 moved by 0.00455 -0.00043 0.01429
F1 -0.00020 -0.00250 -0.00620
F2 0.00200 0.00778 0.00642
F3 -0.00092 -0.00403 -0.00260
F4 -0.01184 0.00435 0.00203
F5 -0.00018 0.00425 -0.00103
F6 -0.00299 0.00393 0.00719
F7 -0.00452 0.00081 -0.00240
F8 0.00913 0.03271 0.04525
F9 0.00412 -0.00117 0.01347
F10 -0.00204 0.00117 0.00189
F11 0.00040 0.00294 0.00224
F12 0.00224 0.00115 -0.00429
F13 -0.00039 -0.00283 -0.00364
F14 0.00319 -0.00004 0.01062
F15 0.00044 -0.00067 -0.00186
F16 -0.00034 -0.00130 -0.00342
F17 -0.00300 -0.00378 -0.00434
F18 0.00017 0.00368 0.00096
F19 0.00376 -0.00005 -0.00474
F20 -0.00102 -0.00441 -0.00568
F21 -0.00233 0.00213 -0.00005
F22 -0.00299 -0.00919 -0.00683
F23 0.00197 0.00195 -0.00826
F24 0.00089 0.00390 0.00126
F25 0.00023 -0.00111 -0.00157
F26 -0.00085 -0.00134 -0.00305
F27 -0.00886 -0.00141 0.00490
F28 0.00845 -0.01366 0.11624
F29 0.00101 0.00079 0.00345
F30 0.00133 0.00341 -0.01196
F31 -0.00215 -0.00225 -0.00852
F32 0.00350 -0.00490 -0.00153
F33 0.07671 0.00090 0.03768
F34 0.00713 -0.00594 0.00029
F35 0.00682 0.00104 -0.00332
F36 -0.00259 0.00100 -0.01357
F37 -0.00382 -0.00016 -0.00288
F38 -0.00283 -0.00202 0.00351
Ge1 -0.00344 -0.00193 0.01062
Ge2 0.00017 0.00838 -0.02167
Ge3 -0.00745 -0.00192 0.00194
Ge4 0.00431 0.00888 0.01708
Ge5 0.00784 0.00525 0.01393
Ge6 -0.10006 -0.03640 -0.21788
La1 0.01168 -0.01471 0.02191
La2 0.00411 -0.00807 0.01643
Yb1 0.00158 0.00242 -0.01296
Yb2 -0.02086 0.01656 0.02486
Yb3 0.02387 0.00277 -0.02162
Yb4 -0.00141 0.00366 0.01174

Ge6 moved by -0.00455 0.00043 -0.01429
F1 -0.00176 -0.00209 0.01121
F2 -0.00149 -0.01049 -0.00567
F3 -0.00166 -0.00355 0.00029
F4 0.01006 -0.00315 -0.00015
F5 0.00007 0.00441 0.00463
F6 0.00608 -0.00690 -0.00433
F7 -0.00089 0.00086 0.00239
F8 -0.00983 -0.03069 -0.04472
F9 0.00214 -0.00192 0.00634
F10 -0.00215 0.00146 -0.00314
F11 -0.00591 -0.00272 0.00368
F12 -0.00280 0.00038 -0.00684
F13 0.00069 -0.00455 -0.00038
F14 -0.00612 0.00077 -0.01021
F15 0.00214 -0.00210 0.00450
F16 0.00371 -0.00013 0.00079
F17 0.00385 0.00241 0.00363
F18 -0.00110 0.00825 0.00177
F19 0.00678 -0.00115 -0.00270
F20 0.00341 -0.00444 0.01335
F21 -0.00107 0.00054 -0.00193
F22 0.00163 -0.00373 0.00421
F23 0.00149 0.00068 0.00508
F24 -0.00043 0.00368 0.00588
F25 -0.00129 0.00014 0.00092
F26 -0.00401 0.00118 0.00279
F27 0.00335 -0.00176 -0.00214
F28 -0.00947 0.01388 -0.10616
F29 0.00250 0.00091 -0.00222
F30 0.00152 0.00389 0.00360
F31 0.00118 0.00585 -0.00383
F32 -0.00120 -0.01053 0.00150
F33 -0.07056 -0.00057 -0.04024
F34 -0.00401 0.00120 -0.00179
F35 0.00174 -0.00025 0.00245
F36 -0.00123 0.00014 -0.00242
F37 0.00199 0.00346 0.00419
F38 0.00277 0.00077 0.00054
Ge1 0.00317 0.00150 -0.01307
Ge2 0.00043 -0.00973 0.01941
Ge3 -0.00097 0.00294 -0.00486
Ge4 -0.00521 -0.00402 -0.02062
Ge5 -0.00679 -0.00500 -0.00891
Ge6 0.09888 0.03477 0.20496
La1 -0.00826 0.01751 -0.01773
La2 -0.00549 0.00964 -0.01769
Yb1 -0.00579 0.00607 0.01773
Yb2 0.01809 -0.01358 -0.01891
Yb3 -0.02037 -0.00368 0.02042
Yb4 0.00218 -0.00054 -0.00563

La1 moved by 0.01500 -0.00001 -0.00002
F1 -0.00349 0.00036 0.00673
F2 -0.00112 -0.00225 -0.00228
F3 -0.00176 -0.00290 -0.00049
F4 -0.00192 0.00077 0.00098
F5 0.00150 0.00733 -0.00101
F6 0.01291 -0.00721 -0.01744
F7 -0.00146 0.00152 0.00145
F8 0.00037 0.00280 -0.00062
F9 -0.01103 -0.00068 0.01226
F10 -0.00557 0.00275 -0.00027
F11 0.01217 0.01080 0.01708
F12 -0.00004 0.00091 -0.00442
F13 0.00516 -0.00522 -0.00225
F14 -0.00683 0.00130 -0.00364
F15 0.00226 -0.00333 0.00461
F16 0.00701 -0.00054 -0.00207
F17 0.01330 -0.00091 -0.00059
F18 -0.01102 0.01038 0.00336
F19 0.02287 -0.01236 0.01173
F20 0.01187 0.00008 0.01464
F21 -0.00172 0.00199 0.00107
F22 -0.00104 -0.00879 -0.00419
F23 0.03415 -0.02508 -0.02989
F24 -0.00109 0.00415 0.00582
F25 -0.00878 -0.00115 -0.00057
F26 -0.00594 0.00061 -0.00227
F27 -0.00405 -0.00321 0.00230
F28 0.00772 0.00372 -0.01175
F29 0.00243 0.00309 0.00234
F30 0.00361 0.00012 -0.00925
F31 -0.00067 0.00239 -0.00861
F32 -0.01551 -0.01117 0.00122
F33 0.00805 -0.00135 0.00136
F34 0.00209 -0.00285 0.00178
F35 0.00228 0.00081 -0.00056
F36 -0.01701 -0.00112 -0.00553
F37 0.02505 0.01614 -0.00707
F38 0.00026 -0.00397 0.00532
Ge1 0.00311 -0.00307 -0.00713
Ge2 0.00285 0.00020 0.00403
Ge3 0.10769 0.00019 -0.01630
Ge4 -0.00308 0.00040 0.01784
Ge5 -0.00980 0.03167 0.00822
Ge6 -0.00848 -0.00461 0.01124
La1 -0.20526 0.02278 0.01150
La2 -0.00369 0.00123 0.00159
Yb1 0.00589 0.00123 -0.01261
Yb2 0.02575 -0.02969 0.01185
Yb3 0.00510 -0.00042 -0.00402
Yb4 0.00490 0.00212 -0.00549

La1 moved by -0.01500 0.00001 0.00002
F1 0.00153 -0.00495 -0.00178
F2 0.00172 -0.00029 0.00324
F3 -0.00082 -0.00467 -0.00182
F4 -0.00008 0.00051 0.00099
F5 -0.00159 0.00128 0.00463
F6 -0.00985 0.00409 0.01945
F7 -0.00402 0.00015 -0.00147
F8 -0.00103 -0.00201 0.00121
F9 0.01729 -0.00238 0.00775
F10 0.00143 -0.00014 -0.00090
F11 -0.02064 -0.01177 -0.01231
F12 -0.00050 0.00061 -0.00663
F13 -0.00485 -0.00233 -0.00185
F14 0.00396 -0.00061 0.00399
F15 0.00023 0.00061 -0.00199
F16 -0.00377 -0.00092 -0.00052
F17 -0.01260 -0.00045 -0.00012
F18 0.01007 0.00171 -0.00063
F19 -0.00901 0.00999 -0.01821
F20 -0.00948 -0.00895 -0.00637
F21 -0.00171 0.00071 -0.00301
F22 -0.00034 -0.00416 0.00156
F23 -0.03203 0.02994 0.02799
F24 0.00154 0.00341 0.00129
F25 0.00793 0.00012 -0.00010
F26 0.00123 -0.00082 0.00197
F27 -0.00151 0.00006 0.00054
F28 -0.00778 -0.00112 0.01247
F29 0.00107 -0.00144 -0.00112
F30 -0.00075 0.00713 0.00094
F31 -0.00032 0.00108 -0.00366
F32 0.01777 -0.00444 -0.00127
F33 -0.00471 0.00159 -0.00367
F34 0.00107 -0.00189 -0.00322
F35 0.00636 -0.00001 -0.00034
F36 0.01324 0.00233 -0.01069
F37 -0.02612 -0.01126 0.00817
F38 -0.00027 0.00267 -0.00144
Ge1 -0.00339 0.00264 0.00471
Ge2 -0.00228 -0.00138 -0.00672
Ge3 -0.11603 0.00056 0.01339
Ge4 0.00212 0.00475 -0.02152
Ge5 0.01066 -0.03099 -0.00308
Ge6 0.00853 0.00190 -0.01490
La1 0.20928 -0.02164 -0.00793
La2 0.00238 0.00014 -0.00280
Yb1 -0.01035 0.00718 0.01735
Yb2 -0.02820 0.03278 -0.00593
Yb3 -0.00138 -0.00030 0.00264
Yb4 -0.00405 0.00098 0.01174

La1 moved by 0.00270 0.01475 0.00000
F1 0.00049 -0.00512 -0.00088
F2 -0.00084 -0.00433 -0.00195
F3 -0.00180 -0.00589 -0.00140
F4 -0.00077 -0.00033 0.00141
F5 0.00049 0.00799 0.00421
F6 0.00289 0.00554 -0.00097
F7 -0.00295 -0.00077 -0.00139
F8 -0.00120 -0.00642 0.00106
F9 0.00066 0.00148 0.00696
F10 -0.00247 0.00042 -0.00092
F11 0.00346 0.01272 0.01150
F12 -0.00034 0.00016 -0.00565
F13 0.00030 0.02327 -0.01702
F14 0.00148 -0.00164 0.00305
F15 -0.00042 -0.00372 0.00700
F16 0.00356 0.00118 -0.00242
F17 -0.00540 -0.01755 -0.00157
F18 -0.00187 -0.00361 0.00145
F19 0.00709 0.00619 -0.00479
F20 0.00489 0.00348 0.01163
F21 -0.00142 0.00100 -0.00144
F22 -0.00085 -0.00682 -0.00243
F23 -0.02572 0.03778 0.02668
F24 0.00097 0.00507 0.00213
F25 0.00283 -0.01207 -0.00161
F26 -0.00451 0.00155 -0.00052
F27 -0.00249 0.00092 0.00163
F28 -0.00032 0.00667 0.00927
F29 0.00213 -0.00211 -0.00056
F30 -0.00077 -0.01024 -0.00679
F31 -0.00056 0.00330 -0.00690
F32 0.00296 0.00476 0.00156
F33 -0.00038 -0.00049 0.00170
F34 0.00090 -0.00097 -0.00147
F35 0.00506 -0.00050 -0.00093
F36 -0.00338 0.00286 -0.00248
F37 0.03072 0.02789 -0.01039
F38 -0.00019 -0.01524 -0.00058
Ge1 -0.00227 0.00379 0.00309
Ge2 0.00331 0.00558 0.00295
Ge3 0.01323 -0.01437 -0.00543
Ge4 0.00034 -0.00815 0.00611
Ge5 0.01410 0.11962 0.01475
Ge6 0.00011 0.00412 -0.01648
La1 -0.01390 -0.20904 -0.02185
La2 -0.00057 0.00924 -0.00177
Yb1 -0.00662 0.00062 0.01037
Yb2 -0.02503 0.03035 -0.00346
Yb3 0.00268 0.00568 -0.00291
Yb4 0.00237 -0.00383 -0.00157

La1 moved by -0.00270 -0.01475 0.00000
F1 -0.00244 0.00055 0.00583
F2 0.00142 0.00177 0.00286
F3 -0.00078 -0.00171 -0.00090
F4 -0.00125 0.00162 0.00055
F5 -0.00063 0.00054 -0.00063
F6 0.00022 -0.00851 0.00375
F7 -0.00248 0.00245 0.00137
F8 0.00056 0.00719 -0.00043
F9 0.00563 -0.00456 0.01276
F10 -0.00160 0.00216 -0.00030
F11 -0.00982 -0.01263 -0.00584
F12 -0.00020 0.00136 -0.00538
F13 0.00013 -0.03517 0.01412
F14 -0.00440 0.00237 -0.00272
F15 0.00304 0.00090 -0.00447
F16 -0.00029 -0.00265 -0.00016
F17 0.00647 0.01623 0.00090
F18 0.00097 0.01534 0.00125
F19 0.00359 -0.00738 -0.00274
F20 -0.00252 -0.01256 -0.00376
F21 -0.00198 0.00167 -0.00054
F22 -0.00053 -0.00607 -0.00021
F23 0.02723 -0.03396 -0.02883
F24 -0.00051 0.00255 0.00502
F25 -0.00405 0.01118 0.00095
F26 -0.00025 -0.00176 0.00029
F27 -0.00308 -0.00399 0.00119
F28 0.00021 -0.00383 -0.00876
F29 0.00134 0.00369 0.00181
F30 0.00360 0.01752 -0.00178
F31 -0.00043 0.00017 -0.00537
F32 -0.00066 -0.02006 -0.00161
F33 0.00376 0.00076 -0.00393
F34 0.00225 -0.00376 0.00004
F35 0.00352 0.00132 0.00002
F36 -0.00038 -0.00174 -0.01348
F37 -0.02969 -0.02122 0.01102
F38 0.00006 0.01409 0.00474
Ge1 0.00198 -0.00428 -0.00554
Ge2 -0.00281 -0.00666 -0.00561
Ge3 -0.02196 0.01551 0.00265
Ge4 -0.00121 0.01334 -0.00987
Ge5 -0.01282 -0.11981 -0.00968
Ge6 -0.00018 -0.00690 0.01279
La1 0.01757 0.21203 0.02489
La2 -0.00075 -0.00786 0.00082
Yb1 0.00228 0.00787 -0.00538
Yb2 0.02235 -0.02765 0.00940
Yb3 0.00118 -0.00650 0.00135
Yb4 -0.00163 0.00704 0.00758

La1 moved by 0.00455 -0.00043 0.01429
F1 -0.00079 -0.00267 0.00548
F2 -0.00373 -0.00514 -0.01050
F3 -0.00105 -0.00260 -0.00329
F4 0.00136 0.00192 -0.00643
F5 0.00102 0.01465 -0.00726
F6 -0.00199 0.00511 0.05476
F7 -0.00039 -0.00054 -0.00220
F8 -0.00020 0.00470 0.00046
F9 0.00470 -0.00237 0.02011
F10 -0.00356 0.00030 -0.00181
F11 0.00619 0.00758 0.02004
F12 -0.00060 0.00125 -0.01336
F13 0.00148 -0.01335 0.00695
F14 -0.00272 0.00187 0.00348
F15 0.00437 0.00127 -0.00279
F16 0.01038 0.00088 -0.01125
F17 0.00457 0.00013 0.00507
F18 -0.00569 0.00528 0.00622
F19 0.01436 -0.00642 0.01229
F20 0.01680 0.01040 0.03492
F21 -0.00016 -0.00011 -0.01111
F22 -0.00315 -0.01392 -0.01139
F23 -0.00283 0.00763 0.02000
F24 0.00070 0.00152 0.00169
F25 -0.00305 0.00092 0.00308
F26 -0.01222 0.00247 -0.00653
F27 -0.00055 0.00108 -0.00149
F28 0.00005 0.00577 0.00237
F29 0.00238 -0.00535 -0.00309
F30 0.00072 0.00117 -0.00040
F31 -0.00209 0.00514 -0.01841
F32 -0.00356 -0.00645 0.00642
F33 0.00467 0.00493 -0.00479
F34 0.00127 -0.00232 -0.01316
F35 0.00272 0.00027 -0.00246
F36 -0.00408 0.00114 -0.00002
F37 0.00119 0.00211 0.00689
F38 -0.00066 -0.00188 0.01065
Ge1 -0.00169 0.00210 0.00798
Ge2 0.00662 0.00247 0.01248
Ge3 0.04296 -0.00015 -0.04115
Ge4 0.01033 -0.00780 0.06650
Ge5 -0.00150 -0.00377 -0.02318
Ge6 0.00338 -0.01328 0.02016
La1 -0.05397 -0.01000 -0.18639
La2 -0.00178 -0.00054 0.01813
Yb1 -0.02519 0.00973 0.03555
Yb2 0.00247 -0.00268 -0.02284
Yb3 -0.00314 -0.00127 0.00553
Yb4 -0.00436 -0.00119 0.01809

La1 moved by -0.00455 0.00043 -0.01429
F1 -0.00119 -0.00190 -0.00033
F2 0.00434 0.00262 0.01144
F3 -0.00153 -0.00495 0.00103
F4 -0.00334 -0.00064 0.00835
F5 -0.00111 -0.00584 0.01075
F6 0.00679 -0.00895 -0.05623
F7 -0.00502 0.00220 0.00222
F8 -0.00045 -0.00393 0.00006
F9 0.00147 -0.00071 -0.00049
F10 -0.00050 0.00231 0.00058
F11 -0.01284 -0.00775 -0.01424
F12 0.00005 0.00027 0.00235
F13 -0.00121 0.00577 -0.01121
F14 -0.00018 -0.00117 -0.00330
F15 -0.00178 -0.00399 0.00549
F16 -0.00694 -0.00231 0.00852
F17 -0.00378 -0.00144 -0.00580
F18 0.00474 0.00664 -0.00353
F19 -0.00298 0.00499 -0.01977
F20 -0.01283 -0.01833 -0.02311
F21 -0.00324 0.00284 0.00920
F22 0.00174 0.00088 0.00866
F23 0.00601 -0.00469 -0.02349
F24 -0.00023 0.00603 0.00550
F25 0.00209 -0.00189 -0.00373
F26 0.00729 -0.00263 0.00622
F27 -0.00504 -0.00425 0.00428
F28 -0.00033 -0.00277 -0.00229
F29 0.00109 0.00709 0.00432
F30 0.00212 0.00608 -0.00773
F31 0.00109 -0.00165 0.00609
F32 0.00582 -0.00900 -0.00649
F33 -0.00137 -0.00479 0.00251
F34 0.00186 -0.00242 0.01180
F35 0.00585 0.00054 0.00161
F36 0.00025 -0.00001 -0.01585
F37 -0.00312 0.00116 -0.00553
F38 0.00067 0.00065 -0.00689
Ge1 0.00141 -0.00255 -0.01068
Ge2 -0.00617 -0.00369 -0.01509
Ge3 -0.05129 0.00122 0.03841
Ge4 -0.01097 0.01274 -0.06904
Ge5 0.00236 0.00393 0.02816
Ge6 -0.00344 0.01078 -0.02390
La1 0.05495 0.01288 0.19135
La2 0.00039 0.00189 -0.01939
Yb1 0.02127 -0.00138 -0.03088
Yb2 -0.00482 0.00533 0.02906
Yb3 0.00695 0.00052 -0.00672
Yb4 0.00511 0.00427 -0.01223

La2 moved by 0.01500 -0.00001 -0.00002
F1 -0.01214 -0.00221 0.00091
F2 0.01930 -0.00688 0.00032
F3 -0.01910 -0.00573 -0.00160
F4 0.01288 0.00588 -0.01083
F5 0.01787 0.01113 -0.00915
F6 -0.00115 -0.00106 0.00336
F7 0.02383 0.02811 0.01234
F8 0.00087 0.00499 -0.00324
F9 0.00399 -0.00184 0.01106
F10 0.00961 -0.00047 -0.00060
F11 -0.00170 -0.00016 0.00090
F12 -0.01408 0.00126 -0.00518
F13 0.00171 -0.00459 -0.00148
F14 0.00039 0.00007 0.00326
F15 0.02294 -0.01061 0.02100
F16 0.01504 -0.00157 -0.00193
F17 0.00231 -0.00110 -0.00092
F18 -0.00085 0.00589 0.00070
F19 0.00357 -0.00069 -0.00308
F20 0.00388 -0.00818 0.00855
F21 0.00926 -0.00215 -0.00150
F22 0.00602 -0.00744 -0.00042
F23 0.00224 0.00023 -0.00399
F24 -0.01001 0.00821 0.00324
F25 -0.00126 -0.00014 0.00140
F26 -0.01334 -0.00021 0.00019
F27 -0.00266 -0.00321 0.00266
F28 0.00033 0.00146 -0.00302
F29 -0.00202 0.00176 0.00359
F30 0.00671 0.00262 -0.00248
F31 0.00072 -0.00265 -0.00936
F32 0.00073 -0.00712 -0.00017
F33 -0.00264 -0.00024 -0.00076
F34 -0.00259 0.00049 0.00259
F35 0.01264 -0.00662 -0.00885
F36 -0.00493 0.00208 -0.01273
F37 -0.00058 0.00213 0.00150
F38 -0.00087 -0.00031 0.00395
Ge1 0.11080 -0.00369 0.00096
Ge2 -0.00221 0.01214 0.02579
Ge3 -0.00189 -0.00029 0.00216
Ge4 -0.01041 0.02984 -0.00101
Ge5 -0.00408 0.00134 -0.00362
Ge6 0.00107 -0.00552 0.00271
La1 -0.00133 0.00213 0.00193
La2 -0.22161 -0.01294 -0.00797
Yb1 -0.00148 -0.00091 -0.01273
Yb2 0.00085 0.00160 0.00554
Yb3 0.01642 0.00417 -0.01652
Yb4 0.02695 -0.02895 0.00254

La2 moved by -0.01500 0.00001 0.00002
F1 0.01016 -0.00235 0.00428
F2 -0.01749 0.00453 0.00180
F3 0.01654 -0.00201 -0.00066
F4 -0.01521 -0.00497 0.01374
F5 -0.01758 -0.00150 0.01234
F6 0.00423 -0.00192 -0.00065
F7 -0.03255 -0.02869 -0.01338
F8 -0.00152 -0.00420 0.00380
F9 0.00227 -0.00125 0.00873
F10 -0.01366 0.00308 -0.00060
F11 -0.00385 0.00036 0.00499
F12 0.01349 0.00033 -0.00603
F13 -0.00139 -0.00274 -0.00259
F14 -0.00328 0.00064 -0.00293
F15 -0.02129 0.00920 -0.01945
F16 -0.01181 0.00013 -0.00071
F17 -0.00154 -0.00022 0.00020
F18 -0.00008 0.00603 0.00202
F19 0.00701 -0.00053 -0.00438
F20 -0.00153 -0.00071 -0.00100
F21 -0.01315 0.00575 0.00007
F22 -0.00746 -0.00574 -0.00231
F23 0.00118 0.00244 0.00083
F24 0.01043 -0.00049 0.00392
F25 0.00034 -0.00083 -0.00208
F26 0.00868 -0.00004 -0.00047
F27 -0.00295 0.00006 0.00015
F28 -0.00010 0.00085 0.00393
F29 0.00546 -0.00008 -0.00238
F30 -0.00379 0.00474 -0.00608
F31 -0.00168 0.00605 -0.00286
F32 0.00158 -0.00831 0.00013
F33 0.00599 0.00046 -0.00155
F34 0.00569 -0.00520 -0.00401
F35 -0.00124 0.00650 0.00728
F36 0.00109 -0.00092 -0.00328
F37 -0.00120 0.00114 -0.00024
F38 0.00083 -0.00094 0.00001
Ge1 -0.11096 0.00282 -0.00364
Ge2 0.00268 -0.01315 -0.02818
Ge3 -0.00654 0.00135 -0.00500
Ge4 0.00953 -0.02441 -0.00237
Ge5 0.00492 -0.00124 0.00902
Ge6 -0.00116 0.00284 -0.00638
La1 0.00475 0.00084 0.00227
La2 0.22048 0.01448 0.00736
Yb1 -0.00259 0.00931 0.01740
Yb2 -0.00338 0.00124 0.00021
Yb3 -0.01237 -0.00496 0.01524
Yb4 -0.02598 0.03226 0.00350

La2 moved by 0.00270 0.01475 0.00000
F1 -0.00326 0.00074 -0.00412
F2 0.00878 0.00378 0.00330
F3 0.00034 0.01114 -0.00015
F4 0.00223 0.01431 -0.00788
F5 0.02222 0.02422 -0.01846
F6 0.00320 -0.00244 -0.00066
F7 0.01444 0.02551 0.00799
F8 0.00077 0.00661 -0.00112
F9 0.00266 -0.00227 0.00867
F10 -0.00259 0.00226 -0.00453
F11 -0.00306 -0.00066 0.00314
F12 -0.00474 0.00172 -0.00108
F13 -0.00003 0.00140 0.00038
F14 -0.00047 0.00044 0.00306
F15 -0.00495 0.01958 -0.01681
F16 -0.00299 -0.01618 -0.00286
F17 -0.00089 0.00084 -0.00157
F18 -0.00022 0.00822 0.00169
F19 0.00586 -0.00146 -0.00304
F20 -0.00104 -0.01716 0.00213
F21 -0.00448 0.01423 0.00081
F22 -0.00670 0.00337 -0.00803
F23 0.00193 -0.00122 -0.00318
F24 -0.00260 -0.00732 0.00303
F25 0.00090 0.00071 -0.00131
F26 -0.00119 -0.01126 -0.00164
F27 -0.00467 -0.00890 0.00184
F28 0.00019 0.00058 0.00355
F29 0.00193 0.00770 -0.00068
F30 0.00213 0.01332 -0.00078
F31 -0.00459 -0.01300 -0.00832
F32 0.00068 -0.01058 0.00011
F33 0.00247 -0.00051 -0.00033
F34 0.00470 -0.00711 -0.00419
F35 0.00302 0.00688 0.00047
F36 0.00029 -0.00144 -0.00339
F37 -0.00124 -0.00040 -0.00073
F38 -0.00076 0.00081 0.00327
Ge1 0.02958 -0.01437 0.00069
Ge2 0.00561 -0.00023 0.01278
Ge3 -0.00522 0.00291 -0.00473
Ge4 0.01935 0.11286 0.01158
Ge5 -0.00056 -0.01006 0.01108
Ge6 -0.00470 -0.00422 -0.00865
La1 0.00166 0.01005 0.00077
La2 -0.05351 -0.20644 0.01754
Yb1 -0.00771 0.01275 0.01880
Yb2 -0.00108 0.00002 0.00469
Yb3 0.01506 -0.00076 -0.01516
Yb4 -0.02675 0.03104 0.00201

La2 moved by -0.00270 -0.01475 0.00000
F1 0.00135 -0.00533 0.00905
F2 -0.00786 -0.00624 -0.00192
F3 -0.00288 -0.01862 -0.00214
F4 -0.00469 -0.01325 0.01075
F5 -0.02027 -0.01281 0.02062
F6 -0.00012 -0.00052 0.00340
F7 -0.02160 -0.02447 -0.00846
F8 -0.00143 -0.00589 0.00171
F9 0.00359 -0.00082 0.01111
F10 -0.00157 0.00039 0.00331
F11 -0.00246 0.00086 0.00278
F12 0.00425 -0.00023 -0.00992
F13 0.00035 -0.00867 -0.00441
F14 -0.00240 0.00026 -0.00274
F15 0.00651 -0.02140 0.01856
F16 0.00650 0.01473 0.00025
F17 0.00171 -0.00216 0.00086
F18 -0.00072 0.00374 0.00103
F19 0.00466 0.00025 -0.00440
F20 0.00344 0.00832 0.00571
F21 0.00018 -0.01052 -0.00208
F22 0.00574 -0.01965 0.00567
F23 0.00156 0.00381 0.00002
F24 0.00310 0.01472 0.00411
F25 -0.00190 -0.00167 0.00061
F26 -0.00378 0.01112 0.00140
F27 -0.00089 0.00572 0.00092
F28 0.00006 0.00172 -0.00266
F29 0.00155 -0.00597 0.00194
F30 0.00077 -0.00595 -0.00798
F31 0.00351 0.01648 -0.00415
F32 0.00161 -0.00487 -0.00015
F33 0.00082 0.00070 -0.00196
F34 -0.00159 0.00240 0.00277
F35 0.00585 -0.00608 -0.00134
F36 -0.00413 0.00260 -0.01261
F37 -0.00055 0.00363 0.00201
F38 0.00071 -0.00206 0.00071
Ge1 -0.03040 0.01408 -0.00319
Ge2 -0.00506 -0.00119 -0.01551
Ge3 -0.00316 -0.00188 0.00188
Ge4 -0.01990 -0.10792 -0.01516
Ge5 0.00146 0.01016 -0.00577
Ge6 0.00472 0.00167 0.00502
La1 0.00168 -0.00707 0.00319
La2 0.05344 0.20740 -0.01768
Yb1 0.00353 -0.00443 -0.01401
Yb2 -0.00149 0.00289 0.00124
Yb3 -0.01117 0.00011 0.01372
Yb4 0.02736 -0.02807 0.00391

La2 moved by 0.00455 -0.00043 0.01429
F1 -0.00492 -0.00340 0.00132
F2 0.02232 -0.00635 0.01337
F3 -0.00759 -0.00291 0.00529
F4 -0.00199 -0.00849 0.03198
F5 -0.00192 0.00194 0.01378
F6 0.00335 -0.00273 -0.00754
F7 0.01215 0.01495 0.01351
F8 -0.00042 0.00568 -0.00565
F9 0.00178 -0.00205 0.00202
F10 0.00181 -0.00488 -0.00632
F11 -0.00315 -0.00016 -0.00209
F12 -0.00167 0.00074 0.00839
F13 0.00151 0.00358 -0.01017
F14 -0.00379 0.00101 -0.01134
F15 0.01460 -0.01035 0.04310
F16 0.00577 0.00136 0.00531
F17 -0.00645 -0.00118 -0.00905
F18 -0.00071 0.00701 -0.00217
F19 0.00653 -0.00038 -0.00628
F20 0.00235 -0.00526 0.00791
F21 0.00095 0.00203 0.02015
F22 0.00200 -0.00497 0.00751
F23 0.00016 0.00005 -0.00576
F24 -0.00291 0.00338 0.00560
F25 0.00814 -0.00110 -0.00704
F26 -0.00536 0.00223 0.00342
F27 -0.00082 0.00185 0.00063
F28 0.00049 0.00218 -0.01342
F29 0.00377 -0.00218 -0.00164
F30 0.00372 0.01390 0.00787
F31 -0.00043 -0.00276 0.00474
F32 0.00128 -0.00858 -0.00294
F33 -0.00162 0.00072 -0.00322
F34 0.00191 -0.00269 0.00946
F35 0.00291 -0.00001 0.00650
F36 -0.00450 0.00251 -0.01219
F37 -0.00106 -0.00426 -0.00716
F38 0.00246 -0.00124 -0.01023
Ge1 0.03485 0.00062 -0.02497
Ge2 0.01102 0.01707 0.03008
Ge3 -0.00356 -0.00045 0.01530
Ge4 -0.00739 -0.00817 -0.03263
Ge5 -0.00721 -0.00228 0.06033
Ge6 0.00754 -0.00911 0.01441
La1 0.00288 -0.00018 0.02016
La2 -0.07403 0.02055 -0.19141
Yb1 -0.01162 0.01405 0.00845
Yb2 0.00135 0.00461 0.02340
Yb3 -0.02108 -0.00680 0.02094
Yb4 0.01661 -0.01910 -0.03168

La2 moved by -0.00455 0.00043 -0.01429
F1 0.00304 -0.00117 0.00345
F2 -0.01946 0.00425 -0.01061
F3 0.00505 -0.00461 -0.00759
F4 -0.00130 0.00875 -0.02787
F5 0.00184 0.00696 -0.01003
F6 -0.00030 -0.00023 0.01028
F7 -0.01859 -0.01376 -0.01342
F8 -0.00025 -0.00488 0.00623
F9 0.00449 -0.00105 0.01774
F10 -0.00588 0.00736 0.00504
F11 -0.00236 0.00035 0.00797
F12 0.00114 0.00077 -0.01923
F13 -0.00123 -0.01104 0.00621
F14 0.00094 -0.00030 0.01164
F15 -0.01371 0.00961 -0.04207
F16 -0.00253 -0.00281 -0.00795
F17 0.00735 -0.00012 0.00841
F18 -0.00022 0.00490 0.00486
F19 0.00403 -0.00084 -0.00121
F20 -0.00002 -0.00355 -0.00052
F21 -0.00464 0.00095 -0.02200
F22 -0.00346 -0.00816 -0.01025
F23 0.00331 0.00260 0.00252
F24 0.00338 0.00410 0.00152
F25 -0.00926 0.00015 0.00638
F26 0.00067 -0.00242 -0.00369
F27 -0.00476 -0.00496 0.00221
F28 -0.00024 0.00014 0.01429
F29 -0.00029 0.00383 0.00292
F30 -0.00061 -0.00747 -0.01883
F31 -0.00054 0.00612 -0.01679
F32 0.00102 -0.00684 0.00287
F33 0.00489 -0.00051 0.00094
F34 0.00124 -0.00206 -0.01076
F35 0.00589 0.00082 -0.00735
F36 0.00069 -0.00138 -0.00390
F37 -0.00072 0.00760 0.00848
F38 -0.00252 -0.00001 0.01423
Ge1 -0.03540 -0.00112 0.02250
Ge2 -0.01026 -0.01789 -0.03237
Ge3 -0.00490 0.00152 -0.01802
Ge4 0.00654 0.01319 0.02917
Ge5 0.00832 0.00240 -0.05579
Ge6 -0.00749 0.00634 -0.01805
La1 0.00053 0.00319 -0.01590
La2 0.07426 -0.01967 0.19013
Yb1 0.00741 -0.00561 -0.00400
Yb2 -0.00399 -0.00176 -0.01736
Yb3 0.02474 0.00597 -0.02239
Yb4 -0.01595 0.02240 0.03802

Yb1 moved by 0.01500 -0.00001 -0.00002
F1 -0.00089 -0.00216 0.00112
F2 -0.00295 0.00243 0.00445
F3 -0.00116 -0.00638 -0.00287
F4 0.00232 0.00067 0.00097
F5 -0.00092 0.00417 0.00370
F6 0.04766 -0.00631 -0.02388
F7 -0.00022 0.00086 0.00021
F8 -0.00219 0.00981 0.00048
F9 0.01338 0.00204 0.01085
F10 0.02128 -0.03492 0.00261
F11 -0.01160 -0.00045 0.00094
F12 0.00067 -0.00008 -0.00661
F13 -0.00010 -0.00620 -0.00059
F14 -0.00100 -0.00071 -0.00111
F15 0.00408 -0.00401 0.00280
F16 0.00397 -0.00096 0.00195
F17 -0.00191 -0.00040 -0.00027
F18 -0.00121 0.01007 -0.00233
F19 0.01314 -0.00074 -0.00783
F20 0.00185 -0.00459 0.00734
F21 0.01673 -0.00423 -0.00205
F22 -0.00184 -0.00685 -0.00016
F23 -0.00186 0.00454 -0.00112
F24 0.00086 0.00586 0.00193
F25 0.00187 -0.00096 -0.00009
F26 -0.00763 0.00027 -0.00103
F27 0.03331 0.02701 -0.00689
F28 -0.00303 0.00350 0.00091
F29 0.03542 0.02484 0.00407
F30 0.00132 0.00370 -0.00236
F31 -0.00653 -0.00012 0.00025
F32 -0.00098 -0.01201 -0.00368
F33 -0.00044 0.00700 -0.00240
F34 0.04774 -0.02449 0.02269
F35 0.00209 0.00106 -0.00024
F36 -0.00292 0.00059 -0.01192
F37 0.00054 0.00375 0.00190
F38 -0.00030 -0.00263 0.00474
Ge1 -0.00070 -0.00024 0.00186
Ge2 0.05576 -0.00817 -0.00088
Ge3 0.00444 -0.00118 0.02767
Ge4 0.00740 0.00530 -0.01342
Ge5 0.00057 0.00137 -0.00204
Ge6 0.01343 -0.01342 -0.00258
La1 0.00981 -0.00452 -0.02506
La2 -0.00020 -0.00511 -0.01096
Yb1 -0.25535 -0.02009 -0.00513
Yb2 0.00264 -0.00104 0.00690
Yb3 -0.01974 0.04280 0.00169
Yb4 -0.01655 0.01126 0.02541

Yb1 moved by -0.01500 0.00001 0.00002
F1 -0.00106 -0.00244 0.00386
F2 0.00358 -0.00489 -0.00338
F3 -0.00145 -0.00121 0.00057
F4 -0.00425 0.00061 0.00100
F5 0.00084 0.00451 -0.00007
F6 -0.04710 0.00403 0.02999
F7 -0.00523 0.00080 -0.00023
F8 0.00156 -0.00893 0.00007
F9 -0.00669 -0.00507 0.00984
F10 -0.02150 0.03436 -0.00337
F11 0.00612 0.00063 0.00490
F12 -0.00123 0.00161 -0.00443
F13 0.00041 -0.00118 -0.00346
F14 -0.00182 0.00141 0.00143
F15 -0.00149 0.00121 -0.00022
F16 -0.00054 -0.00047 -0.00457
F17 0.00278 -0.00092 -0.00043
F18 0.00028 0.00183 0.00501
F19 -0.00260 -0.00047 0.00037
F20 0.00053 -0.00428 0.00029
F21 -0.02011 0.00674 -0.00020
F22 0.00045 -0.00618 -0.00249
F23 0.00531 -0.00192 -0.00211
F24 -0.00040 0.00175 0.00520
F25 -0.00292 0.00000 -0.00058
F26 0.00274 -0.00045 0.00078
F27 -0.03839 -0.02818 0.00952
F28 0.00327 -0.00119 -0.00006
F29 -0.03263 -0.02529 -0.00292
F30 0.00154 0.00361 -0.00603
F31 0.00549 0.00354 -0.01233
F32 0.00329 -0.00339 0.00363
F33 0.00363 -0.00682 0.00011
F34 -0.04612 0.02109 -0.02664
F35 0.00650 -0.00024 -0.00064
F36 -0.00091 0.00056 -0.00415
F37 -0.00233 -0.00042 -0.00058
F38 0.00023 0.00140 -0.00076
Ge1 0.00044 -0.00024 -0.00434
Ge2 -0.05480 0.00673 -0.00184
Ge3 -0.01291 0.00227 -0.03039
Ge4 -0.00829 -0.00019 0.00976
Ge5 0.00039 -0.00122 0.00714
Ge6 -0.01337 0.01075 -0.00109
La1 -0.00640 0.00752 0.02934
La2 -0.00132 0.00659 0.00977
Yb1 0.25068 0.03003 0.00792
Yb2 -0.00521 0.00388 -0.00088
Yb3 0.02354 -0.04366 -0.00309
Yb4 0.01752 -0.00822 -0.01925

Yb1 moved by 0.00270 0.01475 0.00000
F1 -0.00093 -0.00299 0.00143
F2 0.00089 -0.00396 -0.00212
F3 -0.00234 -0.00522 -0.00367
F4 -0.00063 -0.01136 0.00093
F5 0.00061 0.00705 0.00170
F6 0.00607 0.01013 0.00049
F7 -0.00385 -0.00087 -0.00040
F8 0.00020 -0.01045 -0.00071
F9 0.00649 0.00846 0.01260
F10 -0.01759 0.02639 -0.00343
F11 -0.00518 0.00134 0.00311
F12 -0.00035 -0.00582 -0.00473
F13 -0.00004 -0.00244 -0.00124
F14 -0.00183 -0.00724 -0.00054
F15 0.00027 0.00036 -0.00113
F16 0.00051 0.00221 0.00103
F17 -0.00062 -0.00150 -0.00005
F18 -0.00029 0.00937 0.00174
F19 0.00687 0.00041 -0.00548
F20 0.00097 -0.00429 0.00406
F21 -0.00545 0.02044 0.00925
F22 -0.00096 -0.00863 -0.00080
F23 0.00167 0.00084 -0.00192
F24 0.00034 0.00221 0.00437
F25 0.00045 -0.00150 0.00021
F26 -0.00211 0.00050 0.00083
F27 0.05615 0.06731 -0.01409
F28 0.00069 0.00079 -0.00155
F29 0.04681 0.04838 0.00471
F30 0.00151 0.00301 -0.00552
F31 -0.00231 0.00547 -0.00627
F32 0.00025 -0.00871 -0.00133
F33 0.01429 -0.01143 -0.00161
F34 -0.01366 0.02150 -0.01482
F35 0.00525 -0.00077 -0.00081
F36 -0.00212 0.00115 -0.00843
F37 -0.00067 -0.00180 -0.00065
F38 -0.00212 -0.00556 0.00735
Ge1 0.00055 0.00781 -0.00034
Ge2 -0.00694 0.00135 0.00042
Ge3 -0.00025 -0.00623 0.00739
Ge4 0.00225 -0.00093 -0.00525
Ge5 0.00173 0.00557 -0.00121
Ge6 -0.01123 0.00846 0.00085
La1 0.00029 -0.00276 0.00360
La2 -0.00554 0.00922 0.00951
Yb1 -0.07356 -0.26651 0.00917
Yb2 -0.00137 0.00614 0.00381
Yb3 0.00182 0.11121 0.00016
Yb4 0.00499 -0.01613 -0.00062

Yb1 moved by -0.00270 -0.01475 0.00000
F1 -0.00102 -0.00161 0.00358
F2 -0.00030 0.00136 0.00301
F3 -0.00025 -0.00243 0.00141
F4 -0.00152 0.01267 0.00118
F5 -0.00072 0.00159 0.00190
F6 -0.00278 -0.01298 0.00215
F7 -0.00160 0.00253 0.00043
F8 -0.00085 0.01113 0.00130
F9 -0.00013 -0.01166 0.00737
F10 0.01456 -0.02392 0.00231
F11 -0.00032 -0.00115 0.00280
F12 -0.00014 0.00732 -0.00614
F13 0.00035 -0.00502 -0.00280
F14 -0.00117 0.00797 0.00069
F15 0.00231 -0.00317 0.00375
F16 0.00283 -0.00362 -0.00362
F17 0.00150 0.00017 -0.00065
F18 -0.00065 0.00245 0.00097
F19 0.00367 -0.00162 -0.00192
F20 0.00142 -0.00457 0.00363
F21 0.00219 -0.01778 -0.01169
F22 -0.00045 -0.00432 -0.00185
F23 0.00174 0.00185 -0.00128
F24 0.00013 0.00544 0.00280
F25 -0.00149 0.00054 -0.00091
F26 -0.00275 -0.00068 -0.00111
F27 -0.05657 -0.06242 0.01591
F28 -0.00047 0.00158 0.00237
F29 -0.04815 -0.05384 -0.00375
F30 0.00135 0.00429 -0.00285
F31 0.00130 -0.00196 -0.00599
F32 0.00208 -0.00661 0.00130
F33 -0.01057 0.01152 -0.00072
F34 0.01666 -0.02658 0.01324
F35 0.00338 0.00157 -0.00006
F36 -0.00170 -0.00001 -0.00759
F37 -0.00108 0.00519 0.00194
F38 0.00214 0.00431 -0.00355
Ge1 -0.00089 -0.00825 -0.00236
Ge2 0.00728 -0.00237 -0.00303
Ge3 -0.00829 0.00730 -0.01045
Ge4 -0.00304 0.00594 0.00173
Ge5 -0.00083 -0.00540 0.00644
Ge6 0.01106 -0.01118 -0.00448
La1 0.00320 0.00560 0.00025
La2 0.00426 -0.00769 -0.01082
Yb1 0.06769 0.27452 -0.00256
Yb2 -0.00112 -0.00331 0.00226
Yb3 0.00194 -0.11195 -0.00142
Yb4 -0.00422 0.01925 0.00686

Yb1 moved by 0.00455 -0.00043 0.01429
F1 -0.00076 -0.00234 -0.00796
F2 0.00210 0.00339 0.01083
F3 -0.00511 -0.01189 -0.00549
F4 -0.00147 -0.00319 0.00806
F5 0.00144 0.00427 -0.00066
F6 -0.01654 0.00140 0.03375
F7 -0.00274 0.00005 -0.00180
F8 -0.00092 0.00339 0.00274
F9 0.01119 0.00550 0.02360
F10 0.00332 -0.01204 0.01249
F11 -0.01124 0.00078 -0.00117
F12 0.00019 0.00148 -0.00233
F13 0.00112 0.00008 -0.00487
F14 -0.00006 0.00088 0.00422
F15 0.00509 -0.00644 -0.00773
F16 0.01194 0.00221 -0.00632
F17 -0.00025 -0.00054 -0.00169
F18 -0.00320 0.01551 -0.00526
F19 0.00911 -0.00031 -0.01471
F20 0.00004 -0.00352 -0.00883
F21 -0.00038 0.00734 0.03061
F22 -0.00047 -0.00646 -0.00179
F23 0.00291 -0.00138 -0.00564
F24 0.00026 0.01026 -0.00051
F25 0.00045 -0.00047 -0.00229
F26 -0.01021 0.00139 -0.00422
F27 -0.00056 -0.00527 0.01302
F28 0.00061 -0.00224 0.00703
F29 0.01450 0.01246 0.01272
F30 0.00247 0.00323 -0.01299
F31 0.00072 -0.00006 -0.00087
F32 -0.00334 -0.01647 -0.00730
F33 0.00183 -0.00042 0.00460
F34 0.05355 -0.03489 0.05833
F35 0.00366 0.00046 -0.00173
F36 -0.00643 0.00122 -0.02531
F37 -0.00046 -0.00360 -0.00201
F38 0.00006 0.00034 0.00488
Ge1 0.00243 0.00092 0.00977
Ge2 0.01956 -0.00377 -0.01656
Ge3 0.02072 -0.00412 0.05867
Ge4 -0.00459 -0.00076 0.00844
Ge5 -0.00209 0.00085 0.01229
Ge6 0.00175 -0.00444 -0.01658
La1 -0.01005 0.01003 0.03163
La2 -0.01464 0.01709 0.00733
Yb1 -0.08340 0.01022 -0.24817
Yb2 0.00276 0.00108 0.01136
Yb3 -0.00232 0.00784 -0.02363
Yb4 0.00736 0.00098 0.07213

Yb1 moved by -0.00455 0.00043 -0.01429
F1 -0.00118 -0.00225 0.01297
F2 -0.00152 -0.00597 -0.01000
F3 0.00258 0.00442 0.00321
F4 -0.00047 0.00449 -0.00624
F5 -0.00155 0.00441 0.00423
F6 0.01810 -0.00402 -0.02971
F7 -0.00272 0.00162 0.00177
F8 0.00027 -0.00268 -0.00213
F9 -0.00276 -0.00804 -0.00022
F10 -0.00655 0.01418 -0.01378
F11 0.00561 -0.00059 0.00707
F12 -0.00076 0.00003 -0.00881
F13 -0.00080 -0.00745 0.00086
F14 -0.00276 -0.00018 -0.00381
F15 -0.00258 0.00374 0.01036
F16 -0.00875 -0.00369 0.00372
F17 0.00110 -0.00078 0.00103
F18 0.00222 -0.00349 0.00793
F19 0.00149 -0.00091 0.00717
F20 0.00234 -0.00536 0.01647
F21 -0.00217 -0.00611 -0.03575
F22 -0.00093 -0.00655 -0.00092
F23 0.00052 0.00400 0.00246
F24 0.00020 -0.00277 0.00766
F25 -0.00147 -0.00048 0.00164
F26 0.00548 -0.00160 0.00394
F27 -0.00552 0.00137 -0.01002
F28 -0.00039 0.00455 -0.00606
F29 -0.01067 -0.01042 -0.01122
F30 0.00039 0.00408 0.00463
F31 -0.00170 0.00357 -0.01153
F32 0.00559 0.00099 0.00723
F33 0.00141 0.00066 -0.00690
F34 -0.05513 0.03335 -0.06496
F35 0.00497 0.00034 0.00083
F36 0.00261 -0.00008 0.00935
F37 -0.00130 0.00688 0.00334
F38 -0.00012 -0.00160 -0.00079
Ge1 -0.00274 -0.00140 -0.01217
Ge2 -0.01925 0.00265 0.01397
Ge3 -0.02876 0.00516 -0.06093
Ge4 0.00378 0.00583 -0.01176
Ge5 0.00301 -0.00068 -0.00735
Ge6 -0.00169 0.00179 0.01292
La1 0.01335 -0.00704 -0.02765
La2 0.01339 -0.01583 -0.00837
Yb1 0.08177 -0.00355 0.25649
Yb2 -0.00529 0.00176 -0.00552
Yb3 0.00609 -0.00858 0.02219
Yb4 -0.00673 0.00222 -0.06682

Yb2 moved by 0.01500 -0.00001 -0.00002
F1 0.00670 -0.00602 -0.00547
F2 0.00083 -0.00159 0.00243
F3 -0.00063 -0.00333 -0.00082
F4 0.00167 0.00136 -0.00325
F5 -0.00059 0.00550 0.00217
F6 -0.00275 0.00076 0.00546
F7 -0.00039 -0.00013 -0.00106
F8 -0.00096 -0.00399 0.00722
F9 0.00105 -0.00498 0.00497
F10 0.00162 0.00088 -0.00143
F11 0.00901 -0.00145 0.00121
F12 -0.00099 0.00071 -0.00708
F13 -0.01195 0.00033 -0.00318
F14 0.01862 -0.00058 0.02111
F15 0.00164 -0.00259 -0.00078
F16 0.00201 -0.00041 -0.00217
F17 0.00722 0.00846 -0.00230
F18 0.00805 0.00741 0.00282
F19 -0.00216 -0.00164 -0.00328
F20 -0.00177 -0.00331 0.00036
F21 -0.00139 0.00140 -0.00193
F22 -0.00095 -0.00695 -0.00138
F23 0.02937 -0.01772 0.02821
F24 0.00187 0.00276 0.00380
F25 0.01162 -0.00759 -0.01101
F26 -0.00357 0.00016 0.00037
F27 -0.00407 -0.00432 -0.00080
F28 0.01132 -0.00472 0.01001
F29 0.00052 0.00345 -0.00042
F30 -0.01227 0.00348 -0.00508
F31 -0.00021 0.00163 -0.00529
F32 0.02105 -0.00834 -0.00127
F33 -0.00530 -0.00080 0.00003
F34 0.00061 -0.00186 -0.00097
F35 0.00438 0.00057 0.00111
F36 0.00209 -0.00251 -0.00202
F37 -0.01799 -0.00078 0.00024
F38 -0.01502 0.00082 0.00162
Ge1 -0.00685 0.00108 -0.00426
Ge2 -0.00208 0.00462 -0.00507
Ge3 -0.01284 0.02923 -0.00148
Ge4 0.00205 0.00056 -0.00018
Ge5 0.11934 -0.00377 0.00977
Ge6 0.00063 -0.00011 -0.02255
La1 0.02858 -0.02762 -0.00350
La2 0.00143 0.00051 0.00157
Yb1 0.00186 0.00335 0.00530
Yb2 -0.20694 0.03683 -0.03301
Yb3 0.01919 -0.00078 0.01826
Yb4 -0.00275 0.00205 0.00302

Yb2 moved by -0.01500 0.00001 0.00002
F1 -0.00868 0.00134 0.01041
F2 -0.00024 -0.00095 -0.00149
F3 -0.00193 -0.00419 -0.00141
F4 -0.00368 -0.00007 0.00518
F5 0.00048 0.00315 0.00141
F6 0.00581 -0.00373 -0.00271
F7 -0.00495 0.00179 0.00108
F8 0.00035 0.00475 -0.00655
F9 0.00514 0.00193 0.01470
F10 -0.00571 0.00173 0.00021
F11 -0.01440 0.00167 0.00467
F12 0.00045 0.00080 -0.00392
F13 0.01226 -0.00783 -0.00086
F14 -0.02208 0.00150 -0.02236
F15 0.00098 -0.00021 0.00337
F16 0.00134 -0.00105 -0.00046
F17 -0.00261 -0.00860 0.00158
F18 -0.00893 0.00466 -0.00001
F19 0.01253 0.00046 -0.00415
F20 0.00416 -0.00555 0.00723
F21 -0.00202 0.00130 0.00000
F22 -0.00045 -0.00603 -0.00132
F23 -0.02482 0.01866 -0.02995
F24 -0.00142 0.00476 0.00339
F25 -0.01734 0.00792 0.01141
F26 -0.00128 -0.00034 -0.00063
F27 -0.00152 0.00118 0.00361
F28 -0.01061 0.00648 -0.00977
F29 0.00295 -0.00177 0.00169
F30 0.01511 0.00380 -0.00345
F31 -0.00078 0.00185 -0.00700
F32 -0.01946 -0.00871 0.00128
F33 0.00869 0.00103 -0.00227
F34 0.00254 -0.00288 -0.00042
F35 0.00409 0.00024 -0.00197
F36 -0.00588 0.00369 -0.01391
F37 0.01625 0.00425 0.00108
F38 0.01497 -0.00210 0.00250
Ge1 0.00659 -0.00144 0.00131
Ge2 0.00255 -0.00575 0.00241
Ge3 0.00442 -0.02853 -0.00135
Ge4 -0.00288 0.00450 -0.00321
Ge5 -0.11840 0.00418 -0.00461
Ge6 -0.00077 -0.00262 0.01880
La1 -0.02533 0.03045 0.00769
La2 -0.00279 0.00087 -0.00259
Yb1 -0.00596 0.00505 -0.00060
Yb2 0.20507 -0.03276 0.03872
Yb3 -0.01525 -0.00002 -0.01980
Yb4 0.00346 0.00111 0.00306

Yb2 moved by 0.00270 0.01475 0.00000
F1 -0.00180 0.01077 0.00880
F2 0.00027 -0.00076 0.00087
F3 -0.00172 -0.00539 -0.00322
F4 -0.00110 0.00159 0.00016
F5 -0.00018 0.00219 0.00153
F6 0.00393 -0.00383 -0.00252
F7 -0.00493 0.00280 -0.00145
F8 -0.00213 0.00681 0.00738
F9 0.00110 -0.01450 0.00801
F10 -0.00214 -0.00031 0.00071
F11 -0.00814 -0.01628 0.00204
F12 -0.00021 0.00171 -0.00632
F13 -0.00191 -0.01302 -0.00236
F14 0.00237 0.01313 0.00801
F15 0.00081 -0.00373 -0.00097
F16 0.00154 -0.00151 -0.00055
F17 0.00264 0.01429 -0.00179
F18 -0.00078 0.01884 -0.00309
F19 0.00849 -0.01378 -0.00445
F20 0.00344 -0.00595 0.00803
F21 -0.00148 0.00048 -0.00156
F22 -0.00073 -0.00543 -0.00118
F23 -0.01208 0.04144 -0.03228
F24 0.00033 0.00819 0.00554
F25 0.00163 0.00841 0.00078
F26 -0.00184 -0.00108 0.00031
F27 -0.00332 -0.00173 0.00069
F28 0.00054 0.01519 -0.00943
F29 0.00159 0.00050 0.00110
F30 0.00024 0.00618 -0.00950
F31 -0.00043 0.00092 -0.00572
F32 0.01472 -0.00120 -0.00276
F33 0.00488 0.00177 -0.00158
F34 0.00179 -0.00308 -0.00122
F35 0.00650 0.00156 -0.00225
F36 -0.00383 -0.01282 -0.00747
F37 -0.00182 0.01377 0.00208
F38 -0.00303 0.00093 0.00662
Ge1 -0.00088 -0.01190 0.01134
Ge2 0.00275 0.00289 -0.00498
Ge3 0.00946 0.11914 0.00469
Ge4 -0.00135 0.00594 -0.00518
Ge5 0.02073 -0.01197 0.00415
Ge6 -0.00473 -0.01469 0.01117
La1 -0.02406 0.03093 0.00778
La2 -0.00011 -0.00084 0.00298
Yb1 -0.00382 0.00922 0.00337
Yb2 -0.00494 -0.19808 0.00140
Yb3 0.00295 -0.00622 -0.00042
Yb4 0.00075 0.00854 0.00273

Yb2 moved by -0.00270 -0.01475 0.00000
F1 -0.00020 -0.01557 -0.00380
F2 0.00033 -0.00175 0.00010
F3 -0.00083 -0.00210 0.00096
F4 -0.00088 -0.00029 0.00174
F5 0.00008 0.00649 0.00206
F6 -0.00083 0.00085 0.00525
F7 -0.00047 -0.00114 0.00147
F8 0.00148 -0.00595 -0.00678
F9 0.00523 0.01141 0.01186
F10 -0.00200 0.00293 -0.00188
F11 0.00248 0.01649 0.00388
F12 -0.00034 -0.00019 -0.00473
F13 0.00219 0.00583 -0.00166
F14 -0.00522 -0.01231 -0.00763
F15 0.00172 0.00102 0.00356
F16 0.00178 0.00006 -0.00209
F17 -0.00070 -0.01539 0.00110
F18 -0.00022 -0.00209 0.00546
F19 0.00216 0.01249 -0.00302
F20 -0.00104 -0.00294 -0.00043
F21 -0.00193 0.00225 -0.00036
F22 -0.00067 -0.00759 -0.00151
F23 0.01767 -0.04093 0.03084
F24 0.00012 -0.00071 0.00159
F25 -0.00275 -0.00942 -0.00151
F26 -0.00295 0.00089 -0.00059
F27 -0.00227 -0.00150 0.00213
F28 0.00010 -0.01322 0.00997
F29 0.00189 0.00125 0.00014
F30 0.00258 0.00112 0.00120
F31 -0.00056 0.00255 -0.00657
F32 -0.01494 -0.01812 0.00304
F33 -0.00154 -0.00157 -0.00071
F34 0.00137 -0.00167 -0.00018
F35 0.00206 -0.00076 0.00141
F36 -0.00001 0.01396 -0.00870
F37 0.00003 -0.01059 -0.00078
F38 0.00295 -0.00216 -0.00271
Ge1 0.00059 0.01152 -0.01410
Ge2 -0.00220 -0.00412 0.00227
Ge3 -0.01816 -0.11787 -0.00746
Ge4 0.00049 -0.00086 0.00177
Ge5 -0.01946 0.01210 0.00093
Ge6 0.00464 0.01204 -0.01476
La1 0.02759 -0.02785 -0.00357
La2 -0.00122 0.00214 -0.00415
Yb1 -0.00040 -0.00082 0.00121
Yb2 0.00123 0.20204 0.00301
Yb3 0.00102 0.00548 -0.00076
Yb4 0.00004 -0.00543 0.00346

Yb2 moved by 0.00455 -0.00043 0.01429
F1 -0.00172 0.01656 0.04826
F2 -0.00125 -0.00259 -0.00758
F3 -0.00252 -0.01102 -0.00992
F4 0.00265 0.00397 -0.01348
F5 0.00000 0.00367 -0.00024
F6 -0.00021 -0.00148 0.00880
F7 -0.01215 0.00058 -0.01014
F8 0.00622 0.00610 -0.00675
F9 0.00336 -0.00230 0.01377
F10 -0.00104 0.00391 -0.00323
F11 0.00212 0.00080 0.00733
F12 -0.00277 0.00201 -0.02078
F13 -0.00269 -0.00237 0.00029
F14 0.01892 -0.00022 0.05641
F15 -0.00121 -0.00345 -0.00218
F16 -0.00073 -0.00002 -0.00428
F17 0.00034 0.00060 0.00878
F18 0.00335 0.00961 0.01266
F19 0.00064 0.00004 -0.00050
F20 -0.00078 -0.00289 0.00191
F21 -0.00244 0.00078 -0.00779
F22 -0.00114 -0.00608 -0.00471
F23 0.02318 -0.02273 0.05198
F24 0.00159 0.01268 -0.00457
F25 -0.00264 -0.00056 0.01040
F26 -0.00048 -0.00033 -0.00204
F27 -0.00534 -0.00812 -0.00342
F28 0.00590 -0.00060 0.01113
F29 0.00013 0.00604 -0.00232
F30 -0.00307 0.00252 -0.00136
F31 -0.00111 0.00319 -0.01311
F32 0.00624 -0.00994 0.01030
F33 0.00525 -0.00075 -0.00100
F34 0.00130 -0.00289 -0.00852
F35 0.01485 -0.00019 -0.00876
F36 0.00134 0.00060 0.00023
F37 -0.00621 0.00113 0.00571
F38 -0.00865 0.00090 0.01314
Ge1 -0.00590 -0.00685 0.06959
Ge2 -0.00324 -0.00747 0.00846
Ge3 -0.00864 0.00064 -0.02254
Ge4 0.00113 0.00156 0.01082
Ge5 0.03234 -0.00009 -0.01922
Ge6 -0.01433 0.00420 0.01818
La1 0.01915 -0.01610 -0.02871
La2 0.00258 0.00191 0.01953
Yb1 0.00289 0.00388 0.01062
Yb2 -0.09826 0.02415 -0.24411
Yb3 0.03195 -0.00444 0.03773
Yb4 0.00116 0.00137 0.01519

Yb2 moved by -0.00455 0.00043 -0.01429
F1 -0.00084 -0.01959 -0.03732
F2 0.00183 0.00001 0.00848
F3 -0.00005 0.00344 0.00764
F4 -0.00468 -0.00270 0.01551
F5 -0.00012 0.00497 0.00386
F6 0.00333 -0.00151 -0.00619
F7 0.00667 0.00106 0.01006
F8 -0.00699 -0.00536 0.00738
F9 0.00281 -0.00076 0.00579
F10 -0.00310 -0.00134 0.00202
F11 -0.00755 -0.00059 -0.00147
F12 0.00225 -0.00050 0.00976
F13 0.00300 -0.00492 -0.00431
F14 -0.02558 0.00091 -0.06335
F15 0.00374 0.00066 0.00484
F16 0.00403 -0.00142 0.00167
F17 0.00093 -0.00184 -0.00948
F18 -0.00432 0.00247 -0.00996
F19 0.00982 -0.00124 -0.00693
F20 0.00316 -0.00598 0.00582
F21 -0.00097 0.00191 0.00587
F22 -0.00026 -0.00689 0.00205
F23 -0.01762 0.02216 -0.05371
F24 -0.00110 -0.00501 0.01166
F25 0.00155 -0.00041 -0.01116
F26 -0.00432 0.00014 0.00179
F27 -0.00020 0.00506 0.00625
F28 -0.00527 0.00262 -0.01083
F29 0.00337 -0.00442 0.00355
F30 0.00586 0.00476 -0.00680
F31 0.00011 0.00030 0.00084
F32 -0.00388 -0.00533 -0.01036
F33 -0.00191 0.00097 -0.00133
F34 0.00184 -0.00184 0.00713
F35 -0.00620 0.00098 0.00785
F36 -0.00511 0.00054 -0.01604
F37 0.00443 0.00212 -0.00443
F38 0.00874 -0.00217 -0.00941
Ge1 0.00545 0.00644 -0.07148
Ge2 0.00382 0.00639 -0.01108
Ge3 0.00022 0.00034 0.01970
Ge4 -0.00194 0.00348 -0.01438
Ge5 -0.03138 0.00028 0.02435
Ge6 0.01452 -0.00702 -0.02178
La1 -0.01581 0.01908 0.03281
La2 -0.00382 -0.00048 -0.02078
Yb1 -0.00705 0.00454 -0.00570
Yb2 0.09757 -0.01973 0.25039
Yb3 -0.02860 0.00369 -0.03939
Yb4 -0.00038 0.00172 -0.00939

Yb3 moved by 0.01500 -0.00001 -0.00002
F1 -0.00004 -0.00264 -0.00146
F2 -0.00615 -0.00127 -0.00176
F3 0.00050 0.00087 -0.00409
F4 0.06827 0.01243 -0.04096
F5 -0.00142 0.00234 0.00239
F6 0.00247 -0.00397 0.00327
F7 0.00760 0.00170 -0.00006
F8 -0.00837 0.00608 0.00137
F9 0.00430 -0.00121 0.00906
F10 -0.01149 -0.00333 -0.00080
F11 -0.00543 0.00031 0.00332
F12 0.01174 0.00325 -0.01425
F13 -0.00002 -0.00059 0.00167
F14 0.04692 -0.00066 0.03400
F15 0.00357 -0.00352 0.00272
F16 0.00291 -0.00041 -0.00038
F17 -0.00648 -0.00128 0.00190
F18 -0.00149 0.00273 -0.00044
F19 0.00755 -0.00090 -0.00408
F20 0.00153 -0.00435 0.00607
F21 0.00212 -0.00376 -0.00069
F22 -0.00244 -0.00210 0.00129
F23 -0.00147 0.00441 -0.00180
F24 0.00043 0.00028 -0.00027
F25 0.00856 -0.00234 -0.00025
F26 -0.00437 0.00048 -0.00011
F27 0.01439 -0.01725 -0.00404
F28 -0.00722 0.00216 0.00565
F29 0.01651 -0.01036 0.00313
F30 0.00138 0.00417 -0.00011
F31 -0.00185 0.00318 -0.00722
F32 0.00192 -0.00420 -0.00219
F33 0.01422 0.01839 -0.01568
F34 0.00385 -0.00592 -0.00305
F35 -0.00247 0.00203 -0.00312
F36 -0.00222 0.00054 -0.00925
F37 -0.00126 -0.00144 0.00510
F38 0.00724 -0.00321 0.01080
Ge1 -0.00545 -0.00529 0.02856
Ge2 0.01699 -0.00618 0.00168
Ge3 -0.00373 0.00002 0.00118
Ge4 0.00169 -0.00119 -0.00496
Ge5 -0.00047 0.00220 -0.02392
Ge6 0.06262 -0.00272 0.00140
La1 0.00495 0.00162 -0.00424
La2 0.01371 0.01143 -0.02901
Yb1 -0.02376 0.00796 0.00498
Yb2 0.01594 -0.00071 0.02925
Yb3 -0.24179 -0.00241 0.01420
Yb4 -0.00449 0.00464 0.00523

Yb3 moved by -0.01500 0.00001 0.00002
F1 -0.00192 -0.00196 0.00645
F2 0.00676 -0.00132 0.00273
F3 -0.00308 -0.00843 0.00179
F4 -0.06554 -0.00980 0.03822
F5 0.00132 0.00632 0.00122
F6 0.00055 0.00109 -0.00051
F7 -0.01301 -0.00003 0.00006
F8 0.00776 -0.00543 -0.00079
F9 0.00199 -0.00191 0.01076
F10 0.00743 0.00581 -0.00040
F11 -0.00009 -0.00011 0.00256
F12 -0.01276 -0.00173 0.00241
F13 0.00032 -0.00675 -0.00568
F14 -0.04672 0.00119 -0.02996
F15 -0.00101 0.00076 -0.00008
F16 0.00045 -0.00105 -0.00225
F17 0.00727 -0.00006 -0.00260
F18 0.00056 0.00918 0.00314
F19 0.00300 -0.00031 -0.00337
F20 0.00085 -0.00452 0.00156
F21 -0.00549 0.00644 -0.00128
F22 0.00104 -0.01087 -0.00394
F23 0.00492 -0.00178 -0.00142
F24 0.00003 0.00728 0.00740
F25 -0.00957 0.00136 -0.00042
F26 -0.00046 -0.00065 -0.00015
F27 -0.02043 0.01446 0.00697
F28 0.00748 0.00017 -0.00489
F29 -0.01277 0.01161 -0.00176
F30 0.00148 0.00313 -0.00827
F31 0.00088 0.00030 -0.00503
F32 0.00040 -0.01122 0.00214
F33 -0.01507 -0.02064 0.01428
F34 -0.00076 0.00124 0.00165
F35 0.01103 -0.00121 0.00223
F36 -0.00160 0.00061 -0.00677
F37 -0.00055 0.00472 -0.00380
F38 -0.00762 0.00213 -0.00625
Ge1 0.00517 0.00484 -0.03103
Ge2 -0.01645 0.00523 -0.00436
Ge3 -0.00474 0.00105 -0.00400
Ge4 -0.00257 0.00622 0.00146
Ge5 0.00149 -0.00198 0.02889
Ge6 -0.06308 -0.00011 -0.00499
La1 -0.00152 0.00129 0.00843
La2 -0.01506 -0.00998 0.02767
Yb1 0.01957 0.00034 -0.00027
Yb2 -0.01851 0.00360 -0.02312
Yb3 0.24332 0.00300 -0.01545
Yb4 0.00529 -0.00153 0.00080

Yb3 moved by 0.00270 0.01475 0.00000
F1 -0.00095 -0.00171 0.00274
F2 -0.00036 -0.00032 0.00063
F3 -0.00040 -0.00177 0.00058
F4 0.02465 0.01794 -0.01643
F5 -0.00058 0.00173 0.00149
F6 0.00029 -0.01103 0.00037
F7 -0.00002 0.00262 0.00058
F8 -0.00142 0.01156 0.00224
F9 0.00402 -0.00760 0.01469
F10 -0.00455 -0.00433 0.00009
F11 -0.00164 -0.00111 0.00291
F12 0.00253 0.01033 -0.00759
F13 0.00055 -0.00627 -0.00359
F14 0.00423 0.01429 0.00462
F15 0.00219 -0.00313 0.00219
F16 0.00242 -0.00261 -0.00344
F17 0.00318 0.00064 -0.00100
F18 -0.00091 0.00366 0.00095
F19 0.00447 -0.00156 -0.00294
F20 0.00142 -0.00455 0.00354
F21 -0.00365 -0.00646 0.00255
F22 -0.00076 -0.00371 -0.00163
F23 0.00170 0.00189 -0.00110
F24 0.00010 0.00448 0.00268
F25 -0.00231 0.00110 -0.00205
F26 -0.00230 -0.00054 -0.00063
F27 -0.03211 0.06217 0.01724
F28 -0.00224 0.00122 0.00551
F29 -0.02507 0.09425 -0.01307
F30 0.00149 0.00455 -0.00311
F31 0.00118 -0.00096 -0.00700
F32 0.00191 -0.00731 0.00118
F33 0.01334 0.02463 -0.01046
F34 -0.00135 -0.01193 -0.00358
F35 0.00249 0.00155 -0.00089
F36 -0.00181 -0.00004 -0.00778
F37 -0.00137 0.00721 0.00322
F38 0.00061 0.01304 0.00056
Ge1 -0.00217 -0.00816 0.00242
Ge2 -0.00549 -0.00072 -0.00163
Ge3 -0.00584 0.00673 -0.00638
Ge4 -0.00342 0.00463 0.00259
Ge5 -0.00287 -0.00973 0.01209
Ge6 0.02759 -0.01061 -0.00343
La1 0.00218 0.00765 0.00028
La2 0.00638 0.00125 -0.01370
Yb1 0.03666 0.10865 0.00087
Yb2 0.00137 -0.00472 0.00332
Yb3 -0.04360 -0.30735 0.01508
Yb4 0.00025 0.01040 0.00420

Yb3 moved by -0.00270 -0.01475 0.00000
F1 -0.00100 -0.00288 0.00231
F2 0.00097 -0.00215 0.00037
F3 -0.00215 -0.00571 -0.00284
F4 -0.02606 -0.01697 0.01769
F5 0.00048 0.00698 0.00212
F6 0.00290 0.00801 0.00219
F7 -0.00542 -0.00095 -0.00063
F8 0.00079 -0.01073 -0.00169
F9 0.00215 0.00456 0.00490
F10 0.00023 0.00695 -0.00128
F11 -0.00391 0.00130 0.00296
F12 -0.00294 -0.00876 -0.00326
F13 -0.00025 -0.00100 -0.00040
F14 -0.00728 -0.01363 -0.00436
F15 0.00034 0.00042 0.00048
F16 0.00087 0.00115 0.00086
F17 -0.00234 -0.00197 0.00034
F18 -0.00003 0.00837 0.00175
F19 0.00610 0.00035 -0.00456
F20 0.00095 -0.00433 0.00409
F21 0.00016 0.00921 -0.00432
F22 -0.00064 -0.00935 -0.00106
F23 0.00179 0.00066 -0.00210
F24 0.00036 0.00302 0.00445
F25 0.00127 -0.00206 0.00143
F26 -0.00250 0.00034 0.00038
F27 0.02861 -0.07354 -0.01609
F28 0.00253 0.00104 -0.00461
F29 0.02655 -0.08273 0.01317
F30 0.00136 0.00276 -0.00525
F31 -0.00219 0.00444 -0.00523
F32 0.00036 -0.00823 -0.00124
F33 -0.01201 -0.02521 0.00858
F34 0.00457 0.00721 0.00234
F35 0.00610 -0.00074 -0.00001
F36 -0.00202 0.00118 -0.00822
F37 -0.00043 -0.00399 -0.00192
F38 -0.00088 -0.01425 0.00385
Ge1 0.00190 0.00764 -0.00477
Ge2 0.00607 -0.00061 -0.00105
Ge3 -0.00251 -0.00569 0.00376
Ge4 0.00262 0.00049 -0.00613
Ge5 0.00390 0.00995 -0.00728
Ge6 -0.02787 0.00803 -0.00024
La1 0.00113 -0.00461 0.00402
La2 -0.00776 -0.00009 0.01263
Yb1 -0.04079 -0.10030 0.00383
Yb2 -0.00408 0.00761 0.00236
Yb3 0.04943 0.30611 -0.01383
Yb4 0.00051 -0.00729 0.00156

Yb3 moved by 0.00455 -0.00043 0.01429
F1 -0.00088 -0.00230 -0.01446
F2 0.00024 0.00363 0.00740
F3 -0.00048 0.00511 -0.00768
F4 -0.02774 -0.00616 0.03711
F5 0.00071 0.00611 -0.00010
F6 0.00014 -0.00072 0.00792
F7 0.00340 0.00209 -0.00901
F8 -0.00346 -0.00180 0.00609
F9 0.00451 -0.00018 0.01397
F10 -0.00382 0.00041 0.00346
F11 -0.00399 0.00047 0.00324
F12 0.00934 0.00348 -0.00212
F13 0.00144 -0.00951 -0.00733
F14 0.04761 -0.00224 0.05511
F15 0.00177 -0.00009 -0.00327
F16 0.00465 -0.00211 -0.00333
F17 0.00346 -0.00067 -0.00377
F18 -0.00214 -0.00017 -0.00161
F19 0.00576 -0.00061 -0.00560
F20 0.00027 -0.00390 -0.00422
F21 -0.00069 0.00490 0.00019
F22 0.00021 -0.00995 -0.00312
F23 -0.00061 0.00499 -0.00599
F24 -0.00103 -0.00324 -0.00457
F25 0.00007 -0.00096 -0.00919
F26 -0.00406 0.00007 -0.00161
F27 -0.00314 0.01151 0.01534
F28 -0.00558 0.00353 0.00919
F29 0.01006 -0.02346 0.01496
F30 0.00319 0.00352 -0.01602
F31 0.00017 0.00064 -0.00369
F32 0.00116 -0.00029 -0.00395
F33 0.00865 0.00409 0.00639
F34 0.00139 -0.00512 0.00213
F35 -0.00267 0.00226 -0.00704
F36 -0.00397 0.00102 -0.01682
F37 0.00392 0.00763 -0.00474
F38 0.00159 0.00385 0.00799
Ge1 0.00786 -0.00947 0.06282
Ge2 0.00415 -0.00141 -0.01490
Ge3 -0.00140 -0.00207 0.00664
Ge4 -0.00244 0.00513 0.00565
Ge5 -0.01443 0.00041 0.04343
Ge6 0.01416 -0.00242 -0.02043
La1 -0.00050 -0.00012 0.00721
La2 -0.01152 -0.00723 0.01732
Yb1 -0.00760 0.00274 -0.02034
Yb2 0.02231 -0.00222 0.04383
Yb3 -0.05994 0.01864 -0.19602
Yb4 -0.00009 0.00216 0.01352

Yb3 moved by -0.00455 0.00043 -0.01429
F1 -0.00107 -0.00230 0.01947
F2 0.00038 -0.00621 -0.00653
F3 -0.00210 -0.01279 0.00543
F4 0.02682 0.00768 -0.03527
F5 -0.00082 0.00254 0.00367
F6 0.00289 -0.00225 -0.00507
F7 -0.00895 -0.00045 0.00907
F8 0.00275 0.00261 -0.00547
F9 0.00179 -0.00291 0.00592
F10 -0.00025 0.00218 -0.00465
F11 -0.00157 -0.00027 0.00268
F12 -0.01195 -0.00195 -0.01222
F13 -0.00111 0.00212 0.00332
F14 -0.04479 0.00268 -0.04978
F15 0.00076 -0.00267 0.00588
F16 -0.00136 0.00068 0.00069
F17 -0.00261 -0.00066 0.00311
F18 0.00118 0.01204 0.00431
F19 0.00481 -0.00060 -0.00185
F20 0.00211 -0.00497 0.01184
F21 -0.00273 -0.00221 -0.00222
F22 -0.00161 -0.00305 0.00040
F23 0.00402 -0.00233 0.00280
F24 0.00151 0.01087 0.01175
F25 -0.00106 -0.00002 0.00846
F26 -0.00074 -0.00026 0.00132
F27 -0.00255 -0.01406 -0.01209
F28 0.00575 -0.00121 -0.00816
F29 -0.00629 0.02471 -0.01319
F30 -0.00032 0.00378 0.00763
F31 -0.00116 0.00284 -0.00866
F32 0.00112 -0.01505 0.00388
F33 -0.00544 -0.00387 -0.00852
F34 0.00173 0.00040 -0.00365
F35 0.01133 -0.00147 0.00615
F36 0.00015 0.00013 0.00080
F37 -0.00562 -0.00428 0.00603
F38 -0.00227 -0.00460 -0.00282
Ge1 -0.00836 0.00912 -0.06597
Ge2 -0.00361 0.00027 0.01231
Ge3 -0.00702 0.00309 -0.00955
Ge4 0.00160 -0.00007 -0.00898
Ge5 0.01511 -0.00014 -0.03825
Ge6 -0.01383 -0.00029 0.01670
La1 0.00388 0.00306 -0.00319
La2 0.01022 0.00863 -0.01824
Yb1 0.00348 0.00573 0.02512
Yb2 -0.02453 0.00503 -0.03766
Yb3 0.05938 -0.02021 0.19071
Yb4 0.00090 0.00095 -0.00743

Yb4 moved by 0.01500 -0.00001 -0.00002
F1 0.00090 -0.00422 -0.00294
F2 -0.00335 -0.00169 -0.00084
F3 0.01330 -0.00926 -0.00479
F4 0.00060 0.00329 -0.00278
F5 -0.01791 0.00042 0.00253
F6 0.00260 -0.00167 0.00174
F7 0.00912 -0.00066 -0.00068
F8 -0.00035 0.00121 0.00072
F9 0.00284 -0.00141 0.00805
F10 -0.00542 0.00132 -0.00328
F11 -0.00033 0.00000 0.00159
F12 0.00214 -0.00234 -0.00079
F13 -0.00130 -0.00314 -0.00010
F14 -0.00189 0.00041 -0.00062
F15 0.03865 -0.03047 -0.02902
F16 0.00885 0.01030 0.00118
F17 0.00146 -0.00016 0.00070
F18 -0.00023 0.00448 0.00001
F19 0.00325 -0.00012 -0.00611
F20 -0.01217 -0.00445 0.00519
F21 0.02379 -0.01091 0.00728
F22 -0.01249 -0.00046 0.00003
F23 0.00322 -0.00050 0.00047
F24 0.00873 0.00713 0.00345
F25 -0.00265 -0.00012 -0.00051
F26 0.01702 -0.00464 0.00695
F27 -0.00110 -0.00286 -0.00093
F28 0.00044 0.00090 0.00180
F29 0.00466 0.00093 0.00029
F30 -0.00060 0.00552 -0.00087
F31 -0.01455 0.00242 -0.00551
F32 0.00180 -0.00629 -0.00142
F33 0.00206 0.00067 -0.00046
F34 0.02437 -0.01363 -0.00857
F35 -0.00351 0.00010 -0.00037
F36 0.00639 -0.00088 -0.00426
F37 -0.00148 0.00223 0.00115
F38 -0.00026 -0.00035 0.00237
Ge1 -0.00970 0.02117 0.00254
Ge2 0.00515 -0.00008 -0.00180
Ge3 -0.00521 0.00062 0.01113
Ge4 0.11836 -0.00417 -0.00945
Ge5 0.00413 -0.00271 -0.00183
Ge6 0.00126 -0.00310 -0.00418
La1 0.00612 0.00272 -0.00439
La2 0.02576 -0.03181 0.00727
Yb1 -0.01937 0.01217 0.01522
Yb2 -0.00447 0.00235 0.00475
Yb3 -0.00303 0.00042 0.00037
Yb4 -0.21558 0.06129 0.00970

Yb4 moved by -0.01500 0.00001 0.00002
F1 -0.00280 -0.00035 0.00789
F2 0.00394 -0.00085 0.00172
F3 -0.01634 0.00077 0.00261
F4 -0.00254 -0.00207 0.00465
F5 0.01786 0.00837 0.00105
F6 0.00048 -0.00130 0.00106
F7 -0.01441 0.00232 0.00067
F8 -0.00030 -0.00044 -0.00014
F9 0.00342 -0.00171 0.01172
F10 0.00142 0.00125 0.00205
F11 -0.00514 0.00020 0.00425
F12 -0.00265 0.00388 -0.01014
F13 0.00162 -0.00422 -0.00391
F14 -0.00095 0.00022 0.00099
F15 -0.03481 0.02550 0.03029
F16 -0.00180 -0.01018 -0.00339
F17 -0.00052 -0.00113 -0.00138
F18 -0.00074 0.00742 0.00266
F19 0.00720 -0.00108 -0.00132
F20 0.01456 -0.00447 0.00256
F21 -0.02614 0.01261 -0.00791
F22 0.01115 -0.01263 -0.00272
F23 0.00029 0.00305 -0.00374
F24 -0.00827 0.00055 0.00372
F25 0.00156 -0.00081 -0.00013
F26 -0.02733 0.00582 -0.00764
F27 -0.00439 -0.00025 0.00372
F28 -0.00017 0.00142 -0.00090
F29 -0.00122 0.00072 0.00099
F30 0.00346 0.00177 -0.00748
F31 0.01358 0.00108 -0.00692
F32 0.00047 -0.00906 0.00134
F33 0.00123 -0.00045 -0.00185
F34 -0.02108 0.00886 0.00755
F35 0.01193 0.00076 -0.00052
F36 -0.01017 0.00200 -0.01185
F37 -0.00030 0.00108 0.00017
F38 0.00022 -0.00092 0.00158
Ge1 0.00938 -0.02189 -0.00507
Ge2 -0.00465 -0.00112 -0.00076
Ge3 -0.00300 0.00040 -0.01372
Ge4 -0.11949 0.00959 0.00612
Ge5 -0.00321 0.00286 0.00686
Ge6 -0.00121 0.00042 0.00052
La1 -0.00282 0.00027 0.00836
La2 -0.02721 0.03298 -0.00834
Yb1 0.01488 -0.00361 -0.01068
Yb2 0.00180 0.00052 0.00121
Yb3 0.00677 -0.00112 -0.00172
Yb4 0.21647 -0.05703 -0.00409

Yb4 moved by 0.00270 0.01475 0.00000
F1 -0.00323 -0.01470 -0.00064
F2 0.00108 -0.00067 0.00370
F3 0.00457 -0.00623 -0.00718
F4 -0.00232 -0.00321 0.00433
F5 0.00187 0.01674 0.00398
F6 0.00070 -0.00072 0.00167
F7 -0.00886 -0.01538 -0.00157
F8 -0.00047 -0.00169 -0.00004
F9 0.00298 -0.00093 0.00970
F10 -0.00154 0.00193 0.00125
F11 -0.00245 0.00100 0.00290
F12 -0.00215 -0.01250 -0.00679
F13 0.00114 -0.00282 -0.00373
F14 -0.00139 -0.00027 0.00010
F15 -0.01840 0.04091 0.03124
F16 0.00314 0.01825 0.00101
F17 0.00008 -0.00190 -0.00130
F18 -0.00066 0.00681 0.00078
F19 0.00448 0.00050 -0.00366
F20 -0.00095 -0.00407 0.00979
F21 -0.00889 0.02673 -0.00575
F22 -0.00279 -0.01413 -0.00214
F23 0.00052 -0.00081 0.00282
F24 -0.00186 0.01817 -0.00661
F25 0.00019 -0.00128 -0.00074
F26 0.00145 0.00754 0.00022
F27 -0.00323 -0.00217 -0.00171
F28 0.00017 0.00091 0.00002
F29 0.00183 0.00025 0.00378
F30 0.00279 0.00119 -0.00705
F31 -0.00317 0.00601 -0.01112
F32 0.00125 -0.00625 0.00083
F33 0.00176 -0.00092 -0.00179
F34 -0.00583 0.01636 0.00387
F35 0.00657 -0.01305 -0.00224
F36 -0.00255 0.00740 -0.00934
F37 -0.00105 -0.00005 0.00036
F38 0.00007 -0.00121 0.00161
Ge1 0.01643 0.11479 0.01115
Ge2 -0.00015 -0.00265 -0.00383
Ge3 -0.00370 -0.00515 -0.00073
Ge4 0.02254 -0.01055 -0.00300
Ge5 -0.00151 0.00389 0.00649
Ge6 -0.00108 0.00157 0.00042
La1 0.00308 -0.00387 -0.00224
La2 -0.02589 0.03000 -0.00998
Yb1 0.00438 -0.01380 0.00030
Yb2 -0.00136 0.00849 0.00309
Yb3 0.00408 0.00804 -0.00050
Yb4 0.01831 -0.19652 -0.01169

Yb4 moved by -0.00270 -0.01475 0.00000
F1 0.00129 0.01015 0.00577
F2 -0.00047 -0.00192 -0.00281
F3 -0.00896 -0.00477 0.00532
F4 0.00027 0.00449 -0.00240
F5 -0.00201 -0.00820 -0.00039
F6 0.00236 -0.00225 0.00107
F7 0.00326 0.01702 0.00155
F8 -0.00019 0.00245 0.00062
F9 0.00328 -0.00216 0.01008
F10 -0.00253 0.00065 -0.00245
F11 -0.00304 -0.00079 0.00295
F12 0.00160 0.01397 -0.00436
F13 -0.00083 -0.00459 -0.00031
F14 -0.00151 0.00098 0.00020
F15 0.02335 -0.04591 -0.03021
F16 0.00163 -0.01915 -0.00350
F17 0.00077 0.00056 0.00062
F18 -0.00029 0.00502 0.00192
F19 0.00602 -0.00171 -0.00383
F20 0.00327 -0.00477 -0.00227
F21 0.00587 -0.02415 0.00417
F22 0.00138 0.00133 -0.00051
F23 0.00288 0.00350 -0.00594
F24 0.00213 -0.00594 0.01295
F25 -0.00120 0.00031 0.00008
F26 -0.00636 -0.00768 -0.00041
F27 -0.00234 -0.00090 0.00451
F28 0.00007 0.00141 0.00090
F29 0.00162 0.00136 -0.00257
F30 0.00008 0.00609 -0.00132
F31 0.00215 -0.00256 -0.00108
F32 0.00106 -0.00908 -0.00088
F33 0.00159 0.00116 -0.00051
F34 0.00914 -0.02139 -0.00561
F35 0.00213 0.01380 0.00134
F36 -0.00128 -0.00628 -0.00676
F37 -0.00072 0.00338 0.00096
F38 -0.00011 -0.00005 0.00236
Ge1 -0.01696 -0.11503 -0.01367
Ge2 0.00065 0.00156 0.00122
Ge3 -0.00463 0.00615 -0.00182
Ge4 -0.02301 0.01555 -0.00047
Ge5 0.00243 -0.00370 -0.00144
Ge6 0.00106 -0.00426 -0.00410
La1 0.00034 0.00677 0.00640
La2 0.02475 -0.02848 0.00880
Yb1 -0.00861 0.02228 0.00417
Yb2 -0.00119 -0.00563 0.00267
Yb3 -0.00023 -0.00884 -0.00072
Yb4 -0.01996 0.20026 0.01973

Yb4 moved by 0.00455 -0.00043 0.01429
F1 -0.00138 -0.00363 0.00582
F2 -0.00010 -0.00028 0.00215
F3 0.00082 -0.00592 0.00957
F4 -0.00289 0.00303 0.00239
F5 -0.00500 0.00429 0.00700
F6 0.00773 -0.00328 -0.01388
F7 0.00156 0.00115 0.00423
F8 -0.00018 0.00076 -0.00242
F9 -0.00282 -0.00132 -0.00472
F10 -0.00960 0.00377 -0.00479
F11 0.00403 0.00031 -0.00822
F12 0.00131 -0.00110 0.00383
F13 0.00077 -0.00583 -0.00394
F14 -0.00476 0.00042 -0.00784
F15 0.00440 -0.00015 0.03281
F16 0.00494 0.00447 0.01089
F17 0.00258 -0.00138 -0.00230
F18 -0.00250 -0.00175 -0.00648
F19 -0.00599 0.00075 -0.01017
F20 -0.00255 -0.00450 0.01013
F21 0.00990 -0.00465 0.03758
F22 -0.00493 -0.00416 0.00199
F23 0.00495 0.00383 -0.00508
F24 0.00351 0.00207 0.01850
F25 -0.00278 -0.00032 -0.00189
F26 0.00509 -0.00172 0.01465
F27 -0.00702 -0.00896 -0.00438
F28 0.00135 0.00242 -0.00838
F29 0.00466 0.00945 -0.00488
F30 0.00164 0.00313 -0.00167
F31 -0.00527 0.00041 0.00017
F32 0.00112 0.00123 -0.00762
F33 0.00423 -0.00222 -0.00360
F34 -0.01377 0.01560 0.05741
F35 0.00065 0.00252 0.00269
F36 -0.00191 0.00001 0.00186
F37 -0.00089 0.00286 -0.00121
F38 0.00133 -0.00062 -0.00526
Ge1 -0.00365 -0.00618 -0.02440
Ge2 0.00310 -0.00319 0.00206
Ge3 0.01465 -0.00341 0.06393
Ge4 0.04174 0.00019 -0.02554
Ge5 -0.00006 0.00198 0.01087
Ge6 -0.00416 0.00133 0.00758
La1 -0.00511 -0.00090 0.01786
La2 0.00771 -0.01091 -0.03227
Yb1 0.01387 -0.00049 0.06895
Yb2 -0.00224 0.00113 0.01586
Yb3 0.00243 0.00056 0.00945
Yb4 -0.06054 0.00920 -0.22925

Yb4 moved by -0.00455 0.00043 -0.01429
F1 -0.00055 -0.00092 -0.00106
F2 0.00073 -0.00227 -0.00116
F3 -0.00359 -0.00187 -0.01153
F4 0.00087 -0.00189 -0.00035
F5 0.00503 0.00438 -0.00351
F6 -0.00470 0.00032 0.01679
F7 -0.00699 0.00047 -0.00431
F8 -0.00049 -0.00007 0.00304
F9 0.00912 -0.00176 0.02465
F10 0.00568 -0.00117 0.00378
F11 -0.00972 -0.00010 0.01428
F12 -0.00189 0.00248 -0.01481
F13 -0.00048 -0.00153 -0.00004
F14 0.00192 0.00027 0.00825
F15 -0.00436 0.00056 -0.02647
F16 -0.00107 -0.00559 -0.01314
F17 -0.00173 0.00008 0.00165
F18 0.00159 0.01386 0.00929
F19 0.01684 -0.00200 0.00281
F20 0.00493 -0.00435 -0.00269
F21 -0.00744 0.00191 -0.03505
F22 0.00368 -0.00891 -0.00467
F23 -0.00155 -0.00124 0.00188
F24 -0.00338 0.00565 -0.01200
F25 0.00174 -0.00064 0.00122
F26 -0.01037 0.00213 -0.01541
F27 0.00144 0.00583 0.00719
F28 -0.00113 -0.00012 0.00937
F29 -0.00123 -0.00780 0.00620
F30 0.00115 0.00427 -0.00675
F31 0.00443 0.00311 -0.01246
F32 0.00116 -0.01691 0.00770
F33 -0.00092 0.00246 0.00134
F34 0.01647 -0.02005 -0.04911
F35 0.00793 -0.00180 -0.00361
F36 -0.00087 0.00024 -0.01913
F37 -0.00088 0.00044 0.00254
F38 -0.00139 -0.00063 0.00932
Ge1 0.00356 0.00634 0.02208
Ge2 -0.00271 0.00205 -0.00485
Ge3 -0.02335 0.00445 -0.06797
Ge4 -0.04359 0.00488 0.02222
Ge5 0.00104 -0.00187 -0.00594
Ge6 0.00420 -0.00397 -0.01133
La1 0.00852 0.00396 -0.01378
La2 -0.00913 0.01245 0.03202
Yb1 -0.01787 0.00855 -0.06426
Yb2 -0.00028 0.00174 -0.00994
Yb3 0.00142 -0.00124 -0.01102
Yb4 0.05820 -0.00414 0.21881
```

### The modes' shifts

Each relaxed mode's eigenvector was applied to the two cells' dynamical matrices, which gives its frequency in each to first order and keeps the modes paired. The bulk modulus from the two cells is 1.1331/0.02400 = 47.2 GPa. For the highest mode the slope is (675.07 − 668.76)/1.1331 = 5.56 cm⁻¹ per GPa, and its Grüneisen parameter, the modulus times the slope over the frequency, is 47.2 × 5.56/672.4 = 0.39. An error bar is half the difference between the slopes from squeezing and from stretching, so it holds both the noise and the curvature.

| cm⁻¹ | Symmetry | Squeezed | Stretched | Slope (cm⁻¹ per GPa) | Grüneisen parameter | Kinetic energy and motion |
| --- | --- | --- | --- | --- | --- | --- |
| 36.67 | A | 37.04 | 36.73 | 0.27 ± 0.39 | 0.35 | F 36%, Yb 26%, Ge 23% |
| 42.80 | A | 43.69 | 42.29 | 1.23 ± 0.35 | 1.36 | Ge 41%, F 33%, Yb 16% |
| 44.68 | A | 45.20 | 44.56 | 0.56 ± 0.36 | 0.60 | F 44%, Ge 28%, Yb 22% |
| 52.01 | A | 52.20 | 51.95 | 0.22 ± 0.12 | 0.20 | Yb 46%, F 38% |
| 57.89 | A | 57.82 | 57.04 | 0.69 ± 0.81 | 0.56 | F 41%, Yb 24%, Ge 20% |
| 59.08 | A | 59.76 | 58.39 | 1.21 ± 0.01 | 0.97 | Yb 36%, F 36%, Ge 26% |
| 62.52 | A | 62.80 | 62.31 | 0.43 ± 0.09 | 0.33 | F 49%, Ge 26%, Yb 19% |
| 65.89 | A | 66.82 | 65.61 | 1.07 ± 0.58 | 0.76 | Yb 41%, F 29%, Ge 22% |
| 71.91 | A | 72.01 | 72.81 | -0.70 ± 0.89 | -0.46 | F 75% |
| 72.34 | A | 72.14 | 72.63 | -0.43 ± 0.07 | -0.28 | F 40%, Yb 32%, Ge 15% |
| 76.00 | A | 76.32 | 76.42 | -0.08 ± 0.66 | -0.05 | F 53%, Ge 25% |
| 77.85 | A | 78.80 | 77.39 | 1.24 ± 0.45 | 0.75 | F 60%, La 18% |
| 80.40 | A | 81.52 | 79.33 | 1.94 ± 0.07 | 1.14 | F 41%, Ge 22%, Yb 20% |
| 84.55 | A | 85.05 | 83.92 | 1.00 ± 0.11 | 0.56 | F 41%, Yb 22%, La 19% |
| 90.52 | A | 91.51 | 89.84 | 1.47 ± 0.30 | 0.77 | F 77% |
| 95.01 | A | 96.10 | 94.32 | 1.57 ± 0.37 | 0.78 | F 67%, Ge 21% |
| 97.81 | A | 98.53 | 96.07 | 2.18 ± 0.89 | 1.05 | F 50%, Yb 24%, Ge 21% |
| 100.62 | A | 101.77 | 99.59 | 1.93 ± 0.14 | 0.90 | F 44%, Ge 24%, Yb 19% |
| 102.72 | A | 102.94 | 102.60 | 0.31 ± 0.10 | 0.14 | F 75%; turns GeF₆ groups |
| 104.98 | A | 105.99 | 104.37 | 1.43 ± 0.38 | 0.64 | F 71%, Yb 18% |
| 107.92 | A | 108.91 | 107.12 | 1.59 ± 0.19 | 0.69 | F 62%, Yb 16% |
| 111.23 | A | 112.34 | 110.23 | 1.86 ± 0.12 | 0.79 | F 65%, Yb 21% |
| 113.22 | A | 114.07 | 112.12 | 1.72 ± 0.20 | 0.72 | F 66% |
| 117.08 | A | 119.37 | 114.71 | 4.11 ± 0.04 | 1.66 | F 59%, Ge 19%, Yb 19% |
| 117.87 | A | 119.17 | 116.63 | 2.24 ± 0.08 | 0.90 | F 56%, Yb 20% |
| 118.34 | A | 119.50 | 116.69 | 2.48 ± 0.42 | 0.99 | F 55%, Ge 22% |
| 122.06 | A | 123.47 | 120.58 | 2.56 ± 0.04 | 0.99 | F 50%, Yb 29% |
| 124.63 | A | 125.90 | 123.07 | 2.50 ± 0.24 | 0.95 | F 62%, Ge 20% |
| 129.94 | A | 131.60 | 128.33 | 2.88 ± 0.08 | 1.05 | F 67%, Yb 18% |
| 132.89 | A | 134.23 | 131.82 | 2.13 ± 0.27 | 0.76 | F 71% |
| 137.08 | A | 138.13 | 135.79 | 2.07 ± 0.19 | 0.71 | F 54%, Ge 22%, Yb 21% |
| 138.15 | A | 139.38 | 136.79 | 2.28 ± 0.10 | 0.78 | F 57%, Ge 16%, Yb 16% |
| 140.51 | A | 141.82 | 139.16 | 2.35 ± 0.01 | 0.79 | F 56%, Yb 21% |
| 143.39 | A | 145.19 | 141.76 | 3.03 ± 0.19 | 1.00 | F 64%, La 15% |
| 143.93 | A | 144.31 | 143.27 | 0.92 ± 0.24 | 0.30 | F 75% |
| 145.40 | A | 147.11 | 143.86 | 2.87 ± 0.18 | 0.93 | F 59%, Yb 22% |
| 145.81 | A | 147.01 | 144.41 | 2.29 ± 0.16 | 0.74 | F 67%, Ge 16% |
| 149.83 | A | 151.62 | 147.59 | 3.56 ± 0.36 | 1.12 | F 74% |
| 150.78 | A | 152.40 | 148.85 | 3.14 ± 0.25 | 0.98 | F 62%, Yb 25% |
| 154.52 | A | 155.38 | 153.03 | 2.07 ± 0.55 | 0.63 | F 64%, Yb 19% |
| 155.99 | A | 157.76 | 154.42 | 2.95 ± 0.21 | 0.89 | F 63%, Yb 23% |
| 158.91 | A | 160.80 | 157.17 | 3.20 ± 0.16 | 0.95 | F 67%, Yb 17% |
| 162.37 | A | 165.16 | 159.93 | 4.61 ± 0.36 | 1.34 | F 74% |
| 164.04 | A | 165.95 | 162.01 | 3.48 ± 0.08 | 1.00 | F 68% |
| 165.04 | A | 166.47 | 163.25 | 2.84 ± 0.30 | 0.81 | F 75% |
| 166.66 | A | 167.41 | 165.41 | 1.77 ± 0.42 | 0.50 | F 62%, Yb 20% |
| 169.53 | A | 171.26 | 167.47 | 3.35 ± 0.26 | 0.93 | F 65%, La 20% |
| 171.64 | A | 173.22 | 170.22 | 2.65 ± 0.17 | 0.73 | F 69% |
| 175.74 | A | 177.11 | 174.66 | 2.16 ± 0.27 | 0.58 | F 83% |
| 177.89 | A | 180.00 | 175.59 | 3.89 ± 0.14 | 1.03 | F 66%, Yb 16% |
| 184.19 | A | 185.84 | 182.50 | 2.95 ± 0.01 | 0.76 | F 86% |
| 186.06 | A | 187.62 | 184.01 | 3.19 ± 0.40 | 0.81 | F 79% |
| 189.33 | A | 190.21 | 187.95 | 2.00 ± 0.43 | 0.50 | F 81% |
| 191.32 | A | 193.97 | 188.57 | 4.76 ± 0.04 | 1.18 | F 85% |
| 194.37 | A | 195.91 | 192.90 | 2.66 ± 0.11 | 0.65 | F 80% |
| 200.08 | A | 201.42 | 198.68 | 2.42 ± 0.04 | 0.57 | F 73% |
| 204.15 | A | 206.11 | 202.22 | 3.44 ± 0.07 | 0.80 | F 78% |
| 208.40 | A | 210.90 | 205.78 | 4.52 ± 0.07 | 1.03 | F 78% |
| 212.99 | A | 215.21 | 211.23 | 3.52 ± 0.45 | 0.78 | F 94%; bends GeF₆ groups |
| 214.72 | A | 217.22 | 212.13 | 4.49 ± 0.04 | 0.99 | F 81% |
| 218.20 | A | 219.89 | 216.85 | 2.68 ± 0.33 | 0.58 | F 95%; bends GeF₆ groups |
| 219.29 | A | 221.75 | 216.89 | 4.29 ± 0.09 | 0.92 | F 86% |
| 222.84 | A | 224.64 | 221.26 | 2.98 ± 0.23 | 0.63 | F 95%; bends GeF₆ groups |
| 224.34 | A | 226.19 | 222.34 | 3.40 ± 0.11 | 0.71 | F 84% |
| 227.98 | A | 230.80 | 225.41 | 4.75 ± 0.28 | 0.98 | F 89%; bends GeF₆ groups |
| 229.60 | A | 231.50 | 227.66 | 3.39 ± 0.01 | 0.70 | F 87%; bends GeF₆ groups |
| 231.01 | A | 233.12 | 228.30 | 4.26 ± 0.49 | 0.87 | F 92% |
| 232.20 | A | 234.04 | 230.11 | 3.47 ± 0.19 | 0.71 | F 89%; bends GeF₆ groups |
| 238.00 | A | 240.35 | 235.81 | 4.01 ± 0.19 | 0.79 | F 89%; bends GeF₆ groups |
| 243.29 | A | 244.66 | 241.71 | 2.60 ± 0.17 | 0.51 | F 91% |
| 246.39 | A | 249.46 | 243.33 | 5.41 ± 0.07 | 1.04 | F 94% |
| 247.66 | A | 250.41 | 245.00 | 4.78 ± 0.13 | 0.91 | F 95%; bends GeF₆ groups |
| 254.00 | A | 256.87 | 251.27 | 4.94 ± 0.18 | 0.92 | F 89% |
| 256.30 | A | 258.55 | 254.27 | 3.78 ± 0.24 | 0.70 | F 94%; bends GeF₆ groups |
| 259.50 | A | 261.40 | 257.45 | 3.48 ± 0.10 | 0.63 | F 89% |
| 261.98 | A | 263.85 | 260.03 | 3.37 ± 0.04 | 0.61 | F 93% |
| 273.62 | A | 275.09 | 272.10 | 2.64 ± 0.01 | 0.46 | F 89% |
| 287.32 | A | 290.09 | 284.37 | 5.04 ± 0.10 | 0.83 | F 79%, Yb 16% |
| 292.94 | A | 296.71 | 289.22 | 6.61 ± 0.12 | 1.07 | F 83% |
| 293.88 | A | 297.33 | 290.48 | 6.04 ± 0.11 | 0.97 | F 86% |
| 296.73 | A | 298.32 | 294.87 | 3.04 ± 0.20 | 0.48 | F 83% |
| 300.28 | A | 302.33 | 298.18 | 3.66 ± 0.01 | 0.58 | F 88% |
| 306.87 | A | 308.40 | 304.83 | 3.15 ± 0.43 | 0.48 | F 91%; bends GeF₆ groups |
| 310.04 | A | 312.88 | 307.14 | 5.06 ± 0.02 | 0.77 | F 92%; bends GeF₆ groups |
| 310.93 | A | 313.26 | 308.49 | 4.21 ± 0.05 | 0.64 | F 90%; bends GeF₆ groups |
| 314.95 | A | 316.33 | 313.34 | 2.64 ± 0.17 | 0.40 | F 96%; bends GeF₆ groups |
| 316.30 | A | 317.35 | 315.19 | 1.90 ± 0.05 | 0.28 | F 88%; bends GeF₆ groups |
| 318.71 | A | 319.48 | 318.01 | 1.30 ± 0.09 | 0.19 | F 91%; bends GeF₆ groups |
| 319.92 | A | 321.71 | 317.93 | 3.34 ± 0.14 | 0.49 | F 89%; bends GeF₆ groups |
| 322.35 | A | 324.16 | 320.40 | 3.32 ± 0.09 | 0.49 | F 90%; bends GeF₆ groups |
| 325.37 | A | 326.99 | 323.66 | 2.93 ± 0.05 | 0.43 | F 90%; bends GeF₆ groups |
| 328.04 | A | 330.65 | 325.37 | 4.66 ± 0.01 | 0.67 | F 88%; bends GeF₆ groups |
| 328.90 | A | 330.68 | 327.21 | 3.06 ± 0.12 | 0.44 | F 91%; bends GeF₆ groups |
| 331.90 | A | 333.71 | 330.09 | 3.20 ± 0.04 | 0.45 | F 87%; bends GeF₆ groups |
| 333.26 | A | 334.86 | 331.66 | 2.83 ± 0.05 | 0.40 | F 76%, Ge 21%; bends GeF₆ groups |
| 336.67 | A | 337.93 | 335.49 | 2.15 ± 0.09 | 0.30 | F 68%, Ge 30%; bends GeF₆ groups |
| 340.81 | A | 342.58 | 339.01 | 3.16 ± 0.01 | 0.44 | F 72%, Ge 26%; bends GeF₆ groups |
| 343.94 | A | 345.27 | 342.60 | 2.36 ± 0.02 | 0.32 | F 72%, Ge 26%; bends GeF₆ groups |
| 346.92 | A | 348.66 | 345.21 | 3.05 ± 0.06 | 0.41 | F 70%, Ge 27%; bends GeF₆ groups |
| 348.83 | A | 350.92 | 346.65 | 3.77 ± 0.05 | 0.51 | F 79%, Ge 19%; bends GeF₆ groups |
| 350.34 | A | 352.16 | 348.51 | 3.22 ± 0.03 | 0.43 | F 67%, Ge 30%; bends GeF₆ groups |
| 352.48 | A | 354.42 | 350.30 | 3.64 ± 0.18 | 0.49 | F 78%, Ge 20%; bends GeF₆ groups |
| 356.40 | A | 358.59 | 354.12 | 3.94 ± 0.04 | 0.52 | F 68%, Ge 26%; bends GeF₆ groups |
| 360.28 | A | 362.59 | 358.04 | 4.02 ± 0.10 | 0.53 | F 74%, Ge 23%; bends GeF₆ groups |
| 363.10 | A | 365.60 | 358.63 | 6.14 ± 1.68 | 0.80 | F 84%; stretches Yb–F |
| 365.88 | A | 368.79 | 362.67 | 5.40 ± 0.21 | 0.70 | F 78%, Ge 19%; bends GeF₆ groups |
| 369.71 | A | 371.10 | 368.18 | 2.58 ± 0.11 | 0.33 | F 77%, Ge 20% |
| 374.19 | A | 376.66 | 371.74 | 4.35 ± 0.07 | 0.55 | F 73%, Ge 22%; bends GeF₆ groups |
| 382.60 | A | 384.72 | 380.40 | 3.81 ± 0.03 | 0.47 | F 76%, Ge 20%; bends GeF₆ groups |
| 387.23 | A | 389.28 | 385.18 | 3.63 ± 0.05 | 0.44 | F 70%, Ge 24%; bends GeF₆ groups |
| 391.50 | A | 395.40 | 387.35 | 7.11 ± 0.15 | 0.86 | F 95%; stretches Yb–F |
| 395.65 | A | 398.40 | 392.00 | 5.65 ± 0.73 | 0.67 | F 92%; stretches Yb–F |
| 399.79 | A | 402.48 | 396.80 | 5.01 ± 0.22 | 0.59 | F 93%; stretches Yb–F |
| 412.01 | A | 414.69 | 408.92 | 5.09 ± 0.30 | 0.58 | F 93%; stretches Yb–F |
| 416.35 | A | 418.77 | 413.56 | 4.60 ± 0.28 | 0.52 | F 95%; stretches Yb–F |
| 418.68 | A | 420.62 | 416.07 | 4.01 ± 0.55 | 0.45 | F 93%; stretches Yb–F |
| 422.81 | A | 424.48 | 420.30 | 3.69 ± 0.71 | 0.41 | F 93%; stretches Yb–F |
| 427.32 | A | 431.45 | 422.41 | 7.98 ± 0.61 | 0.88 | F 97%; stretches Yb–F |
| 451.49 | A | 455.92 | 446.25 | 8.54 ± 0.63 | 0.89 | F 97%; stretches Ge–F out of phase |
| 459.15 | A | 462.63 | 454.98 | 6.76 ± 0.55 | 0.69 | F 96%; stretches Ge–F out of phase |
| 465.18 | A | 469.61 | 459.69 | 8.75 ± 0.84 | 0.89 | F 99%; stretches Ge–F out of phase |
| 475.53 | A | 476.29 | 474.17 | 1.88 ± 0.51 | 0.19 | F 93%; stretches Ge–F out of phase |
| 482.79 | A | 485.57 | 479.32 | 5.52 ± 0.56 | 0.54 | F 98%; stretches Ge–F out of phase |
| 488.30 | A | 491.50 | 484.42 | 6.25 ± 0.53 | 0.60 | F 99%; stretches Ge–F out of phase |
| 496.36 | A | 496.46 | 495.81 | 0.58 ± 0.39 | 0.05 | F 89%; stretches Ge–F |
| 514.49 | A | 516.10 | 512.53 | 3.15 ± 0.27 | 0.29 | F 93%; stretches Ge–F |
| 526.43 | A | 528.07 | 524.17 | 3.44 ± 0.52 | 0.31 | F 93%; stretches Ge–F |
| 528.71 | A | 530.23 | 526.59 | 3.22 ± 0.50 | 0.29 | F 93%; stretches Ge–F |
| 549.72 | A | 552.61 | 546.20 | 5.66 ± 0.50 | 0.49 | F 92%; stretches Ge–F out of phase |
| 552.17 | A | 555.12 | 548.72 | 5.65 ± 0.37 | 0.48 | F 90%; stretches Ge–F out of phase |
| 560.14 | A | 563.52 | 555.65 | 6.94 ± 0.92 | 0.59 | F 81%, Ge 19%; stretches Ge–F out of phase |
| 561.62 | A | 566.45 | 555.60 | 9.57 ± 0.95 | 0.80 | F 83%, Ge 17%; stretches Ge–F out of phase |
| 567.64 | A | 570.45 | 564.11 | 5.59 ± 0.58 | 0.47 | F 89%; stretches Ge–F out of phase |
| 574.01 | A | 576.29 | 571.34 | 4.37 ± 0.29 | 0.36 | F 87%; stretches Ge–F |
| 584.65 | A | 588.52 | 580.25 | 7.29 ± 0.40 | 0.59 | F 80%, Ge 20%; stretches Ge–F out of phase |
| 594.21 | A | 598.25 | 589.73 | 7.52 ± 0.32 | 0.60 | F 78%, Ge 22%; stretches Ge–F out of phase |
| 606.69 | A | 609.27 | 603.23 | 5.33 ± 0.73 | 0.41 | F 83%, Ge 17%; stretches Ge–F out of phase |
| 613.04 | A | 615.59 | 609.55 | 5.33 ± 0.77 | 0.41 | F 75%, Ge 25%; stretches Ge–F out of phase |
| 614.77 | A | 617.49 | 611.14 | 5.61 ± 0.74 | 0.43 | F 78%, Ge 22%; stretches Ge–F out of phase |
| 630.15 | A | 632.88 | 626.57 | 5.57 ± 0.69 | 0.42 | F 79%, Ge 21%; stretches Ge–F out of phase |
| 635.16 | A | 638.08 | 631.60 | 5.71 ± 0.51 | 0.42 | F 79%, Ge 20%; stretches Ge–F out of phase |
| 645.14 | A | 647.64 | 641.45 | 5.47 ± 0.99 | 0.40 | F 78%, Ge 22%; stretches Ge–F out of phase |
| 650.64 | A | 653.90 | 647.00 | 6.09 ± 0.27 | 0.44 | F 76%, Ge 24%; stretches Ge–F out of phase |
| 652.67 | A | 655.99 | 648.60 | 6.52 ± 0.60 | 0.47 | F 97%; stretches Ge–F |
| 658.62 | A | 662.28 | 654.52 | 6.85 ± 0.31 | 0.49 | F 98%; stretches Ge–F symmetrically |
| 666.54 | A | 669.29 | 663.00 | 5.55 ± 0.65 | 0.39 | F 97%; stretches Ge–F |
| 672.43 | A | 675.07 | 668.76 | 5.56 ± 0.85 | 0.39 | F 97%; stretches Ge–F |

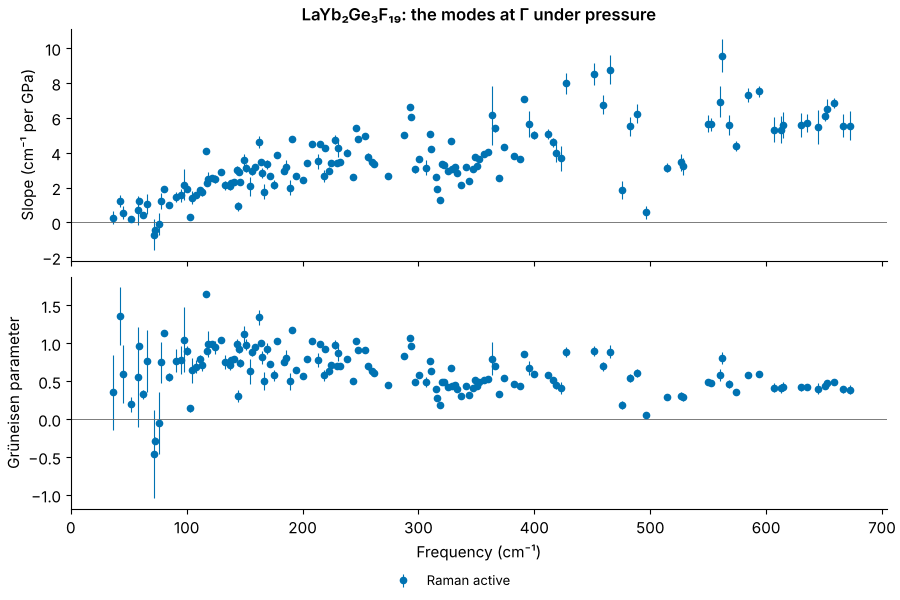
The slope with pressure (top) and the Grüneisen parameter (bottom) of each mode at Γ of polymorph F2 of LaYb2Ge3F19. An error bar is half the difference between the slopes from squeezing and from stretching.

The error bars are numerical, and rounded up. They leave out the functional's own error, which is usually the larger, and all effects of temperature.

```
Our DFT code, r²SCAN+rVV10+U with spin, the forces in the squeezed cell: 50 atoms (P1 at rest), 4×4×3 k-points, 500 eV, 98 s (median of 301 runs) on one NVIDIA GB200 GPU
Our DFT code, r²SCAN+rVV10+U with spin, the forces in the stretched cell: 50 atoms (P1 at rest), 4×4×3 k-points, 500 eV, 102 s (median of 301 runs) on one NVIDIA GB200 GPU
```

## The linear electro-optic effect: polymorph F2 of LaYb2Ge3F19

The state of this polymorph that was run is F2-1.

The modes are from r²SCAN+rVV10 with a Hubbard U of 3.33 eV on Yb, and the response to a field from HSE06, in our DFT code. The log of the vibrations tells of the spins and the U.

A field changes the inverse of ε∞ by r times the field, which is the linear electro-optic effect. In a field too fast for the crystal to change its shape, r has two parts. The electrons' is −4d/n⁴ along a principal axis, from the second-harmonic tensor d that was calculated for the second harmonics, in HSE06. In pm/V, with the light's pairs xx, yy, zz, yz, xz and xy as rows and the field along x, y and z as columns, it is:

```
-0.063   0.039  -0.006
 0.075  -0.002   0.083
 0.014  -0.011  -0.048
-0.011   0.084  -0.011
-0.006  -0.010   0.014
 0.038   0.075  -0.010
```

The ions' part comes from modes that both carry a dipole p and have a Raman tensor R. A field E moves the mode by p·E/ω², which changes ε∞ by 4πR/V times that. The dipoles and tensors are those calculated for the infrared and Raman spectra. The tensors are from frozen modes in HSE06, in version 0.2.0. Each mode gives the following to r₄₂, the largest entry of the whole, and to its own largest entry, in pm/V:

| cm⁻¹ | Symmetry | Size of p (e/√amu) | Size of R (Å²/√amu) | To r₄₂ | Its largest |
| --- | --- | --- | --- | --- | --- |
| 36.7 | A | 0.0696 | 0.096 | 0.0338 | 0.3432 |
| 42.8 | A | 0.0723 | 0.066 | 0.0937 | 0.1090 |
| 44.7 | A | 0.0537 | 0.111 | 0.0315 | 0.2106 |
| 52.0 | A | 0.0554 | 0.067 | 0.0061 | 0.0720 |
| 57.9 | A | 0.0370 | 0.106 | 0.0033 | 0.0586 |
| 59.1 | A | 0.0791 | 0.072 | -0.0014 | 0.1155 |
| 62.5 | A | 0.0890 | 0.107 | 0.0596 | 0.0942 |
| 65.9 | A | 0.0435 | 0.088 | 0.0120 | 0.0383 |
| 71.9 | A | 0.1033 | 0.089 | 0.0064 | 0.1367 |
| 72.3 | A | 0.0735 | 0.088 | 0.0038 | 0.0600 |
| 76.0 | A | 0.0997 | 0.122 | 0.0007 | 0.1692 |
| 77.9 | A | 0.0277 | 0.125 | 0.0028 | 0.0415 |
| 80.4 | A | 0.0740 | 0.116 | 0.0387 | 0.0702 |
| 84.5 | A | 0.1276 | 0.172 | 0.0490 | 0.1478 |
| 90.5 | A | 0.1459 | 0.098 | 0.0029 | 0.0916 |
| 95.0 | A | 0.1072 | 0.167 | 0.0296 | 0.1189 |
| 97.8 | A | 0.1341 | 0.128 | -0.0036 | 0.1085 |
| 100.6 | A | 0.2335 | 0.096 | 0.0962 | 0.0962 |
| 102.7 | A | 0.1139 | 0.091 | 0.0022 | 0.0574 |
| 105.0 | A | 0.2690 | 0.057 | -0.0182 | 0.0815 |
| 107.9 | A | 0.1765 | 0.071 | -0.0003 | 0.0368 |
| 111.2 | A | 0.2164 | 0.142 | 0.0317 | 0.1534 |
| 113.2 | A | 0.1422 | 0.137 | 0.0257 | 0.0915 |
| 117.1 | A | 0.1431 | 0.092 | 0.0032 | 0.0380 |
| 117.9 | A | 0.1587 | 0.088 | 0.0064 | 0.0649 |
| 118.3 | A | 0.1727 | 0.111 | 0.0139 | 0.0583 |
| 122.1 | A | 0.3322 | 0.137 | 0.0633 | 0.1428 |
| 124.6 | A | 0.1122 | 0.110 | -0.0032 | 0.0373 |
| 129.9 | A | 0.1292 | 0.106 | -0.0027 | 0.0532 |
| 132.9 | A | 0.1310 | 0.110 | 0.0042 | 0.0609 |
| 137.1 | A | 0.1683 | 0.225 | 0.0136 | 0.0807 |
| 138.2 | A | 0.1490 | 0.133 | 0.0289 | 0.0486 |
| 140.5 | A | 0.2475 | 0.141 | -0.0055 | 0.1138 |
| 143.4 | A | 0.0680 | 0.122 | -0.0099 | 0.0262 |
| 143.9 | A | 0.1325 | 0.130 | 0.0010 | 0.0715 |
| 145.4 | A | 0.3342 | 0.130 | 0.0535 | 0.0931 |
| 145.8 | A | 0.3847 | 0.175 | 0.0586 | 0.1373 |
| 149.8 | A | 0.2590 | 0.090 | -0.0081 | 0.0492 |
| 150.8 | A | 0.3065 | 0.158 | 0.0759 | 0.0957 |
| 154.5 | A | 0.1086 | 0.097 | -0.0038 | 0.0175 |
| 156.0 | A | 0.0719 | 0.115 | -0.0021 | 0.0242 |
| 158.9 | A | 0.3753 | 0.127 | -0.0297 | 0.0762 |
| 162.4 | A | 0.2233 | 0.123 | -0.0036 | 0.0540 |
| 164.0 | A | 0.4286 | 0.130 | 0.0433 | 0.1645 |
| 165.0 | A | 0.2471 | 0.114 | 0.0035 | 0.0428 |
| 166.7 | A | 0.2997 | 0.160 | -0.0075 | 0.0884 |
| 169.5 | A | 0.4048 | 0.105 | 0.0137 | 0.0846 |
| 171.6 | A | 0.3155 | 0.174 | 0.0289 | 0.0719 |
| 175.7 | A | 0.2758 | 0.077 | -0.0176 | 0.0427 |
| 177.9 | A | 0.2073 | 0.106 | -0.0188 | 0.0290 |
| 184.2 | A | 0.2561 | 0.165 | 0.0060 | 0.0562 |
| 186.1 | A | 0.1142 | 0.172 | 0.0042 | 0.0243 |
| 189.3 | A | 0.3860 | 0.163 | 0.0024 | 0.1558 |
| 191.3 | A | 0.2566 | 0.095 | 0.0048 | 0.0451 |
| 194.4 | A | 0.3215 | 0.207 | -0.0283 | 0.1053 |
| 200.1 | A | 0.4562 | 0.089 | 0.0095 | 0.0557 |
| 204.1 | A | 0.1408 | 0.190 | 0.0016 | 0.0271 |
| 208.4 | A | 0.2607 | 0.266 | -0.0009 | 0.0983 |
| 213.0 | A | 0.2863 | 0.191 | 0.0013 | 0.0778 |
| 214.7 | A | 0.1638 | 0.115 | -0.0002 | 0.0189 |
| 218.2 | A | 0.0959 | 0.160 | -0.0008 | 0.0147 |
| 219.3 | A | 0.0894 | 0.102 | -0.0004 | 0.0157 |
| 222.8 | A | 0.3187 | 0.093 | -0.0026 | 0.0230 |
| 224.3 | A | 0.3282 | 0.164 | 0.0143 | 0.0512 |
| 228.0 | A | 0.1102 | 0.109 | 0.0084 | 0.0130 |
| 229.6 | A | 0.2035 | 0.193 | -0.0049 | 0.0457 |
| 231.0 | A | 0.4270 | 0.168 | 0.0056 | 0.0566 |
| 232.2 | A | 0.1436 | 0.257 | 0.0054 | 0.0415 |
| 238.0 | A | 0.1826 | 0.516 | 0.0187 | 0.1142 |
| 243.3 | A | 0.2980 | 0.196 | 0.0290 | 0.0290 |
| 246.4 | A | 0.2891 | 0.252 | -0.0069 | 0.0679 |
| 247.7 | A | 0.1694 | 0.269 | -0.0014 | 0.0332 |
| 254.0 | A | 0.2105 | 0.337 | 0.0066 | 0.0782 |
| 256.3 | A | 0.2961 | 0.191 | 0.0007 | 0.0574 |
| 259.5 | A | 0.2805 | 0.362 | 0.0023 | 0.1208 |
| 262.0 | A | 0.1196 | 0.318 | 0.0073 | 0.0230 |
| 273.6 | A | 0.2808 | 0.345 | -0.0029 | 0.0678 |
| 287.3 | A | 0.4414 | 0.328 | 0.0041 | 0.1238 |
| 292.9 | A | 0.1938 | 0.114 | -0.0053 | 0.0089 |
| 293.9 | A | 0.1921 | 0.225 | 0.0026 | 0.0194 |
| 296.7 | A | 0.4400 | 0.358 | 0.0013 | 0.1588 |
| 300.3 | A | 0.3854 | 0.311 | 0.0383 | 0.0563 |
| 306.9 | A | 0.1746 | 0.397 | 0.0014 | 0.0245 |
| 310.0 | A | 0.2835 | 0.212 | 0.0134 | 0.0306 |
| 310.9 | A | 0.2238 | 0.300 | 0.0034 | 0.0395 |
| 314.9 | A | 0.1421 | 0.239 | 0.0004 | 0.0213 |
| 316.3 | A | 0.3694 | 0.260 | -0.0111 | 0.0350 |
| 318.7 | A | 0.1536 | 0.209 | 0.0009 | 0.0129 |
| 319.9 | A | 0.3218 | 0.424 | -0.0189 | 0.0608 |
| 322.4 | A | 0.0358 | 0.246 | 0.0000 | 0.0060 |
| 325.4 | A | 0.2680 | 0.319 | 0.0200 | 0.0277 |
| 328.0 | A | 0.3852 | 0.273 | -0.0098 | 0.0320 |
| 328.9 | A | 0.3314 | 0.353 | 0.0223 | 0.0649 |
| 331.9 | A | 0.1892 | 0.331 | 0.0001 | 0.0298 |
| 333.3 | A | 0.5853 | 0.266 | -0.0249 | 0.0718 |
| 336.7 | A | 0.4565 | 0.172 | -0.0167 | 0.0267 |
| 340.8 | A | 0.5387 | 0.121 | 0.0058 | 0.0230 |
| 343.9 | A | 0.3830 | 0.423 | -0.0166 | 0.0769 |
| 346.9 | A | 0.1009 | 0.197 | -0.0052 | 0.0095 |
| 348.8 | A | 0.1831 | 0.237 | 0.0001 | 0.0211 |
| 350.3 | A | 0.2382 | 0.218 | -0.0002 | 0.0232 |
| 352.5 | A | 0.2038 | 0.317 | -0.0029 | 0.0188 |
| 356.4 | A | 0.2605 | 0.246 | 0.0000 | 0.0250 |
| 360.3 | A | 0.1082 | 0.193 | 0.0019 | 0.0099 |
| 363.1 | A | 0.3598 | 0.309 | 0.0013 | 0.0577 |
| 365.9 | A | 0.2478 | 0.297 | -0.0008 | 0.0269 |
| 369.7 | A | 0.4587 | 0.682 | 0.0325 | 0.1685 |
| 374.2 | A | 0.1979 | 0.261 | 0.0039 | 0.0197 |
| 382.6 | A | 0.2196 | 0.463 | 0.0083 | 0.0401 |
| 387.2 | A | 0.1761 | 0.282 | 0.0079 | 0.0115 |
| 391.5 | A | 0.3493 | 0.387 | 0.0078 | 0.0404 |
| 395.6 | A | 0.3985 | 0.357 | -0.0217 | 0.0321 |
| 399.8 | A | 0.2803 | 0.297 | 0.0003 | 0.0298 |
| 412.0 | A | 0.3647 | 0.433 | 0.0053 | 0.0349 |
| 416.3 | A | 0.5711 | 0.325 | 0.0171 | 0.0454 |
| 418.7 | A | 0.4086 | 0.473 | 0.0121 | 0.0939 |
| 422.8 | A | 0.6469 | 0.445 | 0.0083 | 0.0998 |
| 427.3 | A | 0.3390 | 0.223 | 0.0012 | 0.0156 |
| 451.5 | A | 0.2694 | 0.722 | 0.0012 | 0.0714 |
| 459.2 | A | 0.2832 | 0.669 | 0.0042 | 0.0531 |
| 465.2 | A | 0.1046 | 0.985 | 0.0008 | 0.0241 |
| 475.5 | A | 0.5308 | 1.225 | -0.0097 | 0.1561 |
| 482.8 | A | 0.1611 | 0.719 | 0.0011 | 0.0292 |
| 488.3 | A | 0.1937 | 0.669 | 0.0025 | 0.0294 |
| 496.4 | A | 0.5006 | 0.823 | 0.0039 | 0.0818 |
| 514.5 | A | 0.3591 | 0.680 | -0.0034 | 0.0531 |
| 526.4 | A | 0.2971 | 0.423 | -0.0033 | 0.0298 |
| 528.7 | A | 0.3532 | 0.469 | 0.0041 | 0.0356 |
| 549.7 | A | 0.5941 | 0.381 | 0.0004 | 0.0530 |
| 552.2 | A | 0.3809 | 0.418 | -0.0047 | 0.0307 |
| 560.1 | A | 0.8586 | 0.267 | 0.0116 | 0.0401 |
| 561.6 | A | 0.5032 | 0.381 | -0.0046 | 0.0284 |
| 567.6 | A | 0.3637 | 0.349 | -0.0143 | 0.0175 |
| 574.0 | A | 0.6372 | 0.353 | -0.0015 | 0.0374 |
| 584.7 | A | 0.5998 | 0.339 | 0.0066 | 0.0243 |
| 594.2 | A | 0.7024 | 0.471 | -0.0161 | 0.0523 |
| 606.7 | A | 0.1985 | 0.451 | -0.0028 | 0.0085 |
| 613.0 | A | 0.6459 | 0.368 | 0.0309 | 0.0309 |
| 614.8 | A | 0.8229 | 0.352 | -0.0058 | 0.0360 |
| 630.1 | A | 0.7328 | 0.622 | 0.0009 | 0.0611 |
| 635.2 | A | 0.3285 | 0.579 | 0.0018 | 0.0275 |
| 645.1 | A | 0.4488 | 0.714 | -0.0019 | 0.0502 |
| 650.6 | A | 0.7146 | 0.601 | 0.0002 | 0.0563 |
| 652.7 | A | 0.1217 | 0.900 | -0.0011 | 0.0149 |
| 658.6 | A | 0.2148 | 0.234 | 0.0004 | 0.0047 |
| 666.5 | A | 0.1586 | 1.278 | -0.0001 | 0.0238 |
| 672.4 | A | 0.2278 | 2.584 | 0.0001 | 0.0746 |

Together with the electrons' part, the tensor at zero strain is:

```
 0.022   0.249  -0.186
 0.362   0.299   0.054
 0.172  -0.422   0.290
-0.226   1.058  -0.713
 0.001   0.190   0.229
 0.264   0.246  -0.254
```

So r₄₂ is 0.084 from the electrons plus 0.973 from the ions, or 1.058 pm/V. The estimate for d gives an error of 0.001, an error of 0.0204 Å² in each atom's Raman slopes 0.025, the tests of the frequencies 0.002 and the error of ε∞ 0.002, which is 0.026 in quadrature. A slow field also strains the crystal, which adds a part that isn't included. The light's frequency is taken as zero.

The entries depend on the axes, which are the Cartesian ones of the relaxed cell. Over all directions the largest coefficient is 1.56, with the light polarised along (0.09, -0.62, 0.78) and the field along (0.28, -0.75, 0.61).

### A check with other Raman tensors

The tensors above were kept so that r agrees with the Raman spectrum. Averaged over the symmetry, they are these slopes of the cell's polarisability in Å², for a shift of one atom of each site along each axis, as xx, yy, zz, yz, xz and xy:

```
F1 x -0.008 0.070 0.131 0.060 -0.234 0.175
F1 y 0.449 0.741 0.353 -0.235 0.060 0.037
F1 z -0.458 -0.548 -3.121 -0.333 0.189 0.034
F2 x 0.340 0.649 -0.137 -0.213 -0.764 -0.258
F2 y -0.218 -0.518 -0.953 -0.393 -0.491 0.027
F2 z -0.550 -0.294 -1.956 -0.965 -0.943 -0.294
F3 x -0.183 0.226 -0.067 -0.078 0.174 0.536
F3 y 0.983 2.492 0.851 -0.064 -0.054 0.628
F3 z 0.333 0.282 0.556 0.264 -0.076 0.037
F4 x 0.306 0.406 0.418 -0.126 0.592 -0.308
F4 y -0.382 -0.102 0.227 -0.121 -0.104 0.267
F4 z 0.738 -0.034 -0.549 0.240 0.303 -0.144
F5 x 0.214 -0.217 0.137 0.168 -0.028 -0.594
F5 y -1.132 -2.375 -0.794 0.357 0.291 -0.668
F5 z -0.467 -0.378 -1.038 -0.296 0.014 0.131
F6 x 0.047 -0.033 -0.279 0.018 -0.478 -0.066
F6 y -0.147 -0.244 0.135 -0.116 0.054 -0.081
F6 z -0.766 -0.142 0.428 0.168 -0.006 0.187
F7 x 2.664 0.987 0.793 0.236 0.261 0.703
F7 y -0.137 -0.763 -0.426 0.024 0.088 0.572
F7 z 0.026 -0.148 -0.315 -0.207 0.335 0.174
F8 x 0.049 0.222 -0.029 0.092 0.131 0.036
F8 y 0.368 2.797 0.492 0.291 0.163 0.132
F8 z 0.208 0.605 0.766 0.007 -0.096 0.182
F9 x -0.507 -0.236 -0.833 -0.098 -0.498 0.118
F9 y 0.255 0.488 0.262 -0.333 0.037 -0.093
F9 z -0.956 -0.705 -2.517 -0.109 -0.617 -0.055
F10 x -3.050 0.180 0.532 0.288 0.003 0.983
F10 y 0.211 -0.023 -0.394 0.069 -0.001 -0.538
F10 z 0.155 0.098 0.254 -0.086 -0.116 0.022
F11 x 2.741 0.775 0.811 0.147 0.088 0.499
F11 y 0.107 -0.500 -0.390 -0.317 0.072 0.421
F11 z -0.347 -0.548 -1.471 -0.295 0.391 0.045
F12 x -0.415 -0.150 0.132 -0.023 0.662 -0.050
F12 y -0.237 -0.417 -0.375 0.340 -0.019 -0.073
F12 z 1.004 0.727 2.652 -0.161 0.387 0.080
F13 x 0.045 0.002 0.021 -0.002 0.104 0.218
F13 y 0.385 3.672 0.491 -0.479 -0.049 0.040
F13 z 0.333 0.262 0.692 0.257 0.031 -0.050
F14 x 0.039 0.109 0.230 0.040 -0.407 0.004
F14 y -0.044 0.063 0.004 0.027 0.060 0.105
F14 z -0.644 -0.112 0.196 0.024 0.203 0.128
F15 x 0.075 0.004 0.225 -0.755 0.139 -0.019
F15 y -0.108 -0.121 -0.299 0.375 -0.712 0.002
F15 z -0.449 -0.388 -1.537 0.013 0.106 -0.409
F16 x -2.424 -0.855 -0.930 0.088 -0.163 -0.396
F16 y 0.148 0.675 0.274 0.017 0.025 -0.393
F16 z 0.013 0.193 0.183 0.171 -0.300 -0.006
F17 x -2.803 -0.747 -0.678 0.017 -0.221 -0.470
F17 y 0.063 0.477 0.199 -0.056 -0.015 -0.395
F17 z -0.161 -0.148 -0.258 0.159 -0.317 -0.079
F18 x -0.160 -0.091 -0.055 0.017 -0.075 -0.271
F18 y -0.551 -3.482 -0.697 0.030 0.110 0.123
F18 z -0.189 -0.164 -0.389 -0.301 -0.010 -0.018
F19 x -3.299 -0.692 -0.718 0.117 -0.048 0.611
F19 y 0.177 -0.342 -0.151 0.197 0.026 -0.387
F19 z 0.709 0.503 1.068 -0.085 -0.366 -0.046
F20 x 0.117 0.080 -0.566 -0.046 -0.420 0.155
F20 y 0.414 0.897 0.626 -0.262 0.055 -0.030
F20 z -0.708 -0.385 -3.653 0.046 -0.642 -0.037
F21 x 0.495 0.419 -0.287 0.518 -0.410 -0.205
F21 y -0.367 -0.744 0.432 -0.437 0.550 0.343
F21 z -0.337 -0.185 1.050 0.565 -0.343 0.411
F22 x 0.475 0.270 0.333 0.007 0.228 0.289
F22 y 0.580 4.126 0.837 0.048 -0.037 -0.170
F22 z 0.314 0.546 0.776 0.315 0.123 0.026
F23 x -0.002 -0.135 -0.200 0.719 -0.297 -0.063
F23 y -0.055 0.222 0.185 -0.449 0.743 -0.013
F23 z 0.367 0.352 1.504 0.101 -0.116 0.290
F24 x -0.350 -0.238 -0.173 0.001 -0.106 -0.272
F24 y -0.537 -3.214 -0.663 0.303 -0.065 0.125
F24 z -0.324 -0.293 -0.642 -0.311 -0.024 0.031
F25 x 3.167 0.638 0.723 0.006 -0.163 -0.557
F25 y -0.225 0.189 0.063 0.092 0.066 0.341
F25 z 0.278 0.269 0.615 0.039 0.337 -0.019
F26 x 3.185 0.672 0.657 -0.118 0.094 -0.615
F26 y -0.385 0.017 -0.038 -0.053 -0.002 0.365
F26 z -0.330 -0.200 -0.426 -0.017 0.262 -0.026
F27 x 1.119 -0.033 0.414 0.019 -0.032 -0.273
F27 y -0.327 0.283 0.037 0.374 0.036 -0.454
F27 z -0.214 -0.111 -0.379 -0.036 0.264 0.010
F28 x -0.237 0.121 -0.098 -0.484 0.409 -0.115
F28 y -0.106 -0.543 -0.568 0.781 -0.361 0.130
F28 z 0.194 0.485 1.391 -0.340 -0.146 -0.851
F29 x -1.454 0.160 -0.347 -0.027 0.017 0.447
F29 y 0.746 -0.229 0.087 0.410 -0.041 0.599
F29 z -0.172 -0.053 -0.127 0.026 -0.235 0.036
F30 x -0.199 -0.162 -0.403 -0.067 0.358 -0.159
F30 y -0.407 -0.705 -0.287 0.408 -0.044 -0.129
F30 z 0.711 0.731 4.209 0.580 -0.219 -0.149
F31 x 0.076 0.197 0.420 -0.257 0.466 -0.092
F31 y -0.336 -1.036 -1.117 1.139 -0.097 0.082
F31 z 1.167 2.400 3.638 -1.424 0.363 -0.185
F32 x -0.274 0.162 -0.140 -0.053 -0.013 0.605
F32 y 1.068 2.595 0.863 -0.083 -0.068 0.715
F32 z 0.124 0.167 0.183 0.281 -0.143 -0.065
F33 x 2.876 0.155 -0.278 -0.085 0.228 0.542
F33 y 0.188 -0.530 -0.279 -0.100 0.057 0.489
F33 z 0.153 -0.064 0.095 -0.071 0.186 -0.075
F34 x -1.270 -0.457 -0.209 -0.324 0.463 0.249
F34 y 0.427 0.948 0.083 0.231 -0.204 -0.320
F34 z 0.417 0.120 -0.361 -0.567 0.524 -0.326
F35 x -4.136 -0.880 -0.836 -0.206 0.479 0.786
F35 y 0.490 -0.030 0.009 0.029 -0.160 -0.499
F35 z 0.008 -0.135 -0.339 0.003 -0.426 -0.026
F36 x 0.670 0.330 0.908 -0.112 0.399 -0.086
F36 y -0.079 -0.234 -0.275 0.369 -0.129 0.208
F36 z 0.717 0.777 3.719 -0.224 0.596 -0.123
F37 x 0.375 -0.124 0.308 0.104 -0.096 -0.698
F37 y -1.179 -2.325 -0.732 0.127 0.147 -0.858
F37 z -0.334 -0.256 -0.669 -0.228 0.154 -0.040
F38 x 0.083 0.027 0.492 0.190 -0.579 0.051
F38 y 0.370 0.757 0.304 -0.448 0.036 0.012
F38 z -0.989 -0.849 -2.758 -0.144 0.401 0.177
Ge1 x 0.561 0.111 -0.149 0.041 -0.334 -0.803
Ge1 y 0.075 0.342 -0.324 -0.200 0.186 -0.365
Ge1 z 0.123 0.150 0.182 0.295 -0.451 -0.407
Ge2 x 4.554 0.059 -0.214 0.179 0.571 0.127
Ge2 y 0.324 3.321 1.864 0.541 0.392 1.297
Ge2 z 0.108 0.398 1.786 2.022 1.051 0.297
Ge3 x 0.419 0.090 -0.311 -0.088 -0.070 -0.496
Ge3 y 0.011 0.399 -0.183 0.024 0.003 -0.484
Ge3 z -0.153 0.009 -0.399 0.190 0.098 0.406
Ge4 x -0.354 -0.273 0.206 0.111 0.029 0.547
Ge4 y 0.150 -0.527 -0.137 -0.428 -0.169 0.327
Ge4 z 0.357 -1.187 -0.003 0.925 0.086 0.180
Ge5 x -0.259 0.082 -0.092 -0.030 0.180 0.531
Ge5 y 0.205 -0.731 0.479 0.213 -0.005 0.594
Ge5 z 0.034 0.012 -0.632 -0.138 -0.247 0.341
Ge6 x -3.448 -0.496 -0.117 -0.223 -0.816 -0.697
Ge6 y -0.296 -5.316 -0.357 -1.090 -0.224 -1.083
Ge6 z -0.883 -1.206 -2.705 -0.253 -0.598 0.433
La1 x -0.315 -0.324 0.476 -0.203 0.187 -0.295
La1 y -0.281 -0.928 -0.468 0.335 -0.147 -0.110
La1 z 0.072 -0.444 0.713 0.097 -0.095 -0.150
La2 x 1.293 -0.066 0.582 0.042 -0.169 -0.428
La2 y 0.009 -0.756 -0.706 -0.344 0.125 0.311
La2 z -0.450 0.004 -0.515 -0.262 0.194 0.058
Yb1 x -0.202 -0.207 0.408 0.356 0.013 -0.431
Yb1 y -0.005 0.423 0.065 -0.529 0.165 -0.178
Yb1 z 0.969 0.297 0.104 0.247 -0.247 -0.368
Yb2 x 0.135 -0.208 -0.169 -0.014 0.095 0.260
Yb2 y -0.032 0.502 0.571 0.106 -0.208 -0.230
Yb2 z -0.226 0.034 0.456 -0.193 0.284 0.039
Yb3 x -0.288 -0.353 -0.564 0.028 0.039 -0.218
Yb3 y -0.688 -0.368 0.220 -0.429 -0.111 -0.449
Yb3 z 0.526 -0.021 0.453 0.109 -0.018 -0.149
Yb4 x -0.483 -0.227 -0.479 0.022 0.011 0.460
Yb4 y 0.058 0.677 0.603 -0.291 -0.030 -0.292
Yb4 z -0.052 -0.425 -0.908 -0.098 -0.086 0.341
```

With them the tensor at zero strain, in pm/V, is:

```
-0.158   0.076   0.003
 0.407   0.347  -0.028
 0.065  -0.397   0.126
-0.168   1.073  -0.632
-0.080   0.203   0.093
 0.257   0.264  -0.180
```

So they differ from the spectrum's by 16.8% in root mean square, have an estimated error of 5.9% of their largest entry, and give r₄₂ = 1.07, which is 1.4% from the first value; the whole tensor moves by 22.6% in root mean square, and its largest over all directions becomes 1.39.

The error bars are numerical, and rounded up. They leave out the functional's own error, which is usually the larger, and all effects of temperature.

For polymorph F2 of LaYb2Ge3F19, the program warns that its third-order run isn't converged in its k-points, as a finer mesh didn't fit in the GPU's memory, and that the Raman and second-harmonic tensors of that run may each be off by about 6%; the program warns that it left out part of an open shell's relaxation, as too slow or unstable, so its third-order tensors aren't the fully static ones, and may be far off.
